# Simulated properties of K2Rb2AgHgAs6S18, polymorph F1 (part 3 of 5)

The nominal charges in K2Rb2AgHgAs6S18 are K +1, Rb +1, Ag +1, Hg +1, As +5 and S -2. A structure search gave the polymorphs and their orderings their names. Our DFT code, like VASP, is a plane-wave DFT code. These logs supplement a report on the compound, whose other calculations supply the inputs that aren't derived here.

F1-1, one ordering of polymorph F1, as relaxed in r²SCAN+rVV10 with no U, in fractional coordinates:
P1; a 7.162, b 14.943, c 15.328, α 92.8, β 93.2, γ 101.4
K 0.239 0.969 0.879
K 0.019 0.575 0.701
K 0.675 0.770 0.289
K 0.072 0.591 0.153
Rb 0.885 0.126 0.257
Rb 0.801 0.226 0.753
Rb 0.503 0.402 0.163
Rb 0.610 0.778 0.821
Ag 0.884 0.974 0.715
Ag 0.343 0.907 0.338
Hg 0.409 0.414 0.648
Hg 0.333 0.458 0.378
As 0.297 0.001 0.122
As 0.206 0.002 0.551
As 0.706 0.912 0.530
As 0.748 0.048 0.945
As 0.945 0.310 0.050
As 0.879 0.390 0.493
As 0.361 0.261 0.486
As 0.373 0.344 0.877
As 0.601 0.605 0.987
As 0.522 0.647 0.584
As 0.128 0.667 0.392
As 0.086 0.747 0.987
S 0.646 0.007 0.806
S 0.344 0.054 0.257
S 0.567 0.160 0.946
S 0.400 0.828 0.003
S 0.688 0.960 0.398
S 0.184 0.943 0.679
S 0.352 0.756 0.624
S 0.398 0.828 0.512
S 0.460 0.881 0.131
S 0.508 0.091 0.578
S 0.649 0.220 0.070
S 0.526 0.148 0.458
S 0.307 0.282 0.743
S 0.997 0.363 0.184
S 0.205 0.460 0.868
S 0.043 0.138 0.926
S 0.348 0.299 0.348
S 0.764 0.385 0.624
S 0.034 0.115 0.586
S 0.050 0.184 0.473
S 0.119 0.192 0.052
S 0.180 0.471 0.533
S 0.291 0.521 0.991
S 0.346 0.604 0.321
S 0.080 0.747 0.846
S 0.638 0.626 0.126
S 0.927 0.869 0.003
S 0.676 0.422 0.856
S 0.109 0.767 0.292
S 0.513 0.582 0.711
S 0.752 0.518 0.464
S 0.845 0.562 0.346
S 0.755 0.482 0.980
S 0.822 0.735 0.619
S 0.989 0.919 0.131
S 0.873 0.796 0.503
Rb has 8 or 9 S at 3.21–3.98 Å; K has 7 or 8 S at 3.07–3.68 Å; Ag has 2 or 3 S at 2.38–2.58 Å; Hg has 3 or 4 S at 2.38–2.71 Å; As has 3 S at 2.14–2.36 Å; S–S contacts of 2.05–2.08 Å.
By those neighbours, the Rb polyhedra share corners, edges and faces with one another and form chains; the K polyhedra share corners and faces with one another and form chains; no two Ag share an anion; the Hg polyhedra share corners with one another and form isolated groups; no two As share an anion. All the bonds between cations and anions together form sheets.

F1-16, an ordering of polymorph F1, as relaxed in r²SCAN+rVV10 with no U, in fractional coordinates:
P1; a 7.193, b 14.941, c 15.321, α 92.3, β 92.1, γ 102.1
K 0.238 0.973 0.877
K 0.813 0.223 0.752
K 0.475 0.390 0.151
K 0.682 0.776 0.283
Rb 0.875 0.127 0.257
Rb 0.013 0.570 0.703
Rb 0.606 0.777 0.822
Rb 0.073 0.589 0.157
Ag 0.887 0.976 0.714
Ag 0.346 0.911 0.342
Hg 0.424 0.413 0.647
Hg 0.345 0.462 0.375
As 0.288 0.002 0.123
As 0.215 0.005 0.549
As 0.707 0.917 0.530
As 0.744 0.048 0.943
As 0.938 0.309 0.050
As 0.892 0.386 0.494
As 0.369 0.265 0.480
As 0.376 0.337 0.874
As 0.593 0.597 0.989
As 0.531 0.649 0.584
As 0.129 0.672 0.401
As 0.077 0.751 0.987
S 0.647 0.011 0.804
S 0.334 0.055 0.256
S 0.567 0.161 0.945
S 0.391 0.831 0.003
S 0.689 0.963 0.397
S 0.187 0.946 0.677
S 0.356 0.755 0.627
S 0.401 0.829 0.514
S 0.446 0.882 0.130
S 0.514 0.097 0.575
S 0.640 0.217 0.070
S 0.535 0.153 0.454
S 0.312 0.278 0.741
S 0.990 0.356 0.185
S 0.208 0.451 0.866
S 0.039 0.140 0.923
S 0.361 0.305 0.342
S 0.765 0.369 0.623
S 0.040 0.117 0.582
S 0.060 0.185 0.467
S 0.109 0.191 0.050
S 0.191 0.468 0.533
S 0.285 0.510 0.989
S 0.356 0.614 0.331
S 0.076 0.752 0.846
S 0.608 0.611 0.130
S 0.920 0.872 0.004
S 0.680 0.418 0.856
S 0.111 0.770 0.299
S 0.522 0.580 0.710
S 0.759 0.514 0.472
S 0.852 0.565 0.355
S 0.748 0.475 0.981
S 0.826 0.740 0.619
S 0.978 0.920 0.133
S 0.877 0.803 0.502
Rb has 8 or 10 S at 3.24–4.06 Å; K has 7 or 8 S at 3.07–3.87 Å (uncounted ones from 3.80); Ag has 2 or 3 S at 2.38–2.58 Å; Hg has 3 or 4 S at 2.37–2.71 Å; As has 3 S at 2.15–2.35 Å; S–S contacts of 2.05–2.08 Å.
By those neighbours, the Rb polyhedra share corners and faces with one another and form chains; the K polyhedra share corners and edges with one another and form chains; no two Ag share an anion; the Hg polyhedra share corners with one another and form isolated groups; no two As share an anion. All the bonds between cations and anions together form sheets.

A calculation below may use another cell or other axes, or relax the structure again.

## Infrared spectrum and reflectivity: polymorph F1 of K2Rb2AgHgAs6S18

Polymorph F1 of K2Rb2AgHgAs6S18 has several orderings, and each that is calculated stands for those nearest to it. At 300 K, ordering F1-1 (P1) stands for 80% and ordering F1-16 (P1) stands for 20% of the polymorph.

### Ordering F1-1 (P1)

#### The lines

A vibration absorbs infrared light if it moves charge. Its dipole p is the sum over the atoms of the Born charge times the mass-weighted eigenvector over the root of the mass. The modes are from r²SCAN+rVV10 and the Born charges from r²SCAN, both in our DFT code. A line's strength, averaged over directions, is 974.88 |p|² in km/mol of cells, with p in e/√amu. For the strongest, at 314 cm⁻¹ (A), that is 974.88 × 0.77907 = 759.5 km/mol, or 379.8 for each of the cell's 2 formula units.

| cm⁻¹ | µm | Symmetry | Strength (km/mol per formula unit) | Share of all (%) | Share along x, y, z (%) | Kinetic energy and motion |
| --- | --- | --- | --- | --- | --- | --- |
| 18.2 | 549.4 | A | 3.03 | 0.1 | 12 24 64 | S 29%, Hg 21%, Rb 19% |
| 22.6 | 443.0 | A | 3.37 | 0.1 | 83 13 4 | Hg 34%, Ag 21%, S 20% |
| 24.0 | 416.2 | A | 2.83 | 0.1 | 41 25 34 | S 36%, As 27%, Rb 17% |
| 24.9 | 401.3 | A | 0.542 | 0.0 | 91 2 7 | S 36%, As 28% |
| 26.3 | 379.9 | A | 2.29 | 0.1 | 30 43 27 | S 27%, Rb 24%, As 19% |
| 28.7 | 348.1 | A | 5.82 | 0.2 | 6 33 60 | S 31%, Rb 23%, As 23% |
| 29.7 | 336.6 | A | 3.56 | 0.1 | 100 0 0 | Hg 25%, S 24%, Rb 21% |
| 30.7 | 325.9 | A | 4.37 | 0.1 | 1 25 74 | Ag 24%, Hg 23%, S 21% |
| 31.6 | 316.1 | A | 1.33 | 0.0 | 3 48 49 | S 34%, Rb 28%, As 24% |
| 32.6 | 307.1 | A | 3.29 | 0.1 | 17 54 29 | Hg 37%, S 24%, As 22% |
| 35.3 | 283.4 | A | 1.31 | 0.0 | 85 6 9 | S 31%, As 27%, Rb 20% |
| 36.0 | 277.9 | A | 3.65 | 0.1 | 54 46 0 | S 31%, Rb 22%, As 20% |
| 36.7 | 272.5 | A | 4.04 | 0.1 | 58 32 10 | S 34%, As 22% |
| 38.7 | 258.5 | A | 0.436 | 0.0 | 19 52 28 | Rb 27%, Hg 21%, S 19% |
| 39.7 | 251.9 | A | 0.739 | 0.0 | 87 0 13 | S 28%, As 26%, Rb 23% |
| 41.4 | 241.8 | A | 3.43 | 0.1 | 0 55 45 | S 29%, Rb 29%, As 27% |
| 41.9 | 238.6 | A | 1.62 | 0.0 | 0 69 31 | Rb 28%, S 25%, As 21% |
| 42.5 | 235.5 | A | 1.33 | 0.0 | 61 14 25 | S 28%, As 22%, Hg 16% |
| 43.3 | 231.1 | A | 1.71 | 0.0 | 74 0 26 | Hg 26%, S 23%, As 22% |
| 44.7 | 223.7 | A | 2.32 | 0.1 | 41 37 22 | Rb 29%, S 27%, As 25% |
| 45.8 | 218.4 | A | 4.00 | 0.1 | 73 27 1 | S 38%, As 30% |
| 48.1 | 208.1 | A | 3.54 | 0.1 | 1 20 79 | As 32%, S 30%, Ag 18% |
| 48.5 | 206.2 | A | 1.66 | 0.0 | 40 57 4 | S 32%, As 27%, Ag 22% |
| 49.6 | 201.6 | A | 3.98 | 0.1 | 18 38 44 | S 28%, As 26%, Rb 16% |
| 50.4 | 198.4 | A | 12.5 | 0.3 | 91 4 5 | Rb 30%, S 29%, As 25% |
| 51.1 | 195.8 | A | 5.65 | 0.1 | 57 4 38 | S 36%, As 23%, Ag 17% |
| 51.9 | 192.6 | A | 3.72 | 0.1 | 0 77 23 | S 33%, As 26%, Rb 24% |
| 53.7 | 186.4 | A | 7.59 | 0.2 | 78 3 19 | Rb 32%, S 26%, As 21% |
| 54.3 | 184.2 | A | 2.08 | 0.1 | 4 93 4 | S 33%, As 30%, Rb 23% |
| 55.1 | 181.6 | A | 6.11 | 0.2 | 12 29 58 | S 33%, Rb 23%, As 23% |
| 58.0 | 172.5 | A | 2.00 | 0.1 | 21 62 17 | S 31%, Rb 27%, As 24% |
| 58.9 | 169.9 | A | 11.5 | 0.3 | 20 20 61 | S 33%, As 31% |
| 59.5 | 168.1 | A | 14.0 | 0.4 | 30 0 70 | Rb 33%, S 30%, As 26% |
| 60.5 | 165.4 | A | 3.06 | 0.1 | 53 40 7 | As 39%, S 36% |
| 60.8 | 164.6 | A | 5.03 | 0.1 | 62 11 27 | S 36%, As 28%, Rb 18% |
| 62.7 | 159.6 | A | 10.0 | 0.3 | 91 8 1 | S 42%, As 32% |
| 63.9 | 156.4 | A | 7.11 | 0.2 | 25 9 67 | S 26%, Rb 25%, K 22% |
| 65.6 | 152.4 | A | 1.11 | 0.0 | 16 80 4 | S 38%, As 32%, Rb 18% |
| 66.9 | 149.5 | A | 0.831 | 0.0 | 24 1 75 | S 34%, Rb 26%, As 23% |
| 67.0 | 149.2 | A | 11.0 | 0.3 | 67 1 32 | S 40%, K 28%, As 17% |
| 68.9 | 145.2 | A | 0.474 | 0.0 | 98 1 0 | S 42%, Rb 30%, As 15% |
| 70.6 | 141.6 | A | 4.27 | 0.1 | 49 51 0 | S 47%, As 22% |
| 70.9 | 141.0 | A | 3.96 | 0.1 | 7 56 37 | S 49%, As 17% |
| 72.2 | 138.5 | A | 5.70 | 0.1 | 7 3 90 | S 56%, As 23% |
| 74.5 | 134.2 | A | 5.57 | 0.1 | 97 3 0 | S 36%, As 29%, K 19% |
| 75.6 | 132.2 | A | 6.76 | 0.2 | 30 2 69 | S 36%, As 24%, K 20% |
| 76.8 | 130.2 | A | 4.39 | 0.1 | 41 0 59 | S 40%, As 22%, Rb 22% |
| 77.2 | 129.5 | A | 17.6 | 0.5 | 31 30 38 | S 35%, K 27%, Rb 18% |
| 79.4 | 125.9 | A | 3.57 | 0.1 | 5 29 66 | S 44%, As 23%, K 17% |
| 81.3 | 123.0 | A | 3.39 | 0.1 | 50 2 48 | S 38%, K 28%, As 22% |
| 82.5 | 121.2 | A | 7.96 | 0.2 | 6 9 84 | S 37%, Rb 23%, As 20% |
| 83.5 | 119.8 | A | 1.74 | 0.0 | 65 34 0 | S 35%, As 20%, Rb 18% |
| 84.8 | 117.9 | A | 4.57 | 0.1 | 18 42 40 | S 34%, As 29%, K 18% |
| 85.0 | 117.6 | A | 3.19 | 0.1 | 39 20 42 | S 47%, As 21%, K 17% |
| 86.0 | 116.3 | A | 4.62 | 0.1 | 26 8 66 | S 42%, As 24%, K 20% |
| 88.2 | 113.3 | A | 1.86 | 0.0 | 41 1 58 | S 46%, Rb 34% |
| 89.9 | 111.3 | A | 0.450 | 0.0 | 53 8 39 | S 67%, As 20% |
| 90.7 | 110.3 | A | 1.39 | 0.0 | 45 49 5 | S 51%, As 22% |
| 91.3 | 109.5 | A | 0.586 | 0.0 | 0 36 64 | S 53%, As 22% |
| 93.6 | 106.9 | A | 7.21 | 0.2 | 95 5 0 | S 60%, As 16% |
| 95.0 | 105.2 | A | 16.2 | 0.4 | 72 27 0 | S 50%, As 24% |
| 95.5 | 104.7 | A | 2.75 | 0.1 | 62 33 5 | S 47%, As 25%, Rb 15% |
| 96.5 | 103.7 | A | 8.66 | 0.2 | 0 11 89 | S 43%, As 29%, K 18% |
| 98.9 | 101.1 | A | 5.70 | 0.1 | 28 18 53 | S 46%, As 25% |
| 100.4 | 99.6 | A | 31.2 | 0.8 | 6 3 90 | S 39%, As 23%, K 21% |
| 101.4 | 98.6 | A | 2.13 | 0.1 | 54 26 20 | S 52%, As 33% |
| 104.2 | 96.0 | A | 2.92 | 0.1 | 85 12 3 | S 43%, As 35%, K 17% |
| 105.9 | 94.4 | A | 7.53 | 0.2 | 15 36 49 | S 52%, As 22%, K 19% |
| 107.5 | 93.0 | A | 11.3 | 0.3 | 3 95 2 | S 52%, As 26% |
| 108.3 | 92.4 | A | 2.62 | 0.1 | 21 0 78 | As 36%, S 35%, K 25% |
| 109.5 | 91.3 | A | 8.88 | 0.2 | 0 10 90 | S 37%, As 34%, K 23% |
| 110.9 | 90.2 | A | 0.381 | 0.0 | 67 32 1 | S 74%, As 16% |
| 111.3 | 89.8 | A | 1.55 | 0.0 | 88 3 9 | S 50%, K 22%, As 22% |
| 111.8 | 89.5 | A | 10.0 | 0.3 | 34 9 57 | S 45%, As 32%, K 20% |
| 114.1 | 87.7 | A | 8.37 | 0.2 | 20 80 0 | As 45%, S 42% |
| 114.7 | 87.2 | A | 12.6 | 0.3 | 54 24 22 | S 50%, As 25%, K 21% |
| 116.2 | 86.1 | A | 0.250 | 0.0 | 4 57 39 | S 37%, K 36%, As 21% |
| 117.1 | 85.4 | A | 3.74 | 0.1 | 33 58 10 | S 56%, As 35% |
| 119.5 | 83.7 | A | 13.6 | 0.4 | 41 16 43 | S 51%, As 27%, K 19% |
| 120.9 | 82.7 | A | 16.3 | 0.4 | 91 9 0 | S 68%, As 20% |
| 121.2 | 82.5 | A | 6.28 | 0.2 | 19 80 1 | S 50%, As 25%, K 22% |
| 123.1 | 81.2 | A | 13.6 | 0.4 | 5 95 0 | S 45%, K 26%, As 25% |
| 124.1 | 80.6 | A | 15.4 | 0.4 | 30 10 60 | S 48%, As 42% |
| 129.1 | 77.5 | A | 3.38 | 0.1 | 64 8 28 | S 69%, As 23% |
| 129.4 | 77.3 | A | 9.00 | 0.2 | 65 32 3 | S 62%, As 23% |
| 131.5 | 76.0 | A | 22.7 | 0.6 | 58 28 14 | S 64%, K 17%, As 16% |
| 134.8 | 74.2 | A | 3.13 | 0.1 | 20 5 75 | S 70%, K 17% |
| 138.7 | 72.1 | A | 2.70 | 0.1 | 12 42 46 | S 79% |
| 140.5 | 71.2 | A | 54.2 | 1.4 | 66 31 3 | S 58%, K 26% |
| 141.7 | 70.6 | A | 9.88 | 0.3 | 76 23 1 | S 77% |
| 145.7 | 68.6 | A | 9.14 | 0.2 | 84 0 16 | S 83% |
| 148.7 | 67.3 | A | 6.55 | 0.2 | 79 21 0 | S 62%, K 23% |
| 149.2 | 67.0 | A | 39.5 | 1.0 | 55 24 20 | S 76% |
| 150.1 | 66.6 | A | 11.0 | 0.3 | 15 8 77 | S 47%, K 39% |
| 151.6 | 66.0 | A | 25.4 | 0.7 | 91 8 1 | S 65%, K 29% |
| 154.5 | 64.7 | A | 5.17 | 0.1 | 0 71 29 | S 89% |
| 156.6 | 63.9 | A | 20.5 | 0.5 | 38 0 62 | S 66%, K 20% |
| 160.1 | 62.5 | A | 25.5 | 0.7 | 2 67 31 | S 82% |
| 162.8 | 61.4 | A | 0.585 | 0.0 | 0 99 1 | S 77% |
| 164.1 | 60.9 | A | 1.70 | 0.0 | 26 0 74 | S 87% |
| 165.7 | 60.3 | A | 27.4 | 0.7 | 20 58 22 | S 78% |
| 169.4 | 59.0 | A | 6.54 | 0.2 | 91 0 8 | S 78% |
| 169.6 | 59.0 | A | 30.2 | 0.8 | 53 11 36 | S 83% |
| 172.8 | 57.9 | A | 3.21 | 0.1 | 27 73 1 | S 89% |
| 174.1 | 57.4 | A | 11.6 | 0.3 | 22 6 72 | S 84% |
| 175.1 | 57.1 | A | 48.4 | 1.2 | 8 91 1 | S 82% |
| 176.2 | 56.8 | A | 4.50 | 0.1 | 2 78 20 | S 95% |
| 183.6 | 54.5 | A | 18.5 | 0.5 | 0 70 30 | S 78% |
| 189.5 | 52.8 | A | 56.6 | 1.5 | 33 66 0 | S 86% |
| 190.5 | 52.5 | A | 7.10 | 0.2 | 14 62 24 | S 90% |
| 194.8 | 51.3 | A | 6.73 | 0.2 | 13 19 68 | S 87% |
| 196.2 | 51.0 | A | 6.32 | 0.2 | 2 67 31 | S 82% |
| 196.5 | 50.9 | A | 10.4 | 0.3 | 19 0 81 | S 82% |
| 202.7 | 49.3 | A | 2.62 | 0.1 | 73 4 23 | S 93% |
| 206.8 | 48.4 | A | 6.72 | 0.2 | 0 81 19 | S 79%, As 20% |
| 208.3 | 48.0 | A | 8.65 | 0.2 | 1 84 15 | S 86% |
| 210.9 | 47.4 | A | 114 | 3.0 | 3 96 1 | S 83% |
| 213.7 | 46.8 | A | 4.98 | 0.1 | 60 4 36 | S 82%, As 17% |
| 215.6 | 46.4 | A | 14.0 | 0.4 | 1 55 44 | S 76%, As 21% |
| 218.1 | 45.9 | A | 33.7 | 0.9 | 1 58 41 | S 77%, As 21% |
| 219.7 | 45.5 | A | 36.3 | 0.9 | 0 75 25 | S 82%, As 16% |
| 221.7 | 45.1 | A | 23.9 | 0.6 | 3 52 45 | S 76%, As 20% |
| 239.2 | 41.8 | A | 75.7 | 2.0 | 2 1 98 | S 88% |
| 246.2 | 40.6 | A | 30.1 | 0.8 | 9 65 26 | S 93% |
| 249.2 | 40.1 | A | 19.2 | 0.5 | 8 65 28 | S 85% |
| 254.9 | 39.2 | A | 30.3 | 0.8 | 46 36 18 | S 90% |
| 265.1 | 37.7 | A | 3.39 | 0.1 | 1 93 6 | S 90% |
| 290.1 | 34.5 | A | 2.39 | 0.1 | 22 61 17 | S 84% |
| 292.0 | 34.2 | A | 25.9 | 0.7 | 50 38 12 | S 76% |
| 298.0 | 33.6 | A | 50.4 | 1.3 | 75 15 9 | S 69%, As 30%; stretches As–S |
| 298.6 | 33.5 | A | 37.2 | 1.0 | 27 73 0 | S 73%, As 26%; stretches As–S |
| 305.1 | 32.8 | A | 3.58 | 0.1 | 44 34 22 | S 70%, As 30%; stretches As–S |
| 306.9 | 32.6 | A | 103 | 2.7 | 53 47 0 | S 72%, As 27%; stretches As–S |
| 313.8 | 31.9 | A | 71.5 | 1.8 | 86 11 3 | S 71%, As 29%; stretches As–S |
| 314.2 | 31.8 | A | 380 | 9.8 | 100 0 0 | S 70%, As 29%; stretches As–S |
| 315.6 | 31.7 | A | 45.9 | 1.2 | 96 4 0 | S 70%, As 29%; stretches As–S |
| 316.2 | 31.6 | A | 38.3 | 1.0 | 50 46 4 | S 70%, As 27%; stretches As–S |
| 326.6 | 30.6 | A | 89.2 | 2.3 | 99 1 0 | S 67%, As 33%; stretches As–S |
| 330.4 | 30.3 | A | 0.980 | 0.0 | 76 17 7 | S 67%, As 32%; stretches As–S |
| 332.2 | 30.1 | A | 7.63 | 0.2 | 54 46 0 | S 71%, As 29%; stretches As–S |
| 334.6 | 29.9 | A | 35.6 | 0.9 | 9 69 22 | S 78%, As 16% |
| 335.5 | 29.8 | A | 205 | 5.3 | 1 97 2 | S 79%, As 20%; stretches As–S |
| 335.9 | 29.8 | A | 37.2 | 1.0 | 9 0 91 | S 77%, As 22%; stretches As–S |
| 336.9 | 29.7 | A | 4.35 | 0.1 | 54 34 12 | S 76%, As 24%; stretches As–S |
| 339.4 | 29.5 | A | 11.9 | 0.3 | 30 46 23 | S 74%, As 25%; stretches As–S |
| 341.8 | 29.3 | A | 105 | 2.7 | 11 76 12 | S 80%, As 19%; stretches As–S |
| 343.2 | 29.1 | A | 46.5 | 1.2 | 84 0 16 | S 79%, As 20%; stretches As–S |
| 344.0 | 29.1 | A | 7.34 | 0.2 | 4 94 1 | S 78%, As 22%; stretches As–S |
| 346.5 | 28.9 | A | 30.2 | 0.8 | 73 25 2 | S 73%, As 27%; stretches As–S |
| 347.7 | 28.8 | A | 61.2 | 1.6 | 8 76 16 | S 79%, As 20%; stretches As–S |
| 348.7 | 28.7 | A | 96.3 | 2.5 | 0 96 4 | S 78%, As 22%; stretches As–S |
| 356.2 | 28.1 | A | 20.8 | 0.5 | 1 78 21 | S 77%, As 23%; stretches As–S |
| 358.3 | 27.9 | A | 12.0 | 0.3 | 15 64 20 | S 78%, As 22%; stretches As–S |
| 363.1 | 27.5 | A | 24.4 | 0.6 | 0 69 31 | S 79%, As 20%; stretches As–S |
| 388.7 | 25.7 | A | 26.2 | 0.7 | 9 55 36 | S 72%, As 28%; stretches As–S |
| 392.2 | 25.5 | A | 50.9 | 1.3 | 8 10 82 | S 73%, As 27%; stretches As–S |
| 394.7 | 25.3 | A | 35.4 | 0.9 | 10 1 89 | S 74%, As 25%; stretches As–S |
| 395.6 | 25.3 | A | 242 | 6.2 | 0 1 99 | S 73%, As 27%; stretches As–S |
| 398.5 | 25.1 | A | 13.2 | 0.3 | 10 65 25 | S 74%, As 26%; stretches As–S |
| 403.3 | 24.8 | A | 38.3 | 1.0 | 34 12 54 | S 73%, As 27%; stretches As–S |
| 409.1 | 24.4 | A | 48.4 | 1.3 | 22 12 66 | S 74%, As 26%; stretches As–S |
| 417.6 | 23.9 | A | 98.6 | 2.5 | 1 9 90 | S 74%, As 26%; stretches As–S |
| 432.7 | 23.1 | A | 55.8 | 1.4 | 0 2 98 | S 73%, As 27%; stretches As–S |
| 434.9 | 23.0 | A | 51.7 | 1.3 | 0 4 95 | S 73%, As 27%; stretches As–S |
| 441.1 | 22.7 | A | 39.9 | 1.0 | 2 20 78 | S 72%, As 28%; stretches As–S |
| 445.6 | 22.4 | A | 39.3 | 1.0 | 11 4 86 | S 95%; stretches S–S |
| 449.1 | 22.3 | A | 123 | 3.2 | 1 14 85 | S 75%, As 25%; stretches As–S |
| 472.7 | 21.2 | A | 45.9 | 1.2 | 100 0 0 | S 100%; stretches S–S |
| 473.7 | 21.1 | A | 6.67 | 0.2 | 93 1 6 | S 100%; stretches S–S |
| 474.5 | 21.1 | A | 2.81 | 0.1 | 90 0 10 | S 100%; stretches S–S |
| 474.7 | 21.1 | A | 20.9 | 0.5 | 88 5 7 | S 99%; stretches S–S |
| 484.5 | 20.6 | A | 1.87 | 0.0 | 82 3 14 | S 99%; stretches S–S |
| 485.1 | 20.6 | A | 0.822 | 0.0 | 20 23 57 | S 98%; stretches S–S |
| 486.4 | 20.6 | A | 10.2 | 0.3 | 7 6 86 | S 98%; stretches S–S |
| 487.4 | 20.5 | A | 10.3 | 0.3 | 61 0 39 | S 100%; stretches S–S |
| 488.3 | 20.5 | A | 4.49 | 0.1 | 26 13 61 | S 100%; stretches S–S |
| 491.1 | 20.4 | A | 2.60 | 0.1 | 95 1 5 | S 99%; stretches S–S |

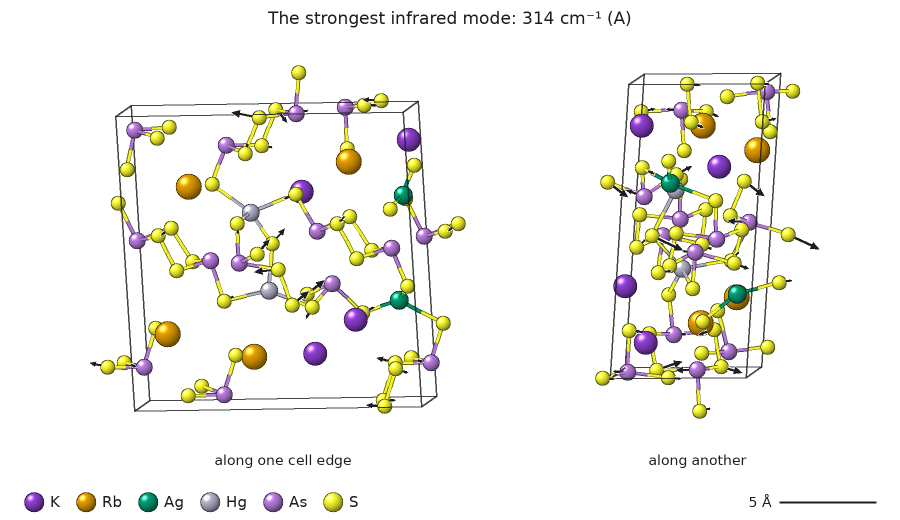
The strongest infrared mode of ordering F1-1 (P1), at 314 cm⁻¹ (A). Its kinetic energy and motion: S 70%, As 29%; stretches As–S. The arrows give the atoms' displacements, much enlarged and seen along two edges of the cell. Those under 15% of the largest are left out.

#### The spectrum

A line's oscillator tensor is S(αβ) = 4π(e²/4πε₀) p(α) p(β)/V, with e²/4πε₀ = 14.400 eV Å and V = 1602.20 Å³, times 521.47² to put it in cm⁻². With ε∞, from the permittivity's run, in the last row:

| cm⁻¹ | S xx | yy | zz | yz | xz | xy |
| --- | --- | --- | --- | --- | --- | --- |
| 18.2 | 22 | 47 | 122 | 75 | 52 | 32 |
| 22.6 | 176 | 28 | 9 | 16 | 40 | 70 |
| 24.0 | 74 | 44 | 61 | 52 | -67 | -57 |
| 24.9 | 31 | 1 | 2 | 1 | 9 | 5 |
| 26.3 | 43 | 63 | 39 | 50 | 41 | 52 |
| 28.7 | 23 | 122 | 222 | 164 | 72 | 53 |
| 29.7 | 224 | 0 | 0 | 0 | 7 | 5 |
| 30.7 | 2 | 70 | 203 | 119 | 20 | 12 |
| 31.6 | 3 | 40 | 41 | 40 | -11 | -11 |
| 32.6 | 36 | 112 | 59 | 82 | -46 | -63 |
| 35.3 | 70 | 5 | 7 | 6 | 23 | 18 |
| 36.0 | 124 | 106 | 0 | 0 | 1 | 115 |
| 36.7 | 148 | 81 | 25 | 45 | 61 | 110 |
| 38.7 | 5 | 14 | 8 | -11 | 6 | -9 |
| 39.7 | 40 | 0 | 6 | -1 | 16 | -2 |
| 41.4 | 1 | 119 | 96 | 107 | 8 | 9 |
| 41.9 | 0 | 70 | 32 | 47 | 2 | 3 |
| 42.5 | 51 | 11 | 21 | -16 | -33 | 24 |
| 43.3 | 80 | 0 | 28 | 0 | 47 | 0 |
| 44.7 | 59 | 54 | 33 | -42 | -44 | 57 |
| 45.8 | 184 | 67 | 2 | 11 | 18 | 111 |
| 48.1 | 3 | 44 | 176 | 88 | -22 | -11 |
| 48.5 | 41 | 59 | 4 | 16 | -13 | -50 |
| 49.6 | 44 | 95 | 111 | -103 | 70 | -65 |
| 50.4 | 712 | 32 | 42 | -37 | -173 | 152 |
| 51.1 | 204 | 15 | 136 | -46 | -167 | 56 |
| 51.9 | 1 | 181 | 53 | 98 | 6 | 10 |
| 53.7 | 373 | 16 | 90 | -38 | -183 | 77 |
| 54.3 | 5 | 122 | 5 | 24 | -5 | -24 |
| 55.1 | 47 | 112 | 225 | -159 | -103 | 73 |
| 58.0 | 27 | 78 | 22 | -41 | -24 | 46 |
| 58.9 | 141 | 141 | 439 | 249 | -249 | -141 |
| 59.5 | 265 | 3 | 614 | -42 | 403 | -27 |
| 60.5 | 102 | 76 | 14 | 33 | -38 | -88 |
| 60.8 | 198 | 35 | 84 | 54 | -129 | -83 |
| 62.7 | 576 | 48 | 6 | -18 | -61 | 167 |
| 63.9 | 110 | 39 | 299 | 108 | 182 | 66 |
| 65.6 | 11 | 56 | 3 | -12 | 5 | -25 |
| 66.9 | 13 | 0 | 39 | 3 | -22 | -2 |
| 67.0 | 461 | 9 | 221 | -45 | 319 | -65 |
| 68.9 | 29 | 0 | 0 | 0 | 1 | 4 |
| 70.6 | 132 | 137 | 0 | 0 | 0 | 134 |
| 70.9 | 18 | 140 | 92 | 113 | -41 | -50 |
| 72.2 | 25 | 12 | 322 | 63 | -89 | -17 |
| 74.5 | 339 | 12 | 0 | 1 | 6 | 63 |
| 75.6 | 127 | 7 | 292 | -45 | -192 | 30 |
| 76.8 | 112 | 1 | 164 | 12 | 135 | 10 |
| 77.2 | 347 | 338 | 425 | -379 | 384 | -343 |
| 79.4 | 10 | 66 | 148 | -99 | -39 | 26 |
| 81.3 | 107 | 5 | 102 | 22 | 105 | 22 |
| 82.5 | 32 | 47 | 422 | -141 | -116 | 39 |
| 83.5 | 72 | 38 | 0 | -4 | -5 | 52 |
| 84.8 | 51 | 122 | 115 | -118 | 77 | -79 |
| 85.0 | 78 | 39 | 84 | -57 | 81 | -55 |
| 86.0 | 75 | 24 | 192 | -68 | 120 | -43 |
| 88.2 | 48 | 1 | 68 | 8 | -57 | -6 |
| 89.9 | 15 | 2 | 11 | -5 | -13 | 6 |
| 90.7 | 40 | 43 | 5 | 14 | -14 | -41 |
| 91.3 | 0 | 13 | 24 | 18 | 0 | 0 |
| 93.6 | 433 | 21 | 1 | -4 | -18 | 94 |
| 95.0 | 741 | 280 | 1 | -20 | -32 | 456 |
| 95.5 | 108 | 57 | 9 | -22 | -30 | 78 |
| 96.5 | 0 | 62 | 484 | -173 | -6 | 2 |
| 98.9 | 102 | 66 | 192 | -112 | -140 | 82 |
| 100.4 | 126 | 61 | 1778 | -330 | 473 | -88 |
| 101.4 | 72 | 34 | 27 | -31 | -45 | 50 |
| 104.2 | 157 | 22 | 5 | -11 | -29 | 58 |
| 105.9 | 70 | 172 | 232 | 200 | -128 | -110 |
| 107.5 | 20 | 675 | 16 | -104 | -18 | 117 |
| 108.3 | 35 | 1 | 129 | -10 | 67 | -5 |
| 109.5 | 1 | 55 | 504 | 166 | -25 | -8 |
| 110.9 | 16 | 8 | 0 | 1 | -1 | -11 |
| 111.3 | 86 | 3 | 9 | 5 | -27 | -17 |
| 111.8 | 215 | 54 | 364 | 140 | 280 | 108 |
| 114.1 | 106 | 421 | 0 | -1 | 1 | -211 |
| 114.7 | 430 | 189 | 177 | -183 | -276 | 285 |
| 116.2 | 1 | 9 | 6 | -7 | 2 | -2 |
| 117.1 | 77 | 136 | 23 | 56 | 42 | 102 |
| 119.5 | 352 | 139 | 368 | 226 | -360 | -221 |
| 120.9 | 934 | 90 | 3 | -15 | 49 | -289 |
| 121.2 | 77 | 316 | 3 | -30 | 15 | -156 |
| 123.1 | 47 | 813 | 0 | -5 | -1 | 195 |
| 124.1 | 287 | 101 | 582 | -243 | -409 | 170 |
| 129.1 | 137 | 17 | 59 | 32 | 90 | 48 |
| 129.4 | 370 | 180 | 17 | 55 | -78 | -258 |
| 131.5 | 831 | 398 | 203 | -284 | -411 | 575 |
| 134.8 | 40 | 10 | 147 | 39 | -77 | -20 |
| 138.7 | 20 | 71 | 79 | -75 | 40 | -38 |
| 140.5 | 2235 | 1067 | 110 | -343 | 496 | -1544 |
| 141.7 | 473 | 145 | 5 | 26 | -48 | -262 |
| 145.7 | 485 | 1 | 90 | -11 | -209 | 26 |
| 148.7 | 327 | 85 | 1 | -7 | 14 | -167 |
| 149.2 | 1382 | 598 | 510 | 552 | 839 | 909 |
| 150.1 | 105 | 52 | 536 | 167 | 238 | 74 |
| 151.6 | 1455 | 123 | 24 | 54 | -185 | -424 |
| 154.5 | 1 | 232 | 93 | 147 | 9 | 14 |
| 156.6 | 491 | 3 | 797 | -48 | 626 | -38 |
| 160.1 | 34 | 1071 | 501 | 732 | 131 | 192 |
| 162.8 | 0 | 36 | 1 | -4 | 0 | 1 |
| 164.1 | 28 | 0 | 79 | 5 | 47 | 3 |
| 165.7 | 350 | 998 | 381 | 617 | -365 | -591 |
| 169.4 | 376 | 1 | 35 | -6 | -115 | 19 |
| 169.6 | 1002 | 211 | 690 | 382 | -832 | -460 |
| 172.8 | 54 | 147 | 1 | 14 | 8 | 89 |
| 174.1 | 159 | 46 | 523 | -155 | 289 | -85 |
| 175.1 | 255 | 2762 | 31 | -293 | -89 | 840 |
| 176.2 | 5 | 222 | 57 | 112 | 16 | 32 |
| 183.6 | 1 | 809 | 352 | 534 | 21 | 32 |
| 189.5 | 1187 | 2365 | 16 | 195 | -138 | -1675 |
| 190.5 | 62 | 280 | 106 | -172 | 81 | -132 |
| 194.8 | 54 | 81 | 289 | -153 | -125 | 66 |
| 196.2 | 8 | 267 | 123 | -181 | -32 | 47 |
| 196.5 | 124 | 0 | 532 | 4 | -257 | -2 |
| 202.7 | 121 | 6 | 39 | 15 | 68 | 27 |
| 206.8 | 0 | 344 | 79 | -165 | -2 | 5 |
| 208.3 | 5 | 460 | 80 | 191 | -21 | -49 |
| 210.9 | 251 | 6898 | 59 | 637 | 121 | 1315 |
| 213.7 | 188 | 12 | 113 | -37 | -146 | 48 |
| 215.6 | 8 | 486 | 384 | 432 | 57 | 64 |
| 218.1 | 11 | 1239 | 871 | -1039 | 97 | -115 |
| 219.7 | 2 | 1717 | 570 | 989 | 36 | 63 |
| 221.7 | 44 | 783 | 677 | 728 | -173 | -186 |
| 239.2 | 80 | 29 | 4661 | -368 | -612 | 48 |
| 246.2 | 176 | 1224 | 493 | -777 | -295 | 464 |
| 249.2 | 94 | 783 | 335 | 512 | 178 | 272 |
| 254.9 | 886 | 685 | 339 | 482 | 548 | 779 |
| 265.1 | 1 | 199 | 14 | -52 | -4 | 17 |
| 290.1 | 33 | 92 | 25 | 48 | -29 | -55 |
| 292.0 | 824 | 619 | 190 | 343 | -396 | -714 |
| 298.0 | 2397 | 481 | 297 | 378 | -844 | -1074 |
| 298.6 | 627 | 1716 | 2 | -55 | 34 | -1037 |
| 305.1 | 100 | 76 | 49 | 61 | -70 | -87 |
| 306.9 | 3411 | 3044 | 14 | -207 | 219 | -3222 |
| 313.8 | 3888 | 502 | 116 | 242 | 672 | 1397 |
| 314.2 | 23914 | 11 | 2 | -4 | 203 | -509 |
| 315.6 | 2785 | 105 | 5 | -22 | 115 | -541 |
| 316.2 | 1210 | 1106 | 97 | 327 | -343 | -1157 |
| 326.6 | 5574 | 44 | 2 | -10 | 112 | -497 |
| 330.4 | 47 | 10 | 5 | 7 | 15 | 22 |
| 332.2 | 261 | 219 | 0 | -1 | -1 | 239 |
| 334.6 | 198 | 1556 | 488 | 871 | -310 | -554 |
| 335.5 | 90 | 12578 | 234 | -1714 | -145 | 1065 |
| 335.9 | 203 | 0 | 2143 | -25 | 659 | -8 |
| 336.9 | 148 | 93 | 33 | 55 | 70 | 117 |
| 339.4 | 227 | 347 | 176 | -247 | -200 | 281 |
| 341.8 | 739 | 5056 | 819 | 2035 | -778 | -1933 |
| 343.2 | 2463 | 2 | 467 | 32 | 1073 | 72 |
| 344.0 | 20 | 436 | 6 | -50 | -11 | 94 |
| 346.5 | 1392 | 473 | 40 | -137 | -235 | 811 |
| 347.7 | 313 | 2938 | 607 | -1335 | -436 | 959 |
| 348.7 | 17 | 5825 | 223 | 1140 | -62 | -316 |
| 356.2 | 8 | 1025 | 277 | 533 | -46 | -89 |
| 358.3 | 117 | 484 | 154 | -273 | 134 | -238 |
| 363.1 | 4 | 1062 | 475 | -710 | -42 | 63 |
| 388.7 | 150 | 909 | 593 | -734 | 298 | -369 |
| 392.2 | 249 | 328 | 2633 | -929 | -810 | 286 |
| 394.7 | 228 | 16 | 1985 | -177 | -673 | 60 |
| 395.6 | 5 | 113 | 15103 | -1304 | -264 | 23 |
| 398.5 | 82 | 539 | 209 | -336 | 131 | -210 |
| 403.3 | 821 | 288 | 1307 | -614 | -1036 | 486 |
| 409.1 | 668 | 372 | 2013 | -865 | 1159 | -498 |
| 417.6 | 68 | 546 | 5598 | -1748 | -618 | 193 |
| 432.7 | 0 | 82 | 3432 | 530 | 26 | 4 |
| 434.9 | 13 | 144 | 3100 | 667 | -197 | -42 |
| 441.1 | 45 | 495 | 1973 | 989 | 298 | 149 |
| 445.6 | 266 | 88 | 2124 | -432 | -752 | 153 |
| 449.1 | 70 | 1053 | 6599 | 2636 | 682 | 272 |
| 472.7 | 2882 | 11 | 2 | -5 | 74 | -178 |
| 473.7 | 390 | 4 | 26 | 10 | 101 | 39 |
| 474.5 | 159 | 0 | 17 | 3 | 53 | 8 |
| 474.7 | 1153 | 67 | 95 | -80 | 331 | -277 |
| 484.5 | 97 | 4 | 17 | 8 | 40 | 20 |
| 485.1 | 11 | 12 | 29 | 19 | 18 | 11 |
| 486.4 | 46 | 41 | 556 | 151 | 160 | 43 |
| 487.4 | 394 | 2 | 252 | 24 | 315 | 30 |
| 488.3 | 74 | 35 | 173 | -78 | -113 | 51 |
| 491.1 | 155 | 1 | 8 | 3 | -35 | -12 |
| ε∞ | 4.941 | 5.271 | 4.840 | 0.058 | 0.069 | -0.109 |

Each line is a damped oscillator, which adds S/(ω₀² − ω² − iγω) to ε∞. A harmonic calculation gives no γ, so for drawing and tabulating the curves it is set to 3 cm⁻¹ plus 2% of ω₀, which is a setting and not a result. The peaks' heights rest on that, and their areas don't. With the complex index N = √ε, the reflectivity at normal incidence is |(N − 1)/(N + 1)|² and the absorption coefficient is 4πω Im N, with ω in cm⁻¹. Where a line is strong enough for its longitudinal frequency to lie well above it compared with the damping, the real part of the permittivity along its polarisation is negative over much of the range between the two, so light of that polarisation is strongly reflected there (a reststrahlen band), with a peak reflectivity that depends on the assumed damping. The permittivity has off-diagonal entries, which mix the polarisations, so these curves from its diagonal are approximate.

| cm⁻¹ | ε xx (real, imaginary) | ε yy (real, imaginary) | ε zz (real, imaginary) | Reflectivity along x, y, z (%) | Mean absorption (cm⁻¹) |
| --- | --- | --- | --- | --- | --- |
| 8 | 9.36, 0.08 | 8.45, 0.06 | 8.67, 0.09 | 25.7 23.8 24.3 | 1.34 |
| 16 | 10.14, 0.45 | 9.03, 0.44 | 9.67, 0.93 | 27.3 25.1 26.5 | 19.7 |
| 24 | 8.95, 3.04 | 8.90, 1.39 | 8.96, 1.64 | 26.5 25.2 25.4 | 101 |
| 32 | 8.21, 1.96 | 7.64, 2.35 | 6.09, 2.74 | 24.1 23.3 20.6 | 174 |
| 40 | 8.26, 1.62 | 7.53, 1.48 | 7.85, 1.19 | 24.0 22.3 22.8 | 128 |
| 48 | 9.70, 3.31 | 7.47, 1.71 | 8.40, 2.23 | 28.1 22.3 24.7 | 245 |
| 56 | 6.53, 2.72 | 6.37, 1.66 | 7.98, 2.95 | 21.5 19.7 24.7 | 319 |
| 64 | 5.01, 3.57 | 6.31, 0.94 | 5.40, 2.63 | 20.4 18.9 18.9 | 400 |
| 72 | 5.75, 1.92 | 6.50, 1.10 | 6.37, 2.35 | 18.5 19.5 20.6 | 322 |
| 80 | 5.13, 1.50 | 6.35, 0.93 | 5.29, 2.43 | 16.2 19.0 18.3 | 344 |
| 88 | 6.10, 1.12 | 6.67, 0.57 | 5.02, 1.35 | 18.4 19.6 15.6 | 235 |
| 96 | 5.09, 2.53 | 6.85, 1.14 | 6.97, 2.38 | 18.0 20.4 21.9 | 485 |
| 104 | 5.78, 1.10 | 7.52, 1.08 | 3.95, 2.11 | 17.5 22.0 14.3 | 408 |
| 112 | 6.68, 1.56 | 6.97, 1.44 | 4.04, 1.78 | 20.3 20.9 13.7 | 471 |
| 120 | 6.41, 2.69 | 6.92, 1.83 | 4.58, 1.22 | 21.2 21.2 14.1 | 577 |
| 128 | 6.28, 1.81 | 6.16, 1.13 | 4.53, 0.76 | 19.6 18.6 13.4 | 409 |
| 136 | 6.52, 1.81 | 6.70, 0.95 | 4.91, 0.60 | 20.2 19.9 14.5 | 381 |
| 144 | 5.00, 2.85 | 6.14, 1.13 | 5.51, 0.64 | 18.6 18.5 16.4 | 590 |
| 152 | 3.30, 3.26 | 6.42, 1.17 | 5.08, 1.30 | 17.2 19.3 15.7 | 849 |
| 160 | 3.92, 1.00 | 6.89, 1.75 | 4.73, 1.27 | 11.7 21.0 14.7 | 584 |
| 168 | 4.70, 1.62 | 6.65, 1.66 | 4.86, 1.16 | 15.2 20.4 14.9 | 669 |
| 176 | 4.01, 0.82 | 5.68, 3.06 | 4.44, 0.77 | 11.7 20.4 13.1 | 743 |
| 184 | 4.83, 0.50 | 6.18, 1.78 | 4.85, 0.55 | 14.2 19.3 14.3 | 456 |
| 192 | 4.36, 0.83 | 5.15, 1.97 | 5.21, 0.57 | 12.9 17.0 15.4 | 603 |
| 200 | 4.71, 0.32 | 6.41, 1.08 | 4.91, 0.50 | 13.7 19.2 14.4 | 336 |
| 208 | 5.03, 0.29 | 7.85, 3.77 | 5.40, 0.47 | 14.7 25.6 16.0 | 715 |
| 216 | 5.02, 0.26 | 3.94, 3.28 | 5.65, 1.17 | 14.7 18.0 17.2 | 973 |
| 224 | 5.26, 0.15 | 3.02, 1.51 | 4.76, 0.86 | 15.4 10.0 14.2 | 609 |
| 232 | 5.51, 0.13 | 4.22, 0.50 | 5.64, 0.76 | 16.2 12.1 16.8 | 300 |
| 240 | 5.73, 0.20 | 5.03, 0.51 | 4.41, 2.60 | 16.9 14.8 16.7 | 755 |
| 248 | 5.92, 0.34 | 4.91, 1.13 | 3.93, 0.87 | 17.5 15.0 11.5 | 564 |
| 256 | 5.82, 0.55 | 4.73, 0.64 | 4.19, 0.41 | 17.3 14.0 12.0 | 388 |
| 264 | 6.06, 0.25 | 5.10, 0.33 | 4.50, 0.16 | 17.9 15.0 12.9 | 178 |
| 272 | 6.48, 0.26 | 5.43, 0.22 | 4.74, 0.11 | 19.0 16.0 13.7 | 141 |
| 280 | 7.02, 0.39 | 5.82, 0.25 | 4.92, 0.10 | 20.5 17.2 14.3 | 173 |
| 288 | 7.84, 0.83 | 6.30, 0.50 | 5.09, 0.14 | 22.6 18.6 14.9 | 337 |
| 296 | 8.53, 2.04 | 6.50, 1.13 | 5.14, 0.22 | 24.8 19.5 15.1 | 766 |
| 304 | 9.37, 3.34 | 6.27, 1.45 | 5.20, 0.16 | 27.6 19.2 15.2 | 1095 |
| 312 | 8.83, 9.67 | 5.87, 1.28 | 5.37, 0.18 | 36.1 18.0 15.8 | 2303 |
| 320 | 0.12, 5.28 | 6.28, 1.07 | 5.52, 0.21 | 31.3 18.9 16.3 | 2498 |
| 328 | 1.18, 3.13 | 7.70, 1.90 | 5.85, 0.40 | 18.2 23.0 17.3 | 2010 |
| 336 | 2.20, 1.61 | 5.95, 5.57 | 5.62, 1.18 | 8.6 26.6 17.2 | 2550 |
| 344 | 2.37, 1.82 | 3.71, 4.20 | 5.13, 0.87 | 9.8 21.0 15.4 | 2477 |
| 352 | 2.32, 0.75 | 1.99, 2.71 | 5.18, 0.51 | 5.4 14.3 15.3 | 1748 |
| 360 | 2.91, 0.36 | 2.60, 1.25 | 5.45, 0.44 | 7.0 8.0 16.1 | 870 |
| 368 | 3.31, 0.22 | 3.08, 0.59 | 5.72, 0.39 | 8.5 8.0 16.9 | 473 |
| 376 | 3.61, 0.17 | 3.64, 0.33 | 6.26, 0.51 | 9.7 9.8 18.5 | 364 |
| 384 | 3.86, 0.18 | 4.03, 0.35 | 7.08, 1.16 | 10.6 11.3 21.0 | 560 |
| 392 | 3.99, 0.27 | 4.07, 0.45 | 7.18, 3.79 | 11.1 11.5 24.5 | 1420 |
| 400 | 4.06, 0.32 | 4.11, 0.37 | 3.40, 3.16 | 11.4 11.6 16.9 | 1604 |
| 408 | 3.98, 0.33 | 4.21, 0.28 | 3.94, 1.75 | 11.1 11.9 13.3 | 994 |
| 416 | 4.01, 0.16 | 4.30, 0.24 | 4.20, 1.84 | 11.2 12.2 14.3 | 938 |
| 424 | 4.14, 0.10 | 4.36, 0.16 | 4.04, 1.25 | 11.6 12.4 12.5 | 652 |
| 432 | 4.26, 0.08 | 4.50, 0.16 | 4.45, 1.78 | 12.1 12.9 14.8 | 854 |
| 440 | 4.37, 0.11 | 4.56, 0.23 | 3.91, 1.74 | 12.5 13.1 13.2 | 939 |
| 448 | 4.42, 0.14 | 4.50, 0.29 | 3.33, 2.00 | 12.6 13.0 12.5 | 1176 |
| 456 | 4.53, 0.14 | 4.45, 0.14 | 2.83, 0.84 | 13.0 12.7 7.5 | 597 |
| 464 | 4.70, 0.28 | 4.54, 0.07 | 3.29, 0.35 | 13.6 13.1 8.5 | 347 |
| 472 | 4.54, 0.78 | 4.61, 0.06 | 3.61, 0.23 | 13.5 13.3 9.7 | 506 |
| 480 | 4.07, 0.44 | 4.66, 0.05 | 3.81, 0.21 | 11.5 13.4 10.4 | 348 |
| 488 | 4.14, 0.25 | 4.69, 0.04 | 3.84, 0.25 | 11.7 13.6 10.6 | 277 |
| 496 | 4.19, 0.12 | 4.72, 0.03 | 3.90, 0.12 | 11.8 13.7 10.7 | 139 |
| 504 | 4.28, 0.06 | 4.76, 0.02 | 4.01, 0.07 | 12.1 13.8 11.1 | 80.7 |
| 512 | 4.35, 0.04 | 4.79, 0.02 | 4.09, 0.05 | 12.4 13.9 11.4 | 57.8 |
| 520 | 4.39, 0.03 | 4.81, 0.01 | 4.16, 0.04 | 12.5 14.0 11.7 | 45.6 |
| 528 | 4.43, 0.02 | 4.84, 0.01 | 4.21, 0.04 | 12.7 14.1 11.9 | 37.8 |
| 536 | 4.47, 0.02 | 4.86, 0.01 | 4.26, 0.03 | 12.8 14.1 12.0 | 32.4 |
| 544 | 4.49, 0.02 | 4.88, 0.01 | 4.30, 0.03 | 12.9 14.2 12.2 | 28.3 |
| 552 | 4.52, 0.01 | 4.90, 0.01 | 4.33, 0.02 | 13.0 14.2 12.3 | 25.2 |
| 560 | 4.54, 0.01 | 4.91, 0.01 | 4.36, 0.02 | 13.0 14.3 12.4 | 22.6 |
| 568 | 4.56, 0.01 | 4.93, 0.01 | 4.39, 0.02 | 13.1 14.3 12.5 | 20.6 |

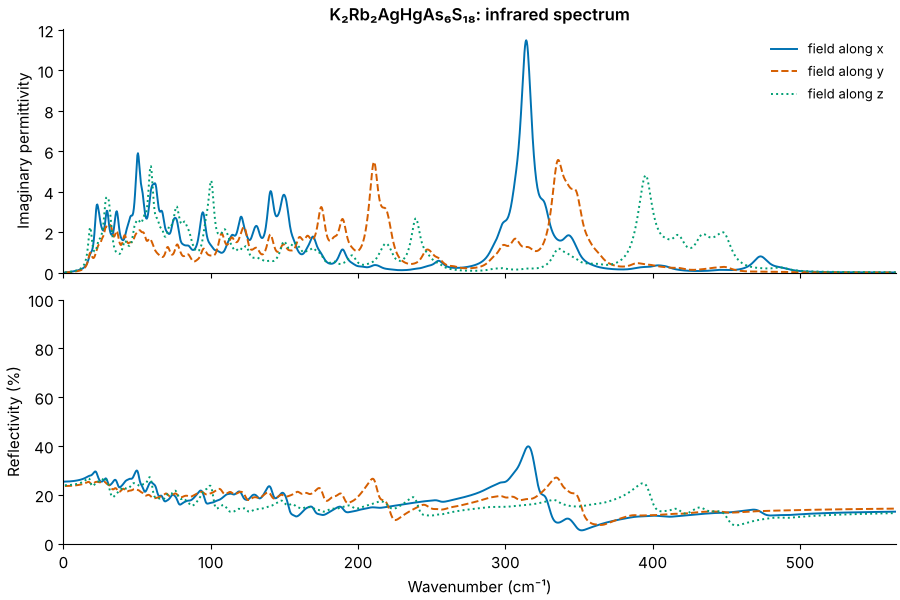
The imaginary permittivity (top) and the reflectivity at normal incidence (bottom) of ordering F1-1 (P1), for light polarised along each Cartesian axis. Each line has an assumed width of 3 cm⁻¹ plus 2% of its frequency.

Without damping, the widest bands of negative permittivity are 314–322 cm⁻¹ along x; 349–352 cm⁻¹ along y; 396–399 cm⁻¹ along z.

#### Error bars

The whole strength is 3872 ± 8 km/mol per formula unit. Worked out again, it changes by 7.2 with the Born charges raised by the program's estimate of their error.

The error bars are numerical, and rounded up. They leave out the functional's own error, which is usually the larger, and all effects of temperature.

### Ordering F1-16 (P1)

#### The lines

A vibration absorbs infrared light if it moves charge. Its dipole p is the sum over the atoms of the Born charge times the mass-weighted eigenvector over the root of the mass. The modes are from r²SCAN+rVV10 and the Born charges from r²SCAN, both in our DFT code. A line's strength, averaged over directions, is 974.88 |p|² in km/mol of cells, with p in e/√amu. For the strongest, at 315 cm⁻¹ (A), that is 974.88 × 0.67181 = 654.9 km/mol, or 327.5 for each of the cell's 2 formula units.

| cm⁻¹ | µm | Symmetry | Strength (km/mol per formula unit) | Share of all (%) | Share along x, y, z (%) | Kinetic energy and motion |
| --- | --- | --- | --- | --- | --- | --- |
| 15.6 | 640.6 | A | 5.27 | 0.1 | 54 19 27 | S 37%, As 19%, Rb 17% |
| 21.5 | 464.6 | A | 1.67 | 0.0 | 7 58 35 | S 36%, As 28% |
| 23.2 | 431.5 | A | 3.26 | 0.1 | 71 24 5 | Hg 31%, S 28%, As 23% |
| 24.7 | 405.0 | A | 3.48 | 0.1 | 79 4 17 | Hg 35%, S 29%, As 18% |
| 26.0 | 384.3 | A | 1.07 | 0.0 | 79 19 3 | S 27%, Rb 19%, As 17% |
| 28.6 | 349.1 | A | 1.38 | 0.0 | 81 1 18 | Rb 29%, S 27%, As 20% |
| 29.8 | 335.1 | A | 3.60 | 0.1 | 42 31 27 | S 27%, Hg 22%, As 17% |
| 30.6 | 327.1 | A | 4.42 | 0.1 | 0 22 78 | S 25%, Ag 24%, Hg 21% |
| 32.7 | 306.0 | A | 0.665 | 0.0 | 45 2 53 | S 29%, As 25%, Ag 20% |
| 33.0 | 302.7 | A | 6.97 | 0.2 | 8 51 41 | Hg 30%, S 25%, As 19% |
| 35.4 | 282.2 | A | 3.12 | 0.1 | 61 16 23 | S 34%, As 21%, Ag 17% |
| 36.0 | 277.7 | A | 3.31 | 0.1 | 40 56 4 | S 34%, As 26% |
| 38.0 | 263.3 | A | 0.566 | 0.0 | 92 1 8 | S 34%, As 28% |
| 38.8 | 257.5 | A | 0.137 | 0.0 | 100 0 0 | Hg 28%, Rb 22%, Ag 16% |
| 40.2 | 248.5 | A | 0.697 | 0.0 | 14 26 60 | S 30%, As 28%, Ag 17% |
| 41.3 | 241.9 | A | 2.30 | 0.1 | 77 21 2 | S 28%, As 23%, Ag 21% |
| 42.0 | 237.9 | A | 2.12 | 0.1 | 1 24 75 | S 28%, Hg 26%, As 21% |
| 43.0 | 232.8 | A | 4.38 | 0.1 | 3 31 67 | S 27%, Rb 23%, As 23% |
| 43.6 | 229.2 | A | 3.66 | 0.1 | 2 92 5 | S 31%, As 28% |
| 45.5 | 219.9 | A | 4.14 | 0.1 | 38 59 3 | S 28%, Rb 25%, As 23% |
| 46.2 | 216.2 | A | 3.38 | 0.1 | 49 2 48 | S 30%, As 23%, K 16% |
| 47.8 | 209.1 | A | 4.16 | 0.1 | 85 4 11 | S 37%, As 36% |
| 48.4 | 206.7 | A | 0.674 | 0.0 | 3 35 62 | S 27%, As 24%, Rb 16% |
| 49.4 | 202.4 | A | 8.24 | 0.2 | 89 8 3 | S 29%, As 21%, K 20% |
| 51.1 | 195.6 | A | 4.19 | 0.1 | 51 2 46 | S 30%, As 20%, Rb 19% |
| 51.5 | 194.1 | A | 5.64 | 0.1 | 82 11 7 | S 29%, As 23%, K 19% |
| 52.2 | 191.6 | A | 6.84 | 0.2 | 45 5 50 | S 34%, As 31%, K 18% |
| 54.1 | 184.9 | A | 8.89 | 0.2 | 83 6 11 | S 29%, K 23%, Rb 22% |
| 55.2 | 181.2 | A | 7.91 | 0.2 | 78 1 20 | Rb 27%, S 26%, As 23% |
| 57.2 | 174.9 | A | 3.25 | 0.1 | 79 8 13 | S 30%, As 29%, Rb 24% |
| 58.2 | 171.9 | A | 1.71 | 0.0 | 27 35 38 | Rb 39%, S 29%, As 18% |
| 58.6 | 170.6 | A | 15.1 | 0.4 | 95 5 0 | S 32%, As 26%, Rb 21% |
| 59.2 | 168.8 | A | 16.5 | 0.4 | 2 1 98 | S 32%, As 28% |
| 59.8 | 167.3 | A | 4.67 | 0.1 | 4 93 3 | S 31%, K 22%, As 19% |
| 60.8 | 164.5 | A | 3.12 | 0.1 | 16 76 7 | S 31%, As 31%, Rb 23% |
| 61.8 | 161.8 | A | 3.57 | 0.1 | 2 83 15 | S 28%, As 26%, Rb 25% |
| 63.2 | 158.2 | A | 4.94 | 0.1 | 66 33 1 | S 44%, As 29%, Rb 17% |
| 64.1 | 156.0 | A | 6.82 | 0.2 | 80 0 20 | Rb 42%, S 21%, K 15% |
| 65.7 | 152.1 | A | 0.749 | 0.0 | 3 96 1 | S 34%, Rb 29%, As 22% |
| 67.7 | 147.8 | A | 5.62 | 0.1 | 17 5 78 | S 43%, As 33% |
| 68.3 | 146.4 | A | 4.16 | 0.1 | 14 6 80 | S 32%, Rb 29%, As 23% |
| 69.3 | 144.3 | A | 3.52 | 0.1 | 9 87 4 | S 46%, As 23%, Rb 16% |
| 71.1 | 140.7 | A | 17.7 | 0.5 | 1 0 99 | S 42%, Rb 26% |
| 71.5 | 139.8 | A | 2.83 | 0.1 | 9 28 63 | S 46%, As 20% |
| 72.6 | 137.7 | A | 4.14 | 0.1 | 17 10 73 | S 53%, As 16%, K 15% |
| 73.7 | 135.7 | A | 3.19 | 0.1 | 76 2 22 | S 34%, As 26%, Rb 22% |
| 74.1 | 134.9 | A | 5.13 | 0.1 | 60 26 14 | S 35%, As 29%, Rb 17% |
| 76.8 | 130.2 | A | 0.188 | 0.0 | 27 0 73 | S 32%, Rb 26%, As 20% |
| 77.6 | 128.9 | A | 12.9 | 0.3 | 71 1 29 | S 46%, K 21%, As 17% |
| 79.4 | 126.0 | A | 2.18 | 0.1 | 25 14 61 | S 43%, As 26%, Rb 17% |
| 80.8 | 123.7 | A | 1.76 | 0.0 | 67 21 12 | S 44%, As 31% |
| 82.1 | 121.8 | A | 1.50 | 0.0 | 5 22 74 | S 45%, As 27% |
| 83.5 | 119.7 | A | 8.86 | 0.2 | 2 12 86 | S 45%, As 25%, Rb 21% |
| 85.1 | 117.5 | A | 0.291 | 0.0 | 60 12 28 | S 38%, As 23%, Rb 18% |
| 86.4 | 115.8 | A | 2.51 | 0.1 | 4 69 27 | S 39%, Rb 29%, As 24% |
| 88.0 | 113.6 | A | 1.02 | 0.0 | 42 4 54 | S 68%, As 21% |
| 88.8 | 112.6 | A | 7.46 | 0.2 | 0 5 95 | S 49%, Rb 23% |
| 90.2 | 110.9 | A | 9.14 | 0.2 | 70 2 28 | S 62%, As 22% |
| 91.8 | 109.0 | A | 24.8 | 0.6 | 58 1 41 | S 47%, As 24%, K 18% |
| 93.3 | 107.2 | A | 6.83 | 0.2 | 25 75 0 | S 54%, As 28% |
| 94.1 | 106.3 | A | 5.48 | 0.1 | 0 42 58 | S 37%, As 23%, K 18% |
| 96.1 | 104.0 | A | 7.13 | 0.2 | 0 3 97 | S 40%, As 25% |
| 97.0 | 103.1 | A | 10.5 | 0.3 | 19 1 79 | S 43%, As 25%, Rb 15% |
| 99.6 | 100.4 | A | 2.51 | 0.1 | 0 27 73 | S 54%, As 26% |
| 101.0 | 99.0 | A | 0.727 | 0.0 | 11 63 26 | S 47%, As 31% |
| 102.0 | 98.0 | A | 12.7 | 0.3 | 12 0 88 | S 47%, As 24%, K 24% |
| 104.1 | 96.1 | A | 4.41 | 0.1 | 8 4 89 | S 44%, As 25%, K 16% |
| 105.3 | 94.9 | A | 2.36 | 0.1 | 38 12 50 | As 41%, S 37%, K 16% |
| 107.5 | 93.0 | A | 12.1 | 0.3 | 13 64 24 | S 50%, K 26%, As 19% |
| 107.8 | 92.8 | A | 4.52 | 0.1 | 10 30 60 | S 55%, As 24%, K 17% |
| 109.1 | 91.6 | A | 11.0 | 0.3 | 0 59 41 | S 44%, As 32%, K 18% |
| 110.6 | 90.5 | A | 11.1 | 0.3 | 26 3 71 | As 44%, S 37%, K 16% |
| 111.9 | 89.4 | A | 14.6 | 0.4 | 52 38 10 | S 47%, As 35% |
| 112.3 | 89.1 | A | 0.118 | 0.0 | 76 2 22 | S 41%, K 29%, As 26% |
| 114.1 | 87.6 | A | 14.8 | 0.4 | 17 82 1 | S 52%, As 28% |
| 115.4 | 86.6 | A | 3.14 | 0.1 | 62 9 30 | S 53%, K 23%, As 19% |
| 116.5 | 85.8 | A | 8.03 | 0.2 | 98 2 0 | S 55%, As 35% |
| 118.2 | 84.6 | A | 11.4 | 0.3 | 59 9 32 | S 56%, As 23% |
| 120.0 | 83.3 | A | 4.36 | 0.1 | 6 14 80 | S 52%, As 32% |
| 120.7 | 82.8 | A | 8.39 | 0.2 | 79 14 8 | S 59%, K 21%, As 17% |
| 121.5 | 82.3 | A | 12.6 | 0.3 | 22 0 78 | S 58%, As 28% |
| 123.2 | 81.2 | A | 15.8 | 0.4 | 5 62 33 | S 48%, K 31%, As 16% |
| 124.5 | 80.3 | A | 20.7 | 0.5 | 25 74 1 | S 44%, K 32%, As 17% |
| 125.9 | 79.5 | A | 5.30 | 0.1 | 18 11 71 | As 47%, S 44% |
| 127.6 | 78.4 | A | 1.48 | 0.0 | 94 5 1 | S 62%, As 30% |
| 129.8 | 77.0 | A | 10.3 | 0.3 | 59 4 37 | S 83% |
| 131.6 | 76.0 | A | 7.82 | 0.2 | 75 15 10 | S 72%, As 17% |
| 134.5 | 74.3 | A | 31.3 | 0.8 | 72 22 7 | S 69% |
| 140.2 | 71.3 | A | 5.32 | 0.1 | 66 26 8 | S 80% |
| 141.4 | 70.7 | A | 21.6 | 0.6 | 72 28 1 | S 80% |
| 145.4 | 68.8 | A | 23.2 | 0.6 | 87 7 7 | S 71% |
| 146.9 | 68.1 | A | 23.1 | 0.6 | 91 5 3 | S 79% |
| 148.5 | 67.3 | A | 19.9 | 0.5 | 29 57 14 | S 71%, K 20% |
| 150.1 | 66.6 | A | 24.8 | 0.6 | 93 0 6 | S 69%, K 26% |
| 151.6 | 66.0 | A | 13.0 | 0.3 | 27 8 65 | S 49%, K 35% |
| 154.0 | 64.9 | A | 3.32 | 0.1 | 2 72 26 | S 90% |
| 155.2 | 64.4 | A | 12.6 | 0.3 | 69 1 30 | S 64%, K 19% |
| 160.2 | 62.4 | A | 25.4 | 0.6 | 5 66 29 | S 79%, As 17% |
| 162.3 | 61.6 | A | 2.38 | 0.1 | 23 76 1 | S 78% |
| 164.0 | 61.0 | A | 7.71 | 0.2 | 23 16 61 | S 88% |
| 165.0 | 60.6 | A | 28.4 | 0.7 | 16 39 45 | S 84% |
| 167.8 | 59.6 | A | 3.59 | 0.1 | 79 2 20 | S 80%, As 18% |
| 169.5 | 59.0 | A | 5.97 | 0.2 | 71 29 1 | S 77%, K 16% |
| 171.8 | 58.2 | A | 2.52 | 0.1 | 65 35 0 | S 90% |
| 173.8 | 57.6 | A | 16.0 | 0.4 | 23 65 12 | S 85% |
| 174.3 | 57.4 | A | 3.41 | 0.1 | 25 26 49 | S 94% |
| 175.4 | 57.0 | A | 61.3 | 1.6 | 0 92 7 | S 80%, As 15% |
| 178.9 | 55.9 | A | 28.5 | 0.7 | 23 68 9 | S 80% |
| 189.8 | 52.7 | A | 2.69 | 0.1 | 14 0 85 | S 90% |
| 193.2 | 51.8 | A | 46.4 | 1.2 | 12 81 8 | S 85% |
| 194.4 | 51.4 | A | 4.59 | 0.1 | 37 0 63 | S 85% |
| 195.3 | 51.2 | A | 4.88 | 0.1 | 2 60 38 | S 84% |
| 197.7 | 50.6 | A | 25.6 | 0.7 | 30 55 14 | S 81% |
| 203.3 | 49.2 | A | 5.55 | 0.1 | 83 16 1 | S 91% |
| 206.0 | 48.5 | A | 10.5 | 0.3 | 2 94 4 | S 76%, As 23% |
| 208.4 | 48.0 | A | 4.86 | 0.1 | 11 57 32 | S 89% |
| 210.9 | 47.4 | A | 57.0 | 1.5 | 19 80 2 | S 82% |
| 212.0 | 47.2 | A | 58.1 | 1.5 | 1 98 1 | S 84% |
| 215.7 | 46.4 | A | 14.1 | 0.4 | 1 37 61 | S 75%, As 23% |
| 217.1 | 46.1 | A | 23.6 | 0.6 | 1 28 71 | S 78%, As 21% |
| 219.2 | 45.6 | A | 31.3 | 0.8 | 1 90 10 | S 82%, As 15% |
| 222.7 | 44.9 | A | 29.4 | 0.8 | 3 58 40 | S 76%, As 20% |
| 233.4 | 42.8 | A | 58.7 | 1.5 | 0 3 96 | S 89% |
| 242.0 | 41.3 | A | 36.9 | 0.9 | 4 45 51 | S 93% |
| 248.8 | 40.2 | A | 49.2 | 1.3 | 34 45 21 | S 88% |
| 251.8 | 39.7 | A | 3.71 | 0.1 | 79 13 8 | S 86% |
| 266.0 | 37.6 | A | 3.29 | 0.1 | 2 88 10 | S 90% |
| 291.1 | 34.4 | A | 2.93 | 0.1 | 89 5 6 | S 71% |
| 293.6 | 34.1 | A | 32.1 | 0.8 | 48 40 12 | S 89% |
| 298.1 | 33.5 | A | 44.0 | 1.1 | 66 28 6 | S 73%, As 27%; stretches As–S |
| 298.8 | 33.5 | A | 79.7 | 2.0 | 75 22 4 | S 68%, As 31%; stretches As–S |
| 304.4 | 32.9 | A | 2.33 | 0.1 | 1 72 28 | S 69%, As 31%; stretches As–S |
| 308.7 | 32.4 | A | 111 | 2.8 | 72 28 0 | S 71%, As 27%; stretches As–S |
| 313.0 | 32.0 | A | 6.22 | 0.2 | 5 79 17 | S 70%, As 30%; stretches As–S |
| 313.9 | 31.9 | A | 142 | 3.6 | 99 1 0 | S 71%, As 27%; stretches As–S |
| 315.0 | 31.7 | A | 327 | 8.4 | 100 0 0 | S 70%, As 30%; stretches As–S |
| 315.8 | 31.7 | A | 31.9 | 0.8 | 18 79 2 | S 69%, As 29%; stretches As–S |
| 326.8 | 30.6 | A | 91.8 | 2.3 | 99 1 0 | S 67%, As 32%; stretches As–S |
| 330.0 | 30.3 | A | 10.3 | 0.3 | 7 84 9 | S 70%, As 29%; stretches As–S |
| 331.7 | 30.1 | A | 0.388 | 0.0 | 75 24 1 | S 68%, As 32%; stretches As–S |
| 333.2 | 30.0 | A | 139 | 3.6 | 1 99 0 | S 76%, As 22%; stretches As–S |
| 334.5 | 29.9 | A | 43.4 | 1.1 | 17 37 46 | S 77%, As 23%; stretches As–S |
| 335.3 | 29.8 | A | 47.4 | 1.2 | 6 72 23 | S 77%, As 20%; stretches As–S |
| 336.4 | 29.7 | A | 2.50 | 0.1 | 53 10 36 | S 75%, As 25%; stretches As–S |
| 338.8 | 29.5 | A | 37.5 | 1.0 | 61 4 35 | S 75%, As 25%; stretches As–S |
| 340.7 | 29.3 | A | 58.8 | 1.5 | 6 67 28 | S 80%, As 20%; stretches As–S |
| 344.0 | 29.1 | A | 95.7 | 2.4 | 5 95 1 | S 77%, As 23%; stretches As–S |
| 344.9 | 29.0 | A | 7.64 | 0.2 | 11 7 82 | S 78%, As 22%; stretches As–S |
| 346.6 | 28.9 | A | 31.9 | 0.8 | 88 10 2 | S 80%, As 17%; stretches As–S |
| 348.0 | 28.7 | A | 128 | 3.3 | 9 87 5 | S 80%, As 17%; stretches As–S |
| 349.4 | 28.6 | A | 51.0 | 1.3 | 5 82 12 | S 78%, As 21%; stretches As–S |
| 357.2 | 28.0 | A | 31.0 | 0.8 | 13 86 0 | S 77%, As 22%; stretches As–S |
| 357.8 | 27.9 | A | 13.8 | 0.4 | 0 43 57 | S 78%, As 22%; stretches As–S |
| 363.5 | 27.5 | A | 29.0 | 0.7 | 0 72 28 | S 79%, As 20%; stretches As–S |
| 386.5 | 25.9 | A | 23.1 | 0.6 | 14 55 31 | S 72%, As 28%; stretches As–S |
| 391.7 | 25.5 | A | 50.2 | 1.3 | 18 13 69 | S 73%, As 26%; stretches As–S |
| 393.9 | 25.4 | A | 6.85 | 0.2 | 16 12 72 | S 74%, As 25%; stretches As–S |
| 395.1 | 25.3 | A | 288 | 7.4 | 1 1 98 | S 73%, As 26%; stretches As–S |
| 398.0 | 25.1 | A | 26.7 | 0.7 | 1 25 74 | S 74%, As 25%; stretches As–S |
| 403.3 | 24.8 | A | 10.0 | 0.3 | 82 14 3 | S 73%, As 27%; stretches As–S |
| 409.4 | 24.4 | A | 47.0 | 1.2 | 24 12 64 | S 74%, As 26%; stretches As–S |
| 416.7 | 24.0 | A | 101 | 2.6 | 1 9 90 | S 74%, As 26%; stretches As–S |
| 434.7 | 23.0 | A | 46.9 | 1.2 | 0 1 99 | S 73%, As 27%; stretches As–S |
| 437.9 | 22.8 | A | 36.0 | 0.9 | 0 5 95 | S 73%, As 27%; stretches As–S |
| 440.3 | 22.7 | A | 23.7 | 0.6 | 3 2 95 | S 73%, As 27%; stretches As–S |
| 444.4 | 22.5 | A | 186 | 4.8 | 0 8 91 | S 74%, As 26%; stretches As–S |
| 447.7 | 22.3 | A | 14.4 | 0.4 | 35 64 1 | S 94%; stretches S–S |
| 470.2 | 21.3 | A | 30.2 | 0.8 | 97 2 1 | S 100%; stretches S–S |
| 472.0 | 21.2 | A | 12.9 | 0.3 | 97 0 3 | S 100%; stretches S–S |
| 473.1 | 21.1 | A | 8.92 | 0.2 | 100 0 0 | S 100%; stretches S–S |
| 475.0 | 21.1 | A | 19.5 | 0.5 | 89 5 7 | S 99%; stretches S–S |
| 482.1 | 20.7 | A | 1.95 | 0.0 | 72 6 22 | S 98%; stretches S–S |
| 484.6 | 20.6 | A | 1.16 | 0.0 | 33 13 54 | S 98%; stretches S–S |
| 485.4 | 20.6 | A | 9.45 | 0.2 | 24 7 69 | S 98%; stretches S–S |
| 487.9 | 20.5 | A | 8.62 | 0.2 | 74 3 23 | S 99%; stretches S–S |
| 490.0 | 20.4 | A | 6.27 | 0.2 | 0 4 96 | S 100%; stretches S–S |
| 491.4 | 20.4 | A | 2.84 | 0.1 | 99 1 0 | S 99%; stretches S–S |

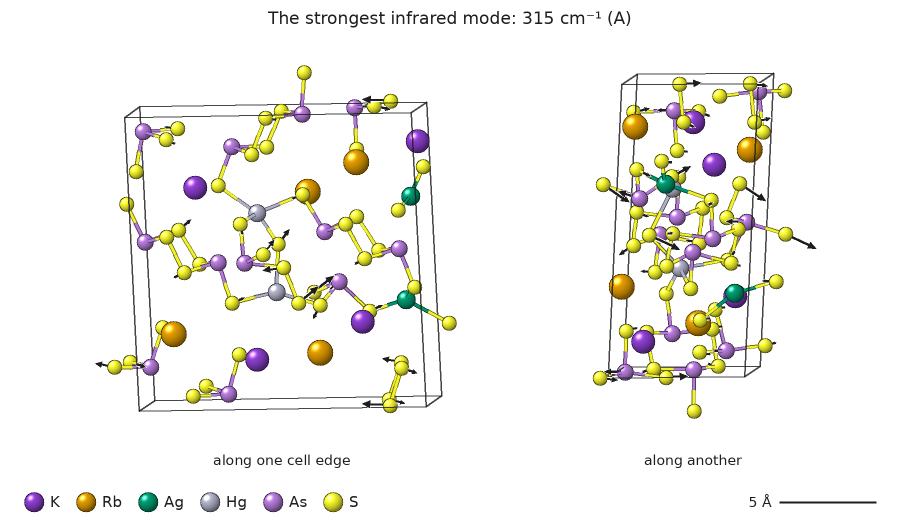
The strongest infrared mode of ordering F1-16 (P1), at 315 cm⁻¹ (A). Its kinetic energy and motion: S 70%, As 30%; stretches As–S. The arrows give the atoms' displacements, much enlarged and seen along two edges of the cell. Those under 15% of the largest are left out.

#### The spectrum

A line's oscillator tensor is S(αβ) = 4π(e²/4πε₀) p(α) p(β)/V, with e²/4πε₀ = 14.400 eV Å and V = 1602.76 Å³, times 521.47² to put it in cm⁻². With ε∞, from the permittivity's run, in the last row:

| cm⁻¹ | S xx | yy | zz | yz | xz | xy |
| --- | --- | --- | --- | --- | --- | --- |
| 15.6 | 179 | 63 | 89 | 75 | 126 | 107 |
| 21.5 | 8 | 61 | 36 | 47 | 17 | 22 |
| 23.2 | 147 | 49 | 9 | 21 | 37 | 85 |
| 24.7 | 172 | 9 | 38 | 18 | -80 | -40 |
| 26.0 | 53 | 13 | 2 | 5 | 10 | 26 |
| 28.6 | 70 | 0 | 16 | -3 | 34 | -6 |
| 29.8 | 95 | 70 | 62 | 66 | 77 | 81 |
| 30.6 | 0 | 60 | 218 | 115 | -5 | -3 |
| 32.7 | 19 | 1 | 22 | 4 | 20 | 4 |
| 33.0 | 36 | 224 | 179 | 200 | -80 | -90 |
| 35.4 | 120 | 31 | 45 | 37 | 73 | 61 |
| 36.0 | 84 | 116 | 8 | 31 | 26 | 99 |
| 38.0 | 33 | 0 | 3 | 1 | -10 | -3 |
| 38.8 | 9 | 0 | 0 | 0 | 0 | 1 |
| 40.2 | 6 | 11 | 26 | 17 | 13 | 8 |
| 41.3 | 112 | 30 | 2 | -9 | -17 | 58 |
| 42.0 | 2 | 32 | 100 | 57 | -12 | -7 |
| 43.0 | 8 | 84 | 183 | 124 | -39 | -26 |
| 43.6 | 5 | 212 | 12 | -51 | -8 | 34 |
| 45.5 | 100 | 153 | 7 | 33 | 27 | 124 |
| 46.2 | 105 | 5 | 103 | -23 | -104 | 23 |
| 47.8 | 222 | 11 | 30 | -18 | -81 | 49 |
| 48.4 | 1 | 15 | 26 | 20 | 6 | 4 |
| 49.4 | 462 | 44 | 14 | -24 | -79 | 142 |
| 51.1 | 136 | 6 | 122 | -27 | -129 | 29 |
| 51.5 | 291 | 39 | 26 | 31 | -86 | -106 |
| 52.2 | 192 | 21 | 217 | 68 | 204 | 64 |
| 54.1 | 463 | 36 | 61 | 47 | 168 | 129 |
| 55.2 | 391 | 6 | 102 | 24 | -199 | -47 |
| 57.2 | 162 | 17 | 27 | 21 | 66 | 52 |
| 58.2 | 29 | 38 | 41 | -40 | -34 | 33 |
| 58.6 | 903 | 48 | 1 | 7 | -28 | -208 |
| 59.2 | 18 | 8 | 1012 | 88 | 134 | 12 |
| 59.8 | 11 | 274 | 9 | -50 | -10 | 54 |
| 60.8 | 32 | 150 | 14 | 47 | 22 | 70 |
| 61.8 | 5 | 186 | 35 | 80 | -13 | -29 |
| 63.2 | 206 | 103 | 3 | 17 | -24 | -145 |
| 64.1 | 342 | 1 | 86 | -8 | 172 | -15 |
| 65.7 | 1 | 45 | 0 | -4 | -1 | 8 |
| 67.7 | 59 | 18 | 277 | -70 | -128 | 32 |
| 68.3 | 37 | 17 | 209 | -59 | 87 | -25 |
| 69.3 | 19 | 193 | 9 | -41 | -13 | 61 |
| 71.1 | 11 | 2 | 1101 | 44 | 110 | 4 |
| 71.5 | 17 | 50 | 111 | 75 | -43 | -29 |
| 72.6 | 45 | 26 | 189 | 71 | 92 | 35 |
| 73.7 | 152 | 4 | 45 | 14 | -82 | -26 |
| 74.1 | 195 | 83 | 45 | -61 | 94 | -127 |
| 76.8 | 3 | 0 | 9 | 0 | -5 | 0 |
| 77.6 | 575 | 5 | 232 | -34 | 365 | -54 |
| 79.4 | 35 | 19 | 83 | 40 | -54 | -26 |
| 80.8 | 74 | 24 | 13 | -18 | -31 | 42 |
| 82.1 | 4 | 20 | 70 | 38 | -18 | -10 |
| 83.5 | 12 | 67 | 478 | -179 | -77 | 29 |
| 85.1 | 11 | 2 | 5 | 3 | 8 | 5 |
| 86.4 | 6 | 110 | 42 | 68 | -16 | -27 |
| 88.0 | 27 | 3 | 35 | 10 | 31 | 9 |
| 88.8 | 0 | 24 | 445 | -104 | -2 | 0 |
| 90.2 | 401 | 14 | 160 | 47 | 253 | 75 |
| 91.8 | 910 | 10 | 641 | -81 | -764 | 96 |
| 93.3 | 107 | 323 | 0 | 2 | 1 | 186 |
| 94.1 | 0 | 146 | 199 | 171 | 3 | 3 |
| 96.1 | 0 | 15 | 435 | -80 | 0 | 0 |
| 97.0 | 126 | 10 | 524 | -71 | 257 | -35 |
| 99.6 | 0 | 42 | 116 | 70 | 1 | 1 |
| 101.0 | 5 | 29 | 12 | -18 | -8 | 12 |
| 102.0 | 98 | 0 | 705 | -18 | 263 | -7 |
| 104.1 | 22 | 10 | 246 | 49 | -73 | -15 |
| 105.3 | 56 | 18 | 74 | -36 | -65 | 32 |
| 107.5 | 95 | 484 | 182 | -297 | -132 | 215 |
| 107.8 | 27 | 85 | 172 | 121 | 68 | 48 |
| 109.1 | 1 | 411 | 282 | 341 | 18 | 21 |
| 110.6 | 181 | 21 | 494 | 103 | -299 | -62 |
| 111.9 | 481 | 354 | 88 | -176 | -206 | 412 |
| 112.3 | 6 | 0 | 2 | -1 | -3 | 1 |
| 114.1 | 159 | 764 | 7 | 72 | -33 | -348 |
| 115.4 | 122 | 17 | 59 | -32 | 84 | -46 |
| 116.5 | 494 | 10 | 2 | -5 | -32 | 71 |
| 118.2 | 426 | 66 | 226 | -122 | 311 | -168 |
| 120.0 | 16 | 39 | 219 | -93 | -60 | 25 |
| 120.7 | 415 | 72 | 41 | 55 | -131 | -173 |
| 121.5 | 177 | 1 | 616 | -21 | -330 | 11 |
| 123.2 | 46 | 623 | 328 | -452 | 123 | -169 |
| 124.5 | 324 | 961 | 16 | -125 | -72 | 558 |
| 125.9 | 61 | 36 | 237 | -93 | -120 | 47 |
| 127.6 | 88 | 5 | 1 | 2 | -9 | -21 |
| 129.8 | 385 | 27 | 238 | -80 | 303 | -101 |
| 131.6 | 367 | 73 | 52 | -62 | -138 | 164 |
| 134.5 | 1412 | 424 | 135 | -239 | 436 | -774 |
| 140.2 | 220 | 87 | 28 | 49 | -78 | -139 |
| 141.4 | 979 | 375 | 7 | -52 | 84 | -606 |
| 145.4 | 1268 | 96 | 101 | 98 | -357 | -348 |
| 146.9 | 1332 | 76 | 49 | -61 | -255 | 318 |
| 148.5 | 364 | 721 | 170 | 350 | 249 | 512 |
| 150.1 | 1458 | 2 | 101 | -13 | 383 | -49 |
| 151.6 | 221 | 65 | 533 | 186 | -343 | -120 |
| 154.0 | 3 | 150 | 55 | 91 | 14 | 23 |
| 155.2 | 550 | 7 | 240 | 41 | 363 | 63 |
| 160.2 | 87 | 1050 | 461 | 696 | 200 | 302 |
| 162.3 | 35 | 114 | 1 | 12 | -6 | -63 |
| 164.0 | 110 | 79 | 297 | 153 | -181 | -93 |
| 165.0 | 291 | 697 | 803 | 748 | -484 | -450 |
| 167.8 | 178 | 4 | 45 | -13 | -89 | 26 |
| 169.5 | 265 | 108 | 3 | -18 | -28 | 169 |
| 171.8 | 104 | 55 | 0 | 0 | 0 | 76 |
| 173.8 | 227 | 657 | 124 | 285 | 168 | 386 |
| 174.3 | 53 | 56 | 105 | 77 | 75 | 55 |
| 175.4 | 10 | 3569 | 281 | -1001 | -53 | 189 |
| 178.9 | 414 | 1225 | 158 | 439 | -255 | -712 |
| 189.8 | 25 | 0 | 145 | 8 | -60 | -3 |
| 193.2 | 337 | 2355 | 228 | -733 | 277 | -890 |
| 194.4 | 107 | 0 | 182 | 3 | -140 | -2 |
| 195.3 | 8 | 184 | 116 | -146 | -29 | 37 |
| 197.7 | 487 | 894 | 230 | 454 | -335 | -660 |
| 203.3 | 290 | 56 | 4 | -14 | 33 | -127 |
| 206.0 | 12 | 621 | 27 | -129 | 18 | -85 |
| 208.4 | 34 | 174 | 98 | 130 | -58 | -77 |
| 210.9 | 666 | 2872 | 55 | 397 | 191 | 1383 |
| 212.0 | 31 | 3584 | 47 | 412 | 38 | 331 |
| 215.7 | 11 | 331 | 546 | 425 | -78 | -60 |
| 217.1 | 14 | 419 | 1052 | -664 | 120 | -76 |
| 219.2 | 14 | 1768 | 187 | 575 | 50 | 155 |
| 222.7 | 50 | 1066 | 738 | 887 | -192 | -230 |
| 233.4 | 16 | 117 | 3567 | -646 | -236 | 43 |
| 242.0 | 97 | 1037 | 1188 | -1110 | -339 | 316 |
| 248.8 | 1064 | 1382 | 650 | 948 | 832 | 1213 |
| 251.8 | 184 | 31 | 19 | 24 | -60 | -75 |
| 266.0 | 5 | 182 | 20 | -60 | -10 | 30 |
| 291.1 | 164 | 10 | 11 | 10 | -42 | -41 |
| 293.6 | 976 | 811 | 236 | 438 | -480 | -890 |
| 298.1 | 1824 | 782 | 166 | -360 | 550 | -1194 |
| 298.8 | 3761 | 1080 | 180 | 441 | -823 | -2015 |
| 304.4 | 1 | 105 | 41 | 66 | -6 | -9 |
| 308.7 | 5054 | 1939 | 22 | -208 | 336 | -3130 |
| 313.0 | 19 | 308 | 65 | 141 | 35 | 76 |
| 313.9 | 8847 | 116 | 4 | -22 | -193 | 1015 |
| 315.0 | 20544 | 77 | 4 | 17 | 284 | 1260 |
| 315.8 | 368 | 1600 | 44 | 266 | -128 | -768 |
| 326.8 | 5700 | 76 | 8 | -25 | 216 | -657 |
| 330.0 | 44 | 546 | 57 | -176 | 50 | -154 |
| 331.7 | 18 | 6 | 0 | -1 | 2 | -10 |
| 333.2 | 62 | 8699 | 12 | 319 | -27 | -735 |
| 334.5 | 473 | 1007 | 1251 | 1122 | 769 | 690 |
| 335.3 | 168 | 2139 | 676 | -1203 | -337 | 600 |
| 336.4 | 84 | 16 | 57 | 31 | -69 | -37 |
| 338.8 | 1447 | 93 | 819 | -275 | -1089 | 366 |
| 340.7 | 205 | 2477 | 1020 | 1589 | 457 | 712 |
| 344.0 | 276 | 5722 | 33 | -431 | -95 | 1256 |
| 344.9 | 55 | 33 | 393 | -115 | 147 | -43 |
| 346.6 | 1775 | 206 | 30 | -79 | -232 | 604 |
| 348.0 | 704 | 6948 | 380 | -1624 | 517 | -2212 |
| 349.4 | 174 | 2636 | 401 | 1028 | -264 | -677 |
| 357.2 | 259 | 1690 | 6 | -102 | 40 | -662 |
| 357.8 | 0 | 376 | 492 | 430 | 14 | 12 |
| 363.5 | 1 | 1316 | 513 | -821 | 18 | -30 |
| 386.5 | 206 | 799 | 449 | -599 | 304 | -406 |
| 391.7 | 580 | 403 | 2179 | -937 | -1124 | 483 |
| 393.9 | 69 | 52 | 310 | 127 | -146 | -60 |
| 395.1 | 130 | 231 | 17764 | -2024 | -1521 | 173 |
| 398.0 | 23 | 421 | 1238 | -722 | 170 | -99 |
| 403.3 | 520 | 91 | 19 | 42 | 100 | 218 |
| 409.4 | 717 | 346 | 1897 | -810 | 1166 | -498 |
| 416.7 | 63 | 586 | 5743 | -1834 | -600 | 191 |
| 434.7 | 2 | 32 | 2921 | 304 | 73 | 8 |
| 437.9 | 0 | 103 | 2167 | 472 | 20 | 4 |
| 440.3 | 52 | 30 | 1411 | 204 | -270 | -39 |
| 444.4 | 19 | 985 | 10712 | 3247 | 447 | 135 |
| 447.7 | 316 | 581 | 7 | -65 | -48 | 429 |
| 470.2 | 1852 | 30 | 22 | 26 | -203 | -236 |
| 472.0 | 791 | 0 | 24 | 3 | 137 | 17 |
| 473.1 | 560 | 2 | 0 | 1 | 11 | 34 |
| 475.0 | 1090 | 59 | 80 | -69 | 296 | -255 |
| 482.1 | 88 | 7 | 27 | 14 | 49 | 25 |
| 484.6 | 24 | 9 | 40 | 19 | 31 | 15 |
| 485.4 | 142 | 40 | 413 | 129 | 242 | 76 |
| 487.9 | 401 | 18 | 124 | 47 | 223 | 84 |
| 490.0 | 0 | 14 | 381 | -74 | -1 | 0 |
| 491.4 | 177 | 2 | 0 | 1 | -6 | -18 |
| ε∞ | 4.964 | 5.296 | 4.838 | 0.052 | 0.065 | -0.117 |

Each line is a damped oscillator, which adds S/(ω₀² − ω² − iγω) to ε∞. A harmonic calculation gives no γ, so for drawing and tabulating the curves it is set to 3 cm⁻¹ plus 2% of ω₀, which is a setting and not a result. The peaks' heights rest on that, and their areas don't. With the complex index N = √ε, the reflectivity at normal incidence is |(N − 1)/(N + 1)|² and the absorption coefficient is 4πω Im N, with ω in cm⁻¹. Where a line is strong enough for its longitudinal frequency to lie well above it compared with the damping, the real part of the permittivity along its polarisation is negative over much of the range between the two, so light of that polarisation is strongly reflected there (a reststrahlen band), with a peak reflectivity that depends on the assumed damping. The permittivity has off-diagonal entries, which mix the polarisations, so these curves from its diagonal are approximate.

| cm⁻¹ | ε xx (real, imaginary) | ε yy (real, imaginary) | ε zz (real, imaginary) | Reflectivity along x, y, z (%) | Mean absorption (cm⁻¹) |
| --- | --- | --- | --- | --- | --- |
| 8 | 10.40, 0.22 | 8.63, 0.10 | 8.76, 0.12 | 27.7 24.2 24.5 | 2.35 |
| 16 | 9.33, 3.51 | 8.41, 1.32 | 8.27, 1.76 | 27.7 24.1 24.1 | 73.4 |
| 24 | 9.41, 3.95 | 8.05, 1.19 | 8.74, 1.06 | 28.3 23.3 24.7 | 102 |
| 32 | 8.43, 1.69 | 8.42, 2.44 | 7.61, 3.07 | 24.4 25.0 24.2 | 168 |
| 40 | 9.12, 1.62 | 7.80, 1.29 | 8.25, 1.36 | 25.7 22.8 23.8 | 123 |
| 48 | 10.49, 4.78 | 6.43, 1.21 | 7.92, 1.67 | 30.7 19.4 23.3 | 252 |
| 56 | 5.97, 5.76 | 7.58, 1.06 | 8.37, 2.63 | 27.0 22.1 25.1 | 403 |
| 64 | 4.08, 3.13 | 5.82, 1.47 | 6.65, 2.11 | 17.7 18.0 20.9 | 385 |
| 72 | 5.95, 1.64 | 6.17, 0.90 | 4.57, 4.84 | 18.6 18.5 23.5 | 463 |
| 80 | 4.97, 1.55 | 6.77, 0.47 | 5.61, 1.76 | 15.8 19.8 17.9 | 268 |
| 88 | 6.93, 1.57 | 7.06, 0.65 | 6.41, 2.57 | 21.0 20.7 21.0 | 337 |
| 96 | 5.00, 1.25 | 6.76, 0.85 | 5.13, 3.26 | 15.4 20.0 19.8 | 454 |
| 104 | 6.27, 0.85 | 7.89, 0.93 | 4.29, 2.42 | 18.7 22.8 16.0 | 391 |
| 112 | 6.78, 2.03 | 6.94, 2.27 | 3.82, 1.77 | 21.1 21.7 13.0 | 588 |
| 120 | 5.88, 2.26 | 6.90, 1.51 | 4.75, 1.99 | 19.3 20.8 16.0 | 599 |
| 128 | 6.38, 1.75 | 5.53, 1.20 | 3.95, 1.00 | 19.8 16.9 11.8 | 454 |
| 136 | 5.58, 2.58 | 6.23, 0.95 | 4.39, 0.49 | 19.2 18.6 12.7 | 477 |
| 144 | 6.13, 3.58 | 6.68, 0.98 | 5.13, 0.50 | 22.3 19.9 15.2 | 601 |
| 152 | 2.80, 2.76 | 6.61, 1.00 | 4.98, 1.15 | 14.7 19.7 15.3 | 765 |
| 160 | 3.80, 0.92 | 7.24, 1.78 | 5.06, 1.08 | 11.1 21.9 15.4 | 537 |
| 168 | 4.32, 0.95 | 7.23, 1.57 | 4.32, 0.83 | 12.9 21.6 12.8 | 503 |
| 176 | 4.45, 0.68 | 5.84, 4.39 | 4.61, 0.66 | 13.1 23.7 13.6 | 864 |
| 184 | 4.69, 0.34 | 5.27, 1.22 | 4.89, 0.28 | 13.6 16.2 14.3 | 314 |
| 192 | 5.19, 0.56 | 6.65, 2.31 | 5.20, 0.55 | 15.4 21.2 15.4 | 550 |
| 200 | 4.97, 0.57 | 5.78, 1.61 | 5.05, 0.40 | 14.7 18.1 14.8 | 459 |
| 208 | 5.17, 0.52 | 7.21, 3.15 | 5.54, 0.45 | 15.3 23.5 16.4 | 681 |
| 216 | 5.02, 0.30 | 3.73, 3.15 | 5.64, 1.32 | 14.7 17.3 17.4 | 998 |
| 224 | 5.32, 0.18 | 3.26, 1.56 | 5.10, 1.01 | 15.6 10.9 15.5 | 639 |
| 232 | 5.60, 0.15 | 4.31, 0.58 | 5.43, 2.02 | 16.5 12.5 17.8 | 583 |
| 240 | 5.90, 0.25 | 5.00, 0.80 | 4.23, 1.14 | 17.4 14.9 12.9 | 507 |
| 248 | 5.98, 0.70 | 4.79, 1.00 | 4.15, 0.69 | 17.8 14.5 12.0 | 561 |
| 256 | 5.81, 0.31 | 4.77, 0.35 | 4.34, 0.23 | 17.2 13.9 12.4 | 216 |
| 264 | 6.22, 0.23 | 5.20, 0.26 | 4.63, 0.13 | 18.3 15.3 13.3 | 146 |
| 272 | 6.65, 0.28 | 5.47, 0.20 | 4.81, 0.09 | 19.5 16.1 14.0 | 135 |
| 280 | 7.24, 0.44 | 5.83, 0.22 | 4.97, 0.09 | 21.0 17.2 14.5 | 173 |
| 288 | 8.18, 0.95 | 6.28, 0.42 | 5.13, 0.13 | 23.4 18.5 15.0 | 335 |
| 296 | 8.89, 2.78 | 6.40, 1.06 | 5.18, 0.25 | 26.2 19.2 15.2 | 897 |
| 304 | 8.84, 3.53 | 6.30, 1.02 | 5.20, 0.17 | 26.9 18.9 15.2 | 1046 |
| 312 | 8.38, 9.29 | 6.27, 1.37 | 5.36, 0.16 | 35.3 19.1 15.8 | 2279 |
| 320 | -0.04, 5.49 | 6.49, 1.18 | 5.55, 0.19 | 32.5 19.5 16.3 | 2591 |
| 328 | 1.04, 3.22 | 7.84, 2.34 | 5.87, 0.41 | 19.1 23.7 17.3 | 2169 |
| 336 | 1.97, 1.69 | 5.50, 4.43 | 5.65, 1.08 | 8.7 23.3 17.2 | 2349 |
| 344 | 2.44, 1.41 | 4.59, 4.70 | 5.17, 0.83 | 8.1 23.1 15.5 | 2322 |
| 352 | 2.37, 0.81 | 1.96, 3.03 | 5.24, 0.52 | 5.8 16.0 15.5 | 1890 |
| 360 | 2.89, 0.39 | 2.51, 1.48 | 5.49, 0.48 | 6.9 8.6 16.3 | 1004 |
| 368 | 3.30, 0.22 | 2.96, 0.69 | 5.75, 0.41 | 8.5 7.7 17.0 | 536 |
| 376 | 3.61, 0.18 | 3.56, 0.37 | 6.31, 0.54 | 9.7 9.6 18.6 | 396 |
| 384 | 3.86, 0.22 | 3.96, 0.41 | 7.15, 1.25 | 10.6 11.1 21.2 | 629 |
| 392 | 3.93, 0.32 | 4.01, 0.43 | 7.14, 4.06 | 10.9 11.3 24.9 | 1512 |
| 400 | 3.99, 0.27 | 4.07, 0.32 | 3.14, 3.04 | 11.2 11.4 16.2 | 1563 |
| 408 | 4.00, 0.30 | 4.23, 0.25 | 4.02, 1.63 | 11.2 12.0 13.3 | 917 |
| 416 | 4.01, 0.16 | 4.29, 0.25 | 4.07, 1.88 | 11.2 12.2 14.0 | 970 |
| 424 | 4.14, 0.09 | 4.37, 0.14 | 4.03, 1.08 | 11.6 12.4 12.2 | 575 |
| 432 | 4.26, 0.08 | 4.52, 0.13 | 4.79, 1.45 | 12.1 13.0 15.1 | 685 |
| 440 | 4.37, 0.10 | 4.61, 0.24 | 4.28, 2.44 | 12.5 13.3 16.0 | 1196 |
| 448 | 4.43, 0.15 | 4.45, 0.29 | 2.49, 1.88 | 12.7 12.8 10.3 | 1250 |
| 456 | 4.53, 0.15 | 4.47, 0.11 | 2.87, 0.62 | 13.0 12.8 7.2 | 465 |
| 464 | 4.70, 0.33 | 4.57, 0.06 | 3.34, 0.30 | 13.6 13.1 8.7 | 336 |
| 472 | 4.41, 0.71 | 4.63, 0.05 | 3.63, 0.21 | 12.9 13.4 9.7 | 471 |
| 480 | 4.11, 0.38 | 4.68, 0.05 | 3.82, 0.20 | 11.6 13.5 10.5 | 310 |
| 488 | 4.17, 0.24 | 4.71, 0.04 | 3.87, 0.23 | 11.8 13.6 10.7 | 255 |
| 496 | 4.22, 0.12 | 4.74, 0.03 | 3.91, 0.13 | 11.9 13.7 10.8 | 137 |
| 504 | 4.30, 0.06 | 4.78, 0.02 | 4.01, 0.07 | 12.2 13.9 11.2 | 79.0 |
| 512 | 4.37, 0.04 | 4.81, 0.02 | 4.10, 0.05 | 12.4 14.0 11.5 | 56.5 |
| 520 | 4.41, 0.03 | 4.83, 0.01 | 4.16, 0.04 | 12.6 14.0 11.7 | 44.7 |
| 528 | 4.45, 0.02 | 4.86, 0.01 | 4.21, 0.03 | 12.7 14.1 11.9 | 37.2 |
| 536 | 4.48, 0.02 | 4.88, 0.01 | 4.26, 0.03 | 12.8 14.2 12.1 | 31.9 |
| 544 | 4.51, 0.02 | 4.90, 0.01 | 4.30, 0.03 | 12.9 14.3 12.2 | 28.0 |
| 552 | 4.53, 0.01 | 4.92, 0.01 | 4.33, 0.02 | 13.0 14.3 12.3 | 24.9 |
| 560 | 4.55, 0.01 | 4.93, 0.01 | 4.36, 0.02 | 13.1 14.4 12.4 | 22.5 |
| 568 | 4.57, 0.01 | 4.95, 0.01 | 4.39, 0.02 | 13.2 14.4 12.5 | 20.4 |

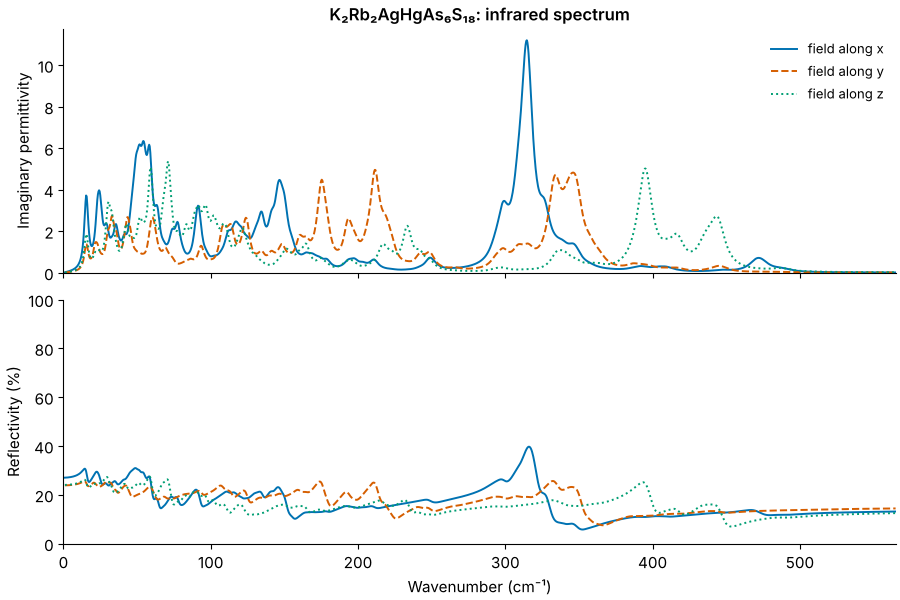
The imaginary permittivity (top) and the reflectivity at normal incidence (bottom) of ordering F1-16 (P1), for light polarised along each Cartesian axis. Each line has an assumed width of 3 cm⁻¹ plus 2% of its frequency.

Without damping, the widest bands of negative permittivity are 315–322 cm⁻¹ along x; 350–352 cm⁻¹ along y; 445–448 cm⁻¹ along z.

#### Error bars

The whole strength is 3911 ± 8 km/mol per formula unit. Worked out again, it changes by 7.3 with the Born charges raised by the program's estimate of their error.

The error bars are numerical, and rounded up. They leave out the functional's own error, which is usually the larger, and all effects of temperature.

### The polymorph's average

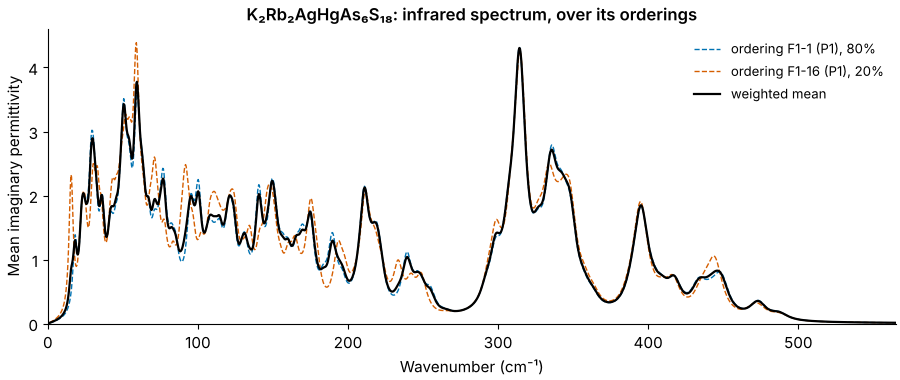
The infrared spectrum of each ordering that was calculated, with the share of the polymorph that it stands for at 300 K, and their mean, weighted by those shares alone. Real disorder would also widen the lines.

### Limits

Widths are assumed. Overtones, combinations, free carriers and the shifts that a powder's grains cause are left out.

## Raman spectrum: polymorph F1 of K2Rb2AgHgAs6S18

Polymorph F1 of K2Rb2AgHgAs6S18 has several orderings, and each that is calculated stands for those nearest to it. At 300 K, ordering F1-1 (P1) stands for 80% and ordering F1-16 (P1) stands for 20% of the polymorph.

### Ordering F1-1 (P1)

#### The Raman tensors

A vibration scatters light if it changes the polarisability. The modes are from r²SCAN+rVV10. Third-order perturbation theory in r²SCAN, in our DFT code, gives how a shift of each atom changes the cell's polarisability. It also gives an estimate of its own error.

It returned these slopes of the polarisability in Å², for a shift of each atom along each axis, and 0.351 Å² as its estimate of any one's error. They were then made to sum to zero over the atoms, and averaged over the symmetry.

| Atom | Shift | xx | yy | zz | yz | xz | xy |
| --- | --- | --- | --- | --- | --- | --- | --- |
| S1 | x | -10.1491 | -1.9820 | -1.2794 | 2.7551 | -10.2676 | -1.6171 |
| S1 | y | -1.4052 | -2.3680 | -3.4421 | -3.0169 | -0.7102 | -2.5442 |
| S1 | z | -11.2823 | -5.1813 | -25.7254 | -7.0128 | -8.5877 | -1.5415 |
| S2 | x | 0.7074 | 0.0282 | 4.4433 | -0.9596 | 2.9164 | 1.1445 |
| S2 | y | -1.1621 | 9.7394 | -1.6040 | 11.6562 | -3.7295 | -0.6529 |
| S2 | z | 5.3291 | 18.9551 | 37.2048 | 14.0649 | 2.6641 | -2.0185 |
| S3 | x | -32.1945 | -21.4487 | -3.8306 | 3.2170 | -5.3366 | 14.2640 |
| S3 | y | 16.3446 | 18.0473 | -1.5398 | -5.5187 | 4.6391 | -17.3668 |
| S3 | z | -4.3348 | -7.4424 | -7.9162 | -1.5046 | -3.0932 | 3.1539 |
| S4 | x | 27.4230 | 13.6802 | 4.8757 | 3.0576 | -4.5973 | 4.3957 |
| S4 | y | 7.0047 | 1.6272 | -0.4826 | -2.6699 | 0.7621 | 13.2821 |
| S4 | z | -0.5527 | 1.6835 | -5.8405 | 0.7112 | 3.5609 | -1.1829 |
| S5 | x | -1.1916 | -5.1900 | -8.4478 | 2.0171 | -6.6193 | 6.4916 |
| S5 | y | 7.7223 | 21.6410 | 9.1213 | 0.7189 | 1.6410 | -2.7538 |
| S5 | z | -10.1110 | -6.0834 | -23.5103 | 5.6247 | -6.5855 | 0.3694 |
| S6 | x | 7.0426 | 7.6934 | 4.9333 | 3.6361 | 4.5139 | -5.2433 |
| S6 | y | -8.8833 | -16.4463 | -5.3639 | 1.4213 | 1.4107 | 5.0666 |
| S6 | z | 5.7350 | 1.9568 | 11.5461 | -5.5185 | 2.7719 | 1.1033 |
| S7 | x | -27.9262 | -23.3161 | -4.5547 | -1.7764 | 7.6559 | 15.2177 |
| S7 | y | 19.0087 | 24.0418 | -6.0908 | 8.3903 | -4.1063 | -21.4178 |
| S7 | z | 8.8747 | 10.9355 | 17.9818 | -1.2257 | -3.9702 | -5.3838 |
| S8 | x | -36.5875 | -32.7538 | -7.7873 | -9.6053 | -8.1429 | -7.0556 |
| S8 | y | -9.5960 | -12.0458 | 5.2207 | -9.2100 | -9.5608 | -21.8884 |
| S8 | z | -9.4372 | -10.0881 | -19.6146 | 1.5691 | -9.4189 | -14.4653 |
| S9 | x | 25.4942 | 7.5188 | 11.9756 | 0.3034 | 6.3886 | -3.7767 |
| S9 | y | -10.3896 | -12.1182 | -8.6011 | 3.2700 | -1.8217 | 7.2685 |
| S9 | z | 2.7884 | 2.8763 | 20.5923 | -4.1677 | 4.0860 | -0.0177 |
| S10 | x | 29.2181 | 20.6766 | 4.1762 | -0.2696 | 2.3738 | -1.4400 |
| S10 | y | 1.5179 | 2.7167 | -3.6122 | -1.0226 | -0.4606 | 12.7929 |
| S10 | z | 6.8665 | -4.3680 | 7.7601 | -0.0439 | 6.3069 | 4.7174 |
| S11 | x | -20.1223 | -8.3765 | -2.9860 | 0.1090 | 4.0702 | -4.8472 |
| S11 | y | -6.7962 | -5.4061 | 4.1164 | 5.7654 | 2.5352 | -6.8327 |
| S11 | z | 4.4724 | 5.1126 | 11.2246 | 3.0448 | -3.3729 | 3.9719 |
| S12 | x | 30.0933 | 36.3466 | 0.3687 | 1.4106 | -3.6537 | -10.3305 |
| S12 | y | -15.5879 | -34.1290 | 0.1129 | -4.6860 | 3.1438 | 26.5882 |
| S12 | z | -7.2445 | -6.8841 | -14.5238 | -4.6552 | 2.0018 | 6.5550 |
| S13 | x | -4.4350 | -6.0661 | -1.2036 | -1.7612 | 0.5962 | -2.7423 |
| S13 | y | -8.9356 | -24.1321 | -12.5938 | -6.2204 | -0.3846 | -3.1410 |
| S13 | z | 8.6503 | -3.8405 | -1.5194 | -20.8491 | -2.1685 | -5.1633 |
| S14 | x | 0.8493 | 0.5670 | 5.0295 | -0.7104 | 5.4619 | 1.1462 |
| S14 | y | 0.5139 | 6.9379 | 6.9020 | 6.6665 | -0.1491 | 0.2273 |
| S14 | z | 7.7612 | 8.2555 | 35.6786 | 10.3452 | 5.7526 | 0.0158 |
| S15 | x | -30.0293 | -8.1393 | -5.4731 | -0.5579 | -4.8607 | 2.1235 |
| S15 | y | 10.8571 | 11.1847 | 1.6539 | -3.8481 | -0.4444 | -7.1343 |
| S15 | z | -4.8754 | -2.6809 | -7.3689 | 1.4924 | -5.6985 | -1.8515 |
| S16 | x | 25.4634 | 14.7389 | 6.7619 | -0.7664 | -7.2105 | 9.2434 |
| S16 | y | 11.2507 | 10.9249 | 0.1305 | -4.9018 | -3.6420 | 12.5403 |
| S16 | z | -5.6832 | -8.8092 | -11.4959 | 0.9055 | 5.4411 | -1.7006 |
| S17 | x | 0.8401 | 5.1826 | -1.9433 | 1.8006 | -4.5483 | -2.0752 |
| S17 | y | -8.0404 | -27.0376 | -4.1913 | -3.8229 | 1.6539 | 8.4968 |
| S17 | z | -6.8881 | -3.2201 | -24.9362 | -1.5333 | -0.9193 | -0.3633 |
| S18 | x | -2.3971 | 8.3389 | 1.9855 | 0.1749 | 7.0899 | -0.2733 |
| S18 | y | 4.1105 | -8.2352 | -1.0278 | 0.4726 | -2.1071 | -2.6943 |
| S18 | z | 1.0565 | -3.7321 | 8.1671 | -3.6916 | -6.0823 | -5.7572 |
| S19 | x | -29.9850 | -21.8469 | -5.3578 | 0.3363 | 3.6127 | 0.7581 |
| S19 | y | 9.5495 | 11.3374 | -1.1202 | 10.2161 | -0.6665 | -14.3304 |
| S19 | z | 5.4442 | 7.8954 | 11.0161 | -4.0618 | -5.8529 | -4.6145 |
| S20 | x | -29.2819 | -26.9731 | 0.0303 | 0.4438 | -4.0571 | -2.9876 |
| S20 | y | -6.4870 | 1.9354 | 1.9958 | -4.7443 | -1.7579 | -15.6087 |
| S20 | z | -3.6287 | 2.3956 | -5.8756 | 4.8850 | -0.7612 | -3.2752 |
| S21 | x | 26.7118 | 16.8960 | 5.9898 | -2.9552 | 6.3692 | -10.3515 |
| S21 | y | -11.7618 | -18.8860 | 1.0818 | 4.6208 | -2.7185 | 14.1641 |
| S21 | z | 5.2466 | 8.9923 | 9.1634 | -2.0063 | 6.1688 | -4.3484 |
| S22 | x | -1.5135 | 5.7175 | -2.0467 | 1.9649 | 2.9525 | 16.0111 |
| S22 | y | 6.9512 | 18.3545 | 5.2162 | -0.5728 | 4.7193 | 15.4893 |
| S22 | z | 6.2180 | -2.4222 | -5.9860 | 0.9783 | 5.3623 | 5.4842 |
| S23 | x | -23.1837 | -14.4111 | -5.4208 | -3.1244 | 4.1941 | -2.3452 |
| S23 | y | -4.5487 | -0.0561 | 0.9602 | 2.5011 | 0.8949 | -11.6443 |
| S23 | z | 3.2656 | 0.2740 | 4.7798 | 1.2749 | -0.8354 | 4.1430 |
| S24 | x | 14.3175 | -5.2998 | 6.8978 | 4.1681 | -10.1062 | 2.0579 |
| S24 | y | 7.4789 | 23.1528 | 5.5062 | -5.4660 | 2.9563 | -5.0034 |
| S24 | z | -8.9284 | -8.5310 | -15.4277 | 0.5346 | 9.6441 | 4.8121 |
| S25 | x | 1.3157 | 1.0062 | 1.2515 | 1.1679 | -5.3822 | -0.8901 |
| S25 | y | 0.3965 | -2.9325 | 2.2279 | -4.7894 | 0.9682 | 0.7774 |
| S25 | z | -5.4356 | -2.6816 | -29.6193 | -2.6192 | -1.5446 | -2.3022 |
| S26 | x | -1.0327 | -1.1961 | -1.6355 | -0.7867 | 6.6789 | 2.0076 |
| S26 | y | 2.0024 | 8.0683 | 1.7825 | 3.7031 | -0.1732 | -0.1641 |
| S26 | z | 10.7622 | 5.4391 | 38.4969 | 5.5983 | 1.1341 | 0.8058 |
| S27 | x | -29.6420 | -22.3439 | -6.2773 | 1.0712 | -6.8006 | 12.1870 |
| S27 | y | 15.5930 | 22.4506 | 0.8778 | -3.4829 | 2.9084 | -20.6445 |
| S27 | z | -0.6062 | -1.3165 | -2.9740 | -1.5014 | -1.9156 | 3.4208 |
| S28 | x | 26.8732 | 4.8627 | 7.4911 | -0.7477 | -4.3343 | 3.5138 |
| S28 | y | 8.3500 | 5.1325 | 1.1082 | -5.9845 | 1.1153 | 2.1315 |
| S28 | z | -6.9519 | -4.2879 | -14.5295 | 2.0536 | 6.5993 | 2.2769 |
| S29 | x | -2.0707 | 8.8531 | -4.9547 | -1.1739 | -1.9849 | -2.2650 |
| S29 | y | 3.5602 | 24.8038 | 13.9176 | -11.5369 | -0.2892 | 0.3133 |
| S29 | z | -3.1578 | -12.5264 | -20.5883 | 13.6948 | -4.2085 | 2.7705 |
| S30 | x | 1.1976 | 2.0327 | 0.9702 | -0.4341 | 3.0810 | 1.9232 |
| S30 | y | 14.2320 | 2.7328 | 0.1845 | 3.7100 | 0.3624 | -0.8977 |
| S30 | z | 5.1662 | 6.1312 | 19.2086 | -9.8471 | 1.6835 | 0.9501 |
| S31 | x | -32.6280 | -21.1767 | -2.6224 | -3.8294 | 2.9483 | 9.0391 |
| S31 | y | 21.5540 | 18.9767 | 0.2701 | 2.0845 | -1.7829 | -20.0204 |
| S31 | z | 1.1678 | 2.6168 | 1.0119 | 1.1486 | -3.9248 | -6.0336 |
| S32 | x | -21.4020 | -9.1662 | -5.2817 | -0.0750 | -6.3835 | -6.2267 |
| S32 | y | -10.0393 | -4.5700 | -0.3919 | -5.8038 | -1.4218 | -3.7329 |
| S32 | z | -6.5494 | 0.1448 | -16.9131 | -3.5402 | -7.5637 | -3.1169 |
| S33 | x | 28.1288 | 22.6468 | 5.3824 | 0.2826 | 5.8282 | -12.9955 |
| S33 | y | -16.4384 | -21.1618 | 3.1248 | 4.7815 | -3.2435 | 19.6481 |
| S33 | z | 4.0393 | 6.4267 | 7.7140 | 1.9354 | 1.7378 | -7.5421 |
| S34 | x | 23.7794 | 19.6101 | 2.7437 | 2.4417 | 6.4894 | 12.3773 |
| S34 | y | 8.6872 | 17.7894 | -3.5448 | 4.6818 | 0.0997 | 11.8832 |
| S34 | z | 8.8564 | 5.3017 | 10.7673 | 0.0427 | 3.5199 | 2.0312 |
| S35 | x | -22.2603 | -3.4118 | -5.6557 | 0.8863 | 1.7022 | -2.3727 |
| S35 | y | -6.5375 | -6.4194 | -1.9801 | 5.5872 | -0.6391 | -1.8644 |
| S35 | z | 4.0133 | 2.8832 | 9.3670 | -1.4717 | -2.8468 | -0.4831 |
| S36 | x | 41.2054 | 24.6310 | 5.2334 | 5.4018 | -12.5839 | -13.8837 |
| S36 | y | -17.4138 | -11.1995 | 2.4934 | -4.4995 | 9.1405 | 22.1743 |
| S36 | z | -14.0131 | -5.8103 | -7.5022 | -0.8386 | 10.9580 | 15.0820 |
| K1 | x | 0.6146 | 0.0406 | -0.4433 | 0.1422 | 0.3672 | 1.8759 |
| K1 | y | 3.0667 | 2.9744 | 1.2574 | 0.8239 | 0.5977 | -0.7311 |
| K1 | z | 0.7774 | 1.5622 | 1.9425 | 1.6985 | -0.3819 | 0.1984 |
| K2 | x | -0.3668 | 0.3489 | 0.3658 | -0.2900 | 0.0222 | 0.7409 |
| K2 | y | 0.9620 | -2.0916 | 0.3113 | -0.2147 | -1.5714 | 0.9394 |
| K2 | z | 2.6616 | -1.1170 | 3.0405 | 1.3322 | 0.7020 | 0.6566 |
| K3 | x | 0.6281 | -1.0143 | -0.1581 | 0.2699 | -0.3018 | -0.4112 |
| K3 | y | -0.0002 | -2.8107 | -0.2217 | -0.6559 | -0.2645 | 0.1433 |
| K3 | z | -1.2895 | -1.2139 | -3.8224 | -0.7891 | -0.6641 | -0.1900 |
| K4 | x | 0.0433 | 0.2549 | 0.6461 | 0.1586 | -1.4806 | -0.2354 |
| K4 | y | -1.8058 | -3.0329 | -0.9068 | -0.3973 | -0.3505 | 0.6119 |
| K4 | z | -3.0290 | -1.6459 | -1.4918 | -1.4322 | -0.9930 | 0.2558 |
| As1 | x | 2.2186 | -7.5322 | -3.1952 | 0.0885 | -4.5000 | 16.3452 |
| As1 | y | 22.8821 | 27.8625 | 12.7994 | -6.9547 | 2.5761 | -6.6301 |
| As1 | z | -11.9229 | -21.3534 | -18.7842 | -1.1781 | -1.6084 | 3.1736 |
| As2 | x | -1.3071 | 10.1899 | -0.0504 | 3.3636 | -4.5917 | -27.4172 |
| As2 | y | -32.7256 | -48.0115 | -2.3591 | -3.8456 | 4.1731 | 4.9959 |
| As2 | z | -25.3867 | -22.6592 | -7.2474 | -2.4046 | 0.9230 | 4.7453 |
| As3 | x | 8.2986 | 4.5414 | 9.6254 | 1.3826 | 13.3308 | 32.6260 |
| As3 | y | 36.0255 | 41.3003 | 1.7592 | 3.1707 | 1.3979 | -3.8068 |
| As3 | z | 28.0399 | 30.5411 | 16.6857 | 5.2573 | 9.0077 | 0.3048 |
| As4 | x | 3.2427 | 12.2829 | -1.8271 | -2.7034 | 12.0009 | -28.5188 |
| As4 | y | -28.6415 | -37.9361 | -8.5465 | 6.2611 | -1.4308 | 10.8176 |
| As4 | z | 15.2229 | 11.4702 | 12.1235 | -1.1663 | 1.9600 | -0.3512 |
| As5 | x | -2.2351 | -11.3577 | -0.0668 | 1.7782 | -5.2173 | 22.3809 |
| As5 | y | 21.7970 | 30.8891 | 0.7211 | -3.1997 | 0.7787 | -9.1029 |
| As5 | z | -12.8593 | -10.9451 | -12.4651 | 0.2525 | -2.7487 | 1.3109 |
| As6 | x | 5.6376 | 12.4950 | 2.6100 | -1.0526 | -4.9336 | -27.8306 |
| As6 | y | -31.2717 | -40.0000 | -6.7503 | 5.7111 | -2.3873 | 7.1797 |
| As6 | z | -13.3384 | -1.7497 | -5.2357 | -1.0942 | 1.1804 | 0.3415 |
| As7 | x | 8.5006 | -7.3299 | 2.5354 | -2.4427 | 5.6050 | 23.2132 |
| As7 | y | 25.0748 | 51.7093 | 3.7478 | 3.2531 | -0.7003 | -7.0558 |
| As7 | z | 13.2010 | 20.7869 | 7.5558 | 6.1213 | 2.7988 | -0.7330 |
| As8 | x | -4.6138 | 4.5799 | -4.5768 | 1.3655 | 5.7234 | -18.9284 |
| As8 | y | -30.4195 | -33.1221 | -11.4498 | 9.9514 | -0.6637 | 4.2416 |
| As8 | z | 12.8567 | 19.1253 | 1.7052 | 2.0688 | -1.1282 | 2.4249 |
| As9 | x | 7.9705 | -0.3595 | 3.0570 | 2.6287 | 3.1628 | 22.1342 |
| As9 | y | 20.1083 | 29.1593 | 7.9304 | 9.9824 | 1.1223 | -3.1187 |
| As9 | z | -9.7360 | -7.4806 | -15.8453 | 0.5690 | -0.2424 | -0.0607 |
| As10 | x | -0.0639 | -4.9567 | -0.5715 | 2.0629 | -9.4919 | -37.3856 |
| As10 | y | -36.1990 | -44.1370 | 0.6787 | -7.7755 | 1.8873 | -0.0998 |
| As10 | z | -17.9641 | -24.1395 | -2.2796 | -2.6887 | 1.1267 | 3.6029 |
| As11 | x | -1.8852 | 7.9076 | 3.3758 | -0.5189 | 17.2869 | 22.2923 |
| As11 | y | 20.0552 | 8.8218 | -1.3391 | 16.6270 | -0.1241 | 7.8137 |
| As11 | z | 27.2053 | 27.3164 | 15.9433 | 3.1804 | 2.4841 | -2.8448 |
| As12 | x | -9.4774 | 0.6496 | -2.7199 | -3.4146 | -3.8923 | -23.5100 |
| As12 | y | -22.7125 | -29.9815 | -10.6745 | -11.0786 | -2.0890 | 2.3176 |
| As12 | z | 2.3891 | 2.0492 | 8.5382 | -1.1857 | -0.6543 | 0.9212 |
| Rb1 | x | -1.1661 | -0.6064 | -0.8249 | 0.9010 | 0.6336 | -1.2771 |
| Rb1 | y | 0.0815 | 3.2598 | 1.3852 | 0.0028 | 1.2264 | -0.9960 |
| Rb1 | z | -0.0474 | -1.7654 | -1.5470 | -0.7710 | -0.4992 | 0.4433 |
| Rb2 | x | 1.5805 | -0.1433 | 0.0182 | 0.2855 | -0.9146 | 0.9228 |
| Rb2 | y | -0.0809 | 1.3711 | -0.0845 | 0.2607 | 0.4860 | -1.1672 |
| Rb2 | z | 1.4072 | 0.9463 | 2.3206 | 1.2787 | -0.4680 | 0.6767 |
| Rb3 | x | -0.0521 | 0.0175 | -0.2181 | 0.8447 | 0.1374 | -1.4893 |
| Rb3 | y | -2.1446 | -0.3722 | -1.6609 | -0.4737 | 0.4547 | 0.4511 |
| Rb3 | z | 0.3305 | 0.4689 | 1.3870 | -0.8714 | -1.2767 | -0.3275 |
| Rb4 | x | 0.1895 | 0.0683 | -0.5680 | -0.0972 | 2.0866 | 0.9466 |
| Rb4 | y | 1.0483 | 1.7310 | -0.5901 | -0.8763 | 0.1837 | 0.4459 |
| Rb4 | z | 1.2594 | 0.1323 | 0.0216 | 1.3881 | -0.3547 | 0.0743 |
| Ag1 | x | -1.9370 | -4.2990 | -9.1007 | -8.1067 | -1.8090 | 0.2894 |
| Ag1 | y | 0.0274 | -2.6670 | 1.7759 | -4.8233 | -5.6343 | -1.2812 |
| Ag1 | z | -4.6106 | -5.4132 | -3.2850 | -2.0912 | -5.2093 | -5.7465 |
| Ag2 | x | 0.2703 | -7.2446 | 6.4055 | -2.9187 | 5.1974 | 1.1646 |
| Ag2 | y | 2.5766 | -0.7468 | 6.1827 | 0.3229 | 1.3473 | -2.4328 |
| Ag2 | z | 2.4333 | 0.3564 | 1.4441 | 3.0554 | 0.3839 | -3.3167 |
| Hg1 | x | 9.8014 | 0.9161 | -1.6407 | 1.7735 | -8.5031 | -1.6400 |
| Hg1 | y | -3.2710 | -9.2784 | -4.2776 | -4.0859 | 0.2227 | 1.8358 |
| Hg1 | z | -11.1688 | -16.7905 | 0.2904 | -2.9385 | -1.8159 | 3.9489 |
| Hg2 | x | 21.4795 | 2.6219 | -6.4591 | -2.6136 | 2.0276 | 3.5291 |
| Hg2 | y | 2.9042 | 0.6577 | -2.1063 | -0.4359 | -0.3799 | 2.1217 |
| Hg2 | z | 7.5345 | 3.1480 | -0.8087 | -1.4068 | -2.5647 | -0.0104 |

Summing over the atoms with a mode's eigenvector, over the roots of the masses, gives its Raman tensor, in Å²/√amu. A degenerate mode has one for each partner.

| cm⁻¹ | Symmetry | xx | yy | zz | yz | xz | xy |
| --- | --- | --- | --- | --- | --- | --- | --- |
| 18.2 | A | -0.295 | 0.011 | 0.224 | -0.166 | 0.429 | -0.072 |
| 22.6 | A | 0.292 | -0.314 | -0.022 | -0.088 | 0.604 | 0.917 |
| 24.0 | A | 0.018 | -0.361 | 0.063 | -0.451 | -0.396 | 0.249 |
| 24.9 | A | 0.482 | -0.652 | -0.103 | 0.138 | 0.478 | 0.451 |
| 26.3 | A | 0.353 | 1.153 | -0.252 | -0.038 | 0.616 | -0.323 |
| 28.7 | A | -0.373 | -0.831 | 0.270 | 0.437 | -0.046 | 0.229 |
| 29.7 | A | 0.052 | -0.186 | -0.178 | -0.024 | -0.690 | 0.142 |
| 30.7 | A | 0.313 | -0.437 | -1.038 | -0.510 | -0.227 | 0.345 |
| 31.6 | A | 0.156 | 0.144 | 0.198 | 0.135 | 0.241 | -0.149 |
| 32.6 | A | -0.833 | -0.916 | 0.431 | -0.109 | -0.385 | -0.825 |
| 35.3 | A | 0.333 | 1.308 | -0.382 | 0.653 | 0.241 | -0.229 |
| 36.0 | A | -0.428 | -0.588 | 0.245 | -0.328 | -0.176 | -0.153 |
| 36.7 | A | -0.252 | 0.143 | 0.418 | -0.082 | -0.174 | 0.127 |
| 38.7 | A | 0.222 | 1.466 | -0.264 | 0.221 | -0.187 | -0.100 |
| 39.7 | A | -0.240 | -0.688 | 0.636 | 0.178 | 0.186 | 0.647 |
| 41.4 | A | -0.099 | 0.397 | -0.404 | 0.279 | -0.065 | -0.003 |
| 41.9 | A | 0.452 | 0.097 | 0.744 | -0.339 | 0.008 | -0.203 |
| 42.5 | A | -0.324 | 0.286 | 0.215 | -0.261 | 0.543 | 0.418 |
| 43.3 | A | -0.154 | 0.943 | -0.126 | 0.119 | 0.295 | 0.522 |
| 44.7 | A | -0.801 | 0.320 | -0.449 | 0.042 | -0.177 | 0.319 |
| 45.8 | A | 0.108 | -0.117 | -0.132 | 0.236 | -1.019 | -0.551 |
| 48.1 | A | -0.132 | 0.016 | 0.284 | -0.080 | 0.235 | -0.271 |
| 48.5 | A | 0.962 | 1.227 | -0.238 | 0.169 | -0.150 | -0.765 |
| 49.6 | A | 0.186 | 0.336 | -0.264 | 0.027 | 0.063 | 0.311 |
| 50.4 | A | 0.212 | -0.424 | 0.084 | -0.440 | -0.003 | 0.086 |
| 51.1 | A | -0.263 | -0.238 | -0.427 | 0.410 | -0.509 | -0.131 |
| 51.9 | A | 0.010 | 0.875 | -0.139 | 0.221 | 0.165 | -0.427 |
| 53.7 | A | -0.741 | -0.619 | 0.091 | -0.309 | 0.270 | 0.850 |
| 54.3 | A | -0.254 | -0.789 | 0.478 | 0.072 | -0.668 | -1.115 |
| 55.1 | A | -0.538 | -0.757 | 0.994 | 0.203 | 0.231 | 0.800 |
| 58.0 | A | -0.491 | -0.019 | 0.615 | 0.174 | 0.212 | 0.529 |
| 58.9 | A | -0.842 | -1.716 | 0.669 | 0.363 | 0.151 | 1.138 |
| 59.5 | A | -0.283 | -0.156 | 0.344 | -0.014 | 0.726 | -0.574 |
| 60.5 | A | -0.806 | 0.663 | 0.090 | -0.199 | 0.127 | 0.117 |
| 60.8 | A | -0.751 | -1.634 | 1.481 | -0.330 | -0.109 | -0.552 |
| 62.7 | A | -1.169 | 0.283 | -0.779 | 0.016 | -0.052 | 0.630 |
| 63.9 | A | 0.135 | 0.416 | -0.505 | 0.106 | -0.796 | -0.677 |
| 65.6 | A | -0.351 | -0.694 | -0.169 | -0.365 | -0.582 | 0.131 |
| 66.9 | A | -0.924 | -2.322 | 0.669 | -0.097 | -0.201 | 1.070 |
| 67.0 | A | 0.301 | -0.302 | -0.691 | 0.023 | 0.155 | 1.017 |
| 68.9 | A | -0.708 | -0.956 | -0.734 | -0.016 | -0.498 | 0.450 |
| 70.6 | A | -0.698 | 0.874 | 0.195 | 0.427 | -0.219 | 0.013 |
| 70.9 | A | 0.203 | -0.139 | -0.662 | 0.075 | 0.011 | -0.565 |
| 72.2 | A | 0.443 | -0.380 | -0.639 | -0.159 | 0.042 | 1.594 |
| 74.5 | A | -0.685 | -1.704 | -0.437 | 0.035 | 0.003 | 0.756 |
| 75.6 | A | 0.413 | 0.894 | 0.505 | -0.417 | -0.125 | 0.511 |
| 76.8 | A | 0.354 | -0.447 | 0.105 | 0.070 | -0.326 | -0.105 |
| 77.2 | A | 0.552 | -0.003 | -0.023 | 0.391 | -0.149 | -0.787 |
| 79.4 | A | 0.148 | -0.423 | 0.877 | -0.699 | 0.108 | 0.166 |
| 81.3 | A | 0.338 | 0.774 | 0.171 | 0.366 | -0.274 | -1.679 |
| 82.5 | A | -0.163 | 0.447 | 0.156 | 0.092 | -0.004 | -0.860 |
| 83.5 | A | 0.317 | -0.183 | 0.380 | -0.434 | 0.129 | 0.614 |
| 84.8 | A | -1.000 | -3.159 | 0.435 | 0.038 | -0.100 | 0.958 |
| 85.0 | A | -0.433 | 0.205 | -0.420 | -0.027 | -0.108 | 0.001 |
| 86.0 | A | -0.310 | -0.865 | 0.354 | -0.016 | 0.194 | 0.425 |
| 88.2 | A | -0.391 | -0.334 | -0.500 | -0.052 | 0.082 | 0.276 |
| 89.9 | A | 0.828 | -0.025 | 0.148 | -0.074 | 0.824 | 1.467 |
| 90.7 | A | 0.122 | -0.419 | -0.218 | 0.010 | 0.101 | -0.012 |
| 91.3 | A | -0.045 | 0.036 | 0.695 | -0.101 | 0.432 | 0.450 |
| 93.6 | A | -0.950 | -0.275 | -0.902 | 0.289 | -0.217 | -1.655 |
| 95.0 | A | 0.384 | 0.102 | 0.838 | -0.431 | 0.122 | -0.777 |
| 95.5 | A | 0.517 | -0.249 | -0.758 | 0.080 | -0.023 | 1.047 |
| 96.5 | A | -1.863 | -1.783 | -0.885 | -0.297 | 0.119 | -0.262 |
| 98.9 | A | -1.544 | 0.648 | -0.178 | -0.124 | 0.275 | -0.495 |
| 100.4 | A | 0.584 | -0.075 | -0.252 | 0.901 | 0.177 | 0.876 |
| 101.4 | A | -0.068 | -1.098 | -1.091 | -1.064 | -0.444 | -0.362 |
| 104.2 | A | -0.320 | -2.580 | -1.340 | -0.719 | -0.226 | -0.940 |
| 105.9 | A | 0.323 | -0.170 | -1.804 | -0.161 | 0.414 | 0.306 |
| 107.5 | A | 0.366 | 2.905 | 1.639 | 0.557 | 0.353 | -0.332 |
| 108.3 | A | -1.524 | -1.076 | -0.241 | 0.760 | -0.167 | 0.281 |
| 109.5 | A | 0.660 | 0.273 | -0.610 | -0.457 | 0.549 | 0.437 |
| 110.9 | A | 0.858 | 0.181 | -1.774 | -0.505 | -0.357 | 0.119 |
| 111.3 | A | 0.007 | -0.073 | 0.049 | 0.226 | -0.354 | -1.150 |
| 111.8 | A | 0.758 | 0.650 | 0.801 | -0.548 | -0.394 | -0.332 |
| 114.1 | A | 0.477 | 0.460 | -1.445 | -0.110 | -0.421 | -0.089 |
| 114.7 | A | -0.529 | -1.425 | -0.084 | -0.225 | 0.134 | 0.875 |
| 116.2 | A | -0.539 | 0.690 | -0.059 | -0.214 | -0.177 | -1.572 |
| 117.1 | A | -0.281 | -2.228 | -0.888 | 0.043 | -0.194 | -0.852 |
| 119.5 | A | -0.714 | 0.742 | 0.687 | 0.283 | -0.099 | 0.707 |
| 120.9 | A | -0.211 | 0.427 | 0.429 | -0.209 | 0.114 | 1.340 |
| 121.2 | A | -1.302 | -0.631 | -0.569 | 0.100 | -0.737 | -1.414 |
| 123.1 | A | -0.367 | -0.611 | -0.009 | 0.893 | -0.033 | 0.149 |
| 124.1 | A | 0.245 | 0.758 | -0.213 | -0.404 | 0.528 | 0.835 |
| 129.1 | A | -0.745 | 0.687 | 0.686 | 1.194 | 0.627 | 0.267 |
| 129.4 | A | -1.089 | -1.214 | -0.593 | -0.219 | 0.391 | 0.416 |
| 131.5 | A | 0.131 | -0.094 | 0.979 | -0.702 | 0.145 | -0.159 |
| 134.8 | A | -1.328 | -1.547 | -0.385 | -0.256 | -0.848 | 0.265 |
| 138.7 | A | 0.643 | -0.672 | 0.321 | -0.384 | 0.252 | 0.563 |
| 140.5 | A | 0.271 | 0.071 | 0.130 | -0.407 | -0.199 | -0.373 |
| 141.7 | A | 0.668 | -0.030 | 0.125 | -0.352 | 1.178 | 1.885 |
| 145.7 | A | -0.506 | 0.820 | -0.173 | 0.393 | -0.215 | -0.516 |
| 148.7 | A | 0.033 | -1.418 | -0.709 | -0.548 | -0.220 | -1.250 |
| 149.2 | A | -2.032 | -2.360 | -0.471 | 0.261 | -0.165 | 1.233 |
| 150.1 | A | 0.294 | -0.266 | -0.540 | 0.282 | -0.218 | -0.722 |
| 151.6 | A | -0.458 | 0.890 | 0.216 | 0.093 | -0.587 | 0.384 |
| 154.5 | A | 0.628 | 0.354 | -0.286 | 0.300 | 0.501 | -2.245 |
| 156.6 | A | 1.068 | 1.046 | 0.902 | 0.449 | -0.428 | 1.397 |
| 160.1 | A | -0.698 | 1.142 | 0.343 | 0.300 | 0.181 | 0.007 |
| 162.8 | A | 0.016 | -0.727 | 0.316 | 0.835 | 0.089 | -1.450 |
| 164.1 | A | 1.316 | 0.109 | 0.100 | 0.602 | -0.611 | 0.312 |
| 165.7 | A | 0.442 | -1.006 | -0.342 | 0.378 | -0.059 | 0.063 |
| 169.4 | A | -0.180 | -0.453 | -0.095 | -0.378 | 0.367 | 2.110 |
| 169.6 | A | -0.370 | -2.228 | -0.824 | 0.359 | -0.022 | 0.126 |
| 172.8 | A | 0.441 | -1.925 | 0.011 | 0.075 | 0.628 | 3.470 |
| 174.1 | A | -1.147 | 0.530 | -0.269 | 0.258 | 0.377 | -1.543 |
| 175.1 | A | -1.018 | -0.820 | -0.680 | -0.381 | -1.034 | 0.450 |
| 176.2 | A | -0.920 | 0.906 | 0.449 | -0.185 | -0.826 | -1.581 |
| 183.6 | A | 0.066 | 0.258 | -0.343 | 0.103 | -0.833 | -1.387 |
| 189.5 | A | -0.028 | 2.436 | 0.500 | -0.752 | 0.538 | -0.331 |
| 190.5 | A | 6.022 | 4.570 | 0.371 | -0.322 | -0.481 | -1.058 |
| 194.8 | A | 1.680 | -0.137 | -0.237 | 1.358 | 0.144 | -0.753 |
| 196.2 | A | 5.584 | 2.533 | 1.947 | 1.091 | 0.520 | -0.754 |
| 196.5 | A | 3.821 | 2.260 | 1.267 | -0.085 | -0.264 | -0.152 |
| 202.7 | A | 5.520 | 2.906 | 1.762 | 0.020 | -0.371 | -1.352 |
| 206.8 | A | -0.893 | -0.233 | -0.638 | -0.388 | 0.108 | -0.452 |
| 208.3 | A | -4.658 | -1.766 | -0.764 | -0.635 | -0.350 | 0.510 |
| 210.9 | A | 0.918 | 2.625 | -1.116 | 0.835 | -1.230 | 0.575 |
| 213.7 | A | -0.554 | -2.044 | -1.186 | 0.818 | -0.145 | 0.850 |
| 215.6 | A | -0.470 | -0.528 | -0.787 | 0.661 | -0.415 | 0.996 |
| 218.1 | A | 0.313 | 0.372 | -0.116 | 0.223 | 0.041 | -0.745 |
| 219.7 | A | -3.050 | -1.806 | 0.196 | -0.621 | 0.440 | 0.242 |
| 221.7 | A | -1.274 | -0.965 | -0.225 | -0.281 | 0.328 | 0.811 |
| 239.2 | A | 2.419 | 0.260 | 0.363 | -0.015 | 1.079 | 0.029 |
| 246.2 | A | -2.939 | -4.138 | -2.442 | 0.144 | 0.631 | 0.317 |
| 249.2 | A | 1.279 | 3.076 | -0.231 | 0.257 | -0.038 | 1.122 |
| 254.9 | A | -0.148 | -0.653 | 1.653 | -0.234 | 0.900 | 1.490 |
| 265.1 | A | 1.655 | 0.622 | 0.818 | 0.163 | 0.846 | 1.099 |
| 290.1 | A | 1.931 | 4.993 | 2.012 | 0.709 | -0.627 | -4.094 |
| 292.0 | A | -0.648 | -1.237 | 0.266 | -0.341 | -1.568 | 2.215 |
| 298.0 | A | -3.405 | -4.139 | 0.366 | 1.576 | -1.091 | 8.429 |
| 298.6 | A | 0.603 | 1.773 | 1.312 | 0.114 | 4.835 | 4.641 |
| 305.1 | A | -1.517 | -2.941 | -1.280 | 0.398 | -1.157 | 3.808 |
| 306.9 | A | -4.712 | -2.747 | 0.819 | -1.178 | 2.900 | 5.028 |
| 313.8 | A | 3.595 | 3.811 | 0.979 | 0.725 | -0.048 | -6.326 |
| 314.2 | A | -2.285 | -0.753 | -0.774 | -0.756 | 0.568 | 2.180 |
| 315.6 | A | 0.263 | -0.195 | 0.939 | 1.206 | -2.815 | 2.224 |
| 316.2 | A | 2.031 | 4.321 | -1.228 | 0.304 | -1.227 | -5.047 |
| 326.6 | A | 0.779 | 0.878 | 0.593 | -0.279 | -1.854 | 1.479 |
| 330.4 | A | 1.008 | 0.761 | 0.008 | 0.074 | -1.611 | 2.074 |
| 332.2 | A | -3.945 | -4.410 | -0.725 | -0.021 | -1.429 | -2.980 |
| 334.6 | A | -5.730 | -3.669 | -1.766 | -0.592 | 1.225 | 1.394 |
| 335.5 | A | -8.105 | -9.516 | -1.429 | -0.235 | -1.115 | 1.179 |
| 335.9 | A | 1.689 | 2.543 | -0.372 | -0.476 | 0.337 | -0.257 |
| 336.9 | A | -11.633 | -8.635 | -0.519 | 1.500 | -0.233 | 0.338 |
| 339.4 | A | -7.063 | -2.071 | 0.027 | -2.819 | -0.279 | -3.806 |
| 341.8 | A | -3.991 | -1.454 | 0.665 | -0.905 | 0.515 | 1.250 |
| 343.2 | A | 2.737 | 2.584 | 1.822 | -2.338 | 0.925 | 0.547 |
| 344.0 | A | -1.821 | 0.102 | -0.900 | 1.637 | 0.336 | 0.253 |
| 346.5 | A | -7.374 | -7.573 | -0.901 | -2.105 | 0.332 | 1.615 |
| 347.7 | A | 5.497 | 5.969 | 0.283 | -0.107 | 1.115 | 1.014 |
| 348.7 | A | -4.524 | -3.782 | 1.225 | 1.534 | 1.241 | 2.143 |
| 356.2 | A | -5.614 | -1.691 | -1.727 | 1.824 | 0.052 | -0.001 |
| 358.3 | A | -4.676 | -5.991 | 0.553 | -1.857 | -0.459 | -0.270 |
| 363.1 | A | 6.161 | 10.948 | -0.545 | 0.908 | -0.167 | -2.710 |
| 388.7 | A | -1.796 | -2.871 | -2.395 | 0.477 | -0.375 | -0.017 |
| 392.2 | A | -2.859 | -0.749 | -1.790 | 1.506 | 0.000 | 1.397 |
| 394.7 | A | -1.158 | -2.169 | -3.352 | 1.847 | -0.875 | 0.009 |
| 395.6 | A | -4.734 | -3.941 | -4.259 | -2.645 | -1.092 | -0.264 |
| 398.5 | A | -3.487 | -3.862 | -5.005 | 1.588 | 0.710 | 0.583 |
| 403.3 | A | -1.728 | -2.286 | -1.502 | -1.150 | 0.471 | 0.183 |
| 409.1 | A | 4.795 | 4.148 | 5.936 | -1.277 | 1.113 | -0.274 |
| 417.6 | A | 3.063 | 2.246 | 2.904 | -0.416 | 0.191 | -0.184 |
| 432.7 | A | 1.297 | 3.712 | 5.439 | 1.529 | 0.209 | -0.541 |
| 434.9 | A | -3.326 | -2.885 | -6.849 | -0.882 | -0.353 | -0.024 |
| 441.1 | A | -2.500 | -3.074 | -6.961 | -1.991 | -1.042 | 0.042 |
| 445.6 | A | -0.270 | 0.489 | -3.492 | 0.953 | 0.444 | -0.280 |
| 449.1 | A | -4.176 | -3.423 | -8.249 | -1.726 | -0.675 | 0.426 |
| 472.7 | A | -0.301 | -0.694 | -1.479 | 0.726 | 0.031 | 0.801 |
| 473.7 | A | -0.308 | -0.348 | 0.776 | -0.056 | -0.222 | 0.041 |
| 474.5 | A | -0.210 | 0.379 | 0.373 | 0.165 | -1.072 | -0.654 |
| 474.7 | A | -0.350 | 0.554 | 0.532 | -1.770 | -0.615 | -0.108 |
| 484.5 | A | -0.343 | -1.265 | -1.356 | -0.362 | 0.112 | 0.141 |
| 485.1 | A | 0.029 | -0.560 | 2.129 | -0.559 | -0.156 | -0.279 |
| 486.4 | A | -0.434 | -0.227 | -0.858 | -0.182 | -0.098 | 0.276 |
| 487.4 | A | 1.334 | -0.089 | 1.206 | -0.644 | -0.811 | -1.010 |
| 488.3 | A | 1.205 | -0.529 | 3.400 | 0.272 | -0.143 | -0.739 |
| 491.1 | A | -0.442 | 0.766 | -1.969 | 0.188 | -0.490 | -0.604 |

#### The lines of a powder

A powder sees only a tensor's mean a and its anisotropy γ, summed in squares over any partners. The activity, here for each primitive cell, is 45a² + 7γ², and the depolarisation ratio is 3γ²/(45a² + 4γ²), which is 0.75 unless the mode keeps the whole symmetry. For the strongest line, at 23 cm⁻¹ (A), a² = 0.0002 and γ² = 3.9147 Å⁴/amu, so 45a² + 7γ² = 27.41. A line's area is the activity times (ν₀ − ν)⁴ (n + 1)/ν, where ν₀ is the laser's 18,797 cm⁻¹ and n is the mode's occupation, here 8.746 at 300 K. These modes include polar ones. Light that is sent straight back makes a wave along its own path, whose field mixes those modes and moves some of their scattering to other frequencies. So the waves were found for 300 directions, and each one's scattering was shared among the modes that it is made of, with a weight of 1/(1 + (Δ/15 cm⁻¹)⁴) for its distance Δ from each. That usually lowers a polar line's activity, and mixing can raise it. The depolarisation ratios are those of the plain tensors. For this line the activity that is seen becomes 27.25. As the share of the light that is sent straight back, this line's is 533 × 10⁻⁹ per cm and steradian.

| cm⁻¹ | Symmetry | a² | γ² | Activity (Å⁴/amu) | Activity seen | Depolarisation | Area (strongest = 100) | Kinetic energy and motion |
| --- | --- | --- | --- | --- | --- | --- | --- | --- |
| 18.2 | A | 0.0004 | 0.856 | 6.01 | 6.48 | 0.75 | 36.3 | S 29%, Hg 21%, Rb 19% |
| 22.6 | A | 0.0002 | 3.91 | 27.4 | 27.2 | 0.75 | 100.0 | Hg 34%, Ag 21%, S 20% |
| 24.0 | A | 0.0087 | 1.43 | 10.4 | 10.4 | 0.70 | 33.9 | S 36%, As 27%, Rb 17% |
| 24.9 | A | 0.0082 | 2.32 | 16.6 | 16.7 | 0.72 | 50.5 | S 36%, As 28% |
| 26.3 | A | 0.175 | 2.95 | 28.5 | 27.6 | 0.45 | 75.1 | S 27%, Rb 24%, As 19% |
| 28.7 | A | 0.0968 | 1.65 | 15.9 | 20.1 | 0.45 | 46.1 | S 31%, Rb 23%, As 23% |
| 29.7 | A | 0.0108 | 1.54 | 11.3 | 12.4 | 0.70 | 26.7 | Hg 25%, S 24%, Rb 21% |
| 30.7 | A | 0.150 | 2.66 | 25.4 | 24.0 | 0.46 | 48.6 | Ag 24%, Hg 23%, S 21% |
| 31.6 | A | 0.0275 | 0.297 | 3.32 | 5.19 | 0.37 | 9.9 | S 34%, Rb 28%, As 24% |
| 32.6 | A | 0.193 | 4.23 | 38.3 | 35.7 | 0.50 | 64.4 | Hg 37%, S 24%, As 22% |
| 35.3 | A | 0.176 | 3.77 | 34.3 | 29.3 | 0.49 | 45.3 | S 31%, As 27%, Rb 20% |
| 36.0 | A | 0.0661 | 1.07 | 10.5 | 11.3 | 0.44 | 16.8 | S 31%, Rb 22%, As 20% |
| 36.7 | A | 0.0106 | 0.500 | 3.98 | 5.78 | 0.61 | 8.3 | S 34%, As 22% |
| 38.7 | A | 0.225 | 2.67 | 28.8 | 28.4 | 0.38 | 36.7 | Rb 27%, Hg 21%, S 19% |
| 39.7 | A | 0.0095 | 2.82 | 20.2 | 20.8 | 0.72 | 25.6 | S 28%, As 26%, Rb 23% |
| 41.4 | A | 0.0013 | 0.736 | 5.21 | 4.73 | 0.74 | 5.4 | S 29%, Rb 29%, As 27% |
| 41.9 | A | 0.186 | 0.782 | 13.8 | 14.0 | 0.20 | 15.5 | Rb 28%, S 25%, As 21% |
| 42.5 | A | 0.0035 | 1.95 | 13.8 | 15.0 | 0.74 | 16.2 | S 28%, As 22%, Hg 16% |
| 43.3 | A | 0.0489 | 2.29 | 18.2 | 17.3 | 0.60 | 18.0 | Hg 26%, S 23%, As 22% |
| 44.7 | A | 0.0961 | 1.39 | 14.1 | 14.2 | 0.42 | 14.0 | Rb 29%, S 27%, As 25% |
| 45.8 | A | 0.0022 | 4.25 | 29.8 | 27.5 | 0.75 | 25.8 | S 38%, As 30% |
| 48.1 | A | 0.0031 | 0.539 | 3.91 | 5.53 | 0.70 | 4.7 | As 32%, S 30%, Ag 18% |
| 48.5 | A | 0.423 | 3.74 | 45.2 | 43.4 | 0.33 | 36.5 | S 32%, As 27%, Ag 22% |
| 49.6 | A | 0.0074 | 0.595 | 4.50 | 5.01 | 0.66 | 4.0 | S 28%, As 26%, Rb 16% |
| 50.4 | A | 0.0018 | 0.943 | 6.68 | 10.8 | 0.73 | 8.4 | Rb 30%, S 29%, As 25% |
| 51.1 | A | 0.0956 | 1.36 | 13.8 | 13.7 | 0.42 | 10.4 | S 36%, As 23%, Ag 17% |
| 51.9 | A | 0.0618 | 1.68 | 14.5 | 15.6 | 0.53 | 11.5 | S 33%, As 26%, Rb 24% |
| 53.7 | A | 0.179 | 3.28 | 31.0 | 35.0 | 0.46 | 24.3 | Rb 32%, S 26%, As 21% |
| 54.3 | A | 0.0355 | 6.30 | 45.7 | 43.8 | 0.71 | 29.7 | S 33%, As 30%, Rb 23% |
| 55.1 | A | 0.0100 | 4.93 | 35.0 | 34.4 | 0.73 | 22.7 | S 33%, Rb 23%, As 23% |
| 58.0 | A | 0.0012 | 1.99 | 14.0 | 12.1 | 0.74 | 7.3 | S 31%, Rb 27%, As 24% |
| 58.9 | A | 0.396 | 8.72 | 78.9 | 68.5 | 0.50 | 39.9 | S 33%, As 31% |
| 59.5 | A | 0.0010 | 2.90 | 20.3 | 28.4 | 0.75 | 16.2 | Rb 33%, S 30%, As 26% |
| 60.5 | A | 0.0003 | 1.85 | 13.0 | 22.5 | 0.75 | 12.5 | As 39%, S 36% |
| 60.8 | A | 0.0910 | 9.01 | 67.2 | 58.8 | 0.67 | 32.3 | S 36%, As 28%, Rb 18% |
| 62.7 | A | 0.308 | 2.89 | 34.1 | 33.0 | 0.34 | 17.1 | S 42%, As 32% |
| 63.9 | A | 0.0002 | 3.98 | 27.9 | 31.7 | 0.75 | 15.8 | S 26%, Rb 25%, K 22% |
| 65.6 | A | 0.164 | 1.68 | 19.1 | 19.7 | 0.36 | 9.4 | S 38%, As 32%, Rb 18% |
| 66.9 | A | 0.737 | 10.3 | 105 | 102 | 0.42 | 46.7 | S 34%, Rb 26%, As 23% |
| 67.0 | A | 0.0532 | 3.93 | 29.9 | 27.5 | 0.65 | 12.6 | S 40%, K 28%, As 17% |
| 68.9 | A | 0.639 | 1.41 | 38.6 | 38.3 | 0.12 | 16.7 | S 42%, Rb 30%, As 15% |
| 70.6 | A | 0.0154 | 2.56 | 18.6 | 19.0 | 0.70 | 7.9 | S 47%, As 22% |
| 70.9 | A | 0.0396 | 1.55 | 12.6 | 11.0 | 0.58 | 4.5 | S 49%, As 17% |
| 72.2 | A | 0.0368 | 8.66 | 62.3 | 62.8 | 0.72 | 25.0 | S 56%, As 23% |
| 74.5 | A | 0.888 | 3.07 | 61.4 | 58.5 | 0.18 | 21.9 | S 36%, As 29%, K 19% |
| 75.6 | A | 0.365 | 1.55 | 27.2 | 32.9 | 0.21 | 12.0 | S 36%, As 24%, K 20% |
| 76.8 | A | 0 | 0.871 | 6.10 | 7.41 | 0.75 | 2.6 | S 40%, As 22%, Rb 22% |
| 77.2 | A | 0.0308 | 2.70 | 20.3 | 18.6 | 0.66 | 6.5 | S 35%, K 27%, Rb 18% |
| 79.4 | A | 0.0403 | 2.86 | 21.8 | 22.7 | 0.65 | 7.6 | S 44%, As 23%, K 17% |
| 81.3 | A | 0.183 | 9.37 | 73.8 | 73.0 | 0.62 | 23.3 | S 38%, K 28%, As 22% |
| 82.5 | A | 0.0216 | 2.53 | 18.6 | 17.6 | 0.68 | 5.5 | S 37%, Rb 23%, As 20% |
| 83.5 | A | 0.0295 | 2.03 | 15.5 | 18.7 | 0.64 | 5.7 | S 35%, As 20%, Rb 18% |
| 84.8 | A | 1.54 | 12.6 | 158 | 132 | 0.32 | 39.1 | S 34%, As 29%, K 18% |
| 85.0 | A | 0.0467 | 0.436 | 5.15 | 29.9 | 0.34 | 8.8 | S 47%, As 21%, K 17% |
| 86.0 | A | 0.0749 | 1.77 | 15.8 | 12.6 | 0.51 | 3.6 | S 42%, As 24%, K 20% |
| 88.2 | A | 0.167 | 0.279 | 9.46 | 10.5 | 0.10 | 2.9 | S 46%, Rb 34% |
| 89.9 | A | 0.101 | 9.12 | 68.3 | 67.2 | 0.67 | 17.9 | S 67%, As 20% |
| 90.7 | A | 0.0294 | 0.256 | 3.11 | 2.87 | 0.33 | 0.8 | S 51%, As 22% |
| 91.3 | A | 0.0521 | 1.69 | 14.2 | 14.4 | 0.56 | 3.7 | S 53%, As 22% |
| 93.6 | A | 0.503 | 9.04 | 85.9 | 85.4 | 0.46 | 21.1 | S 60%, As 16% |
| 95.0 | A | 0.195 | 2.82 | 28.5 | 24.8 | 0.42 | 6.0 | S 50%, As 24% |
| 95.5 | A | 0.0267 | 4.54 | 33.0 | 36.0 | 0.70 | 8.6 | S 47%, As 25%, Rb 15% |
| 96.5 | A | 2.28 | 1.40 | 112 | 112 | 0.04 | 26.2 | S 43%, As 29%, K 18% |
| 98.9 | A | 0.128 | 4.69 | 38.6 | 46.3 | 0.57 | 10.4 | S 46%, As 25% |
| 100.4 | A | 0.0073 | 5.42 | 38.3 | 38.7 | 0.74 | 8.4 | S 39%, As 23%, K 21% |
| 101.4 | A | 0.566 | 5.44 | 63.5 | 59.7 | 0.35 | 12.8 | S 52%, As 33% |
| 104.2 | A | 2.00 | 8.19 | 147 | 145 | 0.20 | 29.6 | S 43%, As 35%, K 17% |
| 105.9 | A | 0.303 | 4.59 | 45.8 | 47.8 | 0.43 | 9.5 | S 52%, As 22%, K 19% |
| 107.5 | A | 2.68 | 6.47 | 166 | 165 | 0.13 | 31.8 | S 52%, As 26% |
| 108.3 | A | 0.896 | 3.33 | 63.6 | 59.6 | 0.19 | 11.3 | As 36%, S 35%, K 25% |
| 109.5 | A | 0.0116 | 3.38 | 24.2 | 25.4 | 0.72 | 4.7 | S 37%, As 34%, K 23% |
| 110.9 | A | 0.0600 | 6.79 | 50.2 | 50.6 | 0.68 | 9.2 | S 74%, As 16% |
| 111.3 | A | 0 | 4.51 | 31.5 | 31.2 | 0.75 | 5.6 | S 50%, K 22%, As 22% |
| 111.8 | A | 0.542 | 1.72 | 36.4 | 35.3 | 0.16 | 6.3 | S 45%, As 32%, K 20% |
| 114.1 | A | 0.0286 | 4.26 | 31.1 | 29.8 | 0.70 | 5.2 | As 45%, S 42% |
| 114.7 | A | 0.462 | 3.90 | 48.1 | 45.4 | 0.32 | 7.8 | S 50%, As 25%, K 21% |
| 116.2 | A | 0.0009 | 8.80 | 61.6 | 59.9 | 0.75 | 10.1 | S 37%, K 36%, As 21% |
| 117.1 | A | 1.28 | 5.27 | 94.6 | 99.0 | 0.20 | 16.4 | S 56%, As 35% |
| 119.5 | A | 0.0566 | 3.81 | 29.2 | 29.3 | 0.64 | 4.7 | S 51%, As 27%, K 19% |
| 120.9 | A | 0.0462 | 5.96 | 43.8 | 62.5 | 0.69 | 9.8 | S 68%, As 20% |
| 121.2 | A | 0.696 | 8.16 | 88.4 | 72.3 | 0.38 | 11.3 | S 50%, As 25%, K 22% |
| 123.1 | A | 0.108 | 2.74 | 24.0 | 24.1 | 0.52 | 3.7 | S 45%, K 26%, As 25% |
| 124.1 | A | 0.0694 | 4.12 | 32.0 | 26.5 | 0.63 | 4.0 | S 48%, As 42% |
| 129.1 | A | 0.0439 | 7.72 | 56.0 | 60.5 | 0.70 | 8.4 | S 69%, As 23% |
| 129.4 | A | 0.932 | 1.44 | 52.0 | 47.9 | 0.09 | 6.6 | S 62%, As 23% |
| 131.5 | A | 0.115 | 2.58 | 23.2 | 23.3 | 0.50 | 3.1 | S 64%, K 17%, As 16% |
| 134.8 | A | 1.18 | 3.71 | 79.1 | 80.2 | 0.16 | 10.4 | S 70%, K 17% |
| 138.7 | A | 0.0095 | 3.00 | 21.4 | 22.4 | 0.72 | 2.8 | S 79% |
| 140.5 | A | 0.0247 | 1.07 | 8.57 | 27.7 | 0.59 | 3.3 | S 58%, K 26% |
| 141.7 | A | 0.0646 | 15.6 | 112 | 94.5 | 0.72 | 11.2 | S 77% |
| 145.7 | A | 0.0022 | 2.83 | 19.9 | 23.3 | 0.74 | 2.6 | S 83% |
| 148.7 | A | 0.487 | 7.31 | 73.1 | 62.9 | 0.43 | 6.9 | S 62%, K 23% |
| 149.2 | A | 2.63 | 7.90 | 174 | 134 | 0.16 | 14.5 | S 76% |
| 150.1 | A | 0.0291 | 2.49 | 18.7 | 54.3 | 0.66 | 5.8 | S 47%, K 39% |
| 151.6 | A | 0.0467 | 2.87 | 22.2 | 42.9 | 0.63 | 4.5 | S 65%, K 29% |
| 154.5 | A | 0.0539 | 16.8 | 120 | 105 | 0.72 | 10.7 | S 89% |
| 156.6 | A | 1.01 | 7.04 | 94.7 | 103 | 0.29 | 10.3 | S 66%, K 20% |
| 160.1 | A | 0.0688 | 2.92 | 23.6 | 28.7 | 0.59 | 2.8 | S 82% |
| 162.8 | A | 0.0174 | 9.29 | 65.8 | 66.6 | 0.73 | 6.2 | S 77% |
| 164.1 | A | 0.259 | 3.97 | 39.4 | 38.8 | 0.43 | 3.6 | S 87% |
| 165.7 | A | 0.0912 | 2.03 | 18.3 | 24.9 | 0.50 | 2.3 | S 78% |
| 169.4 | A | 0.0588 | 14.3 | 103 | 93.8 | 0.72 | 8.2 | S 78% |
| 169.6 | A | 1.30 | 3.25 | 81.3 | 71.1 | 0.14 | 6.2 | S 83% |
| 172.8 | A | 0.241 | 42.1 | 306 | 298 | 0.70 | 25.2 | S 89% |
| 174.1 | A | 0.0873 | 9.88 | 73.1 | 69.0 | 0.68 | 5.8 | S 84% |
| 175.1 | A | 0.705 | 4.34 | 62.1 | 72.9 | 0.27 | 6.0 | S 82% |
| 176.2 | A | 0.0211 | 12.4 | 87.4 | 96.1 | 0.74 | 7.9 | S 95% |
| 183.6 | A | 0 | 8.17 | 57.2 | 55.9 | 0.75 | 4.3 | S 78% |
| 189.5 | A | 0.939 | 7.94 | 97.9 | 214 | 0.32 | 15.5 | S 86% |
| 190.5 | A | 13.4 | 30.2 | 812 | 715 | 0.13 | 51.4 | S 90% |
| 194.8 | A | 0.190 | 10.8 | 84.1 | 124 | 0.63 | 8.6 | S 87% |
| 196.2 | A | 11.3 | 17.5 | 629 | 484 | 0.09 | 33.2 | S 82% |
| 196.5 | A | 6.00 | 5.27 | 307 | 382 | 0.05 | 26.1 | S 82% |
| 202.7 | A | 11.5 | 17.0 | 638 | 633 | 0.09 | 41.0 | S 93% |
| 206.8 | A | 0.346 | 1.43 | 25.6 | 32.0 | 0.20 | 2.0 | S 79%, As 20% |
| 208.3 | A | 5.74 | 14.6 | 361 | 349 | 0.14 | 21.6 | S 86% |
| 210.9 | A | 0.654 | 18.1 | 156 | 179 | 0.53 | 10.9 | S 83% |
| 213.7 | A | 1.59 | 5.91 | 113 | 119 | 0.19 | 7.1 | S 82%, As 17% |
| 215.6 | A | 0.354 | 4.89 | 50.2 | 60.4 | 0.41 | 3.5 | S 76%, As 21% |
| 218.1 | A | 0.0361 | 2.03 | 15.8 | 39.3 | 0.63 | 2.3 | S 77%, As 21% |
| 219.7 | A | 2.41 | 9.96 | 178 | 113 | 0.20 | 6.4 | S 82%, As 16% |
| 221.7 | A | 0.674 | 3.41 | 54.2 | 70.2 | 0.23 | 3.9 | S 76%, As 20% |
| 239.2 | A | 1.03 | 7.95 | 102 | 92.1 | 0.31 | 4.6 | S 88% |
| 246.2 | A | 10.1 | 3.84 | 480 | 483 | 0.02 | 22.9 | S 93% |
| 249.2 | A | 1.89 | 12.2 | 170 | 174 | 0.27 | 8.1 | S 85% |
| 254.9 | A | 0.0807 | 13.7 | 99.3 | 95.9 | 0.70 | 4.3 | S 90% |
| 265.1 | A | 1.06 | 6.75 | 95.2 | 95.8 | 0.27 | 4.1 | S 90% |
| 290.1 | A | 8.87 | 62.1 | 834 | 833 | 0.29 | 30.7 | S 84% |
| 292.0 | A | 0.291 | 24.2 | 182 | 197 | 0.66 | 7.2 | S 76% |
| 298.0 | A | 5.72 | 242 | 1949 | 1965 | 0.59 | 69.5 | S 69%, As 30%; stretches As–S |
| 298.6 | A | 1.51 | 136 | 1019 | 1042 | 0.67 | 36.7 | S 73%, As 26%; stretches As–S |
| 305.1 | A | 3.66 | 50.4 | 518 | 510 | 0.41 | 17.4 | S 70%, As 30%; stretches As–S |
| 306.9 | A | 4.90 | 129 | 1122 | 1164 | 0.53 | 39.4 | S 72%, As 27%; stretches As–S |
| 313.8 | A | 7.81 | 129 | 1255 | 861 | 0.45 | 28.2 | S 71%, As 29%; stretches As–S |
| 314.2 | A | 1.61 | 19.3 | 207 | 572 | 0.39 | 18.7 | S 70%, As 29%; stretches As–S |
| 315.6 | A | 0.113 | 44.0 | 313 | 383 | 0.73 | 12.4 | S 70%, As 29%; stretches As–S |
| 316.2 | A | 2.92 | 105 | 863 | 744 | 0.57 | 24.1 | S 70%, As 27%; stretches As–S |
| 326.6 | A | 0.563 | 17.2 | 146 | 230 | 0.55 | 7.1 | S 67%, As 33%; stretches As–S |
| 330.4 | A | 0.351 | 21.5 | 166 | 183 | 0.63 | 5.5 | S 67%, As 32%; stretches As–S |
| 332.2 | A | 9.16 | 44.9 | 726 | 708 | 0.23 | 21.3 | S 71%, As 29%; stretches As–S |
| 334.6 | A | 13.8 | 23.2 | 785 | 1045 | 0.10 | 31.1 | S 78%, As 16% |
| 335.5 | A | 40.3 | 64.0 | 2263 | 1543 | 0.09 | 45.7 | S 79%, As 20%; stretches As–S |
| 335.9 | A | 1.65 | 7.96 | 130 | 673 | 0.22 | 19.9 | S 77%, As 22%; stretches As–S |
| 336.9 | A | 48.0 | 106 | 2906 | 2786 | 0.12 | 82.0 | S 76%, As 24%; stretches As–S |
| 339.4 | A | 9.21 | 107 | 1166 | 1036 | 0.38 | 30.2 | S 74%, As 25%; stretches As–S |
| 341.8 | A | 2.54 | 24.2 | 284 | 371 | 0.34 | 10.7 | S 80%, As 19%; stretches As–S |
| 343.2 | A | 5.67 | 20.6 | 399 | 440 | 0.18 | 12.6 | S 79%, As 20%; stretches As–S |
| 344.0 | A | 0.762 | 11.3 | 114 | 165 | 0.43 | 4.7 | S 78%, As 22%; stretches As–S |
| 346.5 | A | 27.9 | 64.7 | 1709 | 1630 | 0.13 | 46.0 | S 73%, As 27%; stretches As–S |
| 347.7 | A | 15.3 | 36.7 | 947 | 946 | 0.13 | 26.6 | S 79%, As 20%; stretches As–S |
| 348.7 | A | 5.57 | 54.8 | 634 | 528 | 0.35 | 14.8 | S 78%, As 22%; stretches As–S |
| 356.2 | A | 9.06 | 25.2 | 584 | 577 | 0.15 | 15.6 | S 77%, As 23%; stretches As–S |
| 358.3 | A | 11.4 | 47.1 | 842 | 950 | 0.20 | 25.5 | S 78%, As 22%; stretches As–S |
| 363.1 | A | 30.5 | 125 | 2244 | 2132 | 0.20 | 56.2 | S 79%, As 20%; stretches As–S |
| 388.7 | A | 5.54 | 1.98 | 263 | 295 | 0.02 | 7.1 | S 72%, As 28%; stretches As–S |
| 392.2 | A | 3.24 | 16.0 | 258 | 376 | 0.23 | 8.9 | S 73%, As 27%; stretches As–S |
| 394.7 | A | 4.96 | 16.1 | 336 | 281 | 0.17 | 6.6 | S 74%, As 25%; stretches As–S |
| 395.6 | A | 18.6 | 25.3 | 1013 | 881 | 0.08 | 20.5 | S 73%, As 27%; stretches As–S |
| 398.5 | A | 17.0 | 12.0 | 847 | 894 | 0.04 | 20.6 | S 74%, As 26%; stretches As–S |
| 403.3 | A | 3.38 | 5.22 | 189 | 155 | 0.09 | 3.5 | S 73%, As 27%; stretches As–S |
| 409.1 | A | 24.6 | 11.3 | 1186 | 1310 | 0.03 | 29.1 | S 74%, As 26%; stretches As–S |
| 417.6 | A | 7.50 | 1.29 | 346 | 262 | 0.01 | 5.7 | S 74%, As 26%; stretches As–S |
| 432.7 | A | 12.1 | 21.0 | 693 | 756 | 0.10 | 15.6 | S 73%, As 27%; stretches As–S |
| 434.9 | A | 19.0 | 16.9 | 971 | 948 | 0.05 | 19.3 | S 73%, As 27%; stretches As–S |
| 441.1 | A | 17.5 | 32.8 | 1015 | 911 | 0.11 | 18.2 | S 72%, As 28%; stretches As–S |
| 445.6 | A | 1.19 | 17.0 | 172 | 179 | 0.42 | 3.5 | S 95%; stretches S–S |
| 449.1 | A | 27.9 | 31.1 | 1473 | 1485 | 0.07 | 29.0 | S 75%, As 25%; stretches As–S |
| 472.7 | A | 0.680 | 4.59 | 62.7 | 63.2 | 0.28 | 1.2 | S 100%; stretches S–S |
| 473.7 | A | 0.0016 | 1.38 | 9.76 | 18.2 | 0.74 | 0.3 | S 100%; stretches S–S |
| 474.5 | A | 0.0326 | 5.15 | 37.5 | 44.8 | 0.70 | 0.8 | S 100%; stretches S–S |
| 474.7 | A | 0.0602 | 11.4 | 82.3 | 66.1 | 0.71 | 1.2 | S 99%; stretches S–S |
| 484.5 | A | 0.976 | 1.43 | 53.9 | 53.4 | 0.09 | 0.9 | S 99%; stretches S–S |
| 485.1 | A | 0.284 | 7.24 | 63.4 | 63.8 | 0.52 | 1.1 | S 98%; stretches S–S |
| 486.4 | A | 0.256 | 0.667 | 16.2 | 18.2 | 0.14 | 0.3 | S 98%; stretches S–S |
| 487.4 | A | 0.668 | 8.14 | 87.0 | 85.1 | 0.39 | 1.5 | S 100%; stretches S–S |
| 488.3 | A | 1.85 | 13.6 | 178 | 176 | 0.30 | 3.1 | S 100%; stretches S–S |
| 491.1 | A | 0.301 | 7.55 | 66.4 | 67.3 | 0.52 | 1.2 | S 99%; stretches S–S |

The Raman tensors are static ones, which hold for a laser well below the crystal's electronic transitions. On its k-mesh, r²SCAN+rVV10 gives a gap of 1.76 eV and a smallest direct gap of 1.78 eV. The r²SCAN run for the field gives a gap of 1.77 eV on its own mesh. The laser's 2.33 eV is above every gap calculated here, so the crystal is likely to absorb the light and scatter it resonantly.

These gaps are only a guide to where absorption starts, since semilocal functionals tend to make gaps too small, a k-mesh can miss the band edges, and excitons are left out. The modes' frequencies and symmetries don't depend on the laser, but the strengths are those of scattering far from resonance, and a spectrum measured with this laser may have different ones.

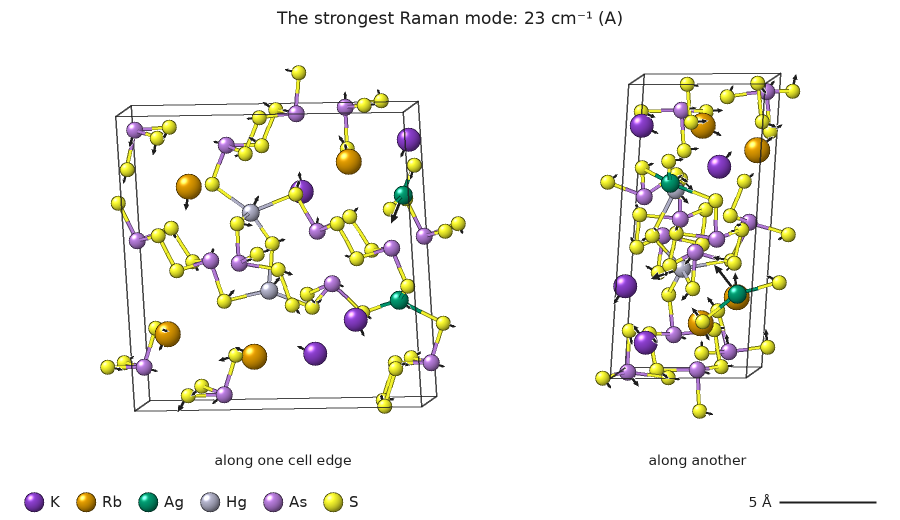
The strongest Raman mode of ordering F1-1 (P1), at 23 cm⁻¹ (A). Its kinetic energy and motion: Hg 34%, Ag 21%, S 20%. The arrows give the atoms' displacements, much enlarged and seen along two edges of the cell. Those under 15% of the largest are left out.

With each line a Lorentzian of 6 cm⁻¹, an assumed width, the spectrum's peaks are as follows, in % of the tallest.

| cm⁻¹ | Height |
| --- | --- |
| 25 | 100.0 |
| 48 | 52.1 |
| 54 | 57.2 |
| 60 | 61.3 |
| 66 | 52.5 |
| 84 | 37.3 |
| 96 | 32.8 |
| 107 | 35.4 |
| 116 | 24.3 |
| 129 | 12.6 |
| 134 | 10.4 |
| 142 | 11.0 |
| 150 | 15.9 |
| 154 | 13.1 |
| 173 | 19.3 |
| 190 | 32.6 |
| 196 | 34.0 |
| 202 | 24.6 |
| 208 | 18.3 |
| 246 | 11.6 |
| 265 | 3.3 |
| 291 | 20.8 |
| 298 | 45.1 |
| 306 | 29.6 |
| 314 | 33.9 |
| 336 | 75.0 |
| 346 | 42.9 |
| 358 | 23.9 |
| 363 | 27.5 |
| 396 | 17.2 |
| 409 | 13.2 |
| 417 | 4.9 |
| 434 | 13.5 |
| 441 | 11.0 |
| 449 | 13.0 |
| 474 | 1.9 |
| 488 | 2.7 |

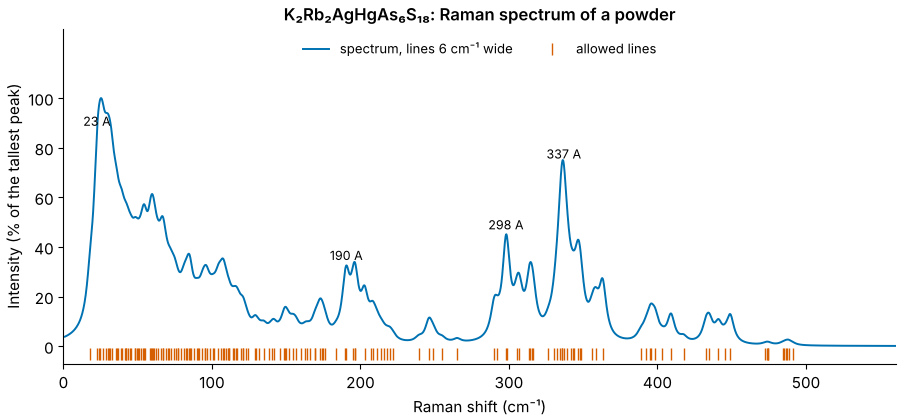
The Stokes Raman spectrum of a powder of ordering F1-1 (P1), for a laser at 532 nm and 300 K, with resonance left out, with an assumed width of 6 cm⁻¹. The ticks mark every real line that symmetry allows.

#### Error bars

The program's estimate of 0.351 Å² is 1% of the largest slope, 51.7 Å². An area goes as a slope's square, so the strongest lines' areas are within about 2%, and weak lines' less well.

The error bars are numerical, and rounded up. They leave out the functional's own error, which is usually the larger, and all effects of temperature.

### Ordering F1-16 (P1)

#### The Raman tensors

A vibration scatters light if it changes the polarisability. The modes are from r²SCAN+rVV10. Third-order perturbation theory in r²SCAN, in our DFT code, gives how a shift of each atom changes the cell's polarisability. It also gives an estimate of its own error.

It returned these slopes of the polarisability in Å², for a shift of each atom along each axis, and 0.211 Å² as its estimate of any one's error. They were then made to sum to zero over the atoms, and averaged over the symmetry.

| Atom | Shift | xx | yy | zz | yz | xz | xy |
| --- | --- | --- | --- | --- | --- | --- | --- |
| S1 | x | -10.1337 | -1.5468 | -1.5296 | 2.8613 | -10.2190 | -1.7158 |
| S1 | y | -1.3396 | -2.4574 | -3.7112 | -3.1589 | -0.6008 | -2.4368 |
| S1 | z | -11.3636 | -4.7945 | -26.9401 | -7.2374 | -8.6447 | -1.8547 |
| S2 | x | 0.4213 | 0.4739 | 5.1642 | -0.7977 | 3.2324 | 1.0771 |
| S2 | y | -1.1710 | 9.8105 | -1.5787 | 12.0883 | -3.7288 | -0.3925 |
| S2 | z | 5.8722 | 19.1283 | 38.8834 | 13.3692 | 3.1827 | -1.5570 |
| S3 | x | -32.9356 | -23.2047 | -3.7214 | 4.5904 | -6.5324 | 16.9064 |
| S3 | y | 18.3590 | 19.5707 | -1.9728 | -6.1424 | 5.6535 | -19.5598 |
| S3 | z | -5.6788 | -8.4773 | -8.7744 | -1.1013 | -3.1103 | 4.1292 |
| S4 | x | 26.4686 | 13.3983 | 5.0179 | 2.6821 | -4.9268 | 5.5137 |
| S4 | y | 7.5190 | 2.6994 | -0.2378 | -2.8638 | 0.2132 | 13.0726 |
| S4 | z | -0.6768 | 1.2858 | -6.3263 | 0.6042 | 3.8583 | -1.2900 |
| S5 | x | -1.7644 | -4.6019 | -7.9093 | 2.0517 | -7.1100 | 6.1627 |
| S5 | y | 6.9022 | 20.5255 | 8.4552 | 0.4534 | 1.2870 | -2.5670 |
| S5 | z | -10.0370 | -5.9252 | -22.3025 | 5.7997 | -6.0131 | 0.1635 |
| S6 | x | 6.9866 | 7.2186 | 4.9071 | 3.6850 | 4.6068 | -4.9910 |
| S6 | y | -8.3362 | -15.7519 | -5.2406 | 1.5200 | 1.3753 | 4.5897 |
| S6 | z | 4.9648 | 1.7448 | 10.8395 | -5.3946 | 2.7918 | 0.8096 |
| S7 | x | -27.5231 | -23.7170 | -4.3637 | -1.4148 | 7.5508 | 15.6605 |
| S7 | y | 18.7099 | 24.3194 | -6.1567 | 7.6139 | -3.7568 | -21.6112 |
| S7 | z | 9.2893 | 10.2328 | 17.6757 | -1.0911 | -3.5657 | -4.6830 |
| S8 | x | -37.0283 | -35.2367 | -7.6849 | -10.2528 | -8.7740 | -8.6756 |
| S8 | y | -10.2334 | -14.1576 | 5.8961 | -9.3913 | -9.8107 | -24.2504 |
| S8 | z | -10.1472 | -10.4871 | -18.7186 | 1.7506 | -9.9555 | -15.3697 |
| S9 | x | 25.9754 | 6.7867 | 12.7811 | -0.4332 | 7.1545 | -3.2904 |
| S9 | y | -10.0241 | -11.0705 | -8.7819 | 4.4004 | -2.6483 | 6.2678 |
| S9 | z | 3.0879 | 3.5482 | 21.5986 | -4.5755 | 4.3402 | -0.0960 |
| S10 | x | 29.1646 | 21.8624 | 3.6748 | -0.4246 | 2.0678 | -1.2525 |
| S10 | y | 1.6712 | 5.6832 | -3.1708 | -1.3613 | -0.5740 | 14.1236 |
| S10 | z | 6.6596 | -3.0515 | 7.2865 | 0.3429 | 5.8245 | 5.0502 |
| S11 | x | -20.8396 | -9.1868 | -3.4380 | 0.2591 | 4.6379 | -6.2005 |
| S11 | y | -7.9568 | -6.3431 | 4.1906 | 6.3301 | 3.1736 | -7.9087 |
| S11 | z | 4.9812 | 5.6958 | 13.0040 | 2.9347 | -3.8736 | 4.4906 |
| S12 | x | 29.7009 | 34.9950 | 0.1124 | 0.8859 | -3.6432 | -10.1338 |
| S12 | y | -15.4711 | -33.3794 | -0.1604 | -4.3566 | 2.9745 | 26.8116 |
| S12 | z | -6.8688 | -6.2647 | -14.0794 | -4.6218 | 1.9113 | 5.8645 |
| S13 | x | -4.0729 | -5.8644 | -1.3390 | -2.0957 | 0.2346 | -2.3797 |
| S13 | y | -9.1239 | -23.8258 | -12.4942 | -5.9359 | -0.3783 | -2.9156 |
| S13 | z | 7.8640 | -4.1367 | -4.9950 | -20.8430 | -2.1834 | -5.3792 |
| S14 | x | 0.9346 | 0.3905 | 5.4670 | -0.1716 | 5.5662 | 0.3654 |
| S14 | y | 0.0530 | 6.6430 | 5.4275 | 5.9705 | 0.1500 | 0.3175 |
| S14 | z | 7.9786 | 7.5475 | 36.1096 | 9.4835 | 5.4875 | 0.7960 |
| S15 | x | -30.1129 | -7.9367 | -5.7543 | 0.1184 | -5.1309 | 2.7351 |
| S15 | y | 10.8139 | 9.8618 | 1.0951 | -4.6625 | 0.8715 | -6.5077 |
| S15 | z | -4.9239 | -2.9378 | -8.6467 | 1.3352 | -5.1541 | -1.5768 |
| S16 | x | 26.3149 | 16.6416 | 6.8313 | -1.5002 | -8.3883 | 11.2521 |
| S16 | y | 13.4073 | 11.9881 | -0.0778 | -5.5618 | -4.4951 | 14.5229 |
| S16 | z | -6.9507 | -10.0126 | -13.0741 | 1.1409 | 6.0150 | -2.8905 |
| S17 | x | 1.4506 | 5.0040 | -1.6551 | 1.5114 | -4.8450 | -2.1800 |
| S17 | y | -7.4967 | -27.9582 | -4.8833 | -3.4670 | 1.2182 | 9.3873 |
| S17 | z | -6.6560 | -2.5470 | -23.2618 | -2.1885 | -0.5808 | -0.7769 |
| S18 | x | -3.1777 | 9.1021 | 1.9095 | -0.0518 | 7.3925 | -1.4356 |
| S18 | y | 2.2679 | -10.8132 | -1.8361 | -0.0455 | -1.5965 | -2.2170 |
| S18 | z | 1.4227 | -4.4707 | 6.3325 | -3.7099 | -5.7903 | -4.9464 |
| S19 | x | -31.2417 | -23.7292 | -5.1280 | 0.1153 | 3.2388 | 1.3318 |
| S19 | y | 9.3608 | 11.8077 | -1.2465 | 9.4048 | -0.6908 | -15.5883 |
| S19 | z | 5.2407 | 6.3548 | 10.5986 | -3.9920 | -5.3331 | -4.5131 |
| S20 | x | -28.9097 | -27.2293 | -0.1793 | 0.1413 | -4.1511 | -2.6469 |
| S20 | y | -6.3955 | 0.6620 | 1.7180 | -4.1783 | -2.0536 | -15.9238 |
| S20 | z | -3.3071 | 3.9954 | -6.3274 | 4.5277 | -0.9145 | -3.6674 |
| S21 | x | 27.1561 | 16.5783 | 6.2580 | -3.5702 | 7.1089 | -11.5550 |
| S21 | y | -12.3649 | -17.6412 | 1.0907 | 5.0010 | -3.6421 | 14.6111 |
| S21 | z | 5.8378 | 9.3674 | 10.1727 | -1.9020 | 5.9703 | -4.3869 |
| S22 | x | -0.0850 | 5.2119 | -1.8712 | 1.3378 | 2.3654 | 15.0296 |
| S22 | y | 4.3618 | 16.0780 | 4.8491 | -1.0079 | 3.8873 | 14.8297 |
| S22 | z | 3.9872 | -3.1323 | -7.2145 | 1.2145 | 6.9774 | 4.3496 |
| S23 | x | -22.5987 | -15.0973 | -5.3051 | -2.7495 | 4.4776 | -4.3216 |
| S23 | y | -6.0909 | -3.1414 | 1.6220 | 2.5041 | 1.1732 | -12.2360 |
| S23 | z | 3.2995 | 0.8404 | 5.9625 | 2.0001 | -1.4415 | 4.0536 |
| S24 | x | 12.7491 | -6.5094 | 7.4210 | 4.9782 | -10.3258 | 2.5597 |
| S24 | y | 7.2236 | 25.1979 | 5.3888 | -4.5416 | 2.7152 | -5.4087 |
| S24 | z | -7.9707 | -6.5556 | -15.6466 | 0.0846 | 9.7813 | 5.5307 |
| S25 | x | 1.0402 | 0.8684 | 1.2271 | 1.0834 | -5.5544 | -1.0704 |
| S25 | y | 0.3367 | -3.3998 | 1.6745 | -5.2656 | 0.8051 | 0.3370 |
| S25 | z | -4.9262 | -3.0759 | -31.0863 | -3.8147 | -1.7449 | -2.0999 |
| S26 | x | -1.4111 | -1.1189 | -4.7446 | -1.0098 | 7.4954 | 1.7197 |
| S26 | y | 1.2666 | 7.7417 | 2.1822 | 3.5549 | -0.9377 | -0.5819 |
| S26 | z | 11.1517 | 4.6855 | 41.7203 | 7.3156 | -3.6424 | -0.4419 |
| S27 | x | -29.8235 | -21.2412 | -6.5253 | 1.6601 | -7.4931 | 12.4006 |
| S27 | y | 15.2889 | 20.7091 | 0.6013 | -4.2748 | 3.8659 | -19.9322 |
| S27 | z | -1.1286 | -1.5166 | -3.4129 | -1.9018 | -1.8767 | 3.6171 |
| S28 | x | 27.3862 | 5.1014 | 7.6300 | -1.2772 | -5.1927 | 3.7652 |
| S28 | y | 8.1800 | 5.3912 | -0.8876 | -6.3706 | 1.4499 | 2.3635 |
| S28 | z | -7.7877 | -3.6879 | -17.9083 | 2.0318 | 7.8965 | 1.9373 |
| S29 | x | -1.5403 | 9.4845 | -4.1361 | -1.0921 | -1.2790 | -2.4363 |
| S29 | y | 3.5134 | 23.7559 | 13.3592 | -11.4601 | 0.2440 | -0.1658 |
| S29 | z | -2.6982 | -12.2998 | -18.9902 | 13.8038 | -4.2754 | 3.4178 |
| S30 | x | 0.9466 | 1.5985 | 0.9084 | -0.4304 | 3.2802 | 2.1195 |
| S30 | y | 14.4667 | 3.8729 | 0.3687 | 3.7202 | 0.1041 | -0.6547 |
| S30 | z | 5.7422 | 5.9550 | 17.4327 | -9.4925 | 1.9923 | 0.7443 |
| S31 | x | -34.2805 | -24.2224 | -2.7446 | -3.3745 | 3.4579 | 10.6667 |
| S31 | y | 22.9278 | 19.4874 | 0.8021 | 2.6433 | -1.8152 | -21.9793 |
| S31 | z | 2.4592 | 3.9138 | -0.3501 | 0.6951 | -4.4392 | -5.3234 |
| S32 | x | -22.6700 | -10.5140 | -4.6940 | -0.6332 | -6.1762 | -7.6115 |
| S32 | y | -11.1650 | -4.8389 | -0.8063 | -5.6845 | -1.6061 | -4.4528 |
| S32 | z | -6.7895 | 0.4311 | -13.3118 | -2.8199 | -6.6726 | -4.2941 |
| S33 | x | 28.7500 | 22.9129 | 4.9077 | -0.3972 | 7.4774 | -14.1705 |
| S33 | y | -16.8758 | -20.1152 | 5.1062 | 5.3346 | -4.2406 | 20.1247 |
| S33 | z | 5.6491 | 6.0676 | 9.7129 | 2.5033 | 1.5650 | -7.7606 |
| S34 | x | 22.4964 | 20.8742 | 2.6500 | 2.0143 | 6.9265 | 13.0172 |
| S34 | y | 8.2002 | 19.9279 | -3.2920 | 4.5951 | 0.4318 | 13.0217 |
| S34 | z | 10.3317 | 5.5699 | 10.4021 | 0.7178 | 2.5570 | 1.8385 |
| S35 | x | -22.6121 | -3.3680 | -5.9308 | 1.1699 | 2.2416 | -2.3110 |
| S35 | y | -6.3885 | -5.5783 | -1.6844 | 5.9565 | -0.4908 | -1.6566 |
| S35 | z | 4.2657 | 2.8007 | 9.7529 | -1.2535 | -3.5299 | -0.3166 |
| S36 | x | 42.1343 | 26.3611 | 5.8269 | 6.2609 | -13.7702 | -15.6586 |
| S36 | y | -17.5385 | -11.3307 | 2.2606 | -4.4938 | 9.6630 | 23.7882 |
| S36 | z | -16.0828 | -5.5682 | -7.8448 | -1.3136 | 11.9323 | 15.9619 |
| K1 | x | 0.5849 | 0.0661 | -0.3900 | 0.1416 | 0.2976 | 1.8514 |
| K1 | y | 3.1629 | 3.0843 | 1.3703 | 0.7481 | 0.5701 | -0.6474 |
| K1 | z | 0.8887 | 1.5704 | 2.6150 | 1.6515 | -0.3396 | 0.1894 |
| K2 | x | 1.2181 | 0.1039 | 0.0923 | 0.3248 | -0.8434 | 0.5863 |
| K2 | y | -0.5633 | 0.9250 | -0.1937 | 0.4276 | 0.4548 | -1.0533 |
| K2 | z | 1.8754 | 1.4672 | 3.3471 | 1.3995 | -0.4189 | 0.6436 |
| K3 | x | 0.3553 | 0.0525 | 0.4068 | 0.5580 | 0.0707 | -0.8903 |
| K3 | y | -1.5792 | -0.0084 | -1.5060 | -0.1945 | 0.2074 | 0.2218 |
| K3 | z | 0.2491 | 0.8893 | 0.1289 | -1.0093 | -0.9431 | -0.4913 |
| K4 | x | 0.5764 | -1.3624 | -0.4353 | 0.2639 | -0.3304 | -0.3454 |
| K4 | y | 0.0889 | -2.8216 | 0.0757 | -0.6123 | -0.4137 | 0.0519 |
| K4 | z | -1.5666 | -1.8352 | -4.7503 | -0.5726 | -0.7336 | -0.0408 |
| As1 | x | 1.7773 | -6.8917 | -4.0852 | 0.4641 | -5.8741 | 16.5968 |
| As1 | y | 23.7798 | 27.0228 | 12.8904 | -8.3081 | 2.9305 | -5.5629 |
| As1 | z | -12.7204 | -21.5756 | -20.4679 | -0.5162 | -1.8141 | 3.0395 |
| As2 | x | 1.2284 | 10.6748 | 0.3649 | 3.7609 | -4.1248 | -27.9048 |
| As2 | y | -34.1465 | -51.2495 | -2.6551 | -3.5781 | 4.0670 | 5.2771 |
| As2 | z | -24.1989 | -22.5954 | -6.9531 | -2.5487 | 1.3415 | 4.5783 |
| As3 | x | 7.0474 | 5.3192 | 8.7318 | 1.6542 | 13.3096 | 33.9049 |
| As3 | y | 37.1260 | 43.6808 | 1.7911 | 2.8875 | 1.7622 | -3.7392 |
| As3 | z | 27.7852 | 30.2648 | 15.9127 | 4.8565 | 8.6279 | 0.6152 |
| As4 | x | 3.8974 | 11.7263 | -1.3428 | -2.6627 | 13.7288 | -30.9648 |
| As4 | y | -30.8767 | -38.6252 | -9.0395 | 7.3716 | -1.4668 | 10.5458 |
| As4 | z | 16.0725 | 11.4584 | 13.1613 | -1.7185 | 2.0243 | -0.2128 |
| As5 | x | -3.3157 | -10.8402 | -1.0555 | 1.5330 | -6.0803 | 25.2624 |
| As5 | y | 24.7835 | 30.9844 | 1.8234 | -3.6800 | 1.1766 | -8.5298 |
| As5 | z | -13.2135 | -10.1190 | -13.3874 | -0.1016 | -2.6262 | 1.1259 |
| As6 | x | 8.4321 | 14.0050 | 2.3509 | -0.5250 | -6.0659 | -28.3026 |
| As6 | y | -29.9770 | -40.9877 | -6.1749 | 4.8380 | -1.9266 | 7.8883 |
| As6 | z | -13.7274 | -3.5675 | -4.4392 | -1.7736 | -0.1552 | 1.4761 |
| As7 | x | 7.6958 | -5.6679 | 2.7468 | -1.6748 | 6.2373 | 23.5379 |
| As7 | y | 25.9014 | 51.8197 | 4.2145 | 3.3969 | -0.6005 | -7.0976 |
| As7 | z | 13.4209 | 19.1684 | 6.9214 | 6.2588 | 2.6371 | 0.2228 |
| As8 | x | -3.2763 | 4.9078 | -2.7215 | 1.4601 | 6.8131 | -21.2426 |
| As8 | y | -33.5778 | -33.5901 | -10.5815 | 11.0491 | -1.0995 | 4.0920 |
| As8 | z | 13.5743 | 18.5287 | 3.0648 | 1.8758 | -1.1143 | 2.2197 |
| As9 | x | 6.3664 | 1.2527 | 4.2224 | 3.1780 | 1.8256 | 21.7156 |
| As9 | y | 18.5105 | 29.0384 | 8.0929 | 9.3164 | 1.8658 | -2.0692 |
| As9 | z | -9.0510 | -6.5412 | -16.3677 | 0.4708 | 0.7781 | 0.8243 |
| As10 | x | 2.8110 | -3.7635 | -0.7756 | 2.2506 | -9.2867 | -38.0753 |
| As10 | y | -36.3686 | -46.2372 | 0.7872 | -7.0744 | 1.7317 | 0.7150 |
| As10 | z | -18.0991 | -24.2319 | -1.0273 | -2.6010 | 0.5568 | 3.9519 |
| As11 | x | -2.3945 | 9.0148 | 2.6808 | -0.6593 | 17.9242 | 25.4843 |
| As11 | y | 22.7239 | 12.0339 | -0.4531 | 17.1365 | -0.0439 | 8.5498 |
| As11 | z | 28.2786 | 27.9544 | 14.2397 | 2.3411 | 2.4197 | -3.1975 |
| As12 | x | -7.9170 | -1.0314 | -2.5538 | -3.9661 | -2.9962 | -22.0473 |
| As12 | y | -19.3844 | -28.0510 | -10.5892 | -10.3352 | -2.7129 | 1.1275 |
| As12 | z | 1.4635 | 1.6506 | 9.1584 | -1.1276 | 0.0054 | 0.7440 |
| Rb1 | x | -0.9958 | -0.6135 | -0.7722 | 0.8219 | 0.8128 | -1.1630 |
| Rb1 | y | 0.2101 | 3.2776 | 1.2881 | 0.0363 | 1.1279 | -0.9577 |
| Rb1 | z | -0.3148 | -2.1132 | -2.2302 | -0.8138 | -0.5837 | 0.4011 |
| Rb2 | x | -0.5587 | 0.2388 | 0.3718 | -0.3146 | 0.0094 | 1.0611 |
| Rb2 | y | 1.0434 | -1.5503 | 0.5164 | 0.0520 | -1.4087 | 0.7143 |
| Rb2 | z | 2.5572 | -0.7511 | 4.1923 | 1.3142 | 0.8981 | 0.4676 |
| Rb3 | x | 0.1960 | 0.1402 | -0.6571 | -0.0927 | 2.0586 | 1.0901 |
| Rb3 | y | 0.9593 | 1.3236 | -0.5233 | -0.7893 | 0.2029 | 0.5279 |
| Rb3 | z | 1.2258 | 0.4168 | 0.7821 | 1.4549 | -0.3161 | -0.0226 |
| Rb4 | x | -0.5505 | 0.0420 | 0.1775 | -0.0117 | -1.9325 | -0.5490 |
| Rb4 | y | -2.2888 | -3.4407 | -0.8061 | -0.7150 | -0.1657 | 0.5839 |
| Rb4 | z | -3.5405 | -2.2160 | -1.0582 | -0.8631 | -0.4281 | 0.2989 |
| Ag1 | x | -1.9247 | -4.6427 | -9.2050 | -8.4224 | -1.7224 | 0.1479 |
| Ag1 | y | -0.0679 | -3.2687 | 1.9239 | -4.7127 | -5.6979 | -1.2980 |
| Ag1 | z | -4.4600 | -5.5140 | -2.7113 | -2.2190 | -5.0233 | -5.8918 |
| Ag2 | x | 0.6135 | -7.6504 | 5.6437 | -2.7372 | 5.5901 | 1.1840 |
| Ag2 | y | 2.8831 | -0.4295 | 6.6403 | 0.5713 | 1.0349 | -2.6603 |
| Ag2 | z | 2.6665 | 0.7783 | 0.4425 | 3.8725 | -0.1302 | -3.7378 |
| Hg1 | x | 9.7216 | 0.8545 | -1.4074 | 1.4372 | -8.6035 | -1.8074 |
| Hg1 | y | -2.0850 | -7.2035 | -4.1014 | -3.6243 | 0.2966 | 1.9408 |
| Hg1 | z | -10.9791 | -14.2041 | 2.3286 | -2.6565 | -1.4890 | 3.3114 |
| Hg2 | x | 21.0961 | 3.5250 | -6.4280 | -2.5117 | 2.1814 | 2.6234 |
| Hg2 | y | 2.8846 | 0.3420 | -2.6589 | -1.0743 | -0.0819 | 2.1569 |
| Hg2 | z | 5.7221 | 0.8937 | -1.1746 | -1.3763 | -2.5152 | -0.0457 |

Summing over the atoms with a mode's eigenvector, over the roots of the masses, gives its Raman tensor, in Å²/√amu. A degenerate mode has one for each partner.

| cm⁻¹ | Symmetry | xx | yy | zz | yz | xz | xy |
| --- | --- | --- | --- | --- | --- | --- | --- |
| 15.6 | A | -0.378 | 0.380 | 0.296 | -0.059 | 0.669 | -0.334 |
| 21.5 | A | -0.301 | 0.408 | 0.255 | -0.372 | -1.033 | -0.455 |
| 23.2 | A | -0.137 | -0.173 | 0.129 | -0.132 | 0.102 | 0.582 |
| 24.7 | A | -0.318 | 0.531 | 0.001 | 0.335 | -0.265 | -0.578 |
| 26.0 | A | -0.381 | -1.186 | 0.121 | 0.017 | -0.511 | 0.363 |
| 28.6 | A | 0.349 | 0.440 | 0.050 | -0.158 | -0.125 | 0.065 |
| 29.8 | A | -0.143 | 0.631 | 0.659 | 0.227 | 0.358 | -0.114 |
| 30.6 | A | -0.549 | -0.418 | 0.659 | 0.584 | -0.254 | 0.131 |
| 32.7 | A | -0.488 | -0.295 | 0.733 | 0.326 | -0.019 | -0.575 |
| 33.0 | A | -0.613 | -0.554 | -0.064 | -0.288 | -0.373 | -0.499 |
| 35.4 | A | -0.133 | -0.381 | -0.013 | -0.179 | 0.108 | -0.230 |
| 36.0 | A | -0.516 | -0.481 | 0.646 | -0.554 | -0.042 | -0.040 |
| 38.0 | A | -0.024 | 1.328 | -0.316 | 0.689 | -0.045 | -0.683 |
| 38.8 | A | 0.328 | 1.676 | -0.546 | 0.094 | -0.080 | -0.105 |
| 40.2 | A | -0.081 | -0.465 | -0.033 | -0.009 | 0.049 | 0.664 |
| 41.3 | A | 0.119 | -0.106 | 0.428 | 0.032 | 0.365 | 0.280 |
| 42.0 | A | -0.586 | 0.430 | -0.789 | 0.022 | 0.157 | 0.463 |
| 43.0 | A | 0.008 | 0.021 | 0.338 | -0.182 | 0.081 | 0.299 |
| 43.6 | A | -0.659 | -1.046 | -0.076 | -0.219 | -0.214 | -0.426 |
| 45.5 | A | 0.446 | 0.109 | -0.196 | 0.204 | -1.052 | -0.697 |
| 46.2 | A | -0.103 | -0.896 | -0.059 | -0.104 | 0.059 | 0.179 |
| 47.8 | A | -0.558 | -0.800 | -0.020 | 0.210 | -0.413 | 0.541 |
| 48.4 | A | -0.714 | -0.159 | 0.182 | 0.040 | 0.329 | 0.731 |
| 49.4 | A | 0.161 | -0.292 | 0.652 | -0.305 | 0.186 | -0.140 |
| 51.1 | A | 0.704 | 0.666 | 0.008 | -0.382 | 0.308 | -0.576 |
| 51.5 | A | -0.408 | -0.040 | 0.123 | 0.069 | 0.091 | 0.217 |
| 52.2 | A | -0.041 | -1.196 | 0.332 | -0.458 | -0.395 | 0.134 |
| 54.1 | A | 0.901 | 0.920 | -0.554 | 0.120 | 0.222 | -0.243 |
| 55.2 | A | 0.106 | -0.844 | 0.614 | 0.176 | -0.637 | -1.611 |
| 57.2 | A | 0.239 | -0.174 | 0.096 | 0.447 | 0.269 | 1.129 |
| 58.2 | A | -0.002 | 0.306 | -0.161 | -0.136 | 0.194 | -1.021 |
| 58.6 | A | 0.280 | 1.225 | -0.370 | -0.234 | 0.492 | -0.238 |
| 59.2 | A | 0.727 | 0.919 | -0.546 | -0.166 | -0.779 | -0.373 |
| 59.8 | A | 0.382 | 0.475 | -0.955 | 0.145 | -0.230 | 0.121 |
| 60.8 | A | -0.137 | -0.355 | -0.448 | 0.089 | 0.248 | 0.146 |
| 61.8 | A | -0.724 | 0.898 | -0.596 | 0.168 | 0.131 | 0.600 |
| 63.2 | A | 1.746 | 1.871 | -1.145 | -0.006 | -0.118 | -1.098 |
| 64.1 | A | -0.388 | -1.547 | -0.288 | 0.029 | -0.753 | -0.369 |
| 65.7 | A | -0.699 | -0.453 | -1.091 | -0.068 | -0.409 | 0.683 |
| 67.7 | A | 0.582 | 1.841 | -1.060 | 0.170 | 0.037 | -0.418 |
| 68.3 | A | 0.098 | -0.309 | 0.129 | 0.382 | 0.096 | -0.649 |
| 69.3 | A | 0.506 | -0.939 | 0.245 | -0.271 | 0.606 | 0.649 |
| 71.1 | A | -0.451 | 0.214 | 0.096 | 0.159 | 0.235 | -1.177 |
| 71.5 | A | 0.215 | 0.277 | -0.472 | 0.360 | -0.034 | -1.091 |
| 72.6 | A | -0.953 | -1.581 | 0.238 | -0.332 | -0.073 | 1.739 |
| 73.7 | A | 0.441 | 0.778 | 0.788 | 0.114 | 0.183 | -0.541 |
| 74.1 | A | 0.825 | 0.535 | 0.414 | -0.273 | -0.213 | -0.828 |
| 76.8 | A | 0.340 | 1.656 | 0.020 | 0.243 | -0.626 | -0.847 |
| 77.6 | A | 0.453 | 1.322 | -0.468 | -0.003 | 0.379 | -0.162 |
| 79.4 | A | -0.152 | 0.123 | 0.636 | -0.069 | -0.121 | -0.889 |
| 80.8 | A | -0.139 | -2.234 | -0.654 | 0.239 | -0.253 | 1.058 |
| 82.1 | A | -0.553 | 0.396 | 0.093 | 0.283 | 0.169 | 0.153 |
| 83.5 | A | 0.472 | 1.086 | -0.299 | -0.226 | -0.087 | -0.027 |
| 85.1 | A | -0.695 | -1.007 | -0.019 | -0.048 | -0.109 | 0.110 |
| 86.4 | A | 0.072 | -0.068 | 0.388 | -0.316 | 0.538 | 1.226 |
| 88.0 | A | 0.767 | -0.272 | 0.381 | -0.212 | 0.704 | 1.315 |
| 88.8 | A | 0.382 | 0.291 | 0.625 | -0.135 | -0.169 | 0.305 |
| 90.2 | A | -0.577 | -0.134 | -0.330 | 0.114 | 0.003 | 0.029 |
| 91.8 | A | 1.156 | 0.803 | -0.109 | -0.314 | -0.069 | -0.025 |
| 93.3 | A | -1.524 | -0.625 | -0.083 | -0.246 | -0.267 | -0.694 |
| 94.1 | A | 1.039 | 0.675 | 0.666 | 0.086 | -0.097 | 1.494 |
| 96.1 | A | 0.629 | 1.238 | 0.515 | 0.145 | -0.348 | -1.401 |
| 97.0 | A | 0.126 | 0.988 | -0.248 | 0.006 | -0.140 | 0.054 |
| 99.6 | A | -0.833 | 0.344 | -0.345 | -0.824 | 0.102 | 0.600 |
| 101.0 | A | -0.296 | 2.196 | 1.467 | 1.010 | 0.611 | 0.517 |
| 102.0 | A | -0.882 | -0.784 | -0.157 | -0.632 | -0.085 | -1.563 |
| 104.1 | A | 0.549 | 0.274 | 0.964 | -0.577 | 0.230 | -0.386 |
| 105.3 | A | -1.003 | -3.518 | -2.487 | -0.186 | -0.198 | -0.004 |
| 107.5 | A | -0.467 | 0.024 | 0.224 | 0.312 | -0.407 | -0.749 |
| 107.8 | A | 1.190 | 0.565 | -2.331 | -0.559 | 0.091 | 0.296 |
| 109.1 | A | 0.525 | -0.531 | -0.103 | -0.753 | -0.533 | -0.242 |
| 110.6 | A | -0.024 | -0.440 | -0.300 | 0.121 | -0.108 | -0.290 |
| 111.9 | A | 1.130 | 1.460 | 0.494 | 0.400 | -0.314 | -0.262 |
| 112.3 | A | -0.059 | 0.627 | -0.237 | 0.381 | 0.305 | 0.209 |
| 114.1 | A | 1.189 | 0.572 | -1.653 | -0.440 | 0.112 | -0.160 |
| 115.4 | A | 0.015 | -0.178 | -0.109 | -0.615 | -0.187 | -1.741 |
| 116.5 | A | 1.087 | 2.208 | 0.588 | -0.039 | 0.452 | -0.096 |
| 118.2 | A | -0.601 | -0.104 | 0.632 | -0.183 | -0.461 | -0.889 |
| 120.0 | A | 0.003 | -1.839 | -0.243 | 0.213 | -0.098 | -0.795 |
| 120.7 | A | 0.993 | -0.174 | 0.268 | 0.391 | 0.459 | -0.194 |
| 121.5 | A | 0.682 | 0.798 | 1.156 | -0.150 | 0.287 | 1.813 |
| 123.2 | A | -0.860 | -0.630 | -0.035 | 0.244 | -0.039 | 0.370 |
| 124.5 | A | 0.205 | -0.383 | 0.666 | -0.879 | -0.088 | 0.201 |
| 125.9 | A | -0.394 | 0.290 | 0.064 | 1.235 | -0.583 | -0.974 |
| 127.6 | A | -1.459 | 0.374 | 0.580 | 0.875 | 0.147 | 0.658 |
| 129.8 | A | -0.806 | -0.649 | -0.697 | 0.411 | 0.834 | 0.033 |
| 131.6 | A | -0.666 | -1.576 | -1.202 | -0.404 | -0.541 | 0.131 |
| 134.5 | A | 1.388 | 0.889 | 0.756 | -0.038 | 0.474 | 0.343 |
| 140.2 | A | 0.601 | -0.530 | 0.405 | -0.261 | 0.179 | 0.965 |
| 141.4 | A | -0.257 | 0.172 | 0.187 | 0.239 | -1.213 | -1.932 |
| 145.4 | A | 0.477 | 1.738 | 0.750 | 0.354 | 0.378 | 1.013 |
| 146.9 | A | -0.663 | 0.757 | 0.009 | 0.574 | 0.053 | 0.498 |
| 148.5 | A | 1.177 | 1.474 | -0.334 | -0.156 | 0.065 | -1.910 |
| 150.1 | A | -0.221 | 0.799 | -0.179 | 0.343 | -0.486 | -0.448 |
| 151.6 | A | 0.628 | -1.210 | -0.095 | 0.167 | 0.324 | -0.389 |
| 154.0 | A | -0.692 | -0.691 | -0.056 | -0.434 | -0.509 | 2.446 |
| 155.2 | A | -0.955 | -1.036 | -0.698 | -0.324 | 0.550 | -1.093 |
| 160.2 | A | 1.042 | -0.947 | -0.390 | -0.296 | -0.156 | -0.042 |
| 162.3 | A | -0.685 | 0.005 | -0.658 | -0.688 | 0.004 | 1.202 |
| 164.0 | A | 0.498 | -0.325 | -0.025 | 0.477 | -0.585 | 0.501 |
| 165.0 | A | -1.258 | -1.150 | -0.335 | -0.339 | 0.376 | -0.650 |
| 167.8 | A | -0.194 | 2.375 | 0.761 | -0.854 | -0.095 | 0.179 |
| 169.5 | A | -0.141 | 0.005 | 0.141 | 0.361 | -0.250 | -1.845 |
| 171.8 | A | -0.640 | 1.760 | -0.070 | -0.263 | -0.835 | -3.413 |
| 173.8 | A | 0.056 | 1.152 | -0.114 | 0.395 | 1.040 | -1.172 |
| 174.3 | A | 0.463 | -0.757 | -0.490 | -0.105 | 0.713 | 2.094 |
| 175.4 | A | 1.115 | 0.853 | 0.662 | -0.005 | 0.495 | 0.173 |
| 178.9 | A | -0.113 | 0.232 | -0.110 | 0.053 | -0.238 | -1.759 |
| 189.8 | A | 5.872 | 5.247 | 0.412 | -0.561 | -0.322 | -1.104 |
| 193.2 | A | -1.265 | 1.114 | 0.813 | -1.147 | 0.487 | 0.509 |
| 194.4 | A | 0.483 | 0.001 | -0.337 | 0.601 | -0.033 | -0.343 |
| 195.3 | A | -6.849 | -2.941 | -2.424 | -1.216 | -0.426 | 0.786 |
| 197.7 | A | 3.147 | 1.087 | 1.056 | -0.398 | -0.783 | -0.168 |
| 203.3 | A | -4.445 | -2.746 | -1.427 | -0.213 | 0.151 | 1.201 |
| 206.0 | A | 0.302 | 0.194 | -0.588 | -0.133 | 0.152 | -0.395 |
| 208.4 | A | -4.440 | -1.539 | -0.782 | -0.689 | -0.311 | 0.321 |
| 210.9 | A | 1.898 | 3.650 | 0.683 | -0.192 | -0.159 | -0.908 |
| 212.0 | A | -0.252 | 0.745 | -1.568 | 1.189 | -1.238 | 1.431 |
| 215.7 | A | 0.138 | -0.634 | 0.182 | -0.343 | 0.493 | -0.648 |
| 217.1 | A | -1.504 | -0.852 | 0.212 | -0.341 | -0.008 | 0.973 |
| 219.2 | A | 2.560 | 1.438 | -0.232 | 0.480 | -0.584 | 0.344 |
| 222.7 | A | 1.240 | 1.013 | 0.194 | 0.193 | -0.292 | -0.806 |
| 233.4 | A | -1.678 | 0.369 | 0.421 | -0.135 | -1.382 | 0.192 |
| 242.0 | A | 3.441 | 4.247 | 2.461 | -0.217 | -0.373 | -0.269 |
| 248.8 | A | -0.524 | -1.101 | -0.853 | 0.068 | -0.743 | -1.986 |
| 251.8 | A | -1.325 | -3.051 | 0.901 | -0.259 | 0.549 | 0.023 |
| 266.0 | A | 1.664 | 0.551 | 0.882 | 0.203 | 0.717 | 1.243 |
| 291.1 | A | -2.180 | -4.974 | -1.549 | -0.883 | -0.375 | 5.275 |
| 293.6 | A | -0.403 | -1.882 | -1.412 | -0.166 | 1.660 | 0.168 |
| 298.1 | A | 1.603 | 0.477 | -0.545 | -0.582 | -3.717 | -8.822 |
| 298.8 | A | 3.189 | 4.129 | 0.309 | -1.496 | 3.683 | -6.691 |
| 304.4 | A | -0.173 | -1.365 | -1.504 | 0.277 | -1.128 | 1.842 |
| 308.7 | A | -4.024 | -2.177 | 0.927 | -0.815 | 3.280 | 5.918 |
| 313.0 | A | 3.087 | 3.884 | -0.244 | 0.337 | 0.304 | -5.777 |
| 313.9 | A | -3.679 | -2.622 | -1.064 | -1.630 | 2.447 | 3.180 |
| 315.0 | A | -2.258 | -1.670 | -0.028 | 0.219 | -2.647 | 3.271 |
| 315.8 | A | -0.525 | -2.532 | 1.512 | 0.494 | 0.606 | 4.667 |
| 326.8 | A | -2.003 | -1.516 | -0.520 | 0.575 | 2.301 | -1.822 |
| 330.0 | A | 1.230 | 1.341 | 0.389 | 0.201 | 1.026 | 0.520 |
| 331.7 | A | 1.968 | 1.959 | 0.367 | 0.279 | -0.994 | 3.102 |
| 333.2 | A | 0.413 | 3.325 | -0.598 | -0.427 | 1.799 | 0.662 |
| 334.5 | A | -5.078 | -3.859 | 0.362 | 1.225 | -0.336 | -0.142 |
| 335.3 | A | 14.475 | 12.395 | 1.753 | 1.780 | 0.442 | -0.330 |
| 336.4 | A | -9.438 | -6.812 | -1.152 | 2.383 | -0.475 | 0.670 |
| 338.8 | A | 2.048 | -0.811 | -0.105 | 1.190 | 0.415 | 4.074 |
| 340.7 | A | 1.929 | -0.602 | 1.146 | -1.412 | 0.320 | 0.413 |
| 344.0 | A | -2.176 | -3.508 | -1.792 | 0.412 | 0.332 | 1.246 |
| 344.9 | A | -4.277 | -5.998 | -0.310 | -0.612 | -0.536 | 0.344 |
| 346.6 | A | -0.118 | -2.653 | -1.741 | 2.038 | -1.752 | -1.039 |
| 348.0 | A | 6.951 | 5.332 | -0.272 | 2.928 | 0.221 | 1.108 |
| 349.4 | A | -7.561 | -6.875 | 1.034 | 2.089 | 0.627 | 1.837 |
| 357.2 | A | 6.790 | 6.814 | 0.663 | 0.353 | 0.596 | 0.324 |
| 357.8 | A | 2.402 | -2.017 | 1.373 | -2.352 | -0.297 | -0.398 |
| 363.5 | A | -5.421 | -10.525 | 0.495 | -0.701 | 0.136 | 2.821 |
| 386.5 | A | 1.666 | 2.784 | 2.223 | -0.586 | 0.530 | 0.238 |
| 391.7 | A | 4.284 | 2.308 | 2.264 | -0.547 | -0.248 | -1.384 |
| 393.9 | A | -1.385 | -1.624 | -2.922 | 2.060 | -0.912 | 0.347 |
| 395.1 | A | 4.144 | 3.224 | 3.971 | 2.299 | 1.186 | 0.444 |
| 398.0 | A | -3.279 | -3.614 | -4.773 | 1.265 | 0.557 | 0.297 |
| 403.3 | A | -1.930 | -2.671 | -1.955 | -2.182 | 0.006 | -0.261 |
| 409.4 | A | 4.892 | 4.152 | 5.664 | -1.315 | 1.025 | -0.233 |
| 416.7 | A | -2.731 | -1.990 | -2.587 | 0.415 | -0.125 | 0.123 |
| 434.7 | A | -1.828 | -3.954 | -6.441 | -1.460 | -0.235 | 0.471 |
| 437.9 | A | 3.018 | 1.916 | 6.023 | 0.612 | -0.268 | -0.169 |
| 440.3 | A | 1.290 | 2.124 | 3.901 | 1.026 | 1.209 | 0.283 |
| 444.4 | A | -4.665 | -3.878 | -11.712 | -2.004 | -0.451 | 0.290 |
| 447.7 | A | 1.641 | 2.133 | 0.644 | 1.722 | 0.443 | -0.523 |
| 470.2 | A | 0.464 | 0.799 | 1.190 | -0.678 | -0.078 | -0.740 |
| 472.0 | A | 0.078 | 0.019 | 1.530 | 0.121 | -0.927 | -0.569 |
| 473.1 | A | 0.171 | 0.140 | -0.739 | 0.551 | -0.444 | -0.099 |
| 475.0 | A | 0.348 | -0.235 | -0.656 | 1.629 | 0.666 | 0.094 |
| 482.1 | A | -0.417 | -1.314 | -1.736 | -0.168 | 0.301 | 0.184 |
| 484.6 | A | 0.177 | -0.668 | 2.139 | -0.575 | -0.164 | -0.253 |
| 485.4 | A | 0.556 | 0.310 | 0.853 | 0.229 | 0.252 | -0.089 |
| 487.9 | A | 2.158 | -0.452 | 2.628 | -0.257 | -0.946 | -1.331 |
| 490.0 | A | -0.550 | 0.553 | -2.370 | -0.311 | -0.126 | -0.147 |
| 491.4 | A | 0.291 | -0.705 | 1.579 | -0.137 | 0.515 | 0.622 |

#### The lines of a powder

A powder sees only a tensor's mean a and its anisotropy γ, summed in squares over any partners. The activity, here for each primitive cell, is 45a² + 7γ², and the depolarisation ratio is 3γ²/(45a² + 4γ²), which is 0.75 unless the mode keeps the whole symmetry. For the strongest line, at 22 cm⁻¹ (A), a² = 0.0145 and γ² = 4.6569 Å⁴/amu, so 45a² + 7γ² = 33.25. A line's area is the activity times (ν₀ − ν)⁴ (n + 1)/ν, where ν₀ is the laser's 18,797 cm⁻¹ and n is the mode's occupation, here 9.196 at 300 K. These modes include polar ones. Light that is sent straight back makes a wave along its own path, whose field mixes those modes and moves some of their scattering to other frequencies. So the waves were found for 300 directions, and each one's scattering was shared among the modes that it is made of, with a weight of 1/(1 + (Δ/15 cm⁻¹)⁴) for its distance Δ from each. That usually lowers a polar line's activity, and mixing can raise it. The depolarisation ratios are those of the plain tensors. For this line the activity that is seen becomes 32.08. As the share of the light that is sent straight back, this line's is 688 × 10⁻⁹ per cm and steradian.

| cm⁻¹ | Symmetry | a² | γ² | Activity (Å⁴/amu) | Activity seen | Depolarisation | Area (strongest = 100) | Kinetic energy and motion |
| --- | --- | --- | --- | --- | --- | --- | --- | --- |
| 15.6 | A | 0.0099 | 2.21 | 15.9 | 16.3 | 0.71 | 95.2 | S 37%, As 19%, Rb 17% |
| 21.5 | A | 0.0145 | 4.66 | 33.3 | 32.1 | 0.72 | 100.0 | S 36%, As 28% |
| 23.2 | A | 0.0037 | 1.18 | 8.42 | 7.53 | 0.72 | 20.3 | Hg 31%, S 28%, As 23% |
| 24.7 | A | 0.0051 | 2.10 | 14.9 | 15.1 | 0.73 | 36.1 | Hg 35%, S 29%, As 18% |
| 26.0 | A | 0.232 | 2.48 | 27.8 | 29.8 | 0.37 | 64.1 | S 27%, Rb 19%, As 17% |
| 28.6 | A | 0.0784 | 0.260 | 5.34 | 6.11 | 0.17 | 10.9 | Rb 29%, S 27%, As 20% |
| 29.8 | A | 0.146 | 1.20 | 15.0 | 14.5 | 0.32 | 24.0 | S 27%, Hg 22%, As 17% |
| 30.6 | A | 0.0105 | 2.59 | 18.6 | 18.6 | 0.72 | 29.3 | S 25%, Ag 24%, Hg 21% |
| 32.7 | A | 0.0003 | 2.60 | 18.2 | 19.3 | 0.75 | 26.8 | S 29%, As 25%, Ag 20% |
| 33.0 | A | 0.168 | 1.68 | 19.4 | 18.3 | 0.35 | 24.9 | Hg 30%, S 25%, As 19% |
| 35.4 | A | 0.0308 | 0.395 | 4.16 | 6.96 | 0.40 | 8.2 | S 34%, As 21%, Ag 17% |
| 36.0 | A | 0.0137 | 2.24 | 16.3 | 13.4 | 0.70 | 15.4 | S 34%, As 26% |
| 38.0 | A | 0.109 | 5.14 | 40.8 | 40.0 | 0.61 | 41.5 | S 34%, As 28% |
| 38.8 | A | 0.236 | 3.84 | 37.5 | 37.9 | 0.44 | 37.7 | Hg 28%, Rb 22%, Ag 16% |
| 40.2 | A | 0.0373 | 1.50 | 12.2 | 12.2 | 0.59 | 11.3 | S 30%, As 28%, Ag 17% |
| 41.3 | A | 0.0216 | 0.853 | 6.95 | 7.86 | 0.58 | 6.9 | S 28%, As 23%, Ag 21% |
| 42.0 | A | 0.0993 | 2.00 | 18.4 | 19.4 | 0.48 | 16.6 | S 28%, Hg 26%, As 21% |
| 43.0 | A | 0.0149 | 0.493 | 4.12 | 5.77 | 0.56 | 4.7 | S 27%, Rb 23%, As 23% |
| 43.6 | A | 0.353 | 1.54 | 26.7 | 25.8 | 0.21 | 20.5 | S 31%, As 28% |
| 45.5 | A | 0.0143 | 5.21 | 37.1 | 34.2 | 0.73 | 25.2 | S 28%, Rb 25%, As 23% |
| 46.2 | A | 0.124 | 0.805 | 11.2 | 10.1 | 0.27 | 7.2 | S 30%, As 23%, K 16% |
| 47.8 | A | 0.211 | 2.00 | 23.5 | 24.5 | 0.34 | 16.3 | S 37%, As 36% |
| 48.4 | A | 0.0529 | 2.55 | 20.2 | 20.7 | 0.61 | 13.5 | S 27%, As 24%, Rb 16% |
| 49.4 | A | 0.0302 | 1.11 | 9.12 | 12.7 | 0.57 | 8.0 | S 29%, As 21%, K 20% |
| 51.1 | A | 0.211 | 2.18 | 24.7 | 20.5 | 0.36 | 12.0 | S 30%, As 20%, Rb 19% |
| 51.5 | A | 0.0117 | 0.402 | 3.34 | 6.88 | 0.57 | 4.0 | S 29%, As 23%, K 19% |
| 52.2 | A | 0.0910 | 3.05 | 25.5 | 25.6 | 0.56 | 14.5 | S 34%, As 31%, K 18% |
| 54.1 | A | 0.178 | 2.52 | 25.6 | 26.1 | 0.42 | 13.8 | S 29%, K 23%, Rb 22% |
| 55.2 | A | 0.0017 | 10.7 | 75.2 | 72.8 | 0.75 | 37.0 | Rb 27%, S 26%, As 23% |
| 57.2 | A | 0.0029 | 4.77 | 33.6 | 32.7 | 0.74 | 15.6 | S 30%, As 29%, Rb 24% |
| 58.2 | A | 0.0023 | 3.46 | 24.4 | 28.7 | 0.74 | 13.2 | Rb 39%, S 29%, As 18% |
| 58.6 | A | 0.143 | 2.99 | 27.4 | 23.5 | 0.49 | 10.7 | S 32%, As 26%, Rb 21% |
| 59.2 | A | 0.134 | 4.22 | 35.6 | 31.0 | 0.55 | 13.8 | S 32%, As 28% |
| 59.8 | A | 0.0011 | 2.19 | 15.3 | 19.6 | 0.75 | 8.6 | S 31%, K 22%, As 19% |
| 60.8 | A | 0.0980 | 0.349 | 6.86 | 8.77 | 0.18 | 3.7 | S 31%, As 31%, Rb 23% |
| 61.8 | A | 0.0198 | 3.65 | 26.5 | 27.6 | 0.71 | 11.3 | S 28%, As 26%, Rb 25% |
| 63.2 | A | 0.679 | 12.4 | 117 | 124 | 0.46 | 49.0 | S 44%, As 29%, Rb 17% |
| 64.1 | A | 0.549 | 3.58 | 49.8 | 43.5 | 0.28 | 16.7 | Rb 42%, S 21%, K 15% |
| 65.7 | A | 0.559 | 2.22 | 40.7 | 41.0 | 0.20 | 15.0 | S 34%, Rb 29%, As 22% |
| 67.7 | A | 0.206 | 6.96 | 58.0 | 48.7 | 0.56 | 16.9 | S 43%, As 33% |
| 68.3 | A | 0.0007 | 1.91 | 13.4 | 17.6 | 0.75 | 6.0 | S 32%, Rb 29%, As 23% |
| 69.3 | A | 0.0039 | 4.36 | 30.7 | 33.6 | 0.74 | 11.2 | S 46%, As 23%, Rb 16% |
| 71.1 | A | 0.0022 | 4.77 | 33.5 | 47.4 | 0.75 | 15.1 | S 42%, Rb 26% |
| 71.5 | A | 0 | 4.48 | 31.3 | 36.9 | 0.75 | 11.5 | S 46%, As 20% |
| 72.6 | A | 0.586 | 12.0 | 110 | 80.9 | 0.48 | 24.6 | S 53%, As 16%, K 15% |
| 73.7 | A | 0.448 | 1.14 | 28.1 | 31.2 | 0.14 | 9.2 | S 34%, As 26%, Rb 22% |
| 74.1 | A | 0.350 | 2.55 | 33.6 | 35.4 | 0.30 | 10.4 | S 35%, As 29%, Rb 17% |
| 76.8 | A | 0.452 | 5.76 | 60.7 | 61.0 | 0.40 | 16.8 | S 32%, Rb 26%, As 20% |
| 77.6 | A | 0.190 | 2.91 | 28.9 | 26.3 | 0.43 | 7.1 | S 46%, K 21%, As 17% |
| 79.4 | A | 0.0411 | 2.91 | 22.2 | 24.6 | 0.65 | 6.4 | S 43%, As 26%, Rb 17% |
| 80.8 | A | 1.02 | 7.30 | 96.9 | 99.1 | 0.29 | 24.8 | S 44%, As 31% |
| 82.1 | A | 0.0004 | 1.10 | 7.73 | 8.00 | 0.75 | 1.9 | S 45%, As 27% |
| 83.5 | A | 0.176 | 1.62 | 19.3 | 22.8 | 0.34 | 5.4 | S 45%, As 25%, Rb 21% |
| 85.1 | A | 0.329 | 0.844 | 20.7 | 20.4 | 0.14 | 4.6 | S 38%, As 23%, Rb 18% |
| 86.4 | A | 0.0171 | 5.84 | 41.7 | 39.4 | 0.73 | 8.7 | S 39%, Rb 29%, As 24% |
| 88.0 | A | 0.0851 | 7.64 | 57.3 | 56.1 | 0.67 | 12.0 | S 68%, As 21% |
| 88.8 | A | 0.187 | 0.510 | 12.0 | 12.9 | 0.15 | 2.7 | S 49%, Rb 23% |
| 90.2 | A | 0.120 | 0.189 | 6.74 | 7.44 | 0.09 | 1.5 | S 62%, As 22% |
| 91.8 | A | 0.380 | 1.59 | 28.2 | 21.8 | 0.20 | 4.3 | S 47%, As 24%, K 18% |
| 93.3 | A | 0.554 | 3.43 | 48.9 | 52.0 | 0.27 | 10.0 | S 54%, As 28% |
| 94.1 | A | 0.630 | 6.88 | 76.5 | 78.2 | 0.37 | 14.8 | S 37%, As 23%, K 18% |
| 96.1 | A | 0.630 | 6.77 | 75.7 | 62.7 | 0.37 | 11.4 | S 40%, As 25% |
| 97.0 | A | 0.0834 | 1.27 | 12.7 | 26.0 | 0.43 | 4.7 | S 43%, As 25%, Rb 15% |
| 99.6 | A | 0.0772 | 4.20 | 32.9 | 32.8 | 0.62 | 5.6 | S 54%, As 26% |
| 101.0 | A | 1.26 | 9.90 | 126 | 123 | 0.31 | 20.5 | S 47%, As 31% |
| 102.0 | A | 0.369 | 9.01 | 79.7 | 83.3 | 0.51 | 13.6 | S 47%, As 24%, K 24% |
| 104.1 | A | 0.355 | 1.97 | 29.7 | 34.5 | 0.25 | 5.5 | S 44%, As 25%, K 16% |
| 105.3 | A | 5.46 | 5.02 | 281 | 270 | 0.06 | 41.8 | As 41%, S 37%, K 16% |
| 107.5 | A | 0.0053 | 2.85 | 20.2 | 32.0 | 0.73 | 4.8 | S 50%, K 26%, As 19% |
| 107.8 | A | 0.0369 | 11.8 | 84.3 | 72.2 | 0.72 | 10.7 | S 55%, As 24%, K 17% |
| 109.1 | A | 0.0013 | 3.58 | 25.1 | 26.8 | 0.75 | 3.9 | S 44%, As 32%, K 18% |
| 110.6 | A | 0.0648 | 0.466 | 6.17 | 9.74 | 0.29 | 1.4 | As 44%, S 37%, K 16% |
| 111.9 | A | 1.06 | 1.71 | 59.5 | 52.7 | 0.09 | 7.3 | S 47%, As 35% |
| 112.3 | A | 0.0122 | 1.47 | 10.8 | 14.2 | 0.69 | 2.0 | S 41%, K 29%, As 26% |
| 114.1 | A | 0.0013 | 7.40 | 51.8 | 53.9 | 0.75 | 7.2 | S 52%, As 28% |
| 115.4 | A | 0.0083 | 10.4 | 72.9 | 71.3 | 0.74 | 9.4 | S 53%, K 23%, As 19% |
| 116.5 | A | 1.68 | 2.71 | 94.4 | 97.7 | 0.09 | 12.6 | S 55%, As 35% |
| 118.2 | A | 0.0006 | 4.26 | 29.8 | 36.2 | 0.75 | 4.6 | S 56%, As 23% |
| 120.0 | A | 0.480 | 5.06 | 57.0 | 46.2 | 0.36 | 5.7 | S 52%, As 32% |
| 120.7 | A | 0.131 | 2.24 | 21.6 | 29.8 | 0.45 | 3.6 | S 59%, K 21%, As 17% |
| 121.5 | A | 0.772 | 10.4 | 107 | 100 | 0.41 | 12.0 | S 58%, As 28% |
| 123.2 | A | 0.258 | 1.14 | 19.6 | 19.2 | 0.21 | 2.2 | S 48%, K 31%, As 16% |
| 124.5 | A | 0.0265 | 3.29 | 24.2 | 32.8 | 0.69 | 3.8 | S 44%, K 32%, As 17% |
| 125.9 | A | 0.0002 | 8.81 | 61.7 | 48.5 | 0.75 | 5.5 | As 47%, S 44% |
| 127.6 | A | 0.0284 | 7.44 | 53.3 | 53.3 | 0.72 | 5.9 | S 62%, As 30% |
| 129.8 | A | 0.515 | 2.62 | 41.5 | 40.9 | 0.23 | 4.4 | S 83% |
| 131.6 | A | 1.32 | 2.05 | 73.6 | 74.5 | 0.09 | 7.8 | S 72%, As 17% |
| 134.5 | A | 1.02 | 1.37 | 55.6 | 56.5 | 0.08 | 5.7 | S 69% |
| 140.2 | A | 0.0252 | 4.19 | 30.5 | 26.3 | 0.70 | 2.5 | S 80% |
| 141.4 | A | 0.0012 | 16.0 | 112 | 116 | 0.75 | 10.7 | S 80% |
| 145.4 | A | 0.977 | 5.20 | 80.4 | 75.7 | 0.24 | 6.6 | S 71% |
| 146.9 | A | 0.0012 | 3.26 | 22.8 | 26.2 | 0.75 | 2.3 | S 79% |
| 148.5 | A | 0.597 | 13.8 | 124 | 110 | 0.51 | 9.3 | S 71%, K 20% |
| 150.1 | A | 0.0178 | 2.66 | 19.4 | 39.2 | 0.70 | 3.3 | S 69%, K 26% |
| 151.6 | A | 0.0510 | 3.43 | 26.3 | 38.3 | 0.64 | 3.1 | S 49%, K 35% |
| 154.0 | A | 0.230 | 19.7 | 148 | 135 | 0.66 | 10.7 | S 90% |
| 155.2 | A | 0.804 | 4.90 | 70.5 | 77.1 | 0.26 | 6.1 | S 64%, K 19% |
| 160.2 | A | 0.0096 | 3.50 | 24.9 | 27.6 | 0.73 | 2.1 | S 79%, As 17% |
| 162.3 | A | 0.199 | 6.21 | 52.4 | 52.4 | 0.55 | 3.8 | S 78% |
| 164.0 | A | 0.0024 | 2.98 | 21.0 | 27.1 | 0.74 | 1.9 | S 88% |
| 165.0 | A | 0.835 | 2.80 | 57.2 | 49.9 | 0.17 | 3.5 | S 84% |
| 167.8 | A | 0.962 | 7.37 | 94.8 | 93.0 | 0.30 | 6.4 | S 80%, As 18% |
| 169.5 | A | 0 | 10.8 | 75.9 | 67.0 | 0.75 | 4.5 | S 77%, K 16% |
| 171.8 | A | 0.122 | 42.0 | 299 | 291 | 0.73 | 19.2 | S 90% |
| 173.8 | A | 0.133 | 9.25 | 70.7 | 57.0 | 0.65 | 3.7 | S 85% |
| 174.3 | A | 0.0682 | 16.0 | 115 | 128 | 0.72 | 8.3 | S 94% |
| 175.4 | A | 0.769 | 0.982 | 41.5 | 53.4 | 0.08 | 3.4 | S 80%, As 15% |
| 178.9 | A | 0 | 9.58 | 67.0 | 65.7 | 0.75 | 4.1 | S 80% |
| 189.8 | A | 14.8 | 31.7 | 887 | 894 | 0.12 | 50.0 | S 90% |
| 193.2 | A | 0.0487 | 10.5 | 75.5 | 108 | 0.71 | 5.9 | S 85% |
| 194.4 | A | 0.0024 | 1.95 | 13.8 | 36.7 | 0.74 | 2.0 | S 85% |
| 195.3 | A | 16.6 | 24.4 | 917 | 859 | 0.09 | 45.8 | S 84% |
| 197.7 | A | 3.11 | 6.71 | 187 | 176 | 0.12 | 9.2 | S 81% |
| 203.3 | A | 8.25 | 11.4 | 451 | 445 | 0.08 | 22.2 | S 91% |
| 206.0 | A | 0.0009 | 1.30 | 9.14 | 10.5 | 0.74 | 0.5 | S 76%, As 23% |
| 208.4 | A | 5.08 | 13.2 | 321 | 313 | 0.14 | 15.0 | S 89% |
| 210.9 | A | 4.31 | 9.34 | 260 | 270 | 0.12 | 12.7 | S 82% |
| 212.0 | A | 0.129 | 19.0 | 139 | 161 | 0.70 | 7.5 | S 84% |
| 215.7 | A | 0.0109 | 2.98 | 21.3 | 26.2 | 0.72 | 1.2 | S 75%, As 23% |
| 217.1 | A | 0.511 | 5.44 | 61.1 | 74.6 | 0.36 | 3.3 | S 78%, As 21% |
| 219.2 | A | 1.58 | 7.99 | 127 | 89.3 | 0.23 | 4.0 | S 82%, As 15% |
| 222.7 | A | 0.666 | 3.23 | 52.6 | 56.6 | 0.23 | 2.4 | S 76%, As 20% |
| 233.4 | A | 0.0875 | 10.2 | 75.3 | 74.2 | 0.68 | 3.0 | S 89% |
| 242.0 | A | 11.4 | 3.18 | 537 | 528 | 0.02 | 20.0 | S 93% |
| 248.8 | A | 0.682 | 13.8 | 127 | 125 | 0.48 | 4.5 | S 88% |
| 251.8 | A | 1.34 | 12.9 | 151 | 152 | 0.35 | 5.4 | S 86% |
| 266.0 | A | 1.07 | 7.28 | 98.9 | 99.6 | 0.28 | 3.2 | S 90% |
| 291.1 | A | 8.41 | 96.2 | 1052 | 1058 | 0.38 | 30.0 | S 71% |
| 293.6 | A | 1.52 | 10.1 | 139 | 149 | 0.28 | 4.2 | S 89% |
| 298.1 | A | 0.262 | 279 | 1968 | 2029 | 0.74 | 55.5 | S 73%, As 27%; stretches As–S |
| 298.8 | A | 6.47 | 194 | 1646 | 1613 | 0.55 | 44.0 | S 68%, As 31%; stretches As–S |
| 304.4 | A | 1.03 | 15.8 | 157 | 152 | 0.43 | 4.0 | S 69%, As 31%; stretches As–S |
| 308.7 | A | 3.09 | 158 | 1246 | 1308 | 0.61 | 33.9 | S 71%, As 27%; stretches As–S |
| 313.0 | A | 5.03 | 115 | 1032 | 963 | 0.50 | 24.5 | S 70%, As 30%; stretches As–S |
| 313.9 | A | 6.03 | 61.5 | 702 | 576 | 0.36 | 14.6 | S 71%, As 27%; stretches As–S |
| 315.0 | A | 1.74 | 57.3 | 479 | 575 | 0.56 | 14.5 | S 70%, As 30%; stretches As–S |
| 315.8 | A | 0.265 | 79.5 | 568 | 582 | 0.72 | 14.6 | S 69%, As 29%; stretches As–S |
| 326.8 | A | 1.81 | 28.6 | 281 | 361 | 0.44 | 8.6 | S 67%, As 32%; stretches As–S |
| 330.0 | A | 0.973 | 4.90 | 78.1 | 138 | 0.23 | 3.2 | S 70%, As 29%; stretches As–S |
| 331.7 | A | 2.05 | 34.6 | 334 | 355 | 0.45 | 8.3 | S 68%, As 32%; stretches As–S |
| 333.2 | A | 1.10 | 24.0 | 217 | 621 | 0.50 | 14.4 | S 76%, As 22%; stretches As–S |
| 334.5 | A | 8.17 | 29.4 | 573 | 1152 | 0.18 | 26.5 | S 77%, As 23%; stretches As–S |
| 335.3 | A | 91.0 | 150 | 5147 | 3902 | 0.10 | 89.5 | S 77%, As 20%; stretches As–S |
| 336.4 | A | 33.6 | 72.9 | 2024 | 1932 | 0.12 | 44.1 | S 75%, As 25%; stretches As–S |
| 338.8 | A | 0.142 | 61.2 | 435 | 486 | 0.73 | 11.0 | S 75%, As 25%; stretches As–S |
| 340.7 | A | 0.679 | 11.8 | 113 | 177 | 0.46 | 4.0 | S 80%, As 20%; stretches As–S |
| 344.0 | A | 6.21 | 7.93 | 335 | 445 | 0.08 | 9.8 | S 77%, As 23%; stretches As–S |
| 344.9 | A | 12.4 | 27.9 | 755 | 841 | 0.12 | 18.5 | S 78%, As 22%; stretches As–S |
| 346.6 | A | 2.26 | 29.8 | 311 | 406 | 0.40 | 8.9 | S 80%, As 17%; stretches As–S |
| 348.0 | A | 16.0 | 72.7 | 1230 | 1083 | 0.22 | 23.5 | S 80%, As 17%; stretches As–S |
| 349.4 | A | 20.0 | 92.8 | 1548 | 1368 | 0.22 | 29.5 | S 78%, As 21%; stretches As–S |
| 357.2 | A | 22.6 | 39.4 | 1294 | 1159 | 0.10 | 24.2 | S 77%, As 22%; stretches As–S |
| 357.8 | A | 0.344 | 33.4 | 249 | 467 | 0.67 | 9.7 | S 78%, As 22%; stretches As–S |
| 363.5 | A | 26.5 | 117 | 2010 | 1905 | 0.21 | 38.8 | S 79%, As 20%; stretches As–S |
| 386.5 | A | 4.95 | 2.98 | 243 | 262 | 0.04 | 4.9 | S 72%, As 28%; stretches As–S |
| 391.7 | A | 8.72 | 10.8 | 468 | 610 | 0.07 | 11.2 | S 73%, As 26%; stretches As–S |
| 393.9 | A | 3.91 | 17.6 | 299 | 266 | 0.21 | 4.8 | S 74%, As 25%; stretches As–S |
| 395.1 | A | 14.3 | 21.4 | 793 | 612 | 0.09 | 11.1 | S 73%, As 26%; stretches As–S |
| 398.0 | A | 15.1 | 7.84 | 735 | 767 | 0.03 | 13.7 | S 74%, As 25%; stretches As–S |
| 403.3 | A | 4.78 | 15.0 | 320 | 312 | 0.16 | 5.5 | S 73%, As 27%; stretches As–S |
| 409.4 | A | 24.0 | 10.2 | 1153 | 1288 | 0.03 | 22.2 | S 74%, As 26%; stretches As–S |
| 416.7 | A | 5.93 | 1.07 | 274 | 195 | 0.01 | 3.3 | S 74%, As 26%; stretches As–S |
| 434.7 | A | 16.6 | 23.2 | 909 | 892 | 0.08 | 14.1 | S 73%, As 27%; stretches As–S |
| 437.9 | A | 13.3 | 15.0 | 705 | 718 | 0.07 | 11.2 | S 73%, As 27%; stretches As–S |
| 440.3 | A | 5.95 | 13.1 | 359 | 491 | 0.12 | 7.6 | S 73%, As 27%; stretches As–S |
| 444.4 | A | 45.6 | 68.7 | 2533 | 2301 | 0.09 | 35.3 | S 74%, As 26%; stretches As–S |
| 447.7 | A | 2.17 | 12.0 | 182 | 229 | 0.25 | 3.5 | S 94%; stretches S–S |
| 470.2 | A | 0.668 | 3.44 | 54.1 | 49.7 | 0.24 | 0.7 | S 100%; stretches S–S |
| 472.0 | A | 0.294 | 5.79 | 53.8 | 58.6 | 0.48 | 0.8 | S 100%; stretches S–S |
| 473.1 | A | 0.0202 | 2.33 | 17.3 | 22.1 | 0.68 | 0.3 | S 100%; stretches S–S |
| 475.0 | A | 0.0327 | 10.1 | 72.1 | 66.5 | 0.72 | 0.9 | S 99%; stretches S–S |
| 482.1 | A | 1.34 | 1.82 | 72.8 | 72.0 | 0.08 | 1.0 | S 98%; stretches S–S |
| 484.6 | A | 0.302 | 7.49 | 66.0 | 66.0 | 0.52 | 0.9 | S 98%; stretches S–S |
| 485.4 | A | 0.329 | 0.594 | 18.9 | 20.4 | 0.10 | 0.3 | S 98%; stretches S–S |
| 487.9 | A | 2.09 | 16.5 | 209 | 209 | 0.31 | 2.8 | S 99%; stretches S–S |
| 490.0 | A | 0.622 | 6.94 | 76.6 | 74.8 | 0.37 | 1.0 | S 100%; stretches S–S |
| 491.4 | A | 0.151 | 5.95 | 48.4 | 49.1 | 0.58 | 0.7 | S 99%; stretches S–S |

The Raman tensors are static ones, which hold for a laser well below the crystal's electronic transitions. On its k-mesh, r²SCAN+rVV10 gives a gap of 1.68 eV and a smallest direct gap of 1.69 eV. The r²SCAN run for the field gives a gap of 1.70 eV on its own mesh. The laser's 2.33 eV is above every gap calculated here, so the crystal is likely to absorb the light and scatter it resonantly.

These gaps are only a guide to where absorption starts, since semilocal functionals tend to make gaps too small, a k-mesh can miss the band edges, and excitons are left out. The modes' frequencies and symmetries don't depend on the laser, but the strengths are those of scattering far from resonance, and a spectrum measured with this laser may have different ones.

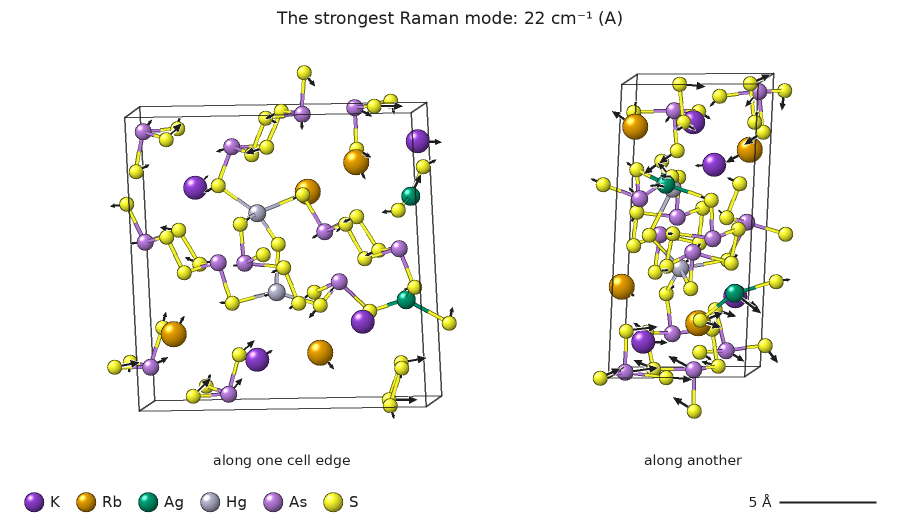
The strongest Raman mode of ordering F1-16 (P1), at 22 cm⁻¹ (A). Its kinetic energy and motion: S 36%, As 28%. The arrows give the atoms' displacements, much enlarged and seen along two edges of the cell. Those under 15% of the largest are left out.

With each line a Lorentzian of 6 cm⁻¹, an assumed width, the spectrum's peaks are as follows, in % of the tallest.

| cm⁻¹ | Height |
| --- | --- |
| 16 | 70.0 |
| 23 | 100.0 |
| 30 | 82.3 |
| 38 | 81.7 |
| 58 | 66.8 |
| 63 | 70.2 |
| 72 | 56.2 |
| 94 | 31.7 |
| 105 | 43.6 |
| 116 | 27.0 |
| 142 | 13.0 |
| 148 | 14.8 |
| 154 | 14.7 |
| 172 | 20.6 |
| 190 | 36.0 |
| 195 | 38.4 |
| 203 | 21.3 |
| 209 | 20.0 |
| 234 | 4.5 |
| 242 | 12.2 |
| 249 | 6.6 |
| 266 | 3.6 |
| 298 | 56.7 |
| 310 | 33.4 |
| 314 | 39.9 |
| 336 | 92.7 |
| 348 | 43.4 |
| 357 | 27.5 |
| 363 | 26.7 |
| 395 | 15.9 |
| 409 | 13.9 |
| 444 | 22.2 |
| 472 | 1.8 |
| 488 | 2.7 |

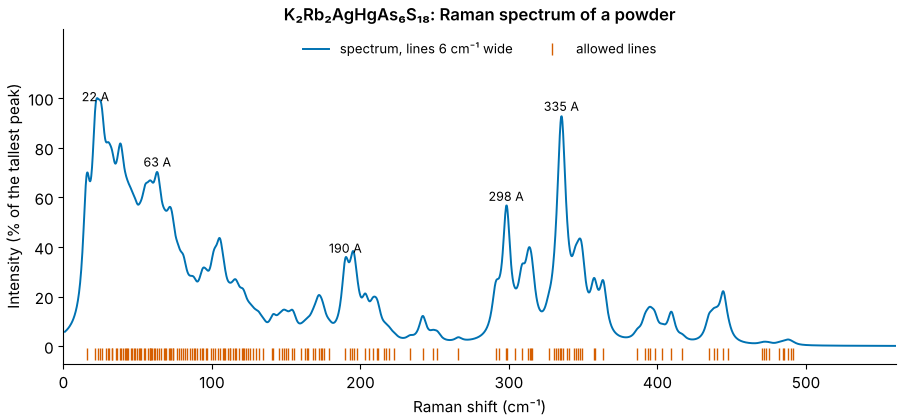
The Stokes Raman spectrum of a powder of ordering F1-16 (P1), for a laser at 532 nm and 300 K, with resonance left out, with an assumed width of 6 cm⁻¹. The ticks mark every real line that symmetry allows.

#### Error bars

The program's estimate of 0.211 Å² is 0% of the largest slope, 51.8 Å². An area goes as a slope's square, so the strongest lines' areas are within about 1%, and weak lines' less well.

The error bars are numerical, and rounded up. They leave out the functional's own error, which is usually the larger, and all effects of temperature.

### The polymorph's average

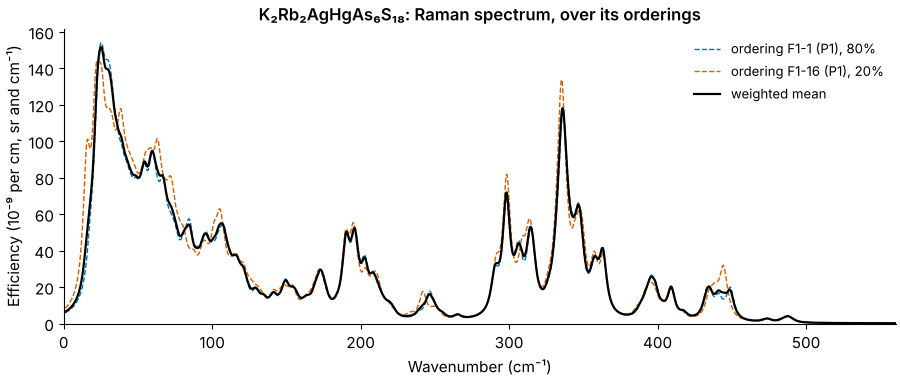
The Raman spectrum of each ordering that was calculated, with the share of the polymorph that it stands for at 300 K, and their mean, weighted by those shares alone. Real disorder would also widen the lines.

```
Our DFT code, r²SCAN, the Raman tensors by third-order perturbation theory: 60 atoms (P1 at rest), 4×2×2 k-points, 500 eV, 77 s on one NVIDIA H100 GPU
Our DFT code, r²SCAN, the Raman tensors by third-order perturbation theory: 60 atoms (P1 at rest), 4×2×2 k-points, 500 eV, 78 s on one NVIDIA H100 GPU
```

### Limits

The polarisability is the static one. Widths are assumed, and overtones and longitudinal lines are left out.

## The vibrations under pressure: polymorph F1 of K2Rb2AgHgAs6S18

### Ordering F1-1 (P1)

It stands for 80% of the polymorph at 300 K. Its modes are its own, so what follows isn't averaged with other orderings.

The modes are from r²SCAN+rVV10, in our DFT code.

Pressure shortens bonds and usually raises their frequencies, and a mode that falls instead may point to a coming distortion. The elastic constants and the atoms' shifts under strain, from strained cells, gave the cell and the atoms for a small pressure of each sign. Each of those cells then had its force constants calculated as the relaxed one had, by displacements of 0.015 Å in r²SCAN+rVV10, in our DFT code.

### The squeezed cell

Its vectors, as rows in Å, are:

```
 7.1297  -0.0220  -0.0021
-2.9964  14.6088  -0.0015
-0.8521  -0.9430  15.2089
```

It returned this stress in GPa, positive in tension:

```
-0.1871  -0.0005   0.0009
-0.0005  -0.1872   0.0014
 0.0009   0.0014  -0.1845
```

So its pressure is +0.1877 GPa from the relaxed cell's -0.0014, at a volume -1.20% from it. The largest force left on an atom is 3.6 meV/Å. Its displaced cells returned these forces in eV/Å, with the shifts in Å:

```
at rest
S1 0.00114 0.00216 0.00217
S2 0.00034 -0.00111 -0.00056
S3 0.00087 0.00195 -0.00001
S4 0.00161 0.00118 -0.00050
S5 0.00003 -0.00045 0.00090
S6 -0.00161 0.00174 -0.00167
S7 0.00033 0.00075 -0.00167
S8 -0.00054 -0.00096 0.00188
S9 -0.00183 -0.00002 -0.00193
S10 0.00074 0.00229 -0.00154
S11 -0.00042 -0.00128 -0.00140
S12 -0.00174 -0.00050 0.00228
S13 0.00067 0.00065 0.00043
S14 -0.00056 -0.00211 -0.00225
S15 0.00148 -0.00123 0.00307
S16 -0.00027 0.00062 0.00137
S17 0.00069 0.00013 0.00187
S18 0.00007 -0.00019 0.00228
S19 -0.00022 0.00058 -0.00118
S20 0.00173 -0.00029 0.00011
S21 -0.00029 -0.00171 -0.00098
S22 -0.00038 0.00018 0.00054
S23 0.00022 -0.00135 -0.00247
S24 0.00027 -0.00206 0.00070
S25 0.00041 0.00049 0.00107
S26 -0.00017 -0.00095 -0.00167
S27 -0.00054 0.00170 0.00001
S28 -0.00054 0.00018 0.00195
S29 0.00112 0.00109 -0.00027
S30 -0.00113 -0.00031 -0.00109
S31 0.00193 -0.00241 -0.00120
S32 -0.00029 0.00126 0.00112
S33 -0.00151 0.00014 -0.00222
S34 -0.00007 0.00061 0.00081
S35 0.00025 0.00040 -0.00171
S36 -0.00092 -0.00029 -0.00029
K1 0.00003 -0.00033 0.00054
K2 0.00074 -0.00062 -0.00074
K3 0.00098 -0.00035 0.00073
K4 0.00013 0.00086 0.00136
As1 0.00062 -0.00064 0.00134
As2 -0.00008 -0.00286 -0.00087
As3 0.00002 0.00030 -0.00129
As4 0.00023 -0.00190 0.00042
As5 -0.00006 0.00206 0.00047
As6 0.00004 0.00184 -0.00076
As7 -0.00143 0.00061 -0.00193
As8 -0.00047 0.00216 -0.00170
As9 -0.00026 -0.00094 0.00195
As10 0.00087 -0.00009 -0.00093
As11 -0.00034 -0.00127 -0.00064
As12 -0.00070 -0.00055 0.00014
Rb1 0.00024 0.00015 0.00073
Rb2 -0.00100 -0.00021 0.00032
Rb3 0.00046 0.00060 -0.00014
Rb4 -0.00038 -0.00019 0.00058
Ag1 0.00131 -0.00020 0.00082
Ag2 -0.00068 -0.00007 0.00078
Hg1 -0.00027 -0.00025 0.00093
Hg2 -0.00084 0.00102 -0.00005

S1 moved by 0.01500 -0.00005 0.00000
S1 -0.11112 0.00266 0.02001
S2 0.00050 -0.00115 -0.00062
S3 -0.00698 0.00746 -0.00823
S4 0.00207 0.00163 -0.00088
S5 0.00017 -0.00039 0.00159
S6 0.00524 0.00152 -0.00719
S7 0.00034 0.00114 -0.00177
S8 0.00008 -0.00098 0.00217
S9 -0.00169 -0.00002 -0.00201
S10 0.00028 0.00176 -0.00195
S11 0.00103 -0.00752 -0.00459
S12 -0.00143 -0.00001 0.00236
S13 0.00063 0.00058 0.00041
S14 -0.00189 -0.00218 -0.00218
S15 0.00136 -0.00112 0.00301
S16 -0.00392 -0.00139 0.01340
S17 0.00069 0.00022 0.00176
S18 0.00010 -0.00013 0.00223
S19 -0.00014 0.00160 -0.00164
S20 0.00190 -0.00024 -0.00007
S21 0.00346 0.00461 0.00109
S22 -0.00036 0.00023 0.00054
S23 0.00025 -0.00134 -0.00252
S24 0.00025 -0.00204 0.00070
S25 0.00077 0.00065 0.00107
S26 -0.00018 -0.00091 -0.00162
S27 -0.00011 0.00187 0.00017
S28 -0.00045 0.00026 0.00196
S29 0.00115 0.00114 -0.00028
S30 -0.00110 -0.00029 -0.00105
S31 0.00189 -0.00238 -0.00118
S32 -0.00023 0.00133 0.00116
S33 -0.00157 0.00015 -0.00221
S34 0.00003 0.00076 0.00073
S35 0.00060 0.00033 -0.00131
S36 -0.00110 -0.00022 -0.00020
K1 0.01112 0.00228 -0.00512
K2 0.00075 -0.00067 -0.00076
K3 0.00100 -0.00040 0.00073
K4 0.00011 0.00084 0.00138
As1 0.00011 -0.00062 0.00141
As2 0.00101 -0.00384 0.00080
As3 0.00028 -0.00033 -0.00138
As4 0.03183 0.00262 0.02749
As5 0.00383 0.00118 -0.00004
As6 0.00003 0.00173 -0.00077
As7 -0.00154 0.00039 -0.00197
As8 -0.00057 0.00203 -0.00142
As9 -0.00028 -0.00104 0.00191
As10 0.00084 -0.00026 -0.00114
As11 -0.00036 -0.00135 -0.00071
As12 -0.00123 -0.00055 0.00023
Rb1 0.00046 0.00019 0.00075
Rb2 -0.00049 0.00175 -0.00017
Rb3 0.00016 0.00053 -0.00018
Rb4 -0.00027 -0.00192 0.00070
Ag1 0.06447 -0.01083 -0.03635
Ag2 -0.00076 -0.00004 0.00086
Hg1 -0.00020 -0.00025 0.00084
Hg2 -0.00081 0.00094 -0.00001

S1 moved by -0.01500 0.00005 0.00000
S1 0.11169 0.00252 -0.01314
S2 0.00017 -0.00107 -0.00048
S3 0.00870 -0.00360 0.00809
S4 0.00116 0.00072 -0.00011
S5 -0.00010 -0.00051 0.00026
S6 -0.00824 0.00187 0.00375
S7 0.00033 0.00036 -0.00156
S8 -0.00114 -0.00093 0.00161
S9 -0.00198 -0.00002 -0.00184
S10 0.00120 0.00281 -0.00113
S11 -0.00181 0.00500 0.00183
S12 -0.00207 -0.00098 0.00219
S13 0.00071 0.00073 0.00043
S14 0.00078 -0.00203 -0.00230
S15 0.00160 -0.00133 0.00312
S16 0.00335 0.00264 -0.01049
S17 0.00068 0.00003 0.00199
S18 0.00005 -0.00026 0.00233
S19 -0.00031 -0.00041 -0.00073
S20 0.00154 -0.00037 0.00030
S21 -0.00399 -0.00792 -0.00300
S22 -0.00041 0.00013 0.00053
S23 0.00020 -0.00135 -0.00242
S24 0.00029 -0.00207 0.00070
S25 0.00005 0.00032 0.00105
S26 -0.00017 -0.00100 -0.00170
S27 -0.00096 0.00151 -0.00014
S28 -0.00063 0.00010 0.00194
S29 0.00110 0.00105 -0.00025
S30 -0.00116 -0.00033 -0.00115
S31 0.00196 -0.00245 -0.00123
S32 -0.00035 0.00120 0.00110
S33 -0.00145 0.00013 -0.00223
S34 -0.00015 0.00047 0.00089
S35 -0.00011 0.00047 -0.00211
S36 -0.00075 -0.00033 -0.00038
K1 -0.01179 -0.00309 0.00655
K2 0.00074 -0.00057 -0.00072
K3 0.00095 -0.00030 0.00071
K4 0.00015 0.00087 0.00134
As1 0.00112 -0.00067 0.00125
As2 -0.00113 -0.00186 -0.00257
As3 -0.00024 0.00090 -0.00121
As4 -0.03175 -0.00650 -0.02695
As5 -0.00394 0.00290 0.00099
As6 0.00004 0.00195 -0.00075
As7 -0.00131 0.00085 -0.00190
As8 -0.00037 0.00228 -0.00196
As9 -0.00025 -0.00085 0.00199
As10 0.00088 0.00007 -0.00072
As11 -0.00033 -0.00121 -0.00058
As12 -0.00017 -0.00055 0.00006
Rb1 0.00002 0.00012 0.00068
Rb2 -0.00156 -0.00221 0.00083
Rb3 0.00076 0.00065 -0.00010
Rb4 -0.00053 0.00160 0.00047
Ag1 -0.05930 0.00975 0.03525
Ag2 -0.00060 -0.00010 0.00069
Hg1 -0.00034 -0.00026 0.00103
Hg2 -0.00086 0.00110 -0.00009

S1 moved by -0.00301 0.01469 0.00000
S1 0.02339 -0.04945 -0.04569
S2 0.00027 -0.00166 -0.00077
S3 0.00788 0.00061 0.01414
S4 0.00188 0.00135 -0.00080
S5 0.00003 -0.00053 0.00104
S6 -0.00185 -0.00059 0.00106
S7 0.00041 0.00060 -0.00157
S8 -0.00052 -0.00087 0.00179
S9 -0.00155 -0.00024 -0.00209
S10 0.00050 0.00253 -0.00143
S11 -0.00433 0.00454 0.00275
S12 -0.00169 -0.00095 0.00231
S13 0.00084 0.00123 0.00035
S14 -0.00006 -0.00145 -0.00141
S15 0.00155 -0.00116 0.00323
S16 -0.00163 0.00086 0.00777
S17 0.00070 -0.00004 0.00222
S18 -0.00008 0.00019 0.00159
S19 -0.00022 0.00078 -0.00142
S20 0.00176 -0.00065 0.00026
S21 0.00228 0.00038 0.00071
S22 -0.00015 0.00035 0.00065
S23 0.00033 -0.00101 -0.00269
S24 0.00022 -0.00185 0.00084
S25 0.00021 0.00088 0.00082
S26 -0.00013 -0.00052 -0.00165
S27 -0.00039 0.00120 -0.00042
S28 -0.00065 0.00030 0.00211
S29 0.00110 0.00136 -0.00032
S30 -0.00109 0.00071 -0.00055
S31 0.00205 -0.00243 -0.00123
S32 -0.00023 0.00149 0.00116
S33 -0.00178 0.00065 -0.00243
S34 -0.00012 0.00080 0.00086
S35 -0.00056 0.00038 -0.00230
S36 -0.00087 -0.00011 -0.00009
K1 0.00048 0.00021 0.00081
K2 0.00074 -0.00100 -0.00088
K3 0.00096 -0.00052 0.00074
K4 0.00015 0.00038 0.00143
As1 0.00082 0.00068 0.00124
As2 -0.00091 -0.00239 -0.00156
As3 -0.00019 0.00035 -0.00084
As4 -0.00144 0.01808 0.00919
As5 -0.00088 -0.00033 0.00033
As6 -0.00032 0.00192 -0.00042
As7 -0.00153 0.00097 -0.00194
As8 -0.00038 0.00172 -0.00210
As9 -0.00022 -0.00153 0.00190
As10 0.00073 -0.00031 -0.00105
As11 -0.00030 -0.00165 -0.00073
As12 -0.00056 -0.00067 0.00023
Rb1 0.00016 0.00075 0.00044
Rb2 0.00078 0.00973 -0.00086
Rb3 0.00058 -0.00009 -0.00038
Rb4 -0.00177 0.01020 -0.00109
Ag1 -0.02251 0.00615 0.01513
Ag2 -0.00070 -0.00009 0.00078
Hg1 -0.00031 -0.00114 0.00098
Hg2 -0.00090 0.00088 -0.00017

S1 moved by 0.00301 -0.01469 0.00000
S1 -0.02114 0.05381 0.05065
S2 0.00040 -0.00056 -0.00036
S3 -0.00612 0.00333 -0.01402
S4 0.00135 0.00101 -0.00019
S5 0.00003 -0.00038 0.00073
S6 -0.00140 0.00412 -0.00439
S7 0.00026 0.00091 -0.00176
S8 -0.00056 -0.00106 0.00197
S9 -0.00212 0.00021 -0.00177
S10 0.00098 0.00204 -0.00165
S11 0.00347 -0.00706 -0.00544
S12 -0.00179 -0.00004 0.00226
S13 0.00049 0.00006 0.00052
S14 -0.00105 -0.00278 -0.00311
S15 0.00141 -0.00131 0.00291
S16 0.00104 0.00034 -0.00501
S17 0.00069 0.00030 0.00152
S18 0.00022 -0.00058 0.00296
S19 -0.00022 0.00036 -0.00093
S20 0.00170 0.00007 -0.00005
S21 -0.00284 -0.00383 -0.00265
S22 -0.00062 0.00000 0.00043
S23 0.00012 -0.00168 -0.00224
S24 0.00032 -0.00226 0.00055
S25 0.00061 0.00010 0.00132
S26 -0.00022 -0.00139 -0.00168
S27 -0.00068 0.00219 0.00044
S28 -0.00044 0.00006 0.00179
S29 0.00114 0.00083 -0.00022
S30 -0.00118 -0.00134 -0.00164
S31 0.00180 -0.00239 -0.00118
S32 -0.00035 0.00103 0.00108
S33 -0.00123 -0.00038 -0.00201
S34 -0.00002 0.00042 0.00075
S35 0.00105 0.00043 -0.00112
S36 -0.00097 -0.00047 -0.00050
K1 -0.00035 -0.00086 0.00024
K2 0.00074 -0.00023 -0.00061
K3 0.00099 -0.00017 0.00072
K4 0.00012 0.00133 0.00130
As1 0.00041 -0.00196 0.00145
As2 0.00074 -0.00333 -0.00018
As3 0.00024 0.00025 -0.00174
As4 0.00172 -0.02217 -0.00892
As5 0.00074 0.00445 0.00062
As6 0.00039 0.00176 -0.00110
As7 -0.00134 0.00026 -0.00193
As8 -0.00056 0.00260 -0.00131
As9 -0.00031 -0.00035 0.00201
As10 0.00101 0.00013 -0.00081
As11 -0.00039 -0.00090 -0.00054
As12 -0.00084 -0.00044 0.00004
Rb1 0.00032 -0.00045 0.00101
Rb2 -0.00266 -0.00960 0.00135
Rb3 0.00035 0.00129 0.00011
Rb4 0.00109 -0.01123 0.00229
Ag1 0.02514 -0.00625 -0.01372
Ag2 -0.00066 -0.00006 0.00077
Hg1 -0.00023 0.00064 0.00088
Hg2 -0.00078 0.00117 0.00008

S1 moved by -0.00084 -0.00093 0.01495
S1 0.02153 -0.04165 -0.19993
S2 0.00045 -0.00155 0.00107
S3 -0.00210 0.00939 0.01249
S4 0.00104 0.00093 0.00019
S5 0.00031 -0.00034 0.00336
S6 0.00006 0.00294 0.00282
S7 0.00052 0.00121 -0.00126
S8 -0.00043 -0.00029 0.00174
S9 -0.00207 -0.00068 -0.00169
S10 -0.00003 0.00195 -0.00118
S11 -0.00306 0.00503 -0.00156
S12 -0.00141 -0.00095 0.00273
S13 0.00070 0.00113 -0.00117
S14 0.00022 -0.00082 -0.00003
S15 0.00115 -0.00052 0.00248
S16 0.00907 0.00785 0.00175
S17 0.00058 -0.00069 0.00309
S18 0.00009 -0.00051 0.00230
S19 0.00034 -0.00033 -0.00048
S20 0.00087 -0.00077 0.00043
S21 0.00021 -0.00039 -0.00333
S22 -0.00032 0.00017 0.00061
S23 0.00040 -0.00149 -0.00267
S24 0.00014 -0.00187 0.00124
S25 0.00037 0.00092 -0.00080
S26 -0.00015 -0.00088 -0.00143
S27 -0.00050 0.00226 0.00015
S28 -0.00011 0.00072 0.00136
S29 0.00120 0.00103 0.00051
S30 -0.00104 0.00025 -0.00179
S31 0.00205 -0.00248 -0.00126
S32 -0.00025 0.00144 0.00166
S33 -0.00178 0.00017 -0.00234
S34 -0.00001 0.00134 0.00098
S35 0.00096 -0.00052 -0.00125
S36 -0.00132 0.00085 0.00062
K1 -0.00688 -0.00090 0.00536
K2 0.00076 -0.00090 -0.00017
K3 0.00098 -0.00038 -0.00009
K4 0.00016 0.00047 0.00091
As1 0.00049 -0.00073 -0.00053
As2 0.00004 -0.00263 -0.00270
As3 -0.00030 -0.00064 -0.00089
As4 0.02447 0.02028 0.15097
As5 -0.00132 -0.00151 -0.00019
As6 0.00006 0.00222 -0.00077
As7 -0.00110 0.00206 -0.00217
As8 -0.00042 0.00112 0.00090
As9 -0.00028 -0.00100 0.00164
As10 0.00069 -0.00107 -0.00036
As11 -0.00027 -0.00163 -0.00146
As12 -0.00084 -0.00045 0.00215
Rb1 0.00012 0.00051 -0.00112
Rb2 -0.00158 -0.00179 0.00221
Rb3 0.00066 -0.00028 -0.00093
Rb4 -0.00012 -0.00308 0.00195
Ag1 -0.04033 0.00702 0.02467
Ag2 -0.00107 0.00019 0.00009
Hg1 -0.00063 -0.00087 0.00159
Hg2 -0.00101 0.00113 -0.00046

S1 moved by 0.00084 0.00093 -0.01495
S1 -0.02345 0.04328 0.19537
S2 0.00022 -0.00068 -0.00217
S3 0.00374 -0.00522 -0.01211
S4 0.00217 0.00142 -0.00116
S5 -0.00025 -0.00056 -0.00155
S6 -0.00323 0.00046 -0.00606
S7 0.00015 0.00028 -0.00207
S8 -0.00064 -0.00162 0.00204
S9 -0.00159 0.00063 -0.00216
S10 0.00152 0.00263 -0.00190
S11 0.00216 -0.00740 -0.00123
S12 -0.00209 -0.00005 0.00181
S13 0.00063 0.00017 0.00200
S14 -0.00133 -0.00338 -0.00443
S15 0.00180 -0.00192 0.00365
S16 -0.00943 -0.00649 0.00096
S17 0.00080 0.00095 0.00067
S18 0.00005 0.00012 0.00226
S19 -0.00080 0.00151 -0.00191
S20 0.00259 0.00017 -0.00020
S21 -0.00077 -0.00297 0.00135
S22 -0.00044 0.00018 0.00047
S23 0.00005 -0.00120 -0.00227
S24 0.00040 -0.00223 0.00017
S25 0.00045 0.00009 0.00289
S26 -0.00019 -0.00102 -0.00189
S27 -0.00058 0.00116 -0.00013
S28 -0.00096 -0.00034 0.00252
S29 0.00104 0.00116 -0.00104
S30 -0.00123 -0.00086 -0.00041
S31 0.00180 -0.00234 -0.00115
S32 -0.00033 0.00109 0.00060
S33 -0.00124 0.00010 -0.00209
S34 -0.00011 -0.00013 0.00063
S35 -0.00046 0.00130 -0.00216
S36 -0.00052 -0.00141 -0.00119
K1 0.00682 0.00025 -0.00422
K2 0.00072 -0.00034 -0.00130
K3 0.00097 -0.00032 0.00153
K4 0.00011 0.00124 0.00181
As1 0.00074 -0.00054 0.00318
As2 -0.00022 -0.00303 0.00090
As3 0.00034 0.00123 -0.00177
As4 -0.02167 -0.02156 -0.14052
As5 0.00118 0.00555 0.00113
As6 0.00002 0.00146 -0.00075
As7 -0.00176 -0.00082 -0.00171
As8 -0.00052 0.00316 -0.00424
As9 -0.00025 -0.00090 0.00227
As10 0.00104 0.00088 -0.00150
As11 -0.00041 -0.00093 0.00017
As12 -0.00056 -0.00066 -0.00183
Rb1 0.00036 -0.00019 0.00252
Rb2 -0.00042 0.00143 -0.00155
Rb3 0.00027 0.00146 0.00064
Rb4 -0.00065 0.00272 -0.00080
Ag1 0.04485 -0.00788 -0.02417
Ag2 -0.00029 -0.00032 0.00145
Hg1 0.00008 0.00034 0.00029
Hg2 -0.00066 0.00091 0.00035

S2 moved by 0.01500 -0.00005 0.00000
S1 0.00131 0.00213 0.00230
S2 -0.02755 0.00374 -0.00958
S3 0.00107 0.00186 0.00010
S4 0.00248 -0.00530 -0.00329
S5 0.00336 -0.00172 0.00598
S6 -0.00145 0.00182 -0.00168
S7 0.00024 0.00044 -0.00147
S8 -0.00080 -0.00079 0.00125
S9 -0.00706 0.00381 -0.01139
S10 0.00068 0.00224 -0.00190
S11 0.00017 -0.00073 -0.00171
S12 -0.00080 0.00024 0.00335
S13 0.00065 0.00062 0.00044
S14 -0.00052 -0.00218 -0.00218
S15 0.00148 -0.00120 0.00311
S16 -0.00008 0.00049 0.00160
S17 0.00080 -0.00031 0.00168
S18 0.00007 -0.00021 0.00226
S19 -0.00018 0.00068 -0.00109
S20 0.00174 -0.00029 0.00023
S21 0.00005 -0.00183 -0.00064
S22 -0.00037 0.00012 0.00046
S23 0.00022 -0.00127 -0.00251
S24 0.00024 -0.00203 0.00059
S25 -0.00113 0.00077 0.00136
S26 -0.00013 -0.00092 -0.00158
S27 0.00311 0.00930 0.00460
S28 -0.00057 0.00016 0.00197
S29 0.00150 0.00280 0.00034
S30 -0.00120 -0.00050 -0.00098
S31 0.00192 -0.00237 -0.00121
S32 -0.00028 0.00115 0.00103
S33 -0.00146 0.00007 -0.00217
S34 0.00010 -0.00008 0.00094
S35 -0.00680 -0.00285 0.00968
S36 -0.00133 -0.00001 0.00015
K1 0.00041 -0.00031 0.00059
K2 0.00070 -0.00056 -0.00081
K3 0.00080 -0.00030 0.00085
K4 0.00015 0.00083 0.00135
As1 0.02451 -0.00048 0.00050
As2 -0.00034 -0.00310 -0.00091
As3 0.00225 0.00095 -0.00174
As4 -0.00039 -0.00163 0.00029
As5 -0.00065 0.00221 0.00030
As6 0.00006 0.00180 -0.00080
As7 -0.00176 0.00039 -0.00215
As8 -0.00043 0.00217 -0.00173
As9 -0.00034 -0.00085 0.00189
As10 0.00104 0.00022 -0.00087
As11 -0.00045 -0.00151 0.00002
As12 0.00391 -0.00166 -0.00006
Rb1 0.00351 -0.00014 0.00065
Rb2 -0.00100 -0.00020 0.00030
Rb3 0.00054 0.00059 -0.00015
Rb4 -0.00077 -0.00028 0.00033
Ag1 0.00118 -0.00027 0.00057
Ag2 -0.00123 -0.00667 0.00045
Hg1 -0.00026 -0.00012 0.00103
Hg2 -0.00093 0.00108 -0.00001

S2 moved by -0.01500 0.00005 0.00000
S1 0.00097 0.00218 0.00205
S2 0.02822 -0.00658 0.00748
S3 0.00066 0.00203 -0.00012
S4 0.00071 0.00766 0.00227
S5 -0.00327 0.00080 -0.00415
S6 -0.00177 0.00166 -0.00166
S7 0.00043 0.00107 -0.00187
S8 -0.00028 -0.00114 0.00252
S9 0.00335 -0.00381 0.00758
S10 0.00081 0.00235 -0.00118
S11 -0.00101 -0.00183 -0.00110
S12 -0.00268 -0.00121 0.00126
S13 0.00069 0.00068 0.00042
S14 -0.00059 -0.00204 -0.00234
S15 0.00148 -0.00126 0.00303
S16 -0.00047 0.00075 0.00114
S17 0.00059 0.00058 0.00206
S18 0.00007 -0.00018 0.00231
S19 -0.00027 0.00047 -0.00126
S20 0.00171 -0.00030 -0.00002
S21 -0.00063 -0.00158 -0.00133
S22 -0.00040 0.00024 0.00062
S23 0.00022 -0.00143 -0.00243
S24 0.00029 -0.00207 0.00081
S25 0.00195 0.00020 0.00077
S26 -0.00021 -0.00098 -0.00175
S27 -0.00418 -0.00594 -0.00465
S28 -0.00052 0.00020 0.00193
S29 0.00073 -0.00058 -0.00090
S30 -0.00107 -0.00013 -0.00121
S31 0.00194 -0.00244 -0.00119
S32 -0.00031 0.00138 0.00121
S33 -0.00155 0.00020 -0.00227
S34 -0.00023 0.00130 0.00067
S35 0.00737 0.00373 -0.01305
S36 -0.00052 -0.00056 -0.00073
K1 -0.00036 -0.00035 0.00048
K2 0.00078 -0.00068 -0.00068
K3 0.00115 -0.00039 0.00061
K4 0.00012 0.00088 0.00138
As1 -0.02320 -0.00047 0.00321
As2 0.00018 -0.00261 -0.00085
As3 -0.00219 -0.00035 -0.00082
As4 0.00085 -0.00217 0.00054
As5 0.00053 0.00191 0.00066
As6 0.00001 0.00186 -0.00073
As7 -0.00108 0.00081 -0.00174
As8 -0.00051 0.00215 -0.00167
As9 -0.00018 -0.00104 0.00202
As10 0.00070 -0.00039 -0.00099
As11 -0.00023 -0.00104 -0.00128
As12 -0.00531 0.00053 0.00030
Rb1 -0.00312 0.00056 0.00078
Rb2 -0.00101 -0.00022 0.00032
Rb3 0.00039 0.00060 -0.00012
Rb4 0.00000 -0.00009 0.00081
Ag1 0.00143 -0.00012 0.00106
Ag2 -0.00020 0.00663 0.00107
Hg1 -0.00027 -0.00039 0.00083
Hg2 -0.00074 0.00095 -0.00009

S2 moved by -0.00301 0.01469 0.00000
S1 0.00107 0.00160 0.00168
S2 0.01064 -0.08359 -0.05463
S3 0.00129 0.00203 -0.00014
S4 -0.00221 0.00799 0.00391
S5 -0.00329 0.00168 -0.00450
S6 -0.00172 0.00157 -0.00161
S7 0.00073 0.00157 -0.00271
S8 -0.00089 -0.00176 0.00375
S9 0.00353 -0.00257 0.01315
S10 0.00055 0.00209 -0.00130
S11 0.00003 -0.00105 -0.00174
S12 -0.00105 0.00023 0.00349
S13 0.00069 0.00090 0.00034
S14 -0.00056 -0.00155 -0.00198
S15 0.00141 -0.00097 0.00300
S16 -0.00100 0.00083 0.00074
S17 0.00004 0.00280 0.00332
S18 0.00004 0.00009 0.00220
S19 -0.00014 0.00041 -0.00120
S20 0.00156 -0.00017 0.00017
S21 -0.00020 -0.00229 -0.00138
S22 -0.00066 0.00054 0.00101
S23 0.00034 -0.00112 -0.00263
S24 -0.00036 -0.00119 0.00086
S25 0.00080 0.00047 0.00187
S26 -0.00011 -0.00073 -0.00164
S27 0.00319 0.00374 0.00277
S28 -0.00048 0.00037 0.00187
S29 0.00056 0.00665 -0.00360
S30 -0.00107 0.00013 -0.00107
S31 0.00216 -0.00152 -0.00120
S32 -0.00021 0.00165 0.00078
S33 -0.00177 0.00051 -0.00238
S34 -0.00019 0.00116 0.00064
S35 -0.00160 0.00100 0.00662
S36 -0.00050 -0.00061 -0.00057
K1 -0.00001 0.00057 0.00084
K2 0.00077 -0.00095 -0.00087
K3 0.00079 -0.00037 0.00057
K4 0.00016 0.00035 0.00130
As1 -0.00377 0.03559 0.04171
As2 -0.00009 -0.00245 -0.00099
As3 -0.00224 -0.00048 -0.00095
As4 0.00033 -0.00049 0.00053
As5 -0.00001 0.00156 -0.00013
As6 0.00046 0.00143 -0.00075
As7 -0.00145 0.00125 -0.00216
As8 -0.00043 0.00174 -0.00143
As9 -0.00014 -0.00165 0.00194
As10 0.00077 -0.00048 -0.00097
As11 0.00107 -0.00191 0.00156
As12 -0.00199 -0.00220 -0.00039
Rb1 -0.00097 0.00132 0.00024
Rb2 -0.00099 -0.00034 0.00050
Rb3 0.00043 -0.00043 0.00000
Rb4 -0.00030 -0.00010 0.00008
Ag1 0.00141 -0.00007 0.00111
Ag2 -0.00342 0.02819 -0.01022
Hg1 -0.00036 -0.00073 0.00073
Hg2 -0.00069 -0.00024 -0.00016

S2 moved by 0.00301 -0.01469 0.00000
S1 0.00121 0.00271 0.00266
S2 -0.01014 0.08287 0.05277
S3 0.00045 0.00186 0.00012
S4 0.00551 -0.00571 -0.00501
S5 0.00334 -0.00259 0.00630
S6 -0.00151 0.00191 -0.00174
S7 -0.00008 -0.00006 -0.00062
S8 -0.00018 -0.00016 0.00001
S9 -0.00718 0.00248 -0.01722
S10 0.00093 0.00249 -0.00175
S11 -0.00085 -0.00151 -0.00107
S12 -0.00244 -0.00121 0.00111
S13 0.00064 0.00040 0.00051
S14 -0.00057 -0.00267 -0.00253
S15 0.00155 -0.00149 0.00314
S16 0.00045 0.00041 0.00198
S17 0.00133 -0.00247 0.00045
S18 0.00011 -0.00047 0.00236
S19 -0.00030 0.00074 -0.00116
S20 0.00187 -0.00041 0.00005
S21 -0.00038 -0.00112 -0.00059
S22 -0.00011 -0.00018 0.00007
S23 0.00011 -0.00158 -0.00230
S24 0.00089 -0.00291 0.00053
S25 0.00000 0.00051 0.00026
S26 -0.00023 -0.00118 -0.00169
S27 -0.00432 -0.00034 -0.00281
S28 -0.00061 0.00000 0.00202
S29 0.00165 -0.00457 0.00307
S30 -0.00120 -0.00074 -0.00112
S31 0.00169 -0.00330 -0.00120
S32 -0.00037 0.00088 0.00147
S33 -0.00124 -0.00024 -0.00205
S34 0.00005 0.00007 0.00097
S35 0.00209 -0.00017 -0.01009
S36 -0.00135 0.00004 -0.00002
K1 0.00006 -0.00124 0.00024
K2 0.00071 -0.00029 -0.00062
K3 0.00117 -0.00034 0.00087
K4 0.00011 0.00135 0.00142
As1 0.00482 -0.03635 -0.03918
As2 -0.00007 -0.00323 -0.00074
As3 0.00230 0.00108 -0.00155
As4 0.00014 -0.00331 0.00031
As5 -0.00010 0.00255 0.00107
As6 -0.00039 0.00224 -0.00078
As7 -0.00139 -0.00003 -0.00170
As8 -0.00051 0.00257 -0.00196
As9 -0.00039 -0.00024 0.00195
As10 0.00097 0.00029 -0.00090
As11 -0.00177 -0.00068 -0.00284
As12 0.00061 0.00110 0.00066
Rb1 0.00140 -0.00100 0.00121
Rb2 -0.00102 -0.00008 0.00013
Rb3 0.00050 0.00161 -0.00028
Rb4 -0.00047 -0.00027 0.00109
Ag1 0.00120 -0.00032 0.00053
Ag2 0.00245 -0.03018 0.01294
Hg1 -0.00018 0.00022 0.00114
Hg2 -0.00098 0.00228 0.00007

S2 moved by -0.00084 -0.00093 0.01495
S1 0.00106 0.00197 0.00378
S2 -0.00698 -0.04977 -0.21214
S3 0.00064 0.00087 0.00053
S4 0.00052 0.00521 -0.00266
S5 0.00496 -0.00322 0.00897
S6 -0.00145 0.00155 0.00033
S7 -0.00007 -0.00041 -0.00051
S8 -0.00029 -0.00038 0.00033
S9 -0.00981 0.01077 0.00509
S10 0.00078 0.00277 0.00025
S11 -0.00112 -0.00149 -0.00084
S12 -0.00028 -0.00026 0.00423
S13 0.00059 0.00039 0.00162
S14 -0.00061 -0.00225 -0.00417
S15 0.00135 -0.00124 0.00323
S16 -0.00005 -0.00018 0.00178
S17 0.00022 0.00162 0.00191
S18 -0.00009 -0.00019 0.00318
S19 -0.00027 0.00132 -0.00068
S20 0.00173 -0.00019 0.00060
S21 0.00039 -0.00199 -0.00049
S22 -0.00054 0.00036 0.00135
S23 0.00025 -0.00090 -0.00266
S24 0.00073 -0.00237 0.00062
S25 0.00050 0.00087 0.00409
S26 -0.00023 -0.00005 -0.00204
S27 0.00112 0.00395 -0.00201
S28 -0.00049 0.00016 0.00202
S29 0.00269 -0.00194 0.00167
S30 -0.00117 -0.00054 0.00002
S31 0.00190 -0.00276 -0.00102
S32 -0.00036 0.00089 0.00134
S33 -0.00161 0.00058 -0.00236
S34 0.00018 -0.00076 0.00123
S35 0.01216 0.01057 0.00476
S36 -0.00136 0.00002 0.00060
K1 0.00009 0.00003 -0.00248
K2 0.00075 -0.00077 -0.00172
K3 0.00104 -0.00058 0.00282
K4 0.00014 0.00065 0.00252
As1 -0.00056 0.03915 0.18690
As2 -0.00040 -0.00291 -0.00249
As3 0.00284 0.00208 -0.00463
As4 -0.00017 -0.00128 -0.00150
As5 -0.00020 0.00286 0.00256
As6 0.00005 0.00184 -0.00122
As7 -0.00200 0.00022 -0.00264
As8 -0.00048 0.00189 -0.00266
As9 -0.00011 -0.00195 0.00208
As10 0.00095 0.00076 -0.00125
As11 -0.00100 -0.00068 -0.00295
As12 -0.00120 -0.00348 -0.00181
Rb1 0.00035 -0.00049 0.00339
Rb2 -0.00100 -0.00015 -0.00063
Rb3 0.00037 0.00064 0.00076
Rb4 -0.00039 -0.00042 -0.00124
Ag1 0.00124 -0.00036 -0.00017
Ag2 -0.00501 -0.01054 0.00491
Hg1 -0.00014 0.00011 -0.00026
Hg2 -0.00017 0.00037 -0.00031

S2 moved by 0.00084 0.00093 -0.01495
S1 0.00122 0.00235 0.00053
S2 0.00801 0.05344 0.22374
S3 0.00109 0.00305 -0.00056
S4 0.00272 -0.00293 0.00170
S5 -0.00481 0.00231 -0.00716
S6 -0.00177 0.00194 -0.00370
S7 0.00073 0.00194 -0.00286
S8 -0.00078 -0.00158 0.00347
S9 0.00636 -0.01110 -0.00903
S10 0.00071 0.00179 -0.00329
S11 0.00030 -0.00106 -0.00198
S12 -0.00318 -0.00075 0.00028
S13 0.00075 0.00091 -0.00079
S14 -0.00051 -0.00198 -0.00030
S15 0.00161 -0.00123 0.00291
S16 -0.00050 0.00144 0.00095
S17 0.00117 -0.00139 0.00181
S18 0.00024 -0.00021 0.00137
S19 -0.00019 -0.00017 -0.00168
S20 0.00174 -0.00039 -0.00037
S21 -0.00099 -0.00141 -0.00150
S22 -0.00022 -0.00002 -0.00029
S23 0.00019 -0.00181 -0.00227
S24 -0.00020 -0.00174 0.00078
S25 0.00031 0.00010 -0.00201
S26 -0.00011 -0.00188 -0.00129
S27 -0.00225 -0.00061 0.00203
S28 -0.00060 0.00020 0.00188
S29 -0.00043 0.00416 -0.00224
S30 -0.00110 -0.00009 -0.00223
S31 0.00196 -0.00206 -0.00138
S32 -0.00022 0.00163 0.00090
S33 -0.00140 -0.00032 -0.00207
S34 -0.00031 0.00197 0.00038
S35 -0.01195 -0.01001 -0.00829
S36 -0.00049 -0.00058 -0.00119
K1 -0.00005 -0.00070 0.00364
K2 0.00074 -0.00045 0.00025
K3 0.00092 -0.00010 -0.00141
K4 0.00013 0.00108 0.00019
As1 0.00134 -0.04501 -0.19708
As2 0.00020 -0.00283 0.00077
As3 -0.00276 -0.00149 0.00207
As4 0.00064 -0.00255 0.00238
As5 0.00009 0.00124 -0.00164
As6 0.00002 0.00184 -0.00030
As7 -0.00091 0.00103 -0.00124
As8 -0.00046 0.00243 -0.00073
As9 -0.00042 0.00009 0.00183
As10 0.00080 -0.00094 -0.00061
As11 0.00033 -0.00188 0.00170
As12 -0.00019 0.00244 0.00212
Rb1 0.00015 0.00079 -0.00195
Rb2 -0.00100 -0.00027 0.00128
Rb3 0.00055 0.00057 -0.00105
Rb4 -0.00037 0.00006 0.00242
Ag1 0.00137 -0.00003 0.00182
Ag2 0.00370 0.00967 -0.00308
Hg1 -0.00040 -0.00061 0.00215
Hg2 -0.00151 0.00170 0.00021

S3 moved by 0.01500 -0.00005 0.00000
S1 -0.00662 0.00772 -0.00087
S2 0.00054 -0.00064 -0.00073
S3 -0.10773 0.03891 -0.03865
S4 0.00177 0.00159 -0.00066
S5 0.00006 -0.00044 0.00109
S6 -0.00156 0.00148 -0.00195
S7 0.00032 0.00087 -0.00164
S8 -0.00046 -0.00098 0.00190
S9 -0.00232 0.00027 -0.00213
S10 0.00076 0.00233 -0.00154
S11 0.01883 0.00174 0.01140
S12 -0.00180 -0.00049 0.00225
S13 0.00102 0.00080 0.00086
S14 0.00311 0.00365 -0.00042
S15 0.00276 -0.00275 0.00395
S16 0.02574 -0.00059 -0.00264
S17 0.00068 0.00011 0.00180
S18 0.00005 -0.00017 0.00232
S19 -0.00021 0.00063 -0.00119
S20 0.00168 -0.00029 0.00009
S21 -0.00414 -0.00132 -0.00278
S22 -0.00038 0.00016 0.00056
S23 0.00006 -0.00135 -0.00222
S24 0.00032 -0.00187 0.00088
S25 0.00031 0.00087 0.00030
S26 -0.00031 -0.00129 -0.00188
S27 0.00240 -0.00106 -0.00025
S28 -0.00079 -0.00005 0.00176
S29 0.00111 0.00111 -0.00019
S30 -0.00115 -0.00036 -0.00100
S31 0.00198 -0.00240 -0.00119
S32 -0.00035 0.00125 0.00118
S33 -0.00149 -0.00011 -0.00185
S34 -0.00004 0.00074 0.00080
S35 0.00122 0.00102 -0.00282
S36 -0.00100 -0.00024 -0.00021
K1 0.00145 0.00341 0.00121
K2 0.00071 -0.00046 -0.00079
K3 0.00096 -0.00033 0.00073
K4 0.00022 0.00078 0.00143
As1 0.00067 -0.00129 0.00133
As2 -0.00007 -0.00290 -0.00079
As3 -0.00002 0.00018 -0.00126
As4 0.06535 -0.05539 0.02240
As5 -0.00014 0.00204 0.01363
As6 0.00002 0.00188 -0.00080
As7 -0.00127 0.00054 -0.00196
As8 -0.00150 0.00223 -0.00334
As9 -0.00020 -0.00054 0.00220
As10 0.00086 -0.00011 -0.00103
As11 -0.00025 -0.00134 -0.00076
As12 -0.00192 -0.00107 0.00216
Rb1 0.00057 0.00029 0.00071
Rb2 0.00087 0.00089 -0.00236
Rb3 -0.00008 0.00130 0.00002
Rb4 -0.00037 -0.00008 0.00089
Ag1 0.00163 0.00039 0.00079
Ag2 -0.00068 -0.00013 0.00075
Hg1 -0.00021 -0.00025 0.00074
Hg2 -0.00097 0.00111 -0.00022

S3 moved by -0.01500 0.00005 0.00000
S1 0.00906 -0.00335 0.00524
S2 0.00013 -0.00158 -0.00038
S3 0.10668 -0.03117 0.03913
S4 0.00146 0.00077 -0.00033
S5 0.00000 -0.00047 0.00072
S6 -0.00165 0.00200 -0.00138
S7 0.00035 0.00064 -0.00169
S8 -0.00062 -0.00095 0.00186
S9 -0.00133 -0.00032 -0.00173
S10 0.00071 0.00224 -0.00154
S11 -0.02002 -0.00481 -0.01492
S12 -0.00169 -0.00050 0.00231
S13 0.00031 0.00050 -0.00002
S14 -0.00421 -0.00786 -0.00406
S15 0.00013 0.00037 0.00215
S16 -0.02570 0.00158 0.00543
S17 0.00071 0.00015 0.00194
S18 0.00010 -0.00022 0.00224
S19 -0.00023 0.00053 -0.00117
S20 0.00178 -0.00029 0.00013
S21 0.00347 -0.00212 0.00068
S22 -0.00039 0.00019 0.00051
S23 0.00040 -0.00136 -0.00272
S24 0.00022 -0.00224 0.00052
S25 0.00051 0.00011 0.00184
S26 -0.00003 -0.00062 -0.00144
S27 -0.00351 0.00449 0.00027
S28 -0.00027 0.00039 0.00215
S29 0.00114 0.00108 -0.00035
S30 -0.00112 -0.00026 -0.00119
S31 0.00187 -0.00242 -0.00121
S32 -0.00023 0.00128 0.00107
S33 -0.00152 0.00038 -0.00258
S34 -0.00009 0.00049 0.00081
S35 -0.00074 -0.00023 -0.00059
S36 -0.00085 -0.00032 -0.00037
K1 -0.00140 -0.00412 -0.00013
K2 0.00077 -0.00078 -0.00069
K3 0.00099 -0.00036 0.00072
K4 0.00005 0.00094 0.00129
As1 0.00057 0.00001 0.00134
As2 -0.00009 -0.00281 -0.00097
As3 0.00007 0.00041 -0.00131
As4 -0.06236 0.04843 -0.02134
As5 0.00000 0.00213 -0.01264
As6 0.00006 0.00180 -0.00072
As7 -0.00159 0.00069 -0.00191
As8 0.00058 0.00202 0.00003
As9 -0.00034 -0.00136 0.00171
As10 0.00087 -0.00007 -0.00083
As11 -0.00044 -0.00121 -0.00052
As12 0.00055 -0.00003 -0.00190
Rb1 -0.00009 0.00002 0.00073
Rb2 -0.00289 -0.00128 0.00294
Rb3 0.00101 -0.00011 -0.00030
Rb4 -0.00040 -0.00030 0.00027
Ag1 0.00097 -0.00078 0.00086
Ag2 -0.00067 -0.00001 0.00081
Hg1 -0.00033 -0.00026 0.00114
Hg2 -0.00071 0.00093 0.00012

S3 moved by -0.00301 0.01469 0.00000
S1 0.00816 0.00068 0.01022
S2 0.00021 -0.00114 -0.00159
S3 0.05405 -0.11243 -0.04101
S4 0.00141 0.00085 -0.00013
S5 -0.00001 -0.00041 0.00041
S6 -0.00159 0.00186 -0.00140
S7 0.00039 0.00073 -0.00170
S8 -0.00062 -0.00094 0.00190
S9 -0.00196 -0.00034 -0.00185
S10 0.00073 0.00204 -0.00161
S11 0.00333 0.03648 0.04120
S12 -0.00178 -0.00043 0.00241
S13 0.00043 0.00001 0.00061
S14 0.00642 0.00195 0.00054
S15 0.00021 0.00019 0.00241
S16 -0.00878 -0.01267 0.00530
S17 0.00068 -0.00008 0.00244
S18 -0.00004 -0.00016 0.00244
S19 -0.00023 0.00048 -0.00119
S20 0.00179 -0.00031 0.00005
S21 0.00074 -0.00010 -0.00103
S22 -0.00036 0.00014 0.00080
S23 0.00024 -0.00136 -0.00290
S24 0.00016 -0.00157 0.00103
S25 0.00050 0.00020 0.00228
S26 -0.00012 -0.00029 -0.00158
S27 -0.00411 0.00488 0.00029
S28 -0.00094 0.00189 0.00170
S29 0.00104 0.00152 -0.00056
S30 -0.00110 -0.00011 -0.00106
S31 0.00207 -0.00232 -0.00124
S32 -0.00027 0.00132 0.00123
S33 -0.00176 0.00012 -0.00282
S34 -0.00009 0.00057 0.00085
S35 0.00023 0.00088 -0.00142
S36 -0.00084 -0.00030 -0.00038
K1 0.00344 0.00465 0.00198
K2 0.00074 -0.00090 -0.00084
K3 0.00093 -0.00067 0.00093
K4 0.00025 -0.00013 0.00172
As1 0.00223 0.00071 0.00107
As2 -0.00013 -0.00270 -0.00090
As3 0.00005 0.00031 -0.00108
As4 -0.06141 0.07050 -0.02713
As5 -0.00456 0.00334 0.01227
As6 -0.00001 0.00187 -0.00090
As7 -0.00143 0.00085 -0.00232
As8 0.00049 0.00322 -0.00079
As9 -0.00012 -0.00146 0.00189
As10 0.00085 -0.00021 -0.00097
As11 -0.00006 -0.00179 -0.00058
As12 0.00076 -0.00064 -0.00237
Rb1 0.00044 0.00056 0.00129
Rb2 -0.00023 0.00058 -0.00015
Rb3 0.00068 0.00041 0.00024
Rb4 -0.00039 -0.00037 0.00001
Ag1 0.00113 -0.00041 0.00070
Ag2 -0.00058 -0.00033 0.00096
Hg1 -0.00020 -0.00013 0.00085
Hg2 -0.00104 0.00090 -0.00053

S3 moved by 0.00301 -0.01469 0.00000
S1 -0.00583 0.00340 -0.00593
S2 0.00047 -0.00108 0.00048
S3 -0.05696 0.12001 0.03972
S4 0.00182 0.00151 -0.00087
S5 0.00008 -0.00049 0.00140
S6 -0.00162 0.00162 -0.00192
S7 0.00028 0.00077 -0.00163
S8 -0.00046 -0.00098 0.00187
S9 -0.00170 0.00032 -0.00201
S10 0.00074 0.00254 -0.00147
S11 -0.00384 -0.03914 -0.04285
S12 -0.00170 -0.00056 0.00215
S13 0.00091 0.00125 0.00023
S14 -0.00751 -0.00612 -0.00497
S15 0.00266 -0.00255 0.00369
S16 0.00843 0.01413 -0.00257
S17 0.00070 0.00034 0.00130
S18 0.00019 -0.00023 0.00213
S19 -0.00022 0.00068 -0.00117
S20 0.00166 -0.00027 0.00017
S21 -0.00134 -0.00328 -0.00098
S22 -0.00040 0.00021 0.00028
S23 0.00021 -0.00136 -0.00206
S24 0.00038 -0.00254 0.00037
S25 0.00032 0.00079 -0.00015
S26 -0.00022 -0.00161 -0.00174
S27 0.00303 -0.00148 -0.00028
S28 -0.00012 -0.00144 0.00216
S29 0.00120 0.00067 0.00002
S30 -0.00116 -0.00051 -0.00114
S31 0.00178 -0.00250 -0.00117
S32 -0.00031 0.00120 0.00102
S33 -0.00126 0.00013 -0.00163
S34 -0.00003 0.00065 0.00077
S35 0.00027 -0.00009 -0.00200
S36 -0.00101 -0.00026 -0.00019
K1 -0.00352 -0.00546 -0.00097
K2 0.00074 -0.00034 -0.00063
K3 0.00102 -0.00002 0.00051
K4 0.00002 0.00184 0.00100
As1 -0.00103 -0.00201 0.00162
As2 -0.00004 -0.00301 -0.00086
As3 0.00000 0.00027 -0.00150
As4 0.06611 -0.07779 0.02800
As5 0.00450 0.00064 -0.01120
As6 0.00008 0.00180 -0.00063
As7 -0.00143 0.00038 -0.00155
As8 -0.00142 0.00110 -0.00248
As9 -0.00042 -0.00044 0.00202
As10 0.00089 0.00003 -0.00089
As11 -0.00063 -0.00077 -0.00070
As12 -0.00215 -0.00048 0.00267
Rb1 0.00004 -0.00025 0.00015
Rb2 -0.00178 -0.00101 0.00081
Rb3 0.00025 0.00079 -0.00051
Rb4 -0.00037 0.00000 0.00116
Ag1 0.00146 0.00002 0.00089
Ag2 -0.00078 0.00019 0.00059
Hg1 -0.00033 -0.00037 0.00103
Hg2 -0.00063 0.00115 0.00043

S3 moved by -0.00084 -0.00093 0.01495
S1 -0.00689 0.01452 0.01439
S2 0.00045 -0.00124 0.00006
S3 -0.03522 -0.04506 -0.19777
S4 0.00178 0.00147 -0.00084
S5 0.00007 -0.00043 0.00124
S6 -0.00179 0.00154 -0.00169
S7 0.00034 0.00083 -0.00161
S8 -0.00050 -0.00091 0.00190
S9 -0.00172 0.00024 -0.00190
S10 0.00081 0.00234 -0.00152
S11 0.01941 0.04608 0.16482
S12 -0.00178 -0.00051 0.00227
S13 0.00088 0.00033 0.00081
S14 0.00192 0.00019 -0.00531
S15 0.00141 -0.00116 0.00292
S16 -0.00200 0.00543 -0.00480
S17 0.00064 0.00012 0.00192
S18 0.00011 -0.00032 0.00242
S19 -0.00024 0.00062 -0.00121
S20 0.00168 -0.00029 0.00013
S21 -0.00307 -0.00215 0.00221
S22 -0.00041 0.00015 0.00060
S23 0.00056 -0.00143 -0.00249
S24 0.00029 -0.00196 0.00086
S25 0.00039 0.00095 0.00035
S26 -0.00022 -0.00119 -0.00176
S27 0.00110 0.00054 -0.00030
S28 -0.00026 -0.00022 0.00155
S29 0.00112 0.00104 -0.00013
S30 -0.00113 -0.00038 -0.00113
S31 0.00195 -0.00243 -0.00120
S32 -0.00033 0.00119 0.00117
S33 -0.00117 -0.00033 -0.00196
S34 -0.00004 0.00072 0.00082
S35 0.00048 0.00015 -0.00199
S36 -0.00100 -0.00019 -0.00019
K1 0.00031 0.00007 0.00089
K2 0.00076 -0.00054 -0.00064
K3 0.00099 -0.00028 0.00062
K4 0.00025 0.00081 0.00130
As1 -0.00097 -0.00241 0.00249
As2 -0.00004 -0.00285 -0.00096
As3 0.00003 0.00017 -0.00137
As4 0.01877 -0.02982 0.01217
As5 0.00935 0.01455 0.00605
As6 0.00009 0.00189 -0.00087
As7 -0.00135 0.00061 -0.00201
As8 -0.00094 0.00159 -0.00094
As9 -0.00056 -0.00069 0.00212
As10 0.00086 -0.00015 -0.00093
As11 -0.00023 -0.00125 -0.00080
As12 -0.00138 -0.00095 0.00184
Rb1 0.00020 0.00019 0.00121
Rb2 -0.00347 -0.00157 0.00335
Rb3 -0.00001 0.00114 0.00048
Rb4 -0.00028 -0.00007 0.00103
Ag1 0.00191 0.00035 0.00095
Ag2 -0.00076 0.00001 0.00071
Hg1 -0.00027 -0.00014 0.00085
Hg2 -0.00088 0.00108 -0.00018

S3 moved by 0.00084 0.00093 -0.01495
S1 0.00910 -0.01023 -0.01027
S2 0.00024 -0.00097 -0.00118
S3 0.03509 0.04330 0.18763
S4 0.00145 0.00089 -0.00016
S5 -0.00001 -0.00047 0.00057
S6 -0.00143 0.00193 -0.00164
S7 0.00032 0.00067 -0.00172
S8 -0.00057 -0.00102 0.00186
S9 -0.00194 -0.00027 -0.00196
S10 0.00067 0.00224 -0.00156
S11 -0.01830 -0.04346 -0.15731
S12 -0.00171 -0.00049 0.00229
S13 0.00045 0.00098 0.00003
S14 -0.00300 -0.00439 0.00090
S15 0.00155 -0.00130 0.00323
S16 0.00137 -0.00417 0.00757
S17 0.00074 0.00014 0.00183
S18 0.00003 -0.00007 0.00214
S19 -0.00020 0.00053 -0.00115
S20 0.00177 -0.00030 0.00009
S21 0.00243 -0.00130 -0.00412
S22 -0.00036 0.00021 0.00047
S23 -0.00011 -0.00127 -0.00245
S24 0.00025 -0.00214 0.00054
S25 0.00043 0.00003 0.00178
S26 -0.00012 -0.00072 -0.00157
S27 -0.00220 0.00288 0.00030
S28 -0.00082 0.00059 0.00234
S29 0.00112 0.00115 -0.00041
S30 -0.00114 -0.00024 -0.00106
S31 0.00190 -0.00240 -0.00121
S32 -0.00025 0.00134 0.00108
S33 -0.00184 0.00060 -0.00247
S34 -0.00009 0.00050 0.00079
S35 0.00001 0.00064 -0.00143
S36 -0.00085 -0.00038 -0.00039
K1 -0.00025 -0.00071 0.00021
K2 0.00072 -0.00069 -0.00085
K3 0.00096 -0.00041 0.00083
K4 0.00002 0.00090 0.00143
As1 0.00216 0.00107 0.00021
As2 -0.00012 -0.00286 -0.00079
As3 0.00002 0.00043 -0.00121
As4 -0.01834 0.02611 -0.01127
As5 -0.00942 -0.01014 -0.00514
As6 -0.00002 0.00179 -0.00065
As7 -0.00151 0.00062 -0.00186
As8 0.00000 0.00270 -0.00243
As9 0.00003 -0.00120 0.00178
As10 0.00087 -0.00002 -0.00093
As11 -0.00045 -0.00131 -0.00048
As12 -0.00001 -0.00018 -0.00155
Rb1 0.00028 0.00012 0.00026
Rb2 0.00162 0.00125 -0.00293
Rb3 0.00094 0.00005 -0.00075
Rb4 -0.00048 -0.00030 0.00013
Ag1 0.00068 -0.00073 0.00066
Ag2 -0.00059 -0.00016 0.00085
Hg1 -0.00027 -0.00037 0.00102
Hg2 -0.00079 0.00096 0.00008

S4 moved by 0.01500 -0.00005 0.00000
S1 0.00159 0.00252 0.00164
S2 0.00123 -0.00489 -0.00185
S3 0.00101 0.00178 0.00015
S4 -0.11365 -0.03445 0.01533
S5 0.00009 -0.00069 0.00144
S6 -0.00161 0.00171 -0.00153
S7 0.00025 0.00069 -0.00163
S8 -0.00054 -0.00093 0.00189
S9 0.01542 0.00410 0.00504
S10 0.00074 0.00228 -0.00158
S11 -0.00052 -0.00123 -0.00149
S12 -0.00173 -0.00049 0.00224
S13 0.00068 0.00073 0.00051
S14 -0.00053 -0.00201 -0.00207
S15 0.00132 -0.00112 0.00315
S16 0.00024 0.00109 0.00072
S17 0.00074 -0.00001 0.00183
S18 0.00007 -0.00020 0.00226
S19 -0.00024 0.00060 -0.00117
S20 0.00178 -0.00033 0.00012
S21 -0.00059 -0.00162 -0.00080
S22 -0.00038 0.00014 0.00047
S23 -0.00018 -0.00115 -0.00262
S24 0.00030 -0.00211 0.00057
S25 -0.00910 -0.00600 0.00674
S26 0.00167 -0.00167 -0.00144
S27 0.02329 -0.00261 0.00147
S28 -0.00049 0.00032 0.00158
S29 0.00132 0.00123 -0.00031
S30 -0.00121 -0.00040 -0.00108
S31 0.00192 -0.00242 -0.00120
S32 -0.00030 0.00126 0.00111
S33 -0.00128 -0.00006 -0.00154
S34 -0.00008 0.00063 0.00077
S35 -0.00253 0.00140 0.00118
S36 -0.00102 -0.00028 -0.00039
K1 0.00348 -0.00458 0.00436
K2 0.00065 -0.00045 -0.00074
K3 0.00066 0.00027 0.00043
K4 0.00057 0.00068 0.00203
As1 0.00097 -0.00004 -0.00735
As2 -0.00009 -0.00289 -0.00082
As3 0.00014 0.00048 -0.00134
As4 -0.00054 -0.00230 0.00077
As5 0.00004 0.00189 0.00012
As6 0.00003 0.00184 -0.00076
As7 -0.00147 0.00066 -0.00185
As8 -0.00040 0.00194 -0.00159
As9 -0.00092 0.00018 0.00170
As10 0.00098 0.00001 -0.00094
As11 -0.00040 -0.00133 -0.00046
As12 0.07746 0.04853 -0.02148
Rb1 -0.00011 -0.00039 0.00036
Rb2 -0.00097 -0.00026 0.00038
Rb3 0.00052 0.00055 -0.00015
Rb4 0.00231 -0.00135 -0.00418
Ag1 0.00123 -0.00012 0.00085
Ag2 -0.00067 -0.00009 0.00020
Hg1 -0.00026 -0.00017 0.00096
Hg2 -0.00090 0.00111 -0.00001

S4 moved by -0.01500 0.00005 0.00000
S1 0.00069 0.00179 0.00268
S2 -0.00056 0.00267 0.00076
S3 0.00070 0.00213 -0.00019
S4 0.12194 0.04036 -0.01509
S5 -0.00002 -0.00022 0.00037
S6 -0.00162 0.00177 -0.00180
S7 0.00042 0.00081 -0.00170
S8 -0.00055 -0.00100 0.00186
S9 -0.01928 -0.00457 -0.00963
S10 0.00074 0.00230 -0.00150
S11 -0.00031 -0.00134 -0.00133
S12 -0.00175 -0.00051 0.00231
S13 0.00065 0.00057 0.00034
S14 -0.00059 -0.00222 -0.00243
S15 0.00164 -0.00134 0.00298
S16 -0.00074 0.00019 0.00199
S17 0.00064 0.00027 0.00191
S18 0.00007 -0.00018 0.00231
S19 -0.00021 0.00055 -0.00118
S20 0.00167 -0.00026 0.00010
S21 0.00000 -0.00179 -0.00117
S22 -0.00039 0.00022 0.00062
S23 0.00063 -0.00155 -0.00231
S24 0.00024 -0.00200 0.00082
S25 0.00976 0.00707 -0.00450
S26 -0.00199 -0.00027 -0.00189
S27 -0.02484 0.00602 -0.00142
S28 -0.00060 0.00004 0.00231
S29 0.00092 0.00095 -0.00021
S30 -0.00106 -0.00022 -0.00110
S31 0.00194 -0.00240 -0.00120
S32 -0.00029 0.00126 0.00114
S33 -0.00173 0.00033 -0.00289
S34 -0.00005 0.00059 0.00085
S35 0.00296 -0.00069 -0.00476
S36 -0.00082 -0.00029 -0.00018
K1 -0.00342 0.00404 -0.00335
K2 0.00084 -0.00081 -0.00076
K3 0.00128 -0.00096 0.00101
K4 -0.00031 0.00103 0.00070
As1 0.00032 -0.00122 0.00997
As2 -0.00007 -0.00282 -0.00094
As3 -0.00009 0.00013 -0.00124
As4 0.00101 -0.00156 0.00014
As5 -0.00016 0.00222 0.00082
As6 0.00004 0.00183 -0.00077
As7 -0.00139 0.00056 -0.00202
As8 -0.00055 0.00236 -0.00180
As9 0.00039 -0.00205 0.00222
As10 0.00076 -0.00018 -0.00093
As11 -0.00029 -0.00122 -0.00082
As12 -0.08310 -0.05286 0.02140
Rb1 0.00059 0.00069 0.00108
Rb2 -0.00104 -0.00016 0.00026
Rb3 0.00040 0.00064 -0.00012
Rb4 -0.00311 0.00099 0.00531
Ag1 0.00138 -0.00027 0.00079
Ag2 -0.00068 -0.00005 0.00133
Hg1 -0.00028 -0.00035 0.00091
Hg2 -0.00077 0.00094 -0.00010

S4 moved by -0.00301 0.01469 0.00000
S1 0.00149 0.00234 0.00207
S2 -0.00619 0.00523 0.00374
S3 0.00123 0.00174 0.00024
S4 -0.01127 -0.07213 -0.05084
S5 -0.00013 -0.00061 0.00061
S6 -0.00159 0.00178 -0.00192
S7 0.00025 0.00068 -0.00164
S8 -0.00048 -0.00105 0.00185
S9 -0.00391 0.03072 0.03465
S10 0.00076 0.00238 -0.00140
S11 -0.00028 -0.00091 -0.00164
S12 -0.00173 -0.00048 0.00238
S13 0.00073 0.00082 0.00081
S14 -0.00056 -0.00170 -0.00235
S15 0.00145 -0.00099 0.00318
S16 -0.00005 0.00087 0.00103
S17 0.00059 0.00064 0.00192
S18 0.00007 -0.00008 0.00240
S19 -0.00023 0.00065 -0.00111
S20 0.00163 -0.00017 0.00018
S21 -0.00029 -0.00178 -0.00106
S22 -0.00049 0.00032 0.00066
S23 0.00034 -0.00166 -0.00274
S24 0.00027 -0.00191 0.00065
S25 -0.00198 -0.00026 0.00597
S26 -0.00081 0.00076 -0.00225
S27 -0.00804 -0.00870 -0.00039
S28 -0.00020 0.00038 0.00192
S29 0.00120 0.00178 -0.00094
S30 -0.00113 -0.00045 -0.00094
S31 0.00189 -0.00222 -0.00116
S32 -0.00026 0.00132 0.00101
S33 -0.00162 0.00065 -0.00273
S34 -0.00009 0.00054 0.00075
S35 0.00270 0.00097 -0.00371
S36 -0.00094 -0.00042 -0.00034
K1 -0.00558 0.00607 -0.00465
K2 0.00076 -0.00053 -0.00092
K3 0.00128 -0.00031 0.00111
K4 0.00037 0.00035 0.00217
As1 0.00573 -0.00126 0.01899
As2 -0.00002 -0.00288 -0.00088
As3 -0.00004 0.00041 -0.00142
As4 -0.00065 -0.00171 0.00005
As5 -0.00011 0.00154 0.00084
As6 0.00018 0.00161 -0.00083
As7 -0.00138 0.00027 -0.00214
As8 -0.00067 0.00156 -0.00172
As9 -0.00059 -0.00127 0.00140
As10 0.00093 0.00008 -0.00102
As11 0.00000 -0.00144 -0.00050
As12 0.03052 0.03791 -0.00780
Rb1 0.00043 -0.00011 0.00086
Rb2 -0.00098 -0.00045 0.00022
Rb3 0.00037 0.00015 0.00013
Rb4 -0.00204 -0.00005 0.00414
Ag1 0.00134 -0.00008 0.00094
Ag2 -0.00130 0.00084 0.00160
Hg1 -0.00023 -0.00021 0.00063
Hg2 -0.00068 0.00047 -0.00010

S4 moved by 0.00301 -0.01469 0.00000
S1 0.00078 0.00197 0.00227
S2 0.00682 -0.00739 -0.00475
S3 0.00050 0.00216 -0.00027
S4 0.01511 0.07434 0.04962
S5 0.00019 -0.00029 0.00119
S6 -0.00164 0.00171 -0.00142
S7 0.00041 0.00082 -0.00170
S8 -0.00059 -0.00088 0.00192
S9 0.00051 -0.03095 -0.03792
S10 0.00072 0.00220 -0.00168
S11 -0.00055 -0.00165 -0.00117
S12 -0.00176 -0.00051 0.00218
S13 0.00061 0.00047 0.00005
S14 -0.00056 -0.00253 -0.00216
S15 0.00151 -0.00148 0.00296
S16 -0.00048 0.00037 0.00170
S17 0.00080 -0.00038 0.00181
S18 0.00008 -0.00031 0.00216
S19 -0.00022 0.00050 -0.00125
S20 0.00182 -0.00042 0.00004
S21 -0.00029 -0.00163 -0.00091
S22 -0.00028 0.00004 0.00041
S23 0.00010 -0.00104 -0.00219
S24 0.00027 -0.00220 0.00074
S25 0.00264 0.00108 -0.00396
S26 0.00051 -0.00271 -0.00106
S27 0.00689 0.01213 0.00050
S28 -0.00089 -0.00001 0.00198
S29 0.00105 0.00042 0.00039
S30 -0.00114 -0.00018 -0.00126
S31 0.00196 -0.00260 -0.00125
S32 -0.00032 0.00121 0.00123
S33 -0.00139 -0.00037 -0.00170
S34 -0.00004 0.00069 0.00086
S35 -0.00223 -0.00015 0.00019
S36 -0.00091 -0.00015 -0.00025
K1 0.00541 -0.00652 0.00548
K2 0.00072 -0.00070 -0.00056
K3 0.00067 -0.00038 0.00034
K4 -0.00009 0.00137 0.00056
As1 -0.00459 -0.00001 -0.01604
As2 -0.00014 -0.00283 -0.00087
As3 0.00009 0.00018 -0.00115
As4 0.00112 -0.00210 0.00081
As5 -0.00001 0.00257 0.00011
As6 -0.00010 0.00207 -0.00069
As7 -0.00148 0.00095 -0.00173
As8 -0.00027 0.00275 -0.00168
As9 0.00009 -0.00066 0.00251
As10 0.00080 -0.00025 -0.00084
As11 -0.00068 -0.00111 -0.00077
As12 -0.03229 -0.03880 0.00774
Rb1 0.00005 0.00041 0.00059
Rb2 -0.00103 0.00003 0.00041
Rb3 0.00055 0.00105 -0.00040
Rb4 0.00127 -0.00029 -0.00300
Ag1 0.00127 -0.00032 0.00069
Ag2 -0.00005 -0.00098 -0.00007
Hg1 -0.00031 -0.00030 0.00124
Hg2 -0.00100 0.00158 0.00000

S4 moved by -0.00084 -0.00093 0.01495
S1 0.00071 0.00174 0.00283
S2 -0.00211 0.00277 -0.00277
S3 0.00068 0.00232 -0.00037
S4 0.02501 -0.04246 -0.21768
S5 -0.00009 -0.00046 0.00075
S6 -0.00165 0.00166 -0.00133
S7 0.00042 0.00072 -0.00158
S8 -0.00057 -0.00083 0.00171
S9 0.00045 0.04334 0.16832
S10 0.00075 0.00230 -0.00154
S11 -0.00047 -0.00152 -0.00128
S12 -0.00174 -0.00056 0.00227
S13 0.00063 0.00052 0.00027
S14 -0.00059 -0.00237 -0.00251
S15 0.00163 -0.00144 0.00288
S16 -0.00060 0.00033 0.00151
S17 0.00063 0.00028 0.00194
S18 0.00007 -0.00019 0.00232
S19 -0.00021 0.00062 -0.00118
S20 0.00167 -0.00033 0.00014
S21 -0.00001 -0.00214 -0.00103
S22 -0.00036 0.00024 0.00064
S23 0.00023 -0.00154 -0.00184
S24 0.00019 -0.00194 0.00085
S25 0.01252 0.00995 0.01517
S26 -0.00082 -0.00172 -0.00089
S27 -0.00344 0.00318 -0.00517
S28 -0.00067 0.00005 0.00230
S29 0.00102 0.00114 -0.00070
S30 -0.00100 -0.00011 -0.00103
S31 0.00195 -0.00247 -0.00116
S32 -0.00029 0.00123 0.00119
S33 -0.00180 0.00029 -0.00269
S34 -0.00009 0.00053 0.00088
S35 0.00419 0.00025 0.00039
S36 -0.00079 -0.00024 -0.00020
K1 0.00368 -0.00490 0.00377
K2 0.00087 -0.00078 -0.00074
K3 0.00112 -0.00066 0.00136
K4 -0.00036 0.00090 0.00052
As1 -0.00520 0.01254 0.01288
As2 -0.00005 -0.00268 -0.00118
As3 -0.00011 0.00036 -0.00133
As4 0.00053 -0.00232 0.00076
As5 -0.00013 0.00256 0.00068
As6 -0.00001 0.00187 -0.00077
As7 -0.00143 0.00060 -0.00202
As8 -0.00056 0.00252 -0.00178
As9 0.00069 -0.00071 0.00274
As10 0.00074 -0.00015 -0.00098
As11 -0.00028 -0.00146 -0.00088
As12 -0.02875 -0.02437 0.01128
Rb1 0.00080 0.00082 0.00130
Rb2 -0.00102 -0.00004 0.00024
Rb3 0.00044 0.00078 -0.00016
Rb4 -0.00557 0.00180 0.00805
Ag1 0.00134 -0.00027 0.00066
Ag2 -0.00116 -0.00008 0.00337
Hg1 -0.00028 -0.00042 0.00090
Hg2 -0.00075 0.00093 -0.00010

S4 moved by 0.00084 0.00093 -0.01495
S1 0.00159 0.00259 0.00149
S2 0.00270 -0.00489 0.00176
S3 0.00107 0.00158 0.00034
S4 -0.02269 0.03939 0.20516
S5 0.00016 -0.00045 0.00108
S6 -0.00157 0.00182 -0.00201
S7 0.00025 0.00078 -0.00175
S8 -0.00051 -0.00110 0.00204
S9 -0.00366 -0.03841 -0.16025
S10 0.00073 0.00227 -0.00154
S11 -0.00036 -0.00105 -0.00153
S12 -0.00175 -0.00043 0.00229
S13 0.00070 0.00077 0.00058
S14 -0.00052 -0.00186 -0.00199
S15 0.00133 -0.00103 0.00325
S16 0.00005 0.00091 0.00125
S17 0.00075 -0.00002 0.00180
S18 0.00007 -0.00020 0.00224
S19 -0.00024 0.00054 -0.00118
S20 0.00179 -0.00026 0.00008
S21 -0.00057 -0.00128 -0.00093
S22 -0.00041 0.00011 0.00043
S23 0.00020 -0.00116 -0.00308
S24 0.00035 -0.00216 0.00055
S25 -0.01160 -0.00889 -0.01339
S26 0.00048 -0.00020 -0.00242
S27 0.00248 0.00013 0.00513
S28 -0.00041 0.00031 0.00160
S29 0.00122 0.00105 0.00014
S30 -0.00126 -0.00052 -0.00116
S31 0.00190 -0.00235 -0.00125
S32 -0.00029 0.00130 0.00106
S33 -0.00121 -0.00002 -0.00175
S34 -0.00004 0.00069 0.00073
S35 -0.00369 0.00048 -0.00377
S36 -0.00106 -0.00033 -0.00038
K1 -0.00378 0.00444 -0.00281
K2 0.00061 -0.00046 -0.00076
K3 0.00083 -0.00002 0.00010
K4 0.00063 0.00081 0.00219
As1 0.00657 -0.01352 -0.01006
As2 -0.00011 -0.00303 -0.00057
As3 0.00016 0.00025 -0.00124
As4 -0.00009 -0.00149 0.00007
As5 0.00001 0.00156 0.00026
As6 0.00009 0.00180 -0.00075
As7 -0.00143 0.00062 -0.00185
As8 -0.00039 0.00180 -0.00161
As9 -0.00118 -0.00115 0.00116
As10 0.00099 -0.00002 -0.00089
As11 -0.00040 -0.00110 -0.00039
As12 0.02735 0.02331 -0.01073
Rb1 -0.00032 -0.00052 0.00015
Rb2 -0.00099 -0.00037 0.00039
Rb3 0.00048 0.00042 -0.00011
Rb4 0.00506 -0.00227 -0.00722
Ag1 0.00127 -0.00012 0.00098
Ag2 -0.00016 -0.00006 -0.00192
Hg1 -0.00026 -0.00009 0.00096
Hg2 -0.00092 0.00111 0.00000

S5 moved by 0.01500 -0.00005 0.00000
S1 0.00127 0.00218 0.00246
S2 0.00364 -0.00382 0.00438
S3 0.00090 0.00190 0.00002
S4 0.00167 0.00103 -0.00062
S5 -0.05488 -0.00815 -0.01211
S6 -0.00076 0.00177 -0.00148
S7 0.00171 0.00697 -0.00410
S8 -0.00544 -0.00206 -0.00873
S9 -0.00262 0.00090 -0.00163
S10 0.00331 0.00077 -0.00213
S11 -0.00042 -0.00120 -0.00140
S12 0.00018 -0.00257 0.00115
S13 0.00067 0.00067 0.00039
S14 -0.00055 -0.00209 -0.00226
S15 0.00148 -0.00125 0.00313
S16 -0.00023 0.00059 0.00143
S17 0.00057 0.00024 0.00192
S18 -0.00003 -0.00014 0.00241
S19 0.00089 0.00106 -0.00138
S20 0.00272 0.00028 0.00117
S21 -0.00027 -0.00166 -0.00098
S22 -0.00028 -0.00003 0.00062
S23 0.00022 -0.00135 -0.00246
S24 0.00037 -0.00238 0.00077
S25 0.00042 0.00046 0.00109
S26 -0.00017 -0.00093 -0.00169
S27 -0.00047 0.00169 -0.00012
S28 -0.00054 0.00022 0.00190
S29 0.00552 0.00099 0.00235
S30 -0.00234 -0.00001 -0.00101
S31 0.00191 -0.00233 -0.00118
S32 -0.00021 0.00132 0.00104
S33 -0.00151 0.00017 -0.00223
S34 0.00150 -0.00501 0.00248
S35 0.00030 0.00023 -0.00163
S36 -0.00566 0.00226 0.00725
K1 0.00000 -0.00029 0.00039
K2 0.00033 -0.00065 -0.00077
K3 0.00152 -0.00224 -0.00014
K4 0.00022 0.00076 0.00136
As1 0.00117 -0.00186 0.00138
As2 -0.00185 -0.00289 -0.00167
As3 0.01995 -0.00066 0.00568
As4 0.00011 -0.00192 0.00027
As5 -0.00009 0.00201 0.00052
As6 0.00000 0.00172 -0.00087
As7 -0.00230 -0.00022 -0.00305
As8 -0.00047 0.00218 -0.00171
As9 -0.00022 -0.00099 0.00196
As10 0.00485 -0.00041 -0.00138
As11 -0.00088 -0.00185 -0.00098
As12 -0.00069 -0.00058 0.00010
Rb1 0.00023 0.00112 0.00029
Rb2 -0.00094 -0.00027 0.00031
Rb3 0.00047 0.00061 -0.00014
Rb4 -0.00007 -0.00011 0.00064
Ag1 0.00094 -0.00031 -0.00003
Ag2 0.02598 0.01515 0.00807
Hg1 -0.00037 -0.00018 0.00108
Hg2 -0.00077 0.00116 -0.00014

S5 moved by -0.01500 0.00005 0.00000
S1 0.00100 0.00213 0.00188
S2 -0.00298 0.00160 -0.00547
S3 0.00084 0.00199 -0.00005
S4 0.00155 0.00134 -0.00036
S5 0.05746 0.00778 0.01557
S6 -0.00249 0.00171 -0.00183
S7 -0.00101 -0.00553 0.00081
S8 0.00431 0.00012 0.01249
S9 -0.00104 -0.00092 -0.00224
S10 -0.00182 0.00385 -0.00091
S11 -0.00041 -0.00137 -0.00140
S12 -0.00368 0.00161 0.00341
S13 0.00066 0.00062 0.00047
S14 -0.00057 -0.00214 -0.00225
S15 0.00148 -0.00121 0.00302
S16 -0.00031 0.00065 0.00132
S17 0.00082 0.00003 0.00180
S18 0.00018 -0.00025 0.00215
S19 -0.00133 0.00013 -0.00095
S20 0.00075 -0.00086 -0.00093
S21 -0.00031 -0.00175 -0.00098
S22 -0.00049 0.00038 0.00045
S23 0.00023 -0.00135 -0.00247
S24 0.00016 -0.00172 0.00062
S25 0.00040 0.00053 0.00107
S26 -0.00017 -0.00098 -0.00163
S27 -0.00061 0.00172 0.00013
S28 -0.00054 0.00015 0.00200
S29 -0.00333 0.00115 -0.00299
S30 0.00006 -0.00065 -0.00117
S31 0.00195 -0.00247 -0.00123
S32 -0.00038 0.00120 0.00119
S33 -0.00150 0.00010 -0.00220
S34 -0.00163 0.00614 -0.00082
S35 0.00019 0.00058 -0.00179
S36 0.00372 -0.00277 -0.00778
K1 0.00005 -0.00037 0.00069
K2 0.00115 -0.00058 -0.00072
K3 0.00041 0.00158 0.00161
K4 0.00005 0.00095 0.00137
As1 0.00007 0.00054 0.00125
As2 0.00168 -0.00282 -0.00011
As3 -0.01994 0.00157 -0.00914
As4 0.00035 -0.00189 0.00057
As5 -0.00002 0.00210 0.00043
As6 0.00008 0.00194 -0.00065
As7 -0.00057 0.00147 -0.00078
As8 -0.00047 0.00213 -0.00170
As9 -0.00031 -0.00090 0.00194
As10 -0.00311 0.00025 -0.00046
As11 0.00021 -0.00072 -0.00024
As12 -0.00070 -0.00054 0.00016
Rb1 0.00020 -0.00083 0.00118
Rb2 -0.00107 -0.00014 0.00031
Rb3 0.00046 0.00059 -0.00014
Rb4 -0.00070 -0.00026 0.00051
Ag1 0.00167 -0.00009 0.00165
Ag2 -0.02956 -0.01609 -0.00750
Hg1 -0.00017 -0.00032 0.00079
Hg2 -0.00091 0.00088 0.00005

S5 moved by -0.00301 0.01469 0.00000
S1 0.00117 0.00209 0.00221
S2 -0.00157 0.00134 -0.00423
S3 0.00088 0.00200 0.00000
S4 0.00137 0.00100 -0.00050
S5 0.00320 -0.08187 0.07113
S6 -0.00155 0.00079 -0.00095
S7 0.00476 0.00277 -0.00186
S8 -0.00201 0.00497 -0.01063
S9 -0.00094 -0.00090 -0.00204
S10 -0.00185 0.00413 -0.00063
S11 -0.00041 -0.00124 -0.00145
S12 -0.00502 0.00226 0.00292
S13 0.00068 0.00097 0.00060
S14 -0.00059 -0.00184 -0.00238
S15 0.00152 -0.00101 0.00304
S16 -0.00030 0.00068 0.00131
S17 0.00070 0.00054 0.00105
S18 0.00055 0.00043 0.00243
S19 0.00046 0.00082 -0.00152
S20 0.00199 -0.00043 0.00059
S21 -0.00031 -0.00169 -0.00104
S22 -0.00060 0.00130 0.00077
S23 0.00020 -0.00124 -0.00243
S24 0.00022 -0.00126 0.00096
S25 0.00038 0.00029 0.00014
S26 -0.00014 -0.00091 -0.00108
S27 -0.00048 0.00147 -0.00002
S28 -0.00059 0.00036 0.00196
S29 0.00255 0.00479 0.00136
S30 -0.00072 0.00090 -0.00166
S31 0.00152 -0.00193 -0.00102
S32 -0.00024 0.00146 0.00112
S33 -0.00147 0.00024 -0.00215
S34 -0.00407 0.00733 -0.00197
S35 -0.00007 0.00031 -0.00182
S36 0.00245 0.00113 -0.01242
K1 0.00004 -0.00023 0.00066
K2 0.00087 -0.00150 -0.00045
K3 -0.00141 0.01083 0.00635
K4 0.00018 0.00062 0.00112
As1 0.00043 0.00055 0.00248
As2 0.00024 0.00038 -0.00126
As3 -0.00521 0.04165 -0.05236
As4 0.00021 -0.00187 0.00053
As5 -0.00005 0.00192 0.00053
As6 0.00025 0.00120 -0.00041
As7 -0.00155 0.00197 0.00230
As8 -0.00046 0.00182 -0.00175
As9 -0.00029 -0.00094 0.00161
As10 -0.00048 -0.00355 -0.00128
As11 -0.00004 -0.00255 -0.00031
As12 -0.00058 -0.00016 0.00058
Rb1 0.00183 0.00285 -0.00160
Rb2 -0.00105 -0.00038 0.00006
Rb3 0.00042 0.00025 -0.00004
Rb4 -0.00040 0.00019 0.00126
Ag1 0.00082 -0.00018 -0.00006
Ag2 0.00546 -0.00048 0.00265
Hg1 -0.00023 -0.00200 -0.00026
Hg2 -0.00066 -0.00044 -0.00014

S5 moved by 0.00301 -0.01469 0.00000
S1 0.00111 0.00222 0.00211
S2 0.00221 -0.00352 0.00308
S3 0.00086 0.00189 -0.00003
S4 0.00186 0.00136 -0.00049
S5 -0.00331 0.08085 -0.07085
S6 -0.00169 0.00269 -0.00239
S7 -0.00414 -0.00125 -0.00141
S8 0.00087 -0.00699 0.01449
S9 -0.00271 0.00085 -0.00181
S10 0.00330 0.00046 -0.00244
S11 -0.00042 -0.00133 -0.00136
S12 0.00143 -0.00314 0.00164
S13 0.00066 0.00032 0.00026
S14 -0.00053 -0.00239 -0.00213
S15 0.00144 -0.00145 0.00309
S16 -0.00025 0.00056 0.00144
S17 0.00069 -0.00029 0.00268
S18 -0.00040 -0.00082 0.00213
S19 -0.00090 0.00034 -0.00084
S20 0.00147 -0.00014 -0.00037
S21 -0.00027 -0.00173 -0.00093
S22 -0.00018 -0.00093 0.00030
S23 0.00025 -0.00146 -0.00251
S24 0.00031 -0.00283 0.00045
S25 0.00044 0.00069 0.00199
S26 -0.00020 -0.00100 -0.00225
S27 -0.00060 0.00193 0.00003
S28 -0.00049 0.00000 0.00193
S29 -0.00027 -0.00257 -0.00187
S30 -0.00156 -0.00152 -0.00054
S31 0.00233 -0.00289 -0.00138
S32 -0.00034 0.00107 0.00113
S33 -0.00154 0.00003 -0.00228
S34 0.00401 -0.00618 0.00365
S35 0.00055 0.00050 -0.00160
S36 -0.00428 -0.00178 0.01206
K1 0.00001 -0.00043 0.00043
K2 0.00061 0.00026 -0.00103
K3 0.00346 -0.01200 -0.00529
K4 0.00009 0.00109 0.00160
As1 0.00081 -0.00183 0.00022
As2 -0.00041 -0.00607 -0.00049
As3 0.00528 -0.04079 0.05121
As4 0.00026 -0.00193 0.00032
As5 -0.00007 0.00219 0.00042
As6 -0.00016 0.00247 -0.00111
As7 -0.00135 -0.00066 -0.00607
As8 -0.00048 0.00249 -0.00164
As9 -0.00024 -0.00095 0.00230
As10 0.00223 0.00338 -0.00059
As11 -0.00064 -0.00002 -0.00097
As12 -0.00081 -0.00095 -0.00031
Rb1 -0.00128 -0.00247 0.00294
Rb2 -0.00096 -0.00003 0.00058
Rb3 0.00050 0.00095 -0.00023
Rb4 -0.00036 -0.00056 -0.00011
Ag1 0.00181 -0.00020 0.00171
Ag2 -0.00667 0.00055 -0.00105
Hg1 -0.00031 0.00148 0.00210
Hg2 -0.00101 0.00247 0.00005

S5 moved by -0.00084 -0.00093 0.01495
S1 0.00180 0.00245 0.00466
S2 0.00525 -0.00551 0.00742
S3 0.00105 0.00148 0.00030
S4 0.00216 0.00102 -0.00063
S5 -0.01042 0.07755 -0.19938
S6 0.00044 0.00264 -0.00173
S7 -0.00422 -0.00317 -0.00524
S8 -0.00381 -0.00955 0.01611
S9 -0.00362 0.00221 -0.00136
S10 -0.00202 0.00542 0.00106
S11 -0.00053 -0.00082 -0.00103
S12 -0.00160 -0.00044 0.00441
S13 0.00064 0.00053 0.00091
S14 -0.00058 -0.00235 -0.00203
S15 0.00150 -0.00113 0.00331
S16 -0.00017 0.00029 0.00159
S17 0.00068 0.00052 0.00100
S18 0.00001 -0.00027 0.00192
S19 -0.00072 0.00144 -0.00052
S20 0.00209 -0.00024 0.00082
S21 -0.00014 -0.00146 -0.00069
S22 -0.00052 -0.00028 -0.00016
S23 0.00017 -0.00127 -0.00247
S24 0.00090 -0.00176 -0.00060
S25 0.00051 0.00078 0.00320
S26 -0.00016 -0.00062 -0.00076
S27 -0.00069 0.00207 0.00022
S28 -0.00055 0.00029 0.00213
S29 0.00247 0.00194 -0.00320
S30 -0.00123 -0.00179 -0.00006
S31 0.00190 -0.00214 -0.00117
S32 -0.00026 0.00133 0.00019
S33 -0.00150 0.00024 -0.00216
S34 0.00153 -0.00205 -0.00101
S35 0.00080 0.00062 -0.00156
S36 0.00610 -0.01058 0.00365
K1 -0.00004 0.00003 -0.00082
K2 0.00075 0.00019 -0.00137
K3 0.00013 0.00320 0.00429
K4 0.00016 0.00054 0.00139
As1 0.00150 -0.00347 -0.00182
As2 0.00095 -0.00447 0.00118
As3 0.00507 -0.06093 0.16714
As4 -0.00066 -0.00188 -0.00153
As5 -0.00015 0.00189 0.00061
As6 0.00030 0.00164 -0.00082
As7 -0.00149 -0.00042 -0.00269
As8 -0.00048 0.00196 -0.00221
As9 -0.00024 -0.00120 0.00121
As10 0.00112 0.00355 -0.00049
As11 -0.00039 -0.00178 0.00321
As12 -0.00090 -0.00167 -0.00087
Rb1 -0.00072 -0.00098 0.00224
Rb2 -0.00101 -0.00061 -0.00008
Rb3 0.00046 0.00070 -0.00011
Rb4 -0.00035 0.00001 -0.00092
Ag1 -0.00045 -0.00065 -0.00166
Ag2 0.00037 0.00490 0.00469
Hg1 -0.00017 0.00089 0.00161
Hg2 -0.00100 0.00112 0.00069

S5 moved by 0.00084 0.00093 -0.01495
S1 0.00049 0.00186 -0.00031
S2 -0.00461 0.00334 -0.00852
S3 0.00069 0.00241 -0.00033
S4 0.00106 0.00135 -0.00036
S5 0.00957 -0.07277 0.19019
S6 -0.00365 0.00087 -0.00163
S7 0.00480 0.00460 0.00185
S8 0.00250 0.00731 -0.01208
S9 -0.00002 -0.00227 -0.00249
S10 0.00340 -0.00075 -0.00402
S11 -0.00030 -0.00174 -0.00177
S12 -0.00185 -0.00057 0.00016
S13 0.00069 0.00077 -0.00006
S14 -0.00054 -0.00187 -0.00248
S15 0.00147 -0.00133 0.00283
S16 -0.00037 0.00095 0.00115
S17 0.00071 -0.00026 0.00275
S18 0.00013 -0.00013 0.00264
S19 0.00027 -0.00027 -0.00180
S20 0.00136 -0.00035 -0.00059
S21 -0.00044 -0.00195 -0.00127
S22 -0.00025 0.00062 0.00123
S23 0.00028 -0.00143 -0.00247
S24 -0.00034 -0.00236 0.00198
S25 0.00031 0.00020 -0.00106
S26 -0.00018 -0.00129 -0.00256
S27 -0.00039 0.00134 -0.00020
S28 -0.00054 0.00007 0.00177
S29 -0.00021 0.00023 0.00267
S30 -0.00104 0.00115 -0.00212
S31 0.00196 -0.00268 -0.00124
S32 -0.00033 0.00119 0.00205
S33 -0.00151 0.00003 -0.00227
S34 -0.00165 0.00323 0.00258
S35 -0.00031 0.00019 -0.00185
S36 -0.00772 0.00974 -0.00417
K1 0.00010 -0.00068 0.00190
K2 0.00073 -0.00141 -0.00011
K3 0.00185 -0.00410 -0.00291
K4 0.00011 0.00117 0.00134
As1 -0.00028 0.00217 0.00449
As2 -0.00109 -0.00128 -0.00289
As3 -0.00381 0.05651 -0.15876
As4 0.00111 -0.00192 0.00236
As5 0.00004 0.00221 0.00034
As6 -0.00022 0.00204 -0.00071
As7 -0.00138 0.00161 -0.00124
As8 -0.00046 0.00235 -0.00118
As9 -0.00028 -0.00069 0.00269
As10 0.00062 -0.00368 -0.00137
As11 -0.00031 -0.00076 -0.00443
As12 -0.00050 0.00056 0.00114
Rb1 0.00125 0.00146 -0.00092
Rb2 -0.00100 0.00019 0.00071
Rb3 0.00047 0.00049 -0.00016
Rb4 -0.00042 -0.00038 0.00206
Ag1 0.00299 0.00020 0.00318
Ag2 -0.00192 -0.00507 -0.00322
Hg1 -0.00037 -0.00138 0.00028
Hg2 -0.00067 0.00094 -0.00078

S6 moved by 0.01500 -0.00005 0.00000
S1 0.00782 0.00332 0.00432
S2 0.00049 -0.00118 -0.00039
S3 0.00091 0.00198 -0.00020
S4 0.00162 0.00121 -0.00053
S5 0.00090 -0.00020 0.00299
S6 -0.11783 0.02118 0.01893
S7 0.00194 0.00006 -0.00330
S8 0.00460 -0.00351 0.00055
S9 -0.00189 -0.00004 -0.00195
S10 -0.00536 0.00089 -0.01211
S11 -0.00044 -0.00107 -0.00125
S12 0.00173 0.00748 -0.00067
S13 0.00070 0.00067 0.00049
S14 -0.00057 -0.00209 -0.00219
S15 0.00145 -0.00118 0.00306
S16 -0.00097 0.00031 0.00167
S17 -0.00045 0.00008 0.00222
S18 0.00002 -0.00014 0.00217
S19 -0.00279 0.00165 0.00888
S20 0.00136 -0.00612 0.00105
S21 0.00024 -0.00123 -0.00077
S22 -0.00027 0.00044 0.00057
S23 0.00024 -0.00132 -0.00249
S24 0.00022 -0.00194 0.00080
S25 0.00050 0.00074 0.00083
S26 -0.00017 -0.00092 -0.00159
S27 -0.00053 0.00171 -0.00001
S28 -0.00051 0.00022 0.00192
S29 0.00117 0.00122 -0.00017
S30 -0.00133 -0.00011 -0.00086
S31 0.00204 -0.00261 -0.00126
S32 -0.00023 0.00132 0.00119
S33 -0.00153 0.00015 -0.00223
S34 0.00166 0.00362 0.00250
S35 0.00033 0.00033 -0.00170
S36 0.00036 0.00077 0.00048
K1 -0.00091 -0.00012 0.00163
K2 0.00081 -0.00072 -0.00071
K3 0.00093 -0.00047 0.00063
K4 0.00014 0.00081 0.00134
As1 0.00056 -0.00066 0.00130
As2 0.01940 -0.00423 0.00159
As3 0.00070 -0.00089 0.00036
As4 0.00107 -0.00210 0.00157
As5 -0.00009 0.00189 0.00038
As6 -0.00007 0.00179 -0.00075
As7 0.00334 -0.00050 -0.00194
As8 -0.00049 0.00205 -0.00164
As9 -0.00027 -0.00099 0.00190
As10 -0.00018 -0.00071 -0.00197
As11 -0.00009 -0.00138 -0.00081
As12 -0.00069 -0.00057 0.00036
Rb1 0.00009 0.00027 0.00056
Rb2 -0.00135 -0.00033 0.00028
Rb3 0.00045 0.00053 -0.00019
Rb4 -0.00068 -0.00030 0.00069
Ag1 0.08402 -0.01981 -0.02738
Ag2 -0.00089 0.00006 0.00094
Hg1 -0.00022 -0.00028 0.00094
Hg2 -0.00100 0.00094 -0.00006

S6 moved by -0.01500 0.00005 0.00000
S1 -0.00568 0.00100 0.00014
S2 0.00018 -0.00104 -0.00073
S3 0.00082 0.00193 0.00016
S4 0.00161 0.00115 -0.00046
S5 -0.00083 -0.00070 -0.00124
S6 0.12059 -0.01855 -0.02456
S7 -0.00127 0.00143 -0.00003
S8 -0.00564 0.00147 0.00311
S9 -0.00177 0.00000 -0.00191
S10 0.00677 0.00368 0.00900
S11 -0.00039 -0.00151 -0.00157
S12 -0.00520 -0.00840 0.00517
S13 0.00063 0.00062 0.00037
S14 -0.00056 -0.00215 -0.00233
S15 0.00151 -0.00129 0.00308
S16 0.00042 0.00092 0.00108
S17 0.00183 0.00019 0.00151
S18 0.00012 -0.00025 0.00240
S19 0.00235 -0.00048 -0.01123
S20 0.00212 0.00559 -0.00089
S21 -0.00082 -0.00218 -0.00120
S22 -0.00050 -0.00009 0.00050
S23 0.00021 -0.00138 -0.00245
S24 0.00032 -0.00217 0.00059
S25 0.00032 0.00024 0.00133
S26 -0.00018 -0.00099 -0.00175
S27 -0.00056 0.00170 0.00002
S28 -0.00057 0.00014 0.00197
S29 0.00107 0.00097 -0.00037
S30 -0.00094 -0.00051 -0.00132
S31 0.00181 -0.00222 -0.00114
S32 -0.00035 0.00120 0.00105
S33 -0.00148 0.00012 -0.00220
S34 -0.00180 -0.00245 -0.00090
S35 0.00016 0.00047 -0.00172
S36 -0.00219 -0.00135 -0.00106
K1 0.00095 -0.00057 -0.00064
K2 0.00068 -0.00051 -0.00078
K3 0.00102 -0.00022 0.00083
K4 0.00013 0.00091 0.00139
As1 0.00067 -0.00063 0.00139
As2 -0.01958 -0.00194 -0.00241
As3 -0.00076 0.00147 -0.00303
As4 -0.00054 -0.00168 -0.00065
As5 -0.00002 0.00224 0.00057
As6 0.00014 0.00188 -0.00078
As7 -0.00620 0.00173 -0.00193
As8 -0.00045 0.00227 -0.00175
As9 -0.00026 -0.00090 0.00201
As10 0.00192 0.00052 0.00006
As11 -0.00059 -0.00117 -0.00045
As12 -0.00070 -0.00055 -0.00010
Rb1 0.00039 0.00003 0.00089
Rb2 -0.00067 -0.00007 0.00035
Rb3 0.00047 0.00067 -0.00008
Rb4 -0.00009 -0.00009 0.00047
Ag1 -0.08719 0.02080 0.03069
Ag2 -0.00047 -0.00020 0.00061
Hg1 -0.00031 -0.00022 0.00092
Hg2 -0.00067 0.00110 -0.00004

S6 moved by -0.00301 0.01469 0.00000
S1 -0.00040 -0.00048 0.00284
S2 0.00038 -0.00125 -0.00079
S3 0.00060 0.00201 -0.00018
S4 0.00158 0.00121 -0.00057
S5 -0.00012 -0.00144 0.00129
S6 0.04165 -0.07284 0.06915
S7 -0.00215 0.00361 -0.00054
S8 -0.00299 0.00063 0.00307
S9 -0.00183 -0.00005 -0.00200
S10 0.00217 0.00609 -0.00805
S11 -0.00036 -0.00170 -0.00164
S12 0.00113 0.00169 0.00167
S13 0.00073 0.00092 0.00053
S14 -0.00062 -0.00214 -0.00264
S15 0.00151 -0.00116 0.00311
S16 0.00032 0.00083 0.00114
S17 0.00112 0.00115 0.00090
S18 0.00027 0.00029 0.00256
S19 0.00232 0.00512 -0.01704
S20 -0.00205 0.00746 -0.00124
S21 -0.00057 -0.00212 -0.00110
S22 0.00004 0.00077 0.00107
S23 0.00019 -0.00116 -0.00244
S24 0.00015 -0.00170 0.00097
S25 0.00030 0.00080 0.00091
S26 -0.00017 -0.00085 -0.00165
S27 -0.00049 0.00168 -0.00012
S28 -0.00059 0.00024 0.00199
S29 0.00098 0.00125 -0.00014
S30 -0.00084 0.00032 -0.00196
S31 0.00138 -0.00179 -0.00088
S32 -0.00013 0.00155 0.00131
S33 -0.00145 0.00030 -0.00219
S34 0.00107 0.00115 0.00164
S35 0.00023 0.00039 -0.00178
S36 0.00174 0.00125 0.00112
K1 0.00000 -0.00149 0.00081
K2 0.00077 -0.00111 -0.00070
K3 0.00095 -0.00034 0.00045
K4 0.00014 0.00079 0.00135
As1 0.00061 -0.00057 0.00169
As2 -0.00556 0.04104 -0.06181
As3 -0.00104 0.00333 -0.00214
As4 0.00023 -0.00219 0.00083
As5 -0.00001 0.00235 0.00068
As6 0.00008 0.00080 -0.00088
As7 -0.00348 -0.00207 -0.00194
As8 -0.00049 0.00203 -0.00214
As9 -0.00027 -0.00116 0.00203
As10 -0.00024 -0.00022 0.00240
As11 -0.00034 -0.00169 -0.00125
As12 -0.00078 -0.00067 0.00036
Rb1 0.00030 0.00048 0.00141
Rb2 -0.00091 -0.00047 -0.00007
Rb3 0.00042 0.00047 0.00006
Rb4 -0.00044 -0.00056 0.00119
Ag1 -0.03366 0.01094 0.00887
Ag2 -0.00047 0.00000 0.00054
Hg1 -0.00033 -0.00162 0.00030
Hg2 -0.00063 -0.00012 -0.00037

S6 moved by 0.00301 -0.01469 0.00000
S1 0.00267 0.00477 0.00155
S2 0.00029 -0.00097 -0.00033
S3 0.00114 0.00189 0.00015
S4 0.00165 0.00116 -0.00042
S5 0.00018 0.00054 0.00052
S6 -0.04468 0.07670 -0.07001
S7 0.00290 -0.00223 -0.00282
S8 0.00195 -0.00258 0.00067
S9 -0.00184 0.00001 -0.00186
S10 -0.00068 -0.00150 0.00488
S11 -0.00047 -0.00086 -0.00117
S12 -0.00459 -0.00270 0.00288
S13 0.00060 0.00037 0.00033
S14 -0.00050 -0.00209 -0.00187
S15 0.00145 -0.00130 0.00303
S16 -0.00086 0.00042 0.00160
S17 0.00028 -0.00089 0.00283
S18 -0.00013 -0.00068 0.00201
S19 -0.00282 -0.00376 0.01438
S20 0.00542 -0.00791 0.00136
S21 0.00000 -0.00130 -0.00086
S22 -0.00081 -0.00042 0.00000
S23 0.00026 -0.00154 -0.00249
S24 0.00039 -0.00240 0.00043
S25 0.00051 0.00016 0.00122
S26 -0.00017 -0.00106 -0.00168
S27 -0.00060 0.00173 0.00013
S28 -0.00049 0.00012 0.00190
S29 0.00126 0.00094 -0.00040
S30 -0.00143 -0.00094 -0.00022
S31 0.00247 -0.00303 -0.00152
S32 -0.00044 0.00097 0.00093
S33 -0.00156 -0.00003 -0.00224
S34 -0.00122 0.00006 -0.00002
S35 0.00026 0.00041 -0.00164
S36 -0.00361 -0.00182 -0.00172
K1 0.00005 0.00080 0.00015
K2 0.00071 -0.00012 -0.00079
K3 0.00100 -0.00035 0.00101
K4 0.00013 0.00092 0.00138
As1 0.00062 -0.00072 0.00099
As2 0.00567 -0.04681 0.05828
As3 0.00111 -0.00276 -0.00043
As4 0.00021 -0.00161 0.00001
As5 -0.00011 0.00176 0.00028
As6 0.00000 0.00286 -0.00065
As7 0.00057 0.00329 -0.00193
As8 -0.00046 0.00229 -0.00125
As9 -0.00026 -0.00073 0.00188
As10 0.00200 0.00001 -0.00434
As11 -0.00034 -0.00087 -0.00002
As12 -0.00062 -0.00044 -0.00009
Rb1 0.00018 -0.00017 0.00004
Rb2 -0.00109 0.00006 0.00071
Rb3 0.00050 0.00073 -0.00033
Rb4 -0.00033 0.00019 -0.00004
Ag1 0.03583 -0.01171 -0.00725
Ag2 -0.00089 -0.00015 0.00101
Hg1 -0.00020 0.00113 0.00156
Hg2 -0.00105 0.00217 0.00028

S6 moved by -0.00084 -0.00093 0.01495
S1 -0.00469 0.00392 0.00626
S2 0.00031 -0.00103 0.00146
S3 0.00059 0.00215 -0.00002
S4 0.00175 0.00095 -0.00016
S5 0.00016 0.00036 0.00076
S6 0.02537 0.07740 -0.20150
S7 -0.00014 0.00096 -0.00065
S8 -0.00358 0.00122 0.00503
S9 -0.00186 0.00013 -0.00177
S10 -0.00795 -0.00571 0.00238
S11 -0.00026 -0.00063 -0.00135
S12 -0.00387 -0.00470 0.00059
S13 0.00082 0.00113 -0.00065
S14 -0.00045 -0.00141 -0.00083
S15 0.00145 -0.00099 0.00294
S16 -0.00013 0.00056 0.00220
S17 0.00107 -0.00092 0.00311
S18 0.00005 -0.00077 0.00145
S19 0.00325 -0.00600 0.00528
S20 0.00442 -0.00371 -0.00259
S21 -0.00040 -0.00032 -0.00069
S22 -0.00067 -0.00037 -0.00013
S23 0.00027 -0.00156 -0.00243
S24 0.00020 -0.00207 0.00076
S25 0.00057 -0.00058 0.00309
S26 -0.00017 -0.00110 -0.00117
S27 -0.00072 0.00176 0.00034
S28 -0.00047 0.00039 0.00186
S29 0.00120 0.00133 0.00017
S30 -0.00114 -0.00039 -0.00181
S31 0.00235 -0.00294 -0.00145
S32 -0.00026 0.00140 0.00131
S33 -0.00158 -0.00003 -0.00223
S34 -0.00108 -0.00100 0.00168
S35 0.00044 0.00041 -0.00150
S36 0.00047 0.00244 0.00257
K1 0.00123 0.00163 0.01841
K2 0.00072 -0.00013 -0.00019
K3 0.00103 -0.00044 0.00002
K4 0.00013 0.00079 0.00084
As1 0.00042 -0.00135 -0.00029
As2 -0.00036 -0.06771 0.15225
As3 0.00144 -0.00025 0.00109
As4 0.00117 -0.00245 -0.00378
As5 0.00022 0.00046 0.00004
As6 0.00000 0.00295 -0.00039
As7 -0.00227 0.00415 -0.00234
As8 -0.00052 0.00186 -0.00095
As9 -0.00032 -0.00075 0.00153
As10 0.00160 -0.00057 -0.00193
As11 -0.00039 -0.00159 -0.00064
As12 -0.00068 -0.00121 -0.00056
Rb1 0.00023 0.00024 -0.00071
Rb2 -0.00094 -0.00098 0.00196
Rb3 0.00054 0.00043 -0.00077
Rb4 -0.00025 0.00150 0.00033
Ag1 -0.01612 0.00160 0.01185
Ag2 -0.00055 -0.00035 -0.00076
Hg1 -0.00062 0.00006 0.00253
Hg2 -0.00104 0.00184 0.00015

S6 moved by 0.00084 0.00093 -0.01495
S1 0.00692 0.00043 -0.00185
S2 0.00036 -0.00119 -0.00258
S3 0.00114 0.00175 -0.00001
S4 0.00148 0.00141 -0.00083
S5 -0.00009 -0.00127 0.00109
S6 -0.02916 -0.07994 0.20707
S7 0.00079 0.00057 -0.00269
S8 0.00265 -0.00324 -0.00139
S9 -0.00181 -0.00017 -0.00209
S10 0.00973 0.01057 -0.00555
S11 -0.00057 -0.00193 -0.00146
S12 0.00040 0.00377 0.00401
S13 0.00052 0.00017 0.00151
S14 -0.00067 -0.00281 -0.00368
S15 0.00151 -0.00147 0.00320
S16 -0.00041 0.00068 0.00053
S17 0.00030 0.00120 0.00062
S18 0.00010 0.00039 0.00312
S19 -0.00384 0.00736 -0.00769
S20 -0.00101 0.00314 0.00288
S21 -0.00018 -0.00310 -0.00128
S22 -0.00009 0.00074 0.00122
S23 0.00018 -0.00114 -0.00250
S24 0.00034 -0.00204 0.00064
S25 0.00025 0.00155 -0.00094
S26 -0.00017 -0.00081 -0.00216
S27 -0.00037 0.00164 -0.00032
S28 -0.00062 -0.00003 0.00203
S29 0.00105 0.00085 -0.00070
S30 -0.00112 -0.00023 -0.00039
S31 0.00149 -0.00188 -0.00096
S32 -0.00032 0.00113 0.00094
S33 -0.00143 0.00031 -0.00220
S34 0.00098 0.00226 -0.00007
S35 0.00004 0.00039 -0.00192
S36 -0.00236 -0.00309 -0.00324
K1 -0.00112 -0.00223 -0.01618
K2 0.00076 -0.00111 -0.00129
K3 0.00092 -0.00025 0.00143
K4 0.00014 0.00093 0.00189
As1 0.00082 0.00007 0.00298
As2 0.00066 0.06753 -0.16367
As3 -0.00142 0.00087 -0.00367
As4 -0.00073 -0.00136 0.00463
As5 -0.00034 0.00365 0.00091
As6 0.00007 0.00071 -0.00113
As7 -0.00055 -0.00296 -0.00153
As8 -0.00042 0.00245 -0.00244
As9 -0.00021 -0.00114 0.00239
As10 0.00011 0.00039 0.00011
As11 -0.00029 -0.00095 -0.00065
As12 -0.00071 0.00010 0.00085
Rb1 0.00025 0.00007 0.00216
Rb2 -0.00107 0.00057 -0.00134
Rb3 0.00039 0.00076 0.00050
Rb4 -0.00051 -0.00187 0.00084
Ag1 0.01862 -0.00203 -0.01056
Ag2 -0.00084 0.00024 0.00236
Hg1 0.00009 -0.00058 -0.00067
Hg2 -0.00063 0.00019 -0.00026

S7 moved by 0.01500 -0.00005 0.00000
S1 0.00114 0.00223 0.00236
S2 0.00025 -0.00072 -0.00094
S3 0.00085 0.00200 0.00000
S4 0.00153 0.00108 -0.00042
S5 0.00140 0.00438 -0.00327
S6 -0.00004 -0.00048 -0.00218
S7 -0.10821 0.03673 0.04244
S8 0.01968 0.00512 -0.00561
S9 -0.00168 0.00002 -0.00194
S10 0.00023 0.00222 -0.00158
S11 -0.00042 -0.00122 -0.00140
S12 -0.00162 -0.00045 0.00194
S13 0.00069 0.00072 0.00040
S14 -0.00055 -0.00202 -0.00224
S15 0.00162 -0.00129 0.00311
S16 -0.00027 0.00064 0.00137
S17 0.00058 0.00006 0.00190
S18 -0.00060 -0.00012 0.00278
S19 0.00093 -0.00134 -0.00217
S20 0.00165 -0.00048 -0.00005
S21 -0.00030 -0.00165 -0.00100
S22 -0.00081 0.00038 0.00032
S23 0.00023 -0.00135 -0.00247
S24 -0.00022 -0.00158 0.00095
S25 0.00042 0.00042 0.00156
S26 -0.00017 -0.00098 -0.00152
S27 -0.00052 0.00165 0.00004
S28 -0.00060 0.00047 0.00171
S29 0.00220 0.00214 0.00126
S30 -0.00532 0.00202 0.00400
S31 0.00338 -0.00379 -0.00163
S32 0.00061 0.00176 0.00156
S33 -0.00149 0.00014 -0.00220
S34 0.02764 -0.00328 -0.00004
S35 0.00019 0.00044 -0.00165
S36 -0.00291 0.00047 0.00145
K1 -0.00003 -0.00032 0.00046
K2 0.00180 0.00178 -0.00104
K3 0.00091 -0.00003 0.00097
K4 0.00014 0.00076 0.00123
As1 0.00056 -0.00061 0.00147
As2 -0.00098 -0.00205 0.00123
As3 -0.00402 -0.00081 -0.01131
As4 0.00020 -0.00195 0.00031
As5 -0.00005 0.00195 0.00048
As6 -0.00007 0.00183 -0.00148
As7 -0.00107 0.00085 -0.00168
As8 -0.00068 0.00202 -0.00166
As9 -0.00029 -0.00094 0.00192
As10 0.06393 -0.04456 -0.03570
As11 -0.00092 -0.00254 -0.00097
As12 -0.00063 -0.00037 -0.00035
Rb1 0.00018 -0.00012 0.00093
Rb2 -0.00106 -0.00023 0.00040
Rb3 0.00047 0.00052 -0.00017
Rb4 0.00235 0.00030 0.00585
Ag1 0.00133 -0.00066 0.00108
Ag2 -0.00044 0.00019 0.00033
Hg1 -0.00034 -0.00041 0.00038
Hg2 -0.00077 0.00104 0.00046

S7 moved by -0.01500 0.00005 0.00000
S1 0.00114 0.00208 0.00198
S2 0.00043 -0.00151 -0.00018
S3 0.00088 0.00190 -0.00003
S4 0.00170 0.00128 -0.00057
S5 -0.00131 -0.00525 0.00501
S6 -0.00324 0.00403 -0.00115
S7 0.10627 -0.03168 -0.04504
S8 -0.02106 -0.00754 0.00997
S9 -0.00199 -0.00006 -0.00192
S10 0.00125 0.00235 -0.00151
S11 -0.00041 -0.00134 -0.00141
S12 -0.00186 -0.00054 0.00263
S13 0.00064 0.00058 0.00046
S14 -0.00057 -0.00221 -0.00227
S15 0.00135 -0.00117 0.00303
S16 -0.00027 0.00061 0.00137
S17 0.00080 0.00021 0.00184
S18 0.00073 -0.00026 0.00180
S19 -0.00140 0.00251 -0.00018
S20 0.00180 -0.00009 0.00026
S21 -0.00028 -0.00176 -0.00096
S22 0.00004 -0.00003 0.00076
S23 0.00022 -0.00135 -0.00247
S24 0.00077 -0.00253 0.00044
S25 0.00040 0.00056 0.00059
S26 -0.00017 -0.00093 -0.00181
S27 -0.00057 0.00175 -0.00003
S28 -0.00049 -0.00011 0.00219
S29 0.00004 0.00006 -0.00181
S30 0.00316 -0.00259 -0.00622
S31 0.00047 -0.00101 -0.00078
S32 -0.00120 0.00075 0.00066
S33 -0.00152 0.00013 -0.00223
S34 -0.02708 0.00424 0.00148
S35 0.00030 0.00036 -0.00177
S36 0.00099 -0.00109 -0.00192
K1 0.00008 -0.00034 0.00063
K2 -0.00030 -0.00303 -0.00045
K3 0.00103 -0.00067 0.00049
K4 0.00013 0.00096 0.00149
As1 0.00067 -0.00069 0.00121
As2 0.00085 -0.00369 -0.00298
As3 0.00402 0.00143 0.00868
As4 0.00026 -0.00186 0.00053
As5 -0.00006 0.00216 0.00048
As6 0.00016 0.00183 -0.00005
As7 -0.00180 0.00037 -0.00219
As8 -0.00026 0.00229 -0.00174
As9 -0.00024 -0.00095 0.00199
As10 -0.05995 0.04154 0.03255
As11 0.00024 -0.00002 -0.00027
As12 -0.00077 -0.00074 0.00062
Rb1 0.00031 0.00042 0.00052
Rb2 -0.00095 -0.00019 0.00023
Rb3 0.00046 0.00068 -0.00010
Rb4 -0.00314 -0.00068 -0.00461
Ag1 0.00129 0.00028 0.00055
Ag2 -0.00089 -0.00035 0.00131
Hg1 -0.00020 -0.00013 0.00146
Hg2 -0.00090 0.00101 -0.00056

S7 moved by -0.00301 0.01469 0.00000
S1 0.00153 0.00206 0.00261
S2 0.00006 -0.00045 -0.00160
S3 0.00099 0.00194 0.00007
S4 0.00158 0.00112 -0.00055
S5 0.00593 0.00191 -0.00161
S6 -0.00263 0.00508 -0.00122
S7 0.05283 -0.12263 0.03504
S8 0.00691 0.05120 -0.04844
S9 -0.00168 -0.00048 -0.00195
S10 0.00101 0.00244 -0.00136
S11 -0.00045 -0.00112 -0.00137
S12 -0.00168 -0.00093 0.00244
S13 0.00072 0.00095 0.00014
S14 -0.00054 -0.00196 -0.00217
S15 0.00138 -0.00121 0.00302
S16 -0.00030 0.00068 0.00132
S17 0.00066 0.00051 0.00185
S18 0.00070 -0.00002 0.00198
S19 -0.00208 0.00269 -0.00041
S20 0.00181 0.00009 0.00041
S21 -0.00028 -0.00166 -0.00103
S22 -0.00083 0.00057 0.00119
S23 0.00023 -0.00135 -0.00246
S24 0.00042 -0.00232 0.00096
S25 0.00053 0.00045 -0.00040
S26 -0.00016 -0.00102 -0.00183
S27 -0.00054 0.00159 -0.00014
S28 -0.00053 0.00000 0.00201
S29 0.00136 -0.00040 0.00042
S30 0.00063 0.00401 -0.00900
S31 0.00021 -0.00083 -0.00084
S32 -0.00072 0.00119 0.00168
S33 -0.00152 0.00016 -0.00227
S34 -0.00896 -0.00785 -0.00245
S35 0.00011 0.00012 -0.00182
S36 0.00012 0.00109 -0.00120
K1 0.00005 -0.00027 0.00086
K2 0.00223 0.00108 -0.00139
K3 0.00107 0.00054 0.00051
K4 0.00016 0.00097 0.00133
As1 0.00064 0.00001 0.00232
As2 0.00084 -0.00308 -0.00370
As3 -0.00294 0.00546 -0.01001
As4 -0.00002 -0.00173 0.00040
As5 -0.00009 0.00191 0.00038
As6 -0.00009 0.00124 -0.00002
As7 -0.00173 0.00017 -0.00168
As8 -0.00033 0.00222 -0.00146
As9 -0.00026 -0.00089 0.00208
As10 -0.05199 0.05781 0.04196
As11 -0.00013 0.00012 -0.00087
As12 -0.00043 -0.00023 0.00090
Rb1 0.00019 -0.00055 0.00117
Rb2 -0.00098 -0.00039 0.00028
Rb3 0.00045 0.00047 -0.00019
Rb4 -0.00050 -0.00034 -0.00026
Ag1 -0.00004 -0.00091 -0.00038
Ag2 -0.00168 0.00146 -0.00317
Hg1 -0.00051 -0.00123 0.00086
Hg2 -0.00071 0.00053 -0.00097

S7 moved by 0.00301 -0.01469 0.00000
S1 0.00076 0.00225 0.00174
S2 0.00062 -0.00180 0.00049
S3 0.00075 0.00195 -0.00010
S4 0.00165 0.00124 -0.00045
S5 -0.00578 -0.00268 0.00327
S6 -0.00066 -0.00140 -0.00208
S7 -0.05653 0.12575 -0.03371
S8 -0.00756 -0.05173 0.04916
S9 -0.00199 0.00045 -0.00190
S10 0.00047 0.00214 -0.00171
S11 -0.00038 -0.00144 -0.00144
S12 -0.00181 -0.00007 0.00211
S13 0.00062 0.00033 0.00074
S14 -0.00058 -0.00227 -0.00235
S15 0.00158 -0.00125 0.00312
S16 -0.00024 0.00055 0.00142
S17 0.00072 -0.00025 0.00189
S18 -0.00058 -0.00036 0.00261
S19 0.00158 -0.00149 -0.00194
S20 0.00164 -0.00067 -0.00019
S21 -0.00029 -0.00175 -0.00094
S22 0.00009 -0.00026 -0.00012
S23 0.00021 -0.00134 -0.00247
S24 0.00012 -0.00179 0.00043
S25 0.00029 0.00053 0.00252
S26 -0.00018 -0.00089 -0.00151
S27 -0.00055 0.00181 0.00015
S28 -0.00055 0.00037 0.00189
S29 0.00087 0.00259 -0.00099
S30 -0.00283 -0.00492 0.00686
S31 0.00365 -0.00399 -0.00157
S32 0.00014 0.00133 0.00056
S33 -0.00149 0.00011 -0.00217
S34 0.00904 0.00926 0.00415
S35 0.00038 0.00068 -0.00160
S36 -0.00200 -0.00162 0.00065
K1 -0.00001 -0.00038 0.00024
K2 -0.00079 -0.00237 -0.00006
K3 0.00089 -0.00124 0.00094
K4 0.00011 0.00074 0.00140
As1 0.00059 -0.00130 0.00035
As2 -0.00095 -0.00267 0.00189
As3 0.00301 -0.00495 0.00725
As4 0.00047 -0.00207 0.00044
As5 -0.00002 0.00220 0.00058
As6 0.00019 0.00243 -0.00153
As7 -0.00114 0.00105 -0.00219
As8 -0.00061 0.00209 -0.00194
As9 -0.00027 -0.00101 0.00183
As10 0.05742 -0.06098 -0.04535
As11 -0.00055 -0.00267 -0.00038
As12 -0.00096 -0.00087 -0.00062
Rb1 0.00029 0.00086 0.00028
Rb2 -0.00103 -0.00002 0.00034
Rb3 0.00048 0.00073 -0.00008
Rb4 -0.00030 -0.00004 0.00133
Ag1 0.00262 0.00050 0.00198
Ag2 0.00035 -0.00163 0.00488
Hg1 -0.00003 0.00070 0.00098
Hg2 -0.00096 0.00152 0.00088

S7 moved by -0.00084 -0.00093 0.01495
S1 0.00101 0.00223 0.00254
S2 0.00056 -0.00223 0.00068
S3 0.00089 0.00191 0.00003
S4 0.00166 0.00123 -0.00040
S5 -0.00286 -0.00161 -0.00244
S6 -0.00328 0.00253 -0.00069
S7 0.04699 0.04736 -0.17439
S8 -0.01371 -0.05633 0.11910
S9 -0.00209 0.00042 -0.00186
S10 0.00092 0.00242 -0.00168
S11 -0.00046 -0.00128 -0.00133
S12 -0.00202 -0.00024 0.00263
S13 0.00057 0.00028 0.00043
S14 -0.00055 -0.00210 -0.00200
S15 0.00145 -0.00094 0.00305
S16 -0.00025 0.00063 0.00147
S17 0.00075 0.00046 0.00161
S18 0.00102 -0.00048 0.00076
S19 -0.00150 0.00129 0.00019
S20 0.00190 -0.00017 -0.00027
S21 -0.00025 -0.00171 -0.00089
S22 -0.00093 -0.00065 -0.00025
S23 0.00015 -0.00146 -0.00234
S24 0.00028 -0.00144 0.00077
S25 0.00060 0.00043 0.00219
S26 -0.00012 -0.00085 -0.00097
S27 -0.00057 0.00173 0.00021
S28 -0.00044 -0.00017 0.00252
S29 0.00177 0.00308 0.00067
S30 0.00766 -0.01536 -0.00046
S31 0.00037 -0.00069 -0.00121
S32 -0.00138 0.00073 0.00039
S33 -0.00152 -0.00006 -0.00216
S34 0.00019 -0.00157 -0.00691
S35 0.00049 0.00065 -0.00161
S36 0.00005 -0.00026 0.00199
K1 0.00011 -0.00041 0.00035
K2 0.00075 -0.00038 -0.00084
K3 0.00101 -0.00074 0.00064
K4 0.00018 0.00059 0.00096
As1 0.00059 -0.00137 0.00020
As2 0.00178 -0.00528 -0.00288
As3 -0.00834 -0.01132 0.00421
As4 0.00016 -0.00195 -0.00015
As5 -0.00008 0.00206 0.00029
As6 0.00032 0.00159 0.00081
As7 -0.00148 0.00044 -0.00195
As8 -0.00014 0.00232 -0.00181
As9 -0.00021 -0.00102 0.00129
As10 -0.03820 0.04131 0.03585
As11 0.00059 -0.00255 0.00387
As12 -0.00098 -0.00065 -0.00043
Rb1 0.00026 0.00058 0.00041
Rb2 -0.00097 -0.00021 0.00032
Rb3 0.00048 0.00061 -0.00032
Rb4 0.00438 -0.00001 0.00731
Ag1 0.00165 -0.00004 0.00126
Ag2 0.00189 -0.00330 0.00797
Hg1 0.00019 0.00142 0.00319
Hg2 -0.00128 0.00053 0.00006

S7 moved by 0.00084 0.00093 -0.01495
S1 0.00127 0.00208 0.00182
S2 0.00012 -0.00005 -0.00175
S3 0.00085 0.00198 -0.00006
S4 0.00157 0.00113 -0.00059
S5 0.00297 0.00080 0.00414
S6 0.00007 0.00098 -0.00267
S7 -0.04815 -0.05164 0.17839
S8 0.01377 0.06049 -0.12325
S9 -0.00159 -0.00045 -0.00199
S10 0.00056 0.00216 -0.00141
S11 -0.00038 -0.00128 -0.00148
S12 -0.00147 -0.00075 0.00193
S13 0.00076 0.00101 0.00043
S14 -0.00057 -0.00212 -0.00250
S15 0.00151 -0.00153 0.00309
S16 -0.00030 0.00061 0.00127
S17 0.00064 -0.00020 0.00212
S18 -0.00087 0.00009 0.00379
S19 0.00106 -0.00012 -0.00258
S20 0.00155 -0.00040 0.00049
S21 -0.00033 -0.00170 -0.00107
S22 0.00016 0.00103 0.00131
S23 0.00029 -0.00124 -0.00260
S24 0.00026 -0.00266 0.00063
S25 0.00022 0.00054 -0.00002
S26 -0.00022 -0.00106 -0.00235
S27 -0.00051 0.00167 -0.00019
S28 -0.00065 0.00054 0.00137
S29 0.00042 -0.00089 -0.00128
S30 -0.00994 0.01465 -0.00166
S31 0.00346 -0.00411 -0.00118
S32 0.00082 0.00181 0.00186
S33 -0.00149 0.00033 -0.00227
S34 -0.00047 0.00282 0.00855
S35 0.00001 0.00016 -0.00181
S36 -0.00194 -0.00035 -0.00264
K1 -0.00006 -0.00025 0.00073
K2 0.00074 -0.00086 -0.00063
K3 0.00094 0.00005 0.00080
K4 0.00009 0.00113 0.00176
As1 0.00064 0.00006 0.00245
As2 -0.00195 -0.00044 0.00120
As3 0.00844 0.01219 -0.00672
As4 0.00030 -0.00186 0.00097
As5 -0.00003 0.00205 0.00066
As6 -0.00023 0.00207 -0.00233
As7 -0.00138 0.00078 -0.00192
As8 -0.00081 0.00199 -0.00159
As9 -0.00032 -0.00087 0.00261
As10 0.04052 -0.04201 -0.03759
As11 -0.00132 -0.00003 -0.00526
As12 -0.00042 -0.00046 0.00070
Rb1 0.00023 -0.00027 0.00104
Rb2 -0.00104 -0.00021 0.00032
Rb3 0.00044 0.00059 0.00004
Rb4 -0.00491 -0.00035 -0.00580
Ag1 0.00096 -0.00036 0.00038
Ag2 -0.00318 0.00310 -0.00624
Hg1 -0.00071 -0.00191 -0.00130
Hg2 -0.00040 0.00150 -0.00014

S8 moved by 0.01500 -0.00005 0.00000
S1 0.00175 0.00230 0.00232
S2 0.00008 -0.00151 -0.00035
S3 0.00095 0.00188 0.00002
S4 0.00162 0.00124 -0.00052
S5 -0.00475 -0.00300 -0.00264
S6 0.00347 0.00031 -0.00457
S7 0.02082 0.01241 -0.01366
S8 -0.12927 -0.04296 -0.02082
S9 -0.00197 -0.00017 -0.00185
S10 0.00039 0.00248 -0.00173
S11 -0.00044 -0.00121 -0.00135
S12 -0.00218 -0.00040 0.00234
S13 0.00064 0.00051 0.00033
S14 -0.00057 -0.00215 -0.00212
S15 0.00137 -0.00122 0.00308
S16 -0.00030 0.00060 0.00134
S17 0.00081 0.00021 0.00178
S18 0.00046 -0.00010 0.00197
S19 0.00430 0.00010 -0.00432
S20 0.00183 0.00040 0.00081
S21 -0.00029 -0.00169 -0.00095
S22 -0.00081 0.00018 0.00040
S23 0.00022 -0.00136 -0.00245
S24 -0.00008 -0.00290 0.00007
S25 0.00034 0.00053 0.00037
S26 -0.00012 -0.00095 -0.00165
S27 -0.00063 0.00180 -0.00004
S28 -0.00046 0.00002 0.00211
S29 0.00148 0.00032 0.00069
S30 -0.00036 -0.00492 0.00002
S31 0.00117 -0.00280 -0.00133
S32 0.00207 0.00297 0.00435
S33 -0.00152 0.00010 -0.00219
S34 -0.00163 0.00385 -0.00353
S35 0.00033 0.00026 -0.00176
S36 0.02041 -0.00452 -0.00032
K1 -0.00001 -0.00024 0.00060
K2 0.00003 -0.00180 -0.00037
K3 0.00116 -0.00071 0.00071
K4 0.00024 0.00096 0.00141
As1 0.00069 -0.00054 0.00129
As2 -0.00182 -0.00096 0.00128
As3 0.08549 0.04218 0.03564
As4 0.00006 -0.00191 0.00047
As5 -0.00010 0.00203 0.00037
As6 0.00011 0.00181 -0.00048
As7 -0.00176 0.00070 -0.00208
As8 -0.00037 0.00231 -0.00173
As9 -0.00023 -0.00096 0.00190
As10 0.00034 -0.00325 0.00596
As11 -0.00067 0.00007 -0.00346
As12 -0.00039 -0.00062 0.00055
Rb1 0.00029 0.00046 0.00044
Rb2 -0.00107 -0.00020 0.00048
Rb3 0.00038 0.00056 -0.00025
Rb4 -0.00004 -0.00043 0.00058
Ag1 -0.00042 -0.00097 -0.00050
Ag2 0.00001 -0.00085 0.00180
Hg1 -0.00013 0.00064 0.00184
Hg2 -0.00089 0.00111 -0.00032

S8 moved by -0.01500 0.00005 0.00000
S1 0.00052 0.00201 0.00202
S2 0.00060 -0.00068 -0.00076
S3 0.00079 0.00201 -0.00005
S4 0.00161 0.00112 -0.00047
S5 0.00500 0.00197 0.00451
S6 -0.00677 0.00326 0.00130
S7 -0.01995 -0.01042 0.00989
S8 0.12312 0.03714 0.02398
S9 -0.00169 0.00014 -0.00201
S10 0.00107 0.00208 -0.00136
S11 -0.00039 -0.00135 -0.00146
S12 -0.00131 -0.00057 0.00222
S13 0.00070 0.00078 0.00053
S14 -0.00055 -0.00208 -0.00238
S15 0.00159 -0.00124 0.00306
S16 -0.00024 0.00064 0.00140
S17 0.00058 0.00004 0.00196
S18 -0.00032 -0.00030 0.00259
S19 -0.00478 0.00110 0.00198
S20 0.00161 -0.00100 -0.00058
S21 -0.00029 -0.00172 -0.00102
S22 0.00005 0.00017 0.00067
S23 0.00023 -0.00134 -0.00248
S24 0.00068 -0.00121 0.00129
S25 0.00047 0.00046 0.00178
S26 -0.00022 -0.00096 -0.00168
S27 -0.00045 0.00161 0.00005
S28 -0.00062 0.00034 0.00178
S29 0.00082 0.00193 -0.00119
S30 -0.00191 0.00428 -0.00219
S31 0.00270 -0.00201 -0.00108
S32 -0.00275 -0.00052 -0.00220
S33 -0.00149 0.00017 -0.00224
S34 0.00159 -0.00254 0.00502
S35 0.00016 0.00054 -0.00166
S36 -0.02176 0.00399 -0.00019
K1 0.00006 -0.00042 0.00048
K2 0.00146 0.00058 -0.00112
K3 0.00080 0.00000 0.00072
K4 0.00003 0.00075 0.00132
As1 0.00055 -0.00075 0.00140
As2 0.00170 -0.00481 -0.00301
As3 -0.08116 -0.03827 -0.03717
As4 0.00040 -0.00190 0.00037
As5 -0.00002 0.00208 0.00058
As6 -0.00004 0.00188 -0.00105
As7 -0.00108 0.00052 -0.00180
As8 -0.00057 0.00200 -0.00167
As9 -0.00029 -0.00093 0.00201
As10 0.00134 0.00308 -0.00788
As11 -0.00002 -0.00261 0.00234
As12 -0.00100 -0.00050 -0.00028
Rb1 0.00020 -0.00014 0.00099
Rb2 -0.00094 -0.00021 0.00016
Rb3 0.00055 0.00064 -0.00002
Rb4 -0.00074 0.00005 0.00056
Ag1 0.00305 0.00060 0.00213
Ag2 -0.00148 0.00071 -0.00038
Hg1 -0.00041 -0.00113 0.00003
Hg2 -0.00078 0.00095 0.00023

S8 moved by -0.00301 0.01469 0.00000
S1 0.00099 0.00222 0.00280
S2 0.00056 -0.00180 -0.00003
S3 0.00084 0.00197 0.00004
S4 0.00165 0.00109 -0.00036
S5 0.00001 0.00592 -0.00642
S6 -0.00510 0.00314 0.00105
S7 0.00228 0.05047 -0.05150
S8 -0.01464 -0.10590 0.05551
S9 -0.00187 0.00028 -0.00198
S10 0.00128 0.00356 -0.00178
S11 -0.00044 -0.00111 -0.00135
S12 -0.00174 0.00006 0.00277
S13 0.00073 0.00117 0.00044
S14 -0.00058 -0.00192 -0.00217
S15 0.00166 -0.00130 0.00313
S16 -0.00018 0.00062 0.00144
S17 0.00075 0.00096 0.00132
S18 -0.00045 0.00033 0.00285
S19 -0.00268 0.00447 0.00247
S20 0.00321 -0.00017 -0.00003
S21 -0.00028 -0.00150 -0.00094
S22 -0.00009 0.00057 0.00076
S23 0.00019 -0.00123 -0.00243
S24 0.00056 -0.00115 0.00084
S25 0.00039 0.00026 0.00178
S26 -0.00016 -0.00095 -0.00162
S27 -0.00054 0.00166 0.00016
S28 -0.00073 0.00074 0.00151
S29 -0.00013 0.00072 -0.00223
S30 -0.00663 0.00764 -0.00288
S31 0.00197 -0.00286 -0.00117
S32 0.00176 0.00287 0.00255
S33 -0.00139 0.00035 -0.00214
S34 0.00420 0.00070 0.00276
S35 0.00039 0.00058 -0.00166
S36 -0.00862 -0.01009 -0.00239
K1 0.00001 -0.00032 -0.00003
K2 0.00098 0.00002 -0.00094
K3 0.00097 -0.00041 0.00045
K4 0.00013 0.00086 0.00124
As1 0.00050 -0.00094 0.00057
As2 -0.00140 0.00029 -0.00077
As3 0.02438 0.02711 0.01422
As4 0.00012 -0.00208 -0.00046
As5 -0.00003 0.00176 0.00051
As6 0.00023 0.00138 -0.00116
As7 -0.00262 -0.00031 -0.00216
As8 -0.00076 0.00182 -0.00181
As9 -0.00032 -0.00102 0.00198
As10 0.00187 0.00972 -0.01590
As11 -0.00008 -0.00012 0.00013
As12 -0.00094 -0.00069 -0.00027
Rb1 0.00030 0.00053 0.00081
Rb2 -0.00081 -0.00070 -0.00009
Rb3 0.00042 0.00040 -0.00015
Rb4 -0.00075 0.00057 0.00001
Ag1 0.00168 0.00047 0.00092
Ag2 0.00026 0.00117 0.00229
Hg1 -0.00075 -0.00220 -0.00049
Hg2 -0.00058 0.00028 0.00001

S8 moved by 0.00301 -0.01469 0.00000
S1 0.00129 0.00209 0.00154
S2 0.00012 -0.00044 -0.00106
S3 0.00090 0.00192 -0.00006
S4 0.00158 0.00127 -0.00063
S5 0.00015 -0.00660 0.00811
S6 0.00183 0.00034 -0.00437
S7 -0.00222 -0.05043 0.05121
S8 0.01368 0.10524 -0.05526
S9 -0.00180 -0.00031 -0.00187
S10 0.00018 0.00113 -0.00130
S11 -0.00039 -0.00146 -0.00146
S12 -0.00175 -0.00104 0.00181
S13 0.00060 0.00012 0.00042
S14 -0.00054 -0.00231 -0.00234
S15 0.00130 -0.00116 0.00301
S16 -0.00036 0.00062 0.00130
S17 0.00063 -0.00069 0.00241
S18 0.00060 -0.00073 0.00170
S19 0.00214 -0.00323 -0.00478
S20 0.00025 -0.00043 0.00027
S21 -0.00030 -0.00192 -0.00103
S22 -0.00069 -0.00022 0.00029
S23 0.00025 -0.00147 -0.00250
S24 -0.00002 -0.00296 0.00053
S25 0.00043 0.00072 0.00038
S26 -0.00018 -0.00096 -0.00169
S27 -0.00055 0.00174 -0.00014
S28 -0.00036 -0.00039 0.00240
S29 0.00240 0.00147 0.00170
S30 0.00450 -0.00853 0.00086
S31 0.00187 -0.00195 -0.00124
S32 -0.00239 -0.00039 -0.00032
S33 -0.00162 -0.00008 -0.00230
S34 -0.00431 0.00053 -0.00124
S35 0.00011 0.00022 -0.00176
S36 0.00683 0.00948 0.00182
K1 0.00004 -0.00034 0.00111
K2 0.00052 -0.00124 -0.00054
K3 0.00101 -0.00030 0.00098
K4 0.00014 0.00084 0.00148
As1 0.00073 -0.00036 0.00209
As2 0.00117 -0.00583 -0.00094
As3 -0.02388 -0.02654 -0.01684
As4 0.00035 -0.00172 0.00129
As5 -0.00008 0.00236 0.00044
As6 -0.00015 0.00229 -0.00036
As7 -0.00025 0.00154 -0.00171
As8 -0.00018 0.00250 -0.00159
As9 -0.00021 -0.00087 0.00192
As10 -0.00017 -0.00996 0.01442
As11 -0.00064 -0.00247 -0.00140
As12 -0.00046 -0.00043 0.00053
Rb1 0.00018 -0.00021 0.00064
Rb2 -0.00120 0.00029 0.00072
Rb3 0.00051 0.00080 -0.00012
Rb4 -0.00002 -0.00096 0.00112
Ag1 0.00094 -0.00086 0.00071
Ag2 -0.00161 -0.00127 -0.00065
Hg1 0.00022 0.00174 0.00239
Hg2 -0.00110 0.00176 -0.00010

S8 moved by -0.00084 -0.00093 0.01495
S1 0.00138 0.00211 0.00199
S2 -0.00028 0.00068 -0.00205
S3 0.00089 0.00197 0.00001
S4 0.00163 0.00115 -0.00067
S5 -0.01024 -0.01551 0.01399
S6 -0.00307 0.00276 0.00160
S7 -0.00934 -0.05783 0.12412
S8 -0.01281 0.06379 -0.15637
S9 -0.00160 -0.00066 -0.00195
S10 0.00032 0.00275 -0.00132
S11 -0.00038 -0.00115 -0.00140
S12 -0.00187 -0.00044 0.00240
S13 0.00070 0.00095 0.00011
S14 -0.00056 -0.00203 -0.00214
S15 0.00144 -0.00111 0.00293
S16 -0.00027 0.00064 0.00128
S17 0.00070 0.00046 0.00184
S18 0.00023 0.00004 0.00243
S19 0.00189 0.00168 -0.00216
S20 0.00212 -0.00052 0.00086
S21 -0.00036 -0.00159 -0.00101
S22 -0.00011 0.00063 0.00148
S23 0.00021 -0.00131 -0.00242
S24 0.00086 -0.00219 0.00061
S25 0.00037 0.00032 0.00057
S26 -0.00015 -0.00102 -0.00197
S27 -0.00062 0.00157 -0.00008
S28 -0.00055 0.00012 0.00200
S29 0.00442 0.00217 0.00483
S30 -0.00086 -0.00007 -0.00374
S31 0.00174 -0.00233 -0.00101
S32 -0.00026 0.00059 0.00161
S33 -0.00149 0.00018 -0.00220
S34 -0.00587 0.00113 0.00274
S35 0.00008 0.00016 -0.00177
S36 -0.00068 -0.00356 -0.00608
K1 -0.00003 -0.00027 0.00057
K2 -0.00013 -0.00222 0.00021
K3 0.00103 0.00004 0.00027
K4 0.00017 0.00095 0.00149
As1 0.00063 0.00018 0.00278
As2 -0.00033 -0.00257 0.00090
As3 0.02638 0.02245 0.01656
As4 0.00017 -0.00199 0.00063
As5 -0.00003 0.00187 0.00039
As6 -0.00053 0.00192 -0.00073
As7 -0.00158 0.00033 -0.00212
As8 -0.00038 0.00213 -0.00151
As9 -0.00026 -0.00086 0.00214
As10 0.01191 -0.01670 -0.00038
As11 -0.00061 0.00197 -0.00007
As12 -0.00071 -0.00040 0.00072
Rb1 0.00030 0.00013 0.00051
Rb2 -0.00100 -0.00044 0.00037
Rb3 0.00047 0.00052 -0.00011
Rb4 -0.00013 -0.00007 0.00226
Ag1 0.00038 -0.00018 -0.00060
Ag2 -0.00252 -0.00082 -0.00323
Hg1 -0.00036 -0.00142 0.00066
Hg2 -0.00046 0.00092 -0.00076

S8 moved by 0.00084 0.00093 -0.01495
S1 0.00089 0.00221 0.00235
S2 0.00097 -0.00302 0.00104
S3 0.00085 0.00193 -0.00003
S4 0.00160 0.00122 -0.00032
S5 0.01031 0.01484 -0.01258
S6 -0.00027 0.00081 -0.00485
S7 0.00954 0.05274 -0.11910
S8 0.01246 -0.05872 0.15143
S9 -0.00208 0.00065 -0.00190
S10 0.00115 0.00181 -0.00177
S11 -0.00045 -0.00142 -0.00140
S12 -0.00162 -0.00055 0.00216
S13 0.00064 0.00033 0.00076
S14 -0.00056 -0.00220 -0.00236
S15 0.00152 -0.00135 0.00322
S16 -0.00027 0.00060 0.00147
S17 0.00069 -0.00020 0.00189
S18 -0.00008 -0.00044 0.00211
S19 -0.00232 -0.00056 -0.00023
S20 0.00132 -0.00006 -0.00065
S21 -0.00021 -0.00182 -0.00095
S22 -0.00067 -0.00029 -0.00044
S23 0.00023 -0.00139 -0.00251
S24 -0.00034 -0.00193 0.00076
S25 0.00045 0.00067 0.00164
S26 -0.00019 -0.00088 -0.00134
S27 -0.00046 0.00184 0.00010
S28 -0.00053 0.00024 0.00191
S29 -0.00232 0.00001 -0.00560
S30 -0.00131 -0.00076 0.00156
S31 0.00211 -0.00247 -0.00140
S32 -0.00032 0.00195 0.00065
S33 -0.00153 0.00009 -0.00223
S34 0.00573 0.00014 -0.00109
S35 0.00042 0.00066 -0.00164
S36 -0.00129 0.00306 0.00550
K1 0.00008 -0.00040 0.00050
K2 0.00164 0.00103 -0.00169
K3 0.00092 -0.00076 0.00120
K4 0.00010 0.00076 0.00122
As1 0.00060 -0.00152 -0.00019
As2 0.00013 -0.00317 -0.00255
As3 -0.02639 -0.02220 -0.01898
As4 0.00029 -0.00182 0.00020
As5 -0.00009 0.00224 0.00056
As6 0.00064 0.00174 -0.00079
As7 -0.00127 0.00091 -0.00175
As8 -0.00056 0.00219 -0.00189
As9 -0.00027 -0.00103 0.00175
As10 -0.01042 0.01639 -0.00139
As11 0.00006 -0.00448 -0.00107
As12 -0.00070 -0.00073 -0.00049
Rb1 0.00018 0.00019 0.00093
Rb2 -0.00101 0.00003 0.00026
Rb3 0.00045 0.00068 -0.00017
Rb4 -0.00067 -0.00034 -0.00114
Ag1 0.00226 -0.00020 0.00224
Ag2 0.00136 0.00061 0.00518
Hg1 -0.00016 0.00099 0.00125
Hg2 -0.00123 0.00114 0.00069

S9 moved by 0.01500 -0.00005 0.00000
S1 0.00129 0.00248 0.00195
S2 -0.00491 0.00325 -0.00877
S3 0.00037 0.00172 0.00005
S4 0.01905 0.00258 0.00293
S5 -0.00077 0.00031 -0.00093
S6 -0.00167 0.00173 -0.00171
S7 0.00049 0.00095 -0.00190
S8 -0.00068 -0.00103 0.00212
S9 -0.08154 0.04012 -0.03678
S10 0.00079 0.00228 -0.00152
S11 -0.00034 -0.00102 -0.00130
S12 -0.00172 -0.00047 0.00242
S13 0.00065 0.00059 0.00020
S14 -0.00060 -0.00225 -0.00267
S15 0.00151 -0.00140 0.00305
S16 0.00013 0.00099 0.00062
S17 0.00069 0.00014 0.00184
S18 0.00011 -0.00015 0.00218
S19 -0.00025 0.00054 -0.00117
S20 0.00169 -0.00027 0.00009
S21 0.00085 -0.00286 -0.00088
S22 -0.00042 0.00020 0.00058
S23 0.00004 -0.00145 -0.00224
S24 0.00013 -0.00211 0.00093
S25 0.00433 0.00472 0.00601
S26 -0.00008 -0.00126 -0.00202
S27 -0.00429 0.00201 -0.00236
S28 -0.00061 -0.00009 0.00191
S29 0.00100 0.00262 -0.00169
S30 -0.00106 -0.00021 -0.00123
S31 0.00202 -0.00223 -0.00126
S32 -0.00038 0.00124 0.00105
S33 -0.00105 -0.00056 -0.00206
S34 -0.00014 0.00084 0.00073
S35 0.02411 -0.00085 -0.00174
S36 -0.00073 -0.00037 -0.00035
K1 0.00050 -0.00043 0.00071
K2 0.00085 -0.00094 -0.00086
K3 0.00136 -0.00228 0.00161
K4 0.00024 0.00113 0.00102
As1 0.04654 -0.04429 0.02976
As2 -0.00009 -0.00282 -0.00091
As3 -0.00048 -0.00016 -0.00074
As4 0.00031 -0.00282 0.00079
As5 -0.00057 0.00243 0.00133
As6 0.00008 0.00182 -0.00068
As7 -0.00142 0.00052 -0.00200
As8 -0.00041 0.00251 -0.00174
As9 -0.00042 0.00006 0.00214
As10 0.00081 -0.00026 -0.00089
As11 0.00028 -0.00099 -0.00106
As12 -0.00508 -0.00456 0.00994
Rb1 0.00038 0.00040 0.00067
Rb2 -0.00101 -0.00016 0.00033
Rb3 0.00048 0.00083 -0.00025
Rb4 -0.00096 -0.00011 0.00158
Ag1 0.00133 -0.00012 0.00096
Ag2 0.00044 -0.00115 0.00126
Hg1 -0.00029 -0.00040 0.00109
Hg2 -0.00088 0.00109 -0.00014

S9 moved by -0.01500 0.00005 0.00000
S1 0.00099 0.00183 0.00237
S2 0.00550 -0.00556 0.00757
S3 0.00136 0.00219 -0.00008
S4 -0.01562 0.00020 -0.00291
S5 0.00081 -0.00119 0.00269
S6 -0.00155 0.00175 -0.00164
S7 0.00018 0.00056 -0.00144
S8 -0.00040 -0.00090 0.00166
S9 0.07998 -0.04339 0.03244
S10 0.00069 0.00229 -0.00157
S11 -0.00049 -0.00155 -0.00151
S12 -0.00176 -0.00051 0.00213
S13 0.00068 0.00071 0.00065
S14 -0.00052 -0.00198 -0.00183
S15 0.00145 -0.00107 0.00309
S16 -0.00066 0.00026 0.00211
S17 0.00069 0.00011 0.00189
S18 0.00004 -0.00024 0.00237
S19 -0.00019 0.00061 -0.00118
S20 0.00176 -0.00031 0.00013
S21 -0.00143 -0.00055 -0.00109
S22 -0.00035 0.00015 0.00049
S23 0.00041 -0.00125 -0.00269
S24 0.00040 -0.00200 0.00047
S25 -0.00357 -0.00375 -0.00392
S26 -0.00024 -0.00068 -0.00133
S27 0.00324 0.00143 0.00252
S28 -0.00047 0.00044 0.00198
S29 0.00124 -0.00044 0.00115
S30 -0.00121 -0.00042 -0.00097
S31 0.00183 -0.00259 -0.00115
S32 -0.00020 0.00129 0.00120
S33 -0.00196 0.00083 -0.00237
S34 0.00001 0.00039 0.00088
S35 -0.02413 0.00191 -0.00182
S36 -0.00111 -0.00020 -0.00024
K1 -0.00044 -0.00024 0.00039
K2 0.00063 -0.00029 -0.00061
K3 0.00059 0.00155 -0.00015
K4 0.00003 0.00059 0.00170
As1 -0.04712 0.04566 -0.02742
As2 -0.00008 -0.00289 -0.00083
As3 0.00051 0.00075 -0.00181
As4 0.00015 -0.00099 0.00008
As5 0.00045 0.00168 -0.00038
As6 -0.00001 0.00185 -0.00084
As7 -0.00144 0.00071 -0.00186
As8 -0.00053 0.00181 -0.00165
As9 -0.00012 -0.00193 0.00179
As10 0.00092 0.00009 -0.00097
As11 -0.00096 -0.00157 -0.00020
As12 0.00379 0.00348 -0.00970
Rb1 0.00010 -0.00010 0.00077
Rb2 -0.00100 -0.00026 0.00031
Rb3 0.00045 0.00037 -0.00003
Rb4 0.00018 -0.00026 -0.00041
Ag1 0.00128 -0.00028 0.00068
Ag2 -0.00177 0.00100 0.00029
Hg1 -0.00025 -0.00011 0.00079
Hg2 -0.00080 0.00096 0.00005

S9 moved by -0.00301 0.01469 0.00000
S1 0.00111 0.00187 0.00155
S2 0.00516 -0.00371 0.01193
S3 0.00126 0.00172 0.00023
S4 0.00238 0.03273 0.04082
S5 0.00107 -0.00128 0.00344
S6 -0.00162 0.00171 -0.00153
S7 0.00034 0.00026 -0.00122
S8 -0.00066 -0.00069 0.00121
S9 0.05711 -0.09657 -0.02445
S10 0.00077 0.00227 -0.00153
S11 -0.00052 -0.00158 -0.00135
S12 -0.00185 -0.00053 0.00209
S13 0.00070 0.00090 0.00054
S14 -0.00051 -0.00179 -0.00136
S15 0.00132 -0.00099 0.00296
S16 -0.00040 0.00091 0.00177
S17 0.00066 0.00024 0.00204
S18 0.00006 -0.00007 0.00242
S19 -0.00024 0.00066 -0.00106
S20 0.00179 -0.00034 0.00014
S21 -0.00208 0.00000 -0.00106
S22 -0.00031 0.00032 0.00069
S23 0.00044 -0.00112 -0.00275
S24 0.00031 -0.00197 0.00088
S25 0.00426 0.00026 0.00469
S26 0.00025 -0.00108 -0.00150
S27 0.00139 0.00284 0.00174
S28 -0.00040 0.00049 0.00186
S29 0.00191 0.00142 -0.00143
S30 -0.00104 -0.00014 -0.00062
S31 0.00191 -0.00250 -0.00113
S32 -0.00027 0.00129 0.00121
S33 -0.00223 0.00112 -0.00237
S34 0.00000 0.00010 0.00086
S35 -0.01046 -0.01051 0.00101
S36 -0.00088 -0.00023 0.00001
K1 0.00008 0.00052 0.00102
K2 0.00084 -0.00107 -0.00129
K3 -0.00024 0.00137 -0.00031
K4 -0.00009 -0.00001 0.00163
As1 -0.05453 0.07312 -0.03975
As2 -0.00010 -0.00292 -0.00112
As3 0.00078 0.00129 -0.00196
As4 0.00098 -0.00071 0.00021
As5 0.00074 0.00103 -0.00100
As6 -0.00004 0.00177 -0.00085
As7 -0.00143 0.00067 -0.00195
As8 -0.00049 0.00156 -0.00151
As9 0.00000 -0.00220 0.00226
As10 0.00076 0.00018 -0.00102
As11 0.00004 -0.00185 -0.00110
As12 -0.00674 -0.00025 0.00491
Rb1 0.00019 0.00031 0.00045
Rb2 -0.00098 -0.00043 0.00048
Rb3 0.00047 0.00016 -0.00008
Rb4 -0.00026 0.00051 -0.00026
Ag1 0.00119 -0.00012 0.00078
Ag2 -0.00092 0.00082 -0.00082
Hg1 -0.00026 -0.00053 0.00071
Hg2 -0.00073 0.00073 -0.00014

S9 moved by 0.00301 -0.01469 0.00000
S1 0.00117 0.00245 0.00278
S2 -0.00439 0.00158 -0.01303
S3 0.00047 0.00217 -0.00025
S4 0.00064 -0.03019 -0.04255
S5 -0.00103 0.00039 -0.00170
S6 -0.00161 0.00177 -0.00183
S7 0.00033 0.00125 -0.00212
S8 -0.00042 -0.00124 0.00257
S9 -0.05659 0.09272 0.02201
S10 0.00071 0.00230 -0.00156
S11 -0.00031 -0.00098 -0.00145
S12 -0.00164 -0.00046 0.00246
S13 0.00064 0.00040 0.00031
S14 -0.00061 -0.00244 -0.00312
S15 0.00164 -0.00148 0.00318
S16 -0.00014 0.00034 0.00097
S17 0.00072 0.00001 0.00170
S18 0.00009 -0.00032 0.00213
S19 -0.00021 0.00049 -0.00130
S20 0.00166 -0.00025 0.00008
S21 0.00149 -0.00340 -0.00090
S22 -0.00046 0.00003 0.00038
S23 0.00000 -0.00159 -0.00219
S24 0.00023 -0.00214 0.00052
S25 -0.00352 0.00068 -0.00266
S26 -0.00057 -0.00087 -0.00185
S27 -0.00246 0.00057 -0.00167
S28 -0.00068 -0.00013 0.00203
S29 0.00033 0.00084 0.00086
S30 -0.00123 -0.00049 -0.00158
S31 0.00195 -0.00232 -0.00127
S32 -0.00031 0.00124 0.00103
S33 -0.00077 -0.00087 -0.00207
S34 -0.00014 0.00113 0.00075
S35 0.01069 0.01109 -0.00441
S36 -0.00097 -0.00035 -0.00061
K1 -0.00003 -0.00120 0.00008
K2 0.00064 -0.00016 -0.00018
K3 0.00226 -0.00211 0.00180
K4 0.00037 0.00174 0.00109
As1 0.05182 -0.07079 0.04181
As2 -0.00007 -0.00280 -0.00061
As3 -0.00074 -0.00071 -0.00059
As4 -0.00050 -0.00310 0.00063
As5 -0.00085 0.00308 0.00192
As6 0.00012 0.00190 -0.00067
As7 -0.00143 0.00056 -0.00192
As8 -0.00045 0.00276 -0.00187
As9 -0.00055 0.00035 0.00167
As10 0.00097 -0.00035 -0.00084
As11 -0.00070 -0.00072 -0.00015
As12 0.00548 -0.00066 -0.00473
Rb1 0.00028 0.00000 0.00099
Rb2 -0.00103 0.00002 0.00017
Rb3 0.00046 0.00104 -0.00020
Rb4 -0.00051 -0.00087 0.00143
Ag1 0.00142 -0.00027 0.00087
Ag2 -0.00042 -0.00101 0.00244
Hg1 -0.00028 0.00003 0.00118
Hg2 -0.00095 0.00133 0.00004

S9 moved by -0.00084 -0.00093 0.01495
S1 0.00105 0.00198 0.00244
S2 -0.00902 0.01232 0.00669
S3 0.00067 0.00201 -0.00001
S4 0.00732 0.03525 0.15776
S5 0.00033 -0.00050 0.00145
S6 -0.00163 0.00167 -0.00153
S7 0.00031 0.00075 -0.00162
S8 -0.00044 -0.00102 0.00189
S9 -0.03407 -0.02518 -0.19825
S10 0.00072 0.00230 -0.00149
S11 -0.00025 -0.00093 -0.00164
S12 -0.00173 -0.00070 0.00223
S13 0.00068 0.00060 0.00049
S14 -0.00060 -0.00209 -0.00291
S15 0.00145 -0.00135 0.00313
S16 0.00033 0.00069 0.00074
S17 0.00063 0.00029 0.00199
S18 0.00003 -0.00020 0.00248
S19 -0.00016 0.00057 -0.00120
S20 0.00166 -0.00033 0.00019
S21 0.00065 -0.00250 -0.00097
S22 -0.00036 0.00024 0.00083
S23 0.00033 -0.00128 -0.00262
S24 0.00027 -0.00208 0.00058
S25 0.00333 0.00336 0.00080
S26 0.00056 -0.00151 -0.00177
S27 -0.00231 0.00106 0.00240
S28 -0.00057 0.00007 0.00173
S29 -0.00053 -0.00192 0.00235
S30 -0.00103 -0.00006 -0.00087
S31 0.00197 -0.00260 -0.00120
S32 -0.00029 0.00110 0.00135
S33 -0.00128 -0.00002 -0.00183
S34 -0.00010 0.00056 0.00089
S35 -0.00010 0.00393 -0.00824
S36 -0.00087 -0.00030 -0.00021
K1 0.00026 -0.00057 0.00186
K2 0.00086 -0.00098 -0.00112
K3 0.00266 -0.00210 0.00284
K4 0.00040 0.00128 0.00144
As1 0.02379 -0.03358 0.02101
As2 -0.00002 -0.00264 -0.00100
As3 0.00000 0.00045 -0.00119
As4 -0.00055 -0.00272 0.00145
As5 -0.00051 0.00228 0.00169
As6 -0.00005 0.00193 -0.00084
As7 -0.00149 0.00056 -0.00218
As8 -0.00048 0.00224 -0.00183
As9 -0.00100 -0.00035 0.00246
As10 0.00084 -0.00016 -0.00109
As11 -0.00144 -0.00059 -0.00104
As12 0.01039 0.01066 0.00856
Rb1 -0.00013 -0.00075 0.00055
Rb2 -0.00101 -0.00015 0.00022
Rb3 0.00048 0.00073 -0.00002
Rb4 -0.00054 -0.00029 0.00106
Ag1 0.00132 -0.00021 0.00074
Ag2 0.00023 0.00014 -0.00012
Hg1 -0.00028 -0.00040 0.00071
Hg2 -0.00070 0.00100 -0.00020

S9 moved by 0.00084 0.00093 -0.01495
S1 0.00124 0.00234 0.00189
S2 0.00968 -0.01444 -0.00760
S3 0.00106 0.00188 -0.00002
S4 -0.00517 -0.03767 -0.17073
S5 -0.00025 -0.00039 0.00037
S6 -0.00160 0.00182 -0.00182
S7 0.00035 0.00077 -0.00172
S8 -0.00063 -0.00092 0.00188
S9 0.03138 0.03022 0.20636
S10 0.00076 0.00227 -0.00159
S11 -0.00059 -0.00164 -0.00116
S12 -0.00176 -0.00029 0.00233
S13 0.00065 0.00069 0.00036
S14 -0.00052 -0.00215 -0.00159
S15 0.00151 -0.00111 0.00301
S16 -0.00088 0.00056 0.00201
S17 0.00076 -0.00004 0.00174
S18 0.00011 -0.00019 0.00208
S19 -0.00029 0.00058 -0.00116
S20 0.00179 -0.00026 0.00002
S21 -0.00121 -0.00093 -0.00098
S22 -0.00041 0.00011 0.00024
S23 0.00011 -0.00142 -0.00230
S24 0.00027 -0.00203 0.00082
S25 -0.00254 -0.00235 0.00122
S26 -0.00093 -0.00040 -0.00156
S27 0.00124 0.00240 -0.00245
S28 -0.00052 0.00028 0.00218
S29 0.00273 0.00403 -0.00284
S30 -0.00124 -0.00057 -0.00133
S31 0.00188 -0.00223 -0.00121
S32 -0.00028 0.00143 0.00090
S33 -0.00172 0.00027 -0.00261
S34 -0.00003 0.00067 0.00072
S35 0.00075 -0.00315 0.00484
S36 -0.00098 -0.00026 -0.00037
K1 -0.00021 -0.00009 -0.00080
K2 0.00062 -0.00025 -0.00036
K3 -0.00063 0.00134 -0.00134
K4 -0.00014 0.00043 0.00127
As1 -0.02262 0.03234 -0.01827
As2 -0.00014 -0.00307 -0.00073
As3 0.00006 0.00014 -0.00136
As4 0.00104 -0.00107 -0.00063
As5 0.00039 0.00185 -0.00076
As6 0.00012 0.00174 -0.00068
As7 -0.00138 0.00066 -0.00169
As8 -0.00047 0.00208 -0.00157
As9 0.00048 -0.00151 0.00144
As10 0.00089 -0.00002 -0.00077
As11 0.00073 -0.00198 -0.00023
As12 -0.01183 -0.01216 -0.00830
Rb1 0.00060 0.00105 0.00090
Rb2 -0.00100 -0.00026 0.00042
Rb3 0.00045 0.00047 -0.00026
Rb4 -0.00024 -0.00008 0.00010
Ag1 0.00129 -0.00019 0.00090
Ag2 -0.00151 -0.00025 0.00151
Hg1 -0.00026 -0.00010 0.00117
Hg2 -0.00097 0.00105 0.00010

S10 moved by 0.01500 -0.00005 0.00000
S1 0.00068 0.00181 0.00134
S2 0.00028 -0.00131 -0.00054
S3 0.00090 0.00195 0.00006
S4 0.00161 0.00120 -0.00049
S5 0.00261 -0.00261 -0.00185
S6 -0.00767 0.00201 -0.01089
S7 -0.00018 0.00092 -0.00151
S8 -0.00087 -0.00048 0.00148
S9 -0.00178 0.00002 -0.00194
S10 -0.10598 -0.03393 -0.03224
S11 -0.00043 -0.00138 -0.00138
S12 0.01266 0.00195 -0.00310
S13 0.00077 0.00076 0.00043
S14 -0.00046 -0.00211 -0.00224
S15 0.00141 -0.00118 0.00301
S16 -0.00023 0.00059 0.00137
S17 0.00142 -0.00342 0.00281
S18 0.00023 0.00029 0.00210
S19 0.02474 -0.00503 -0.00398
S20 -0.00144 0.00217 -0.00279
S21 -0.00035 -0.00186 -0.00104
S22 -0.00009 0.00095 0.00063
S23 0.00028 -0.00142 -0.00252
S24 0.00049 -0.00232 0.00038
S25 0.00044 0.00047 0.00121
S26 -0.00018 -0.00095 -0.00169
S27 -0.00054 0.00167 -0.00005
S28 -0.00050 0.00020 0.00191
S29 0.00124 0.00128 -0.00025
S30 -0.00096 0.00033 -0.00121
S31 0.00157 -0.00232 -0.00120
S32 -0.00021 0.00141 0.00106
S33 -0.00160 0.00010 -0.00228
S34 0.00097 0.00180 0.00147
S35 0.00021 0.00042 -0.00175
S36 0.00153 -0.00155 -0.00321
K1 -0.00011 -0.00050 0.00066
K2 0.00075 -0.00074 -0.00083
K3 0.00103 -0.00025 0.00078
K4 0.00012 0.00086 0.00138
As1 0.00055 -0.00058 0.00152
As2 0.07337 0.03580 0.04336
As3 -0.00236 0.00298 0.00014
As4 0.00009 -0.00146 0.00058
As5 -0.00004 0.00217 0.00043
As6 -0.00014 0.00128 -0.00080
As7 -0.00115 -0.00021 0.00632
As8 -0.00048 0.00182 -0.00191
As9 -0.00024 -0.00094 0.00200
As10 0.00022 -0.00046 -0.00127
As11 -0.00067 -0.00146 -0.00031
As12 -0.00071 -0.00060 0.00007
Rb1 -0.00038 0.00024 0.00127
Rb2 -0.00087 0.00147 0.00175
Rb3 0.00053 0.00065 -0.00016
Rb4 -0.00034 -0.00025 0.00059
Ag1 0.00153 -0.00116 0.00156
Ag2 -0.00031 -0.00006 0.00050
Hg1 -0.00007 -0.00059 0.00026
Hg2 -0.00090 0.00151 0.00100

S10 moved by -0.01500 0.00005 0.00000
S1 0.00160 0.00249 0.00298
S2 0.00040 -0.00091 -0.00058
S3 0.00084 0.00194 -0.00009
S4 0.00162 0.00116 -0.00050
S5 -0.00252 0.00161 0.00359
S6 0.00445 0.00161 0.00745
S7 0.00085 0.00058 -0.00183
S8 -0.00019 -0.00145 0.00229
S9 -0.00188 -0.00006 -0.00192
S10 0.11188 0.04231 0.02974
S11 -0.00040 -0.00118 -0.00143
S12 -0.01622 -0.00349 0.00849
S13 0.00056 0.00053 0.00042
S14 -0.00066 -0.00212 -0.00227
S15 0.00154 -0.00128 0.00313
S16 -0.00031 0.00065 0.00137
S17 -0.00005 0.00370 0.00090
S18 -0.00009 -0.00066 0.00247
S19 -0.02577 0.00610 0.00148
S20 0.00483 -0.00287 0.00318
S21 -0.00023 -0.00156 -0.00093
S22 -0.00068 -0.00058 0.00046
S23 0.00017 -0.00128 -0.00241
S24 0.00005 -0.00178 0.00102
S25 0.00038 0.00051 0.00091
S26 -0.00017 -0.00096 -0.00164
S27 -0.00054 0.00173 0.00006
S28 -0.00058 0.00016 0.00199
S29 0.00101 0.00091 -0.00029
S30 -0.00131 -0.00095 -0.00098
S31 0.00228 -0.00250 -0.00120
S32 -0.00038 0.00111 0.00118
S33 -0.00141 0.00017 -0.00216
S34 -0.00108 -0.00055 0.00013
S35 0.00028 0.00038 -0.00167
S36 -0.00334 0.00092 0.00259
K1 0.00017 -0.00016 0.00045
K2 0.00073 -0.00051 -0.00065
K3 0.00092 -0.00045 0.00067
K4 0.00015 0.00085 0.00135
As1 0.00068 -0.00070 0.00117
As2 -0.07739 -0.04467 -0.04639
As3 0.00238 -0.00232 -0.00271
As4 0.00037 -0.00234 0.00027
As5 -0.00008 0.00195 0.00052
As6 0.00020 0.00237 -0.00072
As7 -0.00157 0.00140 -0.01015
As8 -0.00045 0.00250 -0.00148
As9 -0.00029 -0.00095 0.00191
As10 0.00149 0.00029 -0.00058
As11 -0.00002 -0.00109 -0.00096
As12 -0.00069 -0.00050 0.00021
Rb1 0.00086 0.00006 0.00019
Rb2 -0.00114 -0.00186 -0.00111
Rb3 0.00040 0.00055 -0.00011
Rb4 -0.00043 -0.00012 0.00057
Ag1 0.00106 0.00078 0.00009
Ag2 -0.00104 -0.00009 0.00105
Hg1 -0.00046 0.00008 0.00159
Hg2 -0.00077 0.00052 -0.00111

S10 moved by -0.00301 0.01469 0.00000
S1 0.00072 0.00237 0.00199
S2 0.00029 -0.00128 -0.00009
S3 0.00090 0.00170 0.00001
S4 0.00161 0.00127 -0.00048
S5 -0.00196 0.00149 0.00447
S6 -0.00180 0.00514 -0.00770
S7 0.00038 0.00085 -0.00157
S8 -0.00027 0.00013 0.00251
S9 -0.00185 -0.00005 -0.00191
S10 -0.01481 -0.09347 0.06110
S11 -0.00044 -0.00125 -0.00141
S12 -0.00532 0.05056 -0.06177
S13 0.00094 0.00115 0.00104
S14 -0.00088 -0.00223 -0.00324
S15 0.00160 -0.00122 0.00316
S16 -0.00028 0.00054 0.00139
S17 -0.00471 0.00883 -0.00005
S18 -0.00006 -0.00034 0.00193
S19 -0.00524 -0.00985 -0.00483
S20 0.00339 0.00023 0.00106
S21 -0.00014 -0.00192 -0.00096
S22 0.00013 0.00039 0.00125
S23 0.00019 -0.00106 -0.00242
S24 -0.00023 -0.00067 0.00160
S25 0.00043 0.00052 0.00102
S26 -0.00015 -0.00078 -0.00155
S27 -0.00047 0.00182 0.00007
S28 -0.00055 0.00027 0.00184
S29 0.00070 0.00176 -0.00017
S30 -0.00088 0.00058 -0.00140
S31 0.00211 -0.00228 -0.00116
S32 -0.00028 0.00154 0.00148
S33 -0.00153 0.00020 -0.00229
S34 0.00117 0.00094 0.00131
S35 0.00021 0.00034 -0.00165
S36 -0.00185 0.00200 0.00109
K1 0.00000 -0.00027 0.00060
K2 0.00080 -0.00092 -0.00067
K3 0.00084 -0.00069 0.00028
K4 0.00018 0.00066 0.00135
As1 0.00074 -0.00055 0.00115
As2 0.02768 0.02859 0.02277
As3 -0.00128 0.00275 -0.00182
As4 -0.00004 -0.00168 0.00011
As5 -0.00029 0.00252 0.00104
As6 -0.00012 0.00180 -0.00100
As7 0.00297 0.00312 -0.01852
As8 -0.00106 0.00204 -0.00181
As9 -0.00032 -0.00113 0.00191
As10 0.00001 -0.00104 -0.00119
As11 0.00050 -0.00212 -0.00151
As12 -0.00071 -0.00075 0.00025
Rb1 0.00038 0.00083 0.00062
Rb2 0.00008 0.00069 0.00178
Rb3 0.00026 0.00027 0.00029
Rb4 -0.00039 -0.00007 0.00080
Ag1 0.00089 0.00038 0.00107
Ag2 -0.00088 -0.00012 0.00036
Hg1 -0.00030 -0.00106 0.00079
Hg2 -0.00105 -0.00146 -0.00234

S10 moved by 0.00301 -0.01469 0.00000
S1 0.00156 0.00195 0.00237
S2 0.00038 -0.00094 -0.00101
S3 0.00083 0.00219 -0.00004
S4 0.00162 0.00110 -0.00051
S5 0.00207 -0.00241 -0.00271
S6 -0.00153 -0.00181 0.00433
S7 0.00030 0.00065 -0.00177
S8 -0.00081 -0.00218 0.00124
S9 -0.00182 0.00001 -0.00195
S10 0.01660 0.09801 -0.06146
S11 -0.00039 -0.00131 -0.00139
S12 0.00222 -0.05101 0.06397
S13 0.00039 0.00015 -0.00018
S14 -0.00025 -0.00199 -0.00128
S15 0.00136 -0.00124 0.00297
S16 -0.00026 0.00070 0.00135
S17 0.00597 -0.00841 0.00362
S18 0.00020 -0.00003 0.00263
S19 0.00473 0.01102 0.00248
S20 0.00008 -0.00084 -0.00076
S21 -0.00044 -0.00150 -0.00101
S22 -0.00089 -0.00004 -0.00015
S23 0.00026 -0.00164 -0.00252
S24 0.00076 -0.00343 -0.00021
S25 0.00039 0.00047 0.00111
S26 -0.00019 -0.00113 -0.00178
S27 -0.00062 0.00159 -0.00006
S28 -0.00053 0.00009 0.00206
S29 0.00154 0.00044 -0.00038
S30 -0.00139 -0.00121 -0.00079
S31 0.00176 -0.00254 -0.00124
S32 -0.00031 0.00099 0.00077
S33 -0.00148 0.00007 -0.00214
S34 -0.00129 0.00029 0.00030
S35 0.00028 0.00046 -0.00177
S36 0.00004 -0.00261 -0.00170
K1 0.00005 -0.00039 0.00049
K2 0.00068 -0.00032 -0.00082
K3 0.00111 0.00000 0.00117
K4 0.00009 0.00105 0.00138
As1 0.00050 -0.00074 0.00154
As2 -0.02849 -0.03440 -0.02444
As3 0.00142 -0.00231 -0.00077
As4 0.00050 -0.00213 0.00074
As5 0.00017 0.00160 -0.00008
As6 0.00018 0.00186 -0.00053
As7 -0.00582 -0.00195 0.01436
As8 0.00011 0.00228 -0.00158
As9 -0.00021 -0.00076 0.00200
As10 0.00172 0.00087 -0.00068
As11 -0.00118 -0.00043 0.00024
As12 -0.00069 -0.00037 0.00002
Rb1 0.00009 -0.00052 0.00083
Rb2 -0.00207 -0.00113 -0.00114
Rb3 0.00067 0.00092 -0.00056
Rb4 -0.00038 -0.00031 0.00036
Ag1 0.00173 -0.00078 0.00058
Ag2 -0.00048 -0.00002 0.00119
Hg1 -0.00024 0.00056 0.00108
Hg2 -0.00061 0.00349 0.00221

S10 moved by -0.00084 -0.00093 0.01495
S1 0.00079 0.00219 0.00259
S2 -0.00001 -0.00092 0.00120
S3 0.00087 0.00190 0.00000
S4 0.00158 0.00131 -0.00049
S5 -0.00059 0.00034 0.00336
S6 -0.01174 -0.00727 0.00224
S7 0.00033 0.00091 -0.00181
S8 -0.00072 -0.00134 0.00207
S9 -0.00181 0.00000 -0.00187
S10 -0.02162 0.06367 -0.19968
S11 -0.00046 -0.00129 -0.00135
S12 -0.00708 -0.06386 0.16308
S13 0.00073 0.00095 0.00126
S14 -0.00049 -0.00211 -0.00213
S15 0.00151 -0.00118 0.00322
S16 -0.00022 0.00057 0.00135
S17 0.00134 -0.00232 0.00000
S18 0.00031 0.00066 0.00275
S19 -0.00167 -0.00231 -0.00900
S20 -0.00157 -0.00067 0.00296
S21 -0.00031 -0.00176 -0.00099
S22 0.00015 0.00057 0.00060
S23 0.00021 -0.00117 -0.00241
S24 0.00033 -0.00205 0.00046
S25 0.00042 0.00050 0.00151
S26 -0.00014 -0.00087 -0.00155
S27 -0.00039 0.00208 0.00023
S28 -0.00047 0.00021 0.00192
S29 0.00119 0.00143 -0.00034
S30 -0.00096 0.00021 -0.00114
S31 0.00168 -0.00219 -0.00098
S32 -0.00015 0.00142 0.00100
S33 -0.00156 0.00014 -0.00225
S34 0.00029 0.00078 0.00155
S35 0.00003 0.00033 -0.00144
S36 0.00069 0.00008 -0.00150
K1 -0.00011 -0.00038 0.00021
K2 0.00073 -0.00077 -0.00083
K3 0.00094 -0.00052 0.00070
K4 0.00012 0.00081 0.00136
As1 0.00129 -0.00047 0.00086
As2 0.02992 0.02203 0.02429
As3 -0.00116 0.00120 0.00105
As4 0.00007 -0.00178 0.00042
As5 -0.00001 0.00207 0.00045
As6 -0.00021 0.00062 -0.00091
As7 0.00812 -0.01226 0.00264
As8 -0.00088 0.00205 -0.00251
As9 -0.00032 -0.00107 0.00191
As10 0.00063 -0.00036 -0.00125
As11 -0.00051 -0.00161 -0.00039
As12 -0.00058 -0.00090 -0.00009
Rb1 0.00039 0.00049 0.00084
Rb2 0.00054 0.00211 0.00302
Rb3 0.00050 0.00063 -0.00016
Rb4 -0.00032 -0.00015 0.00043
Ag1 0.00151 -0.00107 0.00163
Ag2 -0.00045 -0.00032 0.00044
Hg1 0.00004 -0.00067 0.00068
Hg2 -0.00073 0.00134 0.00077

S10 moved by 0.00084 0.00093 -0.01495
S1 0.00148 0.00212 0.00177
S2 0.00068 -0.00128 -0.00226
S3 0.00087 0.00200 -0.00003
S4 0.00165 0.00105 -0.00050
S5 0.00071 -0.00131 -0.00168
S6 0.00850 0.01067 -0.00544
S7 0.00033 0.00060 -0.00152
S8 -0.00036 -0.00057 0.00169
S9 -0.00186 -0.00004 -0.00198
S10 0.02299 -0.06583 0.20731
S11 -0.00037 -0.00127 -0.00146
S12 0.00361 0.06926 -0.16924
S13 0.00060 0.00036 -0.00039
S14 -0.00063 -0.00212 -0.00238
S15 0.00146 -0.00128 0.00293
S16 -0.00032 0.00067 0.00139
S17 0.00000 0.00265 0.00375
S18 -0.00017 -0.00107 0.00180
S19 0.00140 0.00343 0.00665
S20 0.00506 0.00006 -0.00279
S21 -0.00027 -0.00165 -0.00097
S22 -0.00093 -0.00021 0.00047
S23 0.00023 -0.00152 -0.00252
S24 0.00020 -0.00205 0.00094
S25 0.00040 0.00048 0.00063
S26 -0.00020 -0.00104 -0.00178
S27 -0.00070 0.00133 -0.00022
S28 -0.00061 0.00015 0.00198
S29 0.00105 0.00076 -0.00020
S30 -0.00131 -0.00084 -0.00106
S31 0.00217 -0.00264 -0.00144
S32 -0.00043 0.00111 0.00125
S33 -0.00145 0.00013 -0.00218
S34 -0.00041 0.00044 0.00006
S35 0.00046 0.00047 -0.00198
S36 -0.00255 -0.00061 0.00096
K1 0.00016 -0.00028 0.00088
K2 0.00075 -0.00047 -0.00065
K3 0.00101 -0.00017 0.00075
K4 0.00015 0.00090 0.00137
As1 -0.00005 -0.00084 0.00180
As2 -0.03019 -0.02778 -0.02599
As3 0.00126 -0.00062 -0.00367
As4 0.00039 -0.00203 0.00044
As5 -0.00011 0.00205 0.00050
As6 0.00028 0.00306 -0.00061
As7 -0.01105 0.01388 -0.00663
As8 -0.00007 0.00226 -0.00089
As9 -0.00021 -0.00082 0.00200
As10 0.00110 0.00017 -0.00062
As11 -0.00016 -0.00095 -0.00089
As12 -0.00081 -0.00021 0.00036
Rb1 0.00008 -0.00019 0.00061
Rb2 -0.00248 -0.00246 -0.00230
Rb3 0.00042 0.00056 -0.00011
Rb4 -0.00045 -0.00022 0.00072
Ag1 0.00111 0.00069 0.00000
Ag2 -0.00090 0.00017 0.00111
Hg1 -0.00058 0.00014 0.00117
Hg2 -0.00095 0.00069 -0.00089

S11 moved by 0.01500 -0.00005 0.00000
S1 0.00258 -0.00156 -0.00064
S2 0.00092 -0.00054 -0.00119
S3 0.02049 0.00968 0.02058
S4 0.00151 0.00129 -0.00055
S5 0.00002 -0.00045 0.00078
S6 -0.00164 0.00180 -0.00152
S7 0.00033 0.00072 -0.00171
S8 -0.00056 -0.00099 0.00191
S9 -0.00175 -0.00012 -0.00176
S10 0.00073 0.00226 -0.00158
S11 -0.11002 -0.04033 0.01614
S12 -0.00171 -0.00047 0.00230
S13 0.00075 -0.00001 0.00073
S14 -0.00799 -0.00598 0.00934
S15 0.00225 -0.00100 0.00347
S16 -0.00210 0.00188 0.00547
S17 0.00066 0.00024 0.00205
S18 0.00006 -0.00017 0.00234
S19 -0.00022 0.00054 -0.00116
S20 0.00176 -0.00030 0.00013
S21 0.02454 -0.00431 -0.00255
S22 -0.00034 0.00019 0.00062
S23 0.00032 -0.00134 -0.00300
S24 0.00025 -0.00213 0.00067
S25 0.00043 0.00060 0.00131
S26 -0.00006 -0.00100 -0.00128
S27 -0.00107 0.00212 0.00018
S28 -0.00029 0.00041 0.00168
S29 0.00113 0.00124 -0.00035
S30 -0.00115 -0.00032 -0.00115
S31 0.00193 -0.00236 -0.00120
S32 -0.00024 0.00126 0.00111
S33 -0.00173 -0.00005 -0.00191
S34 -0.00008 0.00056 0.00080
S35 0.00035 0.00051 -0.00205
S36 -0.00090 -0.00030 -0.00033
K1 -0.00023 -0.00141 0.00044
K2 0.00075 -0.00068 -0.00073
K3 0.00097 -0.00042 0.00074
K4 0.00013 0.00070 0.00125
As1 0.00007 -0.00106 0.00154
As2 -0.00009 -0.00278 -0.00084
As3 0.00002 0.00031 -0.00123
As4 -0.00176 -0.00016 -0.00766
As5 0.07156 0.04632 -0.04057
As6 0.00000 0.00172 -0.00086
As7 -0.00155 0.00069 -0.00199
As8 -0.00103 0.00351 -0.00141
As9 -0.00062 -0.00101 0.00122
As10 0.00090 -0.00009 -0.00092
As11 -0.00041 -0.00132 -0.00049
As12 -0.00054 -0.00058 -0.00036
Rb1 0.00159 -0.00069 0.00265
Rb2 -0.00082 -0.00037 0.00044
Rb3 0.00267 -0.00404 -0.00184
Rb4 -0.00041 -0.00029 0.00045
Ag1 0.00112 -0.00057 0.00074
Ag2 -0.00054 -0.00024 0.00091
Hg1 -0.00013 -0.00004 0.00083
Hg2 -0.00080 0.00091 0.00001

S11 moved by -0.01500 0.00005 0.00000
S1 -0.00028 0.00586 0.00494
S2 -0.00026 -0.00169 0.00010
S3 -0.01840 -0.00536 -0.01995
S4 0.00172 0.00107 -0.00044
S5 0.00004 -0.00045 0.00102
S6 -0.00159 0.00169 -0.00183
S7 0.00033 0.00079 -0.00162
S8 -0.00052 -0.00094 0.00185
S9 -0.00190 0.00007 -0.00209
S10 0.00075 0.00232 -0.00150
S11 0.10471 0.03418 -0.01867
S12 -0.00178 -0.00053 0.00226
S13 0.00058 0.00132 0.00011
S14 0.00700 0.00165 -0.01391
S15 0.00070 -0.00145 0.00266
S16 0.00164 -0.00055 -0.00258
S17 0.00072 0.00003 0.00167
S18 0.00009 -0.00022 0.00221
S19 -0.00023 0.00061 -0.00119
S20 0.00169 -0.00029 0.00008
S21 -0.02462 0.00100 0.00039
S22 -0.00043 0.00016 0.00044
S23 0.00014 -0.00136 -0.00193
S24 0.00029 -0.00200 0.00071
S25 0.00038 0.00038 0.00082
S26 -0.00028 -0.00092 -0.00204
S27 0.00000 0.00128 -0.00017
S28 -0.00079 -0.00004 0.00221
S29 0.00111 0.00094 -0.00018
S30 -0.00111 -0.00031 -0.00105
S31 0.00192 -0.00247 -0.00120
S32 -0.00034 0.00126 0.00112
S33 -0.00128 0.00031 -0.00252
S34 -0.00006 0.00066 0.00081
S35 0.00012 0.00027 -0.00134
S36 -0.00095 -0.00028 -0.00025
K1 0.00029 0.00076 0.00065
K2 0.00073 -0.00055 -0.00075
K3 0.00098 -0.00026 0.00071
K4 0.00013 0.00105 0.00147
As1 0.00116 -0.00020 0.00110
As2 -0.00007 -0.00294 -0.00090
As3 0.00003 0.00028 -0.00134
As4 0.00213 -0.00365 0.00855
As5 -0.06820 -0.03911 0.04062
As6 0.00008 0.00195 -0.00065
As7 -0.00131 0.00052 -0.00187
As8 0.00009 0.00079 -0.00196
As9 0.00009 -0.00088 0.00268
As10 0.00084 -0.00008 -0.00094
As11 -0.00029 -0.00121 -0.00078
As12 -0.00086 -0.00052 0.00065
Rb1 -0.00111 0.00095 -0.00115
Rb2 -0.00120 -0.00006 0.00021
Rb3 -0.00170 0.00528 0.00157
Rb4 -0.00035 -0.00008 0.00071
Ag1 0.00148 0.00018 0.00091
Ag2 -0.00081 0.00010 0.00065
Hg1 -0.00041 -0.00047 0.00105
Hg2 -0.00087 0.00113 -0.00009

S11 moved by -0.00301 0.01469 0.00000
S1 -0.00520 0.00740 0.00870
S2 0.00075 -0.00089 -0.00058
S3 0.00010 0.03892 0.04183
S4 0.00169 0.00154 -0.00069
S5 0.00012 -0.00039 0.00138
S6 -0.00139 0.00136 -0.00108
S7 0.00039 0.00093 -0.00164
S8 -0.00047 -0.00077 0.00202
S9 -0.00159 -0.00025 -0.00161
S10 0.00064 0.00231 -0.00155
S11 -0.01576 -0.08404 -0.05331
S12 -0.00174 -0.00069 0.00228
S13 0.00066 0.00112 -0.00045
S14 -0.00299 -0.00117 0.00669
S15 0.00187 -0.00056 0.00281
S16 0.00172 0.00208 0.00001
S17 0.00062 -0.00001 0.00195
S18 0.00007 -0.00019 0.00200
S19 -0.00009 0.00052 -0.00133
S20 0.00158 -0.00051 0.00015
S21 -0.00782 -0.01222 0.00229
S22 -0.00033 0.00023 0.00043
S23 0.00034 -0.00141 -0.00262
S24 0.00015 -0.00195 0.00087
S25 0.00038 0.00090 0.00083
S26 -0.00006 -0.00076 -0.00122
S27 -0.00021 0.00139 -0.00014
S28 -0.00034 -0.00028 0.00266
S29 0.00115 0.00132 -0.00018
S30 -0.00111 0.00007 -0.00138
S31 0.00192 -0.00242 -0.00123
S32 -0.00023 0.00138 0.00121
S33 -0.00150 0.00155 -0.00256
S34 -0.00004 0.00083 0.00081
S35 0.00002 0.00034 -0.00178
S36 -0.00100 0.00004 -0.00006
K1 -0.00036 -0.00049 0.00097
K2 0.00078 -0.00086 -0.00053
K3 0.00098 -0.00053 0.00052
K4 0.00016 0.00062 0.00105
As1 0.00003 -0.00067 0.00073
As2 -0.00010 -0.00252 -0.00141
As3 -0.00003 -0.00006 -0.00150
As4 0.00701 -0.00228 0.01464
As5 0.03006 0.03914 -0.02360
As6 -0.00001 0.00192 -0.00062
As7 -0.00138 0.00097 -0.00192
As8 -0.00114 0.00217 -0.00141
As9 -0.00024 -0.00145 0.00131
As10 0.00084 -0.00050 -0.00070
As11 -0.00028 -0.00157 -0.00077
As12 -0.00085 -0.00085 0.00049
Rb1 -0.00102 0.00170 -0.00043
Rb2 -0.00127 0.00042 0.00079
Rb3 -0.00484 0.00915 0.00392
Rb4 -0.00035 -0.00086 0.00088
Ag1 0.00174 0.00062 -0.00005
Ag2 -0.00071 -0.00017 0.00076
Hg1 -0.00046 -0.00071 0.00138
Hg2 -0.00089 0.00109 -0.00004

S11 moved by 0.00301 -0.01469 0.00000
S1 0.00759 -0.00318 -0.00451
S2 -0.00008 -0.00134 -0.00053
S3 0.00124 -0.03500 -0.04295
S4 0.00154 0.00082 -0.00030
S5 -0.00005 -0.00051 0.00042
S6 -0.00183 0.00213 -0.00227
S7 0.00027 0.00057 -0.00169
S8 -0.00061 -0.00116 0.00174
S9 -0.00207 0.00020 -0.00224
S10 0.00084 0.00227 -0.00153
S11 0.01458 0.08085 0.05161
S12 -0.00175 -0.00030 0.00228
S13 0.00067 0.00017 0.00131
S14 0.00191 -0.00288 -0.01119
S15 0.00108 -0.00189 0.00332
S16 -0.00226 -0.00086 0.00281
S17 0.00077 0.00028 0.00177
S18 0.00007 -0.00020 0.00256
S19 -0.00037 0.00064 -0.00102
S20 0.00188 -0.00007 0.00007
S21 0.00735 0.00878 -0.00427
S22 -0.00044 0.00012 0.00065
S23 0.00011 -0.00129 -0.00231
S24 0.00039 -0.00216 0.00053
S25 0.00043 0.00008 0.00130
S26 -0.00028 -0.00116 -0.00211
S27 -0.00088 0.00202 0.00016
S28 -0.00074 0.00064 0.00126
S29 0.00110 0.00086 -0.00035
S30 -0.00116 -0.00070 -0.00081
S31 0.00193 -0.00241 -0.00117
S32 -0.00035 0.00114 0.00103
S33 -0.00152 -0.00122 -0.00190
S34 -0.00009 0.00039 0.00080
S35 0.00046 0.00045 -0.00163
S36 -0.00085 -0.00061 -0.00052
K1 0.00042 -0.00016 0.00012
K2 0.00070 -0.00037 -0.00095
K3 0.00097 -0.00016 0.00093
K4 0.00011 0.00111 0.00167
As1 0.00121 -0.00061 0.00193
As2 -0.00007 -0.00319 -0.00033
As3 0.00008 0.00066 -0.00107
As4 -0.00659 -0.00143 -0.01403
As5 -0.02941 -0.03496 0.02462
As6 0.00008 0.00176 -0.00090
As7 -0.00148 0.00025 -0.00195
As8 0.00020 0.00214 -0.00199
As9 -0.00027 -0.00043 0.00259
As10 0.00089 0.00033 -0.00117
As11 -0.00041 -0.00098 -0.00051
As12 -0.00054 -0.00025 -0.00022
Rb1 0.00152 -0.00140 0.00192
Rb2 -0.00075 -0.00085 -0.00014
Rb3 0.00554 -0.00766 -0.00398
Rb4 -0.00041 0.00049 0.00027
Ag1 0.00085 -0.00101 0.00168
Ag2 -0.00064 0.00003 0.00080
Hg1 -0.00008 0.00021 0.00049
Hg2 -0.00078 0.00096 -0.00006

S11 moved by -0.00084 -0.00093 0.01495
S1 -0.00171 0.00556 0.00177
S2 -0.00003 -0.00157 0.00002
S3 0.01227 0.04209 0.15535
S4 0.00154 0.00089 -0.00037
S5 0.00003 -0.00050 0.00124
S6 -0.00147 0.00156 -0.00167
S7 0.00033 0.00078 -0.00159
S8 -0.00049 -0.00091 0.00188
S9 -0.00175 0.00007 -0.00219
S10 0.00077 0.00228 -0.00148
S11 0.02553 -0.04080 -0.20150
S12 -0.00177 -0.00049 0.00231
S13 0.00069 0.00022 0.00091
S14 0.01199 0.01070 0.00385
S15 0.00041 -0.00136 0.00258
S16 0.00350 -0.00051 0.00280
S17 0.00078 0.00001 0.00208
S18 0.00004 -0.00021 0.00246
S19 -0.00024 0.00065 -0.00114
S20 0.00173 -0.00031 0.00019
S21 -0.00307 0.00323 -0.00738
S22 -0.00041 0.00013 0.00081
S23 -0.00031 -0.00165 -0.00209
S24 0.00023 -0.00178 0.00097
S25 0.00037 0.00028 0.00080
S26 -0.00017 -0.00069 -0.00234
S27 -0.00028 0.00122 -0.00005
S28 -0.00080 0.00083 0.00165
S29 0.00106 0.00105 -0.00022
S30 -0.00111 -0.00035 -0.00093
S31 0.00202 -0.00240 -0.00119
S32 -0.00035 0.00118 0.00118
S33 -0.00167 -0.00041 -0.00256
S34 -0.00003 0.00068 0.00083
S35 -0.00031 0.00023 -0.00141
S36 -0.00095 -0.00028 -0.00018
K1 0.00052 0.00070 0.00120
K2 0.00071 -0.00055 -0.00080
K3 0.00096 -0.00027 0.00071
K4 0.00017 0.00091 0.00176
As1 0.00085 -0.00062 0.00124
As2 -0.00010 -0.00285 -0.00096
As3 -0.00005 0.00028 -0.00148
As4 -0.00636 0.01155 0.00952
As5 -0.04084 -0.03460 0.02963
As6 0.00002 0.00191 -0.00086
As7 -0.00141 0.00061 -0.00217
As8 0.00076 0.00172 -0.00097
As9 0.00012 -0.00082 0.00310
As10 0.00079 -0.00008 -0.00104
As11 -0.00011 -0.00134 -0.00083
As12 -0.00075 -0.00017 0.00035
Rb1 0.00157 -0.00112 0.00204
Rb2 -0.00086 0.00000 0.00077
Rb3 -0.00154 0.00416 0.00141
Rb4 -0.00041 -0.00024 0.00063
Ag1 0.00136 0.00046 0.00052
Ag2 -0.00076 0.00006 0.00070
Hg1 -0.00013 -0.00009 0.00057
Hg2 -0.00087 0.00098 -0.00046

S11 moved by 0.00084 0.00093 -0.01495
S1 0.00406 -0.00129 0.00249
S2 0.00070 -0.00066 -0.00113
S3 -0.01179 -0.04333 -0.16576
S4 0.00169 0.00147 -0.00062
S5 0.00003 -0.00040 0.00056
S6 -0.00175 0.00193 -0.00168
S7 0.00033 0.00073 -0.00174
S8 -0.00059 -0.00102 0.00188
S9 -0.00192 -0.00011 -0.00166
S10 0.00071 0.00229 -0.00160
S11 -0.02531 0.04353 0.20911
S12 -0.00171 -0.00050 0.00224
S13 0.00065 0.00108 -0.00006
S14 -0.01321 -0.01494 -0.00817
S15 0.00257 -0.00111 0.00356
S16 -0.00407 0.00185 -0.00012
S17 0.00060 0.00026 0.00166
S18 0.00010 -0.00018 0.00210
S19 -0.00021 0.00050 -0.00121
S20 0.00172 -0.00027 0.00003
S21 0.00230 -0.00660 0.00546
S22 -0.00036 0.00022 0.00027
S23 0.00076 -0.00105 -0.00284
S24 0.00031 -0.00234 0.00042
S25 0.00044 0.00070 0.00133
S26 -0.00017 -0.00122 -0.00100
S27 -0.00080 0.00218 0.00006
S28 -0.00027 -0.00048 0.00225
S29 0.00118 0.00114 -0.00032
S30 -0.00116 -0.00027 -0.00126
S31 0.00183 -0.00242 -0.00122
S32 -0.00023 0.00134 0.00106
S33 -0.00133 0.00067 -0.00187
S34 -0.00010 0.00054 0.00078
S35 0.00081 0.00057 -0.00202
S36 -0.00089 -0.00030 -0.00040
K1 -0.00046 -0.00136 -0.00013
K2 0.00077 -0.00068 -0.00068
K3 0.00099 -0.00042 0.00074
K4 0.00010 0.00082 0.00096
As1 0.00040 -0.00066 0.00144
As2 -0.00006 -0.00286 -0.00079
As3 0.00010 0.00032 -0.00109
As4 0.00678 -0.01576 -0.00879
As5 0.04120 0.03893 -0.02875
As6 0.00006 0.00176 -0.00066
As7 -0.00146 0.00061 -0.00169
As8 -0.00173 0.00259 -0.00246
As9 -0.00066 -0.00106 0.00081
As10 0.00095 -0.00009 -0.00083
As11 -0.00058 -0.00120 -0.00044
As12 -0.00064 -0.00095 -0.00006
Rb1 -0.00102 0.00136 -0.00050
Rb2 -0.00115 -0.00042 -0.00017
Rb3 0.00243 -0.00292 -0.00169
Rb4 -0.00036 -0.00012 0.00053
Ag1 0.00123 -0.00086 0.00112
Ag2 -0.00060 -0.00019 0.00086
Hg1 -0.00041 -0.00042 0.00130
Hg2 -0.00080 0.00106 0.00037

S12 moved by 0.01500 -0.00005 0.00000
S1 0.00145 0.00228 0.00254
S2 0.00129 -0.00021 0.00099
S3 0.00081 0.00189 -0.00006
S4 0.00162 0.00120 -0.00049
S5 0.00198 -0.00341 0.00095
S6 0.00184 0.00536 -0.00335
S7 0.00045 0.00085 -0.00193
S8 -0.00098 -0.00106 0.00172
S9 -0.00181 -0.00012 -0.00192
S10 0.01532 0.00154 -0.00646
S11 -0.00038 -0.00127 -0.00143
S12 -0.10221 0.04927 0.04300
S13 0.00068 0.00060 0.00042
S14 -0.00077 -0.00223 -0.00256
S15 0.00150 -0.00125 0.00309
S16 -0.00029 0.00058 0.00136
S17 -0.00144 0.00338 0.00562
S18 -0.00046 0.00046 0.00181
S19 -0.00446 0.00032 0.00298
S20 0.02682 -0.00169 -0.00212
S21 -0.00022 -0.00175 -0.00097
S22 0.00026 -0.00003 0.00144
S23 0.00021 -0.00132 -0.00246
S24 0.00017 -0.00159 0.00084
S25 0.00041 0.00056 0.00082
S26 -0.00017 -0.00093 -0.00168
S27 -0.00062 0.00157 -0.00011
S28 -0.00054 0.00018 0.00194
S29 0.00107 0.00116 -0.00029
S30 -0.00125 -0.00076 -0.00098
S31 0.00268 -0.00272 -0.00130
S32 -0.00049 0.00115 0.00112
S33 -0.00151 0.00015 -0.00225
S34 -0.00026 0.00057 0.00056
S35 0.00034 0.00041 -0.00183
S36 -0.00003 -0.00192 -0.00067
K1 0.00009 -0.00023 0.00081
K2 0.00069 -0.00058 -0.00069
K3 0.00098 -0.00047 0.00071
K4 0.00017 0.00082 0.00138
As1 0.00016 -0.00062 0.00212
As2 -0.00079 -0.00085 -0.01293
As3 -0.00032 0.00079 0.00027
As4 0.00027 -0.00215 0.00055
As5 -0.00020 0.00219 0.00061
As6 -0.00091 0.00145 -0.00062
As7 0.06065 -0.05147 -0.03042
As8 -0.00053 0.00223 -0.00157
As9 -0.00026 -0.00094 0.00196
As10 0.00112 0.00012 -0.00074
As11 -0.00010 -0.00116 -0.00057
As12 -0.00075 -0.00045 0.00028
Rb1 0.00070 -0.00001 -0.00020
Rb2 -0.00129 -0.00070 -0.00012
Rb3 0.00034 0.00051 0.00003
Rb4 -0.00039 -0.00021 0.00064
Ag1 0.00103 0.00027 0.00045
Ag2 -0.00077 0.00024 0.00066
Hg1 -0.00008 -0.00014 0.00055
Hg2 -0.00083 0.00010 -0.00152

S12 moved by -0.01500 0.00005 0.00000
S1 0.00082 0.00203 0.00180
S2 -0.00059 -0.00201 -0.00214
S3 0.00092 0.00200 0.00003
S4 0.00161 0.00116 -0.00050
S5 -0.00188 0.00240 0.00085
S6 -0.00506 -0.00189 0.00007
S7 0.00021 0.00066 -0.00140
S8 -0.00010 -0.00088 0.00204
S9 -0.00185 0.00008 -0.00194
S10 -0.01354 0.00361 0.00246
S11 -0.00045 -0.00129 -0.00137
S12 0.10112 -0.05417 -0.03846
S13 0.00065 0.00070 0.00044
S14 -0.00035 -0.00199 -0.00194
S15 0.00146 -0.00121 0.00305
S16 -0.00025 0.00066 0.00139
S17 0.00272 -0.00313 -0.00190
S18 0.00060 -0.00083 0.00276
S19 0.00403 0.00092 -0.00548
S20 -0.02382 0.00136 0.00249
S21 -0.00036 -0.00166 -0.00100
S22 -0.00102 0.00040 -0.00036
S23 0.00024 -0.00138 -0.00247
S24 0.00038 -0.00252 0.00054
S25 0.00041 0.00043 0.00132
S26 -0.00017 -0.00098 -0.00165
S27 -0.00047 0.00184 0.00012
S28 -0.00054 0.00018 0.00196
S29 0.00118 0.00102 -0.00026
S30 -0.00102 0.00012 -0.00121
S31 0.00118 -0.00210 -0.00111
S32 -0.00009 0.00138 0.00113
S33 -0.00150 0.00012 -0.00218
S34 0.00013 0.00065 0.00105
S35 0.00015 0.00038 -0.00159
S36 -0.00180 0.00133 0.00008
K1 -0.00004 -0.00043 0.00027
K2 0.00079 -0.00065 -0.00080
K3 0.00097 -0.00023 0.00074
K4 0.00010 0.00089 0.00135
As1 0.00107 -0.00068 0.00060
As2 0.00062 -0.00492 0.01110
As3 0.00035 -0.00018 -0.00284
As4 0.00019 -0.00166 0.00028
As5 0.00008 0.00192 0.00033
As6 0.00097 0.00218 -0.00090
As7 -0.06571 0.05588 0.02755
As8 -0.00041 0.00208 -0.00183
As9 -0.00027 -0.00095 0.00195
As10 0.00062 -0.00029 -0.00113
As11 -0.00060 -0.00139 -0.00069
As12 -0.00065 -0.00066 -0.00001
Rb1 -0.00022 0.00031 0.00164
Rb2 -0.00073 0.00027 0.00073
Rb3 0.00059 0.00069 -0.00031
Rb4 -0.00037 -0.00016 0.00052
Ag1 0.00158 -0.00066 0.00118
Ag2 -0.00057 -0.00038 0.00089
Hg1 -0.00045 -0.00037 0.00130
Hg2 -0.00086 0.00195 0.00144

S12 moved by -0.00301 0.01469 0.00000
S1 0.00155 0.00178 0.00166
S2 0.00085 -0.00042 -0.00054
S3 0.00089 0.00202 -0.00001
S4 0.00162 0.00119 -0.00056
S5 -0.00234 0.00234 0.00096
S6 0.00545 0.00476 -0.00476
S7 0.00035 0.00032 -0.00139
S8 -0.00037 -0.00038 0.00201
S9 -0.00182 -0.00003 -0.00213
S10 0.00058 0.05357 -0.06149
S11 -0.00039 -0.00148 -0.00140
S12 0.07146 -0.13810 0.04521
S13 0.00055 0.00075 0.00123
S14 -0.00035 -0.00219 -0.00174
S15 0.00150 -0.00123 0.00314
S16 -0.00032 0.00064 0.00136
S17 0.00202 0.00002 -0.00325
S18 0.00095 0.00049 0.00251
S19 -0.00017 0.00274 -0.00197
S20 -0.00882 -0.01201 -0.00204
S21 -0.00039 -0.00182 -0.00100
S22 -0.00084 0.00152 -0.00047
S23 0.00019 -0.00122 -0.00244
S24 0.00029 -0.00216 0.00051
S25 0.00038 0.00074 0.00067
S26 -0.00015 -0.00093 -0.00164
S27 -0.00060 0.00152 -0.00019
S28 -0.00054 0.00016 0.00194
S29 0.00114 0.00108 -0.00030
S30 -0.00104 0.00028 -0.00130
S31 0.00092 -0.00240 -0.00127
S32 -0.00008 0.00146 0.00116
S33 -0.00147 0.00021 -0.00217
S34 0.00044 0.00067 0.00118
S35 0.00032 0.00046 -0.00200
S36 -0.00256 0.00160 0.00029
K1 0.00010 -0.00027 0.00117
K2 0.00079 -0.00096 -0.00098
K3 0.00100 -0.00016 0.00083
K4 0.00011 0.00092 0.00141
As1 0.00022 -0.00123 0.00304
As2 -0.00357 0.00073 -0.01240
As3 0.00069 0.00017 -0.00442
As4 0.00037 -0.00170 0.00111
As5 0.00006 0.00203 0.00013
As6 0.00139 0.00293 0.00022
As7 -0.06691 0.08114 0.03756
As8 -0.00054 0.00193 -0.00213
As9 -0.00029 -0.00111 0.00200
As10 0.00044 -0.00063 -0.00053
As11 -0.00045 -0.00155 -0.00092
As12 -0.00077 -0.00036 0.00027
Rb1 0.00009 -0.00028 0.00087
Rb2 -0.00117 0.00027 0.00009
Rb3 0.00058 0.00086 -0.00039
Rb4 -0.00046 -0.00055 0.00068
Ag1 0.00035 0.00073 -0.00003
Ag2 0.00011 0.00022 0.00099
Hg1 -0.00010 -0.00141 0.00007
Hg2 -0.00125 0.00229 0.00160

S12 moved by 0.00301 -0.01469 0.00000
S1 0.00073 0.00254 0.00269
S2 -0.00019 -0.00179 -0.00058
S3 0.00085 0.00187 -0.00002
S4 0.00161 0.00117 -0.00043
S5 0.00251 -0.00339 0.00080
S6 -0.00874 -0.00137 0.00152
S7 0.00031 0.00121 -0.00195
S8 -0.00072 -0.00155 0.00176
S9 -0.00185 -0.00001 -0.00173
S10 0.00077 -0.04951 0.06071
S11 -0.00044 -0.00109 -0.00141
S12 -0.06993 0.13388 -0.04437
S13 0.00078 0.00054 -0.00034
S14 -0.00076 -0.00204 -0.00276
S15 0.00147 -0.00123 0.00299
S16 -0.00023 0.00060 0.00138
S17 -0.00071 0.00044 0.00692
S18 -0.00078 -0.00086 0.00207
S19 -0.00022 -0.00162 -0.00047
S20 0.01193 0.01124 0.00220
S21 -0.00019 -0.00159 -0.00096
S22 0.00001 -0.00109 0.00152
S23 0.00025 -0.00148 -0.00249
S24 0.00023 -0.00190 0.00088
S25 0.00044 0.00024 0.00147
S26 -0.00019 -0.00098 -0.00168
S27 -0.00048 0.00189 0.00021
S28 -0.00055 0.00021 0.00195
S29 0.00110 0.00113 -0.00025
S30 -0.00123 -0.00090 -0.00089
S31 0.00290 -0.00241 -0.00114
S32 -0.00050 0.00107 0.00109
S33 -0.00154 0.00006 -0.00226
S34 -0.00056 0.00058 0.00043
S35 0.00016 0.00034 -0.00141
S36 0.00075 -0.00219 -0.00089
K1 -0.00005 -0.00039 -0.00010
K2 0.00069 -0.00029 -0.00051
K3 0.00095 -0.00055 0.00061
K4 0.00016 0.00079 0.00132
As1 0.00104 -0.00006 -0.00035
As2 0.00328 -0.00635 0.01087
As3 -0.00065 0.00042 0.00194
As4 0.00009 -0.00211 -0.00028
As5 -0.00018 0.00208 0.00081
As6 -0.00123 0.00079 -0.00170
As7 0.05960 -0.07611 -0.04009
As8 -0.00040 0.00237 -0.00127
As9 -0.00024 -0.00079 0.00191
As10 0.00128 0.00042 -0.00134
As11 -0.00023 -0.00103 -0.00035
As12 -0.00062 -0.00076 0.00000
Rb1 0.00040 0.00060 0.00058
Rb2 -0.00083 -0.00069 0.00055
Rb3 0.00035 0.00034 0.00011
Rb4 -0.00031 0.00018 0.00048
Ag1 0.00226 -0.00112 0.00168
Ag2 -0.00150 -0.00040 0.00055
Hg1 -0.00044 0.00083 0.00168
Hg2 -0.00042 -0.00023 -0.00169

S12 moved by -0.00084 -0.00093 0.01495
S1 0.00118 0.00221 0.00265
S2 0.00126 0.00020 0.00146
S3 0.00084 0.00208 -0.00002
S4 0.00158 0.00127 -0.00050
S5 -0.00109 -0.00001 0.00298
S6 -0.00524 0.00007 -0.00329
S7 -0.00002 0.00087 -0.00133
S8 -0.00046 -0.00050 0.00204
S9 -0.00169 -0.00017 -0.00196
S10 -0.00644 -0.06931 0.16977
S11 -0.00040 -0.00127 -0.00137
S12 0.04189 0.06180 -0.20960
S13 0.00069 0.00069 0.00075
S14 -0.00033 -0.00195 -0.00164
S15 0.00147 -0.00120 0.00304
S16 -0.00026 0.00066 0.00136
S17 0.00944 -0.01330 0.00418
S18 0.00097 -0.00028 0.00252
S19 0.00316 -0.00025 0.00070
S20 -0.00060 -0.00080 -0.00553
S21 -0.00034 -0.00162 -0.00097
S22 -0.00290 0.00155 -0.00062
S23 0.00023 -0.00131 -0.00247
S24 0.00055 -0.00295 0.00031
S25 0.00042 0.00048 0.00127
S26 -0.00017 -0.00093 -0.00154
S27 -0.00043 0.00187 0.00011
S28 -0.00054 0.00022 0.00190
S29 0.00132 0.00097 -0.00032
S30 -0.00117 -0.00015 -0.00135
S31 0.00112 -0.00249 -0.00141
S32 -0.00008 0.00143 0.00123
S33 -0.00150 0.00016 -0.00219
S34 0.00027 0.00034 0.00089
S35 -0.00002 0.00022 -0.00163
S36 -0.00160 0.00030 0.00067
K1 0.00000 -0.00035 0.00020
K2 0.00079 -0.00076 -0.00085
K3 0.00101 -0.00030 0.00069
K4 0.00009 0.00087 0.00128
As1 0.00093 -0.00008 0.00411
As2 -0.00862 -0.01676 0.00706
As3 0.00117 -0.00139 -0.00426
As4 0.00022 -0.00213 0.00036
As5 0.00008 0.00177 0.00015
As6 0.00109 0.00301 0.00052
As7 -0.03543 0.03964 0.02482
As8 -0.00048 0.00187 -0.00127
As9 -0.00028 -0.00104 0.00189
As10 0.00080 -0.00057 -0.00111
As11 -0.00088 -0.00149 -0.00045
As12 -0.00069 -0.00072 0.00002
Rb1 -0.00027 -0.00007 0.00094
Rb2 -0.00094 -0.00027 0.00098
Rb3 0.00059 0.00063 -0.00038
Rb4 -0.00035 -0.00014 0.00057
Ag1 0.00150 -0.00091 0.00144
Ag2 -0.00054 0.00033 0.00094
Hg1 -0.00031 -0.00159 -0.00081
Hg2 -0.00061 0.00156 0.00311

S12 moved by 0.00084 0.00093 -0.01495
S1 0.00110 0.00210 0.00170
S2 -0.00063 -0.00245 -0.00257
S3 0.00089 0.00182 -0.00001
S4 0.00165 0.00109 -0.00050
S5 0.00112 -0.00089 -0.00118
S6 0.00195 0.00338 -0.00002
S7 0.00068 0.00063 -0.00200
S8 -0.00062 -0.00144 0.00173
S9 -0.00198 0.00013 -0.00189
S10 0.00738 0.06752 -0.16214
S11 -0.00043 -0.00130 -0.00144
S12 -0.04450 -0.05627 0.20380
S13 0.00065 0.00059 0.00010
S14 -0.00079 -0.00227 -0.00287
S15 0.00149 -0.00126 0.00309
S16 -0.00029 0.00058 0.00138
S17 -0.00810 0.01362 -0.00056
S18 -0.00082 -0.00011 0.00207
S19 -0.00354 0.00144 -0.00299
S20 0.00419 0.00027 0.00572
S21 -0.00023 -0.00179 -0.00099
S22 0.00209 -0.00117 0.00168
S23 0.00022 -0.00139 -0.00246
S24 -0.00002 -0.00114 0.00108
S25 0.00039 0.00050 0.00087
S26 -0.00018 -0.00098 -0.00179
S27 -0.00066 0.00154 -0.00009
S28 -0.00055 0.00014 0.00200
S29 0.00092 0.00123 -0.00022
S30 -0.00110 -0.00049 -0.00083
S31 0.00272 -0.00233 -0.00100
S32 -0.00050 0.00109 0.00102
S33 -0.00151 0.00011 -0.00224
S34 -0.00040 0.00087 0.00072
S35 0.00052 0.00059 -0.00179
S36 -0.00024 -0.00089 -0.00123
K1 0.00005 -0.00031 0.00089
K2 0.00070 -0.00048 -0.00063
K3 0.00094 -0.00039 0.00076
K4 0.00018 0.00084 0.00145
As1 0.00030 -0.00124 -0.00156
As2 0.00836 0.01063 -0.00875
As3 -0.00112 0.00198 0.00166
As4 0.00025 -0.00168 0.00048
As5 -0.00020 0.00234 0.00080
As6 -0.00101 0.00067 -0.00205
As7 0.03229 -0.03814 -0.02888
As8 -0.00046 0.00244 -0.00211
As9 -0.00024 -0.00084 0.00202
As10 0.00093 0.00039 -0.00076
As11 0.00021 -0.00107 -0.00082
As12 -0.00071 -0.00038 0.00026
Rb1 0.00077 0.00038 0.00051
Rb2 -0.00106 -0.00015 -0.00033
Rb3 0.00034 0.00057 0.00011
Rb4 -0.00041 -0.00023 0.00059
Ag1 0.00112 0.00051 0.00020
Ag2 -0.00082 -0.00048 0.00063
Hg1 -0.00023 0.00106 0.00261
Hg2 -0.00107 0.00048 -0.00322

S13 moved by 0.01500 -0.00005 0.00000
S1 0.00110 0.00232 0.00221
S2 0.00032 -0.00109 -0.00064
S3 0.00122 0.00178 0.00022
S4 0.00163 0.00124 -0.00053
S5 0.00004 -0.00044 0.00087
S6 -0.00158 0.00181 -0.00151
S7 0.00036 0.00081 -0.00175
S8 -0.00057 -0.00091 0.00191
S9 -0.00185 0.00001 -0.00191
S10 0.00085 0.00260 -0.00145
S11 -0.00033 -0.00127 -0.00138
S12 -0.00173 -0.00061 0.00229
S13 -0.03285 -0.01663 -0.00528
S14 -0.00042 -0.00222 -0.00237
S15 -0.00367 0.00115 -0.00503
S16 0.00022 0.00115 0.00088
S17 0.00068 0.00017 0.00202
S18 0.00547 -0.00004 -0.00366
S19 0.00040 0.00058 -0.00080
S20 0.00178 -0.00026 0.00017
S21 -0.00013 -0.00172 -0.00107
S22 0.00367 0.00041 0.00293
S23 0.00107 -0.00759 -0.00464
S24 0.00025 -0.00214 0.00066
S25 0.00042 0.00047 0.00116
S26 -0.00181 -0.00067 -0.00156
S27 -0.00051 0.00164 0.00005
S28 -0.00530 -0.00030 0.01482
S29 0.00112 0.00111 -0.00032
S30 -0.00161 0.00051 -0.00157
S31 0.00243 -0.00254 -0.00091
S32 -0.00028 0.00145 0.00091
S33 0.00218 0.00708 0.00018
S34 -0.00003 0.00066 0.00083
S35 0.00021 0.00039 -0.00172
S36 -0.00092 -0.00020 -0.00025
K1 0.00005 -0.00043 0.00054
K2 0.00052 -0.00039 -0.00092
K3 0.00095 -0.00036 0.00077
K4 -0.00030 0.00075 0.00128
As1 0.00067 -0.00064 0.00141
As2 -0.00059 -0.00289 -0.00114
As3 0.00006 0.00018 -0.00130
As4 -0.00017 -0.00190 0.00030
As5 -0.00051 0.00234 0.00061
As6 -0.00079 0.00089 0.00159
As7 -0.00129 0.00035 -0.00223
As8 0.02141 0.00571 0.00671
As9 0.00420 -0.00179 0.00169
As10 0.00078 -0.00002 -0.00074
As11 -0.00043 -0.00130 -0.00066
As12 -0.00073 -0.00041 0.00007
Rb1 0.00023 0.00015 0.00080
Rb2 0.00539 0.00051 -0.00008
Rb3 0.00068 0.00063 -0.00009
Rb4 -0.00038 -0.00024 0.00050
Ag1 0.00130 -0.00030 0.00075
Ag2 -0.00066 -0.00009 0.00080
Hg1 -0.00158 0.00946 -0.00452
Hg2 -0.00068 0.00109 0.00009

S13 moved by -0.01500 0.00005 0.00000
S1 0.00118 0.00198 0.00213
S2 0.00036 -0.00113 -0.00048
S3 0.00051 0.00212 -0.00024
S4 0.00160 0.00112 -0.00047
S5 0.00002 -0.00046 0.00092
S6 -0.00165 0.00166 -0.00183
S7 0.00031 0.00070 -0.00157
S8 -0.00051 -0.00103 0.00185
S9 -0.00182 -0.00005 -0.00194
S10 0.00063 0.00199 -0.00162
S11 -0.00050 -0.00129 -0.00143
S12 -0.00175 -0.00038 0.00226
S13 0.03482 0.01865 0.00661
S14 -0.00070 -0.00201 -0.00214
S15 0.00665 -0.00367 0.01111
S16 -0.00076 0.00009 0.00186
S17 0.00070 0.00009 0.00171
S18 -0.00531 -0.00034 0.00819
S19 -0.00089 0.00055 -0.00159
S20 0.00168 -0.00033 0.00006
S21 -0.00045 -0.00169 -0.00090
S22 -0.00444 -0.00007 -0.00182
S23 -0.00058 0.00490 -0.00028
S24 0.00029 -0.00198 0.00073
S25 0.00039 0.00051 0.00097
S26 0.00146 -0.00123 -0.00177
S27 -0.00058 0.00176 -0.00004
S28 0.00423 0.00067 -0.01090
S29 0.00112 0.00107 -0.00022
S30 -0.00067 -0.00113 -0.00058
S31 0.00143 -0.00229 -0.00150
S32 -0.00030 0.00108 0.00133
S33 -0.00521 -0.00676 -0.00458
S34 -0.00010 0.00056 0.00079
S35 0.00028 0.00041 -0.00170
S36 -0.00093 -0.00037 -0.00033
K1 -0.00001 -0.00022 0.00054
K2 0.00096 -0.00085 -0.00057
K3 0.00100 -0.00033 0.00069
K4 0.00056 0.00096 0.00145
As1 0.00057 -0.00064 0.00128
As2 0.00040 -0.00280 -0.00059
As3 -0.00001 0.00043 -0.00127
As4 0.00063 -0.00190 0.00053
As5 0.00039 0.00177 0.00034
As6 0.00086 0.00278 -0.00312
As7 -0.00158 0.00088 -0.00162
As8 -0.02263 -0.00175 -0.01075
As9 -0.00472 -0.00009 0.00224
As10 0.00096 -0.00016 -0.00114
As11 -0.00025 -0.00124 -0.00061
As12 -0.00066 -0.00070 0.00021
Rb1 0.00025 0.00015 0.00065
Rb2 -0.00762 -0.00105 0.00076
Rb3 0.00024 0.00056 -0.00018
Rb4 -0.00039 -0.00012 0.00065
Ag1 0.00131 -0.00009 0.00089
Ag2 -0.00069 -0.00005 0.00076
Hg1 0.00090 -0.01023 0.00643
Hg2 -0.00099 0.00095 -0.00020

S13 moved by -0.00301 0.01469 0.00000
S1 0.00108 0.00269 0.00266
S2 0.00031 -0.00087 -0.00078
S3 0.00094 0.00139 -0.00041
S4 0.00169 0.00136 -0.00060
S5 0.00005 -0.00012 0.00081
S6 -0.00160 0.00201 -0.00122
S7 0.00039 0.00106 -0.00199
S8 -0.00067 -0.00048 0.00220
S9 -0.00189 0.00021 -0.00196
S10 0.00083 0.00274 -0.00123
S11 -0.00108 -0.00094 -0.00184
S12 -0.00180 -0.00038 0.00233
S13 -0.01069 -0.10496 -0.03350
S14 -0.00061 -0.00280 -0.00289
S15 0.00742 -0.00228 0.01755
S16 0.00036 0.00088 0.00063
S17 0.00078 -0.00007 0.00235
S18 0.00134 0.00026 -0.00022
S19 -0.00008 0.00166 0.00025
S20 0.00173 -0.00022 0.00005
S21 0.00034 -0.00138 -0.00162
S22 0.00235 0.00188 -0.00162
S23 -0.00300 0.00551 0.00180
S24 0.00033 -0.00189 0.00034
S25 0.00044 0.00063 0.00132
S26 0.00047 -0.00111 -0.00140
S27 -0.00080 0.00207 -0.00010
S28 -0.00196 0.00125 0.01086
S29 0.00111 0.00128 -0.00043
S30 0.00002 0.00492 -0.00400
S31 0.00182 -0.00252 -0.00098
S32 -0.00022 0.00113 0.00115
S33 0.00184 0.00129 -0.00068
S34 -0.00019 0.00077 0.00059
S35 0.00028 0.00062 -0.00175
S36 -0.00081 0.00050 -0.00027
K1 -0.00004 -0.00124 0.00076
K2 0.00085 -0.00059 -0.00111
K3 0.00099 -0.00052 0.00078
K4 0.00028 0.00099 0.00107
As1 0.00069 -0.00102 0.00166
As2 -0.00025 -0.00301 -0.00100
As3 0.00013 -0.00065 -0.00144
As4 0.00005 -0.00240 -0.00029
As5 -0.00018 0.00336 0.00091
As6 0.00081 0.00154 -0.00006
As7 -0.00146 0.00032 -0.00267
As8 -0.00183 0.04304 0.03386
As9 -0.00202 -0.00186 0.00184
As10 0.00099 -0.00047 0.00101
As11 -0.00020 -0.00145 -0.00050
As12 -0.00055 -0.00092 -0.00004
Rb1 0.00025 -0.00003 0.00105
Rb2 -0.00108 0.00022 -0.00025
Rb3 0.00044 0.00125 0.00040
Rb4 -0.00034 -0.00081 0.00033
Ag1 0.00127 -0.00050 0.00040
Ag2 -0.00067 -0.00026 0.00079
Hg1 0.00257 0.04735 -0.02357
Hg2 -0.00127 0.00156 0.00069

S13 moved by 0.00301 -0.01469 0.00000
S1 0.00121 0.00162 0.00167
S2 0.00036 -0.00135 -0.00033
S3 0.00079 0.00250 0.00039
S4 0.00154 0.00100 -0.00040
S5 0.00001 -0.00078 0.00099
S6 -0.00163 0.00148 -0.00213
S7 0.00027 0.00044 -0.00135
S8 -0.00042 -0.00146 0.00156
S9 -0.00178 -0.00025 -0.00189
S10 0.00065 0.00182 -0.00185
S11 0.00026 -0.00162 -0.00096
S12 -0.00169 -0.00061 0.00223
S13 0.01097 0.10429 0.03502
S14 -0.00051 -0.00142 -0.00161
S15 -0.00448 -0.00007 -0.01120
S16 -0.00092 0.00035 0.00212
S17 0.00060 0.00033 0.00138
S18 -0.00122 -0.00064 0.00480
S19 -0.00037 -0.00055 -0.00262
S20 0.00173 -0.00036 0.00019
S21 -0.00092 -0.00203 -0.00034
S22 -0.00310 -0.00152 0.00272
S23 0.00338 -0.00814 -0.00666
S24 0.00021 -0.00223 0.00107
S25 0.00038 0.00035 0.00081
S26 -0.00080 -0.00080 -0.00193
S27 -0.00029 0.00134 0.00012
S28 0.00090 -0.00090 -0.00689
S29 0.00113 0.00090 -0.00011
S30 -0.00226 -0.00537 0.00182
S31 0.00205 -0.00230 -0.00142
S32 -0.00037 0.00138 0.00110
S33 -0.00482 -0.00101 -0.00372
S34 0.00006 0.00045 0.00102
S35 0.00021 0.00018 -0.00167
S36 -0.00103 -0.00107 -0.00031
K1 0.00009 0.00060 0.00032
K2 0.00063 -0.00064 -0.00036
K3 0.00096 -0.00017 0.00067
K4 0.00000 0.00072 0.00165
As1 0.00054 -0.00027 0.00102
As2 0.00008 -0.00271 -0.00076
As3 -0.00008 0.00126 -0.00113
As4 0.00041 -0.00141 0.00114
As5 0.00006 0.00074 0.00004
As6 -0.00077 0.00211 -0.00150
As7 -0.00139 0.00091 -0.00118
As8 0.00120 -0.03901 -0.03658
As9 0.00147 -0.00004 0.00207
As10 0.00075 0.00031 -0.00284
As11 -0.00049 -0.00108 -0.00078
As12 -0.00085 -0.00019 0.00032
Rb1 0.00024 0.00033 0.00040
Rb2 -0.00087 -0.00065 0.00089
Rb3 0.00049 -0.00006 -0.00067
Rb4 -0.00043 0.00045 0.00083
Ag1 0.00134 0.00011 0.00125
Ag2 -0.00069 0.00012 0.00076
Hg1 -0.00244 -0.04589 0.02367
Hg2 -0.00039 0.00048 -0.00082

S13 moved by -0.00084 -0.00093 0.01495
S1 0.00113 0.00202 0.00053
S2 0.00035 -0.00121 0.00067
S3 0.00129 0.00228 0.00044
S4 0.00169 0.00158 -0.00061
S5 -0.00001 -0.00031 0.00140
S6 -0.00156 0.00184 -0.00278
S7 0.00030 0.00042 -0.00166
S8 -0.00063 -0.00101 0.00153
S9 -0.00205 0.00004 -0.00187
S10 0.00074 0.00285 -0.00072
S11 -0.00007 -0.00215 -0.00092
S12 -0.00175 0.00030 0.00266
S13 -0.00309 -0.03079 -0.19309
S14 -0.00046 -0.00213 -0.00043
S15 -0.00236 0.00650 0.00961
S16 -0.00133 0.00006 0.00271
S17 0.00062 0.00053 0.00347
S18 -0.00510 -0.00124 0.01027
S19 0.00021 0.00243 0.00159
S20 0.00249 0.00058 -0.00007
S21 -0.00090 -0.00283 -0.00031
S22 -0.00284 -0.00364 0.00713
S23 -0.00168 0.00399 -0.00349
S24 -0.00009 -0.00297 0.00208
S25 0.00039 0.00111 0.00035
S26 0.00029 -0.00026 0.00128
S27 -0.00053 0.00206 -0.00018
S28 0.00652 0.00634 0.00669
S29 0.00145 0.00041 0.00080
S30 -0.00146 -0.00065 0.00164
S31 0.00320 -0.00231 -0.00137
S32 -0.00088 0.00067 0.00143
S33 0.00063 0.00296 -0.00416
S34 -0.00020 0.00027 0.00066
S35 0.00038 0.00029 -0.00162
S36 -0.00099 -0.00054 -0.00040
K1 0.00005 0.00002 0.00105
K2 0.00066 -0.00035 0.00141
K3 0.00102 -0.00039 -0.00024
K4 0.00010 0.00043 -0.00055
As1 0.00061 -0.00087 0.00020
As2 -0.00039 -0.00360 -0.00007
As3 0.00009 0.00046 -0.00141
As4 0.00062 -0.00142 0.00247
As5 0.00012 0.00210 -0.00149
As6 -0.00210 0.00113 -0.00625
As7 -0.00297 -0.00079 -0.00152
As8 0.00853 0.04698 0.15171
As9 -0.00131 -0.00426 0.00041
As10 0.00116 0.00057 -0.00107
As11 -0.00026 -0.00004 -0.00094
As12 -0.00067 -0.00155 0.00084
Rb1 0.00021 0.00025 -0.00036
Rb2 -0.00157 -0.00103 0.00309
Rb3 0.00049 0.00074 -0.00256
Rb4 -0.00042 -0.00013 0.00161
Ag1 0.00116 -0.00017 0.00139
Ag2 -0.00086 0.00018 0.00040
Hg1 0.00203 -0.02696 0.01142
Hg2 -0.00005 0.00114 -0.00280

S13 moved by 0.00084 0.00093 -0.01495
S1 0.00114 0.00229 0.00378
S2 0.00032 -0.00101 -0.00177
S3 0.00047 0.00162 -0.00045
S4 0.00154 0.00079 -0.00038
S5 0.00007 -0.00059 0.00040
S6 -0.00167 0.00166 -0.00056
S7 0.00037 0.00109 -0.00167
S8 -0.00045 -0.00092 0.00223
S9 -0.00162 -0.00007 -0.00199
S10 0.00075 0.00171 -0.00239
S11 -0.00075 -0.00043 -0.00188
S12 -0.00174 -0.00129 0.00192
S13 0.00311 0.02591 0.18538
S14 -0.00065 -0.00211 -0.00407
S15 0.00518 -0.00873 -0.00334
S16 0.00074 0.00113 0.00008
S17 0.00076 -0.00028 0.00027
S18 0.00535 0.00086 -0.00574
S19 -0.00068 -0.00128 -0.00398
S20 0.00096 -0.00117 0.00031
S21 0.00033 -0.00059 -0.00166
S22 0.00196 0.00407 -0.00621
S23 0.00210 -0.00659 -0.00147
S24 0.00063 -0.00113 -0.00069
S25 0.00043 -0.00012 0.00178
S26 -0.00063 -0.00165 -0.00458
S27 -0.00056 0.00136 0.00019
S28 -0.00741 -0.00582 -0.00274
S29 0.00080 0.00178 -0.00133
S30 -0.00081 -0.00005 -0.00386
S31 0.00064 -0.00251 -0.00104
S32 0.00029 0.00186 0.00083
S33 -0.00359 -0.00263 -0.00029
S34 0.00007 0.00095 0.00096
S35 0.00011 0.00051 -0.00180
S36 -0.00086 -0.00003 -0.00018
K1 0.00000 -0.00069 0.00005
K2 0.00082 -0.00090 -0.00287
K3 0.00093 -0.00031 0.00168
K4 0.00017 0.00128 0.00326
As1 0.00062 -0.00043 0.00248
As2 0.00025 -0.00214 -0.00167
As3 -0.00004 0.00013 -0.00117
As4 -0.00015 -0.00239 -0.00158
As5 -0.00024 0.00203 0.00241
As6 0.00223 0.00256 0.00473
As7 0.00013 0.00199 -0.00243
As8 -0.00855 -0.03861 -0.14577
As9 0.00077 0.00232 0.00348
As10 0.00057 -0.00073 -0.00081
As11 -0.00043 -0.00252 -0.00034
As12 -0.00072 0.00042 -0.00055
Rb1 0.00027 0.00006 0.00179
Rb2 -0.00042 0.00063 -0.00245
Rb3 0.00043 0.00046 0.00224
Rb4 -0.00034 -0.00024 -0.00044
Ag1 0.00144 -0.00023 0.00025
Ag2 -0.00050 -0.00033 0.00115
Hg1 -0.00228 0.02815 -0.01023
Hg2 -0.00163 0.00091 0.00272

S14 moved by 0.01500 -0.00005 0.00000
S1 -0.00019 0.00238 0.00288
S2 0.00037 -0.00110 -0.00061
S3 0.00455 0.00977 0.00310
S4 0.00164 0.00118 -0.00053
S5 0.00005 -0.00048 0.00088
S6 -0.00162 0.00168 -0.00157
S7 0.00034 0.00077 -0.00165
S8 -0.00055 -0.00099 0.00188
S9 -0.00187 0.00002 -0.00197
S10 0.00083 0.00198 -0.00149
S11 -0.00788 -0.00529 0.01053
S12 -0.00195 -0.00033 0.00251
S13 0.00081 0.00063 0.00053
S14 -0.02749 -0.00729 -0.01590
S15 0.00165 -0.00129 0.00307
S16 0.00059 -0.00590 -0.00158
S17 0.00112 -0.00067 0.00371
S18 0.00008 -0.00017 0.00232
S19 -0.00021 0.00060 -0.00123
S20 0.00162 -0.00036 -0.00007
S21 -0.00690 0.00389 -0.00843
S22 -0.00045 0.00020 0.00061
S23 0.00113 -0.00065 -0.00298
S24 0.00011 -0.00179 0.00094
S25 0.00041 0.00052 0.00112
S26 0.00012 -0.00108 -0.00167
S27 -0.00062 0.00174 0.00003
S28 -0.00019 0.00005 0.00236
S29 0.00115 0.00116 -0.00032
S30 -0.00114 -0.00030 -0.00104
S31 0.00191 -0.00239 -0.00131
S32 -0.00042 0.00150 0.00114
S33 -0.00079 -0.00013 -0.00150
S34 -0.00006 0.00063 0.00081
S35 0.00031 0.00044 -0.00171
S36 -0.00092 -0.00029 -0.00028
K1 -0.00031 -0.00054 0.00045
K2 0.00076 -0.00063 -0.00078
K3 0.00098 -0.00038 0.00078
K4 0.00083 0.00058 0.00149
As1 0.00049 -0.00061 0.00151
As2 -0.00004 -0.00273 -0.00090
As3 0.00000 0.00032 -0.00125
As4 0.00451 -0.00258 0.00004
As5 0.02468 0.00428 0.00603
As6 0.00006 0.00179 -0.00067
As7 -0.00049 0.00086 -0.00164
As8 -0.00113 0.00218 -0.00170
As9 -0.00102 -0.00069 0.00185
As10 0.00087 -0.00011 -0.00097
As11 -0.00025 -0.00138 -0.00065
As12 -0.00072 -0.00060 0.00007
Rb1 0.00117 0.00014 0.00077
Rb2 -0.00078 -0.00017 0.00022
Rb3 0.00495 0.00107 -0.00034
Rb4 -0.00038 -0.00022 0.00055
Ag1 0.00137 -0.00007 0.00059
Ag2 -0.00067 -0.00009 0.00079
Hg1 -0.00026 -0.00032 0.00077
Hg2 -0.00019 0.00121 0.00039

S14 moved by -0.01500 0.00005 0.00000
S1 0.00248 0.00193 0.00146
S2 0.00030 -0.00112 -0.00052
S3 -0.00279 -0.00593 -0.00321
S4 0.00159 0.00118 -0.00046
S5 0.00002 -0.00043 0.00091
S6 -0.00161 0.00181 -0.00177
S7 0.00032 0.00073 -0.00168
S8 -0.00053 -0.00094 0.00188
S9 -0.00180 -0.00006 -0.00189
S10 0.00064 0.00259 -0.00159
S11 0.00712 0.00279 -0.01333
S12 -0.00153 -0.00066 0.00205
S13 0.00052 0.00067 0.00033
S14 0.02614 0.00265 0.01042
S15 0.00131 -0.00118 0.00307
S16 -0.00116 0.00714 0.00429
S17 0.00029 0.00091 0.00006
S18 0.00006 -0.00022 0.00226
S19 -0.00024 0.00055 -0.00113
S20 0.00183 -0.00023 0.00029
S21 0.00626 -0.00722 0.00652
S22 -0.00031 0.00016 0.00046
S23 -0.00069 -0.00204 -0.00196
S24 0.00044 -0.00231 0.00046
S25 0.00040 0.00046 0.00102
S26 -0.00047 -0.00082 -0.00168
S27 -0.00047 0.00167 -0.00002
S28 -0.00089 0.00031 0.00154
S29 0.00110 0.00103 -0.00022
S30 -0.00113 -0.00033 -0.00115
S31 0.00194 -0.00243 -0.00110
S32 -0.00017 0.00103 0.00111
S33 -0.00222 0.00041 -0.00295
S34 -0.00007 0.00059 0.00080
S35 0.00018 0.00037 -0.00172
S36 -0.00093 -0.00028 -0.00030
K1 0.00036 -0.00012 0.00063
K2 0.00072 -0.00060 -0.00071
K3 0.00098 -0.00031 0.00068
K4 -0.00056 0.00110 0.00126
As1 0.00074 -0.00070 0.00119
As2 -0.00012 -0.00298 -0.00085
As3 0.00005 0.00027 -0.00132
As4 -0.00407 -0.00125 0.00078
As5 -0.02467 0.00011 -0.00401
As6 0.00001 0.00188 -0.00086
As7 -0.00237 0.00037 -0.00222
As8 0.00019 0.00213 -0.00170
As9 0.00049 -0.00120 0.00207
As10 0.00087 -0.00006 -0.00090
As11 -0.00043 -0.00119 -0.00063
As12 -0.00068 -0.00051 0.00021
Rb1 -0.00069 0.00018 0.00069
Rb2 -0.00123 -0.00024 0.00041
Rb3 -0.00393 0.00021 -0.00002
Rb4 -0.00038 -0.00015 0.00060
Ag1 0.00124 -0.00032 0.00105
Ag2 -0.00069 -0.00006 0.00077
Hg1 -0.00027 -0.00019 0.00109
Hg2 -0.00150 0.00084 -0.00049

S14 moved by -0.00301 0.01469 0.00000
S1 0.00133 0.00277 0.00333
S2 0.00027 -0.00056 -0.00066
S3 0.00576 0.00557 0.00221
S4 0.00171 0.00162 -0.00070
S5 0.00006 -0.00017 0.00069
S6 -0.00158 0.00173 -0.00100
S7 0.00043 0.00092 -0.00164
S8 -0.00057 -0.00077 0.00198
S9 -0.00196 0.00028 -0.00188
S10 0.00072 0.00223 -0.00155
S11 -0.00261 -0.00036 0.00856
S12 -0.00182 -0.00063 0.00238
S13 0.00053 -0.00006 0.00035
S14 -0.00009 -0.05499 -0.06901
S15 0.00180 -0.00166 0.00289
S16 -0.00369 0.00821 0.00567
S17 0.00058 -0.00024 0.00141
S18 -0.00015 -0.00037 0.00261
S19 -0.00026 0.00052 -0.00124
S20 0.00177 -0.00043 0.00022
S21 0.00598 -0.00468 0.01127
S22 -0.00031 0.00002 0.00081
S23 0.00081 -0.00087 -0.00274
S24 0.00014 -0.00135 0.00173
S25 0.00046 0.00099 0.00112
S26 -0.00070 -0.00029 -0.00201
S27 -0.00092 0.00242 -0.00018
S28 -0.00155 0.00005 0.00133
S29 0.00114 0.00186 -0.00001
S30 -0.00112 -0.00005 -0.00112
S31 0.00213 -0.00227 -0.00128
S32 -0.00028 0.00134 0.00175
S33 -0.00157 -0.00035 -0.00309
S34 -0.00007 0.00080 0.00089
S35 0.00029 0.00069 -0.00165
S36 -0.00097 -0.00001 -0.00024
K1 0.00005 -0.00134 0.00046
K2 0.00073 -0.00082 -0.00073
K3 0.00096 -0.00089 0.00057
K4 0.00002 0.00621 -0.00051
As1 0.00083 -0.00142 0.00117
As2 0.00002 -0.00271 -0.00131
As3 0.00011 -0.00011 -0.00115
As4 -0.00108 -0.00513 0.00035
As5 -0.00332 0.03735 0.04303
As6 -0.00004 0.00212 -0.00108
As7 -0.00159 0.00068 -0.00272
As8 -0.00022 0.00391 -0.00223
As9 -0.00019 -0.00103 0.00182
As10 0.00087 -0.00047 -0.00101
As11 0.00011 -0.00187 -0.00088
As12 -0.00059 -0.00123 0.00000
Rb1 0.00015 0.00167 0.00137
Rb2 -0.00107 0.00062 -0.00013
Rb3 -0.00008 0.00273 -0.00023
Rb4 -0.00036 -0.00077 0.00063
Ag1 0.00137 -0.00028 0.00036
Ag2 -0.00076 -0.00058 0.00089
Hg1 -0.00024 -0.00006 0.00086
Hg2 -0.00139 0.00150 -0.00072

S14 moved by 0.00301 -0.01469 0.00000
S1 0.00094 0.00155 0.00102
S2 0.00041 -0.00165 -0.00047
S3 -0.00407 -0.00166 -0.00230
S4 0.00152 0.00074 -0.00029
S5 0.00001 -0.00074 0.00111
S6 -0.00164 0.00175 -0.00234
S7 0.00024 0.00058 -0.00169
S8 -0.00051 -0.00116 0.00178
S9 -0.00171 -0.00031 -0.00198
S10 0.00075 0.00234 -0.00153
S11 0.00183 -0.00216 -0.01143
S12 -0.00167 -0.00037 0.00218
S13 0.00080 0.00135 0.00051
S14 -0.00076 0.04997 0.06533
S15 0.00116 -0.00082 0.00325
S16 0.00321 -0.00704 -0.00304
S17 0.00081 0.00049 0.00232
S18 0.00029 -0.00002 0.00196
S19 -0.00019 0.00064 -0.00111
S20 0.00169 -0.00016 0.00000
S21 -0.00666 0.00134 -0.01338
S22 -0.00046 0.00034 0.00027
S23 -0.00036 -0.00182 -0.00219
S24 0.00039 -0.00274 -0.00033
S25 0.00036 0.00000 0.00101
S26 0.00035 -0.00161 -0.00133
S27 -0.00017 0.00099 0.00019
S28 0.00046 0.00031 0.00257
S29 0.00110 0.00033 -0.00053
S30 -0.00115 -0.00058 -0.00106
S31 0.00173 -0.00256 -0.00113
S32 -0.00030 0.00120 0.00050
S33 -0.00145 0.00063 -0.00135
S34 -0.00006 0.00043 0.00073
S35 0.00020 0.00011 -0.00178
S36 -0.00087 -0.00056 -0.00034
K1 -0.00001 0.00068 0.00062
K2 0.00075 -0.00042 -0.00076
K3 0.00099 0.00019 0.00089
K4 0.00025 -0.00402 0.00315
As1 0.00040 0.00012 0.00154
As2 -0.00018 -0.00301 -0.00044
As3 -0.00006 0.00070 -0.00142
As4 0.00156 0.00132 0.00049
As5 0.00305 -0.03280 -0.04245
As6 0.00012 0.00156 -0.00045
As7 -0.00127 0.00054 -0.00115
As8 -0.00072 0.00040 -0.00118
As9 -0.00033 -0.00086 0.00209
As10 0.00087 0.00029 -0.00086
As11 -0.00079 -0.00068 -0.00040
As12 -0.00081 0.00011 0.00027
Rb1 0.00032 -0.00156 0.00013
Rb2 -0.00094 -0.00103 0.00076
Rb3 0.00096 -0.00153 -0.00003
Rb4 -0.00041 0.00039 0.00053
Ag1 0.00124 -0.00011 0.00127
Ag2 -0.00060 0.00043 0.00067
Hg1 -0.00030 -0.00045 0.00100
Hg2 -0.00032 0.00053 0.00060

S14 moved by -0.00084 -0.00093 0.01495
S1 0.00128 0.00298 0.00430
S2 0.00041 -0.00085 -0.00246
S3 0.00213 0.00436 -0.00316
S4 0.00178 0.00109 -0.00073
S5 0.00002 -0.00059 0.00113
S6 -0.00155 0.00137 -0.00031
S7 0.00034 0.00083 -0.00141
S8 -0.00041 -0.00086 0.00200
S9 -0.00223 0.00076 -0.00255
S10 0.00075 0.00131 -0.00148
S11 0.01171 0.01028 0.00451
S12 -0.00204 -0.00004 0.00289
S13 0.00055 0.00002 0.00220
S14 -0.01177 -0.06692 -0.21592
S15 0.00111 -0.00226 0.00347
S16 -0.00102 0.00352 -0.00094
S17 0.00186 -0.00144 0.00725
S18 -0.00055 -0.00024 0.00411
S19 -0.00009 0.00046 -0.00112
S20 0.00147 -0.00047 -0.00001
S21 -0.00861 0.00974 0.00484
S22 -0.00031 0.00037 0.00190
S23 -0.00048 -0.00145 -0.00184
S24 0.00036 0.00025 0.00223
S25 0.00043 0.00056 0.00145
S26 -0.00041 -0.00039 -0.00383
S27 -0.00089 0.00190 -0.00015
S28 0.00008 -0.00064 0.00239
S29 0.00076 0.00218 -0.00092
S30 -0.00109 -0.00005 -0.00013
S31 0.00243 -0.00164 -0.00149
S32 -0.00039 0.00203 0.00307
S33 -0.00079 0.00023 -0.00164
S34 0.00003 0.00082 0.00102
S35 0.00053 0.00092 -0.00221
S36 -0.00096 -0.00023 -0.00015
K1 -0.00001 -0.00134 -0.00007
K2 0.00072 -0.00066 -0.00155
K3 0.00090 -0.00078 0.00132
K4 0.00036 -0.00295 0.00378
As1 0.00072 -0.00185 0.00421
As2 0.00017 -0.00185 -0.00136
As3 -0.00020 0.00022 -0.00132
As4 -0.00042 -0.00539 -0.00047
As5 0.00560 0.04440 0.19660
As6 0.00011 0.00156 -0.00244
As7 -0.00004 0.00163 -0.00436
As8 -0.00050 0.00212 -0.00356
As9 -0.00035 -0.00053 0.00439
As10 0.00081 -0.00042 -0.00172
As11 0.00025 -0.00305 -0.00105
As12 -0.00063 -0.00057 -0.00033
Rb1 0.00014 0.00229 0.00199
Rb2 -0.00113 -0.00001 -0.00158
Rb3 0.00008 0.00036 0.00331
Rb4 -0.00035 -0.00048 0.00007
Ag1 0.00143 -0.00032 0.00009
Ag2 -0.00055 -0.00052 0.00109
Hg1 -0.00004 0.00026 -0.00117
Hg2 -0.00153 -0.00001 -0.00216

S14 moved by 0.00084 0.00093 -0.01495
S1 0.00099 0.00133 0.00003
S2 0.00026 -0.00137 0.00135
S3 -0.00039 -0.00047 0.00317
S4 0.00144 0.00127 -0.00026
S5 0.00004 -0.00031 0.00067
S6 -0.00168 0.00212 -0.00303
S7 0.00033 0.00067 -0.00192
S8 -0.00067 -0.00107 0.00176
S9 -0.00142 -0.00082 -0.00129
S10 0.00073 0.00325 -0.00160
S11 -0.01285 -0.01312 -0.00733
S12 -0.00145 -0.00094 0.00167
S13 0.00079 0.00128 -0.00134
S14 0.01142 0.06811 0.22430
S15 0.00185 -0.00019 0.00267
S16 0.00048 -0.00231 0.00371
S17 -0.00044 0.00167 -0.00348
S18 0.00070 -0.00014 0.00045
S19 -0.00035 0.00069 -0.00124
S20 0.00198 -0.00011 0.00022
S21 0.00822 -0.01341 -0.00689
S22 -0.00045 -0.00001 -0.00084
S23 0.00094 -0.00123 -0.00311
S24 0.00019 -0.00433 -0.00085
S25 0.00038 0.00041 0.00069
S26 0.00008 -0.00154 0.00052
S27 -0.00019 0.00150 0.00016
S28 -0.00117 0.00101 0.00150
S29 0.00148 0.00000 0.00038
S30 -0.00118 -0.00059 -0.00206
S31 0.00142 -0.00318 -0.00092
S32 -0.00021 0.00050 -0.00081
S33 -0.00223 0.00004 -0.00281
S34 -0.00016 0.00040 0.00059
S35 -0.00005 -0.00012 -0.00121
S36 -0.00088 -0.00034 -0.00043
K1 0.00006 0.00069 0.00116
K2 0.00076 -0.00058 0.00007
K3 0.00105 0.00010 0.00013
K4 -0.00009 0.00472 -0.00102
As1 0.00051 0.00060 -0.00155
As2 -0.00033 -0.00387 -0.00038
As3 0.00025 0.00038 -0.00125
As4 0.00089 0.00162 0.00131
As5 -0.00642 -0.04516 -0.20860
As6 -0.00003 0.00211 0.00091
As7 -0.00279 -0.00042 0.00049
As8 -0.00044 0.00218 0.00018
As9 -0.00017 -0.00136 -0.00050
As10 0.00092 0.00026 -0.00014
As11 -0.00093 0.00051 -0.00022
As12 -0.00077 -0.00053 0.00061
Rb1 0.00034 -0.00205 -0.00052
Rb2 -0.00088 -0.00040 0.00223
Rb3 0.00084 0.00082 -0.00357
Rb4 -0.00041 0.00012 0.00109
Ag1 0.00117 -0.00007 0.00156
Ag2 -0.00081 0.00039 0.00047
Hg1 -0.00050 -0.00077 0.00303
Hg2 -0.00016 0.00205 0.00206

S15 moved by 0.01500 -0.00005 0.00000
S1 0.00102 0.00220 0.00184
S2 0.00033 -0.00118 -0.00069
S3 0.00218 0.00097 -0.00007
S4 0.00145 0.00112 -0.00035
S5 0.00003 -0.00041 0.00092
S6 -0.00164 0.00177 -0.00170
S7 0.00047 0.00068 -0.00169
S8 -0.00065 -0.00080 0.00185
S9 -0.00181 -0.00018 -0.00196
S10 0.00067 0.00239 -0.00151
S11 0.00035 -0.00073 -0.00240
S12 -0.00172 -0.00048 0.00227
S13 -0.00445 0.00570 -0.00331
S14 -0.00039 -0.00175 -0.00258
S15 -0.09671 0.04292 -0.04281
S16 -0.00038 0.00090 0.00146
S17 0.00070 0.00011 0.00185
S18 -0.00014 0.00005 0.00187
S19 -0.00009 0.00077 -0.00102
S20 0.00171 -0.00028 0.00008
S21 -0.00100 -0.00176 -0.00108
S22 -0.00035 0.00035 0.00026
S23 0.01972 0.00441 0.01157
S24 0.00027 -0.00207 0.00051
S25 0.00053 0.00008 0.00075
S26 0.00407 0.00404 0.00257
S27 -0.00003 0.00102 0.00021
S28 0.02368 -0.00277 -0.00022
S29 0.00130 0.00116 -0.00022
S30 -0.00101 0.00090 -0.00252
S31 0.00194 -0.00251 -0.00121
S32 -0.00034 0.00133 0.00109
S33 -0.00433 -0.00002 -0.00457
S34 -0.00023 0.00050 0.00070
S35 0.00022 0.00022 -0.00182
S36 -0.00078 -0.00007 -0.00037
K1 0.00008 -0.00007 0.00051
K2 0.00055 -0.00187 -0.00034
K3 0.00113 -0.00062 0.00044
K4 -0.00095 0.00111 0.00233
As1 0.00061 -0.00041 0.00127
As2 -0.00005 -0.00304 -0.00089
As3 0.00007 0.00018 -0.00129
As4 -0.00019 -0.00195 0.00143
As5 0.00024 0.00137 0.00065
As6 -0.00012 0.00189 -0.00069
As7 -0.00147 0.00059 -0.00196
As8 0.05882 -0.05341 0.02521
As9 -0.00238 -0.00340 0.01312
As10 0.00119 0.00054 -0.00118
As11 -0.00040 -0.00128 -0.00064
As12 -0.00098 0.00024 0.00049
Rb1 0.00025 0.00016 0.00073
Rb2 -0.00093 0.00041 0.00042
Rb3 0.00079 0.00079 -0.00005
Rb4 -0.00034 0.00011 0.00034
Ag1 0.00128 -0.00018 0.00088
Ag2 -0.00066 -0.00017 0.00082
Hg1 -0.00028 -0.00067 0.00068
Hg2 -0.00087 0.00109 0.00005

S15 moved by -0.01500 0.00005 0.00000
S1 0.00126 0.00211 0.00250
S2 0.00034 -0.00104 -0.00042
S3 -0.00045 0.00293 0.00004
S4 0.00178 0.00124 -0.00064
S5 0.00003 -0.00049 0.00088
S6 -0.00159 0.00172 -0.00164
S7 0.00020 0.00083 -0.00164
S8 -0.00043 -0.00113 0.00192
S9 -0.00186 0.00014 -0.00189
S10 0.00080 0.00218 -0.00157
S11 -0.00120 -0.00184 -0.00039
S12 -0.00176 -0.00051 0.00229
S13 0.00585 -0.00432 0.00426
S14 -0.00073 -0.00248 -0.00191
S15 0.09744 -0.04177 0.04892
S16 -0.00016 0.00034 0.00128
S17 0.00068 0.00015 0.00190
S18 0.00028 -0.00044 0.00270
S19 -0.00035 0.00039 -0.00132
S20 0.00174 -0.00030 0.00014
S21 0.00043 -0.00166 -0.00089
S22 -0.00042 0.00000 0.00083
S23 -0.01967 -0.00751 -0.01713
S24 0.00027 -0.00205 0.00089
S25 0.00027 0.00092 0.00140
S26 -0.00435 -0.00593 -0.00587
S27 -0.00106 0.00239 -0.00020
S28 -0.02424 0.00288 0.00422
S29 0.00095 0.00103 -0.00032
S30 -0.00126 -0.00152 0.00031
S31 0.00191 -0.00231 -0.00120
S32 -0.00024 0.00119 0.00115
S33 0.00122 0.00027 0.00002
S34 0.00010 0.00072 0.00091
S35 0.00027 0.00058 -0.00160
S36 -0.00107 -0.00050 -0.00021
K1 -0.00003 -0.00059 0.00058
K2 0.00094 0.00064 -0.00113
K3 0.00082 -0.00007 0.00101
K4 0.00122 0.00060 0.00039
As1 0.00062 -0.00088 0.00140
As2 -0.00011 -0.00268 -0.00085
As3 -0.00002 0.00042 -0.00128
As4 0.00066 -0.00186 -0.00059
As5 -0.00035 0.00274 0.00028
As6 0.00019 0.00178 -0.00083
As7 -0.00139 0.00063 -0.00192
As8 -0.05762 0.05467 -0.02814
As9 0.00177 0.00149 -0.00912
As10 0.00054 -0.00070 -0.00068
As11 -0.00029 -0.00127 -0.00064
As12 -0.00040 -0.00136 -0.00024
Rb1 0.00024 0.00015 0.00072
Rb2 -0.00108 -0.00082 0.00022
Rb3 0.00013 0.00041 -0.00023
Rb4 -0.00043 -0.00048 0.00082
Ag1 0.00133 -0.00021 0.00076
Ag2 -0.00069 0.00003 0.00074
Hg1 -0.00025 0.00019 0.00115
Hg2 -0.00080 0.00096 -0.00016

S15 moved by -0.00301 0.01469 0.00000
S1 0.00127 0.00224 0.00293
S2 0.00036 -0.00083 -0.00051
S3 -0.00092 0.00320 0.00004
S4 0.00176 0.00146 -0.00070
S5 0.00002 -0.00024 0.00101
S6 -0.00155 0.00182 -0.00142
S7 0.00025 0.00078 -0.00137
S8 -0.00051 -0.00107 0.00200
S9 -0.00200 0.00022 -0.00204
S10 0.00080 0.00229 -0.00149
S11 -0.00034 -0.00069 -0.00126
S12 -0.00177 -0.00050 0.00231
S13 0.00404 -0.00106 0.00876
S14 -0.00065 -0.00262 -0.00323
S15 0.05973 -0.11216 -0.02805
S16 -0.00017 0.00035 0.00158
S17 0.00067 0.00004 0.00191
S18 0.00024 -0.00049 0.00267
S19 -0.00038 0.00052 -0.00123
S20 0.00176 -0.00030 0.00015
S21 -0.00010 -0.00198 -0.00078
S22 -0.00030 -0.00018 0.00139
S23 0.00509 0.03659 0.04558
S24 0.00014 -0.00231 0.00096
S25 0.00071 0.00043 0.00107
S26 0.00525 -0.00029 0.00198
S27 -0.00121 0.00253 -0.00007
S28 -0.01123 -0.01008 0.00595
S29 0.00145 0.00122 0.00021
S30 -0.00110 0.00037 -0.00250
S31 0.00223 -0.00244 -0.00119
S32 -0.00056 0.00102 0.00114
S33 -0.00081 0.00228 -0.00052
S34 -0.00028 0.00054 0.00060
S35 0.00039 0.00068 -0.00178
S36 -0.00088 0.00012 -0.00030
K1 -0.00004 -0.00084 0.00058
K2 -0.00010 0.00116 -0.00197
K3 0.00116 -0.00083 0.00013
K4 0.00017 0.00162 0.00077
As1 0.00065 -0.00121 0.00143
As2 -0.00006 -0.00292 -0.00107
As3 0.00017 0.00006 -0.00138
As4 0.00080 -0.00262 -0.00101
As5 0.00119 0.00345 0.00004
As6 -0.00025 0.00194 -0.00103
As7 -0.00140 0.00055 -0.00204
As8 -0.06016 0.07899 -0.03847
As9 -0.00532 0.00003 0.00868
As10 0.00213 -0.00043 -0.00149
As11 -0.00028 -0.00099 -0.00071
As12 -0.00054 -0.00135 0.00043
Rb1 0.00028 -0.00009 0.00095
Rb2 -0.00087 0.00001 -0.00001
Rb3 0.00062 0.00125 0.00036
Rb4 -0.00044 -0.00077 0.00072
Ag1 0.00133 -0.00027 0.00056
Ag2 -0.00072 -0.00029 0.00077
Hg1 0.00097 0.00068 0.00030
Hg2 -0.00067 0.00144 -0.00034

S15 moved by 0.00301 -0.01469 0.00000
S1 0.00101 0.00207 0.00140
S2 0.00031 -0.00139 -0.00060
S3 0.00266 0.00070 -0.00008
S4 0.00147 0.00090 -0.00029
S5 0.00005 -0.00066 0.00079
S6 -0.00167 0.00167 -0.00192
S7 0.00042 0.00073 -0.00196
S8 -0.00057 -0.00086 0.00176
S9 -0.00167 -0.00026 -0.00182
S10 0.00068 0.00229 -0.00159
S11 -0.00048 -0.00189 -0.00154
S12 -0.00172 -0.00048 0.00225
S13 -0.00275 0.00219 -0.00791
S14 -0.00047 -0.00161 -0.00127
S15 -0.06158 0.11360 0.03228
S16 -0.00036 0.00089 0.00115
S17 0.00071 0.00022 0.00184
S18 -0.00010 0.00010 0.00190
S19 -0.00007 0.00064 -0.00113
S20 0.00170 -0.00028 0.00007
S21 -0.00048 -0.00142 -0.00120
S22 -0.00047 0.00053 -0.00030
S23 -0.00433 -0.03925 -0.04923
S24 0.00040 -0.00180 0.00044
S25 0.00010 0.00057 0.00108
S26 -0.00554 -0.00157 -0.00523
S27 0.00012 0.00088 0.00008
S28 0.01041 0.01066 -0.00209
S29 0.00079 0.00097 -0.00075
S30 -0.00117 -0.00103 0.00033
S31 0.00163 -0.00238 -0.00122
S32 -0.00002 0.00150 0.00111
S33 -0.00225 -0.00200 -0.00394
S34 0.00015 0.00068 0.00102
S35 0.00010 0.00012 -0.00164
S36 -0.00097 -0.00069 -0.00028
K1 0.00009 0.00019 0.00051
K2 0.00153 -0.00236 0.00044
K3 0.00079 0.00013 0.00132
K4 0.00011 0.00009 0.00195
As1 0.00058 -0.00008 0.00124
As2 -0.00011 -0.00280 -0.00067
As3 -0.00012 0.00054 -0.00119
As4 -0.00034 -0.00119 0.00187
As5 -0.00133 0.00066 0.00092
As6 0.00032 0.00173 -0.00050
As7 -0.00147 0.00066 -0.00184
As8 0.06358 -0.07857 0.03564
As9 0.00474 -0.00207 -0.00465
As10 -0.00040 0.00025 -0.00041
As11 -0.00040 -0.00155 -0.00057
As12 -0.00084 0.00022 -0.00016
Rb1 0.00020 0.00039 0.00050
Rb2 -0.00114 -0.00043 0.00065
Rb3 0.00030 -0.00005 -0.00064
Rb4 -0.00034 0.00039 0.00045
Ag1 0.00128 -0.00012 0.00108
Ag2 -0.00064 0.00015 0.00078
Hg1 -0.00147 -0.00114 0.00152
Hg2 -0.00100 0.00061 0.00023

S15 moved by -0.00084 -0.00093 0.01495
S1 0.00108 0.00230 0.00157
S2 0.00037 -0.00119 -0.00040
S3 0.00178 0.00148 -0.00015
S4 0.00170 0.00130 -0.00067
S5 0.00009 -0.00048 0.00113
S6 -0.00163 0.00177 -0.00182
S7 0.00037 0.00071 -0.00171
S8 -0.00052 -0.00090 0.00174
S9 -0.00184 -0.00013 -0.00186
S10 0.00068 0.00237 -0.00140
S11 -0.00007 -0.00154 -0.00183
S12 -0.00172 -0.00042 0.00226
S13 -0.00719 0.01334 0.00693
S14 -0.00056 -0.00229 -0.00178
S15 -0.04262 -0.03992 -0.19382
S16 -0.00008 0.00110 0.00108
S17 0.00068 0.00007 0.00211
S18 -0.00018 -0.00023 0.00276
S19 -0.00010 0.00063 -0.00100
S20 0.00176 -0.00018 0.00014
S21 -0.00040 -0.00158 -0.00100
S22 -0.00055 0.00016 0.00062
S23 0.01920 0.04748 0.15927
S24 0.00016 -0.00206 0.00092
S25 0.00081 0.00022 0.00080
S26 0.00308 0.00177 -0.00330
S27 -0.00011 0.00134 0.00039
S28 -0.00181 0.00425 -0.00492
S29 0.00130 0.00118 0.00009
S30 -0.00176 -0.00246 0.00197
S31 0.00204 -0.00244 -0.00126
S32 -0.00041 0.00120 0.00123
S33 -0.00390 -0.00022 0.00115
S34 0.00027 0.00068 0.00131
S35 0.00023 0.00031 -0.00191
S36 -0.00113 -0.00092 -0.00017
K1 0.00008 -0.00016 0.00069
K2 0.00183 -0.00235 0.00138
K3 0.00111 -0.00062 0.00025
K4 0.00000 0.00076 0.00184
As1 0.00060 -0.00056 0.00109
As2 -0.00008 -0.00304 -0.00078
As3 -0.00015 0.00054 -0.00134
As4 -0.00011 -0.00185 0.00163
As5 -0.00162 0.00048 0.00213
As6 0.00011 0.00198 -0.00108
As7 -0.00145 0.00057 -0.00229
As8 0.02418 -0.03269 0.01849
As9 0.01087 0.01078 0.00742
As10 -0.00070 0.00014 -0.00174
As11 -0.00027 -0.00119 -0.00081
As12 -0.00140 -0.00003 0.00059
Rb1 0.00022 0.00023 0.00052
Rb2 -0.00151 -0.00124 0.00017
Rb3 0.00046 0.00086 0.00027
Rb4 -0.00022 0.00008 0.00076
Ag1 0.00125 -0.00020 0.00097
Ag2 -0.00073 -0.00014 0.00069
Hg1 -0.00066 -0.00020 0.00100
Hg2 -0.00083 0.00112 -0.00034

S15 moved by 0.00084 0.00093 -0.01495
S1 0.00120 0.00202 0.00277
S2 0.00030 -0.00103 -0.00072
S3 -0.00006 0.00243 0.00011
S4 0.00153 0.00106 -0.00033
S5 -0.00003 -0.00042 0.00066
S6 -0.00160 0.00171 -0.00152
S7 0.00029 0.00079 -0.00163
S8 -0.00056 -0.00103 0.00203
S9 -0.00183 0.00010 -0.00199
S10 0.00080 0.00221 -0.00168
S11 -0.00076 -0.00103 -0.00099
S12 -0.00176 -0.00057 0.00230
S13 0.00854 -0.01215 -0.00620
S14 -0.00055 -0.00193 -0.00273
S15 0.04356 0.03198 0.19042
S16 -0.00045 0.00015 0.00166
S17 0.00070 0.00019 0.00162
S18 0.00031 -0.00016 0.00179
S19 -0.00035 0.00052 -0.00136
S20 0.00169 -0.00041 0.00008
S21 -0.00017 -0.00182 -0.00097
S22 -0.00023 0.00019 0.00045
S23 -0.01663 -0.04501 -0.15430
S24 0.00038 -0.00205 0.00048
S25 0.00003 0.00076 0.00134
S26 -0.00345 -0.00373 0.00005
S27 -0.00097 0.00207 -0.00037
S28 0.00059 -0.00387 0.00883
S29 0.00094 0.00101 -0.00063
S30 -0.00048 0.00189 -0.00423
S31 0.00181 -0.00238 -0.00115
S32 -0.00017 0.00133 0.00102
S33 0.00082 0.00045 -0.00551
S34 -0.00041 0.00053 0.00029
S35 0.00026 0.00049 -0.00151
S36 -0.00071 0.00037 -0.00042
K1 -0.00003 -0.00050 0.00040
K2 -0.00042 0.00118 -0.00293
K3 0.00084 -0.00007 0.00121
K4 0.00029 0.00096 0.00090
As1 0.00063 -0.00073 0.00159
As2 -0.00008 -0.00267 -0.00097
As3 0.00021 0.00005 -0.00123
As4 0.00058 -0.00197 -0.00078
As5 0.00144 0.00356 -0.00115
As6 -0.00004 0.00170 -0.00044
As7 -0.00141 0.00065 -0.00157
As8 -0.02510 0.03697 -0.02205
As9 -0.01128 -0.01229 -0.00363
As10 0.00246 -0.00030 -0.00012
As11 -0.00042 -0.00136 -0.00046
As12 -0.00001 -0.00109 -0.00032
Rb1 0.00026 0.00008 0.00093
Rb2 -0.00049 0.00083 0.00045
Rb3 0.00048 0.00033 -0.00052
Rb4 -0.00054 -0.00045 0.00040
Ag1 0.00136 -0.00020 0.00066
Ag2 -0.00062 -0.00001 0.00087
Hg1 0.00013 -0.00030 0.00083
Hg2 -0.00085 0.00093 0.00025

S16 moved by 0.01500 -0.00005 0.00000
S1 -0.00251 0.00010 0.01109
S2 0.00053 -0.00181 -0.00036
S3 0.02633 -0.00157 -0.00039
S4 0.00210 0.00150 -0.00078
S5 0.00007 -0.00047 0.00101
S6 -0.00231 0.00220 -0.00152
S7 0.00034 0.00072 -0.00164
S8 -0.00057 -0.00087 0.00189
S9 -0.00144 -0.00008 -0.00130
S10 0.00078 0.00229 -0.00149
S11 -0.00231 0.00033 0.00232
S12 -0.00176 -0.00055 0.00229
S13 0.00116 0.00141 -0.00055
S14 0.00033 -0.00548 -0.00317
S15 0.00136 -0.00114 0.00325
S16 -0.10991 -0.03650 0.01443
S17 0.00069 -0.00003 0.00207
S18 0.00023 -0.00025 0.00202
S19 -0.00013 0.00048 -0.00114
S20 0.00161 -0.00038 0.00014
S21 0.01513 0.00623 0.01820
S22 -0.00030 0.00023 0.00046
S23 0.00009 -0.00126 -0.00263
S24 0.00022 -0.00206 0.00066
S25 0.00038 0.00019 0.00146
S26 -0.00010 -0.00080 -0.00145
S27 -0.00117 0.00176 0.00025
S28 0.00024 0.00070 0.00121
S29 0.00114 0.00115 -0.00029
S30 -0.00113 -0.00010 -0.00124
S31 0.00190 -0.00243 -0.00119
S32 -0.00024 0.00126 0.00109
S33 -0.00199 0.00031 -0.00202
S34 -0.00008 0.00060 0.00081
S35 0.00038 0.00061 -0.00185
S36 -0.00093 -0.00020 -0.00027
K1 0.00425 -0.00743 -0.00111
K2 0.00072 -0.00076 -0.00071
K3 0.00097 -0.00041 0.00072
K4 0.00011 0.00084 0.00128
As1 0.00037 0.00047 0.00171
As2 -0.00010 -0.00288 -0.00112
As3 0.00004 0.00026 -0.00142
As4 0.06682 0.04381 -0.03547
As5 0.00022 0.00201 -0.00870
As6 0.00006 0.00185 -0.00056
As7 -0.00133 0.00089 -0.00186
As8 -0.00102 0.00186 -0.00095
As9 -0.00017 -0.00113 0.00149
As10 0.00087 -0.00021 -0.00079
As11 -0.00032 -0.00133 -0.00065
As12 -0.00082 -0.00035 -0.00080
Rb1 0.00047 0.00002 0.00087
Rb2 0.00143 -0.00203 0.00366
Rb3 -0.00001 -0.00034 -0.00057
Rb4 -0.00041 -0.00039 0.00046
Ag1 0.00161 -0.00113 0.00096
Ag2 -0.00073 0.00003 0.00071
Hg1 -0.00035 -0.00070 0.00143
Hg2 -0.00079 0.00094 0.00004

S16 moved by -0.01500 0.00005 0.00000
S1 0.00476 0.00431 -0.00675
S2 0.00014 -0.00042 -0.00075
S3 -0.02511 0.00536 0.00056
S4 0.00112 0.00086 -0.00022
S5 -0.00001 -0.00044 0.00080
S6 -0.00092 0.00129 -0.00178
S7 0.00033 0.00078 -0.00169
S8 -0.00051 -0.00105 0.00187
S9 -0.00222 0.00003 -0.00255
S10 0.00069 0.00229 -0.00160
S11 0.00142 -0.00296 -0.00527
S12 -0.00173 -0.00045 0.00227
S13 0.00017 -0.00011 0.00138
S14 -0.00144 0.00124 -0.00132
S15 0.00158 -0.00130 0.00288
S16 0.11349 0.04153 -0.01169
S17 0.00070 0.00028 0.00168
S18 -0.00008 -0.00014 0.00254
S19 -0.00031 0.00067 -0.00122
S20 0.00184 -0.00021 0.00008
S21 -0.01593 -0.01005 -0.02086
S22 -0.00047 0.00013 0.00062
S23 0.00036 -0.00144 -0.00231
S24 0.00032 -0.00205 0.00074
S25 0.00043 0.00080 0.00067
S26 -0.00024 -0.00111 -0.00187
S27 0.00008 0.00165 -0.00023
S28 -0.00127 -0.00030 0.00266
S29 0.00110 0.00104 -0.00024
S30 -0.00114 -0.00052 -0.00095
S31 0.00196 -0.00239 -0.00122
S32 -0.00034 0.00127 0.00116
S33 -0.00103 -0.00003 -0.00241
S34 -0.00005 0.00062 0.00080
S35 0.00011 0.00018 -0.00157
S36 -0.00092 -0.00037 -0.00031
K1 -0.00413 0.00659 0.00217
K2 0.00076 -0.00048 -0.00077
K3 0.00098 -0.00028 0.00073
K4 0.00015 0.00088 0.00144
As1 0.00086 -0.00175 0.00096
As2 -0.00005 -0.00282 -0.00065
As3 0.00001 0.00033 -0.00116
As4 -0.06978 -0.05080 0.03712
As5 -0.00030 0.00216 0.00958
As6 0.00002 0.00182 -0.00096
As7 -0.00153 0.00035 -0.00201
As8 0.00008 0.00241 -0.00236
As9 -0.00035 -0.00076 0.00240
As10 0.00087 0.00003 -0.00107
As11 -0.00036 -0.00123 -0.00063
As12 -0.00057 -0.00076 0.00108
Rb1 0.00003 0.00029 0.00056
Rb2 -0.00345 0.00167 -0.00311
Rb3 0.00093 0.00153 0.00029
Rb4 -0.00035 0.00000 0.00070
Ag1 0.00098 0.00069 0.00063
Ag2 -0.00062 -0.00017 0.00084
Hg1 -0.00020 0.00019 0.00045
Hg2 -0.00088 0.00110 -0.00014

S16 moved by -0.00301 0.01469 0.00000
S1 -0.00016 0.00236 0.00731
S2 0.00017 -0.00078 -0.00139
S3 -0.00544 -0.01094 0.00391
S4 0.00196 0.00146 -0.00068
S5 -0.00001 -0.00039 0.00055
S6 -0.00177 0.00179 -0.00176
S7 0.00035 0.00083 -0.00166
S8 -0.00055 -0.00098 0.00190
S9 -0.00155 0.00034 -0.00194
S10 0.00070 0.00220 -0.00161
S11 0.00114 0.00010 -0.00320
S12 -0.00178 -0.00048 0.00231
S13 0.00109 0.00086 0.00014
S14 -0.00712 0.00490 0.00088
S15 0.00177 -0.00146 0.00350
S16 -0.01605 -0.08317 -0.03979
S17 0.00062 0.00001 0.00208
S18 0.00000 -0.00018 0.00240
S19 -0.00020 0.00043 -0.00116
S20 0.00169 -0.00030 0.00011
S21 0.00076 0.02975 0.03592
S22 -0.00026 0.00023 0.00071
S23 0.00033 -0.00094 -0.00275
S24 0.00030 -0.00179 0.00086
S25 0.00049 0.00067 0.00160
S26 -0.00023 -0.00050 -0.00186
S27 -0.00057 0.00292 0.00000
S28 -0.00035 0.00027 0.00174
S29 0.00109 0.00149 -0.00051
S30 -0.00114 -0.00010 -0.00099
S31 0.00204 -0.00223 -0.00127
S32 -0.00026 0.00162 0.00158
S33 -0.00134 -0.00014 -0.00244
S34 -0.00009 0.00064 0.00081
S35 0.00039 -0.00017 -0.00118
S36 -0.00092 -0.00024 -0.00030
K1 -0.00841 0.01078 0.00282
K2 0.00073 -0.00079 -0.00091
K3 0.00101 -0.00060 0.00091
K4 0.00009 -0.00008 0.00173
As1 0.00003 -0.00044 0.00153
As2 -0.00004 -0.00287 -0.00070
As3 -0.00002 0.00025 -0.00107
As4 0.03163 0.04207 -0.02243
As5 0.00658 0.00163 0.01829
As6 -0.00004 0.00182 -0.00090
As7 -0.00140 0.00079 -0.00215
As8 -0.00104 0.00274 -0.00232
As9 -0.00038 -0.00125 0.00220
As10 0.00092 -0.00023 -0.00104
As11 -0.00043 -0.00183 -0.00056
As12 -0.00065 -0.00096 -0.00060
Rb1 -0.00002 0.00079 0.00113
Rb2 -0.00301 0.00117 -0.00174
Rb3 0.00041 0.00026 -0.00002
Rb4 -0.00034 -0.00041 0.00018
Ag1 0.00117 -0.00116 0.00033
Ag2 -0.00061 -0.00034 0.00098
Hg1 -0.00026 -0.00040 0.00093
Hg2 -0.00106 0.00096 -0.00039

S16 moved by 0.00301 -0.01469 0.00000
S1 0.00233 0.00180 -0.00296
S2 0.00050 -0.00143 0.00027
S3 0.00710 0.01491 -0.00390
S4 0.00127 0.00091 -0.00032
S5 0.00007 -0.00051 0.00125
S6 -0.00145 0.00169 -0.00158
S7 0.00032 0.00068 -0.00168
S8 -0.00053 -0.00095 0.00187
S9 -0.00211 -0.00039 -0.00190
S10 0.00077 0.00238 -0.00147
S11 -0.00200 -0.00266 0.00030
S12 -0.00171 -0.00052 0.00224
S13 0.00025 0.00043 0.00070
S14 0.00596 -0.00908 -0.00528
S15 0.00118 -0.00100 0.00264
S16 0.01600 0.08529 0.04198
S17 0.00077 0.00025 0.00166
S18 0.00014 -0.00022 0.00217
S19 -0.00025 0.00072 -0.00119
S20 0.00177 -0.00028 0.00011
S21 -0.00105 -0.03336 -0.03734
S22 -0.00051 0.00013 0.00037
S23 0.00012 -0.00175 -0.00218
S24 0.00024 -0.00232 0.00053
S25 0.00032 0.00032 0.00054
S26 -0.00011 -0.00141 -0.00147
S27 -0.00051 0.00044 0.00003
S28 -0.00070 0.00010 0.00215
S29 0.00115 0.00070 -0.00003
S30 -0.00113 -0.00053 -0.00120
S31 0.00181 -0.00259 -0.00114
S32 -0.00033 0.00090 0.00067
S33 -0.00167 0.00041 -0.00201
S34 -0.00004 0.00058 0.00080
S35 0.00010 0.00097 -0.00225
S36 -0.00093 -0.00032 -0.00028
K1 0.00886 -0.01186 -0.00191
K2 0.00075 -0.00045 -0.00057
K3 0.00095 -0.00009 0.00054
K4 0.00018 0.00180 0.00100
As1 0.00121 -0.00086 0.00115
As2 -0.00012 -0.00284 -0.00105
As3 0.00007 0.00034 -0.00150
As4 -0.03205 -0.04606 0.02314
As5 -0.00676 0.00251 -0.01709
As6 0.00012 0.00185 -0.00063
As7 -0.00146 0.00043 -0.00172
As8 0.00009 0.00155 -0.00105
As9 -0.00015 -0.00064 0.00171
As10 0.00082 0.00006 -0.00082
As11 -0.00026 -0.00072 -0.00071
As12 -0.00075 -0.00016 0.00088
Rb1 0.00050 -0.00048 0.00032
Rb2 0.00099 -0.00161 0.00234
Rb3 0.00051 0.00093 -0.00026
Rb4 -0.00043 0.00004 0.00098
Ag1 0.00144 0.00076 0.00132
Ag2 -0.00074 0.00020 0.00058
Hg1 -0.00028 -0.00011 0.00095
Hg2 -0.00061 0.00108 0.00029

S16 moved by -0.00084 -0.00093 0.01495
S1 0.01338 0.01121 0.00277
S2 0.00056 -0.00167 -0.00013
S3 -0.00445 0.00616 -0.00648
S4 0.00092 0.00067 -0.00040
S5 0.00008 -0.00051 0.00113
S6 -0.00126 0.00153 -0.00084
S7 0.00033 0.00070 -0.00157
S8 -0.00057 -0.00090 0.00179
S9 -0.00263 0.00022 -0.00263
S10 0.00074 0.00231 -0.00156
S11 0.00366 -0.00212 0.00012
S12 -0.00176 -0.00051 0.00226
S13 0.00012 -0.00027 0.00174
S14 -0.00314 0.00153 -0.00459
S15 0.00156 -0.00098 0.00276
S16 0.02084 -0.03283 -0.20825
S17 0.00062 0.00015 0.00184
S18 -0.00002 -0.00035 0.00267
S19 -0.00028 0.00065 -0.00122
S20 0.00176 -0.00033 0.00007
S21 0.01297 0.03994 0.16960
S22 -0.00044 0.00014 0.00064
S23 0.00018 -0.00156 -0.00237
S24 0.00033 -0.00209 0.00076
S25 0.00048 0.00084 0.00057
S26 -0.00026 -0.00112 -0.00186
S27 -0.00055 0.00128 -0.00050
S28 -0.00118 0.00005 0.00224
S29 0.00116 0.00102 -0.00011
S30 -0.00113 -0.00043 -0.00104
S31 0.00196 -0.00238 -0.00121
S32 -0.00033 0.00132 0.00137
S33 -0.00129 -0.00027 -0.00235
S34 -0.00007 0.00054 0.00085
S35 0.00013 0.00100 -0.00192
S36 -0.00091 -0.00027 -0.00029
K1 -0.00114 0.00207 0.00139
K2 0.00075 -0.00052 -0.00073
K3 0.00096 -0.00029 0.00069
K4 0.00008 0.00073 0.00142
As1 0.00160 -0.00104 0.00221
As2 0.00006 -0.00257 -0.00117
As3 0.00008 0.00037 -0.00154
As4 -0.03848 -0.03718 0.02977
As5 -0.00513 0.01382 0.01041
As6 0.00008 0.00186 -0.00102
As7 -0.00145 0.00059 -0.00197
As8 -0.00036 0.00178 -0.00176
As9 -0.00026 -0.00059 0.00220
As10 0.00089 -0.00004 -0.00097
As11 -0.00047 -0.00124 -0.00076
As12 -0.00050 -0.00068 0.00123
Rb1 0.00040 0.00023 0.00102
Rb2 0.00180 -0.00191 0.00329
Rb3 0.00107 0.00147 0.00051
Rb4 -0.00029 -0.00022 0.00090
Ag1 0.00069 -0.00054 -0.00003
Ag2 -0.00074 0.00004 0.00059
Hg1 -0.00029 0.00009 0.00064
Hg2 -0.00085 0.00109 -0.00020

S16 moved by 0.00084 0.00093 -0.01495
S1 -0.01114 -0.00694 0.00140
S2 0.00011 -0.00055 -0.00098
S3 0.00630 -0.00231 0.00638
S4 0.00231 0.00169 -0.00059
S5 -0.00002 -0.00039 0.00066
S6 -0.00195 0.00195 -0.00251
S7 0.00034 0.00081 -0.00176
S8 -0.00051 -0.00103 0.00197
S9 -0.00106 -0.00025 -0.00123
S10 0.00074 0.00226 -0.00152
S11 -0.00442 -0.00052 -0.00288
S12 -0.00173 -0.00048 0.00230
S13 0.00123 0.00159 -0.00090
S14 0.00198 -0.00570 0.00017
S15 0.00140 -0.00148 0.00338
S16 -0.02210 0.02925 0.20007
S17 0.00076 0.00012 0.00190
S18 0.00017 -0.00003 0.00188
S19 -0.00017 0.00051 -0.00114
S20 0.00170 -0.00025 0.00014
S21 -0.01243 -0.03867 -0.16055
S22 -0.00032 0.00022 0.00043
S23 0.00026 -0.00114 -0.00257
S24 0.00021 -0.00202 0.00064
S25 0.00034 0.00014 0.00157
S26 -0.00008 -0.00079 -0.00147
S27 -0.00054 0.00212 0.00050
S28 0.00009 0.00031 0.00166
S29 0.00109 0.00117 -0.00043
S30 -0.00114 -0.00019 -0.00115
S31 0.00190 -0.00244 -0.00119
S32 -0.00025 0.00121 0.00087
S33 -0.00172 0.00053 -0.00208
S34 -0.00006 0.00068 0.00076
S35 0.00035 -0.00018 -0.00151
S36 -0.00094 -0.00030 -0.00029
K1 0.00118 -0.00268 -0.00027
K2 0.00073 -0.00071 -0.00075
K3 0.00100 -0.00041 0.00076
K4 0.00019 0.00099 0.00131
As1 -0.00034 -0.00026 0.00050
As2 -0.00022 -0.00314 -0.00057
As3 -0.00003 0.00022 -0.00102
As4 0.03854 0.03314 -0.02899
As5 0.00506 -0.00943 -0.00938
As6 0.00000 0.00181 -0.00050
As7 -0.00141 0.00063 -0.00189
As8 -0.00061 0.00251 -0.00162
As9 -0.00027 -0.00129 0.00171
As10 0.00085 -0.00013 -0.00089
As11 -0.00021 -0.00131 -0.00052
As12 -0.00089 -0.00043 -0.00095
Rb1 0.00008 0.00008 0.00046
Rb2 -0.00394 0.00157 -0.00280
Rb3 -0.00014 -0.00027 -0.00077
Rb4 -0.00047 -0.00015 0.00026
Ag1 0.00192 0.00020 0.00171
Ag2 -0.00061 -0.00018 0.00097
Hg1 -0.00025 -0.00060 0.00124
Hg2 -0.00082 0.00095 0.00010

S17 moved by 0.01500 -0.00005 0.00000
S1 0.00114 0.00216 0.00206
S2 0.00044 -0.00176 -0.00108
S3 0.00085 0.00194 -0.00007
S4 0.00167 0.00108 -0.00056
S5 -0.00010 -0.00048 0.00087
S6 -0.00275 0.00193 -0.00133
S7 0.00022 0.00069 -0.00162
S8 -0.00043 -0.00088 0.00190
S9 -0.00184 -0.00005 -0.00200
S10 0.00146 -0.00306 -0.00114
S11 -0.00045 -0.00136 -0.00132
S12 -0.00382 0.00045 0.01110
S13 0.00065 0.00073 0.00036
S14 -0.00015 -0.00214 -0.00106
S15 0.00149 -0.00125 0.00306
S16 -0.00028 0.00054 0.00129
S17 -0.02420 0.02832 0.01146
S18 0.00009 -0.00021 0.00199
S19 0.00286 0.00601 -0.00317
S20 -0.00594 -0.00166 -0.00991
S21 -0.00043 -0.00161 -0.00110
S22 0.00274 -0.00160 -0.00535
S23 0.00023 -0.00132 -0.00248
S24 -0.00186 -0.00232 -0.00179
S25 0.00040 0.00047 0.00097
S26 -0.00018 -0.00099 -0.00168
S27 -0.00060 0.00164 -0.00006
S28 -0.00053 0.00019 0.00195
S29 0.00141 0.00126 -0.00024
S30 -0.00133 -0.00046 -0.00114
S31 0.00407 -0.00081 -0.00019
S32 -0.00026 0.00091 0.00202
S33 -0.00152 0.00012 -0.00221
S34 -0.00020 0.00064 0.00085
S35 0.00025 0.00039 -0.00174
S36 -0.00086 -0.00052 -0.00041
K1 0.00003 -0.00033 0.00060
K2 0.00056 -0.00039 -0.00057
K3 0.00106 -0.00030 0.00072
K4 0.00009 0.00081 0.00139
As1 0.00062 -0.00066 0.00171
As2 0.00297 -0.00287 -0.00111
As3 -0.00024 0.00062 -0.00123
As4 0.00027 -0.00188 0.00048
As5 0.00029 0.00188 0.00118
As6 -0.00255 0.00150 -0.00214
As7 0.01497 -0.00044 -0.00104
As8 -0.00050 0.00214 -0.00154
As9 -0.00030 -0.00090 0.00195
As10 0.00125 0.00010 -0.00106
As11 -0.00127 -0.00149 -0.00074
As12 -0.00068 -0.00050 0.00021
Rb1 0.00034 0.00026 0.00090
Rb2 -0.00115 -0.00026 0.00030
Rb3 0.00037 0.00156 -0.00163
Rb4 -0.00039 -0.00020 0.00062
Ag1 0.00153 -0.00038 0.00081
Ag2 -0.00068 0.00001 0.00073
Hg1 0.00041 -0.00058 0.00128
Hg2 0.01074 -0.02473 -0.00005

S17 moved by -0.01500 0.00005 0.00000
S1 0.00114 0.00215 0.00227
S2 0.00023 -0.00047 -0.00005
S3 0.00088 0.00196 0.00004
S4 0.00156 0.00127 -0.00043
S5 0.00016 -0.00043 0.00092
S6 -0.00047 0.00154 -0.00200
S7 0.00044 0.00081 -0.00171
S8 -0.00065 -0.00105 0.00187
S9 -0.00183 0.00001 -0.00186
S10 0.00000 0.00760 -0.00193
S11 -0.00039 -0.00120 -0.00149
S12 0.00036 -0.00149 -0.00647
S13 0.00068 0.00056 0.00049
S14 -0.00098 -0.00207 -0.00342
S15 0.00147 -0.00121 0.00308
S16 -0.00027 0.00070 0.00145
S17 0.02526 -0.02820 -0.00683
S18 0.00004 -0.00019 0.00258
S19 -0.00327 -0.00489 0.00083
S20 0.00935 0.00111 0.01011
S21 -0.00015 -0.00179 -0.00086
S22 -0.00347 0.00195 0.00645
S23 0.00022 -0.00138 -0.00245
S24 0.00243 -0.00171 0.00312
S25 0.00042 0.00051 0.00117
S26 -0.00017 -0.00092 -0.00166
S27 -0.00048 0.00177 0.00007
S28 -0.00056 0.00017 0.00195
S29 0.00084 0.00092 -0.00030
S30 -0.00094 -0.00017 -0.00104
S31 -0.00024 -0.00399 -0.00221
S32 -0.00032 0.00162 0.00023
S33 -0.00149 0.00015 -0.00222
S34 0.00007 0.00058 0.00076
S35 0.00024 0.00041 -0.00168
S36 -0.00098 -0.00005 -0.00017
K1 0.00002 -0.00034 0.00048
K2 0.00092 -0.00084 -0.00091
K3 0.00089 -0.00039 0.00073
K4 0.00018 0.00090 0.00134
As1 0.00062 -0.00064 0.00100
As2 -0.00313 -0.00284 -0.00062
As3 0.00029 -0.00002 -0.00134
As4 0.00019 -0.00193 0.00035
As5 -0.00039 0.00221 -0.00026
As6 0.00262 0.00213 0.00058
As7 -0.01780 0.00190 -0.00378
As8 -0.00044 0.00217 -0.00185
As9 -0.00023 -0.00099 0.00196
As10 0.00049 -0.00027 -0.00081
As11 0.00058 -0.00106 -0.00053
As12 -0.00071 -0.00060 0.00006
Rb1 0.00012 0.00002 0.00054
Rb2 -0.00086 -0.00016 0.00033
Rb3 0.00052 -0.00038 0.00137
Rb4 -0.00038 -0.00017 0.00053
Ag1 0.00108 -0.00001 0.00083
Ag2 -0.00067 -0.00015 0.00082
Hg1 -0.00095 0.00008 0.00058
Hg2 -0.01209 0.02678 -0.00005

S17 moved by -0.00301 0.01469 0.00000
S1 0.00123 0.00201 0.00138
S2 -0.00010 0.00153 0.00114
S3 0.00086 0.00173 -0.00003
S4 0.00147 0.00168 -0.00032
S5 0.00016 -0.00001 0.00132
S6 -0.00144 0.00271 -0.00272
S7 0.00028 0.00113 -0.00133
S8 -0.00048 -0.00015 0.00225
S9 -0.00182 0.00011 -0.00174
S10 -0.00283 0.01120 -0.00372
S11 -0.00031 -0.00139 -0.00155
S12 0.00188 -0.00029 -0.01240
S13 0.00071 0.00044 0.00082
S14 -0.00143 -0.00263 -0.00412
S15 0.00146 -0.00132 0.00300
S16 -0.00042 0.00048 0.00139
S17 0.03392 -0.15283 0.03043
S18 -0.00084 -0.00124 0.00273
S19 0.00420 0.00363 -0.00360
S20 -0.00041 0.00301 -0.00944
S21 -0.00007 -0.00210 -0.00103
S22 -0.00455 0.00453 0.00859
S23 0.00022 -0.00135 -0.00252
S24 -0.00293 -0.00139 0.00988
S25 0.00041 0.00077 0.00108
S26 -0.00019 -0.00084 -0.00228
S27 -0.00036 0.00208 0.00011
S28 -0.00050 0.00010 0.00183
S29 -0.00133 0.00371 -0.00054
S30 -0.00080 0.00052 -0.00081
S31 0.00601 -0.00001 0.00068
S32 -0.00068 0.00083 0.00242
S33 -0.00152 0.00009 -0.00231
S34 0.00015 0.00104 0.00128
S35 0.00018 0.00049 -0.00163
S36 -0.00160 0.00090 0.00008
K1 0.00004 -0.00035 0.00091
K2 0.00094 -0.00109 -0.00146
K3 0.00084 -0.00102 0.00076
K4 0.00027 0.00101 0.00206
As1 0.00060 -0.00045 0.00015
As2 -0.00157 -0.00711 -0.00118
As3 0.00071 -0.00163 -0.00238
As4 0.00037 -0.00147 0.00099
As5 -0.00046 0.00280 0.00078
As6 0.00138 0.00524 -0.00086
As7 -0.00655 0.02436 -0.02358
As8 -0.00055 0.00222 -0.00162
As9 -0.00020 -0.00095 0.00239
As10 0.00057 -0.00136 -0.00132
As11 0.00291 -0.00183 -0.00373
As12 -0.00075 -0.00084 0.00018
Rb1 0.00032 0.00007 0.00011
Rb2 -0.00103 0.00054 0.00084
Rb3 0.00152 0.00251 -0.00342
Rb4 -0.00041 -0.00059 0.00061
Ag1 0.00114 -0.00056 0.00094
Ag2 -0.00087 -0.00107 0.00067
Hg1 -0.00118 0.00018 -0.00102
Hg2 -0.02655 0.10222 0.01085

S17 moved by 0.00301 -0.01469 0.00000
S1 0.00105 0.00230 0.00296
S2 0.00079 -0.00382 -0.00230
S3 0.00088 0.00216 0.00000
S4 0.00177 0.00068 -0.00068
S5 -0.00010 -0.00089 0.00047
S6 -0.00180 0.00077 -0.00062
S7 0.00038 0.00037 -0.00200
S8 -0.00060 -0.00179 0.00150
S9 -0.00185 -0.00015 -0.00212
S10 0.00439 -0.00675 0.00073
S11 -0.00052 -0.00117 -0.00127
S12 -0.00533 -0.00078 0.01717
S13 0.00063 0.00086 0.00002
S14 0.00028 -0.00160 -0.00043
S15 0.00150 -0.00114 0.00314
S16 -0.00012 0.00076 0.00136
S17 -0.03053 0.14619 -0.02911
S18 0.00100 0.00085 0.00182
S19 -0.00470 -0.00249 0.00132
S20 0.00386 -0.00359 0.00973
S21 -0.00050 -0.00132 -0.00094
S22 0.00372 -0.00411 -0.00740
S23 0.00022 -0.00135 -0.00241
S24 0.00337 -0.00244 -0.00848
S25 0.00041 0.00021 0.00106
S26 -0.00015 -0.00106 -0.00106
S27 -0.00073 0.00132 -0.00010
S28 -0.00059 0.00026 0.00207
S29 0.00357 -0.00151 -0.00001
S30 -0.00147 -0.00116 -0.00138
S31 -0.00207 -0.00476 -0.00304
S32 0.00010 0.00169 -0.00017
S33 -0.00149 0.00018 -0.00213
S34 -0.00028 0.00017 0.00033
S35 0.00032 0.00031 -0.00179
S36 -0.00024 -0.00148 -0.00067
K1 0.00001 -0.00030 0.00017
K2 0.00054 -0.00014 -0.00001
K3 0.00111 0.00033 0.00069
K4 -0.00001 0.00070 0.00066
As1 0.00063 -0.00085 0.00253
As2 0.00143 0.00143 -0.00057
As3 -0.00067 0.00224 -0.00018
As4 0.00009 -0.00234 -0.00015
As5 0.00033 0.00133 0.00018
As6 -0.00134 -0.00159 -0.00067
As7 0.00359 -0.02291 0.02008
As8 -0.00039 0.00210 -0.00176
As9 -0.00033 -0.00094 0.00152
As10 0.00117 0.00120 -0.00054
As11 -0.00359 -0.00070 0.00244
As12 -0.00065 -0.00026 0.00010
Rb1 0.00015 0.00022 0.00134
Rb2 -0.00098 -0.00096 -0.00021
Rb3 -0.00058 -0.00132 0.00308
Rb4 -0.00036 0.00022 0.00055
Ag1 0.00148 0.00017 0.00070
Ag2 -0.00048 0.00092 0.00089
Hg1 0.00064 -0.00069 0.00290
Hg2 0.02299 -0.09362 -0.00933

S17 moved by -0.00084 -0.00093 0.01495
S1 0.00102 0.00250 0.00345
S2 0.00017 0.00019 -0.00050
S3 0.00081 0.00253 0.00007
S4 0.00158 0.00120 -0.00044
S5 0.00009 -0.00129 -0.00005
S6 -0.00119 0.00075 -0.00041
S7 0.00037 0.00071 -0.00195
S8 -0.00065 -0.00160 0.00179
S9 -0.00186 0.00014 -0.00180
S10 0.00189 0.00039 -0.00336
S11 -0.00023 -0.00114 -0.00117
S12 0.00195 -0.00506 0.00498
S13 0.00082 0.00118 0.00206
S14 0.00127 -0.00216 0.00323
S15 0.00146 -0.00119 0.00332
S16 -0.00007 0.00089 0.00137
S17 0.00930 0.04190 -0.19925
S18 0.00201 0.00098 0.00194
S19 -0.00365 -0.00396 -0.00227
S20 -0.00208 -0.00693 0.00974
S21 -0.00123 -0.00078 -0.00103
S22 -0.00446 0.00226 0.00416
S23 0.00022 -0.00120 -0.00227
S24 0.00330 -0.01133 -0.00111
S25 0.00042 0.00043 0.00178
S26 -0.00014 -0.00133 -0.00083
S27 -0.00061 0.00170 0.00006
S28 -0.00047 0.00019 0.00210
S29 0.00276 -0.00030 -0.00041
S30 -0.00104 -0.00004 -0.00116
S31 0.00188 -0.00124 -0.00028
S32 0.00012 0.00147 0.00040
S33 -0.00147 0.00026 -0.00185
S34 -0.00010 0.00057 0.00060
S35 0.00030 0.00054 -0.00163
S36 -0.00053 -0.00091 -0.00042
K1 -0.00001 -0.00044 -0.00008
K2 0.00086 -0.00097 -0.00123
K3 0.00125 0.00014 0.00102
K4 -0.00013 0.00125 0.00093
As1 0.00052 -0.00099 0.00103
As2 -0.00109 0.00053 -0.00091
As3 -0.00026 0.00143 -0.00059
As4 0.00014 -0.00286 -0.00030
As5 0.00097 -0.00007 -0.00208
As6 0.00152 0.00153 0.00167
As7 -0.00360 -0.03939 0.16736
As8 -0.00070 0.00131 -0.00289
As9 -0.00038 -0.00120 0.00146
As10 0.00069 -0.00013 -0.00042
As11 -0.00408 -0.00047 0.00183
As12 -0.00068 -0.00061 -0.00041
Rb1 -0.00038 -0.00163 0.00124
Rb2 -0.00098 -0.00020 -0.00080
Rb3 -0.00136 -0.00256 0.00468
Rb4 -0.00035 -0.00010 0.00014
Ag1 0.00143 0.00003 0.00057
Ag2 -0.00031 0.00020 0.00142
Hg1 0.00002 -0.00231 -0.00109
Hg2 -0.00508 0.02716 0.00862

S17 moved by 0.00084 0.00093 -0.01495
S1 0.00126 0.00181 0.00089
S2 0.00050 -0.00241 -0.00062
S3 0.00093 0.00136 -0.00010
S4 0.00165 0.00116 -0.00056
S5 -0.00003 0.00039 0.00184
S6 -0.00203 0.00272 -0.00292
S7 0.00029 0.00079 -0.00139
S8 -0.00044 -0.00034 0.00197
S9 -0.00181 -0.00018 -0.00205
S10 -0.00036 0.00415 0.00026
S11 -0.00060 -0.00142 -0.00163
S12 -0.00535 0.00392 -0.00030
S13 0.00052 0.00012 -0.00119
S14 -0.00242 -0.00205 -0.00776
S15 0.00151 -0.00127 0.00282
S16 -0.00048 0.00035 0.00137
S17 -0.00832 -0.03757 0.19275
S18 -0.00185 -0.00137 0.00258
S19 0.00313 0.00500 -0.00009
S20 0.00534 0.00610 -0.00923
S21 0.00067 -0.00265 -0.00093
S22 0.00367 -0.00190 -0.00312
S23 0.00022 -0.00149 -0.00266
S24 -0.00272 0.00724 0.00235
S25 0.00040 0.00056 0.00035
S26 -0.00020 -0.00057 -0.00249
S27 -0.00048 0.00170 -0.00005
S28 -0.00062 0.00017 0.00180
S29 -0.00049 0.00246 -0.00013
S30 -0.00123 -0.00061 -0.00104
S31 0.00194 -0.00359 -0.00214
S32 -0.00069 0.00106 0.00183
S33 -0.00154 0.00002 -0.00258
S34 -0.00003 0.00065 0.00101
S35 0.00019 0.00026 -0.00179
S36 -0.00131 0.00033 -0.00016
K1 0.00006 -0.00021 0.00116
K2 0.00062 -0.00027 -0.00025
K3 0.00071 -0.00082 0.00043
K4 0.00040 0.00046 0.00178
As1 0.00071 -0.00029 0.00166
As2 0.00090 -0.00622 -0.00084
As3 0.00031 -0.00081 -0.00197
As4 0.00032 -0.00094 0.00114
As5 -0.00110 0.00419 0.00303
As6 -0.00144 0.00212 -0.00317
As7 0.00113 0.03706 -0.16080
As8 -0.00024 0.00299 -0.00050
As9 -0.00014 -0.00070 0.00245
As10 0.00104 -0.00004 -0.00144
As11 0.00335 -0.00207 -0.00306
As12 -0.00072 -0.00050 0.00069
Rb1 0.00086 0.00193 0.00020
Rb2 -0.00103 -0.00022 0.00143
Rb3 0.00239 0.00398 -0.00530
Rb4 -0.00042 -0.00027 0.00101
Ag1 0.00119 -0.00041 0.00107
Ag2 -0.00104 -0.00033 0.00014
Hg1 -0.00055 0.00173 0.00291
Hg2 0.00348 -0.02528 -0.00869

S18 moved by 0.01500 -0.00005 0.00000
S1 0.00117 0.00201 0.00218
S2 0.00033 -0.00115 -0.00073
S3 0.00084 0.00182 0.00002
S4 0.00161 0.00117 -0.00050
S5 -0.00007 0.00001 0.00086
S6 -0.00166 0.00193 -0.00168
S7 -0.00033 0.00127 -0.00072
S8 -0.00015 -0.00142 0.00203
S9 -0.00180 -0.00003 -0.00197
S10 0.00090 0.00219 -0.00130
S11 -0.00043 -0.00128 -0.00143
S12 -0.00226 0.00027 0.00319
S13 0.00601 0.00302 -0.00430
S14 -0.00055 -0.00234 -0.00290
S15 0.00127 -0.00110 0.00281
S16 -0.00012 0.00058 0.00128
S17 0.00072 -0.00080 0.00373
S18 -0.08357 -0.00778 0.05556
S19 -0.00070 0.00077 -0.00149
S20 0.00506 0.00181 0.00307
S21 -0.00024 -0.00164 -0.00112
S22 0.01994 0.00945 -0.01371
S23 0.00056 -0.00153 -0.00251
S24 0.00029 -0.00052 -0.00101
S25 0.00041 0.00047 0.00105
S26 -0.00005 -0.00107 -0.00238
S27 -0.00052 0.00171 0.00000
S28 -0.00123 -0.00035 0.00165
S29 0.00083 0.00163 -0.00043
S30 0.00312 -0.00871 -0.00398
S31 -0.00154 0.00479 0.00044
S32 -0.00142 0.00021 0.00212
S33 -0.00127 -0.00016 -0.00282
S34 0.00062 0.00139 0.00145
S35 0.00020 0.00040 -0.00173
S36 -0.00134 -0.00043 -0.00008
K1 0.00002 -0.00035 0.00057
K2 0.00258 0.00377 0.00037
K3 0.00091 -0.00066 0.00083
K4 0.00029 0.00089 0.00184
As1 0.00063 -0.00063 0.00144
As2 -0.00008 -0.00322 -0.00084
As3 0.00023 -0.00004 -0.00102
As4 0.00014 -0.00178 0.00030
As5 -0.00003 0.00223 0.00095
As6 0.03434 -0.00319 -0.04623
As7 0.00096 0.00355 -0.00284
As8 0.00016 0.00307 -0.00068
As9 -0.00049 -0.00061 0.00241
As10 0.00068 0.00082 -0.00561
As11 0.00057 -0.00274 -0.00061
As12 -0.00069 -0.00047 0.00022
Rb1 0.00023 0.00040 0.00068
Rb2 -0.00134 -0.00304 0.00239
Rb3 0.00042 0.00066 0.00031
Rb4 -0.00034 0.00009 0.00062
Ag1 0.00131 -0.00022 0.00079
Ag2 -0.00076 -0.00030 0.00076
Hg1 0.01806 -0.00699 0.00342
Hg2 -0.00245 0.00214 0.00525

S18 moved by -0.01500 0.00005 0.00000
S1 0.00112 0.00231 0.00215
S2 0.00034 -0.00107 -0.00039
S3 0.00089 0.00207 -0.00005
S4 0.00162 0.00119 -0.00050
S5 0.00013 -0.00092 0.00093
S6 -0.00156 0.00155 -0.00165
S7 0.00099 0.00024 -0.00261
S8 -0.00093 -0.00051 0.00173
S9 -0.00187 -0.00001 -0.00189
S10 0.00058 0.00238 -0.00178
S11 -0.00040 -0.00128 -0.00138
S12 -0.00121 -0.00127 0.00136
S13 -0.00479 -0.00181 0.00528
S14 -0.00057 -0.00189 -0.00161
S15 0.00169 -0.00136 0.00332
S16 -0.00043 0.00066 0.00146
S17 0.00067 0.00106 -0.00002
S18 0.08574 0.00644 -0.04954
S19 0.00025 0.00039 -0.00087
S20 -0.00166 -0.00244 -0.00288
S21 -0.00034 -0.00177 -0.00085
S22 -0.02056 -0.00897 0.01445
S23 -0.00012 -0.00117 -0.00242
S24 0.00025 -0.00358 0.00239
S25 0.00041 0.00051 0.00108
S26 -0.00029 -0.00083 -0.00095
S27 -0.00057 0.00169 0.00001
S28 0.00017 0.00073 0.00224
S29 0.00141 0.00056 -0.00011
S30 -0.00544 0.00822 0.00185
S31 0.00531 -0.00959 -0.00278
S32 0.00086 0.00228 0.00014
S33 -0.00175 0.00043 -0.00160
S34 -0.00075 -0.00017 0.00017
S35 0.00029 0.00040 -0.00169
S36 -0.00051 -0.00015 -0.00050
K1 0.00003 -0.00031 0.00052
K2 -0.00112 -0.00493 -0.00182
K3 0.00104 -0.00003 0.00062
K4 -0.00002 0.00083 0.00088
As1 0.00060 -0.00066 0.00125
As2 -0.00008 -0.00249 -0.00090
As3 -0.00018 0.00064 -0.00155
As4 0.00032 -0.00203 0.00054
As5 -0.00009 0.00188 0.00000
As6 -0.03406 0.00709 0.04328
As7 -0.00383 -0.00238 -0.00108
As8 -0.00110 0.00123 -0.00273
As9 -0.00003 -0.00128 0.00150
As10 0.00105 -0.00100 0.00374
As11 -0.00124 0.00020 -0.00067
As12 -0.00070 -0.00063 0.00006
Rb1 0.00025 -0.00010 0.00077
Rb2 -0.00074 0.00269 -0.00181
Rb3 0.00050 0.00053 -0.00059
Rb4 -0.00043 -0.00046 0.00054
Ag1 0.00130 -0.00017 0.00085
Ag2 -0.00059 0.00016 0.00080
Hg1 -0.02068 0.00694 -0.00137
Hg2 0.00079 -0.00009 -0.00532

S18 moved by -0.00301 0.01469 0.00000
S1 0.00120 0.00258 0.00189
S2 0.00032 -0.00083 -0.00050
S3 0.00090 0.00201 -0.00014
S4 0.00161 0.00130 -0.00048
S5 0.00011 0.00009 0.00088
S6 -0.00155 0.00220 -0.00220
S7 0.00053 0.00083 -0.00212
S8 -0.00051 -0.00032 0.00212
S9 -0.00180 0.00011 -0.00191
S10 0.00117 0.00225 -0.00072
S11 -0.00039 -0.00127 -0.00142
S12 -0.00102 0.00014 0.00209
S13 -0.00029 0.00063 0.00040
S14 -0.00053 -0.00224 -0.00218
S15 0.00176 -0.00151 0.00308
S16 -0.00036 0.00064 0.00123
S17 0.00067 -0.00073 0.00258
S18 0.01006 -0.04194 0.02307
S19 -0.00056 0.00049 -0.00087
S20 0.00288 0.00010 0.00069
S21 -0.00029 -0.00168 -0.00102
S22 -0.00261 -0.00357 -0.00321
S23 0.00016 -0.00152 -0.00245
S24 0.00060 -0.00236 0.00046
S25 0.00034 0.00072 0.00171
S26 -0.00017 -0.00119 -0.00220
S27 -0.00055 0.00184 0.00008
S28 -0.00043 -0.00006 0.00204
S29 0.00169 0.00199 -0.00034
S30 -0.00513 0.00501 0.00121
S31 0.01235 -0.00698 -0.01150
S32 -0.00180 0.00746 -0.00486
S33 -0.00139 0.00001 -0.00252
S34 -0.00033 0.00053 0.00044
S35 0.00020 0.00056 -0.00165
S36 -0.00107 0.00037 -0.00015
K1 0.00000 -0.00053 0.00068
K2 0.00524 0.00957 0.00301
K3 0.00118 -0.00075 0.00079
K4 -0.00014 0.00098 0.00182
As1 0.00063 -0.00091 0.00131
As2 -0.00018 -0.00419 -0.00037
As3 0.00017 -0.00069 -0.00139
As4 0.00027 -0.00214 0.00078
As5 -0.00011 0.00209 0.00054
As6 -0.00698 0.01955 0.00214
As7 -0.00137 0.00065 -0.00341
As8 -0.00077 0.00237 -0.00149
As9 -0.00043 -0.00051 0.00207
As10 0.00163 -0.00146 0.00139
As11 -0.00240 -0.00273 -0.00093
As12 -0.00070 -0.00049 -0.00039
Rb1 0.00027 -0.00015 0.00038
Rb2 -0.00433 0.01136 -0.00971
Rb3 0.00053 0.00097 -0.00010
Rb4 -0.00043 -0.00065 0.00042
Ag1 0.00122 -0.00041 0.00072
Ag2 -0.00075 -0.00048 0.00056
Hg1 -0.00815 0.00064 -0.00063
Hg2 -0.00017 0.00223 0.00030

S18 moved by 0.00301 -0.01469 0.00000
S1 0.00108 0.00173 0.00245
S2 0.00035 -0.00139 -0.00062
S3 0.00084 0.00188 0.00011
S4 0.00162 0.00106 -0.00051
S5 -0.00004 -0.00099 0.00092
S6 -0.00168 0.00129 -0.00114
S7 0.00013 0.00067 -0.00121
S8 -0.00056 -0.00161 0.00164
S9 -0.00187 -0.00015 -0.00194
S10 0.00030 0.00233 -0.00237
S11 -0.00044 -0.00129 -0.00139
S12 -0.00250 -0.00117 0.00245
S13 0.00159 0.00064 0.00047
S14 -0.00059 -0.00199 -0.00232
S15 0.00120 -0.00096 0.00306
S16 -0.00019 0.00060 0.00151
S17 0.00071 0.00100 0.00116
S18 -0.00974 0.04195 -0.02005
S19 0.00010 0.00068 -0.00148
S20 0.00060 -0.00068 -0.00047
S21 -0.00028 -0.00174 -0.00094
S22 0.00165 0.00386 0.00430
S23 0.00028 -0.00118 -0.00248
S24 -0.00006 -0.00176 0.00095
S25 0.00048 0.00027 0.00042
S26 -0.00018 -0.00071 -0.00112
S27 -0.00054 0.00157 -0.00007
S28 -0.00063 0.00043 0.00185
S29 0.00056 0.00020 -0.00019
S30 0.00283 -0.00561 -0.00336
S31 -0.00846 0.00216 0.00912
S32 0.00123 -0.00491 0.00696
S33 -0.00164 0.00026 -0.00190
S34 0.00020 0.00069 0.00117
S35 0.00029 0.00024 -0.00177
S36 -0.00078 -0.00094 -0.00044
K1 0.00005 -0.00013 0.00040
K2 -0.00352 -0.01042 -0.00427
K3 0.00078 0.00005 0.00066
K4 0.00040 0.00074 0.00091
As1 0.00060 -0.00038 0.00137
As2 0.00002 -0.00152 -0.00138
As3 -0.00012 0.00129 -0.00118
As4 0.00019 -0.00166 0.00006
As5 -0.00001 0.00202 0.00041
As6 0.00681 -0.01610 -0.00275
As7 -0.00146 0.00058 -0.00045
As8 -0.00016 0.00195 -0.00192
As9 -0.00009 -0.00139 0.00185
As10 0.00012 0.00129 -0.00325
As11 0.00170 0.00018 -0.00034
As12 -0.00070 -0.00062 0.00067
Rb1 0.00021 0.00045 0.00106
Rb2 0.00242 -0.01211 0.01079
Rb3 0.00039 0.00023 -0.00018
Rb4 -0.00033 0.00028 0.00074
Ag1 0.00139 0.00002 0.00092
Ag2 -0.00060 0.00034 0.00099
Hg1 0.00752 -0.00135 0.00258
Hg2 -0.00149 -0.00018 -0.00044

S18 moved by -0.00084 -0.00093 0.01495
S1 0.00108 0.00143 0.00216
S2 0.00031 -0.00121 0.00035
S3 0.00091 0.00212 0.00015
S4 0.00159 0.00129 -0.00045
S5 0.00016 -0.00033 0.00056
S6 -0.00172 0.00196 -0.00247
S7 0.00085 0.00049 -0.00320
S8 -0.00088 -0.00045 0.00203
S9 -0.00193 0.00010 -0.00173
S10 0.00052 0.00190 -0.00116
S11 -0.00036 -0.00155 -0.00123
S12 -0.00223 -0.00046 0.00243
S13 -0.00558 -0.00332 0.00821
S14 -0.00053 -0.00175 -0.00036
S15 0.00106 -0.00091 0.00357
S16 -0.00053 0.00069 0.00177
S17 0.00041 0.00065 0.00142
S18 0.05508 0.03498 -0.17373
S19 -0.00083 0.00062 -0.00082
S20 0.00325 0.00080 0.00075
S21 -0.00044 -0.00203 -0.00064
S22 -0.01850 -0.01043 -0.00290
S23 0.00042 -0.00090 -0.00253
S24 -0.00011 -0.00263 0.00164
S25 0.00038 0.00088 0.00167
S26 -0.00006 -0.00020 0.00080
S27 -0.00051 0.00178 0.00006
S28 0.00109 0.00157 0.00280
S29 0.00057 -0.00112 0.00024
S30 -0.00508 0.00580 -0.00225
S31 -0.00164 -0.00792 0.01254
S32 0.00079 -0.00623 0.00269
S33 -0.00231 0.00058 -0.00146
S34 -0.00105 -0.00014 -0.00052
S35 0.00034 0.00047 -0.00155
S36 -0.00053 0.00010 -0.00048
K1 0.00008 -0.00011 0.00064
K2 0.00190 0.00144 0.00150
K3 0.00078 0.00030 0.00016
K4 0.00028 0.00068 -0.00023
As1 0.00056 -0.00091 0.00053
As2 0.00041 -0.00327 -0.00129
As3 -0.00016 0.00019 -0.00136
As4 0.00041 -0.00170 0.00061
As5 -0.00016 0.00169 -0.00115
As6 -0.04520 -0.00281 0.14506
As7 0.00166 0.00134 -0.00136
As8 -0.00175 0.00005 -0.00501
As9 -0.00012 -0.00262 0.00097
As10 0.00128 0.00008 0.00493
As11 0.00229 0.00198 0.00054
As12 -0.00071 -0.00085 -0.00031
Rb1 0.00029 -0.00022 -0.00011
Rb2 0.00216 -0.00998 0.00868
Rb3 0.00041 0.00059 -0.00156
Rb4 -0.00043 -0.00053 0.00077
Ag1 0.00123 -0.00002 0.00120
Ag2 -0.00071 0.00061 0.00077
Hg1 0.01198 -0.00315 0.00116
Hg2 -0.00047 0.00057 -0.00351

S18 moved by 0.00084 0.00093 -0.01495
S1 0.00120 0.00288 0.00218
S2 0.00036 -0.00100 -0.00147
S3 0.00083 0.00178 -0.00018
S4 0.00164 0.00107 -0.00054
S5 -0.00010 -0.00056 0.00124
S6 -0.00150 0.00153 -0.00088
S7 -0.00020 0.00102 -0.00012
S8 -0.00020 -0.00148 0.00173
S9 -0.00173 -0.00014 -0.00213
S10 0.00097 0.00268 -0.00191
S11 -0.00048 -0.00101 -0.00158
S12 -0.00126 -0.00053 0.00212
S13 0.00687 0.00454 -0.00733
S14 -0.00059 -0.00248 -0.00415
S15 0.00189 -0.00155 0.00257
S16 -0.00001 0.00055 0.00097
S17 0.00099 -0.00039 0.00239
S18 -0.06020 -0.03667 0.18758
S19 0.00038 0.00054 -0.00154
S20 0.00022 -0.00135 -0.00051
S21 -0.00014 -0.00138 -0.00133
S22 0.01823 0.01102 0.00404
S23 0.00003 -0.00180 -0.00240
S24 0.00065 -0.00148 -0.00025
S25 0.00044 0.00010 0.00045
S26 -0.00028 -0.00171 -0.00414
S27 -0.00058 0.00162 -0.00005
S28 -0.00214 -0.00120 0.00112
S29 0.00169 0.00334 -0.00078
S30 0.00285 -0.00640 0.00005
S31 0.00556 0.00337 -0.01544
S32 -0.00139 0.00895 -0.00048
S33 -0.00071 -0.00031 -0.00295
S34 0.00094 0.00138 0.00217
S35 0.00015 0.00033 -0.00187
S36 -0.00132 -0.00067 -0.00010
K1 -0.00003 -0.00055 0.00045
K2 -0.00040 -0.00260 -0.00299
K3 0.00118 -0.00100 0.00130
K4 -0.00001 0.00104 0.00297
As1 0.00068 -0.00038 0.00215
As2 -0.00058 -0.00247 -0.00045
As3 0.00021 0.00038 -0.00120
As4 0.00005 -0.00210 0.00022
As5 0.00005 0.00243 0.00210
As6 0.05014 0.00737 -0.15586
As7 -0.00455 -0.00012 -0.00253
As8 0.00078 0.00425 0.00160
As9 -0.00040 0.00074 0.00295
As10 0.00044 -0.00028 -0.00687
As11 -0.00302 -0.00457 -0.00184
As12 -0.00068 -0.00026 0.00059
Rb1 0.00019 0.00053 0.00156
Rb2 -0.00405 0.00912 -0.00779
Rb3 0.00051 0.00061 0.00129
Rb4 -0.00033 0.00017 0.00038
Ag1 0.00138 -0.00038 0.00044
Ag2 -0.00065 -0.00076 0.00078
Hg1 -0.01277 0.00273 0.00079
Hg2 -0.00120 0.00151 0.00344

S19 moved by 0.01500 -0.00005 0.00000
S1 0.00124 0.00218 0.00273
S2 0.00038 -0.00102 -0.00060
S3 0.00088 0.00194 -0.00003
S4 0.00160 0.00117 -0.00048
S5 0.00113 0.00044 0.00051
S6 -0.00409 0.00386 0.00187
S7 0.00149 -0.00086 -0.00298
S8 0.00398 -0.00252 0.00414
S9 -0.00186 -0.00004 -0.00187
S10 0.02626 0.00228 -0.00175
S11 -0.00041 -0.00114 -0.00141
S12 -0.00598 -0.00138 0.00543
S13 0.00132 0.00093 0.00093
S14 -0.00054 -0.00214 -0.00213
S15 0.00161 -0.00136 0.00319
S16 -0.00018 0.00067 0.00132
S17 0.00377 0.00531 -0.00105
S18 -0.00041 -0.00062 0.00162
S19 -0.08930 0.03947 0.03392
S20 0.01766 -0.00604 0.00759
S21 -0.00031 -0.00154 -0.00098
S22 -0.00083 -0.00018 0.00072
S23 0.00014 -0.00127 -0.00236
S24 0.00003 -0.00217 0.00078
S25 0.00046 0.00044 0.00098
S26 -0.00015 -0.00101 -0.00182
S27 -0.00055 0.00172 0.00003
S28 -0.00053 0.00009 0.00185
S29 0.00105 0.00076 -0.00036
S30 -0.00095 -0.00157 -0.00089
S31 0.00285 -0.00330 -0.00156
S32 -0.00052 0.00109 0.00136
S33 -0.00149 -0.00006 -0.00227
S34 -0.00056 0.00050 0.00058
S35 0.00026 0.00039 -0.00168
S36 -0.00021 -0.00059 -0.00050
K1 -0.00005 -0.00026 0.00074
K2 0.00075 -0.00032 -0.00069
K3 0.00095 -0.00027 0.00089
K4 0.00018 0.00091 0.00139
As1 0.00058 -0.00066 0.00130
As2 0.04949 -0.04204 -0.03677
As3 -0.00134 -0.00084 -0.00111
As4 -0.00004 -0.00230 0.00009
As5 -0.00007 0.00189 0.00050
As6 -0.00008 0.00328 -0.00030
As7 -0.00447 0.00147 -0.01193
As8 -0.00096 0.00291 -0.00083
As9 -0.00035 -0.00081 0.00199
As10 0.00013 0.00113 -0.00019
As11 0.00015 -0.00063 -0.00066
As12 -0.00067 -0.00048 0.00015
Rb1 0.00022 -0.00020 -0.00003
Rb2 -0.00072 -0.00157 -0.00074
Rb3 0.00043 0.00050 0.00000
Rb4 -0.00027 -0.00002 0.00044
Ag1 0.00056 0.00254 -0.00069
Ag2 -0.00107 -0.00004 0.00119
Hg1 -0.00037 0.00052 0.00152
Hg2 -0.00022 0.00086 -0.00111

S19 moved by -0.01500 0.00005 0.00000
S1 0.00107 0.00214 0.00157
S2 0.00029 -0.00120 -0.00053
S3 0.00086 0.00195 0.00001
S4 0.00163 0.00119 -0.00051
S5 -0.00109 -0.00140 0.00127
S6 0.00104 -0.00031 -0.00525
S7 -0.00085 0.00241 -0.00034
S8 -0.00509 0.00057 -0.00040
S9 -0.00180 0.00000 -0.00199
S10 -0.02428 0.00202 -0.00154
S11 -0.00042 -0.00143 -0.00140
S12 0.00252 0.00032 -0.00072
S13 0.00002 0.00038 -0.00006
S14 -0.00058 -0.00209 -0.00239
S15 0.00135 -0.00110 0.00295
S16 -0.00037 0.00057 0.00142
S17 -0.00236 -0.00502 0.00474
S18 0.00054 0.00024 0.00295
S19 0.08629 -0.03489 -0.03603
S20 -0.01423 0.00484 -0.00649
S21 -0.00027 -0.00187 -0.00099
S22 0.00006 0.00054 0.00037
S23 0.00030 -0.00143 -0.00257
S24 0.00051 -0.00193 0.00062
S25 0.00036 0.00055 0.00114
S26 -0.00020 -0.00090 -0.00152
S27 -0.00054 0.00169 -0.00002
S28 -0.00056 0.00028 0.00205
S29 0.00120 0.00143 -0.00018
S30 -0.00132 0.00095 -0.00130
S31 0.00100 -0.00151 -0.00085
S32 -0.00006 0.00144 0.00088
S33 -0.00153 0.00033 -0.00216
S34 0.00042 0.00071 0.00103
S35 0.00023 0.00041 -0.00174
S36 -0.00166 0.00000 -0.00007
K1 0.00011 -0.00040 0.00035
K2 0.00073 -0.00092 -0.00080
K3 0.00100 -0.00042 0.00056
K4 0.00009 0.00080 0.00134
As1 0.00065 -0.00063 0.00140
As2 -0.04764 0.03379 0.03402
As3 0.00144 0.00153 -0.00147
As4 0.00051 -0.00150 0.00076
As5 -0.00005 0.00222 0.00045
As6 0.00018 0.00035 -0.00122
As7 0.00151 -0.00027 0.00808
As8 0.00001 0.00140 -0.00257
As9 -0.00018 -0.00107 0.00192
As10 0.00163 -0.00133 -0.00168
As11 -0.00083 -0.00192 -0.00063
As12 -0.00073 -0.00063 0.00013
Rb1 0.00027 0.00051 0.00150
Rb2 -0.00130 0.00119 0.00140
Rb3 0.00050 0.00069 -0.00027
Rb4 -0.00049 -0.00035 0.00071
Ag1 0.00198 -0.00298 0.00236
Ag2 -0.00028 -0.00011 0.00037
Hg1 -0.00017 -0.00103 0.00032
Hg2 -0.00145 0.00116 0.00101

S19 moved by -0.00301 0.01469 0.00000
S1 0.00212 0.00255 0.00122
S2 0.00043 -0.00128 0.00017
S3 0.00091 0.00186 0.00003
S4 0.00164 0.00126 -0.00046
S5 0.00026 -0.00030 0.00187
S6 0.00002 0.00585 -0.00857
S7 -0.00178 0.00281 -0.00071
S8 -0.00193 0.00305 0.00270
S9 -0.00186 0.00006 -0.00194
S10 -0.00972 -0.00920 -0.00531
S11 -0.00045 -0.00138 -0.00133
S12 -0.00118 0.00180 0.00097
S13 0.00055 0.00170 0.00223
S14 -0.00054 -0.00217 -0.00241
S15 0.00164 -0.00123 0.00310
S16 -0.00038 0.00044 0.00144
S17 0.00548 0.00332 -0.00147
S18 0.00035 -0.00016 0.00247
S19 0.05154 -0.12012 0.04927
S20 0.00042 0.05665 -0.07247
S21 -0.00021 -0.00180 -0.00094
S22 -0.00018 0.00043 0.00106
S23 0.00010 -0.00101 -0.00248
S24 -0.00010 -0.00130 0.00130
S25 0.00043 0.00050 0.00112
S26 -0.00019 -0.00069 -0.00128
S27 -0.00052 0.00177 0.00000
S28 -0.00105 0.00011 0.00240
S29 0.00099 0.00184 0.00002
S30 -0.00142 0.00122 -0.00166
S31 0.00138 -0.00153 -0.00104
S32 0.00029 0.00184 0.00182
S33 -0.00114 0.00088 -0.00194
S34 0.00002 0.00055 0.00128
S35 0.00031 0.00037 -0.00170
S36 -0.00275 -0.00043 -0.00035
K1 -0.00001 -0.00032 0.00017
K2 0.00071 -0.00109 -0.00056
K3 0.00107 -0.00066 0.00025
K4 0.00013 0.00064 0.00114
As1 0.00056 -0.00087 0.00092
As2 -0.04720 0.04750 0.04275
As3 0.00536 0.00571 -0.00174
As4 0.00036 -0.00164 0.00047
As5 -0.00008 0.00226 0.00057
As6 0.00018 0.00134 -0.00139
As7 -0.00466 0.00539 -0.00958
As8 0.00080 0.00260 -0.00109
As9 -0.00015 -0.00151 0.00179
As10 0.00260 -0.00219 -0.00186
As11 -0.00059 -0.00269 -0.00196
As12 -0.00074 -0.00083 0.00020
Rb1 0.00012 0.00085 0.00065
Rb2 -0.00172 0.00059 0.00140
Rb3 0.00043 0.00028 0.00003
Rb4 -0.00028 0.00010 0.00084
Ag1 0.00148 -0.00091 -0.00128
Ag2 -0.00067 -0.00018 -0.00010
Hg1 -0.00073 -0.00181 0.00052
Hg2 -0.00047 -0.00084 -0.00052

S19 moved by 0.00301 -0.01469 0.00000
S1 0.00018 0.00174 0.00310
S2 0.00024 -0.00095 -0.00130
S3 0.00082 0.00204 -0.00006
S4 0.00159 0.00110 -0.00054
S5 -0.00020 -0.00060 -0.00005
S6 -0.00312 -0.00262 0.00528
S7 0.00244 -0.00126 -0.00263
S8 0.00085 -0.00507 0.00101
S9 -0.00180 -0.00010 -0.00192
S10 0.01141 0.01395 0.00232
S11 -0.00038 -0.00119 -0.00148
S12 -0.00231 -0.00279 0.00364
S13 0.00078 -0.00040 -0.00136
S14 -0.00058 -0.00207 -0.00212
S15 0.00132 -0.00123 0.00303
S16 -0.00016 0.00079 0.00130
S17 -0.00399 -0.00292 0.00506
S18 -0.00022 -0.00022 0.00211
S19 -0.05586 0.12291 -0.04675
S20 0.00332 -0.05588 0.06918
S21 -0.00037 -0.00162 -0.00103
S22 -0.00059 -0.00007 0.00002
S23 0.00034 -0.00169 -0.00246
S24 0.00064 -0.00280 0.00010
S25 0.00039 0.00049 0.00100
S26 -0.00015 -0.00122 -0.00206
S27 -0.00056 0.00163 0.00001
S28 -0.00004 0.00024 0.00150
S29 0.00125 0.00036 -0.00056
S30 -0.00084 -0.00184 -0.00053
S31 0.00246 -0.00327 -0.00137
S32 -0.00087 0.00069 0.00043
S33 -0.00187 -0.00061 -0.00250
S34 -0.00015 0.00067 0.00033
S35 0.00018 0.00043 -0.00172
S36 0.00094 -0.00011 -0.00022
K1 0.00006 -0.00035 0.00095
K2 0.00077 -0.00016 -0.00093
K3 0.00088 -0.00004 0.00120
K4 0.00014 0.00108 0.00160
As1 0.00068 -0.00041 0.00178
As2 0.05043 -0.05596 -0.04572
As3 -0.00546 -0.00524 -0.00086
As4 0.00010 -0.00215 0.00041
As5 -0.00004 0.00188 0.00039
As6 -0.00008 0.00229 -0.00014
As7 0.00170 -0.00428 0.00547
As8 -0.00172 0.00170 -0.00226
As9 -0.00037 -0.00038 0.00213
As10 -0.00087 0.00199 0.00000
As11 -0.00009 0.00013 0.00069
As12 -0.00066 -0.00028 0.00008
Rb1 0.00036 -0.00053 0.00083
Rb2 -0.00034 -0.00097 -0.00075
Rb3 0.00049 0.00091 -0.00029
Rb4 -0.00049 -0.00049 0.00033
Ag1 0.00110 0.00054 0.00290
Ag2 -0.00070 0.00005 0.00167
Hg1 0.00019 0.00128 0.00132
Hg2 -0.00119 0.00284 0.00040

S19 moved by -0.00084 -0.00093 0.01495
S1 0.00060 0.00177 0.00288
S2 0.00041 -0.00111 -0.00010
S3 0.00085 0.00194 -0.00005
S4 0.00162 0.00125 -0.00049
S5 -0.00028 -0.00092 0.00146
S6 0.00844 -0.01264 0.00477
S7 -0.00060 0.00132 -0.00027
S8 -0.00390 0.00193 0.00074
S9 -0.00182 0.00009 -0.00194
S10 -0.00316 -0.00126 -0.00952
S11 -0.00040 -0.00144 -0.00138
S12 0.00271 -0.00051 0.00421
S13 0.00104 0.00212 0.00321
S14 -0.00061 -0.00219 -0.00220
S15 0.00161 -0.00124 0.00325
S16 -0.00023 0.00066 0.00133
S17 -0.00179 -0.00331 0.00085
S18 -0.00021 0.00009 0.00268
S19 0.03708 0.05824 -0.18575
S20 0.00184 -0.06458 0.14243
S21 -0.00027 -0.00182 -0.00096
S22 0.00009 0.00072 0.00036
S23 0.00010 -0.00110 -0.00241
S24 0.00040 -0.00183 0.00067
S25 0.00037 0.00057 0.00129
S26 -0.00020 -0.00085 -0.00138
S27 -0.00056 0.00178 -0.00003
S28 -0.00093 0.00013 0.00243
S29 0.00110 0.00150 -0.00021
S30 -0.00136 0.00079 -0.00141
S31 0.00077 -0.00140 -0.00054
S32 0.00020 0.00155 0.00097
S33 -0.00115 0.00070 -0.00190
S34 0.00023 0.00063 0.00113
S35 0.00028 0.00045 -0.00172
S36 -0.00182 -0.00053 -0.00047
K1 0.00012 -0.00050 0.00015
K2 0.00072 -0.00090 -0.00073
K3 0.00106 -0.00050 0.00054
K4 0.00009 0.00078 0.00123
As1 0.00056 -0.00087 0.00129
As2 -0.02909 0.03074 0.03123
As3 0.00069 0.00100 -0.00160
As4 0.00028 -0.00189 0.00045
As5 -0.00004 0.00222 0.00033
As6 0.00092 -0.00038 -0.00162
As7 -0.01318 -0.01238 0.00488
As8 0.00050 0.00311 -0.00241
As9 -0.00017 -0.00137 0.00182
As10 0.00157 -0.00127 -0.00152
As11 -0.00084 -0.00214 -0.00088
As12 -0.00072 -0.00079 0.00005
Rb1 0.00022 0.00017 0.00142
Rb2 -0.00234 0.00107 0.00191
Rb3 0.00047 0.00073 -0.00039
Rb4 -0.00050 -0.00028 0.00075
Ag1 0.00134 0.00211 -0.00018
Ag2 -0.00024 -0.00029 -0.00013
Hg1 -0.00037 -0.00102 0.00066
Hg2 -0.00152 0.00117 0.00083

S19 moved by 0.00084 0.00093 -0.01495
S1 0.00164 0.00251 0.00150
S2 0.00026 -0.00111 -0.00102
S3 0.00089 0.00196 0.00002
S4 0.00161 0.00112 -0.00050
S5 0.00033 0.00000 0.00032
S6 -0.01168 0.01604 -0.00798
S7 0.00126 0.00020 -0.00306
S8 0.00281 -0.00386 0.00305
S9 -0.00184 -0.00014 -0.00191
S10 0.00444 0.00585 0.00647
S11 -0.00043 -0.00113 -0.00143
S12 -0.00624 -0.00054 0.00028
S13 0.00031 -0.00078 -0.00231
S14 -0.00051 -0.00204 -0.00231
S15 0.00135 -0.00122 0.00290
S16 -0.00031 0.00059 0.00141
S17 0.00323 0.00363 0.00282
S18 0.00038 -0.00046 0.00189
S19 -0.03809 -0.06418 0.19299
S20 0.00178 0.07081 -0.15162
S21 -0.00031 -0.00160 -0.00100
S22 -0.00086 -0.00036 0.00072
S23 0.00034 -0.00159 -0.00252
S24 0.00014 -0.00228 0.00073
S25 0.00044 0.00042 0.00084
S26 -0.00015 -0.00106 -0.00195
S27 -0.00053 0.00163 0.00004
S28 -0.00016 0.00023 0.00148
S29 0.00115 0.00070 -0.00032
S30 -0.00090 -0.00141 -0.00079
S31 0.00308 -0.00342 -0.00188
S32 -0.00078 0.00098 0.00128
S33 -0.00185 -0.00041 -0.00253
S34 -0.00036 0.00059 0.00049
S35 0.00021 0.00035 -0.00170
S36 -0.00003 -0.00004 -0.00011
K1 -0.00006 -0.00015 0.00095
K2 0.00076 -0.00034 -0.00075
K3 0.00089 -0.00019 0.00091
K4 0.00018 0.00094 0.00149
As1 0.00067 -0.00042 0.00139
As2 0.02941 -0.03681 -0.03314
As3 -0.00060 -0.00037 -0.00102
As4 0.00018 -0.00191 0.00040
As5 -0.00008 0.00190 0.00062
As6 -0.00083 0.00403 0.00012
As7 0.01035 0.01401 -0.00881
As8 -0.00143 0.00124 -0.00099
As9 -0.00035 -0.00053 0.00209
As10 0.00018 0.00108 -0.00034
As11 0.00015 -0.00042 -0.00041
As12 -0.00068 -0.00032 0.00023
Rb1 0.00027 0.00015 0.00002
Rb2 0.00027 -0.00144 -0.00124
Rb3 0.00045 0.00046 0.00012
Rb4 -0.00027 -0.00010 0.00042
Ag1 0.00134 -0.00228 0.00171
Ag2 -0.00112 0.00016 0.00170
Hg1 -0.00016 0.00050 0.00120
Hg2 -0.00015 0.00084 -0.00093

S20 moved by 0.01500 -0.00005 0.00000
S1 0.00132 0.00222 0.00133
S2 0.00035 -0.00126 -0.00057
S3 0.00082 0.00200 -0.00005
S4 0.00167 0.00110 -0.00056
S5 0.00100 -0.00003 0.00135
S6 -0.00197 -0.00219 0.00083
S7 0.00026 0.00082 -0.00149
S8 -0.00043 0.00057 0.00238
S9 -0.00187 0.00004 -0.00199
S10 -0.00238 0.00338 -0.00504
S11 -0.00038 -0.00143 -0.00140
S12 0.02380 -0.00581 0.00100
S13 0.00072 0.00066 0.00120
S14 -0.00066 -0.00209 -0.00250
S15 0.00147 -0.00120 0.00311
S16 -0.00039 0.00056 0.00139
S17 -0.00687 -0.00366 -0.00246
S18 0.00342 0.00166 0.00410
S19 0.01575 0.00250 -0.00035
S20 -0.12777 -0.04436 -0.03993
S21 -0.00027 -0.00189 -0.00094
S22 -0.00081 0.00102 -0.00080
S23 0.00026 -0.00134 -0.00246
S24 0.00026 -0.00187 0.00070
S25 0.00035 0.00056 0.00113
S26 -0.00016 -0.00096 -0.00154
S27 -0.00062 0.00165 -0.00007
S28 -0.00049 0.00024 0.00187
S29 0.00116 0.00122 -0.00012
S30 -0.00128 0.00016 -0.00136
S31 0.00280 -0.00447 -0.00212
S32 -0.00046 0.00171 0.00132
S33 -0.00155 0.00013 -0.00218
S34 0.00000 0.00059 0.00116
S35 0.00027 0.00045 -0.00173
S36 -0.00137 -0.00015 -0.00015
K1 0.00009 -0.00039 0.00051
K2 0.00073 -0.00102 -0.00083
K3 0.00098 -0.00033 0.00064
K4 0.00014 0.00087 0.00130
As1 0.00067 -0.00065 0.00127
As2 -0.00004 -0.00264 0.00671
As3 -0.00006 0.00060 -0.00271
As4 0.00054 -0.00168 0.00098
As5 -0.00008 0.00233 0.00046
As6 -0.00117 0.00223 0.00222
As7 0.09375 0.05179 0.03138
As8 -0.00058 0.00204 -0.00193
As9 -0.00028 -0.00103 0.00191
As10 0.00096 -0.00063 -0.00078
As11 -0.00025 -0.00151 -0.00094
As12 -0.00068 -0.00054 0.00010
Rb1 0.00007 0.00127 0.00318
Rb2 -0.00151 0.00047 0.00048
Rb3 0.00043 0.00071 -0.00029
Rb4 -0.00045 -0.00043 0.00068
Ag1 0.00212 -0.00176 0.00149
Ag2 -0.00072 0.00015 0.00060
Hg1 0.00074 -0.00148 -0.00023
Hg2 -0.00135 0.00111 0.00076

S20 moved by -0.01500 0.00005 0.00000
S1 0.00096 0.00209 0.00302
S2 0.00032 -0.00095 -0.00054
S3 0.00092 0.00189 0.00003
S4 0.00156 0.00126 -0.00043
S5 -0.00097 -0.00096 0.00044
S6 -0.00122 0.00563 -0.00413
S7 0.00040 0.00068 -0.00184
S8 -0.00065 -0.00251 0.00138
S9 -0.00180 -0.00008 -0.00186
S10 0.00391 0.00129 0.00184
S11 -0.00045 -0.00114 -0.00140
S12 -0.02682 0.00492 0.00363
S13 0.00062 0.00064 -0.00034
S14 -0.00045 -0.00214 -0.00199
S15 0.00149 -0.00126 0.00303
S16 -0.00015 0.00069 0.00135
S17 0.00842 0.00385 0.00627
S18 -0.00329 -0.00204 0.00046
S19 -0.01618 -0.00076 -0.00273
S20 0.12517 0.03958 0.03996
S21 -0.00031 -0.00152 -0.00102
S22 0.00003 -0.00067 0.00187
S23 0.00019 -0.00136 -0.00247
S24 0.00030 -0.00226 0.00068
S25 0.00046 0.00042 0.00101
S26 -0.00018 -0.00096 -0.00179
S27 -0.00047 0.00176 0.00008
S28 -0.00059 0.00012 0.00203
S29 0.00110 0.00096 -0.00042
S30 -0.00099 -0.00081 -0.00083
S31 0.00102 -0.00033 -0.00029
S32 -0.00012 0.00081 0.00092
S33 -0.00146 0.00015 -0.00225
S34 -0.00012 0.00062 0.00045
S35 0.00022 0.00035 -0.00169
S36 -0.00047 -0.00042 -0.00043
K1 -0.00004 -0.00027 0.00057
K2 0.00075 -0.00021 -0.00065
K3 0.00098 -0.00036 0.00081
K4 0.00012 0.00085 0.00142
As1 0.00056 -0.00064 0.00141
As2 -0.00018 -0.00305 -0.00849
As3 0.00011 0.00003 0.00011
As4 -0.00008 -0.00213 -0.00014
As5 -0.00003 0.00177 0.00048
As6 0.00128 0.00137 -0.00376
As7 -0.09124 -0.04701 -0.03431
As8 -0.00036 0.00227 -0.00147
As9 -0.00025 -0.00086 0.00200
As10 0.00077 0.00047 -0.00109
As11 -0.00045 -0.00102 -0.00032
As12 -0.00071 -0.00057 0.00017
Rb1 0.00043 -0.00096 -0.00168
Rb2 -0.00049 -0.00089 0.00013
Rb3 0.00049 0.00049 0.00000
Rb4 -0.00031 0.00006 0.00047
Ag1 0.00050 0.00143 0.00009
Ag2 -0.00063 -0.00029 0.00096
Hg1 -0.00127 0.00097 0.00208
Hg2 -0.00037 0.00096 -0.00081

S20 moved by -0.00301 0.01469 0.00000
S1 0.00117 0.00179 0.00187
S2 0.00034 -0.00095 -0.00045
S3 0.00088 0.00192 0.00000
S4 0.00157 0.00132 -0.00051
S5 0.00039 -0.00059 0.00089
S6 -0.00720 0.00895 -0.00537
S7 0.00015 0.00109 -0.00158
S8 0.00012 -0.00101 0.00160
S9 -0.00181 -0.00007 -0.00195
S10 0.00383 0.00312 -0.00106
S11 -0.00043 -0.00147 -0.00143
S12 -0.00831 -0.01136 0.00120
S13 0.00069 0.00072 0.00113
S14 -0.00060 -0.00227 -0.00239
S15 0.00149 -0.00125 0.00317
S16 -0.00033 0.00061 0.00132
S17 0.00094 0.00400 -0.00360
S18 0.00149 0.00024 0.00314
S19 -0.00877 0.05483 -0.06311
S20 -0.01435 -0.09801 0.07508
S21 -0.00028 -0.00200 -0.00104
S22 0.00000 0.00009 0.00016
S23 0.00019 -0.00118 -0.00244
S24 0.00024 -0.00190 0.00063
S25 0.00044 0.00077 0.00070
S26 -0.00016 -0.00086 -0.00170
S27 -0.00051 0.00174 -0.00004
S28 -0.00061 0.00015 0.00205
S29 0.00113 0.00153 -0.00037
S30 -0.00109 0.00022 -0.00104
S31 0.00000 -0.00026 -0.00013
S32 0.00031 0.00141 0.00082
S33 -0.00143 0.00030 -0.00218
S34 -0.00018 0.00055 0.00089
S35 0.00028 0.00045 -0.00181
S36 -0.00074 -0.00001 -0.00021
K1 0.00004 -0.00014 0.00156
K2 0.00070 -0.00102 -0.00095
K3 0.00099 -0.00051 0.00079
K4 0.00010 0.00081 0.00152
As1 0.00041 -0.00074 0.00135
As2 0.00409 0.00202 -0.01707
As3 -0.00055 0.00078 -0.00199
As4 0.00024 -0.00167 0.00111
As5 -0.00007 0.00235 0.00053
As6 -0.00131 0.00403 -0.00099
As7 0.02589 0.03110 0.01242
As8 -0.00042 0.00226 -0.00253
As9 -0.00026 -0.00116 0.00203
As10 0.00107 -0.00059 -0.00065
As11 -0.00072 -0.00192 -0.00080
As12 -0.00068 -0.00051 0.00034
Rb1 0.00087 -0.00016 0.00124
Rb2 -0.00070 0.00018 -0.00023
Rb3 0.00050 0.00079 -0.00012
Rb4 -0.00035 -0.00065 0.00071
Ag1 0.00177 0.00220 -0.00141
Ag2 -0.00033 -0.00036 0.00079
Hg1 0.00008 -0.00135 -0.00038
Hg2 -0.00018 0.00162 0.00045

S20 moved by 0.00301 -0.01469 0.00000
S1 0.00111 0.00251 0.00248
S2 0.00034 -0.00126 -0.00066
S3 0.00086 0.00198 -0.00002
S4 0.00166 0.00105 -0.00048
S5 -0.00034 -0.00034 0.00090
S6 0.00408 -0.00563 0.00219
S7 0.00050 0.00044 -0.00175
S8 -0.00121 -0.00092 0.00215
S9 -0.00186 0.00003 -0.00191
S10 -0.00238 0.00145 -0.00213
S11 -0.00040 -0.00109 -0.00137
S12 0.00492 0.01035 0.00338
S13 0.00065 0.00057 -0.00028
S14 -0.00052 -0.00196 -0.00212
S15 0.00147 -0.00121 0.00296
S16 -0.00021 0.00063 0.00142
S17 0.00057 -0.00355 0.00723
S18 -0.00133 -0.00064 0.00143
S19 0.00798 -0.05488 0.06404
S20 0.01755 0.09853 -0.07835
S21 -0.00030 -0.00141 -0.00093
S22 -0.00079 0.00031 0.00092
S23 0.00026 -0.00152 -0.00249
S24 0.00029 -0.00221 0.00077
S25 0.00038 0.00021 0.00144
S26 -0.00018 -0.00105 -0.00164
S27 -0.00058 0.00166 0.00005
S28 -0.00047 0.00022 0.00185
S29 0.00111 0.00066 -0.00017
S30 -0.00118 -0.00085 -0.00115
S31 0.00382 -0.00452 -0.00227
S32 -0.00088 0.00111 0.00143
S33 -0.00158 -0.00003 -0.00226
S34 0.00005 0.00067 0.00073
S35 0.00021 0.00035 -0.00161
S36 -0.00111 -0.00056 -0.00037
K1 0.00002 -0.00053 -0.00048
K2 0.00078 -0.00022 -0.00054
K3 0.00097 -0.00019 0.00066
K4 0.00017 0.00090 0.00121
As1 0.00082 -0.00056 0.00133
As2 -0.00420 -0.00779 0.01568
As3 0.00062 -0.00019 -0.00058
As4 0.00022 -0.00213 -0.00027
As5 -0.00004 0.00176 0.00042
As6 0.00135 -0.00024 -0.00053
As7 -0.02847 -0.03002 -0.01640
As8 -0.00052 0.00205 -0.00086
As9 -0.00026 -0.00073 0.00188
As10 0.00069 0.00041 -0.00123
As11 0.00004 -0.00064 -0.00047
As12 -0.00072 -0.00060 -0.00007
Rb1 -0.00039 0.00050 0.00027
Rb2 -0.00131 -0.00060 0.00087
Rb3 0.00043 0.00040 -0.00015
Rb4 -0.00042 0.00028 0.00045
Ag1 0.00087 -0.00252 0.00297
Ag2 -0.00102 0.00022 0.00076
Hg1 -0.00062 0.00084 0.00223
Hg2 -0.00148 0.00043 -0.00055

S20 moved by -0.00084 -0.00093 0.01495
S1 0.00094 0.00229 0.00257
S2 0.00047 -0.00102 -0.00007
S3 0.00085 0.00189 0.00000
S4 0.00162 0.00125 -0.00045
S5 0.00100 0.00025 0.00167
S6 -0.00025 0.00041 -0.00435
S7 0.00020 0.00100 -0.00206
S8 0.00011 -0.00110 0.00266
S9 -0.00185 0.00001 -0.00184
S10 -0.00223 0.00251 0.00143
S11 -0.00039 -0.00121 -0.00132
S12 -0.00544 -0.00203 -0.00347
S13 0.00072 0.00057 0.00012
S14 -0.00073 -0.00203 -0.00235
S15 0.00145 -0.00120 0.00309
S16 -0.00022 0.00064 0.00134
S17 -0.00881 -0.01163 0.01058
S18 0.00272 0.00085 0.00298
S19 0.00624 -0.07719 0.15038
S20 -0.02827 0.08238 -0.18678
S21 -0.00029 -0.00169 -0.00088
S22 -0.00100 0.00054 -0.00007
S23 0.00025 -0.00137 -0.00244
S24 0.00046 -0.00215 0.00050
S25 0.00040 0.00048 0.00135
S26 -0.00017 -0.00096 -0.00155
S27 -0.00057 0.00175 0.00003
S28 -0.00042 0.00025 0.00183
S29 0.00124 0.00111 -0.00032
S30 -0.00118 -0.00007 -0.00113
S31 0.00232 -0.00337 -0.00166
S32 -0.00022 0.00154 0.00119
S33 -0.00158 0.00007 -0.00221
S34 0.00008 0.00075 0.00103
S35 0.00030 0.00045 -0.00168
S36 -0.00098 0.00003 -0.00018
K1 0.00001 -0.00032 0.00012
K2 0.00074 -0.00080 -0.00081
K3 0.00098 -0.00043 0.00069
K4 0.00013 0.00085 0.00132
As1 0.00041 -0.00087 0.00082
As2 0.00531 -0.01763 0.00314
As3 0.00055 -0.00058 -0.00195
As4 0.00013 -0.00197 0.00002
As5 -0.00007 0.00207 0.00046
As6 -0.00034 0.00190 0.00155
As7 0.02655 0.02607 0.01346
As8 -0.00074 0.00215 -0.00152
As9 -0.00028 -0.00096 0.00187
As10 0.00081 -0.00038 -0.00109
As11 -0.00046 -0.00146 -0.00063
As12 -0.00071 -0.00067 -0.00001
Rb1 0.00252 0.00219 0.00857
Rb2 -0.00098 -0.00011 0.00056
Rb3 0.00040 0.00062 -0.00022
Rb4 -0.00037 -0.00004 0.00046
Ag1 0.00020 -0.00356 0.00378
Ag2 -0.00094 -0.00009 0.00077
Hg1 0.00065 -0.00096 -0.00059
Hg2 -0.00128 0.00101 0.00125

S20 moved by 0.00084 0.00093 -0.01495
S1 0.00133 0.00201 0.00179
S2 0.00021 -0.00120 -0.00106
S3 0.00089 0.00201 -0.00003
S4 0.00161 0.00111 -0.00054
S5 -0.00092 -0.00112 0.00012
S6 -0.00294 0.00304 0.00102
S7 0.00047 0.00051 -0.00128
S8 -0.00118 -0.00087 0.00111
S9 -0.00182 -0.00005 -0.00202
S10 0.00368 0.00212 -0.00444
S11 -0.00044 -0.00135 -0.00149
S12 0.00180 0.00112 0.00805
S13 0.00061 0.00070 0.00070
S14 -0.00039 -0.00219 -0.00216
S15 0.00151 -0.00126 0.00305
S16 -0.00031 0.00061 0.00140
S17 0.01018 0.01194 -0.00709
S18 -0.00258 -0.00123 0.00160
S19 -0.00631 0.07137 -0.14355
S20 0.03168 -0.07570 0.17852
S21 -0.00029 -0.00172 -0.00109
S22 0.00023 -0.00019 0.00114
S23 0.00019 -0.00133 -0.00249
S24 0.00008 -0.00196 0.00089
S25 0.00042 0.00050 0.00079
S26 -0.00017 -0.00095 -0.00179
S27 -0.00052 0.00165 -0.00002
S28 -0.00066 0.00011 0.00207
S29 0.00101 0.00107 -0.00022
S30 -0.00109 -0.00057 -0.00106
S31 0.00153 -0.00148 -0.00077
S32 -0.00036 0.00099 0.00105
S33 -0.00144 0.00020 -0.00223
S34 -0.00021 0.00047 0.00058
S35 0.00018 0.00035 -0.00174
S36 -0.00086 -0.00060 -0.00040
K1 0.00004 -0.00034 0.00096
K2 0.00074 -0.00043 -0.00068
K3 0.00097 -0.00025 0.00076
K4 0.00014 0.00087 0.00140
As1 0.00083 -0.00041 0.00187
As2 -0.00549 0.01159 -0.00498
As3 -0.00047 0.00119 -0.00061
As4 0.00033 -0.00183 0.00081
As5 -0.00005 0.00204 0.00049
As6 0.00041 0.00174 -0.00305
As7 -0.02951 -0.02495 -0.01739
As8 -0.00021 0.00217 -0.00187
As9 -0.00025 -0.00093 0.00204
As10 0.00092 0.00022 -0.00076
As11 -0.00023 -0.00108 -0.00063
As12 -0.00069 -0.00043 0.00029
Rb1 -0.00218 -0.00197 -0.00751
Rb2 -0.00103 -0.00031 0.00008
Rb3 0.00053 0.00058 -0.00006
Rb4 -0.00040 -0.00032 0.00069
Ag1 0.00244 0.00326 -0.00218
Ag2 -0.00043 -0.00005 0.00079
Hg1 -0.00117 0.00047 0.00245
Hg2 -0.00041 0.00105 -0.00135

S21 moved by 0.01500 -0.00005 0.00000
S1 0.00483 0.00552 0.00305
S2 0.00068 -0.00095 0.00017
S3 -0.00289 0.00225 -0.00289
S4 0.00131 0.00112 -0.00023
S5 0.00005 -0.00047 0.00105
S6 -0.00109 0.00156 -0.00177
S7 0.00032 0.00075 -0.00162
S8 -0.00054 -0.00095 0.00180
S9 -0.00067 -0.00165 -0.00101
S10 0.00068 0.00243 -0.00156
S11 0.02387 -0.00383 -0.00295
S12 -0.00167 -0.00059 0.00222
S13 0.00083 0.00132 -0.00014
S14 -0.00718 0.00292 -0.01083
S15 0.00076 -0.00118 0.00292
S16 0.01543 0.00485 0.01543
S17 0.00055 0.00033 0.00091
S18 0.00012 -0.00019 0.00213
S19 -0.00025 0.00065 -0.00116
S20 0.00175 -0.00028 0.00011
S21 -0.08541 0.02375 -0.03944
S22 -0.00036 0.00018 0.00033
S23 0.00046 -0.00097 -0.00238
S24 0.00037 -0.00218 0.00055
S25 0.00036 0.00028 0.00072
S26 -0.00029 -0.00094 -0.00213
S27 -0.00056 0.00148 0.00034
S28 0.00036 0.00072 0.00070
S29 0.00116 0.00087 -0.00013
S30 -0.00114 -0.00033 -0.00107
S31 0.00188 -0.00248 -0.00126
S32 -0.00033 0.00139 0.00116
S33 0.00004 -0.00155 -0.00249
S34 -0.00005 0.00058 0.00081
S35 -0.00006 0.00022 -0.00179
S36 -0.00094 -0.00028 -0.00027
K1 -0.00059 0.00022 0.00080
K2 0.00072 -0.00056 -0.00070
K3 0.00094 -0.00015 0.00064
K4 0.00013 0.00119 0.00150
As1 0.00017 -0.00016 -0.00083
As2 -0.00007 -0.00301 -0.00083
As3 0.00007 0.00033 -0.00139
As4 0.00086 -0.00073 0.01283
As5 0.04769 -0.03589 0.02834
As6 0.00005 0.00184 -0.00065
As7 -0.00158 0.00035 -0.00166
As8 -0.00022 0.00142 -0.00158
As9 -0.00094 -0.00096 0.00347
As10 0.00087 -0.00002 -0.00091
As11 -0.00051 -0.00111 -0.00071
As12 -0.00060 -0.00018 0.00043
Rb1 0.00158 0.00070 -0.00126
Rb2 -0.00068 -0.00005 0.00038
Rb3 0.00073 0.00167 -0.00018
Rb4 -0.00034 -0.00017 0.00068
Ag1 0.00117 0.00003 0.00049
Ag2 -0.00068 0.00004 0.00053
Hg1 -0.00035 -0.00048 0.00113
Hg2 -0.00085 0.00130 0.00018

S21 moved by -0.01500 0.00005 0.00000
S1 -0.00259 -0.00121 0.00123
S2 0.00000 -0.00127 -0.00127
S3 0.00472 0.00170 0.00302
S4 0.00191 0.00124 -0.00076
S5 0.00001 -0.00043 0.00075
S6 -0.00214 0.00193 -0.00158
S7 0.00034 0.00075 -0.00171
S8 -0.00054 -0.00098 0.00196
S9 -0.00295 0.00154 -0.00281
S10 0.00080 0.00215 -0.00152
S11 -0.02529 0.00151 0.00005
S12 -0.00181 -0.00040 0.00233
S13 0.00051 -0.00003 0.00099
S14 0.00599 -0.00729 0.00623
S15 0.00219 -0.00127 0.00322
S16 -0.01560 -0.00314 -0.01190
S17 0.00083 -0.00005 0.00281
S18 0.00002 -0.00020 0.00243
S19 -0.00020 0.00050 -0.00120
S20 0.00170 -0.00031 0.00011
S21 0.08680 -0.03020 0.03705
S22 -0.00041 0.00017 0.00074
S23 -0.00001 -0.00172 -0.00255
S24 0.00017 -0.00194 0.00083
S25 0.00046 0.00070 0.00141
S26 -0.00004 -0.00097 -0.00120
S27 -0.00052 0.00192 -0.00032
S28 -0.00142 -0.00035 0.00319
S29 0.00109 0.00131 -0.00041
S30 -0.00113 -0.00030 -0.00113
S31 0.00197 -0.00235 -0.00115
S32 -0.00026 0.00113 0.00108
S33 -0.00305 0.00182 -0.00195
S34 -0.00008 0.00063 0.00080
S35 0.00053 0.00059 -0.00163
S36 -0.00091 -0.00029 -0.00031
K1 0.00063 -0.00087 0.00030
K2 0.00076 -0.00067 -0.00078
K3 0.00101 -0.00054 0.00080
K4 0.00013 0.00055 0.00122
As1 0.00107 -0.00109 0.00343
As2 -0.00010 -0.00271 -0.00092
As3 -0.00002 0.00027 -0.00118
As4 -0.00031 -0.00311 -0.01201
As5 -0.04966 0.04247 -0.02766
As6 0.00003 0.00183 -0.00087
As7 -0.00129 0.00087 -0.00220
As8 -0.00073 0.00289 -0.00180
As9 0.00040 -0.00092 0.00044
As10 0.00087 -0.00015 -0.00095
As11 -0.00018 -0.00143 -0.00057
As12 -0.00079 -0.00092 -0.00015
Rb1 -0.00109 -0.00043 0.00275
Rb2 -0.00133 -0.00037 0.00027
Rb3 0.00018 -0.00047 -0.00011
Rb4 -0.00043 -0.00020 0.00048
Ag1 0.00143 -0.00043 0.00116
Ag2 -0.00067 -0.00018 0.00102
Hg1 -0.00019 -0.00002 0.00074
Hg2 -0.00082 0.00075 -0.00026

S21 moved by -0.00301 0.01469 0.00000
S1 0.00649 0.00482 0.00376
S2 0.00014 -0.00173 -0.00102
S3 0.00204 0.00357 0.00030
S4 0.00175 0.00114 -0.00096
S5 0.00007 -0.00042 0.00111
S6 -0.00126 0.00146 -0.00028
S7 0.00039 0.00081 -0.00167
S8 -0.00052 -0.00076 0.00202
S9 -0.00314 0.00171 -0.00283
S10 0.00060 0.00202 -0.00161
S11 -0.00808 -0.01189 0.00291
S12 -0.00180 -0.00060 0.00236
S13 0.00062 0.00083 -0.00055
S14 0.00627 -0.00501 0.01105
S15 0.00157 -0.00154 0.00320
S16 0.00456 0.03310 0.03923
S17 0.00080 -0.00028 0.00295
S18 0.00013 -0.00015 0.00199
S19 -0.00006 0.00050 -0.00129
S20 0.00154 -0.00063 0.00009
S21 0.04504 -0.09464 -0.03001
S22 -0.00035 0.00024 0.00050
S23 0.00001 -0.00162 -0.00223
S24 0.00014 -0.00182 0.00093
S25 0.00043 0.00110 0.00131
S26 -0.00001 -0.00090 -0.00060
S27 -0.00087 0.00184 -0.00061
S28 -0.00070 0.00071 0.00230
S29 0.00112 0.00152 -0.00035
S30 -0.00110 0.00010 -0.00134
S31 0.00195 -0.00233 -0.00114
S32 -0.00021 0.00123 0.00120
S33 -0.00371 0.00228 -0.00172
S34 -0.00007 0.00071 0.00086
S35 -0.00004 0.00194 -0.00199
S36 -0.00092 -0.00003 -0.00021
K1 0.00008 -0.00052 0.00130
K2 0.00073 -0.00096 -0.00062
K3 0.00099 -0.00073 0.00069
K4 0.00009 0.00025 0.00100
As1 0.00148 -0.00020 0.00350
As2 0.00010 -0.00204 -0.00176
As3 -0.00001 0.00005 -0.00152
As4 -0.00439 -0.00273 0.01080
As5 -0.05286 0.06556 -0.03833
As6 -0.00001 0.00194 -0.00064
As7 -0.00105 0.00128 -0.00210
As8 0.00126 0.00373 -0.00263
As9 0.00062 -0.00160 -0.00036
As10 0.00083 -0.00051 -0.00071
As11 -0.00019 -0.00170 -0.00072
As12 -0.00052 -0.00113 0.00005
Rb1 0.00073 0.00111 0.00082
Rb2 -0.00098 0.00058 0.00051
Rb3 0.00128 0.00173 0.00005
Rb4 -0.00030 -0.00107 0.00072
Ag1 0.00125 -0.00024 0.00030
Ag2 -0.00072 -0.00018 0.00096
Hg1 -0.00032 -0.00072 0.00123
Hg2 -0.00091 0.00079 -0.00022

S21 moved by 0.00301 -0.01469 0.00000
S1 -0.00429 -0.00056 0.00048
S2 0.00052 -0.00045 -0.00007
S3 -0.00028 0.00034 -0.00030
S4 0.00147 0.00123 -0.00001
S5 -0.00001 -0.00048 0.00068
S6 -0.00197 0.00202 -0.00307
S7 0.00028 0.00070 -0.00166
S8 -0.00056 -0.00118 0.00174
S9 -0.00043 -0.00187 -0.00098
S10 0.00088 0.00256 -0.00147
S11 0.00706 0.00911 -0.00569
S12 -0.00168 -0.00039 0.00220
S13 0.00072 0.00047 0.00139
S14 -0.00725 0.00083 -0.01549
S15 0.00139 -0.00094 0.00295
S16 -0.00538 -0.03167 -0.03735
S17 0.00058 0.00055 0.00077
S18 0.00002 -0.00024 0.00256
S19 -0.00039 0.00065 -0.00107
S20 0.00192 0.00004 0.00012
S21 -0.04185 0.08810 0.02952
S22 -0.00042 0.00011 0.00056
S23 0.00043 -0.00108 -0.00269
S24 0.00040 -0.00230 0.00046
S25 0.00038 -0.00013 0.00081
S26 -0.00033 -0.00102 -0.00272
S27 -0.00021 0.00158 0.00065
S28 -0.00038 -0.00034 0.00160
S29 0.00113 0.00066 -0.00019
S30 -0.00117 -0.00073 -0.00085
S31 0.00190 -0.00250 -0.00127
S32 -0.00038 0.00128 0.00102
S33 0.00069 -0.00201 -0.00270
S34 -0.00006 0.00051 0.00075
S35 0.00051 -0.00121 -0.00141
S36 -0.00093 -0.00054 -0.00038
K1 -0.00004 -0.00013 -0.00021
K2 0.00076 -0.00027 -0.00086
K3 0.00096 0.00004 0.00075
K4 0.00018 0.00150 0.00171
As1 -0.00026 -0.00109 -0.00095
As2 -0.00026 -0.00368 0.00002
As3 0.00006 0.00055 -0.00105
As4 0.00491 -0.00092 -0.01007
As5 0.04921 -0.05839 0.03879
As6 0.00009 0.00174 -0.00087
As7 -0.00181 -0.00006 -0.00175
As8 -0.00217 0.00058 -0.00079
As9 -0.00115 -0.00028 0.00425
As10 0.00090 0.00035 -0.00115
As11 -0.00049 -0.00083 -0.00056
As12 -0.00087 0.00003 0.00023
Rb1 -0.00024 -0.00081 0.00061
Rb2 -0.00102 -0.00101 0.00014
Rb3 -0.00034 -0.00051 -0.00032
Rb4 -0.00047 0.00071 0.00044
Ag1 0.00136 -0.00015 0.00135
Ag2 -0.00064 0.00004 0.00059
Hg1 -0.00022 0.00021 0.00065
Hg2 -0.00075 0.00126 0.00014

S21 moved by -0.00084 -0.00093 0.01495
S1 0.00255 0.00385 -0.00012
S2 0.00067 -0.00142 -0.00007
S3 -0.00066 0.00148 0.00317
S4 0.00181 0.00115 -0.00052
S5 0.00002 -0.00051 0.00116
S6 -0.00145 0.00169 -0.00146
S7 0.00031 0.00070 -0.00158
S8 -0.00051 -0.00093 0.00185
S9 -0.00172 -0.00008 -0.00193
S10 0.00069 0.00231 -0.00155
S11 -0.00301 0.00260 -0.00790
S12 -0.00173 -0.00050 0.00229
S13 0.00057 -0.00008 0.00117
S14 -0.00793 0.00876 0.00373
S15 0.00143 -0.00102 0.00306
S16 0.01710 0.03732 0.16125
S17 0.00058 0.00008 0.00180
S18 -0.00007 -0.00026 0.00264
S19 -0.00023 0.00062 -0.00115
S20 0.00178 -0.00032 0.00021
S21 -0.03454 -0.03345 -0.19128
S22 -0.00039 0.00014 0.00080
S23 0.00046 -0.00106 -0.00279
S24 0.00033 -0.00200 0.00081
S25 0.00041 0.00035 0.00082
S26 -0.00029 -0.00066 -0.00237
S27 -0.00006 0.00116 0.00020
S28 -0.00006 0.00001 0.00151
S29 0.00112 0.00110 -0.00024
S30 -0.00114 -0.00040 -0.00095
S31 0.00198 -0.00232 -0.00126
S32 -0.00030 0.00141 0.00143
S33 -0.00037 -0.00079 -0.00246
S34 -0.00004 0.00060 0.00084
S35 0.00033 0.00014 -0.00212
S36 -0.00094 -0.00029 -0.00026
K1 -0.00077 0.00034 0.00129
K2 0.00075 -0.00054 -0.00078
K3 0.00099 -0.00028 0.00076
K4 0.00018 0.00072 0.00173
As1 0.00003 -0.00082 0.00178
As2 0.00002 -0.00276 -0.00103
As3 0.00001 0.00032 -0.00147
As4 0.00969 0.00874 0.00593
As5 0.02020 -0.02517 0.01834
As6 0.00000 0.00182 -0.00101
As7 -0.00153 0.00058 -0.00207
As8 -0.00201 0.00058 0.00036
As9 -0.00070 -0.00098 0.00349
As10 0.00089 -0.00004 -0.00105
As11 -0.00044 -0.00138 -0.00069
As12 -0.00101 -0.00037 0.00039
Rb1 -0.00135 -0.00074 0.00228
Rb2 -0.00108 -0.00015 0.00080
Rb3 0.00016 -0.00019 -0.00018
Rb4 -0.00032 -0.00021 0.00059
Ag1 0.00133 -0.00003 0.00086
Ag2 -0.00068 0.00005 0.00066
Hg1 -0.00020 0.00010 0.00057
Hg2 -0.00084 0.00104 -0.00031

S21 moved by 0.00084 0.00093 -0.01495
S1 -0.00034 0.00040 0.00440
S2 0.00000 -0.00081 -0.00104
S3 0.00242 0.00248 -0.00328
S4 0.00141 0.00121 -0.00046
S5 0.00004 -0.00039 0.00064
S6 -0.00176 0.00179 -0.00190
S7 0.00036 0.00081 -0.00175
S8 -0.00057 -0.00101 0.00191
S9 -0.00195 0.00004 -0.00194
S10 0.00078 0.00226 -0.00153
S11 0.00232 -0.00517 0.00507
S12 -0.00176 -0.00049 0.00227
S13 0.00076 0.00137 -0.00030
S14 0.00685 -0.01295 -0.00803
S15 0.00153 -0.00145 0.00307
S16 -0.01947 -0.04077 -0.16950
S17 0.00081 0.00019 0.00193
S18 0.00021 -0.00012 0.00192
S19 -0.00022 0.00054 -0.00121
S20 0.00168 -0.00026 0.00000
S21 0.03578 0.03511 0.20021
S22 -0.00039 0.00021 0.00028
S23 -0.00002 -0.00164 -0.00214
S24 0.00021 -0.00211 0.00058
S25 0.00041 0.00063 0.00132
S26 -0.00005 -0.00125 -0.00096
S27 -0.00103 0.00225 -0.00019
S28 -0.00103 0.00036 0.00239
S29 0.00113 0.00109 -0.00030
S30 -0.00113 -0.00023 -0.00124
S31 0.00187 -0.00251 -0.00115
S32 -0.00029 0.00111 0.00081
S33 -0.00262 0.00103 -0.00195
S34 -0.00009 0.00062 0.00077
S35 0.00016 0.00065 -0.00130
S36 -0.00091 -0.00029 -0.00032
K1 0.00084 -0.00100 -0.00022
K2 0.00073 -0.00069 -0.00070
K3 0.00096 -0.00041 0.00069
K4 0.00009 0.00101 0.00100
As1 0.00119 -0.00045 0.00090
As2 -0.00019 -0.00296 -0.00071
As3 0.00004 0.00028 -0.00110
As4 -0.00928 -0.01288 -0.00520
As5 -0.02034 0.02922 -0.01736
As6 0.00008 0.00185 -0.00051
As7 -0.00133 0.00064 -0.00179
As8 0.00113 0.00379 -0.00381
As9 0.00017 -0.00089 0.00041
As10 0.00085 -0.00013 -0.00082
As11 -0.00025 -0.00117 -0.00058
As12 -0.00039 -0.00074 -0.00011
Rb1 0.00173 0.00098 -0.00069
Rb2 -0.00093 -0.00028 -0.00018
Rb3 0.00077 0.00138 -0.00008
Rb4 -0.00044 -0.00015 0.00056
Ag1 0.00128 -0.00034 0.00080
Ag2 -0.00067 -0.00019 0.00090
Hg1 -0.00033 -0.00060 0.00130
Hg2 -0.00083 0.00101 0.00022

S22 moved by 0.01500 -0.00005 0.00000
S1 0.00117 0.00240 0.00225
S2 0.00035 -0.00139 -0.00074
S3 0.00087 0.00197 -0.00003
S4 0.00162 0.00108 -0.00048
S5 0.00013 -0.00065 0.00075
S6 -0.00149 0.00220 -0.00192
S7 -0.00012 0.00019 -0.00227
S8 -0.00097 -0.00075 0.00215
S9 -0.00187 0.00005 -0.00190
S10 0.00103 0.00287 -0.00095
S11 -0.00037 -0.00121 -0.00143
S12 -0.00109 -0.00082 -0.00022
S13 0.00473 0.00429 -0.00152
S14 -0.00063 -0.00205 -0.00218
S15 0.00151 -0.00114 0.00292
S16 -0.00018 0.00077 0.00132
S17 0.00378 -0.00351 -0.00230
S18 0.02016 0.00170 -0.01485
S19 -0.00067 0.00070 -0.00072
S20 0.00130 0.00002 -0.00052
S21 -0.00026 -0.00166 -0.00098
S22 -0.12386 -0.02986 -0.01676
S23 0.00012 -0.00153 -0.00245
S24 0.00017 -0.00077 -0.00327
S25 0.00046 0.00044 0.00122
S26 -0.00013 -0.00110 -0.00158
S27 -0.00061 0.00165 -0.00001
S28 -0.00132 -0.00014 0.00222
S29 0.00084 0.00014 0.00045
S30 0.00466 0.00865 0.00722
S31 0.02378 -0.00924 0.00484
S32 -0.00098 0.00097 -0.00186
S33 -0.00124 -0.00005 -0.00231
S34 0.00292 0.00208 0.00356
S35 0.00030 0.00040 -0.00170
S36 -0.00132 -0.00006 -0.00036
K1 0.00003 -0.00043 0.00052
K2 0.00267 -0.00097 -0.00326
K3 0.00078 -0.00017 0.00084
K4 0.00042 0.00092 0.00121
As1 0.00064 -0.00069 0.00163
As2 -0.00001 -0.00332 -0.00086
As3 0.00044 -0.00040 -0.00167
As4 0.00013 -0.00201 0.00027
As5 -0.00023 0.00191 0.00055
As6 0.05335 0.04327 0.03302
As7 0.00008 -0.00175 -0.00314
As8 0.00019 0.00237 -0.00008
As9 -0.00021 -0.00056 0.00167
As10 0.00029 -0.00167 -0.00117
As11 0.00157 0.00061 -0.00026
As12 -0.00062 -0.00052 -0.00010
Rb1 0.00032 -0.00009 0.00066
Rb2 -0.00087 -0.00113 0.00090
Rb3 0.00014 0.00038 0.00002
Rb4 -0.00021 -0.00054 0.00029
Ag1 0.00130 -0.00035 0.00071
Ag2 -0.00056 0.00020 0.00082
Hg1 0.00224 -0.01200 0.01284
Hg2 0.00534 0.00029 -0.01101

S22 moved by -0.01500 0.00005 0.00000
S1 0.00111 0.00191 0.00209
S2 0.00032 -0.00083 -0.00038
S3 0.00086 0.00193 0.00001
S4 0.00161 0.00128 -0.00051
S5 -0.00007 -0.00026 0.00104
S6 -0.00173 0.00129 -0.00142
S7 0.00074 0.00131 -0.00106
S8 -0.00011 -0.00118 0.00162
S9 -0.00180 -0.00009 -0.00196
S10 0.00044 0.00171 -0.00214
S11 -0.00046 -0.00135 -0.00138
S12 -0.00237 -0.00020 0.00476
S13 -0.00340 -0.00293 0.00238
S14 -0.00049 -0.00218 -0.00232
S15 0.00145 -0.00132 0.00322
S16 -0.00036 0.00048 0.00142
S17 -0.00242 0.00370 0.00597
S18 -0.02029 -0.00226 0.01942
S19 0.00022 0.00045 -0.00164
S20 0.00214 -0.00061 0.00073
S21 -0.00032 -0.00175 -0.00099
S22 0.12745 0.03385 0.01908
S23 0.00032 -0.00117 -0.00249
S24 0.00032 -0.00337 0.00468
S25 0.00036 0.00054 0.00092
S26 -0.00021 -0.00081 -0.00174
S27 -0.00048 0.00175 0.00002
S28 0.00024 0.00051 0.00168
S29 0.00141 0.00203 -0.00098
S30 -0.00694 -0.00911 -0.00927
S31 -0.02045 0.00443 -0.00751
S32 0.00038 0.00153 0.00417
S33 -0.00177 0.00032 -0.00213
S34 -0.00296 -0.00081 -0.00188
S35 0.00019 0.00040 -0.00172
S36 -0.00054 -0.00052 -0.00022
K1 0.00002 -0.00023 0.00056
K2 -0.00123 -0.00020 0.00189
K3 0.00117 -0.00052 0.00062
K4 -0.00016 0.00079 0.00151
As1 0.00059 -0.00060 0.00106
As2 -0.00016 -0.00240 -0.00088
As3 -0.00038 0.00098 -0.00091
As4 0.00033 -0.00180 0.00057
As5 0.00011 0.00220 0.00040
As6 -0.05764 -0.04263 -0.03611
As7 -0.00292 0.00295 -0.00072
As8 -0.00113 0.00194 -0.00329
As9 -0.00032 -0.00132 0.00223
As10 0.00148 0.00147 -0.00078
As11 -0.00225 -0.00313 -0.00102
As12 -0.00077 -0.00059 0.00037
Rb1 0.00016 0.00040 0.00079
Rb2 -0.00114 0.00070 -0.00026
Rb3 0.00078 0.00081 -0.00030
Rb4 -0.00055 0.00017 0.00086
Ag1 0.00131 -0.00005 0.00093
Ag2 -0.00079 -0.00033 0.00074
Hg1 -0.00216 0.01089 -0.01018
Hg2 -0.00680 0.00179 0.01045

S22 moved by -0.00301 0.01469 0.00000
S1 0.00119 0.00229 0.00217
S2 0.00028 -0.00070 -0.00032
S3 0.00085 0.00191 -0.00004
S4 0.00157 0.00133 -0.00043
S5 -0.00019 0.00066 0.00054
S6 -0.00137 0.00230 -0.00211
S7 0.00063 0.00134 -0.00232
S8 -0.00045 -0.00062 0.00230
S9 -0.00180 0.00012 -0.00186
S10 0.00143 0.00254 -0.00121
S11 -0.00041 -0.00124 -0.00144
S12 -0.00206 0.00081 0.00417
S13 0.00009 0.00164 -0.00284
S14 -0.00052 -0.00228 -0.00209
S15 0.00164 -0.00157 0.00308
S16 -0.00024 0.00065 0.00135
S17 -0.00165 0.00482 0.00489
S18 0.00502 -0.00248 -0.00449
S19 -0.00048 0.00073 -0.00075
S20 0.00264 -0.00032 0.00064
S21 -0.00029 -0.00165 -0.00102
S22 -0.00637 -0.06167 -0.00192
S23 0.00022 -0.00160 -0.00244
S24 0.00052 0.00265 -0.00287
S25 0.00042 0.00065 0.00147
S26 -0.00018 -0.00113 -0.00208
S27 -0.00051 0.00188 0.00009
S28 -0.00060 -0.00006 0.00198
S29 0.00045 0.00176 -0.00146
S30 0.00091 0.00230 0.00070
S31 -0.00571 -0.01041 -0.00800
S32 -0.00096 0.00128 0.00297
S33 -0.00157 -0.00005 -0.00233
S34 0.00173 0.00176 0.00168
S35 0.00021 0.00057 -0.00170
S36 -0.00132 0.00032 -0.00013
K1 0.00002 -0.00049 0.00062
K2 -0.00082 0.00047 0.00148
K3 0.00084 -0.00066 0.00082
K4 0.00034 0.00113 0.00180
As1 0.00061 -0.00092 0.00101
As2 -0.00059 -0.00425 -0.00100
As3 0.00038 -0.00091 -0.00097
As4 0.00020 -0.00204 0.00042
As5 -0.00013 0.00201 0.00043
As6 0.02972 0.04425 0.01863
As7 -0.00411 0.00320 -0.00139
As8 -0.00056 0.00325 -0.00135
As9 -0.00016 -0.00058 0.00214
As10 0.00069 -0.00024 0.00042
As11 0.00154 -0.00213 -0.00019
As12 -0.00068 -0.00060 -0.00019
Rb1 0.00028 -0.00023 0.00033
Rb2 -0.00095 -0.00019 0.00048
Rb3 0.00041 0.00105 -0.00023
Rb4 -0.00036 -0.00050 0.00032
Ag1 0.00120 -0.00036 0.00068
Ag2 -0.00081 -0.00062 0.00076
Hg1 -0.01768 0.01242 -0.01725
Hg2 -0.00249 -0.00163 0.00808

S22 moved by 0.00301 -0.01469 0.00000
S1 0.00109 0.00202 0.00217
S2 0.00039 -0.00152 -0.00080
S3 0.00088 0.00199 0.00001
S4 0.00166 0.00103 -0.00057
S5 0.00025 -0.00156 0.00126
S6 -0.00185 0.00118 -0.00123
S7 0.00005 0.00020 -0.00099
S8 -0.00063 -0.00132 0.00146
S9 -0.00186 -0.00016 -0.00199
S10 0.00005 0.00204 -0.00187
S11 -0.00042 -0.00133 -0.00137
S12 -0.00139 -0.00183 0.00036
S13 0.00124 -0.00041 0.00372
S14 -0.00059 -0.00194 -0.00242
S15 0.00132 -0.00089 0.00306
S16 -0.00030 0.00059 0.00139
S17 0.00304 -0.00456 -0.00116
S18 -0.00486 0.00205 0.00891
S19 0.00004 0.00043 -0.00161
S20 0.00082 -0.00032 -0.00043
S21 -0.00029 -0.00176 -0.00095
S22 0.00587 0.06138 0.00214
S23 0.00023 -0.00110 -0.00249
S24 0.00001 -0.00677 0.00428
S25 0.00040 0.00033 0.00067
S26 -0.00016 -0.00079 -0.00126
S27 -0.00058 0.00152 -0.00008
S28 -0.00048 0.00041 0.00192
S29 0.00179 0.00046 0.00088
S30 -0.00311 -0.00289 -0.00284
S31 0.00935 0.00569 0.00553
S32 0.00036 0.00122 -0.00068
S33 -0.00144 0.00032 -0.00210
S34 -0.00183 -0.00052 -0.00007
S35 0.00028 0.00023 -0.00172
S36 -0.00052 -0.00090 -0.00045
K1 0.00003 -0.00017 0.00047
K2 0.00226 -0.00170 -0.00288
K3 0.00112 -0.00003 0.00063
K4 -0.00007 0.00058 0.00093
As1 0.00062 -0.00037 0.00168
As2 0.00042 -0.00147 -0.00074
As3 -0.00033 0.00151 -0.00160
As4 0.00026 -0.00177 0.00042
As5 0.00002 0.00209 0.00052
As6 -0.03016 -0.04020 -0.02003
As7 0.00124 -0.00200 -0.00247
As8 -0.00038 0.00107 -0.00204
As9 -0.00037 -0.00130 0.00177
As10 0.00103 0.00000 -0.00226
As11 -0.00222 -0.00042 -0.00108
As12 -0.00072 -0.00051 0.00047
Rb1 0.00021 0.00053 0.00112
Rb2 -0.00106 -0.00024 0.00016
Rb3 0.00052 0.00015 -0.00004
Rb4 -0.00041 0.00013 0.00083
Ag1 0.00141 -0.00003 0.00096
Ag2 -0.00054 0.00047 0.00080
Hg1 0.01761 -0.01270 0.01976
Hg2 0.00076 0.00384 -0.00806

S22 moved by -0.00084 -0.00093 0.01495
S1 0.00114 0.00224 0.00224
S2 0.00026 -0.00066 0.00028
S3 0.00089 0.00222 0.00007
S4 0.00154 0.00129 -0.00039
S5 0.00012 -0.00025 0.00025
S6 -0.00160 0.00223 -0.00227
S7 0.00012 0.00139 -0.00233
S8 -0.00065 -0.00079 0.00280
S9 -0.00179 0.00013 -0.00162
S10 0.00077 0.00297 -0.00148
S11 -0.00033 -0.00138 -0.00113
S12 -0.00088 -0.00138 0.00119
S13 0.00280 -0.00145 0.00754
S14 -0.00048 -0.00181 -0.00087
S15 0.00118 -0.00041 0.00320
S16 -0.00036 0.00076 0.00149
S17 -0.00517 0.00694 0.00565
S18 -0.01572 -0.00689 -0.00077
S19 0.00000 0.00112 -0.00137
S20 0.00037 -0.00097 -0.00060
S21 -0.00050 -0.00178 -0.00074
S22 -0.01037 0.00077 -0.09189
S23 0.00022 -0.00116 -0.00246
S24 -0.00294 -0.00970 0.00997
S25 0.00043 0.00084 0.00226
S26 -0.00007 -0.00083 0.00019
S27 -0.00051 0.00178 0.00012
S28 -0.00040 0.00056 0.00191
S29 0.00197 -0.00017 0.00027
S30 0.00453 0.00935 0.00426
S31 0.00977 -0.00517 0.00106
S32 -0.00113 0.00128 -0.00143
S33 -0.00128 0.00027 -0.00209
S34 0.00070 0.00110 0.00113
S35 0.00029 0.00052 -0.00150
S36 -0.00075 0.00035 -0.00027
K1 0.00005 -0.00029 0.00044
K2 -0.00179 0.00090 0.00348
K3 0.00142 0.00037 0.00071
K4 -0.00037 0.00069 0.00004
As1 0.00053 -0.00085 0.00056
As2 -0.00019 -0.00353 -0.00083
As3 0.00020 -0.00061 -0.00167
As4 0.00029 -0.00200 0.00055
As5 0.00001 0.00168 -0.00087
As6 0.01939 0.01654 0.02500
As7 0.00027 -0.00152 0.00247
As8 -0.00051 -0.00028 -0.00340
As9 -0.00057 -0.00165 0.00065
As10 0.00067 -0.00170 0.00103
As11 -0.00160 0.00140 0.00022
As12 -0.00063 -0.00069 -0.00083
Rb1 0.00016 -0.00029 0.00044
Rb2 -0.00105 0.00031 0.00034
Rb3 0.00073 0.00072 -0.00179
Rb4 -0.00032 -0.00080 0.00017
Ag1 0.00134 -0.00027 0.00090
Ag2 -0.00050 0.00040 0.00093
Hg1 0.01269 -0.01574 0.01198
Hg2 -0.01238 0.00388 0.02679

S22 moved by 0.00084 0.00093 -0.01495
S1 0.00114 0.00207 0.00210
S2 0.00041 -0.00156 -0.00140
S3 0.00085 0.00168 -0.00010
S4 0.00169 0.00107 -0.00060
S5 -0.00006 -0.00064 0.00154
S6 -0.00162 0.00126 -0.00108
S7 0.00053 0.00013 -0.00099
S8 -0.00043 -0.00115 0.00097
S9 -0.00187 -0.00017 -0.00223
S10 0.00072 0.00161 -0.00160
S11 -0.00050 -0.00118 -0.00167
S12 -0.00262 0.00041 0.00338
S13 -0.00144 0.00262 -0.00654
S14 -0.00064 -0.00241 -0.00362
S15 0.00177 -0.00204 0.00294
S16 -0.00018 0.00048 0.00125
S17 0.00668 -0.00682 -0.00202
S18 0.01577 0.00650 0.00538
S19 -0.00045 0.00003 -0.00098
S20 0.00310 0.00039 0.00082
S21 -0.00008 -0.00163 -0.00123
S22 0.00738 0.00011 0.09432
S23 0.00023 -0.00154 -0.00248
S24 0.00358 0.00575 -0.00873
S25 0.00039 0.00014 -0.00012
S26 -0.00027 -0.00108 -0.00351
S27 -0.00057 0.00162 -0.00011
S28 -0.00067 -0.00020 0.00199
S29 0.00029 0.00234 -0.00082
S30 -0.00678 -0.00991 -0.00646
S31 -0.00589 0.00030 -0.00342
S32 0.00054 0.00123 0.00369
S33 -0.00173 0.00001 -0.00234
S34 -0.00077 0.00017 0.00053
S35 0.00020 0.00028 -0.00192
S36 -0.00111 -0.00093 -0.00031
K1 0.00000 -0.00036 0.00065
K2 0.00311 -0.00200 -0.00474
K3 0.00054 -0.00106 0.00074
K4 0.00064 0.00103 0.00268
As1 0.00070 -0.00044 0.00212
As2 0.00002 -0.00219 -0.00091
As3 -0.00014 0.00119 -0.00090
As4 0.00018 -0.00180 0.00029
As5 -0.00012 0.00243 0.00181
As6 -0.01925 -0.01280 -0.02647
As7 -0.00316 0.00276 -0.00633
As8 -0.00044 0.00456 -0.00002
As9 0.00004 -0.00025 0.00326
As10 0.00105 0.00149 -0.00303
As11 0.00087 -0.00392 -0.00145
As12 -0.00077 -0.00042 0.00110
Rb1 0.00032 0.00059 0.00101
Rb2 -0.00096 -0.00073 0.00030
Rb3 0.00020 0.00047 0.00149
Rb4 -0.00045 0.00043 0.00098
Ag1 0.00128 -0.00013 0.00074
Ag2 -0.00086 -0.00054 0.00063
Hg1 -0.01225 0.01473 -0.00962
Hg2 0.01187 -0.00200 -0.02895

S23 moved by 0.01500 -0.00005 0.00000
S1 0.00117 0.00227 0.00235
S2 0.00034 -0.00100 -0.00052
S3 0.00070 0.00193 0.00031
S4 0.00121 0.00122 -0.00050
S5 0.00003 -0.00048 0.00084
S6 -0.00160 0.00171 -0.00163
S7 0.00034 0.00076 -0.00173
S8 -0.00054 -0.00100 0.00187
S9 -0.00201 0.00016 -0.00182
S10 0.00079 0.00226 -0.00155
S11 -0.00034 -0.00116 -0.00191
S12 -0.00176 -0.00053 0.00228
S13 0.00151 -0.00245 -0.00165
S14 0.00035 -0.00133 -0.00285
S15 0.02137 0.00766 0.02269
S16 -0.00041 0.00070 0.00133
S17 0.00070 0.00013 0.00187
S18 0.00042 -0.00018 0.00249
S19 -0.00030 0.00044 -0.00131
S20 0.00176 -0.00032 0.00014
S21 -0.00004 -0.00188 -0.00074
S22 -0.00048 0.00015 0.00051
S23 -0.11721 -0.04606 0.01396
S24 -0.00010 -0.00196 0.00091
S25 0.00127 0.00036 0.00128
S26 -0.00828 -0.00663 0.00708
S27 -0.00015 0.00102 0.00071
S28 -0.00183 0.00247 0.00635
S29 0.00095 0.00097 -0.00051
S30 -0.00111 -0.00037 -0.00129
S31 0.00181 -0.00235 -0.00120
S32 -0.00021 0.00126 0.00107
S33 0.02338 -0.00351 -0.00262
S34 -0.00004 0.00063 0.00079
S35 0.00028 0.00060 -0.00190
S36 -0.00094 -0.00029 -0.00029
K1 0.00008 -0.00040 0.00049
K2 0.00057 -0.00017 -0.00104
K3 0.00082 -0.00021 0.00084
K4 0.00417 -0.00100 -0.00353
As1 0.00072 -0.00079 0.00144
As2 -0.00013 -0.00275 -0.00089
As3 0.00003 0.00031 -0.00121
As4 0.00022 -0.00192 0.00002
As5 -0.00079 0.00159 0.00021
As6 0.00029 0.00184 -0.00081
As7 -0.00147 0.00066 -0.00189
As8 -0.00212 0.00330 -0.00942
As9 0.07664 0.04751 -0.03358
As10 0.00083 -0.00015 -0.00079
As11 -0.00015 -0.00136 -0.00037
As12 -0.00101 0.00045 -0.00057
Rb1 0.00027 0.00006 0.00081
Rb2 -0.00133 -0.00089 -0.00011
Rb3 0.00184 -0.00089 0.00169
Rb4 -0.00003 -0.00057 0.00106
Ag1 0.00132 -0.00020 0.00077
Ag2 -0.00067 -0.00003 0.00078
Hg1 -0.00034 -0.00069 0.00135
Hg2 -0.00080 0.00107 -0.00007

S23 moved by -0.01500 0.00005 0.00000
S1 0.00111 0.00204 0.00198
S2 0.00034 -0.00123 -0.00060
S3 0.00104 0.00197 -0.00034
S4 0.00202 0.00113 -0.00049
S5 0.00004 -0.00043 0.00095
S6 -0.00163 0.00178 -0.00172
S7 0.00032 0.00074 -0.00160
S8 -0.00054 -0.00093 0.00189
S9 -0.00165 -0.00021 -0.00203
S10 0.00069 0.00231 -0.00153
S11 -0.00053 -0.00144 -0.00086
S12 -0.00173 -0.00046 0.00228
S13 -0.00016 0.00376 0.00246
S14 -0.00147 -0.00290 -0.00163
S15 -0.01803 -0.00976 -0.01611
S16 -0.00014 0.00055 0.00142
S17 0.00069 0.00014 0.00186
S18 -0.00027 -0.00020 0.00205
S19 -0.00014 0.00071 -0.00105
S20 0.00169 -0.00027 0.00008
S21 -0.00052 -0.00155 -0.00122
S22 -0.00029 0.00020 0.00054
S23 0.11251 0.03983 -0.01898
S24 0.00066 -0.00214 0.00047
S25 -0.00046 0.00064 0.00087
S26 0.00807 0.00461 -0.01054
S27 -0.00094 0.00239 -0.00070
S28 0.00082 -0.00200 -0.00228
S29 0.00129 0.00122 -0.00005
S30 -0.00116 -0.00026 -0.00091
S31 0.00204 -0.00246 -0.00120
S32 -0.00036 0.00128 0.00117
S33 -0.02584 0.00376 -0.00195
S34 -0.00009 0.00059 0.00082
S35 0.00020 0.00020 -0.00152
S36 -0.00090 -0.00027 -0.00029
K1 -0.00003 -0.00025 0.00059
K2 0.00092 -0.00108 -0.00043
K3 0.00112 -0.00046 0.00065
K4 -0.00390 0.00273 0.00634
As1 0.00051 -0.00049 0.00125
As2 -0.00003 -0.00296 -0.00085
As3 0.00002 0.00029 -0.00135
As4 0.00025 -0.00188 0.00083
As5 0.00067 0.00257 0.00066
As6 -0.00021 0.00183 -0.00070
As7 -0.00139 0.00056 -0.00197
As8 0.00108 0.00101 0.00611
As9 -0.07309 -0.04618 0.03704
As10 0.00091 -0.00003 -0.00106
As11 -0.00054 -0.00119 -0.00090
As12 -0.00037 -0.00158 0.00082
Rb1 0.00021 0.00025 0.00063
Rb2 -0.00068 0.00048 0.00075
Rb3 -0.00091 0.00202 -0.00192
Rb4 -0.00073 0.00020 0.00009
Ag1 0.00129 -0.00020 0.00087
Ag2 -0.00069 -0.00010 0.00078
Hg1 -0.00022 0.00017 0.00055
Hg2 -0.00087 0.00096 -0.00002

S23 moved by -0.00301 0.01469 0.00000
S1 0.00114 0.00247 0.00201
S2 0.00042 -0.00089 -0.00010
S3 0.00090 0.00196 -0.00015
S4 0.00189 0.00091 -0.00068
S5 0.00003 -0.00034 0.00100
S6 -0.00159 0.00195 -0.00187
S7 0.00033 0.00074 -0.00176
S8 -0.00055 -0.00084 0.00193
S9 -0.00189 0.00015 -0.00187
S10 0.00066 0.00257 -0.00136
S11 -0.00043 -0.00137 -0.00159
S12 -0.00171 -0.00035 0.00233
S13 -0.00557 0.00680 0.00596
S14 -0.00006 -0.00166 -0.00216
S15 0.00325 0.03613 0.04668
S16 -0.00015 0.00103 0.00121
S17 0.00072 0.00014 0.00201
S18 -0.00017 -0.00040 0.00265
S19 -0.00013 0.00096 -0.00089
S20 0.00173 -0.00012 0.00009
S21 0.00003 -0.00187 -0.00074
S22 -0.00054 -0.00011 0.00070
S23 -0.01917 -0.07852 -0.06123
S24 0.00009 -0.00214 0.00078
S25 0.00028 0.00125 0.00093
S26 -0.00197 -0.00024 0.00488
S27 -0.00090 0.00268 -0.00060
S28 0.00256 0.00107 -0.00051
S29 0.00115 0.00084 -0.00023
S30 -0.00113 -0.00058 -0.00199
S31 0.00193 -0.00243 -0.00124
S32 -0.00035 0.00115 0.00106
S33 -0.01109 -0.00969 0.00005
S34 -0.00013 0.00058 0.00067
S35 0.00063 0.00062 -0.00167
S36 -0.00097 -0.00005 -0.00030
K1 -0.00007 -0.00070 0.00079
K2 0.00109 -0.00071 -0.00018
K3 0.00097 -0.00020 0.00061
K4 -0.00238 0.00171 0.00563
As1 0.00033 -0.00121 0.00118
As2 -0.00002 -0.00344 -0.00079
As3 0.00014 -0.00002 -0.00144
As4 0.00021 -0.00237 0.00092
As5 -0.00091 0.00208 -0.00035
As6 0.00001 0.00184 -0.00109
As7 -0.00145 0.00032 -0.00227
As8 0.00508 0.00333 0.01519
As9 0.03047 0.03444 -0.01352
As10 0.00111 -0.00004 -0.00050
As11 -0.00023 -0.00105 -0.00057
As12 -0.00130 -0.00085 0.00017
Rb1 0.00026 -0.00005 0.00060
Rb2 -0.00095 -0.00043 0.00049
Rb3 -0.00107 0.00242 -0.00154
Rb4 -0.00022 -0.00069 0.00124
Ag1 0.00126 -0.00028 0.00087
Ag2 -0.00072 0.00000 0.00064
Hg1 0.00000 0.00227 0.00001
Hg2 -0.00086 0.00123 -0.00011

S23 moved by 0.00301 -0.01469 0.00000
S1 0.00114 0.00184 0.00233
S2 0.00026 -0.00133 -0.00101
S3 0.00083 0.00194 0.00013
S4 0.00134 0.00146 -0.00031
S5 0.00003 -0.00057 0.00080
S6 -0.00164 0.00154 -0.00147
S7 0.00033 0.00076 -0.00157
S8 -0.00053 -0.00109 0.00183
S9 -0.00177 -0.00020 -0.00198
S10 0.00081 0.00200 -0.00173
S11 -0.00041 -0.00120 -0.00121
S12 -0.00178 -0.00064 0.00223
S13 0.00696 -0.00558 -0.00528
S14 -0.00106 -0.00257 -0.00234
S15 -0.00077 -0.03861 -0.04173
S16 -0.00039 0.00021 0.00154
S17 0.00066 0.00013 0.00172
S18 0.00032 0.00002 0.00190
S19 -0.00032 0.00019 -0.00147
S20 0.00173 -0.00047 0.00013
S21 -0.00061 -0.00154 -0.00123
S22 -0.00023 0.00046 0.00037
S23 0.01929 0.07591 0.05742
S24 0.00046 -0.00198 0.00061
S25 0.00052 -0.00024 0.00120
S26 0.00176 -0.00147 -0.00812
S27 -0.00019 0.00073 0.00061
S28 -0.00364 -0.00072 0.00451
S29 0.00109 0.00135 -0.00031
S30 -0.00114 -0.00006 -0.00019
S31 0.00192 -0.00240 -0.00117
S32 -0.00024 0.00138 0.00118
S33 0.00818 0.00991 -0.00455
S34 0.00000 0.00064 0.00095
S35 -0.00014 0.00018 -0.00175
S36 -0.00088 -0.00052 -0.00028
K1 0.00012 0.00004 0.00030
K2 0.00039 -0.00052 -0.00129
K3 0.00099 -0.00050 0.00084
K4 0.00263 -0.00004 -0.00285
As1 0.00090 -0.00007 0.00150
As2 -0.00014 -0.00227 -0.00096
As3 -0.00009 0.00061 -0.00113
As4 0.00026 -0.00143 -0.00008
As5 0.00080 0.00204 0.00128
As6 0.00006 0.00183 -0.00043
As7 -0.00140 0.00090 -0.00159
As8 -0.00599 0.00100 -0.01884
As9 -0.03051 -0.03645 0.01767
As10 0.00062 -0.00013 -0.00136
As11 -0.00046 -0.00150 -0.00071
As12 -0.00011 -0.00023 0.00010
Rb1 0.00022 0.00036 0.00085
Rb2 -0.00105 0.00003 0.00015
Rb3 0.00205 -0.00126 0.00134
Rb4 -0.00054 0.00031 -0.00009
Ag1 0.00135 -0.00011 0.00077
Ag2 -0.00064 -0.00014 0.00091
Hg1 -0.00053 -0.00279 0.00187
Hg2 -0.00082 0.00081 0.00001

S23 moved by -0.00084 -0.00093 0.01495
S1 0.00109 0.00189 0.00195
S2 0.00029 -0.00131 -0.00080
S3 0.00113 0.00158 -0.00006
S4 0.00147 0.00089 0.00011
S5 0.00004 -0.00042 0.00090
S6 -0.00164 0.00175 -0.00163
S7 0.00033 0.00076 -0.00153
S8 -0.00052 -0.00093 0.00192
S9 -0.00159 -0.00028 -0.00210
S10 0.00068 0.00231 -0.00150
S11 -0.00095 -0.00155 -0.00104
S12 -0.00174 -0.00048 0.00227
S13 -0.00110 0.00428 -0.00071
S14 -0.00117 -0.00259 -0.00163
S15 0.01379 0.04440 0.15467
S16 -0.00043 0.00027 0.00145
S17 0.00068 0.00007 0.00205
S18 0.00002 -0.00017 0.00217
S19 -0.00012 0.00057 -0.00113
S20 0.00173 -0.00028 0.00013
S21 -0.00025 -0.00143 -0.00132
S22 -0.00035 0.00023 0.00054
S23 0.02640 -0.04778 -0.19867
S24 0.00056 -0.00208 0.00059
S25 -0.00024 0.00015 0.00125
S26 0.01195 0.00942 0.00972
S27 -0.00078 0.00175 -0.00041
S28 0.00376 -0.00031 0.00356
S29 0.00128 0.00136 -0.00008
S30 -0.00134 -0.00011 -0.00148
S31 0.00200 -0.00239 -0.00122
S32 -0.00033 0.00124 0.00114
S33 -0.00554 0.00361 -0.00783
S34 -0.00008 0.00058 0.00081
S35 0.00007 0.00021 -0.00140
S36 -0.00089 -0.00023 -0.00027
K1 0.00002 -0.00006 0.00051
K2 0.00086 -0.00079 -0.00032
K3 0.00114 -0.00040 0.00076
K4 -0.00565 0.00372 0.00796
As1 0.00055 -0.00017 0.00129
As2 -0.00009 -0.00290 -0.00091
As3 0.00002 0.00027 -0.00131
As4 0.00023 -0.00142 0.00059
As5 0.00025 0.00176 0.00071
As6 -0.00007 0.00187 -0.00077
As7 -0.00143 0.00067 -0.00209
As8 -0.00702 0.01611 0.00725
As9 -0.03807 -0.03244 0.02194
As10 0.00111 -0.00046 -0.00097
As11 -0.00040 -0.00125 -0.00091
As12 0.00001 -0.00042 0.00079
Rb1 0.00021 0.00034 0.00066
Rb2 -0.00045 0.00067 0.00096
Rb3 0.00172 -0.00084 0.00135
Rb4 -0.00081 0.00028 -0.00027
Ag1 0.00129 -0.00017 0.00085
Ag2 -0.00069 -0.00019 0.00082
Hg1 -0.00011 -0.00011 0.00080
Hg2 -0.00084 0.00095 -0.00016

S23 moved by 0.00084 0.00093 -0.01495
S1 0.00119 0.00242 0.00238
S2 0.00038 -0.00091 -0.00032
S3 0.00061 0.00232 0.00003
S4 0.00177 0.00147 -0.00110
S5 0.00002 -0.00049 0.00090
S6 -0.00159 0.00173 -0.00172
S7 0.00033 0.00075 -0.00181
S8 -0.00056 -0.00100 0.00184
S9 -0.00207 0.00024 -0.00175
S10 0.00079 0.00226 -0.00159
S11 0.00013 -0.00101 -0.00179
S12 -0.00175 -0.00052 0.00229
S13 0.00253 -0.00309 0.00150
S14 0.00003 -0.00165 -0.00287
S15 -0.01231 -0.05225 -0.15861
S16 -0.00011 0.00098 0.00129
S17 0.00071 0.00019 0.00169
S18 0.00012 -0.00021 0.00238
S19 -0.00032 0.00059 -0.00123
S20 0.00172 -0.00031 0.00009
S21 -0.00034 -0.00198 -0.00065
S22 -0.00042 0.00013 0.00053
S23 -0.02408 0.05080 0.20354
S24 -0.00002 -0.00202 0.00080
S25 0.00106 0.00085 0.00088
S26 -0.01243 -0.01139 -0.01279
S27 -0.00030 0.00164 0.00043
S28 -0.00486 0.00075 0.00028
S29 0.00095 0.00083 -0.00047
S30 -0.00092 -0.00052 -0.00068
S31 0.00185 -0.00243 -0.00119
S32 -0.00025 0.00129 0.00111
S33 0.00234 -0.00324 0.00344
S34 -0.00005 0.00064 0.00081
S35 0.00042 0.00059 -0.00203
S36 -0.00096 -0.00034 -0.00032
K1 0.00003 -0.00059 0.00057
K2 0.00063 -0.00046 -0.00117
K3 0.00080 -0.00029 0.00071
K4 0.00568 -0.00189 -0.00498
As1 0.00068 -0.00112 0.00140
As2 -0.00007 -0.00280 -0.00083
As3 0.00003 0.00033 -0.00126
As4 0.00024 -0.00239 0.00025
As5 -0.00035 0.00235 0.00024
As6 0.00014 0.00180 -0.00074
As7 -0.00143 0.00055 -0.00177
As8 0.00593 -0.01214 -0.01077
As9 0.03774 0.03055 -0.01820
As10 0.00061 0.00030 -0.00090
As11 -0.00028 -0.00131 -0.00036
As12 -0.00143 -0.00072 -0.00053
Rb1 0.00027 -0.00004 0.00079
Rb2 -0.00156 -0.00107 -0.00033
Rb3 -0.00072 0.00195 -0.00153
Rb4 0.00004 -0.00064 0.00143
Ag1 0.00132 -0.00022 0.00079
Ag2 -0.00066 0.00005 0.00074
Hg1 -0.00046 -0.00041 0.00109
Hg2 -0.00084 0.00109 0.00006

S24 moved by 0.01500 -0.00005 0.00000
S1 0.00112 0.00210 0.00204
S2 0.00031 -0.00176 -0.00013
S3 0.00092 0.00185 0.00000
S4 0.00165 0.00119 -0.00057
S5 0.00014 -0.00048 0.00152
S6 -0.00167 0.00161 -0.00175
S7 -0.00016 0.00081 -0.00169
S8 -0.00092 -0.00075 0.00248
S9 -0.00197 -0.00001 -0.00193
S10 0.00096 0.00182 -0.00150
S11 -0.00044 -0.00141 -0.00145
S12 -0.00185 -0.00049 0.00256
S13 0.00065 0.00070 0.00007
S14 -0.00073 -0.00227 -0.00219
S15 0.00148 -0.00136 0.00295
S16 -0.00032 0.00064 0.00143
S17 -0.00145 -0.00359 0.00453
S18 0.00009 0.00015 0.00193
S19 -0.00046 0.00014 -0.00109
S20 0.00171 -0.00032 0.00030
S21 -0.00019 -0.00182 -0.00093
S22 -0.00045 0.00042 -0.00270
S23 -0.00016 -0.00162 -0.00221
S24 -0.11560 0.03237 0.04159
S25 0.00039 0.00053 0.00106
S26 0.00100 -0.00061 -0.00465
S27 -0.00053 0.00166 0.00002
S28 -0.00050 -0.00019 0.00180
S29 0.00345 -0.01109 0.00649
S30 -0.00116 -0.00034 -0.00067
S31 0.00890 -0.00121 0.00040
S32 0.01695 0.00411 -0.00113
S33 -0.00169 0.00044 -0.00237
S34 -0.00005 0.00081 0.00127
S35 0.00036 0.00049 -0.00175
S36 0.00082 -0.00175 -0.00022
K1 0.00004 -0.00029 0.00057
K2 0.00072 -0.00067 -0.00042
K3 0.00577 0.00687 -0.00072
K4 0.00732 0.00046 0.01072
As1 0.00063 -0.00081 0.00112
As2 -0.00007 -0.00238 -0.00071
As3 -0.00068 0.00092 -0.00245
As4 0.00020 -0.00179 0.00048
As5 -0.00020 0.00243 0.00053
As6 0.00012 0.00130 -0.00095
As7 -0.00160 0.00071 -0.00402
As8 -0.00046 0.00246 -0.00153
As9 0.00108 -0.00042 0.00237
As10 0.00096 -0.00106 -0.00159
As11 0.07037 -0.02225 -0.05273
As12 -0.00066 -0.00062 0.00020
Rb1 0.00035 0.00039 0.00075
Rb2 -0.00101 -0.00020 0.00040
Rb3 -0.00044 0.00157 0.00061
Rb4 -0.00037 -0.00030 0.00070
Ag1 0.00139 -0.00012 0.00102
Ag2 -0.00009 0.00046 0.00045
Hg1 -0.00017 -0.00050 0.00137
Hg2 0.00620 -0.00691 0.00033

S24 moved by -0.01500 0.00005 0.00000
S1 0.00116 0.00221 0.00230
S2 0.00037 -0.00047 -0.00098
S3 0.00082 0.00205 -0.00003
S4 0.00159 0.00118 -0.00042
S5 -0.00007 -0.00042 0.00027
S6 -0.00156 0.00188 -0.00159
S7 0.00082 0.00071 -0.00165
S8 -0.00016 -0.00119 0.00128
S9 -0.00170 -0.00003 -0.00192
S10 0.00052 0.00276 -0.00159
S11 -0.00039 -0.00116 -0.00135
S12 -0.00163 -0.00051 0.00199
S13 0.00068 0.00059 0.00079
S14 -0.00039 -0.00194 -0.00230
S15 0.00148 -0.00110 0.00319
S16 -0.00022 0.00060 0.00131
S17 0.00286 0.00373 -0.00087
S18 0.00006 -0.00054 0.00264
S19 0.00002 0.00101 -0.00127
S20 0.00174 -0.00026 -0.00008
S21 -0.00039 -0.00160 -0.00104
S22 -0.00029 -0.00005 0.00378
S23 0.00060 -0.00109 -0.00272
S24 0.12084 -0.03959 -0.04292
S25 0.00043 0.00045 0.00108
S26 -0.00135 -0.00130 0.00129
S27 -0.00056 0.00174 -0.00001
S28 -0.00059 0.00055 0.00210
S29 -0.00135 0.01345 -0.00701
S30 -0.00111 -0.00028 -0.00151
S31 -0.00510 -0.00366 -0.00282
S32 -0.01785 -0.00160 0.00361
S33 -0.00132 -0.00017 -0.00206
S34 -0.00008 0.00041 0.00034
S35 0.00014 0.00031 -0.00167
S36 -0.00268 0.00119 -0.00035
K1 0.00001 -0.00036 0.00051
K2 0.00076 -0.00057 -0.00107
K3 -0.00375 -0.00735 0.00213
K4 -0.00716 0.00126 -0.00830
As1 0.00060 -0.00048 0.00156
As2 -0.00009 -0.00333 -0.00103
As3 0.00073 -0.00033 -0.00011
As4 0.00026 -0.00202 0.00036
As5 0.00008 0.00169 0.00040
As6 -0.00006 0.00240 -0.00059
As7 -0.00127 0.00054 0.00015
As8 -0.00048 0.00186 -0.00187
As9 -0.00158 -0.00146 0.00152
As10 0.00078 0.00087 -0.00029
As11 -0.07503 0.02202 0.05446
As12 -0.00073 -0.00049 0.00007
Rb1 0.00013 -0.00008 0.00070
Rb2 -0.00100 -0.00022 0.00023
Rb3 0.00137 -0.00035 -0.00087
Rb4 -0.00039 -0.00007 0.00045
Ag1 0.00122 -0.00027 0.00062
Ag2 -0.00126 -0.00061 0.00109
Hg1 -0.00036 0.00000 0.00048
Hg2 -0.00810 0.00947 -0.00041

S24 moved by -0.00301 0.01469 0.00000
S1 0.00116 0.00238 0.00238
S2 0.00036 -0.00012 -0.00090
S3 0.00104 0.00248 0.00011
S4 0.00156 0.00131 -0.00037
S5 -0.00031 0.00027 0.00108
S6 -0.00149 0.00214 -0.00164
S7 0.00089 0.00057 -0.00106
S8 -0.00130 -0.00026 0.00165
S9 -0.00186 0.00004 -0.00195
S10 0.00044 0.00369 -0.00148
S11 -0.00048 -0.00117 -0.00112
S12 -0.00126 -0.00054 0.00136
S13 0.00059 0.00079 -0.00039
S14 -0.00027 -0.00134 0.00003
S15 0.00147 -0.00146 0.00307
S16 -0.00026 0.00088 0.00134
S17 0.00088 0.00111 -0.00773
S18 0.00156 -0.00025 0.00188
S19 -0.00030 0.00138 -0.00094
S20 0.00192 -0.00009 0.00000
S21 -0.00043 -0.00147 -0.00094
S22 0.00090 0.00507 -0.00596
S23 0.00039 -0.00136 -0.00254
S24 0.05906 -0.16662 0.02451
S25 0.00042 0.00036 0.00080
S26 -0.00023 -0.00135 -0.00161
S27 -0.00049 0.00198 -0.00004
S28 -0.00058 -0.00001 0.00196
S29 -0.01343 0.02092 -0.00447
S30 -0.00146 -0.00173 -0.00102
S31 -0.00011 -0.00200 -0.00267
S32 -0.00440 -0.00583 -0.00536
S33 -0.00147 -0.00007 -0.00224
S34 -0.00025 0.00058 0.00067
S35 0.00023 0.00030 -0.00181
S36 -0.00179 0.00101 -0.00050
K1 -0.00001 -0.00056 0.00062
K2 0.00061 0.00008 -0.00064
K3 0.00827 0.00958 -0.00104
K4 -0.00134 0.00171 0.00023
As1 0.00062 -0.00070 0.00123
As2 -0.00008 -0.00453 -0.00141
As3 0.00044 -0.00117 -0.00102
As4 0.00032 -0.00246 0.00044
As5 0.00047 0.00182 -0.00118
As6 -0.00195 0.00103 -0.00178
As7 -0.00234 0.00112 0.00134
As8 -0.00041 0.00257 -0.00149
As9 -0.00060 -0.00106 0.00253
As10 0.00088 0.00134 -0.00120
As11 -0.03367 0.02790 0.03156
As12 -0.00073 -0.00041 0.00037
Rb1 0.00017 -0.00056 0.00065
Rb2 -0.00098 -0.00039 0.00038
Rb3 0.00135 0.00033 -0.00072
Rb4 -0.00040 -0.00010 0.00050
Ag1 0.00117 -0.00034 0.00050
Ag2 -0.00140 -0.00153 0.00111
Hg1 0.00078 0.00006 0.00233
Hg2 -0.01185 0.10467 -0.02745

S24 moved by 0.00301 -0.01469 0.00000
S1 0.00112 0.00193 0.00195
S2 0.00031 -0.00211 -0.00022
S3 0.00070 0.00140 -0.00014
S4 0.00167 0.00105 -0.00063
S5 0.00037 -0.00118 0.00070
S6 -0.00174 0.00134 -0.00170
S7 -0.00023 0.00094 -0.00229
S8 0.00020 -0.00164 0.00214
S9 -0.00180 -0.00009 -0.00190
S10 0.00105 0.00086 -0.00160
S11 -0.00035 -0.00140 -0.00169
S12 -0.00222 -0.00047 0.00321
S13 0.00074 0.00050 0.00126
S14 -0.00085 -0.00290 -0.00457
S15 0.00149 -0.00100 0.00307
S16 -0.00028 0.00036 0.00140
S17 0.00061 -0.00128 0.01158
S18 -0.00143 -0.00013 0.00269
S19 -0.00016 -0.00024 -0.00142
S20 0.00153 -0.00049 0.00022
S21 -0.00015 -0.00194 -0.00103
S22 -0.00170 -0.00478 0.00716
S23 0.00006 -0.00134 -0.00239
S24 -0.05789 0.16841 -0.02753
S25 0.00040 0.00062 0.00135
S26 -0.00011 -0.00055 -0.00171
S27 -0.00059 0.00142 0.00005
S28 -0.00051 0.00038 0.00194
S29 0.01535 -0.01838 0.00394
S30 -0.00080 0.00112 -0.00117
S31 0.00413 -0.00279 0.00030
S32 0.00384 0.00836 0.00755
S33 -0.00154 0.00034 -0.00219
S34 0.00012 0.00064 0.00093
S35 0.00026 0.00049 -0.00161
S36 -0.00005 -0.00159 -0.00009
K1 0.00006 -0.00009 0.00046
K2 0.00087 -0.00132 -0.00084
K3 -0.00604 -0.01002 0.00242
K4 0.00167 -0.00004 0.00257
As1 0.00061 -0.00058 0.00146
As2 -0.00007 -0.00117 -0.00033
As3 -0.00040 0.00177 -0.00154
As4 0.00014 -0.00134 0.00040
As5 -0.00059 0.00229 0.00215
As6 0.00202 0.00266 0.00024
As7 -0.00051 0.00010 -0.00532
As8 -0.00054 0.00174 -0.00191
As9 0.00007 -0.00082 0.00137
As10 0.00085 -0.00152 -0.00068
As11 0.03131 -0.03000 -0.03168
As12 -0.00066 -0.00069 -0.00010
Rb1 0.00032 0.00087 0.00080
Rb2 -0.00103 -0.00003 0.00025
Rb3 -0.00043 0.00087 0.00047
Rb4 -0.00037 -0.00027 0.00066
Ag1 0.00144 -0.00005 0.00114
Ag2 0.00004 0.00141 0.00045
Hg1 -0.00133 -0.00057 -0.00047
Hg2 0.01099 -0.10907 0.03043

S24 moved by -0.00084 -0.00093 0.01495
S1 0.00114 0.00229 0.00271
S2 0.00023 -0.00098 -0.00064
S3 0.00103 0.00230 0.00017
S4 0.00149 0.00110 -0.00036
S5 0.00012 -0.00022 -0.00042
S6 -0.00151 0.00202 -0.00158
S7 0.00058 0.00108 -0.00160
S8 -0.00108 -0.00098 0.00175
S9 -0.00159 0.00020 -0.00202
S10 0.00043 0.00309 -0.00176
S11 -0.00043 -0.00111 -0.00114
S12 -0.00161 -0.00065 0.00193
S13 0.00064 0.00025 0.00186
S14 -0.00033 -0.00106 -0.00078
S15 0.00129 -0.00099 0.00330
S16 -0.00031 0.00076 0.00144
S17 -0.00158 0.00915 0.00092
S18 -0.00172 -0.00081 0.00315
S19 -0.00012 0.00119 -0.00118
S20 0.00172 -0.00037 -0.00010
S21 -0.00043 -0.00151 -0.00087
S22 -0.00447 -0.00462 0.01007
S23 0.00045 -0.00121 -0.00256
S24 0.04799 0.04133 -0.09251
S25 0.00039 0.00043 0.00178
S26 -0.00151 -0.00149 0.00165
S27 -0.00049 0.00152 0.00020
S28 -0.00034 0.00058 0.00205
S29 0.01030 -0.00434 -0.00837
S30 -0.00098 0.00017 0.00044
S31 0.00333 -0.00324 -0.00038
S32 -0.00602 -0.00398 -0.00458
S33 -0.00154 -0.00003 -0.00191
S34 0.00025 0.00096 0.00070
S35 0.00013 0.00055 -0.00159
S36 -0.00275 0.00185 -0.00004
K1 0.00002 -0.00037 0.00028
K2 0.00087 -0.00073 -0.00158
K3 -0.00122 -0.00323 0.00101
K4 0.00859 0.00162 0.01257
As1 0.00063 -0.00069 0.00150
As2 -0.00006 -0.00372 -0.00109
As3 0.00096 -0.00166 0.00057
As4 0.00020 -0.00221 0.00006
As5 0.00024 0.00161 -0.00100
As6 0.00176 0.00388 0.00058
As7 -0.00132 -0.00002 0.00120
As8 -0.00052 0.00146 -0.00236
As9 -0.00116 -0.00116 0.00081
As10 0.00104 -0.00096 -0.00080
As11 -0.05770 0.02032 0.05982
As12 -0.00066 -0.00038 -0.00052
Rb1 0.00014 -0.00016 0.00096
Rb2 -0.00100 -0.00007 -0.00004
Rb3 0.00131 0.00001 -0.00061
Rb4 -0.00038 -0.00032 0.00001
Ag1 0.00123 -0.00034 0.00042
Ag2 -0.00044 -0.00016 0.00108
Hg1 -0.00107 0.00091 -0.00030
Hg2 0.00580 -0.05688 0.01767

S24 moved by 0.00084 0.00093 -0.01495
S1 0.00114 0.00202 0.00162
S2 0.00044 -0.00123 -0.00047
S3 0.00070 0.00160 -0.00020
S4 0.00174 0.00126 -0.00063
S5 -0.00006 -0.00068 0.00223
S6 -0.00171 0.00146 -0.00176
S7 0.00008 0.00041 -0.00174
S8 -0.00001 -0.00093 0.00201
S9 -0.00208 -0.00024 -0.00184
S10 0.00105 0.00150 -0.00132
S11 -0.00040 -0.00145 -0.00167
S12 -0.00187 -0.00034 0.00262
S13 0.00070 0.00104 -0.00101
S14 -0.00080 -0.00318 -0.00373
S15 0.00167 -0.00148 0.00284
S16 -0.00023 0.00048 0.00130
S17 0.00298 -0.00888 0.00270
S18 0.00186 0.00042 0.00141
S19 -0.00033 -0.00002 -0.00117
S20 0.00173 -0.00021 0.00031
S21 -0.00015 -0.00190 -0.00110
S22 0.00363 0.00494 -0.00890
S23 -0.00002 -0.00150 -0.00237
S24 -0.04514 -0.04509 0.09422
S25 0.00043 0.00055 0.00035
S26 0.00120 -0.00041 -0.00502
S27 -0.00059 0.00189 -0.00019
S28 -0.00074 -0.00023 0.00184
S29 -0.00807 0.00660 0.00778
S30 -0.00129 -0.00080 -0.00261
S31 0.00051 -0.00156 -0.00203
S32 0.00546 0.00652 0.00678
S33 -0.00147 0.00030 -0.00253
S34 -0.00038 0.00027 0.00092
S35 0.00036 0.00025 -0.00183
S36 0.00092 -0.00243 -0.00056
K1 0.00003 -0.00029 0.00081
K2 0.00061 -0.00050 0.00010
K3 0.00316 0.00252 0.00048
K4 -0.00879 0.00009 -0.01034
As1 0.00060 -0.00061 0.00118
As2 -0.00011 -0.00201 -0.00066
As3 -0.00091 0.00225 -0.00313
As4 0.00026 -0.00159 0.00078
As5 -0.00036 0.00251 0.00195
As6 -0.00168 -0.00023 -0.00209
As7 -0.00155 0.00125 -0.00502
As8 -0.00042 0.00286 -0.00104
As9 0.00064 -0.00073 0.00308
As10 0.00072 0.00078 -0.00103
As11 0.05510 -0.02205 -0.06071
As12 -0.00074 -0.00073 0.00080
Rb1 0.00034 0.00046 0.00049
Rb2 -0.00101 -0.00035 0.00068
Rb3 -0.00039 0.00119 0.00033
Rb4 -0.00038 -0.00005 0.00115
Ag1 0.00138 -0.00005 0.00122
Ag2 -0.00092 0.00000 0.00047
Hg1 0.00053 -0.00141 0.00219
Hg2 -0.00739 0.05774 -0.01796

S25 moved by 0.01500 -0.00005 0.00000
S1 0.00150 0.00203 0.00215
S2 -0.00120 -0.00101 -0.00055
S3 0.00077 0.00202 -0.00004
S4 -0.00783 -0.00312 0.01075
S5 0.00004 -0.00048 0.00100
S6 -0.00152 0.00165 -0.00151
S7 0.00034 0.00087 -0.00147
S8 -0.00060 -0.00099 0.00184
S9 0.00210 0.00478 0.00156
S10 0.00077 0.00231 -0.00153
S11 -0.00039 -0.00130 -0.00144
S12 -0.00175 -0.00053 0.00229
S13 0.00068 0.00068 0.00041
S14 -0.00056 -0.00207 -0.00223
S15 0.00161 -0.00089 0.00349
S16 -0.00030 0.00070 0.00145
S17 0.00068 0.00013 0.00188
S18 0.00007 -0.00026 0.00224
S19 -0.00017 0.00061 -0.00121
S20 0.00167 -0.00028 0.00010
S21 -0.00034 -0.00169 -0.00098
S22 -0.00034 0.00020 0.00056
S23 0.00108 -0.00130 -0.00306
S24 0.00025 -0.00205 0.00067
S25 -0.02489 0.00040 0.00657
S26 -0.00005 -0.00089 -0.00187
S27 -0.00661 0.00666 -0.00868
S28 -0.00047 0.00015 0.00176
S29 0.00115 0.00109 -0.00035
S30 -0.00065 -0.00029 -0.00095
S31 0.00191 -0.00240 -0.00121
S32 -0.00028 0.00125 0.00111
S33 -0.00140 0.00008 -0.00206
S34 -0.00014 0.00053 0.00085
S35 0.00237 -0.00447 -0.00437
S36 -0.00104 -0.00018 -0.00037
K1 0.00114 0.00021 0.00065
K2 0.00063 -0.00082 -0.00093
K3 0.00075 -0.00025 0.00070
K4 0.00020 0.00073 0.00149
As1 0.00443 -0.00123 0.00126
As2 -0.00030 -0.00285 -0.00098
As3 0.00013 0.00026 -0.00136
As4 0.00012 -0.00171 0.00047
As5 -0.00006 0.00198 0.00046
As6 0.00003 0.00183 -0.00071
As7 -0.00144 0.00062 -0.00192
As8 -0.00067 0.00205 -0.00155
As9 -0.00080 -0.00119 0.00256
As10 0.00109 -0.00004 -0.00106
As11 -0.00037 -0.00128 -0.00064
As12 0.02318 -0.00098 -0.00919
Rb1 0.00010 0.00025 0.00081
Rb2 -0.00100 -0.00019 0.00031
Rb3 0.00045 0.00058 -0.00013
Rb4 0.00630 -0.00065 0.00063
Ag1 0.00131 0.00005 0.00063
Ag2 -0.00061 -0.00009 0.00080
Hg1 -0.00024 -0.00026 0.00091
Hg2 -0.00083 0.00102 -0.00002

S25 moved by -0.01500 0.00005 0.00000
S1 0.00078 0.00229 0.00220
S2 0.00187 -0.00120 -0.00057
S3 0.00097 0.00187 0.00001
S4 0.01103 0.00546 -0.01180
S5 0.00002 -0.00042 0.00080
S6 -0.00170 0.00183 -0.00184
S7 0.00032 0.00063 -0.00187
S8 -0.00048 -0.00093 0.00192
S9 -0.00580 -0.00479 -0.00534
S10 0.00071 0.00226 -0.00156
S11 -0.00044 -0.00126 -0.00137
S12 -0.00174 -0.00046 0.00226
S13 0.00065 0.00061 0.00044
S14 -0.00056 -0.00216 -0.00228
S15 0.00135 -0.00157 0.00265
S16 -0.00025 0.00054 0.00130
S17 0.00070 0.00013 0.00186
S18 0.00007 -0.00013 0.00232
S19 -0.00028 0.00054 -0.00115
S20 0.00178 -0.00031 0.00012
S21 -0.00024 -0.00172 -0.00098
S22 -0.00043 0.00015 0.00052
S23 -0.00065 -0.00141 -0.00186
S24 0.00029 -0.00206 0.00072
S25 0.02587 0.00038 -0.00334
S26 -0.00028 -0.00101 -0.00145
S27 0.00558 -0.00332 0.00868
S28 -0.00061 0.00021 0.00214
S29 0.00109 0.00111 -0.00020
S30 -0.00162 -0.00033 -0.00124
S31 0.00194 -0.00242 -0.00120
S32 -0.00030 0.00128 0.00113
S33 -0.00160 0.00018 -0.00237
S34 0.00001 0.00068 0.00076
S35 -0.00185 0.00529 0.00099
S36 -0.00081 -0.00039 -0.00020
K1 -0.00109 -0.00091 0.00042
K2 0.00085 -0.00037 -0.00053
K3 0.00120 -0.00045 0.00075
K4 0.00007 0.00097 0.00124
As1 -0.00319 -0.00003 0.00144
As2 0.00014 -0.00286 -0.00075
As3 -0.00008 0.00033 -0.00121
As4 0.00034 -0.00209 0.00034
As5 -0.00005 0.00213 0.00049
As6 0.00005 0.00185 -0.00082
As7 -0.00142 0.00060 -0.00195
As8 -0.00027 0.00227 -0.00185
As9 0.00026 -0.00068 0.00132
As10 0.00064 -0.00013 -0.00080
As11 -0.00031 -0.00127 -0.00063
As12 -0.02450 0.00000 0.00836
Rb1 0.00038 0.00005 0.00065
Rb2 -0.00100 -0.00023 0.00032
Rb3 0.00048 0.00062 -0.00014
Rb4 -0.00730 0.00036 0.00048
Ag1 0.00130 -0.00045 0.00101
Ag2 -0.00074 -0.00005 0.00076
Hg1 -0.00030 -0.00024 0.00095
Hg2 -0.00084 0.00102 -0.00007

S25 moved by -0.00301 0.01469 0.00000
S1 0.00123 0.00261 0.00262
S2 0.00092 -0.00110 -0.00018
S3 0.00126 0.00171 0.00045
S4 -0.00289 0.00005 0.00598
S5 0.00000 -0.00065 0.00114
S6 -0.00138 0.00214 -0.00271
S7 0.00026 0.00067 -0.00177
S8 -0.00049 -0.00118 0.00171
S9 0.00151 -0.00037 0.00046
S10 0.00071 0.00230 -0.00153
S11 -0.00031 -0.00085 -0.00157
S12 -0.00168 -0.00023 0.00229
S13 0.00065 0.00078 0.00104
S14 -0.00053 -0.00162 -0.00215
S15 0.00104 -0.00144 0.00269
S16 -0.00057 0.00072 0.00169
S17 0.00067 0.00040 0.00182
S18 0.00005 0.00004 0.00269
S19 -0.00029 0.00056 -0.00110
S20 0.00181 -0.00001 0.00012
S21 -0.00049 -0.00114 -0.00109
S22 -0.00044 0.00032 0.00088
S23 -0.00008 -0.00066 -0.00265
S24 0.00031 -0.00218 0.00063
S25 0.00538 -0.03420 -0.01014
S26 0.00001 -0.00100 -0.00243
S27 0.00782 -0.00467 0.01259
S28 -0.00053 0.00000 0.00165
S29 0.00103 0.00083 -0.00046
S30 -0.00116 -0.00065 -0.00012
S31 0.00195 -0.00244 -0.00118
S32 -0.00031 0.00119 0.00111
S33 -0.00145 0.00036 -0.00218
S34 0.00003 0.00053 0.00056
S35 -0.00432 0.00469 0.00295
S36 -0.00096 -0.00061 -0.00033
K1 0.00051 0.00639 0.00245
K2 0.00042 0.00520 0.00349
K3 0.00099 0.00024 0.00072
K4 0.00022 0.00031 0.00206
As1 -0.00088 -0.00195 0.00049
As2 -0.00003 -0.00314 -0.00046
As3 0.00000 0.00072 -0.00128
As4 0.00008 -0.00170 -0.00111
As5 0.00007 0.00127 0.00056
As6 0.00005 0.00168 -0.00101
As7 -0.00146 0.00018 -0.00204
As8 -0.00016 0.00140 -0.00237
As9 0.00020 -0.00048 0.00274
As10 0.00084 0.00077 -0.00147
As11 -0.00037 -0.00104 -0.00080
As12 -0.00625 0.02411 -0.01874
Rb1 0.00033 -0.00034 0.00057
Rb2 -0.00099 -0.00072 0.00025
Rb3 0.00047 0.00021 0.00018
Rb4 -0.00258 0.00157 0.00026
Ag1 0.00138 -0.00038 0.00126
Ag2 -0.00070 0.00030 0.00063
Hg1 -0.00020 -0.00035 0.00044
Hg2 -0.00072 0.00081 -0.00028

S25 moved by 0.00301 -0.01469 0.00000
S1 0.00105 0.00170 0.00172
S2 -0.00025 -0.00113 -0.00096
S3 0.00048 0.00218 -0.00047
S4 0.00613 0.00229 -0.00704
S5 0.00007 -0.00024 0.00065
S6 -0.00184 0.00136 -0.00062
S7 0.00040 0.00084 -0.00156
S8 -0.00058 -0.00075 0.00206
S9 -0.00520 0.00027 -0.00431
S10 0.00077 0.00227 -0.00155
S11 -0.00052 -0.00171 -0.00124
S12 -0.00181 -0.00076 0.00227
S13 0.00069 0.00052 -0.00019
S14 -0.00059 -0.00261 -0.00235
S15 0.00192 -0.00100 0.00345
S16 0.00002 0.00052 0.00106
S17 0.00071 -0.00014 0.00192
S18 0.00010 -0.00043 0.00188
S19 -0.00016 0.00059 -0.00125
S20 0.00165 -0.00058 0.00009
S21 -0.00009 -0.00228 -0.00087
S22 -0.00033 0.00003 0.00019
S23 0.00054 -0.00207 -0.00228
S24 0.00023 -0.00193 0.00076
S25 -0.00461 0.03463 0.01359
S26 -0.00035 -0.00090 -0.00089
S27 -0.00891 0.00811 -0.01258
S28 -0.00055 0.00037 0.00225
S29 0.00121 0.00136 -0.00009
S30 -0.00111 0.00002 -0.00207
S31 0.00190 -0.00238 -0.00122
S32 -0.00027 0.00134 0.00113
S33 -0.00157 -0.00010 -0.00225
S34 -0.00015 0.00068 0.00105
S35 0.00478 -0.00392 -0.00629
S36 -0.00090 0.00004 -0.00026
K1 -0.00038 -0.00652 -0.00126
K2 0.00106 -0.00656 -0.00520
K3 0.00096 -0.00093 0.00074
K4 0.00005 0.00139 0.00068
As1 0.00210 0.00069 0.00220
As2 -0.00013 -0.00259 -0.00130
As3 0.00005 -0.00014 -0.00129
As4 0.00038 -0.00210 0.00194
As5 -0.00019 0.00285 0.00039
As6 0.00002 0.00199 -0.00051
As7 -0.00140 0.00105 -0.00182
As8 -0.00078 0.00291 -0.00101
As9 -0.00073 -0.00142 0.00115
As10 0.00089 -0.00093 -0.00040
As11 -0.00032 -0.00152 -0.00047
As12 0.00489 -0.02500 0.01783
Rb1 0.00016 0.00065 0.00089
Rb2 -0.00102 0.00031 0.00039
Rb3 0.00046 0.00098 -0.00046
Rb4 0.00177 -0.00196 0.00088
Ag1 0.00123 -0.00002 0.00038
Ag2 -0.00065 -0.00045 0.00093
Hg1 -0.00034 -0.00015 0.00143
Hg2 -0.00096 0.00124 0.00018

S25 moved by -0.00084 -0.00093 0.01495
S1 0.00111 0.00188 0.00027
S2 0.00071 -0.00024 0.00255
S3 0.00008 0.00305 -0.00074
S4 0.00831 0.00783 0.01350
S5 0.00004 -0.00138 0.00295
S6 -0.00189 0.00151 0.00037
S7 0.00081 -0.00064 -0.00062
S8 -0.00124 -0.00038 0.00134
S9 0.00269 0.00448 -0.00195
S10 0.00088 0.00227 -0.00110
S11 -0.00017 -0.00150 -0.00166
S12 -0.00200 -0.00097 0.00243
S13 0.00076 0.00092 -0.00030
S14 -0.00052 -0.00208 -0.00188
S15 0.00117 -0.00131 0.00277
S16 0.00015 0.00123 0.00090
S17 0.00059 0.00010 0.00258
S18 0.00006 0.00045 0.00291
S19 -0.00030 0.00062 -0.00096
S20 0.00179 -0.00068 0.00037
S21 -0.00062 -0.00156 -0.00124
S22 -0.00023 0.00060 0.00174
S23 0.00039 -0.00148 -0.00223
S24 0.00026 -0.00233 0.00140
S25 0.00686 -0.00820 -0.25436
S26 -0.00089 -0.00211 -0.00252
S27 -0.00570 0.00994 0.01293
S28 -0.00053 -0.00005 0.00183
S29 0.00127 0.00042 0.00144
S30 -0.00094 0.00143 0.00054
S31 0.00226 -0.00267 -0.00123
S32 -0.00047 0.00118 0.00151
S33 -0.00121 0.00018 -0.00224
S34 -0.00037 -0.00042 0.00160
S35 -0.00318 0.00606 -0.00138
S36 -0.00010 -0.00039 0.00048
K1 0.00015 0.00202 0.00349
K2 0.00050 0.00200 0.00148
K3 0.00093 0.00032 -0.00066
K4 0.00002 0.00261 0.00011
As1 0.00022 -0.00584 -0.00039
As2 -0.00005 -0.00263 -0.00231
As3 -0.00007 0.00195 -0.00208
As4 0.00105 -0.00377 0.00372
As5 0.00001 0.00175 0.00003
As6 -0.00030 0.00211 -0.00106
As7 -0.00132 0.00080 -0.00236
As8 -0.00038 0.00229 -0.00142
As9 -0.00056 -0.00004 0.00393
As10 0.00075 0.00012 -0.00170
As11 -0.00045 -0.00056 -0.00173
As12 -0.00899 -0.01920 0.21590
Rb1 0.00034 -0.00081 -0.00030
Rb2 -0.00104 -0.00030 0.00082
Rb3 0.00048 0.00061 -0.00037
Rb4 0.00005 0.00099 0.00277
Ag1 0.00096 0.00039 0.00082
Ag2 -0.00103 0.00040 -0.00013
Hg1 -0.00053 -0.00214 0.00047
Hg2 -0.00059 0.00113 -0.00106

S25 moved by 0.00084 0.00093 -0.01495
S1 0.00116 0.00242 0.00405
S2 -0.00003 -0.00198 -0.00364
S3 0.00164 0.00087 0.00070
S4 -0.00480 -0.00531 -0.01409
S5 0.00002 0.00047 -0.00114
S6 -0.00134 0.00197 -0.00371
S7 -0.00015 0.00215 -0.00270
S8 0.00017 -0.00155 0.00239
S9 -0.00627 -0.00442 -0.00191
S10 0.00059 0.00231 -0.00199
S11 -0.00065 -0.00107 -0.00115
S12 -0.00149 -0.00002 0.00212
S13 0.00057 0.00038 0.00116
S14 -0.00060 -0.00214 -0.00263
S15 0.00178 -0.00115 0.00336
S16 -0.00068 0.00002 0.00183
S17 0.00079 0.00016 0.00116
S18 0.00008 -0.00084 0.00166
S19 -0.00015 0.00054 -0.00140
S20 0.00166 0.00009 -0.00015
S21 0.00003 -0.00185 -0.00073
S22 -0.00053 -0.00025 -0.00066
S23 0.00006 -0.00120 -0.00271
S24 0.00028 -0.00178 0.00000
S25 -0.00566 0.00963 0.24041
S26 0.00054 0.00019 -0.00085
S27 0.00437 -0.00629 -0.01253
S28 -0.00056 0.00040 0.00206
S29 0.00098 0.00176 -0.00197
S30 -0.00132 -0.00206 -0.00271
S31 0.00159 -0.00215 -0.00118
S32 -0.00012 0.00134 0.00073
S33 -0.00180 0.00010 -0.00220
S34 0.00025 0.00165 0.00001
S35 0.00361 -0.00513 -0.00205
S36 -0.00175 -0.00018 -0.00108
K1 -0.00009 -0.00265 -0.00241
K2 0.00100 -0.00347 -0.00316
K3 0.00102 -0.00100 0.00211
K4 0.00024 -0.00087 0.00262
As1 0.00100 0.00449 0.00307
As2 -0.00011 -0.00306 0.00055
As3 0.00011 -0.00135 -0.00050
As4 -0.00057 -0.00008 -0.00283
As5 -0.00013 0.00235 0.00093
As6 0.00037 0.00156 -0.00046
As7 -0.00154 0.00042 -0.00151
As8 -0.00055 0.00200 -0.00198
As9 0.00003 -0.00185 0.00004
As10 0.00098 -0.00030 -0.00017
As11 -0.00024 -0.00198 0.00045
As12 0.00711 0.01722 -0.20008
Rb1 0.00015 0.00110 0.00174
Rb2 -0.00097 -0.00012 -0.00019
Rb3 0.00044 0.00058 0.00010
Rb4 -0.00079 -0.00133 -0.00162
Ag1 0.00165 -0.00079 0.00082
Ag2 -0.00032 -0.00054 0.00168
Hg1 0.00000 0.00162 0.00139
Hg2 -0.00108 0.00092 0.00095

S26 moved by 0.01500 -0.00005 0.00000
S1 0.00114 0.00220 0.00219
S2 0.00038 -0.00104 -0.00062
S3 0.00073 0.00197 -0.00007
S4 0.00345 0.00089 -0.00107
S5 0.00003 -0.00042 0.00092
S6 -0.00161 0.00175 -0.00167
S7 0.00033 0.00076 -0.00162
S8 -0.00049 -0.00094 0.00190
S9 -0.00175 0.00042 -0.00115
S10 0.00073 0.00231 -0.00151
S11 -0.00030 -0.00115 -0.00139
S12 -0.00174 -0.00047 0.00229
S13 -0.00097 0.00096 0.00081
S14 -0.00027 -0.00259 -0.00252
S15 0.00571 0.00511 0.00692
S16 -0.00020 0.00057 0.00128
S17 0.00069 0.00011 0.00189
S18 0.00019 -0.00017 0.00240
S19 -0.00020 0.00056 -0.00120
S20 0.00174 -0.00028 0.00011
S21 -0.00042 -0.00156 -0.00111
S22 -0.00035 0.00018 0.00064
S23 -0.00791 -0.00490 0.00907
S24 0.00145 -0.00188 -0.00057
S25 0.00052 0.00070 0.00036
S26 -0.02480 -0.00013 -0.01256
S27 -0.00026 0.00186 0.00007
S28 0.00030 -0.00508 -0.00080
S29 0.00135 0.00109 0.00024
S30 -0.00114 -0.00038 -0.00100
S31 0.00187 -0.00231 -0.00100
S32 -0.00025 0.00106 0.00117
S33 -0.00782 0.00564 -0.00934
S34 -0.00006 0.00061 0.00083
S35 0.00041 0.00046 -0.00201
S36 -0.00093 -0.00032 -0.00029
K1 -0.00001 -0.00040 0.00054
K2 0.00055 -0.00038 -0.00092
K3 0.00027 -0.00126 -0.00018
K4 0.00715 -0.00096 0.00169
As1 0.00027 -0.00086 0.00156
As2 -0.00010 -0.00289 -0.00088
As3 -0.00001 0.00030 -0.00129
As4 0.00026 -0.00204 0.00044
As5 -0.00013 0.00216 0.00120
As6 -0.00007 0.00184 -0.00093
As7 -0.00143 0.00057 -0.00198
As8 0.00375 0.00086 -0.00205
As9 0.02123 -0.00225 0.00860
As10 0.00086 -0.00003 -0.00105
As11 -0.00043 -0.00119 -0.00120
As12 -0.00136 -0.00122 0.00106
Rb1 0.00025 0.00014 0.00072
Rb2 -0.00121 -0.00029 0.00029
Rb3 0.00119 0.00183 -0.00017
Rb4 -0.00035 -0.00011 0.00060
Ag1 0.00131 -0.00020 0.00081
Ag2 -0.00072 -0.00013 0.00086
Hg1 0.00003 -0.00016 0.00075
Hg2 -0.00084 0.00101 -0.00007

S26 moved by -0.01500 0.00005 0.00000
S1 0.00115 0.00211 0.00214
S2 0.00029 -0.00118 -0.00050
S3 0.00101 0.00193 0.00004
S4 -0.00021 0.00150 0.00006
S5 0.00003 -0.00048 0.00089
S6 -0.00162 0.00174 -0.00167
S7 0.00033 0.00074 -0.00172
S8 -0.00059 -0.00099 0.00186
S9 -0.00192 -0.00046 -0.00271
S10 0.00074 0.00226 -0.00157
S11 -0.00053 -0.00142 -0.00142
S12 -0.00175 -0.00052 0.00227
S13 0.00231 0.00033 0.00004
S14 -0.00085 -0.00164 -0.00200
S15 -0.00272 -0.00763 -0.00089
S16 -0.00033 0.00067 0.00146
S17 0.00070 0.00015 0.00184
S18 -0.00005 -0.00023 0.00216
S19 -0.00025 0.00059 -0.00115
S20 0.00172 -0.00031 0.00011
S21 -0.00017 -0.00184 -0.00086
S22 -0.00042 0.00018 0.00043
S23 0.00843 0.00227 -0.01396
S24 -0.00090 -0.00223 0.00199
S25 0.00029 0.00029 0.00176
S26 0.02366 -0.00176 0.00811
S27 -0.00083 0.00155 -0.00006
S28 -0.00143 0.00543 0.00465
S29 0.00089 0.00109 -0.00079
S30 -0.00113 -0.00025 -0.00119
S31 0.00199 -0.00252 -0.00141
S32 -0.00033 0.00146 0.00109
S33 0.00478 -0.00529 0.00500
S34 -0.00007 0.00061 0.00078
S35 0.00008 0.00034 -0.00141
S36 -0.00092 -0.00025 -0.00029
K1 0.00006 -0.00026 0.00054
K2 0.00094 -0.00085 -0.00057
K3 0.00170 0.00051 0.00159
K4 -0.00628 0.00255 0.00111
As1 0.00096 -0.00043 0.00112
As2 -0.00007 -0.00282 -0.00087
As3 0.00006 0.00030 -0.00128
As4 0.00021 -0.00177 0.00040
As5 0.00002 0.00194 -0.00024
As6 0.00014 0.00184 -0.00059
As7 -0.00143 0.00065 -0.00189
As8 -0.00471 0.00344 -0.00136
As9 -0.02162 0.00038 -0.00356
As10 0.00088 -0.00014 -0.00081
As11 -0.00026 -0.00137 -0.00008
As12 -0.00001 0.00010 -0.00075
Rb1 0.00023 0.00016 0.00073
Rb2 -0.00080 -0.00013 0.00034
Rb3 -0.00025 -0.00057 -0.00010
Rb4 -0.00042 -0.00025 0.00056
Ag1 0.00131 -0.00019 0.00083
Ag2 -0.00063 -0.00001 0.00069
Hg1 -0.00057 -0.00035 0.00112
Hg2 -0.00083 0.00103 -0.00003

S26 moved by -0.00301 0.01469 0.00000
S1 0.00118 0.00259 0.00226
S2 0.00036 -0.00089 0.00037
S3 0.00057 0.00253 -0.00022
S4 0.00055 0.00285 -0.00108
S5 0.00006 -0.00041 0.00123
S6 -0.00158 0.00186 -0.00180
S7 0.00031 0.00068 -0.00157
S8 -0.00055 -0.00096 0.00180
S9 -0.00213 -0.00028 -0.00266
S10 0.00075 0.00245 -0.00145
S11 -0.00048 -0.00112 -0.00114
S12 -0.00172 -0.00047 0.00231
S13 0.00126 0.00049 0.00105
S14 -0.00074 -0.00138 -0.00161
S15 0.00552 -0.00085 0.00535
S16 -0.00013 0.00112 0.00126
S17 0.00066 0.00024 0.00150
S18 -0.00007 -0.00047 0.00298
S19 -0.00029 0.00084 -0.00106
S20 0.00173 -0.00020 0.00011
S21 -0.00025 -0.00167 -0.00067
S22 -0.00053 -0.00002 0.00063
S23 -0.00363 -0.00113 0.00511
S24 0.00036 -0.00242 0.00043
S25 0.00044 0.00040 0.00008
S26 0.00540 -0.04237 -0.04050
S27 -0.00022 0.00245 -0.00002
S28 -0.00482 0.00674 0.00708
S29 0.00126 0.00064 0.00023
S30 -0.00117 -0.00065 -0.00127
S31 0.00217 -0.00274 -0.00128
S32 -0.00068 0.00134 0.00119
S33 0.00739 -0.00479 0.01112
S34 -0.00003 0.00058 0.00085
S35 0.00035 0.00015 -0.00229
S36 -0.00098 -0.00033 -0.00027
K1 -0.00001 -0.00087 0.00097
K2 0.00075 0.00000 -0.00083
K3 0.00035 0.00435 0.00684
K4 -0.00316 0.00289 0.00109
As1 0.00087 -0.00160 0.00018
As2 -0.00001 -0.00319 -0.00085
As3 0.00009 0.00028 -0.00151
As4 0.00041 -0.00280 0.00060
As5 0.00008 0.00161 -0.00110
As6 0.00014 0.00207 -0.00092
As7 -0.00131 0.00028 -0.00187
As8 -0.00251 0.00015 -0.00221
As9 -0.00591 0.02153 0.00945
As10 0.00087 0.00007 -0.00123
As11 -0.00052 -0.00082 -0.00078
As12 -0.00020 0.00035 0.00126
Rb1 0.00026 -0.00033 0.00067
Rb2 -0.00089 -0.00087 0.00009
Rb3 0.00125 0.01088 -0.00082
Rb4 -0.00036 -0.00050 0.00116
Ag1 0.00129 -0.00024 0.00079
Ag2 -0.00074 -0.00001 0.00054
Hg1 -0.00025 0.00062 0.00036
Hg2 -0.00081 0.00135 0.00006

S26 moved by 0.00301 -0.01469 0.00000
S1 0.00110 0.00172 0.00208
S2 0.00032 -0.00133 -0.00149
S3 0.00117 0.00136 0.00019
S4 0.00264 -0.00045 0.00007
S5 0.00001 -0.00050 0.00057
S6 -0.00165 0.00163 -0.00154
S7 0.00036 0.00082 -0.00175
S8 -0.00053 -0.00097 0.00195
S9 -0.00153 0.00023 -0.00121
S10 0.00073 0.00212 -0.00163
S11 -0.00035 -0.00144 -0.00167
S12 -0.00177 -0.00052 0.00225
S13 0.00006 0.00081 -0.00017
S14 -0.00038 -0.00284 -0.00291
S15 -0.00255 -0.00156 0.00077
S16 -0.00041 0.00012 0.00148
S17 0.00072 0.00002 0.00224
S18 0.00021 0.00008 0.00160
S19 -0.00016 0.00032 -0.00130
S20 0.00173 -0.00038 0.00011
S21 -0.00033 -0.00174 -0.00130
S22 -0.00023 0.00037 0.00046
S23 0.00409 -0.00154 -0.01002
S24 0.00017 -0.00168 0.00097
S25 0.00037 0.00057 0.00205
S26 -0.00565 0.04067 0.03582
S27 -0.00085 0.00098 0.00003
S28 0.00378 -0.00639 -0.00331
S29 0.00100 0.00156 -0.00076
S30 -0.00109 0.00002 -0.00091
S31 0.00170 -0.00209 -0.00113
S32 0.00009 0.00118 0.00106
S33 -0.01043 0.00505 -0.01558
S34 -0.00010 0.00064 0.00076
S35 0.00014 0.00064 -0.00114
S36 -0.00087 -0.00024 -0.00032
K1 0.00006 0.00021 0.00012
K2 0.00073 -0.00123 -0.00066
K3 0.00161 -0.00501 -0.00520
K4 0.00347 -0.00114 0.00167
As1 0.00036 0.00031 0.00250
As2 -0.00015 -0.00252 -0.00090
As3 -0.00003 0.00031 -0.00106
As4 0.00006 -0.00100 0.00023
As5 -0.00020 0.00249 0.00207
As6 -0.00007 0.00161 -0.00061
As7 -0.00155 0.00094 -0.00200
As8 0.00159 0.00414 -0.00118
As9 0.00534 -0.02316 -0.00436
As10 0.00086 -0.00023 -0.00064
As11 -0.00017 -0.00174 -0.00051
As12 -0.00119 -0.00143 -0.00097
Rb1 0.00022 0.00064 0.00078
Rb2 -0.00112 0.00045 0.00054
Rb3 -0.00041 -0.01031 0.00066
Rb4 -0.00041 0.00015 0.00000
Ag1 0.00132 -0.00015 0.00084
Ag2 -0.00062 -0.00014 0.00102
Hg1 -0.00028 -0.00113 0.00149
Hg2 -0.00086 0.00070 -0.00017

S26 moved by -0.00084 -0.00093 0.01495
S1 0.00118 0.00215 0.00240
S2 0.00042 -0.00109 -0.00099
S3 0.00068 0.00194 -0.00010
S4 0.00178 0.00053 0.00032
S5 0.00000 0.00013 0.00181
S6 -0.00154 0.00176 -0.00116
S7 0.00048 0.00063 -0.00098
S8 -0.00053 -0.00093 0.00157
S9 -0.00216 0.00007 -0.00204
S10 0.00071 0.00239 -0.00142
S11 -0.00004 -0.00077 -0.00203
S12 -0.00176 -0.00048 0.00240
S13 0.00084 0.00093 0.00331
S14 -0.00057 -0.00247 -0.00446
S15 0.00514 0.00281 0.00153
S16 -0.00008 0.00043 0.00119
S17 0.00068 -0.00050 0.00267
S18 -0.00064 -0.00088 0.00461
S19 -0.00037 0.00093 -0.00089
S20 0.00185 -0.00031 0.00023
S21 -0.00074 -0.00074 -0.00166
S22 -0.00030 -0.00021 0.00235
S23 0.00965 0.00718 0.00841
S24 -0.00279 -0.00260 0.00394
S25 0.00018 -0.00034 0.00030
S26 -0.00886 -0.03839 -0.25133
S27 -0.00033 0.00151 0.00039
S28 -0.00332 0.00596 0.00110
S29 0.00246 0.00219 0.00112
S30 -0.00110 -0.00078 0.00100
S31 0.00343 -0.00281 -0.00087
S32 -0.00135 0.00039 0.00217
S33 -0.00631 0.01037 0.01040
S34 -0.00002 0.00076 0.00102
S35 0.00039 0.00035 -0.00176
S36 -0.00106 -0.00041 -0.00017
K1 -0.00002 -0.00036 0.00051
K2 0.00071 -0.00007 -0.00202
K3 0.00038 0.00447 0.00618
K4 0.00088 0.00232 0.00356
As1 0.00069 -0.00056 0.00097
As2 0.00010 -0.00311 -0.00121
As3 0.00004 0.00032 -0.00154
As4 0.00015 -0.00209 0.00000
As5 0.00024 0.00057 0.00376
As6 -0.00038 0.00313 -0.00161
As7 -0.00153 0.00063 -0.00284
As8 -0.00117 -0.00257 -0.00234
As9 0.00521 0.00583 0.21305
As10 0.00084 0.00078 -0.00205
As11 0.00017 -0.00134 -0.00006
As12 -0.00149 0.00002 0.00151
Rb1 0.00025 -0.00006 0.00103
Rb2 -0.00096 -0.00123 -0.00044
Rb3 0.00046 0.00016 0.00140
Rb4 -0.00048 0.00137 -0.00027
Ag1 0.00126 -0.00029 0.00047
Ag2 -0.00081 -0.00114 0.00079
Hg1 -0.00010 0.00066 -0.00169
Hg2 -0.00049 0.00284 -0.00154

S26 moved by 0.00084 0.00093 -0.01495
S1 0.00110 0.00216 0.00195
S2 0.00025 -0.00114 -0.00015
S3 0.00106 0.00195 0.00007
S4 0.00145 0.00181 -0.00131
S5 0.00006 -0.00103 -0.00002
S6 -0.00169 0.00172 -0.00218
S7 0.00019 0.00088 -0.00235
S8 -0.00056 -0.00100 0.00219
S9 -0.00150 -0.00012 -0.00180
S10 0.00076 0.00219 -0.00166
S11 -0.00080 -0.00180 -0.00077
S12 -0.00172 -0.00051 0.00215
S13 0.00048 0.00036 -0.00247
S14 -0.00055 -0.00175 -0.00002
S15 -0.00221 -0.00533 0.00467
S16 -0.00047 0.00081 0.00155
S17 0.00070 0.00076 0.00105
S18 0.00079 0.00048 -0.00005
S19 -0.00008 0.00022 -0.00147
S20 0.00161 -0.00028 -0.00002
S21 0.00018 -0.00269 -0.00029
S22 -0.00047 0.00057 -0.00129
S23 -0.00958 -0.01013 -0.01359
S24 0.00330 -0.00151 -0.00254
S25 0.00063 0.00133 0.00187
S26 0.00955 0.03852 0.26396
S27 -0.00076 0.00189 -0.00038
S28 0.00227 -0.00571 0.00284
S29 -0.00021 0.00001 -0.00167
S30 -0.00117 0.00016 -0.00320
S31 0.00043 -0.00201 -0.00151
S32 0.00076 0.00214 0.00007
S33 0.00353 -0.01045 -0.01520
S34 -0.00011 0.00046 0.00059
S35 0.00009 0.00045 -0.00165
S36 -0.00078 -0.00016 -0.00042
K1 0.00007 -0.00029 0.00057
K2 0.00077 -0.00117 0.00055
K3 0.00154 -0.00483 -0.00438
K4 -0.00064 -0.00063 -0.00081
As1 0.00053 -0.00071 0.00174
As2 -0.00027 -0.00260 -0.00053
As3 0.00001 0.00027 -0.00102
As4 0.00031 -0.00170 0.00083
As5 -0.00037 0.00359 -0.00286
As6 0.00045 0.00054 0.00010
As7 -0.00133 0.00060 -0.00101
As8 0.00025 0.00694 -0.00105
As9 -0.00654 -0.00931 -0.22498
As10 0.00089 -0.00096 0.00019
As11 -0.00088 -0.00119 -0.00118
As12 0.00011 -0.00112 -0.00130
Rb1 0.00023 0.00037 0.00043
Rb2 -0.00105 0.00082 0.00108
Rb3 0.00046 0.00099 -0.00168
Rb4 -0.00028 -0.00177 0.00142
Ag1 0.00135 -0.00011 0.00117
Ag2 -0.00054 0.00100 0.00077
Hg1 -0.00044 -0.00117 0.00357
Hg2 -0.00118 -0.00080 0.00145

S27 moved by 0.01500 -0.00005 0.00000
S1 0.00156 0.00238 0.00224
S2 0.00398 0.00346 0.00164
S3 0.00377 -0.00104 0.00159
S4 0.02594 -0.00160 -0.00226
S5 0.00010 -0.00038 0.00076
S6 -0.00160 0.00180 -0.00183
S7 0.00036 0.00076 -0.00169
S8 -0.00063 -0.00098 0.00179
S9 -0.00563 0.00114 -0.00393
S10 0.00074 0.00236 -0.00138
S11 -0.00094 -0.00105 -0.00116
S12 -0.00182 -0.00057 0.00239
S13 0.00070 0.00040 0.00043
S14 -0.00064 -0.00251 -0.00263
S15 0.00199 -0.00180 0.00349
S16 -0.00087 0.00045 0.00132
S17 0.00063 0.00030 0.00181
S18 0.00010 -0.00019 0.00232
S19 -0.00023 0.00060 -0.00119
S20 0.00165 -0.00027 0.00008
S21 -0.00031 -0.00204 -0.00052
S22 -0.00045 0.00020 0.00057
S23 0.00062 -0.00163 -0.00270
S24 0.00028 -0.00200 0.00075
S25 -0.00560 0.00783 -0.00381
S26 0.00011 -0.00059 -0.00141
S27 -0.09133 0.03653 -0.02803
S28 -0.00080 0.00000 0.00215
S29 0.00104 0.00134 -0.00029
S30 -0.00118 -0.00041 -0.00116
S31 0.00191 -0.00238 -0.00119
S32 -0.00031 0.00121 0.00110
S33 -0.00122 -0.00015 -0.00212
S34 -0.00008 0.00063 0.00079
S35 0.01766 0.00051 0.00518
S36 -0.00096 -0.00029 -0.00028
K1 0.00638 0.00426 -0.00519
K2 0.00068 -0.00070 -0.00073
K3 0.00068 -0.00075 0.00098
K4 0.00022 0.00124 0.00060
As1 -0.00087 -0.00180 0.01478
As2 0.00002 -0.00284 -0.00091
As3 0.00024 0.00026 -0.00120
As4 -0.00110 -0.00097 -0.00244
As5 0.00014 0.00278 0.00066
As6 0.00007 0.00181 -0.00077
As7 -0.00129 0.00049 -0.00193
As8 -0.00074 0.00286 -0.00230
As9 -0.00050 -0.00114 0.00155
As10 0.00088 -0.00011 -0.00090
As11 -0.00031 -0.00123 -0.00073
As12 0.04691 -0.04958 0.01846
Rb1 -0.00017 0.00089 0.00139
Rb2 -0.00095 -0.00010 0.00005
Rb3 0.00044 0.00077 -0.00009
Rb4 0.00112 0.00107 0.00368
Ag1 0.00133 -0.00016 0.00072
Ag2 -0.00066 0.00018 0.00061
Hg1 -0.00026 -0.00020 0.00091
Hg2 -0.00081 0.00094 -0.00003

S27 moved by -0.01500 0.00005 0.00000
S1 0.00071 0.00192 0.00209
S2 -0.00329 -0.00569 -0.00271
S3 -0.00214 0.00506 -0.00168
S4 -0.02220 0.00370 0.00133
S5 -0.00004 -0.00053 0.00105
S6 -0.00163 0.00169 -0.00150
S7 0.00031 0.00074 -0.00163
S8 -0.00045 -0.00095 0.00197
S9 0.00189 -0.00123 -0.00009
S10 0.00074 0.00221 -0.00170
S11 0.00013 -0.00152 -0.00165
S12 -0.00167 -0.00042 0.00217
S13 0.00063 0.00090 0.00042
S14 -0.00048 -0.00171 -0.00187
S15 0.00096 -0.00065 0.00264
S16 0.00038 0.00077 0.00142
S17 0.00075 -0.00004 0.00193
S18 0.00005 -0.00019 0.00224
S19 -0.00022 0.00056 -0.00116
S20 0.00180 -0.00031 0.00014
S21 -0.00027 -0.00136 -0.00145
S22 -0.00032 0.00016 0.00051
S23 -0.00017 -0.00107 -0.00223
S24 0.00026 -0.00211 0.00064
S25 0.00656 -0.00677 0.00613
S26 -0.00046 -0.00134 -0.00193
S27 0.08812 -0.03016 0.02914
S28 -0.00028 0.00036 0.00174
S29 0.00120 0.00085 -0.00024
S30 -0.00109 -0.00021 -0.00102
S31 0.00194 -0.00244 -0.00122
S32 -0.00027 0.00132 0.00115
S33 -0.00179 0.00043 -0.00232
S34 -0.00005 0.00058 0.00082
S35 -0.01743 -0.00013 -0.00952
S36 -0.00088 -0.00028 -0.00031
K1 -0.00620 -0.00472 0.00607
K2 0.00080 -0.00055 -0.00077
K3 0.00128 0.00006 0.00046
K4 0.00005 0.00047 0.00213
As1 0.00209 0.00058 -0.01208
As2 -0.00018 -0.00287 -0.00085
As3 -0.00019 0.00034 -0.00137
As4 0.00159 -0.00293 0.00340
As5 -0.00027 0.00131 0.00029
As6 0.00000 0.00186 -0.00075
As7 -0.00157 0.00073 -0.00194
As8 -0.00019 0.00144 -0.00108
As9 -0.00003 -0.00073 0.00237
As10 0.00085 -0.00006 -0.00097
As11 -0.00038 -0.00132 -0.00055
As12 -0.04663 0.04594 -0.01835
Rb1 0.00065 -0.00058 0.00005
Rb2 -0.00106 -0.00032 0.00059
Rb3 0.00048 0.00042 -0.00018
Rb4 -0.00183 -0.00143 -0.00253
Ag1 0.00128 -0.00023 0.00092
Ag2 -0.00070 -0.00032 0.00094
Hg1 -0.00028 -0.00032 0.00096
Hg2 -0.00086 0.00111 -0.00007

S27 moved by -0.00301 0.01469 0.00000
S1 0.00124 0.00163 0.00268
S2 0.00708 0.00155 0.00191
S3 -0.00253 0.00528 -0.00151
S4 -0.00737 -0.00945 0.00045
S5 0.00000 -0.00070 0.00127
S6 -0.00161 0.00170 -0.00157
S7 0.00028 0.00063 -0.00164
S8 -0.00043 -0.00098 0.00177
S9 -0.00079 0.00093 -0.00213
S10 0.00071 0.00238 -0.00120
S11 0.00011 -0.00157 -0.00193
S12 -0.00186 -0.00069 0.00240
S13 0.00060 0.00106 0.00078
S14 -0.00051 -0.00131 -0.00193
S15 0.00070 -0.00042 0.00263
S16 -0.00007 0.00194 0.00103
S17 0.00064 0.00046 0.00190
S18 0.00008 -0.00005 0.00236
S19 -0.00021 0.00064 -0.00110
S20 0.00169 -0.00027 0.00017
S21 -0.00050 -0.00156 -0.00163
S22 -0.00042 0.00034 0.00062
S23 -0.00052 -0.00047 -0.00235
S24 0.00023 -0.00180 0.00052
S25 0.00651 -0.00643 0.00992
S26 -0.00007 -0.00027 -0.00184
S27 0.04767 -0.10253 -0.03455
S28 -0.00024 0.00049 0.00162
S29 0.00118 0.00123 -0.00091
S30 -0.00112 -0.00035 -0.00088
S31 0.00189 -0.00230 -0.00116
S32 -0.00028 0.00129 0.00110
S33 -0.00185 0.00063 -0.00216
S34 0.00001 0.00044 0.00082
S35 -0.00019 0.03017 0.03355
S36 -0.00089 -0.00038 -0.00020
K1 0.00376 0.00256 -0.00178
K2 0.00077 -0.00058 -0.00103
K3 0.00083 -0.00021 0.00098
K4 -0.00006 -0.00002 0.00278
As1 -0.00343 0.00075 0.01208
As2 -0.00001 -0.00276 -0.00106
As3 -0.00004 0.00060 -0.00157
As4 0.00151 -0.00108 0.00282
As5 -0.00006 0.00096 0.00053
As6 0.00010 0.00161 -0.00082
As7 -0.00130 0.00041 -0.00195
As8 -0.00005 0.00089 -0.00119
As9 0.00021 -0.00058 0.00169
As10 0.00080 0.00010 -0.00100
As11 -0.00044 -0.00139 -0.00044
As12 -0.05186 0.07751 -0.02382
Rb1 0.00042 -0.00046 0.00038
Rb2 -0.00104 -0.00048 0.00051
Rb3 0.00049 0.00003 0.00006
Rb4 0.00074 0.00000 0.00208
Ag1 0.00135 -0.00022 0.00097
Ag2 -0.00082 0.00091 0.00035
Hg1 -0.00021 -0.00033 0.00069
Hg2 -0.00084 0.00051 -0.00009

S27 moved by 0.00301 -0.01469 0.00000
S1 0.00106 0.00264 0.00166
S2 -0.00640 -0.00375 -0.00298
S3 0.00408 -0.00120 0.00142
S4 0.01081 0.01204 -0.00139
S5 0.00006 -0.00020 0.00053
S6 -0.00161 0.00178 -0.00176
S7 0.00039 0.00087 -0.00169
S8 -0.00065 -0.00095 0.00199
S9 -0.00288 -0.00098 -0.00177
S10 0.00077 0.00219 -0.00189
S11 -0.00093 -0.00102 -0.00091
S12 -0.00162 -0.00030 0.00216
S13 0.00073 0.00024 0.00006
S14 -0.00061 -0.00291 -0.00257
S15 0.00225 -0.00202 0.00351
S16 -0.00044 -0.00063 0.00167
S17 0.00074 -0.00020 0.00184
S18 0.00007 -0.00033 0.00220
S19 -0.00024 0.00051 -0.00126
S20 0.00176 -0.00032 0.00005
S21 -0.00008 -0.00187 -0.00035
S22 -0.00034 0.00001 0.00046
S23 0.00097 -0.00225 -0.00259
S24 0.00031 -0.00231 0.00088
S25 -0.00567 0.00727 -0.00791
S26 -0.00027 -0.00165 -0.00148
S27 -0.05309 0.10974 0.03424
S28 -0.00084 -0.00012 0.00228
S29 0.00106 0.00098 0.00036
S30 -0.00115 -0.00027 -0.00131
S31 0.00197 -0.00252 -0.00125
S32 -0.00030 0.00124 0.00115
S33 -0.00116 -0.00035 -0.00228
S34 -0.00014 0.00078 0.00079
S35 0.00091 -0.02962 -0.03634
S36 -0.00095 -0.00019 -0.00039
K1 -0.00367 -0.00323 0.00285
K2 0.00071 -0.00068 -0.00047
K3 0.00112 -0.00049 0.00047
K4 0.00034 0.00174 -0.00007
As1 0.00470 -0.00215 -0.00931
As2 -0.00015 -0.00294 -0.00070
As3 0.00009 0.00000 -0.00100
As4 -0.00098 -0.00275 -0.00180
As5 -0.00007 0.00313 0.00042
As6 -0.00002 0.00206 -0.00070
As7 -0.00156 0.00081 -0.00192
As8 -0.00089 0.00340 -0.00218
As9 -0.00077 -0.00135 0.00222
As10 0.00093 -0.00028 -0.00087
As11 -0.00025 -0.00117 -0.00084
As12 0.05433 -0.08224 0.02373
Rb1 0.00006 0.00077 0.00107
Rb2 -0.00097 0.00007 0.00014
Rb3 0.00043 0.00116 -0.00034
Rb4 -0.00148 -0.00036 -0.00090
Ag1 0.00126 -0.00018 0.00067
Ag2 -0.00054 -0.00105 0.00120
Hg1 -0.00033 -0.00019 0.00119
Hg2 -0.00084 0.00154 -0.00001

S27 moved by -0.00084 -0.00093 0.01495
S1 0.00125 0.00178 0.00225
S2 0.00431 0.00222 -0.00233
S3 0.00062 0.00219 -0.00032
S4 0.00193 0.00187 -0.00552
S5 -0.00010 -0.00050 0.00109
S6 -0.00163 0.00161 -0.00134
S7 0.00037 0.00062 -0.00147
S8 -0.00059 -0.00082 0.00181
S9 -0.00408 0.00106 0.00061
S10 0.00068 0.00233 -0.00135
S11 -0.00023 -0.00140 -0.00144
S12 -0.00185 -0.00071 0.00234
S13 0.00072 0.00054 0.00021
S14 -0.00054 -0.00232 -0.00241
S15 0.00170 -0.00128 0.00346
S16 0.00000 0.00059 0.00091
S17 0.00064 0.00019 0.00192
S18 0.00007 -0.00013 0.00234
S19 -0.00020 0.00057 -0.00122
S20 0.00166 -0.00036 0.00012
S21 0.00005 -0.00227 -0.00079
S22 -0.00039 0.00025 0.00065
S23 0.00094 -0.00185 -0.00287
S24 0.00028 -0.00212 0.00090
S25 -0.00818 0.01149 0.01361
S26 -0.00013 -0.00104 -0.00128
S27 -0.02697 -0.03737 -0.21317
S28 -0.00061 0.00010 0.00210
S29 0.00092 0.00140 -0.00014
S30 -0.00120 -0.00008 -0.00093
S31 0.00193 -0.00244 -0.00119
S32 -0.00024 0.00129 0.00121
S33 -0.00142 0.00017 -0.00240
S34 -0.00012 0.00062 0.00081
S35 0.01394 0.03951 0.17313
S36 -0.00091 -0.00028 -0.00033
K1 -0.00581 -0.00454 0.00454
K2 0.00066 -0.00087 -0.00082
K3 0.00095 -0.00034 0.00105
K4 0.00037 0.00105 0.00062
As1 0.00926 0.00981 0.01134
As2 0.00006 -0.00256 -0.00113
As3 0.00003 0.00041 -0.00141
As4 0.00028 -0.00292 0.00182
As5 -0.00038 0.00240 0.00062
As6 0.00002 0.00186 -0.00078
As7 -0.00130 0.00062 -0.00195
As8 -0.00061 0.00241 -0.00172
As9 -0.00044 -0.00121 0.00239
As10 0.00093 -0.00016 -0.00106
As11 -0.00028 -0.00158 -0.00100
As12 0.01238 -0.02322 0.01092
Rb1 -0.00029 0.00063 0.00140
Rb2 -0.00102 -0.00008 0.00029
Rb3 0.00045 0.00069 -0.00018
Rb4 0.00255 0.00166 0.00408
Ag1 0.00129 -0.00018 0.00060
Ag2 -0.00061 0.00017 0.00066
Hg1 -0.00032 -0.00050 0.00091
Hg2 -0.00080 0.00099 -0.00015

S27 moved by 0.00084 0.00093 -0.01495
S1 0.00101 0.00256 0.00208
S2 -0.00357 -0.00438 0.00133
S3 0.00112 0.00171 0.00031
S4 0.00120 0.00047 0.00451
S5 0.00016 -0.00041 0.00072
S6 -0.00160 0.00188 -0.00200
S7 0.00029 0.00088 -0.00186
S8 -0.00049 -0.00111 0.00195
S9 0.00038 -0.00113 -0.00441
S10 0.00079 0.00224 -0.00173
S11 -0.00060 -0.00116 -0.00137
S12 -0.00164 -0.00029 0.00221
S13 0.00062 0.00076 0.00064
S14 -0.00058 -0.00190 -0.00210
S15 0.00126 -0.00118 0.00268
S16 -0.00054 0.00067 0.00183
S17 0.00075 0.00007 0.00181
S18 0.00008 -0.00026 0.00223
S19 -0.00025 0.00058 -0.00114
S20 0.00179 -0.00023 0.00010
S21 -0.00063 -0.00115 -0.00117
S22 -0.00038 0.00011 0.00043
S23 -0.00050 -0.00084 -0.00207
S24 0.00026 -0.00199 0.00050
S25 0.00898 -0.01045 -0.01180
S26 -0.00021 -0.00088 -0.00205
S27 0.02450 0.03565 0.20147
S28 -0.00048 0.00026 0.00180
S29 0.00132 0.00081 -0.00042
S30 -0.00107 -0.00055 -0.00125
S31 0.00192 -0.00238 -0.00122
S32 -0.00034 0.00124 0.00104
S33 -0.00159 0.00010 -0.00203
S34 -0.00001 0.00060 0.00080
S35 -0.01206 -0.03408 -0.16459
S36 -0.00093 -0.00030 -0.00025
K1 0.00611 0.00409 -0.00361
K2 0.00082 -0.00038 -0.00068
K3 0.00100 -0.00034 0.00042
K4 -0.00010 0.00066 0.00211
As1 -0.00801 -0.01079 -0.00860
As2 -0.00022 -0.00316 -0.00062
As3 0.00002 0.00019 -0.00116
As4 0.00022 -0.00095 -0.00099
As5 0.00026 0.00171 0.00033
As6 0.00005 0.00181 -0.00075
As7 -0.00157 0.00060 -0.00192
As8 -0.00033 0.00189 -0.00168
As9 -0.00008 -0.00068 0.00152
As10 0.00080 0.00000 -0.00081
As11 -0.00041 -0.00099 -0.00028
As12 -0.01384 0.02217 -0.01040
Rb1 0.00078 -0.00034 0.00005
Rb2 -0.00099 -0.00034 0.00035
Rb3 0.00047 0.00050 -0.00010
Rb4 -0.00345 -0.00210 -0.00309
Ag1 0.00132 -0.00021 0.00104
Ag2 -0.00075 -0.00030 0.00089
Hg1 -0.00022 -0.00001 0.00096
Hg2 -0.00088 0.00105 0.00006

S28 moved by 0.01500 -0.00005 0.00000
S1 0.00123 0.00207 0.00258
S2 0.00031 -0.00105 -0.00050
S3 0.00060 0.00147 0.00022
S4 0.00167 0.00155 -0.00060
S5 0.00003 -0.00050 0.00089
S6 -0.00159 0.00170 -0.00160
S7 0.00027 0.00075 -0.00156
S8 -0.00046 -0.00114 0.00187
S9 -0.00190 0.00011 -0.00194
S10 0.00078 0.00228 -0.00147
S11 -0.00016 -0.00103 -0.00163
S12 -0.00175 -0.00049 0.00228
S13 -0.00415 -0.00178 0.00700
S14 -0.00021 -0.00307 -0.00165
S15 0.02520 -0.00734 0.00290
S16 0.00048 0.00095 0.00080
S17 0.00071 0.00018 0.00196
S18 -0.00064 -0.00024 0.00388
S19 -0.00021 0.00008 -0.00158
S20 0.00177 -0.00035 0.00023
S21 0.00061 -0.00170 -0.00044
S22 -0.00117 -0.00005 0.00062
S23 -0.00114 0.00152 0.00189
S24 0.00031 -0.00208 0.00090
S25 0.00048 0.00052 0.00109
S26 0.00069 -0.00518 -0.00469
S27 -0.00080 0.00196 -0.00006
S28 -0.11488 -0.04216 0.01664
S29 0.00110 0.00109 -0.00018
S30 -0.00096 -0.00135 0.00033
S31 0.00188 -0.00231 -0.00120
S32 -0.00030 0.00114 0.00123
S33 0.01751 0.00728 0.02040
S34 0.00013 0.00066 0.00098
S35 0.00028 0.00045 -0.00172
S36 -0.00102 -0.00051 -0.00024
K1 0.00004 -0.00048 0.00055
K2 -0.00017 -0.00075 -0.00038
K3 0.00097 -0.00024 0.00083
K4 -0.00061 0.00020 -0.00015
As1 0.00070 -0.00080 0.00143
As2 -0.00031 -0.00264 -0.00100
As3 0.00000 0.00048 -0.00124
As4 -0.00038 -0.00170 -0.00043
As5 -0.00050 0.00388 0.00125
As6 0.00033 0.00183 -0.00186
As7 -0.00156 0.00053 -0.00200
As8 0.07759 0.04807 -0.04136
As9 -0.00125 0.00244 -0.00567
As10 0.00051 -0.00074 -0.00104
As11 -0.00032 -0.00121 -0.00066
As12 -0.00057 -0.00082 0.00025
Rb1 0.00024 0.00020 0.00076
Rb2 0.00009 -0.00243 -0.00031
Rb3 0.00069 0.00038 -0.00009
Rb4 -0.00035 -0.00039 0.00079
Ag1 0.00133 -0.00019 0.00077
Ag2 -0.00069 -0.00004 0.00077
Hg1 0.00031 0.00006 0.00146
Hg2 -0.00081 0.00095 -0.00030

S28 moved by -0.01500 0.00005 0.00000
S1 0.00105 0.00224 0.00174
S2 0.00036 -0.00117 -0.00061
S3 0.00113 0.00243 -0.00025
S4 0.00156 0.00082 -0.00039
S5 0.00003 -0.00040 0.00091
S6 -0.00164 0.00179 -0.00175
S7 0.00039 0.00076 -0.00176
S8 -0.00062 -0.00079 0.00189
S9 -0.00177 -0.00015 -0.00191
S10 0.00070 0.00229 -0.00161
S11 -0.00067 -0.00154 -0.00117
S12 -0.00174 -0.00050 0.00228
S13 0.00539 0.00310 -0.00611
S14 -0.00091 -0.00116 -0.00283
S15 -0.02270 0.00486 0.00340
S16 -0.00103 0.00028 0.00194
S17 0.00068 0.00008 0.00179
S18 0.00076 -0.00016 0.00073
S19 -0.00024 0.00110 -0.00075
S20 0.00168 -0.00023 -0.00001
S21 -0.00117 -0.00173 -0.00151
S22 0.00039 0.00039 0.00047
S23 0.00150 -0.00427 -0.00696
S24 0.00023 -0.00203 0.00050
S25 0.00034 0.00047 0.00105
S26 -0.00104 0.00328 0.00139
S27 -0.00029 0.00145 0.00007
S28 0.11931 0.04638 -0.01334
S29 0.00115 0.00110 -0.00035
S30 -0.00132 0.00072 -0.00253
S31 0.00198 -0.00252 -0.00120
S32 -0.00028 0.00139 0.00102
S33 -0.02084 -0.00740 -0.02542
S34 -0.00026 0.00056 0.00063
S35 0.00021 0.00035 -0.00170
S36 -0.00083 -0.00006 -0.00034
K1 0.00001 -0.00019 0.00054
K2 0.00164 -0.00050 -0.00106
K3 0.00098 -0.00045 0.00061
K4 0.00086 0.00151 0.00286
As1 0.00053 -0.00049 0.00124
As2 0.00016 -0.00309 -0.00074
As3 0.00005 0.00011 -0.00133
As4 0.00086 -0.00210 0.00128
As5 0.00039 0.00024 -0.00031
As6 -0.00027 0.00185 0.00033
As7 -0.00130 0.00069 -0.00188
As8 -0.08314 -0.04718 0.03905
As9 0.00079 -0.00433 0.00954
As10 0.00124 0.00057 -0.00082
As11 -0.00036 -0.00134 -0.00062
As12 -0.00083 -0.00030 0.00002
Rb1 0.00024 0.00010 0.00068
Rb2 -0.00213 0.00200 0.00095
Rb3 0.00024 0.00083 -0.00021
Rb4 -0.00042 0.00002 0.00037
Ag1 0.00128 -0.00020 0.00087
Ag2 -0.00066 -0.00010 0.00078
Hg1 -0.00083 -0.00051 0.00036
Hg2 -0.00087 0.00110 0.00019

S28 moved by -0.00301 0.01469 0.00000
S1 0.00120 0.00231 0.00262
S2 0.00032 -0.00094 -0.00058
S3 0.00072 0.00363 -0.00036
S4 0.00174 0.00133 -0.00058
S5 0.00007 -0.00025 0.00102
S6 -0.00158 0.00182 -0.00147
S7 0.00063 0.00063 -0.00202
S8 -0.00071 -0.00040 0.00184
S9 -0.00208 0.00021 -0.00202
S10 0.00075 0.00238 -0.00152
S11 -0.00025 -0.00175 -0.00074
S12 -0.00174 -0.00052 0.00231
S13 0.00111 0.00203 0.00510
S14 -0.00075 -0.00208 -0.00320
S15 -0.00616 -0.01092 0.00629
S16 0.00007 0.00074 0.00139
S17 0.00069 0.00004 0.00186
S18 -0.00032 -0.00054 0.00328
S19 -0.00032 0.00059 -0.00115
S20 0.00177 -0.00030 0.00015
S21 0.00007 -0.00108 -0.00119
S22 -0.00055 -0.00008 0.00086
S23 0.00268 -0.00058 -0.00372
S24 -0.00010 -0.00232 0.00102
S25 0.00037 0.00029 0.00083
S26 -0.00551 0.00544 0.00478
S27 -0.00067 0.00192 -0.00005
S28 -0.02059 -0.07523 -0.04913
S29 0.00126 0.00113 -0.00009
S30 -0.00110 0.00111 -0.00320
S31 0.00213 -0.00254 -0.00128
S32 -0.00047 0.00113 0.00107
S33 0.00021 0.03618 0.04310
S34 -0.00007 0.00056 0.00099
S35 0.00031 0.00050 -0.00179
S36 -0.00096 -0.00027 -0.00019
K1 -0.00001 -0.00065 0.00052
K2 0.00085 -0.00045 -0.00091
K3 0.00088 -0.00095 0.00001
K4 -0.00002 0.00150 0.00117
As1 0.00081 -0.00101 0.00133
As2 -0.00003 -0.00304 -0.00108
As3 -0.00010 0.00005 -0.00139
As4 0.00028 -0.00241 -0.00025
As5 -0.00090 0.00220 0.00027
As6 -0.00033 0.00227 -0.00085
As7 -0.00150 0.00053 -0.00199
As8 0.02656 0.03634 -0.02090
As9 0.00661 -0.00361 0.01596
As10 -0.00036 0.00035 -0.00157
As11 -0.00012 -0.00125 -0.00058
As12 -0.00066 -0.00072 0.00056
Rb1 0.00023 -0.00007 0.00093
Rb2 -0.00346 0.00463 0.00219
Rb3 0.00024 0.00134 0.00031
Rb4 -0.00034 -0.00053 0.00056
Ag1 0.00132 -0.00028 0.00062
Ag2 -0.00069 -0.00025 0.00078
Hg1 -0.00068 0.00031 0.00033
Hg2 -0.00080 0.00151 -0.00027

S28 moved by 0.00301 -0.01469 0.00000
S1 0.00108 0.00200 0.00172
S2 0.00035 -0.00128 -0.00054
S3 0.00103 0.00020 0.00036
S4 0.00149 0.00103 -0.00042
S5 0.00000 -0.00065 0.00077
S6 -0.00165 0.00167 -0.00187
S7 0.00004 0.00087 -0.00130
S8 -0.00037 -0.00153 0.00192
S9 -0.00159 -0.00025 -0.00183
S10 0.00073 0.00220 -0.00156
S11 -0.00059 -0.00082 -0.00209
S12 -0.00174 -0.00047 0.00224
S13 0.00014 -0.00090 -0.00427
S14 -0.00037 -0.00215 -0.00130
S15 0.00906 0.00850 -0.00011
S16 -0.00061 0.00051 0.00134
S17 0.00069 0.00022 0.00188
S18 0.00046 0.00016 0.00129
S19 -0.00013 0.00056 -0.00121
S20 0.00168 -0.00028 0.00006
S21 -0.00063 -0.00234 -0.00077
S22 -0.00022 0.00043 0.00022
S23 -0.00224 -0.00210 -0.00131
S24 0.00064 -0.00179 0.00038
S25 0.00045 0.00069 0.00131
S26 0.00509 -0.00728 -0.00801
S27 -0.00042 0.00149 0.00006
S28 0.01953 0.07587 0.05203
S29 0.00099 0.00106 -0.00045
S30 -0.00117 -0.00171 0.00101
S31 0.00173 -0.00229 -0.00112
S32 -0.00011 0.00140 0.00117
S33 -0.00277 -0.03593 -0.04646
S34 -0.00005 0.00066 0.00063
S35 0.00018 0.00029 -0.00163
S36 -0.00089 -0.00030 -0.00039
K1 0.00006 0.00000 0.00057
K2 0.00063 -0.00080 -0.00057
K3 0.00107 0.00026 0.00145
K4 0.00028 0.00021 0.00154
As1 0.00042 -0.00028 0.00135
As2 -0.00014 -0.00267 -0.00067
As3 0.00015 0.00055 -0.00118
As4 0.00017 -0.00140 0.00110
As5 0.00079 0.00192 0.00068
As6 0.00038 0.00139 -0.00070
As7 -0.00137 0.00069 -0.00188
As8 -0.02789 -0.03185 0.01734
As9 -0.00711 0.00160 -0.01179
As10 0.00208 -0.00051 -0.00036
As11 -0.00057 -0.00131 -0.00070
As12 -0.00074 -0.00040 -0.00029
Rb1 0.00025 0.00037 0.00052
Rb2 0.00156 -0.00522 -0.00168
Rb3 0.00069 -0.00014 -0.00060
Rb4 -0.00042 0.00016 0.00060
Ag1 0.00129 -0.00011 0.00101
Ag2 -0.00067 0.00010 0.00078
Hg1 0.00015 -0.00084 0.00151
Hg2 -0.00087 0.00053 0.00017

S28 moved by -0.00084 -0.00093 0.01495
S1 0.00114 0.00232 0.00154
S2 0.00036 -0.00120 -0.00049
S3 0.00070 0.00160 -0.00044
S4 0.00124 0.00104 -0.00016
S5 -0.00002 -0.00046 0.00107
S6 -0.00164 0.00178 -0.00177
S7 0.00008 0.00077 -0.00110
S8 -0.00037 -0.00140 0.00191
S9 -0.00185 -0.00014 -0.00215
S10 0.00070 0.00216 -0.00159
S11 -0.00071 -0.00061 -0.00170
S12 -0.00175 -0.00050 0.00223
S13 0.01380 0.01236 0.00578
S14 -0.00016 -0.00261 -0.00179
S15 -0.00180 0.00340 -0.00391
S16 -0.00107 0.00024 0.00163
S17 0.00069 0.00001 0.00200
S18 -0.00014 -0.00015 0.00291
S19 -0.00032 0.00105 -0.00065
S20 0.00164 -0.00020 -0.00002
S21 -0.00162 -0.00164 -0.00151
S22 -0.00005 0.00029 0.00049
S23 0.00448 -0.00330 -0.00089
S24 0.00014 -0.00206 0.00076
S25 0.00021 0.00016 0.00093
S26 -0.00261 0.00366 -0.00255
S27 -0.00031 0.00138 0.00016
S28 0.02300 -0.04312 -0.20867
S29 0.00113 0.00117 -0.00023
S30 -0.00096 -0.00197 0.00144
S31 0.00193 -0.00238 -0.00122
S32 -0.00029 0.00131 0.00120
S33 0.01400 0.04796 0.15992
S34 -0.00008 0.00066 0.00072
S35 0.00021 0.00029 -0.00175
S36 -0.00093 -0.00019 -0.00033
K1 0.00003 -0.00013 0.00066
K2 0.00088 -0.00103 -0.00068
K3 0.00091 -0.00058 0.00037
K4 0.00019 0.00073 0.00238
As1 0.00061 -0.00050 0.00116
As2 0.00019 -0.00298 -0.00062
As3 0.00018 0.00036 -0.00136
As4 0.00086 -0.00204 0.00157
As5 0.00153 0.00153 0.00211
As6 -0.00026 0.00182 0.00014
As7 -0.00117 0.00085 -0.00202
As8 -0.04613 -0.03348 0.02898
As9 -0.00676 0.01303 0.01129
As10 0.00220 -0.00036 -0.00167
As11 -0.00033 -0.00145 -0.00075
As12 -0.00064 0.00014 0.00025
Rb1 0.00027 0.00026 0.00060
Rb2 -0.00180 0.00125 0.00097
Rb3 0.00049 0.00076 0.00062
Rb4 -0.00046 -0.00007 0.00060
Ag1 0.00127 -0.00021 0.00091
Ag2 -0.00068 -0.00009 0.00072
Hg1 0.00075 -0.00055 0.00205
Hg2 -0.00090 0.00105 -0.00005

S28 moved by 0.00084 0.00093 -0.01495
S1 0.00114 0.00199 0.00280
S2 0.00032 -0.00102 -0.00063
S3 0.00104 0.00231 0.00040
S4 0.00199 0.00132 -0.00083
S5 0.00009 -0.00045 0.00073
S6 -0.00158 0.00170 -0.00157
S7 0.00059 0.00073 -0.00225
S8 -0.00071 -0.00052 0.00184
S9 -0.00182 0.00010 -0.00170
S10 0.00078 0.00241 -0.00149
S11 -0.00013 -0.00194 -0.00111
S12 -0.00173 -0.00049 0.00233
S13 -0.01250 -0.01112 -0.00504
S14 -0.00095 -0.00163 -0.00270
S15 0.00493 -0.00593 0.01002
S16 0.00053 0.00101 0.00110
S17 0.00069 0.00026 0.00173
S18 0.00030 -0.00027 0.00161
S19 -0.00013 0.00011 -0.00170
S20 0.00181 -0.00039 0.00024
S21 0.00102 -0.00176 -0.00046
S22 -0.00072 0.00006 0.00058
S23 -0.00399 0.00053 -0.00399
S24 0.00040 -0.00205 0.00064
S25 0.00060 0.00082 0.00120
S26 0.00224 -0.00557 -0.00071
S27 -0.00077 0.00202 -0.00014
S28 -0.02497 0.03830 0.20244
S29 0.00111 0.00102 -0.00031
S30 -0.00133 0.00139 -0.00370
S31 0.00193 -0.00244 -0.00119
S32 -0.00029 0.00122 0.00104
S33 -0.01575 -0.04246 -0.15403
S34 -0.00005 0.00056 0.00089
S35 0.00028 0.00051 -0.00167
S36 -0.00092 -0.00039 -0.00025
K1 0.00002 -0.00052 0.00043
K2 0.00061 -0.00019 -0.00081
K3 0.00104 -0.00011 0.00109
K4 0.00006 0.00097 0.00035
As1 0.00063 -0.00079 0.00153
As2 -0.00035 -0.00274 -0.00112
As3 -0.00014 0.00023 -0.00121
As4 -0.00039 -0.00177 -0.00073
As5 -0.00160 0.00258 -0.00111
As6 0.00036 0.00187 -0.00169
As7 -0.00169 0.00037 -0.00185
As8 0.04461 0.03753 -0.03246
As9 0.00629 -0.01455 -0.00737
As10 -0.00049 0.00022 -0.00018
As11 -0.00036 -0.00110 -0.00053
As12 -0.00075 -0.00125 0.00002
Rb1 0.00021 0.00005 0.00085
Rb2 -0.00020 -0.00168 -0.00034
Rb3 0.00044 0.00043 -0.00086
Rb4 -0.00030 -0.00031 0.00056
Ag1 0.00134 -0.00018 0.00073
Ag2 -0.00067 -0.00005 0.00084
Hg1 -0.00132 0.00004 -0.00021
Hg2 -0.00077 0.00100 -0.00005

S29 moved by 0.01500 -0.00005 0.00000
S1 0.00116 0.00214 0.00225
S2 0.00071 -0.00160 0.00100
S3 0.00085 0.00186 -0.00002
S4 0.00181 0.00129 -0.00058
S5 0.00449 0.00189 0.00265
S6 -0.00156 0.00161 -0.00160
S7 0.00141 0.00123 -0.00091
S8 -0.00021 -0.00218 0.00521
S9 -0.00196 0.00075 -0.00350
S10 0.00085 0.00188 -0.00149
S11 -0.00041 -0.00126 -0.00146
S12 -0.00180 -0.00048 0.00248
S13 0.00067 0.00064 0.00076
S14 -0.00054 -0.00209 -0.00261
S15 0.00166 -0.00086 0.00328
S16 -0.00025 0.00059 0.00141
S17 0.00097 -0.00235 0.00337
S18 -0.00022 0.00032 0.00175
S19 -0.00030 0.00042 -0.00122
S20 0.00176 -0.00028 0.00023
S21 -0.00025 -0.00170 -0.00099
S22 -0.00067 -0.00057 0.00133
S23 0.00005 -0.00135 -0.00231
S24 0.00262 -0.01636 0.00922
S25 0.00044 0.00040 0.00121
S26 0.00006 -0.00077 -0.00031
S27 -0.00062 0.00175 -0.00019
S28 -0.00057 0.00031 0.00196
S29 -0.06309 -0.00190 -0.03246
S30 -0.00092 -0.00007 -0.00096
S31 0.00290 0.00166 -0.00092
S32 -0.00321 0.00276 -0.00659
S33 -0.00149 0.00018 -0.00221
S34 0.00095 0.00035 -0.00054
S35 0.00083 0.00004 -0.00153
S36 -0.00039 0.00033 -0.00105
K1 0.00004 -0.00029 0.00046
K2 0.00086 -0.00065 -0.00089
K3 0.01650 -0.00051 0.00079
K4 0.00070 -0.00044 0.00074
As1 0.00075 -0.00078 0.00087
As2 0.00009 -0.00249 -0.00069
As3 -0.00125 0.00084 -0.00123
As4 0.00017 -0.00186 0.00032
As5 -0.00020 0.00207 0.00081
As6 0.00202 0.00165 -0.00056
As7 -0.00146 0.00074 -0.00335
As8 -0.00039 0.00182 -0.00178
As9 0.00011 -0.00087 0.00111
As10 -0.00028 -0.00014 -0.00112
As11 0.02414 -0.01572 0.02073
As12 -0.00073 -0.00047 0.00011
Rb1 0.00028 0.00030 0.00094
Rb2 -0.00101 -0.00030 0.00024
Rb3 0.00026 0.00049 0.00034
Rb4 -0.00047 -0.00010 0.00053
Ag1 0.00125 -0.00015 0.00072
Ag2 0.01272 0.02528 0.00920
Hg1 -0.00068 -0.00030 0.00049
Hg2 0.00080 0.00327 -0.00344

S29 moved by -0.01500 0.00005 0.00000
S1 0.00112 0.00217 0.00209
S2 -0.00005 -0.00061 -0.00213
S3 0.00089 0.00203 -0.00001
S4 0.00141 0.00106 -0.00041
S5 -0.00438 -0.00278 -0.00082
S6 -0.00166 0.00188 -0.00174
S7 -0.00075 0.00028 -0.00243
S8 -0.00087 0.00026 -0.00142
S9 -0.00171 -0.00081 -0.00033
S10 0.00063 0.00269 -0.00159
S11 -0.00042 -0.00131 -0.00135
S12 -0.00169 -0.00051 0.00208
S13 0.00067 0.00066 0.00010
S14 -0.00058 -0.00213 -0.00189
S15 0.00130 -0.00161 0.00285
S16 -0.00029 0.00065 0.00134
S17 0.00042 0.00256 0.00038
S18 0.00036 -0.00071 0.00282
S19 -0.00015 0.00073 -0.00114
S20 0.00170 -0.00031 -0.00001
S21 -0.00033 -0.00171 -0.00098
S22 -0.00010 0.00092 -0.00024
S23 0.00039 -0.00135 -0.00262
S24 -0.00216 0.01217 -0.00774
S25 0.00038 0.00058 0.00092
S26 -0.00041 -0.00114 -0.00303
S27 -0.00046 0.00166 0.00021
S28 -0.00052 0.00005 0.00193
S29 0.06704 0.00305 0.03188
S30 -0.00135 -0.00055 -0.00123
S31 0.00097 -0.00649 -0.00148
S32 0.00261 -0.00028 0.00884
S33 -0.00152 0.00009 -0.00222
S34 -0.00109 0.00087 0.00217
S35 -0.00036 0.00078 -0.00192
S36 -0.00146 -0.00090 0.00047
K1 0.00001 -0.00037 0.00063
K2 0.00062 -0.00059 -0.00059
K3 -0.01564 -0.00016 0.00064
K4 -0.00045 0.00220 0.00200
As1 0.00044 -0.00051 0.00182
As2 -0.00025 -0.00322 -0.00106
As3 0.00131 -0.00024 -0.00135
As4 0.00029 -0.00195 0.00053
As5 0.00008 0.00205 0.00014
As6 -0.00195 0.00202 -0.00096
As7 -0.00140 0.00048 -0.00054
As8 -0.00055 0.00249 -0.00161
As9 -0.00065 -0.00102 0.00281
As10 0.00202 -0.00003 -0.00074
As11 -0.02523 0.01350 -0.02239
As12 -0.00066 -0.00064 0.00017
Rb1 0.00020 0.00001 0.00051
Rb2 -0.00100 -0.00012 0.00039
Rb3 0.00066 0.00071 -0.00062
Rb4 -0.00030 -0.00027 0.00063
Ag1 0.00136 -0.00024 0.00092
Ag2 -0.01414 -0.02459 -0.00737
Hg1 0.00014 -0.00021 0.00138
Hg2 -0.00249 -0.00126 0.00332

S29 moved by -0.00301 0.01469 0.00000
S1 0.00118 0.00243 0.00211
S2 0.00194 0.00498 -0.00343
S3 0.00088 0.00239 -0.00004
S4 0.00172 0.00187 -0.00038
S5 -0.00094 0.00274 0.00159
S6 -0.00150 0.00195 -0.00142
S7 0.00114 -0.00063 0.00011
S8 -0.00141 -0.00126 0.00217
S9 -0.00030 0.00041 -0.00442
S10 0.00091 0.00306 -0.00117
S11 -0.00027 -0.00102 -0.00141
S12 -0.00166 -0.00051 0.00212
S13 0.00069 0.00084 -0.00029
S14 -0.00050 -0.00134 -0.00107
S15 0.00151 -0.00116 0.00312
S16 -0.00022 0.00103 0.00132
S17 0.00081 0.00322 0.00039
S18 0.00066 0.00070 0.00031
S19 -0.00053 0.00128 -0.00075
S20 0.00185 0.00016 0.00014
S21 -0.00051 -0.00132 -0.00096
S22 -0.00124 0.00079 -0.00087
S23 0.00013 -0.00163 -0.00226
S24 -0.01200 0.01777 -0.00586
S25 0.00039 0.00024 0.00037
S26 -0.00021 -0.00145 -0.00088
S27 -0.00029 0.00187 0.00036
S28 -0.00054 0.00019 0.00202
S29 0.01011 -0.15143 0.06341
S30 -0.00118 -0.00213 -0.00150
S31 0.00176 0.00304 -0.00013
S32 0.00239 0.00702 -0.00770
S33 -0.00154 0.00000 -0.00217
S34 -0.00100 0.00016 0.00138
S35 -0.00132 0.00182 -0.00315
S36 0.00031 -0.00102 -0.00051
K1 0.00002 -0.00063 0.00082
K2 0.00078 0.00008 -0.00016
K3 -0.00284 0.00156 0.00066
K4 -0.00097 0.00816 0.00509
As1 0.00128 -0.00052 0.00296
As2 -0.00008 -0.00425 -0.00168
As3 -0.00064 -0.00005 -0.00251
As4 0.00027 -0.00255 0.00069
As5 -0.00002 0.00129 -0.00078
As6 0.00227 -0.00049 0.00018
As7 -0.00157 -0.00039 -0.00021
As8 -0.00043 0.00225 -0.00129
As9 -0.00004 -0.00070 0.00165
As10 0.00080 0.00207 0.00042
As11 -0.01548 0.07725 -0.06568
As12 -0.00073 -0.00039 0.00066
Rb1 0.00016 -0.00085 0.00056
Rb2 -0.00098 -0.00064 0.00049
Rb3 0.00056 0.00004 -0.00102
Rb4 -0.00042 0.00002 0.00073
Ag1 0.00121 -0.00028 0.00068
Ag2 0.02012 0.02772 0.01226
Hg1 -0.00026 -0.00008 0.00257
Hg2 -0.00418 -0.00369 0.00236

S29 moved by 0.00301 -0.01469 0.00000
S1 0.00110 0.00187 0.00223
S2 -0.00125 -0.00711 0.00227
S3 0.00085 0.00150 0.00001
S4 0.00151 0.00050 -0.00061
S5 0.00097 -0.00364 0.00016
S6 -0.00173 0.00153 -0.00191
S7 -0.00046 0.00213 -0.00344
S8 0.00030 -0.00068 0.00154
S9 -0.00335 -0.00047 0.00055
S10 0.00058 0.00150 -0.00191
S11 -0.00056 -0.00154 -0.00140
S12 -0.00182 -0.00048 0.00244
S13 0.00065 0.00045 0.00116
S14 -0.00062 -0.00289 -0.00346
S15 0.00145 -0.00129 0.00302
S16 -0.00032 0.00021 0.00142
S17 0.00057 -0.00304 0.00336
S18 -0.00052 -0.00110 0.00429
S19 0.00008 -0.00013 -0.00160
S20 0.00160 -0.00075 0.00008
S21 -0.00007 -0.00209 -0.00100
S22 0.00049 -0.00043 0.00196
S23 0.00031 -0.00107 -0.00267
S24 0.01288 -0.02234 0.00751
S25 0.00042 0.00074 0.00178
S26 -0.00012 -0.00045 -0.00242
S27 -0.00080 0.00154 -0.00034
S28 -0.00054 0.00017 0.00188
S29 -0.01028 0.15685 -0.06930
S30 -0.00108 0.00152 -0.00068
S31 0.00202 -0.00802 -0.00226
S32 -0.00298 -0.00469 0.01026
S33 -0.00147 0.00027 -0.00226
S34 0.00087 0.00107 0.00024
S35 0.00179 -0.00098 -0.00030
S36 -0.00212 0.00046 -0.00012
K1 0.00003 -0.00002 0.00026
K2 0.00070 -0.00132 -0.00134
K3 0.00484 -0.00230 0.00080
K4 0.00128 -0.00676 -0.00263
As1 -0.00004 -0.00076 -0.00028
As2 -0.00009 -0.00145 -0.00006
As3 0.00068 0.00062 -0.00002
As4 0.00019 -0.00125 0.00014
As5 -0.00010 0.00283 0.00174
As6 -0.00224 0.00421 -0.00172
As7 -0.00130 0.00163 -0.00369
As8 -0.00051 0.00206 -0.00211
As9 -0.00048 -0.00119 0.00223
As10 0.00093 -0.00227 -0.00231
As11 0.01552 -0.08357 0.06894
As12 -0.00066 -0.00073 -0.00040
Rb1 0.00033 0.00116 0.00089
Rb2 -0.00103 0.00023 0.00014
Rb3 0.00037 0.00116 0.00077
Rb4 -0.00034 -0.00039 0.00042
Ag1 0.00140 -0.00011 0.00097
Ag2 -0.02019 -0.02626 -0.01001
Hg1 -0.00028 -0.00042 -0.00073
Hg2 0.00260 0.00578 -0.00248

S29 moved by -0.00084 -0.00093 0.01495
S1 0.00112 0.00208 0.00293
S2 0.00081 -0.00474 0.00131
S3 0.00095 0.00164 0.00011
S4 0.00154 0.00044 -0.00096
S5 0.00246 0.00136 -0.00195
S6 -0.00153 0.00189 -0.00125
S7 0.00174 0.00185 -0.00071
S8 0.00048 -0.00267 0.00686
S9 -0.00332 -0.00154 0.00075
S10 0.00074 0.00237 -0.00163
S11 -0.00051 -0.00123 -0.00135
S12 -0.00176 -0.00052 0.00222
S13 0.00062 0.00046 0.00150
S14 -0.00061 -0.00191 -0.00295
S15 0.00152 -0.00076 0.00344
S16 -0.00030 0.00035 0.00151
S17 0.00070 -0.00016 0.00171
S18 -0.00010 -0.00040 0.00294
S19 -0.00029 0.00081 -0.00114
S20 0.00187 -0.00039 0.00005
S21 -0.00014 -0.00179 -0.00095
S22 0.00040 -0.00086 0.00110
S23 0.00001 -0.00134 -0.00230
S24 0.00767 -0.00525 -0.00742
S25 0.00033 0.00031 0.00279
S26 0.00033 -0.00033 -0.00035
S27 -0.00058 0.00105 0.00009
S28 -0.00046 0.00037 0.00200
S29 -0.02767 0.07450 -0.12097
S30 -0.00120 -0.00051 -0.00025
S31 0.00260 -0.00201 -0.00280
S32 -0.00705 -0.00484 -0.00229
S33 -0.00160 0.00032 -0.00213
S34 -0.00115 0.00097 0.00224
S35 0.00126 -0.00035 -0.00058
S36 -0.00142 -0.00087 0.00151
K1 0.00005 -0.00004 -0.00011
K2 0.00075 -0.00051 -0.00170
K3 0.00063 -0.00120 0.00186
K4 -0.00054 0.00381 0.00534
As1 -0.00014 -0.00067 0.00080
As2 -0.00005 -0.00332 -0.00090
As3 -0.00023 -0.00206 0.00109
As4 -0.00001 -0.00151 -0.00046
As5 -0.00009 0.00210 0.00104
As6 -0.00001 0.00241 -0.00138
As7 -0.00150 0.00081 -0.00186
As8 -0.00037 0.00155 -0.00224
As9 0.00024 -0.00094 0.00036
As10 0.00041 0.00063 -0.00177
As11 0.01957 -0.07701 0.10883
As12 -0.00061 0.00013 -0.00161
Rb1 0.00019 0.00052 0.00134
Rb2 -0.00100 -0.00015 -0.00010
Rb3 0.00043 0.00081 0.00060
Rb4 -0.00036 -0.00034 -0.00039
Ag1 0.00127 -0.00033 0.00041
Ag2 0.00562 0.01405 0.00827
Hg1 -0.00048 0.00042 -0.00018
Hg2 -0.00124 0.00254 -0.00036

S29 moved by 0.00084 0.00093 -0.01495
S1 0.00116 0.00223 0.00140
S2 -0.00016 0.00249 -0.00240
S3 0.00079 0.00225 -0.00014
S4 0.00169 0.00193 -0.00002
S5 -0.00238 -0.00230 0.00368
S6 -0.00170 0.00160 -0.00211
S7 -0.00108 -0.00032 -0.00263
S8 -0.00146 0.00074 -0.00296
S9 -0.00031 0.00153 -0.00464
S10 0.00073 0.00219 -0.00146
S11 -0.00032 -0.00133 -0.00146
S12 -0.00173 -0.00047 0.00233
S13 0.00072 0.00083 -0.00064
S14 -0.00051 -0.00233 -0.00157
S15 0.00144 -0.00170 0.00269
S16 -0.00024 0.00089 0.00123
S17 0.00069 0.00042 0.00203
S18 0.00024 0.00000 0.00163
S19 -0.00016 0.00033 -0.00122
S20 0.00159 -0.00019 0.00016
S21 -0.00044 -0.00163 -0.00102
S22 -0.00116 0.00121 -0.00001
S23 0.00043 -0.00136 -0.00263
S24 -0.00700 0.00113 0.00866
S25 0.00049 0.00068 -0.00065
S26 -0.00068 -0.00158 -0.00300
S27 -0.00051 0.00238 -0.00009
S28 -0.00063 -0.00001 0.00190
S29 0.02853 -0.06724 0.11724
S30 -0.00107 -0.00010 -0.00194
S31 0.00126 -0.00280 0.00037
S32 0.00635 0.00724 0.00449
S33 -0.00141 -0.00004 -0.00231
S34 0.00099 0.00026 -0.00059
S35 -0.00077 0.00115 -0.00286
S36 -0.00050 0.00031 -0.00199
K1 0.00000 -0.00061 0.00120
K2 0.00073 -0.00073 0.00021
K3 0.00144 0.00047 -0.00043
K4 0.00083 -0.00231 -0.00272
As1 0.00138 -0.00062 0.00185
As2 -0.00011 -0.00238 -0.00084
As3 0.00028 0.00262 -0.00359
As4 0.00047 -0.00229 0.00129
As5 -0.00003 0.00202 -0.00008
As6 0.00009 0.00128 -0.00015
As7 -0.00136 0.00042 -0.00201
As8 -0.00058 0.00277 -0.00116
As9 -0.00077 -0.00094 0.00356
As10 0.00133 -0.00082 -0.00011
As11 -0.01906 0.06968 -0.10657
As12 -0.00079 -0.00127 0.00189
Rb1 0.00029 -0.00021 0.00011
Rb2 -0.00101 -0.00026 0.00073
Rb3 0.00049 0.00040 -0.00086
Rb4 -0.00041 -0.00003 0.00154
Ag1 0.00134 -0.00006 0.00124
Ag2 -0.00694 -0.01411 -0.00691
Hg1 -0.00006 -0.00092 0.00204
Hg2 -0.00044 -0.00047 0.00026

S30 moved by 0.01500 -0.00005 0.00000
S1 0.00117 0.00220 0.00227
S2 0.00027 -0.00106 -0.00059
S3 0.00086 0.00197 -0.00001
S4 0.00154 0.00118 -0.00037
S5 -0.00117 -0.00027 0.00075
S6 -0.00181 0.00200 -0.00167
S7 -0.00392 0.00163 0.00704
S8 0.00025 -0.00651 0.00180
S9 -0.00176 0.00009 -0.00181
S10 0.00091 0.00258 -0.00134
S11 -0.00043 -0.00126 -0.00138
S12 -0.00185 -0.00042 0.00224
S13 0.00019 0.00169 0.00017
S14 -0.00056 -0.00210 -0.00221
S15 0.00159 -0.00116 0.00243
S16 -0.00027 0.00061 0.00138
S17 0.00050 0.00043 0.00197
S18 0.00435 -0.00341 -0.00168
S19 -0.00003 0.00032 -0.00142
S20 0.00158 -0.00028 0.00005
S21 -0.00029 -0.00167 -0.00099
S22 0.00541 0.00339 0.00669
S23 0.00025 -0.00134 -0.00267
S24 0.00025 -0.00239 0.00083
S25 0.00089 0.00057 0.00129
S26 -0.00018 -0.00100 -0.00163
S27 -0.00059 0.00171 -0.00006
S28 -0.00034 0.00025 0.00216
S29 0.00134 0.00109 -0.00032
S30 -0.02464 -0.00561 -0.00780
S31 0.00197 -0.00184 -0.00102
S32 -0.00004 0.00120 0.00086
S33 -0.00151 0.00012 -0.00210
S34 -0.00464 0.00073 -0.00995
S35 0.00028 0.00034 -0.00177
S36 0.00076 0.00676 -0.00092
K1 0.00004 -0.00037 0.00052
K2 0.00221 -0.00056 -0.00081
K3 0.00110 -0.00030 0.00088
K4 0.00011 0.00087 0.00136
As1 0.00068 -0.00068 0.00130
As2 -0.00059 -0.00284 -0.00082
As3 0.00366 -0.00074 -0.00135
As4 0.00021 -0.00194 0.00031
As5 -0.00005 0.00201 0.00044
As6 -0.00211 0.00034 0.00275
As7 -0.00128 0.00036 -0.00169
As8 -0.00094 0.00245 -0.00148
As9 -0.00020 -0.00088 0.00192
As10 0.02071 -0.00189 0.00358
As11 -0.00094 -0.00113 -0.00064
As12 -0.00038 -0.00052 -0.00001
Rb1 0.00022 0.00012 0.00071
Rb2 -0.00098 -0.00014 0.00018
Rb3 0.00048 0.00061 -0.00018
Rb4 -0.00097 -0.00041 0.00036
Ag1 0.00130 -0.00027 0.00078
Ag2 -0.00051 -0.00010 0.00097
Hg1 -0.00208 0.00429 0.00152
Hg2 -0.00003 0.00116 -0.00083

S30 moved by -0.01500 0.00005 0.00000
S1 0.00111 0.00211 0.00207
S2 0.00041 -0.00116 -0.00052
S3 0.00088 0.00192 -0.00002
S4 0.00169 0.00119 -0.00062
S5 0.00123 -0.00063 0.00104
S6 -0.00141 0.00148 -0.00167
S7 0.00457 -0.00013 -0.01035
S8 -0.00129 0.00458 0.00195
S9 -0.00191 -0.00013 -0.00204
S10 0.00057 0.00199 -0.00174
S11 -0.00040 -0.00130 -0.00143
S12 -0.00163 -0.00057 0.00231
S13 0.00114 -0.00041 0.00074
S14 -0.00055 -0.00213 -0.00229
S15 0.00135 -0.00128 0.00369
S16 -0.00027 0.00063 0.00136
S17 0.00088 -0.00017 0.00177
S18 -0.00423 0.00299 0.00623
S19 -0.00041 0.00083 -0.00094
S20 0.00187 -0.00031 0.00017
S21 -0.00029 -0.00174 -0.00098
S22 -0.00616 -0.00306 -0.00565
S23 0.00020 -0.00136 -0.00226
S24 0.00030 -0.00172 0.00057
S25 -0.00007 0.00042 0.00085
S26 -0.00016 -0.00092 -0.00169
S27 -0.00049 0.00169 0.00007
S28 -0.00071 0.00011 0.00174
S29 0.00090 0.00109 -0.00022
S30 0.02220 0.00513 0.00485
S31 0.00189 -0.00297 -0.00140
S32 -0.00054 0.00132 0.00139
S33 -0.00150 0.00015 -0.00233
S34 0.00455 0.00052 0.01156
S35 0.00021 0.00046 -0.00165
S36 -0.00264 -0.00730 0.00032
K1 0.00001 -0.00029 0.00056
K2 -0.00080 -0.00068 -0.00073
K3 0.00086 -0.00039 0.00057
K4 0.00016 0.00085 0.00137
As1 0.00055 -0.00062 0.00138
As2 0.00042 -0.00287 -0.00093
As3 -0.00360 0.00134 -0.00124
As4 0.00025 -0.00187 0.00053
As5 -0.00007 0.00210 0.00051
As6 0.00217 0.00331 -0.00429
As7 -0.00158 0.00086 -0.00218
As8 0.00001 0.00187 -0.00194
As9 -0.00033 -0.00100 0.00198
As10 -0.01890 0.00135 -0.00462
As11 0.00024 -0.00142 -0.00064
As12 -0.00101 -0.00058 0.00028
Rb1 0.00026 0.00018 0.00074
Rb2 -0.00103 -0.00028 0.00045
Rb3 0.00044 0.00059 -0.00010
Rb4 0.00021 -0.00003 0.00076
Ag1 0.00131 -0.00013 0.00086
Ag2 -0.00084 -0.00004 0.00059
Hg1 0.00165 -0.00450 0.00046
Hg2 -0.00165 0.00088 0.00073

S30 moved by -0.00301 0.01469 0.00000
S1 0.00116 0.00317 0.00276
S2 0.00017 -0.00072 -0.00076
S3 0.00082 0.00213 -0.00007
S4 0.00154 0.00103 -0.00033
S5 0.00060 0.00080 -0.00042
S6 -0.00137 0.00236 -0.00169
S7 0.00344 0.00559 -0.01786
S8 -0.00522 0.00738 0.00239
S9 -0.00175 0.00015 -0.00168
S10 0.00134 0.00326 -0.00097
S11 -0.00041 -0.00090 -0.00142
S12 -0.00215 0.00000 0.00246
S13 0.00156 0.00565 0.00060
S14 -0.00054 -0.00185 -0.00198
S15 0.00263 -0.00031 0.00121
S16 -0.00007 0.00088 0.00128
S17 0.00059 0.00089 0.00218
S18 -0.00897 0.00402 0.00877
S19 -0.00150 0.00191 -0.00003
S20 0.00224 0.00034 0.00043
S21 -0.00031 -0.00130 -0.00105
S22 0.00715 0.00392 0.00949
S23 0.00016 -0.00162 -0.00225
S24 0.00025 -0.00342 0.00106
S25 0.00033 0.00014 0.00271
S26 -0.00023 -0.00130 -0.00217
S27 -0.00064 0.00164 0.00024
S28 -0.00158 0.00134 0.00030
S29 0.00131 -0.00068 -0.00056
S30 -0.00195 -0.12802 0.04431
S31 0.00439 -0.00357 -0.00120
S32 -0.00146 -0.00014 0.00079
S33 -0.00133 -0.00024 -0.00215
S34 -0.00194 0.00383 -0.01017
S35 0.00028 0.00066 -0.00157
S36 0.00317 0.00594 -0.00143
K1 0.00005 -0.00087 0.00042
K2 0.00034 0.00214 -0.00015
K3 0.00102 0.00043 0.00136
K4 0.00016 0.00121 0.00128
As1 0.00057 -0.00091 0.00167
As2 0.00067 -0.00588 -0.00221
As3 -0.00011 -0.00431 -0.00182
As4 0.00003 -0.00261 -0.00038
As5 -0.00006 0.00155 0.00040
As6 -0.00208 0.00162 -0.00274
As7 -0.00123 -0.00142 -0.00313
As8 -0.00014 0.00271 0.00121
As9 -0.00033 -0.00046 0.00208
As10 -0.00322 0.04675 -0.04345
As11 0.00012 0.00202 0.00056
As12 -0.00060 -0.00004 -0.00124
Rb1 0.00019 -0.00051 0.00077
Rb2 -0.00105 -0.00141 0.00072
Rb3 0.00045 0.00048 -0.00019
Rb4 -0.00018 0.01298 0.00775
Ag1 0.00116 -0.00056 0.00038
Ag2 -0.00065 0.00011 0.00084
Hg1 0.00309 0.03294 0.00754
Hg2 0.00008 0.00108 -0.00289

S30 moved by 0.00301 -0.01469 0.00000
S1 0.00113 0.00114 0.00158
S2 0.00050 -0.00150 -0.00036
S3 0.00092 0.00176 0.00004
S4 0.00169 0.00134 -0.00066
S5 -0.00052 -0.00169 0.00221
S6 -0.00185 0.00112 -0.00165
S7 -0.00280 -0.00392 0.01425
S8 0.00405 -0.00917 0.00130
S9 -0.00192 -0.00019 -0.00217
S10 0.00015 0.00132 -0.00211
S11 -0.00042 -0.00166 -0.00138
S12 -0.00134 -0.00098 0.00211
S13 -0.00026 -0.00456 0.00033
S14 -0.00058 -0.00238 -0.00253
S15 0.00031 -0.00217 0.00498
S16 -0.00048 0.00036 0.00146
S17 0.00080 -0.00062 0.00157
S18 0.00931 -0.00448 -0.00433
S19 0.00104 -0.00074 -0.00232
S20 0.00122 -0.00092 -0.00021
S21 -0.00027 -0.00211 -0.00092
S22 -0.00795 -0.00355 -0.00847
S23 0.00028 -0.00108 -0.00270
S24 0.00030 -0.00069 0.00034
S25 0.00049 0.00083 -0.00059
S26 -0.00011 -0.00061 -0.00118
S27 -0.00045 0.00177 -0.00023
S28 0.00052 -0.00103 0.00364
S29 0.00094 0.00286 0.00002
S30 -0.00005 0.12868 -0.04303
S31 -0.00055 -0.00124 -0.00121
S32 0.00088 0.00266 0.00146
S33 -0.00168 0.00051 -0.00230
S34 0.00184 -0.00253 0.01166
S35 0.00021 0.00014 -0.00185
S36 -0.00493 -0.00647 0.00078
K1 0.00000 0.00021 0.00067
K2 0.00115 -0.00339 -0.00134
K3 0.00093 -0.00112 0.00009
K4 0.00011 0.00051 0.00145
As1 0.00066 -0.00038 0.00102
As2 -0.00082 0.00014 0.00045
As3 0.00014 0.00488 -0.00075
As4 0.00043 -0.00120 0.00122
As5 -0.00006 0.00256 0.00055
As6 0.00215 0.00203 0.00127
As7 -0.00165 0.00264 -0.00073
As8 -0.00082 0.00159 -0.00465
As9 -0.00021 -0.00142 0.00184
As10 0.00500 -0.04633 0.03943
As11 -0.00081 -0.00456 -0.00183
As12 -0.00080 -0.00107 0.00153
Rb1 0.00029 0.00081 0.00068
Rb2 -0.00095 0.00099 -0.00009
Rb3 0.00047 0.00071 -0.00008
Rb4 -0.00056 -0.01275 -0.00618
Ag1 0.00145 0.00016 0.00126
Ag2 -0.00071 -0.00026 0.00072
Hg1 -0.00405 -0.03595 -0.00682
Hg2 -0.00175 0.00097 0.00278

S30 moved by -0.00084 -0.00093 0.01495
S1 0.00119 0.00266 0.00148
S2 0.00047 -0.00109 0.00059
S3 0.00097 0.00200 -0.00004
S4 0.00164 0.00135 -0.00044
S5 0.00016 -0.00109 0.00198
S6 -0.00139 0.00086 -0.00242
S7 0.00542 -0.00653 -0.00080
S8 0.00078 -0.00277 -0.00083
S9 -0.00197 0.00042 -0.00170
S10 0.00058 0.00188 -0.00165
S11 -0.00046 -0.00160 -0.00126
S12 -0.00160 -0.00071 0.00201
S13 0.00014 -0.00277 0.00297
S14 -0.00051 -0.00215 -0.00131
S15 -0.00003 -0.00303 0.00616
S16 -0.00043 0.00068 0.00143
S17 0.00066 0.00035 0.00180
S18 -0.00256 0.00149 0.00098
S19 0.00004 -0.00002 -0.00156
S20 0.00144 -0.00033 0.00005
S21 -0.00026 -0.00198 -0.00085
S22 0.00691 0.00318 0.00558
S23 0.00003 -0.00230 -0.00294
S24 0.00069 -0.00179 0.00222
S25 0.00053 0.00153 0.00264
S26 -0.00007 -0.00110 0.00046
S27 -0.00060 0.00191 0.00016
S28 0.00094 -0.00176 0.00459
S29 0.00123 0.00082 0.00058
S30 -0.00551 0.04868 -0.16841
S31 0.00287 -0.00282 -0.00153
S32 -0.00010 0.00161 0.00117
S33 -0.00164 -0.00086 -0.00254
S34 -0.00559 -0.00591 0.00468
S35 0.00036 0.00071 -0.00151
S36 -0.00215 -0.00320 -0.00255
K1 0.00007 -0.00057 0.00095
K2 0.00079 -0.00074 0.00219
K3 0.00106 -0.00025 -0.00036
K4 0.00003 0.00073 0.00033
As1 0.00063 -0.00139 0.00060
As2 -0.00033 -0.00162 -0.00039
As3 -0.00044 0.00272 -0.00170
As4 0.00037 -0.00202 0.00103
As5 -0.00014 0.00234 -0.00052
As6 -0.00194 0.00124 0.00122
As7 -0.00127 0.00088 -0.00146
As8 -0.00061 0.00285 -0.00186
As9 -0.00023 0.00002 -0.00016
As10 0.00205 -0.05706 0.13912
As11 -0.00127 -0.00096 -0.00176
As12 -0.00073 -0.00074 -0.00168
Rb1 0.00025 0.00022 0.00015
Rb2 -0.00101 0.00014 0.00110
Rb3 0.00053 0.00074 -0.00098
Rb4 -0.00032 0.00501 0.00438
Ag1 0.00113 -0.00008 0.00142
Ag2 -0.00085 0.00032 0.00038
Hg1 0.00076 0.02181 0.00946
Hg2 -0.00071 0.00006 -0.00069

S30 moved by 0.00084 0.00093 -0.01495
S1 0.00109 0.00166 0.00287
S2 0.00021 -0.00113 -0.00171
S3 0.00077 0.00190 0.00001
S4 0.00159 0.00101 -0.00056
S5 -0.00010 0.00019 -0.00020
S6 -0.00184 0.00265 -0.00092
S7 -0.00491 0.00824 -0.00254
S8 -0.00189 0.00087 0.00463
S9 -0.00170 -0.00046 -0.00215
S10 0.00090 0.00271 -0.00142
S11 -0.00037 -0.00096 -0.00155
S12 -0.00189 -0.00027 0.00256
S13 0.00120 0.00414 -0.00212
S14 -0.00061 -0.00208 -0.00320
S15 0.00296 0.00055 0.00002
S16 -0.00011 0.00056 0.00131
S17 0.00072 -0.00008 0.00195
S18 0.00267 -0.00186 0.00368
S19 -0.00050 0.00119 -0.00079
S20 0.00202 -0.00025 0.00018
S21 -0.00032 -0.00143 -0.00112
S22 -0.00780 -0.00289 -0.00451
S23 0.00041 -0.00042 -0.00201
S24 -0.00016 -0.00234 -0.00083
S25 0.00029 -0.00054 -0.00050
S26 -0.00027 -0.00082 -0.00379
S27 -0.00048 0.00149 -0.00015
S28 -0.00200 0.00209 -0.00065
S29 0.00101 0.00136 -0.00113
S30 0.00362 -0.05469 0.17403
S31 0.00098 -0.00197 -0.00088
S32 -0.00049 0.00089 0.00108
S33 -0.00137 0.00111 -0.00191
S34 0.00561 0.00735 -0.00315
S35 0.00013 0.00010 -0.00191
S36 0.00035 0.00268 0.00199
K1 -0.00002 -0.00010 0.00013
K2 0.00070 -0.00047 -0.00366
K3 0.00089 -0.00044 0.00183
K4 0.00023 0.00099 0.00241
As1 0.00060 0.00010 0.00209
As2 0.00017 -0.00414 -0.00136
As3 0.00050 -0.00217 -0.00087
As4 0.00008 -0.00180 -0.00020
As5 0.00002 0.00176 0.00147
As6 0.00202 0.00245 -0.00282
As7 -0.00159 0.00031 -0.00243
As8 -0.00033 0.00147 -0.00149
As9 -0.00029 -0.00188 0.00405
As10 -0.00053 0.06204 -0.14886
As11 0.00060 -0.00157 0.00050
As12 -0.00067 -0.00037 0.00195
Rb1 0.00023 0.00008 0.00130
Rb2 -0.00101 -0.00057 -0.00047
Rb3 0.00040 0.00046 0.00071
Rb4 -0.00043 -0.00523 -0.00322
Ag1 0.00148 -0.00032 0.00022
Ag2 -0.00050 -0.00046 0.00118
Hg1 -0.00135 -0.02270 -0.00762
Hg2 -0.00095 0.00200 0.00056

S31 moved by 0.01500 -0.00005 0.00000
S1 0.00111 0.00228 0.00230
S2 0.00033 -0.00087 -0.00057
S3 0.00092 0.00210 0.00002
S4 0.00160 0.00114 -0.00047
S5 0.00001 -0.00087 0.00084
S6 -0.00150 0.00121 -0.00127
S7 0.00176 -0.00067 -0.00320
S8 -0.00130 -0.00108 0.00165
S9 -0.00174 -0.00002 -0.00188
S10 0.00039 0.00239 -0.00180
S11 -0.00041 -0.00128 -0.00131
S12 -0.00100 -0.00136 0.00147
S13 0.00117 0.00063 0.00175
S14 -0.00057 -0.00191 -0.00174
S15 0.00149 -0.00092 0.00321
S16 -0.00030 0.00073 0.00141
S17 0.00284 0.00465 0.00223
S18 -0.00325 0.00976 -0.00093
S19 0.00069 0.00022 -0.00230
S20 0.00261 -0.00206 0.00044
S21 -0.00034 -0.00169 -0.00092
S22 0.02190 -0.00313 0.00956
S23 0.00011 -0.00137 -0.00240
S24 0.00721 -0.00276 0.00243
S25 0.00039 0.00051 0.00141
S26 -0.00023 -0.00073 -0.00015
S27 -0.00056 0.00166 0.00001
S28 -0.00060 0.00037 0.00196
S29 0.00208 0.00117 0.00046
S30 -0.00107 0.00224 0.00002
S31 -0.10548 0.02334 0.05445
S32 0.03060 0.01730 -0.04189
S33 -0.00143 0.00020 -0.00213
S34 -0.00019 0.00039 0.00094
S35 0.00017 0.00040 -0.00167
S36 -0.00050 -0.00011 -0.00049
K1 0.00002 -0.00033 0.00043
K2 0.00110 -0.00056 -0.00044
K3 0.00037 0.00081 0.00068
K4 0.00043 0.00067 0.00136
As1 0.00059 -0.00062 0.00136
As2 -0.00059 -0.00193 -0.00077
As3 0.00017 0.00055 -0.00185
As4 0.00023 -0.00205 0.00037
As5 -0.00002 0.00188 0.00001
As6 0.04117 -0.04894 -0.01021
As7 -0.00147 -0.00090 0.00118
As8 -0.00044 0.00151 -0.00216
As9 0.00000 -0.00140 0.00125
As10 0.00228 -0.00441 -0.00068
As11 0.00325 0.00165 -0.01185
As12 -0.00068 -0.00051 -0.00016
Rb1 0.00008 0.00009 0.00101
Rb2 -0.00099 -0.00009 0.00000
Rb3 0.00036 0.00029 -0.00073
Rb4 -0.00032 -0.00035 0.00052
Ag1 0.00140 -0.00021 0.00088
Ag2 -0.00053 0.00033 0.00090
Hg1 -0.00366 0.00085 -0.00416
Hg2 0.00032 0.00181 0.00165

S31 moved by -0.01500 0.00005 0.00000
S1 0.00117 0.00203 0.00204
S2 0.00035 -0.00135 -0.00055
S3 0.00082 0.00179 -0.00005
S4 0.00163 0.00122 -0.00052
S5 0.00005 -0.00003 0.00096
S6 -0.00173 0.00228 -0.00208
S7 -0.00116 0.00225 -0.00007
S8 0.00022 -0.00087 0.00212
S9 -0.00192 -0.00002 -0.00198
S10 0.00110 0.00218 -0.00128
S11 -0.00042 -0.00128 -0.00150
S12 -0.00249 0.00036 0.00309
S13 0.00017 0.00066 -0.00088
S14 -0.00055 -0.00232 -0.00277
S15 0.00146 -0.00154 0.00293
S16 -0.00024 0.00051 0.00134
S17 -0.00149 -0.00448 0.00148
S18 0.00359 -0.01012 0.00542
S19 -0.00115 0.00094 -0.00005
S20 0.00083 0.00149 -0.00023
S21 -0.00024 -0.00172 -0.00104
S22 -0.02235 0.00311 -0.00826
S23 0.00034 -0.00133 -0.00253
S24 -0.00678 -0.00130 -0.00110
S25 0.00042 0.00047 0.00073
S26 -0.00011 -0.00118 -0.00318
S27 -0.00053 0.00175 0.00001
S28 -0.00049 -0.00001 0.00194
S29 0.00017 0.00108 -0.00100
S30 -0.00117 -0.00283 -0.00220
S31 0.10880 -0.02598 -0.05626
S32 -0.03168 -0.01474 0.04346
S33 -0.00158 0.00007 -0.00230
S34 0.00006 0.00078 0.00062
S35 0.00032 0.00040 -0.00175
S36 -0.00135 -0.00044 -0.00009
K1 0.00003 -0.00032 0.00065
K2 0.00038 -0.00067 -0.00101
K3 0.00158 -0.00150 0.00077
K4 -0.00017 0.00105 0.00138
As1 0.00064 -0.00068 0.00132
As2 0.00043 -0.00380 -0.00098
As3 -0.00013 0.00004 -0.00073
As4 0.00023 -0.00175 0.00047
As5 -0.00010 0.00224 0.00094
As6 -0.04028 0.05056 0.00901
As7 -0.00139 0.00214 -0.00508
As8 -0.00050 0.00280 -0.00124
As9 -0.00053 -0.00048 0.00266
As10 -0.00052 0.00423 -0.00118
As11 -0.00389 -0.00406 0.01040
As12 -0.00072 -0.00060 0.00044
Rb1 0.00041 0.00022 0.00044
Rb2 -0.00102 -0.00033 0.00064
Rb3 0.00057 0.00091 0.00046
Rb4 -0.00045 -0.00002 0.00064
Ag1 0.00121 -0.00018 0.00076
Ag2 -0.00083 -0.00047 0.00065
Hg1 0.00310 -0.00135 0.00595
Hg2 -0.00213 0.00016 -0.00187

S31 moved by -0.00301 0.01469 0.00000
S1 0.00118 0.00212 0.00208
S2 0.00038 -0.00026 -0.00084
S3 0.00087 0.00201 -0.00003
S4 0.00161 0.00137 -0.00055
S5 0.00011 0.00013 0.00121
S6 -0.00182 0.00243 -0.00225
S7 -0.00134 0.00238 0.00035
S8 -0.00077 -0.00148 0.00195
S9 -0.00168 -0.00007 -0.00211
S10 0.00090 0.00242 -0.00126
S11 -0.00036 -0.00128 -0.00141
S12 -0.00219 -0.00038 0.00234
S13 0.00044 0.00051 0.00025
S14 -0.00054 -0.00201 -0.00159
S15 0.00138 -0.00134 0.00300
S16 -0.00028 0.00077 0.00140
S17 0.00181 0.00191 0.00320
S18 0.00776 -0.00539 -0.00241
S19 -0.00128 0.00135 0.00002
S20 -0.00046 0.00176 -0.00089
S21 -0.00034 -0.00164 -0.00090
S22 -0.01143 -0.00856 -0.00484
S23 0.00030 -0.00135 -0.00246
S24 0.00010 -0.00126 -0.00039
S25 0.00042 0.00046 0.00074
S26 -0.00006 -0.00130 -0.00238
S27 -0.00051 0.00183 -0.00001
S28 -0.00043 0.00004 0.00198
S29 0.00493 0.00745 0.00058
S30 -0.00057 -0.00188 -0.00176
S31 0.04506 -0.13196 0.03791
S32 0.01194 0.03582 -0.03641
S33 -0.00160 0.00014 -0.00221
S34 -0.00109 0.00296 0.00231
S35 0.00006 0.00033 -0.00173
S36 -0.00089 -0.00141 0.00024
K1 0.00003 -0.00041 0.00073
K2 0.00082 -0.00046 -0.00086
K3 0.00132 -0.00066 0.00042
K4 0.00015 0.00171 0.00138
As1 0.00066 -0.00075 0.00152
As2 0.00077 -0.00409 -0.00121
As3 -0.00021 -0.00003 -0.00164
As4 0.00023 -0.00204 0.00058
As5 -0.00020 0.00199 -0.00017
As6 -0.05504 0.09049 0.01343
As7 -0.00044 0.00155 -0.00147
As8 -0.00048 0.00238 -0.00168
As9 -0.00037 -0.00074 0.00233
As10 -0.00138 0.00424 -0.00045
As11 -0.00123 0.00017 -0.01172
As12 -0.00070 -0.00053 0.00041
Rb1 0.00017 -0.00028 0.00028
Rb2 -0.00101 0.00002 0.00046
Rb3 0.00029 0.00077 -0.00029
Rb4 -0.00043 -0.00010 0.00059
Ag1 0.00120 -0.00027 0.00078
Ag2 -0.00078 -0.00126 0.00007
Hg1 0.00165 -0.00111 0.00213
Hg2 0.00338 0.00278 0.00126

S31 moved by 0.00301 -0.01469 0.00000
S1 0.00110 0.00219 0.00226
S2 0.00030 -0.00196 -0.00027
S3 0.00087 0.00189 0.00000
S4 0.00162 0.00099 -0.00045
S5 -0.00004 -0.00103 0.00058
S6 -0.00140 0.00105 -0.00109
S7 0.00196 -0.00081 -0.00365
S8 -0.00030 -0.00046 0.00182
S9 -0.00199 0.00003 -0.00174
S10 0.00058 0.00216 -0.00183
S11 -0.00047 -0.00129 -0.00140
S12 -0.00129 -0.00061 0.00222
S13 0.00089 0.00078 0.00061
S14 -0.00058 -0.00222 -0.00292
S15 0.00158 -0.00112 0.00313
S16 -0.00026 0.00047 0.00134
S17 -0.00045 -0.00164 0.00054
S18 -0.00767 0.00484 0.00701
S19 0.00084 -0.00018 -0.00240
S20 0.00394 -0.00238 0.00112
S21 -0.00023 -0.00177 -0.00107
S22 0.01091 0.00903 0.00603
S23 0.00015 -0.00135 -0.00247
S24 0.00051 -0.00283 0.00176
S25 0.00040 0.00053 0.00139
S26 -0.00029 -0.00061 -0.00096
S27 -0.00058 0.00158 0.00002
S28 -0.00066 0.00032 0.00192
S29 -0.00270 -0.00523 -0.00114
S30 -0.00165 0.00124 -0.00041
S31 -0.04555 0.13201 -0.04047
S32 -0.01196 -0.03342 0.03761
S33 -0.00141 0.00013 -0.00222
S34 0.00096 -0.00168 -0.00064
S35 0.00043 0.00047 -0.00169
S36 -0.00097 0.00083 -0.00080
K1 0.00002 -0.00025 0.00036
K2 0.00067 -0.00077 -0.00063
K3 0.00064 -0.00004 0.00103
K4 0.00010 0.00000 0.00138
As1 0.00057 -0.00054 0.00116
As2 -0.00093 -0.00163 -0.00053
As3 0.00026 0.00062 -0.00092
As4 0.00023 -0.00177 0.00026
As5 0.00009 0.00213 0.00112
As6 0.05883 -0.09152 -0.01384
As7 -0.00245 -0.00034 -0.00240
As8 -0.00047 0.00193 -0.00172
As9 -0.00016 -0.00114 0.00158
As10 0.00302 -0.00438 -0.00141
As11 0.00061 -0.00287 0.01034
As12 -0.00070 -0.00058 -0.00013
Rb1 0.00031 0.00059 0.00118
Rb2 -0.00100 -0.00045 0.00018
Rb3 0.00064 0.00044 0.00002
Rb4 -0.00033 -0.00027 0.00057
Ag1 0.00141 -0.00012 0.00086
Ag2 -0.00059 0.00112 0.00149
Hg1 -0.00226 0.00063 -0.00030
Hg2 -0.00513 -0.00071 -0.00140

S31 moved by -0.00084 -0.00093 0.01495
S1 0.00116 0.00213 0.00211
S2 0.00032 -0.00117 -0.00037
S3 0.00087 0.00190 -0.00002
S4 0.00161 0.00122 -0.00045
S5 0.00005 -0.00027 0.00093
S6 -0.00166 0.00205 -0.00189
S7 -0.00009 0.00104 -0.00171
S8 -0.00060 -0.00091 0.00207
S9 -0.00191 0.00004 -0.00192
S10 0.00075 0.00231 -0.00131
S11 -0.00042 -0.00131 -0.00140
S12 -0.00186 -0.00053 0.00211
S13 0.00094 0.00094 0.00021
S14 -0.00066 -0.00223 -0.00262
S15 0.00148 -0.00124 0.00301
S16 -0.00026 0.00054 0.00135
S17 0.00149 0.00181 0.00288
S18 0.00135 -0.01069 0.01638
S19 -0.00058 0.00065 -0.00053
S20 0.00090 0.00060 -0.00029
S21 -0.00034 -0.00166 -0.00105
S22 0.00488 -0.00469 0.00247
S23 0.00023 -0.00139 -0.00249
S24 0.00141 -0.00326 0.00148
S25 0.00041 0.00051 0.00104
S26 0.00003 -0.00099 -0.00141
S27 -0.00053 0.00175 0.00003
S28 -0.00055 0.00009 0.00192
S29 0.00113 0.00190 -0.00187
S30 -0.00099 -0.00035 -0.00143
S31 0.05957 0.05243 -0.18221
S32 -0.05008 -0.04848 0.15997
S33 -0.00154 0.00022 -0.00235
S34 -0.00072 0.00275 0.00137
S35 0.00032 0.00046 -0.00173
S36 -0.00120 0.00006 0.00049
K1 0.00003 -0.00033 0.00059
K2 0.00071 -0.00034 -0.00111
K3 0.00161 -0.00167 0.00125
K4 0.00040 0.00102 0.00156
As1 0.00058 -0.00071 0.00113
As2 0.00022 -0.00333 -0.00096
As3 0.00031 -0.00014 -0.00130
As4 0.00022 -0.00184 0.00044
As5 0.00013 0.00213 0.00077
As6 -0.00581 0.01439 0.00283
As7 -0.00080 0.00113 -0.00177
As8 -0.00047 0.00220 -0.00157
As9 -0.00013 -0.00107 0.00198
As10 -0.00063 0.00228 0.00078
As11 -0.00978 -0.01180 -0.00135
As12 -0.00070 -0.00060 0.00016
Rb1 0.00018 0.00006 0.00052
Rb2 -0.00104 -0.00032 0.00062
Rb3 0.00055 0.00077 0.00032
Rb4 -0.00038 -0.00017 0.00057
Ag1 0.00125 -0.00027 0.00080
Ag2 -0.00081 -0.00045 0.00077
Hg1 -0.00238 -0.00020 0.00022
Hg2 0.00177 0.00301 -0.00006

S31 moved by 0.00084 0.00093 -0.01495
S1 0.00112 0.00219 0.00223
S2 0.00035 -0.00103 -0.00076
S3 0.00086 0.00200 -0.00001
S4 0.00162 0.00115 -0.00055
S5 0.00001 -0.00063 0.00087
S6 -0.00156 0.00144 -0.00145
S7 0.00075 0.00047 -0.00162
S8 -0.00048 -0.00101 0.00167
S9 -0.00176 -0.00008 -0.00194
S10 0.00073 0.00227 -0.00177
S11 -0.00041 -0.00125 -0.00141
S12 -0.00162 -0.00046 0.00244
S13 0.00039 0.00035 0.00063
S14 -0.00046 -0.00200 -0.00187
S15 0.00148 -0.00123 0.00313
S16 -0.00029 0.00070 0.00139
S17 -0.00010 -0.00154 0.00087
S18 -0.00130 0.01034 -0.01155
S19 0.00013 0.00051 -0.00183
S20 0.00256 -0.00119 0.00051
S21 -0.00024 -0.00175 -0.00092
S22 -0.00576 0.00501 -0.00147
S23 0.00022 -0.00131 -0.00245
S24 -0.00086 -0.00090 -0.00010
S25 0.00041 0.00047 0.00109
S26 -0.00037 -0.00093 -0.00194
S27 -0.00056 0.00166 -0.00001
S28 -0.00054 0.00027 0.00197
S29 0.00118 0.00043 0.00134
S30 -0.00130 -0.00029 -0.00075
S31 -0.06006 -0.06337 0.19082
S32 0.05408 0.05667 -0.16869
S33 -0.00147 0.00005 -0.00208
S34 0.00059 -0.00150 0.00026
S35 0.00017 0.00034 -0.00169
S36 -0.00063 -0.00064 -0.00109
K1 0.00002 -0.00034 0.00050
K2 0.00078 -0.00088 -0.00035
K3 0.00034 0.00099 0.00019
K4 -0.00015 0.00071 0.00121
As1 0.00065 -0.00058 0.00156
As2 -0.00038 -0.00240 -0.00079
As3 -0.00027 0.00074 -0.00126
As4 0.00024 -0.00197 0.00040
As5 -0.00025 0.00198 0.00018
As6 0.00601 -0.01062 -0.00455
As7 -0.00208 0.00008 -0.00209
As8 -0.00047 0.00213 -0.00182
As9 -0.00041 -0.00081 0.00194
As10 0.00235 -0.00244 -0.00267
As11 0.00904 0.00942 -0.00002
As12 -0.00069 -0.00051 0.00012
Rb1 0.00030 0.00023 0.00092
Rb2 -0.00097 -0.00011 0.00003
Rb3 0.00038 0.00043 -0.00060
Rb4 -0.00039 -0.00020 0.00059
Ag1 0.00136 -0.00013 0.00084
Ag2 -0.00055 0.00029 0.00078
Hg1 0.00176 -0.00030 0.00168
Hg2 -0.00353 -0.00095 -0.00006

S32 moved by 0.01500 -0.00005 0.00000
S1 0.00120 0.00223 0.00222
S2 0.00035 -0.00103 -0.00063
S3 0.00081 0.00196 -0.00006
S4 0.00161 0.00121 -0.00050
S5 0.00012 -0.00038 0.00095
S6 -0.00155 0.00191 -0.00163
S7 0.00123 0.00050 -0.00273
S8 0.00186 0.00164 0.00221
S9 -0.00192 -0.00002 -0.00194
S10 0.00082 0.00232 -0.00139
S11 -0.00037 -0.00121 -0.00145
S12 -0.00194 -0.00032 0.00249
S13 0.00068 0.00072 -0.00015
S14 -0.00068 -0.00213 -0.00235
S15 0.00143 -0.00152 0.00293
S16 -0.00022 0.00067 0.00134
S17 0.00072 -0.00026 0.00225
S18 -0.00107 -0.00197 0.00321
S19 -0.00045 0.00112 -0.00067
S20 0.00156 0.00028 0.00021
S21 -0.00032 -0.00163 -0.00098
S22 -0.00105 -0.00063 -0.00037
S23 0.00030 -0.00139 -0.00250
S24 0.01769 -0.00256 -0.00409
S25 0.00042 0.00047 0.00089
S26 -0.00014 -0.00133 -0.00274
S27 -0.00056 0.00171 0.00005
S28 -0.00055 -0.00001 0.00194
S29 -0.00173 0.00334 -0.00698
S30 -0.00089 -0.00145 -0.00096
S31 0.03319 0.01606 -0.05009
S32 -0.08785 -0.05677 0.02201
S33 -0.00153 0.00009 -0.00223
S34 -0.00024 0.00053 0.00064
S35 0.00036 0.00046 -0.00172
S36 -0.00090 -0.00081 -0.00085
K1 0.00001 -0.00038 0.00055
K2 0.00078 -0.00029 -0.00069
K3 0.00130 -0.00074 0.00027
K4 0.00117 0.00165 -0.00129
As1 0.00061 -0.00064 0.00141
As2 0.00038 -0.00360 -0.00107
As3 -0.00130 0.00031 -0.00028
As4 0.00021 -0.00200 0.00041
As5 -0.00017 0.00171 0.00033
As6 -0.00073 0.00751 0.00324
As7 -0.00135 0.00007 -0.00252
As8 -0.00049 0.00251 -0.00147
As9 -0.00047 -0.00069 0.00280
As10 -0.00021 0.00173 -0.00015
As11 0.04232 0.02956 0.03902
As12 -0.00070 -0.00059 0.00029
Rb1 0.00025 -0.00006 0.00065
Rb2 -0.00102 -0.00047 0.00050
Rb3 -0.00003 0.00063 -0.00057
Rb4 -0.00039 -0.00013 0.00057
Ag1 0.00118 -0.00022 0.00062
Ag2 -0.00088 -0.00113 0.00105
Hg1 -0.00078 -0.00045 0.00236
Hg2 -0.00006 0.00392 -0.00241

S32 moved by -0.01500 0.00005 0.00000
S1 0.00108 0.00209 0.00212
S2 0.00032 -0.00119 -0.00050
S3 0.00093 0.00194 0.00003
S4 0.00162 0.00115 -0.00050
S5 -0.00005 -0.00052 0.00085
S6 -0.00167 0.00157 -0.00171
S7 -0.00057 0.00100 -0.00059
S8 -0.00296 -0.00357 0.00155
S9 -0.00174 -0.00002 -0.00192
S10 0.00065 0.00226 -0.00169
S11 -0.00046 -0.00135 -0.00135
S12 -0.00154 -0.00067 0.00206
S13 0.00066 0.00057 0.00101
S14 -0.00043 -0.00210 -0.00215
S15 0.00153 -0.00094 0.00321
S16 -0.00032 0.00058 0.00141
S17 0.00066 0.00052 0.00148
S18 0.00121 0.00162 0.00133
S19 0.00000 0.00003 -0.00169
S20 0.00190 -0.00087 0.00001
S21 -0.00025 -0.00178 -0.00098
S22 0.00031 0.00099 0.00148
S23 0.00014 -0.00131 -0.00243
S24 -0.01708 -0.00133 0.00554
S25 0.00040 0.00051 0.00125
S26 -0.00022 -0.00056 -0.00058
S27 -0.00053 0.00169 -0.00004
S28 -0.00053 0.00037 0.00196
S29 0.00408 -0.00092 0.00649
S30 -0.00138 0.00083 -0.00123
S31 -0.02909 -0.02091 0.04831
S32 0.08508 0.05679 -0.02113
S33 -0.00148 0.00018 -0.00221
S34 0.00011 0.00070 0.00096
S35 0.00012 0.00034 -0.00170
S36 -0.00094 0.00024 0.00027
K1 0.00004 -0.00028 0.00053
K2 0.00070 -0.00094 -0.00081
K3 0.00063 0.00010 0.00118
K4 -0.00093 0.00009 0.00397
As1 0.00063 -0.00065 0.00128
As2 -0.00054 -0.00211 -0.00067
As3 0.00135 0.00029 -0.00230
As4 0.00025 -0.00181 0.00043
As5 0.00004 0.00241 0.00061
As6 0.00081 -0.00390 -0.00489
As7 -0.00151 0.00116 -0.00135
As8 -0.00045 0.00180 -0.00193
As9 -0.00005 -0.00121 0.00111
As10 0.00198 -0.00194 -0.00173
As11 -0.04118 -0.02997 -0.03950
As12 -0.00069 -0.00052 -0.00002
Rb1 0.00023 0.00037 0.00080
Rb2 -0.00099 0.00005 0.00013
Rb3 0.00096 0.00056 0.00030
Rb4 -0.00038 -0.00024 0.00058
Ag1 0.00143 -0.00018 0.00102
Ag2 -0.00048 0.00097 0.00049
Hg1 0.00023 -0.00004 -0.00051
Hg2 -0.00165 -0.00197 0.00234

S32 moved by -0.00301 0.01469 0.00000
S1 0.00119 0.00238 0.00235
S2 0.00022 -0.00077 -0.00089
S3 0.00087 0.00200 -0.00008
S4 0.00161 0.00123 -0.00053
S5 0.00007 -0.00027 0.00097
S6 -0.00157 0.00201 -0.00153
S7 0.00064 0.00084 -0.00195
S8 0.00068 0.00047 0.00136
S9 -0.00184 0.00001 -0.00208
S10 0.00087 0.00258 -0.00139
S11 -0.00043 -0.00118 -0.00147
S12 -0.00182 -0.00036 0.00241
S13 0.00084 0.00055 -0.00003
S14 -0.00031 -0.00200 -0.00146
S15 0.00156 -0.00140 0.00302
S16 -0.00029 0.00097 0.00146
S17 0.00034 -0.00030 0.00195
S18 -0.00068 0.00610 -0.00498
S19 -0.00035 0.00101 -0.00098
S20 0.00220 -0.00016 0.00039
S21 -0.00016 -0.00172 -0.00083
S22 -0.00050 0.00029 0.00075
S23 0.00020 -0.00146 -0.00249
S24 -0.00042 -0.00847 -0.00376
S25 0.00039 0.00042 0.00102
S26 -0.00038 -0.00083 -0.00234
S27 -0.00059 0.00172 0.00002
S28 -0.00066 0.00006 0.00198
S29 0.00324 0.00686 -0.00438
S30 -0.00124 -0.00149 -0.00086
S31 0.01119 0.03168 -0.03934
S32 -0.03883 -0.06337 0.03770
S33 -0.00136 0.00000 -0.00226
S34 -0.00008 0.00094 0.00056
S35 0.00026 0.00032 -0.00162
S36 -0.00142 0.00111 0.00044
K1 0.00002 -0.00045 0.00049
K2 0.00066 0.00009 -0.00097
K3 0.00030 0.00056 0.00134
K4 0.00047 0.00043 0.00156
As1 0.00074 -0.00064 0.00159
As2 0.00005 -0.00372 -0.00098
As3 -0.00010 -0.00014 -0.00053
As4 0.00009 -0.00219 0.00035
As5 -0.00066 0.00213 0.00041
As6 0.00873 -0.00497 -0.00984
As7 -0.00170 -0.00005 -0.00246
As8 -0.00048 0.00242 -0.00140
As9 -0.00034 -0.00075 0.00218
As10 0.00149 0.00033 -0.00193
As11 0.01884 0.02643 0.02486
As12 -0.00064 -0.00050 0.00016
Rb1 0.00026 -0.00014 0.00078
Rb2 -0.00095 -0.00074 0.00050
Rb3 0.00031 0.00074 -0.00025
Rb4 -0.00039 -0.00015 0.00043
Ag1 0.00125 -0.00030 0.00056
Ag2 -0.00044 -0.00076 0.00081
Hg1 -0.00210 0.00037 0.00184
Hg2 0.00112 0.00221 -0.00061

S32 moved by 0.00301 -0.01469 0.00000
S1 0.00109 0.00193 0.00198
S2 0.00045 -0.00146 -0.00022
S3 0.00087 0.00189 0.00005
S4 0.00161 0.00113 -0.00046
S5 -0.00001 -0.00065 0.00081
S6 -0.00166 0.00148 -0.00182
S7 0.00001 0.00068 -0.00138
S8 -0.00178 -0.00243 0.00240
S9 -0.00183 -0.00004 -0.00177
S10 0.00061 0.00199 -0.00169
S11 -0.00040 -0.00139 -0.00134
S12 -0.00167 -0.00063 0.00215
S13 0.00049 0.00075 0.00089
S14 -0.00081 -0.00223 -0.00304
S15 0.00140 -0.00106 0.00311
S16 -0.00026 0.00027 0.00129
S17 0.00104 0.00055 0.00179
S18 0.00085 -0.00658 0.00968
S19 -0.00010 0.00014 -0.00138
S20 0.00124 -0.00041 -0.00018
S21 -0.00042 -0.00169 -0.00113
S22 -0.00023 0.00003 0.00036
S23 0.00025 -0.00124 -0.00245
S24 0.00103 0.00433 0.00512
S25 0.00043 0.00057 0.00112
S26 0.00003 -0.00107 -0.00103
S27 -0.00050 0.00169 -0.00001
S28 -0.00042 0.00030 0.00192
S29 -0.00094 -0.00461 0.00385
S30 -0.00102 0.00087 -0.00133
S31 -0.00787 -0.03657 0.03764
S32 0.03802 0.06545 -0.03660
S33 -0.00165 0.00027 -0.00217
S34 -0.00005 0.00028 0.00105
S35 0.00023 0.00049 -0.00180
S36 -0.00045 -0.00163 -0.00098
K1 0.00004 -0.00021 0.00059
K2 0.00082 -0.00134 -0.00052
K3 0.00159 -0.00116 0.00009
K4 -0.00024 0.00129 0.00123
As1 0.00049 -0.00065 0.00109
As2 -0.00021 -0.00199 -0.00076
As3 0.00018 0.00074 -0.00202
As4 0.00037 -0.00161 0.00049
As5 0.00055 0.00199 0.00052
As6 -0.00880 0.00881 0.00851
As7 -0.00116 0.00130 -0.00141
As8 -0.00046 0.00189 -0.00201
As9 -0.00019 -0.00113 0.00173
As10 0.00025 -0.00053 0.00005
As11 -0.01869 -0.02874 -0.02604
As12 -0.00075 -0.00061 0.00011
Rb1 0.00022 0.00046 0.00067
Rb2 -0.00106 0.00033 0.00013
Rb3 0.00061 0.00047 -0.00001
Rb4 -0.00037 -0.00023 0.00072
Ag1 0.00137 -0.00009 0.00108
Ag2 -0.00091 0.00067 0.00076
Hg1 0.00156 -0.00088 0.00001
Hg2 -0.00278 -0.00016 0.00054

S32 moved by -0.00084 -0.00093 0.01495
S1 0.00116 0.00218 0.00269
S2 0.00025 -0.00151 -0.00034
S3 0.00093 0.00206 0.00005
S4 0.00160 0.00106 -0.00044
S5 -0.00005 -0.00049 -0.00004
S6 -0.00155 0.00192 -0.00148
S7 0.00070 0.00143 -0.00225
S8 0.00248 0.00088 0.00267
S9 -0.00190 0.00005 -0.00169
S10 0.00067 0.00262 -0.00166
S11 -0.00042 -0.00120 -0.00133
S12 -0.00173 -0.00048 0.00236
S13 0.00044 0.00063 0.00078
S14 -0.00055 -0.00149 -0.00034
S15 0.00145 -0.00120 0.00319
S16 -0.00031 0.00104 0.00164
S17 0.00162 0.00171 0.00127
S18 0.00116 -0.00630 0.00400
S19 0.00004 0.00127 -0.00133
S20 0.00191 -0.00062 0.00015
S21 -0.00026 -0.00161 -0.00067
S22 -0.00338 0.00149 -0.00208
S23 0.00017 -0.00141 -0.00245
S24 -0.00326 -0.00870 -0.00491
S25 0.00040 0.00049 0.00147
S26 -0.00012 -0.00086 -0.00050
S27 -0.00056 0.00167 0.00009
S28 -0.00043 0.00017 0.00203
S29 -0.00655 -0.01012 -0.00404
S30 -0.00142 -0.00055 -0.00111
S31 -0.04541 -0.05502 0.16919
S32 0.03136 0.05417 -0.21838
S33 -0.00162 0.00028 -0.00227
S34 0.00022 0.00052 0.00100
S35 0.00041 0.00068 -0.00179
S36 -0.00082 0.00002 -0.00068
K1 0.00003 -0.00037 0.00029
K2 0.00046 -0.00075 -0.00098
K3 0.00048 0.00105 0.00077
K4 -0.00181 0.00095 0.00318
As1 0.00045 -0.00069 0.00120
As2 0.00004 -0.00345 -0.00096
As3 -0.00102 0.00032 0.00095
As4 0.00003 -0.00219 0.00006
As5 -0.00060 0.00190 -0.00084
As6 0.00330 -0.00836 0.00952
As7 -0.00168 -0.00038 -0.00043
As8 -0.00049 0.00204 -0.00217
As9 0.00002 -0.00142 0.00226
As10 0.00030 0.00071 -0.00163
As11 0.02687 0.02656 0.04249
As12 -0.00071 -0.00059 -0.00018
Rb1 0.00017 -0.00009 0.00095
Rb2 -0.00102 0.00004 -0.00016
Rb3 0.00016 0.00055 -0.00049
Rb4 -0.00042 -0.00014 0.00024
Ag1 0.00124 -0.00025 0.00049
Ag2 -0.00049 0.00045 0.00186
Hg1 0.00231 -0.00025 0.00166
Hg2 -0.00426 -0.00044 -0.00088

S32 moved by 0.00084 0.00093 -0.01495
S1 0.00112 0.00213 0.00165
S2 0.00042 -0.00072 -0.00078
S3 0.00081 0.00183 -0.00008
S4 0.00163 0.00130 -0.00056
S5 0.00012 -0.00042 0.00185
S6 -0.00167 0.00156 -0.00186
S7 -0.00003 0.00008 -0.00109
S8 -0.00358 -0.00284 0.00105
S9 -0.00177 -0.00010 -0.00216
S10 0.00081 0.00196 -0.00142
S11 -0.00041 -0.00136 -0.00148
S12 -0.00176 -0.00051 0.00219
S13 0.00089 0.00067 0.00007
S14 -0.00057 -0.00276 -0.00420
S15 0.00151 -0.00127 0.00295
S16 -0.00023 0.00019 0.00110
S17 -0.00021 -0.00140 0.00248
S18 -0.00104 0.00588 0.00065
S19 -0.00049 -0.00011 -0.00104
S20 0.00156 0.00002 0.00007
S21 -0.00032 -0.00180 -0.00130
S22 0.00252 -0.00109 0.00312
S23 0.00028 -0.00129 -0.00248
S24 0.00380 0.00452 0.00637
S25 0.00042 0.00050 0.00066
S26 -0.00022 -0.00104 -0.00285
S27 -0.00052 0.00174 -0.00007
S28 -0.00066 0.00019 0.00187
S29 0.00875 0.01233 0.00349
S30 -0.00086 -0.00007 -0.00108
S31 0.04543 0.04474 -0.16055
S32 -0.02860 -0.04630 0.20948
S33 -0.00139 -0.00001 -0.00216
S34 -0.00033 0.00069 0.00061
S35 0.00008 0.00012 -0.00163
S36 -0.00101 -0.00058 0.00009
K1 0.00002 -0.00029 0.00080
K2 0.00103 -0.00049 -0.00048
K3 0.00148 -0.00175 0.00067
K4 0.00219 0.00079 -0.00058
As1 0.00078 -0.00060 0.00148
As2 -0.00021 -0.00227 -0.00079
As3 0.00108 0.00030 -0.00351
As4 0.00043 -0.00161 0.00078
As5 0.00049 0.00221 0.00181
As6 -0.00323 0.01178 -0.01088
As7 -0.00119 0.00158 -0.00342
As8 -0.00046 0.00228 -0.00122
As9 -0.00056 -0.00046 0.00163
As10 0.00146 -0.00093 -0.00024
As11 -0.02703 -0.02866 -0.04369
As12 -0.00069 -0.00052 0.00045
Rb1 0.00031 0.00039 0.00050
Rb2 -0.00099 -0.00046 0.00079
Rb3 0.00077 0.00064 0.00020
Rb4 -0.00035 -0.00023 0.00092
Ag1 0.00137 -0.00014 0.00115
Ag2 -0.00088 -0.00059 -0.00030
Hg1 -0.00283 -0.00025 0.00022
Hg2 0.00251 0.00247 0.00073

S33 moved by 0.01500 -0.00005 0.00000
S1 0.00108 0.00186 0.00188
S2 0.00038 -0.00137 -0.00068
S3 0.00089 0.00170 0.00031
S4 0.00184 0.00112 -0.00078
S5 0.00003 -0.00042 0.00090
S6 -0.00164 0.00179 -0.00174
S7 0.00035 0.00074 -0.00168
S8 -0.00056 -0.00085 0.00191
S9 -0.00137 -0.00069 -0.00172
S10 0.00064 0.00224 -0.00160
S11 -0.00066 -0.00131 -0.00159
S12 -0.00174 -0.00046 0.00229
S13 0.00433 0.00480 0.00297
S14 0.00017 -0.00202 -0.00147
S15 -0.00123 -0.00105 0.00063
S16 -0.00076 0.00069 0.00157
S17 0.00068 0.00011 0.00190
S18 0.00032 -0.00002 0.00150
S19 -0.00020 0.00095 -0.00081
S20 0.00168 -0.00023 0.00004
S21 0.00130 -0.00369 0.00014
S22 -0.00012 0.00016 0.00077
S23 0.02451 -0.00597 -0.00538
S24 0.00008 -0.00206 0.00065
S25 0.00051 0.00057 0.00138
S26 -0.00655 0.00682 -0.00661
S27 -0.00026 0.00140 0.00009
S28 0.01882 0.00574 0.01844
S29 0.00114 0.00106 -0.00037
S30 -0.00114 -0.00013 -0.00122
S31 0.00200 -0.00249 -0.00124
S32 -0.00032 0.00141 0.00101
S33 -0.09262 0.03237 -0.04649
S34 -0.00009 0.00059 0.00081
S35 0.00002 0.00018 -0.00163
S36 -0.00092 -0.00022 -0.00029
K1 0.00005 -0.00010 0.00055
K2 0.00046 -0.00090 -0.00041
K3 0.00091 -0.00047 0.00071
K4 0.00138 0.00220 0.00425
As1 0.00038 0.00002 0.00100
As2 0.00012 -0.00301 -0.00078
As3 0.00002 0.00022 -0.00133
As4 0.00042 -0.00143 0.00069
As5 -0.00096 0.00212 -0.00151
As6 -0.00036 0.00161 -0.00084
As7 -0.00129 0.00059 -0.00203
As8 -0.00121 0.00277 0.01178
As9 0.04852 -0.04937 0.02511
As10 0.00082 -0.00012 -0.00087
As11 -0.00036 -0.00138 -0.00060
As12 -0.00074 -0.00056 -0.00010
Rb1 0.00028 0.00030 0.00055
Rb2 -0.00150 0.00045 0.00076
Rb3 0.00260 0.00216 -0.00310
Rb4 -0.00034 0.00027 -0.00009
Ag1 0.00127 -0.00019 0.00090
Ag2 -0.00066 -0.00007 0.00078
Hg1 0.00048 0.00053 0.00070
Hg2 -0.00090 0.00099 -0.00001

S33 moved by -0.01500 0.00005 0.00000
S1 0.00120 0.00244 0.00246
S2 0.00029 -0.00085 -0.00044
S3 0.00085 0.00219 -0.00034
S4 0.00139 0.00125 -0.00021
S5 0.00003 -0.00049 0.00089
S6 -0.00159 0.00169 -0.00160
S7 0.00032 0.00077 -0.00165
S8 -0.00052 -0.00108 0.00185
S9 -0.00228 0.00063 -0.00213
S10 0.00083 0.00233 -0.00148
S11 -0.00021 -0.00124 -0.00122
S12 -0.00174 -0.00053 0.00227
S13 -0.00304 -0.00351 -0.00218
S14 -0.00127 -0.00220 -0.00301
S15 0.00432 -0.00137 0.00566
S16 0.00020 0.00056 0.00118
S17 0.00070 0.00015 0.00184
S18 -0.00017 -0.00037 0.00306
S19 -0.00025 0.00020 -0.00155
S20 0.00177 -0.00036 0.00018
S21 -0.00179 0.00018 -0.00206
S22 -0.00065 0.00019 0.00029
S23 -0.02470 0.00355 0.00037
S24 0.00046 -0.00205 0.00074
S25 0.00031 0.00042 0.00076
S26 0.00603 -0.00881 0.00307
S27 -0.00083 0.00200 -0.00007
S28 -0.01951 -0.00491 -0.01381
S29 0.00110 0.00113 -0.00017
S30 -0.00113 -0.00050 -0.00097
S31 0.00185 -0.00233 -0.00116
S32 -0.00026 0.00112 0.00123
S33 0.09148 -0.03532 0.04150
S34 -0.00004 0.00063 0.00080
S35 0.00047 0.00061 -0.00179
S36 -0.00093 -0.00035 -0.00030
K1 0.00000 -0.00055 0.00053
K2 0.00101 -0.00034 -0.00107
K3 0.00104 -0.00021 0.00076
K4 -0.00115 -0.00049 -0.00152
As1 0.00084 -0.00129 0.00168
As2 -0.00029 -0.00270 -0.00096
As3 0.00003 0.00037 -0.00124
As4 0.00005 -0.00236 0.00015
As5 0.00082 0.00207 0.00235
As6 0.00044 0.00206 -0.00068
As7 -0.00157 0.00063 -0.00183
As8 0.00033 0.00149 -0.01522
As9 -0.05064 0.05010 -0.02120
As10 0.00091 -0.00005 -0.00099
As11 -0.00033 -0.00117 -0.00067
As12 -0.00065 -0.00057 0.00037
Rb1 0.00021 0.00001 0.00090
Rb2 -0.00051 -0.00087 -0.00012
Rb3 -0.00169 -0.00102 0.00289
Rb4 -0.00043 -0.00063 0.00124
Ag1 0.00134 -0.00020 0.00074
Ag2 -0.00070 -0.00007 0.00077
Hg1 -0.00101 -0.00105 0.00118
Hg2 -0.00077 0.00104 -0.00008

S33 moved by -0.00301 0.01469 0.00000
S1 0.00116 0.00273 0.00229
S2 0.00027 -0.00069 -0.00007
S3 0.00063 0.00195 -0.00054
S4 0.00138 0.00168 -0.00027
S5 0.00007 -0.00035 0.00100
S6 -0.00160 0.00190 -0.00181
S7 0.00034 0.00078 -0.00186
S8 -0.00057 -0.00078 0.00193
S9 -0.00260 0.00096 -0.00210
S10 0.00073 0.00235 -0.00153
S11 -0.00055 0.00004 -0.00181
S12 -0.00173 -0.00043 0.00231
S13 0.00669 0.00233 0.00316
S14 -0.00098 -0.00264 -0.00236
S15 0.00192 0.00086 0.00339
S16 -0.00001 0.00037 0.00094
S17 0.00068 0.00009 0.00197
S18 -0.00027 -0.00041 0.00285
S19 -0.00042 0.00121 -0.00067
S20 0.00173 -0.00015 0.00007
S21 -0.00217 0.00041 -0.00205
S22 -0.00062 -0.00004 0.00059
S23 -0.00843 -0.01104 0.00063
S24 0.00062 -0.00219 0.00054
S25 0.00034 0.00070 0.00106
S26 0.00644 -0.00627 0.00963
S27 -0.00089 0.00219 0.00004
S28 0.00272 0.03665 0.04508
S29 0.00116 0.00097 -0.00008
S30 -0.00115 -0.00073 -0.00206
S31 0.00197 -0.00237 -0.00111
S32 -0.00033 0.00109 0.00127
S33 0.05216 -0.11756 -0.04174
S34 -0.00009 0.00059 0.00075
S35 0.00050 0.00068 -0.00187
S36 -0.00097 -0.00015 -0.00030
K1 0.00001 -0.00083 0.00076
K2 0.00071 -0.00040 -0.00043
K3 0.00104 -0.00016 0.00057
K4 0.00108 0.00102 0.00239
As1 0.00103 -0.00175 0.00149
As2 0.00021 -0.00329 -0.00069
As3 0.00005 0.00003 -0.00143
As4 0.00031 -0.00263 0.00059
As5 0.00082 0.00327 0.00222
As6 0.00027 0.00189 -0.00114
As7 -0.00135 0.00051 -0.00219
As8 -0.00281 0.00415 0.00858
As9 -0.06007 0.08236 -0.03068
As10 0.00084 -0.00005 -0.00047
As11 -0.00047 -0.00101 -0.00074
As12 -0.00024 -0.00012 0.00013
Rb1 0.00022 -0.00007 0.00080
Rb2 -0.00085 -0.00068 0.00039
Rb3 0.00155 0.00168 -0.00088
Rb4 -0.00051 -0.00113 0.00178
Ag1 0.00129 -0.00029 0.00079
Ag2 -0.00073 -0.00004 0.00064
Hg1 0.00025 0.00167 0.00036
Hg2 -0.00079 0.00115 -0.00011

S33 moved by 0.00301 -0.01469 0.00000
S1 0.00112 0.00158 0.00204
S2 0.00040 -0.00153 -0.00104
S3 0.00111 0.00197 0.00053
S4 0.00184 0.00070 -0.00072
S5 0.00000 -0.00056 0.00079
S6 -0.00163 0.00158 -0.00153
S7 0.00033 0.00073 -0.00148
S8 -0.00051 -0.00115 0.00183
S9 -0.00106 -0.00102 -0.00176
S10 0.00075 0.00222 -0.00156
S11 -0.00030 -0.00268 -0.00097
S12 -0.00176 -0.00056 0.00225
S13 -0.00539 -0.00109 -0.00238
S14 -0.00016 -0.00152 -0.00213
S15 0.00107 -0.00330 0.00279
S16 -0.00054 0.00089 0.00182
S17 0.00071 0.00018 0.00175
S18 0.00041 0.00003 0.00171
S19 -0.00003 -0.00005 -0.00168
S20 0.00173 -0.00044 0.00015
S21 0.00174 -0.00398 0.00014
S22 -0.00015 0.00040 0.00047
S23 0.00864 0.00812 -0.00555
S24 -0.00006 -0.00191 0.00083
S25 0.00048 0.00028 0.00108
S26 -0.00677 0.00451 -0.01288
S27 -0.00021 0.00121 -0.00002
S28 -0.00421 -0.03626 -0.04256
S29 0.00108 0.00121 -0.00046
S30 -0.00112 0.00010 -0.00013
S31 0.00187 -0.00245 -0.00130
S32 -0.00025 0.00144 0.00097
S33 -0.05045 0.11371 0.03887
S34 -0.00004 0.00063 0.00086
S35 -0.00001 0.00012 -0.00156
S36 -0.00088 -0.00042 -0.00029
K1 0.00004 0.00017 0.00033
K2 0.00078 -0.00084 -0.00105
K3 0.00091 -0.00050 0.00091
K4 -0.00082 0.00068 0.00033
As1 0.00019 0.00048 0.00119
As2 -0.00038 -0.00242 -0.00105
As3 0.00000 0.00057 -0.00114
As4 0.00016 -0.00117 0.00025
As5 -0.00099 0.00085 -0.00145
As6 -0.00020 0.00178 -0.00038
As7 -0.00151 0.00071 -0.00167
As8 0.00188 0.00030 -0.01210
As9 0.05540 -0.08011 0.03453
As10 0.00090 -0.00012 -0.00139
As11 -0.00022 -0.00153 -0.00054
As12 -0.00112 -0.00095 0.00014
Rb1 0.00026 0.00037 0.00064
Rb2 -0.00117 0.00026 0.00024
Rb3 -0.00063 -0.00049 0.00059
Rb4 -0.00026 0.00075 -0.00061
Ag1 0.00132 -0.00010 0.00086
Ag2 -0.00063 -0.00010 0.00092
Hg1 -0.00079 -0.00219 0.00152
Hg2 -0.00088 0.00088 0.00002

S33 moved by -0.00084 -0.00093 0.01495
S1 0.00115 0.00193 0.00204
S2 0.00039 -0.00127 -0.00074
S3 0.00125 0.00144 0.00024
S4 0.00229 0.00076 -0.00094
S5 0.00002 -0.00040 0.00095
S6 -0.00163 0.00175 -0.00167
S7 0.00034 0.00070 -0.00160
S8 -0.00051 -0.00090 0.00190
S9 -0.00166 -0.00016 -0.00154
S10 0.00069 0.00220 -0.00158
S11 -0.00009 -0.00164 -0.00170
S12 -0.00178 -0.00046 0.00230
S13 0.00236 0.00227 -0.00163
S14 0.00015 -0.00283 -0.00170
S15 -0.00062 -0.00008 0.00647
S16 -0.00007 0.00045 0.00125
S17 0.00070 0.00004 0.00222
S18 -0.00053 -0.00063 0.00297
S19 -0.00027 0.00079 -0.00091
S20 0.00177 -0.00026 0.00013
S21 -0.00054 -0.00127 -0.00123
S22 -0.00047 0.00006 0.00063
S23 -0.00118 0.00186 -0.00798
S24 0.00011 -0.00210 0.00101
S25 0.00056 0.00054 0.00104
S26 -0.00722 0.01093 0.01125
S27 -0.00044 0.00177 -0.00017
S28 0.02000 0.04524 0.15429
S29 0.00112 0.00116 -0.00018
S30 -0.00102 -0.00020 -0.00132
S31 0.00200 -0.00239 -0.00134
S32 -0.00029 0.00122 0.00106
S33 -0.04161 -0.04203 -0.18829
S34 -0.00004 0.00060 0.00088
S35 0.00020 0.00029 -0.00161
S36 -0.00095 -0.00032 -0.00026
K1 0.00004 -0.00017 0.00051
K2 0.00061 -0.00071 -0.00045
K3 0.00090 -0.00050 0.00060
K4 0.00206 0.00221 0.00284
As1 0.00047 -0.00039 0.00123
As2 0.00008 -0.00289 -0.00083
As3 -0.00001 0.00030 -0.00132
As4 -0.00012 -0.00158 0.00055
As5 -0.00026 0.00108 0.00193
As6 0.00023 0.00228 -0.00055
As7 -0.00138 0.00066 -0.00220
As8 0.01073 0.01314 0.00347
As9 0.01723 -0.03014 0.01411
As10 0.00064 -0.00036 -0.00099
As11 -0.00015 -0.00132 -0.00073
As12 -0.00096 -0.00102 0.00068
Rb1 0.00022 0.00027 0.00067
Rb2 -0.00156 0.00029 0.00101
Rb3 -0.00217 -0.00119 0.00305
Rb4 -0.00022 0.00022 -0.00008
Ag1 0.00128 -0.00019 0.00085
Ag2 -0.00068 -0.00015 0.00079
Hg1 -0.00033 0.00004 0.00098
Hg2 -0.00082 0.00108 -0.00036

S33 moved by 0.00084 0.00093 -0.01495
S1 0.00113 0.00238 0.00229
S2 0.00029 -0.00095 -0.00039
S3 0.00049 0.00247 -0.00028
S4 0.00094 0.00158 -0.00004
S5 0.00005 -0.00051 0.00084
S6 -0.00160 0.00173 -0.00167
S7 0.00032 0.00080 -0.00173
S8 -0.00057 -0.00103 0.00186
S9 -0.00200 0.00012 -0.00231
S10 0.00079 0.00238 -0.00150
S11 -0.00075 -0.00093 -0.00109
S12 -0.00170 -0.00053 0.00226
S13 -0.00112 -0.00102 0.00243
S14 -0.00125 -0.00142 -0.00278
S15 0.00362 -0.00234 -0.00039
S16 -0.00048 0.00079 0.00150
S17 0.00068 0.00022 0.00152
S18 0.00068 0.00025 0.00157
S19 -0.00018 0.00037 -0.00145
S20 0.00169 -0.00033 0.00009
S21 -0.00004 -0.00214 -0.00074
S22 -0.00029 0.00030 0.00044
S23 0.00177 -0.00456 0.00303
S24 0.00043 -0.00200 0.00038
S25 0.00026 0.00045 0.00110
S26 0.00696 -0.01292 -0.01430
S27 -0.00064 0.00162 0.00019
S28 -0.02305 -0.05013 -0.16071
S29 0.00112 0.00104 -0.00036
S30 -0.00125 -0.00042 -0.00085
S31 0.00185 -0.00243 -0.00107
S32 -0.00028 0.00131 0.00118
S33 0.04043 0.04821 0.19390
S34 -0.00009 0.00062 0.00073
S35 0.00029 0.00051 -0.00181
S36 -0.00089 -0.00024 -0.00033
K1 0.00001 -0.00048 0.00057
K2 0.00088 -0.00053 -0.00104
K3 0.00106 -0.00018 0.00088
K4 -0.00171 -0.00045 -0.00002
As1 0.00075 -0.00089 0.00146
As2 -0.00024 -0.00282 -0.00091
As3 0.00006 0.00029 -0.00125
As4 0.00059 -0.00222 0.00030
As5 0.00014 0.00307 -0.00099
As6 -0.00015 0.00139 -0.00097
As7 -0.00148 0.00057 -0.00166
As8 -0.01170 -0.00919 -0.00692
As9 -0.01771 0.02811 -0.01040
As10 0.00111 0.00020 -0.00087
As11 -0.00054 -0.00123 -0.00055
As12 -0.00045 -0.00009 -0.00042
Rb1 0.00026 0.00004 0.00078
Rb2 -0.00045 -0.00069 -0.00038
Rb3 0.00293 0.00226 -0.00311
Rb4 -0.00055 -0.00058 0.00123
Ag1 0.00133 -0.00020 0.00079
Ag2 -0.00067 0.00001 0.00077
Hg1 -0.00018 -0.00058 0.00094
Hg2 -0.00086 0.00096 0.00027

S34 moved by 0.01500 -0.00005 0.00000
S1 0.00123 0.00212 0.00222
S2 0.00050 -0.00120 -0.00031
S3 0.00089 0.00192 0.00001
S4 0.00160 0.00115 -0.00052
S5 0.00161 -0.00427 0.00234
S6 0.00012 0.00331 -0.00250
S7 0.02742 -0.00284 -0.00009
S8 -0.00220 0.00301 -0.00373
S9 -0.00191 0.00004 -0.00196
S10 0.00177 0.00377 -0.00104
S11 -0.00042 -0.00126 -0.00136
S12 -0.00193 -0.00002 0.00264
S13 0.00070 0.00053 0.00029
S14 -0.00056 -0.00212 -0.00216
S15 0.00132 -0.00148 0.00338
S16 -0.00029 0.00059 0.00136
S17 0.00055 0.00032 0.00184
S18 0.00075 -0.00032 0.00132
S19 -0.00072 0.00057 -0.00091
S20 0.00179 -0.00039 0.00026
S21 -0.00028 -0.00171 -0.00096
S22 0.00257 0.00260 0.00160
S23 0.00025 -0.00141 -0.00249
S24 0.00029 -0.00224 0.00101
S25 0.00033 0.00057 0.00075
S26 -0.00016 -0.00092 -0.00162
S27 -0.00056 0.00177 -0.00004
S28 -0.00035 0.00021 0.00194
S29 0.00214 0.00035 -0.00134
S30 -0.00582 -0.00321 -0.00714
S31 0.00180 -0.00349 -0.00194
S32 -0.00047 0.00121 0.00139
S33 -0.00153 0.00010 -0.00219
S34 -0.12357 -0.04251 -0.01827
S35 0.00028 0.00034 -0.00170
S36 0.01623 0.01421 -0.01982
K1 0.00000 -0.00028 0.00052
K2 0.00370 -0.00552 0.00097
K3 0.00127 -0.00060 0.00046
K4 0.00013 0.00093 0.00135
As1 0.00066 -0.00072 0.00114
As2 -0.00034 -0.00394 -0.00200
As3 0.00025 -0.00229 0.00763
As4 0.00017 -0.00195 0.00046
As5 -0.00009 0.00206 0.00041
As6 -0.00197 0.00246 -0.00065
As7 -0.00118 0.00013 -0.00217
As8 -0.00061 0.00240 -0.00165
As9 -0.00030 -0.00099 0.00190
As10 0.07620 0.03967 0.03981
As11 -0.00114 0.00015 -0.00086
As12 -0.00058 -0.00079 0.00070
Rb1 0.00032 0.00029 0.00060
Rb2 -0.00102 -0.00030 0.00026
Rb3 0.00047 0.00061 -0.00020
Rb4 0.00129 -0.00075 -0.00177
Ag1 0.00091 -0.00050 0.00037
Ag2 -0.00097 -0.00034 0.00102
Hg1 -0.00004 0.00023 0.00223
Hg2 -0.00049 0.00070 -0.00077

S34 moved by -0.01500 0.00005 0.00000
S1 0.00105 0.00219 0.00211
S2 0.00017 -0.00102 -0.00081
S3 0.00084 0.00197 -0.00004
S4 0.00163 0.00121 -0.00047
S5 -0.00154 0.00336 -0.00057
S6 -0.00333 0.00026 -0.00083
S7 -0.02730 0.00426 -0.00339
S8 0.00102 -0.00501 0.00759
S9 -0.00176 -0.00008 -0.00189
S10 -0.00028 0.00084 -0.00204
S11 -0.00041 -0.00131 -0.00145
S12 -0.00155 -0.00096 0.00193
S13 0.00063 0.00077 0.00057
S14 -0.00056 -0.00210 -0.00235
S15 0.00165 -0.00098 0.00275
S16 -0.00025 0.00065 0.00138
S17 0.00083 -0.00005 0.00190
S18 -0.00061 -0.00006 0.00325
S19 0.00026 0.00059 -0.00144
S20 0.00167 -0.00019 -0.00003
S21 -0.00030 -0.00170 -0.00100
S22 -0.00332 -0.00223 -0.00050
S23 0.00019 -0.00129 -0.00245
S24 0.00026 -0.00187 0.00039
S25 0.00049 0.00041 0.00137
S26 -0.00018 -0.00100 -0.00172
S27 -0.00053 0.00163 0.00006
S28 -0.00074 0.00015 0.00195
S29 0.00011 0.00184 0.00079
S30 0.00338 0.00256 0.00494
S31 0.00206 -0.00133 -0.00047
S32 -0.00012 0.00131 0.00086
S33 -0.00148 0.00017 -0.00224
S34 0.12832 0.04767 0.02061
S35 0.00021 0.00046 -0.00172
S36 -0.01839 -0.01530 0.01980
K1 0.00005 -0.00038 0.00056
K2 -0.00222 0.00420 -0.00242
K3 0.00069 -0.00009 0.00101
K4 0.00014 0.00078 0.00138
As1 0.00057 -0.00057 0.00155
As2 0.00016 -0.00181 0.00026
As3 -0.00014 0.00288 -0.01008
As4 0.00030 -0.00186 0.00039
As5 -0.00003 0.00205 0.00054
As6 0.00203 0.00121 -0.00088
As7 -0.00168 0.00108 -0.00170
As8 -0.00033 0.00190 -0.00174
As9 -0.00022 -0.00090 0.00202
As10 -0.07833 -0.04307 -0.04311
As11 0.00046 -0.00269 -0.00040
As12 -0.00082 -0.00032 -0.00041
Rb1 0.00017 0.00001 0.00085
Rb2 -0.00099 -0.00012 0.00037
Rb3 0.00046 0.00059 -0.00007
Rb4 -0.00205 0.00038 0.00298
Ag1 0.00172 0.00013 0.00127
Ag2 -0.00038 0.00020 0.00054
Hg1 -0.00051 -0.00078 -0.00039
Hg2 -0.00118 0.00134 0.00066

S34 moved by -0.00301 0.01469 0.00000
S1 0.00127 0.00238 0.00290
S2 -0.00038 -0.00068 -0.00197
S3 0.00099 0.00194 0.00009
S4 0.00163 0.00112 -0.00057
S5 -0.00580 0.00601 -0.00203
S6 0.00104 0.00261 -0.00287
S7 -0.00892 -0.00782 -0.00492
S8 0.00292 -0.00105 0.00375
S9 -0.00160 -0.00050 -0.00199
S10 0.00170 0.00256 -0.00137
S11 -0.00046 -0.00107 -0.00133
S12 -0.00174 -0.00056 0.00194
S13 0.00070 0.00084 0.00014
S14 -0.00054 -0.00192 -0.00205
S15 0.00140 -0.00127 0.00307
S16 -0.00027 0.00065 0.00131
S17 0.00075 0.00053 0.00186
S18 0.00069 -0.00009 0.00178
S19 -0.00023 0.00050 -0.00122
S20 0.00170 -0.00033 0.00022
S21 -0.00032 -0.00161 -0.00099
S22 0.00045 0.00114 0.00096
S23 0.00024 -0.00136 -0.00249
S24 0.00047 -0.00201 0.00098
S25 0.00035 0.00039 0.00010
S26 -0.00017 -0.00100 -0.00154
S27 -0.00052 0.00152 0.00002
S28 -0.00053 0.00014 0.00200
S29 0.00066 0.00073 0.00025
S30 -0.00012 0.00337 -0.00618
S31 0.00178 0.00005 0.00112
S32 -0.00034 0.00158 0.00100
S33 -0.00152 0.00012 -0.00223
S34 -0.01931 -0.09999 0.06948
S35 0.00016 0.00033 -0.00173
S36 0.00621 0.05053 -0.06145
K1 0.00003 -0.00024 0.00066
K2 -0.00422 0.00668 -0.00403
K3 0.00061 0.00045 0.00035
K4 0.00015 0.00088 0.00121
As1 0.00042 0.00009 0.00213
As2 -0.00035 -0.00295 -0.00100
As3 0.00194 0.00627 -0.01913
As4 -0.00009 -0.00180 0.00011
As5 -0.00009 0.00183 0.00033
As6 -0.00007 0.00153 -0.00032
As7 -0.00138 0.00050 -0.00141
As8 -0.00044 0.00219 -0.00150
As9 -0.00027 -0.00089 0.00188
As10 0.02548 0.03036 0.02037
As11 -0.00020 -0.00091 -0.00125
As12 -0.00099 -0.00027 0.00048
Rb1 0.00004 -0.00035 0.00100
Rb2 -0.00097 -0.00045 0.00040
Rb3 0.00046 0.00045 -0.00025
Rb4 -0.00141 0.00035 0.00149
Ag1 -0.00020 -0.00147 0.00057
Ag2 0.00006 0.00001 0.00121
Hg1 -0.00009 -0.00056 0.00128
Hg2 -0.00081 0.00051 -0.00061

S34 moved by 0.00301 -0.01469 0.00000
S1 0.00102 0.00193 0.00144
S2 0.00104 -0.00153 0.00084
S3 0.00075 0.00196 -0.00012
S4 0.00159 0.00124 -0.00042
S5 0.00572 -0.00680 0.00366
S6 -0.00421 0.00092 -0.00047
S7 0.00950 0.00937 0.00163
S8 -0.00399 -0.00089 0.00007
S9 -0.00206 0.00046 -0.00186
S10 -0.00020 0.00203 -0.00170
S11 -0.00037 -0.00149 -0.00148
S12 -0.00173 -0.00045 0.00261
S13 0.00063 0.00045 0.00072
S14 -0.00058 -0.00231 -0.00246
S15 0.00155 -0.00119 0.00307
S16 -0.00027 0.00059 0.00143
S17 0.00063 -0.00027 0.00188
S18 -0.00056 -0.00029 0.00279
S19 -0.00021 0.00066 -0.00114
S20 0.00176 -0.00025 0.00000
S21 -0.00026 -0.00180 -0.00097
S22 -0.00120 -0.00076 0.00013
S23 0.00021 -0.00134 -0.00244
S24 0.00008 -0.00211 0.00040
S25 0.00046 0.00060 0.00203
S26 -0.00017 -0.00091 -0.00180
S27 -0.00057 0.00189 -0.00001
S28 -0.00055 0.00022 0.00190
S29 0.00158 0.00145 -0.00079
S30 -0.00219 -0.00419 0.00400
S31 0.00210 -0.00495 -0.00361
S32 -0.00025 0.00093 0.00124
S33 -0.00149 0.00015 -0.00220
S34 0.01894 0.10078 -0.06519
S35 0.00033 0.00047 -0.00169
S36 -0.00730 -0.05044 0.05846
K1 0.00003 -0.00042 0.00043
K2 0.00594 -0.00820 0.00276
K3 0.00134 -0.00113 0.00112
K4 0.00012 0.00084 0.00152
As1 0.00081 -0.00137 0.00056
As2 0.00015 -0.00280 -0.00076
As3 -0.00191 -0.00557 0.01621
As4 0.00055 -0.00200 0.00073
As5 -0.00003 0.00228 0.00062
As6 0.00012 0.00214 -0.00122
As7 -0.00149 0.00073 -0.00245
As8 -0.00050 0.00212 -0.00190
As9 -0.00025 -0.00100 0.00204
As10 -0.02434 -0.03051 -0.02224
As11 -0.00048 -0.00162 -0.00002
As12 -0.00040 -0.00083 -0.00020
Rb1 0.00043 0.00064 0.00045
Rb2 -0.00104 0.00003 0.00024
Rb3 0.00046 0.00074 -0.00002
Rb4 0.00067 -0.00074 -0.00036
Ag1 0.00278 0.00109 0.00108
Ag2 -0.00139 -0.00015 0.00035
Hg1 -0.00045 0.00004 0.00059
Hg2 -0.00086 0.00153 0.00050

S34 moved by -0.00084 -0.00093 0.01495
S1 0.00105 0.00219 0.00230
S2 0.00050 -0.00127 -0.00006
S3 0.00085 0.00199 0.00000
S4 0.00158 0.00112 -0.00042
S5 0.00189 -0.00310 -0.00091
S6 -0.00021 0.00276 -0.00051
S7 -0.00165 -0.00199 -0.00957
S8 -0.00488 -0.00011 0.00387
S9 -0.00192 0.00004 -0.00184
S10 0.00129 0.00283 -0.00076
S11 -0.00042 -0.00129 -0.00138
S12 -0.00197 -0.00020 0.00237
S13 0.00068 0.00042 0.00030
S14 -0.00056 -0.00204 -0.00205
S15 0.00139 -0.00144 0.00353
S16 -0.00026 0.00062 0.00142
S17 0.00074 0.00059 0.00170
S18 0.00062 -0.00043 0.00105
S19 -0.00042 0.00102 -0.00086
S20 0.00208 -0.00013 0.00035
S21 -0.00028 -0.00165 -0.00094
S22 0.00209 0.00141 0.00098
S23 0.00020 -0.00149 -0.00247
S24 0.00072 -0.00207 0.00058
S25 0.00047 0.00025 0.00194
S26 -0.00015 -0.00091 -0.00146
S27 -0.00056 0.00172 0.00001
S28 -0.00038 0.00040 0.00188
S29 -0.00027 0.00147 0.00113
S30 -0.01163 -0.01370 0.00218
S31 0.00211 -0.00098 -0.00064
S32 -0.00044 0.00097 0.00128
S33 -0.00150 0.00008 -0.00214
S34 -0.00995 0.07122 -0.19341
S35 0.00029 0.00041 -0.00169
S36 -0.01864 -0.06670 0.15272
K1 0.00002 -0.00028 0.00036
K2 0.00278 -0.00356 0.00034
K3 0.00055 -0.00061 0.00050
K4 0.00012 0.00071 0.00114
As1 0.00065 -0.00083 0.00110
As2 -0.00004 -0.00446 -0.00252
As3 0.00631 -0.01337 0.00392
As4 0.00028 -0.00202 0.00011
As5 -0.00006 0.00198 0.00033
As6 -0.00109 0.00263 0.00033
As7 -0.00159 0.00001 -0.00201
As8 -0.00068 0.00240 -0.00169
As9 -0.00028 -0.00099 0.00170
As10 0.03476 0.02658 0.02914
As11 -0.00028 -0.00155 0.00060
As12 -0.00046 -0.00048 0.00030
Rb1 0.00030 0.00021 0.00063
Rb2 -0.00098 -0.00040 0.00029
Rb3 0.00046 0.00058 -0.00027
Rb4 -0.00258 0.00048 0.00322
Ag1 0.00124 -0.00017 0.00118
Ag2 -0.00063 0.00023 0.00088
Hg1 -0.00051 0.00035 0.00270
Hg2 -0.00076 0.00050 -0.00078

S34 moved by 0.00084 0.00093 -0.01495
S1 0.00123 0.00213 0.00205
S2 0.00017 -0.00095 -0.00105
S3 0.00088 0.00191 -0.00003
S4 0.00165 0.00124 -0.00057
S5 -0.00189 0.00223 0.00265
S6 -0.00303 0.00069 -0.00287
S7 0.00246 0.00347 0.00623
S8 0.00386 -0.00189 -0.00017
S9 -0.00175 -0.00008 -0.00202
S10 0.00020 0.00176 -0.00233
S11 -0.00041 -0.00127 -0.00142
S12 -0.00151 -0.00080 0.00219
S13 0.00065 0.00086 0.00057
S14 -0.00056 -0.00218 -0.00245
S15 0.00157 -0.00101 0.00260
S16 -0.00028 0.00062 0.00133
S17 0.00064 -0.00032 0.00203
S18 -0.00048 0.00004 0.00350
S19 -0.00004 0.00013 -0.00150
S20 0.00137 -0.00046 -0.00013
S21 -0.00030 -0.00176 -0.00102
S22 -0.00284 -0.00103 0.00009
S23 0.00024 -0.00121 -0.00246
S24 -0.00018 -0.00202 0.00083
S25 0.00036 0.00072 0.00022
S26 -0.00019 -0.00100 -0.00187
S27 -0.00053 0.00169 0.00000
S28 -0.00070 -0.00003 0.00202
S29 0.00251 0.00072 -0.00166
S30 0.00939 0.01299 -0.00427
S31 0.00174 -0.00388 -0.00176
S32 -0.00015 0.00157 0.00096
S33 -0.00151 0.00019 -0.00229
S34 0.00877 -0.07687 0.20475
S35 0.00020 0.00039 -0.00173
S36 0.01801 0.07289 -0.16326
K1 0.00003 -0.00037 0.00072
K2 -0.00127 0.00229 -0.00182
K3 0.00141 -0.00007 0.00094
K4 0.00014 0.00100 0.00158
As1 0.00058 -0.00046 0.00158
As2 -0.00015 -0.00125 0.00077
As3 -0.00621 0.01430 -0.00650
As4 0.00018 -0.00179 0.00072
As5 -0.00006 0.00213 0.00062
As6 0.00116 0.00101 -0.00184
As7 -0.00127 0.00121 -0.00186
As8 -0.00026 0.00191 -0.00171
As9 -0.00024 -0.00090 0.00220
As10 -0.03331 -0.02681 -0.03089
As11 -0.00039 -0.00100 -0.00188
As12 -0.00093 -0.00063 -0.00001
Rb1 0.00019 0.00010 0.00082
Rb2 -0.00103 -0.00002 0.00034
Rb3 0.00046 0.00061 -0.00001
Rb4 0.00169 -0.00082 -0.00190
Ag1 0.00136 -0.00025 0.00045
Ag2 -0.00072 -0.00036 0.00068
Hg1 -0.00004 -0.00086 -0.00083
Hg2 -0.00091 0.00153 0.00069

S35 moved by 0.01500 -0.00005 0.00000
S1 0.00149 0.00141 0.00284
S2 -0.00672 -0.00451 0.01087
S3 0.00184 0.00213 0.00029
S4 -0.00108 0.00317 0.00351
S5 0.00009 -0.00075 0.00143
S6 -0.00153 0.00175 -0.00147
S7 0.00027 0.00061 -0.00144
S8 -0.00045 -0.00081 0.00173
S9 0.02249 -0.00582 -0.00143
S10 0.00070 0.00224 -0.00176
S11 -0.00029 -0.00148 -0.00197
S12 -0.00165 -0.00039 0.00201
S13 0.00063 0.00068 0.00056
S14 -0.00049 -0.00206 -0.00195
S15 0.00146 -0.00109 0.00306
S16 -0.00013 0.00081 0.00128
S17 0.00070 0.00005 0.00192
S18 0.00003 -0.00025 0.00236
S19 -0.00021 0.00064 -0.00114
S20 0.00176 -0.00025 0.00017
S21 -0.00059 -0.00205 -0.00094
S22 -0.00033 0.00015 0.00058
S23 0.00026 -0.00095 -0.00262
S24 0.00038 -0.00205 0.00059
S25 0.00254 -0.00374 -0.00252
S26 -0.00001 -0.00082 -0.00150
S27 0.01712 0.00482 0.01445
S28 -0.00050 0.00026 0.00192
S29 0.00172 -0.00036 0.00070
S30 -0.00110 -0.00027 -0.00098
S31 0.00185 -0.00261 -0.00115
S32 -0.00017 0.00130 0.00130
S33 -0.00172 0.00035 -0.00226
S34 -0.00003 0.00054 0.00085
S35 -0.11261 -0.04358 0.01645
S36 -0.00095 -0.00023 -0.00024
K1 0.00039 -0.00041 0.00063
K2 0.00077 -0.00043 -0.00064
K3 0.00025 -0.00012 0.00105
K4 0.00021 0.00073 0.00166
As1 0.08084 0.04935 -0.03727
As2 -0.00018 -0.00296 -0.00106
As3 0.00003 0.00044 -0.00164
As4 -0.00051 -0.00001 0.00095
As5 -0.00038 0.00198 -0.00010
As6 -0.00003 0.00189 -0.00082
As7 -0.00159 0.00067 -0.00197
As8 -0.00037 0.00196 -0.00165
As9 -0.00018 -0.00128 0.00198
As10 0.00084 -0.00002 -0.00096
As11 -0.00098 -0.00177 -0.00066
As12 -0.00201 0.00300 -0.00758
Rb1 0.00070 -0.00077 0.00083
Rb2 -0.00099 -0.00015 0.00034
Rb3 0.00049 0.00046 -0.00006
Rb4 -0.00095 -0.00060 -0.00061
Ag1 0.00134 -0.00025 0.00071
Ag2 -0.00139 0.00059 0.00058
Hg1 -0.00025 -0.00019 0.00082
Hg2 -0.00080 0.00105 -0.00001

S35 moved by -0.01500 0.00005 0.00000
S1 0.00079 0.00291 0.00146
S2 0.00744 0.00217 -0.01204
S3 -0.00012 0.00178 -0.00032
S4 0.00440 -0.00074 -0.00434
S5 -0.00003 -0.00014 0.00035
S6 -0.00169 0.00174 -0.00189
S7 0.00039 0.00090 -0.00190
S8 -0.00063 -0.00113 0.00204
S9 -0.02572 0.00582 -0.00254
S10 0.00078 0.00232 -0.00133
S11 -0.00052 -0.00108 -0.00084
S12 -0.00184 -0.00060 0.00253
S13 0.00070 0.00062 0.00029
S14 -0.00063 -0.00217 -0.00254
S15 0.00150 -0.00138 0.00308
S16 -0.00040 0.00045 0.00146
S17 0.00069 0.00020 0.00182
S18 0.00012 -0.00014 0.00219
S19 -0.00023 0.00051 -0.00122
S20 0.00170 -0.00034 0.00004
S21 0.00001 -0.00136 -0.00103
S22 -0.00044 0.00020 0.00049
S23 0.00018 -0.00176 -0.00231
S24 0.00016 -0.00206 0.00081
S25 -0.00169 0.00471 0.00462
S26 -0.00034 -0.00111 -0.00184
S27 -0.01799 -0.00105 -0.01361
S28 -0.00058 0.00010 0.00198
S29 0.00053 0.00257 -0.00123
S30 -0.00117 -0.00036 -0.00122
S31 0.00200 -0.00221 -0.00126
S32 -0.00041 0.00122 0.00095
S33 -0.00128 -0.00008 -0.00217
S34 -0.00010 0.00069 0.00076
S35 0.10802 0.04067 -0.02000
S36 -0.00089 -0.00034 -0.00035
K1 -0.00035 -0.00026 0.00047
K2 0.00071 -0.00081 -0.00084
K3 0.00171 -0.00057 0.00037
K4 0.00006 0.00098 0.00105
As1 -0.07527 -0.04728 0.03933
As2 0.00001 -0.00276 -0.00067
As3 0.00003 0.00015 -0.00092
As4 0.00098 -0.00381 -0.00009
As5 0.00025 0.00213 0.00104
As6 0.00010 0.00179 -0.00070
As7 -0.00128 0.00056 -0.00190
As8 -0.00058 0.00236 -0.00174
As9 -0.00034 -0.00059 0.00195
As10 0.00090 -0.00015 -0.00090
As11 0.00029 -0.00079 -0.00061
As12 0.00052 -0.00407 0.00787
Rb1 -0.00020 0.00108 0.00060
Rb2 -0.00102 -0.00027 0.00031
Rb3 0.00043 0.00074 -0.00022
Rb4 0.00019 0.00023 0.00178
Ag1 0.00127 -0.00014 0.00094
Ag2 0.00004 -0.00076 0.00099
Hg1 -0.00029 -0.00031 0.00107
Hg2 -0.00087 0.00100 -0.00009

S35 moved by -0.00301 0.01469 0.00000
S1 0.00100 0.00227 0.00112
S2 -0.00145 -0.00045 0.00706
S3 0.00128 0.00253 -0.00025
S4 0.00319 0.00155 -0.00125
S5 -0.00015 -0.00052 0.00099
S6 -0.00170 0.00172 -0.00171
S7 0.00038 0.00051 -0.00149
S8 -0.00069 -0.00085 0.00167
S9 -0.00803 -0.00995 0.00066
S10 0.00077 0.00224 -0.00157
S11 -0.00032 -0.00127 -0.00144
S12 -0.00175 -0.00046 0.00215
S13 0.00066 0.00086 0.00031
S14 -0.00054 -0.00183 -0.00178
S15 0.00130 -0.00101 0.00298
S16 -0.00009 0.00005 0.00196
S17 0.00068 0.00023 0.00200
S18 0.00008 -0.00003 0.00234
S19 -0.00024 0.00053 -0.00114
S20 0.00177 -0.00025 0.00015
S21 -0.00041 -0.00007 -0.00117
S22 -0.00039 0.00035 0.00066
S23 0.00041 -0.00117 -0.00259
S24 0.00034 -0.00212 0.00086
S25 -0.00473 0.00463 0.00717
S26 -0.00014 -0.00122 -0.00176
S27 -0.00380 0.03118 0.03490
S28 -0.00050 0.00028 0.00185
S29 0.00066 0.00271 -0.00114
S30 -0.00120 -0.00007 -0.00081
S31 0.00194 -0.00244 -0.00116
S32 -0.00026 0.00118 0.00136
S33 -0.00167 0.00033 -0.00231
S34 -0.00013 0.00054 0.00080
S35 -0.01918 -0.06076 -0.04033
S36 -0.00082 -0.00039 -0.00029
K1 -0.00017 0.00055 0.00103
K2 0.00064 -0.00125 -0.00127
K3 0.00121 0.00004 0.00054
K4 0.00023 0.00031 0.00142
As1 0.03053 0.03420 -0.01849
As2 -0.00014 -0.00284 -0.00090
As3 0.00002 0.00068 -0.00137
As4 -0.00061 -0.00184 0.00006
As5 0.00016 0.00139 -0.00014
As6 -0.00002 0.00175 -0.00080
As7 -0.00149 0.00056 -0.00204
As8 -0.00029 0.00180 -0.00151
As9 -0.00020 -0.00123 0.00235
As10 0.00091 -0.00007 -0.00104
As11 -0.00085 -0.00078 -0.00257
As12 0.00617 -0.00472 0.01103
Rb1 -0.00066 0.00220 0.00127
Rb2 -0.00103 -0.00042 0.00054
Rb3 0.00048 0.00031 -0.00022
Rb4 -0.00036 0.00048 0.00038
Ag1 0.00122 -0.00004 0.00096
Ag2 -0.00090 -0.00010 0.00130
Hg1 -0.00029 -0.00063 0.00090
Hg2 -0.00082 0.00080 -0.00022

S35 moved by 0.00301 -0.01469 0.00000
S1 0.00128 0.00205 0.00321
S2 0.00214 -0.00164 -0.00818
S3 0.00044 0.00138 0.00021
S4 0.00004 0.00080 0.00034
S5 0.00022 -0.00038 0.00081
S6 -0.00153 0.00177 -0.00164
S7 0.00028 0.00100 -0.00185
S8 -0.00038 -0.00108 0.00210
S9 0.00442 0.00987 -0.00455
S10 0.00071 0.00234 -0.00151
S11 -0.00050 -0.00130 -0.00135
S12 -0.00174 -0.00054 0.00241
S13 0.00067 0.00044 0.00054
S14 -0.00058 -0.00240 -0.00272
S15 0.00165 -0.00145 0.00315
S16 -0.00045 0.00118 0.00080
S17 0.00070 0.00003 0.00174
S18 0.00006 -0.00036 0.00221
S19 -0.00021 0.00062 -0.00121
S20 0.00169 -0.00034 0.00007
S21 -0.00018 -0.00328 -0.00082
S22 -0.00038 0.00001 0.00041
S23 0.00003 -0.00153 -0.00233
S24 0.00020 -0.00197 0.00053
S25 0.00564 -0.00372 -0.00513
S26 -0.00020 -0.00070 -0.00158
S27 0.00242 -0.02756 -0.03533
S28 -0.00058 0.00008 0.00204
S29 0.00161 -0.00053 0.00061
S30 -0.00107 -0.00056 -0.00139
S31 0.00191 -0.00238 -0.00125
S32 -0.00033 0.00134 0.00088
S33 -0.00134 -0.00006 -0.00212
S34 0.00000 0.00068 0.00082
S35 0.01937 0.06111 0.03733
S36 -0.00103 -0.00018 -0.00029
K1 0.00021 -0.00122 0.00007
K2 0.00084 0.00002 -0.00021
K3 0.00073 -0.00072 0.00090
K4 0.00004 0.00141 0.00130
As1 -0.02879 -0.03559 0.02133
As2 -0.00003 -0.00287 -0.00084
As3 0.00002 -0.00009 -0.00120
As4 0.00107 -0.00197 0.00078
As5 -0.00027 0.00272 0.00108
As6 0.00010 0.00192 -0.00072
As7 -0.00137 0.00066 -0.00183
As8 -0.00065 0.00251 -0.00188
As9 -0.00032 -0.00064 0.00156
As10 0.00083 -0.00010 -0.00083
As11 0.00017 -0.00179 0.00135
As12 -0.00761 0.00380 -0.01095
Rb1 0.00110 -0.00183 0.00024
Rb2 -0.00098 0.00000 0.00010
Rb3 0.00045 0.00089 -0.00006
Rb4 -0.00039 -0.00084 0.00080
Ag1 0.00139 -0.00036 0.00068
Ag2 -0.00043 -0.00004 0.00026
Hg1 -0.00025 0.00012 0.00097
Hg2 -0.00086 0.00124 0.00012

S35 moved by -0.00084 -0.00093 0.01495
S1 0.00151 0.00169 0.00262
S2 0.01226 0.00992 0.00609
S3 -0.00033 0.00196 -0.00036
S4 0.00465 -0.00032 0.00141
S5 0.00011 -0.00052 0.00100
S6 -0.00161 0.00167 -0.00148
S7 0.00039 0.00068 -0.00160
S8 -0.00059 -0.00095 0.00184
S9 -0.00314 0.00381 -0.00848
S10 0.00070 0.00234 -0.00126
S11 -0.00078 -0.00142 -0.00109
S12 -0.00187 -0.00083 0.00236
S13 0.00066 0.00059 0.00051
S14 -0.00056 -0.00207 -0.00280
S15 0.00139 -0.00135 0.00287
S16 -0.00043 0.00115 0.00116
S17 0.00066 0.00020 0.00194
S18 0.00005 -0.00015 0.00243
S19 -0.00020 0.00059 -0.00119
S20 0.00170 -0.00040 0.00012
S21 -0.00034 -0.00210 -0.00140
S22 -0.00038 0.00017 0.00074
S23 0.00002 -0.00139 -0.00215
S24 0.00021 -0.00216 0.00080
S25 -0.00204 0.00467 0.00132
S26 -0.00048 -0.00159 -0.00178
S27 0.00558 0.03449 0.16241
S28 -0.00056 0.00008 0.00192
S29 0.00130 -0.00034 0.00079
S30 -0.00119 -0.00020 -0.00092
S31 0.00197 -0.00240 -0.00123
S32 -0.00031 0.00135 0.00102
S33 -0.00140 -0.00003 -0.00211
S34 -0.00006 0.00060 0.00082
S35 0.02738 -0.02635 -0.20598
S36 -0.00089 -0.00030 -0.00028
K1 -0.00043 -0.00051 0.00177
K2 0.00066 -0.00094 -0.00113
K3 0.00095 -0.00089 0.00115
K4 0.00000 0.00096 0.00141
As1 -0.03770 -0.03210 0.02491
As2 0.00003 -0.00263 -0.00104
As3 0.00000 0.00036 -0.00134
As4 0.00139 -0.00211 0.00196
As5 0.00025 0.00222 0.00131
As6 0.00006 0.00190 -0.00084
As7 -0.00132 0.00062 -0.00200
As8 -0.00047 0.00225 -0.00183
As9 -0.00012 -0.00033 0.00228
As10 0.00081 -0.00010 -0.00107
As11 0.00043 -0.00172 0.00019
As12 -0.00737 0.01117 0.00988
Rb1 0.00025 0.00021 0.00072
Rb2 -0.00099 -0.00013 0.00020
Rb3 0.00044 0.00075 -0.00003
Rb4 -0.00030 -0.00038 0.00116
Ag1 0.00131 -0.00019 0.00070
Ag2 -0.00026 -0.00026 0.00098
Hg1 -0.00030 -0.00033 0.00075
Hg2 -0.00074 0.00104 -0.00019

S35 moved by 0.00084 0.00093 -0.01495
S1 0.00075 0.00264 0.00170
S2 -0.01166 -0.01212 -0.00703
S3 0.00208 0.00192 0.00033
S4 -0.00143 0.00276 -0.00246
S5 -0.00005 -0.00038 0.00080
S6 -0.00162 0.00181 -0.00187
S7 0.00028 0.00083 -0.00174
S8 -0.00049 -0.00098 0.00192
S9 -0.00072 -0.00378 0.00466
S10 0.00078 0.00223 -0.00183
S11 -0.00005 -0.00115 -0.00172
S12 -0.00161 -0.00016 0.00219
S13 0.00067 0.00070 0.00034
S14 -0.00056 -0.00216 -0.00171
S15 0.00158 -0.00111 0.00328
S16 -0.00011 0.00007 0.00158
S17 0.00073 0.00005 0.00180
S18 0.00009 -0.00024 0.00213
S19 -0.00025 0.00056 -0.00117
S20 0.00176 -0.00018 0.00010
S21 -0.00023 -0.00132 -0.00055
S22 -0.00039 0.00018 0.00034
S23 0.00043 -0.00132 -0.00279
S24 0.00032 -0.00195 0.00059
S25 0.00291 -0.00368 0.00073
S26 0.00014 -0.00031 -0.00155
S27 -0.00742 -0.03572 -0.17437
S28 -0.00053 0.00028 0.00199
S29 0.00094 0.00249 -0.00131
S30 -0.00108 -0.00043 -0.00127
S31 0.00188 -0.00242 -0.00117
S32 -0.00027 0.00117 0.00122
S33 -0.00160 0.00030 -0.00233
S34 -0.00007 0.00062 0.00079
S35 -0.02612 0.03197 0.21453
S36 -0.00095 -0.00027 -0.00030
K1 0.00049 -0.00015 -0.00072
K2 0.00082 -0.00029 -0.00036
K3 0.00098 0.00018 0.00032
K4 0.00027 0.00076 0.00131
As1 0.03921 0.03090 -0.02219
As2 -0.00020 -0.00308 -0.00070
As3 0.00005 0.00024 -0.00123
As4 -0.00095 -0.00170 -0.00118
As5 -0.00038 0.00190 -0.00035
As6 0.00001 0.00177 -0.00069
As7 -0.00154 0.00060 -0.00187
As8 -0.00048 0.00207 -0.00157
As9 -0.00041 -0.00155 0.00162
As10 0.00092 -0.00007 -0.00080
As11 -0.00110 -0.00087 -0.00145
As12 0.00590 -0.01263 -0.00970
Rb1 0.00023 0.00010 0.00074
Rb2 -0.00102 -0.00029 0.00043
Rb3 0.00048 0.00045 -0.00024
Rb4 -0.00045 0.00002 0.00000
Ag1 0.00130 -0.00020 0.00094
Ag2 -0.00109 0.00011 0.00060
Hg1 -0.00024 -0.00017 0.00112
Hg2 -0.00093 0.00101 0.00009

S36 moved by 0.01500 -0.00005 0.00000
S1 0.00096 0.00217 0.00175
S2 -0.00007 -0.00076 -0.00099
S3 0.00079 0.00202 -0.00009
S4 0.00152 0.00115 -0.00037
S5 -0.00468 0.00192 0.00782
S6 -0.00033 0.00476 0.00002
S7 -0.00156 0.00146 -0.00080
S8 0.02024 -0.00435 0.00325
S9 -0.00164 0.00007 -0.00185
S10 0.00319 0.00184 0.00020
S11 -0.00039 -0.00136 -0.00144
S12 -0.00084 -0.00203 0.00156
S13 0.00067 0.00075 0.00037
S14 -0.00055 -0.00217 -0.00230
S15 0.00163 -0.00116 0.00288
S16 -0.00028 0.00063 0.00139
S17 0.00075 -0.00056 0.00223
S18 -0.00035 -0.00043 0.00264
S19 0.00050 -0.00115 -0.00214
S20 0.00128 -0.00020 0.00004
S21 -0.00030 -0.00170 -0.00100
S22 -0.00078 -0.00032 0.00067
S23 0.00020 -0.00140 -0.00243
S24 0.00207 -0.00262 -0.00114
S25 0.00030 0.00044 0.00189
S26 -0.00018 -0.00101 -0.00181
S27 -0.00058 0.00173 0.00001
S28 -0.00064 0.00012 0.00194
S29 0.00167 0.00246 -0.00062
S30 0.00054 0.00413 -0.00195
S31 0.00235 -0.00229 -0.00146
S32 -0.00028 0.00078 0.00119
S33 -0.00150 0.00009 -0.00225
S34 0.01747 0.01118 -0.01608
S35 0.00022 0.00050 -0.00168
S36 -0.08676 0.01776 0.04636
K1 0.00005 -0.00044 0.00050
K2 -0.00009 0.00029 -0.00100
K3 0.00173 -0.00005 0.00364
K4 0.00021 0.00081 0.00143
As1 0.00054 -0.00061 0.00146
As2 -0.00156 -0.00384 0.00044
As3 0.04573 -0.03391 -0.03385
As4 0.00049 -0.00191 0.00047
As5 -0.00001 0.00208 0.00051
As6 0.00007 0.00195 -0.00124
As7 -0.00177 0.00144 -0.00182
As8 -0.00042 0.00211 -0.00155
As9 -0.00022 -0.00081 0.00203
As10 0.00225 0.00326 -0.01201
As11 -0.00161 -0.00351 0.00094
As12 -0.00036 -0.00046 -0.00038
Rb1 0.00020 0.00013 0.00057
Rb2 -0.00104 -0.00008 0.00047
Rb3 0.00046 0.00074 -0.00008
Rb4 -0.00011 -0.00016 0.00063
Ag1 0.00235 -0.00077 0.00206
Ag2 -0.00035 0.00007 0.00055
Hg1 -0.00022 -0.00051 0.00016
Hg2 -0.00097 0.00169 0.00024

S36 moved by -0.01500 0.00005 0.00000
S1 0.00131 0.00214 0.00258
S2 0.00074 -0.00146 -0.00011
S3 0.00094 0.00187 0.00006
S4 0.00171 0.00121 -0.00062
S5 0.00470 -0.00303 -0.00589
S6 -0.00289 -0.00122 -0.00332
S7 0.00234 0.00011 -0.00266
S8 -0.02193 0.00271 0.00068
S9 -0.00203 -0.00010 -0.00200
S10 -0.00169 0.00278 -0.00326
S11 -0.00044 -0.00121 -0.00137
S12 -0.00262 0.00100 0.00302
S13 0.00066 0.00054 0.00048
S14 -0.00057 -0.00207 -0.00221
S15 0.00133 -0.00131 0.00326
S16 -0.00027 0.00061 0.00136
S17 0.00063 0.00081 0.00152
S18 0.00049 0.00004 0.00193
S19 -0.00094 0.00233 -0.00022
S20 0.00219 -0.00038 0.00019
S21 -0.00028 -0.00171 -0.00097
S22 0.00001 0.00066 0.00041
S23 0.00024 -0.00130 -0.00250
S24 -0.00143 -0.00155 0.00244
S25 0.00052 0.00054 0.00025
S26 -0.00016 -0.00090 -0.00152
S27 -0.00050 0.00168 0.00000
S28 -0.00045 0.00024 0.00196
S29 0.00060 -0.00024 0.00008
S30 -0.00285 -0.00480 -0.00020
S31 0.00150 -0.00254 -0.00095
S32 -0.00032 0.00176 0.00107
S33 -0.00151 0.00018 -0.00218
S34 -0.01713 -0.00941 0.01710
S35 0.00027 0.00030 -0.00174
S36 0.08676 -0.02145 -0.04751
K1 0.00000 -0.00022 0.00058
K2 0.00157 -0.00152 -0.00049
K3 0.00026 -0.00065 -0.00220
K4 0.00007 0.00090 0.00130
As1 0.00069 -0.00069 0.00121
As2 0.00138 -0.00196 -0.00221
As3 -0.04762 0.03701 0.03211
As4 -0.00003 -0.00189 0.00037
As5 -0.00011 0.00203 0.00044
As6 0.00001 0.00173 -0.00029
As7 -0.00111 -0.00021 -0.00207
As8 -0.00052 0.00221 -0.00185
As9 -0.00030 -0.00108 0.00188
As10 -0.00046 -0.00351 0.01017
As11 0.00088 0.00097 -0.00210
As12 -0.00103 -0.00066 0.00065
Rb1 0.00029 0.00019 0.00087
Rb2 -0.00097 -0.00033 0.00016
Rb3 0.00046 0.00046 -0.00019
Rb4 -0.00065 -0.00022 0.00052
Ag1 0.00027 0.00038 -0.00041
Ag2 -0.00100 -0.00022 0.00101
Hg1 -0.00032 0.00003 0.00172
Hg2 -0.00071 0.00038 -0.00034

S36 moved by -0.00301 0.01469 0.00000
S1 0.00123 0.00235 0.00339
S2 0.00070 -0.00146 -0.00015
S3 0.00092 0.00192 0.00009
S4 0.00164 0.00105 -0.00049
S5 0.00344 0.00109 -0.01023
S6 -0.00082 0.00289 0.00087
S7 0.00149 0.00214 -0.00171
S8 -0.00908 -0.01102 -0.00253
S9 -0.00196 0.00001 -0.00196
S10 -0.00095 0.00448 -0.00147
S11 -0.00043 -0.00095 -0.00137
S12 -0.00350 0.00136 0.00304
S13 0.00075 0.00142 0.00025
S14 -0.00056 -0.00184 -0.00218
S15 0.00166 -0.00080 0.00251
S16 -0.00019 0.00067 0.00139
S17 0.00045 0.00141 0.00125
S18 0.00001 0.00048 0.00262
S19 -0.00068 0.00068 -0.00127
S20 0.00195 -0.00001 0.00046
S21 -0.00028 -0.00145 -0.00096
S22 -0.00008 0.00093 0.00120
S23 0.00022 -0.00110 -0.00241
S24 -0.00146 -0.00098 0.00309
S25 0.00054 0.00020 0.00079
S26 -0.00020 -0.00100 -0.00176
S27 -0.00054 0.00160 0.00001
S28 -0.00075 0.00016 0.00204
S29 0.00160 0.00022 -0.00078
S30 0.00541 0.00636 -0.00291
S31 0.00201 -0.00353 -0.00087
S32 -0.00081 0.00260 0.00144
S33 -0.00144 0.00029 -0.00224
S34 0.01078 0.05167 -0.05892
S35 0.00031 0.00029 -0.00173
S36 0.03746 -0.12289 0.04073
K1 0.00001 -0.00020 0.00009
K2 0.00111 -0.00073 -0.00089
K3 0.00130 0.00007 0.00019
K4 0.00004 0.00093 0.00123
As1 0.00066 -0.00072 0.00122
As2 0.00320 0.00100 -0.00144
As3 -0.04905 0.05843 0.04577
As4 -0.00016 -0.00214 -0.00038
As5 -0.00008 0.00166 0.00051
As6 -0.00021 0.00113 -0.00085
As7 -0.00036 -0.00102 -0.00215
As8 -0.00029 0.00169 -0.00159
As9 -0.00028 -0.00104 0.00217
As10 -0.00261 0.00437 -0.01227
As11 0.00004 0.00033 -0.00193
As12 -0.00077 -0.00054 0.00041
Rb1 0.00021 0.00008 0.00103
Rb2 -0.00109 -0.00086 -0.00006
Rb3 0.00047 0.00026 -0.00012
Rb4 -0.00026 0.00065 0.00036
Ag1 0.00058 0.00037 -0.00024
Ag2 -0.00078 0.00038 0.00090
Hg1 -0.00002 -0.00308 -0.00078
Hg2 -0.00051 -0.00031 -0.00044

S36 moved by 0.00301 -0.01469 0.00000
S1 0.00105 0.00197 0.00096
S2 0.00000 -0.00078 -0.00092
S3 0.00082 0.00197 -0.00012
S4 0.00159 0.00131 -0.00050
S5 -0.00337 -0.00184 0.01198
S6 -0.00239 0.00059 -0.00423
S7 -0.00083 -0.00061 -0.00169
S8 0.00779 0.00885 0.00627
S9 -0.00171 -0.00004 -0.00189
S10 0.00243 0.00018 -0.00158
S11 -0.00040 -0.00162 -0.00144
S12 0.00003 -0.00238 0.00156
S13 0.00058 -0.00014 0.00062
S14 -0.00056 -0.00240 -0.00234
S15 0.00130 -0.00166 0.00362
S16 -0.00035 0.00056 0.00135
S17 0.00092 -0.00115 0.00249
S18 0.00012 -0.00087 0.00195
S19 0.00020 0.00043 -0.00110
S20 0.00150 -0.00057 -0.00024
S21 -0.00030 -0.00196 -0.00100
S22 -0.00069 -0.00058 -0.00011
S23 0.00023 -0.00160 -0.00253
S24 0.00211 -0.00320 -0.00180
S25 0.00028 0.00079 0.00136
S26 -0.00014 -0.00091 -0.00157
S27 -0.00055 0.00181 0.00000
S28 -0.00034 0.00020 0.00186
S29 0.00061 0.00199 0.00026
S30 -0.00772 -0.00708 0.00079
S31 0.00186 -0.00129 -0.00154
S32 0.00021 -0.00013 0.00077
S33 -0.00157 -0.00002 -0.00220
S34 -0.01147 -0.05109 0.06317
S35 0.00019 0.00052 -0.00169
S36 -0.03510 0.11989 -0.04532
K1 0.00004 -0.00046 0.00099
K2 0.00036 -0.00050 -0.00059
K3 0.00066 -0.00077 0.00129
K4 0.00023 0.00078 0.00151
As1 0.00057 -0.00060 0.00143
As2 -0.00328 -0.00663 -0.00032
As3 0.04560 -0.05470 -0.04715
As4 0.00061 -0.00166 0.00121
As5 -0.00003 0.00245 0.00044
As6 0.00028 0.00255 -0.00068
As7 -0.00251 0.00224 -0.00175
As8 -0.00066 0.00263 -0.00181
As9 -0.00024 -0.00084 0.00173
As10 0.00430 -0.00445 0.01057
As11 -0.00071 -0.00292 0.00082
As12 -0.00063 -0.00058 -0.00014
Rb1 0.00028 0.00024 0.00041
Rb2 -0.00092 0.00044 0.00069
Rb3 0.00046 0.00095 -0.00015
Rb4 -0.00050 -0.00103 0.00078
Ag1 0.00201 -0.00077 0.00188
Ag2 -0.00059 -0.00050 0.00064
Hg1 -0.00052 0.00259 0.00265
Hg2 -0.00116 0.00239 0.00033

S36 moved by -0.00084 -0.00093 0.01495
S1 0.00124 0.00237 0.00304
S2 0.00078 -0.00131 0.00036
S3 0.00095 0.00186 0.00008
S4 0.00151 0.00112 -0.00043
S5 0.00757 -0.01160 0.00471
S6 -0.00096 0.00310 0.00114
S7 0.00209 0.00003 0.00067
S8 -0.00145 -0.00224 -0.00387
S9 -0.00190 0.00028 -0.00183
S10 -0.00221 0.00300 -0.00302
S11 -0.00045 -0.00107 -0.00128
S12 -0.00206 0.00001 0.00324
S13 0.00070 0.00062 0.00034
S14 -0.00055 -0.00207 -0.00211
S15 0.00138 -0.00129 0.00324
S16 -0.00025 0.00061 0.00137
S17 0.00058 0.00046 0.00177
S18 0.00031 -0.00003 0.00206
S19 -0.00046 0.00058 -0.00131
S20 0.00188 -0.00020 0.00022
S21 -0.00027 -0.00163 -0.00095
S22 -0.00045 0.00031 0.00051
S23 0.00022 -0.00137 -0.00245
S24 0.00033 -0.00228 0.00091
S25 0.00032 0.00046 0.00180
S26 -0.00017 -0.00092 -0.00152
S27 -0.00052 0.00181 -0.00003
S28 -0.00047 0.00030 0.00191
S29 0.00030 0.00072 0.00144
S30 -0.00232 -0.00235 -0.00329
S31 0.00169 -0.00184 -0.00039
S32 -0.00081 0.00181 0.00071
S33 -0.00151 0.00012 -0.00218
S34 -0.02287 -0.07177 0.16362
S35 0.00030 0.00041 -0.00170
S36 0.05077 0.06282 -0.20445
K1 0.00004 -0.00030 0.00040
K2 0.00124 -0.00121 0.00007
K3 0.00292 0.00008 0.00355
K4 0.00014 0.00089 0.00130
As1 0.00074 -0.00111 0.00080
As2 0.00044 -0.00147 0.00105
As3 -0.02409 0.03005 0.02673
As4 -0.00015 -0.00195 0.00011
As5 -0.00012 0.00194 0.00043
As6 0.00014 0.00163 -0.00058
As7 -0.00112 0.00019 -0.00241
As8 -0.00057 0.00220 -0.00171
As9 -0.00027 -0.00095 0.00179
As10 -0.00939 -0.01169 0.00275
As11 -0.00089 0.00015 0.00000
As12 -0.00034 -0.00073 -0.00002
Rb1 0.00038 0.00040 0.00044
Rb2 -0.00103 -0.00033 0.00036
Rb3 0.00045 0.00057 -0.00020
Rb4 -0.00007 -0.00023 0.00085
Ag1 0.00058 0.00021 0.00021
Ag2 -0.00113 -0.00011 0.00044
Hg1 -0.00039 0.00001 0.00159
Hg2 -0.00077 0.00094 -0.00035

S36 moved by 0.00084 0.00093 -0.01495
S1 0.00104 0.00194 0.00130
S2 -0.00011 -0.00092 -0.00147
S3 0.00079 0.00203 -0.00011
S4 0.00171 0.00124 -0.00057
S5 -0.00756 0.01076 -0.00306
S6 -0.00224 0.00044 -0.00440
S7 -0.00139 0.00150 -0.00395
S8 0.00051 0.00033 0.00761
S9 -0.00177 -0.00031 -0.00202
S10 0.00368 0.00156 -0.00009
S11 -0.00038 -0.00149 -0.00152
S12 -0.00142 -0.00101 0.00132
S13 0.00063 0.00067 0.00052
S14 -0.00057 -0.00216 -0.00239
S15 0.00158 -0.00117 0.00290
S16 -0.00029 0.00063 0.00137
S17 0.00080 -0.00019 0.00197
S18 -0.00017 -0.00036 0.00250
S19 0.00001 0.00057 -0.00106
S20 0.00157 -0.00038 0.00000
S21 -0.00031 -0.00178 -0.00102
S22 -0.00033 0.00005 0.00055
S23 0.00022 -0.00133 -0.00248
S24 0.00022 -0.00182 0.00046
S25 0.00049 0.00052 0.00034
S26 -0.00017 -0.00099 -0.00181
S27 -0.00056 0.00160 0.00004
S28 -0.00061 0.00006 0.00199
S29 0.00195 0.00150 -0.00204
S30 0.00000 0.00162 0.00112
S31 0.00215 -0.00295 -0.00200
S32 0.00023 0.00070 0.00151
S33 -0.00150 0.00015 -0.00226
S34 0.02075 0.06639 -0.15205
S35 0.00019 0.00039 -0.00172
S36 -0.05034 -0.05676 0.19402
K1 0.00002 -0.00037 0.00068
K2 0.00024 -0.00003 -0.00153
K3 -0.00108 -0.00079 -0.00232
K4 0.00013 0.00082 0.00142
As1 0.00049 -0.00019 0.00187
As2 -0.00063 -0.00423 -0.00278
As3 0.02395 -0.02929 -0.02933
As4 0.00061 -0.00185 0.00073
As5 0.00001 0.00217 0.00052
As6 -0.00005 0.00203 -0.00095
As7 -0.00176 0.00105 -0.00146
As8 -0.00037 0.00211 -0.00169
As9 -0.00025 -0.00094 0.00211
As10 0.01107 0.01121 -0.00454
As11 0.00019 -0.00272 -0.00119
As12 -0.00105 -0.00038 0.00029
Rb1 0.00010 -0.00009 0.00101
Rb2 -0.00098 -0.00008 0.00027
Rb3 0.00047 0.00063 -0.00008
Rb4 -0.00069 -0.00016 0.00031
Ag1 0.00203 -0.00057 0.00146
Ag2 -0.00021 -0.00002 0.00111
Hg1 -0.00015 -0.00049 0.00029
Hg2 -0.00091 0.00111 0.00026

K1 moved by 0.01500 -0.00005 0.00000
S1 0.01297 0.00499 -0.00407
S2 0.00072 -0.00107 -0.00046
S3 0.00230 0.00583 0.00061
S4 0.00508 -0.00380 0.00320
S5 0.00000 -0.00044 0.00083
S6 -0.00253 0.00153 -0.00053
S7 0.00028 0.00077 -0.00158
S8 -0.00057 -0.00099 0.00182
S9 -0.00136 0.00013 -0.00166
S10 0.00060 0.00223 -0.00169
S11 -0.00067 -0.00174 -0.00097
S12 -0.00168 -0.00040 0.00227
S13 0.00070 0.00059 0.00045
S14 -0.00089 -0.00215 -0.00231
S15 0.00154 -0.00129 0.00313
S16 0.00386 -0.00726 -0.00001
S17 0.00070 0.00015 0.00183
S18 0.00007 -0.00022 0.00234
S19 -0.00030 0.00052 -0.00110
S20 0.00179 -0.00027 0.00010
S21 -0.00091 -0.00177 -0.00184
S22 -0.00038 0.00018 0.00056
S23 0.00028 -0.00143 -0.00247
S24 0.00028 -0.00209 0.00069
S25 0.00153 0.00116 0.00129
S26 -0.00020 -0.00100 -0.00172
S27 0.00567 0.00668 -0.00518
S28 -0.00053 0.00015 0.00195
S29 0.00114 0.00109 -0.00025
S30 -0.00112 -0.00029 -0.00105
S31 0.00192 -0.00241 -0.00120
S32 -0.00030 0.00125 0.00112
S33 -0.00148 0.00013 -0.00220
S34 -0.00009 0.00061 0.00080
S35 0.00061 0.00027 -0.00216
S36 -0.00090 -0.00030 -0.00028
K1 -0.03958 -0.00065 0.00323
K2 0.00075 -0.00057 -0.00071
K3 0.00103 -0.00031 0.00071
K4 0.00013 0.00091 0.00135
As1 -0.00092 -0.00067 0.00131
As2 0.00034 -0.00276 -0.00061
As3 0.00011 0.00040 -0.00105
As4 0.00881 -0.00054 0.00242
As5 0.00066 0.00215 0.00040
As6 0.00005 0.00183 -0.00079
As7 -0.00146 0.00058 -0.00194
As8 -0.00062 0.00226 -0.00176
As9 -0.00029 -0.00093 0.00200
As10 0.00097 -0.00007 -0.00095
As11 -0.00034 -0.00124 -0.00063
As12 -0.00218 0.00029 -0.00032
Rb1 0.00030 0.00007 0.00076
Rb2 -0.00079 -0.00008 0.00019
Rb3 0.00044 0.00066 -0.00010
Rb4 0.00172 -0.00093 0.00043
Ag1 0.00456 -0.00049 0.00417
Ag2 -0.00069 -0.00005 0.00076
Hg1 -0.00026 -0.00024 0.00089
Hg2 -0.00082 0.00103 -0.00005

K1 moved by -0.01500 0.00005 0.00000
S1 -0.00993 -0.00054 0.00804
S2 -0.00005 -0.00115 -0.00065
S3 -0.00055 -0.00183 -0.00058
S4 -0.00183 0.00604 -0.00409
S5 0.00006 -0.00046 0.00097
S6 -0.00066 0.00195 -0.00273
S7 0.00039 0.00074 -0.00175
S8 -0.00051 -0.00094 0.00194
S9 -0.00230 -0.00018 -0.00221
S10 0.00088 0.00234 -0.00139
S11 -0.00016 -0.00084 -0.00186
S12 -0.00180 -0.00058 0.00229
S13 0.00064 0.00070 0.00041
S14 -0.00023 -0.00208 -0.00220
S15 0.00142 -0.00118 0.00301
S16 -0.00451 0.00873 0.00286
S17 0.00068 0.00011 0.00190
S18 0.00007 -0.00017 0.00223
S19 -0.00014 0.00063 -0.00126
S20 0.00166 -0.00031 0.00012
S21 0.00032 -0.00164 -0.00015
S22 -0.00039 0.00018 0.00052
S23 0.00017 -0.00127 -0.00246
S24 0.00026 -0.00202 0.00070
S25 -0.00070 -0.00016 0.00086
S26 -0.00014 -0.00091 -0.00162
S27 -0.00691 -0.00347 0.00543
S28 -0.00055 0.00021 0.00195
S29 0.00110 0.00110 -0.00029
S30 -0.00115 -0.00034 -0.00114
S31 0.00193 -0.00242 -0.00120
S32 -0.00028 0.00127 0.00112
S33 -0.00153 0.00014 -0.00223
S34 -0.00004 0.00062 0.00081
S35 -0.00013 0.00052 -0.00127
S36 -0.00095 -0.00027 -0.00030
K1 0.03904 -0.00030 -0.00226
K2 0.00073 -0.00066 -0.00078
K3 0.00092 -0.00038 0.00074
K4 0.00014 0.00081 0.00138
As1 0.00216 -0.00061 0.00134
As2 -0.00050 -0.00296 -0.00112
As3 -0.00006 0.00020 -0.00152
As4 -0.00827 -0.00318 -0.00150
As5 -0.00078 0.00197 0.00055
As6 0.00003 0.00185 -0.00074
As7 -0.00141 0.00064 -0.00192
As8 -0.00032 0.00206 -0.00165
As9 -0.00024 -0.00096 0.00191
As10 0.00077 -0.00010 -0.00092
As11 -0.00035 -0.00131 -0.00065
As12 0.00079 -0.00136 0.00057
Rb1 0.00018 0.00023 0.00069
Rb2 -0.00122 -0.00033 0.00043
Rb3 0.00049 0.00054 -0.00017
Rb4 -0.00248 0.00052 0.00072
Ag1 -0.00201 0.00013 -0.00264
Ag2 -0.00066 -0.00009 0.00079
Hg1 -0.00027 -0.00026 0.00097
Hg2 -0.00085 0.00102 -0.00005

K1 moved by -0.00301 0.01469 0.00000
S1 0.00144 0.00267 0.00305
S2 0.00029 -0.00021 -0.00016
S3 0.00434 0.00707 0.00086
S4 -0.00319 0.00749 -0.00558
S5 0.00008 -0.00035 0.00127
S6 -0.00121 0.00070 -0.00001
S7 0.00035 0.00080 -0.00176
S8 -0.00045 -0.00093 0.00196
S9 -0.00203 0.00078 -0.00218
S10 0.00060 0.00232 -0.00157
S11 -0.00142 -0.00157 -0.00057
S12 -0.00166 -0.00043 0.00227
S13 0.00055 -0.00028 0.00071
S14 -0.00070 -0.00316 -0.00332
S15 0.00172 -0.00168 0.00321
S16 -0.00814 0.01237 0.00433
S17 0.00069 0.00010 0.00176
S18 0.00005 -0.00040 0.00248
S19 -0.00014 0.00061 -0.00136
S20 0.00166 -0.00011 0.00013
S21 0.00036 -0.00177 -0.00014
S22 -0.00049 -0.00001 0.00055
S23 0.00013 -0.00172 -0.00223
S24 0.00030 -0.00228 0.00064
S25 0.00072 0.00666 0.00372
S26 -0.00024 -0.00150 -0.00173
S27 0.00258 0.00449 -0.00267
S28 -0.00069 -0.00017 0.00211
S29 0.00115 0.00080 -0.00001
S30 -0.00118 -0.00087 -0.00137
S31 0.00192 -0.00250 -0.00120
S32 -0.00034 0.00113 0.00108
S33 -0.00129 -0.00032 -0.00209
S34 -0.00001 0.00071 0.00086
S35 0.00010 0.00129 -0.00175
S36 -0.00103 -0.00018 -0.00026
K1 0.00781 -0.03176 0.00330
K2 0.00072 -0.00004 -0.00029
K3 0.00095 -0.00014 0.00052
K4 0.00011 0.00146 0.00111
As1 0.00109 -0.00360 0.00190
As2 -0.00020 -0.00250 -0.00120
As3 0.00001 -0.00001 -0.00165
As4 -0.00076 -0.00617 0.00041
As5 -0.00017 0.00369 0.00025
As6 0.00006 0.00190 -0.00088
As7 -0.00146 0.00052 -0.00192
As8 -0.00055 0.00327 -0.00181
As9 -0.00030 -0.00014 0.00206
As10 0.00078 0.00005 -0.00087
As11 -0.00041 -0.00091 -0.00074
As12 0.00041 0.00209 -0.00390
Rb1 0.00027 -0.00042 0.00099
Rb2 -0.00095 0.00034 -0.00027
Rb3 0.00044 0.00105 0.00000
Rb4 -0.00150 0.00075 0.00144
Ag1 0.00032 -0.00080 -0.00076
Ag2 -0.00070 -0.00003 0.00060
Hg1 -0.00005 0.00056 0.00061
Hg2 -0.00076 0.00123 0.00005

K1 moved by 0.00301 -0.01469 0.00000
S1 0.00078 0.00163 0.00132
S2 0.00039 -0.00201 -0.00096
S3 -0.00249 -0.00302 -0.00080
S4 0.00661 -0.00535 0.00486
S5 -0.00002 -0.00056 0.00052
S6 -0.00201 0.00281 -0.00324
S7 0.00031 0.00070 -0.00157
S8 -0.00063 -0.00100 0.00180
S9 -0.00165 -0.00084 -0.00169
S10 0.00088 0.00225 -0.00151
S11 0.00060 -0.00098 -0.00225
S12 -0.00183 -0.00055 0.00228
S13 0.00078 0.00157 0.00015
S14 -0.00042 -0.00107 -0.00119
S15 0.00124 -0.00078 0.00293
S16 0.00720 -0.01067 -0.00138
S17 0.00069 0.00016 0.00198
S18 0.00009 0.00001 0.00209
S19 -0.00031 0.00054 -0.00100
S20 0.00180 -0.00047 0.00009
S21 -0.00095 -0.00162 -0.00184
S22 -0.00028 0.00036 0.00053
S23 0.00031 -0.00098 -0.00270
S24 0.00024 -0.00183 0.00075
S25 0.00002 -0.00621 -0.00165
S26 -0.00010 -0.00041 -0.00161
S27 -0.00370 -0.00106 0.00271
S28 -0.00040 0.00053 0.00179
S29 0.00109 0.00139 -0.00053
S30 -0.00109 0.00024 -0.00082
S31 0.00193 -0.00233 -0.00120
S32 -0.00024 0.00139 0.00117
S33 -0.00172 0.00059 -0.00235
S34 -0.00012 0.00051 0.00075
S35 0.00039 -0.00051 -0.00168
S36 -0.00081 -0.00040 -0.00033
K1 -0.00746 0.03131 -0.00283
K2 0.00076 -0.00119 -0.00119
K3 0.00100 -0.00055 0.00094
K4 0.00016 0.00025 0.00161
As1 0.00014 0.00233 0.00076
As2 0.00003 -0.00323 -0.00053
As3 0.00004 0.00061 -0.00091
As4 0.00119 0.00233 0.00039
As5 0.00005 0.00042 0.00071
As6 0.00001 0.00177 -0.00064
As7 -0.00141 0.00070 -0.00195
As8 -0.00039 0.00104 -0.00158
As9 -0.00023 -0.00174 0.00185
As10 0.00096 -0.00022 -0.00100
As11 -0.00027 -0.00164 -0.00054
As12 -0.00182 -0.00327 0.00422
Rb1 0.00022 0.00072 0.00046
Rb2 -0.00106 -0.00076 0.00090
Rb3 0.00048 0.00015 -0.00027
Rb4 0.00076 -0.00113 -0.00030
Ag1 0.00231 0.00040 0.00242
Ag2 -0.00065 -0.00011 0.00096
Hg1 -0.00048 -0.00106 0.00125
Hg2 -0.00091 0.00081 -0.00015

K1 moved by -0.00084 -0.00093 0.01495
S1 -0.00543 0.00104 0.00693
S2 0.00037 -0.00085 -0.00364
S3 0.00122 0.00300 0.00037
S4 0.00558 -0.00335 0.00286
S5 -0.00012 -0.00037 -0.00048
S6 -0.00045 0.00240 0.01498
S7 0.00025 0.00105 -0.00184
S8 -0.00049 -0.00153 0.00188
S9 -0.00169 0.00043 -0.00055
S10 0.00086 0.00236 -0.00185
S11 -0.00043 -0.00082 -0.00081
S12 -0.00148 0.00019 0.00199
S13 0.00067 0.00094 0.00092
S14 -0.00062 -0.00214 -0.00281
S15 0.00142 -0.00117 0.00320
S16 -0.00169 0.00250 0.00214
S17 0.00075 0.00052 0.00129
S18 0.00010 -0.00003 0.00237
S19 -0.00003 0.00022 -0.00158
S20 0.00171 0.00072 -0.00024
S21 -0.00004 -0.00088 -0.00016
S22 -0.00040 0.00026 0.00043
S23 0.00018 -0.00108 -0.00250
S24 0.00029 -0.00196 0.00044
S25 0.00043 0.00197 0.00398
S26 -0.00016 -0.00048 -0.00166
S27 -0.00691 -0.00243 0.00414
S28 -0.00053 0.00018 0.00205
S29 0.00104 0.00138 -0.00093
S30 -0.00115 -0.00041 -0.00068
S31 0.00182 -0.00224 -0.00115
S32 -0.00028 0.00122 0.00087
S33 -0.00151 0.00038 -0.00224
S34 -0.00008 0.00072 0.00063
S35 0.00031 0.00086 -0.00039
S36 -0.00096 -0.00076 -0.00047
K1 0.00504 0.00554 -0.03857
K2 0.00075 -0.00065 -0.00113
K3 0.00097 -0.00056 0.00139
K4 0.00013 0.00066 0.00172
As1 0.00060 -0.00074 0.00799
As2 -0.00121 -0.00378 0.00331
As3 -0.00007 0.00042 -0.00014
As4 0.00064 -0.00208 -0.00421
As5 -0.00013 0.00222 0.00122
As6 0.00018 0.00150 -0.00083
As7 -0.00171 -0.00013 -0.00179
As8 -0.00046 0.00191 -0.00252
As9 -0.00023 -0.00153 0.00183
As10 0.00089 0.00029 -0.00138
As11 -0.00026 -0.00142 -0.00004
As12 -0.00088 -0.00426 -0.00170
Rb1 0.00020 0.00045 0.00133
Rb2 -0.00109 -0.00076 -0.00016
Rb3 0.00043 0.00059 0.00009
Rb4 -0.00076 0.00060 -0.00061
Ag1 0.00588 -0.00021 0.00435
Ag2 -0.00041 -0.00046 0.00137
Hg1 -0.00026 -0.00027 0.00085
Hg2 -0.00082 0.00082 0.00014

K1 moved by 0.00084 0.00093 -0.01495
S1 0.00781 0.00329 -0.00261
S2 0.00030 -0.00137 0.00250
S3 0.00050 0.00089 -0.00040
S4 -0.00222 0.00552 -0.00377
S5 0.00018 -0.00053 0.00228
S6 -0.00281 0.00109 -0.01946
S7 0.00041 0.00046 -0.00149
S8 -0.00059 -0.00039 0.00188
S9 -0.00197 -0.00047 -0.00329
S10 0.00062 0.00221 -0.00122
S11 -0.00039 -0.00174 -0.00201
S12 -0.00200 -0.00119 0.00257
S13 0.00066 0.00036 -0.00007
S14 -0.00050 -0.00208 -0.00169
S15 0.00154 -0.00129 0.00294
S16 0.00116 -0.00128 0.00057
S17 0.00063 -0.00026 0.00245
S18 0.00004 -0.00036 0.00219
S19 -0.00042 0.00093 -0.00076
S20 0.00175 -0.00132 0.00047
S21 -0.00054 -0.00253 -0.00181
S22 -0.00037 0.00009 0.00064
S23 0.00027 -0.00162 -0.00243
S24 0.00025 -0.00215 0.00095
S25 0.00039 -0.00095 -0.00181
S26 -0.00018 -0.00143 -0.00167
S27 0.00560 0.00564 -0.00401
S28 -0.00056 0.00018 0.00185
S29 0.00121 0.00081 0.00039
S30 -0.00112 -0.00022 -0.00152
S31 0.00204 -0.00258 -0.00125
S32 -0.00031 0.00130 0.00138
S33 -0.00150 -0.00011 -0.00219
S34 -0.00005 0.00050 0.00098
S35 0.00018 -0.00006 -0.00302
S36 -0.00088 0.00019 -0.00012
K1 -0.00483 -0.00582 0.04054
K2 0.00073 -0.00059 -0.00035
K3 0.00098 -0.00013 0.00006
K4 0.00014 0.00106 0.00100
As1 0.00064 -0.00051 -0.00510
As2 0.00105 -0.00197 -0.00515
As3 0.00012 0.00018 -0.00243
As4 -0.00020 -0.00172 0.00503
As5 0.00001 0.00188 -0.00026
As6 -0.00010 0.00218 -0.00070
As7 -0.00115 0.00135 -0.00208
As8 -0.00048 0.00240 -0.00087
As9 -0.00030 -0.00036 0.00208
As10 0.00084 -0.00047 -0.00048
As11 -0.00043 -0.00113 -0.00124
As12 -0.00052 0.00313 0.00196
Rb1 0.00028 -0.00014 0.00012
Rb2 -0.00092 0.00034 0.00080
Rb3 0.00049 0.00060 -0.00037
Rb4 -0.00001 -0.00096 0.00178
Ag1 -0.00339 -0.00018 -0.00277
Ag2 -0.00094 0.00031 0.00018
Hg1 -0.00028 -0.00023 0.00102
Hg2 -0.00085 0.00123 -0.00024

K2 moved by 0.01500 -0.00005 0.00000
S1 0.00115 0.00216 0.00219
S2 0.00029 -0.00109 -0.00055
S3 0.00084 0.00194 0.00000
S4 0.00152 0.00118 -0.00037
S5 -0.00038 -0.00040 0.00088
S6 -0.00155 0.00179 -0.00169
S7 0.00138 0.00254 -0.00151
S8 -0.00125 -0.00089 0.00097
S9 -0.00172 0.00011 -0.00179
S10 0.00075 0.00235 -0.00155
S11 -0.00041 -0.00124 -0.00143
S12 -0.00179 -0.00045 0.00232
S13 0.00045 0.00072 0.00034
S14 -0.00054 -0.00212 -0.00227
S15 0.00129 -0.00212 0.00414
S16 -0.00029 0.00061 0.00138
S17 0.00051 0.00030 0.00199
S18 0.00193 0.00458 0.00381
S19 -0.00021 0.00055 -0.00120
S20 0.00172 -0.00034 0.00011
S21 -0.00031 -0.00172 -0.00098
S22 0.00159 -0.00102 -0.00193
S23 0.00005 -0.00102 -0.00234
S24 0.00025 -0.00220 0.00082
S25 0.00030 0.00010 0.00077
S26 -0.00037 -0.00098 -0.00171
S27 -0.00061 0.00172 -0.00007
S28 -0.00145 0.00011 0.00203
S29 0.00124 0.00115 -0.00025
S30 0.00040 -0.00042 -0.00096
S31 0.00229 -0.00226 -0.00121
S32 -0.00025 0.00119 0.00084
S33 -0.00178 0.00005 -0.00237
S34 0.00288 -0.00393 0.00269
S35 0.00027 0.00031 -0.00179
S36 -0.00176 -0.00008 0.00018
K1 0.00003 -0.00036 0.00055
K2 -0.01445 0.00052 -0.00197
K3 0.00102 -0.00035 0.00079
K4 0.00005 0.00085 0.00141
As1 0.00071 -0.00069 0.00131
As2 -0.00015 -0.00286 -0.00087
As3 0.00099 0.00006 -0.00117
As4 0.00023 -0.00191 0.00040
As5 -0.00005 0.00205 0.00049
As6 -0.00180 0.00169 -0.00026
As7 -0.00130 0.00048 -0.00186
As8 0.00089 0.00188 -0.00159
As9 0.00033 -0.00096 0.00189
As10 0.00490 -0.00015 -0.00138
As11 -0.00073 -0.00141 -0.00072
As12 -0.00026 -0.00052 -0.00004
Rb1 0.00023 0.00015 0.00072
Rb2 -0.00107 -0.00014 0.00027
Rb3 0.00052 0.00060 -0.00013
Rb4 0.00065 -0.00010 0.00062
Ag1 0.00130 -0.00028 0.00079
Ag2 -0.00063 -0.00013 0.00088
Hg1 0.00241 -0.00076 0.00098
Hg2 -0.00027 0.00114 -0.00060

K2 moved by -0.01500 0.00005 0.00000
S1 0.00113 0.00215 0.00214
S2 0.00038 -0.00113 -0.00056
S3 0.00090 0.00195 -0.00003
S4 0.00171 0.00118 -0.00062
S5 0.00044 -0.00050 0.00092
S6 -0.00168 0.00170 -0.00165
S7 -0.00071 -0.00097 -0.00185
S8 0.00018 -0.00106 0.00280
S9 -0.00194 -0.00015 -0.00206
S10 0.00073 0.00222 -0.00153
S11 -0.00042 -0.00133 -0.00138
S12 -0.00169 -0.00054 0.00223
S13 0.00089 0.00058 0.00051
S14 -0.00058 -0.00211 -0.00224
S15 0.00168 -0.00036 0.00201
S16 -0.00025 0.00063 0.00137
S17 0.00087 -0.00004 0.00174
S18 -0.00177 -0.00505 0.00072
S19 -0.00024 0.00061 -0.00116
S20 0.00173 -0.00025 0.00011
S21 -0.00027 -0.00169 -0.00099
S22 -0.00231 0.00133 0.00292
S23 0.00040 -0.00167 -0.00259
S24 0.00029 -0.00191 0.00058
S25 0.00052 0.00084 0.00135
S26 0.00003 -0.00093 -0.00162
S27 -0.00048 0.00168 0.00009
S28 0.00036 0.00025 0.00187
S29 0.00101 0.00104 -0.00029
S30 -0.00260 -0.00019 -0.00120
S31 0.00157 -0.00257 -0.00120
S32 -0.00033 0.00134 0.00141
S33 -0.00123 0.00023 -0.00206
S34 -0.00303 0.00528 -0.00115
S35 0.00021 0.00050 -0.00163
S36 -0.00010 -0.00050 -0.00075
K1 0.00002 -0.00031 0.00053
K2 0.01580 -0.00180 0.00072
K3 0.00093 -0.00034 0.00066
K4 0.00022 0.00087 0.00132
As1 0.00052 -0.00061 0.00137
As2 -0.00001 -0.00285 -0.00087
As3 -0.00094 0.00054 -0.00140
As4 0.00023 -0.00189 0.00044
As5 -0.00007 0.00206 0.00046
As6 0.00187 0.00199 -0.00124
As7 -0.00156 0.00075 -0.00200
As8 -0.00184 0.00243 -0.00180
As9 -0.00086 -0.00093 0.00202
As10 -0.00316 0.00002 -0.00055
As11 0.00004 -0.00114 -0.00056
As12 -0.00113 -0.00059 0.00030
Rb1 0.00025 0.00015 0.00073
Rb2 -0.00094 -0.00027 0.00036
Rb3 0.00040 0.00059 -0.00015
Rb4 -0.00141 -0.00025 0.00055
Ag1 0.00132 -0.00011 0.00085
Ag2 -0.00073 -0.00001 0.00068
Hg1 -0.00293 0.00020 0.00085
Hg2 -0.00140 0.00091 0.00051

K2 moved by -0.00301 0.01469 0.00000
S1 0.00109 0.00176 0.00186
S2 0.00040 -0.00143 -0.00074
S3 0.00103 0.00170 0.00005
S4 0.00181 0.00130 -0.00066
S5 0.00008 -0.00135 0.00163
S6 -0.00173 0.00122 -0.00122
S7 0.00251 0.00264 -0.00122
S8 -0.00156 -0.00058 0.00044
S9 -0.00218 -0.00057 -0.00236
S10 0.00062 0.00195 -0.00172
S11 -0.00048 -0.00155 -0.00135
S12 -0.00170 -0.00083 0.00211
S13 0.00093 0.00071 0.00073
S14 -0.00058 -0.00232 -0.00230
S15 0.00033 0.00043 0.00118
S16 -0.00040 0.00042 0.00145
S17 0.00095 -0.00034 0.00149
S18 0.00388 0.00951 0.00476
S19 0.00006 0.00018 -0.00146
S20 0.00133 -0.00077 -0.00012
S21 -0.00023 -0.00204 -0.00093
S22 -0.00112 0.00142 0.00245
S23 0.00070 -0.00142 -0.00263
S24 0.00022 -0.00134 0.00060
S25 0.00023 0.00649 0.00429
S26 0.00010 -0.00029 -0.00106
S27 -0.00060 0.00173 -0.00022
S28 -0.00049 0.00034 0.00153
S29 0.00107 0.00177 -0.00013
S30 -0.00136 0.00248 -0.00109
S31 0.00191 -0.00227 -0.00092
S32 0.00002 0.00206 0.00112
S33 -0.00172 0.00032 -0.00228
S34 -0.00551 0.00815 -0.00243
S35 0.00042 -0.00017 -0.00204
S36 0.00012 -0.00025 -0.00090
K1 0.00007 0.00026 0.00055
K2 0.00500 -0.02975 -0.00748
K3 0.00096 -0.00078 0.00046
K4 0.00014 0.00050 0.00132
As1 0.00063 -0.00001 0.00133
As2 -0.00016 -0.00176 -0.00117
As3 -0.00020 0.00166 -0.00092
As4 0.00026 -0.00137 0.00070
As5 -0.00009 0.00251 0.00039
As6 -0.00044 0.00215 0.00162
As7 -0.00130 0.00139 -0.00152
As8 -0.00076 0.00259 -0.00133
As9 -0.00060 -0.00207 0.00201
As10 0.00003 -0.00332 -0.00085
As11 -0.00041 -0.00252 -0.00132
As12 -0.00088 -0.00094 0.00287
Rb1 0.00026 0.00056 0.00076
Rb2 -0.00090 0.00100 0.00017
Rb3 0.00045 0.00071 -0.00024
Rb4 -0.00049 0.00025 0.00116
Ag1 0.00133 0.00008 0.00103
Ag2 -0.00073 -0.00020 0.00084
Hg1 -0.00076 -0.00081 0.00016
Hg2 -0.00157 0.00077 0.00155

K2 moved by 0.00301 -0.01469 0.00000
S1 0.00119 0.00255 0.00248
S2 0.00027 -0.00079 -0.00039
S3 0.00071 0.00219 -0.00008
S4 0.00142 0.00107 -0.00033
S5 -0.00001 0.00045 0.00016
S6 -0.00150 0.00226 -0.00211
S7 -0.00179 -0.00107 -0.00216
S8 0.00048 -0.00134 0.00333
S9 -0.00149 0.00053 -0.00149
S10 0.00085 0.00262 -0.00137
S11 -0.00035 -0.00101 -0.00145
S12 -0.00179 -0.00016 0.00245
S13 0.00039 0.00059 0.00012
S14 -0.00054 -0.00191 -0.00221
S15 0.00270 -0.00294 0.00503
S16 -0.00014 0.00082 0.00130
S17 0.00044 0.00060 0.00225
S18 -0.00396 -0.01030 -0.00042
S19 -0.00051 0.00098 -0.00090
S20 0.00212 0.00018 0.00034
S21 -0.00035 -0.00138 -0.00104
S22 0.00041 -0.00107 -0.00146
S23 -0.00026 -0.00128 -0.00230
S24 0.00032 -0.00277 0.00079
S25 0.00058 -0.00534 -0.00190
S26 -0.00044 -0.00162 -0.00227
S27 -0.00048 0.00167 0.00023
S28 -0.00061 0.00002 0.00238
S29 0.00117 0.00042 -0.00041
S30 -0.00090 -0.00312 -0.00112
S31 0.00194 -0.00255 -0.00148
S32 -0.00060 0.00047 0.00113
S33 -0.00129 -0.00005 -0.00215
S34 0.00515 -0.00663 0.00382
S35 0.00007 0.00098 -0.00138
S36 -0.00199 -0.00030 0.00034
K1 -0.00002 -0.00092 0.00054
K2 -0.00317 0.02843 0.00619
K3 0.00099 0.00009 0.00099
K4 0.00013 0.00121 0.00140
As1 0.00060 -0.00128 0.00135
As2 0.00000 -0.00395 -0.00058
As3 0.00025 -0.00107 -0.00166
As4 0.00020 -0.00243 0.00014
As5 -0.00003 0.00161 0.00056
As6 0.00051 0.00151 -0.00313
As7 -0.00156 -0.00017 -0.00234
As8 -0.00018 0.00172 -0.00204
As9 0.00008 0.00018 0.00190
As10 0.00168 0.00312 -0.00100
As11 -0.00028 -0.00003 0.00005
As12 -0.00052 -0.00015 -0.00261
Rb1 0.00022 -0.00026 0.00069
Rb2 -0.00111 -0.00143 0.00047
Rb3 0.00048 0.00049 -0.00003
Rb4 -0.00028 -0.00062 0.00000
Ag1 0.00128 -0.00047 0.00061
Ag2 -0.00062 0.00006 0.00072
Hg1 0.00025 0.00031 0.00171
Hg2 -0.00010 0.00127 -0.00165

K2 moved by -0.00084 -0.00093 0.01495
S1 0.00112 0.00204 0.00274
S2 0.00027 -0.00123 -0.00154
S3 0.00081 0.00185 0.00007
S4 0.00162 0.00099 -0.00049
S5 0.00004 -0.00010 0.00024
S6 -0.00157 0.00183 -0.00114
S7 -0.00017 -0.00021 -0.00189
S8 -0.00005 -0.00112 0.00300
S9 -0.00194 -0.00059 -0.00234
S10 0.00066 0.00236 -0.00162
S11 -0.00040 -0.00105 -0.00145
S12 -0.00169 -0.00071 0.00216
S13 0.00049 0.00022 0.00252
S14 -0.00059 -0.00209 -0.00306
S15 0.00199 -0.00246 0.00527
S16 -0.00023 0.00047 0.00137
S17 0.00086 -0.00055 0.00136
S18 0.00080 0.00277 0.00456
S19 -0.00019 0.00080 -0.00113
S20 0.00166 -0.00049 0.00004
S21 -0.00025 -0.00155 -0.00101
S22 -0.00295 0.00180 0.00454
S23 -0.00010 -0.00086 -0.00202
S24 0.00060 -0.00192 -0.00012
S25 0.00023 0.00462 0.00355
S26 -0.00035 -0.00112 -0.00301
S27 -0.00052 0.00142 -0.00006
S28 -0.00015 0.00007 0.00205
S29 0.00097 0.00161 -0.00120
S30 -0.00126 0.00011 0.00185
S31 0.00218 -0.00249 -0.00159
S32 -0.00025 0.00100 0.00088
S33 -0.00114 0.00052 -0.00187
S34 0.00174 -0.00263 0.00185
S35 0.00033 -0.00008 -0.00210
S36 -0.00119 -0.00050 0.00049
K1 0.00006 0.00010 0.00019
K2 0.00007 -0.00612 -0.01664
K3 0.00098 -0.00046 0.00136
K4 0.00013 0.00086 0.00232
As1 0.00061 0.00016 0.00202
As2 0.00003 -0.00294 -0.00108
As3 0.00007 -0.00042 -0.00115
As4 0.00007 -0.00170 -0.00029
As5 -0.00001 0.00189 0.00129
As6 0.00074 0.00383 -0.00012
As7 -0.00144 0.00103 -0.00192
As8 -0.00023 0.00066 -0.00414
As9 -0.00002 -0.00029 0.00284
As10 0.00049 0.00071 -0.00171
As11 -0.00068 -0.00194 0.00027
As12 -0.00085 0.00006 0.00319
Rb1 0.00024 0.00024 0.00122
Rb2 -0.00104 -0.00047 -0.00034
Rb3 0.00043 0.00046 0.00063
Rb4 -0.00038 0.00053 -0.00015
Ag1 0.00129 -0.00035 0.00043
Ag2 -0.00055 -0.00035 0.00104
Hg1 -0.00031 0.00061 -0.00188
Hg2 -0.00108 0.00115 0.00171

K2 moved by 0.00084 0.00093 -0.01495
S1 0.00116 0.00227 0.00160
S2 0.00040 -0.00099 0.00042
S3 0.00092 0.00205 -0.00010
S4 0.00161 0.00137 -0.00049
S5 0.00003 -0.00080 0.00155
S6 -0.00165 0.00166 -0.00220
S7 0.00084 0.00174 -0.00146
S8 -0.00102 -0.00081 0.00077
S9 -0.00172 0.00055 -0.00152
S10 0.00082 0.00221 -0.00146
S11 -0.00043 -0.00151 -0.00136
S12 -0.00180 -0.00029 0.00239
S13 0.00085 0.00107 -0.00166
S14 -0.00053 -0.00213 -0.00145
S15 0.00104 -0.00008 0.00095
S16 -0.00031 0.00077 0.00137
S17 0.00053 0.00082 0.00237
S18 -0.00066 -0.00317 0.00001
S19 -0.00026 0.00036 -0.00122
S20 0.00179 -0.00010 0.00018
S21 -0.00033 -0.00186 -0.00095
S22 0.00234 -0.00159 -0.00369
S23 0.00054 -0.00183 -0.00290
S24 -0.00006 -0.00219 0.00151
S25 0.00057 -0.00344 -0.00125
S26 0.00001 -0.00079 -0.00033
S27 -0.00057 0.00198 0.00008
S28 -0.00095 0.00028 0.00185
S29 0.00128 0.00057 0.00067
S30 -0.00102 -0.00075 -0.00405
S31 0.00166 -0.00233 -0.00082
S32 -0.00033 0.00153 0.00136
S33 -0.00186 -0.00024 -0.00256
S34 -0.00190 0.00389 -0.00024
S35 0.00016 0.00088 -0.00132
S36 -0.00067 -0.00006 -0.00107
K1 -0.00001 -0.00076 0.00090
K2 0.00125 0.00483 0.01512
K3 0.00097 -0.00023 0.00010
K4 0.00013 0.00086 0.00041
As1 0.00062 -0.00145 0.00067
As2 -0.00019 -0.00278 -0.00067
As3 -0.00002 0.00101 -0.00142
As4 0.00039 -0.00211 0.00113
As5 -0.00011 0.00222 -0.00034
As6 -0.00068 -0.00019 -0.00139
As7 -0.00142 0.00020 -0.00194
As8 -0.00071 0.00364 0.00073
As9 -0.00051 -0.00159 0.00107
As10 0.00125 -0.00089 -0.00013
As11 -0.00001 -0.00061 -0.00156
As12 -0.00054 -0.00114 -0.00292
Rb1 0.00024 0.00006 0.00023
Rb2 -0.00096 0.00006 0.00096
Rb3 0.00049 0.00074 -0.00090
Rb4 -0.00039 -0.00090 0.00130
Ag1 0.00132 -0.00004 0.00121
Ag2 -0.00080 0.00021 0.00052
Hg1 -0.00022 -0.00109 0.00376
Hg2 -0.00060 0.00089 -0.00180

K3 moved by 0.01500 -0.00005 0.00000
S1 0.00116 0.00215 0.00218
S2 0.00016 -0.00134 -0.00052
S3 0.00085 0.00190 -0.00001
S4 0.00130 0.00143 -0.00036
S5 0.00060 -0.00287 -0.00009
S6 -0.00165 0.00171 -0.00161
S7 0.00027 0.00083 -0.00163
S8 -0.00036 -0.00094 0.00195
S9 -0.00146 -0.00120 -0.00035
S10 0.00080 0.00216 -0.00158
S11 -0.00042 -0.00128 -0.00142
S12 -0.00174 -0.00047 0.00231
S13 0.00064 0.00066 0.00048
S14 -0.00056 -0.00213 -0.00233
S15 0.00164 -0.00101 0.00322
S16 -0.00027 0.00065 0.00135
S17 0.00077 0.00001 0.00214
S18 0.00000 0.00000 0.00209
S19 -0.00025 0.00066 -0.00109
S20 0.00173 -0.00028 0.00012
S21 -0.00033 -0.00170 -0.00097
S22 -0.00058 0.00000 0.00095
S23 0.00007 -0.00139 -0.00230
S24 0.00499 0.00606 -0.00068
S25 0.00018 0.00046 0.00100
S26 -0.00090 -0.00174 -0.00233
S27 -0.00084 0.00149 -0.00004
S28 -0.00055 0.00008 0.00188
S29 0.01775 0.00044 0.00020
S30 -0.00101 -0.00025 -0.00100
S31 0.00131 -0.00218 -0.00058
S32 0.00005 0.00065 0.00060
S33 -0.00157 0.00019 -0.00230
S34 0.00023 0.00029 0.00037
S35 -0.00048 0.00050 -0.00176
S36 -0.00020 0.00019 0.00180
K1 0.00008 -0.00034 0.00054
K2 0.00079 -0.00062 -0.00073
K3 -0.02966 -0.00060 0.00220
K4 0.00127 0.00072 0.00129
As1 0.00206 -0.00083 0.00142
As2 0.00005 -0.00291 -0.00092
As3 -0.00067 0.00050 -0.00202
As4 0.00020 -0.00186 0.00040
As5 -0.00009 0.00203 0.00052
As6 0.00050 0.00170 -0.00072
As7 -0.00144 0.00061 -0.00213
As8 -0.00036 0.00206 -0.00171
As9 0.00040 -0.00087 0.00169
As10 0.00039 -0.00016 -0.00110
As11 0.00357 -0.00228 -0.00042
As12 -0.00005 -0.00055 0.00007
Rb1 0.00017 0.00026 0.00075
Rb2 -0.00100 -0.00024 0.00031
Rb3 0.00037 0.00058 -0.00007
Rb4 -0.00047 -0.00016 0.00060
Ag1 0.00131 -0.00017 0.00081
Ag2 0.00295 -0.00211 -0.00056
Hg1 -0.00038 -0.00026 0.00087
Hg2 -0.00132 0.00176 -0.00078

K3 moved by -0.01500 0.00005 0.00000
S1 0.00112 0.00216 0.00216
S2 0.00051 -0.00088 -0.00059
S3 0.00089 0.00200 -0.00002
S4 0.00193 0.00093 -0.00064
S5 -0.00051 0.00194 0.00189
S6 -0.00157 0.00177 -0.00173
S7 0.00039 0.00067 -0.00171
S8 -0.00072 -0.00098 0.00181
S9 -0.00223 0.00121 -0.00356
S10 0.00068 0.00241 -0.00150
S11 -0.00041 -0.00129 -0.00139
S12 -0.00175 -0.00052 0.00224
S13 0.00069 0.00064 0.00038
S14 -0.00056 -0.00210 -0.00218
S15 0.00132 -0.00146 0.00291
S16 -0.00027 0.00059 0.00139
S17 0.00061 0.00025 0.00160
S18 0.00014 -0.00038 0.00247
S19 -0.00020 0.00049 -0.00126
S20 0.00173 -0.00030 0.00010
S21 -0.00025 -0.00171 -0.00100
S22 -0.00019 0.00036 0.00012
S23 0.00037 -0.00131 -0.00263
S24 -0.00455 -0.01044 0.00214
S25 0.00063 0.00052 0.00113
S26 0.00054 -0.00013 -0.00096
S27 -0.00024 0.00191 0.00006
S28 -0.00054 0.00028 0.00202
S29 -0.01439 0.00171 -0.00071
S30 -0.00125 -0.00038 -0.00119
S31 0.00253 -0.00263 -0.00183
S32 -0.00062 0.00185 0.00165
S33 -0.00144 0.00008 -0.00214
S34 -0.00035 0.00093 0.00124
S35 0.00098 0.00031 -0.00166
S36 -0.00167 -0.00076 -0.00235
K1 -0.00003 -0.00031 0.00054
K2 0.00070 -0.00062 -0.00075
K3 0.03066 0.00012 -0.00088
K4 -0.00099 0.00097 0.00142
As1 -0.00082 -0.00046 0.00124
As2 -0.00021 -0.00280 -0.00082
As3 0.00072 0.00009 -0.00057
As4 0.00026 -0.00194 0.00044
As5 -0.00003 0.00208 0.00043
As6 -0.00042 0.00196 -0.00080
As7 -0.00142 0.00061 -0.00174
As8 -0.00058 0.00226 -0.00168
As9 -0.00092 -0.00102 0.00223
As10 0.00134 -0.00001 -0.00076
As11 -0.00422 -0.00032 -0.00083
As12 -0.00134 -0.00055 0.00021
Rb1 0.00031 0.00004 0.00070
Rb2 -0.00101 -0.00017 0.00033
Rb3 0.00055 0.00062 -0.00021
Rb4 -0.00029 -0.00021 0.00056
Ag1 0.00130 -0.00023 0.00083
Ag2 -0.00439 0.00208 0.00215
Hg1 -0.00016 -0.00024 0.00100
Hg2 -0.00037 0.00028 0.00067

K3 moved by -0.00301 0.01469 0.00000
S1 0.00109 0.00197 0.00212
S2 0.00042 -0.00107 -0.00079
S3 0.00088 0.00164 0.00003
S4 0.00228 0.00129 -0.00080
S5 -0.00197 0.01132 0.00548
S6 -0.00173 0.00173 -0.00178
S7 0.00066 0.00169 -0.00199
S8 -0.00093 -0.00110 0.00223
S9 -0.00383 0.00160 -0.00400
S10 0.00082 0.00199 -0.00172
S11 -0.00050 -0.00149 -0.00134
S12 -0.00186 -0.00033 0.00232
S13 0.00065 0.00047 0.00037
S14 -0.00060 -0.00266 -0.00271
S15 0.00118 -0.00181 0.00272
S16 -0.00033 0.00034 0.00141
S17 0.00072 -0.00051 0.00225
S18 -0.00023 -0.00069 0.00291
S19 -0.00015 0.00027 -0.00136
S20 0.00174 -0.00045 0.00001
S21 -0.00009 -0.00205 -0.00093
S22 -0.00018 -0.00007 0.00115
S23 0.00037 -0.00117 -0.00254
S24 0.00617 0.00738 -0.00071
S25 0.00055 0.00110 0.00177
S26 -0.00087 0.00367 0.00315
S27 -0.00088 0.00181 0.00000
S28 -0.00044 -0.00038 0.00170
S29 -0.00229 0.00313 -0.00106
S30 -0.00111 0.00046 -0.00097
S31 0.00318 -0.00253 -0.00257
S32 -0.00075 0.00211 0.00263
S33 -0.00162 0.00027 -0.00236
S34 -0.00037 0.00142 0.00066
S35 0.00062 0.00081 -0.00219
S36 -0.00078 0.00009 -0.00024
K1 0.00005 -0.00011 0.00035
K2 0.00073 -0.00105 -0.00089
K3 0.00684 -0.03152 -0.00989
K4 -0.00018 0.00103 0.00200
As1 0.00046 0.00004 0.00210
As2 -0.00018 -0.00260 -0.00052
As3 0.00072 -0.00128 0.00211
As4 0.00022 -0.00145 0.00029
As5 -0.00010 0.00269 0.00093
As6 -0.00051 0.00289 -0.00081
As7 -0.00140 0.00107 -0.00243
As8 -0.00047 0.00272 -0.00182
As9 -0.00017 -0.00068 0.00387
As10 0.00102 -0.00125 -0.00160
As11 -0.00095 -0.00463 -0.00100
As12 -0.00095 -0.00166 0.00019
Rb1 0.00031 0.00143 0.00067
Rb2 -0.00102 0.00015 0.00034
Rb3 0.00049 0.00132 0.00002
Rb4 -0.00036 -0.00051 0.00051
Ag1 0.00145 -0.00013 0.00104
Ag2 -0.00460 0.00097 0.00152
Hg1 -0.00029 -0.00031 0.00063
Hg2 -0.00094 0.00261 -0.00045

K3 moved by 0.00301 -0.01469 0.00000
S1 0.00119 0.00234 0.00222
S2 0.00026 -0.00115 -0.00032
S3 0.00085 0.00226 -0.00006
S4 0.00096 0.00107 -0.00019
S5 0.00193 -0.01171 -0.00326
S6 -0.00150 0.00176 -0.00156
S7 0.00000 -0.00018 -0.00135
S8 -0.00016 -0.00083 0.00153
S9 0.00008 -0.00159 0.00007
S10 0.00065 0.00259 -0.00136
S11 -0.00034 -0.00108 -0.00146
S12 -0.00162 -0.00066 0.00223
S13 0.00068 0.00083 0.00049
S14 -0.00052 -0.00157 -0.00180
S15 0.00178 -0.00065 0.00342
S16 -0.00021 0.00090 0.00133
S17 0.00067 0.00077 0.00149
S18 0.00037 0.00031 0.00165
S19 -0.00030 0.00089 -0.00099
S20 0.00171 -0.00013 0.00021
S21 -0.00049 -0.00136 -0.00103
S22 -0.00059 0.00042 -0.00007
S23 0.00007 -0.00153 -0.00240
S24 -0.00590 -0.01176 0.00219
S25 0.00027 -0.00012 0.00037
S26 0.00054 -0.00566 -0.00672
S27 -0.00021 0.00160 0.00001
S28 -0.00064 0.00074 0.00220
S29 0.00450 -0.00092 0.00054
S30 -0.00116 -0.00109 -0.00122
S31 0.00067 -0.00229 0.00018
S32 0.00021 0.00032 -0.00037
S33 -0.00140 0.00000 -0.00208
S34 0.00024 -0.00019 0.00095
S35 -0.00011 0.00000 -0.00124
S36 -0.00107 -0.00068 -0.00036
K1 0.00000 -0.00054 0.00074
K2 0.00075 -0.00019 -0.00060
K3 -0.00438 0.03063 0.01115
K4 0.00046 0.00069 0.00072
As1 0.00077 -0.00133 0.00057
As2 0.00002 -0.00311 -0.00122
As3 -0.00067 0.00189 -0.00468
As4 0.00024 -0.00236 0.00055
As5 -0.00002 0.00142 0.00002
As6 0.00059 0.00078 -0.00071
As7 -0.00146 0.00015 -0.00144
As8 -0.00047 0.00159 -0.00158
As9 -0.00035 -0.00124 0.00006
As10 0.00072 0.00108 -0.00026
As11 0.00029 0.00212 -0.00028
As12 -0.00045 0.00055 0.00009
Rb1 0.00017 -0.00111 0.00079
Rb2 -0.00099 -0.00057 0.00029
Rb3 0.00044 -0.00013 -0.00029
Rb4 -0.00040 0.00014 0.00065
Ag1 0.00116 -0.00027 0.00060
Ag2 0.00315 -0.00107 0.00006
Hg1 -0.00025 -0.00019 0.00123
Hg2 -0.00075 -0.00057 0.00034

K3 moved by -0.00084 -0.00093 0.01495
S1 0.00115 0.00218 0.00136
S2 0.00046 -0.00122 0.00156
S3 0.00087 0.00219 -0.00011
S4 0.00130 0.00149 0.00014
S5 -0.00075 0.00480 0.00463
S6 -0.00170 0.00144 -0.00239
S7 0.00056 0.00051 -0.00172
S8 -0.00053 -0.00123 0.00137
S9 -0.00090 -0.00089 0.00014
S10 0.00078 0.00187 -0.00158
S11 -0.00040 -0.00148 -0.00144
S12 -0.00175 -0.00040 0.00224
S13 0.00071 0.00072 -0.00053
S14 -0.00051 -0.00223 -0.00163
S15 0.00120 -0.00187 0.00254
S16 -0.00027 0.00082 0.00135
S17 0.00068 0.00021 0.00212
S18 0.00020 -0.00009 0.00170
S19 -0.00006 0.00014 -0.00138
S20 0.00164 -0.00024 0.00008
S21 -0.00038 -0.00173 -0.00096
S22 -0.00027 0.00032 0.00047
S23 0.00032 -0.00145 -0.00245
S24 -0.00186 -0.00527 0.00093
S25 0.00039 0.00044 -0.00036
S26 -0.00093 0.00461 0.00351
S27 -0.00024 0.00202 0.00035
S28 -0.00044 -0.00049 0.00157
S29 0.00026 0.00095 0.00090
S30 -0.00099 0.00032 -0.00215
S31 0.00185 -0.00274 -0.00065
S32 -0.00074 0.00179 0.00113
S33 -0.00152 -0.00005 -0.00236
S34 -0.00034 0.00014 0.00059
S35 0.00062 0.00026 -0.00126
S36 0.00198 -0.00031 0.00277
K1 0.00001 -0.00056 0.00121
K2 0.00080 -0.00085 -0.00012
K3 0.00421 -0.00874 -0.01786
K4 -0.00002 0.00155 0.00070
As1 0.00084 -0.00228 -0.00166
As2 -0.00026 -0.00195 -0.00035
As3 -0.00092 0.00313 0.00041
As4 0.00047 -0.00215 0.00130
As5 -0.00005 0.00222 -0.00020
As6 0.00002 0.00171 -0.00039
As7 -0.00141 0.00076 -0.00209
As8 -0.00045 0.00298 -0.00121
As9 -0.00023 -0.00019 0.00519
As10 0.00031 -0.00099 -0.00005
As11 -0.00014 -0.00124 -0.00082
As12 -0.00064 -0.00015 0.00108
Rb1 0.00028 -0.00001 0.00002
Rb2 -0.00101 -0.00006 0.00077
Rb3 0.00053 0.00089 -0.00072
Rb4 -0.00042 -0.00018 0.00155
Ag1 0.00133 -0.00003 0.00135
Ag2 -0.00240 0.00112 -0.00021
Hg1 -0.00042 -0.00098 0.00154
Hg2 -0.00082 0.00042 0.00006

K3 moved by 0.00084 0.00093 -0.01495
S1 0.00113 0.00213 0.00298
S2 0.00021 -0.00100 -0.00269
S3 0.00086 0.00171 0.00008
S4 0.00193 0.00087 -0.00115
S5 0.00078 -0.00555 -0.00276
S6 -0.00152 0.00204 -0.00095
S7 0.00011 0.00098 -0.00160
S8 -0.00055 -0.00070 0.00239
S9 -0.00285 0.00093 -0.00407
S10 0.00069 0.00270 -0.00150
S11 -0.00043 -0.00109 -0.00137
S12 -0.00174 -0.00059 0.00232
S13 0.00062 0.00058 0.00139
S14 -0.00061 -0.00200 -0.00288
S15 0.00176 -0.00059 0.00360
S16 -0.00027 0.00042 0.00139
S17 0.00071 0.00005 0.00162
S18 -0.00006 -0.00030 0.00287
S19 -0.00039 0.00101 -0.00098
S20 0.00181 -0.00035 0.00014
S21 -0.00020 -0.00168 -0.00101
S22 -0.00049 0.00003 0.00061
S23 0.00013 -0.00125 -0.00249
S24 0.00241 0.00117 0.00044
S25 0.00043 0.00054 0.00250
S26 0.00062 -0.00680 -0.00716
S27 -0.00085 0.00138 -0.00035
S28 -0.00064 0.00085 0.00233
S29 0.00189 0.00124 -0.00143
S30 -0.00128 -0.00094 -0.00004
S31 0.00202 -0.00209 -0.00176
S32 0.00015 0.00074 0.00113
S33 -0.00150 0.00033 -0.00208
S34 0.00021 0.00109 0.00103
S35 -0.00011 0.00055 -0.00218
S36 -0.00372 -0.00028 -0.00314
K1 0.00004 -0.00010 -0.00013
K2 0.00068 -0.00039 -0.00137
K3 -0.00221 0.00808 0.01952
K4 0.00029 0.00016 0.00204
As1 0.00040 0.00100 0.00436
As2 0.00010 -0.00376 -0.00140
As3 0.00095 -0.00248 -0.00299
As4 0.00000 -0.00165 -0.00046
As5 -0.00006 0.00189 0.00115
As6 0.00005 0.00197 -0.00113
As7 -0.00146 0.00047 -0.00178
As8 -0.00049 0.00134 -0.00219
As9 -0.00029 -0.00173 -0.00129
As10 0.00142 0.00082 -0.00181
As11 -0.00055 -0.00131 -0.00049
As12 -0.00075 -0.00097 -0.00081
Rb1 0.00020 0.00031 0.00144
Rb2 -0.00100 -0.00036 -0.00014
Rb3 0.00039 0.00030 0.00045
Rb4 -0.00035 -0.00019 -0.00039
Ag1 0.00129 -0.00036 0.00029
Ag2 0.00106 -0.00128 0.00176
Hg1 -0.00012 0.00047 0.00032
Hg2 -0.00086 0.00163 -0.00017

K4 moved by 0.01500 -0.00005 0.00000
S1 0.00112 0.00217 0.00219
S2 0.00035 -0.00108 -0.00055
S3 0.00095 0.00209 0.00012
S4 0.00206 0.00151 -0.00095
S5 0.00012 -0.00039 0.00093
S6 -0.00161 0.00175 -0.00168
S7 0.00034 0.00078 -0.00161
S8 -0.00043 -0.00095 0.00192
S9 -0.00173 -0.00023 -0.00166
S10 0.00072 0.00233 -0.00155
S11 -0.00041 -0.00126 -0.00137
S12 -0.00171 -0.00051 0.00224
S13 0.00024 0.00070 0.00038
S14 0.00014 -0.00209 -0.00199
S15 0.00041 -0.00143 0.00286
S16 -0.00029 0.00058 0.00131
S17 0.00065 0.00027 0.00161
S18 0.00023 -0.00044 0.00242
S19 -0.00018 0.00058 -0.00122
S20 0.00174 -0.00033 0.00010
S21 -0.00029 -0.00175 -0.00094
S22 -0.00009 0.00044 0.00007
S23 0.00429 -0.00311 -0.00813
S24 0.00758 -0.00211 0.00998
S25 0.00048 0.00059 0.00096
S26 0.00623 -0.00291 -0.00069
S27 -0.00046 0.00152 0.00023
S28 -0.00128 -0.00012 0.00197
S29 0.00171 0.00002 -0.00101
S30 -0.00116 -0.00030 -0.00119
S31 0.00222 -0.00232 -0.00091
S32 0.00076 0.00183 -0.00077
S33 -0.00024 0.00134 -0.00022
S34 -0.00007 0.00062 0.00080
S35 0.00032 0.00052 -0.00184
S36 -0.00085 -0.00037 -0.00029
K1 0.00002 -0.00036 0.00054
K2 0.00066 -0.00062 -0.00075
K3 0.00210 -0.00043 0.00063
K4 -0.02341 0.00500 -0.00422
As1 0.00039 -0.00064 0.00139
As2 -0.00011 -0.00287 -0.00088
As3 -0.00003 0.00036 -0.00133
As4 0.00031 -0.00197 0.00041
As5 -0.00017 0.00212 0.00015
As6 -0.00054 0.00199 -0.00083
As7 -0.00144 0.00060 -0.00168
As8 0.00068 0.00218 -0.00182
As9 0.00119 -0.00110 0.00310
As10 0.00089 -0.00010 -0.00091
As11 -0.00288 -0.00099 -0.00064
As12 -0.00157 -0.00092 0.00039
Rb1 0.00026 0.00012 0.00073
Rb2 -0.00102 -0.00013 0.00032
Rb3 0.00314 0.00067 -0.00024
Rb4 -0.00038 -0.00022 0.00059
Ag1 0.00131 -0.00019 0.00082
Ag2 -0.00066 -0.00021 0.00082
Hg1 -0.00004 -0.00029 0.00103
Hg2 -0.00051 0.00005 0.00084

K4 moved by -0.01500 0.00005 0.00000
S1 0.00116 0.00214 0.00215
S2 0.00032 -0.00114 -0.00057
S3 0.00078 0.00181 -0.00015
S4 0.00117 0.00085 -0.00004
S5 -0.00005 -0.00051 0.00087
S6 -0.00162 0.00174 -0.00166
S7 0.00033 0.00073 -0.00171
S8 -0.00065 -0.00098 0.00184
S9 -0.00193 0.00019 -0.00219
S10 0.00075 0.00224 -0.00153
S11 -0.00042 -0.00131 -0.00144
S12 -0.00178 -0.00048 0.00232
S13 0.00110 0.00059 0.00048
S14 -0.00126 -0.00212 -0.00254
S15 0.00258 -0.00103 0.00329
S16 -0.00025 0.00066 0.00143
S17 0.00073 0.00000 0.00213
S18 -0.00008 0.00005 0.00214
S19 -0.00027 0.00058 -0.00114
S20 0.00172 -0.00026 0.00012
S21 -0.00029 -0.00166 -0.00103
S22 -0.00068 -0.00009 0.00101
S23 -0.00379 0.00035 0.00302
S24 -0.00691 -0.00201 -0.00825
S25 0.00034 0.00039 0.00117
S26 -0.00719 0.00113 -0.00271
S27 -0.00063 0.00189 -0.00022
S28 0.00019 0.00050 0.00195
S29 0.00055 0.00214 0.00045
S30 -0.00111 -0.00033 -0.00099
S31 0.00162 -0.00249 -0.00150
S32 -0.00134 0.00067 0.00306
S33 -0.00276 -0.00111 -0.00428
S34 -0.00006 0.00060 0.00082
S35 0.00017 0.00029 -0.00158
S36 -0.00099 -0.00020 -0.00030
K1 0.00003 -0.00030 0.00055
K2 0.00083 -0.00061 -0.00074
K3 -0.00016 -0.00025 0.00083
K4 0.02414 -0.00325 0.00691
As1 0.00084 -0.00065 0.00130
As2 -0.00005 -0.00284 -0.00087
As3 0.00008 0.00024 -0.00124
As4 0.00016 -0.00184 0.00043
As5 0.00006 0.00200 0.00082
As6 0.00061 0.00168 -0.00069
As7 -0.00142 0.00063 -0.00219
As8 -0.00163 0.00212 -0.00158
As9 -0.00175 -0.00079 0.00076
As10 0.00084 -0.00007 -0.00096
As11 0.00221 -0.00156 -0.00068
As12 0.00017 -0.00023 -0.00008
Rb1 0.00022 0.00018 0.00072
Rb2 -0.00099 -0.00029 0.00031
Rb3 -0.00222 0.00049 -0.00003
Rb4 -0.00039 -0.00015 0.00056
Ag1 0.00130 -0.00020 0.00082
Ag2 -0.00070 0.00006 0.00073
Hg1 -0.00050 -0.00021 0.00083
Hg2 -0.00116 0.00200 -0.00093

K4 moved by -0.00301 0.01469 0.00000
S1 0.00113 0.00168 0.00176
S2 0.00030 -0.00162 -0.00081
S3 0.00077 0.00092 -0.00015
S4 0.00135 0.00056 -0.00040
S5 -0.00008 -0.00072 0.00056
S6 -0.00166 0.00167 -0.00174
S7 0.00023 0.00084 -0.00194
S8 -0.00046 -0.00094 0.00198
S9 -0.00159 -0.00080 -0.00160
S10 0.00075 0.00209 -0.00159
S11 -0.00059 -0.00157 -0.00140
S12 -0.00178 -0.00044 0.00231
S13 0.00065 0.00074 0.00002
S14 -0.00094 0.00270 -0.00574
S15 0.00195 -0.00038 0.00308
S16 -0.00029 -0.00031 0.00119
S17 0.00066 0.00025 0.00231
S18 0.00007 -0.00002 0.00209
S19 -0.00018 0.00037 -0.00126
S20 0.00173 -0.00033 0.00010
S21 0.00003 -0.00226 -0.00115
S22 -0.00038 0.00041 0.00049
S23 -0.00240 -0.00049 0.00131
S24 -0.00160 -0.00124 -0.00039
S25 0.00028 -0.00009 0.00276
S26 -0.00325 0.00110 -0.00043
S27 -0.00019 0.00094 0.00011
S28 -0.00104 0.00075 0.00183
S29 -0.00028 0.00866 0.00341
S30 -0.00112 0.00003 -0.00118
S31 0.00168 -0.00161 -0.00107
S32 0.00027 0.00087 0.00160
S33 -0.00043 0.00033 -0.00122
S34 0.00001 0.00064 0.00067
S35 0.00010 -0.00020 -0.00162
S36 -0.00098 -0.00020 -0.00026
K1 0.00007 0.00029 0.00039
K2 0.00075 -0.00097 -0.00076
K3 0.00062 -0.00019 0.00144
K4 0.00893 -0.01938 -0.00115
As1 0.00048 0.00060 0.00150
As2 -0.00014 -0.00258 -0.00070
As3 0.00001 0.00037 -0.00102
As4 0.00014 -0.00046 0.00019
As5 0.00006 0.00484 0.00474
As6 0.00012 0.00158 -0.00087
As7 -0.00141 0.00084 -0.00216
As8 -0.00036 0.00225 -0.00133
As9 -0.00071 -0.00206 -0.00123
As10 0.00095 -0.00044 -0.00089
As11 0.00062 -0.00462 0.00099
As12 -0.00088 0.00498 -0.00623
Rb1 0.00021 0.00093 0.00046
Rb2 -0.00101 -0.00018 0.00059
Rb3 0.00012 0.00150 -0.00032
Rb4 -0.00038 -0.00023 0.00042
Ag1 0.00130 -0.00015 0.00098
Ag2 -0.00045 0.00068 0.00093
Hg1 -0.00031 -0.00062 0.00114
Hg2 -0.00145 0.00065 -0.00074

K4 moved by 0.00301 -0.01469 0.00000
S1 0.00115 0.00264 0.00258
S2 0.00037 -0.00060 -0.00032
S3 0.00096 0.00298 0.00012
S4 0.00188 0.00180 -0.00060
S5 0.00014 -0.00018 0.00124
S6 -0.00156 0.00182 -0.00159
S7 0.00043 0.00066 -0.00139
S8 -0.00062 -0.00099 0.00178
S9 -0.00208 0.00076 -0.00225
S10 0.00073 0.00249 -0.00149
S11 -0.00024 -0.00099 -0.00141
S12 -0.00170 -0.00055 0.00225
S13 0.00068 0.00055 0.00083
S14 -0.00018 -0.00741 0.00131
S15 0.00102 -0.00209 0.00306
S16 -0.00025 0.00156 0.00155
S17 0.00073 0.00002 0.00142
S18 0.00007 -0.00037 0.00248
S19 -0.00027 0.00079 -0.00110
S20 0.00172 -0.00026 0.00012
S21 -0.00060 -0.00116 -0.00081
S22 -0.00039 -0.00006 0.00059
S23 0.00286 -0.00218 -0.00629
S24 0.00209 -0.00285 0.00172
S25 0.00054 0.00108 -0.00062
S26 0.00287 -0.00303 -0.00293
S27 -0.00091 0.00248 -0.00012
S28 -0.00005 -0.00040 0.00208
S29 0.00249 -0.00616 -0.00364
S30 -0.00115 -0.00066 -0.00101
S31 0.00217 -0.00321 -0.00133
S32 -0.00084 0.00165 0.00063
S33 -0.00257 -0.00005 -0.00322
S34 -0.00014 0.00058 0.00094
S35 0.00039 0.00100 -0.00179
S36 -0.00086 -0.00037 -0.00033
K1 -0.00002 -0.00095 0.00070
K2 0.00073 -0.00026 -0.00072
K3 0.00132 -0.00051 0.00003
K4 -0.00858 0.02120 0.00381
As1 0.00075 -0.00188 0.00119
As2 -0.00003 -0.00314 -0.00105
As3 0.00004 0.00022 -0.00155
As4 0.00032 -0.00335 0.00065
As5 -0.00018 -0.00076 -0.00380
As6 -0.00005 0.00210 -0.00065
As7 -0.00145 0.00038 -0.00170
As8 -0.00058 0.00207 -0.00208
As9 0.00018 0.00017 0.00517
As10 0.00078 0.00027 -0.00097
As11 -0.00130 0.00204 -0.00229
As12 -0.00052 -0.00599 0.00633
Rb1 0.00027 -0.00063 0.00099
Rb2 -0.00100 -0.00024 0.00004
Rb3 0.00082 -0.00030 0.00005
Rb4 -0.00039 -0.00015 0.00073
Ag1 0.00131 -0.00024 0.00065
Ag2 -0.00091 -0.00083 0.00063
Hg1 -0.00022 0.00012 0.00073
Hg2 -0.00022 0.00140 0.00064

K4 moved by -0.00084 -0.00093 0.01495
S1 0.00116 0.00225 0.00175
S2 0.00033 -0.00115 0.00062
S3 0.00094 0.00238 -0.00005
S4 0.00227 0.00215 -0.00120
S5 0.00003 -0.00069 0.00093
S6 -0.00164 0.00173 -0.00220
S7 0.00021 0.00069 -0.00206
S8 -0.00051 -0.00107 0.00200
S9 -0.00219 0.00025 -0.00189
S10 0.00076 0.00228 -0.00154
S11 -0.00052 -0.00160 -0.00103
S12 -0.00173 -0.00045 0.00220
S13 0.00061 0.00033 -0.00147
S14 -0.00048 -0.00428 0.00023
S15 0.00250 -0.00168 0.00358
S16 -0.00035 0.00103 0.00146
S17 0.00072 0.00083 0.00148
S18 0.00054 0.00037 0.00075
S19 -0.00021 0.00036 -0.00131
S20 0.00167 -0.00014 0.00008
S21 -0.00017 -0.00200 -0.00062
S22 -0.00056 0.00056 -0.00073
S23 -0.00469 0.00197 0.00394
S24 0.00957 -0.00133 0.01242
S25 0.00054 0.00125 -0.00024
S26 -0.00013 -0.00118 0.00036
S27 -0.00133 0.00306 -0.00072
S28 -0.00196 -0.00033 0.00285
S29 0.00055 0.00458 0.00385
S30 -0.00114 -0.00043 -0.00213
S31 0.00191 -0.00246 -0.00105
S32 -0.00307 0.00085 0.00299
S33 0.00120 0.00164 -0.00077
S34 -0.00008 0.00045 0.00059
S35 0.00055 0.00055 -0.00163
S36 -0.00086 -0.00042 -0.00036
K1 0.00000 -0.00062 0.00090
K2 0.00079 -0.00062 0.00021
K3 0.00086 0.00029 0.00005
K4 -0.00462 -0.00192 -0.03493
As1 0.00064 -0.00153 0.00058
As2 -0.00021 -0.00276 -0.00058
As3 0.00000 0.00057 -0.00151
As4 0.00040 -0.00235 0.00113
As5 -0.00022 0.00331 -0.00166
As6 0.00056 0.00063 -0.00005
As7 -0.00144 0.00043 -0.00137
As8 -0.00042 0.00379 -0.00150
As9 0.00007 -0.00274 0.00141
As10 0.00086 0.00000 0.00001
As11 -0.00019 0.00130 0.00371
As12 -0.00032 -0.00716 0.00627
Rb1 0.00023 0.00008 0.00033
Rb2 -0.00101 -0.00001 0.00078
Rb3 0.00041 0.00054 -0.00164
Rb4 -0.00038 -0.00031 0.00130
Ag1 0.00132 -0.00014 0.00111
Ag2 -0.00049 0.00090 0.00059
Hg1 -0.00048 -0.00101 0.00269
Hg2 -0.00080 -0.00102 0.00110

K4 moved by 0.00084 0.00093 -0.01495
S1 0.00112 0.00206 0.00259
S2 0.00035 -0.00107 -0.00174
S3 0.00080 0.00151 0.00002
S4 0.00096 0.00021 0.00022
S5 0.00003 -0.00022 0.00087
S6 -0.00159 0.00176 -0.00115
S7 0.00046 0.00082 -0.00127
S8 -0.00057 -0.00085 0.00176
S9 -0.00147 -0.00028 -0.00196
S10 0.00072 0.00229 -0.00154
S11 -0.00032 -0.00096 -0.00178
S12 -0.00176 -0.00054 0.00236
S13 0.00073 0.00097 0.00233
S14 -0.00064 0.00004 -0.00476
S15 0.00048 -0.00080 0.00255
S16 -0.00019 0.00020 0.00128
S17 0.00066 -0.00057 0.00226
S18 -0.00040 -0.00076 0.00381
S19 -0.00024 0.00079 -0.00104
S20 0.00179 -0.00044 0.00014
S21 -0.00040 -0.00141 -0.00134
S22 -0.00022 -0.00021 0.00180
S23 0.00534 -0.00479 -0.00914
S24 -0.00863 -0.00275 -0.01053
S25 0.00028 -0.00026 0.00236
S26 -0.00017 -0.00072 -0.00372
S27 0.00025 0.00034 0.00074
S28 0.00088 0.00069 0.00104
S29 0.00169 -0.00223 -0.00427
S30 -0.00113 -0.00020 -0.00006
S31 0.00194 -0.00234 -0.00135
S32 0.00239 0.00162 -0.00062
S33 -0.00425 -0.00144 -0.00375
S34 -0.00005 0.00077 0.00103
S35 -0.00006 0.00025 -0.00179
S36 -0.00099 -0.00015 -0.00022
K1 0.00005 -0.00003 0.00019
K2 0.00069 -0.00061 -0.00170
K3 0.00109 -0.00098 0.00139
K4 0.00436 0.00342 0.03729
As1 0.00059 0.00025 0.00211
As2 0.00004 -0.00295 -0.00117
As3 0.00005 0.00002 -0.00106
As4 0.00006 -0.00145 -0.00030
As5 0.00011 0.00082 0.00264
As6 -0.00048 0.00304 -0.00147
As7 -0.00143 0.00079 -0.00250
As8 -0.00053 0.00053 -0.00190
As9 -0.00060 0.00088 0.00254
As10 0.00087 -0.00017 -0.00187
As11 -0.00046 -0.00378 -0.00487
As12 -0.00110 0.00622 -0.00614
Rb1 0.00026 0.00022 0.00111
Rb2 -0.00100 -0.00041 -0.00014
Rb3 0.00051 0.00067 0.00137
Rb4 -0.00039 -0.00006 -0.00015
Ag1 0.00129 -0.00026 0.00053
Ag2 -0.00087 -0.00105 0.00096
Hg1 -0.00006 0.00051 -0.00082
Hg2 -0.00086 0.00306 -0.00119

As1 moved by 0.01500 -0.00005 0.00000
S1 0.00064 0.00226 0.00203
S2 0.02414 -0.00102 -0.00078
S3 0.00093 0.00362 -0.00147
S4 0.00200 0.00649 -0.00616
S5 0.00059 -0.00054 0.00183
S6 -0.00166 0.00173 -0.00187
S7 0.00028 0.00076 -0.00169
S8 -0.00047 -0.00107 0.00188
S9 0.04594 -0.04618 0.02156
S10 0.00067 0.00240 -0.00087
S11 -0.00095 -0.00200 -0.00126
S12 -0.00220 -0.00101 0.00253
S13 0.00072 0.00073 0.00043
S14 -0.00068 -0.00192 -0.00214
S15 0.00148 -0.00120 0.00305
S16 -0.00052 -0.00003 0.00229
S17 0.00069 0.00011 0.00177
S18 0.00009 -0.00018 0.00223
S19 -0.00026 0.00051 -0.00124
S20 0.00178 -0.00049 -0.00011
S21 -0.00075 -0.00091 -0.00153
S22 -0.00036 0.00018 0.00046
S23 0.00032 -0.00162 -0.00254
S24 0.00028 -0.00205 0.00071
S25 0.00421 -0.00024 0.00088
S26 -0.00051 -0.00076 -0.00160
S27 -0.00214 -0.00279 0.00817
S28 -0.00046 0.00040 0.00196
S29 0.00129 0.00182 -0.00098
S30 -0.00107 -0.00034 -0.00107
S31 0.00190 -0.00237 -0.00124
S32 -0.00030 0.00139 0.00096
S33 -0.00173 0.00052 -0.00235
S34 -0.00002 0.00042 0.00084
S35 0.07613 0.04497 -0.03262
S36 -0.00100 -0.00025 -0.00017
K1 -0.00151 -0.00015 0.00048
K2 0.00083 -0.00059 -0.00075
K3 0.00241 -0.00021 0.00103
K4 -0.00009 0.00066 0.00137
As1 -0.14332 -0.00090 0.00570
As2 0.00024 -0.00269 -0.00066
As3 0.00029 0.00040 -0.00161
As4 0.00194 -0.00262 0.00048
As5 0.00187 0.00133 0.00038
As6 0.00004 0.00184 -0.00073
As7 -0.00097 0.00086 -0.00154
As8 -0.00055 0.00197 -0.00159
As9 0.00001 -0.00164 0.00178
As10 0.00086 -0.00001 -0.00092
As11 0.00035 -0.00164 0.00004
As12 -0.01255 0.00210 0.00064
Rb1 0.00217 -0.00017 -0.00009
Rb2 -0.00103 -0.00031 0.00036
Rb3 0.00038 0.00052 -0.00014
Rb4 0.00061 0.00009 0.00060
Ag1 0.00128 -0.00022 0.00085
Ag2 -0.00106 -0.00074 0.00152
Hg1 -0.00027 -0.00029 0.00092
Hg2 -0.00093 0.00104 -0.00002

As1 moved by -0.01500 0.00005 0.00000
S1 0.00164 0.00205 0.00232
S2 -0.02356 -0.00178 -0.00121
S3 0.00082 0.00028 0.00145
S4 0.00132 -0.00418 0.00504
S5 -0.00052 -0.00037 -0.00002
S6 -0.00156 0.00176 -0.00146
S7 0.00038 0.00074 -0.00164
S8 -0.00061 -0.00086 0.00187
S9 -0.04771 0.04355 -0.02489
S10 0.00081 0.00218 -0.00221
S11 0.00014 -0.00057 -0.00156
S12 -0.00129 0.00002 0.00202
S13 0.00062 0.00056 0.00042
S14 -0.00044 -0.00231 -0.00236
S15 0.00148 -0.00127 0.00308
S16 -0.00002 0.00128 0.00045
S17 0.00069 0.00015 0.00196
S18 0.00005 -0.00021 0.00234
S19 -0.00019 0.00065 -0.00112
S20 0.00167 -0.00009 0.00033
S21 0.00015 -0.00250 -0.00042
S22 -0.00041 0.00018 0.00062
S23 0.00011 -0.00108 -0.00239
S24 0.00026 -0.00207 0.00068
S25 -0.00341 0.00124 0.00130
S26 0.00017 -0.00115 -0.00175
S27 0.00085 0.00613 -0.00836
S28 -0.00063 -0.00004 0.00194
S29 0.00097 0.00040 0.00043
S30 -0.00120 -0.00029 -0.00111
S31 0.00195 -0.00245 -0.00117
S32 -0.00028 0.00113 0.00128
S33 -0.00127 -0.00025 -0.00209
S34 -0.00011 0.00080 0.00078
S35 -0.07996 -0.04744 0.02991
S36 -0.00085 -0.00032 -0.00041
K1 0.00156 -0.00051 0.00067
K2 0.00065 -0.00065 -0.00074
K3 -0.00047 -0.00047 0.00040
K4 0.00036 0.00104 0.00136
As1 0.14720 0.00592 -0.00307
As2 -0.00040 -0.00302 -0.00110
As3 -0.00023 0.00020 -0.00097
As4 -0.00150 -0.00115 0.00035
As5 -0.00200 0.00281 0.00054
As6 0.00003 0.00184 -0.00080
As7 -0.00188 0.00036 -0.00233
As8 -0.00039 0.00235 -0.00181
As9 -0.00054 -0.00022 0.00213
As10 0.00087 -0.00016 -0.00094
As11 -0.00104 -0.00092 -0.00133
As12 0.01121 -0.00317 -0.00035
Rb1 -0.00170 0.00050 0.00157
Rb2 -0.00098 -0.00011 0.00027
Rb3 0.00055 0.00068 -0.00013
Rb4 -0.00138 -0.00047 0.00055
Ag1 0.00133 -0.00018 0.00079
Ag2 -0.00033 0.00068 -0.00003
Hg1 -0.00027 -0.00022 0.00095
Hg2 -0.00074 0.00101 -0.00008

As1 moved by -0.00301 0.01469 0.00000
S1 0.00127 0.00347 0.00219
S2 -0.00425 0.03455 0.04295
S3 0.00022 0.00285 -0.00139
S4 0.00221 -0.00053 0.01336
S5 -0.00126 0.00052 -0.00207
S6 -0.00162 0.00182 -0.00232
S7 0.00038 0.00142 -0.00233
S8 -0.00045 -0.00122 0.00271
S9 -0.05312 0.06994 -0.03720
S10 0.00081 0.00237 -0.00148
S11 -0.00073 -0.00125 -0.00145
S12 -0.00163 -0.00097 0.00276
S13 0.00065 0.00025 0.00019
S14 -0.00049 -0.00292 -0.00354
S15 0.00171 -0.00176 0.00314
S16 0.00088 0.00119 0.00090
S17 0.00068 0.00033 0.00155
S18 0.00008 -0.00046 0.00201
S19 -0.00023 0.00036 -0.00140
S20 0.00171 -0.00034 -0.00008
S21 0.00027 -0.00132 -0.00099
S22 -0.00044 -0.00010 0.00033
S23 0.00005 -0.00190 -0.00203
S24 0.00011 -0.00215 0.00064
S25 -0.00094 -0.00081 -0.00409
S26 -0.00031 -0.00200 -0.00169
S27 -0.00145 0.00377 0.00848
S28 -0.00071 -0.00026 0.00206
S29 0.00096 0.00105 -0.00016
S30 -0.00118 -0.00058 -0.00185
S31 0.00196 -0.00252 -0.00127
S32 -0.00029 0.00124 0.00111
S33 -0.00082 -0.00094 -0.00197
S34 -0.00014 0.00136 0.00066
S35 0.03153 0.03560 -0.02092
S36 -0.00087 -0.00034 -0.00077
K1 0.00030 -0.00335 0.00030
K2 0.00069 0.00000 0.00009
K3 0.00051 0.00028 -0.00094
K4 0.00019 0.00214 0.00056
As1 0.02442 -0.14322 -0.00407
As2 0.00005 -0.00282 -0.00014
As3 -0.00109 -0.00074 0.00031
As4 0.00028 -0.00577 0.00155
As5 -0.00129 0.00430 0.00256
As6 0.00005 0.00212 -0.00060
As7 -0.00151 0.00058 -0.00208
As8 -0.00058 0.00310 -0.00191
As9 -0.00057 0.00096 0.00246
As10 0.00089 -0.00048 -0.00075
As11 -0.00079 -0.00106 -0.00002
As12 0.00371 0.00550 0.00179
Rb1 -0.00045 -0.00050 0.00082
Rb2 -0.00105 0.00004 0.00019
Rb3 0.00048 0.00166 -0.00025
Rb4 -0.00061 -0.00028 0.00220
Ag1 0.00137 -0.00023 0.00099
Ag2 0.00163 -0.00363 -0.00056
Hg1 -0.00030 0.00018 0.00138
Hg2 -0.00091 0.00151 0.00010

As1 moved by 0.00301 -0.01469 0.00000
S1 0.00101 0.00086 0.00215
S2 0.00510 -0.03723 -0.04394
S3 0.00151 0.00106 0.00136
S4 0.00119 0.00263 -0.01448
S5 0.00131 -0.00141 0.00385
S6 -0.00161 0.00166 -0.00102
S7 0.00028 0.00009 -0.00101
S8 -0.00063 -0.00072 0.00107
S9 0.05343 -0.07393 0.03401
S10 0.00067 0.00220 -0.00159
S11 -0.00010 -0.00130 -0.00137
S12 -0.00186 -0.00002 0.00180
S13 0.00068 0.00104 0.00067
S14 -0.00062 -0.00132 -0.00100
S15 0.00125 -0.00071 0.00300
S16 -0.00140 0.00005 0.00186
S17 0.00070 -0.00008 0.00217
S18 0.00006 0.00007 0.00255
S19 -0.00022 0.00079 -0.00096
S20 0.00174 -0.00024 0.00030
S21 -0.00083 -0.00208 -0.00098
S22 -0.00033 0.00046 0.00074
S23 0.00039 -0.00081 -0.00290
S24 0.00043 -0.00196 0.00075
S25 0.00178 0.00178 0.00621
S26 -0.00003 0.00007 -0.00166
S27 0.00028 -0.00045 -0.00845
S28 -0.00037 0.00062 0.00184
S29 0.00129 0.00115 -0.00039
S30 -0.00109 -0.00005 -0.00034
S31 0.00189 -0.00231 -0.00114
S32 -0.00029 0.00128 0.00113
S33 -0.00218 0.00119 -0.00246
S34 0.00001 -0.00014 0.00095
S35 -0.03192 -0.03504 0.01757
S36 -0.00097 -0.00023 0.00019
K1 -0.00025 0.00266 0.00086
K2 0.00080 -0.00123 -0.00157
K3 0.00145 -0.00096 0.00235
K4 0.00008 -0.00042 0.00216
As1 -0.02647 0.14689 0.00600
As2 -0.00022 -0.00290 -0.00160
As3 0.00114 0.00133 -0.00287
As4 0.00017 0.00191 -0.00069
As5 0.00112 -0.00013 -0.00157
As6 0.00002 0.00155 -0.00092
As7 -0.00135 0.00063 -0.00178
As8 -0.00036 0.00123 -0.00149
As9 0.00003 -0.00281 0.00147
As10 0.00085 0.00031 -0.00112
As11 0.00011 -0.00150 -0.00125
As12 -0.00519 -0.00658 -0.00154
Rb1 0.00091 0.00078 0.00062
Rb2 -0.00096 -0.00045 0.00044
Rb3 0.00045 -0.00045 -0.00002
Rb4 -0.00015 -0.00010 -0.00103
Ag1 0.00124 -0.00017 0.00065
Ag2 -0.00297 0.00353 0.00211
Hg1 -0.00023 -0.00069 0.00049
Hg2 -0.00076 0.00054 -0.00020

As1 moved by -0.00084 -0.00093 0.01495
S1 0.00124 0.00198 0.00032
S2 -0.00201 0.03976 0.19772
S3 0.00089 0.00151 0.00129
S4 -0.00705 0.01690 0.01096
S5 0.00013 0.00067 -0.00209
S6 -0.00165 0.00209 -0.00324
S7 0.00046 0.00175 -0.00268
S8 -0.00061 -0.00173 0.00327
S9 0.02674 -0.03705 0.01770
S10 0.00092 0.00211 -0.00206
S11 -0.00014 -0.00180 -0.00151
S12 -0.00095 0.00145 0.00522
S13 0.00073 0.00100 -0.00068
S14 -0.00040 -0.00224 0.00070
S15 0.00140 -0.00112 0.00282
S16 0.00005 0.00091 0.00223
S17 0.00105 -0.00104 0.00152
S18 0.00016 -0.00019 0.00149
S19 -0.00027 0.00014 -0.00124
S20 0.00166 -0.00028 -0.00039
S21 -0.00238 0.00002 -0.00050
S22 -0.00010 -0.00009 -0.00023
S23 0.00032 -0.00145 -0.00254
S24 0.00006 -0.00221 0.00084
S25 0.00014 -0.00028 -0.00042
S26 0.00008 -0.00204 -0.00212
S27 0.01305 0.01545 0.01044
S28 -0.00044 0.00020 0.00176
S29 0.00065 0.00261 -0.00069
S30 -0.00118 0.00003 -0.00179
S31 0.00194 -0.00222 -0.00139
S32 -0.00022 0.00152 0.00101
S33 -0.00186 0.00025 -0.00235
S34 -0.00027 0.00133 0.00061
S35 -0.04539 -0.03303 0.02127
S36 -0.00080 -0.00036 -0.00081
K1 0.00010 0.00040 0.00705
K2 0.00071 -0.00067 -0.00011
K3 0.00100 0.00041 -0.00217
K4 0.00019 0.00096 0.00065
As1 0.01309 0.00227 -0.27605
As2 -0.00034 -0.00332 0.00036
As3 -0.00083 -0.00048 0.00052
As4 0.00019 -0.00122 0.00277
As5 0.00063 0.00047 -0.00324
As6 -0.00009 0.00191 -0.00037
As7 -0.00090 0.00064 -0.00114
As8 -0.00036 0.00217 -0.00067
As9 -0.00012 -0.00086 0.00282
As10 0.00102 -0.00070 -0.00080
As11 0.00024 -0.00182 0.00077
As12 0.00011 -0.00069 0.00138
Rb1 -0.00009 0.00149 -0.00069
Rb2 -0.00100 -0.00035 0.00130
Rb3 0.00057 0.00085 -0.00112
Rb4 -0.00046 0.00013 0.00110
Ag1 0.00132 0.00000 0.00162
Ag2 0.00095 -0.00768 0.00946
Hg1 -0.00041 -0.00069 0.00202
Hg2 -0.00150 0.00221 0.00008

As1 moved by 0.00084 0.00093 -0.01495
S1 0.00103 0.00234 0.00401
S2 0.00299 -0.03761 -0.18566
S3 0.00083 0.00241 -0.00133
S4 0.01021 -0.01469 -0.01200
S5 -0.00009 -0.00154 0.00383
S6 -0.00157 0.00140 -0.00012
S7 0.00020 -0.00023 -0.00067
S8 -0.00048 -0.00021 0.00051
S9 -0.03034 0.03722 -0.02167
S10 0.00057 0.00246 -0.00103
S11 -0.00069 -0.00077 -0.00126
S12 -0.00253 -0.00244 -0.00067
S13 0.00061 0.00029 0.00152
S14 -0.00073 -0.00200 -0.00520
S15 0.00156 -0.00135 0.00332
S16 -0.00060 0.00034 0.00050
S17 0.00034 0.00127 0.00220
S18 -0.00002 -0.00020 0.00306
S19 -0.00018 0.00101 -0.00112
S20 0.00180 -0.00031 0.00061
S21 0.00186 -0.00348 -0.00144
S22 -0.00067 0.00044 0.00130
S23 0.00012 -0.00126 -0.00238
S24 0.00048 -0.00190 0.00056
S25 0.00068 0.00124 0.00248
S26 -0.00042 0.00012 -0.00122
S27 -0.01412 -0.01216 -0.01049
S28 -0.00064 0.00016 0.00214
S29 0.00159 -0.00041 0.00014
S30 -0.00109 -0.00066 -0.00042
S31 0.00191 -0.00261 -0.00101
S32 -0.00036 0.00100 0.00123
S33 -0.00114 0.00000 -0.00208
S34 0.00013 -0.00010 0.00100
S35 0.04581 0.03396 -0.02479
S36 -0.00105 -0.00021 0.00022
K1 -0.00006 -0.00111 -0.00615
K2 0.00077 -0.00056 -0.00136
K3 0.00095 -0.00109 0.00357
K4 0.00008 0.00077 0.00206
As1 -0.01214 -0.00788 0.26611
As2 0.00017 -0.00240 -0.00210
As3 0.00088 0.00106 -0.00305
As4 0.00029 -0.00264 -0.00191
As5 -0.00076 0.00366 0.00417
As6 0.00016 0.00177 -0.00115
As7 -0.00197 0.00058 -0.00273
As8 -0.00059 0.00215 -0.00272
As9 -0.00041 -0.00099 0.00110
As10 0.00071 0.00052 -0.00106
As11 -0.00093 -0.00074 -0.00202
As12 -0.00150 -0.00035 -0.00111
Rb1 0.00056 -0.00119 0.00210
Rb2 -0.00101 -0.00006 -0.00066
Rb3 0.00035 0.00036 0.00084
Rb4 -0.00030 -0.00050 0.00008
Ag1 0.00129 -0.00039 0.00003
Ag2 -0.00227 0.00746 -0.00777
Hg1 -0.00013 0.00019 -0.00014
Hg2 -0.00018 -0.00014 -0.00018

As2 moved by 0.01500 -0.00005 0.00000
S1 0.00220 0.00153 0.00233
S2 0.00008 -0.00118 -0.00086
S3 0.00087 0.00190 0.00002
S4 0.00160 0.00124 -0.00046
S5 -0.00175 -0.00049 0.00183
S6 0.01794 0.00009 -0.00133
S7 -0.00060 0.00150 0.00021
S8 -0.00232 -0.00267 0.00148
S9 -0.00184 -0.00004 -0.00187
S10 0.07809 0.04791 0.03620
S11 -0.00043 -0.00130 -0.00143
S12 -0.00237 -0.00411 -0.00656
S13 0.00017 0.00038 0.00005
S14 -0.00052 -0.00200 -0.00199
S15 0.00151 -0.00120 0.00307
S16 -0.00029 0.00066 0.00151
S17 0.00374 -0.00078 0.00097
S18 0.00007 -0.00029 0.00277
S19 0.04724 -0.03818 -0.02979
S20 0.00179 0.00399 0.00578
S21 -0.00028 -0.00152 -0.00087
S22 -0.00030 -0.00031 0.00040
S23 0.00017 -0.00129 -0.00247
S24 0.00028 -0.00205 0.00073
S25 0.00019 0.00050 0.00109
S26 -0.00019 -0.00089 -0.00147
S27 -0.00045 0.00180 0.00016
S28 -0.00078 0.00019 0.00221
S29 0.00129 0.00114 -0.00022
S30 -0.00164 0.00036 -0.00134
S31 0.00141 -0.00164 -0.00088
S32 0.00018 0.00150 0.00130
S33 -0.00130 0.00048 -0.00203
S34 -0.00031 0.00031 0.00082
S35 0.00015 0.00033 -0.00160
S36 -0.00239 0.00268 0.00036
K1 0.00044 -0.00036 -0.00058
K2 0.00067 -0.00072 -0.00064
K3 0.00111 -0.00042 0.00054
K4 0.00010 0.00079 0.00123
As1 0.00094 -0.00044 0.00112
As2 -0.15044 -0.01636 -0.00377
As3 0.01512 0.00193 -0.00010
As4 0.00056 -0.00164 0.00004
As5 0.00011 0.00187 0.00036
As6 0.00106 0.00089 -0.00118
As7 -0.01595 0.00305 -0.00125
As8 0.00030 0.00242 -0.00179
As9 -0.00020 -0.00116 0.00184
As10 0.00334 -0.00100 -0.00144
As11 -0.00125 -0.00200 -0.00121
As12 -0.00073 -0.00066 0.00007
Rb1 0.00086 0.00036 0.00105
Rb2 0.00068 -0.00003 0.00059
Rb3 0.00051 0.00055 -0.00026
Rb4 -0.00066 0.00007 0.00058
Ag1 0.00411 0.00399 -0.00557
Ag2 -0.00096 -0.00002 0.00058
Hg1 -0.00057 -0.00066 0.00120
Hg2 -0.00040 0.00100 0.00047

As2 moved by -0.01500 0.00005 0.00000
S1 0.00006 0.00277 0.00202
S2 0.00060 -0.00104 -0.00023
S3 0.00086 0.00200 -0.00005
S4 0.00163 0.00112 -0.00053
S5 0.00178 -0.00041 -0.00003
S6 -0.02102 0.00381 -0.00260
S7 0.00124 0.00004 -0.00354
S8 0.00121 0.00070 0.00235
S9 -0.00183 0.00000 -0.00199
S10 -0.07269 -0.04021 -0.03788
S11 -0.00040 -0.00126 -0.00138
S12 -0.00093 0.00320 0.01094
S13 0.00116 0.00091 0.00078
S14 -0.00060 -0.00222 -0.00251
S15 0.00145 -0.00126 0.00307
S16 -0.00024 0.00058 0.00124
S17 -0.00235 0.00101 0.00276
S18 0.00006 -0.00009 0.00179
S19 -0.04988 0.04190 0.02867
S20 0.00162 -0.00450 -0.00569
S21 -0.00031 -0.00189 -0.00110
S22 -0.00045 0.00067 0.00067
S23 0.00027 -0.00140 -0.00246
S24 0.00026 -0.00205 0.00067
S25 0.00063 0.00048 0.00105
S26 -0.00016 -0.00102 -0.00185
S27 -0.00064 0.00161 -0.00015
S28 -0.00031 0.00017 0.00169
S29 0.00096 0.00105 -0.00031
S30 -0.00063 -0.00098 -0.00085
S31 0.00243 -0.00317 -0.00152
S32 -0.00075 0.00104 0.00096
S33 -0.00171 -0.00021 -0.00241
S34 0.00019 0.00092 0.00076
S35 0.00034 0.00047 -0.00181
S36 0.00052 -0.00332 -0.00091
K1 -0.00039 -0.00029 0.00164
K2 0.00081 -0.00052 -0.00084
K3 0.00084 -0.00027 0.00090
K4 0.00017 0.00092 0.00149
As1 0.00029 -0.00085 0.00156
As2 0.14824 0.00463 0.00023
As3 -0.01495 -0.00137 -0.00255
As4 -0.00010 -0.00216 0.00079
As5 -0.00022 0.00223 0.00058
As6 -0.00098 0.00274 -0.00035
As7 0.01301 -0.00192 -0.00259
As8 -0.00124 0.00189 -0.00159
As9 -0.00033 -0.00073 0.00207
As10 -0.00157 0.00079 -0.00044
As11 0.00056 -0.00056 -0.00010
As12 -0.00067 -0.00046 0.00020
Rb1 -0.00037 -0.00005 0.00040
Rb2 -0.00267 -0.00041 0.00002
Rb3 0.00041 0.00064 -0.00002
Rb4 -0.00011 -0.00043 0.00058
Ag1 -0.00147 -0.00435 0.00726
Ag2 -0.00040 -0.00012 0.00098
Hg1 0.00003 0.00014 0.00067
Hg2 -0.00127 0.00105 -0.00056

As2 moved by -0.00301 0.01469 0.00000
S1 -0.00005 0.00255 0.00231
S2 0.00015 -0.00076 -0.00052
S3 0.00082 0.00211 -0.00001
S4 0.00159 0.00114 -0.00034
S5 0.00034 0.00275 -0.00064
S6 -0.00668 0.04580 -0.06476
S7 0.00129 0.00058 -0.00435
S8 0.00167 0.00276 0.00259
S9 -0.00180 -0.00007 -0.00173
S10 0.02559 0.03320 0.02029
S11 -0.00034 -0.00093 -0.00137
S12 0.00047 0.00424 -0.00905
S13 0.00072 0.00054 -0.00023
S14 -0.00045 -0.00196 -0.00130
S15 0.00130 -0.00133 0.00287
S16 -0.00029 0.00059 0.00162
S17 0.00004 -0.00395 0.00509
S18 -0.00029 -0.00157 0.00168
S19 -0.04875 0.05425 0.03934
S20 0.00184 0.00392 -0.01514
S21 -0.00044 -0.00095 -0.00087
S22 -0.00085 -0.00119 -0.00021
S23 0.00034 -0.00192 -0.00254
S24 0.00072 -0.00363 -0.00021
S25 0.00045 0.00021 0.00125
S26 -0.00020 -0.00131 -0.00197
S27 -0.00055 0.00178 0.00028
S28 -0.00028 0.00004 0.00178
S29 0.00144 -0.00023 -0.00079
S30 -0.00103 -0.00343 -0.00001
S31 0.00293 -0.00360 -0.00173
S32 -0.00111 0.00021 0.00041
S33 -0.00170 -0.00040 -0.00232
S34 -0.00105 0.00038 -0.00085
S35 0.00016 0.00041 -0.00152
S36 -0.00154 0.00270 0.00110
K1 0.00004 0.00006 -0.00010
K2 0.00075 0.00048 -0.00077
K3 0.00090 -0.00009 0.00165
K4 0.00012 0.00115 0.00150
As1 0.00071 -0.00061 0.00094
As2 0.02064 -0.14431 0.02247
As3 -0.00151 -0.01408 -0.00243
As4 0.00064 -0.00220 -0.00093
As5 0.00012 0.00123 0.00005
As6 -0.00041 0.00442 -0.00092
As7 0.00351 0.00987 -0.00212
As8 -0.00050 0.00221 -0.00059
As9 -0.00025 -0.00032 0.00199
As10 -0.00015 0.00396 -0.00066
As11 0.00001 0.00131 0.00127
As12 -0.00062 -0.00027 -0.00029
Rb1 0.00010 -0.00076 -0.00059
Rb2 -0.00140 0.00028 0.00267
Rb3 0.00058 0.00097 -0.00058
Rb4 -0.00035 0.00002 -0.00017
Ag1 0.00559 -0.00264 0.00409
Ag2 -0.00121 -0.00041 0.00207
Hg1 -0.00035 0.00276 0.00270
Hg2 -0.00147 0.00401 0.00055

As2 moved by 0.00301 -0.01469 0.00000
S1 0.00231 0.00177 0.00205
S2 0.00053 -0.00146 -0.00059
S3 0.00091 0.00179 -0.00002
S4 0.00164 0.00122 -0.00066
S5 -0.00031 -0.00369 0.00247
S6 0.00315 -0.04233 0.06298
S7 -0.00068 0.00095 0.00108
S8 -0.00283 -0.00481 0.00119
S9 -0.00187 0.00003 -0.00213
S10 -0.02309 -0.02825 -0.02309
S11 -0.00049 -0.00164 -0.00144
S12 -0.00383 -0.00513 0.01362
S13 0.00061 0.00076 0.00108
S14 -0.00067 -0.00226 -0.00321
S15 0.00166 -0.00113 0.00327
S16 -0.00025 0.00065 0.00113
S17 0.00132 0.00424 -0.00137
S18 0.00043 0.00121 0.00288
S19 0.04473 -0.05006 -0.04010
S20 0.00146 -0.00426 0.01523
S21 -0.00014 -0.00246 -0.00110
S22 0.00009 0.00157 0.00129
S23 0.00011 -0.00077 -0.00239
S24 -0.00019 -0.00045 0.00162
S25 0.00036 0.00076 0.00088
S26 -0.00014 -0.00060 -0.00135
S27 -0.00054 0.00162 -0.00027
S28 -0.00081 0.00033 0.00212
S29 0.00080 0.00244 0.00027
S30 -0.00124 0.00285 -0.00221
S31 0.00090 -0.00121 -0.00067
S32 0.00054 0.00233 0.00185
S33 -0.00131 0.00068 -0.00211
S34 0.00093 0.00084 0.00248
S35 0.00033 0.00039 -0.00190
S36 -0.00031 -0.00334 -0.00169
K1 0.00001 -0.00073 0.00118
K2 0.00073 -0.00174 -0.00071
K3 0.00105 -0.00060 -0.00022
K4 0.00014 0.00056 0.00122
As1 0.00052 -0.00068 0.00174
As2 -0.01803 0.13478 -0.02754
As3 0.00167 0.01502 -0.00009
As4 -0.00018 -0.00161 0.00176
As5 -0.00024 0.00288 0.00089
As6 0.00049 -0.00080 -0.00060
As7 -0.00630 -0.00864 -0.00179
As8 -0.00044 0.00209 -0.00281
As9 -0.00028 -0.00157 0.00191
As10 0.00194 -0.00422 -0.00123
As11 -0.00071 -0.00391 -0.00259
As12 -0.00077 -0.00084 0.00057
Rb1 0.00038 0.00108 0.00205
Rb2 -0.00060 -0.00071 -0.00208
Rb3 0.00034 0.00022 0.00031
Rb4 -0.00042 -0.00037 0.00134
Ag1 -0.00294 0.00223 -0.00246
Ag2 -0.00013 0.00028 -0.00055
Hg1 -0.00018 -0.00331 -0.00085
Hg2 -0.00020 -0.00200 -0.00065

As2 moved by -0.00084 -0.00093 0.01495
S1 0.00282 0.00182 0.00042
S2 0.00034 -0.00126 -0.00218
S3 0.00096 0.00194 -0.00010
S4 0.00168 0.00118 -0.00081
S5 -0.00063 -0.00120 0.00288
S6 -0.00100 -0.06441 0.16171
S7 0.00241 -0.00167 -0.00370
S8 0.00157 -0.00056 0.00371
S9 -0.00187 -0.00028 -0.00210
S10 0.03888 0.03043 0.02422
S11 -0.00039 -0.00185 -0.00152
S12 -0.01390 -0.01479 0.00993
S13 0.00042 0.00049 0.00127
S14 -0.00060 -0.00258 -0.00286
S15 0.00147 -0.00144 0.00317
S16 -0.00050 0.00075 0.00104
S17 0.00027 0.00011 0.00163
S18 0.00012 0.00043 0.00190
S19 -0.03593 0.03792 0.03084
S20 0.00928 -0.01593 0.00424
S21 -0.00024 -0.00267 -0.00121
S22 -0.00035 0.00017 0.00063
S23 0.00020 -0.00123 -0.00250
S24 0.00040 -0.00246 0.00052
S25 0.00031 0.00091 -0.00035
S26 -0.00017 -0.00091 -0.00200
S27 -0.00058 0.00150 -0.00029
S28 -0.00068 -0.00005 0.00217
S29 0.00127 0.00040 -0.00031
S30 -0.00106 -0.00150 -0.00075
S31 0.00199 -0.00271 -0.00129
S32 -0.00047 0.00116 0.00105
S33 -0.00142 0.00035 -0.00217
S34 -0.00110 0.00031 -0.00081
S35 0.00006 0.00033 -0.00192
S36 0.00055 -0.00097 0.00154
K1 0.00025 -0.00065 0.00492
K2 0.00074 -0.00098 -0.00097
K3 0.00092 -0.00002 0.00122
K4 0.00014 0.00102 0.00167
As1 0.00081 0.00013 0.00267
As2 0.00740 0.03439 -0.24148
As3 -0.00044 -0.00090 -0.00574
As4 0.00001 -0.00142 0.00344
As5 -0.00024 0.00306 0.00047
As6 -0.00041 0.00206 0.00026
As7 0.00037 -0.00025 -0.00007
As8 -0.00013 0.00240 -0.00223
As9 -0.00020 -0.00108 0.00228
As10 -0.00018 0.00075 0.00258
As11 -0.00038 -0.00019 -0.00093
As12 -0.00067 0.00011 0.00095
Rb1 0.00047 -0.00051 0.00132
Rb2 -0.00092 0.00031 -0.00182
Rb3 0.00043 0.00083 0.00008
Rb4 -0.00052 -0.00164 0.00110
Ag1 -0.01044 -0.00004 0.00115
Ag2 -0.00051 0.00008 0.00283
Hg1 0.00007 -0.00043 0.00045
Hg2 -0.00069 0.00123 -0.00015

As2 moved by 0.00084 0.00093 -0.01495
S1 -0.00054 0.00249 0.00390
S2 0.00034 -0.00096 0.00106
S3 0.00077 0.00196 0.00007
S4 0.00156 0.00118 -0.00018
S5 0.00073 0.00030 -0.00110
S6 -0.00264 0.06241 -0.15489
S7 -0.00177 0.00323 0.00036
S8 -0.00265 -0.00136 -0.00002
S9 -0.00179 0.00024 -0.00176
S10 -0.03734 -0.02605 -0.02739
S11 -0.00044 -0.00072 -0.00129
S12 0.01030 0.01389 -0.00540
S13 0.00091 0.00080 -0.00041
S14 -0.00052 -0.00165 -0.00166
S15 0.00149 -0.00103 0.00298
S16 -0.00004 0.00049 0.00170
S17 0.00110 0.00019 0.00207
S18 0.00002 -0.00080 0.00266
S19 0.03510 -0.03652 -0.03326
S20 -0.00575 0.01539 -0.00399
S21 -0.00034 -0.00075 -0.00075
S22 -0.00041 0.00019 0.00045
S23 0.00024 -0.00146 -0.00244
S24 0.00014 -0.00163 0.00088
S25 0.00051 0.00007 0.00249
S26 -0.00017 -0.00099 -0.00133
S27 -0.00051 0.00191 0.00030
S28 -0.00041 0.00041 0.00173
S29 0.00097 0.00181 -0.00024
S30 -0.00121 0.00088 -0.00144
S31 0.00185 -0.00210 -0.00111
S32 -0.00011 0.00137 0.00119
S33 -0.00159 -0.00007 -0.00227
S34 0.00099 0.00094 0.00244
S35 0.00043 0.00047 -0.00150
S36 -0.00237 0.00041 -0.00215
K1 -0.00020 -0.00003 -0.00376
K2 0.00074 -0.00026 -0.00051
K3 0.00103 -0.00068 0.00023
K4 0.00013 0.00069 0.00106
As1 0.00042 -0.00142 0.00000
As2 -0.00668 -0.03487 0.22975
As3 0.00051 0.00157 0.00326
As4 0.00045 -0.00238 -0.00256
As5 0.00012 0.00107 0.00048
As6 0.00049 0.00159 -0.00178
As7 -0.00324 0.00143 -0.00382
As8 -0.00081 0.00192 -0.00118
As9 -0.00033 -0.00081 0.00163
As10 0.00192 -0.00097 -0.00445
As11 -0.00030 -0.00238 -0.00033
As12 -0.00073 -0.00122 -0.00067
Rb1 0.00001 0.00083 0.00014
Rb2 -0.00109 -0.00073 0.00240
Rb3 0.00049 0.00036 -0.00035
Rb4 -0.00024 0.00126 0.00006
Ag1 0.01291 -0.00037 0.00048
Ag2 -0.00086 -0.00020 -0.00125
Hg1 -0.00060 -0.00009 0.00140
Hg2 -0.00097 0.00079 0.00004

As3 moved by 0.01500 -0.00005 0.00000
S1 0.00141 0.00199 0.00185
S2 0.00255 -0.00297 0.00227
S3 0.00082 0.00196 -0.00001
S4 0.00172 0.00114 -0.00062
S5 0.02000 -0.00203 0.00681
S6 -0.00083 0.00079 -0.00024
S7 -0.00377 -0.00315 -0.01043
S8 0.08059 0.03913 0.03496
S9 -0.00232 0.00065 -0.00195
S10 -0.00165 0.00043 -0.00304
S11 -0.00042 -0.00134 -0.00149
S12 -0.00206 0.00011 0.00346
S13 0.00070 0.00076 0.00050
S14 -0.00058 -0.00203 -0.00248
S15 0.00152 -0.00108 0.00290
S16 -0.00026 0.00058 0.00142
S17 0.00043 0.00078 0.00161
S18 0.00028 -0.00001 0.00212
S19 -0.00159 0.00585 -0.00029
S20 0.00164 -0.00092 0.00059
S21 -0.00024 -0.00173 -0.00100
S22 0.00003 0.00062 0.00077
S23 0.00023 -0.00123 -0.00247
S24 -0.00041 -0.00178 0.00160
S25 0.00051 0.00048 0.00098
S26 -0.00021 -0.00090 -0.00165
S27 -0.00033 0.00168 0.00002
S28 -0.00057 0.00005 0.00210
S29 -0.00016 0.00015 -0.00066
S30 0.00249 0.00034 -0.00133
S31 0.00208 -0.00262 -0.00092
S32 -0.00164 0.00083 -0.00004
S33 -0.00151 0.00016 -0.00225
S34 0.00017 0.00254 0.00735
S35 0.00025 0.00040 -0.00173
S36 0.04675 -0.04048 -0.02477
K1 0.00011 -0.00033 0.00046
K2 0.00170 -0.00065 -0.00065
K3 0.00029 0.00023 -0.00022
K4 0.00008 0.00083 0.00133
As1 0.00087 -0.00174 0.00043
As2 0.01490 -0.00133 -0.00038
As3 -0.15293 -0.00058 -0.02213
As4 0.00038 -0.00186 0.00059
As5 -0.00008 0.00212 0.00067
As6 0.00003 0.00154 -0.00048
As7 0.00056 -0.00051 -0.00189
As8 -0.00043 0.00202 -0.00178
As9 -0.00027 -0.00103 0.00199
As10 -0.01198 0.00175 -0.00161
As11 0.00469 0.00064 0.00019
As12 -0.00116 -0.00056 0.00019
Rb1 0.00022 -0.00051 0.00127
Rb2 -0.00120 -0.00029 0.00002
Rb3 0.00046 0.00054 -0.00007
Rb4 -0.00122 -0.00007 0.00059
Ag1 0.00063 0.00079 0.00300
Ag2 -0.00047 0.00026 0.00431
Hg1 0.00007 -0.00095 0.00058
Hg2 -0.00087 0.00053 -0.00034

As3 moved by -0.01500 0.00005 0.00000
S1 0.00088 0.00232 0.00247
S2 -0.00187 0.00074 -0.00336
S3 0.00091 0.00193 -0.00002
S4 0.00150 0.00123 -0.00036
S5 -0.01988 0.00072 -0.00440
S6 -0.00229 0.00270 -0.00309
S7 0.00429 0.00462 0.00728
S8 -0.08607 -0.04421 -0.03236
S9 -0.00134 -0.00069 -0.00191
S10 0.00312 0.00418 -0.00012
S11 -0.00041 -0.00123 -0.00132
S12 -0.00139 -0.00113 0.00111
S13 0.00063 0.00053 0.00035
S14 -0.00054 -0.00220 -0.00203
S15 0.00144 -0.00139 0.00324
S16 -0.00028 0.00066 0.00132
S17 0.00096 -0.00053 0.00214
S18 -0.00014 -0.00039 0.00245
S19 0.00115 -0.00461 -0.00208
S20 0.00182 0.00031 -0.00035
S21 -0.00034 -0.00168 -0.00097
S22 -0.00080 -0.00027 0.00032
S23 0.00021 -0.00147 -0.00247
S24 0.00100 -0.00236 -0.00025
S25 0.00031 0.00050 0.00115
S26 -0.00014 -0.00101 -0.00170
S27 -0.00076 0.00173 -0.00001
S28 -0.00051 0.00031 0.00180
S29 0.00241 0.00203 0.00010
S30 -0.00478 -0.00092 -0.00086
S31 0.00178 -0.00221 -0.00149
S32 0.00102 0.00166 0.00227
S33 -0.00150 0.00011 -0.00218
S34 -0.00026 -0.00145 -0.00557
S35 0.00024 0.00040 -0.00169
S36 -0.04658 0.03736 0.02324
K1 -0.00006 -0.00033 0.00063
K2 -0.00023 -0.00058 -0.00084
K3 0.00167 -0.00091 0.00169
K4 0.00019 0.00089 0.00140
As1 0.00036 0.00043 0.00225
As2 -0.01517 -0.00435 -0.00131
As3 0.15530 0.00719 0.02070
As4 0.00008 -0.00194 0.00025
As5 -0.00004 0.00199 0.00029
As6 0.00003 0.00215 -0.00105
As7 -0.00345 0.00177 -0.00198
As8 -0.00051 0.00230 -0.00161
As9 -0.00025 -0.00085 0.00193
As10 0.01382 -0.00183 -0.00030
As11 -0.00539 -0.00312 -0.00134
As12 -0.00024 -0.00054 0.00009
Rb1 0.00025 0.00080 0.00018
Rb2 -0.00081 -0.00012 0.00062
Rb3 0.00046 0.00066 -0.00020
Rb4 0.00046 -0.00030 0.00056
Ag1 0.00195 -0.00120 -0.00132
Ag2 -0.00084 -0.00039 -0.00279
Hg1 -0.00062 0.00044 0.00127
Hg2 -0.00080 0.00155 0.00023

As3 moved by -0.00301 0.01469 0.00000
S1 0.00048 0.00211 0.00125
S2 0.00052 -0.00138 0.00063
S3 0.00076 0.00194 -0.00015
S4 0.00176 0.00134 -0.00040
S5 -0.00494 0.04073 -0.05599
S6 -0.00292 0.00475 -0.00243
S7 0.00000 0.00646 -0.01119
S8 0.02180 0.02547 0.02133
S9 -0.00217 0.00076 -0.00174
S10 0.00387 0.00578 -0.00002
S11 -0.00040 -0.00163 -0.00143
S12 -0.00119 -0.00066 0.00039
S13 0.00053 -0.00036 0.00050
S14 -0.00053 -0.00253 -0.00231
S15 0.00135 -0.00153 0.00332
S16 -0.00031 0.00058 0.00143
S17 0.00105 -0.00190 0.00293
S18 -0.00031 -0.00130 0.00214
S19 -0.00109 0.00480 -0.00042
S20 0.00203 0.00038 -0.00082
S21 -0.00027 -0.00194 -0.00097
S22 -0.00114 -0.00127 -0.00051
S23 0.00023 -0.00169 -0.00251
S24 0.00104 -0.00347 -0.00148
S25 0.00035 0.00091 0.00273
S26 -0.00016 -0.00098 -0.00165
S27 -0.00063 0.00200 0.00013
S28 -0.00036 -0.00001 0.00198
S29 0.00191 0.00105 -0.00250
S30 -0.00289 -0.00525 0.00101
S31 0.00215 -0.00264 -0.00170
S32 -0.00004 0.00089 0.00131
S33 -0.00158 -0.00016 -0.00223
S34 -0.00254 0.00547 -0.01380
S35 0.00039 0.00082 -0.00161
S36 -0.04302 0.05526 0.03413
K1 0.00010 -0.00063 0.00067
K2 0.00032 0.00071 -0.00140
K3 0.00131 -0.00201 0.00358
K4 0.00021 0.00096 0.00166
As1 0.00066 -0.00144 0.00071
As2 -0.00158 -0.01753 -0.00300
As3 0.02530 -0.13730 0.01921
As4 0.00066 -0.00178 0.00099
As5 -0.00004 0.00250 0.00050
As6 0.00037 0.00288 -0.00129
As7 -0.00275 0.00331 -0.00281
As8 -0.00048 0.00258 -0.00168
As9 -0.00019 -0.00071 0.00177
As10 0.00741 0.00900 0.00078
As11 -0.00131 0.00126 0.00340
As12 -0.00059 -0.00105 -0.00092
Rb1 0.00022 0.00103 -0.00010
Rb2 -0.00087 0.00072 0.00100
Rb3 0.00047 0.00111 -0.00016
Rb4 -0.00012 -0.00142 -0.00091
Ag1 0.00430 -0.00010 0.00529
Ag2 -0.00568 -0.00169 -0.00008
Hg1 -0.00028 0.00354 0.00257
Hg2 -0.00119 0.00325 0.00085

As3 moved by 0.00301 -0.01469 0.00000
S1 0.00179 0.00219 0.00305
S2 0.00014 -0.00083 -0.00174
S3 0.00097 0.00196 0.00012
S4 0.00146 0.00103 -0.00059
S5 0.00504 -0.04182 0.05659
S6 -0.00033 -0.00125 -0.00097
S7 0.00055 -0.00506 0.00785
S8 -0.02364 -0.02760 -0.01775
S9 -0.00148 -0.00080 -0.00211
S10 -0.00230 -0.00111 -0.00307
S11 -0.00043 -0.00094 -0.00138
S12 -0.00227 -0.00036 0.00412
S13 0.00080 0.00165 0.00035
S14 -0.00059 -0.00170 -0.00220
S15 0.00161 -0.00094 0.00281
S16 -0.00023 0.00066 0.00132
S17 0.00034 0.00211 0.00083
S18 0.00044 0.00089 0.00243
S19 0.00064 -0.00357 -0.00193
S20 0.00143 -0.00095 0.00102
S21 -0.00031 -0.00147 -0.00099
S22 0.00038 0.00160 0.00159
S23 0.00022 -0.00101 -0.00242
S24 -0.00045 -0.00067 0.00282
S25 0.00046 0.00007 -0.00060
S26 -0.00018 -0.00093 -0.00169
S27 -0.00046 0.00140 -0.00012
S28 -0.00073 0.00036 0.00192
S29 0.00033 0.00113 0.00192
S30 0.00064 0.00461 -0.00319
S31 0.00172 -0.00218 -0.00071
S32 -0.00059 0.00160 0.00089
S33 -0.00143 0.00042 -0.00221
S34 0.00259 -0.00453 0.01559
S35 0.00010 -0.00001 -0.00181
S36 0.04486 -0.05926 -0.03608
K1 -0.00005 -0.00004 0.00042
K2 0.00117 -0.00194 -0.00009
K3 0.00064 0.00131 -0.00214
K4 0.00006 0.00076 0.00108
As1 0.00057 0.00015 0.00197
As2 0.00133 0.01151 0.00120
As3 -0.02826 0.14223 -0.01913
As4 -0.00018 -0.00202 -0.00015
As5 -0.00008 0.00161 0.00045
As6 -0.00030 0.00082 -0.00024
As7 -0.00016 -0.00201 -0.00106
As8 -0.00045 0.00174 -0.00170
As9 -0.00033 -0.00117 0.00214
As10 -0.00577 -0.00918 -0.00262
As11 0.00060 -0.00374 -0.00450
As12 -0.00080 -0.00006 0.00119
Rb1 0.00027 -0.00074 0.00153
Rb2 -0.00113 -0.00112 -0.00035
Rb3 0.00046 0.00010 -0.00011
Rb4 -0.00065 0.00105 0.00205
Ag1 -0.00165 -0.00034 -0.00362
Ag2 0.00438 0.00156 0.00166
Hg1 -0.00026 -0.00401 -0.00070
Hg2 -0.00049 -0.00116 -0.00095

As3 moved by -0.00084 -0.00093 0.01495
S1 0.00108 0.00262 0.00274
S2 -0.00028 -0.00076 -0.00416
S3 0.00090 0.00217 -0.00007
S4 0.00154 0.00103 -0.00056
S5 0.00565 -0.05173 0.15854
S6 0.00012 0.00109 0.00075
S7 -0.00940 -0.01026 0.00376
S8 0.02871 0.01785 0.01972
S9 -0.00124 -0.00070 -0.00186
S10 0.00215 0.00194 0.00093
S11 -0.00036 -0.00146 -0.00160
S12 -0.00018 -0.00349 -0.00074
S13 0.00066 0.00054 0.00029
S14 -0.00052 -0.00195 -0.00226
S15 0.00148 -0.00133 0.00301
S16 -0.00040 0.00081 0.00111
S17 0.00074 -0.00090 0.00244
S18 0.00035 -0.00019 0.00223
S19 0.00011 -0.00044 -0.00157
S20 0.00029 -0.00132 -0.00067
S21 -0.00040 -0.00195 -0.00119
S22 -0.00075 0.00048 0.00020
S23 0.00029 -0.00148 -0.00249
S24 -0.00088 -0.00197 0.00253
S25 0.00032 0.00046 0.00019
S26 -0.00017 -0.00118 -0.00194
S27 -0.00047 0.00142 -0.00014
S28 -0.00051 0.00010 0.00186
S29 0.00122 -0.00008 0.00214
S30 -0.00133 -0.00062 -0.00165
S31 0.00135 -0.00285 -0.00127
S32 0.00077 0.00225 0.00351
S33 -0.00154 0.00000 -0.00226
S34 0.00880 -0.01603 0.00598
S35 -0.00012 0.00021 -0.00180
S36 -0.03388 0.03921 0.02787
K1 0.00025 -0.00064 0.00168
K2 0.00082 -0.00029 -0.00055
K3 0.00030 0.00300 0.00247
K4 0.00009 0.00111 0.00114
As1 0.00028 0.00102 0.00329
As2 0.00018 -0.00302 -0.00531
As3 -0.01200 0.02222 -0.23244
As4 0.00025 -0.00169 0.00239
As5 -0.00009 0.00220 0.00022
As6 0.00031 0.00152 -0.00049
As7 -0.00127 0.00222 0.00129
As8 -0.00050 0.00230 -0.00144
As9 -0.00033 -0.00085 0.00222
As10 0.00010 0.00027 0.00123
As11 -0.00002 -0.00088 -0.00715
As12 -0.00068 0.00020 0.00048
Rb1 -0.00034 -0.00215 0.00258
Rb2 -0.00110 0.00041 0.00062
Rb3 0.00046 0.00043 -0.00031
Rb4 -0.00060 -0.00087 0.00137
Ag1 0.00178 0.00008 0.00594
Ag2 0.00906 0.00160 0.00632
Hg1 -0.00021 -0.00029 0.00077
Hg2 -0.00082 0.00061 0.00012

As3 moved by 0.00084 0.00093 -0.01495
S1 0.00119 0.00171 0.00166
S2 0.00096 -0.00147 0.00310
S3 0.00083 0.00172 0.00005
S4 0.00168 0.00134 -0.00044
S5 -0.00683 0.05578 -0.16819
S6 -0.00332 0.00239 -0.00403
S7 0.01000 0.01159 -0.00713
S8 -0.02969 -0.01960 -0.01569
S9 -0.00242 0.00067 -0.00199
S10 -0.00064 0.00260 -0.00393
S11 -0.00047 -0.00110 -0.00120
S12 -0.00324 0.00242 0.00529
S13 0.00067 0.00075 0.00058
S14 -0.00060 -0.00229 -0.00226
S15 0.00148 -0.00114 0.00313
S16 -0.00015 0.00042 0.00163
S17 0.00065 0.00115 0.00130
S18 -0.00020 -0.00021 0.00233
S19 -0.00055 0.00163 -0.00074
S20 0.00314 0.00069 0.00090
S21 -0.00018 -0.00147 -0.00078
S22 -0.00003 -0.00014 0.00087
S23 0.00015 -0.00122 -0.00244
S24 0.00146 -0.00215 -0.00119
S25 0.00049 0.00053 0.00197
S26 -0.00017 -0.00072 -0.00139
S27 -0.00062 0.00199 0.00015
S28 -0.00058 0.00025 0.00204
S29 0.00103 0.00230 -0.00272
S30 -0.00094 -0.00006 -0.00051
S31 0.00252 -0.00195 -0.00114
S32 -0.00139 0.00023 -0.00131
S33 -0.00147 0.00027 -0.00217
S34 -0.00905 0.01722 -0.00439
S35 0.00061 0.00059 -0.00162
S36 0.03241 -0.03996 -0.02840
K1 -0.00019 -0.00002 -0.00059
K2 0.00067 -0.00094 -0.00095
K3 0.00166 -0.00375 -0.00103
K4 0.00018 0.00060 0.00159
As1 0.00095 -0.00234 -0.00064
As2 -0.00038 -0.00278 0.00347
As3 0.01301 -0.02633 0.24071
As4 0.00020 -0.00210 -0.00152
As5 -0.00003 0.00192 0.00073
As6 -0.00023 0.00216 -0.00104
As7 -0.00161 -0.00096 -0.00517
As8 -0.00045 0.00202 -0.00196
As9 -0.00020 -0.00104 0.00168
As10 0.00162 -0.00037 -0.00306
As11 -0.00067 -0.00159 0.00609
As12 -0.00071 -0.00132 -0.00021
Rb1 0.00082 0.00248 -0.00115
Rb2 -0.00091 -0.00081 0.00000
Rb3 0.00047 0.00078 0.00004
Rb4 -0.00017 0.00048 -0.00023
Ag1 0.00090 -0.00046 -0.00416
Ag2 -0.01051 -0.00171 -0.00485
Hg1 -0.00033 -0.00018 0.00110
Hg2 -0.00086 0.00146 -0.00021

As4 moved by 0.01500 -0.00005 0.00000
S1 0.03309 0.00708 0.02720
S2 -0.00029 -0.00114 -0.00101
S3 0.06337 -0.04864 0.01886
S4 0.00082 0.00011 -0.00028
S5 -0.00009 -0.00050 0.00000
S6 -0.00080 0.00191 -0.00065
S7 0.00030 0.00050 -0.00176
S8 -0.00071 -0.00112 0.00180
S9 -0.00176 0.00075 -0.00268
S10 0.00060 0.00199 -0.00173
S11 -0.00237 0.00525 -0.00768
S12 -0.00170 -0.00035 0.00227
S13 0.00027 0.00039 0.00077
S14 0.00373 -0.00260 -0.00270
S15 0.00104 -0.00072 0.00272
S16 0.06980 0.04858 -0.03092
S17 0.00073 0.00028 0.00178
S18 -0.00002 -0.00018 0.00246
S19 -0.00050 0.00065 -0.00114
S20 0.00203 -0.00022 0.00003
S21 0.00037 -0.00629 0.00833
S22 -0.00049 0.00013 0.00058
S23 0.00021 -0.00138 -0.00248
S24 0.00024 -0.00197 0.00067
S25 0.00030 0.00032 0.00187
S26 -0.00014 -0.00077 -0.00173
S27 -0.00188 0.00270 0.00004
S28 -0.00115 0.00012 0.00253
S29 0.00106 0.00112 -0.00052
S30 -0.00115 -0.00052 -0.00097
S31 0.00193 -0.00241 -0.00121
S32 -0.00031 0.00111 0.00091
S33 -0.00132 0.00026 -0.00256
S34 -0.00013 0.00027 0.00083
S35 -0.00051 -0.00062 -0.00065
S36 -0.00066 -0.00063 -0.00068
K1 0.00853 0.00041 0.00145
K2 0.00074 -0.00059 -0.00090
K3 0.00095 -0.00036 0.00096
K4 0.00021 0.00078 0.00153
As1 0.00235 -0.00024 0.00142
As2 0.00025 -0.00236 -0.00104
As3 0.00017 0.00076 -0.00122
As4 -0.16244 -0.00793 -0.01447
As5 -0.01299 0.00424 0.00176
As6 0.00008 0.00180 -0.00085
As7 -0.00162 0.00038 -0.00204
As8 0.00217 0.00201 -0.00179
As9 -0.00015 -0.00108 0.00207
As10 0.00096 0.00021 -0.00100
As11 -0.00020 -0.00119 -0.00042
As12 0.00228 -0.00118 -0.00108
Rb1 -0.00053 0.00023 0.00100
Rb2 -0.00233 -0.00044 0.00002
Rb3 0.00105 0.00054 -0.00002
Rb4 -0.00055 0.00028 0.00007
Ag1 -0.00125 -0.00063 0.00065
Ag2 -0.00054 -0.00018 0.00096
Hg1 -0.00025 0.00007 0.00070
Hg2 -0.00083 0.00099 -0.00010

As4 moved by -0.01500 0.00005 0.00000
S1 -0.03049 -0.00262 -0.02297
S2 0.00096 -0.00108 -0.00012
S3 -0.06434 0.05575 -0.01923
S4 0.00238 0.00224 -0.00068
S5 0.00015 -0.00040 0.00179
S6 -0.00241 0.00156 -0.00267
S7 0.00036 0.00101 -0.00158
S8 -0.00037 -0.00082 0.00196
S9 -0.00192 -0.00080 -0.00119
S10 0.00088 0.00259 -0.00135
S11 0.00148 -0.00783 0.00499
S12 -0.00179 -0.00064 0.00228
S13 0.00107 0.00092 0.00008
S14 -0.00485 -0.00168 -0.00183
S15 0.00189 -0.00171 0.00340
S16 -0.06679 -0.04422 0.03277
S17 0.00065 -0.00002 0.00194
S18 0.00017 -0.00021 0.00210
S19 0.00004 0.00050 -0.00122
S20 0.00142 -0.00037 0.00019
S21 -0.00076 0.00297 -0.01011
S22 -0.00028 0.00022 0.00049
S23 0.00024 -0.00132 -0.00246
S24 0.00030 -0.00214 0.00072
S25 0.00052 0.00066 0.00027
S26 -0.00020 -0.00114 -0.00160
S27 0.00080 0.00072 -0.00001
S28 0.00009 0.00025 0.00136
S29 0.00118 0.00107 -0.00003
S30 -0.00112 -0.00011 -0.00123
S31 0.00192 -0.00241 -0.00120
S32 -0.00027 0.00141 0.00133
S33 -0.00169 0.00002 -0.00188
S34 0.00000 0.00095 0.00078
S35 0.00100 0.00140 -0.00279
S36 -0.00118 0.00005 0.00010
K1 -0.00855 -0.00113 -0.00044
K2 0.00074 -0.00065 -0.00058
K3 0.00100 -0.00033 0.00049
K4 0.00006 0.00095 0.00119
As1 -0.00109 -0.00107 0.00128
As2 -0.00041 -0.00334 -0.00070
As3 -0.00013 -0.00016 -0.00134
As4 0.16173 -0.00218 0.01647
As5 0.01285 -0.00018 -0.00087
As6 -0.00001 0.00187 -0.00066
As7 -0.00124 0.00084 -0.00182
As8 -0.00311 0.00224 -0.00154
As9 -0.00038 -0.00082 0.00184
As10 0.00078 -0.00038 -0.00086
As11 -0.00048 -0.00135 -0.00085
As12 -0.00364 0.00004 0.00135
Rb1 0.00101 0.00007 0.00044
Rb2 0.00031 -0.00001 0.00062
Rb3 -0.00013 0.00066 -0.00026
Rb4 -0.00022 -0.00062 0.00108
Ag1 0.00381 0.00025 0.00096
Ag2 -0.00082 0.00004 0.00060
Hg1 -0.00029 -0.00058 0.00118
Hg2 -0.00084 0.00105 0.00001

As4 moved by -0.00301 0.01469 0.00000
S1 -0.00067 0.02233 0.01945
S2 0.00072 0.00035 0.00024
S3 -0.06480 0.07809 -0.03031
S4 0.00140 0.00150 -0.00094
S5 0.00004 -0.00042 0.00109
S6 -0.00198 0.00138 -0.00245
S7 0.00030 0.00096 -0.00168
S8 -0.00051 -0.00112 0.00180
S9 -0.00274 0.00083 -0.00258
S10 0.00121 0.00266 -0.00133
S11 0.00162 -0.00263 0.01336
S12 -0.00200 -0.00037 0.00205
S13 0.00075 0.00021 0.00079
S14 -0.00210 -0.00538 -0.00585
S15 0.00150 -0.00203 0.00313
S16 0.03307 0.04516 -0.02092
S17 0.00071 0.00055 0.00096
S18 0.00021 -0.00041 0.00243
S19 -0.00056 0.00074 -0.00119
S20 0.00189 -0.00003 0.00008
S21 0.00079 -0.00140 0.00777
S22 -0.00046 0.00003 0.00041
S23 0.00021 -0.00182 -0.00202
S24 0.00039 -0.00260 0.00037
S25 0.00062 0.00076 -0.00085
S26 -0.00031 -0.00191 -0.00190
S27 0.00066 0.00254 -0.00082
S28 -0.00021 -0.00026 0.00167
S29 0.00118 0.00045 0.00012
S30 -0.00117 -0.00098 -0.00127
S31 0.00178 -0.00257 -0.00115
S32 -0.00038 0.00099 0.00085
S33 -0.00109 -0.00053 -0.00185
S34 -0.00010 0.00076 0.00069
S35 0.00224 0.00105 -0.00201
S36 -0.00098 -0.00047 -0.00028
K1 -0.00039 -0.00443 0.00000
K2 0.00073 -0.00010 -0.00048
K3 0.00102 0.00012 0.00047
K4 0.00006 0.00230 0.00097
As1 -0.00044 -0.00468 0.00173
As2 0.00010 -0.00320 -0.00035
As3 0.00003 0.00034 -0.00108
As4 0.03109 -0.14976 0.01536
As5 0.00335 0.01041 0.00009
As6 0.00012 0.00178 -0.00075
As7 -0.00141 -0.00015 -0.00162
As8 -0.00140 0.00399 -0.00240
As9 -0.00041 0.00002 0.00271
As10 0.00091 0.00018 -0.00087
As11 -0.00053 -0.00047 -0.00064
As12 -0.00338 0.00046 0.00386
Rb1 0.00045 -0.00159 0.00110
Rb2 -0.00095 0.00054 -0.00308
Rb3 0.00023 0.00193 0.00030
Rb4 -0.00014 0.00182 0.00233
Ag1 0.00110 0.00231 0.00265
Ag2 -0.00069 0.00005 0.00062
Hg1 -0.00013 0.00037 0.00083
Hg2 -0.00057 0.00132 0.00039

As4 moved by 0.00301 -0.01469 0.00000
S1 0.00305 -0.01781 -0.01458
S2 -0.00006 -0.00259 -0.00139
S3 0.06215 -0.07031 0.03006
S4 0.00181 0.00083 -0.00002
S5 0.00002 -0.00049 0.00068
S6 -0.00124 0.00210 -0.00092
S7 0.00037 0.00054 -0.00165
S8 -0.00057 -0.00082 0.00196
S9 -0.00092 -0.00088 -0.00129
S10 0.00028 0.00191 -0.00174
S11 -0.00257 0.00014 -0.01618
S12 -0.00149 -0.00062 0.00250
S13 0.00059 0.00110 0.00004
S14 0.00094 0.00116 0.00134
S15 0.00142 -0.00039 0.00298
S16 -0.03238 -0.04333 0.02352
S17 0.00067 -0.00028 0.00277
S18 -0.00007 0.00002 0.00212
S19 0.00011 0.00041 -0.00117
S20 0.00157 -0.00055 0.00013
S21 -0.00131 -0.00192 -0.00981
S22 -0.00030 0.00032 0.00066
S23 0.00024 -0.00088 -0.00292
S24 0.00015 -0.00150 0.00102
S25 0.00020 0.00021 0.00304
S26 -0.00003 0.00002 -0.00142
S27 -0.00181 0.00087 0.00088
S28 -0.00084 0.00064 0.00221
S29 0.00107 0.00175 -0.00067
S30 -0.00110 0.00036 -0.00091
S31 0.00207 -0.00225 -0.00125
S32 -0.00020 0.00154 0.00139
S33 -0.00193 0.00080 -0.00259
S34 -0.00003 0.00046 0.00092
S35 -0.00179 -0.00026 -0.00145
S36 -0.00086 -0.00011 -0.00031
K1 0.00049 0.00384 0.00109
K2 0.00075 -0.00114 -0.00101
K3 0.00093 -0.00082 0.00099
K4 0.00021 -0.00059 0.00176
As1 0.00171 0.00346 0.00094
As2 -0.00027 -0.00252 -0.00137
As3 0.00001 0.00026 -0.00147
As4 -0.02760 0.14106 -0.01455
As5 -0.00335 -0.00626 0.00089
As6 -0.00005 0.00189 -0.00077
As7 -0.00145 0.00137 -0.00224
As8 0.00046 0.00024 -0.00092
As9 -0.00012 -0.00193 0.00119
As10 0.00082 -0.00035 -0.00100
As11 -0.00016 -0.00209 -0.00063
As12 0.00210 -0.00162 -0.00368
Rb1 0.00003 0.00189 0.00035
Rb2 -0.00105 -0.00095 0.00368
Rb3 0.00069 -0.00073 -0.00058
Rb4 -0.00063 -0.00220 -0.00121
Ag1 0.00144 -0.00267 -0.00097
Ag2 -0.00066 -0.00019 0.00094
Hg1 -0.00042 -0.00089 0.00105
Hg2 -0.00110 0.00072 -0.00049

As4 moved by -0.00084 -0.00093 0.01495
S1 0.02512 0.01429 0.14259
S2 0.00023 -0.00112 -0.00252
S3 0.02230 -0.02296 0.01212
S4 0.00200 0.00091 -0.00015
S5 -0.00011 -0.00037 -0.00099
S6 -0.00053 0.00239 -0.00576
S7 0.00023 0.00071 -0.00223
S8 -0.00048 -0.00182 0.00206
S9 -0.00142 -0.00027 -0.00078
S10 0.00088 0.00199 -0.00156
S11 -0.00843 0.01136 0.00760
S12 -0.00160 0.00022 0.00228
S13 0.00057 -0.00005 0.00234
S14 -0.00112 -0.00200 -0.00289
S15 0.00250 -0.00245 0.00426
S16 -0.04313 -0.03592 0.03042
S17 0.00075 0.00068 0.00126
S18 -0.00005 0.00016 0.00247
S19 -0.00052 0.00052 -0.00117
S20 0.00225 0.00050 -0.00020
S21 0.01199 0.01179 0.00492
S22 -0.00052 0.00016 0.00066
S23 -0.00017 -0.00089 -0.00233
S24 0.00032 -0.00199 0.00037
S25 0.00046 -0.00104 0.00432
S26 -0.00014 -0.00071 -0.00204
S27 -0.00345 0.00335 0.00140
S28 -0.00136 -0.00064 0.00297
S29 0.00102 0.00140 -0.00114
S30 -0.00124 -0.00108 -0.00054
S31 0.00189 -0.00225 -0.00118
S32 -0.00029 0.00122 0.00080
S33 -0.00127 0.00040 -0.00206
S34 -0.00002 0.00032 0.00049
S35 0.00070 0.00016 -0.00017
S36 -0.00089 -0.00104 -0.00062
K1 0.00143 0.00032 -0.00392
K2 0.00072 -0.00038 -0.00144
K3 0.00095 -0.00051 0.00160
K4 0.00013 0.00053 0.00207
As1 0.00063 0.00076 0.00373
As2 -0.00049 -0.00430 0.00198
As3 0.00018 0.00087 0.00069
As4 -0.00499 0.02060 -0.20252
As5 0.00162 0.00110 0.00237
As6 0.00004 0.00149 -0.00096
As7 -0.00180 -0.00035 -0.00198
As8 -0.00083 0.00369 -0.00531
As9 -0.00016 -0.00079 0.00189
As10 0.00092 0.00074 -0.00153
As11 -0.00030 -0.00134 0.00010
As12 0.00049 -0.00038 -0.00469
Rb1 0.00039 0.00064 0.00248
Rb2 -0.00109 -0.00377 0.00073
Rb3 0.00032 0.00014 0.00036
Rb4 -0.00084 0.00301 -0.00092
Ag1 -0.00280 0.00099 0.00871
Ag2 -0.00039 -0.00032 0.00149
Hg1 0.00014 0.00059 0.00002
Hg2 -0.00075 0.00073 0.00002

As4 moved by 0.00084 0.00093 -0.01495
S1 -0.02526 -0.01219 -0.14819
S2 0.00045 -0.00111 0.00141
S3 -0.02042 0.02644 -0.01204
S4 0.00124 0.00145 -0.00087
S5 0.00017 -0.00053 0.00281
S6 -0.00268 0.00108 0.00249
S7 0.00044 0.00079 -0.00110
S8 -0.00060 -0.00010 0.00171
S9 -0.00224 0.00023 -0.00306
S10 0.00061 0.00257 -0.00152
S11 0.00765 -0.01379 -0.01040
S12 -0.00189 -0.00121 0.00227
S13 0.00076 0.00136 -0.00151
S14 0.00001 -0.00219 -0.00156
S15 0.00044 0.00003 0.00186
S16 0.04288 0.03727 -0.02765
S17 0.00063 -0.00043 0.00249
S18 0.00019 -0.00055 0.00209
S19 0.00007 0.00063 -0.00118
S20 0.00119 -0.00109 0.00041
S21 -0.01264 -0.01514 -0.00686
S22 -0.00025 0.00019 0.00042
S23 0.00062 -0.00181 -0.00262
S24 0.00021 -0.00211 0.00103
S25 0.00036 0.00204 -0.00219
S26 -0.00020 -0.00119 -0.00127
S27 0.00233 0.00009 -0.00140
S28 0.00030 0.00102 0.00092
S29 0.00123 0.00080 0.00060
S30 -0.00103 0.00047 -0.00166
S31 0.00196 -0.00257 -0.00123
S32 -0.00029 0.00131 0.00146
S33 -0.00174 -0.00013 -0.00238
S34 -0.00010 0.00091 0.00112
S35 -0.00019 0.00062 -0.00322
S36 -0.00096 0.00048 0.00004
K1 -0.00135 -0.00092 0.00511
K2 0.00076 -0.00087 -0.00004
K3 0.00100 -0.00019 -0.00015
K4 0.00014 0.00117 0.00065
As1 0.00059 -0.00201 -0.00105
As2 0.00033 -0.00138 -0.00376
As3 -0.00014 -0.00028 -0.00328
As4 0.00747 -0.02218 0.21294
As5 -0.00174 0.00295 -0.00140
As6 0.00004 0.00219 -0.00056
As7 -0.00105 0.00159 -0.00189
As8 -0.00011 0.00052 0.00200
As9 -0.00037 -0.00112 0.00201
As10 0.00081 -0.00093 -0.00033
As11 -0.00038 -0.00123 -0.00139
As12 -0.00188 -0.00076 0.00499
Rb1 0.00010 -0.00032 -0.00104
Rb2 -0.00092 0.00341 -0.00009
Rb3 0.00061 0.00104 -0.00064
Rb4 0.00007 -0.00338 0.00211
Ag1 0.00532 -0.00137 -0.00723
Ag2 -0.00097 0.00017 0.00007
Hg1 -0.00069 -0.00112 0.00187
Hg2 -0.00093 0.00131 -0.00013

As5 moved by 0.01500 -0.00005 0.00000
S1 0.00502 0.00215 0.00115
S2 -0.00026 -0.00119 -0.00074
S3 0.00069 -0.00273 0.00899
S4 0.00171 0.00115 -0.00056
S5 0.00000 -0.00045 0.00081
S6 -0.00164 0.00179 -0.00138
S7 0.00034 0.00072 -0.00169
S8 -0.00058 -0.00095 0.00191
S9 -0.00234 0.00068 -0.00236
S10 0.00076 0.00206 -0.00151
S11 0.06772 0.04180 -0.03530
S12 -0.00188 -0.00040 0.00242
S13 0.00022 0.00043 0.00058
S14 0.02404 -0.00068 0.00461
S15 0.00179 0.00012 0.00164
S16 0.00004 0.00747 -0.00343
S17 0.00103 -0.00020 0.00292
S18 0.00010 -0.00024 0.00218
S19 -0.00024 0.00055 -0.00116
S20 0.00170 -0.00032 0.00010
S21 0.04931 -0.04522 0.01976
S22 -0.00056 0.00007 0.00059
S23 -0.00050 -0.00238 -0.00229
S24 0.00013 -0.00154 0.00103
S25 0.00041 0.00063 0.00114
S26 -0.00025 -0.00083 -0.00135
S27 -0.00034 0.00175 -0.00030
S28 -0.00100 -0.00077 0.00344
S29 0.00099 0.00111 -0.00031
S30 -0.00112 -0.00031 -0.00117
S31 0.00197 -0.00255 -0.00102
S32 -0.00040 0.00062 0.00053
S33 -0.00240 0.00086 -0.00241
S34 -0.00009 0.00058 0.00080
S35 -0.00008 0.00056 -0.00140
S36 -0.00087 -0.00030 -0.00035
K1 0.00074 -0.00030 0.00052
K2 0.00075 -0.00064 -0.00069
K3 0.00095 -0.00040 0.00073
K4 0.00002 0.00094 0.00120
As1 0.00255 -0.00146 0.00208
As2 0.00009 -0.00263 -0.00103
As3 0.00000 0.00031 -0.00132
As4 -0.01266 -0.00113 0.00145
As5 -0.14094 -0.00018 0.00336
As6 0.00013 0.00207 -0.00060
As7 -0.00100 0.00066 -0.00240
As8 0.00145 0.00268 -0.00236
As9 0.00241 -0.00188 0.00145
As10 0.00088 -0.00010 -0.00087
As11 0.00043 -0.00121 -0.00080
As12 -0.00063 -0.00072 0.00019
Rb1 -0.00094 0.00006 0.00077
Rb2 -0.00177 -0.00009 0.00030
Rb3 0.00534 0.00041 -0.00070
Rb4 -0.00035 -0.00030 0.00058
Ag1 0.00116 -0.00065 0.00096
Ag2 -0.00070 -0.00009 0.00086
Hg1 -0.00031 -0.00021 0.00096
Hg2 -0.00105 0.00080 -0.00052

As5 moved by -0.01500 0.00005 0.00000
S1 -0.00275 0.00219 0.00321
S2 0.00093 -0.00104 -0.00037
S3 0.00085 0.00657 -0.00918
S4 0.00151 0.00121 -0.00042
S5 0.00007 -0.00046 0.00100
S6 -0.00158 0.00169 -0.00196
S7 0.00033 0.00079 -0.00164
S8 -0.00050 -0.00098 0.00185
S9 -0.00131 -0.00074 -0.00148
S10 0.00072 0.00252 -0.00157
S11 -0.07204 -0.04740 0.03347
S12 -0.00160 -0.00059 0.00214
S13 0.00112 0.00086 0.00029
S14 -0.02531 -0.00405 -0.01000
S15 0.00118 -0.00257 0.00450
S16 -0.00052 -0.00626 0.00600
S17 0.00036 0.00046 0.00082
S18 0.00004 -0.00015 0.00239
S19 -0.00021 0.00060 -0.00120
S20 0.00175 -0.00027 0.00012
S21 -0.04801 0.03934 -0.02129
S22 -0.00021 0.00029 0.00049
S23 0.00097 -0.00033 -0.00267
S24 0.00041 -0.00257 0.00037
S25 0.00041 0.00035 0.00099
S26 -0.00009 -0.00109 -0.00198
S27 -0.00075 0.00165 0.00032
S28 -0.00009 0.00115 0.00046
S29 0.00126 0.00108 -0.00023
S30 -0.00115 -0.00032 -0.00101
S31 0.00188 -0.00227 -0.00139
S32 -0.00019 0.00190 0.00172
S33 -0.00062 -0.00061 -0.00201
S34 -0.00004 0.00064 0.00081
S35 0.00055 0.00024 -0.00202
S36 -0.00097 -0.00027 -0.00023
K1 -0.00070 -0.00036 0.00057
K2 0.00073 -0.00059 -0.00079
K3 0.00100 -0.00029 0.00072
K4 0.00025 0.00076 0.00153
As1 -0.00132 0.00022 0.00056
As2 -0.00025 -0.00308 -0.00072
As3 0.00005 0.00028 -0.00125
As4 0.01319 -0.00262 -0.00057
As5 0.14269 0.01016 -0.00270
As6 -0.00006 0.00160 -0.00094
As7 -0.00186 0.00057 -0.00148
As8 -0.00242 0.00166 -0.00105
As9 -0.00297 0.00003 0.00245
As10 0.00085 -0.00007 -0.00099
As11 -0.00112 -0.00135 -0.00048
As12 -0.00076 -0.00039 0.00008
Rb1 0.00143 0.00027 0.00068
Rb2 -0.00023 -0.00032 0.00034
Rb3 -0.00442 0.00084 0.00049
Rb4 -0.00041 -0.00008 0.00058
Ag1 0.00145 0.00027 0.00067
Ag2 -0.00066 -0.00005 0.00069
Hg1 -0.00023 -0.00029 0.00090
Hg2 -0.00064 0.00124 0.00040

As5 moved by -0.00301 0.01469 0.00000
S1 -0.00048 -0.00041 -0.00131
S2 0.00060 -0.00156 0.00026
S3 0.00080 0.00417 0.01037
S4 0.00143 0.00063 -0.00003
S5 0.00000 -0.00060 0.00075
S6 -0.00177 0.00199 -0.00329
S7 0.00023 0.00059 -0.00167
S8 -0.00056 -0.00127 0.00167
S9 -0.00135 -0.00114 -0.00165
S10 0.00084 0.00281 -0.00150
S11 0.02696 0.03518 -0.02534
S12 -0.00158 -0.00051 0.00198
S13 0.00104 0.00206 0.00054
S14 -0.00327 0.03284 0.04263
S15 0.00075 -0.00024 0.00189
S16 -0.00033 -0.00132 0.01361
S17 0.00046 0.00090 -0.00039
S18 0.00024 -0.00012 0.00196
S19 -0.00038 0.00074 -0.00102
S20 0.00201 0.00006 0.00016
S21 -0.04652 0.05921 -0.03037
S22 -0.00049 0.00013 0.00015
S23 -0.00011 -0.00122 -0.00284
S24 0.00066 -0.00231 0.00020
S25 0.00033 -0.00035 0.00070
S26 -0.00005 -0.00140 -0.00325
S27 0.00013 0.00075 0.00039
S28 0.00135 0.00088 0.00128
S29 0.00116 0.00032 -0.00027
S30 -0.00118 -0.00083 -0.00083
S31 0.00174 -0.00249 -0.00118
S32 -0.00061 0.00139 0.00107
S33 -0.00129 0.00121 -0.00309
S34 -0.00005 0.00039 0.00072
S35 0.00022 -0.00032 -0.00166
S36 -0.00091 -0.00067 -0.00042
K1 -0.00002 0.00133 0.00083
K2 0.00074 -0.00016 -0.00089
K3 0.00096 0.00030 0.00093
K4 0.00023 0.00367 0.00281
As1 -0.00049 0.00163 -0.00032
As2 -0.00029 -0.00376 0.00008
As3 0.00009 0.00076 -0.00111
As4 0.00499 0.00672 -0.00004
As5 0.02166 -0.13916 -0.00863
As6 0.00008 0.00188 -0.00031
As7 -0.00217 -0.00032 -0.00087
As8 -0.00110 -0.00203 -0.00021
As9 -0.00218 0.00094 0.00522
As10 0.00091 0.00054 -0.00110
As11 -0.00069 -0.00060 -0.00052
As12 -0.00099 0.00036 0.00079
Rb1 0.00054 -0.00068 -0.00193
Rb2 -0.00078 -0.00223 0.00090
Rb3 -0.00083 -0.00175 -0.00054
Rb4 -0.00047 0.00114 0.00044
Ag1 0.00114 0.00007 0.00183
Ag2 -0.00069 0.00040 0.00059
Hg1 -0.00034 -0.00028 0.00096
Hg2 -0.00031 0.00171 0.00089

As5 moved by 0.00301 -0.01469 0.00000
S1 0.00278 0.00471 0.00563
S2 0.00007 -0.00067 -0.00136
S3 0.00085 -0.00037 -0.01039
S4 0.00180 0.00172 -0.00095
S5 0.00007 -0.00031 0.00105
S6 -0.00145 0.00149 -0.00005
S7 0.00043 0.00091 -0.00166
S8 -0.00052 -0.00066 0.00209
S9 -0.00228 0.00105 -0.00218
S10 0.00064 0.00176 -0.00158
S11 -0.02882 -0.03817 0.02274
S12 -0.00191 -0.00048 0.00258
S13 0.00030 -0.00076 0.00033
S14 0.00233 -0.03747 -0.04687
S15 0.00221 -0.00222 0.00426
S16 -0.00007 0.00235 -0.01106
S17 0.00092 -0.00064 0.00413
S18 -0.00010 -0.00027 0.00261
S19 -0.00007 0.00042 -0.00133
S20 0.00145 -0.00065 0.00006
S21 0.04946 -0.06599 0.02889
S22 -0.00028 0.00022 0.00093
S23 0.00056 -0.00146 -0.00212
S24 -0.00012 -0.00179 0.00119
S25 0.00048 0.00132 0.00143
S26 -0.00029 -0.00051 -0.00012
S27 -0.00122 0.00265 -0.00037
S28 -0.00240 -0.00051 0.00264
S29 0.00109 0.00187 -0.00027
S30 -0.00109 0.00020 -0.00135
S31 0.00211 -0.00233 -0.00122
S32 0.00003 0.00113 0.00117
S33 -0.00170 -0.00093 -0.00137
S34 -0.00008 0.00083 0.00090
S35 0.00024 0.00111 -0.00175
S36 -0.00094 0.00010 -0.00017
K1 0.00007 -0.00198 0.00027
K2 0.00075 -0.00107 -0.00060
K3 0.00099 -0.00098 0.00053
K4 0.00005 -0.00192 -0.00006
As1 0.00172 -0.00285 0.00294
As2 0.00013 -0.00195 -0.00182
As3 -0.00004 -0.00015 -0.00146
As4 -0.00458 -0.01054 0.00085
As5 -0.02438 0.14776 0.00879
As6 0.00000 0.00179 -0.00122
As7 -0.00069 0.00154 -0.00300
As8 0.00012 0.00628 -0.00316
As9 0.00157 -0.00276 -0.00124
As10 0.00083 -0.00071 -0.00077
As11 0.00001 -0.00194 -0.00077
As12 -0.00040 -0.00146 -0.00050
Rb1 -0.00007 0.00097 0.00340
Rb2 -0.00123 0.00180 -0.00025
Rb3 0.00173 0.00290 0.00026
Rb4 -0.00030 -0.00150 0.00071
Ag1 0.00147 -0.00046 -0.00019
Ag2 -0.00067 -0.00053 0.00096
Hg1 -0.00019 -0.00022 0.00089
Hg2 -0.00138 0.00032 -0.00101

As5 moved by -0.00084 -0.00093 0.01495
S1 0.00046 0.00206 0.00173
S2 0.00018 -0.00173 0.00147
S3 0.01404 0.01671 0.00593
S4 0.00127 0.00151 -0.00030
S5 0.00008 -0.00038 0.00106
S6 -0.00170 0.00191 -0.00203
S7 0.00034 0.00066 -0.00186
S8 -0.00065 -0.00094 0.00180
S9 -0.00096 -0.00133 -0.00071
S10 0.00069 0.00283 -0.00154
S11 -0.04767 -0.03952 0.02733
S12 -0.00160 -0.00082 0.00195
S13 0.00080 0.00105 -0.00150
S14 0.00346 0.04247 0.20672
S15 0.00168 -0.00179 0.00485
S16 -0.00937 0.01633 0.01126
S17 0.00140 0.00057 -0.00057
S18 0.00053 -0.00003 0.00072
S19 -0.00019 0.00067 -0.00132
S20 0.00170 -0.00026 0.00010
S21 0.02725 -0.03619 0.01679
S22 -0.00029 0.00016 -0.00078
S23 0.00007 -0.00216 -0.00226
S24 0.00031 -0.00376 -0.00088
S25 0.00040 0.00061 0.00063
S26 0.00054 -0.00241 0.00167
S27 -0.00041 0.00184 0.00017
S28 0.00014 0.00016 0.00352
S29 0.00146 -0.00008 0.00024
S30 -0.00117 -0.00037 -0.00210
S31 0.00146 -0.00315 -0.00099
S32 -0.00040 0.00121 -0.00018
S33 -0.00333 0.00144 -0.00068
S34 -0.00013 0.00046 0.00065
S35 -0.00031 -0.00032 -0.00098
S36 -0.00089 -0.00022 -0.00032
K1 -0.00010 -0.00068 0.00125
K2 0.00075 -0.00072 0.00008
K3 0.00103 0.00010 0.00007
K4 -0.00019 0.00498 -0.00062
As1 0.00047 0.00141 -0.00223
As2 -0.00019 -0.00327 -0.00096
As3 0.00021 0.00034 -0.00153
As4 0.00213 -0.00260 0.00232
As5 0.01093 0.00091 -0.27439
As6 -0.00005 0.00164 0.00043
As7 -0.00179 -0.00009 -0.00042
As8 -0.00112 0.00335 0.00062
As9 0.00034 -0.00180 -0.00269
As10 0.00090 0.00000 -0.00010
As11 -0.00107 0.00029 -0.00037
As12 -0.00057 -0.00032 0.00030
Rb1 0.00022 -0.00345 0.00096
Rb2 -0.00080 0.00034 0.00203
Rb3 0.00004 0.00133 -0.00235
Rb4 -0.00040 -0.00043 0.00119
Ag1 0.00128 -0.00008 0.00096
Ag2 -0.00084 0.00052 0.00032
Hg1 -0.00040 -0.00081 0.00280
Hg2 0.00004 0.00182 0.00276

As5 moved by 0.00084 0.00093 -0.01495
S1 0.00181 0.00223 0.00256
S2 0.00049 -0.00050 -0.00255
S3 -0.01225 -0.01290 -0.00599
S4 0.00196 0.00084 -0.00068
S5 -0.00002 -0.00052 0.00074
S6 -0.00153 0.00158 -0.00133
S7 0.00033 0.00084 -0.00148
S8 -0.00043 -0.00100 0.00195
S9 -0.00267 0.00125 -0.00313
S10 0.00079 0.00175 -0.00154
S11 0.04652 0.03690 -0.03020
S12 -0.00188 -0.00017 0.00260
S13 0.00053 0.00026 0.00236
S14 -0.00393 -0.04211 -0.19791
S15 0.00126 -0.00066 0.00126
S16 0.00876 -0.01524 -0.00860
S17 -0.00002 -0.00029 0.00426
S18 -0.00039 -0.00035 0.00384
S19 -0.00026 0.00049 -0.00103
S20 0.00175 -0.00032 0.00012
S21 -0.02776 0.03297 -0.01882
S22 -0.00048 0.00020 0.00185
S23 0.00039 -0.00053 -0.00262
S24 0.00023 -0.00036 0.00226
S25 0.00041 0.00036 0.00149
S26 -0.00088 0.00048 -0.00501
S27 -0.00067 0.00155 -0.00015
S28 -0.00124 0.00022 0.00034
S29 0.00079 0.00225 -0.00078
S30 -0.00110 -0.00027 -0.00008
S31 0.00238 -0.00168 -0.00141
S32 -0.00019 0.00131 0.00241
S33 0.00040 -0.00126 -0.00371
S34 0.00000 0.00076 0.00096
S35 0.00079 0.00110 -0.00243
S36 -0.00095 -0.00036 -0.00026
K1 0.00015 0.00003 -0.00016
K2 0.00073 -0.00051 -0.00156
K3 0.00092 -0.00078 0.00138
K4 0.00046 -0.00322 0.00333
As1 0.00074 -0.00259 0.00483
As2 0.00003 -0.00245 -0.00078
As3 -0.00016 0.00027 -0.00104
As4 -0.00166 -0.00113 -0.00150
As5 -0.01140 -0.00124 0.26246
As6 0.00012 0.00203 -0.00195
As7 -0.00107 0.00129 -0.00343
As8 0.00020 0.00090 -0.00401
As9 -0.00089 -0.00004 0.00661
As10 0.00084 -0.00016 -0.00177
As11 0.00038 -0.00282 -0.00090
As12 -0.00082 -0.00077 -0.00002
Rb1 0.00026 0.00369 0.00048
Rb2 -0.00121 -0.00079 -0.00140
Rb3 0.00087 -0.00016 0.00201
Rb4 -0.00037 0.00007 -0.00003
Ag1 0.00132 -0.00031 0.00070
Ag2 -0.00052 -0.00065 0.00123
Hg1 -0.00013 0.00031 -0.00093
Hg2 -0.00173 0.00022 -0.00285

As6 moved by 0.01500 -0.00005 0.00000
S1 0.00114 0.00179 0.00217
S2 0.00036 -0.00067 -0.00051
S3 0.00085 0.00189 0.00004
S4 0.00161 0.00132 -0.00054
S5 0.00000 -0.00024 0.00117
S6 -0.00172 0.00177 -0.00172
S7 0.00020 0.00061 -0.00140
S8 -0.00047 -0.00075 0.00131
S9 -0.00179 -0.00009 -0.00201
S10 0.00056 0.00210 -0.00181
S11 -0.00046 -0.00133 -0.00143
S12 -0.00268 0.00063 0.00336
S13 -0.00018 0.00127 -0.00173
S14 -0.00053 -0.00219 -0.00219
S15 0.00132 -0.00156 0.00311
S16 -0.00025 0.00054 0.00141
S17 -0.00191 0.00098 0.00326
S18 0.03414 -0.00029 -0.04283
S19 -0.00036 0.00069 -0.00030
S20 0.00049 -0.00193 -0.00042
S21 -0.00028 -0.00176 -0.00102
S22 0.05719 0.04342 0.02639
S23 0.00047 -0.00132 -0.00255
S24 0.00035 -0.00406 0.00230
S25 0.00040 0.00051 0.00073
S26 -0.00028 -0.00087 -0.00208
S27 -0.00051 0.00177 0.00000
S28 -0.00023 -0.00012 0.00163
S29 0.00311 0.00380 -0.00004
S30 -0.00329 -0.00288 -0.00335
S31 0.04216 -0.05144 -0.00804
S32 -0.00107 0.01006 0.00487
S33 -0.00191 0.00029 -0.00204
S34 -0.00206 0.00010 -0.00046
S35 0.00018 0.00033 -0.00169
S36 -0.00090 -0.00053 -0.00021
K1 0.00004 -0.00030 0.00069
K2 -0.00111 -0.00148 -0.00019
K3 0.00143 -0.00082 0.00071
K4 -0.00044 0.00082 0.00186
As1 0.00062 -0.00063 0.00121
As2 0.00095 -0.00312 -0.00128
As3 0.00003 0.00063 -0.00099
As4 0.00028 -0.00180 0.00043
As5 0.00004 0.00212 0.00040
As6 -0.15334 -0.00120 0.02556
As7 0.00528 0.00167 -0.00037
As8 -0.00056 0.00310 -0.00148
As9 -0.00029 -0.00104 0.00242
As10 0.00580 0.00288 0.00045
As11 -0.00753 -0.00261 -0.00354
As12 -0.00074 -0.00059 0.00045
Rb1 0.00020 0.00011 0.00041
Rb2 -0.00131 0.00117 -0.00033
Rb3 0.00081 0.00094 -0.00010
Rb4 -0.00042 0.00000 0.00088
Ag1 0.00120 -0.00016 0.00088
Ag2 -0.00075 -0.00066 0.00046
Hg1 0.01617 -0.00358 0.00845
Hg2 0.00997 0.00270 -0.01033

As6 moved by -0.01500 0.00005 0.00000
S1 0.00114 0.00252 0.00217
S2 0.00031 -0.00155 -0.00060
S3 0.00089 0.00200 -0.00007
S4 0.00162 0.00104 -0.00045
S5 0.00007 -0.00065 0.00062
S6 -0.00151 0.00172 -0.00163
S7 0.00043 0.00093 -0.00191
S8 -0.00061 -0.00118 0.00245
S9 -0.00188 0.00005 -0.00184
S10 0.00091 0.00248 -0.00129
S11 -0.00037 -0.00123 -0.00138
S12 -0.00081 -0.00165 0.00123
S13 0.00147 -0.00001 0.00261
S14 -0.00059 -0.00204 -0.00232
S15 0.00164 -0.00091 0.00302
S16 -0.00029 0.00070 0.00134
S17 0.00325 -0.00071 0.00047
S18 -0.03428 -0.00011 0.04895
S19 -0.00009 0.00047 -0.00207
S20 0.00295 0.00131 0.00068
S21 -0.00030 -0.00166 -0.00094
S22 -0.05378 -0.04025 -0.02371
S23 -0.00003 -0.00138 -0.00238
S24 0.00018 -0.00005 -0.00090
S25 0.00042 0.00048 0.00140
S26 -0.00007 -0.00104 -0.00124
S27 -0.00058 0.00163 0.00002
S28 -0.00084 0.00049 0.00226
S29 -0.00087 -0.00163 -0.00050
S30 0.00101 0.00232 0.00119
S31 -0.03928 0.04861 0.00553
S32 0.00044 -0.00757 -0.00275
S33 -0.00111 -0.00002 -0.00238
S34 0.00195 0.00113 0.00209
S35 0.00031 0.00047 -0.00173
S36 -0.00095 -0.00004 -0.00037
K1 0.00001 -0.00036 0.00040
K2 0.00257 0.00025 -0.00129
K3 0.00052 0.00012 0.00075
K4 0.00071 0.00089 0.00087
As1 0.00061 -0.00066 0.00147
As2 -0.00110 -0.00260 -0.00046
As3 0.00002 -0.00005 -0.00157
As4 0.00019 -0.00200 0.00041
As5 -0.00015 0.00200 0.00055
As6 0.15029 0.00010 -0.03002
As7 -0.00808 -0.00048 -0.00352
As8 -0.00038 0.00121 -0.00193
As9 -0.00023 -0.00085 0.00149
As10 -0.00405 -0.00312 -0.00237
As11 0.00685 0.00005 0.00228
As12 -0.00066 -0.00052 -0.00017
Rb1 0.00029 0.00019 0.00103
Rb2 -0.00071 -0.00157 0.00095
Rb3 0.00012 0.00026 -0.00018
Rb4 -0.00035 -0.00037 0.00028
Ag1 0.00141 -0.00024 0.00076
Ag2 -0.00060 0.00052 0.00109
Hg1 -0.01653 0.00311 -0.00653
Hg2 -0.01149 -0.00057 0.01014

As6 moved by -0.00301 0.01469 0.00000
S1 0.00104 0.00229 0.00254
S2 0.00030 -0.00161 -0.00059
S3 0.00091 0.00200 0.00003
S4 0.00162 0.00093 -0.00047
S5 -0.00007 -0.00114 0.00059
S6 -0.00164 0.00071 -0.00064
S7 0.00034 0.00021 -0.00198
S8 -0.00059 -0.00147 0.00206
S9 -0.00186 -0.00007 -0.00182
S10 0.00024 0.00219 -0.00271
S11 -0.00052 -0.00122 -0.00133
S12 -0.00191 0.00027 0.00325
S13 -0.00011 0.00003 0.00012
S14 -0.00061 -0.00183 -0.00252
S15 0.00156 -0.00105 0.00321
S16 -0.00026 0.00062 0.00139
S17 0.00091 0.00331 0.00150
S18 -0.01168 0.01662 0.00678
S19 0.00122 0.00038 -0.00343
S20 0.00238 0.00221 0.00046
S21 -0.00029 -0.00160 -0.00098
S22 0.03109 0.04262 0.01556
S23 0.00018 -0.00135 -0.00242
S24 -0.00030 -0.00257 0.00230
S25 0.00040 0.00034 0.00140
S26 -0.00015 -0.00073 -0.00028
S27 -0.00058 0.00146 0.00002
S28 -0.00060 0.00068 0.00201
S29 0.00052 -0.00185 0.00008
S30 -0.00214 -0.00023 -0.00132
S31 -0.05664 0.09124 0.01433
S32 0.00542 -0.00624 -0.00961
S33 -0.00165 0.00011 -0.00182
S34 0.00097 0.00054 0.00190
S35 0.00031 0.00034 -0.00165
S36 -0.00083 -0.00092 -0.00054
K1 0.00001 -0.00027 0.00018
K2 0.00097 -0.00016 0.00115
K3 0.00076 0.00078 0.00066
K4 0.00041 0.00064 0.00007
As1 0.00061 -0.00037 0.00145
As2 -0.00117 -0.00041 -0.00046
As3 -0.00026 0.00118 -0.00161
As4 0.00019 -0.00198 0.00007
As5 0.00016 0.00214 0.00031
As6 0.03084 -0.14601 -0.03100
As7 -0.00271 -0.00289 -0.00064
As8 -0.00034 0.00221 -0.00157
As9 -0.00010 -0.00140 0.00114
As10 -0.00134 0.00103 -0.00071
As11 0.00301 0.00482 0.00179
As12 -0.00070 -0.00043 -0.00016
Rb1 0.00013 0.00079 0.00185
Rb2 -0.00081 0.00006 -0.00096
Rb3 0.00049 -0.00017 -0.00057
Rb4 -0.00036 -0.00004 0.00039
Ag1 0.00160 -0.00009 0.00091
Ag2 -0.00044 0.00101 0.00117
Hg1 0.00735 -0.00179 0.00680
Hg2 -0.00529 -0.00387 -0.00568

As6 moved by 0.00301 -0.01469 0.00000
S1 0.00125 0.00202 0.00179
S2 0.00037 -0.00061 -0.00052
S3 0.00082 0.00189 -0.00006
S4 0.00161 0.00144 -0.00052
S5 0.00013 0.00025 0.00119
S6 -0.00159 0.00280 -0.00273
S7 0.00029 0.00133 -0.00133
S8 -0.00049 -0.00046 0.00172
S9 -0.00181 0.00003 -0.00203
S10 0.00125 0.00239 -0.00035
S11 -0.00031 -0.00135 -0.00148
S12 -0.00157 -0.00127 0.00129
S13 0.00141 0.00123 0.00081
S14 -0.00051 -0.00240 -0.00198
S15 0.00140 -0.00141 0.00293
S16 -0.00028 0.00062 0.00135
S17 0.00047 -0.00306 0.00225
S18 0.01202 -0.01699 -0.00316
S19 -0.00170 0.00078 0.00112
S20 0.00103 -0.00288 -0.00025
S21 -0.00029 -0.00182 -0.00098
S22 -0.03097 -0.04227 -0.01423
S23 0.00027 -0.00135 -0.00251
S24 0.00083 -0.00153 -0.00092
S25 0.00042 0.00065 0.00075
S26 -0.00019 -0.00117 -0.00302
S27 -0.00051 0.00195 0.00000
S28 -0.00046 -0.00031 0.00188
S29 0.00171 0.00402 -0.00062
S30 -0.00009 -0.00027 -0.00082
S31 0.05668 -0.09088 -0.01754
S32 -0.00601 0.00879 0.01180
S33 -0.00137 0.00016 -0.00260
S34 -0.00106 0.00070 -0.00025
S35 0.00019 0.00046 -0.00177
S36 -0.00103 0.00036 -0.00004
K1 0.00004 -0.00038 0.00091
K2 0.00052 -0.00109 -0.00261
K3 0.00119 -0.00147 0.00079
K4 -0.00013 0.00107 0.00264
As1 0.00062 -0.00093 0.00122
As2 0.00104 -0.00537 -0.00129
As3 0.00032 -0.00062 -0.00096
As4 0.00028 -0.00182 0.00078
As5 -0.00027 0.00198 0.00063
As6 -0.02808 0.14436 0.03085
As7 -0.00007 0.00430 -0.00321
As8 -0.00060 0.00209 -0.00185
As9 -0.00042 -0.00051 0.00275
As10 0.00305 -0.00135 -0.00123
As11 -0.00363 -0.00733 -0.00304
As12 -0.00070 -0.00068 0.00042
Rb1 0.00034 -0.00048 -0.00043
Rb2 -0.00120 -0.00044 0.00159
Rb3 0.00044 0.00137 0.00029
Rb4 -0.00040 -0.00034 0.00076
Ag1 0.00101 -0.00031 0.00073
Ag2 -0.00091 -0.00115 0.00038
Hg1 -0.00780 0.00133 -0.00499
Hg2 0.00350 0.00590 0.00567

As6 moved by -0.00084 -0.00093 0.01495
S1 0.00114 0.00252 0.00215
S2 0.00030 -0.00110 -0.00103
S3 0.00083 0.00180 -0.00015
S4 0.00162 0.00112 -0.00051
S5 -0.00007 -0.00008 0.00086
S6 -0.00159 0.00170 -0.00137
S7 -0.00039 0.00143 -0.00008
S8 -0.00026 -0.00130 0.00194
S9 -0.00176 -0.00009 -0.00201
S10 0.00074 0.00206 -0.00161
S11 -0.00051 -0.00116 -0.00151
S12 -0.00153 0.00038 0.00349
S13 0.00313 0.00184 -0.00469
S14 -0.00047 -0.00243 -0.00393
S15 0.00155 -0.00147 0.00272
S16 -0.00008 0.00053 0.00111
S17 -0.00049 -0.00052 0.00412
S18 -0.04857 -0.00831 0.15736
S19 0.00014 0.00005 -0.00198
S20 0.00478 0.00005 0.00261
S21 -0.00018 -0.00157 -0.00122
S22 0.02852 0.02147 0.02715
S23 0.00015 -0.00170 -0.00250
S24 0.00012 -0.00295 0.00174
S25 0.00047 0.00025 0.00076
S26 -0.00034 -0.00117 -0.00261
S27 -0.00055 0.00165 -0.00001
S28 -0.00164 -0.00013 0.00280
S29 0.00123 0.00212 -0.00086
S30 0.00261 -0.00145 0.00124
S31 -0.00679 0.00701 0.00210
S32 0.00343 -0.00726 0.01140
S33 -0.00155 -0.00028 -0.00207
S34 0.00015 0.00115 0.00198
S35 0.00019 0.00035 -0.00180
S36 -0.00141 -0.00041 -0.00013
K1 0.00000 -0.00046 0.00048
K2 0.00136 0.00197 -0.00008
K3 0.00100 -0.00043 0.00110
K4 0.00009 0.00075 0.00211
As1 0.00065 -0.00049 0.00175
As2 -0.00050 -0.00325 0.00011
As3 0.00033 -0.00027 -0.00103
As4 0.00013 -0.00191 0.00023
As5 0.00009 0.00255 0.00172
As6 0.03850 -0.01447 -0.20005
As7 -0.00315 -0.00009 -0.00711
As8 0.00049 0.00387 0.00128
As9 -0.00013 -0.00018 0.00234
As10 0.00092 -0.00143 -0.00524
As11 -0.00225 -0.00265 -0.00100
As12 -0.00069 -0.00042 0.00032
Rb1 0.00018 0.00064 0.00113
Rb2 -0.00089 -0.00218 0.00204
Rb3 0.00066 0.00049 0.00080
Rb4 -0.00034 -0.00009 0.00034
Ag1 0.00136 -0.00038 0.00066
Ag2 -0.00070 -0.00031 0.00076
Hg1 -0.01860 0.00505 0.00374
Hg2 -0.00144 -0.00042 -0.00189

As6 moved by 0.00084 0.00093 -0.01495
S1 0.00114 0.00180 0.00218
S2 0.00037 -0.00111 -0.00010
S3 0.00091 0.00210 0.00011
S4 0.00161 0.00125 -0.00048
S5 0.00013 -0.00081 0.00094
S6 -0.00164 0.00179 -0.00197
S7 0.00103 0.00010 -0.00323
S8 -0.00082 -0.00064 0.00183
S9 -0.00191 0.00005 -0.00185
S10 0.00075 0.00252 -0.00147
S11 -0.00032 -0.00140 -0.00130
S12 -0.00196 -0.00138 0.00105
S13 -0.00178 -0.00057 0.00554
S14 -0.00066 -0.00179 -0.00057
S15 0.00140 -0.00099 0.00341
S16 -0.00046 0.00071 0.00163
S17 0.00190 0.00075 -0.00037
S18 0.04389 0.00711 -0.14339
S19 -0.00061 0.00113 -0.00039
S20 -0.00126 -0.00061 -0.00241
S21 -0.00040 -0.00184 -0.00075
S22 -0.02898 -0.02093 -0.02618
S23 0.00029 -0.00100 -0.00243
S24 0.00042 -0.00116 -0.00036
S25 0.00035 0.00072 0.00137
S26 -0.00001 -0.00074 -0.00074
S27 -0.00053 0.00175 0.00002
S28 0.00057 0.00049 0.00109
S29 0.00103 0.00010 0.00030
S30 -0.00482 0.00083 -0.00338
S31 0.01071 -0.01218 -0.00460
S32 -0.00401 0.01001 -0.00922
S33 -0.00146 0.00055 -0.00236
S34 -0.00023 0.00010 -0.00031
S35 0.00030 0.00045 -0.00162
S36 -0.00045 -0.00017 -0.00045
K1 0.00005 -0.00020 0.00060
K2 0.00014 -0.00313 -0.00140
K3 0.00096 -0.00027 0.00036
K4 0.00018 0.00097 0.00063
As1 0.00058 -0.00080 0.00094
As2 0.00034 -0.00248 -0.00185
As3 -0.00027 0.00085 -0.00154
As4 0.00033 -0.00190 0.00060
As5 -0.00021 0.00156 -0.00077
As6 -0.03385 0.01873 0.18942
As7 0.00030 0.00133 0.00323
As8 -0.00143 0.00044 -0.00465
As9 -0.00040 -0.00169 0.00158
As10 0.00079 0.00117 0.00322
As11 0.00153 0.00007 -0.00029
As12 -0.00071 -0.00069 -0.00004
Rb1 0.00031 -0.00035 0.00032
Rb2 -0.00112 0.00171 -0.00137
Rb3 0.00026 0.00071 -0.00106
Rb4 -0.00042 -0.00028 0.00081
Ag1 0.00125 -0.00001 0.00098
Ag2 -0.00066 0.00016 0.00079
Hg1 0.01774 -0.00544 -0.00193
Hg2 -0.00019 0.00252 0.00185

As7 moved by 0.01500 -0.00005 0.00000
S1 0.00103 0.00203 0.00248
S2 0.00000 -0.00121 -0.00113
S3 0.00103 0.00198 0.00008
S4 0.00158 0.00122 -0.00049
S5 -0.00082 -0.00077 0.00080
S6 0.00316 0.00069 -0.00236
S7 0.00069 0.00053 -0.00171
S8 -0.00090 -0.00224 0.00162
S9 -0.00182 -0.00002 -0.00198
S10 0.00103 0.00680 0.00846
S11 -0.00054 -0.00126 -0.00138
S12 0.06265 -0.05390 -0.03203
S13 0.00082 0.00064 -0.00113
S14 0.00038 -0.00208 -0.00083
S15 0.00144 -0.00121 0.00305
S16 -0.00018 0.00067 0.00136
S17 0.01705 -0.00189 0.00061
S18 0.00247 0.00036 0.00562
S19 -0.00329 -0.00331 -0.01327
S20 0.09149 0.04461 0.03571
S21 -0.00043 -0.00135 -0.00107
S22 0.00109 -0.00223 0.00222
S23 0.00018 -0.00138 -0.00248
S24 0.00009 -0.00302 0.00075
S25 0.00040 0.00046 0.00117
S26 -0.00017 -0.00083 -0.00176
S27 -0.00040 0.00187 0.00016
S28 -0.00068 0.00009 0.00220
S29 0.00108 0.00096 -0.00035
S30 -0.00098 -0.00006 -0.00092
S31 0.00191 -0.00140 -0.00051
S32 -0.00021 0.00100 0.00088
S33 -0.00137 0.00025 -0.00216
S34 0.00018 0.00072 0.00066
S35 0.00009 0.00030 -0.00162
S36 -0.00124 0.00074 0.00008
K1 0.00000 -0.00036 0.00027
K2 0.00088 -0.00045 -0.00073
K3 0.00097 -0.00032 0.00075
K4 0.00012 0.00088 0.00136
As1 0.00107 -0.00063 0.00191
As2 -0.01452 -0.00084 0.00022
As3 0.00202 -0.00059 -0.00108
As4 0.00004 -0.00191 0.00004
As5 0.00037 0.00140 0.00011
As6 0.00670 0.00191 -0.00212
As7 -0.17160 0.01317 -0.00776
As8 0.00000 0.00258 -0.00217
As9 -0.00022 -0.00094 0.00204
As10 0.00040 0.00019 -0.00098
As11 -0.00043 -0.00103 -0.00039
As12 -0.00068 -0.00065 0.00004
Rb1 0.00108 0.00009 0.00195
Rb2 0.00004 -0.00032 0.00043
Rb3 0.00077 0.00038 0.00006
Rb4 -0.00042 -0.00004 0.00045
Ag1 0.00090 0.00080 0.00053
Ag2 -0.00063 -0.00036 0.00081
Hg1 -0.00371 0.00068 0.00151
Hg2 0.00004 -0.00137 0.00201

As7 moved by -0.01500 0.00005 0.00000
S1 0.00126 0.00228 0.00185
S2 0.00068 -0.00100 0.00002
S3 0.00071 0.00191 -0.00011
S4 0.00165 0.00114 -0.00050
S5 0.00090 -0.00020 0.00103
S6 -0.00638 0.00285 -0.00101
S7 -0.00003 0.00098 -0.00162
S8 -0.00021 0.00031 0.00213
S9 -0.00184 -0.00003 -0.00188
S10 0.00058 -0.00227 -0.01144
S11 -0.00029 -0.00131 -0.00143
S12 -0.06372 0.04981 0.03555
S13 0.00053 0.00065 0.00196
S14 -0.00150 -0.00214 -0.00369
S15 0.00152 -0.00126 0.00309
S16 -0.00037 0.00057 0.00138
S17 -0.01570 0.00189 0.00363
S18 -0.00232 -0.00072 -0.00095
S19 0.00272 0.00445 0.01108
S20 -0.09349 -0.04869 -0.03653
S21 -0.00014 -0.00206 -0.00090
S22 -0.00191 0.00263 -0.00110
S23 0.00027 -0.00132 -0.00246
S24 0.00043 -0.00107 0.00067
S25 0.00042 0.00052 0.00095
S26 -0.00017 -0.00107 -0.00158
S27 -0.00068 0.00154 -0.00015
S28 -0.00041 0.00027 0.00170
S29 0.00115 0.00124 -0.00019
S30 -0.00129 -0.00056 -0.00128
S31 0.00198 -0.00343 -0.00191
S32 -0.00038 0.00152 0.00139
S33 -0.00164 0.00003 -0.00228
S34 -0.00031 0.00050 0.00095
S35 0.00040 0.00050 -0.00181
S36 -0.00058 -0.00134 -0.00066
K1 0.00005 -0.00030 0.00083
K2 0.00061 -0.00078 -0.00075
K3 0.00098 -0.00037 0.00070
K4 0.00015 0.00084 0.00137
As1 0.00016 -0.00066 0.00078
As2 0.01443 -0.00485 -0.00203
As3 -0.00199 0.00124 -0.00152
As4 0.00042 -0.00188 0.00081
As5 -0.00049 0.00272 0.00086
As6 -0.00665 0.00184 0.00058
As7 0.17168 -0.00513 0.00519
As8 -0.00094 0.00174 -0.00124
As9 -0.00030 -0.00095 0.00188
As10 0.00134 -0.00035 -0.00088
As11 -0.00023 -0.00152 -0.00090
As12 -0.00071 -0.00045 0.00024
Rb1 -0.00061 0.00022 -0.00049
Rb2 -0.00206 -0.00009 0.00021
Rb3 0.00014 0.00080 -0.00032
Rb4 -0.00035 -0.00033 0.00071
Ag1 0.00170 -0.00117 0.00108
Ag2 -0.00072 0.00022 0.00075
Hg1 0.00315 -0.00120 0.00039
Hg2 -0.00162 0.00329 -0.00218

As7 moved by -0.00301 0.01469 0.00000
S1 0.00094 0.00249 0.00353
S2 0.00020 -0.00049 -0.00081
S3 0.00076 0.00215 -0.00003
S4 0.00167 0.00084 -0.00052
S5 -0.00061 0.00071 -0.00005
S6 -0.00365 -0.00095 0.00171
S7 0.00049 0.00040 -0.00184
S8 -0.00039 -0.00162 0.00159
S9 -0.00193 0.00002 -0.00197
S10 0.00001 0.00369 -0.01627
S11 -0.00031 -0.00091 -0.00138
S12 -0.06448 0.07575 0.04782
S13 0.00038 0.00030 -0.00068
S14 -0.00051 -0.00200 -0.00152
S15 0.00147 -0.00130 0.00303
S16 -0.00003 0.00084 0.00138
S17 -0.00362 0.02376 -0.03421
S18 0.00249 0.00033 0.00254
S19 0.00120 0.00635 -0.01138
S20 0.03121 0.03076 0.02309
S21 -0.00051 -0.00116 -0.00097
S22 -0.00305 0.00284 -0.00188
S23 0.00028 -0.00162 -0.00242
S24 0.00039 -0.00133 0.00010
S25 0.00042 0.00006 0.00121
S26 -0.00021 -0.00131 -0.00165
S27 -0.00069 0.00145 -0.00004
S28 -0.00060 0.00010 0.00213
S29 0.00125 0.00013 -0.00012
S30 -0.00141 -0.00245 -0.00099
S31 0.00045 -0.00196 -0.00087
S32 -0.00085 0.00053 0.00013
S33 -0.00156 0.00001 -0.00220
S34 -0.00058 0.00037 0.00020
S35 0.00033 0.00038 -0.00172
S36 -0.00005 -0.00196 -0.00083
K1 0.00000 -0.00042 -0.00013
K2 0.00058 0.00010 -0.00029
K3 0.00098 0.00011 0.00089
K4 0.00012 0.00108 0.00120
As1 0.00077 -0.00062 0.00127
As2 0.00522 0.00645 -0.00115
As3 -0.00149 0.00293 0.00030
As4 0.00004 -0.00270 -0.00052
As5 -0.00011 0.00127 -0.00017
As6 -0.00029 -0.00158 -0.00135
As7 0.03967 -0.16466 -0.00892
As8 -0.00019 0.00272 -0.00146
As9 -0.00024 -0.00057 0.00191
As10 0.00118 0.00176 -0.00125
As11 -0.00023 0.00036 0.00018
As12 -0.00069 -0.00033 0.00008
Rb1 -0.00046 -0.00069 0.00155
Rb2 -0.00115 -0.00149 -0.00064
Rb3 0.00063 0.00130 -0.00118
Rb4 -0.00035 0.00034 0.00045
Ag1 0.00198 -0.00001 0.00059
Ag2 -0.00075 0.00058 0.00143
Hg1 -0.00008 0.00521 0.01052
Hg2 -0.00409 0.01364 -0.00741

As7 moved by 0.00301 -0.01469 0.00000
S1 0.00134 0.00182 0.00081
S2 0.00047 -0.00172 -0.00030
S3 0.00098 0.00174 0.00000
S4 0.00156 0.00152 -0.00047
S5 0.00069 -0.00170 0.00185
S6 0.00046 0.00442 -0.00506
S7 0.00017 0.00110 -0.00149
S8 -0.00070 -0.00032 0.00216
S9 -0.00174 -0.00006 -0.00188
S10 0.00167 0.00076 0.01319
S11 -0.00053 -0.00165 -0.00143
S12 0.06558 -0.08078 -0.04473
S13 0.00096 0.00100 0.00150
S14 -0.00062 -0.00222 -0.00300
S15 0.00149 -0.00117 0.00311
S16 -0.00052 0.00040 0.00136
S17 0.00512 -0.02379 0.03746
S18 -0.00236 -0.00072 0.00202
S19 -0.00174 -0.00523 0.00893
S20 -0.02855 -0.03146 -0.02295
S21 -0.00006 -0.00225 -0.00099
S22 0.00215 -0.00238 0.00298
S23 0.00016 -0.00107 -0.00251
S24 0.00015 -0.00278 0.00129
S25 0.00039 0.00092 0.00092
S26 -0.00013 -0.00059 -0.00168
S27 -0.00040 0.00196 0.00005
S28 -0.00049 0.00026 0.00177
S29 0.00099 0.00205 -0.00042
S30 -0.00086 0.00181 -0.00120
S31 0.00341 -0.00284 -0.00153
S32 0.00026 0.00199 0.00211
S33 -0.00145 0.00027 -0.00224
S34 0.00046 0.00084 0.00141
S35 0.00016 0.00042 -0.00170
S36 -0.00179 0.00138 0.00026
K1 0.00005 -0.00024 0.00122
K2 0.00089 -0.00134 -0.00118
K3 0.00097 -0.00080 0.00056
K4 0.00014 0.00063 0.00153
As1 0.00046 -0.00067 0.00141
As2 -0.00552 -0.01225 -0.00053
As3 0.00153 -0.00230 -0.00291
As4 0.00042 -0.00110 0.00136
As5 -0.00001 0.00285 0.00114
As6 0.00032 0.00519 -0.00019
As7 -0.04629 0.17036 0.00709
As8 -0.00076 0.00160 -0.00194
As9 -0.00028 -0.00131 0.00200
As10 0.00055 -0.00192 -0.00062
As11 -0.00046 -0.00290 -0.00144
As12 -0.00071 -0.00078 0.00020
Rb1 0.00094 0.00101 -0.00007
Rb2 -0.00085 0.00107 0.00127
Rb3 0.00029 -0.00012 0.00092
Rb4 -0.00041 -0.00071 0.00070
Ag1 0.00063 -0.00037 0.00104
Ag2 -0.00060 -0.00072 0.00013
Hg1 -0.00042 -0.00567 -0.00843
Hg2 0.00240 -0.01145 0.00715

As7 moved by -0.00084 -0.00093 0.01495
S1 0.00113 0.00213 0.00184
S2 0.00016 -0.00141 -0.00123
S3 0.00084 0.00154 -0.00012
S4 0.00169 0.00100 -0.00059
S5 -0.00099 0.00351 0.00044
S6 -0.00182 0.00195 -0.00222
S7 0.00056 0.00110 -0.00163
S8 -0.00067 -0.00111 0.00171
S9 -0.00190 -0.00005 -0.00217
S10 0.00891 -0.01315 0.00285
S11 -0.00047 -0.00130 -0.00165
S12 -0.03063 0.03169 0.02904
S13 0.00036 -0.00017 0.00103
S14 -0.00034 -0.00285 -0.00483
S15 0.00146 -0.00134 0.00270
S16 -0.00022 0.00040 0.00132
S17 0.00096 -0.02153 0.16169
S18 -0.00114 -0.00196 0.00246
S19 -0.01008 -0.00928 0.00596
S20 0.02638 0.01612 0.01484
S21 0.00000 -0.00189 -0.00111
S22 -0.00152 0.00047 0.00491
S23 0.00026 -0.00166 -0.00265
S24 -0.00180 0.00095 0.00389
S25 0.00042 0.00041 0.00062
S26 -0.00022 -0.00089 -0.00258
S27 -0.00053 0.00170 -0.00001
S28 -0.00059 0.00012 0.00183
S29 -0.00027 0.00264 -0.00018
S30 -0.00089 -0.00140 -0.00068
S31 0.00513 -0.00140 -0.00088
S32 -0.00084 0.00067 0.00262
S33 -0.00161 -0.00015 -0.00252
S34 -0.00028 0.00109 0.00079
S35 0.00021 0.00029 -0.00179
S36 -0.00082 -0.00044 -0.00076
K1 0.00002 -0.00031 0.00074
K2 0.00081 -0.00024 -0.00073
K3 0.00078 -0.00092 0.00052
K4 0.00039 0.00066 0.00194
As1 0.00097 -0.00072 0.00212
As2 0.00122 -0.00359 0.00099
As3 0.00002 -0.00066 0.00178
As4 0.00015 -0.00156 0.00046
As5 -0.00054 0.00313 0.00208
As6 0.00116 0.00362 -0.00565
As7 0.00122 -0.00083 -0.21923
As8 -0.00029 0.00274 0.00048
As9 -0.00014 -0.00044 0.00241
As10 0.00094 0.00001 -0.00207
As11 0.00246 -0.00223 -0.00266
As12 -0.00068 -0.00046 0.00051
Rb1 0.00129 0.00203 0.00020
Rb2 -0.00078 -0.00095 0.00137
Rb3 0.00017 -0.00019 0.00194
Rb4 -0.00036 -0.00001 0.00081
Ag1 0.00120 0.00002 0.00091
Ag2 -0.00138 -0.00047 0.00004
Hg1 -0.00311 0.00936 0.00870
Hg2 0.00361 -0.01386 -0.01059

As7 moved by 0.00084 0.00093 -0.01495
S1 0.00115 0.00218 0.00252
S2 0.00051 -0.00080 0.00013
S3 0.00090 0.00236 0.00010
S4 0.00154 0.00136 -0.00041
S5 0.00104 -0.00443 0.00137
S6 -0.00141 0.00148 -0.00107
S7 0.00011 0.00040 -0.00170
S8 -0.00042 -0.00085 0.00205
S9 -0.00177 0.00001 -0.00168
S10 -0.00749 0.01775 -0.00597
S11 -0.00036 -0.00126 -0.00116
S12 0.02734 -0.03268 -0.02437
S13 0.00096 0.00144 -0.00010
S14 -0.00077 -0.00136 0.00037
S15 0.00150 -0.00113 0.00343
S16 -0.00032 0.00085 0.00142
S17 -0.00005 0.02514 -0.16864
S18 0.00126 0.00154 0.00208
S19 0.00970 0.01033 -0.00837
S20 -0.02276 -0.01632 -0.01448
S21 -0.00058 -0.00152 -0.00086
S22 0.00077 -0.00014 -0.00388
S23 0.00018 -0.00104 -0.00228
S24 0.00233 -0.00501 -0.00254
S25 0.00039 0.00057 0.00152
S26 -0.00013 -0.00102 -0.00076
S27 -0.00055 0.00171 0.00003
S28 -0.00049 0.00024 0.00207
S29 0.00253 -0.00047 -0.00036
S30 -0.00138 0.00071 -0.00149
S31 -0.00131 -0.00343 -0.00154
S32 0.00027 0.00185 -0.00038
S33 -0.00140 0.00042 -0.00191
S34 0.00015 0.00012 0.00082
S35 0.00028 0.00051 -0.00163
S36 -0.00101 -0.00016 0.00018
K1 0.00003 -0.00035 0.00033
K2 0.00067 -0.00098 -0.00075
K3 0.00117 0.00023 0.00094
K4 -0.00012 0.00105 0.00078
As1 0.00026 -0.00056 0.00056
As2 -0.00142 -0.00207 -0.00271
As3 0.00001 0.00131 -0.00435
As4 0.00031 -0.00225 0.00036
As5 0.00043 0.00096 -0.00114
As6 -0.00111 -0.00007 0.00406
As7 -0.00376 -0.00187 0.22575
As8 -0.00066 0.00158 -0.00383
As9 -0.00038 -0.00145 0.00150
As10 0.00079 -0.00015 0.00019
As11 -0.00315 -0.00030 0.00141
As12 -0.00071 -0.00065 -0.00023
Rb1 -0.00082 -0.00175 0.00128
Rb2 -0.00122 0.00051 -0.00074
Rb3 0.00075 0.00138 -0.00224
Rb4 -0.00040 -0.00036 0.00034
Ag1 0.00141 -0.00041 0.00072
Ag2 0.00003 0.00034 0.00153
Hg1 0.00254 -0.00965 -0.00679
Hg2 -0.00534 0.01613 0.01054

As8 moved by 0.01500 -0.00005 0.00000
S1 0.00104 0.00223 0.00222
S2 0.00038 -0.00106 -0.00056
S3 -0.00016 0.00271 -0.00050
S4 0.00169 0.00100 -0.00059
S5 0.00003 -0.00044 0.00089
S6 -0.00163 0.00172 -0.00172
S7 0.00012 0.00085 -0.00133
S8 -0.00044 -0.00124 0.00196
S9 -0.00177 -0.00003 -0.00193
S10 0.00072 0.00169 -0.00199
S11 -0.00098 -0.00209 -0.00023
S12 -0.00181 -0.00058 0.00226
S13 0.02280 0.00372 0.01046
S14 -0.00122 -0.00200 -0.00233
S15 0.05855 -0.05113 0.02765
S16 -0.00084 -0.00007 0.00144
S17 0.00066 0.00004 0.00163
S18 0.00070 -0.00038 0.00104
S19 -0.00071 0.00176 -0.00016
S20 0.00162 -0.00027 -0.00016
S21 -0.00003 0.00009 -0.00243
S22 0.00028 0.00022 0.00054
S23 -0.00140 0.00398 -0.00871
S24 0.00029 -0.00198 0.00065
S25 0.00021 0.00077 0.00117
S26 0.00407 -0.00219 -0.00222
S27 -0.00082 0.00208 -0.00012
S28 0.08215 0.04603 -0.03688
S29 0.00120 0.00115 -0.00016
S30 -0.00161 -0.00007 -0.00123
S31 0.00196 -0.00241 -0.00120
S32 -0.00031 0.00125 0.00111
S33 -0.00219 -0.00239 0.00890
S34 -0.00021 0.00061 0.00059
S35 0.00035 0.00061 -0.00168
S36 -0.00087 -0.00008 -0.00037
K1 -0.00013 -0.00045 0.00053
K2 0.00211 -0.00065 -0.00040
K3 0.00109 -0.00033 0.00075
K4 0.00129 0.00120 0.00150
As1 0.00053 -0.00078 0.00145
As2 0.00069 -0.00273 -0.00048
As3 0.00006 0.00029 -0.00131
As4 0.00288 -0.00234 0.00018
As5 0.00188 0.00183 -0.00009
As6 -0.00005 0.00195 0.00021
As7 -0.00096 0.00100 -0.00169
As8 -0.15932 -0.00138 -0.00107
As9 -0.01237 0.00188 0.00276
As10 0.00213 -0.00031 -0.00100
As11 -0.00035 -0.00120 -0.00069
As12 -0.00049 -0.00121 -0.00008
Rb1 0.00025 0.00009 0.00078
Rb2 0.00167 -0.00067 -0.00030
Rb3 -0.00045 0.00067 0.00005
Rb4 -0.00046 -0.00028 0.00061
Ag1 0.00132 -0.00020 0.00077
Ag2 -0.00068 -0.00010 0.00076
Hg1 -0.00167 -0.00144 0.00074
Hg2 -0.00081 0.00099 0.00006

As8 moved by -0.01500 0.00005 0.00000
S1 0.00124 0.00209 0.00212
S2 0.00030 -0.00116 -0.00056
S3 0.00191 0.00120 0.00046
S4 0.00154 0.00136 -0.00040
S5 0.00003 -0.00046 0.00091
S6 -0.00159 0.00176 -0.00162
S7 0.00054 0.00065 -0.00200
S8 -0.00064 -0.00069 0.00180
S9 -0.00189 -0.00001 -0.00192
S10 0.00076 0.00289 -0.00109
S11 0.00015 -0.00049 -0.00257
S12 -0.00168 -0.00041 0.00229
S13 -0.02123 -0.00193 -0.00912
S14 0.00010 -0.00222 -0.00220
S15 -0.05790 0.05173 -0.02215
S16 0.00027 0.00131 0.00133
S17 0.00072 0.00022 0.00210
S18 -0.00055 -0.00001 0.00351
S19 0.00026 -0.00060 -0.00219
S20 0.00184 -0.00032 0.00039
S21 -0.00056 -0.00352 0.00045
S22 -0.00104 0.00014 0.00051
S23 0.00177 -0.00665 0.00390
S24 0.00026 -0.00212 0.00074
S25 0.00061 0.00022 0.00098
S26 -0.00440 0.00025 -0.00115
S27 -0.00027 0.00133 0.00013
S28 -0.07856 -0.04237 0.03952
S29 0.00104 0.00104 -0.00039
S30 -0.00066 -0.00057 -0.00093
S31 0.00189 -0.00241 -0.00120
S32 -0.00027 0.00128 0.00114
S33 -0.00063 0.00274 -0.01313
S34 0.00008 0.00061 0.00103
S35 0.00014 0.00019 -0.00173
S36 -0.00097 -0.00049 -0.00021
K1 0.00018 -0.00021 0.00055
K2 -0.00062 -0.00061 -0.00105
K3 0.00086 -0.00036 0.00071
K4 -0.00102 0.00051 0.00123
As1 0.00070 -0.00052 0.00124
As2 -0.00085 -0.00298 -0.00126
As3 -0.00001 0.00031 -0.00126
As4 -0.00240 -0.00151 0.00067
As5 -0.00198 0.00225 0.00106
As6 0.00013 0.00172 -0.00172
As7 -0.00190 0.00024 -0.00216
As8 0.15572 -0.00098 -0.00126
As9 0.01177 -0.00381 0.00113
As10 -0.00040 0.00014 -0.00087
As11 -0.00034 -0.00135 -0.00058
As12 -0.00089 0.00008 0.00034
Rb1 0.00023 0.00021 0.00067
Rb2 -0.00367 0.00023 0.00089
Rb3 0.00136 0.00051 -0.00033
Rb4 -0.00030 -0.00009 0.00054
Ag1 0.00130 -0.00019 0.00086
Ag2 -0.00067 -0.00004 0.00079
Hg1 0.00107 0.00081 0.00122
Hg2 -0.00086 0.00105 -0.00015

As8 moved by -0.00301 0.01469 0.00000
S1 0.00104 0.00168 0.00113
S2 0.00034 -0.00153 -0.00085
S3 0.00118 0.00287 -0.00038
S4 0.00139 0.00058 -0.00018
S5 0.00005 -0.00079 0.00069
S6 -0.00172 0.00159 -0.00196
S7 0.00024 0.00077 -0.00158
S8 -0.00041 -0.00122 0.00182
S9 -0.00151 -0.00055 -0.00186
S10 0.00041 0.00222 -0.00158
S11 0.00102 -0.00084 -0.00198
S12 -0.00166 -0.00069 0.00199
S13 -0.00008 0.04199 0.04299
S14 -0.00039 -0.00038 -0.00216
S15 -0.06520 0.07916 -0.03525
S16 -0.00043 0.00129 0.00103
S17 0.00068 0.00021 0.00109
S18 0.00085 0.00024 0.00053
S19 0.00062 0.00094 -0.00039
S20 0.00164 -0.00022 0.00016
S21 -0.00106 -0.00064 -0.00222
S22 -0.00030 0.00130 -0.00176
S23 0.00158 -0.00090 0.01285
S24 0.00056 -0.00160 0.00006
S25 0.00034 -0.00034 0.00114
S26 -0.00231 -0.00296 -0.00644
S27 0.00020 0.00052 0.00026
S28 0.03048 0.03508 -0.02000
S29 0.00078 0.00111 -0.00091
S30 -0.00075 0.00026 -0.00033
S31 0.00129 -0.00231 -0.00120
S32 0.00006 0.00160 0.00105
S33 -0.00067 0.00273 0.00667
S34 0.00021 0.00069 0.00111
S35 0.00003 -0.00003 -0.00166
S36 -0.00098 -0.00081 -0.00026
K1 0.00016 0.00082 0.00038
K2 0.00019 -0.00024 -0.00225
K3 0.00085 0.00020 0.00155
K4 -0.00007 0.00088 0.00294
As1 0.00045 0.00027 0.00138
As2 0.00002 -0.00276 -0.00070
As3 -0.00012 0.00069 -0.00113
As4 -0.00039 0.00000 0.00212
As5 0.00005 -0.00193 0.00156
As6 0.00098 0.00206 0.00080
As7 -0.00111 0.00118 -0.00134
As8 0.03247 -0.15801 -0.00219
As9 0.00499 0.00586 0.00278
As10 0.00012 -0.00019 -0.00159
As11 -0.00050 -0.00173 -0.00055
As12 -0.00100 0.00097 0.00034
Rb1 0.00021 0.00041 0.00059
Rb2 -0.00171 -0.00124 0.00021
Rb3 0.00057 -0.00143 -0.00006
Rb4 -0.00038 0.00081 -0.00001
Ag1 0.00128 -0.00008 0.00119
Ag2 -0.00061 0.00013 0.00087
Hg1 -0.00288 -0.00815 0.00069
Hg2 -0.00109 0.00039 0.00080

As8 moved by 0.00301 -0.01469 0.00000
S1 0.00125 0.00264 0.00323
S2 0.00034 -0.00069 -0.00027
S3 0.00055 0.00101 0.00037
S4 0.00184 0.00178 -0.00082
S5 0.00001 -0.00012 0.00111
S6 -0.00151 0.00189 -0.00137
S7 0.00042 0.00074 -0.00176
S8 -0.00067 -0.00071 0.00194
S9 -0.00216 0.00051 -0.00200
S10 0.00107 0.00235 -0.00150
S11 -0.00187 -0.00173 -0.00085
S12 -0.00182 -0.00031 0.00257
S13 0.00118 -0.04042 -0.04262
S14 -0.00073 -0.00386 -0.00235
S15 0.06366 -0.07735 0.04068
S16 -0.00012 -0.00007 0.00173
S17 0.00070 0.00005 0.00264
S18 -0.00070 -0.00062 0.00402
S19 -0.00106 0.00021 -0.00198
S20 0.00182 -0.00037 0.00007
S21 0.00048 -0.00277 0.00025
S22 -0.00047 -0.00095 0.00283
S23 -0.00133 -0.00155 -0.01772
S24 -0.00002 -0.00252 0.00133
S25 0.00047 0.00133 0.00100
S26 0.00193 0.00106 0.00311
S27 -0.00130 0.00290 -0.00024
S28 -0.03069 -0.03448 0.02377
S29 0.00146 0.00108 0.00037
S30 -0.00152 -0.00088 -0.00185
S31 0.00257 -0.00251 -0.00121
S32 -0.00064 0.00093 0.00120
S33 -0.00226 -0.00241 -0.01116
S34 -0.00034 0.00053 0.00051
S35 0.00046 0.00084 -0.00176
S36 -0.00086 0.00024 -0.00032
K1 -0.00011 -0.00150 0.00070
K2 0.00128 -0.00101 0.00079
K3 0.00110 -0.00089 -0.00010
K4 0.00033 0.00083 -0.00022
As1 0.00078 -0.00157 0.00131
As2 -0.00019 -0.00294 -0.00106
As3 0.00017 -0.00010 -0.00144
As4 0.00089 -0.00387 -0.00131
As5 -0.00015 0.00609 -0.00063
As6 -0.00091 0.00161 -0.00232
As7 -0.00175 0.00004 -0.00251
As8 -0.02956 0.15726 0.00011
As9 -0.00540 -0.00776 0.00115
As10 0.00160 0.00002 -0.00026
As11 -0.00019 -0.00082 -0.00073
As12 -0.00039 -0.00210 -0.00008
Rb1 0.00027 -0.00011 0.00087
Rb2 -0.00029 0.00086 0.00043
Rb3 0.00036 0.00263 -0.00024
Rb4 -0.00038 -0.00119 0.00117
Ag1 0.00134 -0.00031 0.00044
Ag2 -0.00075 -0.00027 0.00069
Hg1 0.00239 0.00763 0.00117
Hg2 -0.00059 0.00165 -0.00090

As8 moved by -0.00084 -0.00093 0.01495
S1 0.00143 0.00184 0.00480
S2 0.00031 -0.00082 -0.00149
S3 -0.00078 0.00237 0.00071
S4 0.00173 0.00124 -0.00059
S5 0.00003 -0.00049 0.00039
S6 -0.00155 0.00132 -0.00093
S7 0.00039 0.00100 -0.00179
S8 -0.00058 -0.00104 0.00206
S9 -0.00190 0.00019 -0.00205
S10 0.00055 0.00218 -0.00234
S11 -0.00019 -0.00091 -0.00066
S12 -0.00161 -0.00089 0.00269
S13 0.00764 0.03360 0.14377
S14 -0.00053 -0.00277 -0.00416
S15 0.02807 -0.03510 0.02360
S16 0.00048 0.00012 0.00131
S17 0.00085 0.00023 0.00074
S18 0.00101 0.00021 -0.00073
S19 0.00062 0.00126 -0.00190
S20 0.00150 -0.00120 0.00023
S21 -0.00015 -0.00282 0.00124
S22 0.00114 0.00079 -0.00090
S23 -0.00740 0.01404 0.00654
S24 0.00042 -0.00184 0.00010
S25 0.00058 -0.00013 0.00130
S26 -0.00067 -0.00133 -0.00200
S27 -0.00118 0.00214 -0.00003
S28 -0.04798 -0.03275 0.03278
S29 0.00106 0.00149 -0.00075
S30 -0.00089 0.00266 -0.00112
S31 0.00150 -0.00249 -0.00111
S32 -0.00008 0.00160 0.00069
S33 0.01196 0.01347 0.00324
S34 -0.00003 0.00081 0.00083
S35 0.00030 0.00061 -0.00183
S36 -0.00077 -0.00012 -0.00028
K1 -0.00003 -0.00052 -0.00028
K2 0.00079 -0.00027 -0.00306
K3 0.00096 -0.00051 0.00115
K4 -0.00005 0.00119 0.00147
As1 0.00074 -0.00089 0.00235
As2 -0.00023 -0.00177 -0.00137
As3 -0.00005 0.00026 -0.00104
As4 -0.00003 -0.00279 -0.00337
As5 -0.00086 0.00371 0.00281
As6 0.00022 0.00201 0.00206
As7 -0.00194 0.00070 0.00015
As8 0.00863 0.01290 -0.22813
As9 0.00121 -0.00205 0.00323
As10 0.00074 -0.00083 0.00007
As11 -0.00042 -0.00179 -0.00041
As12 -0.00048 -0.00053 0.00012
Rb1 0.00029 -0.00010 0.00180
Rb2 -0.00112 0.00134 -0.00141
Rb3 0.00066 0.00137 0.00260
Rb4 -0.00032 -0.00045 -0.00005
Ag1 0.00154 -0.00014 0.00026
Ag2 -0.00054 -0.00032 0.00114
Hg1 -0.00392 -0.01017 0.01607
Hg2 -0.00108 0.00116 0.00146

As8 moved by 0.00084 0.00093 -0.01495
S1 0.00086 0.00248 -0.00045
S2 0.00037 -0.00139 0.00037
S3 0.00247 0.00157 -0.00077
S4 0.00150 0.00113 -0.00040
S5 0.00004 -0.00041 0.00141
S6 -0.00167 0.00217 -0.00241
S7 0.00027 0.00051 -0.00155
S8 -0.00050 -0.00088 0.00170
S9 -0.00177 -0.00022 -0.00180
S10 0.00093 0.00240 -0.00074
S11 -0.00063 -0.00166 -0.00214
S12 -0.00187 -0.00011 0.00186
S13 -0.00718 -0.03622 -0.15260
S14 -0.00059 -0.00147 -0.00035
S15 -0.02507 0.03226 -0.01730
S16 -0.00102 0.00112 0.00138
S17 0.00054 0.00002 0.00298
S18 -0.00085 -0.00061 0.00532
S19 -0.00107 -0.00008 -0.00044
S20 0.00194 0.00062 -0.00001
S21 -0.00042 -0.00061 -0.00319
S22 -0.00196 -0.00042 0.00192
S23 0.00795 -0.01666 -0.01149
S24 0.00012 -0.00227 0.00129
S25 0.00024 0.00112 0.00084
S26 0.00034 -0.00056 -0.00128
S27 0.00008 0.00128 0.00005
S28 0.04716 0.03306 -0.02873
S29 0.00119 0.00070 0.00022
S30 -0.00138 -0.00329 -0.00108
S31 0.00234 -0.00233 -0.00129
S32 -0.00050 0.00092 0.00156
S33 -0.01503 -0.01312 -0.00767
S34 -0.00011 0.00041 0.00078
S35 0.00019 0.00019 -0.00159
S36 -0.00107 -0.00045 -0.00030
K1 0.00008 -0.00014 0.00137
K2 0.00069 -0.00098 0.00160
K3 0.00099 -0.00019 0.00029
K4 0.00031 0.00052 0.00125
As1 0.00049 -0.00041 0.00033
As2 0.00008 -0.00396 -0.00037
As3 0.00010 0.00033 -0.00153
As4 0.00051 -0.00105 0.00423
As5 0.00072 0.00045 -0.00186
As6 -0.00012 0.00167 -0.00360
As7 -0.00091 0.00053 -0.00402
As8 -0.00905 -0.00457 0.23428
As9 -0.00173 0.00012 0.00070
As10 0.00100 0.00066 -0.00193
As11 -0.00026 -0.00076 -0.00086
As12 -0.00091 -0.00060 0.00015
Rb1 0.00019 0.00040 -0.00035
Rb2 -0.00088 -0.00174 0.00209
Rb3 0.00027 -0.00015 -0.00283
Rb4 -0.00045 0.00007 0.00122
Ag1 0.00107 -0.00025 0.00138
Ag2 -0.00081 0.00018 0.00042
Hg1 0.00340 0.00976 -0.01450
Hg2 -0.00060 0.00089 -0.00155

As9 moved by 0.01500 -0.00005 0.00000
S1 0.00113 0.00220 0.00215
S2 0.00026 -0.00099 -0.00040
S3 0.00094 0.00211 -0.00030
S4 0.00096 0.00071 0.00039
S5 0.00008 -0.00047 0.00092
S6 -0.00162 0.00174 -0.00173
S7 0.00031 0.00075 -0.00161
S8 -0.00051 -0.00101 0.00188
S9 -0.00199 0.00023 -0.00268
S10 0.00076 0.00223 -0.00160
S11 -0.00078 -0.00134 -0.00103
S12 -0.00174 -0.00052 0.00226
S13 0.00512 -0.00019 -0.00039
S14 -0.00131 -0.00220 -0.00238
S15 -0.00070 -0.00680 0.01359
S16 -0.00018 0.00052 0.00138
S17 0.00066 0.00019 0.00176
S18 -0.00017 -0.00042 0.00241
S19 -0.00031 0.00068 -0.00108
S20 0.00171 -0.00029 0.00010
S21 -0.00094 -0.00096 -0.00140
S22 -0.00033 0.00029 0.00025
S23 0.07306 0.04348 -0.03305
S24 0.00160 -0.00212 -0.00014
S25 -0.00010 0.00086 0.00076
S26 0.02115 -0.00251 0.00472
S27 -0.00077 0.00215 -0.00015
S28 -0.00151 0.00696 -0.00436
S29 0.00150 0.00140 0.00027
S30 -0.00107 -0.00037 -0.00107
S31 0.00220 -0.00246 -0.00105
S32 -0.00051 0.00114 0.00140
S33 0.04889 -0.05013 0.01524
S34 -0.00011 0.00059 0.00078
S35 0.00033 0.00048 -0.00156
S36 -0.00088 -0.00030 -0.00030
K1 0.00000 -0.00037 0.00057
K2 0.00133 -0.00084 -0.00048
K3 0.00163 -0.00013 0.00080
K4 0.00160 0.00070 0.00179
As1 0.00089 -0.00089 0.00149
As2 -0.00001 -0.00283 -0.00080
As3 0.00001 0.00037 -0.00135
As4 0.00035 -0.00202 0.00052
As5 0.00262 0.00072 0.00114
As6 0.00000 0.00200 -0.00062
As7 -0.00139 0.00064 -0.00181
As8 -0.01250 0.00499 -0.00069
As9 -0.13789 0.00327 0.00392
As10 0.00101 -0.00009 -0.00077
As11 -0.00094 -0.00079 -0.00131
As12 0.00122 -0.00026 -0.00099
Rb1 0.00023 0.00012 0.00073
Rb2 -0.00062 -0.00024 0.00026
Rb3 -0.00058 0.00079 -0.00032
Rb4 -0.00102 -0.00078 0.00119
Ag1 0.00132 -0.00020 0.00084
Ag2 -0.00071 -0.00010 0.00075
Hg1 -0.00098 -0.00037 0.00102
Hg2 -0.00074 0.00070 0.00014

As9 moved by -0.01500 0.00005 0.00000
S1 0.00115 0.00211 0.00218
S2 0.00042 -0.00123 -0.00072
S3 0.00080 0.00178 0.00027
S4 0.00228 0.00167 -0.00134
S5 -0.00002 -0.00043 0.00088
S6 -0.00161 0.00175 -0.00161
S7 0.00035 0.00075 -0.00172
S8 -0.00057 -0.00092 0.00188
S9 -0.00168 -0.00028 -0.00120
S10 0.00071 0.00234 -0.00148
S11 -0.00007 -0.00123 -0.00177
S12 -0.00175 -0.00047 0.00230
S13 -0.00380 0.00153 0.00128
S14 0.00020 -0.00203 -0.00211
S15 0.00347 0.00434 -0.00764
S16 -0.00036 0.00072 0.00137
S17 0.00072 0.00007 0.00199
S18 0.00031 0.00003 0.00217
S19 -0.00014 0.00048 -0.00127
S20 0.00174 -0.00029 0.00012
S21 0.00040 -0.00249 -0.00055
S22 -0.00044 0.00006 0.00083
S23 -0.07666 -0.04930 0.02870
S24 -0.00106 -0.00198 0.00152
S25 0.00095 0.00013 0.00137
S26 -0.02169 0.00033 -0.00909
S27 -0.00030 0.00124 0.00019
S28 0.00051 -0.00664 0.00809
S29 0.00074 0.00079 -0.00082
S30 -0.00120 -0.00027 -0.00113
S31 0.00166 -0.00236 -0.00136
S32 -0.00008 0.00139 0.00085
S33 -0.05027 0.04784 -0.01948
S34 -0.00002 0.00063 0.00083
S35 0.00016 0.00032 -0.00187
S36 -0.00097 -0.00027 -0.00028
K1 0.00005 -0.00028 0.00051
K2 0.00014 -0.00039 -0.00101
K3 0.00032 -0.00058 0.00064
K4 -0.00134 0.00099 0.00096
As1 0.00033 -0.00038 0.00119
As2 -0.00015 -0.00288 -0.00095
As3 0.00004 0.00023 -0.00122
As4 0.00011 -0.00177 0.00031
As5 -0.00275 0.00346 -0.00024
As6 0.00007 0.00168 -0.00091
As7 -0.00147 0.00058 -0.00206
As8 0.01165 -0.00063 -0.00264
As9 0.14003 0.00078 0.00048
As10 0.00072 -0.00008 -0.00109
As11 0.00025 -0.00177 0.00003
As12 -0.00271 -0.00084 0.00122
Rb1 0.00025 0.00018 0.00072
Rb2 -0.00139 -0.00018 0.00038
Rb3 0.00152 0.00042 0.00005
Rb4 0.00026 0.00035 0.00002
Ag1 0.00129 -0.00019 0.00080
Ag2 -0.00065 -0.00004 0.00081
Hg1 0.00045 -0.00011 0.00083
Hg2 -0.00093 0.00135 -0.00025

As9 moved by -0.00301 0.01469 0.00000
S1 0.00105 0.00154 0.00208
S2 0.00045 -0.00182 -0.00164
S3 0.00125 0.00149 0.00029
S4 0.00286 0.00121 -0.00040
S5 -0.00003 -0.00045 0.00064
S6 -0.00166 0.00152 -0.00148
S7 0.00034 0.00081 -0.00175
S8 -0.00056 -0.00103 0.00196
S9 -0.00081 -0.00117 -0.00121
S10 0.00074 0.00211 -0.00167
S11 -0.00042 -0.00180 -0.00139
S12 -0.00174 -0.00065 0.00217
S13 -0.00104 -0.00027 -0.00275
S14 -0.00016 -0.00214 -0.00180
S15 -0.00051 0.00042 0.01220
S16 -0.00047 0.00030 0.00168
S17 0.00074 0.00012 0.00165
S18 0.00044 0.00035 0.00066
S19 -0.00008 0.00002 -0.00163
S20 0.00165 -0.00052 0.00008
S21 -0.00015 -0.00255 -0.00097
S22 -0.00002 0.00059 -0.00004
S23 0.03073 0.03407 -0.02183
S24 0.00051 -0.00205 0.00068
S25 0.00027 0.00084 0.00204
S26 -0.00567 0.02132 0.00500
S27 -0.00069 0.00196 -0.00021
S28 0.00301 -0.00314 0.01679
S29 0.00113 0.00130 -0.00036
S30 -0.00109 0.00019 -0.00013
S31 0.00143 -0.00229 -0.00138
S32 0.00000 0.00153 0.00063
S33 -0.05790 0.07899 -0.03253
S34 -0.00010 0.00066 0.00077
S35 -0.00012 0.00001 -0.00118
S36 -0.00080 -0.00036 -0.00029
K1 0.00005 0.00049 0.00001
K2 0.00060 -0.00170 -0.00022
K3 0.00092 -0.00011 0.00149
K4 -0.00032 -0.00026 -0.00058
As1 -0.00014 0.00117 0.00145
As2 -0.00030 -0.00228 -0.00100
As3 -0.00006 0.00049 -0.00117
As4 0.00008 -0.00091 0.00061
As5 -0.00153 0.00403 -0.00051
As6 -0.00005 0.00134 -0.00009
As7 -0.00143 0.00098 -0.00144
As8 0.00470 0.00896 -0.00236
As9 0.02681 -0.14426 0.03230
As10 0.00080 -0.00008 -0.00019
As11 -0.00024 -0.00130 -0.00093
As12 -0.00074 -0.00290 -0.00067
Rb1 0.00022 0.00058 0.00080
Rb2 -0.00114 0.00093 0.00070
Rb3 0.00075 0.00085 -0.00267
Rb4 -0.00071 0.00534 -0.00530
Ag1 0.00133 -0.00011 0.00087
Ag2 -0.00056 -0.00018 0.00108
Hg1 -0.00054 -0.00277 0.00269
Hg2 -0.00109 0.00056 0.00045

As9 moved by 0.00301 -0.01469 0.00000
S1 0.00123 0.00277 0.00226
S2 0.00023 -0.00041 0.00050
S3 0.00048 0.00241 -0.00031
S4 0.00041 0.00117 -0.00060
S5 0.00009 -0.00045 0.00115
S6 -0.00157 0.00196 -0.00186
S7 0.00032 0.00069 -0.00158
S8 -0.00052 -0.00090 0.00181
S9 -0.00283 0.00109 -0.00263
S10 0.00074 0.00246 -0.00142
S11 -0.00043 -0.00078 -0.00140
S12 -0.00174 -0.00034 0.00238
S13 0.00241 0.00155 0.00361
S14 -0.00096 -0.00211 -0.00269
S15 0.00343 -0.00294 -0.00600
S16 -0.00007 0.00094 0.00107
S17 0.00064 0.00014 0.00209
S18 -0.00030 -0.00075 0.00392
S19 -0.00036 0.00114 -0.00072
S20 0.00181 -0.00006 0.00014
S21 -0.00038 -0.00092 -0.00097
S22 -0.00075 -0.00024 0.00112
S23 -0.03113 -0.03700 0.01694
S24 0.00003 -0.00205 0.00072
S25 0.00056 0.00015 0.00011
S26 0.00538 -0.02341 -0.00959
S27 -0.00039 0.00146 0.00022
S28 -0.00401 0.00344 -0.01294
S29 0.00112 0.00090 -0.00018
S30 -0.00118 -0.00082 -0.00204
S31 0.00243 -0.00253 -0.00103
S32 -0.00059 0.00100 0.00162
S33 0.05904 -0.08318 0.02826
S34 -0.00003 0.00056 0.00084
S35 0.00060 0.00078 -0.00223
S36 -0.00105 -0.00021 -0.00029
K1 0.00000 -0.00114 0.00107
K2 0.00088 0.00047 -0.00126
K3 0.00104 -0.00061 -0.00004
K4 0.00059 0.00197 0.00330
As1 0.00135 -0.00242 0.00123
As2 0.00014 -0.00343 -0.00075
As3 0.00011 0.00010 -0.00140
As4 0.00038 -0.00287 0.00022
As5 0.00140 0.00017 0.00139
As6 0.00013 0.00234 -0.00144
As7 -0.00143 0.00025 -0.00243
As8 -0.00577 -0.00467 -0.00106
As9 -0.03068 0.14735 -0.02723
As10 0.00094 -0.00010 -0.00169
As11 -0.00045 -0.00126 -0.00035
As12 -0.00068 0.00170 0.00093
Rb1 0.00026 -0.00027 0.00064
Rb2 -0.00087 -0.00135 -0.00006
Rb3 0.00016 0.00033 0.00243
Rb4 -0.00006 -0.00562 0.00632
Ag1 0.00128 -0.00029 0.00077
Ag2 -0.00080 0.00003 0.00048
Hg1 0.00000 0.00228 -0.00083
Hg2 -0.00059 0.00150 -0.00055

As9 moved by -0.00084 -0.00093 0.01495
S1 0.00110 0.00212 0.00185
S2 0.00027 -0.00109 -0.00038
S3 0.00109 0.00195 0.00017
S4 0.00133 0.00060 0.00017
S5 0.00004 -0.00080 0.00015
S6 -0.00167 0.00182 -0.00211
S7 0.00030 0.00087 -0.00232
S8 -0.00059 -0.00094 0.00207
S9 -0.00171 0.00037 -0.00137
S10 0.00078 0.00227 -0.00157
S11 -0.00113 -0.00206 -0.00036
S12 -0.00173 -0.00044 0.00222
S13 0.00019 0.00059 -0.00091
S14 -0.00064 -0.00226 0.00018
S15 0.01285 0.00801 0.00847
S16 -0.00072 0.00080 0.00158
S17 0.00068 0.00058 0.00142
S18 0.00052 -0.00001 0.00141
S19 -0.00019 0.00043 -0.00130
S20 0.00169 -0.00021 0.00003
S21 0.00127 -0.00377 0.00055
S22 -0.00069 0.00028 -0.00073
S23 -0.04211 -0.02978 0.01745
S24 0.00061 -0.00137 -0.00034
S25 0.00106 0.00138 0.00306
S26 0.00523 0.00673 0.22525
S27 -0.00093 0.00131 0.00042
S28 -0.00826 0.01238 0.01110
S29 0.00024 0.00059 -0.00199
S30 -0.00118 -0.00022 -0.00325
S31 0.00123 -0.00218 -0.00121
S32 0.00055 0.00166 0.00151
S33 0.02176 -0.02992 0.01025
S34 -0.00012 0.00051 0.00055
S35 0.00028 0.00082 -0.00139
S36 -0.00086 -0.00004 -0.00043
K1 0.00007 -0.00026 0.00046
K2 0.00064 -0.00050 0.00010
K3 0.00067 0.00153 0.00405
K4 0.00123 -0.00211 0.00075
As1 0.00047 -0.00027 0.00221
As2 -0.00019 -0.00287 -0.00055
As3 0.00006 0.00010 -0.00103
As4 0.00035 -0.00115 0.00041
As5 -0.00066 0.00527 -0.00405
As6 0.00050 0.00112 -0.00044
As7 -0.00135 0.00055 -0.00151
As8 0.00085 0.00257 -0.00036
As9 0.00888 0.03798 -0.27842
As10 0.00088 -0.00100 0.00033
As11 -0.00085 -0.00187 0.00007
As12 -0.00126 -0.00088 -0.00372
Rb1 0.00024 0.00050 0.00035
Rb2 -0.00100 -0.00041 0.00068
Rb3 0.00019 -0.00333 -0.00044
Rb4 0.00014 -0.00657 0.00585
Ag1 0.00132 -0.00017 0.00108
Ag2 -0.00055 0.00074 0.00080
Hg1 -0.00019 0.00025 0.00234
Hg2 -0.00100 -0.00024 0.00085

As9 moved by 0.00084 0.00093 -0.01495
S1 0.00117 0.00218 0.00248
S2 0.00040 -0.00113 -0.00073
S3 0.00066 0.00195 -0.00020
S4 0.00191 0.00177 -0.00118
S5 0.00002 -0.00011 0.00164
S6 -0.00156 0.00167 -0.00124
S7 0.00036 0.00063 -0.00101
S8 -0.00049 -0.00099 0.00169
S9 -0.00195 -0.00042 -0.00248
S10 0.00070 0.00230 -0.00151
S11 0.00028 -0.00053 -0.00243
S12 -0.00175 -0.00055 0.00234
S13 0.00114 0.00070 0.00170
S14 -0.00048 -0.00196 -0.00464
S15 -0.00990 -0.01065 -0.00233
S16 0.00017 0.00044 0.00117
S17 0.00070 -0.00031 0.00231
S18 -0.00037 -0.00037 0.00312
S19 -0.00025 0.00071 -0.00106
S20 0.00177 -0.00037 0.00019
S21 -0.00181 0.00031 -0.00250
S22 -0.00007 0.00009 0.00178
S23 0.04257 0.02726 -0.02257
S24 -0.00003 -0.00273 0.00169
S25 -0.00027 -0.00040 -0.00093
S26 -0.00486 -0.00731 -0.21262
S27 -0.00016 0.00210 -0.00041
S28 0.00712 -0.01224 -0.00724
S29 0.00199 0.00159 0.00143
S30 -0.00109 -0.00040 0.00107
S31 0.00261 -0.00264 -0.00119
S32 -0.00113 0.00088 0.00071
S33 -0.02482 0.03054 -0.01479
S34 -0.00001 0.00070 0.00106
S35 0.00021 -0.00003 -0.00203
S36 -0.00098 -0.00053 -0.00015
K1 -0.00002 -0.00039 0.00063
K2 0.00084 -0.00075 -0.00157
K3 0.00128 -0.00218 -0.00253
K4 -0.00094 0.00377 0.00194
As1 0.00076 -0.00100 0.00049
As2 0.00002 -0.00283 -0.00120
As3 -0.00001 0.00050 -0.00154
As4 0.00012 -0.00264 0.00045
As5 0.00050 -0.00104 0.00488
As6 -0.00043 0.00253 -0.00107
As7 -0.00151 0.00067 -0.00235
As8 -0.00178 0.00183 -0.00305
As9 -0.00996 -0.04147 0.26687
As10 0.00085 0.00084 -0.00220
As11 0.00014 -0.00068 -0.00134
As12 -0.00016 -0.00027 0.00404
Rb1 0.00024 -0.00019 0.00109
Rb2 -0.00101 0.00001 -0.00003
Rb3 0.00073 0.00445 0.00014
Rb4 -0.00093 0.00635 -0.00478
Ag1 0.00129 -0.00022 0.00057
Ag2 -0.00080 -0.00087 0.00076
Hg1 -0.00036 -0.00081 -0.00043
Hg2 -0.00068 0.00226 -0.00093

As10 moved by 0.01500 -0.00005 0.00000
S1 0.00112 0.00201 0.00199
S2 0.00051 -0.00118 -0.00048
S3 0.00086 0.00193 -0.00002
S4 0.00172 0.00127 -0.00061
S5 0.00401 -0.00102 0.00133
S6 -0.00268 0.00041 -0.00108
S7 0.06104 -0.04116 -0.03983
S8 -0.00108 -0.00002 0.01311
S9 -0.00189 -0.00014 -0.00196
S10 0.00011 0.00129 -0.00187
S11 -0.00039 -0.00130 -0.00148
S12 -0.00149 -0.00087 0.00221
S13 0.00057 0.00075 0.00072
S14 -0.00056 -0.00211 -0.00230
S15 0.00180 0.00013 0.00158
S16 -0.00027 0.00067 0.00140
S17 0.00107 -0.00009 0.00170
S18 -0.00010 0.00054 0.00272
S19 -0.00099 0.00221 -0.00042
S20 0.00182 -0.00007 0.00007
S21 -0.00029 -0.00174 -0.00096
S22 -0.00100 -0.00012 0.00030
S23 0.00018 -0.00111 -0.00221
S24 0.00036 -0.00202 0.00088
S25 0.00063 0.00051 0.00097
S26 -0.00018 -0.00095 -0.00169
S27 -0.00053 0.00164 0.00007
S28 -0.00090 -0.00114 0.00320
S29 -0.00003 0.00078 -0.00081
S30 0.01867 -0.00041 0.00118
S31 0.00335 -0.00440 -0.00276
S32 -0.00139 0.00167 0.00050
S33 -0.00155 0.00010 -0.00246
S34 0.07923 0.04338 0.04259
S35 0.00022 0.00044 -0.00176
S36 0.00049 -0.00352 -0.01072
K1 0.00012 -0.00040 0.00056
K2 0.00477 -0.00063 -0.00087
K3 0.00050 -0.00029 0.00014
K4 0.00016 0.00095 0.00136
As1 0.00061 -0.00063 0.00150
As2 0.00238 -0.00347 -0.00182
As3 -0.01289 0.00433 -0.00250
As4 0.00032 -0.00184 0.00048
As5 -0.00004 0.00210 0.00050
As6 0.00496 0.00057 -0.00048
As7 -0.00191 0.00083 -0.00187
As8 0.00080 0.00167 -0.00179
As9 -0.00012 -0.00098 0.00197
As10 -0.15875 0.00014 -0.00482
As11 0.00224 -0.00001 0.00125
As12 -0.00113 -0.00052 0.00023
Rb1 0.00029 0.00012 0.00083
Rb2 -0.00100 -0.00012 0.00026
Rb3 0.00044 0.00056 -0.00008
Rb4 -0.00179 -0.00004 0.00052
Ag1 0.00146 0.00110 0.00106
Ag2 -0.00110 0.00022 0.00014
Hg1 -0.00107 -0.00091 -0.00052
Hg2 -0.00170 0.00091 0.00083

As10 moved by -0.01500 0.00005 0.00000
S1 0.00116 0.00230 0.00235
S2 0.00017 -0.00105 -0.00063
S3 0.00088 0.00197 -0.00001
S4 0.00151 0.00109 -0.00038
S5 -0.00395 0.00009 0.00047
S6 -0.00057 0.00313 -0.00229
S7 -0.06284 0.04550 0.03790
S8 -0.00010 -0.00185 -0.00945
S9 -0.00178 0.00010 -0.00189
S10 0.00139 0.00329 -0.00121
S11 -0.00044 -0.00127 -0.00132
S12 -0.00199 -0.00012 0.00235
S13 0.00076 0.00054 0.00013
S14 -0.00056 -0.00212 -0.00220
S15 0.00115 -0.00259 0.00455
S16 -0.00027 0.00057 0.00135
S17 0.00031 0.00037 0.00203
S18 0.00027 -0.00093 0.00181
S19 0.00051 -0.00104 -0.00193
S20 0.00163 -0.00050 0.00015
S21 -0.00029 -0.00167 -0.00100
S22 0.00018 0.00047 0.00077
S23 0.00026 -0.00159 -0.00273
S24 0.00017 -0.00208 0.00053
S25 0.00019 0.00047 0.00117
S26 -0.00016 -0.00096 -0.00163
S27 -0.00056 0.00177 -0.00006
S28 -0.00017 0.00150 0.00071
S29 0.00227 0.00140 0.00028
S30 -0.02094 0.00013 -0.00387
S31 0.00054 -0.00046 0.00033
S32 0.00080 0.00086 0.00174
S33 -0.00146 0.00017 -0.00198
S34 -0.07530 -0.03903 -0.03932
S35 0.00027 0.00036 -0.00166
S36 -0.00218 0.00300 0.01000
K1 -0.00007 -0.00026 0.00051
K2 -0.00329 -0.00062 -0.00055
K3 0.00145 -0.00040 0.00130
K4 0.00011 0.00077 0.00136
As1 0.00062 -0.00067 0.00118
As2 -0.00253 -0.00232 0.00009
As3 0.01290 -0.00377 -0.00004
As4 0.00014 -0.00197 0.00036
As5 -0.00007 0.00201 0.00044
As6 -0.00487 0.00304 -0.00102
As7 -0.00096 0.00038 -0.00199
As8 -0.00173 0.00266 -0.00162
As9 -0.00041 -0.00090 0.00192
As10 0.15885 -0.00670 0.00051
As11 -0.00289 -0.00254 -0.00254
As12 -0.00027 -0.00060 0.00005
Rb1 0.00019 0.00019 0.00062
Rb2 -0.00101 -0.00030 0.00037
Rb3 0.00049 0.00064 -0.00020
Rb4 0.00102 -0.00036 0.00061
Ag1 0.00117 -0.00149 0.00058
Ag2 -0.00026 -0.00035 0.00144
Hg1 0.00056 0.00054 0.00247
Hg2 0.00002 0.00114 -0.00094

As10 moved by -0.00301 0.01469 0.00000
S1 0.00098 0.00193 0.00123
S2 0.00061 -0.00142 0.00026
S3 0.00085 0.00183 -0.00009
S4 0.00169 0.00134 -0.00052
S5 -0.00112 -0.00387 0.00412
S6 -0.00201 0.00181 -0.00232
S7 -0.05602 0.06182 0.04872
S8 -0.00365 0.00819 -0.01628
S9 -0.00199 0.00023 -0.00198
S10 0.00050 0.00146 -0.00182
S11 -0.00043 -0.00169 -0.00141
S12 -0.00159 -0.00090 0.00180
S13 0.00075 0.00025 0.00099
S14 -0.00058 -0.00250 -0.00260
S15 0.00202 -0.00172 0.00361
S16 -0.00039 0.00044 0.00140
S17 0.00079 -0.00106 0.00179
S18 0.00099 -0.00152 0.00234
S19 0.00111 -0.00159 -0.00253
S20 0.00116 -0.00094 -0.00024
S21 -0.00023 -0.00212 -0.00097
S22 -0.00181 -0.00020 -0.00110
S23 0.00017 -0.00137 -0.00289
S24 -0.00069 -0.00082 -0.00015
S25 0.00041 0.00135 0.00135
S26 -0.00011 -0.00079 -0.00079
S27 -0.00057 0.00190 -0.00007
S28 -0.00111 0.00074 0.00140
S29 0.00131 0.00332 0.00068
S30 -0.00662 0.04568 -0.05625
S31 -0.00252 0.00140 0.00137
S32 0.00173 0.00198 0.00220
S33 -0.00153 0.00017 -0.00245
S34 0.02547 0.03124 0.02363
S35 0.00031 0.00042 -0.00171
S36 0.00219 0.00551 -0.00893
K1 0.00002 -0.00018 0.00092
K2 -0.00016 -0.00384 -0.00014
K3 0.00099 -0.00154 -0.00012
K4 0.00011 0.00048 0.00142
As1 0.00069 -0.00103 0.00069
As2 -0.00144 0.00114 0.00036
As3 0.00447 0.00897 -0.00004
As4 0.00051 -0.00159 0.00126
As5 -0.00007 0.00267 0.00059
As6 0.00198 0.00385 -0.00182
As7 -0.00107 0.00246 -0.00174
As8 -0.00095 0.00211 -0.00243
As9 -0.00030 -0.00093 0.00104
As10 0.03714 -0.17089 0.00194
As11 -0.00069 -0.00610 -0.00326
As12 -0.00063 -0.00090 -0.00019
Rb1 0.00034 0.00096 0.00039
Rb2 -0.00107 0.00079 0.00024
Rb3 0.00046 0.00083 -0.00008
Rb4 -0.00003 -0.00225 0.00312
Ag1 0.00153 0.00039 0.00187
Ag2 -0.00093 -0.00040 0.00061
Hg1 0.00020 0.01239 -0.00004
Hg2 -0.00122 0.00211 0.00361

As10 moved by 0.00301 -0.01469 0.00000
S1 0.00130 0.00238 0.00312
S2 0.00007 -0.00080 -0.00137
S3 0.00088 0.00207 0.00006
S4 0.00154 0.00102 -0.00047
S5 0.00115 0.00297 -0.00233
S6 -0.00124 0.00174 -0.00103
S7 0.05283 -0.05709 -0.05035
S8 0.00231 -0.00986 0.01996
S9 -0.00167 -0.00027 -0.00187
S10 0.00099 0.00312 -0.00126
S11 -0.00040 -0.00087 -0.00140
S12 -0.00189 -0.00008 0.00276
S13 0.00058 0.00104 -0.00013
S14 -0.00054 -0.00173 -0.00190
S15 0.00093 -0.00075 0.00254
S16 -0.00015 0.00080 0.00135
S17 0.00059 0.00133 0.00195
S18 -0.00086 0.00115 0.00223
S19 -0.00158 0.00275 0.00018
S20 0.00228 0.00037 0.00046
S21 -0.00035 -0.00129 -0.00100
S22 0.00103 0.00055 0.00216
S23 0.00027 -0.00133 -0.00204
S24 0.00123 -0.00329 0.00157
S25 0.00041 -0.00037 0.00079
S26 -0.00023 -0.00112 -0.00253
S27 -0.00052 0.00150 0.00009
S28 0.00003 -0.00038 0.00250
S29 0.00094 -0.00113 -0.00123
S30 0.00426 -0.04686 0.05615
S31 0.00647 -0.00628 -0.00385
S32 -0.00231 0.00055 0.00003
S33 -0.00148 0.00010 -0.00199
S34 -0.02468 -0.02970 -0.02172
S35 0.00018 0.00038 -0.00171
S36 -0.00394 -0.00598 0.00839
K1 0.00003 -0.00048 0.00016
K2 0.00165 0.00263 -0.00136
K3 0.00096 0.00085 0.00158
K4 0.00016 0.00124 0.00130
As1 0.00054 -0.00026 0.00199
As2 0.00128 -0.00690 -0.00209
As3 -0.00427 -0.00831 -0.00254
As4 -0.00004 -0.00222 -0.00043
As5 -0.00004 0.00144 0.00036
As6 -0.00193 -0.00024 0.00028
As7 -0.00179 -0.00125 -0.00213
As8 0.00001 0.00221 -0.00096
As9 -0.00023 -0.00095 0.00286
As10 -0.03240 0.16753 -0.00786
As11 0.00001 0.00357 0.00201
As12 -0.00076 -0.00021 0.00046
Rb1 0.00014 -0.00066 0.00106
Rb2 -0.00094 -0.00121 0.00040
Rb3 0.00046 0.00037 -0.00020
Rb4 -0.00072 0.00188 -0.00196
Ag1 0.00109 -0.00079 -0.00024
Ag2 -0.00043 0.00026 0.00097
Hg1 -0.00076 -0.01309 0.00198
Hg2 -0.00046 -0.00008 -0.00375

As10 moved by -0.00084 -0.00093 0.01495
S1 0.00095 0.00201 0.00280
S2 0.00037 -0.00110 -0.00094
S3 0.00077 0.00190 -0.00002
S4 0.00160 0.00107 -0.00054
S5 -0.00063 -0.00063 0.00103
S6 -0.00251 0.00507 -0.00257
S7 -0.03459 0.03757 0.03500
S8 0.00659 -0.01565 0.00230
S9 -0.00178 -0.00012 -0.00208
S10 0.00046 0.00209 -0.00185
S11 -0.00041 -0.00101 -0.00149
S12 -0.00158 0.00001 0.00218
S13 0.00087 0.00263 0.00041
S14 -0.00059 -0.00217 -0.00302
S15 0.00117 -0.00189 0.00227
S16 -0.00012 0.00055 0.00133
S17 0.00053 -0.00019 0.00236
S18 -0.00463 0.00125 0.00797
S19 0.00047 -0.00018 -0.00174
S20 0.00191 0.00007 0.00000
S21 -0.00027 -0.00145 -0.00108
S22 -0.00040 0.00161 0.00279
S23 0.00036 -0.00090 -0.00246
S24 -0.00032 -0.00254 0.00078
S25 0.00026 -0.00014 0.00024
S26 -0.00030 -0.00129 -0.00286
S27 -0.00051 0.00164 -0.00012
S28 -0.00059 -0.00040 0.00111
S29 0.00101 0.00232 -0.00105
S30 0.00198 -0.04703 0.14800
S31 0.00230 -0.00191 0.00053
S32 0.00044 0.00034 0.00039
S33 -0.00144 0.00061 -0.00222
S34 0.03446 0.02596 0.03068
S35 0.00022 0.00028 -0.00185
S36 -0.01232 -0.01429 0.00312
K1 0.00001 -0.00027 0.00007
K2 0.00011 -0.00040 -0.00160
K3 0.00084 -0.00098 0.00165
K4 0.00016 0.00092 0.00230
As1 0.00062 -0.00043 0.00152
As2 -0.00066 -0.00292 0.00262
As3 -0.00001 0.00105 0.00093
As4 0.00013 -0.00188 -0.00024
As5 0.00000 0.00185 0.00129
As6 0.00099 0.00230 -0.00480
As7 -0.00147 0.00014 -0.00310
As8 -0.00060 0.00150 -0.00070
As9 -0.00011 -0.00014 0.00333
As10 0.00697 0.01719 -0.22083
As11 0.00101 -0.00295 0.00120
As12 -0.00067 -0.00069 0.00122
Rb1 0.00026 0.00028 0.00092
Rb2 -0.00104 -0.00075 0.00017
Rb3 0.00044 0.00065 0.00055
Rb4 -0.00036 0.00232 0.00224
Ag1 0.00180 -0.00031 0.00072
Ag2 -0.00064 -0.00039 0.00087
Hg1 -0.00155 -0.01388 -0.01056
Hg2 0.00002 0.00368 0.00086

As10 moved by 0.00084 0.00093 -0.01495
S1 0.00133 0.00230 0.00156
S2 0.00030 -0.00111 -0.00019
S3 0.00097 0.00200 -0.00001
S4 0.00163 0.00129 -0.00045
S5 0.00069 -0.00024 0.00072
S6 -0.00070 -0.00156 -0.00081
S7 0.03475 -0.03573 -0.03835
S8 -0.00756 0.01365 0.00151
S9 -0.00188 0.00007 -0.00177
S10 0.00103 0.00251 -0.00122
S11 -0.00042 -0.00154 -0.00132
S12 -0.00191 -0.00100 0.00238
S13 0.00046 -0.00140 0.00051
S14 -0.00053 -0.00205 -0.00148
S15 0.00179 -0.00056 0.00386
S16 -0.00042 0.00069 0.00141
S17 0.00085 0.00047 0.00137
S18 0.00477 -0.00162 -0.00341
S19 -0.00094 0.00136 -0.00061
S20 0.00154 -0.00064 0.00022
S21 -0.00031 -0.00196 -0.00088
S22 -0.00029 -0.00113 -0.00166
S23 0.00008 -0.00180 -0.00248
S24 0.00087 -0.00158 0.00059
S25 0.00055 0.00111 0.00188
S26 -0.00005 -0.00062 -0.00046
S27 -0.00058 0.00177 0.00013
S28 -0.00049 0.00076 0.00279
S29 0.00124 -0.00015 0.00051
S30 -0.00400 0.04153 -0.14206
S31 0.00143 -0.00277 -0.00290
S32 -0.00102 0.00218 0.00184
S33 -0.00157 -0.00034 -0.00222
S34 -0.03458 -0.02487 -0.02924
S35 0.00027 0.00051 -0.00157
S36 0.01043 0.01377 -0.00372
K1 0.00004 -0.00039 0.00101
K2 0.00137 -0.00079 0.00008
K3 0.00112 0.00031 -0.00019
K4 0.00011 0.00079 0.00042
As1 0.00061 -0.00085 0.00117
As2 0.00050 -0.00286 -0.00435
As3 0.00007 -0.00050 -0.00351
As4 0.00032 -0.00193 0.00107
As5 -0.00012 0.00225 -0.00035
As6 -0.00089 0.00129 0.00334
As7 -0.00139 0.00107 -0.00076
As8 -0.00034 0.00280 -0.00271
As9 -0.00042 -0.00174 0.00057
As10 -0.00499 -0.01272 0.21110
As11 -0.00172 0.00046 -0.00246
As12 -0.00073 -0.00042 -0.00094
Rb1 0.00022 0.00001 0.00053
Rb2 -0.00097 0.00032 0.00047
Rb3 0.00048 0.00055 -0.00083
Rb4 -0.00041 -0.00265 -0.00107
Ag1 0.00080 -0.00011 0.00090
Ag2 -0.00071 0.00025 0.00071
Hg1 0.00098 0.01321 0.01235
Hg2 -0.00169 -0.00169 -0.00099

As11 moved by 0.01500 -0.00005 0.00000
S1 0.00112 0.00220 0.00224
S2 0.00024 0.00033 -0.00115
S3 0.00096 0.00226 0.00012
S4 0.00156 0.00152 -0.00041
S5 -0.00051 -0.00026 0.00084
S6 -0.00136 0.00179 -0.00170
S7 -0.00025 0.00084 -0.00075
S8 -0.00085 -0.00073 0.00154
S9 -0.00121 0.00048 -0.00295
S10 0.00042 0.00309 -0.00168
S11 -0.00047 -0.00122 -0.00117
S12 -0.00149 -0.00056 0.00174
S13 0.00058 0.00078 0.00051
S14 -0.00047 -0.00163 -0.00160
S15 0.00143 -0.00118 0.00314
S16 -0.00025 0.00054 0.00124
S17 -0.00023 0.00324 -0.00174
S18 0.00098 -0.00210 0.00487
S19 0.00026 0.00043 -0.00165
S20 0.00182 -0.00066 -0.00002
S21 -0.00045 -0.00159 -0.00108
S22 0.00154 0.00249 -0.00046
S23 0.00042 -0.00119 -0.00251
S24 0.07498 -0.02154 -0.05457
S25 0.00038 0.00046 0.00095
S26 -0.00027 -0.00115 -0.00116
S27 -0.00051 0.00162 0.00007
S28 -0.00052 0.00041 0.00198
S29 0.02596 -0.01002 0.02007
S30 -0.00172 0.00003 -0.00205
S31 0.00539 -0.00270 -0.01036
S32 0.04039 0.02784 0.03149
S33 -0.00152 0.00001 -0.00203
S34 -0.00086 0.00059 0.00082
S35 -0.00039 -0.00025 -0.00102
S36 -0.00216 -0.00016 -0.00091
K1 0.00003 -0.00040 0.00063
K2 0.00035 -0.00076 -0.00111
K3 0.00488 -0.00015 0.00114
K4 -0.00242 0.00134 0.00139
As1 0.00131 -0.00097 0.00195
As2 -0.00098 -0.00267 -0.00095
As3 0.00503 0.00038 -0.00067
As4 0.00037 -0.00207 0.00046
As5 0.00071 0.00186 -0.00024
As6 -0.00714 0.00374 -0.00294
As7 -0.00153 0.00071 0.00089
As8 -0.00047 0.00200 -0.00179
As9 -0.00086 -0.00095 0.00143
As10 0.00343 0.00010 0.00060
As11 -0.14968 0.00799 0.00619
As12 -0.00056 -0.00053 0.00018
Rb1 0.00015 -0.00004 0.00067
Rb2 -0.00103 0.00001 0.00019
Rb3 0.00216 0.00011 -0.00042
Rb4 -0.00033 -0.00012 0.00059
Ag1 0.00125 -0.00033 0.00072
Ag2 -0.00074 -0.00120 -0.00180
Hg1 0.00128 -0.00030 0.00048
Hg2 0.00184 -0.01175 0.01177

As11 moved by -0.01500 0.00005 0.00000
S1 0.00116 0.00211 0.00209
S2 0.00044 -0.00254 0.00002
S3 0.00077 0.00164 -0.00015
S4 0.00167 0.00085 -0.00058
S5 0.00057 -0.00065 0.00096
S6 -0.00186 0.00169 -0.00164
S7 0.00090 0.00066 -0.00262
S8 -0.00020 -0.00116 0.00224
S9 -0.00245 -0.00053 -0.00090
S10 0.00106 0.00149 -0.00140
S11 -0.00036 -0.00134 -0.00164
S12 -0.00199 -0.00044 0.00281
S13 0.00076 0.00052 0.00034
S14 -0.00065 -0.00259 -0.00287
S15 0.00154 -0.00128 0.00299
S16 -0.00029 0.00070 0.00150
S17 0.00160 -0.00302 0.00544
S18 -0.00083 0.00171 -0.00030
S19 -0.00071 0.00072 -0.00071
S20 0.00162 0.00007 0.00024
S21 -0.00013 -0.00182 -0.00088
S22 -0.00228 -0.00213 0.00154
S23 0.00002 -0.00151 -0.00242
S24 -0.07044 0.01522 0.05296
S25 0.00044 0.00052 0.00117
S26 -0.00009 -0.00076 -0.00219
S27 -0.00058 0.00180 -0.00005
S28 -0.00056 -0.00005 0.00192
S29 -0.02343 0.01195 -0.02046
S30 -0.00054 -0.00065 -0.00015
S31 -0.00173 -0.00228 0.00808
S32 -0.04309 -0.02744 -0.03052
S33 -0.00149 0.00027 -0.00241
S34 0.00074 0.00063 0.00079
S35 0.00088 0.00105 -0.00241
S36 0.00032 -0.00041 0.00031
K1 0.00002 -0.00026 0.00046
K2 0.00113 -0.00048 -0.00038
K3 -0.00292 -0.00050 0.00026
K4 0.00267 0.00040 0.00137
As1 -0.00009 -0.00033 0.00074
As2 0.00082 -0.00303 -0.00079
As3 -0.00503 0.00028 -0.00189
As4 0.00009 -0.00174 0.00039
As5 -0.00083 0.00226 0.00117
As6 0.00722 -0.00005 0.00141
As7 -0.00133 0.00053 -0.00475
As8 -0.00047 0.00232 -0.00161
As9 0.00034 -0.00092 0.00249
As10 -0.00169 -0.00027 -0.00246
As11 0.14692 -0.00583 -0.00346
As12 -0.00083 -0.00058 0.00010
Rb1 0.00033 0.00034 0.00077
Rb2 -0.00098 -0.00042 0.00045
Rb3 -0.00123 0.00110 0.00016
Rb4 -0.00043 -0.00025 0.00057
Ag1 0.00136 -0.00006 0.00092
Ag2 -0.00067 0.00101 0.00335
Hg1 -0.00183 -0.00021 0.00137
Hg2 -0.00337 0.01371 -0.01177

As11 moved by -0.00301 0.01469 0.00000
S1 0.00107 0.00175 0.00178
S2 0.00012 -0.00208 0.00010
S3 0.00078 0.00136 -0.00005
S4 0.00157 0.00094 -0.00071
S5 -0.00042 -0.00188 0.00028
S6 -0.00177 0.00129 -0.00201
S7 -0.00079 0.00188 -0.00313
S8 0.00088 0.00047 0.00530
S9 -0.00168 -0.00063 -0.00105
S10 0.00062 0.00123 -0.00191
S11 -0.00046 -0.00160 -0.00154
S12 -0.00167 -0.00072 0.00217
S13 0.00066 0.00043 0.00163
S14 -0.00068 -0.00283 -0.00418
S15 0.00149 -0.00096 0.00315
S16 -0.00033 0.00007 0.00139
S17 0.00067 -0.00115 0.00334
S18 -0.00155 -0.00157 0.00481
S19 0.00031 -0.00068 -0.00198
S20 0.00146 -0.00091 -0.00011
S21 -0.00010 -0.00214 -0.00108
S22 0.00108 -0.00078 0.00346
S23 0.00010 -0.00117 -0.00242
S24 -0.03497 0.02584 0.03195
S25 0.00041 0.00074 0.00181
S26 -0.00006 -0.00043 -0.00181
S27 -0.00051 0.00162 -0.00030
S28 -0.00048 0.00018 0.00177
S29 -0.01828 0.08255 -0.07454
S30 -0.00086 0.00296 -0.00038
S31 0.00398 -0.00032 -0.00948
S32 0.02000 0.02890 0.02546
S33 -0.00160 0.00041 -0.00229
S34 0.00150 0.00126 0.00065
S35 -0.00011 0.00094 -0.00227
S36 -0.00290 0.00090 0.00120
K1 0.00006 0.00006 0.00041
K2 0.00069 -0.00186 -0.00142
K3 -0.00079 -0.00398 0.00040
K4 0.00092 -0.00253 0.00368
As1 0.00012 -0.00044 0.00067
As2 -0.00060 -0.00041 0.00034
As3 0.00087 0.00319 -0.00073
As4 0.00028 -0.00104 0.00041
As5 -0.00014 0.00279 0.00221
As6 0.00016 0.00728 -0.00138
As7 -0.00117 0.00229 -0.00335
As8 -0.00040 0.00174 -0.00221
As9 0.00035 -0.00086 0.00150
As10 0.00157 -0.00474 -0.00315
As11 0.03567 -0.16064 0.02300
As12 -0.00069 -0.00066 -0.00058
Rb1 0.00032 0.00133 0.00074
Rb2 -0.00106 0.00046 0.00016
Rb3 0.00028 0.00168 0.00130
Rb4 -0.00034 -0.00050 0.00060
Ag1 0.00155 0.00000 0.00132
Ag2 0.00209 0.00830 0.00160
Hg1 -0.00097 -0.00027 -0.00212
Hg2 -0.00624 0.01298 -0.00243

As11 moved by 0.00301 -0.01469 0.00000
S1 0.00121 0.00255 0.00256
S2 0.00055 -0.00017 -0.00120
S3 0.00095 0.00253 0.00002
S4 0.00166 0.00142 -0.00029
S5 0.00048 0.00096 0.00148
S6 -0.00146 0.00218 -0.00133
S7 0.00143 -0.00037 -0.00028
S8 -0.00190 -0.00234 -0.00149
S9 -0.00199 0.00058 -0.00279
S10 0.00086 0.00333 -0.00118
S11 -0.00038 -0.00097 -0.00126
S12 -0.00181 -0.00028 0.00239
S13 0.00068 0.00086 -0.00075
S14 -0.00044 -0.00140 -0.00035
S15 0.00147 -0.00150 0.00299
S16 -0.00022 0.00117 0.00135
S17 0.00072 0.00132 0.00042
S18 0.00170 0.00116 -0.00021
S19 -0.00075 0.00182 -0.00039
S20 0.00199 0.00032 0.00032
S21 -0.00047 -0.00128 -0.00088
S22 -0.00181 0.00111 -0.00232
S23 0.00034 -0.00152 -0.00252
S24 0.03736 -0.03056 -0.03187
S25 0.00041 0.00025 0.00034
S26 -0.00028 -0.00146 -0.00152
S27 -0.00058 0.00179 0.00031
S28 -0.00060 0.00019 0.00212
S29 0.01983 -0.07682 0.06973
S30 -0.00140 -0.00355 -0.00180
S31 -0.00019 -0.00459 0.00707
S32 -0.02170 -0.02712 -0.02375
S33 -0.00141 -0.00013 -0.00214
S34 -0.00160 -0.00003 0.00095
S35 0.00060 -0.00014 -0.00116
S36 0.00098 -0.00141 -0.00177
K1 -0.00001 -0.00071 0.00067
K2 0.00079 0.00061 -0.00008
K3 0.00272 0.00323 0.00106
K4 -0.00065 0.00420 -0.00093
As1 0.00111 -0.00086 0.00199
As2 0.00044 -0.00527 -0.00207
As3 -0.00081 -0.00254 -0.00176
As4 0.00018 -0.00275 0.00042
As5 0.00002 0.00134 -0.00123
As6 -0.00016 -0.00357 -0.00016
As7 -0.00169 -0.00103 -0.00055
As8 -0.00054 0.00256 -0.00119
As9 -0.00086 -0.00103 0.00240
As10 0.00016 0.00450 0.00124
As11 -0.03650 0.15600 -0.01810
As12 -0.00071 -0.00046 0.00085
Rb1 0.00016 -0.00101 0.00071
Rb2 -0.00095 -0.00087 0.00047
Rb3 0.00065 -0.00045 -0.00153
Rb4 -0.00042 0.00012 0.00056
Ag1 0.00106 -0.00039 0.00032
Ag2 -0.00344 -0.00834 -0.00009
Hg1 0.00043 -0.00024 0.00395
Hg2 0.00477 -0.01097 0.00224

As11 moved by -0.00084 -0.00093 0.01495
S1 0.00108 0.00207 0.00136
S2 0.00101 0.00122 -0.00270
S3 0.00075 0.00200 -0.00019
S4 0.00180 0.00135 -0.00071
S5 -0.00026 -0.00013 0.00478
S6 -0.00181 0.00110 -0.00170
S7 0.00011 0.00037 0.00295
S8 -0.00360 -0.00096 0.00196
S9 -0.00231 -0.00059 -0.00238
S10 0.00109 0.00147 -0.00129
S11 -0.00027 -0.00137 -0.00161
S12 -0.00170 -0.00076 0.00249
S13 0.00065 0.00079 0.00005
S14 -0.00057 -0.00235 -0.00262
S15 0.00148 -0.00132 0.00287
S16 -0.00028 0.00073 0.00126
S17 0.00064 -0.00318 0.00427
S18 0.00014 -0.00028 0.00314
S19 -0.00031 -0.00070 -0.00142
S20 0.00142 -0.00047 0.00010
S21 -0.00036 -0.00178 -0.00104
S22 -0.00021 0.00063 0.00132
S23 0.00048 -0.00125 -0.00272
S24 -0.05473 0.01821 0.06061
S25 0.00041 0.00031 -0.00008
S26 -0.00073 -0.00122 -0.00118
S27 -0.00063 0.00191 -0.00033
S28 -0.00057 0.00022 0.00185
S29 0.02141 -0.06485 0.10584
S30 -0.00111 0.00068 -0.00213
S31 -0.00957 -0.01605 -0.00212
S32 0.03461 0.03144 0.04481
S33 -0.00147 0.00003 -0.00232
S34 -0.00035 -0.00009 0.00202
S35 0.00028 -0.00158 -0.00104
S36 0.00085 -0.00149 0.00024
K1 0.00003 -0.00045 0.00114
K2 0.00068 -0.00125 0.00019
K3 0.00103 -0.00048 0.00054
K4 0.00028 0.00268 0.00556
As1 0.00128 0.00012 0.00282
As2 -0.00054 -0.00116 -0.00116
As3 0.00041 0.00432 -0.00771
As4 0.00044 -0.00190 0.00118
As5 -0.00026 0.00212 0.00069
As6 -0.00241 0.00325 -0.00099
As7 -0.00118 0.00139 -0.00402
As8 -0.00053 0.00227 -0.00143
As9 -0.00092 -0.00138 0.00266
As10 0.00255 -0.00213 0.00089
As11 0.01207 0.02836 -0.21111
As12 -0.00063 0.00004 0.00099
Rb1 0.00038 0.00005 0.00051
Rb2 -0.00103 -0.00008 0.00053
Rb3 0.00004 -0.00002 -0.00030
Rb4 -0.00040 -0.00008 0.00140
Ag1 0.00156 0.00001 0.00159
Ag2 -0.00362 -0.00509 -0.00293
Hg1 0.00035 -0.00103 0.00089
Hg2 0.00304 0.00630 -0.00633

As11 moved by 0.00084 0.00093 -0.01495
S1 0.00120 0.00224 0.00296
S2 -0.00034 -0.00345 0.00159
S3 0.00099 0.00189 0.00016
S4 0.00143 0.00101 -0.00028
S5 0.00034 -0.00080 -0.00294
S6 -0.00143 0.00238 -0.00165
S7 0.00058 0.00117 -0.00616
S8 0.00231 -0.00112 0.00164
S9 -0.00135 0.00055 -0.00148
S10 0.00039 0.00309 -0.00179
S11 -0.00056 -0.00120 -0.00120
S12 -0.00178 -0.00024 0.00206
S13 0.00068 0.00050 0.00080
S14 -0.00055 -0.00188 -0.00191
S15 0.00148 -0.00114 0.00326
S16 -0.00026 0.00050 0.00148
S17 0.00074 0.00342 -0.00052
S18 0.00000 -0.00014 0.00146
S19 -0.00014 0.00183 -0.00094
S20 0.00203 -0.00013 0.00012
S21 -0.00022 -0.00163 -0.00093
S22 -0.00053 -0.00024 -0.00023
S23 -0.00004 -0.00145 -0.00221
S24 0.05726 -0.02321 -0.05992
S25 0.00041 0.00067 0.00220
S26 0.00039 -0.00068 -0.00215
S27 -0.00045 0.00151 0.00035
S28 -0.00052 0.00014 0.00204
S29 -0.02027 0.07190 -0.11035
S30 -0.00116 -0.00128 -0.00006
S31 0.01344 0.01119 -0.00018
S32 -0.03550 -0.02911 -0.04262
S33 -0.00155 0.00024 -0.00212
S34 0.00020 0.00133 -0.00038
S35 0.00021 0.00239 -0.00240
S36 -0.00258 0.00085 -0.00088
K1 0.00002 -0.00021 -0.00005
K2 0.00079 0.00000 -0.00167
K3 0.00093 -0.00026 0.00091
K4 -0.00002 -0.00102 -0.00294
As1 -0.00006 -0.00142 -0.00015
As2 0.00037 -0.00453 -0.00059
As3 -0.00034 -0.00367 0.00508
As4 0.00003 -0.00189 -0.00033
As5 0.00015 0.00200 0.00028
As6 0.00241 0.00048 -0.00056
As7 -0.00168 -0.00014 0.00013
As8 -0.00041 0.00204 -0.00196
As9 0.00041 -0.00050 0.00125
As10 -0.00078 0.00190 -0.00276
As11 -0.01327 -0.03448 0.21465
As12 -0.00077 -0.00116 -0.00070
Rb1 0.00011 0.00027 0.00093
Rb2 -0.00098 -0.00033 0.00010
Rb3 0.00089 0.00125 0.00005
Rb4 -0.00037 -0.00029 -0.00023
Ag1 0.00105 -0.00040 0.00006
Ag2 0.00227 0.00499 0.00449
Hg1 -0.00088 0.00051 0.00096
Hg2 -0.00474 -0.00423 0.00618

As12 moved by 0.01500 -0.00005 0.00000
S1 0.00061 0.00219 0.00199
S2 0.00496 -0.00152 -0.00084
S3 -0.00038 0.00320 -0.00070
S4 0.08401 0.05119 -0.02096
S5 0.00004 -0.00033 0.00070
S6 -0.00161 0.00166 -0.00167
S7 0.00040 0.00104 -0.00193
S8 -0.00023 -0.00115 0.00188
S9 -0.00620 -0.00720 0.00859
S10 0.00073 0.00227 -0.00143
S11 -0.00026 -0.00141 -0.00146
S12 -0.00179 -0.00058 0.00228
S13 0.00063 0.00080 0.00046
S14 -0.00058 -0.00200 -0.00218
S15 0.00119 -0.00113 0.00237
S16 -0.00039 0.00065 0.00156
S17 0.00071 0.00008 0.00189
S18 0.00008 -0.00020 0.00227
S19 -0.00020 0.00054 -0.00120
S20 0.00174 -0.00027 0.00010
S21 -0.00019 -0.00151 -0.00128
S22 -0.00031 0.00021 0.00061
S23 -0.00010 -0.00204 -0.00182
S24 0.00031 -0.00208 0.00074
S25 0.02424 -0.00031 -0.00527
S26 -0.00087 -0.00059 -0.00247
S27 0.04535 -0.04188 0.01307
S28 -0.00041 0.00025 0.00202
S29 0.00109 0.00106 -0.00019
S30 -0.00082 -0.00015 -0.00110
S31 0.00194 -0.00241 -0.00121
S32 -0.00029 0.00132 0.00111
S33 -0.00156 0.00058 -0.00245
S34 0.00006 0.00033 0.00103
S35 -0.00105 0.00721 -0.00796
S36 -0.00059 -0.00029 0.00008
K1 -0.00147 0.00048 0.00034
K2 0.00117 -0.00070 -0.00087
K3 0.00162 -0.00047 0.00081
K4 -0.00074 0.00051 0.00167
As1 -0.01132 0.00144 0.00158
As2 -0.00011 -0.00279 -0.00083
As3 -0.00044 0.00031 -0.00129
As4 0.00320 -0.00413 0.00167
As5 0.00000 0.00176 0.00059
As6 0.00000 0.00183 -0.00075
As7 -0.00142 0.00062 -0.00192
As8 -0.00027 0.00188 -0.00148
As9 0.00174 -0.00057 0.00154
As10 0.00044 -0.00010 -0.00093
As11 -0.00021 -0.00124 -0.00056
As12 -0.14269 -0.00701 0.00934
Rb1 0.00047 -0.00002 0.00046
Rb2 -0.00103 -0.00029 0.00043
Rb3 0.00046 0.00051 -0.00013
Rb4 0.00094 -0.00008 0.00114
Ag1 0.00132 -0.00014 0.00089
Ag2 -0.00086 -0.00006 0.00093
Hg1 -0.00023 -0.00034 0.00088
Hg2 -0.00084 0.00104 -0.00012

As12 moved by -0.01500 0.00005 0.00000
S1 0.00167 0.00213 0.00234
S2 -0.00427 -0.00077 -0.00032
S3 0.00208 0.00074 0.00065
S4 -0.07654 -0.04567 0.02018
S5 0.00002 -0.00057 0.00108
S6 -0.00162 0.00182 -0.00169
S7 0.00026 0.00047 -0.00141
S8 -0.00084 -0.00079 0.00188
S9 0.00269 0.00709 -0.01225
S10 0.00075 0.00230 -0.00166
S11 -0.00057 -0.00116 -0.00135
S12 -0.00169 -0.00041 0.00227
S13 0.00070 0.00050 0.00039
S14 -0.00054 -0.00222 -0.00233
S15 0.00178 -0.00132 0.00379
S16 -0.00013 0.00059 0.00118
S17 0.00068 0.00018 0.00185
S18 0.00006 -0.00019 0.00229
S19 -0.00025 0.00061 -0.00116
S20 0.00171 -0.00032 0.00012
S21 -0.00039 -0.00190 -0.00069
S22 -0.00046 0.00014 0.00046
S23 0.00055 -0.00070 -0.00314
S24 0.00023 -0.00203 0.00066
S25 -0.02344 0.00143 0.00832
S26 0.00048 -0.00132 -0.00083
S27 -0.04820 0.04777 -0.01305
S28 -0.00067 0.00011 0.00189
S29 0.00116 0.00114 -0.00036
S30 -0.00145 -0.00048 -0.00109
S31 0.00191 -0.00241 -0.00120
S32 -0.00029 0.00121 0.00113
S33 -0.00147 -0.00030 -0.00200
S34 -0.00018 0.00089 0.00059
S35 0.00146 -0.00635 0.00473
S36 -0.00126 -0.00028 -0.00067
K1 0.00150 -0.00118 0.00074
K2 0.00031 -0.00052 -0.00060
K3 0.00034 -0.00022 0.00065
K4 0.00101 0.00127 0.00099
As1 0.01245 -0.00274 0.00103
As2 -0.00006 -0.00293 -0.00089
As3 0.00048 0.00028 -0.00127
As4 -0.00272 0.00025 -0.00077
As5 -0.00012 0.00234 0.00037
As6 0.00007 0.00184 -0.00077
As7 -0.00145 0.00060 -0.00195
As8 -0.00067 0.00243 -0.00191
As9 -0.00219 -0.00133 0.00238
As10 0.00130 -0.00007 -0.00094
As11 -0.00048 -0.00131 -0.00071
As12 0.13885 0.00020 -0.01040
Rb1 0.00001 0.00033 0.00099
Rb2 -0.00098 -0.00013 0.00021
Rb3 0.00047 0.00069 -0.00015
Rb4 -0.00170 -0.00026 -0.00001
Ag1 0.00129 -0.00025 0.00076
Ag2 -0.00049 -0.00010 0.00063
Hg1 -0.00031 -0.00017 0.00099
Hg2 -0.00083 0.00101 0.00002

As12 moved by -0.00301 0.01469 0.00000
S1 0.00124 0.00204 0.00229
S2 -0.00169 -0.00290 -0.00360
S3 0.00057 0.00155 -0.00031
S4 0.03564 0.04010 -0.01391
S5 0.00001 -0.00008 -0.00015
S6 -0.00162 0.00164 -0.00233
S7 0.00049 0.00105 -0.00167
S8 -0.00066 -0.00107 0.00203
S9 -0.00486 0.00084 0.00688
S10 0.00069 0.00209 -0.00192
S11 -0.00047 -0.00156 -0.00103
S12 -0.00163 -0.00026 0.00213
S13 0.00081 0.00029 -0.00055
S14 -0.00060 -0.00281 -0.00233
S15 0.00231 -0.00186 0.00373
S16 -0.00002 0.00026 0.00119
S17 0.00074 -0.00014 0.00180
S18 0.00015 -0.00012 0.00201
S19 -0.00016 0.00032 -0.00142
S20 0.00174 -0.00025 0.00000
S21 0.00005 -0.00225 -0.00075
S22 -0.00036 0.00013 0.00039
S23 0.00126 -0.00133 -0.00240
S24 0.00020 -0.00192 0.00086
S25 -0.00483 0.02501 -0.01343
S26 -0.00068 -0.00028 -0.00094
S27 -0.05846 0.08298 -0.02303
S28 -0.00082 -0.00004 0.00259
S29 0.00121 0.00129 0.00041
S30 -0.00117 0.00017 -0.00124
S31 0.00197 -0.00238 -0.00124
S32 -0.00033 0.00130 0.00109
S33 -0.00149 0.00046 -0.00260
S34 -0.00032 0.00090 0.00084
S35 0.00392 -0.00452 0.01121
S36 -0.00089 -0.00024 -0.00054
K1 0.00116 0.00239 -0.00286
K2 0.00069 -0.00098 -0.00014
K3 0.00084 -0.00143 0.00105
K4 -0.00002 0.00632 -0.00489
As1 0.00567 0.00552 0.00170
As2 -0.00017 -0.00261 -0.00021
As3 0.00011 -0.00021 -0.00056
As4 -0.00094 -0.00060 0.00042
As5 -0.00023 0.00298 0.00072
As6 0.00001 0.00195 -0.00063
As7 -0.00153 0.00082 -0.00183
As8 -0.00113 0.00360 -0.00165
As9 -0.00036 -0.00322 0.00161
As10 0.00099 -0.00042 -0.00109
As11 -0.00034 -0.00137 -0.00006
As12 0.02521 -0.15230 0.04083
Rb1 0.00010 0.00116 0.00110
Rb2 -0.00099 0.00016 0.00042
Rb3 0.00042 0.00120 -0.00066
Rb4 -0.00109 -0.00066 -0.00114
Ag1 0.00146 -0.00025 0.00092
Ag2 -0.00038 -0.00118 0.00131
Hg1 -0.00045 -0.00070 0.00155
Hg2 -0.00095 0.00140 0.00004

As12 moved by 0.00301 -0.01469 0.00000
S1 0.00103 0.00228 0.00203
S2 0.00232 0.00068 0.00246
S3 0.00109 0.00241 0.00025
S4 -0.03160 -0.03752 0.01307
S5 0.00005 -0.00082 0.00193
S6 -0.00160 0.00184 -0.00102
S7 0.00016 0.00046 -0.00166
S8 -0.00042 -0.00086 0.00173
S9 0.00123 -0.00082 -0.01083
S10 0.00078 0.00248 -0.00117
S11 -0.00035 -0.00100 -0.00178
S12 -0.00185 -0.00073 0.00242
S13 0.00052 0.00101 0.00142
S14 -0.00051 -0.00141 -0.00217
S15 0.00063 -0.00058 0.00239
S16 -0.00048 0.00099 0.00153
S17 0.00065 0.00040 0.00194
S18 -0.00001 -0.00027 0.00256
S19 -0.00029 0.00083 -0.00094
S20 0.00171 -0.00034 0.00022
S21 -0.00063 -0.00116 -0.00122
S22 -0.00041 0.00022 0.00068
S23 -0.00085 -0.00139 -0.00253
S24 0.00034 -0.00219 0.00053
S25 0.00556 -0.02425 0.01667
S26 0.00033 -0.00165 -0.00240
S27 0.05347 -0.07558 0.02329
S28 -0.00026 0.00041 0.00130
S29 0.00103 0.00090 -0.00096
S30 -0.00110 -0.00081 -0.00095
S31 0.00188 -0.00244 -0.00117
S32 -0.00026 0.00123 0.00115
S33 -0.00153 -0.00020 -0.00183
S34 0.00019 0.00032 0.00078
S35 -0.00350 0.00531 -0.01466
S36 -0.00096 -0.00033 -0.00005
K1 -0.00107 -0.00297 0.00388
K2 0.00079 -0.00024 -0.00134
K3 0.00111 0.00073 0.00041
K4 0.00028 -0.00466 0.00775
As1 -0.00430 -0.00677 0.00103
As2 0.00001 -0.00311 -0.00153
As3 -0.00006 0.00079 -0.00200
As4 0.00143 -0.00331 0.00049
As5 0.00011 0.00111 0.00023
As6 0.00006 0.00172 -0.00090
As7 -0.00133 0.00040 -0.00203
As8 0.00020 0.00068 -0.00174
As9 -0.00012 0.00142 0.00229
As10 0.00075 0.00025 -0.00078
As11 -0.00034 -0.00118 -0.00120
As12 -0.02349 0.14709 -0.04203
Rb1 0.00038 -0.00085 0.00036
Rb2 -0.00102 -0.00058 0.00021
Rb3 0.00051 -0.00001 0.00039
Rb4 0.00032 0.00028 0.00231
Ag1 0.00115 -0.00014 0.00072
Ag2 -0.00097 0.00103 0.00025
Hg1 -0.00009 0.00021 0.00032
Hg2 -0.00072 0.00065 -0.00013

As12 moved by -0.00084 -0.00093 0.01495
S1 0.00126 0.00228 0.00416
S2 -0.00003 -0.00153 -0.00232
S3 0.00296 -0.00023 0.00171
S4 -0.02755 -0.01706 0.01082
S5 0.00001 -0.00005 0.00002
S6 -0.00138 0.00203 -0.00229
S7 -0.00017 0.00138 -0.00219
S8 -0.00014 -0.00126 0.00247
S9 0.00850 0.00744 0.00624
S10 0.00067 0.00240 -0.00174
S11 -0.00092 -0.00100 -0.00124
S12 -0.00160 -0.00034 0.00218
S13 0.00059 0.00046 0.00116
S14 -0.00063 -0.00222 -0.00273
S15 0.00181 -0.00082 0.00357
S16 -0.00121 -0.00029 0.00234
S17 0.00076 0.00021 0.00133
S18 0.00015 -0.00072 0.00183
S19 -0.00022 0.00066 -0.00125
S20 0.00169 -0.00010 -0.00002
S21 -0.00003 -0.00171 -0.00072
S22 -0.00062 -0.00020 -0.00045
S23 -0.00052 -0.00142 -0.00189
S24 0.00033 -0.00181 0.00004
S25 -0.00936 -0.02082 0.20095
S26 0.00083 0.00030 -0.00012
S27 0.01812 -0.02085 0.01100
S28 -0.00042 0.00065 0.00205
S29 0.00109 0.00161 -0.00204
S30 -0.00130 -0.00178 -0.00298
S31 0.00163 -0.00220 -0.00118
S32 -0.00013 0.00132 0.00083
S33 -0.00174 0.00003 -0.00164
S34 0.00050 0.00106 0.00101
S35 -0.00756 0.00998 0.00790
S36 -0.00145 -0.00012 -0.00047
K1 -0.00040 -0.00473 -0.00132
K2 0.00056 0.00214 0.00241
K3 0.00087 -0.00022 0.00163
K4 0.00043 -0.00590 0.00763
As1 0.00161 0.00057 0.00269
As2 -0.00013 -0.00332 -0.00015
As3 0.00010 -0.00072 -0.00105
As4 -0.00107 0.00168 -0.00430
As5 0.00001 0.00268 0.00065
As6 0.00035 0.00160 -0.00059
As7 -0.00152 0.00051 -0.00159
As8 -0.00065 0.00225 -0.00172
As9 -0.00149 -0.00184 -0.00203
As10 0.00098 -0.00037 0.00013
As11 -0.00032 -0.00199 0.00011
As12 0.01703 0.05296 -0.24338
Rb1 0.00024 -0.00001 0.00124
Rb2 -0.00096 -0.00002 -0.00024
Rb3 0.00043 0.00053 0.00010
Rb4 -0.00004 -0.00276 -0.00043
Ag1 0.00154 -0.00071 0.00064
Ag2 -0.00046 0.00001 0.00113
Hg1 -0.00001 0.00153 0.00129
Hg2 -0.00101 0.00084 0.00077

As12 moved by 0.00084 0.00093 -0.01495
S1 0.00102 0.00203 0.00014
S2 0.00071 -0.00067 0.00128
S3 -0.00127 0.00418 -0.00176
S4 0.03051 0.01908 -0.01179
S5 0.00006 -0.00088 0.00181
S6 -0.00185 0.00144 -0.00102
S7 0.00083 0.00011 -0.00112
S8 -0.00094 -0.00066 0.00127
S9 -0.01211 -0.00726 -0.01003
S10 0.00081 0.00217 -0.00133
S11 0.00010 -0.00157 -0.00158
S12 -0.00189 -0.00066 0.00237
S13 0.00075 0.00084 -0.00031
S14 -0.00049 -0.00199 -0.00176
S15 0.00114 -0.00163 0.00256
S16 0.00069 0.00156 0.00039
S17 0.00062 0.00005 0.00241
S18 0.00000 0.00034 0.00275
S19 -0.00023 0.00049 -0.00111
S20 0.00176 -0.00049 0.00024
S21 -0.00055 -0.00169 -0.00126
S22 -0.00014 0.00057 0.00155
S23 0.00095 -0.00130 -0.00301
S24 0.00021 -0.00230 0.00136
S25 0.01076 0.02295 -0.21435
S26 -0.00114 -0.00220 -0.00321
S27 -0.01911 0.02392 -0.01098
S28 -0.00066 -0.00028 0.00185
S29 0.00116 0.00057 0.00150
S30 -0.00096 0.00118 0.00083
S31 0.00223 -0.00262 -0.00122
S32 -0.00045 0.00121 0.00143
S33 -0.00127 0.00023 -0.00279
S34 -0.00063 0.00014 0.00061
S35 0.00806 -0.00894 -0.01124
S36 -0.00038 -0.00046 -0.00011
K1 0.00046 0.00417 0.00246
K2 0.00093 -0.00343 -0.00397
K3 0.00108 -0.00045 -0.00020
K4 -0.00014 0.00743 -0.00477
As1 -0.00038 -0.00195 0.00000
As2 -0.00002 -0.00238 -0.00162
As3 -0.00005 0.00134 -0.00153
As4 0.00159 -0.00561 0.00524
As5 -0.00012 0.00142 0.00029
As6 -0.00028 0.00207 -0.00094
As7 -0.00133 0.00071 -0.00229
As8 -0.00029 0.00205 -0.00166
As9 0.00098 0.00000 0.00588
As10 0.00075 0.00021 -0.00202
As11 -0.00037 -0.00056 -0.00140
As12 -0.01900 -0.05481 0.25872
Rb1 0.00024 0.00030 0.00019
Rb2 -0.00105 -0.00041 0.00089
Rb3 0.00049 0.00065 -0.00038
Rb4 -0.00073 0.00245 0.00163
Ag1 0.00106 0.00032 0.00100
Ag2 -0.00090 -0.00013 0.00040
Hg1 -0.00053 -0.00207 0.00057
Hg2 -0.00066 0.00120 -0.00089

Rb1 moved by 0.01500 -0.00005 0.00000
S1 0.00136 0.00212 0.00206
S2 0.00370 -0.00171 -0.00030
S3 0.00119 0.00222 -0.00002
S4 0.00126 0.00131 0.00005
S5 0.00006 0.00113 0.00002
S6 -0.00177 0.00177 -0.00169
S7 0.00027 0.00069 -0.00166
S8 -0.00049 -0.00089 0.00195
S9 -0.00169 -0.00004 -0.00228
S10 0.00012 0.00231 -0.00142
S11 0.00092 -0.00229 -0.00011
S12 -0.00129 -0.00056 0.00179
S13 0.00066 0.00065 0.00040
S14 0.00037 -0.00201 -0.00231
S15 0.00149 -0.00119 0.00305
S16 -0.00005 0.00040 0.00153
S17 0.00082 0.00025 0.00127
S18 0.00006 -0.00017 0.00233
S19 -0.00024 0.00045 -0.00121
S20 0.00153 0.00031 0.00249
S21 0.00105 -0.00093 -0.00243
S22 -0.00030 0.00023 0.00047
S23 0.00026 -0.00132 -0.00249
S24 0.00038 -0.00210 0.00060
S25 0.00027 0.00055 0.00116
S26 -0.00016 -0.00093 -0.00165
S27 -0.00095 0.00181 -0.00054
S28 -0.00054 0.00017 0.00197
S29 0.00116 0.00102 -0.00033
S30 -0.00115 -0.00036 -0.00109
S31 0.00176 -0.00251 -0.00128
S32 -0.00028 0.00129 0.00105
S33 -0.00147 0.00012 -0.00224
S34 0.00001 0.00043 0.00085
S35 0.00070 -0.00042 -0.00174
S36 -0.00097 -0.00033 -0.00016
K1 0.00009 -0.00029 0.00051
K2 0.00073 -0.00060 -0.00074
K3 0.00090 -0.00030 0.00077
K4 0.00015 0.00082 0.00135
As1 0.00255 -0.00095 0.00108
As2 0.00053 -0.00287 -0.00061
As3 0.00001 0.00027 -0.00187
As4 -0.00054 -0.00184 0.00053
As5 -0.00124 0.00213 0.00042
As6 -0.00001 0.00171 -0.00084
As7 -0.00059 0.00007 -0.00086
As8 -0.00046 0.00213 -0.00164
As9 -0.00027 -0.00097 0.00195
As10 0.00092 0.00003 -0.00091
As11 -0.00043 -0.00122 -0.00050
As12 -0.00047 -0.00066 0.00014
Rb1 -0.00834 0.00017 -0.00047
Rb2 -0.00110 -0.00023 0.00035
Rb3 0.00078 0.00046 -0.00014
Rb4 -0.00039 -0.00018 0.00053
Ag1 0.00126 -0.00028 0.00079
Ag2 -0.00051 -0.00008 0.00100
Hg1 -0.00026 -0.00021 0.00100
Hg2 -0.00138 0.00144 0.00006

Rb1 moved by -0.01500 0.00005 0.00000
S1 0.00092 0.00219 0.00228
S2 -0.00292 -0.00063 -0.00082
S3 0.00054 0.00168 -0.00001
S4 0.00196 0.00106 -0.00104
S5 0.00002 -0.00204 0.00179
S6 -0.00146 0.00172 -0.00166
S7 0.00040 0.00081 -0.00167
S8 -0.00058 -0.00104 0.00181
S9 -0.00197 0.00000 -0.00157
S10 0.00136 0.00227 -0.00167
S11 -0.00177 -0.00025 -0.00275
S12 -0.00220 -0.00043 0.00279
S13 0.00067 0.00064 0.00046
S14 -0.00149 -0.00221 -0.00221
S15 0.00147 -0.00127 0.00308
S16 -0.00049 0.00084 0.00122
S17 0.00060 0.00003 0.00247
S18 0.00008 -0.00022 0.00223
S19 -0.00020 0.00071 -0.00114
S20 0.00190 -0.00090 -0.00227
S21 -0.00162 -0.00246 0.00042
S22 -0.00046 0.00012 0.00061
S23 0.00019 -0.00137 -0.00244
S24 0.00016 -0.00201 0.00079
S25 0.00055 0.00043 0.00097
S26 -0.00018 -0.00098 -0.00168
S27 -0.00013 0.00160 0.00056
S28 -0.00054 0.00019 0.00192
S29 0.00108 0.00117 -0.00022
S30 -0.00111 -0.00026 -0.00110
S31 0.00209 -0.00231 -0.00113
S32 -0.00030 0.00124 0.00119
S33 -0.00154 0.00015 -0.00220
S34 -0.00014 0.00079 0.00076
S35 -0.00021 0.00121 -0.00170
S36 -0.00088 -0.00024 -0.00043
K1 -0.00004 -0.00037 0.00057
K2 0.00075 -0.00063 -0.00074
K3 0.00105 -0.00039 0.00069
K4 0.00012 0.00089 0.00138
As1 -0.00132 -0.00036 0.00156
As2 -0.00070 -0.00284 -0.00114
As3 0.00003 0.00033 -0.00071
As4 0.00100 -0.00196 0.00032
As5 0.00112 0.00198 0.00056
As6 0.00008 0.00195 -0.00069
As7 -0.00228 0.00115 -0.00300
As8 -0.00048 0.00218 -0.00175
As9 -0.00025 -0.00092 0.00196
As10 0.00081 -0.00020 -0.00096
As11 -0.00026 -0.00133 -0.00077
As12 -0.00093 -0.00046 0.00013
Rb1 0.00869 0.00024 0.00200
Rb2 -0.00091 -0.00019 0.00028
Rb3 0.00014 0.00075 -0.00013
Rb4 -0.00038 -0.00019 0.00062
Ag1 0.00135 -0.00011 0.00085
Ag2 -0.00083 -0.00007 0.00057
Hg1 -0.00028 -0.00029 0.00087
Hg2 -0.00030 0.00061 -0.00016

Rb1 moved by -0.00301 0.01469 0.00000
S1 0.00113 0.00277 0.00257
S2 -0.00064 0.00008 -0.00120
S3 0.00094 0.00233 0.00006
S4 0.00116 0.00079 0.00000
S5 0.00097 0.00204 0.00017
S6 -0.00146 0.00209 -0.00156
S7 0.00008 0.00000 -0.00131
S8 -0.00025 -0.00055 0.00188
S9 -0.00162 0.00018 -0.00271
S10 0.00095 0.00298 -0.00118
S11 -0.00150 0.00031 -0.00287
S12 -0.00199 -0.00096 0.00212
S13 0.00067 0.00047 0.00052
S14 -0.00075 -0.00042 -0.00004
S15 0.00149 -0.00148 0.00313
S16 -0.00044 0.00128 0.00145
S17 0.00079 0.00007 0.00024
S18 0.00032 -0.00045 0.00190
S19 -0.00056 0.00123 -0.00114
S20 0.00285 -0.00053 0.00171
S21 0.00000 -0.00079 -0.00144
S22 -0.00064 -0.00026 0.00008
S23 0.00012 -0.00158 -0.00229
S24 0.00047 -0.00271 0.00038
S25 0.00053 0.00001 0.00008
S26 -0.00018 -0.00145 -0.00191
S27 0.00026 0.00121 0.00061
S28 -0.00049 -0.00003 0.00204
S29 0.00125 0.00014 0.00005
S30 -0.00116 -0.00097 -0.00107
S31 0.00190 -0.00284 -0.00130
S32 -0.00050 0.00091 0.00087
S33 -0.00137 -0.00005 -0.00210
S34 0.00005 0.00018 0.00083
S35 -0.00073 0.00235 -0.00162
S36 -0.00095 -0.00036 -0.00008
K1 -0.00007 -0.00092 0.00080
K2 0.00074 -0.00021 -0.00063
K3 0.00110 0.00093 0.00065
K4 0.00010 0.00164 0.00134
As1 -0.00009 -0.00128 0.00266
As2 -0.00001 -0.00373 -0.00163
As3 -0.00062 0.00105 -0.00343
As4 0.00046 -0.00364 0.00077
As5 0.00007 0.00119 -0.00309
As6 0.00001 0.00249 -0.00022
As7 -0.00167 -0.00015 -0.00034
As8 -0.00053 0.00241 -0.00194
As9 -0.00029 -0.00052 0.00232
As10 0.00083 0.00069 -0.00076
As11 -0.00051 -0.00016 -0.00071
As12 -0.00091 0.00043 0.00003
Rb1 0.00187 -0.00970 0.00408
Rb2 -0.00099 -0.00023 0.00008
Rb3 0.00027 0.00141 -0.00041
Rb4 -0.00036 -0.00018 0.00072
Ag1 0.00119 -0.00029 0.00043
Ag2 -0.00029 0.00033 0.00088
Hg1 -0.00025 0.00017 0.00119
Hg2 -0.00075 0.00227 0.00036

Rb1 moved by 0.00301 -0.01469 0.00000
S1 0.00115 0.00154 0.00176
S2 0.00137 -0.00231 0.00006
S3 0.00080 0.00158 -0.00008
S4 0.00208 0.00157 -0.00099
S5 -0.00095 -0.00304 0.00175
S6 -0.00177 0.00140 -0.00178
S7 0.00059 0.00150 -0.00202
S8 -0.00082 -0.00138 0.00188
S9 -0.00205 -0.00023 -0.00114
S10 0.00052 0.00160 -0.00190
S11 0.00064 -0.00287 0.00001
S12 -0.00149 -0.00004 0.00243
S13 0.00067 0.00083 0.00034
S14 -0.00036 -0.00361 -0.00452
S15 0.00148 -0.00098 0.00301
S16 -0.00010 -0.00002 0.00130
S17 0.00061 0.00021 0.00349
S18 -0.00017 0.00006 0.00266
S19 0.00012 -0.00007 -0.00121
S20 0.00060 -0.00008 -0.00153
S21 -0.00058 -0.00263 -0.00052
S22 -0.00013 0.00062 0.00100
S23 0.00032 -0.00112 -0.00264
S24 0.00006 -0.00140 0.00101
S25 0.00028 0.00098 0.00205
S26 -0.00016 -0.00046 -0.00142
S27 -0.00134 0.00219 -0.00059
S28 -0.00059 0.00039 0.00186
S29 0.00099 0.00205 -0.00059
S30 -0.00111 0.00034 -0.00112
S31 0.00196 -0.00198 -0.00110
S32 -0.00008 0.00161 0.00138
S33 -0.00164 0.00033 -0.00233
S34 -0.00018 0.00104 0.00078
S35 0.00125 -0.00163 -0.00187
S36 -0.00090 -0.00021 -0.00050
K1 0.00012 0.00026 0.00029
K2 0.00074 -0.00103 -0.00086
K3 0.00085 -0.00163 0.00080
K4 0.00016 0.00008 0.00138
As1 0.00134 0.00002 0.00005
As2 -0.00016 -0.00198 -0.00012
As3 0.00066 -0.00047 0.00086
As4 0.00000 -0.00017 0.00007
As5 -0.00019 0.00292 0.00401
As6 0.00006 0.00119 -0.00130
As7 -0.00120 0.00136 -0.00352
As8 -0.00041 0.00190 -0.00145
As9 -0.00024 -0.00137 0.00159
As10 0.00091 -0.00086 -0.00111
As11 -0.00017 -0.00239 -0.00056
As12 -0.00048 -0.00154 0.00024
Rb1 -0.00142 0.01001 -0.00256
Rb2 -0.00102 -0.00019 0.00055
Rb3 0.00065 -0.00021 0.00014
Rb4 -0.00041 -0.00019 0.00043
Ag1 0.00142 -0.00010 0.00121
Ag2 -0.00107 -0.00046 0.00068
Hg1 -0.00029 -0.00068 0.00068
Hg2 -0.00092 -0.00022 -0.00045

Rb1 moved by -0.00084 -0.00093 0.01495
S1 0.00116 0.00184 0.00032
S2 0.00010 -0.00165 0.00209
S3 0.00083 0.00248 0.00048
S4 0.00131 0.00126 0.00000
S5 -0.00050 -0.00319 0.00247
S6 -0.00177 0.00239 -0.00308
S7 0.00056 0.00130 -0.00196
S8 -0.00083 -0.00097 0.00165
S9 -0.00190 -0.00031 -0.00206
S10 0.00131 0.00224 -0.00142
S11 0.00142 -0.00210 -0.00012
S12 -0.00269 -0.00051 0.00249
S13 0.00074 0.00100 -0.00063
S14 -0.00057 -0.00157 -0.00111
S15 0.00149 -0.00099 0.00288
S16 -0.00012 0.00104 0.00167
S17 0.00085 -0.00046 0.00251
S18 0.00001 -0.00054 0.00144
S19 -0.00097 0.00030 -0.00052
S20 0.00416 0.00070 0.00829
S21 -0.00236 -0.00210 0.00044
S22 -0.00044 -0.00022 0.00026
S23 0.00031 -0.00145 -0.00254
S24 0.00027 -0.00208 0.00096
S25 0.00049 0.00037 0.00009
S26 -0.00018 -0.00098 -0.00136
S27 0.00010 0.00150 0.00070
S28 -0.00051 0.00041 0.00184
S29 0.00132 0.00104 0.00033
S30 -0.00115 -0.00022 -0.00167
S31 0.00222 -0.00278 -0.00140
S32 -0.00036 0.00132 0.00137
S33 -0.00169 0.00019 -0.00228
S34 -0.00020 0.00090 0.00071
S35 0.00039 0.00087 -0.00170
S36 -0.00107 0.00001 -0.00059
K1 0.00006 -0.00002 0.00115
K2 0.00074 -0.00061 -0.00025
K3 0.00100 -0.00048 0.00002
K4 0.00014 0.00054 0.00096
As1 -0.00030 -0.00065 -0.00015
As2 0.00019 -0.00408 -0.00032
As3 0.00061 -0.00047 0.00074
As4 0.00055 -0.00136 0.00219
As5 0.00005 -0.00058 0.00078
As6 -0.00027 0.00290 -0.00034
As7 -0.00025 0.00178 -0.00252
As8 -0.00042 0.00201 -0.00062
As9 -0.00025 -0.00089 0.00156
As10 0.00097 -0.00046 -0.00076
As11 -0.00038 -0.00134 -0.00086
As12 -0.00096 -0.00028 0.00067
Rb1 -0.00057 0.00387 -0.01747
Rb2 -0.00102 -0.00038 0.00131
Rb3 0.00054 0.00010 -0.00082
Rb4 -0.00038 -0.00001 0.00117
Ag1 0.00121 -0.00013 0.00144
Ag2 -0.00139 0.00013 -0.00019
Hg1 -0.00053 -0.00040 0.00199
Hg2 -0.00112 0.00176 -0.00026

Rb1 moved by 0.00084 0.00093 -0.01495
S1 0.00112 0.00247 0.00403
S2 0.00056 -0.00057 -0.00322
S3 0.00090 0.00142 -0.00053
S4 0.00192 0.00109 -0.00099
S5 0.00053 0.00215 -0.00056
S6 -0.00145 0.00110 -0.00026
S7 0.00011 0.00021 -0.00137
S8 -0.00024 -0.00096 0.00211
S9 -0.00176 0.00027 -0.00181
S10 0.00017 0.00233 -0.00165
S11 -0.00232 -0.00042 -0.00278
S12 -0.00081 -0.00049 0.00208
S13 0.00059 0.00029 0.00148
S14 -0.00055 -0.00264 -0.00343
S15 0.00148 -0.00147 0.00326
S16 -0.00042 0.00021 0.00106
S17 0.00054 0.00073 0.00123
S18 0.00013 0.00015 0.00312
S19 0.00052 0.00086 -0.00180
S20 -0.00058 -0.00123 -0.00766
S21 0.00186 -0.00128 -0.00253
S22 -0.00033 0.00057 0.00082
S23 0.00013 -0.00125 -0.00239
S24 0.00027 -0.00203 0.00044
S25 0.00033 0.00061 0.00203
S26 -0.00017 -0.00093 -0.00198
S27 -0.00118 0.00189 -0.00069
S28 -0.00058 -0.00005 0.00206
S29 0.00092 0.00115 -0.00087
S30 -0.00112 -0.00040 -0.00052
S31 0.00163 -0.00204 -0.00101
S32 -0.00023 0.00121 0.00088
S33 -0.00132 0.00008 -0.00215
S34 0.00008 0.00032 0.00090
S35 0.00010 -0.00008 -0.00174
S36 -0.00078 -0.00057 0.00001
K1 -0.00001 -0.00064 -0.00007
K2 0.00075 -0.00062 -0.00123
K3 0.00096 -0.00020 0.00143
K4 0.00013 0.00118 0.00177
As1 0.00154 -0.00063 0.00288
As2 -0.00035 -0.00164 -0.00143
As3 -0.00057 0.00105 -0.00331
As4 -0.00009 -0.00245 -0.00136
As5 -0.00017 0.00473 0.00018
As6 0.00034 0.00078 -0.00119
As7 -0.00260 -0.00054 -0.00136
As8 -0.00053 0.00231 -0.00278
As9 -0.00027 -0.00100 0.00235
As10 0.00076 0.00029 -0.00110
As11 -0.00031 -0.00120 -0.00042
As12 -0.00043 -0.00082 -0.00040
Rb1 0.00094 -0.00363 0.01864
Rb2 -0.00099 -0.00003 -0.00067
Rb3 0.00039 0.00110 0.00055
Rb4 -0.00039 -0.00036 -0.00001
Ag1 0.00140 -0.00026 0.00020
Ag2 0.00003 -0.00026 0.00174
Hg1 -0.00001 -0.00011 -0.00012
Hg2 -0.00055 0.00028 0.00015

Rb2 moved by 0.01500 -0.00005 0.00000
S1 0.00169 0.00400 0.00173
S2 0.00034 -0.00110 -0.00056
S3 0.00274 0.00311 -0.00235
S4 0.00165 0.00121 -0.00051
S5 0.00010 -0.00049 0.00090
S6 -0.00195 0.00177 -0.00162
S7 0.00028 0.00077 -0.00163
S8 -0.00060 -0.00078 0.00190
S9 -0.00184 0.00001 -0.00193
S10 0.00086 0.00339 0.00002
S11 -0.00023 -0.00151 -0.00126
S12 -0.00203 -0.00073 0.00231
S13 0.00728 0.00194 0.00028
S14 -0.00033 -0.00214 -0.00237
S15 0.00155 -0.00107 0.00257
S16 0.00219 -0.00094 0.00434
S17 0.00054 0.00007 0.00188
S18 -0.00021 -0.00375 0.00520
S19 0.00008 -0.00009 -0.00254
S20 0.00122 -0.00008 0.00012
S21 0.00004 -0.00162 -0.00104
S22 -0.00024 0.00026 0.00051
S23 -0.00010 -0.00137 -0.00193
S24 0.00027 -0.00203 0.00070
S25 0.00041 0.00051 0.00104
S26 -0.00038 -0.00087 -0.00163
S27 -0.00049 0.00168 -0.00001
S28 0.00057 -0.00215 0.00108
S29 0.00112 0.00112 -0.00027
S30 -0.00111 -0.00036 -0.00110
S31 0.00195 -0.00242 -0.00124
S32 -0.00030 0.00132 0.00110
S33 -0.00201 0.00020 -0.00280
S34 -0.00008 0.00064 0.00084
S35 0.00026 0.00038 -0.00169
S36 -0.00096 -0.00038 -0.00033
K1 0.00024 -0.00023 0.00048
K2 0.00067 -0.00053 -0.00078
K3 0.00098 -0.00036 0.00071
K4 0.00012 0.00085 0.00136
As1 0.00059 -0.00070 0.00134
As2 0.00160 -0.00292 -0.00071
As3 -0.00017 0.00039 -0.00139
As4 -0.00109 -0.00211 0.00024
As5 -0.00083 0.00213 0.00064
As6 -0.00027 0.00197 -0.00065
As7 -0.00038 0.00068 -0.00165
As8 0.00221 0.00199 -0.00166
As9 0.00012 -0.00101 0.00198
As10 0.00087 -0.00015 -0.00097
As11 -0.00037 -0.00134 -0.00067
As12 -0.00072 -0.00055 0.00018
Rb1 0.00015 0.00015 0.00070
Rb2 -0.01628 0.00354 -0.00179
Rb3 0.00052 0.00060 -0.00014
Rb4 -0.00039 -0.00022 0.00063
Ag1 0.00142 -0.00132 0.00088
Ag2 -0.00067 -0.00007 0.00075
Hg1 0.00027 -0.00032 0.00076
Hg2 -0.00086 0.00102 0.00000

Rb2 moved by -0.01500 0.00005 0.00000
S1 0.00062 0.00033 0.00261
S2 0.00033 -0.00112 -0.00056
S3 -0.00102 0.00076 0.00239
S4 0.00158 0.00115 -0.00049
S5 -0.00004 -0.00042 0.00090
S6 -0.00127 0.00172 -0.00171
S7 0.00039 0.00073 -0.00170
S8 -0.00047 -0.00115 0.00186
S9 -0.00183 -0.00005 -0.00192
S10 0.00060 0.00115 -0.00314
S11 -0.00061 -0.00106 -0.00155
S12 -0.00146 -0.00026 0.00225
S13 -0.00573 -0.00051 0.00055
S14 -0.00079 -0.00209 -0.00214
S15 0.00141 -0.00138 0.00356
S16 -0.00270 0.00215 -0.00151
S17 0.00084 0.00019 0.00186
S18 0.00040 0.00333 -0.00061
S19 -0.00050 0.00121 0.00013
S20 0.00224 -0.00050 0.00010
S21 -0.00061 -0.00179 -0.00093
S22 -0.00052 0.00009 0.00058
S23 0.00055 -0.00134 -0.00300
S24 0.00027 -0.00208 0.00069
S25 0.00041 0.00047 0.00110
S26 0.00003 -0.00104 -0.00171
S27 -0.00060 0.00173 0.00002
S28 -0.00165 0.00255 0.00286
S29 0.00112 0.00107 -0.00027
S30 -0.00116 -0.00027 -0.00109
S31 0.00191 -0.00241 -0.00117
S32 -0.00028 0.00121 0.00114
S33 -0.00101 0.00007 -0.00164
S34 -0.00005 0.00058 0.00078
S35 0.00023 0.00042 -0.00173
S36 -0.00089 -0.00019 -0.00026
K1 -0.00019 -0.00043 0.00061
K2 0.00081 -0.00071 -0.00071
K3 0.00097 -0.00033 0.00074
K4 0.00015 0.00086 0.00137
As1 0.00064 -0.00059 0.00134
As2 -0.00176 -0.00279 -0.00106
As3 0.00022 0.00021 -0.00118
As4 0.00155 -0.00167 0.00057
As5 0.00071 0.00198 0.00030
As6 0.00033 0.00170 -0.00087
As7 -0.00248 0.00054 -0.00222
As8 -0.00314 0.00235 -0.00169
As9 -0.00064 -0.00088 0.00194
As10 0.00086 -0.00002 -0.00090
As11 -0.00032 -0.00121 -0.00060
As12 -0.00067 -0.00056 0.00009
Rb1 0.00033 0.00016 0.00075
Rb2 0.01394 -0.00404 0.00232
Rb3 0.00041 0.00060 -0.00013
Rb4 -0.00037 -0.00015 0.00053
Ag1 0.00118 0.00093 0.00076
Ag2 -0.00069 -0.00007 0.00080
Hg1 -0.00079 -0.00016 0.00108
Hg2 -0.00081 0.00103 -0.00010

Rb2 moved by -0.00301 0.01469 0.00000
S1 0.00295 0.01158 0.00150
S2 0.00034 -0.00124 -0.00051
S3 0.00155 0.00273 -0.00080
S4 0.00155 0.00092 -0.00035
S5 -0.00005 -0.00064 0.00049
S6 -0.00167 0.00145 -0.00246
S7 0.00032 0.00056 -0.00168
S8 -0.00052 -0.00149 0.00161
S9 -0.00178 -0.00024 -0.00188
S10 0.00233 0.00331 0.00054
S11 -0.00060 -0.00064 -0.00120
S12 -0.00216 -0.00007 0.00221
S13 0.00011 0.00099 -0.00027
S14 -0.00057 -0.00128 -0.00198
S15 0.00207 -0.00091 0.00220
S16 -0.00255 0.00195 -0.00093
S17 0.00067 0.00088 0.00192
S18 -0.00269 0.01188 -0.00740
S19 -0.00160 0.00120 0.00026
S20 0.00249 0.00019 0.00028
S21 -0.00020 -0.00090 -0.00085
S22 -0.00131 0.00000 0.00100
S23 -0.00039 -0.00171 -0.00178
S24 0.00028 -0.00224 0.00083
S25 0.00043 -0.00002 0.00095
S26 -0.00021 -0.00165 -0.00273
S27 -0.00044 0.00145 0.00013
S28 -0.00298 0.00523 0.00380
S29 0.00103 0.00064 -0.00025
S30 -0.00107 -0.00149 -0.00082
S31 0.00204 -0.00215 -0.00128
S32 -0.00055 0.00067 0.00131
S33 -0.00076 -0.00021 -0.00161
S34 -0.00015 0.00035 0.00059
S35 0.00030 0.00021 -0.00164
S36 -0.00080 -0.00089 -0.00044
K1 0.00011 0.00023 0.00006
K2 0.00082 0.00060 -0.00092
K3 0.00094 0.00001 0.00090
K4 0.00022 0.00090 0.00157
As1 0.00053 -0.00041 0.00121
As2 -0.00023 -0.00231 -0.00037
As3 -0.00001 0.00118 -0.00062
As4 0.00028 -0.00116 -0.00304
As5 0.00020 0.00005 0.00087
As6 0.00143 0.00235 -0.00258
As7 -0.00176 -0.00071 -0.00279
As8 -0.00146 0.00104 -0.00030
As9 -0.00036 0.00020 0.00181
As10 0.00096 0.00095 -0.00138
As11 -0.00013 -0.00055 -0.00046
As12 -0.00077 -0.00020 0.00034
Rb1 0.00024 0.00013 0.00055
Rb2 0.00580 -0.03560 0.01337
Rb3 0.00042 0.00005 0.00003
Rb4 -0.00036 0.00066 0.00048
Ag1 0.00038 0.00257 0.00179
Ag2 -0.00063 0.00015 0.00088
Hg1 -0.00144 0.00074 0.00079
Hg2 -0.00061 0.00069 -0.00099

Rb2 moved by 0.00301 -0.01469 0.00000
S1 -0.00079 -0.00781 0.00301
S2 0.00033 -0.00098 -0.00061
S3 0.00018 0.00117 0.00077
S4 0.00167 0.00144 -0.00064
S5 0.00011 -0.00027 0.00131
S6 -0.00155 0.00204 -0.00087
S7 0.00034 0.00094 -0.00165
S8 -0.00056 -0.00044 0.00215
S9 -0.00188 0.00020 -0.00197
S10 -0.00089 0.00127 -0.00365
S11 -0.00022 -0.00193 -0.00161
S12 -0.00133 -0.00093 0.00234
S13 0.00118 0.00031 0.00114
S14 -0.00055 -0.00295 -0.00252
S15 0.00090 -0.00154 0.00393
S16 0.00205 -0.00070 0.00374
S17 0.00071 -0.00062 0.00182
S18 0.00274 -0.01187 0.01146
S19 0.00120 -0.00006 -0.00265
S20 0.00096 -0.00077 -0.00005
S21 -0.00039 -0.00252 -0.00112
S22 0.00053 0.00035 0.00008
S23 0.00083 -0.00098 -0.00315
S24 0.00026 -0.00187 0.00057
S25 0.00039 0.00100 0.00118
S26 -0.00013 -0.00027 -0.00061
S27 -0.00064 0.00195 -0.00012
S28 0.00178 -0.00468 0.00025
S29 0.00121 0.00155 -0.00029
S30 -0.00119 0.00086 -0.00137
S31 0.00182 -0.00268 -0.00113
S32 -0.00003 0.00187 0.00092
S33 -0.00226 0.00049 -0.00283
S34 0.00002 0.00088 0.00102
S35 0.00019 0.00059 -0.00178
S36 -0.00105 0.00032 -0.00014
K1 -0.00005 -0.00089 0.00103
K2 0.00066 -0.00182 -0.00057
K3 0.00101 -0.00071 0.00055
K4 0.00005 0.00081 0.00116
As1 0.00071 -0.00088 0.00148
As2 0.00007 -0.00340 -0.00141
As3 0.00006 -0.00059 -0.00196
As4 0.00017 -0.00266 0.00389
As5 -0.00032 0.00407 0.00007
As6 -0.00138 0.00136 0.00107
As7 -0.00110 0.00193 -0.00107
As8 0.00050 0.00325 -0.00312
As9 -0.00016 -0.00209 0.00210
As10 0.00078 -0.00112 -0.00048
As11 -0.00056 -0.00200 -0.00082
As12 -0.00062 -0.00091 -0.00006
Rb1 0.00024 0.00018 0.00090
Rb2 -0.00748 0.03523 -0.01250
Rb3 0.00050 0.00115 -0.00031
Rb4 -0.00040 -0.00103 0.00068
Ag1 0.00227 -0.00307 -0.00018
Ag2 -0.00072 -0.00029 0.00067
Hg1 0.00089 -0.00125 0.00108
Hg2 -0.00106 0.00136 0.00089

Rb2 moved by -0.00084 -0.00093 0.01495
S1 0.00048 0.00019 0.00403
S2 0.00033 -0.00091 -0.00151
S3 -0.00201 0.00075 0.00323
S4 0.00167 0.00111 -0.00058
S5 0.00003 -0.00070 0.00051
S6 -0.00162 0.00136 0.00000
S7 0.00042 0.00075 -0.00166
S8 -0.00038 -0.00132 0.00194
S9 -0.00182 0.00015 -0.00202
S10 0.00202 0.00388 0.00102
S11 -0.00030 -0.00082 -0.00091
S12 -0.00212 -0.00083 0.00289
S13 -0.00017 -0.00013 0.00319
S14 -0.00067 -0.00264 -0.00421
S15 0.00154 -0.00158 0.00301
S16 0.00314 -0.00078 0.00454
S17 0.00069 0.00062 0.00078
S18 0.00227 -0.01050 0.01029
S19 -0.00117 0.00143 0.00036
S20 0.00188 -0.00086 0.00032
S21 -0.00026 -0.00157 -0.00047
S22 0.00024 0.00046 0.00058
S23 -0.00014 -0.00124 -0.00192
S24 0.00036 -0.00196 0.00033
S25 0.00041 0.00045 0.00158
S26 -0.00018 -0.00115 -0.00237
S27 -0.00082 0.00185 -0.00004
S28 -0.00109 0.00188 0.00264
S29 0.00106 0.00128 -0.00068
S30 -0.00127 0.00015 -0.00031
S31 0.00161 -0.00235 -0.00092
S32 -0.00009 0.00153 0.00065
S33 -0.00108 0.00032 -0.00149
S34 -0.00011 0.00070 0.00079
S35 0.00026 0.00064 -0.00182
S36 -0.00077 -0.00059 -0.00025
K1 -0.00012 -0.00099 0.00005
K2 0.00069 -0.00086 -0.00139
K3 0.00097 -0.00035 0.00117
K4 0.00014 0.00114 0.00183
As1 0.00067 -0.00077 0.00233
As2 0.00010 -0.00042 -0.00286
As3 -0.00025 0.00086 -0.00099
As4 0.00000 -0.00547 0.00083
As5 -0.00004 0.00276 0.00220
As6 -0.00068 0.00038 0.00093
As7 -0.00138 -0.00025 -0.00090
As8 -0.00119 0.00200 -0.00361
As9 -0.00034 -0.00064 0.00234
As10 0.00081 -0.00024 -0.00106
As11 -0.00049 -0.00150 -0.00045
As12 -0.00058 -0.00045 -0.00043
Rb1 0.00028 -0.00008 0.00172
Rb2 -0.00231 0.01446 -0.02471
Rb3 0.00038 0.00087 0.00048
Rb4 -0.00034 -0.00042 0.00011
Ag1 0.00158 0.00020 -0.00018
Ag2 -0.00054 -0.00017 0.00119
Hg1 0.00110 -0.00038 -0.00075
Hg2 -0.00074 0.00074 0.00061

Rb2 moved by 0.00084 0.00093 -0.01495
S1 0.00180 0.00412 0.00032
S2 0.00035 -0.00130 0.00039
S3 0.00362 0.00307 -0.00306
S4 0.00156 0.00125 -0.00041
S5 0.00003 -0.00020 0.00128
S6 -0.00160 0.00213 -0.00335
S7 0.00025 0.00076 -0.00167
S8 -0.00070 -0.00061 0.00182
S9 -0.00184 -0.00019 -0.00184
S10 -0.00063 0.00061 -0.00420
S11 -0.00053 -0.00176 -0.00188
S12 -0.00136 -0.00016 0.00166
S13 0.00150 0.00143 -0.00232
S14 -0.00045 -0.00159 -0.00031
S15 0.00142 -0.00089 0.00314
S16 -0.00356 0.00195 -0.00165
S17 0.00070 -0.00036 0.00295
S18 -0.00224 0.01052 -0.00597
S19 0.00081 -0.00033 -0.00278
S20 0.00157 0.00028 -0.00010
S21 -0.00031 -0.00186 -0.00148
S22 -0.00101 -0.00011 0.00049
S23 0.00059 -0.00146 -0.00301
S24 0.00018 -0.00215 0.00106
S25 0.00041 0.00053 0.00056
S26 -0.00016 -0.00075 -0.00095
S27 -0.00026 0.00156 0.00005
S28 -0.00001 -0.00149 0.00127
S29 0.00119 0.00091 0.00014
S30 -0.00100 -0.00078 -0.00188
S31 0.00225 -0.00247 -0.00149
S32 -0.00049 0.00101 0.00158
S33 -0.00193 -0.00004 -0.00295
S34 -0.00002 0.00052 0.00082
S35 0.00024 0.00016 -0.00160
S36 -0.00107 0.00002 -0.00034
K1 0.00017 0.00033 0.00103
K2 0.00079 -0.00038 -0.00009
K3 0.00098 -0.00035 0.00028
K4 0.00013 0.00058 0.00090
As1 0.00056 -0.00052 0.00036
As2 -0.00027 -0.00531 0.00111
As3 0.00031 -0.00027 -0.00158
As4 0.00045 0.00161 0.00001
As5 -0.00007 0.00136 -0.00123
As6 0.00074 0.00332 -0.00244
As7 -0.00149 0.00149 -0.00297
As8 0.00024 0.00231 0.00018
As9 -0.00019 -0.00125 0.00158
As10 0.00093 0.00007 -0.00080
As11 -0.00020 -0.00105 -0.00082
As12 -0.00082 -0.00066 0.00070
Rb1 0.00020 0.00038 -0.00027
Rb2 0.00049 -0.01498 0.02535
Rb3 0.00055 0.00033 -0.00076
Rb4 -0.00042 0.00005 0.00105
Ag1 0.00103 -0.00058 0.00182
Ag2 -0.00082 0.00003 0.00036
Hg1 -0.00164 -0.00013 0.00264
Hg2 -0.00093 0.00131 -0.00070

Rb3 moved by 0.01500 -0.00005 0.00000
S1 0.00084 0.00221 0.00235
S2 0.00041 -0.00113 -0.00065
S3 0.00033 0.00206 -0.00051
S4 0.00168 0.00111 -0.00052
S5 0.00004 -0.00049 0.00089
S6 -0.00162 0.00170 -0.00160
S7 0.00034 0.00074 -0.00165
S8 -0.00062 -0.00103 0.00188
S9 -0.00182 -0.00001 -0.00191
S10 0.00080 0.00209 -0.00151
S11 0.00177 -0.00621 -0.00362
S12 -0.00187 -0.00040 0.00240
S13 0.00089 0.00067 0.00047
S14 0.00383 -0.00179 -0.00234
S15 0.00181 -0.00100 0.00309
S16 -0.00074 0.00048 0.00195
S17 0.00063 0.00118 0.00006
S18 0.00003 -0.00013 0.00223
S19 -0.00026 0.00054 -0.00117
S20 0.00170 -0.00026 0.00004
S21 -0.00002 -0.00084 -0.00122
S22 -0.00071 0.00006 0.00078
S23 0.00159 -0.00265 -0.00127
S24 -0.00064 -0.00134 0.00154
S25 0.00039 0.00050 0.00109
S26 0.00055 -0.00001 -0.00157
S27 -0.00056 0.00173 0.00000
S28 -0.00031 0.00000 0.00198
S29 0.00092 0.00115 -0.00031
S30 -0.00112 -0.00032 -0.00103
S31 0.00182 -0.00262 -0.00114
S32 -0.00078 0.00102 0.00078
S33 0.00065 0.00170 -0.00460
S34 -0.00006 0.00061 0.00081
S35 0.00028 0.00042 -0.00173
S36 -0.00092 -0.00028 -0.00030
K1 0.00000 -0.00036 0.00051
K2 0.00080 -0.00062 -0.00077
K3 0.00088 -0.00034 0.00079
K4 0.00282 0.00107 0.00147
As1 0.00053 -0.00065 0.00145
As2 -0.00003 -0.00272 -0.00090
As3 0.00003 0.00030 -0.00129
As4 0.00082 -0.00202 0.00030
As5 0.00482 0.00173 0.00027
As6 0.00039 0.00193 -0.00053
As7 -0.00112 0.00085 -0.00220
As8 -0.00138 0.00208 -0.00155
As9 -0.00131 -0.00087 0.00166
As10 0.00084 -0.00009 -0.00096
As11 0.00135 -0.00112 -0.00096
As12 -0.00070 -0.00060 0.00011
Rb1 0.00056 0.00002 0.00082
Rb2 -0.00095 -0.00024 0.00023
Rb3 -0.01732 0.00235 0.00852
Rb4 -0.00038 -0.00018 0.00054
Ag1 0.00133 -0.00016 0.00078
Ag2 -0.00068 -0.00007 0.00080
Hg1 -0.00040 -0.00029 0.00075
Hg2 -0.00015 0.00053 -0.00356

Rb3 moved by -0.01500 0.00005 0.00000
S1 0.00144 0.00210 0.00199
S2 0.00026 -0.00109 -0.00047
S3 0.00142 0.00185 0.00050
S4 0.00155 0.00126 -0.00048
S5 0.00003 -0.00041 0.00091
S6 -0.00160 0.00179 -0.00174
S7 0.00033 0.00076 -0.00168
S8 -0.00046 -0.00090 0.00188
S9 -0.00185 -0.00003 -0.00194
S10 0.00067 0.00248 -0.00157
S11 -0.00260 0.00354 0.00075
S12 -0.00162 -0.00059 0.00215
S13 0.00045 0.00063 0.00038
S14 -0.00504 -0.00253 -0.00211
S15 0.00114 -0.00146 0.00305
S16 0.00020 0.00077 0.00081
S17 0.00078 -0.00092 0.00368
S18 0.00011 -0.00026 0.00233
S19 -0.00019 0.00061 -0.00119
S20 0.00176 -0.00032 0.00018
S21 -0.00057 -0.00260 -0.00076
S22 -0.00006 0.00030 0.00030
S23 -0.00117 -0.00002 -0.00372
S24 0.00118 -0.00278 -0.00015
S25 0.00042 0.00049 0.00105
S26 -0.00090 -0.00193 -0.00177
S27 -0.00052 0.00168 0.00002
S28 -0.00076 0.00037 0.00193
S29 0.00132 0.00104 -0.00024
S30 -0.00115 -0.00031 -0.00116
S31 0.00203 -0.00221 -0.00127
S32 0.00021 0.00152 0.00147
S33 -0.00364 -0.00139 0.00008
S34 -0.00007 0.00061 0.00081
S35 0.00022 0.00038 -0.00169
S36 -0.00093 -0.00029 -0.00028
K1 0.00005 -0.00030 0.00058
K2 0.00068 -0.00061 -0.00072
K3 0.00107 -0.00035 0.00066
K4 -0.00255 0.00069 0.00125
As1 0.00070 -0.00064 0.00124
As2 -0.00013 -0.00299 -0.00085
As3 0.00002 0.00029 -0.00128
As4 -0.00036 -0.00179 0.00054
As5 -0.00494 0.00233 0.00061
As6 -0.00031 0.00174 -0.00099
As7 -0.00175 0.00037 -0.00168
As8 0.00043 0.00223 -0.00183
As9 0.00078 -0.00103 0.00228
As10 0.00089 -0.00008 -0.00091
As11 -0.00204 -0.00143 -0.00031
As12 -0.00069 -0.00051 0.00017
Rb1 -0.00008 0.00028 0.00064
Rb2 -0.00106 -0.00018 0.00040
Rb3 0.01829 -0.00098 -0.00865
Rb4 -0.00038 -0.00019 0.00061
Ag1 0.00128 -0.00023 0.00086
Ag2 -0.00068 -0.00007 0.00076
Hg1 -0.00014 -0.00021 0.00112
Hg2 -0.00150 0.00152 0.00349

Rb3 moved by -0.00301 0.01469 0.00000
S1 0.00114 0.00144 0.00123
S2 0.00031 -0.00212 -0.00057
S3 0.00168 0.00186 0.00066
S4 0.00156 0.00074 -0.00034
S5 0.00004 -0.00080 0.00098
S6 -0.00168 0.00161 -0.00186
S7 0.00025 0.00061 -0.00167
S8 -0.00056 -0.00116 0.00179
S9 -0.00161 -0.00041 -0.00181
S10 0.00077 0.00201 -0.00153
S11 -0.00529 0.00700 0.00259
S12 -0.00181 -0.00027 0.00229
S13 0.00066 0.00131 0.00060
S14 -0.00101 0.00003 -0.00231
S15 0.00161 -0.00059 0.00339
S16 -0.00110 0.00012 0.00203
S17 0.00165 0.00203 -0.00075
S18 0.00014 0.00018 0.00231
S19 -0.00031 0.00025 -0.00107
S20 0.00184 -0.00008 0.00016
S21 0.00070 -0.00056 -0.00157
S22 -0.00053 0.00061 0.00063
S23 -0.00150 0.00048 -0.00410
S24 0.00139 -0.00227 0.00000
S25 0.00039 0.00010 0.00106
S26 0.00094 0.01001 -0.00143
S27 -0.00037 0.00117 0.00008
S28 -0.00081 0.00092 0.00214
S29 0.00105 0.00050 -0.00010
S30 -0.00113 -0.00042 -0.00098
S31 0.00164 -0.00226 -0.00106
S32 -0.00015 0.00146 0.00116
S33 -0.00037 0.00122 -0.00327
S34 -0.00006 0.00047 0.00078
S35 0.00010 0.00008 -0.00158
S36 -0.00079 -0.00060 -0.00033
K1 0.00009 0.00014 0.00057
K2 0.00073 -0.00050 -0.00087
K3 0.00098 0.00038 0.00105
K4 -0.00032 0.00174 0.00133
As1 0.00056 0.00039 0.00162
As2 -0.00013 -0.00252 -0.00062
As3 -0.00003 0.00079 -0.00143
As4 0.00006 -0.00056 0.00008
As5 -0.00125 -0.00023 0.00110
As6 0.00030 0.00112 -0.00094
As7 -0.00170 0.00123 -0.00263
As8 -0.00022 0.00015 -0.00110
As9 0.00013 -0.00066 -0.00178
As10 0.00083 0.00014 -0.00087
As11 -0.00117 -0.00034 -0.00117
As12 -0.00078 0.00004 0.00012
Rb1 0.00004 0.00096 0.00026
Rb2 -0.00102 -0.00075 0.00056
Rb3 0.00544 -0.02480 0.00238
Rb4 -0.00040 0.00029 0.00045
Ag1 0.00127 -0.00016 0.00110
Ag2 -0.00067 0.00048 0.00062
Hg1 -0.00023 -0.00051 0.00061
Hg2 -0.00131 -0.00148 0.00199

Rb3 moved by 0.00301 -0.01469 0.00000
S1 0.00114 0.00286 0.00311
S2 0.00036 -0.00009 -0.00055
S3 0.00008 0.00201 -0.00067
S4 0.00167 0.00162 -0.00065
S5 0.00003 -0.00011 0.00081
S6 -0.00155 0.00187 -0.00148
S7 0.00041 0.00089 -0.00166
S8 -0.00052 -0.00077 0.00197
S9 -0.00205 0.00037 -0.00204
S10 0.00071 0.00256 -0.00155
S11 0.00467 -0.00990 -0.00565
S12 -0.00168 -0.00072 0.00226
S13 0.00067 -0.00001 0.00026
S14 -0.00008 -0.00426 -0.00222
S15 0.00136 -0.00187 0.00276
S16 0.00056 0.00111 0.00072
S17 -0.00029 -0.00178 0.00458
S18 0.00000 -0.00057 0.00226
S19 -0.00014 0.00090 -0.00128
S20 0.00161 -0.00050 0.00006
S21 -0.00130 -0.00288 -0.00041
S22 -0.00024 -0.00026 0.00045
S23 0.00189 -0.00314 -0.00090
S24 -0.00085 -0.00183 0.00140
S25 0.00042 0.00088 0.00108
S26 -0.00119 -0.01128 -0.00204
S27 -0.00072 0.00224 -0.00006
S28 -0.00028 -0.00054 0.00177
S29 0.00119 0.00169 -0.00044
S30 -0.00114 -0.00020 -0.00121
S31 0.00221 -0.00256 -0.00134
S32 -0.00042 0.00107 0.00109
S33 -0.00263 -0.00097 -0.00117
S34 -0.00007 0.00075 0.00083
S35 0.00039 0.00073 -0.00184
S36 -0.00106 0.00003 -0.00025
K1 -0.00004 -0.00080 0.00051
K2 0.00075 -0.00073 -0.00062
K3 0.00098 -0.00107 0.00040
K4 0.00057 -0.00002 0.00139
As1 0.00067 -0.00168 0.00106
As2 -0.00003 -0.00319 -0.00113
As3 0.00008 -0.00020 -0.00114
As4 0.00040 -0.00324 0.00075
As5 0.00115 0.00438 -0.00012
As6 -0.00022 0.00255 -0.00058
As7 -0.00117 -0.00001 -0.00125
As8 -0.00072 0.00415 -0.00229
As9 -0.00065 -0.00122 0.00568
As10 0.00090 -0.00031 -0.00100
As11 0.00048 -0.00220 -0.00011
As12 -0.00061 -0.00115 0.00016
Rb1 0.00045 -0.00066 0.00119
Rb2 -0.00099 0.00034 0.00007
Rb3 -0.00482 0.02567 -0.00229
Rb4 -0.00036 -0.00066 0.00070
Ag1 0.00134 -0.00024 0.00054
Ag2 -0.00068 -0.00062 0.00094
Hg1 -0.00030 0.00001 0.00125
Hg2 -0.00035 0.00349 -0.00210

Rb3 moved by -0.00084 -0.00093 0.01495
S1 0.00112 0.00193 0.00141
S2 0.00032 -0.00090 0.00037
S3 0.00102 0.00235 0.00063
S4 0.00160 0.00148 -0.00051
S5 0.00003 -0.00033 0.00093
S6 -0.00166 0.00194 -0.00229
S7 0.00031 0.00070 -0.00185
S8 -0.00064 -0.00099 0.00191
S9 -0.00196 0.00004 -0.00182
S10 0.00071 0.00275 -0.00154
S11 -0.00192 0.00217 0.00017
S12 -0.00156 -0.00074 0.00202
S13 0.00070 0.00116 -0.00194
S14 -0.00100 -0.00241 0.00117
S15 0.00154 -0.00076 0.00347
S16 -0.00062 0.00069 0.00191
S17 -0.00092 -0.00378 0.00702
S18 0.00052 -0.00009 0.00089
S19 -0.00009 0.00079 -0.00142
S20 0.00158 -0.00032 0.00003
S21 -0.00040 -0.00166 -0.00098
S22 -0.00020 0.00009 -0.00111
S23 0.00200 -0.00244 -0.00102
S24 0.00099 -0.00254 0.00023
S25 0.00042 0.00084 0.00085
S26 -0.00033 -0.00246 -0.00021
S27 -0.00051 0.00195 -0.00002
S28 -0.00048 0.00062 0.00270
S29 0.00162 0.00031 0.00043
S30 -0.00118 -0.00037 -0.00196
S31 0.00135 -0.00269 -0.00080
S32 -0.00069 0.00107 0.00077
S33 -0.00464 -0.00135 0.00074
S34 -0.00013 0.00049 0.00066
S35 0.00033 0.00035 -0.00161
S36 -0.00087 -0.00024 -0.00034
K1 0.00006 -0.00021 0.00079
K2 0.00075 -0.00073 0.00002
K3 0.00105 -0.00022 0.00013
K4 -0.00013 0.00057 -0.00017
As1 0.00062 -0.00083 0.00033
As2 -0.00021 -0.00336 -0.00071
As3 0.00009 0.00025 -0.00145
As4 0.00032 -0.00150 0.00098
As5 -0.00091 0.00169 -0.00177
As6 0.00004 0.00145 0.00014
As7 -0.00126 -0.00049 0.00016
As8 -0.00024 0.00242 0.00097
As9 -0.00041 -0.00358 0.00176
As10 0.00093 -0.00002 -0.00024
As11 -0.00069 0.00004 -0.00069
As12 -0.00068 -0.00112 0.00035
Rb1 0.00023 -0.00017 0.00005
Rb2 -0.00101 0.00000 0.00094
Rb3 0.00998 0.00624 -0.02339
Rb4 -0.00039 -0.00033 0.00104
Ag1 0.00126 -0.00018 0.00113
Ag2 -0.00070 0.00014 0.00066
Hg1 -0.00043 -0.00094 0.00283
Hg2 -0.00466 0.00324 0.00728

Rb3 moved by 0.00084 0.00093 -0.01495
S1 0.00116 0.00237 0.00292
S2 0.00035 -0.00132 -0.00148
S3 0.00072 0.00153 -0.00065
S4 0.00163 0.00088 -0.00048
S5 0.00003 -0.00057 0.00087
S6 -0.00157 0.00154 -0.00105
S7 0.00036 0.00081 -0.00148
S8 -0.00044 -0.00094 0.00185
S9 -0.00171 -0.00008 -0.00203
S10 0.00077 0.00183 -0.00154
S11 0.00112 -0.00478 -0.00298
S12 -0.00192 -0.00025 0.00253
S13 0.00063 0.00014 0.00281
S14 -0.00013 -0.00182 -0.00570
S15 0.00142 -0.00170 0.00265
S16 0.00007 0.00054 0.00084
S17 0.00221 0.00383 -0.00293
S18 -0.00037 -0.00030 0.00367
S19 -0.00037 0.00036 -0.00093
S20 0.00188 -0.00026 0.00020
S21 -0.00017 -0.00175 -0.00100
S22 -0.00058 0.00026 0.00220
S23 -0.00162 -0.00019 -0.00400
S24 -0.00046 -0.00156 0.00117
S25 0.00040 0.00014 0.00128
S26 -0.00002 0.00054 -0.00313
S27 -0.00058 0.00146 0.00003
S28 -0.00060 -0.00026 0.00118
S29 0.00063 0.00187 -0.00097
S30 -0.00109 -0.00026 -0.00023
S31 0.00249 -0.00214 -0.00160
S32 0.00013 0.00147 0.00149
S33 0.00178 0.00172 -0.00536
S34 0.00000 0.00073 0.00095
S35 0.00016 0.00045 -0.00181
S36 -0.00097 -0.00033 -0.00024
K1 -0.00001 -0.00044 0.00030
K2 0.00073 -0.00051 -0.00150
K3 0.00090 -0.00047 0.00132
K4 0.00040 0.00113 0.00289
As1 0.00061 -0.00046 0.00235
As2 0.00004 -0.00235 -0.00103
As3 -0.00004 0.00034 -0.00112
As4 0.00014 -0.00229 -0.00015
As5 0.00080 0.00242 0.00277
As6 0.00004 0.00222 -0.00166
As7 -0.00162 0.00169 -0.00403
As8 -0.00071 0.00189 -0.00440
As9 -0.00012 0.00173 0.00217
As10 0.00080 -0.00014 -0.00163
As11 0.00000 -0.00258 -0.00058
As12 -0.00071 0.00001 -0.00007
Rb1 0.00026 0.00048 0.00140
Rb2 -0.00100 -0.00042 -0.00030
Rb3 -0.00894 -0.00499 0.02281
Rb4 -0.00038 -0.00003 0.00012
Ag1 0.00135 -0.00022 0.00052
Ag2 -0.00065 -0.00028 0.00090
Hg1 -0.00011 0.00044 -0.00096
Hg2 0.00285 -0.00113 -0.00715

Rb4 moved by 0.01500 -0.00005 0.00000
S1 0.00128 0.00068 0.00237
S2 -0.00005 -0.00110 -0.00059
S3 0.00088 0.00194 0.00009
S4 0.00432 0.00006 -0.00568
S5 0.00034 -0.00041 0.00095
S6 -0.00190 0.00162 -0.00156
S7 0.00308 0.00122 0.00311
S8 -0.00019 -0.00127 0.00215
S9 -0.00241 -0.00001 -0.00212
S10 0.00079 0.00229 -0.00147
S11 -0.00045 -0.00125 -0.00143
S12 -0.00175 -0.00057 0.00230
S13 0.00067 0.00070 0.00039
S14 -0.00056 -0.00209 -0.00222
S15 0.00153 -0.00127 0.00322
S16 -0.00030 0.00066 0.00146
S17 0.00069 0.00011 0.00190
S18 0.00012 -0.00024 0.00223
S19 -0.00011 0.00071 -0.00128
S20 0.00166 -0.00027 0.00012
S21 -0.00024 -0.00160 -0.00091
S22 -0.00021 0.00024 0.00062
S23 0.00057 -0.00111 -0.00286
S24 0.00028 -0.00207 0.00070
S25 0.00733 -0.00039 0.00184
S26 -0.00013 -0.00092 -0.00176
S27 0.00093 0.00316 0.00322
S28 -0.00051 0.00023 0.00187
S29 0.00104 0.00104 -0.00025
S30 -0.00172 -0.00025 -0.00107
S31 0.00199 -0.00245 -0.00120
S32 -0.00030 0.00125 0.00109
S33 -0.00146 0.00002 -0.00206
S34 0.00161 -0.00011 -0.00132
S35 -0.00032 0.00029 -0.00168
S36 -0.00065 -0.00011 0.00004
K1 0.00212 -0.00103 0.00024
K2 0.00177 -0.00052 -0.00068
K3 0.00088 -0.00034 0.00069
K4 0.00014 0.00086 0.00137
As1 0.00161 -0.00067 0.00132
As2 -0.00036 -0.00288 -0.00103
As3 -0.00082 0.00040 -0.00154
As4 0.00006 -0.00169 -0.00005
As5 -0.00003 0.00197 0.00045
As6 0.00000 0.00185 -0.00072
As7 -0.00146 0.00063 -0.00192
As8 -0.00055 0.00214 -0.00164
As9 -0.00090 -0.00141 0.00243
As10 -0.00054 -0.00001 -0.00097
As11 -0.00029 -0.00123 -0.00064
As12 0.00063 -0.00101 0.00056
Rb1 0.00024 0.00018 0.00073
Rb2 -0.00101 -0.00019 0.00036
Rb3 0.00046 0.00058 -0.00014
Rb4 -0.01790 0.00121 -0.00050
Ag1 0.00180 0.00178 -0.00006
Ag2 -0.00072 -0.00003 0.00069
Hg1 -0.00017 -0.00032 0.00089
Hg2 -0.00082 0.00103 -0.00006

Rb4 moved by -0.01500 0.00005 0.00000
S1 0.00101 0.00360 0.00198
S2 0.00072 -0.00112 -0.00053
S3 0.00086 0.00196 -0.00012
S4 -0.00110 0.00233 0.00483
S5 -0.00028 -0.00049 0.00084
S6 -0.00132 0.00186 -0.00176
S7 -0.00241 0.00029 -0.00656
S8 -0.00090 -0.00067 0.00161
S9 -0.00127 -0.00003 -0.00175
S10 0.00069 0.00228 -0.00161
S11 -0.00038 -0.00131 -0.00138
S12 -0.00174 -0.00042 0.00226
S13 0.00066 0.00060 0.00046
S14 -0.00056 -0.00214 -0.00229
S15 0.00143 -0.00119 0.00291
S16 -0.00024 0.00058 0.00128
S17 0.00070 0.00016 0.00184
S18 0.00003 -0.00015 0.00233
S19 -0.00034 0.00045 -0.00108
S20 0.00180 -0.00031 0.00010
S21 -0.00034 -0.00181 -0.00105
S22 -0.00056 0.00012 0.00045
S23 -0.00013 -0.00159 -0.00207
S24 0.00026 -0.00204 0.00070
S25 -0.00627 0.00127 0.00035
S26 -0.00021 -0.00099 -0.00156
S27 -0.00202 0.00029 -0.00312
S28 -0.00058 0.00013 0.00202
S29 0.00121 0.00115 -0.00029
S30 -0.00055 -0.00032 -0.00108
S31 0.00186 -0.00237 -0.00121
S32 -0.00028 0.00127 0.00116
S33 -0.00155 0.00025 -0.00237
S34 -0.00173 0.00133 0.00287
S35 0.00082 0.00050 -0.00175
S36 -0.00119 -0.00047 -0.00063
K1 -0.00207 0.00041 0.00085
K2 -0.00029 -0.00073 -0.00082
K3 0.00107 -0.00035 0.00077
K4 0.00013 0.00085 0.00136
As1 -0.00037 -0.00061 0.00137
As2 0.00020 -0.00284 -0.00073
As3 0.00087 0.00020 -0.00102
As4 0.00039 -0.00212 0.00087
As5 -0.00009 0.00214 0.00049
As6 0.00007 0.00183 -0.00080
As7 -0.00140 0.00059 -0.00195
As8 -0.00039 0.00218 -0.00176
As9 0.00038 -0.00044 0.00145
As10 0.00227 -0.00015 -0.00087
As11 -0.00039 -0.00133 -0.00063
As12 -0.00201 -0.00011 -0.00024
Rb1 0.00024 0.00013 0.00072
Rb2 -0.00100 -0.00022 0.00028
Rb3 0.00046 0.00062 -0.00013
Rb4 0.01688 -0.00161 0.00149
Ag1 0.00080 -0.00217 0.00169
Ag2 -0.00064 -0.00011 0.00086
Hg1 -0.00037 -0.00018 0.00098
Hg2 -0.00085 0.00102 -0.00004

Rb4 moved by -0.00301 0.01469 0.00000
S1 -0.00061 0.01316 -0.00019
S2 0.00032 -0.00105 -0.00079
S3 0.00098 0.00179 0.00008
S4 -0.00007 0.00128 0.00249
S5 0.00005 -0.00007 0.00111
S6 -0.00165 0.00137 -0.00006
S7 0.00027 0.00060 -0.00243
S8 -0.00084 -0.00019 0.00199
S9 -0.00165 0.00069 -0.00194
S10 0.00067 0.00239 -0.00152
S11 -0.00052 -0.00199 -0.00151
S12 -0.00177 -0.00085 0.00229
S13 0.00061 -0.00001 0.00045
S14 -0.00060 -0.00271 -0.00259
S15 0.00176 -0.00174 0.00328
S16 -0.00046 0.00035 0.00129
S17 0.00068 -0.00027 0.00192
S18 0.00033 -0.00059 0.00194
S19 -0.00008 0.00088 -0.00121
S20 0.00150 -0.00081 0.00020
S21 -0.00028 -0.00262 -0.00108
S22 -0.00078 -0.00023 -0.00013
S23 -0.00023 -0.00197 -0.00199
S24 0.00016 -0.00199 0.00056
S25 -0.00143 0.00232 0.00214
S26 -0.00011 -0.00127 -0.00012
S27 0.00038 0.00184 0.00131
S28 -0.00075 -0.00021 0.00205
S29 0.00122 0.00133 -0.00041
S30 -0.00117 0.01221 0.00451
S31 0.00175 -0.00235 -0.00120
S32 -0.00024 0.00132 0.00118
S33 -0.00107 -0.00070 -0.00187
S34 -0.00095 0.00119 0.00186
S35 -0.00004 0.00100 -0.00190
S36 -0.00095 0.00052 -0.00034
K1 -0.00111 0.00061 0.00138
K2 0.00061 -0.00019 -0.00002
K3 0.00102 -0.00066 0.00072
K4 0.00010 0.00081 0.00124
As1 0.00069 -0.00068 0.00167
As2 0.00022 -0.00260 -0.00224
As3 0.00030 -0.00093 -0.00197
As4 0.00071 0.00017 0.00381
As5 -0.00017 0.00338 0.00031
As6 0.00023 0.00202 -0.00066
As7 -0.00128 0.00116 -0.00172
As8 -0.00055 0.00314 -0.00192
As9 -0.00066 0.00446 -0.00410
As10 0.00130 -0.00212 0.00140
As11 -0.00029 -0.00158 -0.00055
As12 -0.00088 -0.00091 -0.00253
Rb1 0.00024 0.00015 0.00090
Rb2 -0.00104 0.00062 0.00012
Rb3 0.00047 0.00108 -0.00025
Rb4 0.00437 -0.03569 -0.00599
Ag1 0.00316 0.00253 -0.00191
Ag2 -0.00070 -0.00024 0.00078
Hg1 -0.00018 0.00148 0.00175
Hg2 -0.00099 0.00136 0.00040

Rb4 moved by 0.00301 -0.01469 0.00000
S1 0.00282 -0.00815 0.00450
S2 0.00035 -0.00117 -0.00033
S3 0.00076 0.00211 -0.00010
S4 0.00331 0.00105 -0.00347
S5 0.00002 -0.00083 0.00069
S6 -0.00157 0.00211 -0.00327
S7 0.00042 0.00090 -0.00086
S8 -0.00023 -0.00175 0.00177
S9 -0.00203 -0.00072 -0.00191
S10 0.00081 0.00218 -0.00156
S11 -0.00032 -0.00058 -0.00130
S12 -0.00172 -0.00014 0.00227
S13 0.00073 0.00130 0.00041
S14 -0.00052 -0.00152 -0.00192
S15 0.00120 -0.00072 0.00286
S16 -0.00008 0.00089 0.00145
S17 0.00070 0.00053 0.00182
S18 -0.00018 0.00020 0.00263
S19 -0.00036 0.00028 -0.00114
S20 0.00195 0.00022 0.00002
S21 -0.00029 -0.00080 -0.00089
S22 0.00000 0.00057 0.00120
S23 0.00067 -0.00073 -0.00294
S24 0.00039 -0.00212 0.00083
S25 0.00228 -0.00134 0.00001
S26 -0.00024 -0.00064 -0.00322
S27 -0.00148 0.00155 -0.00130
S28 -0.00034 0.00058 0.00185
S29 0.00102 0.00086 -0.00013
S30 -0.00112 -0.01344 -0.00712
S31 0.00210 -0.00247 -0.00121
S32 -0.00034 0.00121 0.00107
S33 -0.00193 0.00096 -0.00255
S34 0.00082 0.00005 -0.00025
S35 0.00054 -0.00019 -0.00152
S36 -0.00090 -0.00110 -0.00024
K1 0.00114 -0.00127 -0.00029
K2 0.00088 -0.00105 -0.00147
K3 0.00093 -0.00003 0.00073
K4 0.00017 0.00091 0.00149
As1 0.00054 -0.00062 0.00102
As2 -0.00038 -0.00310 0.00049
As3 -0.00025 0.00153 -0.00060
As4 -0.00025 -0.00394 -0.00296
As5 0.00005 0.00074 0.00064
As6 -0.00015 0.00166 -0.00087
As7 -0.00158 0.00006 -0.00214
As8 -0.00040 0.00117 -0.00149
As9 0.00015 -0.00647 0.00817
As10 0.00044 0.00197 -0.00327
As11 -0.00040 -0.00097 -0.00073
As12 -0.00052 -0.00019 0.00279
Rb1 0.00024 0.00015 0.00055
Rb2 -0.00098 -0.00104 0.00051
Rb3 0.00046 0.00012 -0.00002
Rb4 -0.00515 0.03525 0.00743
Ag1 -0.00051 -0.00286 0.00349
Ag2 -0.00065 0.00010 0.00077
Hg1 -0.00035 -0.00196 0.00013
Hg2 -0.00069 0.00069 -0.00050

Rb4 moved by -0.00084 -0.00093 0.01495
S1 0.00135 -0.00013 0.00360
S2 0.00012 -0.00167 -0.00242
S3 0.00117 0.00144 0.00041
S4 -0.00328 0.00397 0.00738
S5 0.00007 0.00023 -0.00055
S6 -0.00148 0.00242 -0.00199
S7 0.00526 0.00099 0.00474
S8 -0.00054 -0.00156 0.00350
S9 -0.00082 -0.00072 -0.00141
S10 0.00075 0.00250 -0.00168
S11 -0.00054 -0.00096 -0.00133
S12 -0.00168 -0.00035 0.00228
S13 0.00059 0.00042 0.00143
S14 -0.00058 -0.00203 -0.00274
S15 0.00122 -0.00111 0.00322
S16 -0.00038 0.00020 0.00166
S17 0.00074 0.00020 0.00143
S18 0.00010 -0.00032 0.00249
S19 -0.00037 0.00078 -0.00100
S20 0.00185 -0.00011 0.00000
S21 -0.00019 -0.00149 -0.00095
S22 -0.00066 -0.00012 0.00013
S23 0.00071 -0.00055 -0.00324
S24 0.00040 -0.00212 0.00014
S25 0.00012 0.00013 0.00314
S26 -0.00016 -0.00034 -0.00256
S27 0.00244 0.00379 0.00368
S28 -0.00032 0.00023 0.00198
S29 0.00107 0.00123 -0.00122
S30 -0.00127 0.00585 0.00275
S31 0.00187 -0.00241 -0.00122
S32 -0.00030 0.00111 0.00077
S33 -0.00219 0.00127 -0.00288
S34 -0.00244 0.00108 0.00326
S35 -0.00088 -0.00009 -0.00121
S36 -0.00089 -0.00056 -0.00006
K1 -0.00019 0.00051 -0.00064
K2 0.00072 -0.00006 -0.00147
K3 0.00100 -0.00039 0.00169
K4 0.00015 0.00071 0.00209
As1 0.00057 0.00101 0.00194
As2 -0.00008 -0.00363 -0.00030
As3 0.00008 -0.00113 -0.00052
As4 -0.00029 -0.00035 -0.00122
As5 -0.00005 0.00184 0.00109
As6 0.00033 0.00170 -0.00100
As7 -0.00157 0.00042 -0.00173
As8 -0.00043 0.00150 -0.00236
As9 0.00039 -0.00713 0.00734
As10 0.00090 0.00258 0.00072
As11 -0.00034 -0.00124 0.00017
As12 -0.00021 -0.00215 -0.00085
Rb1 0.00020 0.00029 0.00131
Rb2 -0.00095 -0.00035 -0.00015
Rb3 0.00043 0.00044 0.00032
Rb4 -0.00040 -0.00497 -0.03174
Ag1 0.00026 -0.00285 0.00118
Ag2 -0.00045 -0.00037 0.00126
Hg1 -0.00006 0.00129 0.00090
Hg2 -0.00087 0.00111 0.00041

Rb4 moved by 0.00084 0.00093 -0.01495
S1 0.00093 0.00441 0.00077
S2 0.00055 -0.00054 0.00130
S3 0.00057 0.00246 -0.00043
S4 0.00631 -0.00150 -0.00804
S5 -0.00001 -0.00114 0.00236
S6 -0.00175 0.00106 -0.00136
S7 -0.00481 0.00051 -0.00842
S8 -0.00055 -0.00038 0.00022
S9 -0.00286 0.00069 -0.00243
S10 0.00073 0.00207 -0.00140
S11 -0.00029 -0.00161 -0.00147
S12 -0.00180 -0.00064 0.00228
S13 0.00074 0.00088 -0.00057
S14 -0.00054 -0.00219 -0.00176
S15 0.00174 -0.00136 0.00292
S16 -0.00016 0.00104 0.00109
S17 0.00065 0.00007 0.00230
S18 0.00005 -0.00007 0.00207
S19 -0.00007 0.00037 -0.00136
S20 0.00160 -0.00048 0.00021
S21 -0.00038 -0.00192 -0.00102
S22 -0.00012 0.00047 0.00094
S23 -0.00027 -0.00215 -0.00169
S24 0.00014 -0.00199 0.00125
S25 0.00067 0.00084 -0.00099
S26 -0.00018 -0.00157 -0.00076
S27 -0.00344 -0.00030 -0.00351
S28 -0.00076 0.00013 0.00192
S29 0.00117 0.00096 0.00068
S30 -0.00100 -0.00662 -0.00497
S31 0.00198 -0.00241 -0.00119
S32 -0.00028 0.00141 0.00148
S33 -0.00082 -0.00100 -0.00156
S34 0.00241 0.00014 -0.00181
S35 0.00138 0.00089 -0.00221
S36 -0.00096 -0.00002 -0.00055
K1 0.00024 -0.00118 0.00172
K2 0.00076 -0.00118 0.00000
K3 0.00096 -0.00030 -0.00024
K4 0.00012 0.00101 0.00064
As1 0.00066 -0.00230 0.00075
As2 -0.00008 -0.00207 -0.00144
As3 -0.00002 0.00174 -0.00205
As4 0.00074 -0.00345 0.00203
As5 -0.00007 0.00227 -0.00014
As6 -0.00025 0.00198 -0.00052
As7 -0.00129 0.00080 -0.00214
As8 -0.00051 0.00281 -0.00104
As9 -0.00089 0.00508 -0.00334
As10 0.00083 -0.00281 -0.00262
As11 -0.00035 -0.00131 -0.00145
As12 -0.00118 0.00102 0.00107
Rb1 0.00028 0.00001 0.00014
Rb2 -0.00106 -0.00006 0.00078
Rb3 0.00050 0.00076 -0.00060
Rb4 -0.00013 0.00481 0.03291
Ag1 0.00237 0.00250 0.00046
Ag2 -0.00090 0.00022 0.00029
Hg1 -0.00048 -0.00178 0.00098
Hg2 -0.00080 0.00094 -0.00051

Ag1 moved by 0.01500 -0.00005 0.00000
S1 0.06173 -0.00914 -0.03651
S2 0.00021 -0.00103 -0.00062
S3 0.00120 0.00184 0.00062
S4 0.00154 0.00120 -0.00046
S5 -0.00033 -0.00103 -0.00085
S6 0.08696 -0.01684 -0.01628
S7 0.00035 -0.00058 -0.00140
S8 -0.00226 -0.00094 0.00085
S9 -0.00181 -0.00013 -0.00192
S10 0.00098 0.00191 -0.00135
S11 -0.00059 -0.00086 -0.00132
S12 -0.00202 -0.00151 0.00238
S13 0.00066 0.00062 0.00028
S14 -0.00050 -0.00203 -0.00211
S15 0.00145 -0.00121 0.00301
S16 0.00005 0.00056 0.00078
S17 0.00092 0.00001 0.00200
S18 0.00007 -0.00028 0.00220
S19 -0.00092 0.00063 -0.00124
S20 0.00252 0.00035 -0.00094
S21 -0.00041 -0.00178 -0.00097
S22 -0.00039 0.00007 0.00056
S23 0.00024 -0.00139 -0.00249
S24 0.00035 -0.00217 0.00063
S25 0.00041 0.00057 0.00072
S26 -0.00017 -0.00097 -0.00171
S27 -0.00052 0.00175 -0.00001
S28 -0.00052 0.00021 0.00191
S29 0.00107 0.00099 -0.00031
S30 -0.00114 -0.00046 -0.00129
S31 0.00202 -0.00249 -0.00126
S32 -0.00042 0.00118 0.00105
S33 -0.00154 0.00012 -0.00224
S34 -0.00048 -0.00099 0.00062
S35 0.00028 0.00032 -0.00171
S36 0.00011 -0.00079 -0.00098
K1 0.00336 -0.00068 0.00544
K2 0.00073 -0.00060 -0.00075
K3 0.00098 -0.00020 0.00075
K4 0.00014 0.00085 0.00137
As1 0.00059 -0.00058 0.00135
As2 0.00276 0.00206 -0.01215
As3 -0.00064 0.00317 -0.00073
As4 -0.00232 -0.00260 -0.00382
As5 -0.00020 0.00185 0.00043
As6 -0.00006 0.00211 -0.00070
As7 -0.00183 0.00121 -0.00202
As8 -0.00046 0.00213 -0.00146
As9 -0.00025 -0.00091 0.00197
As10 0.00101 0.00016 -0.00041
As11 -0.00040 -0.00104 -0.00038
As12 -0.00068 -0.00040 0.00039
Rb1 0.00020 0.00003 0.00061
Rb2 -0.00089 -0.00115 0.00054
Rb3 0.00049 0.00057 -0.00019
Rb4 0.00011 0.00176 -0.00031
Ag1 -0.15022 0.02578 0.06893
Ag2 -0.00042 -0.00020 0.00061
Hg1 -0.00028 -0.00017 0.00099
Hg2 -0.00083 0.00118 -0.00012

Ag1 moved by -0.01500 0.00005 0.00000
S1 -0.06204 0.01420 0.04357
S2 0.00047 -0.00119 -0.00049
S3 0.00054 0.00204 -0.00064
S4 0.00169 0.00116 -0.00053
S5 0.00040 0.00013 0.00272
S6 -0.08428 0.01910 0.01128
S7 0.00031 0.00212 -0.00193
S8 0.00121 -0.00098 0.00293
S9 -0.00186 0.00009 -0.00193
S10 0.00050 0.00268 -0.00174
S11 -0.00024 -0.00168 -0.00148
S12 -0.00146 0.00056 0.00216
S13 0.00067 0.00068 0.00057
S14 -0.00062 -0.00219 -0.00239
S15 0.00151 -0.00125 0.00312
S16 -0.00059 0.00070 0.00198
S17 0.00047 0.00026 0.00174
S18 0.00007 -0.00011 0.00236
S19 0.00051 0.00053 -0.00115
S20 0.00090 -0.00089 0.00112
S21 -0.00015 -0.00162 -0.00099
S22 -0.00037 0.00029 0.00052
S23 0.00021 -0.00131 -0.00245
S24 0.00018 -0.00193 0.00078
S25 0.00040 0.00042 0.00141
S26 -0.00017 -0.00094 -0.00162
S27 -0.00057 0.00165 0.00002
S28 -0.00056 0.00016 0.00198
S29 0.00118 0.00120 -0.00022
S30 -0.00113 -0.00016 -0.00091
S31 0.00183 -0.00233 -0.00115
S32 -0.00016 0.00135 0.00120
S33 -0.00147 0.00016 -0.00219
S34 0.00034 0.00222 0.00098
S35 0.00021 0.00048 -0.00171
S36 -0.00197 0.00024 0.00042
K1 -0.00321 0.00001 -0.00420
K2 0.00075 -0.00064 -0.00073
K3 0.00097 -0.00050 0.00069
K4 0.00013 0.00087 0.00135
As1 0.00064 -0.00071 0.00133
As2 -0.00283 -0.00781 0.01036
As3 0.00067 -0.00263 -0.00189
As4 0.00274 -0.00120 0.00471
As5 0.00008 0.00225 0.00051
As6 0.00014 0.00156 -0.00083
As7 -0.00103 0.00000 -0.00185
As8 -0.00048 0.00218 -0.00193
As9 -0.00027 -0.00097 0.00193
As10 0.00072 -0.00035 -0.00146
As11 -0.00029 -0.00152 -0.00091
As12 -0.00072 -0.00071 -0.00011
Rb1 0.00028 0.00028 0.00083
Rb2 -0.00113 0.00075 0.00010
Rb3 0.00044 0.00063 -0.00009
Rb4 -0.00089 -0.00218 0.00149
Ag1 0.14935 -0.02574 -0.06854
Ag2 -0.00094 0.00006 0.00095
Hg1 -0.00026 -0.00034 0.00088
Hg2 -0.00084 0.00086 0.00002

Ag1 moved by -0.00301 0.01469 0.00000
S1 -0.02141 0.00850 0.01742
S2 0.00029 -0.00102 -0.00070
S3 0.00138 0.00186 0.00042
S4 0.00171 0.00131 -0.00057
S5 0.00000 -0.00035 0.00083
S6 -0.03829 0.01277 0.00215
S7 -0.00013 0.00023 -0.00163
S8 -0.00096 -0.00047 0.00207
S9 -0.00176 0.00009 -0.00193
S10 -0.00026 0.00275 -0.00246
S11 -0.00075 -0.00061 -0.00074
S12 -0.00123 0.00074 0.00164
S13 0.00056 0.00033 0.00046
S14 -0.00045 -0.00219 -0.00240
S15 0.00150 -0.00131 0.00308
S16 -0.00123 -0.00051 0.00100
S17 0.00046 -0.00025 0.00203
S18 0.00004 -0.00039 0.00246
S19 0.00267 0.00038 0.00113
S20 -0.00002 0.00165 -0.00302
S21 -0.00003 -0.00168 -0.00081
S22 -0.00053 0.00000 0.00044
S23 0.00022 -0.00142 -0.00244
S24 0.00033 -0.00217 0.00057
S25 0.00065 0.00035 0.00171
S26 -0.00017 -0.00099 -0.00175
S27 -0.00051 0.00168 0.00002
S28 -0.00054 0.00009 0.00194
S29 0.00118 0.00104 -0.00039
S30 -0.00121 -0.00066 -0.00097
S31 0.00189 -0.00247 -0.00127
S32 -0.00029 0.00117 0.00108
S33 -0.00149 0.00004 -0.00222
S34 -0.00029 -0.00039 0.00079
S35 0.00018 0.00056 -0.00170
S36 -0.00169 0.00026 0.00021
K1 -0.00095 -0.00091 -0.00051
K2 0.00066 -0.00037 -0.00088
K3 0.00101 -0.00030 0.00088
K4 0.00014 0.00091 0.00142
As1 0.00060 -0.00069 0.00152
As2 0.00342 -0.00549 0.00172
As3 0.00111 0.00004 -0.00106
As4 0.00026 0.00063 0.00253
As5 -0.00048 0.00226 0.00058
As6 0.00010 0.00190 -0.00095
As7 -0.00038 0.00087 -0.00162
As8 -0.00048 0.00228 -0.00168
As9 -0.00027 -0.00086 0.00198
As10 0.00209 0.00070 -0.00101
As11 -0.00046 -0.00116 -0.00049
As12 -0.00065 -0.00063 -0.00041
Rb1 0.00016 0.00007 0.00080
Rb2 -0.00214 0.00262 0.00077
Rb3 0.00049 0.00065 -0.00010
Rb4 0.00143 0.00248 -0.00154
Ag1 0.05634 -0.02524 -0.02020
Ag2 -0.00064 -0.00014 0.00080
Hg1 -0.00026 0.00022 0.00090
Hg2 -0.00093 0.00123 0.00009

Ag1 moved by 0.00301 -0.01469 0.00000
S1 0.02354 -0.00445 -0.01267
S2 0.00039 -0.00121 -0.00041
S3 0.00037 0.00202 -0.00044
S4 0.00152 0.00105 -0.00043
S5 0.00006 -0.00056 0.00096
S6 0.03576 -0.00894 -0.00562
S7 0.00081 0.00129 -0.00169
S8 -0.00012 -0.00147 0.00166
S9 -0.00191 -0.00014 -0.00193
S10 0.00173 0.00183 -0.00060
S11 -0.00008 -0.00192 -0.00206
S12 -0.00226 -0.00172 0.00291
S13 0.00077 0.00097 0.00039
S14 -0.00067 -0.00203 -0.00210
S15 0.00146 -0.00115 0.00306
S16 0.00068 0.00175 0.00173
S17 0.00091 0.00051 0.00172
S18 0.00010 0.00000 0.00210
S19 -0.00302 0.00074 -0.00348
S20 0.00342 -0.00218 0.00319
S21 -0.00054 -0.00172 -0.00114
S22 -0.00024 0.00035 0.00064
S23 0.00023 -0.00127 -0.00249
S24 0.00021 -0.00195 0.00083
S25 0.00016 0.00064 0.00040
S26 -0.00017 -0.00091 -0.00159
S27 -0.00057 0.00172 -0.00001
S28 -0.00054 0.00027 0.00196
S29 0.00107 0.00115 -0.00014
S30 -0.00106 0.00003 -0.00122
S31 0.00197 -0.00235 -0.00114
S32 -0.00030 0.00135 0.00117
S33 -0.00152 0.00023 -0.00222
S34 0.00017 0.00165 0.00083
S35 0.00031 0.00023 -0.00172
S36 -0.00014 -0.00086 -0.00083
K1 0.00099 0.00028 0.00158
K2 0.00082 -0.00087 -0.00061
K3 0.00095 -0.00039 0.00057
K4 0.00013 0.00081 0.00130
As1 0.00063 -0.00060 0.00116
As2 -0.00362 -0.00032 -0.00339
As3 -0.00109 0.00057 -0.00150
As4 0.00009 -0.00446 -0.00175
As5 0.00036 0.00183 0.00037
As6 -0.00002 0.00177 -0.00058
As7 -0.00247 0.00036 -0.00224
As8 -0.00046 0.00203 -0.00171
As9 -0.00026 -0.00103 0.00193
As10 -0.00039 -0.00089 -0.00085
As11 -0.00022 -0.00139 -0.00079
As12 -0.00075 -0.00048 0.00070
Rb1 0.00032 0.00024 0.00065
Rb2 0.00009 -0.00295 -0.00011
Rb3 0.00043 0.00054 -0.00017
Rb4 -0.00225 -0.00292 0.00275
Ag1 -0.05406 0.02479 0.02152
Ag2 -0.00071 0.00000 0.00076
Hg1 -0.00028 -0.00073 0.00097
Hg2 -0.00074 0.00082 -0.00019

Ag1 moved by -0.00084 -0.00093 0.01495
S1 -0.03826 0.01017 0.02749
S2 0.00010 -0.00088 -0.00153
S3 0.00079 0.00184 0.00008
S4 0.00165 0.00130 -0.00065
S5 -0.00077 -0.00148 -0.00149
S6 -0.03388 0.00450 0.00904
S7 0.00062 -0.00026 -0.00130
S8 -0.00171 -0.00117 0.00044
S9 -0.00170 -0.00004 -0.00200
S10 0.00152 0.00270 -0.00062
S11 -0.00048 -0.00222 -0.00180
S12 -0.00213 -0.00145 0.00285
S13 0.00061 0.00023 0.00097
S14 -0.00080 -0.00262 -0.00303
S15 0.00154 -0.00148 0.00321
S16 -0.00006 0.00024 0.00054
S17 0.00068 0.00028 0.00161
S18 0.00004 -0.00028 0.00265
S19 -0.00184 -0.00179 -0.00253
S20 0.00247 -0.00251 0.00324
S21 -0.00063 -0.00230 -0.00102
S22 -0.00048 0.00003 0.00061
S23 0.00017 -0.00130 -0.00244
S24 0.00046 -0.00233 0.00031
S25 0.00021 0.00091 0.00106
S26 -0.00018 -0.00098 -0.00201
S27 -0.00064 0.00183 -0.00021
S28 -0.00059 -0.00002 0.00202
S29 0.00102 0.00094 -0.00069
S30 -0.00117 -0.00073 -0.00052
S31 0.00198 -0.00243 -0.00121
S32 -0.00048 0.00097 0.00077
S33 -0.00142 0.00013 -0.00218
S34 -0.00047 0.00043 0.00114
S35 0.00014 0.00051 -0.00182
S36 0.00027 -0.00113 -0.00089
K1 0.00332 -0.00119 0.00402
K2 0.00072 -0.00043 -0.00111
K3 0.00097 -0.00014 0.00126
K4 0.00013 0.00102 0.00166
As1 0.00065 -0.00047 0.00213
As2 -0.00687 -0.00100 -0.00014
As3 0.00211 0.00503 0.00402
As4 0.00015 -0.00020 0.00865
As5 0.00012 0.00311 0.00067
As6 0.00010 0.00191 -0.00090
As7 -0.00175 0.00027 -0.00189
As8 -0.00051 0.00252 -0.00225
As9 -0.00025 -0.00090 0.00221
As10 0.00102 0.00096 -0.00098
As11 -0.00043 -0.00081 0.00012
As12 -0.00064 -0.00044 -0.00001
Rb1 0.00022 -0.00023 0.00132
Rb2 -0.00088 0.00069 -0.00066
Rb3 0.00042 0.00088 0.00018
Rb4 -0.00143 -0.00344 0.00091
Ag1 0.07735 -0.00781 -0.05085
Ag2 -0.00020 -0.00037 0.00101
Hg1 -0.00017 0.00021 0.00055
Hg2 -0.00073 0.00120 -0.00001

Ag1 moved by 0.00084 0.00093 -0.01495
S1 0.03864 -0.00537 -0.02186
S2 0.00057 -0.00135 0.00042
S3 0.00098 0.00203 -0.00006
S4 0.00158 0.00106 -0.00034
S5 0.00085 0.00060 0.00332
S6 0.03097 -0.00113 -0.01179
S7 0.00004 0.00178 -0.00203
S8 0.00062 -0.00077 0.00333
S9 -0.00197 0.00000 -0.00185
S10 -0.00004 0.00190 -0.00247
S11 -0.00036 -0.00029 -0.00098
S12 -0.00136 0.00046 0.00170
S13 0.00073 0.00107 -0.00012
S14 -0.00032 -0.00160 -0.00147
S15 0.00142 -0.00098 0.00292
S16 -0.00046 0.00102 0.00219
S17 0.00071 -0.00002 0.00213
S18 0.00010 -0.00011 0.00191
S19 0.00148 0.00309 0.00012
S20 0.00097 0.00198 -0.00307
S21 0.00005 -0.00110 -0.00094
S22 -0.00029 0.00032 0.00047
S23 0.00028 -0.00140 -0.00249
S24 0.00008 -0.00178 0.00109
S25 0.00061 0.00008 0.00107
S26 -0.00016 -0.00093 -0.00132
S27 -0.00044 0.00158 0.00022
S28 -0.00049 0.00039 0.00187
S29 0.00122 0.00125 0.00015
S30 -0.00110 0.00011 -0.00167
S31 0.00187 -0.00239 -0.00119
S32 -0.00010 0.00156 0.00147
S33 -0.00159 0.00015 -0.00225
S34 0.00035 0.00079 0.00047
S35 0.00036 0.00029 -0.00159
S36 -0.00215 0.00053 0.00029
K1 -0.00314 0.00053 -0.00284
K2 0.00076 -0.00081 -0.00037
K3 0.00099 -0.00056 0.00019
K4 0.00013 0.00069 0.00106
As1 0.00058 -0.00082 0.00054
As2 0.00674 -0.00469 -0.00157
As3 -0.00217 -0.00457 -0.00684
As4 0.00010 -0.00360 -0.00782
As5 -0.00025 0.00099 0.00027
As6 -0.00003 0.00176 -0.00062
As7 -0.00112 0.00096 -0.00198
As8 -0.00043 0.00179 -0.00113
As9 -0.00028 -0.00099 0.00170
As10 0.00071 -0.00114 -0.00090
As11 -0.00025 -0.00174 -0.00140
As12 -0.00076 -0.00066 0.00029
Rb1 0.00027 0.00054 0.00012
Rb2 -0.00113 -0.00111 0.00130
Rb3 0.00051 0.00032 -0.00046
Rb4 0.00064 0.00302 0.00026
Ag1 -0.07303 0.00695 0.05076
Ag2 -0.00116 0.00022 0.00054
Hg1 -0.00037 -0.00071 0.00132
Hg2 -0.00094 0.00084 -0.00010

Ag2 moved by 0.01500 -0.00005 0.00000
S1 0.00106 0.00212 0.00177
S2 -0.00017 -0.00437 -0.00507
S3 0.00086 0.00204 -0.00010
S4 0.00161 0.00054 -0.00104
S5 0.02893 0.01183 0.00483
S6 -0.00182 0.00191 -0.00153
S7 0.00054 -0.00024 0.00083
S8 0.00023 0.00012 0.00009
S9 -0.00071 -0.00004 -0.00100
S10 0.00110 0.00216 -0.00130
S11 -0.00028 -0.00129 -0.00148
S12 -0.00184 0.00030 0.00246
S13 0.00068 0.00066 0.00025
S14 -0.00055 -0.00219 -0.00213
S15 0.00150 -0.00127 0.00301
S16 -0.00033 0.00068 0.00131
S17 0.00069 -0.00006 0.00222
S18 -0.00001 -0.00029 0.00224
S19 -0.00062 0.00051 -0.00077
S20 0.00168 0.00005 -0.00013
S21 -0.00029 -0.00175 -0.00099
S22 -0.00027 0.00006 0.00072
S23 0.00023 -0.00139 -0.00248
S24 0.00085 -0.00266 0.00093
S25 0.00048 0.00048 0.00072
S26 -0.00022 -0.00102 -0.00180
S27 -0.00053 0.00156 0.00006
S28 -0.00056 0.00017 0.00194
S29 0.01454 0.02397 0.00806
S30 -0.00097 -0.00025 -0.00126
S31 0.00208 -0.00247 -0.00133
S32 -0.00049 0.00146 0.00132
S33 -0.00148 0.00009 -0.00222
S34 -0.00036 0.00128 0.00088
S35 -0.00046 0.00002 -0.00136
S36 -0.00060 -0.00031 -0.00073
K1 0.00001 -0.00036 0.00081
K2 0.00079 -0.00066 -0.00061
K3 0.00470 -0.00360 -0.00103
K4 0.00015 0.00109 0.00157
As1 0.00026 0.00162 0.00311
As2 -0.00036 -0.00346 -0.00075
As3 0.00022 -0.00479 0.00823
As4 0.00037 -0.00189 0.00072
As5 -0.00008 0.00204 0.00032
As6 -0.00004 0.00206 -0.00077
As7 -0.00139 0.00054 -0.00264
As8 -0.00048 0.00223 -0.00156
As9 -0.00029 -0.00083 0.00209
As10 0.00045 -0.00042 -0.00094
As11 -0.00037 0.00152 -0.00339
As12 -0.00088 -0.00029 0.00036
Rb1 0.00040 0.00058 0.00005
Rb2 -0.00100 -0.00016 0.00046
Rb3 0.00046 0.00060 -0.00016
Rb4 -0.00042 -0.00022 0.00080
Ag1 0.00156 -0.00011 0.00131
Ag2 -0.04749 -0.02911 -0.01566
Hg1 -0.00033 -0.00024 0.00104
Hg2 -0.00074 0.00145 -0.00028

Ag2 moved by -0.01500 0.00005 0.00000
S1 0.00122 0.00219 0.00257
S2 0.00084 0.00201 0.00406
S3 0.00087 0.00185 0.00007
S4 0.00160 0.00182 0.00005
S5 -0.02659 -0.01196 -0.00204
S6 -0.00140 0.00157 -0.00182
S7 0.00010 0.00175 -0.00418
S8 -0.00127 -0.00209 0.00374
S9 -0.00293 0.00002 -0.00286
S10 0.00037 0.00242 -0.00178
S11 -0.00055 -0.00127 -0.00133
S12 -0.00164 -0.00130 0.00209
S13 0.00065 0.00063 0.00061
S14 -0.00057 -0.00204 -0.00238
S15 0.00147 -0.00120 0.00313
S16 -0.00022 0.00056 0.00143
S17 0.00070 0.00033 0.00152
S18 0.00016 -0.00010 0.00233
S19 0.00017 0.00064 -0.00160
S20 0.00177 -0.00064 0.00034
S21 -0.00028 -0.00166 -0.00097
S22 -0.00050 0.00029 0.00036
S23 0.00021 -0.00131 -0.00245
S24 -0.00032 -0.00144 0.00046
S25 0.00034 0.00051 0.00143
S26 -0.00012 -0.00088 -0.00153
S27 -0.00056 0.00184 -0.00006
S28 -0.00053 0.00019 0.00196
S29 -0.01231 -0.02250 -0.00884
S30 -0.00130 -0.00038 -0.00093
S31 0.00178 -0.00235 -0.00108
S32 -0.00010 0.00105 0.00093
S33 -0.00153 0.00018 -0.00221
S34 0.00023 -0.00008 0.00074
S35 0.00098 0.00079 -0.00206
S36 -0.00125 -0.00025 0.00016
K1 0.00004 -0.00030 0.00027
K2 0.00069 -0.00057 -0.00087
K3 -0.00264 0.00281 0.00244
K4 0.00011 0.00062 0.00116
As1 0.00097 -0.00295 -0.00041
As2 0.00020 -0.00225 -0.00099
As3 -0.00013 0.00539 -0.01078
As4 0.00009 -0.00191 0.00012
As5 -0.00004 0.00207 0.00064
As6 0.00011 0.00162 -0.00075
As7 -0.00147 0.00069 -0.00122
As8 -0.00047 0.00209 -0.00184
As9 -0.00023 -0.00106 0.00182
As10 0.00129 0.00026 -0.00093
As11 -0.00032 -0.00406 0.00215
As12 -0.00051 -0.00083 -0.00009
Rb1 0.00008 -0.00028 0.00141
Rb2 -0.00101 -0.00026 0.00017
Rb3 0.00046 0.00060 -0.00011
Rb4 -0.00034 -0.00015 0.00035
Ag1 0.00104 -0.00029 0.00031
Ag2 0.04372 0.02923 0.01631
Hg1 -0.00021 -0.00026 0.00082
Hg2 -0.00094 0.00059 0.00018

Ag2 moved by -0.00301 0.01469 0.00000
S1 0.00118 0.00215 0.00249
S2 -0.00619 0.02830 -0.00883
S3 0.00081 0.00166 0.00006
S4 0.00160 0.00221 -0.00034
S5 0.00961 -0.00036 0.00608
S6 -0.00144 0.00181 -0.00198
S7 0.00055 0.00256 -0.00519
S8 -0.00142 -0.00015 0.00165
S9 -0.00309 0.00067 -0.00195
S10 0.00068 0.00227 -0.00184
S11 -0.00061 -0.00142 -0.00128
S12 -0.00142 -0.00027 0.00269
S13 0.00065 0.00045 0.00070
S14 -0.00058 -0.00261 -0.00276
S15 0.00138 -0.00147 0.00300
S16 -0.00016 0.00036 0.00148
S17 0.00077 -0.00081 0.00200
S18 -0.00014 -0.00063 0.00292
S19 -0.00011 0.00048 -0.00149
S20 0.00195 -0.00061 0.00013
S21 -0.00018 -0.00179 -0.00087
S22 -0.00015 -0.00029 0.00095
S23 0.00026 -0.00126 -0.00257
S24 0.00068 -0.00330 0.00052
S25 0.00038 0.00087 0.00162
S26 -0.00022 -0.00089 -0.00269
S27 -0.00030 0.00276 0.00030
S28 -0.00051 0.00002 0.00192
S29 0.02232 0.02758 0.01489
S30 -0.00120 -0.00014 -0.00068
S31 0.00228 -0.00351 -0.00159
S32 -0.00128 0.00029 0.00149
S33 -0.00151 0.00017 -0.00229
S34 -0.00027 0.00050 0.00107
S35 0.00104 0.00057 -0.00191
S36 -0.00085 0.00020 -0.00021
K1 0.00005 -0.00028 0.00012
K2 0.00067 -0.00075 -0.00106
K3 -0.00175 0.00087 0.00215
K4 0.00000 0.00154 0.00232
As1 -0.00003 -0.00480 -0.00672
As2 0.00002 -0.00307 -0.00077
As3 0.00032 -0.00025 -0.00161
As4 0.00010 -0.00181 0.00012
As5 -0.00007 0.00252 0.00111
As6 -0.00053 0.00276 -0.00096
As7 -0.00172 0.00123 -0.00217
As8 -0.00050 0.00234 -0.00196
As9 -0.00028 -0.00107 0.00271
As10 0.00124 -0.00030 -0.00126
As11 -0.00144 0.00623 -0.00464
As12 -0.00064 -0.00170 0.00010
Rb1 0.00021 0.00046 0.00107
Rb2 -0.00100 0.00000 0.00021
Rb3 0.00047 0.00115 0.00011
Rb4 -0.00034 -0.00034 0.00024
Ag1 0.00112 -0.00031 0.00042
Ag2 -0.01936 -0.06331 0.00281
Hg1 -0.00029 0.00004 0.00055
Hg2 -0.00074 0.00249 -0.00041

Ag2 moved by 0.00301 -0.01469 0.00000
S1 0.00110 0.00216 0.00183
S2 0.00647 -0.02868 0.00648
S3 0.00092 0.00224 -0.00009
S4 0.00164 0.00014 -0.00065
S5 -0.00983 -0.00083 -0.00439
S6 -0.00178 0.00168 -0.00137
S7 0.00010 -0.00103 0.00187
S8 0.00040 -0.00183 0.00228
S9 -0.00054 -0.00074 -0.00193
S10 0.00080 0.00231 -0.00125
S11 -0.00022 -0.00115 -0.00152
S12 -0.00206 -0.00069 0.00189
S13 0.00069 0.00085 0.00015
S14 -0.00054 -0.00162 -0.00175
S15 0.00158 -0.00099 0.00314
S16 -0.00038 0.00088 0.00126
S17 0.00061 0.00107 0.00174
S18 0.00028 0.00024 0.00165
S19 -0.00034 0.00066 -0.00087
S20 0.00150 0.00002 0.00008
S21 -0.00040 -0.00162 -0.00110
S22 -0.00062 0.00065 0.00014
S23 0.00019 -0.00144 -0.00236
S24 -0.00012 -0.00082 0.00088
S25 0.00044 0.00012 0.00050
S26 -0.00012 -0.00102 -0.00064
S27 -0.00079 0.00064 -0.00030
S28 -0.00057 0.00035 0.00198
S29 -0.02133 -0.02709 -0.01611
S30 -0.00107 -0.00047 -0.00152
S31 0.00157 -0.00133 -0.00082
S32 0.00070 0.00222 0.00078
S33 -0.00150 0.00010 -0.00214
S34 0.00014 0.00072 0.00055
S35 -0.00056 0.00022 -0.00150
S36 -0.00101 -0.00076 -0.00038
K1 0.00000 -0.00038 0.00097
K2 0.00081 -0.00049 -0.00042
K3 0.00381 -0.00162 -0.00075
K4 0.00027 0.00017 0.00041
As1 0.00124 0.00356 0.00941
As2 -0.00018 -0.00264 -0.00096
As3 -0.00025 0.00082 -0.00089
As4 0.00037 -0.00200 0.00073
As5 -0.00005 0.00159 -0.00016
As6 0.00059 0.00092 -0.00056
As7 -0.00114 0.00001 -0.00171
As8 -0.00044 0.00198 -0.00143
As9 -0.00024 -0.00081 0.00120
As10 0.00052 0.00011 -0.00062
As11 0.00066 -0.00885 0.00326
As12 -0.00075 0.00060 0.00018
Rb1 0.00028 -0.00016 0.00036
Rb2 -0.00101 -0.00042 0.00043
Rb3 0.00046 0.00005 -0.00038
Rb4 -0.00043 -0.00003 0.00093
Ag1 0.00149 -0.00008 0.00123
Ag2 0.01984 0.06348 0.00064
Hg1 -0.00025 -0.00055 0.00132
Hg2 -0.00093 -0.00045 0.00031

Ag2 moved by -0.00084 -0.00093 0.01495
S1 0.00122 0.00218 0.00150
S2 0.00040 -0.01424 0.00339
S3 0.00084 0.00214 -0.00008
S4 0.00107 0.00187 0.00213
S5 0.00540 0.00219 0.00495
S6 -0.00144 0.00152 -0.00324
S7 -0.00020 -0.00355 0.00527
S8 0.00060 0.00060 -0.00198
S9 -0.00134 -0.00161 -0.00288
S10 0.00044 0.00182 -0.00192
S11 -0.00028 -0.00127 -0.00148
S12 -0.00187 -0.00037 0.00240
S13 0.00069 0.00068 0.00005
S14 -0.00055 -0.00196 -0.00191
S15 0.00153 -0.00121 0.00299
S16 -0.00034 0.00082 0.00119
S17 0.00064 0.00008 0.00246
S18 0.00007 -0.00039 0.00222
S19 0.00020 -0.00023 -0.00214
S20 0.00153 -0.00032 0.00010
S21 -0.00053 -0.00156 -0.00112
S22 -0.00036 0.00020 0.00065
S23 0.00022 -0.00149 -0.00243
S24 -0.00011 -0.00167 0.00100
S25 0.00042 0.00032 0.00014
S26 -0.00008 -0.00118 -0.00160
S27 -0.00073 0.00118 -0.00017
S28 -0.00055 0.00019 0.00189
S29 0.00714 0.01076 0.00711
S30 -0.00094 -0.00023 -0.00149
S31 0.00202 -0.00303 -0.00121
S32 0.00007 0.00140 0.00219
S33 -0.00150 -0.00001 -0.00221
S34 0.00021 0.00106 0.00093
S35 0.00003 0.00089 -0.00152
S36 -0.00118 -0.00022 -0.00060
K1 0.00001 -0.00051 0.00114
K2 0.00084 -0.00053 -0.00046
K3 -0.00044 0.00026 -0.00027
K4 0.00019 0.00096 0.00112
As1 0.00144 -0.00168 0.01025
As2 -0.00027 -0.00149 0.00123
As3 0.00357 0.00053 0.00386
As4 0.00041 -0.00204 0.00113
As5 0.00003 0.00185 -0.00001
As6 -0.00023 0.00210 -0.00076
As7 -0.00139 0.00125 -0.00257
As8 -0.00048 0.00223 -0.00133
As9 -0.00029 -0.00065 0.00193
As10 0.00021 -0.00036 -0.00089
As11 -0.00284 -0.00162 -0.00404
As12 -0.00054 0.00007 0.00053
Rb1 0.00045 0.00025 -0.00019
Rb2 -0.00103 -0.00012 0.00073
Rb3 0.00048 0.00041 -0.00028
Rb4 -0.00047 -0.00019 0.00106
Ag1 0.00112 -0.00021 0.00103
Ag2 -0.01243 0.00353 -0.02893
Hg1 -0.00027 -0.00029 0.00117
Hg2 -0.00081 0.00083 -0.00009

Ag2 moved by 0.00084 0.00093 -0.01495
S1 0.00106 0.00213 0.00284
S2 0.00022 0.01261 -0.00468
S3 0.00090 0.00175 0.00005
S4 0.00219 0.00044 -0.00323
S5 -0.00508 -0.00309 -0.00312
S6 -0.00177 0.00196 -0.00013
S7 0.00085 0.00493 -0.00846
S8 -0.00160 -0.00256 0.00580
S9 -0.00230 0.00160 -0.00099
S10 0.00103 0.00276 -0.00116
S11 -0.00055 -0.00130 -0.00133
S12 -0.00162 -0.00064 0.00215
S13 0.00065 0.00061 0.00080
S14 -0.00057 -0.00227 -0.00260
S15 0.00144 -0.00125 0.00315
S16 -0.00021 0.00042 0.00155
S17 0.00074 0.00018 0.00127
S18 0.00007 -0.00001 0.00234
S19 -0.00064 0.00138 -0.00024
S20 0.00192 -0.00027 0.00012
S21 -0.00004 -0.00186 -0.00085
S22 -0.00041 0.00015 0.00042
S23 0.00022 -0.00121 -0.00251
S24 0.00065 -0.00245 0.00040
S25 0.00039 0.00066 0.00200
S26 -0.00026 -0.00073 -0.00174
S27 -0.00036 0.00223 0.00018
S28 -0.00054 0.00017 0.00201
S29 -0.00486 -0.00864 -0.00750
S30 -0.00132 -0.00040 -0.00070
S31 0.00184 -0.00179 -0.00120
S32 -0.00065 0.00114 0.00006
S33 -0.00151 0.00028 -0.00222
S34 -0.00033 0.00016 0.00069
S35 0.00044 -0.00011 -0.00191
S36 -0.00067 -0.00033 0.00003
K1 0.00004 -0.00015 -0.00005
K2 0.00064 -0.00071 -0.00102
K3 0.00241 -0.00095 0.00173
K4 0.00008 0.00076 0.00161
As1 -0.00023 0.00050 -0.00770
As2 0.00010 -0.00418 -0.00295
As3 -0.00345 0.00009 -0.00644
As4 0.00006 -0.00177 -0.00029
As5 -0.00015 0.00226 0.00097
As6 0.00031 0.00157 -0.00076
As7 -0.00148 -0.00002 -0.00129
As8 -0.00046 0.00209 -0.00207
As9 -0.00024 -0.00124 0.00197
As10 0.00150 0.00020 -0.00098
As11 0.00216 -0.00095 0.00274
As12 -0.00086 -0.00117 -0.00026
Rb1 0.00003 0.00005 0.00164
Rb2 -0.00098 -0.00029 -0.00010
Rb3 0.00044 0.00079 0.00001
Rb4 -0.00030 -0.00018 0.00009
Ag1 0.00148 -0.00018 0.00060
Ag2 0.01070 -0.00416 0.03056
Hg1 -0.00026 -0.00021 0.00070
Hg2 -0.00086 0.00121 -0.00001

Hg1 moved by 0.01500 -0.00005 0.00000
S1 0.00121 0.00213 0.00182
S2 0.00034 -0.00120 -0.00043
S3 0.00093 0.00203 -0.00001
S4 0.00163 0.00122 -0.00051
S5 -0.00007 -0.00043 0.00099
S6 -0.00157 0.00169 -0.00203
S7 0.00027 0.00049 -0.00125
S8 -0.00041 -0.00142 0.00176
S9 -0.00185 -0.00002 -0.00194
S10 0.00094 0.00230 -0.00121
S11 -0.00028 -0.00145 -0.00126
S12 -0.00156 -0.00028 0.00225
S13 -0.00057 0.00305 0.00266
S14 -0.00055 -0.00208 -0.00202
S15 0.00147 0.00001 0.00275
S16 -0.00035 0.00062 0.00135
S17 0.00137 -0.00065 0.00215
S18 0.02051 -0.00444 0.01542
S19 -0.00033 0.00009 -0.00132
S20 0.00273 0.00027 0.00111
S21 -0.00037 -0.00178 -0.00093
S22 0.00155 -0.01723 0.01181
S23 0.00016 -0.00110 -0.00228
S24 0.00037 -0.00097 -0.00002
S25 0.00044 0.00057 0.00082
S26 0.00013 -0.00088 -0.00147
S27 -0.00053 0.00176 -0.00004
S28 0.00004 -0.00012 0.00301
S29 0.00072 0.00101 -0.00051
S30 -0.00307 0.00279 -0.00001
S31 -0.00147 -0.00110 -0.00339
S32 -0.00080 -0.00072 0.00355
S33 -0.00076 0.00082 -0.00221
S34 0.00016 0.00084 0.00059
S35 0.00027 0.00038 -0.00174
S36 -0.00087 0.00000 -0.00039
K1 0.00003 -0.00011 0.00057
K2 0.00341 -0.00055 -0.00062
K3 0.00087 -0.00039 0.00057
K4 0.00037 0.00086 0.00116
As1 0.00061 -0.00068 0.00120
As2 -0.00038 -0.00302 -0.00056
As3 0.00037 0.00034 -0.00120
As4 0.00025 -0.00175 0.00085
As5 -0.00010 0.00197 0.00033
As6 0.01644 0.01295 -0.01748
As7 -0.00486 0.00007 -0.00501
As8 -0.00185 -0.00080 -0.00561
As9 -0.00098 -0.00135 0.00197
As10 0.00006 0.00017 -0.00214
As11 0.00121 -0.00165 0.00005
As12 -0.00065 -0.00073 0.00038
Rb1 0.00025 0.00017 0.00047
Rb2 -0.00047 -0.00131 0.00166
Rb3 0.00033 0.00061 -0.00030
Rb4 -0.00028 -0.00009 0.00079
Ag1 0.00130 -0.00019 0.00092
Ag2 -0.00073 -0.00010 0.00077
Hg1 -0.03119 0.00808 -0.00865
Hg2 -0.00382 0.00128 0.00280

Hg1 moved by -0.01500 0.00005 0.00000
S1 0.00107 0.00218 0.00252
S2 0.00033 -0.00102 -0.00069
S3 0.00081 0.00187 -0.00002
S4 0.00160 0.00114 -0.00049
S5 0.00013 -0.00048 0.00080
S6 -0.00166 0.00180 -0.00131
S7 0.00040 0.00101 -0.00210
S8 -0.00068 -0.00050 0.00200
S9 -0.00181 -0.00002 -0.00192
S10 0.00054 0.00228 -0.00186
S11 -0.00055 -0.00112 -0.00154
S12 -0.00193 -0.00071 0.00228
S13 0.00196 -0.00126 -0.00196
S14 -0.00057 -0.00214 -0.00248
S15 0.00149 -0.00248 0.00339
S16 -0.00020 0.00062 0.00140
S17 0.00001 0.00093 0.00158
S18 -0.01826 0.00364 -0.01110
S19 -0.00012 0.00106 -0.00104
S20 0.00072 -0.00087 -0.00090
S21 -0.00021 -0.00164 -0.00104
S22 -0.00282 0.01797 -0.01136
S23 0.00028 -0.00160 -0.00265
S24 0.00017 -0.00316 0.00144
S25 0.00038 0.00041 0.00132
S26 -0.00047 -0.00103 -0.00185
S27 -0.00056 0.00164 0.00006
S28 -0.00110 0.00049 0.00090
S29 0.00153 0.00116 -0.00003
S30 0.00067 -0.00350 -0.00217
S31 0.00528 -0.00371 0.00098
S32 0.00022 0.00323 -0.00130
S33 -0.00225 -0.00054 -0.00223
S34 -0.00031 0.00037 0.00101
S35 0.00023 0.00042 -0.00168
S36 -0.00097 -0.00056 -0.00019
K1 0.00002 -0.00055 0.00052
K2 -0.00194 -0.00062 -0.00084
K3 0.00108 -0.00030 0.00088
K4 -0.00010 0.00085 0.00156
As1 0.00062 -0.00061 0.00148
As2 0.00022 -0.00270 -0.00118
As3 -0.00032 0.00025 -0.00137
As4 0.00021 -0.00206 -0.00001
As5 -0.00002 0.00214 0.00061
As6 -0.01633 -0.00924 0.01581
As7 0.00201 0.00117 0.00118
As8 0.00090 0.00509 0.00220
As9 0.00045 -0.00053 0.00193
As10 0.00168 -0.00040 0.00037
As11 -0.00190 -0.00087 -0.00131
As12 -0.00074 -0.00038 -0.00011
Rb1 0.00023 0.00013 0.00098
Rb2 -0.00153 0.00086 -0.00102
Rb3 0.00060 0.00059 0.00002
Rb4 -0.00048 -0.00029 0.00036
Ag1 0.00131 -0.00020 0.00072
Ag2 -0.00062 -0.00003 0.00079
Hg1 0.02910 -0.00896 0.01163
Hg2 0.00220 0.00075 -0.00297

Hg1 moved by -0.00301 0.01469 0.00000
S1 0.00113 0.00127 0.00159
S2 0.00047 -0.00154 -0.00024
S3 0.00086 0.00206 0.00010
S4 0.00170 0.00124 -0.00065
S5 0.00012 -0.00218 0.00189
S6 -0.00165 0.00037 -0.00138
S7 0.00020 -0.00018 -0.00019
S8 0.00029 -0.00266 0.00066
S9 -0.00197 -0.00033 -0.00210
S10 0.00037 0.00141 -0.00208
S11 -0.00023 -0.00167 -0.00128
S12 -0.00168 -0.00162 0.00093
S13 0.01034 0.04784 -0.02262
S14 -0.00062 -0.00194 -0.00178
S15 0.00106 -0.00065 0.00321
S16 -0.00069 0.00039 0.00168
S17 0.00023 0.00066 -0.00015
S18 -0.01055 0.00030 -0.00374
S19 0.00055 -0.00071 -0.00194
S20 0.00033 -0.00175 -0.00094
S21 -0.00050 -0.00220 -0.00069
S22 -0.01225 0.01390 -0.01706
S23 -0.00018 0.00105 -0.00222
S24 0.00001 -0.00201 0.00198
S25 0.00039 0.00038 -0.00074
S26 -0.00013 -0.00007 -0.00074
S27 -0.00049 0.00163 -0.00023
S28 -0.00036 0.00089 0.00150
S29 0.00116 0.00127 0.00044
S30 0.00390 0.03565 0.02366
S31 0.00367 -0.00332 -0.00070
S32 -0.00039 0.00225 0.00066
S33 -0.00087 0.00209 -0.00174
S34 0.00039 0.00037 0.00146
S35 0.00030 0.00004 -0.00180
S36 -0.00120 -0.00322 -0.00022
K1 0.00003 0.00044 0.00057
K2 -0.00029 -0.00128 0.00001
K3 0.00099 -0.00040 0.00004
K4 0.00005 0.00048 0.00063
As1 0.00058 -0.00021 0.00096
As2 -0.00041 0.00012 -0.00094
As3 -0.00071 0.00392 -0.00117
As4 0.00055 -0.00124 0.00124
As5 -0.00001 0.00205 -0.00005
As6 -0.00653 -0.00262 0.00741
As7 0.00018 0.00633 0.00834
As8 -0.00133 -0.00537 -0.01130
As9 -0.00026 -0.00342 0.00230
As10 0.00036 0.01257 -0.01327
As11 -0.00071 -0.00123 -0.00154
As12 -0.00079 -0.00100 0.00182
Rb1 0.00028 0.00058 0.00066
Rb2 -0.00118 0.00099 -0.00001
Rb3 0.00045 0.00033 -0.00081
Rb4 -0.00047 0.00150 0.00214
Ag1 0.00139 0.00030 0.00129
Ag2 -0.00066 0.00023 0.00076
Hg1 0.01413 -0.10150 0.02910
Hg2 0.00065 -0.00057 -0.00275

Hg1 moved by 0.00301 -0.01469 0.00000
S1 0.00115 0.00304 0.00274
S2 0.00020 -0.00068 -0.00087
S3 0.00088 0.00184 -0.00013
S4 0.00153 0.00113 -0.00034
S5 -0.00005 0.00129 -0.00010
S6 -0.00157 0.00311 -0.00197
S7 0.00045 0.00170 -0.00315
S8 -0.00138 0.00074 0.00310
S9 -0.00170 0.00029 -0.00175
S10 0.00111 0.00317 -0.00100
S11 -0.00060 -0.00090 -0.00153
S12 -0.00182 0.00065 0.00365
S13 -0.00975 -0.04849 0.02535
S14 -0.00050 -0.00229 -0.00272
S15 0.00189 -0.00180 0.00292
S16 0.00015 0.00085 0.00106
S17 0.00115 -0.00040 0.00392
S18 0.01086 -0.00052 0.00818
S19 -0.00100 0.00188 -0.00042
S20 0.00315 0.00117 0.00118
S21 -0.00008 -0.00121 -0.00127
S22 0.01098 -0.01370 0.01751
S23 0.00062 -0.00374 -0.00270
S24 0.00054 -0.00210 -0.00059
S25 0.00043 0.00061 0.00287
S26 -0.00021 -0.00183 -0.00259
S27 -0.00060 0.00178 0.00024
S28 -0.00070 -0.00050 0.00239
S29 0.00108 0.00092 -0.00098
S30 -0.00570 -0.03374 -0.02454
S31 0.00016 -0.00150 -0.00171
S32 -0.00019 0.00029 0.00159
S33 -0.00214 -0.00182 -0.00269
S34 -0.00051 0.00086 0.00016
S35 0.00019 0.00076 -0.00162
S36 -0.00064 0.00266 -0.00037
K1 0.00002 -0.00109 0.00052
K2 0.00174 0.00005 -0.00149
K3 0.00096 -0.00029 0.00141
K4 0.00022 0.00124 0.00210
As1 0.00065 -0.00108 0.00172
As2 0.00024 -0.00585 -0.00080
As3 0.00077 -0.00333 -0.00140
As4 -0.00008 -0.00256 -0.00039
As5 -0.00010 0.00206 0.00099
As6 0.00662 0.00631 -0.00894
As7 -0.00308 -0.00515 -0.01238
As8 0.00038 0.00968 0.00785
As9 -0.00027 0.00153 0.00160
As10 0.00139 -0.01249 0.01136
As11 0.00001 -0.00134 0.00026
As12 -0.00060 -0.00012 -0.00154
Rb1 0.00020 -0.00028 0.00078
Rb2 -0.00082 -0.00141 0.00065
Rb3 0.00048 0.00087 0.00053
Rb4 -0.00030 -0.00187 -0.00099
Ag1 0.00122 -0.00069 0.00036
Ag2 -0.00070 -0.00037 0.00079
Hg1 -0.01401 0.10002 -0.02948
Hg2 -0.00233 0.00263 0.00267

Hg1 moved by -0.00084 -0.00093 0.01495
S1 0.00104 0.00224 0.00288
S2 0.00042 -0.00126 -0.00180
S3 0.00066 0.00181 -0.00013
S4 0.00163 0.00087 -0.00053
S5 0.00018 -0.00151 0.00143
S6 -0.00161 0.00119 -0.00010
S7 -0.00019 0.00066 0.00042
S8 0.00030 -0.00211 0.00164
S9 -0.00167 -0.00021 -0.00215
S10 0.00009 0.00206 -0.00183
S11 -0.00054 -0.00081 -0.00177
S12 -0.00212 -0.00135 0.00058
S13 -0.00554 -0.02840 0.01102
S14 -0.00071 -0.00223 -0.00441
S15 0.00125 -0.00200 0.00313
S16 0.00025 0.00073 0.00109
S17 0.00102 -0.00177 -0.00010
S18 0.00171 -0.00107 0.00201
S19 0.00033 0.00041 -0.00138
S20 0.00058 -0.00180 -0.00157
S21 -0.00008 -0.00134 -0.00134
S22 0.01115 -0.01573 0.01093
S23 0.00064 -0.00238 -0.00267
S24 0.00073 -0.00061 -0.00046
S25 0.00039 -0.00001 0.00071
S26 -0.00038 -0.00163 -0.00442
S27 -0.00057 0.00144 -0.00002
S28 0.00000 -0.00032 0.00306
S29 0.00071 0.00268 -0.00134
S30 -0.00075 0.00462 0.00627
S31 -0.00299 -0.00223 -0.00209
S32 0.00119 0.00256 0.00186
S33 -0.00183 -0.00068 -0.00227
S34 0.00120 0.00123 0.00267
S35 0.00012 0.00036 -0.00190
S36 -0.00169 -0.00202 0.00020
K1 -0.00002 -0.00073 0.00043
K2 0.00068 -0.00135 -0.00367
K3 0.00091 -0.00066 0.00137
K4 0.00022 0.00111 0.00320
As1 0.00060 -0.00022 0.00248
As2 0.00023 -0.00117 -0.00124
As3 -0.00029 0.00166 -0.00138
As4 -0.00003 -0.00212 -0.00061
As5 -0.00003 0.00210 0.00238
As6 0.00684 0.00889 0.00359
As7 -0.00070 0.00995 0.00594
As8 -0.00058 0.00245 0.01455
As9 -0.00012 0.00105 0.00343
As10 -0.00055 -0.00225 -0.01171
As11 -0.00088 -0.00444 -0.00088
As12 -0.00075 0.00010 0.00041
Rb1 0.00030 0.00040 0.00182
Rb2 -0.00119 -0.00039 -0.00147
Rb3 0.00029 0.00025 0.00178
Rb4 -0.00043 0.00052 0.00047
Ag1 0.00136 -0.00025 0.00040
Ag2 -0.00057 -0.00046 0.00100
Hg1 -0.00847 0.03393 -0.04677
Hg2 -0.00177 0.00022 0.00685

Hg1 moved by 0.00084 0.00093 -0.01495
S1 0.00124 0.00207 0.00146
S2 0.00025 -0.00095 0.00068
S3 0.00107 0.00209 0.00010
S4 0.00160 0.00149 -0.00046
S5 -0.00011 0.00061 0.00037
S6 -0.00162 0.00229 -0.00324
S7 0.00085 0.00085 -0.00374
S8 -0.00137 0.00018 0.00212
S9 -0.00199 0.00017 -0.00170
S10 0.00139 0.00251 -0.00126
S11 -0.00029 -0.00175 -0.00104
S12 -0.00133 0.00033 0.00398
S13 0.00663 0.02829 -0.00961
S14 -0.00041 -0.00200 -0.00009
S15 0.00167 -0.00042 0.00305
S16 -0.00079 0.00052 0.00165
S17 0.00037 0.00204 0.00387
S18 -0.00177 0.00072 0.00258
S19 -0.00078 0.00075 -0.00098
S20 0.00286 0.00122 0.00180
S21 -0.00050 -0.00208 -0.00062
S22 -0.01286 0.01658 -0.01050
S23 -0.00021 -0.00032 -0.00225
S24 -0.00018 -0.00349 0.00184
S25 0.00043 0.00100 0.00143
S26 0.00004 -0.00028 0.00108
S27 -0.00051 0.00196 0.00003
S28 -0.00100 0.00071 0.00089
S29 0.00154 -0.00048 0.00079
S30 -0.00151 -0.00536 -0.00860
S31 0.00683 -0.00257 -0.00033
S32 -0.00177 -0.00003 0.00039
S33 -0.00117 0.00094 -0.00214
S34 -0.00133 -0.00001 -0.00104
S35 0.00038 0.00044 -0.00152
S36 -0.00016 0.00145 -0.00078
K1 0.00007 0.00007 0.00066
K2 0.00080 0.00012 0.00218
K3 0.00104 -0.00003 0.00008
K4 0.00005 0.00061 -0.00047
As1 0.00063 -0.00107 0.00020
As2 -0.00039 -0.00454 -0.00051
As3 0.00034 -0.00107 -0.00118
As4 0.00049 -0.00168 0.00145
As5 -0.00009 0.00201 -0.00144
As6 -0.00671 -0.00522 -0.00511
As7 -0.00215 -0.00892 -0.00995
As8 -0.00041 0.00168 -0.01770
As9 -0.00041 -0.00294 0.00048
As10 0.00227 0.00204 0.00980
As11 0.00019 0.00188 -0.00039
As12 -0.00065 -0.00121 -0.00013
Rb1 0.00018 -0.00009 -0.00037
Rb2 -0.00082 -0.00003 0.00210
Rb3 0.00064 0.00094 -0.00205
Rb4 -0.00034 -0.00089 0.00069
Ag1 0.00125 -0.00014 0.00124
Ag2 -0.00079 0.00031 0.00055
Hg1 0.00927 -0.03314 0.04866
Hg2 0.00006 0.00185 -0.00700

Hg2 moved by 0.01500 -0.00005 0.00000
S1 0.00117 0.00210 0.00199
S2 0.00024 -0.00098 0.00011
S3 0.00074 0.00172 -0.00008
S4 0.00155 0.00133 -0.00041
S5 0.00010 -0.00026 0.00075
S6 -0.00178 0.00192 -0.00188
S7 0.00040 0.00089 -0.00209
S8 -0.00060 -0.00071 0.00227
S9 -0.00187 0.00008 -0.00179
S10 0.00068 0.00205 -0.00144
S11 -0.00038 -0.00133 -0.00144
S12 -0.00173 -0.00092 0.00248
S13 0.00082 0.00023 0.00121
S14 0.00009 -0.00253 -0.00292
S15 0.00145 -0.00107 0.00309
S16 -0.00023 0.00040 0.00134
S17 0.01199 -0.02327 -0.00337
S18 -0.00157 0.00014 0.00258
S19 0.00039 0.00108 -0.00180
S20 0.00123 0.00028 -0.00032
S21 -0.00031 -0.00179 -0.00100
S22 0.00557 -0.00026 -0.01117
S23 0.00026 -0.00136 -0.00247
S24 0.00754 -0.01271 0.00722
S25 0.00042 0.00061 0.00132
S26 -0.00018 -0.00093 -0.00132
S27 -0.00052 0.00171 0.00005
S28 -0.00051 0.00022 0.00189
S29 0.00272 -0.00201 -0.00077
S30 -0.00032 0.00077 -0.00087
S31 0.00322 0.00225 0.00187
S32 0.00052 0.00342 -0.00214
S33 -0.00157 0.00017 -0.00220
S34 0.00028 0.00071 0.00091
S35 0.00028 0.00043 -0.00161
S36 -0.00105 0.00002 -0.00021
K1 0.00004 -0.00025 0.00056
K2 0.00130 -0.00125 -0.00099
K3 0.00049 -0.00055 0.00071
K4 0.00047 0.00031 0.00138
As1 0.00052 -0.00074 0.00067
As2 0.00035 -0.00342 -0.00075
As3 -0.00001 -0.00007 -0.00130
As4 0.00023 -0.00164 0.00053
As5 -0.00026 0.00255 0.00138
As6 0.01078 -0.00049 -0.00085
As7 -0.00061 -0.00253 0.00240
As8 -0.00045 0.00191 -0.00195
As9 -0.00017 -0.00118 0.00179
As10 0.00000 -0.00065 -0.00017
As11 0.00237 -0.00635 0.00306
As12 -0.00070 -0.00067 -0.00004
Rb1 -0.00030 0.00013 0.00040
Rb2 -0.00103 0.00002 0.00043
Rb3 0.00113 0.00024 -0.00391
Rb4 -0.00037 -0.00034 0.00054
Ag1 0.00131 -0.00029 0.00092
Ag2 -0.00058 0.00005 0.00082
Hg1 -0.00327 0.00064 -0.00010
Hg2 -0.04027 0.04215 0.00667

Hg2 moved by -0.01500 0.00005 0.00000
S1 0.00111 0.00221 0.00235
S2 0.00044 -0.00125 -0.00124
S3 0.00100 0.00218 0.00005
S4 0.00168 0.00103 -0.00059
S5 -0.00004 -0.00065 0.00105
S6 -0.00145 0.00155 -0.00146
S7 0.00027 0.00061 -0.00124
S8 -0.00048 -0.00122 0.00148
S9 -0.00180 -0.00012 -0.00207
S10 0.00081 0.00251 -0.00163
S11 -0.00045 -0.00123 -0.00137
S12 -0.00176 -0.00007 0.00208
S13 0.00051 0.00107 -0.00035
S14 -0.00122 -0.00169 -0.00158
S15 0.00151 -0.00139 0.00305
S16 -0.00032 0.00084 0.00140
S17 -0.01084 0.02320 0.00699
S18 0.00168 -0.00053 0.00198
S19 -0.00084 0.00008 -0.00056
S20 0.00220 -0.00085 0.00053
S21 -0.00027 -0.00162 -0.00097
S22 -0.00656 0.00055 0.01255
S23 0.00019 -0.00133 -0.00247
S24 -0.00675 0.00830 -0.00586
S25 0.00040 0.00037 0.00081
S26 -0.00016 -0.00098 -0.00201
S27 -0.00057 0.00169 -0.00004
S28 -0.00057 0.00014 0.00201
S29 -0.00053 0.00422 0.00025
S30 -0.00195 -0.00142 -0.00134
S31 0.00075 -0.00693 -0.00415
S32 -0.00106 -0.00088 0.00429
S33 -0.00144 0.00010 -0.00223
S34 -0.00041 0.00051 0.00070
S35 0.00021 0.00037 -0.00181
S36 -0.00079 -0.00060 -0.00038
K1 0.00001 -0.00041 0.00052
K2 0.00018 0.00002 -0.00049
K3 0.00144 -0.00015 0.00074
K4 -0.00019 0.00142 0.00134
As1 0.00071 -0.00055 0.00203
As2 -0.00051 -0.00228 -0.00100
As3 0.00006 0.00067 -0.00128
As4 0.00023 -0.00217 0.00031
As5 0.00014 0.00155 -0.00044
As6 -0.01067 0.00405 -0.00052
As7 -0.00227 0.00383 -0.00638
As8 -0.00049 0.00240 -0.00145
As9 -0.00035 -0.00071 0.00212
As10 0.00172 0.00049 -0.00170
As11 -0.00288 0.00389 -0.00437
As12 -0.00069 -0.00043 0.00032
Rb1 0.00079 0.00018 0.00105
Rb2 -0.00098 -0.00044 0.00020
Rb3 -0.00022 0.00094 0.00361
Rb4 -0.00040 -0.00003 0.00062
Ag1 0.00130 -0.00010 0.00072
Ag2 -0.00078 -0.00019 0.00074
Hg1 0.00275 -0.00117 0.00197
Hg2 0.03860 -0.03959 -0.00694

Hg2 moved by -0.00301 0.01469 0.00000
S1 0.00106 0.00200 0.00230
S2 0.00041 -0.00239 -0.00143
S3 0.00098 0.00189 0.00006
S4 0.00171 0.00061 -0.00063
S5 0.00015 -0.00192 0.00094
S6 -0.00166 0.00054 -0.00090
S7 0.00033 0.00023 -0.00208
S8 -0.00046 -0.00174 0.00165
S9 -0.00177 -0.00033 -0.00200
S10 0.00124 -0.00006 -0.00135
S11 -0.00053 -0.00122 -0.00144
S12 -0.00265 0.00065 0.00280
S13 0.00071 0.00129 0.00042
S14 -0.00051 -0.00151 -0.00309
S15 0.00155 -0.00084 0.00319
S16 -0.00036 0.00059 0.00144
S17 -0.02556 0.09417 0.03216
S18 0.00151 0.00117 0.00191
S19 -0.00051 -0.00139 -0.00101
S20 0.00190 0.00020 0.00022
S21 -0.00001 -0.00187 -0.00096
S22 -0.00220 -0.00267 0.00538
S23 0.00027 -0.00113 -0.00251
S24 -0.00928 0.10850 -0.05252
S25 0.00040 0.00025 0.00110
S26 -0.00018 -0.00064 0.00007
S27 -0.00063 0.00117 -0.00007
S28 -0.00062 0.00065 0.00201
S29 0.00296 -0.00253 0.00118
S30 -0.00116 -0.00046 -0.00208
S31 0.00250 -0.00143 0.00030
S32 0.00243 0.00260 0.00061
S33 -0.00152 0.00026 -0.00216
S34 -0.00045 0.00001 0.00023
S35 0.00026 0.00018 -0.00173
S36 -0.00025 -0.00157 -0.00044
K1 0.00003 -0.00014 0.00035
K2 0.00074 -0.00071 -0.00057
K3 0.00180 0.00143 0.00028
K4 -0.00089 0.00041 -0.00074
As1 0.00065 -0.00014 0.00267
As2 -0.00017 0.00026 -0.00050
As3 -0.00046 0.00248 -0.00159
As4 0.00020 -0.00166 0.00013
As5 -0.00023 0.00260 0.00110
As6 -0.00056 -0.00227 -0.00238
As7 -0.00380 0.01317 -0.01689
As8 -0.00050 0.00157 -0.00156
As9 -0.00060 -0.00143 0.00071
As10 0.00094 0.00112 0.00162
As11 -0.01332 0.00929 0.00363
As12 -0.00068 -0.00015 0.00002
Rb1 0.00076 0.00148 0.00162
Rb2 -0.00101 -0.00059 -0.00001
Rb3 -0.00016 -0.00191 0.00256
Rb4 -0.00038 0.00018 0.00069
Ag1 0.00146 0.00006 0.00100
Ag2 -0.00027 0.00146 0.00070
Hg1 0.00059 -0.00199 0.00027
Hg2 0.04579 -0.21781 0.02530

Hg2 moved by 0.00301 -0.01469 0.00000
S1 0.00122 0.00231 0.00204
S2 0.00026 0.00016 0.00030
S3 0.00076 0.00201 -0.00009
S4 0.00152 0.00175 -0.00037
S5 -0.00009 0.00101 0.00086
S6 -0.00156 0.00294 -0.00244
S7 0.00034 0.00127 -0.00124
S8 -0.00063 -0.00019 0.00210
S9 -0.00190 0.00029 -0.00186
S10 0.00026 0.00460 -0.00172
S11 -0.00030 -0.00134 -0.00136
S12 -0.00083 -0.00166 0.00179
S13 0.00063 0.00001 0.00043
S14 -0.00061 -0.00272 -0.00142
S15 0.00141 -0.00163 0.00295
S16 -0.00018 0.00065 0.00131
S17 0.02891 -0.10067 -0.03018
S18 -0.00134 -0.00155 0.00265
S19 0.00005 0.00254 -0.00133
S20 0.00155 -0.00079 0.00000
S21 -0.00056 -0.00154 -0.00100
S22 0.00172 0.00294 -0.00471
S23 0.00017 -0.00157 -0.00242
S24 0.00903 -0.10616 0.05061
S25 0.00041 0.00073 0.00102
S26 -0.00017 -0.00128 -0.00341
S27 -0.00045 0.00223 0.00008
S28 -0.00047 -0.00029 0.00189
S29 -0.00080 0.00478 -0.00170
S30 -0.00111 -0.00018 -0.00011
S31 0.00136 -0.00341 -0.00270
S32 -0.00303 -0.00009 0.00164
S33 -0.00150 0.00001 -0.00228
S34 0.00032 0.00120 0.00138
S35 0.00023 0.00062 -0.00169
S36 -0.00159 0.00099 -0.00015
K1 0.00002 -0.00052 0.00074
K2 0.00074 -0.00052 -0.00091
K3 0.00015 -0.00212 0.00117
K4 0.00116 0.00132 0.00347
As1 0.00058 -0.00115 0.00003
As2 0.00002 -0.00597 -0.00125
As3 0.00051 -0.00187 -0.00097
As4 0.00026 -0.00215 0.00071
As5 0.00011 0.00150 -0.00016
As6 0.00058 0.00593 0.00083
As7 0.00103 -0.01226 0.01308
As8 -0.00044 0.00275 -0.00183
As9 0.00008 -0.00045 0.00320
As10 0.00080 -0.00125 -0.00346
As11 0.01259 -0.01160 -0.00499
As12 -0.00072 -0.00096 0.00026
Rb1 -0.00028 -0.00119 -0.00017
Rb2 -0.00100 0.00017 0.00064
Rb3 0.00109 0.00312 -0.00286
Rb4 -0.00039 -0.00055 0.00046
Ag1 0.00115 -0.00045 0.00064
Ag2 -0.00109 -0.00161 0.00085
Hg1 -0.00112 0.00147 0.00162
Hg2 -0.04886 0.22035 -0.01998

Hg2 moved by -0.00084 -0.00093 0.01495
S1 0.00118 0.00205 0.00176
S2 0.00038 -0.00115 -0.00083
S3 0.00070 0.00145 -0.00019
S4 0.00166 0.00116 -0.00054
S5 -0.00007 -0.00049 0.00163
S6 -0.00161 0.00147 -0.00152
S7 0.00083 -0.00006 -0.00153
S8 -0.00082 -0.00093 0.00113
S9 -0.00193 -0.00012 -0.00210
S10 0.00176 0.00035 -0.00081
S11 -0.00036 -0.00126 -0.00181
S12 -0.00314 0.00082 0.00539
S13 0.00080 0.00143 -0.00231
S14 -0.00018 -0.00271 -0.00427
S15 0.00158 -0.00154 0.00275
S16 -0.00018 0.00031 0.00121
S17 0.00165 0.00600 0.00939
S18 0.00537 0.00116 -0.00081
S19 -0.00131 -0.00002 -0.00037
S20 0.00252 0.00031 0.00151
S21 -0.00009 -0.00182 -0.00124
S22 -0.01185 0.00649 0.02957
S23 0.00019 -0.00143 -0.00258
S24 0.00066 -0.03701 0.01942
S25 0.00043 0.00027 0.00003
S26 -0.00019 -0.00087 -0.00329
S27 -0.00052 0.00170 -0.00010
S28 -0.00078 -0.00013 0.00191
S29 -0.00248 0.00332 -0.00070
S30 -0.00197 -0.00343 -0.00190
S31 0.00357 -0.00107 -0.00132
S32 -0.00291 -0.00005 0.00039
S33 -0.00146 0.00006 -0.00253
S34 -0.00078 -0.00007 0.00002
S35 0.00028 0.00025 -0.00186
S36 -0.00067 -0.00056 -0.00060
K1 0.00002 -0.00025 0.00075
K2 0.00015 0.00095 0.00109
K3 0.00022 -0.00100 0.00079
K4 0.00106 0.00041 0.00266
As1 0.00065 -0.00051 0.00146
As2 0.00041 -0.00230 -0.00093
As3 -0.00022 0.00105 -0.00106
As4 0.00018 -0.00150 0.00053
As5 -0.00048 0.00286 0.00319
As6 -0.01094 -0.00566 -0.00359
As7 0.00071 -0.00688 -0.01215
As8 -0.00036 0.00309 -0.00013
As9 -0.00005 -0.00035 0.00298
As10 0.00182 0.00382 0.00009
As11 0.01202 -0.00159 -0.00678
As12 -0.00077 -0.00050 0.00099
Rb1 0.00036 0.00050 0.00052
Rb2 -0.00096 -0.00115 0.00093
Rb3 -0.00299 0.00211 0.00694
Rb4 -0.00040 0.00026 0.00106
Ag1 0.00122 -0.00008 0.00085
Ag2 -0.00094 -0.00059 0.00070
Hg1 0.00276 -0.00239 0.00803
Hg2 0.00623 0.03581 -0.05181

Hg2 moved by 0.00084 0.00093 -0.01495
S1 0.00110 0.00226 0.00258
S2 0.00029 -0.00108 -0.00031
S3 0.00104 0.00246 0.00016
S4 0.00157 0.00120 -0.00045
S5 0.00013 -0.00041 0.00017
S6 -0.00162 0.00201 -0.00182
S7 -0.00017 0.00157 -0.00180
S8 -0.00026 -0.00099 0.00263
S9 -0.00174 0.00008 -0.00176
S10 -0.00028 0.00423 -0.00228
S11 -0.00047 -0.00130 -0.00100
S12 -0.00031 -0.00183 -0.00085
S13 0.00053 -0.00015 0.00320
S14 -0.00096 -0.00152 -0.00022
S15 0.00138 -0.00093 0.00338
S16 -0.00037 0.00093 0.00154
S17 -0.00029 -0.00536 -0.00597
S18 -0.00521 -0.00154 0.00536
S19 0.00086 0.00118 -0.00199
S20 0.00091 -0.00089 -0.00130
S21 -0.00049 -0.00158 -0.00072
S22 0.01009 -0.00598 -0.02671
S23 0.00025 -0.00127 -0.00235
S24 -0.00008 0.03381 -0.01824
S25 0.00038 0.00071 0.00210
S26 -0.00015 -0.00105 -0.00005
S27 -0.00057 0.00170 0.00011
S28 -0.00030 0.00049 0.00198
S29 0.00471 -0.00111 0.00019
S30 -0.00029 0.00279 -0.00029
S31 0.00029 -0.00374 -0.00113
S32 0.00229 0.00256 0.00189
S33 -0.00155 0.00021 -0.00190
S34 0.00065 0.00129 0.00159
S35 0.00021 0.00055 -0.00156
S36 -0.00118 -0.00001 0.00001
K1 0.00003 -0.00041 0.00034
K2 0.00133 -0.00218 -0.00257
K3 0.00171 0.00030 0.00065
K4 -0.00079 0.00132 0.00008
As1 0.00058 -0.00078 0.00125
As2 -0.00058 -0.00342 -0.00082
As3 0.00027 -0.00045 -0.00151
As4 0.00028 -0.00231 0.00031
As5 0.00038 0.00124 -0.00228
As6 0.01091 0.00926 0.00204
As7 -0.00360 0.00826 0.00832
As8 -0.00058 0.00121 -0.00327
As9 -0.00047 -0.00154 0.00093
As10 -0.00008 -0.00396 -0.00193
As11 -0.01272 -0.00103 0.00546
As12 -0.00063 -0.00061 -0.00071
Rb1 0.00013 -0.00020 0.00093
Rb2 -0.00105 0.00073 -0.00030
Rb3 0.00404 -0.00098 -0.00745
Rb4 -0.00037 -0.00063 0.00009
Ag1 0.00139 -0.00031 0.00079
Ag2 -0.00041 0.00045 0.00085
Hg1 -0.00328 0.00186 -0.00609
Hg2 -0.00690 -0.03512 0.05067
```

### The stretched cell

Its vectors, as rows in Å, are:

```
 7.1852  -0.0216  -0.0121
-3.0184  14.7182   0.0183
-0.8801  -0.9338  15.3429
```

It returned this stress in GPa, positive in tension:

```
 0.1782  -0.0005   0.0009
-0.0005   0.1781   0.0012
 0.0009   0.0012   0.1810
```

So its pressure is -0.1776 GPa from the relaxed cell's -0.0014, at a volume +1.20% from it. The largest force left on an atom is 3.5 meV/Å. Its displaced cells returned these forces in eV/Å, with the shifts in Å:

```
at rest
S1 0.00103 0.00213 0.00211
S2 0.00035 -0.00083 -0.00037
S3 0.00083 0.00185 -0.00008
S4 0.00169 0.00109 -0.00057
S5 -0.00001 -0.00028 0.00082
S6 -0.00157 0.00163 -0.00171
S7 0.00032 0.00073 -0.00169
S8 -0.00057 -0.00098 0.00191
S9 -0.00178 0.00009 -0.00181
S10 0.00081 0.00230 -0.00150
S11 -0.00043 -0.00121 -0.00126
S12 -0.00165 -0.00043 0.00228
S13 0.00063 0.00049 0.00033
S14 -0.00054 -0.00197 -0.00205
S15 0.00138 -0.00139 0.00296
S16 -0.00024 0.00055 0.00124
S17 0.00074 -0.00001 0.00174
S18 0.00005 -0.00028 0.00232
S19 -0.00025 0.00055 -0.00121
S20 0.00166 -0.00036 0.00016
S21 -0.00028 -0.00163 -0.00087
S22 -0.00034 0.00023 0.00061
S23 0.00020 -0.00120 -0.00237
S24 0.00029 -0.00200 0.00058
S25 0.00043 0.00048 0.00084
S26 -0.00015 -0.00080 -0.00145
S27 -0.00060 0.00154 -0.00009
S28 -0.00053 0.00007 0.00182
S29 0.00113 0.00107 -0.00028
S30 -0.00111 -0.00033 -0.00103
S31 0.00185 -0.00250 -0.00126
S32 -0.00029 0.00126 0.00110
S33 -0.00141 0.00029 -0.00212
S34 0.00000 0.00058 0.00079
S35 0.00020 0.00046 -0.00158
S36 -0.00092 -0.00022 -0.00024
K1 0.00001 -0.00029 0.00060
K2 0.00074 -0.00062 -0.00071
K3 0.00092 -0.00031 0.00068
K4 0.00015 0.00090 0.00133
As1 0.00063 -0.00069 0.00115
As2 -0.00012 -0.00281 -0.00096
As3 0.00013 0.00023 -0.00103
As4 0.00027 -0.00187 0.00057
As5 -0.00007 0.00196 0.00028
As6 0.00006 0.00180 -0.00089
As7 -0.00135 0.00055 -0.00182
As8 -0.00044 0.00222 -0.00150
As9 -0.00028 -0.00086 0.00166
As10 0.00086 -0.00004 -0.00098
As11 -0.00038 -0.00121 -0.00059
As12 -0.00076 -0.00068 0.00039
Rb1 0.00018 0.00017 0.00064
Rb2 -0.00100 -0.00018 0.00032
Rb3 0.00045 0.00058 -0.00011
Rb4 -0.00038 -0.00024 0.00062
Ag1 0.00128 -0.00026 0.00063
Ag2 -0.00065 -0.00005 0.00081
Hg1 -0.00034 -0.00030 0.00088
Hg2 -0.00084 0.00106 -0.00006

S1 moved by 0.01500 -0.00004 -0.00003
S1 -0.11249 0.00267 0.01877
S2 0.00050 -0.00087 -0.00045
S3 -0.00714 0.00740 -0.00833
S4 0.00210 0.00150 -0.00094
S5 0.00011 -0.00021 0.00139
S6 0.00472 0.00127 -0.00740
S7 0.00032 0.00107 -0.00178
S8 -0.00002 -0.00100 0.00214
S9 -0.00162 0.00010 -0.00190
S10 0.00037 0.00178 -0.00189
S11 0.00100 -0.00743 -0.00443
S12 -0.00133 0.00002 0.00238
S13 0.00059 0.00042 0.00031
S14 -0.00188 -0.00202 -0.00195
S15 0.00128 -0.00129 0.00291
S16 -0.00384 -0.00152 0.01330
S17 0.00075 0.00008 0.00164
S18 0.00007 -0.00023 0.00229
S19 -0.00017 0.00158 -0.00166
S20 0.00186 -0.00032 -0.00004
S21 0.00347 0.00475 0.00123
S22 -0.00032 0.00028 0.00062
S23 0.00023 -0.00119 -0.00242
S24 0.00027 -0.00198 0.00058
S25 0.00080 0.00065 0.00084
S26 -0.00015 -0.00077 -0.00141
S27 -0.00021 0.00173 0.00004
S28 -0.00045 0.00014 0.00183
S29 0.00115 0.00112 -0.00030
S30 -0.00109 -0.00030 -0.00098
S31 0.00182 -0.00246 -0.00124
S32 -0.00025 0.00131 0.00113
S33 -0.00146 0.00030 -0.00211
S34 0.00008 0.00071 0.00071
S35 0.00053 0.00040 -0.00121
S36 -0.00106 -0.00015 -0.00014
K1 0.01018 0.00212 -0.00469
K2 0.00074 -0.00067 -0.00073
K3 0.00094 -0.00036 0.00069
K4 0.00013 0.00087 0.00135
As1 0.00015 -0.00066 0.00122
As2 0.00099 -0.00372 0.00050
As3 0.00030 -0.00034 -0.00118
As4 0.03251 0.00279 0.02822
As5 0.00386 0.00109 -0.00026
As6 0.00006 0.00170 -0.00089
As7 -0.00148 0.00033 -0.00185
As8 -0.00053 0.00209 -0.00125
As9 -0.00030 -0.00095 0.00162
As10 0.00084 -0.00019 -0.00116
As11 -0.00039 -0.00128 -0.00064
As12 -0.00126 -0.00068 0.00049
Rb1 0.00038 0.00020 0.00066
Rb2 -0.00044 0.00151 -0.00013
Rb3 0.00015 0.00052 -0.00015
Rb4 -0.00014 -0.00181 0.00073
Ag1 0.06657 -0.01072 -0.03571
Ag2 -0.00072 -0.00003 0.00088
Hg1 -0.00028 -0.00030 0.00079
Hg2 -0.00082 0.00098 -0.00003

S1 moved by -0.01500 0.00004 0.00003
S1 0.11263 0.00244 -0.01199
S2 0.00019 -0.00079 -0.00028
S3 0.00878 -0.00373 0.00807
S4 0.00128 0.00068 -0.00020
S5 -0.00012 -0.00034 0.00029
S6 -0.00762 0.00191 0.00387
S7 0.00031 0.00038 -0.00160
S8 -0.00109 -0.00095 0.00169
S9 -0.00193 0.00009 -0.00172
S10 0.00126 0.00281 -0.00111
S11 -0.00182 0.00506 0.00195
S12 -0.00197 -0.00089 0.00219
S13 0.00066 0.00056 0.00034
S14 0.00081 -0.00190 -0.00211
S15 0.00149 -0.00147 0.00300
S16 0.00333 0.00264 -0.01066
S17 0.00073 -0.00011 0.00185
S18 0.00002 -0.00034 0.00235
S19 -0.00032 -0.00044 -0.00077
S20 0.00146 -0.00041 0.00036
S21 -0.00400 -0.00791 -0.00290
S22 -0.00037 0.00018 0.00060
S23 0.00017 -0.00122 -0.00233
S24 0.00031 -0.00202 0.00058
S25 0.00005 0.00030 0.00084
S26 -0.00014 -0.00084 -0.00148
S27 -0.00098 0.00134 -0.00021
S28 -0.00061 0.00000 0.00181
S29 0.00111 0.00103 -0.00025
S30 -0.00114 -0.00034 -0.00110
S31 0.00188 -0.00253 -0.00129
S32 -0.00034 0.00121 0.00108
S33 -0.00136 0.00029 -0.00214
S34 -0.00007 0.00047 0.00087
S35 -0.00014 0.00053 -0.00193
S36 -0.00078 -0.00027 -0.00033
K1 -0.01083 -0.00284 0.00622
K2 0.00073 -0.00058 -0.00068
K3 0.00090 -0.00027 0.00066
K4 0.00017 0.00091 0.00131
As1 0.00110 -0.00071 0.00105
As2 -0.00119 -0.00189 -0.00243
As3 -0.00005 0.00079 -0.00090
As4 -0.03235 -0.00661 -0.02737
As5 -0.00398 0.00280 0.00083
As6 0.00006 0.00190 -0.00087
As7 -0.00122 0.00078 -0.00178
As8 -0.00034 0.00234 -0.00175
As9 -0.00027 -0.00077 0.00169
As10 0.00087 0.00010 -0.00078
As11 -0.00037 -0.00114 -0.00055
As12 -0.00026 -0.00067 0.00030
Rb1 -0.00002 0.00013 0.00060
Rb2 -0.00159 -0.00191 0.00080
Rb3 0.00076 0.00063 -0.00008
Rb4 -0.00065 0.00138 0.00053
Ag1 -0.06131 0.00952 0.03422
Ag2 -0.00059 -0.00007 0.00073
Hg1 -0.00040 -0.00031 0.00098
Hg2 -0.00087 0.00114 -0.00009

S1 moved by -0.00301 0.01469 0.00002
S1 0.02353 -0.04697 -0.04541
S2 0.00029 -0.00137 -0.00060
S3 0.00800 0.00047 0.01401
S4 0.00192 0.00122 -0.00086
S5 -0.00001 -0.00035 0.00098
S6 -0.00182 -0.00080 0.00100
S7 0.00039 0.00059 -0.00159
S8 -0.00054 -0.00088 0.00184
S9 -0.00149 -0.00013 -0.00196
S10 0.00060 0.00252 -0.00138
S11 -0.00433 0.00450 0.00280
S12 -0.00160 -0.00089 0.00231
S13 0.00079 0.00105 0.00024
S14 -0.00005 -0.00133 -0.00120
S15 0.00144 -0.00130 0.00309
S16 -0.00161 0.00074 0.00770
S17 0.00074 -0.00017 0.00207
S18 -0.00010 0.00011 0.00165
S19 -0.00024 0.00078 -0.00146
S20 0.00169 -0.00072 0.00031
S21 0.00232 0.00046 0.00087
S22 -0.00012 0.00040 0.00071
S23 0.00030 -0.00088 -0.00257
S24 0.00024 -0.00180 0.00072
S25 0.00024 0.00087 0.00058
S26 -0.00011 -0.00039 -0.00142
S27 -0.00043 0.00105 -0.00048
S28 -0.00063 0.00018 0.00198
S29 0.00112 0.00134 -0.00033
S30 -0.00107 0.00066 -0.00052
S31 0.00196 -0.00251 -0.00129
S32 -0.00023 0.00148 0.00114
S33 -0.00167 0.00079 -0.00232
S34 -0.00004 0.00076 0.00085
S35 -0.00058 0.00042 -0.00211
S36 -0.00086 -0.00004 -0.00005
K1 0.00043 0.00034 0.00085
K2 0.00073 -0.00101 -0.00084
K3 0.00092 -0.00049 0.00069
K4 0.00017 0.00043 0.00139
As1 0.00083 0.00058 0.00107
As2 -0.00098 -0.00234 -0.00162
As3 -0.00004 0.00028 -0.00065
As4 -0.00140 0.01819 0.00901
As5 -0.00089 -0.00039 0.00011
As6 -0.00029 0.00188 -0.00054
As7 -0.00144 0.00091 -0.00181
As8 -0.00035 0.00180 -0.00186
As9 -0.00024 -0.00142 0.00158
As10 0.00073 -0.00027 -0.00107
As11 -0.00034 -0.00158 -0.00067
As12 -0.00063 -0.00079 0.00050
Rb1 0.00011 0.00075 0.00036
Rb2 0.00049 0.00861 -0.00067
Rb3 0.00057 -0.00009 -0.00038
Rb4 -0.00161 0.00870 -0.00094
Ag1 -0.02286 0.00641 0.01461
Ag2 -0.00068 -0.00007 0.00082
Hg1 -0.00037 -0.00118 0.00093
Hg2 -0.00089 0.00092 -0.00016

S1 moved by 0.00301 -0.01469 -0.00002
S1 -0.02149 0.05126 0.05024
S2 0.00040 -0.00028 -0.00016
S3 -0.00632 0.00327 -0.01401
S4 0.00147 0.00096 -0.00029
S5 -0.00001 -0.00021 0.00064
S6 -0.00134 0.00412 -0.00441
S7 0.00025 0.00087 -0.00177
S8 -0.00060 -0.00109 0.00197
S9 -0.00206 0.00032 -0.00166
S10 0.00104 0.00206 -0.00163
S11 0.00344 -0.00687 -0.00521
S12 -0.00170 0.00003 0.00226
S13 0.00047 -0.00008 0.00043
S14 -0.00102 -0.00262 -0.00290
S15 0.00133 -0.00148 0.00283
S16 0.00108 0.00032 -0.00521
S17 0.00074 0.00016 0.00140
S18 0.00019 -0.00068 0.00299
S19 -0.00026 0.00032 -0.00094
S20 0.00164 0.00001 0.00000
S21 -0.00287 -0.00375 -0.00258
S22 -0.00057 0.00006 0.00051
S23 0.00010 -0.00152 -0.00217
S24 0.00035 -0.00220 0.00044
S25 0.00062 0.00009 0.00111
S26 -0.00019 -0.00122 -0.00149
S27 -0.00076 0.00202 0.00030
S28 -0.00043 -0.00006 0.00166
S29 0.00115 0.00081 -0.00022
S30 -0.00116 -0.00133 -0.00156
S31 0.00174 -0.00248 -0.00124
S32 -0.00035 0.00103 0.00106
S33 -0.00115 -0.00020 -0.00192
S34 0.00004 0.00040 0.00072
S35 0.00097 0.00051 -0.00104
S36 -0.00096 -0.00039 -0.00043
K1 -0.00034 -0.00092 0.00031
K2 0.00074 -0.00023 -0.00058
K3 0.00093 -0.00013 0.00068
K4 0.00014 0.00137 0.00128
As1 0.00042 -0.00196 0.00123
As2 0.00073 -0.00328 -0.00028
As3 0.00029 0.00020 -0.00141
As4 0.00177 -0.02222 -0.00843
As5 0.00073 0.00432 0.00046
As6 0.00040 0.00172 -0.00123
As7 -0.00127 0.00019 -0.00183
As8 -0.00052 0.00264 -0.00116
As9 -0.00033 -0.00030 0.00173
As10 0.00100 0.00018 -0.00088
As11 -0.00042 -0.00084 -0.00050
As12 -0.00088 -0.00057 0.00027
Rb1 0.00025 -0.00042 0.00093
Rb2 -0.00238 -0.00847 0.00118
Rb3 0.00034 0.00126 0.00017
Rb4 0.00093 -0.00978 0.00224
Ag1 0.02543 -0.00663 -0.01360
Ag2 -0.00062 -0.00004 0.00080
Hg1 -0.00031 0.00058 0.00083
Hg2 -0.00079 0.00120 0.00005

S1 moved by -0.00086 -0.00091 0.01495
S1 0.02015 -0.04157 -0.19802
S2 0.00047 -0.00130 0.00125
S3 -0.00213 0.00910 0.01220
S4 0.00116 0.00088 0.00004
S5 0.00027 -0.00014 0.00320
S6 -0.00026 0.00273 0.00229
S7 0.00047 0.00118 -0.00128
S8 -0.00045 -0.00031 0.00180
S9 -0.00200 -0.00053 -0.00161
S10 0.00010 0.00198 -0.00119
S11 -0.00303 0.00502 -0.00144
S12 -0.00134 -0.00089 0.00272
S13 0.00067 0.00097 -0.00129
S14 0.00025 -0.00069 0.00021
S15 0.00109 -0.00070 0.00241
S16 0.00900 0.00774 0.00151
S17 0.00062 -0.00085 0.00295
S18 0.00008 -0.00060 0.00233
S19 0.00030 -0.00035 -0.00046
S20 0.00076 -0.00086 0.00050
S21 0.00030 -0.00021 -0.00318
S22 -0.00029 0.00023 0.00066
S23 0.00037 -0.00134 -0.00257
S24 0.00018 -0.00185 0.00110
S25 0.00038 0.00091 -0.00103
S26 -0.00012 -0.00072 -0.00120
S27 -0.00053 0.00203 0.00002
S28 -0.00014 0.00060 0.00127
S29 0.00123 0.00101 0.00048
S30 -0.00102 0.00025 -0.00173
S31 0.00197 -0.00257 -0.00133
S32 -0.00026 0.00143 0.00161
S33 -0.00168 0.00034 -0.00225
S34 0.00005 0.00127 0.00096
S35 0.00086 -0.00041 -0.00120
S36 -0.00128 0.00085 0.00059
K1 -0.00648 -0.00075 0.00534
K2 0.00076 -0.00091 -0.00014
K3 0.00093 -0.00035 -0.00013
K4 0.00017 0.00049 0.00087
As1 0.00050 -0.00076 -0.00070
As2 0.00003 -0.00263 -0.00282
As3 -0.00008 -0.00072 -0.00088
As4 0.02528 0.01998 0.15060
As5 -0.00133 -0.00164 -0.00043
As6 0.00008 0.00218 -0.00089
As7 -0.00098 0.00202 -0.00202
As8 -0.00039 0.00124 0.00104
As9 -0.00030 -0.00092 0.00130
As10 0.00071 -0.00101 -0.00038
As11 -0.00033 -0.00153 -0.00135
As12 -0.00090 -0.00058 0.00240
Rb1 0.00006 0.00053 -0.00118
Rb2 -0.00151 -0.00131 0.00221
Rb3 0.00065 -0.00031 -0.00094
Rb4 -0.00014 -0.00303 0.00212
Ag1 -0.04017 0.00691 0.02443
Ag2 -0.00106 0.00023 0.00013
Hg1 -0.00069 -0.00094 0.00155
Hg2 -0.00101 0.00120 -0.00044

S1 moved by 0.00086 0.00091 -0.01495
S1 -0.02232 0.04316 0.19341
S2 0.00022 -0.00037 -0.00197
S3 0.00371 -0.00514 -0.01195
S4 0.00221 0.00129 -0.00117
S5 -0.00028 -0.00042 -0.00154
S6 -0.00281 0.00046 -0.00561
S7 0.00017 0.00026 -0.00209
S8 -0.00068 -0.00164 0.00204
S9 -0.00156 0.00071 -0.00201
S10 0.00154 0.00262 -0.00181
S11 0.00210 -0.00725 -0.00107
S12 -0.00197 0.00002 0.00184
S13 0.00059 0.00002 0.00192
S14 -0.00132 -0.00324 -0.00425
S15 0.00167 -0.00206 0.00350
S16 -0.00930 -0.00652 0.00093
S17 0.00086 0.00083 0.00054
S18 0.00002 0.00003 0.00231
S19 -0.00080 0.00148 -0.00198
S20 0.00258 0.00012 -0.00018
S21 -0.00085 -0.00300 0.00143
S22 -0.00040 0.00023 0.00056
S23 0.00003 -0.00106 -0.00218
S24 0.00040 -0.00215 0.00007
S25 0.00048 0.00007 0.00268
S26 -0.00017 -0.00088 -0.00170
S27 -0.00067 0.00108 -0.00021
S28 -0.00091 -0.00045 0.00236
S29 0.00103 0.00114 -0.00102
S30 -0.00121 -0.00088 -0.00034
S31 0.00173 -0.00242 -0.00120
S32 -0.00033 0.00109 0.00060
S33 -0.00115 0.00025 -0.00200
S34 -0.00005 -0.00012 0.00061
S35 -0.00046 0.00132 -0.00194
S36 -0.00056 -0.00127 -0.00105
K1 0.00639 0.00017 -0.00409
K2 0.00071 -0.00034 -0.00127
K3 0.00092 -0.00027 0.00148
K4 0.00013 0.00129 0.00179
As1 0.00075 -0.00061 0.00296
As2 -0.00027 -0.00293 0.00086
As3 0.00032 0.00118 -0.00124
As4 -0.02236 -0.02122 -0.13997
As5 0.00117 0.00548 0.00098
As6 0.00004 0.00142 -0.00088
As7 -0.00172 -0.00090 -0.00162
As8 -0.00048 0.00316 -0.00399
As9 -0.00027 -0.00082 0.00201
As10 0.00101 0.00092 -0.00156
As11 -0.00043 -0.00089 0.00016
As12 -0.00062 -0.00079 -0.00158
Rb1 0.00030 -0.00019 0.00242
Rb2 -0.00048 0.00101 -0.00153
Rb3 0.00026 0.00145 0.00071
Rb4 -0.00061 0.00255 -0.00088
Ag1 0.04460 -0.00787 -0.02427
Ag2 -0.00025 -0.00033 0.00148
Hg1 0.00001 0.00032 0.00022
Hg2 -0.00068 0.00091 0.00031

S2 moved by 0.01500 -0.00004 -0.00003
S1 0.00119 0.00211 0.00225
S2 -0.02695 0.00389 -0.00886
S3 0.00103 0.00177 0.00002
S4 0.00256 -0.00537 -0.00340
S5 0.00328 -0.00151 0.00586
S6 -0.00142 0.00172 -0.00172
S7 0.00023 0.00043 -0.00150
S8 -0.00083 -0.00085 0.00128
S9 -0.00699 0.00404 -0.01125
S10 0.00079 0.00229 -0.00183
S11 0.00010 -0.00074 -0.00153
S12 -0.00084 0.00018 0.00320
S13 0.00061 0.00046 0.00035
S14 -0.00049 -0.00206 -0.00194
S15 0.00138 -0.00136 0.00299
S16 -0.00007 0.00042 0.00143
S17 0.00086 -0.00031 0.00158
S18 0.00005 -0.00029 0.00230
S19 -0.00022 0.00066 -0.00113
S20 0.00164 -0.00033 0.00028
S21 -0.00001 -0.00170 -0.00057
S22 -0.00033 0.00017 0.00053
S23 0.00020 -0.00113 -0.00240
S24 0.00026 -0.00197 0.00047
S25 -0.00112 0.00076 0.00114
S26 -0.00011 -0.00078 -0.00136
S27 0.00301 0.00906 0.00446
S28 -0.00055 0.00005 0.00184
S29 0.00153 0.00278 0.00030
S30 -0.00118 -0.00052 -0.00092
S31 0.00184 -0.00246 -0.00127
S32 -0.00028 0.00114 0.00101
S33 -0.00137 0.00024 -0.00207
S34 0.00016 -0.00009 0.00092
S35 -0.00699 -0.00295 0.00975
S36 -0.00131 0.00006 0.00018
K1 0.00039 -0.00027 0.00064
K2 0.00069 -0.00056 -0.00078
K3 0.00074 -0.00027 0.00080
K4 0.00017 0.00087 0.00132
As1 0.02484 -0.00057 0.00016
As2 -0.00033 -0.00305 -0.00097
As3 0.00229 0.00086 -0.00134
As4 -0.00031 -0.00163 0.00044
As5 -0.00062 0.00209 0.00008
As6 0.00008 0.00176 -0.00092
As7 -0.00160 0.00031 -0.00200
As8 -0.00040 0.00223 -0.00154
As9 -0.00035 -0.00077 0.00158
As10 0.00103 0.00027 -0.00092
As11 -0.00048 -0.00144 0.00008
As12 0.00385 -0.00176 0.00022
Rb1 0.00281 -0.00036 0.00060
Rb2 -0.00100 -0.00018 0.00031
Rb3 0.00053 0.00058 -0.00012
Rb4 -0.00076 -0.00034 0.00039
Ag1 0.00115 -0.00033 0.00039
Ag2 -0.00111 -0.00622 0.00019
Hg1 -0.00033 -0.00016 0.00097
Hg2 -0.00093 0.00113 -0.00001

S2 moved by -0.01500 0.00004 0.00003
S1 0.00087 0.00216 0.00199
S2 0.02770 -0.00616 0.00712
S3 0.00063 0.00191 -0.00017
S4 0.00079 0.00755 0.00223
S5 -0.00327 0.00093 -0.00420
S6 -0.00171 0.00155 -0.00170
S7 0.00040 0.00103 -0.00188
S8 -0.00031 -0.00113 0.00255
S9 0.00340 -0.00381 0.00767
S10 0.00085 0.00232 -0.00117
S11 -0.00096 -0.00168 -0.00100
S12 -0.00246 -0.00103 0.00141
S13 0.00064 0.00052 0.00032
S14 -0.00059 -0.00188 -0.00216
S15 0.00139 -0.00141 0.00292
S16 -0.00042 0.00067 0.00104
S17 0.00063 0.00030 0.00189
S18 0.00005 -0.00027 0.00235
S19 -0.00028 0.00046 -0.00128
S20 0.00168 -0.00039 0.00003
S21 -0.00055 -0.00156 -0.00117
S22 -0.00036 0.00029 0.00069
S23 0.00020 -0.00127 -0.00234
S24 0.00033 -0.00202 0.00069
S25 0.00198 0.00019 0.00054
S26 -0.00019 -0.00082 -0.00153
S27 -0.00419 -0.00602 -0.00471
S28 -0.00051 0.00008 0.00180
S29 0.00073 -0.00060 -0.00088
S30 -0.00105 -0.00014 -0.00115
S31 0.00186 -0.00253 -0.00126
S32 -0.00031 0.00137 0.00119
S33 -0.00145 0.00035 -0.00217
S34 -0.00016 0.00125 0.00066
S35 0.00746 0.00396 -0.01285
S36 -0.00053 -0.00049 -0.00066
K1 -0.00036 -0.00031 0.00053
K2 0.00078 -0.00068 -0.00065
K3 0.00111 -0.00035 0.00058
K4 0.00014 0.00092 0.00135
As1 -0.02351 -0.00049 0.00316
As2 0.00010 -0.00256 -0.00095
As3 -0.00203 -0.00040 -0.00070
As4 0.00086 -0.00212 0.00069
As5 0.00049 0.00183 0.00049
As6 0.00004 0.00183 -0.00086
As7 -0.00108 0.00077 -0.00165
As8 -0.00047 0.00221 -0.00148
As9 -0.00022 -0.00096 0.00172
As10 0.00070 -0.00035 -0.00103
As11 -0.00027 -0.00098 -0.00125
As12 -0.00537 0.00038 0.00052
Rb1 -0.00258 0.00081 0.00066
Rb2 -0.00100 -0.00018 0.00033
Rb3 0.00037 0.00058 -0.00009
Rb4 0.00001 -0.00015 0.00085
Ag1 0.00140 -0.00018 0.00086
Ag2 -0.00025 0.00621 0.00139
Hg1 -0.00034 -0.00044 0.00078
Hg2 -0.00075 0.00097 -0.00011

S2 moved by -0.00301 0.01469 0.00002
S1 0.00096 0.00159 0.00159
S2 0.01035 -0.07951 -0.05355
S3 0.00127 0.00193 -0.00020
S4 -0.00215 0.00785 0.00392
S5 -0.00331 0.00179 -0.00457
S6 -0.00167 0.00145 -0.00164
S7 0.00069 0.00148 -0.00266
S8 -0.00089 -0.00169 0.00370
S9 0.00371 -0.00278 0.01320
S10 0.00063 0.00206 -0.00136
S11 -0.00006 -0.00103 -0.00158
S12 -0.00108 0.00031 0.00324
S13 0.00065 0.00074 0.00023
S14 -0.00054 -0.00137 -0.00182
S15 0.00132 -0.00114 0.00289
S16 -0.00092 0.00074 0.00070
S17 0.00026 0.00193 0.00291
S18 0.00002 0.00000 0.00222
S19 -0.00017 0.00039 -0.00122
S20 0.00156 -0.00026 0.00020
S21 -0.00014 -0.00222 -0.00120
S22 -0.00060 0.00058 0.00100
S23 0.00031 -0.00098 -0.00252
S24 -0.00032 -0.00116 0.00074
S25 0.00082 0.00044 0.00162
S26 -0.00009 -0.00057 -0.00141
S27 0.00311 0.00350 0.00271
S28 -0.00047 0.00025 0.00175
S29 0.00053 0.00650 -0.00366
S30 -0.00105 0.00010 -0.00103
S31 0.00205 -0.00162 -0.00129
S32 -0.00019 0.00167 0.00076
S33 -0.00165 0.00065 -0.00228
S34 -0.00012 0.00110 0.00064
S35 -0.00180 0.00087 0.00661
S36 -0.00051 -0.00054 -0.00051
K1 -0.00002 0.00061 0.00092
K2 0.00076 -0.00094 -0.00082
K3 0.00075 -0.00033 0.00052
K4 0.00018 0.00039 0.00125
As1 -0.00379 0.03509 0.04012
As2 -0.00015 -0.00240 -0.00105
As3 -0.00212 -0.00059 -0.00084
As4 0.00037 -0.00052 0.00071
As5 -0.00004 0.00148 -0.00025
As6 0.00048 0.00139 -0.00085
As7 -0.00140 0.00111 -0.00206
As8 -0.00040 0.00183 -0.00124
As9 -0.00017 -0.00151 0.00163
As10 0.00077 -0.00041 -0.00099
As11 0.00104 -0.00186 0.00161
As12 -0.00207 -0.00227 -0.00014
Rb1 -0.00114 0.00138 0.00013
Rb2 -0.00098 -0.00031 0.00052
Rb3 0.00042 -0.00052 0.00004
Rb4 -0.00029 -0.00016 0.00013
Ag1 0.00137 -0.00013 0.00092
Ag2 -0.00293 0.02666 -0.00892
Hg1 -0.00042 -0.00079 0.00071
Hg2 -0.00073 -0.00020 -0.00019

S2 moved by 0.00301 -0.01469 -0.00002
S1 0.00110 0.00268 0.00262
S2 -0.00980 0.07927 0.05208
S3 0.00039 0.00176 0.00005
S4 0.00561 -0.00575 -0.00516
S5 0.00329 -0.00236 0.00621
S6 -0.00147 0.00181 -0.00179
S7 -0.00007 -0.00003 -0.00071
S8 -0.00023 -0.00027 0.00011
S9 -0.00726 0.00291 -0.01702
S10 0.00100 0.00254 -0.00163
S11 -0.00079 -0.00138 -0.00094
S12 -0.00221 -0.00116 0.00136
S13 0.00060 0.00024 0.00043
S14 -0.00054 -0.00257 -0.00227
S15 0.00145 -0.00163 0.00303
S16 0.00042 0.00036 0.00176
S17 0.00121 -0.00191 0.00059
S18 0.00007 -0.00056 0.00243
S19 -0.00032 0.00071 -0.00119
S20 0.00176 -0.00045 0.00012
S21 -0.00044 -0.00104 -0.00055
S22 -0.00009 -0.00011 0.00022
S23 0.00009 -0.00143 -0.00222
S24 0.00090 -0.00282 0.00042
S25 0.00002 0.00051 0.00007
S26 -0.00020 -0.00103 -0.00148
S27 -0.00435 -0.00042 -0.00294
S28 -0.00059 -0.00011 0.00189
S29 0.00170 -0.00446 0.00312
S30 -0.00118 -0.00075 -0.00105
S31 0.00164 -0.00338 -0.00124
S32 -0.00040 0.00085 0.00146
S33 -0.00117 -0.00007 -0.00197
S34 0.00011 0.00007 0.00093
S35 0.00219 0.00010 -0.00980
S36 -0.00133 0.00011 0.00003
K1 0.00005 -0.00119 0.00026
K2 0.00071 -0.00031 -0.00060
K3 0.00111 -0.00030 0.00084
K4 0.00013 0.00140 0.00141
As1 0.00486 -0.03593 -0.03793
As2 -0.00009 -0.00319 -0.00085
As3 0.00239 0.00106 -0.00114
As4 0.00019 -0.00322 0.00042
As5 -0.00009 0.00244 0.00080
As6 -0.00036 0.00220 -0.00092
As7 -0.00129 -0.00001 -0.00156
As8 -0.00047 0.00260 -0.00177
As9 -0.00040 -0.00022 0.00167
As10 0.00096 0.00031 -0.00097
As11 -0.00181 -0.00060 -0.00280
As12 0.00058 0.00092 0.00092
Rb1 0.00144 -0.00104 0.00115
Rb2 -0.00101 -0.00005 0.00013
Rb3 0.00049 0.00167 -0.00025
Rb4 -0.00046 -0.00032 0.00112
Ag1 0.00118 -0.00038 0.00034
Ag2 0.00199 -0.02856 0.01164
Hg1 -0.00025 0.00018 0.00104
Hg2 -0.00096 0.00230 0.00008

S2 moved by -0.00086 -0.00091 0.01495
S1 0.00094 0.00193 0.00372
S2 -0.00671 -0.04864 -0.21195
S3 0.00062 0.00080 0.00044
S4 0.00062 0.00514 -0.00268
S5 0.00506 -0.00307 0.00910
S6 -0.00142 0.00143 0.00026
S7 -0.00007 -0.00040 -0.00057
S8 -0.00037 -0.00049 0.00043
S9 -0.00984 0.01094 0.00523
S10 0.00084 0.00276 0.00005
S11 -0.00106 -0.00135 -0.00076
S12 -0.00041 -0.00033 0.00392
S13 0.00056 0.00023 0.00154
S14 -0.00061 -0.00209 -0.00392
S15 0.00124 -0.00139 0.00310
S16 -0.00007 -0.00023 0.00157
S17 0.00036 0.00123 0.00178
S18 -0.00012 -0.00028 0.00322
S19 -0.00028 0.00125 -0.00078
S20 0.00168 -0.00031 0.00061
S21 0.00032 -0.00188 -0.00048
S22 -0.00047 0.00040 0.00138
S23 0.00024 -0.00075 -0.00255
S24 0.00080 -0.00238 0.00048
S25 0.00051 0.00085 0.00396
S26 -0.00020 0.00009 -0.00184
S27 0.00113 0.00389 -0.00205
S28 -0.00046 0.00005 0.00189
S29 0.00273 -0.00194 0.00165
S30 -0.00116 -0.00057 0.00010
S31 0.00181 -0.00288 -0.00109
S32 -0.00040 0.00087 0.00131
S33 -0.00152 0.00073 -0.00227
S34 0.00025 -0.00082 0.00124
S35 0.01207 0.01052 0.00501
S36 -0.00135 0.00011 0.00066
K1 0.00008 0.00012 -0.00242
K2 0.00074 -0.00079 -0.00170
K3 0.00099 -0.00053 0.00280
K4 0.00016 0.00068 0.00250
As1 -0.00060 0.03736 0.18769
As2 -0.00035 -0.00282 -0.00263
As3 0.00300 0.00199 -0.00437
As4 -0.00011 -0.00124 -0.00135
As5 -0.00016 0.00275 0.00228
As6 0.00004 0.00181 -0.00136
As7 -0.00186 0.00011 -0.00245
As8 -0.00045 0.00193 -0.00246
As9 -0.00014 -0.00185 0.00181
As10 0.00096 0.00084 -0.00130
As11 -0.00106 -0.00055 -0.00288
As12 -0.00125 -0.00362 -0.00165
Rb1 0.00033 -0.00048 0.00332
Rb2 -0.00100 -0.00011 -0.00061
Rb3 0.00037 0.00061 0.00078
Rb4 -0.00039 -0.00050 -0.00122
Ag1 0.00123 -0.00042 -0.00034
Ag2 -0.00538 -0.00925 0.00444
Hg1 -0.00020 0.00007 -0.00030
Hg2 -0.00023 0.00046 -0.00031

S2 moved by 0.00086 0.00091 -0.01495
S1 0.00112 0.00234 0.00049
S2 0.00775 0.05272 0.22404
S3 0.00104 0.00291 -0.00060
S4 0.00278 -0.00304 0.00156
S5 -0.00498 0.00252 -0.00745
S6 -0.00171 0.00185 -0.00371
S7 0.00069 0.00187 -0.00283
S8 -0.00076 -0.00151 0.00343
S9 0.00650 -0.01104 -0.00893
S10 0.00080 0.00182 -0.00302
S11 0.00021 -0.00107 -0.00177
S12 -0.00286 -0.00055 0.00062
S13 0.00070 0.00075 -0.00090
S14 -0.00047 -0.00187 -0.00014
S15 0.00153 -0.00139 0.00282
S16 -0.00043 0.00134 0.00089
S17 0.00113 -0.00128 0.00167
S18 0.00021 -0.00029 0.00141
S19 -0.00022 -0.00014 -0.00164
S20 0.00166 -0.00039 -0.00028
S21 -0.00090 -0.00138 -0.00127
S22 -0.00022 0.00005 -0.00017
S23 0.00016 -0.00166 -0.00219
S24 -0.00021 -0.00163 0.00068
S25 0.00034 0.00010 -0.00232
S26 -0.00009 -0.00172 -0.00106
S27 -0.00237 -0.00087 0.00187
S28 -0.00060 0.00008 0.00175
S29 -0.00045 0.00413 -0.00224
S30 -0.00107 -0.00009 -0.00218
S31 0.00189 -0.00211 -0.00144
S32 -0.00019 0.00165 0.00089
S33 -0.00130 -0.00015 -0.00198
S34 -0.00026 0.00198 0.00034
S35 -0.01196 -0.00983 -0.00827
S36 -0.00049 -0.00053 -0.00115
K1 -0.00006 -0.00072 0.00368
K2 0.00073 -0.00045 0.00030
K3 0.00086 -0.00008 -0.00148
K4 0.00015 0.00113 0.00015
As1 0.00142 -0.04320 -0.19838
As2 0.00007 -0.00282 0.00074
As3 -0.00271 -0.00153 0.00232
As4 0.00067 -0.00253 0.00252
As5 0.00003 0.00115 -0.00174
As6 0.00007 0.00179 -0.00041
As7 -0.00090 0.00101 -0.00119
As8 -0.00042 0.00251 -0.00054
As9 -0.00043 0.00015 0.00150
As10 0.00078 -0.00093 -0.00065
As11 0.00032 -0.00188 0.00173
As12 -0.00025 0.00233 0.00246
Rb1 0.00006 0.00081 -0.00204
Rb2 -0.00100 -0.00025 0.00127
Rb3 0.00053 0.00057 -0.00101
Rb4 -0.00036 0.00002 0.00250
Ag1 0.00132 -0.00009 0.00161
Ag2 0.00410 0.00845 -0.00255
Hg1 -0.00048 -0.00067 0.00208
Hg2 -0.00146 0.00167 0.00020

S3 moved by 0.01500 -0.00004 -0.00003
S1 -0.00684 0.00782 -0.00096
S2 0.00055 -0.00034 -0.00054
S3 -0.10733 0.03921 -0.03833
S4 0.00184 0.00148 -0.00072
S5 0.00002 -0.00026 0.00098
S6 -0.00155 0.00137 -0.00199
S7 0.00030 0.00084 -0.00166
S8 -0.00050 -0.00100 0.00193
S9 -0.00224 0.00039 -0.00201
S10 0.00084 0.00234 -0.00150
S11 0.01892 0.00154 0.01131
S12 -0.00170 -0.00043 0.00226
S13 0.00093 0.00064 0.00070
S14 0.00310 0.00374 -0.00023
S15 0.00244 -0.00269 0.00370
S16 0.02514 -0.00063 -0.00281
S17 0.00072 -0.00002 0.00168
S18 0.00002 -0.00026 0.00236
S19 -0.00024 0.00060 -0.00122
S20 0.00162 -0.00036 0.00013
S21 -0.00433 -0.00132 -0.00278
S22 -0.00034 0.00022 0.00063
S23 0.00005 -0.00122 -0.00217
S24 0.00033 -0.00184 0.00074
S25 0.00033 0.00086 0.00011
S26 -0.00027 -0.00111 -0.00166
S27 0.00213 -0.00101 -0.00033
S28 -0.00071 -0.00018 0.00164
S29 0.00112 0.00109 -0.00021
S30 -0.00112 -0.00038 -0.00096
S31 0.00189 -0.00249 -0.00126
S32 -0.00035 0.00124 0.00115
S33 -0.00138 0.00006 -0.00177
S34 0.00002 0.00070 0.00078
S35 0.00113 0.00106 -0.00260
S36 -0.00098 -0.00018 -0.00016
K1 0.00137 0.00332 0.00121
K2 0.00071 -0.00047 -0.00074
K3 0.00091 -0.00030 0.00068
K4 0.00024 0.00081 0.00139
As1 0.00061 -0.00143 0.00116
As2 -0.00011 -0.00284 -0.00088
As3 0.00008 0.00012 -0.00101
As4 0.06626 -0.05564 0.02230
As5 0.00005 0.00190 0.01334
As6 0.00004 0.00183 -0.00091
As7 -0.00121 0.00048 -0.00184
As8 -0.00136 0.00233 -0.00298
As9 -0.00024 -0.00050 0.00190
As10 0.00086 -0.00006 -0.00106
As11 -0.00029 -0.00126 -0.00069
As12 -0.00191 -0.00119 0.00231
Rb1 0.00049 0.00029 0.00061
Rb2 0.00066 0.00081 -0.00206
Rb3 -0.00015 0.00134 0.00009
Rb4 -0.00036 -0.00012 0.00094
Ag1 0.00164 0.00038 0.00069
Ag2 -0.00065 -0.00011 0.00078
Hg1 -0.00029 -0.00029 0.00071
Hg2 -0.00095 0.00114 -0.00022

S3 moved by -0.01500 0.00004 0.00003
S1 0.00906 -0.00350 0.00521
S2 0.00014 -0.00132 -0.00020
S3 0.10617 -0.03169 0.03871
S4 0.00154 0.00069 -0.00042
S5 -0.00003 -0.00030 0.00066
S6 -0.00157 0.00190 -0.00143
S7 0.00033 0.00062 -0.00171
S8 -0.00064 -0.00096 0.00189
S9 -0.00131 -0.00021 -0.00161
S10 0.00079 0.00225 -0.00150
S11 -0.02015 -0.00447 -0.01454
S12 -0.00159 -0.00044 0.00231
S13 0.00031 0.00034 -0.00006
S14 -0.00415 -0.00767 -0.00383
S15 0.00027 -0.00002 0.00218
S16 -0.02504 0.00147 0.00533
S17 0.00076 0.00000 0.00180
S18 0.00007 -0.00031 0.00229
S19 -0.00025 0.00051 -0.00120
S20 0.00171 -0.00036 0.00018
S21 0.00368 -0.00197 0.00090
S22 -0.00035 0.00025 0.00058
S23 0.00035 -0.00119 -0.00258
S24 0.00025 -0.00216 0.00042
S25 0.00052 0.00010 0.00158
S26 -0.00002 -0.00050 -0.00124
S27 -0.00336 0.00412 0.00015
S28 -0.00033 0.00030 0.00201
S29 0.00115 0.00106 -0.00035
S30 -0.00110 -0.00027 -0.00112
S31 0.00181 -0.00251 -0.00127
S32 -0.00024 0.00127 0.00106
S33 -0.00144 0.00054 -0.00248
S34 -0.00002 0.00047 0.00080
S35 -0.00076 -0.00015 -0.00054
S36 -0.00085 -0.00025 -0.00031
K1 -0.00135 -0.00395 -0.00002
K2 0.00076 -0.00078 -0.00068
K3 0.00094 -0.00032 0.00068
K4 0.00007 0.00098 0.00127
As1 0.00065 0.00005 0.00112
As2 -0.00013 -0.00277 -0.00104
As3 0.00017 0.00034 -0.00105
As4 -0.06317 0.04874 -0.02099
As5 -0.00021 0.00208 -0.01274
As6 0.00007 0.00176 -0.00085
As7 -0.00150 0.00063 -0.00179
As8 0.00050 0.00205 0.00005
As9 -0.00033 -0.00123 0.00141
As10 0.00087 -0.00003 -0.00089
As11 -0.00047 -0.00116 -0.00049
As12 0.00041 -0.00016 -0.00155
Rb1 -0.00013 0.00005 0.00066
Rb2 -0.00267 -0.00114 0.00266
Rb3 0.00106 -0.00018 -0.00032
Rb4 -0.00039 -0.00038 0.00031
Ag1 0.00090 -0.00089 0.00058
Ag2 -0.00065 0.00001 0.00084
Hg1 -0.00039 -0.00032 0.00106
Hg2 -0.00073 0.00098 0.00010

S3 moved by -0.00301 0.01469 0.00002
S1 0.00810 0.00060 0.01000
S2 0.00024 -0.00086 -0.00137
S3 0.05424 -0.11116 -0.04124
S4 0.00151 0.00080 -0.00023
S5 -0.00005 -0.00024 0.00036
S6 -0.00152 0.00174 -0.00144
S7 0.00037 0.00071 -0.00172
S8 -0.00064 -0.00096 0.00193
S9 -0.00189 -0.00021 -0.00174
S10 0.00081 0.00205 -0.00156
S11 0.00314 0.03638 0.04070
S12 -0.00168 -0.00037 0.00241
S13 0.00043 -0.00009 0.00050
S14 0.00649 0.00205 0.00073
S15 0.00036 -0.00022 0.00242
S16 -0.00842 -0.01280 0.00513
S17 0.00071 -0.00021 0.00229
S18 -0.00006 -0.00025 0.00247
S19 -0.00025 0.00045 -0.00123
S20 0.00172 -0.00038 0.00011
S21 0.00065 -0.00002 -0.00089
S22 -0.00033 0.00021 0.00086
S23 0.00021 -0.00118 -0.00274
S24 0.00017 -0.00155 0.00090
S25 0.00052 0.00020 0.00200
S26 -0.00011 -0.00017 -0.00139
S27 -0.00387 0.00446 0.00018
S28 -0.00097 0.00158 0.00163
S29 0.00106 0.00149 -0.00056
S30 -0.00109 -0.00012 -0.00099
S31 0.00198 -0.00241 -0.00130
S32 -0.00027 0.00132 0.00121
S33 -0.00163 0.00026 -0.00270
S34 -0.00003 0.00055 0.00082
S35 0.00013 0.00088 -0.00129
S36 -0.00084 -0.00023 -0.00032
K1 0.00331 0.00454 0.00198
K2 0.00074 -0.00089 -0.00082
K3 0.00088 -0.00062 0.00088
K4 0.00027 -0.00007 0.00166
As1 0.00205 0.00052 0.00100
As2 -0.00016 -0.00264 -0.00098
As3 0.00014 0.00025 -0.00082
As4 -0.06168 0.07078 -0.02629
As5 -0.00464 0.00309 0.01215
As6 0.00002 0.00182 -0.00101
As7 -0.00134 0.00079 -0.00218
As8 0.00048 0.00313 -0.00074
As9 -0.00014 -0.00133 0.00160
As10 0.00084 -0.00016 -0.00101
As11 -0.00011 -0.00170 -0.00052
As12 0.00058 -0.00074 -0.00198
Rb1 0.00040 0.00056 0.00122
Rb2 -0.00031 0.00061 -0.00005
Rb3 0.00068 0.00036 0.00020
Rb4 -0.00039 -0.00046 0.00007
Ag1 0.00106 -0.00052 0.00042
Ag2 -0.00056 -0.00031 0.00100
Hg1 -0.00028 -0.00021 0.00078
Hg2 -0.00101 0.00092 -0.00051

S3 moved by 0.00301 -0.01469 -0.00002
S1 -0.00599 0.00343 -0.00583
S2 0.00046 -0.00080 0.00063
S3 -0.05720 0.11850 0.03994
S4 0.00188 0.00138 -0.00092
S5 0.00004 -0.00032 0.00129
S6 -0.00159 0.00152 -0.00197
S7 0.00027 0.00074 -0.00166
S8 -0.00049 -0.00100 0.00190
S9 -0.00167 0.00042 -0.00188
S10 0.00082 0.00254 -0.00144
S11 -0.00369 -0.03889 -0.04211
S12 -0.00162 -0.00049 0.00216
S13 0.00083 0.00104 0.00014
S14 -0.00754 -0.00594 -0.00474
S15 0.00233 -0.00246 0.00347
S16 0.00811 0.01411 -0.00267
S17 0.00077 0.00019 0.00119
S18 0.00016 -0.00032 0.00218
S19 -0.00024 0.00066 -0.00119
S20 0.00160 -0.00034 0.00021
S21 -0.00125 -0.00322 -0.00088
S22 -0.00036 0.00025 0.00036
S23 0.00019 -0.00123 -0.00202
S24 0.00041 -0.00245 0.00027
S25 0.00034 0.00076 -0.00033
S26 -0.00018 -0.00143 -0.00150
S27 0.00267 -0.00137 -0.00037
S28 -0.00007 -0.00138 0.00198
S29 0.00121 0.00066 0.00001
S30 -0.00114 -0.00053 -0.00109
S31 0.00172 -0.00259 -0.00123
S32 -0.00032 0.00119 0.00100
S33 -0.00119 0.00031 -0.00156
S34 0.00003 0.00062 0.00075
S35 0.00027 0.00004 -0.00186
S36 -0.00100 -0.00020 -0.00015
K1 -0.00341 -0.00526 -0.00086
K2 0.00074 -0.00035 -0.00059
K3 0.00097 0.00000 0.00048
K4 0.00004 0.00186 0.00100
As1 -0.00082 -0.00191 0.00130
As2 -0.00008 -0.00297 -0.00094
As3 0.00011 0.00021 -0.00124
As4 0.06643 -0.07795 0.02740
As5 0.00457 0.00069 -0.01146
As6 0.00010 0.00177 -0.00076
As7 -0.00136 0.00032 -0.00145
As8 -0.00134 0.00131 -0.00217
As9 -0.00044 -0.00041 0.00171
As10 0.00088 0.00007 -0.00093
As11 -0.00065 -0.00072 -0.00066
As12 -0.00209 -0.00063 0.00278
Rb1 -0.00004 -0.00023 0.00005
Rb2 -0.00169 -0.00098 0.00073
Rb3 0.00023 0.00081 -0.00042
Rb4 -0.00036 -0.00003 0.00120
Ag1 0.00148 0.00001 0.00079
Ag2 -0.00075 0.00021 0.00062
Hg1 -0.00039 -0.00038 0.00098
Hg2 -0.00068 0.00119 0.00039

S3 moved by -0.00086 -0.00091 0.01495
S1 -0.00700 0.01438 0.01410
S2 0.00044 -0.00096 0.00022
S3 -0.03502 -0.04535 -0.19674
S4 0.00185 0.00135 -0.00090
S5 0.00003 -0.00026 0.00114
S6 -0.00177 0.00144 -0.00172
S7 0.00033 0.00080 -0.00163
S8 -0.00053 -0.00093 0.00193
S9 -0.00168 0.00035 -0.00178
S10 0.00088 0.00234 -0.00148
S11 0.01951 0.04524 0.16470
S12 -0.00169 -0.00044 0.00227
S13 0.00079 0.00025 0.00060
S14 0.00196 0.00041 -0.00508
S15 0.00132 -0.00131 0.00282
S16 -0.00217 0.00529 -0.00492
S17 0.00069 -0.00002 0.00178
S18 0.00008 -0.00041 0.00247
S19 -0.00027 0.00060 -0.00123
S20 0.00162 -0.00036 0.00018
S21 -0.00314 -0.00205 0.00236
S22 -0.00037 0.00020 0.00067
S23 0.00052 -0.00127 -0.00240
S24 0.00031 -0.00192 0.00073
S25 0.00041 0.00093 0.00015
S26 -0.00019 -0.00102 -0.00155
S27 0.00091 0.00047 -0.00039
S28 -0.00026 -0.00026 0.00141
S29 0.00113 0.00101 -0.00014
S30 -0.00111 -0.00039 -0.00107
S31 0.00187 -0.00251 -0.00126
S32 -0.00034 0.00119 0.00114
S33 -0.00108 -0.00020 -0.00187
S34 0.00002 0.00068 0.00080
S35 0.00046 0.00026 -0.00186
S36 -0.00098 -0.00013 -0.00015
K1 0.00025 0.00008 0.00096
K2 0.00075 -0.00055 -0.00061
K3 0.00093 -0.00025 0.00058
K4 0.00027 0.00085 0.00127
As1 -0.00076 -0.00221 0.00215
As2 -0.00008 -0.00280 -0.00106
As3 0.00013 0.00011 -0.00112
As4 0.01853 -0.02920 0.01236
As5 0.00927 0.01431 0.00593
As6 0.00012 0.00184 -0.00099
As7 -0.00127 0.00055 -0.00190
As8 -0.00092 0.00176 -0.00084
As9 -0.00058 -0.00062 0.00183
As10 0.00086 -0.00010 -0.00097
As11 -0.00028 -0.00117 -0.00074
As12 -0.00138 -0.00106 0.00201
Rb1 0.00013 0.00022 0.00103
Rb2 -0.00312 -0.00141 0.00297
Rb3 -0.00003 0.00112 0.00054
Rb4 -0.00028 -0.00012 0.00107
Ag1 0.00191 0.00032 0.00087
Ag2 -0.00074 0.00004 0.00073
Hg1 -0.00035 -0.00019 0.00080
Hg2 -0.00088 0.00111 -0.00019

S3 moved by 0.00086 0.00091 -0.01495
S1 0.00899 -0.01015 -0.01009
S2 0.00026 -0.00069 -0.00097
S3 0.03481 0.04346 0.18644
S4 0.00154 0.00083 -0.00025
S5 -0.00004 -0.00030 0.00050
S6 -0.00136 0.00182 -0.00169
S7 0.00031 0.00066 -0.00174
S8 -0.00060 -0.00104 0.00189
S9 -0.00186 -0.00015 -0.00183
S10 0.00075 0.00225 -0.00153
S11 -0.01842 -0.04253 -0.15689
S12 -0.00161 -0.00043 0.00230
S13 0.00047 0.00074 0.00004
S14 -0.00301 -0.00434 0.00109
S15 0.00145 -0.00145 0.00310
S16 0.00159 -0.00418 0.00742
S17 0.00079 0.00000 0.00169
S18 0.00001 -0.00016 0.00218
S19 -0.00023 0.00051 -0.00118
S20 0.00170 -0.00036 0.00014
S21 0.00251 -0.00125 -0.00404
S22 -0.00032 0.00026 0.00055
S23 -0.00012 -0.00113 -0.00234
S24 0.00028 -0.00207 0.00043
S25 0.00045 0.00004 0.00153
S26 -0.00010 -0.00058 -0.00135
S27 -0.00212 0.00263 0.00019
S28 -0.00079 0.00039 0.00223
S29 0.00113 0.00114 -0.00041
S30 -0.00112 -0.00026 -0.00100
S31 0.00183 -0.00248 -0.00126
S32 -0.00025 0.00133 0.00106
S33 -0.00173 0.00078 -0.00238
S34 -0.00002 0.00049 0.00077
S35 -0.00008 0.00066 -0.00129
S36 -0.00085 -0.00030 -0.00033
K1 -0.00022 -0.00064 0.00025
K2 0.00072 -0.00070 -0.00081
K3 0.00092 -0.00037 0.00078
K4 0.00003 0.00094 0.00139
As1 0.00198 0.00078 0.00016
As2 -0.00016 -0.00282 -0.00086
As3 0.00012 0.00035 -0.00093
As4 -0.01802 0.02555 -0.01117
As5 -0.00936 -0.01009 -0.00541
As6 0.00000 0.00175 -0.00077
As7 -0.00143 0.00055 -0.00174
As8 0.00005 0.00266 -0.00215
As9 0.00001 -0.00111 0.00148
As10 0.00087 0.00002 -0.00098
As11 -0.00048 -0.00125 -0.00044
As12 -0.00013 -0.00031 -0.00123
Rb1 0.00023 0.00013 0.00026
Rb2 0.00126 0.00114 -0.00253
Rb3 0.00095 0.00003 -0.00075
Rb4 -0.00048 -0.00037 0.00018
Ag1 0.00063 -0.00081 0.00036
Ag2 -0.00056 -0.00015 0.00089
Hg1 -0.00033 -0.00041 0.00096
Hg2 -0.00081 0.00100 0.00007

S4 moved by 0.01500 -0.00004 -0.00003
S1 0.00144 0.00245 0.00162
S2 0.00124 -0.00463 -0.00163
S3 0.00097 0.00170 0.00007
S4 -0.11170 -0.03411 0.01585
S5 0.00006 -0.00052 0.00138
S6 -0.00157 0.00160 -0.00156
S7 0.00024 0.00066 -0.00164
S8 -0.00057 -0.00094 0.00191
S9 0.01550 0.00399 0.00444
S10 0.00081 0.00229 -0.00154
S11 -0.00053 -0.00116 -0.00135
S12 -0.00164 -0.00042 0.00225
S13 0.00064 0.00057 0.00041
S14 -0.00051 -0.00187 -0.00186
S15 0.00123 -0.00129 0.00302
S16 0.00026 0.00101 0.00060
S17 0.00079 -0.00013 0.00170
S18 0.00004 -0.00029 0.00231
S19 -0.00026 0.00058 -0.00120
S20 0.00172 -0.00039 0.00016
S21 -0.00057 -0.00155 -0.00068
S22 -0.00034 0.00019 0.00055
S23 -0.00019 -0.00099 -0.00252
S24 0.00031 -0.00206 0.00047
S25 -0.00917 -0.00616 0.00660
S26 0.00141 -0.00135 -0.00134
S27 0.02281 -0.00289 0.00143
S28 -0.00048 0.00019 0.00148
S29 0.00132 0.00118 -0.00031
S30 -0.00118 -0.00040 -0.00100
S31 0.00184 -0.00251 -0.00127
S32 -0.00030 0.00125 0.00109
S33 -0.00117 0.00007 -0.00150
S34 -0.00002 0.00059 0.00076
S35 -0.00275 0.00137 0.00129
S36 -0.00100 -0.00021 -0.00033
K1 0.00327 -0.00426 0.00420
K2 0.00065 -0.00048 -0.00074
K3 0.00061 0.00031 0.00035
K4 0.00058 0.00068 0.00202
As1 0.00105 0.00002 -0.00767
As2 -0.00013 -0.00283 -0.00092
As3 0.00023 0.00043 -0.00108
As4 -0.00047 -0.00232 0.00097
As5 0.00002 0.00179 -0.00006
As6 0.00005 0.00181 -0.00089
As7 -0.00139 0.00060 -0.00175
As8 -0.00035 0.00201 -0.00141
As9 -0.00092 0.00022 0.00145
As10 0.00097 0.00005 -0.00099
As11 -0.00044 -0.00126 -0.00044
As12 0.07673 0.04817 -0.02127
Rb1 -0.00017 -0.00035 0.00028
Rb2 -0.00097 -0.00024 0.00038
Rb3 0.00051 0.00054 -0.00012
Rb4 0.00216 -0.00133 -0.00375
Ag1 0.00120 -0.00018 0.00066
Ag2 -0.00063 -0.00006 0.00023
Hg1 -0.00033 -0.00023 0.00089
Hg2 -0.00089 0.00113 -0.00003

S4 moved by -0.01500 0.00004 0.00003
S1 0.00062 0.00182 0.00258
S2 -0.00055 0.00297 0.00092
S3 0.00067 0.00201 -0.00024
S4 0.12009 0.03981 -0.01575
S5 -0.00007 -0.00004 0.00027
S6 -0.00157 0.00167 -0.00185
S7 0.00040 0.00079 -0.00172
S8 -0.00057 -0.00102 0.00190
S9 -0.01923 -0.00423 -0.00880
S10 0.00081 0.00231 -0.00146
S11 -0.00033 -0.00126 -0.00118
S12 -0.00166 -0.00044 0.00232
S13 0.00062 0.00042 0.00024
S14 -0.00057 -0.00208 -0.00222
S15 0.00154 -0.00149 0.00289
S16 -0.00071 0.00013 0.00184
S17 0.00070 0.00011 0.00177
S18 0.00005 -0.00028 0.00234
S19 -0.00023 0.00053 -0.00122
S20 0.00161 -0.00032 0.00015
S21 -0.00001 -0.00170 -0.00105
S22 -0.00035 0.00027 0.00067
S23 0.00059 -0.00142 -0.00222
S24 0.00027 -0.00194 0.00069
S25 0.00987 0.00722 -0.00480
S26 -0.00169 -0.00029 -0.00156
S27 -0.02449 0.00598 -0.00157
S28 -0.00057 -0.00006 0.00216
S29 0.00094 0.00095 -0.00024
S30 -0.00104 -0.00024 -0.00105
S31 0.00186 -0.00248 -0.00126
S32 -0.00029 0.00126 0.00112
S33 -0.00164 0.00051 -0.00274
S34 0.00001 0.00057 0.00082
S35 0.00308 -0.00054 -0.00460
S36 -0.00083 -0.00022 -0.00014
K1 -0.00323 0.00380 -0.00308
K2 0.00083 -0.00079 -0.00071
K3 0.00123 -0.00092 0.00100
K4 -0.00027 0.00111 0.00065
As1 0.00026 -0.00137 0.00990
As2 -0.00011 -0.00278 -0.00100
As3 0.00003 0.00005 -0.00098
As4 0.00103 -0.00147 0.00024
As5 -0.00015 0.00212 0.00062
As6 0.00007 0.00179 -0.00089
As7 -0.00132 0.00050 -0.00188
As8 -0.00052 0.00242 -0.00159
As9 0.00035 -0.00192 0.00188
As10 0.00076 -0.00014 -0.00097
As11 -0.00033 -0.00116 -0.00075
As12 -0.08244 -0.05270 0.02167
Rb1 0.00053 0.00068 0.00099
Rb2 -0.00103 -0.00012 0.00027
Rb3 0.00040 0.00062 -0.00009
Rb4 -0.00295 0.00085 0.00497
Ag1 0.00135 -0.00033 0.00060
Ag2 -0.00066 -0.00005 0.00136
Hg1 -0.00035 -0.00038 0.00086
Hg2 -0.00079 0.00098 -0.00010

S4 moved by -0.00301 0.01469 0.00002
S1 0.00134 0.00228 0.00205
S2 -0.00616 0.00546 0.00393
S3 0.00119 0.00167 0.00016
S4 -0.01117 -0.07047 -0.05009
S5 -0.00017 -0.00043 0.00055
S6 -0.00155 0.00167 -0.00195
S7 0.00024 0.00066 -0.00166
S8 -0.00051 -0.00108 0.00189
S9 -0.00413 0.03035 0.03365
S10 0.00083 0.00239 -0.00136
S11 -0.00030 -0.00086 -0.00150
S12 -0.00164 -0.00042 0.00240
S13 0.00068 0.00065 0.00072
S14 -0.00054 -0.00156 -0.00213
S15 0.00134 -0.00115 0.00305
S16 -0.00003 0.00080 0.00092
S17 0.00066 0.00047 0.00177
S18 0.00004 -0.00017 0.00244
S19 -0.00026 0.00063 -0.00114
S20 0.00158 -0.00024 0.00022
S21 -0.00029 -0.00168 -0.00095
S22 -0.00044 0.00036 0.00072
S23 0.00034 -0.00149 -0.00263
S24 0.00029 -0.00187 0.00053
S25 -0.00206 -0.00043 0.00564
S26 -0.00058 0.00059 -0.00188
S27 -0.00826 -0.00890 -0.00048
S28 -0.00021 0.00025 0.00178
S29 0.00121 0.00172 -0.00092
S30 -0.00111 -0.00047 -0.00088
S31 0.00181 -0.00232 -0.00123
S32 -0.00027 0.00131 0.00100
S33 -0.00156 0.00084 -0.00260
S34 -0.00003 0.00050 0.00074
S35 0.00257 0.00109 -0.00356
S36 -0.00093 -0.00035 -0.00028
K1 -0.00521 0.00578 -0.00421
K2 0.00075 -0.00054 -0.00089
K3 0.00123 -0.00028 0.00108
K4 0.00037 0.00038 0.00213
As1 0.00579 -0.00170 0.01866
As2 -0.00006 -0.00283 -0.00097
As3 0.00007 0.00033 -0.00118
As4 -0.00060 -0.00175 0.00027
As5 -0.00012 0.00144 0.00062
As6 0.00019 0.00158 -0.00095
As7 -0.00129 0.00023 -0.00198
As8 -0.00062 0.00164 -0.00154
As9 -0.00055 -0.00132 0.00123
As10 0.00093 0.00012 -0.00106
As11 -0.00005 -0.00137 -0.00046
As12 0.03032 0.03793 -0.00760
Rb1 0.00039 -0.00009 0.00077
Rb2 -0.00098 -0.00042 0.00024
Rb3 0.00038 0.00014 0.00014
Rb4 -0.00191 -0.00006 0.00394
Ag1 0.00131 -0.00015 0.00075
Ag2 -0.00127 0.00086 0.00161
Hg1 -0.00030 -0.00025 0.00059
Hg2 -0.00070 0.00053 -0.00010

S4 moved by 0.00301 -0.01469 -0.00002
S1 0.00070 0.00198 0.00218
S2 0.00681 -0.00707 -0.00457
S3 0.00047 0.00202 -0.00031
S4 0.01517 0.07250 0.04877
S5 0.00015 -0.00012 0.00108
S6 -0.00159 0.00160 -0.00147
S7 0.00040 0.00080 -0.00171
S8 -0.00062 -0.00089 0.00194
S9 0.00084 -0.03036 -0.03673
S10 0.00080 0.00220 -0.00164
S11 -0.00056 -0.00156 -0.00102
S12 -0.00166 -0.00045 0.00217
S13 0.00057 0.00032 -0.00006
S14 -0.00054 -0.00239 -0.00196
S15 0.00143 -0.00162 0.00287
S16 -0.00044 0.00030 0.00155
S17 0.00083 -0.00049 0.00169
S18 0.00005 -0.00040 0.00221
S19 -0.00024 0.00048 -0.00127
S20 0.00175 -0.00047 0.00009
S21 -0.00027 -0.00158 -0.00079
S22 -0.00025 0.00010 0.00049
S23 0.00005 -0.00092 -0.00211
S24 0.00029 -0.00213 0.00062
S25 0.00276 0.00123 -0.00407
S26 0.00033 -0.00223 -0.00100
S27 0.00699 0.01202 0.00039
S28 -0.00085 -0.00012 0.00186
S29 0.00106 0.00044 0.00036
S30 -0.00112 -0.00019 -0.00119
S31 0.00189 -0.00267 -0.00130
S32 -0.00032 0.00121 0.00120
S33 -0.00125 -0.00025 -0.00164
S34 0.00003 0.00066 0.00083
S35 -0.00220 -0.00014 0.00030
S36 -0.00091 -0.00008 -0.00020
K1 0.00503 -0.00616 0.00517
K2 0.00072 -0.00069 -0.00053
K3 0.00062 -0.00034 0.00028
K4 -0.00006 0.00142 0.00054
As1 -0.00463 0.00033 -0.01612
As2 -0.00018 -0.00278 -0.00094
As3 0.00019 0.00013 -0.00087
As4 0.00116 -0.00200 0.00088
As5 -0.00002 0.00247 -0.00006
As6 -0.00007 0.00201 -0.00082
As7 -0.00141 0.00087 -0.00165
As8 -0.00025 0.00280 -0.00147
As9 0.00000 -0.00044 0.00208
As10 0.00080 -0.00020 -0.00089
As11 -0.00070 -0.00105 -0.00071
As12 -0.03220 -0.03907 0.00804
Rb1 -0.00004 0.00042 0.00051
Rb2 -0.00102 0.00006 0.00041
Rb3 0.00053 0.00102 -0.00036
Rb4 0.00116 -0.00040 -0.00270
Ag1 0.00124 -0.00037 0.00051
Ag2 -0.00003 -0.00096 -0.00001
Hg1 -0.00038 -0.00035 0.00117
Hg2 -0.00098 0.00159 -0.00001

S4 moved by -0.00086 -0.00091 0.01495
S1 0.00062 0.00174 0.00271
S2 -0.00216 0.00314 -0.00253
S3 0.00065 0.00219 -0.00042
S4 0.02542 -0.04151 -0.21680
S5 -0.00012 -0.00029 0.00067
S6 -0.00160 0.00155 -0.00138
S7 0.00040 0.00069 -0.00159
S8 -0.00060 -0.00086 0.00175
S9 -0.00047 0.04216 0.16869
S10 0.00081 0.00231 -0.00150
S11 -0.00050 -0.00145 -0.00114
S12 -0.00164 -0.00050 0.00229
S13 0.00060 0.00038 0.00018
S14 -0.00058 -0.00221 -0.00229
S15 0.00153 -0.00157 0.00280
S16 -0.00054 0.00029 0.00136
S17 0.00069 0.00011 0.00180
S18 0.00005 -0.00028 0.00237
S19 -0.00023 0.00059 -0.00121
S20 0.00160 -0.00039 0.00019
S21 -0.00004 -0.00202 -0.00092
S22 -0.00032 0.00030 0.00071
S23 0.00021 -0.00140 -0.00182
S24 0.00023 -0.00190 0.00071
S25 0.01251 0.00985 0.01471
S26 -0.00079 -0.00140 -0.00081
S27 -0.00335 0.00302 -0.00536
S28 -0.00064 -0.00005 0.00215
S29 0.00103 0.00109 -0.00066
S30 -0.00099 -0.00012 -0.00095
S31 0.00187 -0.00255 -0.00122
S32 -0.00030 0.00122 0.00117
S33 -0.00166 0.00042 -0.00254
S34 -0.00002 0.00050 0.00087
S35 0.00412 0.00029 0.00056
S36 -0.00078 -0.00018 -0.00016
K1 0.00338 -0.00455 0.00363
K2 0.00087 -0.00079 -0.00073
K3 0.00105 -0.00060 0.00128
K4 -0.00033 0.00095 0.00053
As1 -0.00513 0.01219 0.01279
As2 -0.00008 -0.00263 -0.00125
As3 0.00001 0.00030 -0.00107
As4 0.00061 -0.00219 0.00090
As5 -0.00011 0.00242 0.00048
As6 0.00001 0.00182 -0.00090
As7 -0.00134 0.00054 -0.00189
As8 -0.00052 0.00255 -0.00157
As9 0.00051 -0.00060 0.00231
As10 0.00074 -0.00009 -0.00102
As11 -0.00034 -0.00136 -0.00082
As12 -0.02852 -0.02431 0.01176
Rb1 0.00074 0.00078 0.00119
Rb2 -0.00101 -0.00002 0.00025
Rb3 0.00044 0.00074 -0.00013
Rb4 -0.00508 0.00157 0.00741
Ag1 0.00131 -0.00033 0.00047
Ag2 -0.00111 -0.00006 0.00326
Hg1 -0.00035 -0.00047 0.00085
Hg2 -0.00076 0.00097 -0.00011

S4 moved by 0.00086 0.00091 -0.01495
S1 0.00145 0.00254 0.00151
S2 0.00276 -0.00470 0.00189
S3 0.00102 0.00150 0.00026
S4 -0.02287 0.03838 0.20402
S5 0.00012 -0.00027 0.00099
S6 -0.00153 0.00171 -0.00204
S7 0.00023 0.00076 -0.00178
S8 -0.00053 -0.00111 0.00207
S9 -0.00269 -0.03711 -0.16030
S10 0.00082 0.00228 -0.00151
S11 -0.00037 -0.00098 -0.00138
S12 -0.00166 -0.00037 0.00227
S13 0.00066 0.00060 0.00048
S14 -0.00050 -0.00174 -0.00179
S15 0.00124 -0.00121 0.00311
S16 0.00004 0.00080 0.00113
S17 0.00079 -0.00013 0.00167
S18 0.00005 -0.00029 0.00228
S19 -0.00027 0.00052 -0.00121
S20 0.00173 -0.00032 0.00012
S21 -0.00053 -0.00123 -0.00082
S22 -0.00037 0.00017 0.00051
S23 0.00018 -0.00101 -0.00292
S24 0.00035 -0.00210 0.00045
S25 -0.01156 -0.00881 -0.01337
S26 0.00050 -0.00023 -0.00207
S27 0.00228 -0.00002 0.00513
S28 -0.00042 0.00018 0.00150
S29 0.00124 0.00107 0.00008
S30 -0.00124 -0.00053 -0.00111
S31 0.00182 -0.00244 -0.00130
S32 -0.00029 0.00129 0.00104
S33 -0.00116 0.00017 -0.00171
S34 0.00002 0.00066 0.00071
S35 -0.00372 0.00057 -0.00367
S36 -0.00105 -0.00025 -0.00032
K1 -0.00350 0.00415 -0.00255
K2 0.00061 -0.00046 -0.00071
K3 0.00080 0.00000 0.00010
K4 0.00063 0.00084 0.00213
As1 0.00651 -0.01327 -0.01037
As2 -0.00016 -0.00298 -0.00066
As3 0.00025 0.00018 -0.00098
As4 -0.00008 -0.00156 0.00022
As5 -0.00002 0.00150 0.00007
As6 0.00011 0.00177 -0.00087
As7 -0.00137 0.00056 -0.00175
As8 -0.00036 0.00188 -0.00144
As9 -0.00105 -0.00110 0.00099
As10 0.00098 0.00002 -0.00093
As11 -0.00042 -0.00108 -0.00036
As12 0.02701 0.02299 -0.01071
Rb1 -0.00038 -0.00046 0.00009
Rb2 -0.00099 -0.00034 0.00039
Rb3 0.00047 0.00042 -0.00009
Rb4 0.00456 -0.00214 -0.00646
Ag1 0.00124 -0.00018 0.00079
Ag2 -0.00016 -0.00004 -0.00174
Hg1 -0.00032 -0.00013 0.00091
Hg2 -0.00092 0.00114 -0.00001

S5 moved by 0.01500 -0.00004 -0.00003
S1 0.00114 0.00216 0.00240
S2 0.00361 -0.00353 0.00469
S3 0.00086 0.00180 -0.00004
S4 0.00175 0.00095 -0.00070
S5 -0.05485 -0.00934 -0.01336
S6 -0.00076 0.00167 -0.00152
S7 0.00179 0.00698 -0.00426
S8 -0.00584 -0.00217 -0.00869
S9 -0.00256 0.00098 -0.00155
S10 0.00320 0.00097 -0.00202
S11 -0.00044 -0.00113 -0.00126
S12 -0.00007 -0.00192 0.00132
S13 0.00064 0.00051 0.00031
S14 -0.00053 -0.00194 -0.00206
S15 0.00138 -0.00140 0.00301
S16 -0.00021 0.00051 0.00129
S17 0.00063 0.00010 0.00179
S18 -0.00005 -0.00023 0.00245
S19 0.00070 0.00087 -0.00151
S20 0.00253 0.00010 0.00108
S21 -0.00027 -0.00158 -0.00087
S22 -0.00027 0.00007 0.00068
S23 0.00019 -0.00120 -0.00236
S24 0.00039 -0.00230 0.00065
S25 0.00044 0.00045 0.00087
S26 -0.00014 -0.00078 -0.00148
S27 -0.00052 0.00153 -0.00021
S28 -0.00053 0.00010 0.00177
S29 0.00540 0.00097 0.00244
S30 -0.00231 -0.00001 -0.00094
S31 0.00182 -0.00244 -0.00124
S32 -0.00021 0.00132 0.00104
S33 -0.00141 0.00033 -0.00214
S34 0.00158 -0.00500 0.00245
S35 0.00027 0.00030 -0.00152
S36 -0.00563 0.00239 0.00726
K1 -0.00002 -0.00024 0.00044
K2 0.00032 -0.00066 -0.00074
K3 0.00160 -0.00196 -0.00003
K4 0.00023 0.00079 0.00133
As1 0.00117 -0.00197 0.00129
As2 -0.00191 -0.00290 -0.00166
As3 0.02071 -0.00072 0.00661
As4 0.00016 -0.00189 0.00041
As5 -0.00010 0.00192 0.00034
As6 0.00002 0.00170 -0.00099
As7 -0.00217 -0.00020 -0.00280
As8 -0.00044 0.00224 -0.00152
As9 -0.00024 -0.00091 0.00166
As10 0.00484 -0.00038 -0.00143
As11 -0.00092 -0.00184 -0.00096
As12 -0.00076 -0.00071 0.00035
Rb1 0.00034 0.00111 0.00024
Rb2 -0.00094 -0.00024 0.00032
Rb3 0.00046 0.00059 -0.00011
Rb4 -0.00007 -0.00017 0.00068
Ag1 0.00093 -0.00037 -0.00013
Ag2 0.02624 0.01584 0.00809
Hg1 -0.00043 -0.00025 0.00098
Hg2 -0.00077 0.00118 -0.00014

S5 moved by -0.01500 0.00004 0.00003
S1 0.00091 0.00211 0.00183
S2 -0.00294 0.00188 -0.00542
S3 0.00081 0.00189 -0.00011
S4 0.00162 0.00124 -0.00044
S5 0.05732 0.00938 0.01669
S6 -0.00239 0.00160 -0.00188
S7 -0.00111 -0.00560 0.00094
S8 0.00466 0.00019 0.01252
S9 -0.00100 -0.00078 -0.00207
S10 -0.00156 0.00366 -0.00094
S11 -0.00042 -0.00129 -0.00127
S12 -0.00324 0.00108 0.00325
S13 0.00061 0.00047 0.00036
S14 -0.00056 -0.00201 -0.00204
S15 0.00139 -0.00137 0.00291
S16 -0.00028 0.00058 0.00119
S17 0.00085 -0.00011 0.00166
S18 0.00015 -0.00034 0.00220
S19 -0.00118 0.00027 -0.00088
S20 0.00080 -0.00081 -0.00076
S21 -0.00030 -0.00168 -0.00086
S22 -0.00043 0.00040 0.00053
S23 0.00020 -0.00120 -0.00238
S24 0.00019 -0.00169 0.00051
S25 0.00041 0.00051 0.00083
S26 -0.00015 -0.00083 -0.00141
S27 -0.00067 0.00156 0.00003
S28 -0.00053 0.00003 0.00187
S29 -0.00319 0.00113 -0.00309
S30 0.00008 -0.00068 -0.00112
S31 0.00187 -0.00254 -0.00129
S32 -0.00039 0.00119 0.00115
S33 -0.00140 0.00026 -0.00211
S34 -0.00158 0.00606 -0.00083
S35 0.00013 0.00064 -0.00163
S36 0.00370 -0.00275 -0.00769
K1 0.00004 -0.00033 0.00075
K2 0.00115 -0.00058 -0.00069
K3 0.00023 0.00137 0.00141
K4 0.00007 0.00099 0.00134
As1 0.00009 0.00056 0.00094
As2 0.00167 -0.00272 -0.00028
As3 -0.02051 0.00149 -0.00954
As4 0.00039 -0.00186 0.00072
As5 -0.00004 0.00200 0.00023
As6 0.00010 0.00189 -0.00078
As7 -0.00055 0.00132 -0.00080
As8 -0.00043 0.00220 -0.00150
As9 -0.00033 -0.00082 0.00165
As10 -0.00311 0.00031 -0.00050
As11 0.00017 -0.00060 -0.00017
As12 -0.00075 -0.00066 0.00041
Rb1 -0.00002 -0.00079 0.00106
Rb2 -0.00106 -0.00012 0.00032
Rb3 0.00045 0.00057 -0.00011
Rb4 -0.00068 -0.00032 0.00056
Ag1 0.00162 -0.00015 0.00137
Ag2 -0.02973 -0.01678 -0.00748
Hg1 -0.00024 -0.00034 0.00078
Hg2 -0.00091 0.00093 0.00003

S5 moved by -0.00301 0.01469 0.00002
S1 0.00107 0.00207 0.00219
S2 -0.00152 0.00156 -0.00410
S3 0.00085 0.00190 -0.00006
S4 0.00144 0.00092 -0.00058
S5 0.00189 -0.07736 0.07020
S6 -0.00146 0.00073 -0.00101
S7 0.00478 0.00273 -0.00209
S8 -0.00207 0.00483 -0.01048
S9 -0.00091 -0.00077 -0.00190
S10 -0.00159 0.00396 -0.00062
S11 -0.00043 -0.00116 -0.00131
S12 -0.00421 0.00160 0.00278
S13 0.00065 0.00082 0.00046
S14 -0.00056 -0.00169 -0.00216
S15 0.00143 -0.00118 0.00294
S16 -0.00026 0.00061 0.00117
S17 0.00073 0.00044 0.00095
S18 0.00046 0.00033 0.00244
S19 0.00028 0.00072 -0.00162
S20 0.00180 -0.00059 0.00059
S21 -0.00030 -0.00161 -0.00092
S22 -0.00049 0.00124 0.00086
S23 0.00018 -0.00110 -0.00233
S24 0.00027 -0.00125 0.00082
S25 0.00039 0.00027 -0.00007
S26 -0.00011 -0.00075 -0.00089
S27 -0.00055 0.00131 -0.00010
S28 -0.00058 0.00024 0.00184
S29 0.00272 0.00468 0.00131
S30 -0.00071 0.00087 -0.00160
S31 0.00149 -0.00204 -0.00109
S32 -0.00026 0.00144 0.00108
S33 -0.00138 0.00039 -0.00206
S34 -0.00406 0.00723 -0.00202
S35 -0.00010 0.00036 -0.00168
S36 0.00255 0.00110 -0.01239
K1 0.00002 -0.00019 0.00070
K2 0.00086 -0.00148 -0.00040
K3 -0.00128 0.00932 0.00528
K4 0.00020 0.00066 0.00109
As1 0.00042 0.00054 0.00222
As2 0.00027 0.00024 -0.00135
As3 -0.00527 0.04043 -0.05013
As4 0.00024 -0.00186 0.00065
As5 -0.00006 0.00181 0.00033
As6 0.00023 0.00121 -0.00056
As7 -0.00139 0.00157 0.00197
As8 -0.00043 0.00190 -0.00154
As9 -0.00031 -0.00085 0.00131
As10 -0.00048 -0.00339 -0.00125
As11 -0.00011 -0.00240 -0.00023
As12 -0.00064 -0.00030 0.00084
Rb1 0.00164 0.00244 -0.00126
Rb2 -0.00105 -0.00038 0.00008
Rb3 0.00041 0.00023 -0.00002
Rb4 -0.00039 0.00014 0.00130
Ag1 0.00078 -0.00026 -0.00022
Ag2 0.00589 0.00010 0.00297
Hg1 -0.00032 -0.00198 -0.00017
Hg2 -0.00066 -0.00036 -0.00018

S5 moved by 0.00301 -0.01469 -0.00002
S1 0.00098 0.00219 0.00202
S2 0.00217 -0.00318 0.00332
S3 0.00082 0.00180 -0.00010
S4 0.00194 0.00126 -0.00056
S5 -0.00206 0.07660 -0.07000
S6 -0.00169 0.00254 -0.00241
S7 -0.00419 -0.00126 -0.00123
S8 0.00088 -0.00688 0.01439
S9 -0.00263 0.00095 -0.00171
S10 0.00319 0.00065 -0.00237
S11 -0.00043 -0.00127 -0.00122
S12 0.00083 -0.00238 0.00178
S13 0.00061 0.00016 0.00020
S14 -0.00052 -0.00226 -0.00194
S15 0.00134 -0.00159 0.00298
S16 -0.00023 0.00049 0.00130
S17 0.00076 -0.00047 0.00251
S18 -0.00036 -0.00090 0.00221
S19 -0.00077 0.00039 -0.00080
S20 0.00153 -0.00011 -0.00027
S21 -0.00027 -0.00166 -0.00081
S22 -0.00021 -0.00077 0.00035
S23 0.00022 -0.00130 -0.00241
S24 0.00031 -0.00274 0.00035
S25 0.00046 0.00068 0.00176
S26 -0.00018 -0.00085 -0.00201
S27 -0.00065 0.00178 -0.00008
S28 -0.00048 -0.00011 0.00180
S29 -0.00042 -0.00251 -0.00184
S30 -0.00152 -0.00152 -0.00048
S31 0.00220 -0.00295 -0.00144
S32 -0.00032 0.00108 0.00112
S33 -0.00144 0.00019 -0.00218
S34 0.00412 -0.00613 0.00366
S35 0.00049 0.00057 -0.00147
S36 -0.00437 -0.00161 0.01213
K1 0.00001 -0.00039 0.00050
K2 0.00061 0.00023 -0.00102
K3 0.00321 -0.01037 -0.00425
K4 0.00011 0.00113 0.00158
As1 0.00083 -0.00191 0.00009
As2 -0.00051 -0.00583 -0.00057
As3 0.00554 -0.03967 0.04939
As4 0.00032 -0.00189 0.00049
As5 -0.00007 0.00211 0.00023
As6 -0.00010 0.00238 -0.00121
As7 -0.00135 -0.00040 -0.00551
As8 -0.00044 0.00253 -0.00147
As9 -0.00026 -0.00088 0.00200
As10 0.00221 0.00331 -0.00071
As11 -0.00064 -0.00004 -0.00095
As12 -0.00087 -0.00106 -0.00007
Rb1 -0.00122 -0.00204 0.00244
Rb2 -0.00095 0.00003 0.00057
Rb3 0.00049 0.00093 -0.00019
Rb4 -0.00036 -0.00063 -0.00005
Ag1 0.00178 -0.00025 0.00148
Ag2 -0.00706 0.00002 -0.00130
Hg1 -0.00036 0.00136 0.00191
Hg2 -0.00102 0.00246 0.00006

S5 moved by -0.00086 -0.00091 0.01495
S1 0.00157 0.00242 0.00451
S2 0.00523 -0.00523 0.00780
S3 0.00099 0.00140 0.00022
S4 0.00225 0.00095 -0.00070
S5 -0.01179 0.07645 -0.19842
S6 0.00032 0.00249 -0.00179
S7 -0.00436 -0.00330 -0.00521
S8 -0.00395 -0.00954 0.01616
S9 -0.00357 0.00231 -0.00127
S10 -0.00162 0.00511 0.00080
S11 -0.00054 -0.00079 -0.00090
S12 -0.00153 -0.00045 0.00424
S13 0.00060 0.00034 0.00084
S14 -0.00056 -0.00223 -0.00182
S15 0.00139 -0.00129 0.00319
S16 -0.00013 0.00022 0.00146
S17 0.00073 0.00036 0.00086
S18 0.00002 -0.00036 0.00198
S19 -0.00082 0.00131 -0.00070
S20 0.00202 -0.00032 0.00074
S21 -0.00016 -0.00138 -0.00059
S22 -0.00050 -0.00020 -0.00009
S23 0.00016 -0.00111 -0.00236
S24 0.00087 -0.00167 -0.00068
S25 0.00053 0.00077 0.00301
S26 -0.00013 -0.00046 -0.00056
S27 -0.00073 0.00194 0.00010
S28 -0.00052 0.00018 0.00200
S29 0.00252 0.00180 -0.00320
S30 -0.00119 -0.00187 0.00005
S31 0.00179 -0.00220 -0.00122
S32 -0.00024 0.00134 0.00019
S33 -0.00141 0.00039 -0.00207
S34 0.00154 -0.00191 -0.00114
S35 0.00075 0.00068 -0.00139
S36 0.00641 -0.01077 0.00351
K1 -0.00006 0.00007 -0.00075
K2 0.00075 0.00018 -0.00137
K3 0.00023 0.00212 0.00373
K4 0.00017 0.00058 0.00137
As1 0.00158 -0.00361 -0.00194
As2 0.00086 -0.00440 0.00091
As3 0.00566 -0.05861 0.16756
As4 -0.00056 -0.00187 -0.00134
As5 -0.00015 0.00180 0.00041
As6 0.00033 0.00156 -0.00094
As7 -0.00142 -0.00039 -0.00245
As8 -0.00045 0.00202 -0.00203
As9 -0.00028 -0.00111 0.00093
As10 0.00109 0.00361 -0.00057
As11 -0.00042 -0.00180 0.00316
As12 -0.00097 -0.00179 -0.00066
Rb1 -0.00065 -0.00046 0.00187
Rb2 -0.00100 -0.00055 -0.00007
Rb3 0.00045 0.00070 -0.00008
Rb4 -0.00035 -0.00009 -0.00088
Ag1 -0.00026 -0.00072 -0.00165
Ag2 0.00077 0.00536 0.00500
Hg1 -0.00022 0.00089 0.00151
Hg2 -0.00101 0.00113 0.00070

S5 moved by 0.00086 0.00091 -0.01495
S1 0.00049 0.00185 -0.00027
S2 -0.00457 0.00362 -0.00853
S3 0.00068 0.00229 -0.00037
S4 0.00113 0.00123 -0.00044
S5 0.01084 -0.07145 0.18904
S6 -0.00344 0.00080 -0.00166
S7 0.00491 0.00467 0.00177
S8 0.00258 0.00726 -0.01207
S9 0.00005 -0.00213 -0.00234
S10 0.00317 -0.00043 -0.00370
S11 -0.00032 -0.00163 -0.00162
S12 -0.00174 -0.00042 0.00035
S13 0.00066 0.00064 -0.00019
S14 -0.00053 -0.00172 -0.00227
S15 0.00138 -0.00148 0.00272
S16 -0.00036 0.00088 0.00101
S17 0.00076 -0.00038 0.00262
S18 0.00007 -0.00021 0.00266
S19 0.00032 -0.00018 -0.00168
S20 0.00130 -0.00040 -0.00042
S21 -0.00041 -0.00188 -0.00114
S22 -0.00018 0.00065 0.00130
S23 0.00024 -0.00129 -0.00238
S24 -0.00027 -0.00233 0.00182
S25 0.00032 0.00019 -0.00132
S26 -0.00016 -0.00115 -0.00233
S27 -0.00046 0.00115 -0.00028
S28 -0.00054 -0.00005 0.00164
S29 -0.00025 0.00033 0.00266
S30 -0.00105 0.00119 -0.00211
S31 0.00192 -0.00279 -0.00131
S32 -0.00036 0.00116 0.00200
S33 -0.00141 0.00019 -0.00218
S34 -0.00153 0.00303 0.00267
S35 -0.00036 0.00026 -0.00176
S36 -0.00802 0.01007 -0.00393
K1 0.00008 -0.00064 0.00194
K2 0.00072 -0.00142 -0.00006
K3 0.00165 -0.00292 -0.00243
K4 0.00013 0.00121 0.00129
As1 -0.00034 0.00222 0.00421
As2 -0.00108 -0.00125 -0.00278
As3 -0.00414 0.05420 -0.15865
As4 0.00109 -0.00188 0.00247
As5 0.00002 0.00211 0.00015
As6 -0.00022 0.00203 -0.00083
As7 -0.00129 0.00147 -0.00124
As8 -0.00042 0.00242 -0.00098
As9 -0.00029 -0.00061 0.00238
As10 0.00065 -0.00364 -0.00138
As11 -0.00035 -0.00062 -0.00428
As12 -0.00054 0.00043 0.00143
Rb1 0.00106 0.00094 -0.00071
Rb2 -0.00100 0.00018 0.00072
Rb3 0.00046 0.00046 -0.00014
Rb4 -0.00040 -0.00039 0.00211
Ag1 0.00275 0.00016 0.00279
Ag2 -0.00228 -0.00550 -0.00348
Hg1 -0.00045 -0.00147 0.00027
Hg2 -0.00067 0.00100 -0.00081

S6 moved by 0.01500 -0.00004 -0.00003
S1 0.00715 0.00316 0.00385
S2 0.00049 -0.00090 -0.00023
S3 0.00084 0.00189 -0.00028
S4 0.00170 0.00111 -0.00061
S5 0.00081 0.00001 0.00274
S6 -0.11698 0.02227 0.02056
S7 0.00177 0.00019 -0.00322
S8 0.00421 -0.00328 0.00073
S9 -0.00183 0.00008 -0.00183
S10 -0.00551 0.00084 -0.01196
S11 -0.00044 -0.00103 -0.00112
S12 0.00181 0.00746 -0.00056
S13 0.00065 0.00052 0.00039
S14 -0.00054 -0.00196 -0.00199
S15 0.00136 -0.00134 0.00295
S16 -0.00090 0.00028 0.00150
S17 -0.00038 -0.00006 0.00209
S18 0.00001 -0.00023 0.00222
S19 -0.00285 0.00163 0.00898
S20 0.00121 -0.00616 0.00104
S21 0.00023 -0.00120 -0.00068
S22 -0.00025 0.00047 0.00063
S23 0.00021 -0.00117 -0.00239
S24 0.00025 -0.00189 0.00067
S25 0.00051 0.00072 0.00061
S26 -0.00014 -0.00077 -0.00138
S27 -0.00059 0.00155 -0.00011
S28 -0.00051 0.00010 0.00180
S29 0.00118 0.00119 -0.00020
S30 -0.00129 -0.00014 -0.00081
S31 0.00195 -0.00266 -0.00132
S32 -0.00025 0.00131 0.00115
S33 -0.00143 0.00031 -0.00214
S34 0.00163 0.00338 0.00236
S35 0.00026 0.00040 -0.00158
S36 0.00029 0.00081 0.00050
K1 -0.00077 -0.00006 0.00180
K2 0.00080 -0.00071 -0.00068
K3 0.00089 -0.00043 0.00059
K4 0.00016 0.00085 0.00131
As1 0.00059 -0.00071 0.00112
As2 0.01986 -0.00442 0.00139
As3 0.00050 -0.00101 0.00036
As4 0.00105 -0.00217 0.00156
As5 -0.00010 0.00182 0.00019
As6 -0.00003 0.00177 -0.00085
As7 0.00339 -0.00057 -0.00185
As8 -0.00045 0.00212 -0.00147
As9 -0.00029 -0.00091 0.00160
As10 -0.00014 -0.00058 -0.00192
As11 -0.00015 -0.00131 -0.00073
As12 -0.00074 -0.00069 0.00060
Rb1 0.00004 0.00027 0.00049
Rb2 -0.00133 -0.00031 0.00028
Rb3 0.00044 0.00052 -0.00015
Rb4 -0.00067 -0.00036 0.00075
Ag1 0.08448 -0.02070 -0.02854
Ag2 -0.00086 0.00007 0.00095
Hg1 -0.00030 -0.00033 0.00089
Hg2 -0.00101 0.00097 -0.00007

S6 moved by -0.01500 0.00004 0.00003
S1 -0.00523 0.00111 0.00049
S2 0.00020 -0.00075 -0.00052
S3 0.00082 0.00182 0.00012
S4 0.00169 0.00107 -0.00054
S5 -0.00082 -0.00056 -0.00115
S6 0.11975 -0.01993 -0.02640
S7 -0.00113 0.00125 -0.00016
S8 -0.00530 0.00122 0.00300
S9 -0.00172 0.00011 -0.00179
S10 0.00707 0.00375 0.00892
S11 -0.00042 -0.00141 -0.00142
S12 -0.00509 -0.00826 0.00507
S13 0.00060 0.00046 0.00027
S14 -0.00055 -0.00200 -0.00211
S15 0.00141 -0.00143 0.00297
S16 0.00040 0.00081 0.00098
S17 0.00186 0.00005 0.00138
S18 0.00008 -0.00034 0.00243
S19 0.00235 -0.00051 -0.01139
S20 0.00214 0.00550 -0.00078
S21 -0.00080 -0.00206 -0.00106
S22 -0.00043 -0.00001 0.00059
S23 0.00018 -0.00123 -0.00235
S24 0.00034 -0.00211 0.00048
S25 0.00034 0.00023 0.00110
S26 -0.00015 -0.00084 -0.00153
S27 -0.00061 0.00154 -0.00008
S28 -0.00055 0.00003 0.00184
S29 0.00109 0.00096 -0.00036
S30 -0.00093 -0.00051 -0.00125
S31 0.00175 -0.00233 -0.00121
S32 -0.00034 0.00120 0.00105
S33 -0.00139 0.00028 -0.00211
S34 -0.00165 -0.00226 -0.00079
S35 0.00013 0.00053 -0.00157
S36 -0.00211 -0.00125 -0.00098
K1 0.00078 -0.00055 -0.00069
K2 0.00067 -0.00052 -0.00075
K3 0.00096 -0.00019 0.00078
K4 0.00015 0.00094 0.00136
As1 0.00067 -0.00068 0.00118
As2 -0.02010 -0.00165 -0.00237
As3 -0.00035 0.00147 -0.00249
As4 -0.00045 -0.00156 -0.00034
As5 -0.00002 0.00211 0.00038
As6 0.00015 0.00182 -0.00092
As7 -0.00610 0.00167 -0.00179
As8 -0.00042 0.00232 -0.00154
As9 -0.00028 -0.00082 0.00171
As10 0.00187 0.00048 -0.00007
As11 -0.00060 -0.00111 -0.00044
As12 -0.00077 -0.00068 0.00017
Rb1 0.00032 0.00006 0.00080
Rb2 -0.00068 -0.00003 0.00036
Rb3 0.00046 0.00064 -0.00006
Rb4 -0.00009 -0.00015 0.00051
Ag1 -0.08765 0.02163 0.03158
Ag2 -0.00044 -0.00017 0.00067
Hg1 -0.00038 -0.00026 0.00086
Hg2 -0.00067 0.00114 -0.00005

S6 moved by -0.00301 0.01469 0.00002
S1 -0.00055 -0.00060 0.00275
S2 0.00040 -0.00097 -0.00061
S3 0.00057 0.00190 -0.00023
S4 0.00165 0.00112 -0.00064
S5 -0.00014 -0.00123 0.00121
S6 0.04291 -0.07341 0.06773
S7 -0.00188 0.00326 -0.00067
S8 -0.00278 0.00041 0.00295
S9 -0.00178 0.00007 -0.00188
S10 0.00225 0.00609 -0.00784
S11 -0.00038 -0.00164 -0.00150
S12 0.00116 0.00162 0.00172
S13 0.00069 0.00075 0.00046
S14 -0.00061 -0.00201 -0.00244
S15 0.00141 -0.00132 0.00299
S16 0.00034 0.00074 0.00102
S17 0.00116 0.00101 0.00075
S18 0.00022 0.00019 0.00260
S19 0.00227 0.00529 -0.01720
S20 -0.00209 0.00727 -0.00108
S21 -0.00057 -0.00202 -0.00098
S22 0.00006 0.00082 0.00112
S23 0.00017 -0.00102 -0.00234
S24 0.00017 -0.00164 0.00084
S25 0.00033 0.00079 0.00068
S26 -0.00014 -0.00070 -0.00144
S27 -0.00055 0.00152 -0.00022
S28 -0.00057 0.00012 0.00186
S29 0.00100 0.00125 -0.00017
S30 -0.00085 0.00031 -0.00185
S31 0.00136 -0.00193 -0.00097
S32 -0.00014 0.00153 0.00128
S33 -0.00136 0.00045 -0.00210
S34 0.00103 0.00105 0.00157
S35 0.00018 0.00045 -0.00165
S36 0.00161 0.00119 0.00101
K1 -0.00002 -0.00126 0.00095
K2 0.00076 -0.00112 -0.00067
K3 0.00090 -0.00032 0.00042
K4 0.00016 0.00083 0.00133
As1 0.00063 -0.00061 0.00149
As2 -0.00592 0.04114 -0.06115
As3 -0.00085 0.00317 -0.00182
As4 0.00033 -0.00211 0.00102
As5 0.00000 0.00225 0.00049
As6 0.00009 0.00084 -0.00099
As7 -0.00342 -0.00206 -0.00179
As8 -0.00046 0.00209 -0.00194
As9 -0.00029 -0.00106 0.00172
As10 -0.00017 -0.00024 0.00219
As11 -0.00037 -0.00163 -0.00117
As12 -0.00083 -0.00078 0.00062
Rb1 0.00024 0.00050 0.00132
Rb2 -0.00091 -0.00043 -0.00007
Rb3 0.00041 0.00046 0.00010
Rb4 -0.00043 -0.00062 0.00121
Ag1 -0.03492 0.01197 0.00952
Ag2 -0.00047 0.00001 0.00061
Hg1 -0.00039 -0.00162 0.00025
Hg2 -0.00063 -0.00009 -0.00037

S6 moved by 0.00301 -0.01469 -0.00002
S1 0.00259 0.00485 0.00153
S2 0.00030 -0.00068 -0.00013
S3 0.00110 0.00179 0.00008
S4 0.00173 0.00107 -0.00050
S5 0.00013 0.00068 0.00044
S6 -0.04577 0.07703 -0.06872
S7 0.00260 -0.00192 -0.00274
S8 0.00169 -0.00240 0.00085
S9 -0.00178 0.00012 -0.00173
S10 -0.00061 -0.00148 0.00475
S11 -0.00049 -0.00078 -0.00102
S12 -0.00444 -0.00251 0.00284
S13 0.00056 0.00023 0.00020
S14 -0.00047 -0.00194 -0.00166
S15 0.00136 -0.00145 0.00292
S16 -0.00082 0.00036 0.00145
S17 0.00034 -0.00103 0.00271
S18 -0.00013 -0.00077 0.00205
S19 -0.00281 -0.00396 0.01449
S20 0.00533 -0.00785 0.00130
S21 0.00001 -0.00124 -0.00076
S22 -0.00075 -0.00036 0.00009
S23 0.00023 -0.00139 -0.00240
S24 0.00042 -0.00235 0.00032
S25 0.00053 0.00015 0.00101
S26 -0.00015 -0.00091 -0.00146
S27 -0.00065 0.00157 0.00003
S28 -0.00049 0.00001 0.00178
S29 0.00127 0.00090 -0.00039
S30 -0.00138 -0.00096 -0.00021
S31 0.00234 -0.00306 -0.00155
S32 -0.00044 0.00098 0.00092
S33 -0.00146 0.00014 -0.00214
S34 -0.00105 0.00010 0.00001
S35 0.00021 0.00048 -0.00150
S36 -0.00348 -0.00162 -0.00150
K1 0.00004 0.00064 0.00013
K2 0.00071 -0.00012 -0.00075
K3 0.00095 -0.00030 0.00095
K4 0.00015 0.00096 0.00134
As1 0.00063 -0.00077 0.00080
As2 0.00594 -0.04681 0.05746
As3 0.00111 -0.00273 -0.00023
As4 0.00021 -0.00164 0.00011
As5 -0.00014 0.00167 0.00008
As6 0.00003 0.00274 -0.00078
As7 0.00066 0.00316 -0.00184
As8 -0.00042 0.00235 -0.00107
As9 -0.00028 -0.00066 0.00159
As10 0.00192 0.00012 -0.00421
As11 -0.00039 -0.00080 -0.00001
As12 -0.00068 -0.00058 0.00016
Rb1 0.00013 -0.00017 -0.00003
Rb2 -0.00108 0.00007 0.00072
Rb3 0.00050 0.00070 -0.00032
Rb4 -0.00033 0.00014 0.00003
Ag1 0.03697 -0.01286 -0.00826
Ag2 -0.00083 -0.00012 0.00100
Hg1 -0.00028 0.00103 0.00151
Hg2 -0.00105 0.00221 0.00026

S6 moved by -0.00086 -0.00091 0.01495
S1 -0.00494 0.00385 0.00571
S2 0.00033 -0.00075 0.00162
S3 0.00057 0.00206 -0.00007
S4 0.00184 0.00087 -0.00024
S5 0.00014 0.00051 0.00067
S6 0.02696 0.07632 -0.19825
S7 -0.00016 0.00090 -0.00072
S8 -0.00334 0.00098 0.00476
S9 -0.00182 0.00024 -0.00163
S10 -0.00799 -0.00576 0.00221
S11 -0.00027 -0.00056 -0.00119
S12 -0.00370 -0.00459 0.00049
S13 0.00076 0.00093 -0.00077
S14 -0.00043 -0.00127 -0.00062
S15 0.00137 -0.00116 0.00283
S16 -0.00008 0.00050 0.00205
S17 0.00114 -0.00112 0.00300
S18 0.00003 -0.00084 0.00152
S19 0.00333 -0.00614 0.00508
S20 0.00433 -0.00358 -0.00276
S21 -0.00044 -0.00029 -0.00061
S22 -0.00062 -0.00032 -0.00005
S23 0.00024 -0.00142 -0.00235
S24 0.00025 -0.00206 0.00064
S25 0.00060 -0.00057 0.00281
S26 -0.00015 -0.00095 -0.00097
S27 -0.00077 0.00160 0.00022
S28 -0.00047 0.00026 0.00174
S29 0.00122 0.00125 0.00015
S30 -0.00112 -0.00042 -0.00174
S31 0.00224 -0.00299 -0.00150
S32 -0.00028 0.00137 0.00128
S33 -0.00148 0.00013 -0.00214
S34 -0.00097 -0.00100 0.00164
S35 0.00040 0.00048 -0.00135
S36 0.00037 0.00236 0.00241
K1 0.00135 0.00164 0.01662
K2 0.00071 -0.00012 -0.00015
K3 0.00098 -0.00040 -0.00001
K4 0.00014 0.00083 0.00081
As1 0.00043 -0.00140 -0.00047
As2 0.00002 -0.06691 0.15096
As3 0.00138 -0.00032 0.00094
As4 0.00115 -0.00238 -0.00356
As5 0.00020 0.00037 -0.00016
As6 0.00002 0.00284 -0.00053
As7 -0.00229 0.00408 -0.00219
As8 -0.00048 0.00195 -0.00073
As9 -0.00034 -0.00065 0.00123
As10 0.00158 -0.00051 -0.00196
As11 -0.00044 -0.00147 -0.00059
As12 -0.00075 -0.00134 -0.00029
Rb1 0.00016 0.00024 -0.00079
Rb2 -0.00094 -0.00091 0.00200
Rb3 0.00053 0.00042 -0.00075
Rb4 -0.00022 0.00142 0.00040
Ag1 -0.01798 0.00213 0.01339
Ag2 -0.00057 -0.00030 -0.00060
Hg1 -0.00067 0.00003 0.00243
Hg2 -0.00104 0.00194 0.00016

S6 moved by 0.00086 0.00091 -0.01495
S1 0.00693 0.00045 -0.00142
S2 0.00037 -0.00091 -0.00237
S3 0.00109 0.00164 -0.00009
S4 0.00155 0.00131 -0.00091
S5 -0.00013 -0.00108 0.00101
S6 -0.03056 -0.07905 0.20370
S7 0.00078 0.00057 -0.00266
S8 0.00235 -0.00303 -0.00105
S9 -0.00174 -0.00005 -0.00198
S10 0.00991 0.01063 -0.00530
S11 -0.00059 -0.00186 -0.00133
S12 0.00042 0.00379 0.00412
S13 0.00050 0.00005 0.00144
S14 -0.00065 -0.00268 -0.00347
S15 0.00140 -0.00161 0.00309
S16 -0.00040 0.00060 0.00042
S17 0.00034 0.00111 0.00046
S18 0.00006 0.00028 0.00313
S19 -0.00398 0.00745 -0.00755
S20 -0.00104 0.00287 0.00314
S21 -0.00013 -0.00298 -0.00113
S22 -0.00006 0.00079 0.00127
S23 0.00015 -0.00099 -0.00239
S24 0.00034 -0.00194 0.00053
S25 0.00026 0.00152 -0.00111
S26 -0.00014 -0.00066 -0.00193
S27 -0.00043 0.00149 -0.00041
S28 -0.00059 -0.00013 0.00191
S29 0.00104 0.00089 -0.00071
S30 -0.00111 -0.00023 -0.00034
S31 0.00146 -0.00199 -0.00103
S32 -0.00031 0.00114 0.00093
S33 -0.00134 0.00046 -0.00211
S34 0.00099 0.00220 -0.00006
S35 -0.00001 0.00044 -0.00180
S36 -0.00224 -0.00286 -0.00297
K1 -0.00125 -0.00216 -0.01437
K2 0.00076 -0.00113 -0.00127
K3 0.00087 -0.00022 0.00137
K4 0.00016 0.00096 0.00186
As1 0.00083 0.00002 0.00276
As2 0.00019 0.06679 -0.16242
As3 -0.00115 0.00080 -0.00301
As4 -0.00062 -0.00137 0.00471
As5 -0.00033 0.00355 0.00072
As6 0.00009 0.00073 -0.00123
As7 -0.00038 -0.00301 -0.00144
As8 -0.00039 0.00248 -0.00228
As9 -0.00023 -0.00107 0.00209
As10 0.00013 0.00042 0.00005
As11 -0.00032 -0.00094 -0.00060
As12 -0.00076 -0.00002 0.00107
Rb1 0.00021 0.00009 0.00208
Rb2 -0.00106 0.00056 -0.00137
Rb3 0.00037 0.00074 0.00054
Rb4 -0.00053 -0.00191 0.00087
Ag1 0.02034 -0.00266 -0.01245
Ag2 -0.00076 0.00021 0.00226
Hg1 -0.00001 -0.00065 -0.00068
Hg2 -0.00064 0.00016 -0.00029

S7 moved by 0.01500 -0.00004 -0.00003
S1 0.00103 0.00221 0.00226
S2 0.00026 -0.00046 -0.00073
S3 0.00082 0.00189 -0.00007
S4 0.00161 0.00099 -0.00050
S5 0.00145 0.00461 -0.00346
S6 -0.00015 -0.00033 -0.00222
S7 -0.10692 0.03746 0.04236
S8 0.01982 0.00441 -0.00420
S9 -0.00163 0.00013 -0.00181
S10 0.00035 0.00223 -0.00154
S11 -0.00043 -0.00116 -0.00126
S12 -0.00154 -0.00038 0.00196
S13 0.00065 0.00055 0.00031
S14 -0.00053 -0.00188 -0.00204
S15 0.00151 -0.00145 0.00300
S16 -0.00024 0.00056 0.00123
S17 0.00064 -0.00008 0.00177
S18 -0.00062 -0.00022 0.00283
S19 0.00079 -0.00123 -0.00213
S20 0.00157 -0.00053 0.00001
S21 -0.00030 -0.00158 -0.00089
S22 -0.00076 0.00040 0.00042
S23 0.00020 -0.00120 -0.00237
S24 -0.00018 -0.00154 0.00081
S25 0.00043 0.00041 0.00133
S26 -0.00014 -0.00083 -0.00132
S27 -0.00058 0.00149 -0.00006
S28 -0.00058 0.00033 0.00160
S29 0.00216 0.00211 0.00116
S30 -0.00525 0.00215 0.00405
S31 0.00314 -0.00371 -0.00164
S32 0.00056 0.00172 0.00151
S33 -0.00139 0.00030 -0.00212
S34 0.02738 -0.00336 -0.00013
S35 0.00014 0.00051 -0.00153
S36 -0.00308 0.00047 0.00159
K1 -0.00005 -0.00028 0.00053
K2 0.00177 0.00173 -0.00101
K3 0.00087 0.00000 0.00091
K4 0.00016 0.00080 0.00121
As1 0.00057 -0.00065 0.00127
As2 -0.00098 -0.00203 0.00107
As3 -0.00410 -0.00112 -0.01099
As4 0.00024 -0.00192 0.00048
As5 -0.00006 0.00186 0.00028
As6 -0.00002 0.00177 -0.00158
As7 -0.00101 0.00077 -0.00158
As8 -0.00063 0.00209 -0.00147
As9 -0.00031 -0.00085 0.00162
As10 0.06370 -0.04472 -0.03619
As11 -0.00095 -0.00251 -0.00101
As12 -0.00069 -0.00051 -0.00007
Rb1 0.00010 -0.00011 0.00084
Rb2 -0.00105 -0.00019 0.00040
Rb3 0.00046 0.00051 -0.00013
Rb4 0.00207 0.00020 0.00523
Ag1 0.00131 -0.00067 0.00090
Ag2 -0.00041 0.00020 0.00030
Hg1 -0.00042 -0.00046 0.00033
Hg2 -0.00078 0.00109 0.00043

S7 moved by -0.01500 0.00004 0.00003
S1 0.00102 0.00206 0.00196
S2 0.00043 -0.00121 -0.00001
S3 0.00084 0.00180 -0.00009
S4 0.00177 0.00119 -0.00065
S5 -0.00143 -0.00514 0.00504
S6 -0.00304 0.00366 -0.00120
S7 0.10495 -0.03245 -0.04501
S8 -0.02124 -0.00688 0.00861
S9 -0.00193 0.00006 -0.00180
S10 0.00128 0.00236 -0.00147
S11 -0.00043 -0.00126 -0.00127
S12 -0.00176 -0.00049 0.00262
S13 0.00060 0.00043 0.00036
S14 -0.00055 -0.00207 -0.00206
S15 0.00126 -0.00133 0.00291
S16 -0.00025 0.00053 0.00124
S17 0.00084 0.00006 0.00170
S18 0.00070 -0.00035 0.00183
S19 -0.00130 0.00235 -0.00027
S20 0.00175 -0.00017 0.00030
S21 -0.00027 -0.00168 -0.00085
S22 0.00007 0.00006 0.00081
S23 0.00019 -0.00120 -0.00237
S24 0.00077 -0.00246 0.00034
S25 0.00042 0.00055 0.00037
S26 -0.00015 -0.00078 -0.00159
S27 -0.00062 0.00160 -0.00013
S28 -0.00048 -0.00019 0.00204
S29 0.00011 0.00005 -0.00173
S30 0.00315 -0.00275 -0.00615
S31 0.00056 -0.00127 -0.00089
S32 -0.00116 0.00078 0.00068
S33 -0.00142 0.00028 -0.00213
S34 -0.02668 0.00427 0.00153
S35 0.00025 0.00042 -0.00162
S36 0.00119 -0.00095 -0.00195
K1 0.00007 -0.00031 0.00066
K2 -0.00029 -0.00299 -0.00042
K3 0.00097 -0.00061 0.00046
K4 0.00015 0.00099 0.00145
As1 0.00068 -0.00074 0.00101
As2 0.00077 -0.00361 -0.00299
As3 0.00431 0.00161 0.00889
As4 0.00031 -0.00183 0.00066
As5 -0.00007 0.00205 0.00028
As6 0.00014 0.00182 -0.00020
As7 -0.00170 0.00033 -0.00205
As8 -0.00024 0.00234 -0.00154
As9 -0.00026 -0.00087 0.00170
As10 -0.05976 0.04180 0.03297
As11 0.00020 0.00008 -0.00014
As12 -0.00082 -0.00086 0.00084
Rb1 0.00026 0.00044 0.00044
Rb2 -0.00095 -0.00017 0.00024
Rb3 0.00045 0.00066 -0.00008
Rb4 -0.00285 -0.00069 -0.00391
Ag1 0.00126 0.00017 0.00036
Ag2 -0.00088 -0.00034 0.00141
Hg1 -0.00026 -0.00018 0.00140
Hg2 -0.00091 0.00102 -0.00055

S7 moved by -0.00301 0.01469 0.00002
S1 0.00137 0.00204 0.00255
S2 0.00007 -0.00022 -0.00139
S3 0.00094 0.00184 0.00000
S4 0.00164 0.00103 -0.00063
S5 0.00590 0.00206 -0.00176
S6 -0.00240 0.00461 -0.00130
S7 0.05340 -0.12280 0.03452
S8 0.00597 0.05146 -0.04883
S9 -0.00162 -0.00036 -0.00184
S10 0.00105 0.00242 -0.00133
S11 -0.00046 -0.00105 -0.00123
S12 -0.00159 -0.00082 0.00245
S13 0.00068 0.00080 0.00004
S14 -0.00052 -0.00182 -0.00197
S15 0.00129 -0.00136 0.00291
S16 -0.00027 0.00061 0.00119
S17 0.00071 0.00038 0.00171
S18 0.00066 -0.00011 0.00199
S19 -0.00193 0.00252 -0.00051
S20 0.00175 0.00001 0.00044
S21 -0.00028 -0.00158 -0.00091
S22 -0.00074 0.00065 0.00125
S23 0.00021 -0.00121 -0.00237
S24 0.00044 -0.00227 0.00086
S25 0.00054 0.00044 -0.00056
S26 -0.00014 -0.00087 -0.00160
S27 -0.00060 0.00144 -0.00023
S28 -0.00053 -0.00010 0.00188
S29 0.00136 -0.00035 0.00042
S30 0.00070 0.00383 -0.00901
S31 0.00033 -0.00111 -0.00095
S32 -0.00074 0.00117 0.00162
S33 -0.00142 0.00031 -0.00216
S34 -0.00890 -0.00788 -0.00245
S35 0.00006 0.00019 -0.00169
S36 0.00008 0.00117 -0.00121
K1 0.00005 -0.00024 0.00087
K2 0.00217 0.00102 -0.00133
K3 0.00099 0.00057 0.00049
K4 0.00017 0.00101 0.00130
As1 0.00065 -0.00005 0.00209
As2 0.00072 -0.00305 -0.00358
As3 -0.00293 0.00538 -0.00968
As4 0.00004 -0.00172 0.00052
As5 -0.00010 0.00181 0.00020
As6 -0.00012 0.00128 -0.00018
As7 -0.00163 0.00010 -0.00157
As8 -0.00031 0.00228 -0.00127
As9 -0.00028 -0.00081 0.00178
As10 -0.05215 0.05859 0.04257
As11 -0.00019 0.00021 -0.00089
As12 -0.00050 -0.00038 0.00114
Rb1 0.00011 -0.00054 0.00108
Rb2 -0.00097 -0.00038 0.00030
Rb3 0.00044 0.00045 -0.00016
Rb4 -0.00044 -0.00026 -0.00008
Ag1 0.00004 -0.00091 -0.00047
Ag2 -0.00150 0.00130 -0.00290
Hg1 -0.00057 -0.00128 0.00082
Hg2 -0.00071 0.00055 -0.00097

S7 moved by 0.00301 -0.01469 -0.00002
S1 0.00069 0.00222 0.00168
S2 0.00062 -0.00146 0.00065
S3 0.00072 0.00185 -0.00015
S4 0.00174 0.00115 -0.00052
S5 -0.00584 -0.00250 0.00326
S6 -0.00080 -0.00116 -0.00208
S7 -0.05712 0.12591 -0.03324
S8 -0.00669 -0.05205 0.04961
S9 -0.00193 0.00055 -0.00177
S10 0.00059 0.00218 -0.00167
S11 -0.00040 -0.00137 -0.00129
S12 -0.00171 -0.00005 0.00212
S13 0.00057 0.00016 0.00065
S14 -0.00056 -0.00213 -0.00213
S15 0.00148 -0.00141 0.00301
S16 -0.00022 0.00048 0.00128
S17 0.00078 -0.00040 0.00176
S18 -0.00059 -0.00045 0.00268
S19 0.00139 -0.00137 -0.00189
S20 0.00157 -0.00072 -0.00013
S21 -0.00029 -0.00168 -0.00083
S22 0.00008 -0.00023 -0.00004
S23 0.00019 -0.00119 -0.00238
S24 0.00014 -0.00172 0.00029
S25 0.00031 0.00053 0.00223
S26 -0.00015 -0.00074 -0.00131
S27 -0.00060 0.00165 0.00004
S28 -0.00053 0.00024 0.00176
S29 0.00089 0.00250 -0.00100
S30 -0.00285 -0.00476 0.00698
S31 0.00337 -0.00388 -0.00158
S32 0.00015 0.00134 0.00058
S33 -0.00139 0.00028 -0.00208
S34 0.00910 0.00923 0.00411
S35 0.00033 0.00074 -0.00146
S36 -0.00194 -0.00156 0.00076
K1 -0.00002 -0.00033 0.00033
K2 -0.00074 -0.00232 -0.00006
K3 0.00086 -0.00119 0.00089
K4 0.00014 0.00078 0.00137
As1 0.00060 -0.00133 0.00019
As2 -0.00091 -0.00260 0.00162
As3 0.00320 -0.00500 0.00743
As4 0.00050 -0.00202 0.00062
As5 -0.00003 0.00211 0.00037
As6 0.00026 0.00231 -0.00162
As7 -0.00108 0.00100 -0.00206
As8 -0.00057 0.00214 -0.00175
As9 -0.00029 -0.00092 0.00154
As10 0.05760 -0.06170 -0.04605
As11 -0.00056 -0.00262 -0.00027
As12 -0.00100 -0.00098 -0.00036
Rb1 0.00025 0.00087 0.00020
Rb2 -0.00103 0.00002 0.00034
Rb3 0.00046 0.00071 -0.00005
Rb4 -0.00034 -0.00024 0.00126
Ag1 0.00249 0.00038 0.00169
Ag2 0.00022 -0.00143 0.00466
Hg1 -0.00011 0.00065 0.00092
Hg2 -0.00097 0.00157 0.00087

S7 moved by -0.00086 -0.00091 0.01495
S1 0.00092 0.00221 0.00248
S2 0.00056 -0.00187 0.00082
S3 0.00085 0.00182 -0.00003
S4 0.00174 0.00114 -0.00048
S5 -0.00305 -0.00169 -0.00248
S6 -0.00313 0.00234 -0.00078
S7 0.04678 0.04679 -0.17305
S8 -0.01232 -0.05621 0.11912
S9 -0.00203 0.00053 -0.00174
S10 0.00098 0.00246 -0.00164
S11 -0.00047 -0.00120 -0.00119
S12 -0.00190 -0.00019 0.00263
S13 0.00053 0.00011 0.00033
S14 -0.00053 -0.00197 -0.00180
S15 0.00135 -0.00110 0.00294
S16 -0.00022 0.00056 0.00134
S17 0.00079 0.00032 0.00147
S18 0.00098 -0.00055 0.00081
S19 -0.00146 0.00125 0.00013
S20 0.00184 -0.00025 -0.00021
S21 -0.00024 -0.00162 -0.00078
S22 -0.00084 -0.00055 -0.00014
S23 0.00014 -0.00131 -0.00225
S24 0.00032 -0.00141 0.00065
S25 0.00063 0.00043 0.00191
S26 -0.00010 -0.00070 -0.00077
S27 -0.00062 0.00157 0.00010
S28 -0.00043 -0.00024 0.00234
S29 0.00172 0.00303 0.00052
S30 0.00774 -0.01545 -0.00040
S31 0.00042 -0.00093 -0.00130
S32 -0.00137 0.00075 0.00039
S33 -0.00143 0.00011 -0.00206
S34 0.00004 -0.00160 -0.00706
S35 0.00044 0.00072 -0.00147
S36 0.00021 -0.00024 0.00200
K1 0.00011 -0.00037 0.00039
K2 0.00077 -0.00038 -0.00079
K3 0.00096 -0.00070 0.00059
K4 0.00020 0.00064 0.00094
As1 0.00060 -0.00140 0.00004
As2 0.00173 -0.00514 -0.00289
As3 -0.00837 -0.01137 0.00469
As4 0.00020 -0.00191 0.00001
As5 -0.00009 0.00195 0.00010
As6 0.00029 0.00157 0.00063
As7 -0.00140 0.00037 -0.00182
As8 -0.00012 0.00237 -0.00162
As9 -0.00023 -0.00093 0.00102
As10 -0.03836 0.04178 0.03634
As11 0.00045 -0.00244 0.00359
As12 -0.00104 -0.00078 -0.00019
Rb1 0.00021 0.00061 0.00032
Rb2 -0.00097 -0.00019 0.00033
Rb3 0.00047 0.00059 -0.00028
Rb4 0.00363 -0.00009 0.00623
Ag1 0.00159 -0.00011 0.00102
Ag2 0.00168 -0.00296 0.00780
Hg1 0.00011 0.00132 0.00313
Hg2 -0.00126 0.00055 0.00004

S7 moved by 0.00086 0.00091 -0.01495
S1 0.00114 0.00206 0.00175
S2 0.00014 0.00016 -0.00152
S3 0.00081 0.00188 -0.00012
S4 0.00164 0.00105 -0.00067
S5 0.00308 0.00121 0.00402
S6 0.00001 0.00095 -0.00266
S7 -0.04788 -0.05109 0.17705
S8 0.01224 0.06030 -0.12320
S9 -0.00153 -0.00033 -0.00187
S10 0.00065 0.00213 -0.00137
S11 -0.00039 -0.00122 -0.00134
S12 -0.00139 -0.00067 0.00193
S13 0.00073 0.00086 0.00034
S14 -0.00055 -0.00198 -0.00229
S15 0.00142 -0.00167 0.00298
S16 -0.00027 0.00054 0.00114
S17 0.00070 -0.00034 0.00200
S18 -0.00089 -0.00002 0.00382
S19 0.00097 -0.00013 -0.00257
S20 0.00148 -0.00045 0.00053
S21 -0.00032 -0.00164 -0.00096
S22 0.00016 0.00102 0.00135
S23 0.00025 -0.00110 -0.00249
S24 0.00026 -0.00258 0.00052
S25 0.00023 0.00052 -0.00019
S26 -0.00020 -0.00091 -0.00212
S27 -0.00058 0.00151 -0.00028
S28 -0.00063 0.00038 0.00130
S29 0.00050 -0.00088 -0.00115
S30 -0.00999 0.01471 -0.00161
S31 0.00325 -0.00405 -0.00122
S32 0.00080 0.00177 0.00182
S33 -0.00139 0.00047 -0.00218
S34 -0.00021 0.00280 0.00866
S35 -0.00004 0.00022 -0.00168
S36 -0.00209 -0.00024 -0.00255
K1 -0.00008 -0.00021 0.00079
K2 0.00070 -0.00086 -0.00061
K3 0.00089 0.00008 0.00077
K4 0.00011 0.00115 0.00172
As1 0.00065 0.00000 0.00222
As2 -0.00198 -0.00048 0.00105
As3 0.00868 0.01212 -0.00669
As4 0.00035 -0.00184 0.00111
As5 -0.00004 0.00196 0.00046
As6 -0.00016 0.00200 -0.00240
As7 -0.00131 0.00072 -0.00181
As8 -0.00075 0.00207 -0.00140
As9 -0.00034 -0.00079 0.00228
As10 0.04068 -0.04240 -0.03818
As11 -0.00124 -0.00001 -0.00487
As12 -0.00049 -0.00058 0.00096
Rb1 0.00015 -0.00027 0.00096
Rb2 -0.00103 -0.00017 0.00032
Rb3 0.00044 0.00057 0.00006
Rb4 -0.00417 -0.00039 -0.00467
Ag1 0.00096 -0.00041 0.00023
Ag2 -0.00293 0.00280 -0.00600
Hg1 -0.00077 -0.00190 -0.00135
Hg2 -0.00042 0.00156 -0.00014

S8 moved by 0.01500 -0.00004 -0.00003
S1 0.00156 0.00227 0.00227
S2 0.00009 -0.00121 -0.00020
S3 0.00090 0.00179 -0.00005
S4 0.00169 0.00115 -0.00061
S5 -0.00515 -0.00291 -0.00288
S6 0.00315 0.00037 -0.00434
S7 0.02095 0.01158 -0.01243
S8 -0.12777 -0.04254 -0.02168
S9 -0.00191 -0.00006 -0.00174
S10 0.00044 0.00247 -0.00166
S11 -0.00045 -0.00115 -0.00121
S12 -0.00204 -0.00038 0.00234
S13 0.00060 0.00034 0.00024
S14 -0.00055 -0.00201 -0.00193
S15 0.00128 -0.00138 0.00297
S16 -0.00027 0.00053 0.00121
S17 0.00085 0.00006 0.00164
S18 0.00043 -0.00018 0.00201
S19 0.00411 0.00016 -0.00421
S20 0.00173 0.00020 0.00091
S21 -0.00028 -0.00162 -0.00084
S22 -0.00076 0.00023 0.00048
S23 0.00019 -0.00121 -0.00235
S24 -0.00008 -0.00277 0.00006
S25 0.00037 0.00052 0.00018
S26 -0.00010 -0.00080 -0.00143
S27 -0.00068 0.00164 -0.00014
S28 -0.00045 -0.00008 0.00197
S29 0.00138 0.00035 0.00057
S30 -0.00039 -0.00498 0.00008
S31 0.00114 -0.00286 -0.00141
S32 0.00186 0.00283 0.00412
S33 -0.00143 0.00026 -0.00210
S34 -0.00172 0.00379 -0.00355
S35 0.00028 0.00033 -0.00163
S36 0.02003 -0.00464 -0.00045
K1 -0.00001 -0.00021 0.00066
K2 0.00001 -0.00180 -0.00035
K3 0.00107 -0.00063 0.00074
K4 0.00025 0.00099 0.00136
As1 0.00070 -0.00059 0.00108
As2 -0.00194 -0.00076 0.00112
As3 0.08556 0.04227 0.03552
As4 0.00012 -0.00188 0.00061
As5 -0.00010 0.00194 0.00019
As6 0.00012 0.00176 -0.00062
As7 -0.00165 0.00066 -0.00192
As8 -0.00035 0.00237 -0.00155
As9 -0.00026 -0.00088 0.00161
As10 0.00029 -0.00295 0.00600
As11 -0.00055 0.00008 -0.00326
As12 -0.00046 -0.00074 0.00078
Rb1 0.00025 0.00048 0.00037
Rb2 -0.00106 -0.00017 0.00047
Rb3 0.00038 0.00055 -0.00021
Rb4 -0.00007 -0.00049 0.00058
Ag1 -0.00033 -0.00101 -0.00069
Ag2 0.00016 -0.00081 0.00180
Hg1 -0.00020 0.00059 0.00178
Hg2 -0.00089 0.00114 -0.00032

S8 moved by -0.01500 0.00004 0.00003
S1 0.00049 0.00199 0.00196
S2 0.00061 -0.00043 -0.00053
S3 0.00076 0.00190 -0.00011
S4 0.00169 0.00103 -0.00054
S5 0.00533 0.00222 0.00459
S6 -0.00636 0.00298 0.00099
S7 -0.02013 -0.00964 0.00860
S8 0.12158 0.03669 0.02497
S9 -0.00164 0.00025 -0.00188
S10 0.00118 0.00211 -0.00134
S11 -0.00041 -0.00127 -0.00131
S12 -0.00126 -0.00047 0.00223
S13 0.00065 0.00063 0.00043
S14 -0.00053 -0.00194 -0.00216
S15 0.00149 -0.00139 0.00295
S16 -0.00022 0.00056 0.00127
S17 0.00063 -0.00009 0.00183
S18 -0.00034 -0.00039 0.00263
S19 -0.00464 0.00099 0.00181
S20 0.00159 -0.00094 -0.00058
S21 -0.00028 -0.00164 -0.00090
S22 0.00007 0.00022 0.00073
S23 0.00020 -0.00119 -0.00239
S24 0.00072 -0.00123 0.00107
S25 0.00049 0.00044 0.00152
S26 -0.00020 -0.00080 -0.00147
S27 -0.00052 0.00145 -0.00005
S28 -0.00060 0.00021 0.00167
S29 0.00094 0.00186 -0.00109
S30 -0.00184 0.00430 -0.00214
S31 0.00258 -0.00213 -0.00112
S32 -0.00253 -0.00039 -0.00200
S33 -0.00139 0.00033 -0.00215
S34 0.00180 -0.00254 0.00501
S35 0.00011 0.00060 -0.00152
S36 -0.02135 0.00425 0.00004
K1 0.00004 -0.00037 0.00053
K2 0.00147 0.00056 -0.00108
K3 0.00079 -0.00001 0.00060
K4 0.00006 0.00080 0.00130
As1 0.00056 -0.00080 0.00121
As2 0.00174 -0.00492 -0.00301
As3 -0.08103 -0.03850 -0.03658
As4 0.00043 -0.00187 0.00052
As5 -0.00003 0.00197 0.00038
As6 -0.00001 0.00184 -0.00116
As7 -0.00104 0.00044 -0.00172
As8 -0.00053 0.00207 -0.00146
As9 -0.00031 -0.00084 0.00170
As10 0.00138 0.00288 -0.00801
As11 -0.00021 -0.00249 0.00222
As12 -0.00105 -0.00063 -0.00002
Rb1 0.00012 -0.00013 0.00090
Rb2 -0.00094 -0.00019 0.00018
Rb3 0.00053 0.00062 0.00000
Rb4 -0.00069 0.00000 0.00065
Ag1 0.00290 0.00051 0.00194
Ag2 -0.00158 0.00070 -0.00032
Hg1 -0.00047 -0.00118 -0.00002
Hg2 -0.00079 0.00099 0.00021

S8 moved by -0.00301 0.01469 0.00002
S1 0.00090 0.00221 0.00274
S2 0.00054 -0.00144 0.00007
S3 0.00080 0.00187 -0.00003
S4 0.00173 0.00099 -0.00044
S5 -0.00006 0.00596 -0.00645
S6 -0.00474 0.00285 0.00074
S7 0.00150 0.05077 -0.05159
S8 -0.01451 -0.10477 0.05639
S9 -0.00181 0.00036 -0.00183
S10 0.00130 0.00362 -0.00177
S11 -0.00045 -0.00104 -0.00121
S12 -0.00166 0.00005 0.00281
S13 0.00071 0.00103 0.00034
S14 -0.00056 -0.00179 -0.00196
S15 0.00156 -0.00146 0.00302
S16 -0.00015 0.00055 0.00130
S17 0.00079 0.00082 0.00121
S18 -0.00048 0.00023 0.00291
S19 -0.00249 0.00418 0.00220
S20 0.00306 -0.00025 0.00002
S21 -0.00028 -0.00142 -0.00082
S22 -0.00008 0.00060 0.00085
S23 0.00017 -0.00109 -0.00234
S24 0.00052 -0.00120 0.00069
S25 0.00041 0.00025 0.00152
S26 -0.00013 -0.00080 -0.00142
S27 -0.00060 0.00150 0.00004
S28 -0.00070 0.00057 0.00143
S29 -0.00002 0.00065 -0.00206
S30 -0.00662 0.00774 -0.00286
S31 0.00188 -0.00292 -0.00126
S32 0.00164 0.00276 0.00251
S33 -0.00130 0.00049 -0.00206
S34 0.00420 0.00068 0.00268
S35 0.00033 0.00063 -0.00152
S36 -0.00862 -0.01013 -0.00226
K1 0.00000 -0.00028 0.00005
K2 0.00095 0.00002 -0.00091
K3 0.00096 -0.00038 0.00037
K4 0.00015 0.00090 0.00121
As1 0.00052 -0.00094 0.00047
As2 -0.00112 -0.00006 -0.00091
As3 0.02451 0.02733 0.01432
As4 0.00016 -0.00205 -0.00027
As5 -0.00004 0.00166 0.00031
As6 0.00023 0.00139 -0.00127
As7 -0.00246 -0.00033 -0.00202
As8 -0.00071 0.00191 -0.00160
As9 -0.00034 -0.00092 0.00168
As10 0.00213 0.00935 -0.01604
As11 -0.00014 -0.00005 -0.00002
As12 -0.00099 -0.00079 0.00000
Rb1 0.00024 0.00052 0.00072
Rb2 -0.00082 -0.00067 -0.00006
Rb3 0.00041 0.00038 -0.00011
Rb4 -0.00076 0.00050 0.00005
Ag1 0.00162 0.00033 0.00062
Ag2 0.00012 0.00107 0.00248
Hg1 -0.00083 -0.00226 -0.00057
Hg2 -0.00059 0.00031 -0.00004

S8 moved by 0.00301 -0.01469 -0.00002
S1 0.00116 0.00206 0.00149
S2 0.00016 -0.00023 -0.00079
S3 0.00086 0.00182 -0.00012
S4 0.00165 0.00119 -0.00070
S5 0.00015 -0.00630 0.00798
S6 0.00156 0.00042 -0.00414
S7 -0.00145 -0.05076 0.05125
S8 0.01346 0.10406 -0.05603
S9 -0.00175 -0.00017 -0.00177
S10 0.00032 0.00109 -0.00123
S11 -0.00042 -0.00139 -0.00131
S12 -0.00164 -0.00091 0.00178
S13 0.00054 -0.00006 0.00033
S14 -0.00052 -0.00216 -0.00213
S15 0.00120 -0.00131 0.00290
S16 -0.00034 0.00054 0.00117
S17 0.00070 -0.00083 0.00226
S18 0.00057 -0.00080 0.00172
S19 0.00191 -0.00299 -0.00457
S20 0.00027 -0.00049 0.00031
S21 -0.00029 -0.00184 -0.00091
S22 -0.00062 -0.00014 0.00035
S23 0.00023 -0.00132 -0.00240
S24 0.00007 -0.00280 0.00045
S25 0.00045 0.00071 0.00019
S26 -0.00016 -0.00080 -0.00147
S27 -0.00060 0.00159 -0.00023
S28 -0.00036 -0.00045 0.00223
S29 0.00230 0.00150 0.00151
S30 0.00453 -0.00865 0.00096
S31 0.00181 -0.00207 -0.00128
S32 -0.00228 -0.00029 -0.00032
S33 -0.00152 0.00009 -0.00218
S34 -0.00419 0.00050 -0.00120
S35 0.00007 0.00031 -0.00163
S36 0.00684 0.00966 0.00179
K1 0.00003 -0.00030 0.00114
K2 0.00053 -0.00125 -0.00051
K3 0.00091 -0.00026 0.00097
K4 0.00016 0.00089 0.00145
As1 0.00074 -0.00045 0.00181
As2 0.00081 -0.00539 -0.00097
As3 -0.02381 -0.02689 -0.01644
As4 0.00039 -0.00170 0.00141
As5 -0.00009 0.00226 0.00025
As6 -0.00011 0.00220 -0.00050
As7 -0.00025 0.00143 -0.00161
As8 -0.00016 0.00253 -0.00142
As9 -0.00023 -0.00080 0.00162
As10 -0.00043 -0.00949 0.01448
As11 -0.00066 -0.00241 -0.00116
As12 -0.00053 -0.00057 0.00076
Rb1 0.00012 -0.00018 0.00056
Rb2 -0.00118 0.00031 0.00070
Rb3 0.00050 0.00078 -0.00010
Rb4 0.00000 -0.00101 0.00118
Ag1 0.00093 -0.00084 0.00063
Ag2 -0.00143 -0.00113 -0.00078
Hg1 0.00016 0.00170 0.00236
Hg2 -0.00110 0.00179 -0.00007

S8 moved by -0.00086 -0.00091 0.01495
S1 0.00122 0.00210 0.00195
S2 -0.00027 0.00088 -0.00180
S3 0.00085 0.00187 -0.00006
S4 0.00169 0.00107 -0.00074
S5 -0.01023 -0.01521 0.01393
S6 -0.00288 0.00252 0.00125
S7 -0.00775 -0.05802 0.12406
S8 -0.01401 0.06438 -0.15511
S9 -0.00154 -0.00053 -0.00184
S10 0.00042 0.00270 -0.00131
S11 -0.00040 -0.00109 -0.00126
S12 -0.00177 -0.00037 0.00240
S13 0.00066 0.00078 0.00003
S14 -0.00054 -0.00189 -0.00195
S15 0.00135 -0.00128 0.00283
S16 -0.00024 0.00057 0.00115
S17 0.00075 0.00031 0.00170
S18 0.00020 -0.00006 0.00246
S19 0.00172 0.00159 -0.00210
S20 0.00206 -0.00061 0.00086
S21 -0.00035 -0.00153 -0.00090
S22 -0.00008 0.00069 0.00149
S23 0.00019 -0.00117 -0.00233
S24 0.00085 -0.00219 0.00047
S25 0.00040 0.00031 0.00033
S26 -0.00013 -0.00087 -0.00173
S27 -0.00067 0.00142 -0.00017
S28 -0.00054 0.00000 0.00187
S29 0.00419 0.00212 0.00443
S30 -0.00086 -0.00018 -0.00369
S31 0.00170 -0.00246 -0.00108
S32 -0.00029 0.00061 0.00158
S33 -0.00139 0.00033 -0.00211
S34 -0.00573 0.00101 0.00283
S35 0.00003 0.00024 -0.00164
S36 -0.00089 -0.00338 -0.00598
K1 -0.00005 -0.00023 0.00063
K2 -0.00012 -0.00218 0.00023
K3 0.00100 0.00006 0.00023
K4 0.00019 0.00099 0.00144
As1 0.00063 0.00009 0.00252
As2 -0.00049 -0.00248 0.00080
As3 0.02635 0.02233 0.01637
As4 0.00022 -0.00197 0.00076
As5 -0.00005 0.00179 0.00021
As6 -0.00049 0.00188 -0.00087
As7 -0.00150 0.00028 -0.00197
As8 -0.00035 0.00220 -0.00133
As9 -0.00028 -0.00078 0.00182
As10 0.01173 -0.01650 -0.00026
As11 -0.00060 0.00187 -0.00013
As12 -0.00076 -0.00053 0.00095
Rb1 0.00027 0.00015 0.00044
Rb2 -0.00099 -0.00040 0.00037
Rb3 0.00046 0.00051 -0.00008
Rb4 -0.00015 -0.00014 0.00217
Ag1 0.00044 -0.00029 -0.00070
Ag2 -0.00225 -0.00083 -0.00334
Hg1 -0.00041 -0.00140 0.00064
Hg2 -0.00048 0.00095 -0.00075

S8 moved by 0.00086 0.00091 -0.01495
S1 0.00083 0.00217 0.00227
S2 0.00098 -0.00265 0.00115
S3 0.00081 0.00182 -0.00009
S4 0.00169 0.00111 -0.00040
S5 0.01021 0.01486 -0.01269
S6 -0.00037 0.00083 -0.00460
S7 0.00800 0.05292 -0.11910
S8 0.01353 -0.05938 0.15027
S9 -0.00203 0.00075 -0.00177
S10 0.00121 0.00188 -0.00170
S11 -0.00047 -0.00134 -0.00126
S12 -0.00153 -0.00048 0.00216
S13 0.00059 0.00018 0.00064
S14 -0.00054 -0.00206 -0.00214
S15 0.00142 -0.00150 0.00309
S16 -0.00025 0.00053 0.00133
S17 0.00074 -0.00033 0.00176
S18 -0.00009 -0.00052 0.00216
S19 -0.00219 -0.00052 -0.00034
S20 0.00126 -0.00011 -0.00056
S21 -0.00021 -0.00173 -0.00083
S22 -0.00062 -0.00024 -0.00031
S23 0.00021 -0.00124 -0.00241
S24 -0.00029 -0.00181 0.00067
S25 0.00046 0.00065 0.00143
S26 -0.00016 -0.00073 -0.00115
S27 -0.00052 0.00167 -0.00001
S28 -0.00052 0.00013 0.00178
S29 -0.00206 0.00002 -0.00520
S30 -0.00128 -0.00067 0.00163
S31 0.00200 -0.00251 -0.00145
S32 -0.00029 0.00192 0.00063
S33 -0.00143 0.00026 -0.00214
S34 0.00573 0.00020 -0.00121
S35 0.00037 0.00071 -0.00150
S36 -0.00106 0.00302 0.00551
K1 0.00007 -0.00035 0.00055
K2 0.00163 0.00098 -0.00166
K3 0.00085 -0.00071 0.00114
K4 0.00012 0.00080 0.00122
As1 0.00062 -0.00153 -0.00032
As2 0.00021 -0.00316 -0.00262
As3 -0.02615 -0.02219 -0.01828
As4 0.00033 -0.00178 0.00036
As5 -0.00009 0.00213 0.00035
As6 0.00063 0.00170 -0.00089
As7 -0.00120 0.00083 -0.00166
As8 -0.00052 0.00223 -0.00169
As9 -0.00029 -0.00094 0.00147
As10 -0.01024 0.01627 -0.00160
As11 -0.00003 -0.00426 -0.00093
As12 -0.00077 -0.00085 -0.00022
Rb1 0.00009 0.00020 0.00083
Rb2 -0.00101 0.00005 0.00027
Rb3 0.00044 0.00066 -0.00014
Rb4 -0.00063 -0.00038 -0.00096
Ag1 0.00213 -0.00022 0.00196
Ag2 0.00113 0.00066 0.00536
Hg1 -0.00025 0.00087 0.00117
Hg2 -0.00121 0.00117 0.00066

S9 moved by 0.01500 -0.00004 -0.00003
S1 0.00118 0.00246 0.00191
S2 -0.00488 0.00366 -0.00868
S3 0.00036 0.00164 -0.00003
S4 0.01913 0.00216 0.00168
S5 -0.00080 0.00046 -0.00103
S6 -0.00162 0.00163 -0.00176
S7 0.00047 0.00092 -0.00192
S8 -0.00070 -0.00104 0.00215
S9 -0.08027 0.04051 -0.03520
S10 0.00086 0.00228 -0.00148
S11 -0.00037 -0.00097 -0.00117
S12 -0.00163 -0.00040 0.00243
S13 0.00061 0.00044 0.00010
S14 -0.00058 -0.00209 -0.00243
S15 0.00141 -0.00155 0.00294
S16 0.00012 0.00089 0.00055
S17 0.00074 0.00000 0.00171
S18 0.00008 -0.00025 0.00223
S19 -0.00027 0.00051 -0.00121
S20 0.00163 -0.00034 0.00013
S21 0.00074 -0.00264 -0.00078
S22 -0.00038 0.00025 0.00064
S23 0.00002 -0.00132 -0.00216
S24 0.00015 -0.00205 0.00081
S25 0.00433 0.00465 0.00572
S26 -0.00005 -0.00112 -0.00177
S27 -0.00446 0.00185 -0.00257
S28 -0.00059 -0.00018 0.00178
S29 0.00095 0.00247 -0.00156
S30 -0.00104 -0.00023 -0.00118
S31 0.00194 -0.00232 -0.00132
S32 -0.00037 0.00124 0.00103
S33 -0.00099 -0.00036 -0.00197
S34 -0.00008 0.00082 0.00071
S35 0.02355 -0.00092 -0.00145
S36 -0.00073 -0.00030 -0.00031
K1 0.00049 -0.00040 0.00076
K2 0.00084 -0.00094 -0.00083
K3 0.00114 -0.00194 0.00121
K4 0.00025 0.00116 0.00099
As1 0.04639 -0.04428 0.02933
As2 -0.00012 -0.00277 -0.00097
As3 -0.00039 -0.00023 -0.00049
As4 0.00030 -0.00278 0.00094
As5 -0.00051 0.00228 0.00109
As6 0.00010 0.00179 -0.00081
As7 -0.00133 0.00047 -0.00187
As8 -0.00038 0.00256 -0.00153
As9 -0.00040 0.00008 0.00184
As10 0.00081 -0.00023 -0.00093
As11 0.00021 -0.00097 -0.00095
As12 -0.00515 -0.00481 0.01020
Rb1 0.00030 0.00039 0.00059
Rb2 -0.00100 -0.00013 0.00034
Rb3 0.00047 0.00081 -0.00022
Rb4 -0.00098 -0.00015 0.00168
Ag1 0.00129 -0.00018 0.00077
Ag2 0.00048 -0.00113 0.00141
Hg1 -0.00036 -0.00044 0.00104
Hg2 -0.00089 0.00112 -0.00015

S9 moved by -0.01500 0.00004 0.00003
S1 0.00087 0.00181 0.00229
S2 0.00549 -0.00540 0.00784
S3 0.00129 0.00206 -0.00013
S4 -0.01556 0.00043 -0.00182
S5 0.00077 -0.00100 0.00262
S6 -0.00151 0.00164 -0.00167
S7 0.00017 0.00054 -0.00146
S8 -0.00043 -0.00092 0.00168
S9 0.07883 -0.04354 0.03108
S10 0.00077 0.00230 -0.00153
S11 -0.00049 -0.00145 -0.00136
S12 -0.00167 -0.00045 0.00214
S13 0.00064 0.00055 0.00055
S14 -0.00050 -0.00186 -0.00166
S15 0.00136 -0.00123 0.00298
S16 -0.00060 0.00022 0.00191
S17 0.00074 -0.00003 0.00175
S18 0.00001 -0.00032 0.00242
S19 -0.00023 0.00060 -0.00121
S20 0.00170 -0.00037 0.00018
S21 -0.00131 -0.00061 -0.00096
S22 -0.00030 0.00021 0.00057
S23 0.00037 -0.00109 -0.00258
S24 0.00043 -0.00195 0.00035
S25 -0.00353 -0.00370 -0.00407
S26 -0.00022 -0.00052 -0.00114
S27 0.00328 0.00127 0.00253
S28 -0.00046 0.00031 0.00186
S29 0.00132 -0.00033 0.00101
S30 -0.00119 -0.00042 -0.00090
S31 0.00176 -0.00267 -0.00120
S32 -0.00021 0.00127 0.00117
S33 -0.00182 0.00094 -0.00227
S34 0.00007 0.00036 0.00086
S35 -0.02367 0.00211 -0.00184
S36 -0.00110 -0.00013 -0.00018
K1 -0.00046 -0.00019 0.00045
K2 0.00063 -0.00030 -0.00059
K3 0.00071 0.00129 0.00015
K4 0.00006 0.00064 0.00166
As1 -0.04692 0.04553 -0.02735
As2 -0.00012 -0.00285 -0.00093
As3 0.00062 0.00068 -0.00155
As4 0.00024 -0.00098 0.00023
As5 0.00038 0.00163 -0.00053
As6 0.00001 0.00181 -0.00096
As7 -0.00138 0.00063 -0.00176
As8 -0.00050 0.00188 -0.00147
As9 -0.00018 -0.00179 0.00149
As10 0.00092 0.00014 -0.00102
As11 -0.00096 -0.00146 -0.00022
As12 0.00374 0.00348 -0.00946
Rb1 0.00006 -0.00006 0.00068
Rb2 -0.00099 -0.00023 0.00031
Rb3 0.00044 0.00036 0.00000
Rb4 0.00022 -0.00034 -0.00041
Ag1 0.00126 -0.00033 0.00050
Ag2 -0.00175 0.00102 0.00021
Hg1 -0.00032 -0.00016 0.00073
Hg2 -0.00080 0.00100 0.00003

S9 moved by -0.00301 0.01469 0.00002
S1 0.00100 0.00185 0.00152
S2 0.00528 -0.00375 0.01219
S3 0.00122 0.00163 0.00016
S4 0.00230 0.03219 0.03988
S5 0.00100 -0.00110 0.00335
S6 -0.00157 0.00161 -0.00157
S7 0.00033 0.00025 -0.00125
S8 -0.00069 -0.00074 0.00124
S9 0.05711 -0.09560 -0.02423
S10 0.00084 0.00228 -0.00149
S11 -0.00052 -0.00148 -0.00122
S12 -0.00175 -0.00048 0.00210
S13 0.00066 0.00072 0.00045
S14 -0.00048 -0.00167 -0.00121
S15 0.00124 -0.00115 0.00286
S16 -0.00040 0.00079 0.00163
S17 0.00071 0.00010 0.00188
S18 0.00003 -0.00017 0.00246
S19 -0.00026 0.00064 -0.00111
S20 0.00173 -0.00039 0.00019
S21 -0.00191 -0.00011 -0.00093
S22 -0.00027 0.00037 0.00075
S23 0.00040 -0.00098 -0.00262
S24 0.00034 -0.00192 0.00074
S25 0.00429 0.00023 0.00449
S26 0.00020 -0.00087 -0.00128
S27 0.00133 0.00269 0.00169
S28 -0.00040 0.00036 0.00176
S29 0.00186 0.00131 -0.00127
S30 -0.00103 -0.00017 -0.00056
S31 0.00183 -0.00260 -0.00119
S32 -0.00028 0.00128 0.00118
S33 -0.00206 0.00120 -0.00226
S34 0.00007 0.00008 0.00085
S35 -0.01047 -0.01052 0.00098
S36 -0.00088 -0.00015 0.00005
K1 0.00008 0.00054 0.00109
K2 0.00084 -0.00106 -0.00127
K3 -0.00002 0.00115 0.00003
K4 -0.00008 0.00002 0.00160
As1 -0.05429 0.07368 -0.03963
As2 -0.00013 -0.00287 -0.00120
As3 0.00090 0.00120 -0.00168
As4 0.00092 -0.00078 0.00044
As5 0.00063 0.00103 -0.00114
As6 -0.00002 0.00174 -0.00097
As7 -0.00136 0.00060 -0.00183
As8 -0.00046 0.00166 -0.00136
As9 -0.00007 -0.00200 0.00189
As10 0.00077 0.00024 -0.00107
As11 -0.00006 -0.00172 -0.00105
As12 -0.00694 -0.00049 0.00507
Rb1 0.00012 0.00029 0.00036
Rb2 -0.00097 -0.00040 0.00047
Rb3 0.00046 0.00015 -0.00006
Rb4 -0.00025 0.00042 -0.00022
Ag1 0.00116 -0.00019 0.00058
Ag2 -0.00093 0.00089 -0.00085
Hg1 -0.00033 -0.00056 0.00066
Hg2 -0.00073 0.00077 -0.00014

S9 moved by 0.00301 -0.01469 -0.00002
S1 0.00105 0.00242 0.00269
S2 -0.00450 0.00218 -0.01292
S3 0.00044 0.00205 -0.00031
S4 0.00088 -0.02982 -0.04172
S5 -0.00104 0.00056 -0.00177
S6 -0.00157 0.00167 -0.00187
S7 0.00031 0.00121 -0.00213
S8 -0.00044 -0.00123 0.00259
S9 -0.05651 0.09196 0.02195
S10 0.00078 0.00230 -0.00151
S11 -0.00035 -0.00095 -0.00130
S12 -0.00155 -0.00038 0.00247
S13 0.00060 0.00026 0.00020
S14 -0.00060 -0.00228 -0.00286
S15 0.00153 -0.00163 0.00305
S16 -0.00008 0.00032 0.00084
S17 0.00078 -0.00013 0.00158
S18 0.00007 -0.00040 0.00217
S19 -0.00023 0.00047 -0.00131
S20 0.00160 -0.00032 0.00012
S21 0.00132 -0.00314 -0.00081
S22 -0.00042 0.00009 0.00046
S23 0.00000 -0.00143 -0.00212
S24 0.00025 -0.00208 0.00042
S25 -0.00352 0.00068 -0.00290
S26 -0.00048 -0.00077 -0.00164
S27 -0.00252 0.00041 -0.00181
S28 -0.00066 -0.00023 0.00188
S29 0.00040 0.00090 0.00068
S30 -0.00120 -0.00048 -0.00152
S31 0.00187 -0.00239 -0.00134
S32 -0.00031 0.00124 0.00101
S33 -0.00075 -0.00062 -0.00199
S34 -0.00007 0.00110 0.00072
S35 0.01062 0.01124 -0.00411
S36 -0.00096 -0.00028 -0.00054
K1 -0.00005 -0.00113 0.00012
K2 0.00063 -0.00018 -0.00015
K3 0.00193 -0.00181 0.00136
K4 0.00039 0.00179 0.00105
As1 0.05162 -0.07145 0.04134
As2 -0.00011 -0.00275 -0.00070
As3 -0.00066 -0.00075 -0.00034
As4 -0.00036 -0.00297 0.00069
As5 -0.00075 0.00289 0.00168
As6 0.00014 0.00185 -0.00079
As7 -0.00135 0.00051 -0.00180
As8 -0.00041 0.00279 -0.00164
As9 -0.00052 0.00030 0.00145
As10 0.00096 -0.00032 -0.00088
As11 -0.00068 -0.00071 -0.00011
As12 0.00556 -0.00067 -0.00439
Rb1 0.00024 0.00005 0.00091
Rb2 -0.00103 0.00004 0.00018
Rb3 0.00045 0.00102 -0.00017
Rb4 -0.00051 -0.00091 0.00149
Ag1 0.00139 -0.00033 0.00068
Ag2 -0.00036 -0.00104 0.00254
Hg1 -0.00035 -0.00004 0.00111
Hg2 -0.00096 0.00135 0.00002

S9 moved by -0.00086 -0.00091 0.01495
S1 0.00093 0.00196 0.00235
S2 -0.00898 0.01253 0.00689
S3 0.00064 0.00191 -0.00008
S4 0.00693 0.03385 0.15788
S5 0.00025 -0.00032 0.00135
S6 -0.00158 0.00156 -0.00155
S7 0.00030 0.00071 -0.00164
S8 -0.00048 -0.00102 0.00191
S9 -0.03278 -0.02469 -0.19745
S10 0.00080 0.00232 -0.00144
S11 -0.00028 -0.00089 -0.00148
S12 -0.00163 -0.00061 0.00227
S13 0.00064 0.00045 0.00039
S14 -0.00059 -0.00195 -0.00266
S15 0.00136 -0.00151 0.00301
S16 0.00033 0.00063 0.00063
S17 0.00069 0.00014 0.00185
S18 0.00001 -0.00028 0.00251
S19 -0.00019 0.00056 -0.00122
S20 0.00160 -0.00039 0.00024
S21 0.00058 -0.00235 -0.00086
S22 -0.00032 0.00029 0.00088
S23 0.00028 -0.00115 -0.00250
S24 0.00030 -0.00204 0.00047
S25 0.00336 0.00335 0.00063
S26 0.00051 -0.00131 -0.00157
S27 -0.00247 0.00093 0.00230
S28 -0.00056 -0.00003 0.00161
S29 -0.00036 -0.00167 0.00211
S30 -0.00102 -0.00009 -0.00082
S31 0.00190 -0.00267 -0.00126
S32 -0.00030 0.00110 0.00131
S33 -0.00119 0.00012 -0.00175
S34 -0.00003 0.00054 0.00086
S35 -0.00018 0.00392 -0.00808
S36 -0.00086 -0.00024 -0.00016
K1 0.00025 -0.00052 0.00187
K2 0.00086 -0.00098 -0.00109
K3 0.00230 -0.00175 0.00244
K4 0.00042 0.00129 0.00141
As1 0.02330 -0.03318 0.02063
As2 -0.00006 -0.00260 -0.00109
As3 0.00008 0.00039 -0.00094
As4 -0.00039 -0.00257 0.00147
As5 -0.00047 0.00216 0.00143
As6 -0.00002 0.00188 -0.00096
As7 -0.00139 0.00050 -0.00203
As8 -0.00044 0.00231 -0.00163
As9 -0.00093 -0.00029 0.00213
As10 0.00084 -0.00010 -0.00112
As11 -0.00139 -0.00055 -0.00098
As12 0.01021 0.01040 0.00893
Rb1 -0.00017 -0.00069 0.00049
Rb2 -0.00101 -0.00013 0.00023
Rb3 0.00047 0.00071 0.00000
Rb4 -0.00056 -0.00034 0.00111
Ag1 0.00129 -0.00027 0.00055
Ag2 0.00029 0.00008 -0.00022
Hg1 -0.00035 -0.00046 0.00066
Hg2 -0.00073 0.00104 -0.00021

S9 moved by 0.00086 0.00091 -0.01495
S1 0.00113 0.00231 0.00187
S2 0.00966 -0.01408 -0.00742
S3 0.00102 0.00178 -0.00007
S4 -0.00458 -0.03635 -0.17109
S5 -0.00024 -0.00023 0.00032
S6 -0.00155 0.00171 -0.00188
S7 0.00033 0.00075 -0.00174
S8 -0.00065 -0.00096 0.00192
S9 0.03014 0.02984 0.20590
S10 0.00083 0.00227 -0.00157
S11 -0.00059 -0.00154 -0.00103
S12 -0.00167 -0.00025 0.00230
S13 0.00061 0.00053 0.00026
S14 -0.00049 -0.00201 -0.00143
S15 0.00141 -0.00127 0.00290
S16 -0.00083 0.00047 0.00185
S17 0.00079 -0.00016 0.00161
S18 0.00009 -0.00029 0.00213
S19 -0.00030 0.00055 -0.00119
S20 0.00173 -0.00032 0.00008
S21 -0.00113 -0.00092 -0.00087
S22 -0.00037 0.00017 0.00033
S23 0.00011 -0.00127 -0.00223
S24 0.00029 -0.00196 0.00069
S25 -0.00253 -0.00236 0.00094
S26 -0.00082 -0.00030 -0.00133
S27 0.00129 0.00223 -0.00255
S28 -0.00051 0.00016 0.00203
S29 0.00258 0.00375 -0.00262
S30 -0.00121 -0.00057 -0.00126
S31 0.00180 -0.00233 -0.00126
S32 -0.00028 0.00141 0.00090
S33 -0.00162 0.00045 -0.00250
S34 0.00003 0.00063 0.00072
S35 0.00073 -0.00301 0.00495
S36 -0.00098 -0.00019 -0.00032
K1 -0.00023 -0.00006 -0.00071
K2 0.00061 -0.00026 -0.00032
K3 -0.00038 0.00108 -0.00103
K4 -0.00012 0.00050 0.00124
As1 -0.02210 0.03184 -0.01829
As2 -0.00018 -0.00301 -0.00081
As3 0.00018 0.00007 -0.00110
As4 0.00096 -0.00117 -0.00036
As5 0.00033 0.00177 -0.00088
As6 0.00014 0.00171 -0.00081
As7 -0.00132 0.00061 -0.00160
As8 -0.00043 0.00214 -0.00138
As9 0.00037 -0.00141 0.00117
As10 0.00089 0.00002 -0.00083
As11 0.00061 -0.00188 -0.00019
As12 -0.01177 -0.01215 -0.00818
Rb1 0.00052 0.00101 0.00079
Rb2 -0.00099 -0.00023 0.00042
Rb3 0.00044 0.00046 -0.00022
Rb4 -0.00021 -0.00014 0.00015
Ag1 0.00126 -0.00025 0.00070
Ag2 -0.00152 -0.00017 0.00167
Hg1 -0.00033 -0.00015 0.00110
Hg2 -0.00096 0.00108 0.00010

S10 moved by 0.01500 -0.00004 -0.00003
S1 0.00058 0.00181 0.00134
S2 0.00032 -0.00102 -0.00037
S3 0.00086 0.00185 -0.00001
S4 0.00169 0.00110 -0.00057
S5 0.00238 -0.00228 -0.00160
S6 -0.00784 0.00188 -0.01107
S7 -0.00014 0.00086 -0.00154
S8 -0.00093 -0.00056 0.00152
S9 -0.00173 0.00013 -0.00182
S10 -0.10441 -0.03246 -0.03301
S11 -0.00045 -0.00132 -0.00124
S12 0.01270 0.00155 -0.00170
S13 0.00070 0.00063 0.00036
S14 -0.00046 -0.00197 -0.00206
S15 0.00132 -0.00134 0.00290
S16 -0.00021 0.00052 0.00123
S17 0.00140 -0.00354 0.00263
S18 0.00019 0.00016 0.00217
S19 0.02407 -0.00507 -0.00427
S20 -0.00161 0.00206 -0.00263
S21 -0.00033 -0.00179 -0.00092
S22 -0.00009 0.00096 0.00067
S23 0.00025 -0.00126 -0.00243
S24 0.00049 -0.00225 0.00028
S25 0.00046 0.00047 0.00096
S26 -0.00015 -0.00079 -0.00147
S27 -0.00061 0.00151 -0.00016
S28 -0.00049 0.00009 0.00179
S29 0.00124 0.00124 -0.00026
S30 -0.00094 0.00029 -0.00116
S31 0.00152 -0.00242 -0.00126
S32 -0.00020 0.00140 0.00105
S33 -0.00150 0.00027 -0.00218
S34 0.00099 0.00171 0.00146
S35 0.00017 0.00049 -0.00162
S36 0.00148 -0.00140 -0.00305
K1 -0.00013 -0.00045 0.00075
K2 0.00074 -0.00075 -0.00080
K3 0.00097 -0.00020 0.00074
K4 0.00014 0.00090 0.00135
As1 0.00055 -0.00064 0.00133
As2 0.07316 0.03521 0.04279
As3 -0.00218 0.00280 0.00036
As4 0.00014 -0.00146 0.00074
As5 -0.00005 0.00208 0.00025
As6 -0.00012 0.00127 -0.00089
As7 -0.00084 -0.00032 0.00639
As8 -0.00045 0.00189 -0.00167
As9 -0.00026 -0.00087 0.00170
As10 0.00023 -0.00040 -0.00125
As11 -0.00070 -0.00139 -0.00030
As12 -0.00077 -0.00072 0.00034
Rb1 -0.00041 0.00026 0.00111
Rb2 -0.00096 0.00133 0.00152
Rb3 0.00052 0.00061 -0.00012
Rb4 -0.00033 -0.00032 0.00064
Ag1 0.00142 -0.00121 0.00133
Ag2 -0.00033 -0.00002 0.00057
Hg1 -0.00014 -0.00067 0.00021
Hg2 -0.00091 0.00152 0.00097

S10 moved by -0.01500 0.00004 0.00003
S1 0.00148 0.00244 0.00287
S2 0.00037 -0.00063 -0.00038
S3 0.00081 0.00184 -0.00014
S4 0.00169 0.00108 -0.00057
S5 -0.00237 0.00164 0.00319
S6 0.00471 0.00152 0.00755
S7 0.00078 0.00058 -0.00184
S8 -0.00019 -0.00141 0.00230
S9 -0.00182 0.00005 -0.00180
S10 0.11045 0.04083 0.03056
S11 -0.00042 -0.00111 -0.00129
S12 -0.01606 -0.00296 0.00709
S13 0.00055 0.00035 0.00030
S14 -0.00062 -0.00198 -0.00204
S15 0.00145 -0.00143 0.00301
S16 -0.00028 0.00058 0.00124
S17 0.00007 0.00353 0.00081
S18 -0.00010 -0.00071 0.00249
S19 -0.02516 0.00610 0.00172
S20 0.00488 -0.00289 0.00311
S21 -0.00024 -0.00147 -0.00081
S22 -0.00059 -0.00049 0.00056
S23 0.00015 -0.00115 -0.00232
S24 0.00009 -0.00175 0.00088
S25 0.00040 0.00049 0.00071
S26 -0.00014 -0.00081 -0.00144
S27 -0.00059 0.00158 -0.00003
S28 -0.00057 0.00005 0.00185
S29 0.00102 0.00091 -0.00030
S30 -0.00128 -0.00095 -0.00090
S31 0.00218 -0.00258 -0.00126
S32 -0.00039 0.00111 0.00115
S33 -0.00132 0.00032 -0.00207
S34 -0.00097 -0.00052 0.00011
S35 0.00023 0.00044 -0.00153
S36 -0.00328 0.00091 0.00254
K1 0.00015 -0.00012 0.00047
K2 0.00073 -0.00050 -0.00063
K3 0.00087 -0.00041 0.00063
K4 0.00017 0.00089 0.00132
As1 0.00071 -0.00075 0.00097
As2 -0.07726 -0.04396 -0.04594
As3 0.00241 -0.00226 -0.00241
As4 0.00040 -0.00229 0.00040
As5 -0.00008 0.00184 0.00032
As6 0.00022 0.00231 -0.00088
As7 -0.00173 0.00139 -0.00999
As8 -0.00041 0.00255 -0.00133
As9 -0.00031 -0.00086 0.00162
As10 0.00147 0.00031 -0.00069
As11 -0.00006 -0.00103 -0.00088
As12 -0.00074 -0.00063 0.00045
Rb1 0.00077 0.00007 0.00018
Rb2 -0.00104 -0.00167 -0.00087
Rb3 0.00039 0.00055 -0.00009
Rb4 -0.00042 -0.00018 0.00061
Ag1 0.00112 0.00071 -0.00007
Ag2 -0.00097 -0.00009 0.00105
Hg1 -0.00053 0.00007 0.00153
Hg2 -0.00077 0.00058 -0.00109

S10 moved by -0.00301 0.01469 0.00002
S1 0.00061 0.00233 0.00194
S2 0.00034 -0.00103 0.00008
S3 0.00087 0.00161 -0.00006
S4 0.00168 0.00118 -0.00055
S5 -0.00177 0.00149 0.00401
S6 -0.00180 0.00502 -0.00777
S7 0.00035 0.00081 -0.00156
S8 -0.00032 0.00017 0.00247
S9 -0.00180 0.00007 -0.00178
S10 -0.01353 -0.09335 0.06254
S11 -0.00046 -0.00118 -0.00127
S12 -0.00588 0.05141 -0.06213
S13 0.00091 0.00092 0.00089
S14 -0.00081 -0.00213 -0.00298
S15 0.00149 -0.00138 0.00305
S16 -0.00025 0.00046 0.00125
S17 -0.00464 0.00885 -0.00009
S18 -0.00013 -0.00046 0.00203
S19 -0.00531 -0.00984 -0.00491
S20 0.00338 0.00019 0.00112
S21 -0.00015 -0.00182 -0.00084
S22 0.00010 0.00041 0.00132
S23 0.00016 -0.00093 -0.00232
S24 -0.00020 -0.00059 0.00147
S25 0.00045 0.00051 0.00080
S26 -0.00012 -0.00064 -0.00136
S27 -0.00053 0.00165 -0.00004
S28 -0.00054 0.00014 0.00172
S29 0.00070 0.00174 -0.00019
S30 -0.00087 0.00057 -0.00134
S31 0.00205 -0.00239 -0.00124
S32 -0.00029 0.00152 0.00144
S33 -0.00143 0.00035 -0.00219
S34 0.00118 0.00092 0.00125
S35 0.00018 0.00041 -0.00153
S36 -0.00178 0.00194 0.00106
K1 -0.00002 -0.00023 0.00067
K2 0.00079 -0.00092 -0.00064
K3 0.00080 -0.00067 0.00025
K4 0.00020 0.00071 0.00133
As1 0.00072 -0.00061 0.00092
As2 0.02710 0.02813 0.02231
As3 -0.00111 0.00252 -0.00153
As4 0.00002 -0.00166 0.00030
As5 -0.00028 0.00240 0.00080
As6 -0.00008 0.00181 -0.00109
As7 0.00284 0.00318 -0.01849
As8 -0.00098 0.00212 -0.00165
As9 -0.00034 -0.00103 0.00162
As10 0.00003 -0.00096 -0.00119
As11 0.00048 -0.00206 -0.00142
As12 -0.00077 -0.00086 0.00050
Rb1 0.00031 0.00083 0.00053
Rb2 -0.00002 0.00070 0.00165
Rb3 0.00024 0.00029 0.00033
Rb4 -0.00038 -0.00014 0.00084
Ag1 0.00092 0.00025 0.00096
Ag2 -0.00084 -0.00015 0.00036
Hg1 -0.00037 -0.00108 0.00073
Hg2 -0.00109 -0.00148 -0.00241

S10 moved by 0.00301 -0.01469 -0.00002
S1 0.00144 0.00195 0.00230
S2 0.00035 -0.00062 -0.00082
S3 0.00080 0.00208 -0.00010
S4 0.00170 0.00100 -0.00059
S5 0.00180 -0.00206 -0.00241
S6 -0.00145 -0.00190 0.00432
S7 0.00029 0.00065 -0.00182
S8 -0.00082 -0.00225 0.00133
S9 -0.00176 0.00012 -0.00183
S10 0.01549 0.09781 -0.06277
S11 -0.00041 -0.00124 -0.00125
S12 0.00295 -0.05169 0.06428
S13 0.00034 0.00006 -0.00023
S14 -0.00028 -0.00182 -0.00112
S15 0.00128 -0.00139 0.00286
S16 -0.00024 0.00064 0.00122
S17 0.00601 -0.00871 0.00339
S18 0.00022 -0.00011 0.00261
S19 0.00474 0.01097 0.00250
S20 -0.00003 -0.00092 -0.00072
S21 -0.00042 -0.00144 -0.00089
S22 -0.00077 0.00004 -0.00009
S23 0.00023 -0.00148 -0.00243
S24 0.00078 -0.00339 -0.00031
S25 0.00041 0.00045 0.00089
S26 -0.00017 -0.00097 -0.00155
S27 -0.00067 0.00144 -0.00015
S28 -0.00052 -0.00001 0.00192
S29 0.00156 0.00041 -0.00036
S30 -0.00135 -0.00123 -0.00073
S31 0.00165 -0.00260 -0.00128
S32 -0.00030 0.00099 0.00077
S33 -0.00139 0.00023 -0.00205
S34 -0.00118 0.00026 0.00031
S35 0.00021 0.00052 -0.00162
S36 -0.00002 -0.00241 -0.00157
K1 0.00004 -0.00035 0.00053
K2 0.00068 -0.00032 -0.00078
K3 0.00105 0.00005 0.00112
K4 0.00010 0.00108 0.00134
As1 0.00054 -0.00077 0.00137
As2 -0.02795 -0.03384 -0.02412
As3 0.00145 -0.00221 -0.00054
As4 0.00053 -0.00210 0.00084
As5 0.00015 0.00152 -0.00022
As6 0.00019 0.00178 -0.00069
As7 -0.00554 -0.00212 0.01456
As8 0.00011 0.00232 -0.00135
As9 -0.00023 -0.00069 0.00169
As10 0.00168 0.00088 -0.00076
As11 -0.00123 -0.00036 0.00024
As12 -0.00074 -0.00050 0.00027
Rb1 0.00005 -0.00049 0.00075
Rb2 -0.00195 -0.00107 -0.00100
Rb3 0.00066 0.00087 -0.00054
Rb4 -0.00037 -0.00035 0.00041
Ag1 0.00164 -0.00077 0.00030
Ag2 -0.00047 0.00004 0.00125
Hg1 -0.00030 0.00048 0.00104
Hg2 -0.00058 0.00357 0.00226

S10 moved by -0.00086 -0.00091 0.01495
S1 0.00069 0.00219 0.00248
S2 0.00002 -0.00073 0.00114
S3 0.00083 0.00180 -0.00006
S4 0.00165 0.00122 -0.00056
S5 -0.00057 0.00049 0.00300
S6 -0.01155 -0.00718 0.00202
S7 0.00032 0.00088 -0.00183
S8 -0.00072 -0.00138 0.00207
S9 -0.00175 0.00011 -0.00174
S10 -0.02261 0.06494 -0.19663
S11 -0.00047 -0.00122 -0.00121
S12 -0.00498 -0.06415 0.16197
S13 0.00070 0.00076 0.00105
S14 -0.00049 -0.00196 -0.00193
S15 0.00140 -0.00134 0.00309
S16 -0.00020 0.00050 0.00122
S17 0.00134 -0.00246 -0.00023
S18 0.00026 0.00050 0.00270
S19 -0.00197 -0.00226 -0.00904
S20 -0.00159 -0.00083 0.00309
S21 -0.00030 -0.00168 -0.00088
S22 0.00020 0.00056 0.00064
S23 0.00019 -0.00105 -0.00232
S24 0.00035 -0.00202 0.00034
S25 0.00044 0.00049 0.00126
S26 -0.00012 -0.00072 -0.00133
S27 -0.00046 0.00188 0.00011
S28 -0.00047 0.00009 0.00180
S29 0.00121 0.00137 -0.00034
S30 -0.00095 0.00017 -0.00109
S31 0.00163 -0.00228 -0.00105
S32 -0.00016 0.00140 0.00098
S33 -0.00146 0.00030 -0.00216
S34 0.00033 0.00072 0.00150
S35 0.00002 0.00040 -0.00133
S36 0.00063 0.00011 -0.00139
K1 -0.00012 -0.00033 0.00027
K2 0.00072 -0.00076 -0.00078
K3 0.00089 -0.00048 0.00064
K4 0.00014 0.00085 0.00132
As1 0.00118 -0.00050 0.00070
As2 0.02954 0.02158 0.02403
As3 -0.00109 0.00114 0.00121
As4 0.00012 -0.00176 0.00055
As5 -0.00002 0.00196 0.00026
As6 -0.00024 0.00067 -0.00099
As7 0.00823 -0.01244 0.00242
As8 -0.00080 0.00211 -0.00227
As9 -0.00034 -0.00098 0.00161
As10 0.00064 -0.00028 -0.00126
As11 -0.00057 -0.00152 -0.00035
As12 -0.00066 -0.00100 0.00018
Rb1 0.00029 0.00048 0.00074
Rb2 0.00032 0.00191 0.00266
Rb3 0.00049 0.00061 -0.00014
Rb4 -0.00031 -0.00020 0.00049
Ag1 0.00142 -0.00111 0.00138
Ag2 -0.00047 -0.00028 0.00049
Hg1 -0.00005 -0.00069 0.00071
Hg2 -0.00071 0.00141 0.00076

S10 moved by 0.00086 0.00091 -0.01495
S1 0.00136 0.00208 0.00176
S2 0.00067 -0.00091 -0.00184
S3 0.00083 0.00189 -0.00009
S4 0.00173 0.00096 -0.00058
S5 0.00060 -0.00111 -0.00147
S6 0.00840 0.01037 -0.00531
S7 0.00032 0.00057 -0.00154
S8 -0.00041 -0.00056 0.00175
S9 -0.00180 0.00008 -0.00188
S10 0.02428 -0.06708 0.20414
S11 -0.00039 -0.00120 -0.00132
S12 0.00157 0.06967 -0.16792
S13 0.00056 0.00023 -0.00037
S14 -0.00059 -0.00199 -0.00216
S15 0.00137 -0.00144 0.00283
S16 -0.00030 0.00060 0.00125
S17 0.00010 0.00251 0.00371
S18 -0.00016 -0.00108 0.00194
S19 0.00165 0.00334 0.00663
S20 0.00495 0.00009 -0.00283
S21 -0.00026 -0.00158 -0.00086
S22 -0.00091 -0.00009 0.00057
S23 0.00021 -0.00135 -0.00242
S24 0.00023 -0.00196 0.00083
S25 0.00041 0.00047 0.00043
S26 -0.00017 -0.00088 -0.00157
S27 -0.00074 0.00121 -0.00029
S28 -0.00059 0.00004 0.00184
S29 0.00105 0.00078 -0.00021
S30 -0.00128 -0.00083 -0.00098
S31 0.00206 -0.00271 -0.00148
S32 -0.00043 0.00111 0.00123
S33 -0.00136 0.00029 -0.00209
S34 -0.00032 0.00044 0.00007
S35 0.00038 0.00052 -0.00182
S36 -0.00248 -0.00051 0.00095
K1 0.00015 -0.00025 0.00092
K2 0.00075 -0.00048 -0.00064
K3 0.00096 -0.00014 0.00072
K4 0.00017 0.00094 0.00135
As1 0.00007 -0.00090 0.00157
As2 -0.02988 -0.02723 -0.02589
As3 0.00140 -0.00068 -0.00331
As4 0.00043 -0.00198 0.00060
As5 -0.00011 0.00195 0.00031
As6 0.00036 0.00293 -0.00078
As7 -0.01102 0.01396 -0.00616
As8 -0.00008 0.00232 -0.00074
As9 -0.00024 -0.00075 0.00170
As10 0.00108 0.00019 -0.00069
As11 -0.00018 -0.00091 -0.00084
As12 -0.00085 -0.00036 0.00060
Rb1 0.00006 -0.00014 0.00054
Rb2 -0.00225 -0.00221 -0.00194
Rb3 0.00041 0.00055 -0.00008
Rb4 -0.00044 -0.00029 0.00076
Ag1 0.00114 0.00061 -0.00013
Ag2 -0.00083 0.00017 0.00112
Hg1 -0.00064 0.00007 0.00103
Hg2 -0.00098 0.00069 -0.00089

S11 moved by 0.01500 -0.00004 -0.00003
S1 0.00245 -0.00157 -0.00064
S2 0.00087 -0.00035 -0.00094
S3 0.02057 0.00934 0.02042
S4 0.00159 0.00121 -0.00063
S5 -0.00002 -0.00028 0.00070
S6 -0.00158 0.00169 -0.00156
S7 0.00032 0.00069 -0.00173
S8 -0.00058 -0.00101 0.00194
S9 -0.00171 0.00002 -0.00165
S10 0.00080 0.00227 -0.00154
S11 -0.10750 -0.04047 0.01683
S12 -0.00162 -0.00041 0.00230
S13 0.00070 -0.00010 0.00055
S14 -0.00779 -0.00590 0.00962
S15 0.00213 -0.00118 0.00334
S16 -0.00211 0.00168 0.00533
S17 0.00074 0.00008 0.00188
S18 0.00003 -0.00026 0.00237
S19 -0.00024 0.00052 -0.00120
S20 0.00169 -0.00036 0.00018
S21 0.02410 -0.00415 -0.00269
S22 -0.00030 0.00025 0.00068
S23 0.00027 -0.00120 -0.00287
S24 0.00027 -0.00205 0.00056
S25 0.00045 0.00059 0.00110
S26 -0.00004 -0.00085 -0.00107
S27 -0.00111 0.00195 0.00007
S28 -0.00030 0.00028 0.00157
S29 0.00114 0.00122 -0.00036
S30 -0.00113 -0.00033 -0.00108
S31 0.00186 -0.00245 -0.00126
S32 -0.00025 0.00126 0.00110
S33 -0.00161 0.00011 -0.00182
S34 -0.00001 0.00054 0.00078
S35 0.00032 0.00059 -0.00191
S36 -0.00090 -0.00023 -0.00028
K1 -0.00025 -0.00135 0.00049
K2 0.00074 -0.00069 -0.00070
K3 0.00092 -0.00039 0.00070
K4 0.00015 0.00072 0.00123
As1 0.00011 -0.00116 0.00141
As2 -0.00013 -0.00274 -0.00092
As3 0.00012 0.00024 -0.00097
As4 -0.00192 0.00007 -0.00763
As5 0.06985 0.04594 -0.04072
As6 0.00002 0.00170 -0.00097
As7 -0.00146 0.00063 -0.00186
As8 -0.00099 0.00352 -0.00128
As9 -0.00064 -0.00093 0.00095
As10 0.00089 -0.00005 -0.00097
As11 -0.00043 -0.00127 -0.00046
As12 -0.00061 -0.00071 -0.00010
Rb1 0.00130 -0.00043 0.00217
Rb2 -0.00080 -0.00032 0.00044
Rb3 0.00254 -0.00356 -0.00164
Rb4 -0.00041 -0.00034 0.00049
Ag1 0.00108 -0.00064 0.00051
Ag2 -0.00053 -0.00022 0.00094
Hg1 -0.00022 -0.00012 0.00079
Hg2 -0.00082 0.00096 -0.00001

S11 moved by -0.01500 0.00004 0.00003
S1 -0.00038 0.00582 0.00482
S2 -0.00019 -0.00131 0.00021
S3 -0.01855 -0.00523 -0.01992
S4 0.00179 0.00097 -0.00051
S5 0.00000 -0.00028 0.00093
S6 -0.00156 0.00158 -0.00188
S7 0.00032 0.00076 -0.00165
S8 -0.00055 -0.00096 0.00188
S9 -0.00183 0.00016 -0.00196
S10 0.00083 0.00233 -0.00146
S11 0.10226 0.03450 -0.01906
S12 -0.00168 -0.00046 0.00227
S13 0.00055 0.00109 0.00009
S14 0.00683 0.00184 -0.01378
S15 0.00063 -0.00158 0.00257
S16 0.00171 -0.00050 -0.00271
S17 0.00075 -0.00010 0.00157
S18 0.00006 -0.00030 0.00226
S19 -0.00026 0.00059 -0.00122
S20 0.00164 -0.00035 0.00013
S21 -0.02415 0.00100 0.00075
S22 -0.00039 0.00021 0.00052
S23 0.00013 -0.00120 -0.00187
S24 0.00032 -0.00196 0.00058
S25 0.00040 0.00037 0.00058
S26 -0.00025 -0.00077 -0.00181
S27 -0.00008 0.00114 -0.00026
S28 -0.00075 -0.00014 0.00207
S29 0.00113 0.00091 -0.00019
S30 -0.00110 -0.00033 -0.00100
S31 0.00184 -0.00255 -0.00126
S32 -0.00033 0.00125 0.00109
S33 -0.00121 0.00047 -0.00243
S34 0.00001 0.00062 0.00079
S35 0.00004 0.00032 -0.00122
S36 -0.00094 -0.00021 -0.00020
K1 0.00029 0.00078 0.00071
K2 0.00073 -0.00055 -0.00071
K3 0.00093 -0.00022 0.00067
K4 0.00015 0.00111 0.00143
As1 0.00115 -0.00020 0.00082
As2 -0.00011 -0.00289 -0.00098
As3 0.00014 0.00022 -0.00109
As4 0.00237 -0.00383 0.00882
As5 -0.06659 -0.03897 0.04039
As6 0.00010 0.00190 -0.00079
As7 -0.00124 0.00046 -0.00176
As8 0.00012 0.00090 -0.00171
As9 0.00007 -0.00080 0.00235
As10 0.00084 -0.00003 -0.00098
As11 -0.00034 -0.00113 -0.00072
As12 -0.00091 -0.00065 0.00089
Rb1 -0.00093 0.00072 -0.00084
Rb2 -0.00121 -0.00006 0.00023
Rb3 -0.00160 0.00476 0.00143
Rb4 -0.00034 -0.00014 0.00076
Ag1 0.00146 0.00013 0.00075
Ag2 -0.00078 0.00012 0.00068
Hg1 -0.00046 -0.00049 0.00098
Hg2 -0.00086 0.00115 -0.00009

S11 moved by -0.00301 0.01469 0.00002
S1 -0.00530 0.00726 0.00854
S2 0.00070 -0.00066 -0.00035
S3 -0.00014 0.03864 0.04104
S4 0.00176 0.00142 -0.00077
S5 0.00007 -0.00021 0.00126
S6 -0.00138 0.00124 -0.00112
S7 0.00037 0.00090 -0.00166
S8 -0.00050 -0.00079 0.00204
S9 -0.00155 -0.00011 -0.00151
S10 0.00072 0.00231 -0.00151
S11 -0.01657 -0.08263 -0.05237
S12 -0.00164 -0.00063 0.00228
S13 0.00062 0.00091 -0.00051
S14 -0.00300 -0.00119 0.00683
S15 0.00177 -0.00075 0.00273
S16 0.00160 0.00203 -0.00001
S17 0.00070 -0.00017 0.00182
S18 0.00005 -0.00028 0.00205
S19 -0.00011 0.00051 -0.00135
S20 0.00151 -0.00058 0.00021
S21 -0.00765 -0.01225 0.00241
S22 -0.00029 0.00028 0.00050
S23 0.00030 -0.00128 -0.00250
S24 0.00019 -0.00190 0.00073
S25 0.00040 0.00088 0.00062
S26 -0.00004 -0.00062 -0.00099
S27 -0.00030 0.00127 -0.00025
S28 -0.00034 -0.00037 0.00250
S29 0.00116 0.00130 -0.00020
S30 -0.00109 0.00005 -0.00131
S31 0.00185 -0.00250 -0.00129
S32 -0.00024 0.00138 0.00119
S33 -0.00143 0.00170 -0.00245
S34 0.00002 0.00079 0.00080
S35 -0.00001 0.00042 -0.00164
S36 -0.00098 0.00009 -0.00003
K1 -0.00038 -0.00045 0.00102
K2 0.00077 -0.00087 -0.00051
K3 0.00093 -0.00050 0.00049
K4 0.00017 0.00064 0.00103
As1 0.00006 -0.00075 0.00063
As2 -0.00013 -0.00247 -0.00151
As3 0.00008 -0.00011 -0.00124
As4 0.00723 -0.00246 0.01470
As5 0.03005 0.03971 -0.02408
As6 0.00001 0.00188 -0.00074
As7 -0.00131 0.00091 -0.00180
As8 -0.00102 0.00224 -0.00111
As9 -0.00025 -0.00134 0.00099
As10 0.00084 -0.00044 -0.00074
As11 -0.00032 -0.00150 -0.00070
As12 -0.00089 -0.00096 0.00072
Rb1 -0.00081 0.00154 -0.00016
Rb2 -0.00126 0.00043 0.00081
Rb3 -0.00430 0.00818 0.00361
Rb4 -0.00035 -0.00092 0.00092
Ag1 0.00177 0.00061 -0.00013
Ag2 -0.00069 -0.00015 0.00079
Hg1 -0.00051 -0.00075 0.00131
Hg2 -0.00090 0.00114 -0.00004

S11 moved by 0.00301 -0.01469 -0.00002
S1 0.00746 -0.00308 -0.00446
S2 -0.00001 -0.00100 -0.00039
S3 0.00142 -0.03492 -0.04225
S4 0.00162 0.00076 -0.00038
S5 -0.00008 -0.00035 0.00037
S6 -0.00176 0.00204 -0.00231
S7 0.00026 0.00055 -0.00171
S8 -0.00063 -0.00118 0.00178
S9 -0.00200 0.00029 -0.00210
S10 0.00091 0.00229 -0.00150
S11 0.01530 0.07959 0.05095
S12 -0.00165 -0.00023 0.00229
S13 0.00063 0.00007 0.00117
S14 0.00196 -0.00257 -0.01092
S15 0.00098 -0.00201 0.00318
S16 -0.00208 -0.00095 0.00257
S17 0.00079 0.00015 0.00164
S18 0.00004 -0.00029 0.00259
S19 -0.00039 0.00060 -0.00106
S20 0.00181 -0.00013 0.00010
S21 0.00719 0.00896 -0.00416
S22 -0.00040 0.00018 0.00072
S23 0.00010 -0.00113 -0.00223
S24 0.00040 -0.00210 0.00042
S25 0.00045 0.00008 0.00107
S26 -0.00025 -0.00099 -0.00191
S27 -0.00091 0.00183 0.00007
S28 -0.00072 0.00050 0.00116
S29 0.00111 0.00084 -0.00035
S30 -0.00114 -0.00071 -0.00076
S31 0.00185 -0.00249 -0.00123
S32 -0.00035 0.00113 0.00101
S33 -0.00140 -0.00106 -0.00181
S34 -0.00002 0.00037 0.00078
S35 0.00039 0.00050 -0.00151
S36 -0.00085 -0.00052 -0.00045
K1 0.00042 -0.00011 0.00017
K2 0.00070 -0.00037 -0.00091
K3 0.00092 -0.00012 0.00088
K4 0.00013 0.00116 0.00164
As1 0.00121 -0.00061 0.00164
As2 -0.00011 -0.00315 -0.00040
As3 0.00017 0.00058 -0.00081
As4 -0.00673 -0.00118 -0.01380
As5 -0.02938 -0.03570 0.02470
As6 0.00010 0.00172 -0.00102
As7 -0.00140 0.00019 -0.00183
As8 0.00014 0.00219 -0.00190
As9 -0.00031 -0.00038 0.00232
As10 0.00089 0.00037 -0.00121
As11 -0.00044 -0.00092 -0.00048
As12 -0.00061 -0.00039 0.00005
Rb1 0.00120 -0.00122 0.00147
Rb2 -0.00074 -0.00080 -0.00016
Rb3 0.00501 -0.00675 -0.00363
Rb4 -0.00040 0.00044 0.00032
Ag1 0.00076 -0.00112 0.00138
Ag2 -0.00061 0.00005 0.00083
Hg1 -0.00017 0.00015 0.00045
Hg2 -0.00078 0.00098 -0.00007

S11 moved by -0.00086 -0.00091 0.01495
S1 -0.00181 0.00547 0.00170
S2 0.00002 -0.00126 0.00014
S3 0.01219 0.04122 0.15499
S4 0.00161 0.00080 -0.00045
S5 -0.00001 -0.00033 0.00116
S6 -0.00143 0.00144 -0.00170
S7 0.00032 0.00075 -0.00161
S8 -0.00052 -0.00093 0.00191
S9 -0.00170 0.00017 -0.00205
S10 0.00085 0.00229 -0.00144
S11 0.02576 -0.03975 -0.20051
S12 -0.00168 -0.00043 0.00232
S13 0.00063 0.00015 0.00075
S14 0.01202 0.01072 0.00374
S15 0.00037 -0.00152 0.00248
S16 0.00347 -0.00046 0.00270
S17 0.00079 -0.00012 0.00197
S18 0.00001 -0.00031 0.00251
S19 -0.00026 0.00063 -0.00118
S20 0.00167 -0.00038 0.00024
S21 -0.00323 0.00321 -0.00721
S22 -0.00038 0.00019 0.00087
S23 -0.00032 -0.00148 -0.00201
S24 0.00025 -0.00175 0.00083
S25 0.00039 0.00027 0.00058
S26 -0.00015 -0.00053 -0.00213
S27 -0.00038 0.00110 -0.00014
S28 -0.00078 0.00065 0.00156
S29 0.00108 0.00103 -0.00023
S30 -0.00109 -0.00036 -0.00087
S31 0.00193 -0.00249 -0.00125
S32 -0.00034 0.00119 0.00116
S33 -0.00156 -0.00020 -0.00246
S34 0.00004 0.00065 0.00081
S35 -0.00032 0.00031 -0.00131
S36 -0.00094 -0.00021 -0.00013
K1 0.00052 0.00072 0.00126
K2 0.00071 -0.00056 -0.00077
K3 0.00091 -0.00023 0.00067
K4 0.00019 0.00093 0.00172
As1 0.00090 -0.00057 0.00109
As2 -0.00014 -0.00279 -0.00106
As3 0.00006 0.00022 -0.00122
As4 -0.00640 0.01144 0.00984
As5 -0.04050 -0.03478 0.02985
As6 0.00005 0.00187 -0.00099
As7 -0.00133 0.00057 -0.00205
As8 0.00069 0.00179 -0.00095
As9 0.00010 -0.00075 0.00278
As10 0.00079 -0.00004 -0.00107
As11 -0.00017 -0.00127 -0.00077
As12 -0.00079 -0.00031 0.00058
Rb1 0.00106 -0.00077 0.00142
Rb2 -0.00086 0.00003 0.00071
Rb3 -0.00141 0.00376 0.00139
Rb4 -0.00040 -0.00032 0.00068
Ag1 0.00135 0.00044 0.00036
Ag2 -0.00073 0.00008 0.00072
Hg1 -0.00022 -0.00015 0.00053
Hg2 -0.00085 0.00100 -0.00045

S11 moved by 0.00086 0.00091 -0.01495
S1 0.00393 -0.00124 0.00245
S2 0.00066 -0.00041 -0.00087
S3 -0.01180 -0.04260 -0.16556
S4 0.00177 0.00138 -0.00069
S5 -0.00001 -0.00023 0.00048
S6 -0.00170 0.00183 -0.00173
S7 0.00032 0.00070 -0.00176
S8 -0.00061 -0.00104 0.00191
S9 -0.00186 0.00002 -0.00156
S10 0.00078 0.00230 -0.00156
S11 -0.02555 0.04253 0.20845
S12 -0.00161 -0.00043 0.00225
S13 0.00063 0.00084 -0.00009
S14 -0.01320 -0.01469 -0.00765
S15 0.00241 -0.00126 0.00344
S16 -0.00399 0.00167 -0.00028
S17 0.00070 0.00010 0.00150
S18 0.00008 -0.00026 0.00214
S19 -0.00024 0.00048 -0.00123
S20 0.00166 -0.00034 0.00008
S21 0.00247 -0.00643 0.00553
S22 -0.00031 0.00027 0.00034
S23 0.00071 -0.00093 -0.00273
S24 0.00034 -0.00225 0.00032
S25 0.00046 0.00069 0.00111
S26 -0.00014 -0.00108 -0.00078
S27 -0.00081 0.00198 -0.00005
S28 -0.00027 -0.00054 0.00208
S29 0.00119 0.00111 -0.00033
S30 -0.00114 -0.00029 -0.00119
S31 0.00177 -0.00250 -0.00127
S32 -0.00025 0.00133 0.00104
S33 -0.00125 0.00077 -0.00178
S34 -0.00004 0.00052 0.00076
S35 0.00073 0.00062 -0.00185
S36 -0.00089 -0.00023 -0.00035
K1 -0.00049 -0.00130 -0.00008
K2 0.00076 -0.00068 -0.00065
K3 0.00094 -0.00038 0.00070
K4 0.00011 0.00088 0.00094
As1 0.00037 -0.00080 0.00120
As2 -0.00009 -0.00282 -0.00085
As3 0.00019 0.00025 -0.00083
As4 0.00691 -0.01560 -0.00882
As5 0.04086 0.03893 -0.02936
As6 0.00007 0.00173 -0.00078
As7 -0.00138 0.00052 -0.00158
As8 -0.00159 0.00265 -0.00208
As9 -0.00068 -0.00096 0.00053
As10 0.00094 -0.00004 -0.00088
As11 -0.00060 -0.00114 -0.00041
As12 -0.00072 -0.00106 0.00021
Rb1 -0.00065 0.00105 -0.00007
Rb2 -0.00114 -0.00040 -0.00009
Rb3 0.00229 -0.00255 -0.00160
Rb4 -0.00035 -0.00016 0.00057
Ag1 0.00118 -0.00096 0.00090
Ag2 -0.00057 -0.00018 0.00089
Hg1 -0.00046 -0.00045 0.00123
Hg2 -0.00083 0.00111 0.00034

S12 moved by 0.01500 -0.00004 -0.00003
S1 0.00135 0.00225 0.00246
S2 0.00117 -0.00009 0.00093
S3 0.00078 0.00180 -0.00012
S4 0.00170 0.00110 -0.00056
S5 0.00160 -0.00258 0.00087
S6 0.00187 0.00519 -0.00332
S7 0.00043 0.00081 -0.00194
S8 -0.00096 -0.00108 0.00176
S9 -0.00176 0.00000 -0.00179
S10 0.01533 0.00099 -0.00459
S11 -0.00040 -0.00120 -0.00129
S12 -0.09907 0.04858 0.04233
S13 0.00064 0.00043 0.00031
S14 -0.00071 -0.00210 -0.00231
S15 0.00141 -0.00141 0.00298
S16 -0.00026 0.00051 0.00122
S17 -0.00130 0.00330 0.00559
S18 -0.00050 0.00019 0.00184
S19 -0.00442 0.00015 0.00314
S20 0.02626 -0.00209 -0.00245
S21 -0.00022 -0.00166 -0.00086
S22 0.00019 0.00000 0.00147
S23 0.00018 -0.00117 -0.00236
S24 0.00017 -0.00150 0.00074
S25 0.00042 0.00054 0.00059
S26 -0.00014 -0.00078 -0.00148
S27 -0.00067 0.00142 -0.00020
S28 -0.00053 0.00006 0.00182
S29 0.00107 0.00114 -0.00029
S30 -0.00122 -0.00078 -0.00092
S31 0.00255 -0.00278 -0.00135
S32 -0.00049 0.00113 0.00110
S33 -0.00141 0.00030 -0.00216
S34 -0.00020 0.00053 0.00054
S35 0.00029 0.00048 -0.00169
S36 -0.00013 -0.00173 -0.00060
K1 0.00008 -0.00019 0.00086
K2 0.00069 -0.00057 -0.00066
K3 0.00093 -0.00042 0.00068
K4 0.00019 0.00087 0.00135
As1 0.00019 -0.00066 0.00172
As2 -0.00101 -0.00098 -0.01296
As3 -0.00015 0.00074 0.00048
As4 0.00032 -0.00212 0.00071
As5 -0.00020 0.00207 0.00039
As6 -0.00080 0.00144 -0.00082
As7 0.05896 -0.05008 -0.03101
As8 -0.00050 0.00231 -0.00139
As9 -0.00028 -0.00085 0.00167
As10 0.00110 0.00018 -0.00080
As11 -0.00011 -0.00109 -0.00056
As12 -0.00080 -0.00057 0.00053
Rb1 0.00053 0.00002 -0.00012
Rb2 -0.00130 -0.00068 -0.00012
Rb3 0.00033 0.00051 0.00005
Rb4 -0.00039 -0.00026 0.00068
Ag1 0.00098 0.00021 0.00022
Ag2 -0.00072 0.00020 0.00070
Hg1 -0.00018 -0.00018 0.00053
Hg2 -0.00087 0.00017 -0.00158

S12 moved by -0.01500 0.00004 0.00003
S1 0.00071 0.00202 0.00177
S2 -0.00046 -0.00156 -0.00170
S3 0.00089 0.00189 -0.00003
S4 0.00168 0.00108 -0.00058
S5 -0.00157 0.00193 0.00076
S6 -0.00500 -0.00193 -0.00004
S7 0.00021 0.00065 -0.00144
S8 -0.00017 -0.00090 0.00206
S9 -0.00180 0.00019 -0.00182
S10 -0.01341 0.00419 0.00068
S11 -0.00046 -0.00122 -0.00123
S12 0.09809 -0.05328 -0.03781
S13 0.00062 0.00055 0.00035
S14 -0.00037 -0.00185 -0.00177
S15 0.00136 -0.00136 0.00294
S16 -0.00023 0.00058 0.00125
S17 0.00268 -0.00333 -0.00213
S18 0.00059 -0.00074 0.00281
S19 0.00394 0.00104 -0.00570
S20 -0.02340 0.00163 0.00293
S21 -0.00035 -0.00160 -0.00088
S22 -0.00087 0.00048 -0.00025
S23 0.00021 -0.00123 -0.00238
S24 0.00042 -0.00250 0.00040
S25 0.00043 0.00042 0.00110
S26 -0.00015 -0.00082 -0.00142
S27 -0.00053 0.00167 0.00001
S28 -0.00052 0.00007 0.00183
S29 0.00120 0.00100 -0.00027
S30 -0.00101 0.00012 -0.00115
S31 0.00115 -0.00220 -0.00118
S32 -0.00010 0.00138 0.00110
S33 -0.00141 0.00029 -0.00209
S34 0.00020 0.00063 0.00103
S35 0.00010 0.00045 -0.00146
S36 -0.00169 0.00128 0.00012
K1 -0.00005 -0.00039 0.00033
K2 0.00078 -0.00067 -0.00077
K3 0.00092 -0.00020 0.00069
K4 0.00012 0.00092 0.00131
As1 0.00105 -0.00073 0.00060
As2 0.00076 -0.00469 0.01096
As3 0.00039 -0.00025 -0.00253
As4 0.00023 -0.00163 0.00042
As5 0.00007 0.00185 0.00017
As6 0.00091 0.00211 -0.00095
As7 -0.06376 0.05427 0.02838
As8 -0.00038 0.00213 -0.00163
As9 -0.00029 -0.00087 0.00164
As10 0.00063 -0.00025 -0.00115
As11 -0.00066 -0.00133 -0.00060
As12 -0.00071 -0.00079 0.00024
Rb1 -0.00017 0.00030 0.00139
Rb2 -0.00070 0.00031 0.00074
Rb3 0.00058 0.00065 -0.00027
Rb4 -0.00036 -0.00022 0.00057
Ag1 0.00158 -0.00072 0.00103
Ag2 -0.00058 -0.00030 0.00092
Hg1 -0.00049 -0.00042 0.00121
Hg2 -0.00083 0.00196 0.00148

S12 moved by -0.00301 0.01469 0.00002
S1 0.00141 0.00174 0.00160
S2 0.00077 -0.00012 -0.00044
S3 0.00085 0.00192 -0.00007
S4 0.00170 0.00111 -0.00064
S5 -0.00175 0.00180 0.00080
S6 0.00541 0.00452 -0.00478
S7 0.00035 0.00035 -0.00142
S8 -0.00045 -0.00047 0.00203
S9 -0.00176 0.00007 -0.00199
S10 0.00013 0.05433 -0.06202
S11 -0.00041 -0.00141 -0.00126
S12 0.07024 -0.13674 0.04469
S13 0.00053 0.00060 0.00109
S14 -0.00037 -0.00203 -0.00160
S15 0.00139 -0.00138 0.00302
S16 -0.00030 0.00056 0.00123
S17 0.00199 -0.00014 -0.00366
S18 0.00087 0.00027 0.00246
S19 -0.00027 0.00277 -0.00207
S20 -0.00898 -0.01188 -0.00201
S21 -0.00037 -0.00176 -0.00089
S22 -0.00078 0.00146 -0.00039
S23 0.00017 -0.00107 -0.00234
S24 0.00033 -0.00214 0.00038
S25 0.00039 0.00072 0.00046
S26 -0.00013 -0.00077 -0.00142
S27 -0.00064 0.00140 -0.00026
S28 -0.00052 0.00005 0.00182
S29 0.00116 0.00108 -0.00031
S30 -0.00103 0.00030 -0.00124
S31 0.00091 -0.00247 -0.00132
S32 -0.00008 0.00146 0.00113
S33 -0.00137 0.00037 -0.00208
S34 0.00047 0.00066 0.00113
S35 0.00025 0.00051 -0.00183
S36 -0.00237 0.00148 0.00028
K1 0.00010 -0.00023 0.00121
K2 0.00078 -0.00096 -0.00094
K3 0.00094 -0.00015 0.00077
K4 0.00013 0.00095 0.00137
As1 0.00028 -0.00120 0.00269
As2 -0.00377 0.00084 -0.01221
As3 0.00068 0.00013 -0.00389
As4 0.00042 -0.00167 0.00123
As5 0.00005 0.00196 -0.00001
As6 0.00118 0.00262 0.00003
As7 -0.06491 0.08034 0.03905
As8 -0.00050 0.00197 -0.00192
As9 -0.00031 -0.00103 0.00169
As10 0.00047 -0.00058 -0.00056
As11 -0.00051 -0.00149 -0.00082
As12 -0.00081 -0.00050 0.00051
Rb1 0.00009 -0.00019 0.00075
Rb2 -0.00117 0.00029 0.00007
Rb3 0.00057 0.00082 -0.00034
Rb4 -0.00045 -0.00060 0.00072
Ag1 0.00040 0.00072 -0.00014
Ag2 0.00000 0.00005 0.00096
Hg1 -0.00019 -0.00146 0.00005
Hg2 -0.00118 0.00221 0.00159

S12 moved by 0.00301 -0.01469 -0.00002
S1 0.00065 0.00253 0.00263
S2 -0.00010 -0.00153 -0.00031
S3 0.00082 0.00178 -0.00008
S4 0.00168 0.00108 -0.00051
S5 0.00182 -0.00248 0.00081
S6 -0.00861 -0.00134 0.00146
S7 0.00029 0.00112 -0.00195
S8 -0.00070 -0.00149 0.00179
S9 -0.00180 0.00012 -0.00162
S10 0.00139 -0.05031 0.06137
S11 -0.00045 -0.00101 -0.00126
S12 -0.06861 0.13270 -0.04397
S13 0.00072 0.00038 -0.00040
S14 -0.00071 -0.00192 -0.00248
S15 0.00138 -0.00139 0.00289
S16 -0.00019 0.00053 0.00124
S17 -0.00057 0.00033 0.00707
S18 -0.00075 -0.00082 0.00219
S19 -0.00017 -0.00169 -0.00042
S20 0.01197 0.01098 0.00227
S21 -0.00020 -0.00150 -0.00085
S22 0.00003 -0.00093 0.00158
S23 0.00022 -0.00133 -0.00240
S24 0.00024 -0.00182 0.00077
S25 0.00046 0.00024 0.00123
S26 -0.00017 -0.00083 -0.00148
S27 -0.00055 0.00170 0.00008
S28 -0.00054 0.00008 0.00182
S29 0.00110 0.00108 -0.00025
S30 -0.00120 -0.00095 -0.00083
S31 0.00276 -0.00251 -0.00122
S32 -0.00050 0.00106 0.00108
S33 -0.00144 0.00022 -0.00217
S34 -0.00046 0.00052 0.00045
S35 0.00013 0.00041 -0.00132
S36 0.00057 -0.00193 -0.00077
K1 -0.00007 -0.00035 -0.00003
K2 0.00069 -0.00029 -0.00049
K3 0.00091 -0.00049 0.00058
K4 0.00018 0.00084 0.00129
As1 0.00099 -0.00018 -0.00039
As2 0.00341 -0.00637 0.01052
As3 -0.00044 0.00033 0.00191
As4 0.00013 -0.00208 -0.00010
As5 -0.00018 0.00195 0.00057
As6 -0.00099 0.00101 -0.00177
As7 0.05784 -0.07544 -0.04130
As8 -0.00037 0.00245 -0.00109
As9 -0.00026 -0.00070 0.00162
As10 0.00124 0.00046 -0.00140
As11 -0.00024 -0.00095 -0.00036
As12 -0.00070 -0.00087 0.00026
Rb1 0.00028 0.00054 0.00053
Rb2 -0.00083 -0.00065 0.00058
Rb3 0.00034 0.00035 0.00012
Rb4 -0.00030 0.00012 0.00053
Ag1 0.00216 -0.00124 0.00140
Ag2 -0.00133 -0.00019 0.00064
Hg1 -0.00049 0.00078 0.00159
Hg2 -0.00051 -0.00008 -0.00170

S12 moved by -0.00086 -0.00091 0.01495
S1 0.00108 0.00220 0.00257
S2 0.00114 0.00020 0.00131
S3 0.00081 0.00197 -0.00008
S4 0.00166 0.00120 -0.00055
S5 -0.00098 0.00006 0.00273
S6 -0.00509 0.00005 -0.00344
S7 -0.00002 0.00085 -0.00135
S8 -0.00049 -0.00048 0.00207
S9 -0.00164 -0.00005 -0.00181
S10 -0.00466 -0.06947 0.16849
S11 -0.00042 -0.00120 -0.00122
S12 0.04105 0.06121 -0.20823
S13 0.00066 0.00054 0.00063
S14 -0.00036 -0.00181 -0.00148
S15 0.00137 -0.00135 0.00293
S16 -0.00023 0.00059 0.00123
S17 0.00946 -0.01354 0.00380
S18 0.00092 -0.00042 0.00247
S19 0.00328 -0.00033 0.00065
S20 -0.00100 -0.00098 -0.00559
S21 -0.00033 -0.00157 -0.00086
S22 -0.00268 0.00159 -0.00048
S23 0.00020 -0.00116 -0.00238
S24 0.00058 -0.00291 0.00019
S25 0.00045 0.00048 0.00103
S26 -0.00014 -0.00077 -0.00131
S27 -0.00050 0.00168 -0.00002
S28 -0.00052 0.00011 0.00177
S29 0.00133 0.00096 -0.00031
S30 -0.00114 -0.00011 -0.00130
S31 0.00105 -0.00255 -0.00145
S32 -0.00007 0.00144 0.00121
S33 -0.00140 0.00033 -0.00210
S34 0.00033 0.00035 0.00087
S35 -0.00003 0.00031 -0.00151
S36 -0.00163 0.00042 0.00070
K1 -0.00001 -0.00030 0.00028
K2 0.00078 -0.00078 -0.00082
K3 0.00096 -0.00028 0.00063
K4 0.00011 0.00091 0.00124
As1 0.00079 -0.00016 0.00351
As2 -0.00880 -0.01655 0.00689
As3 0.00131 -0.00147 -0.00387
As4 0.00026 -0.00209 0.00052
As5 0.00007 0.00170 0.00000
As6 0.00114 0.00288 0.00032
As7 -0.03605 0.04087 0.02650
As8 -0.00044 0.00191 -0.00110
As9 -0.00031 -0.00097 0.00158
As10 0.00080 -0.00057 -0.00113
As11 -0.00094 -0.00145 -0.00041
As12 -0.00076 -0.00084 0.00027
Rb1 -0.00016 -0.00003 0.00070
Rb2 -0.00093 -0.00022 0.00096
Rb3 0.00058 0.00059 -0.00034
Rb4 -0.00035 -0.00021 0.00063
Ag1 0.00145 -0.00096 0.00124
Ag2 -0.00053 0.00021 0.00088
Hg1 -0.00042 -0.00166 -0.00080
Hg2 -0.00060 0.00165 0.00313

S12 moved by 0.00086 0.00091 -0.01495
S1 0.00098 0.00208 0.00166
S2 -0.00049 -0.00189 -0.00206
S3 0.00086 0.00172 -0.00008
S4 0.00173 0.00098 -0.00059
S5 0.00094 -0.00061 -0.00109
S6 0.00188 0.00319 0.00004
S7 0.00065 0.00061 -0.00202
S8 -0.00064 -0.00149 0.00175
S9 -0.00192 0.00025 -0.00180
S10 0.00588 0.06770 -0.16097
S11 -0.00045 -0.00122 -0.00130
S12 -0.04356 -0.05560 0.20257
S13 0.00059 0.00043 0.00003
S14 -0.00072 -0.00214 -0.00262
S15 0.00139 -0.00142 0.00298
S16 -0.00026 0.00051 0.00125
S17 -0.00800 0.01356 -0.00044
S18 -0.00081 -0.00015 0.00219
S19 -0.00370 0.00147 -0.00299
S20 0.00447 0.00031 0.00588
S21 -0.00024 -0.00169 -0.00087
S22 0.00196 -0.00110 0.00167
S23 0.00019 -0.00125 -0.00237
S24 0.00000 -0.00106 0.00097
S25 0.00041 0.00048 0.00065
S26 -0.00015 -0.00084 -0.00159
S27 -0.00070 0.00141 -0.00017
S28 -0.00054 0.00002 0.00187
S29 0.00093 0.00120 -0.00025
S30 -0.00109 -0.00056 -0.00077
S31 0.00264 -0.00244 -0.00108
S32 -0.00052 0.00107 0.00100
S33 -0.00142 0.00026 -0.00214
S34 -0.00033 0.00081 0.00070
S35 0.00042 0.00062 -0.00164
S36 -0.00020 -0.00087 -0.00116
K1 0.00004 -0.00028 0.00091
K2 0.00069 -0.00046 -0.00060
K3 0.00089 -0.00035 0.00074
K4 0.00020 0.00089 0.00142
As1 0.00047 -0.00125 -0.00134
As2 0.00846 0.01051 -0.00875
As3 -0.00106 0.00193 0.00178
As4 0.00029 -0.00166 0.00062
As5 -0.00020 0.00222 0.00057
As6 -0.00102 0.00072 -0.00209
As7 0.03301 -0.03944 -0.03029
As8 -0.00043 0.00252 -0.00189
As9 -0.00026 -0.00075 0.00173
As10 0.00093 0.00048 -0.00082
As11 0.00019 -0.00098 -0.00078
As12 -0.00075 -0.00052 0.00050
Rb1 0.00052 0.00037 0.00058
Rb2 -0.00107 -0.00015 -0.00029
Rb3 0.00033 0.00057 0.00013
Rb4 -0.00041 -0.00028 0.00062
Ag1 0.00111 0.00044 0.00002
Ag2 -0.00077 -0.00032 0.00074
Hg1 -0.00026 0.00103 0.00249
Hg2 -0.00108 0.00045 -0.00325

S13 moved by 0.01500 -0.00004 -0.00003
S1 0.00100 0.00228 0.00216
S2 0.00033 -0.00081 -0.00045
S3 0.00114 0.00170 0.00009
S4 0.00170 0.00115 -0.00060
S5 0.00001 -0.00026 0.00079
S6 -0.00154 0.00170 -0.00157
S7 0.00034 0.00079 -0.00178
S8 -0.00060 -0.00090 0.00194
S9 -0.00179 0.00012 -0.00179
S10 0.00089 0.00261 -0.00141
S11 -0.00035 -0.00120 -0.00126
S12 -0.00164 -0.00053 0.00231
S13 -0.03171 -0.01733 -0.00596
S14 -0.00040 -0.00208 -0.00216
S15 -0.00371 0.00121 -0.00495
S16 0.00021 0.00103 0.00080
S17 0.00073 0.00002 0.00192
S18 0.00547 -0.00018 -0.00360
S19 0.00033 0.00058 -0.00087
S20 0.00171 -0.00032 0.00021
S21 -0.00013 -0.00165 -0.00093
S22 0.00376 0.00053 0.00293
S23 0.00094 -0.00734 -0.00460
S24 0.00028 -0.00207 0.00054
S25 0.00044 0.00046 0.00093
S26 -0.00178 -0.00051 -0.00132
S27 -0.00057 0.00149 -0.00005
S28 -0.00540 -0.00067 0.01472
S29 0.00113 0.00110 -0.00032
S30 -0.00162 0.00045 -0.00158
S31 0.00235 -0.00262 -0.00098
S32 -0.00028 0.00144 0.00089
S33 0.00231 0.00720 0.00037
S34 0.00003 0.00063 0.00081
S35 0.00017 0.00046 -0.00159
S36 -0.00092 -0.00013 -0.00020
K1 0.00004 -0.00039 0.00059
K2 0.00051 -0.00038 -0.00089
K3 0.00090 -0.00033 0.00072
K4 -0.00028 0.00079 0.00125
As1 0.00067 -0.00069 0.00120
As2 -0.00053 -0.00288 -0.00119
As3 0.00015 0.00010 -0.00104
As4 -0.00011 -0.00188 0.00045
As5 -0.00049 0.00223 0.00042
As6 -0.00085 0.00090 0.00152
As7 -0.00122 0.00025 -0.00213
As8 0.02171 0.00603 0.00734
As9 0.00418 -0.00173 0.00137
As10 0.00077 0.00003 -0.00077
As11 -0.00047 -0.00125 -0.00062
As12 -0.00078 -0.00055 0.00032
Rb1 0.00017 0.00016 0.00071
Rb2 0.00399 0.00042 -0.00004
Rb3 0.00067 0.00062 -0.00006
Rb4 -0.00037 -0.00031 0.00055
Ag1 0.00127 -0.00037 0.00057
Ag2 -0.00064 -0.00007 0.00083
Hg1 -0.00141 0.00983 -0.00463
Hg2 -0.00069 0.00114 0.00009

S13 moved by -0.01500 0.00004 0.00003
S1 0.00106 0.00198 0.00207
S2 0.00036 -0.00085 -0.00030
S3 0.00052 0.00199 -0.00025
S4 0.00168 0.00103 -0.00055
S5 -0.00002 -0.00030 0.00084
S6 -0.00159 0.00156 -0.00185
S7 0.00029 0.00066 -0.00159
S8 -0.00054 -0.00107 0.00187
S9 -0.00176 0.00007 -0.00182
S10 0.00075 0.00200 -0.00159
S11 -0.00051 -0.00122 -0.00127
S12 -0.00166 -0.00033 0.00225
S13 0.03357 0.01900 0.00711
S14 -0.00069 -0.00187 -0.00194
S15 0.00650 -0.00404 0.01081
S16 -0.00070 0.00007 0.00167
S17 0.00075 -0.00003 0.00154
S18 -0.00536 -0.00039 0.00821
S19 -0.00086 0.00050 -0.00158
S20 0.00162 -0.00040 0.00011
S21 -0.00044 -0.00161 -0.00080
S22 -0.00445 -0.00008 -0.00169
S23 -0.00050 0.00494 -0.00013
S24 0.00031 -0.00193 0.00062
S25 0.00041 0.00049 0.00076
S26 0.00149 -0.00108 -0.00157
S27 -0.00063 0.00160 -0.00014
S28 0.00435 0.00082 -0.01105
S29 0.00113 0.00105 -0.00023
S30 -0.00062 -0.00110 -0.00044
S31 0.00136 -0.00237 -0.00155
S32 -0.00031 0.00107 0.00132
S33 -0.00514 -0.00656 -0.00458
S34 -0.00003 0.00053 0.00077
S35 0.00023 0.00047 -0.00157
S36 -0.00092 -0.00030 -0.00028
K1 -0.00002 -0.00019 0.00060
K2 0.00096 -0.00086 -0.00053
K3 0.00095 -0.00029 0.00065
K4 0.00058 0.00100 0.00142
As1 0.00058 -0.00069 0.00109
As2 0.00027 -0.00272 -0.00070
As3 0.00011 0.00038 -0.00101
As4 0.00066 -0.00187 0.00068
As5 0.00036 0.00168 0.00015
As6 0.00096 0.00270 -0.00330
As7 -0.00149 0.00086 -0.00148
As8 -0.02287 -0.00193 -0.01099
As9 -0.00474 0.00002 0.00197
As10 0.00096 -0.00011 -0.00119
As11 -0.00029 -0.00117 -0.00056
As12 -0.00073 -0.00081 0.00046
Rb1 0.00019 0.00017 0.00057
Rb2 -0.00617 -0.00089 0.00072
Rb3 0.00024 0.00054 -0.00015
Rb4 -0.00038 -0.00018 0.00069
Ag1 0.00128 -0.00015 0.00069
Ag2 -0.00066 -0.00003 0.00079
Hg1 0.00058 -0.01068 0.00642
Hg2 -0.00098 0.00097 -0.00021

S13 moved by -0.00301 0.01469 0.00002
S1 0.00097 0.00265 0.00259
S2 0.00032 -0.00059 -0.00059
S3 0.00092 0.00134 -0.00038
S4 0.00176 0.00126 -0.00066
S5 0.00001 0.00006 0.00070
S6 -0.00154 0.00189 -0.00130
S7 0.00037 0.00105 -0.00201
S8 -0.00070 -0.00049 0.00222
S9 -0.00183 0.00031 -0.00184
S10 0.00094 0.00269 -0.00123
S11 -0.00103 -0.00091 -0.00162
S12 -0.00171 -0.00031 0.00234
S13 -0.01152 -0.10245 -0.03206
S14 -0.00059 -0.00264 -0.00268
S15 0.00746 -0.00299 0.01724
S16 0.00034 0.00079 0.00055
S17 0.00083 -0.00026 0.00225
S18 0.00119 0.00016 -0.00011
S19 -0.00017 0.00147 0.00007
S20 0.00168 -0.00026 0.00011
S21 0.00032 -0.00130 -0.00143
S22 0.00221 0.00195 -0.00170
S23 -0.00293 0.00555 0.00201
S24 0.00036 -0.00184 0.00021
S25 0.00046 0.00061 0.00110
S26 0.00049 -0.00098 -0.00122
S27 -0.00083 0.00189 -0.00020
S28 -0.00211 0.00077 0.01052
S29 0.00112 0.00126 -0.00045
S30 0.00005 0.00496 -0.00403
S31 0.00173 -0.00259 -0.00106
S32 -0.00023 0.00112 0.00114
S33 0.00190 0.00138 -0.00051
S34 -0.00012 0.00075 0.00056
S35 0.00023 0.00067 -0.00161
S36 -0.00080 0.00057 -0.00024
K1 -0.00005 -0.00116 0.00080
K2 0.00086 -0.00060 -0.00108
K3 0.00094 -0.00048 0.00075
K4 0.00030 0.00102 0.00106
As1 0.00069 -0.00104 0.00144
As2 -0.00027 -0.00302 -0.00109
As3 0.00023 -0.00072 -0.00116
As4 0.00007 -0.00233 -0.00013
As5 -0.00019 0.00320 0.00074
As6 0.00086 0.00154 -0.00022
As7 -0.00138 0.00025 -0.00255
As8 -0.00152 0.04186 0.03207
As9 -0.00206 -0.00173 0.00157
As10 0.00099 -0.00042 0.00105
As11 -0.00024 -0.00139 -0.00043
As12 -0.00062 -0.00100 0.00020
Rb1 0.00019 -0.00001 0.00095
Rb2 -0.00093 0.00028 -0.00024
Rb3 0.00043 0.00120 0.00042
Rb4 -0.00034 -0.00087 0.00036
Ag1 0.00124 -0.00056 0.00022
Ag2 -0.00064 -0.00024 0.00084
Hg1 0.00317 0.04710 -0.02295
Hg2 -0.00130 0.00161 0.00070

S13 moved by 0.00301 -0.01469 -0.00002
S1 0.00109 0.00161 0.00163
S2 0.00037 -0.00107 -0.00015
S3 0.00074 0.00235 0.00023
S4 0.00162 0.00092 -0.00048
S5 -0.00003 -0.00062 0.00093
S6 -0.00159 0.00138 -0.00214
S7 0.00026 0.00041 -0.00136
S8 -0.00044 -0.00148 0.00160
S9 -0.00173 -0.00012 -0.00178
S10 0.00069 0.00189 -0.00178
S11 0.00017 -0.00151 -0.00090
S12 -0.00159 -0.00055 0.00224
S13 0.01171 0.10151 0.03349
S14 -0.00049 -0.00131 -0.00140
S15 -0.00471 0.00032 -0.01112
S16 -0.00084 0.00030 0.00193
S17 0.00065 0.00024 0.00120
S18 -0.00113 -0.00071 0.00477
S19 -0.00032 -0.00040 -0.00249
S20 0.00166 -0.00044 0.00022
S21 -0.00089 -0.00195 -0.00030
S22 -0.00288 -0.00148 0.00294
S23 0.00327 -0.00789 -0.00667
S24 0.00023 -0.00217 0.00096
S25 0.00040 0.00035 0.00059
S26 -0.00077 -0.00063 -0.00167
S27 -0.00037 0.00120 0.00001
S28 0.00107 -0.00065 -0.00682
S29 0.00115 0.00088 -0.00010
S30 -0.00225 -0.00543 0.00196
S31 0.00199 -0.00240 -0.00146
S32 -0.00037 0.00138 0.00107
S33 -0.00468 -0.00079 -0.00369
S34 0.00012 0.00042 0.00101
S35 0.00016 0.00025 -0.00154
S36 -0.00103 -0.00100 -0.00025
K1 0.00008 0.00059 0.00039
K2 0.00062 -0.00064 -0.00033
K3 0.00091 -0.00014 0.00062
K4 0.00001 0.00077 0.00160
As1 0.00056 -0.00035 0.00084
As2 0.00003 -0.00261 -0.00083
As3 0.00002 0.00119 -0.00089
As4 0.00048 -0.00142 0.00128
As5 0.00006 0.00071 -0.00018
As6 -0.00077 0.00203 -0.00159
As7 -0.00132 0.00086 -0.00106
As8 0.00096 -0.03774 -0.03454
As9 0.00147 -0.00001 0.00175
As10 0.00074 0.00035 -0.00296
As11 -0.00052 -0.00101 -0.00075
As12 -0.00089 -0.00036 0.00058
Rb1 0.00018 0.00034 0.00033
Rb2 -0.00102 -0.00066 0.00089
Rb3 0.00047 -0.00004 -0.00064
Rb4 -0.00042 0.00038 0.00089
Ag1 0.00131 0.00005 0.00104
Ag2 -0.00066 0.00014 0.00078
Hg1 -0.00316 -0.04575 0.02296
Hg2 -0.00037 0.00050 -0.00085

S13 moved by -0.00086 -0.00091 0.01495
S1 0.00101 0.00200 0.00045
S2 0.00037 -0.00094 0.00087
S3 0.00119 0.00215 0.00025
S4 0.00177 0.00149 -0.00069
S5 -0.00003 -0.00017 0.00135
S6 -0.00151 0.00177 -0.00284
S7 0.00028 0.00039 -0.00168
S8 -0.00065 -0.00104 0.00158
S9 -0.00200 0.00016 -0.00175
S10 0.00084 0.00282 -0.00079
S11 -0.00017 -0.00204 -0.00085
S12 -0.00166 0.00033 0.00264
S13 -0.00402 -0.02951 -0.19358
S14 -0.00045 -0.00205 -0.00024
S15 -0.00248 0.00640 0.00977
S16 -0.00123 0.00004 0.00244
S17 0.00066 0.00042 0.00336
S18 -0.00510 -0.00136 0.01016
S19 0.00010 0.00227 0.00125
S20 0.00236 0.00051 -0.00008
S21 -0.00085 -0.00276 -0.00026
S22 -0.00248 -0.00356 0.00741
S23 -0.00170 0.00426 -0.00324
S24 -0.00007 -0.00292 0.00201
S25 0.00041 0.00111 0.00013
S26 0.00033 -0.00012 0.00164
S27 -0.00060 0.00191 -0.00029
S28 0.00656 0.00608 0.00674
S29 0.00147 0.00038 0.00083
S30 -0.00148 -0.00062 0.00173
S31 0.00322 -0.00246 -0.00142
S32 -0.00089 0.00065 0.00140
S33 0.00087 0.00330 -0.00398
S34 -0.00013 0.00024 0.00064
S35 0.00034 0.00037 -0.00148
S36 -0.00098 -0.00047 -0.00033
K1 0.00004 0.00005 0.00112
K2 0.00067 -0.00035 0.00148
K3 0.00098 -0.00037 -0.00032
K4 0.00011 0.00044 -0.00064
As1 0.00063 -0.00094 0.00000
As2 -0.00035 -0.00362 -0.00015
As3 0.00020 0.00042 -0.00120
As4 0.00070 -0.00137 0.00258
As5 0.00012 0.00213 -0.00166
As6 -0.00215 0.00106 -0.00633
As7 -0.00275 -0.00073 -0.00145
As8 0.00930 0.04504 0.15301
As9 -0.00138 -0.00422 -0.00003
As10 0.00116 0.00061 -0.00114
As11 -0.00029 0.00007 -0.00093
As12 -0.00073 -0.00167 0.00107
Rb1 0.00014 0.00027 -0.00044
Rb2 -0.00144 -0.00099 0.00318
Rb3 0.00049 0.00078 -0.00251
Rb4 -0.00041 -0.00021 0.00168
Ag1 0.00111 -0.00023 0.00120
Ag2 -0.00084 0.00022 0.00042
Hg1 0.00140 -0.02658 0.01080
Hg2 0.00001 0.00117 -0.00290

S13 moved by 0.00086 0.00091 -0.01495
S1 0.00104 0.00228 0.00374
S2 0.00032 -0.00071 -0.00160
S3 0.00048 0.00154 -0.00040
S4 0.00161 0.00070 -0.00046
S5 0.00002 -0.00038 0.00029
S6 -0.00162 0.00151 -0.00058
S7 0.00035 0.00107 -0.00169
S8 -0.00048 -0.00093 0.00224
S9 -0.00156 0.00003 -0.00186
S10 0.00079 0.00176 -0.00224
S11 -0.00069 -0.00039 -0.00167
S12 -0.00163 -0.00118 0.00195
S13 0.00390 0.02446 0.18547
S14 -0.00063 -0.00191 -0.00384
S15 0.00511 -0.00893 -0.00371
S16 0.00069 0.00101 0.00007
S17 0.00083 -0.00045 0.00011
S18 0.00531 0.00080 -0.00555
S19 -0.00061 -0.00116 -0.00369
S20 0.00097 -0.00123 0.00042
S21 0.00029 -0.00051 -0.00148
S22 0.00167 0.00409 -0.00635
S23 0.00207 -0.00658 -0.00152
S24 0.00065 -0.00107 -0.00084
S25 0.00045 -0.00014 0.00155
S26 -0.00062 -0.00148 -0.00451
S27 -0.00061 0.00119 0.00010
S28 -0.00741 -0.00579 -0.00303
S29 0.00079 0.00177 -0.00138
S30 -0.00075 -0.00012 -0.00383
S31 0.00047 -0.00253 -0.00111
S32 0.00030 0.00186 0.00081
S33 -0.00364 -0.00265 -0.00029
S34 0.00014 0.00092 0.00094
S35 0.00005 0.00056 -0.00167
S36 -0.00085 0.00003 -0.00015
K1 -0.00001 -0.00063 0.00009
K2 0.00080 -0.00090 -0.00289
K3 0.00087 -0.00026 0.00167
K4 0.00020 0.00135 0.00329
As1 0.00063 -0.00045 0.00228
As2 0.00013 -0.00202 -0.00176
As3 0.00006 0.00004 -0.00086
As4 -0.00015 -0.00238 -0.00141
As5 -0.00025 0.00181 0.00221
As6 0.00232 0.00254 0.00456
As7 0.00006 0.00181 -0.00226
As8 -0.00919 -0.03667 -0.14652
As9 0.00079 0.00245 0.00332
As10 0.00057 -0.00068 -0.00083
As11 -0.00047 -0.00250 -0.00026
As12 -0.00078 0.00029 -0.00029
Rb1 0.00022 0.00007 0.00171
Rb2 -0.00055 0.00064 -0.00253
Rb3 0.00042 0.00039 0.00226
Rb4 -0.00034 -0.00028 -0.00042
Ag1 0.00144 -0.00029 0.00006
Ag2 -0.00047 -0.00033 0.00119
Hg1 -0.00178 0.02764 -0.00970
Hg2 -0.00170 0.00095 0.00279

S14 moved by 0.01500 -0.00004 -0.00003
S1 -0.00031 0.00235 0.00283
S2 0.00040 -0.00082 -0.00044
S3 0.00447 0.00970 0.00306
S4 0.00172 0.00109 -0.00061
S5 0.00001 -0.00030 0.00080
S6 -0.00156 0.00156 -0.00161
S7 0.00033 0.00075 -0.00167
S8 -0.00057 -0.00100 0.00191
S9 -0.00182 0.00015 -0.00185
S10 0.00090 0.00204 -0.00147
S11 -0.00770 -0.00524 0.01068
S12 -0.00182 -0.00030 0.00246
S13 0.00077 0.00047 0.00043
S14 -0.02708 -0.00786 -0.01702
S15 0.00155 -0.00143 0.00296
S16 0.00058 -0.00597 -0.00174
S17 0.00104 -0.00071 0.00330
S18 0.00005 -0.00026 0.00237
S19 -0.00024 0.00056 -0.00125
S20 0.00157 -0.00042 0.00000
S21 -0.00712 0.00424 -0.00822
S22 -0.00040 0.00025 0.00069
S23 0.00112 -0.00049 -0.00290
S24 0.00013 -0.00177 0.00079
S25 0.00043 0.00051 0.00089
S26 0.00018 -0.00092 -0.00146
S27 -0.00068 0.00159 -0.00008
S28 -0.00016 -0.00008 0.00222
S29 0.00115 0.00114 -0.00033
S30 -0.00112 -0.00031 -0.00098
S31 0.00185 -0.00247 -0.00134
S32 -0.00042 0.00149 0.00116
S33 -0.00072 0.00005 -0.00144
S34 0.00000 0.00061 0.00079
S35 0.00026 0.00050 -0.00158
S36 -0.00091 -0.00022 -0.00023
K1 -0.00033 -0.00051 0.00049
K2 0.00075 -0.00064 -0.00075
K3 0.00092 -0.00035 0.00073
K4 0.00093 0.00060 0.00147
As1 0.00051 -0.00067 0.00133
As2 -0.00009 -0.00269 -0.00099
As3 0.00011 0.00025 -0.00099
As4 0.00458 -0.00256 0.00014
As5 0.02528 0.00453 0.00771
As6 0.00009 0.00176 -0.00081
As7 -0.00058 0.00085 -0.00147
As8 -0.00108 0.00223 -0.00150
As9 -0.00104 -0.00059 0.00156
As10 0.00086 -0.00006 -0.00101
As11 -0.00027 -0.00132 -0.00060
As12 -0.00078 -0.00073 0.00032
Rb1 0.00115 0.00018 0.00067
Rb2 -0.00078 -0.00014 0.00020
Rb3 0.00430 0.00107 -0.00037
Rb4 -0.00038 -0.00029 0.00060
Ag1 0.00135 -0.00013 0.00040
Ag2 -0.00064 -0.00007 0.00082
Hg1 -0.00034 -0.00036 0.00072
Hg2 -0.00038 0.00115 0.00017

S14 moved by -0.01500 0.00004 0.00003
S1 0.00237 0.00191 0.00139
S2 0.00029 -0.00083 -0.00032
S3 -0.00279 -0.00607 -0.00329
S4 0.00166 0.00109 -0.00054
S5 -0.00002 -0.00026 0.00083
S6 -0.00157 0.00170 -0.00181
S7 0.00031 0.00071 -0.00170
S8 -0.00056 -0.00096 0.00191
S9 -0.00174 0.00005 -0.00176
S10 0.00073 0.00255 -0.00154
S11 0.00691 0.00288 -0.01320
S12 -0.00148 -0.00057 0.00211
S13 0.00048 0.00051 0.00024
S14 0.02573 0.00352 0.01197
S15 0.00121 -0.00135 0.00296
S16 -0.00110 0.00706 0.00418
S17 0.00046 0.00068 0.00020
S18 0.00004 -0.00031 0.00229
S19 -0.00026 0.00054 -0.00116
S20 0.00176 -0.00030 0.00032
S21 0.00650 -0.00742 0.00655
S22 -0.00028 0.00021 0.00053
S23 -0.00072 -0.00191 -0.00184
S24 0.00046 -0.00221 0.00037
S25 0.00042 0.00045 0.00080
S26 -0.00047 -0.00068 -0.00145
S27 -0.00053 0.00151 -0.00011
S28 -0.00090 0.00021 0.00142
S29 0.00112 0.00101 -0.00023
S30 -0.00111 -0.00035 -0.00109
S31 0.00185 -0.00252 -0.00118
S32 -0.00017 0.00102 0.00105
S33 -0.00210 0.00054 -0.00282
S34 0.00000 0.00056 0.00078
S35 0.00013 0.00043 -0.00158
S36 -0.00092 -0.00022 -0.00025
K1 0.00036 -0.00008 0.00070
K2 0.00072 -0.00060 -0.00068
K3 0.00093 -0.00027 0.00063
K4 -0.00062 0.00116 0.00122
As1 0.00075 -0.00072 0.00097
As2 -0.00015 -0.00293 -0.00093
As3 0.00015 0.00021 -0.00106
As4 -0.00405 -0.00121 0.00097
As5 -0.02525 -0.00035 -0.00609
As6 0.00003 0.00183 -0.00097
As7 -0.00212 0.00026 -0.00215
As8 0.00021 0.00220 -0.00152
As9 0.00047 -0.00113 0.00177
As10 0.00086 -0.00002 -0.00094
As11 -0.00049 -0.00111 -0.00058
As12 -0.00073 -0.00063 0.00046
Rb1 -0.00079 0.00016 0.00061
Rb2 -0.00122 -0.00022 0.00043
Rb3 -0.00328 0.00016 0.00009
Rb4 -0.00038 -0.00020 0.00065
Ag1 0.00121 -0.00039 0.00085
Ag2 -0.00066 -0.00004 0.00080
Hg1 -0.00033 -0.00024 0.00103
Hg2 -0.00132 0.00096 -0.00029

S14 moved by -0.00301 0.01469 0.00002
S1 0.00124 0.00272 0.00327
S2 0.00025 -0.00025 -0.00044
S3 0.00568 0.00541 0.00222
S4 0.00179 0.00153 -0.00076
S5 0.00002 0.00001 0.00059
S6 -0.00155 0.00162 -0.00104
S7 0.00041 0.00090 -0.00166
S8 -0.00060 -0.00080 0.00200
S9 -0.00189 0.00037 -0.00176
S10 0.00080 0.00220 -0.00150
S11 -0.00270 -0.00046 0.00857
S12 -0.00173 -0.00054 0.00240
S13 0.00049 -0.00020 0.00020
S14 -0.00095 -0.05208 -0.06743
S15 0.00170 -0.00180 0.00277
S16 -0.00371 0.00812 0.00560
S17 0.00065 -0.00041 0.00150
S18 -0.00015 -0.00046 0.00262
S19 -0.00027 0.00049 -0.00127
S20 0.00168 -0.00051 0.00025
S21 0.00641 -0.00489 0.01133
S22 -0.00028 0.00009 0.00087
S23 0.00081 -0.00073 -0.00267
S24 0.00015 -0.00142 0.00153
S25 0.00047 0.00097 0.00091
S26 -0.00068 -0.00014 -0.00177
S27 -0.00095 0.00224 -0.00028
S28 -0.00154 -0.00007 0.00122
S29 0.00116 0.00183 -0.00004
S30 -0.00110 -0.00005 -0.00108
S31 0.00204 -0.00237 -0.00135
S32 -0.00025 0.00127 0.00160
S33 -0.00141 -0.00021 -0.00295
S34 -0.00001 0.00076 0.00086
S35 0.00023 0.00074 -0.00151
S36 -0.00096 0.00004 -0.00019
K1 0.00005 -0.00130 0.00052
K2 0.00073 -0.00083 -0.00069
K3 0.00092 -0.00085 0.00052
K4 0.00000 0.00496 -0.00027
As1 0.00082 -0.00142 0.00091
As2 -0.00001 -0.00263 -0.00139
As3 0.00021 -0.00016 -0.00088
As4 -0.00106 -0.00502 0.00045
As5 -0.00306 0.03673 0.04108
As6 -0.00002 0.00207 -0.00117
As7 -0.00140 0.00064 -0.00261
As8 -0.00018 0.00395 -0.00197
As9 -0.00023 -0.00093 0.00152
As10 0.00086 -0.00042 -0.00103
As11 0.00002 -0.00181 -0.00078
As12 -0.00064 -0.00133 0.00025
Rb1 0.00007 0.00136 0.00134
Rb2 -0.00107 0.00065 -0.00011
Rb3 0.00013 0.00275 -0.00018
Rb4 -0.00035 -0.00084 0.00068
Ag1 0.00135 -0.00034 0.00019
Ag2 -0.00073 -0.00056 0.00093
Hg1 -0.00032 -0.00015 0.00083
Hg2 -0.00132 0.00155 -0.00072

S14 moved by 0.00301 -0.01469 -0.00002
S1 0.00081 0.00155 0.00097
S2 0.00044 -0.00140 -0.00031
S3 -0.00407 -0.00170 -0.00243
S4 0.00159 0.00065 -0.00038
S5 -0.00004 -0.00057 0.00105
S6 -0.00159 0.00165 -0.00238
S7 0.00023 0.00055 -0.00171
S8 -0.00053 -0.00117 0.00182
S9 -0.00168 -0.00017 -0.00186
S10 0.00083 0.00240 -0.00150
S11 0.00188 -0.00191 -0.01116
S12 -0.00156 -0.00032 0.00217
S13 0.00076 0.00117 0.00047
S14 0.00014 0.04737 0.06405
S15 0.00106 -0.00099 0.00315
S16 0.00328 -0.00709 -0.00324
S17 0.00084 0.00038 0.00197
S18 0.00024 -0.00011 0.00204
S19 -0.00023 0.00062 -0.00114
S20 0.00165 -0.00021 0.00007
S21 -0.00708 0.00170 -0.01321
S22 -0.00041 0.00037 0.00035
S23 -0.00041 -0.00167 -0.00207
S24 0.00044 -0.00256 -0.00036
S25 0.00039 -0.00001 0.00078
S26 0.00038 -0.00146 -0.00114
S27 -0.00025 0.00085 0.00009
S28 0.00048 0.00019 0.00242
S29 0.00111 0.00032 -0.00051
S30 -0.00113 -0.00060 -0.00099
S31 0.00167 -0.00263 -0.00118
S32 -0.00034 0.00125 0.00060
S33 -0.00141 0.00080 -0.00130
S34 0.00001 0.00040 0.00071
S35 0.00017 0.00019 -0.00165
S36 -0.00087 -0.00047 -0.00029
K1 -0.00002 0.00072 0.00067
K2 0.00074 -0.00041 -0.00073
K3 0.00093 0.00023 0.00085
K4 0.00031 -0.00275 0.00287
As1 0.00043 0.00002 0.00140
As2 -0.00022 -0.00299 -0.00052
As3 0.00004 0.00062 -0.00117
As4 0.00163 0.00126 0.00069
As5 0.00277 -0.03237 -0.04080
As6 0.00014 0.00152 -0.00060
As7 -0.00131 0.00046 -0.00103
As8 -0.00069 0.00049 -0.00105
As9 -0.00034 -0.00079 0.00181
As10 0.00086 0.00034 -0.00093
As11 -0.00077 -0.00061 -0.00041
As12 -0.00087 -0.00004 0.00053
Rb1 0.00028 -0.00121 -0.00001
Rb2 -0.00093 -0.00101 0.00074
Rb3 0.00073 -0.00157 -0.00002
Rb4 -0.00040 0.00035 0.00057
Ag1 0.00120 -0.00017 0.00107
Ag2 -0.00057 0.00045 0.00069
Hg1 -0.00036 -0.00045 0.00092
Hg2 -0.00039 0.00056 0.00058

S14 moved by -0.00086 -0.00091 0.01495
S1 0.00119 0.00296 0.00427
S2 0.00045 -0.00062 -0.00223
S3 0.00208 0.00423 -0.00321
S4 0.00186 0.00101 -0.00080
S5 -0.00002 -0.00041 0.00105
S6 -0.00151 0.00125 -0.00035
S7 0.00032 0.00080 -0.00144
S8 -0.00045 -0.00089 0.00201
S9 -0.00214 0.00083 -0.00239
S10 0.00080 0.00137 -0.00145
S11 0.01177 0.01031 0.00435
S12 -0.00190 -0.00004 0.00285
S13 0.00052 -0.00014 0.00209
S14 -0.01323 -0.06559 -0.21484
S15 0.00104 -0.00238 0.00329
S16 -0.00109 0.00363 -0.00101
S17 0.00158 -0.00142 0.00678
S18 -0.00057 -0.00034 0.00408
S19 -0.00012 0.00045 -0.00116
S20 0.00139 -0.00056 0.00006
S21 -0.00841 0.00958 0.00542
S22 -0.00029 0.00042 0.00198
S23 -0.00054 -0.00137 -0.00174
S24 0.00029 0.00010 0.00205
S25 0.00045 0.00056 0.00120
S26 -0.00040 -0.00018 -0.00367
S27 -0.00094 0.00174 -0.00024
S28 0.00007 -0.00073 0.00219
S29 0.00079 0.00214 -0.00092
S30 -0.00107 -0.00007 -0.00011
S31 0.00234 -0.00179 -0.00153
S32 -0.00032 0.00189 0.00278
S33 -0.00072 0.00035 -0.00161
S34 0.00009 0.00078 0.00099
S35 0.00045 0.00097 -0.00205
S36 -0.00095 -0.00017 -0.00011
K1 -0.00002 -0.00133 -0.00001
K2 0.00072 -0.00067 -0.00149
K3 0.00086 -0.00074 0.00125
K4 0.00039 -0.00262 0.00369
As1 0.00071 -0.00178 0.00392
As2 0.00013 -0.00180 -0.00147
As3 -0.00009 0.00016 -0.00107
As4 -0.00044 -0.00533 -0.00036
As5 0.00734 0.04280 0.19598
As6 0.00014 0.00154 -0.00248
As7 -0.00003 0.00163 -0.00398
As8 -0.00047 0.00220 -0.00334
As9 -0.00034 -0.00048 0.00415
As10 0.00081 -0.00036 -0.00171
As11 0.00021 -0.00291 -0.00094
As12 -0.00068 -0.00070 -0.00008
Rb1 0.00006 0.00249 0.00180
Rb2 -0.00113 0.00005 -0.00155
Rb3 0.00010 0.00037 0.00330
Rb4 -0.00035 -0.00056 0.00013
Ag1 0.00143 -0.00038 -0.00009
Ag2 -0.00053 -0.00050 0.00111
Hg1 -0.00012 0.00020 -0.00117
Hg2 -0.00146 0.00001 -0.00221

S14 moved by 0.00086 0.00091 -0.01495
S1 0.00086 0.00131 -0.00006
S2 0.00024 -0.00105 0.00149
S3 -0.00041 -0.00054 0.00310
S4 0.00152 0.00116 -0.00034
S5 0.00001 -0.00015 0.00058
S6 -0.00163 0.00202 -0.00307
S7 0.00031 0.00065 -0.00194
S8 -0.00068 -0.00108 0.00180
S9 -0.00140 -0.00065 -0.00121
S10 0.00083 0.00321 -0.00156
S11 -0.01295 -0.01301 -0.00688
S12 -0.00140 -0.00082 0.00173
S13 0.00074 0.00113 -0.00142
S14 0.01313 0.06693 0.22366
S15 0.00172 -0.00038 0.00263
S16 0.00061 -0.00257 0.00351
S17 -0.00007 0.00138 -0.00328
S18 0.00066 -0.00023 0.00056
S19 -0.00038 0.00066 -0.00125
S20 0.00193 -0.00015 0.00025
S21 0.00803 -0.01311 -0.00727
S22 -0.00039 0.00004 -0.00078
S23 0.00095 -0.00102 -0.00302
S24 0.00030 -0.00408 -0.00090
S25 0.00040 0.00039 0.00048
S26 0.00012 -0.00145 0.00079
S27 -0.00025 0.00134 0.00006
S28 -0.00113 0.00087 0.00144
S29 0.00147 0.00000 0.00035
S30 -0.00116 -0.00060 -0.00196
S31 0.00136 -0.00320 -0.00100
S32 -0.00028 0.00063 -0.00057
S33 -0.00210 0.00023 -0.00264
S34 -0.00009 0.00038 0.00058
S35 -0.00007 -0.00005 -0.00109
S36 -0.00088 -0.00026 -0.00038
K1 0.00005 0.00076 0.00121
K2 0.00075 -0.00057 0.00007
K3 0.00099 0.00013 0.00012
K4 -0.00009 0.00447 -0.00100
As1 0.00054 0.00044 -0.00166
As2 -0.00036 -0.00382 -0.00044
As3 0.00034 0.00031 -0.00098
As4 0.00100 0.00162 0.00150
As5 -0.00836 -0.04363 -0.20839
As6 -0.00002 0.00204 0.00070
As7 -0.00265 -0.00054 0.00035
As8 -0.00040 0.00221 0.00034
As9 -0.00023 -0.00124 -0.00085
As10 0.00092 0.00028 -0.00024
As11 -0.00097 0.00050 -0.00024
As12 -0.00083 -0.00065 0.00085
Rb1 0.00029 -0.00221 -0.00050
Rb2 -0.00087 -0.00041 0.00221
Rb3 0.00080 0.00078 -0.00350
Rb4 -0.00040 0.00008 0.00112
Ag1 0.00112 -0.00013 0.00135
Ag2 -0.00077 0.00040 0.00051
Hg1 -0.00055 -0.00081 0.00293
Hg2 -0.00024 0.00210 0.00209

S15 moved by 0.01500 -0.00004 -0.00003
S1 0.00092 0.00217 0.00181
S2 0.00034 -0.00089 -0.00052
S3 0.00191 0.00107 -0.00012
S4 0.00154 0.00102 -0.00044
S5 -0.00001 -0.00024 0.00083
S6 -0.00159 0.00166 -0.00173
S7 0.00044 0.00066 -0.00172
S8 -0.00067 -0.00082 0.00188
S9 -0.00175 -0.00005 -0.00184
S10 0.00075 0.00240 -0.00148
S11 0.00031 -0.00066 -0.00220
S12 -0.00163 -0.00042 0.00228
S13 -0.00442 0.00568 -0.00345
S14 -0.00037 -0.00161 -0.00235
S15 -0.09546 0.04378 -0.04165
S16 -0.00036 0.00080 0.00134
S17 0.00075 -0.00003 0.00171
S18 -0.00015 -0.00006 0.00190
S19 -0.00012 0.00075 -0.00107
S20 0.00165 -0.00036 0.00012
S21 -0.00099 -0.00169 -0.00095
S22 -0.00031 0.00040 0.00028
S23 0.01974 0.00397 0.01139
S24 0.00030 -0.00200 0.00038
S25 0.00056 0.00006 0.00055
S26 0.00411 0.00412 0.00273
S27 -0.00016 0.00093 0.00011
S28 0.02323 -0.00314 -0.00031
S29 0.00130 0.00115 -0.00024
S30 -0.00103 0.00076 -0.00227
S31 0.00185 -0.00259 -0.00127
S32 -0.00034 0.00133 0.00107
S33 -0.00446 0.00022 -0.00457
S34 -0.00015 0.00049 0.00070
S35 0.00018 0.00029 -0.00168
S36 -0.00078 -0.00002 -0.00031
K1 0.00007 -0.00004 0.00055
K2 0.00046 -0.00165 -0.00061
K3 0.00108 -0.00058 0.00041
K4 -0.00097 0.00117 0.00233
As1 0.00063 -0.00046 0.00110
As2 -0.00009 -0.00297 -0.00098
As3 0.00016 0.00012 -0.00103
As4 -0.00005 -0.00194 0.00149
As5 0.00023 0.00126 0.00049
As6 -0.00008 0.00186 -0.00080
As7 -0.00139 0.00053 -0.00184
As8 0.05850 -0.05351 0.02426
As9 -0.00236 -0.00358 0.01293
As10 0.00112 0.00053 -0.00119
As11 -0.00044 -0.00123 -0.00059
As12 -0.00098 0.00007 0.00072
Rb1 0.00019 0.00017 0.00065
Rb2 -0.00096 0.00039 0.00043
Rb3 0.00077 0.00077 -0.00002
Rb4 -0.00033 0.00004 0.00038
Ag1 0.00125 -0.00024 0.00068
Ag2 -0.00064 -0.00016 0.00085
Hg1 -0.00042 -0.00075 0.00077
Hg2 -0.00088 0.00112 0.00007

S15 moved by -0.01500 0.00004 0.00003
S1 0.00113 0.00210 0.00241
S2 0.00035 -0.00076 -0.00022
S3 -0.00026 0.00263 -0.00003
S4 0.00185 0.00117 -0.00070
S5 0.00000 -0.00032 0.00081
S6 -0.00155 0.00162 -0.00170
S7 0.00019 0.00080 -0.00165
S8 -0.00046 -0.00114 0.00194
S9 -0.00180 0.00024 -0.00177
S10 0.00087 0.00220 -0.00152
S11 -0.00119 -0.00177 -0.00031
S12 -0.00167 -0.00044 0.00229
S13 0.00575 -0.00463 0.00420
S14 -0.00071 -0.00234 -0.00173
S15 0.09604 -0.04297 0.04764
S16 -0.00013 0.00029 0.00113
S17 0.00073 0.00001 0.00176
S18 0.00024 -0.00052 0.00275
S19 -0.00037 0.00036 -0.00134
S20 0.00168 -0.00035 0.00020
S21 0.00043 -0.00157 -0.00078
S22 -0.00037 0.00005 0.00095
S23 -0.01975 -0.00677 -0.01677
S24 0.00029 -0.00200 0.00078
S25 0.00028 0.00092 0.00115
S26 -0.00435 -0.00571 -0.00560
S27 -0.00104 0.00217 -0.00029
S28 -0.02376 0.00301 0.00405
S29 0.00096 0.00100 -0.00031
S30 -0.00120 -0.00142 0.00018
S31 0.00185 -0.00240 -0.00126
S32 -0.00025 0.00118 0.00113
S33 0.00156 0.00035 0.00020
S34 0.00015 0.00068 0.00088
S35 0.00021 0.00064 -0.00146
S36 -0.00105 -0.00041 -0.00017
K1 -0.00004 -0.00055 0.00064
K2 0.00102 0.00041 -0.00079
K3 0.00077 -0.00003 0.00096
K4 0.00128 0.00062 0.00033
As1 0.00063 -0.00092 0.00118
As2 -0.00015 -0.00266 -0.00093
As3 0.00009 0.00035 -0.00103
As4 0.00060 -0.00180 -0.00035
As5 -0.00035 0.00267 0.00005
As6 0.00019 0.00173 -0.00098
As7 -0.00131 0.00057 -0.00180
As8 -0.05729 0.05493 -0.02688
As9 0.00171 0.00184 -0.00953
As10 0.00060 -0.00061 -0.00076
As11 -0.00032 -0.00119 -0.00059
As12 -0.00052 -0.00144 0.00003
Rb1 0.00018 0.00016 0.00062
Rb2 -0.00104 -0.00075 0.00023
Rb3 0.00013 0.00040 -0.00020
Rb4 -0.00042 -0.00052 0.00087
Ag1 0.00130 -0.00027 0.00058
Ag2 -0.00067 0.00005 0.00076
Hg1 -0.00024 0.00017 0.00096
Hg2 -0.00080 0.00099 -0.00019

S15 moved by -0.00301 0.01469 0.00002
S1 0.00114 0.00224 0.00284
S2 0.00037 -0.00056 -0.00032
S3 -0.00069 0.00285 -0.00003
S4 0.00182 0.00136 -0.00075
S5 -0.00002 -0.00009 0.00093
S6 -0.00152 0.00171 -0.00149
S7 0.00023 0.00075 -0.00140
S8 -0.00054 -0.00109 0.00202
S9 -0.00194 0.00033 -0.00191
S10 0.00087 0.00229 -0.00145
S11 -0.00038 -0.00066 -0.00114
S12 -0.00168 -0.00043 0.00232
S13 0.00420 -0.00175 0.00871
S14 -0.00062 -0.00246 -0.00299
S15 0.06029 -0.11037 -0.02692
S16 -0.00013 0.00030 0.00141
S17 0.00072 -0.00010 0.00178
S18 0.00020 -0.00058 0.00270
S19 -0.00039 0.00048 -0.00125
S20 0.00169 -0.00036 0.00020
S21 -0.00007 -0.00190 -0.00066
S22 -0.00023 -0.00013 0.00151
S23 0.00452 0.03481 0.04300
S24 0.00017 -0.00225 0.00085
S25 0.00066 0.00048 0.00086
S26 0.00527 -0.00023 0.00217
S27 -0.00118 0.00229 -0.00017
S28 -0.01126 -0.01030 0.00570
S29 0.00145 0.00120 0.00020
S30 -0.00118 0.00021 -0.00224
S31 0.00217 -0.00254 -0.00125
S32 -0.00057 0.00102 0.00112
S33 -0.00060 0.00239 -0.00045
S34 -0.00019 0.00051 0.00060
S35 0.00032 0.00074 -0.00163
S36 -0.00088 0.00015 -0.00025
K1 -0.00005 -0.00080 0.00064
K2 0.00011 0.00089 -0.00150
K3 0.00110 -0.00077 0.00011
K4 0.00020 0.00162 0.00073
As1 0.00066 -0.00123 0.00121
As2 -0.00010 -0.00287 -0.00114
As3 0.00026 0.00002 -0.00112
As4 0.00073 -0.00250 -0.00079
As5 0.00109 0.00331 -0.00007
As6 -0.00027 0.00189 -0.00115
As7 -0.00131 0.00050 -0.00193
As8 -0.06034 0.08079 -0.03735
As9 -0.00558 -0.00021 0.00838
As10 0.00202 -0.00037 -0.00154
As11 -0.00033 -0.00093 -0.00067
As12 -0.00061 -0.00141 0.00060
Rb1 0.00022 -0.00007 0.00084
Rb2 -0.00090 -0.00003 -0.00002
Rb3 0.00063 0.00119 0.00039
Rb4 -0.00045 -0.00084 0.00077
Ag1 0.00131 -0.00033 0.00039
Ag2 -0.00069 -0.00027 0.00081
Hg1 0.00094 0.00066 0.00014
Hg2 -0.00067 0.00146 -0.00038

S15 moved by 0.00301 -0.01469 -0.00002
S1 0.00092 0.00203 0.00137
S2 0.00032 -0.00109 -0.00042
S3 0.00236 0.00084 -0.00014
S4 0.00156 0.00082 -0.00039
S5 0.00001 -0.00047 0.00071
S6 -0.00162 0.00157 -0.00194
S7 0.00040 0.00070 -0.00197
S8 -0.00059 -0.00088 0.00180
S9 -0.00162 -0.00014 -0.00170
S10 0.00076 0.00230 -0.00155
S11 -0.00048 -0.00177 -0.00138
S12 -0.00162 -0.00043 0.00225
S13 -0.00299 0.00257 -0.00805
S14 -0.00046 -0.00149 -0.00110
S15 -0.06232 0.11164 0.03120
S16 -0.00035 0.00080 0.00105
S17 0.00076 0.00008 0.00170
S18 -0.00010 0.00001 0.00195
S19 -0.00011 0.00063 -0.00117
S20 0.00164 -0.00035 0.00012
S21 -0.00049 -0.00135 -0.00109
S22 -0.00047 0.00058 -0.00028
S23 -0.00384 -0.03726 -0.04665
S24 0.00041 -0.00175 0.00031
S25 0.00019 0.00049 0.00084
S26 -0.00550 -0.00133 -0.00499
S27 -0.00002 0.00081 -0.00001
S28 0.01045 0.01064 -0.00209
S29 0.00081 0.00095 -0.00075
S30 -0.00105 -0.00090 0.00019
S31 0.00153 -0.00246 -0.00128
S32 -0.00002 0.00149 0.00108
S33 -0.00226 -0.00179 -0.00383
S34 0.00020 0.00065 0.00098
S35 0.00007 0.00019 -0.00152
S36 -0.00096 -0.00059 -0.00023
K1 0.00008 0.00022 0.00056
K2 0.00132 -0.00210 0.00006
K3 0.00075 0.00016 0.00125
K4 0.00012 0.00017 0.00193
As1 0.00060 -0.00016 0.00107
As2 -0.00014 -0.00276 -0.00077
As3 -0.00001 0.00045 -0.00094
As4 -0.00018 -0.00125 0.00195
As5 -0.00124 0.00060 0.00065
As6 0.00037 0.00170 -0.00063
As7 -0.00140 0.00059 -0.00172
As8 0.06385 -0.08031 0.03481
As9 0.00496 -0.00168 -0.00495
As10 -0.00030 0.00028 -0.00044
As11 -0.00043 -0.00148 -0.00052
As12 -0.00089 0.00004 0.00016
Rb1 0.00014 0.00040 0.00043
Rb2 -0.00110 -0.00033 0.00068
Rb3 0.00028 -0.00003 -0.00062
Rb4 -0.00031 0.00034 0.00048
Ag1 0.00124 -0.00018 0.00087
Ag2 -0.00061 0.00016 0.00081
Hg1 -0.00158 -0.00122 0.00157
Hg2 -0.00101 0.00066 0.00025

S15 moved by -0.00086 -0.00091 0.01495
S1 0.00098 0.00225 0.00155
S2 0.00038 -0.00090 -0.00023
S3 0.00160 0.00147 -0.00020
S4 0.00176 0.00119 -0.00072
S5 0.00004 -0.00031 0.00104
S6 -0.00158 0.00166 -0.00185
S7 0.00036 0.00069 -0.00172
S8 -0.00055 -0.00093 0.00178
S9 -0.00179 -0.00001 -0.00175
S10 0.00076 0.00237 -0.00138
S11 -0.00010 -0.00143 -0.00167
S12 -0.00163 -0.00036 0.00226
S13 -0.00703 0.01303 0.00708
S14 -0.00054 -0.00216 -0.00165
S15 -0.04175 -0.03877 -0.19490
S16 -0.00007 0.00099 0.00097
S17 0.00074 -0.00007 0.00198
S18 -0.00019 -0.00033 0.00280
S19 -0.00013 0.00064 -0.00103
S20 0.00170 -0.00025 0.00018
S21 -0.00041 -0.00151 -0.00089
S22 -0.00052 0.00022 0.00067
S23 0.01946 0.04499 0.16164
S24 0.00019 -0.00201 0.00079
S25 0.00079 0.00023 0.00060
S26 0.00313 0.00193 -0.00301
S27 -0.00022 0.00120 0.00028
S28 -0.00205 0.00404 -0.00499
S29 0.00132 0.00116 0.00006
S30 -0.00158 -0.00224 0.00174
S31 0.00197 -0.00253 -0.00132
S32 -0.00042 0.00118 0.00120
S33 -0.00385 -0.00005 0.00130
S34 0.00031 0.00065 0.00125
S35 0.00018 0.00038 -0.00177
S36 -0.00111 -0.00080 -0.00012
K1 0.00007 -0.00012 0.00073
K2 0.00158 -0.00201 0.00103
K3 0.00105 -0.00058 0.00022
K4 -0.00001 0.00079 0.00182
As1 0.00062 -0.00061 0.00092
As2 -0.00011 -0.00298 -0.00086
As3 -0.00004 0.00046 -0.00108
As4 -0.00002 -0.00182 0.00168
As5 -0.00150 0.00048 0.00181
As6 0.00015 0.00195 -0.00120
As7 -0.00138 0.00050 -0.00217
As8 0.02304 -0.03171 0.01768
As9 0.01077 0.01072 0.00743
As10 -0.00057 0.00018 -0.00172
As11 -0.00031 -0.00113 -0.00075
As12 -0.00137 -0.00018 0.00078
Rb1 0.00016 0.00024 0.00045
Rb2 -0.00150 -0.00116 0.00020
Rb3 0.00044 0.00085 0.00025
Rb4 -0.00022 0.00001 0.00080
Ag1 0.00122 -0.00026 0.00077
Ag2 -0.00071 -0.00012 0.00073
Hg1 -0.00067 -0.00026 0.00084
Hg2 -0.00083 0.00116 -0.00034

S15 moved by 0.00086 0.00091 -0.01495
S1 0.00107 0.00202 0.00268
S2 0.00031 -0.00075 -0.00052
S3 0.00005 0.00224 0.00004
S4 0.00162 0.00100 -0.00043
S5 -0.00006 -0.00025 0.00059
S6 -0.00156 0.00161 -0.00157
S7 0.00028 0.00077 -0.00165
S8 -0.00058 -0.00104 0.00204
S9 -0.00177 0.00020 -0.00186
S10 0.00087 0.00222 -0.00163
S11 -0.00076 -0.00099 -0.00086
S12 -0.00167 -0.00050 0.00231
S13 0.00831 -0.01215 -0.00655
S14 -0.00053 -0.00178 -0.00245
S15 0.04247 0.03067 0.19094
S16 -0.00041 0.00012 0.00150
S17 0.00075 0.00005 0.00149
S18 0.00027 -0.00024 0.00184
S19 -0.00036 0.00047 -0.00138
S20 0.00163 -0.00047 0.00014
S21 -0.00015 -0.00174 -0.00084
S22 -0.00018 0.00024 0.00054
S23 -0.01691 -0.04239 -0.15615
S24 0.00039 -0.00199 0.00037
S25 0.00007 0.00073 0.00109
S26 -0.00345 -0.00359 0.00018
S27 -0.00098 0.00189 -0.00046
S28 0.00085 -0.00390 0.00864
S29 0.00095 0.00099 -0.00062
S30 -0.00062 0.00163 -0.00387
S31 0.00173 -0.00247 -0.00121
S32 -0.00017 0.00133 0.00100
S33 0.00097 0.00060 -0.00546
S34 -0.00032 0.00051 0.00032
S35 0.00021 0.00055 -0.00139
S36 -0.00072 0.00038 -0.00037
K1 -0.00004 -0.00046 0.00046
K2 -0.00016 0.00082 -0.00251
K3 0.00079 -0.00003 0.00115
K4 0.00033 0.00100 0.00086
As1 0.00064 -0.00078 0.00137
As2 -0.00012 -0.00264 -0.00105
As3 0.00030 0.00000 -0.00097
As4 0.00057 -0.00194 -0.00054
As5 0.00132 0.00338 -0.00121
As6 -0.00003 0.00165 -0.00057
As7 -0.00133 0.00060 -0.00146
As8 -0.02393 0.03614 -0.02085
As9 -0.01122 -0.01206 -0.00422
As10 0.00233 -0.00025 -0.00023
As11 -0.00044 -0.00129 -0.00043
As12 -0.00015 -0.00118 -0.00001
Rb1 0.00020 0.00009 0.00083
Rb2 -0.00049 0.00081 0.00044
Rb3 0.00047 0.00030 -0.00043
Rb4 -0.00053 -0.00049 0.00046
Ag1 0.00133 -0.00026 0.00049
Ag2 -0.00060 0.00001 0.00089
Hg1 0.00000 -0.00033 0.00088
Hg2 -0.00086 0.00096 0.00023

S16 moved by 0.01500 -0.00004 -0.00003
S1 -0.00258 0.00005 0.01094
S2 0.00052 -0.00148 -0.00021
S3 0.02566 -0.00147 -0.00063
S4 0.00217 0.00140 -0.00081
S5 0.00003 -0.00029 0.00094
S6 -0.00222 0.00210 -0.00154
S7 0.00032 0.00070 -0.00166
S8 -0.00059 -0.00089 0.00192
S9 -0.00141 0.00000 -0.00120
S10 0.00085 0.00230 -0.00145
S11 -0.00237 0.00023 0.00239
S12 -0.00166 -0.00049 0.00229
S13 0.00108 0.00119 -0.00058
S14 0.00032 -0.00541 -0.00305
S15 0.00126 -0.00128 0.00312
S16 -0.10823 -0.03710 0.01509
S17 0.00073 -0.00016 0.00192
S18 0.00019 -0.00034 0.00208
S19 -0.00016 0.00046 -0.00116
S20 0.00154 -0.00045 0.00020
S21 0.01552 0.00585 0.01819
S22 -0.00027 0.00028 0.00052
S23 0.00007 -0.00111 -0.00253
S24 0.00025 -0.00200 0.00054
S25 0.00040 0.00018 0.00122
S26 -0.00008 -0.00066 -0.00123
S27 -0.00119 0.00158 0.00014
S28 0.00019 0.00055 0.00115
S29 0.00115 0.00112 -0.00029
S30 -0.00111 -0.00011 -0.00118
S31 0.00182 -0.00252 -0.00125
S32 -0.00025 0.00126 0.00108
S33 -0.00188 0.00048 -0.00193
S34 -0.00002 0.00058 0.00080
S35 0.00029 0.00065 -0.00170
S36 -0.00092 -0.00013 -0.00022
K1 0.00388 -0.00671 -0.00079
K2 0.00072 -0.00076 -0.00068
K3 0.00092 -0.00037 0.00067
K4 0.00013 0.00088 0.00125
As1 0.00037 0.00041 0.00143
As2 -0.00013 -0.00283 -0.00121
As3 0.00014 0.00019 -0.00115
As4 0.06635 0.04378 -0.03537
As5 0.00002 0.00231 -0.00894
As6 0.00008 0.00182 -0.00070
As7 -0.00126 0.00082 -0.00175
As8 -0.00093 0.00184 -0.00075
As9 -0.00020 -0.00104 0.00119
As10 0.00086 -0.00017 -0.00083
As11 -0.00037 -0.00126 -0.00061
As12 -0.00088 -0.00046 -0.00053
Rb1 0.00041 0.00006 0.00077
Rb2 0.00123 -0.00178 0.00324
Rb3 -0.00004 -0.00035 -0.00058
Rb4 -0.00040 -0.00048 0.00051
Ag1 0.00158 -0.00123 0.00077
Ag2 -0.00071 0.00004 0.00074
Hg1 -0.00042 -0.00075 0.00138
Hg2 -0.00080 0.00099 0.00004

S16 moved by -0.01500 0.00004 0.00003
S1 0.00460 0.00431 -0.00670
S2 0.00017 -0.00018 -0.00052
S3 -0.02452 0.00505 0.00067
S4 0.00120 0.00078 -0.00034
S5 -0.00004 -0.00027 0.00071
S6 -0.00092 0.00118 -0.00184
S7 0.00031 0.00075 -0.00171
S8 -0.00054 -0.00107 0.00190
S9 -0.00213 0.00018 -0.00240
S10 0.00077 0.00229 -0.00156
S11 0.00145 -0.00273 -0.00506
S12 -0.00163 -0.00038 0.00228
S13 0.00018 -0.00020 0.00122
S14 -0.00139 0.00144 -0.00102
S15 0.00148 -0.00147 0.00279
S16 0.11182 0.04198 -0.01264
S17 0.00075 0.00013 0.00156
S18 -0.00010 -0.00023 0.00256
S19 -0.00033 0.00064 -0.00125
S20 0.00178 -0.00027 0.00012
S21 -0.01630 -0.00952 -0.02062
S22 -0.00042 0.00018 0.00069
S23 0.00033 -0.00130 -0.00222
S24 0.00034 -0.00200 0.00062
S25 0.00046 0.00079 0.00046
S26 -0.00021 -0.00094 -0.00167
S27 -0.00001 0.00151 -0.00033
S28 -0.00119 -0.00039 0.00246
S29 0.00111 0.00103 -0.00026
S30 -0.00112 -0.00054 -0.00089
S31 0.00188 -0.00248 -0.00127
S32 -0.00034 0.00125 0.00113
S33 -0.00095 0.00011 -0.00231
S34 0.00001 0.00058 0.00078
S35 0.00010 0.00027 -0.00145
S36 -0.00091 -0.00030 -0.00026
K1 -0.00379 0.00596 0.00196
K2 0.00075 -0.00049 -0.00074
K3 0.00093 -0.00025 0.00069
K4 0.00017 0.00091 0.00142
As1 0.00088 -0.00179 0.00085
As2 -0.00010 -0.00278 -0.00072
As3 0.00011 0.00028 -0.00091
As4 -0.06919 -0.05068 0.03732
As5 -0.00011 0.00167 0.00943
As6 0.00004 0.00178 -0.00107
As7 -0.00144 0.00029 -0.00188
As8 0.00006 0.00256 -0.00218
As9 -0.00036 -0.00070 0.00211
As10 0.00087 0.00008 -0.00112
As11 -0.00039 -0.00116 -0.00058
As12 -0.00063 -0.00090 0.00131
Rb1 -0.00004 0.00028 0.00049
Rb2 -0.00324 0.00147 -0.00268
Rb3 0.00094 0.00151 0.00036
Rb4 -0.00035 -0.00003 0.00075
Ag1 0.00096 0.00066 0.00044
Ag2 -0.00060 -0.00015 0.00087
Hg1 -0.00026 0.00013 0.00040
Hg2 -0.00088 0.00112 -0.00015

S16 moved by -0.00301 0.01469 0.00002
S1 -0.00032 0.00227 0.00721
S2 0.00019 -0.00053 -0.00117
S3 -0.00531 -0.01112 0.00383
S4 0.00202 0.00136 -0.00073
S5 -0.00005 -0.00022 0.00047
S6 -0.00169 0.00168 -0.00180
S7 0.00033 0.00080 -0.00168
S8 -0.00058 -0.00100 0.00193
S9 -0.00152 0.00041 -0.00181
S10 0.00078 0.00220 -0.00157
S11 0.00102 0.00020 -0.00294
S12 -0.00168 -0.00041 0.00232
S13 0.00101 0.00069 0.00008
S14 -0.00710 0.00503 0.00127
S15 0.00165 -0.00160 0.00335
S16 -0.01688 -0.08205 -0.03911
S17 0.00068 -0.00014 0.00196
S18 -0.00002 -0.00026 0.00243
S19 -0.00022 0.00041 -0.00119
S20 0.00162 -0.00036 0.00016
S21 0.00029 0.03002 0.03535
S22 -0.00022 0.00028 0.00077
S23 0.00030 -0.00082 -0.00265
S24 0.00032 -0.00173 0.00075
S25 0.00050 0.00064 0.00138
S26 -0.00021 -0.00035 -0.00165
S27 -0.00066 0.00269 -0.00009
S28 -0.00040 0.00013 0.00165
S29 0.00110 0.00146 -0.00051
S30 -0.00112 -0.00011 -0.00093
S31 0.00196 -0.00233 -0.00132
S32 -0.00025 0.00157 0.00149
S33 -0.00124 0.00002 -0.00234
S34 -0.00002 0.00061 0.00079
S35 0.00031 -0.00004 -0.00110
S36 -0.00091 -0.00018 -0.00025
K1 -0.00767 0.00982 0.00247
K2 0.00073 -0.00080 -0.00088
K3 0.00095 -0.00056 0.00086
K4 0.00011 -0.00005 0.00168
As1 0.00018 -0.00054 0.00144
As2 -0.00007 -0.00282 -0.00079
As3 0.00009 0.00019 -0.00082
As4 0.03168 0.04259 -0.02254
As5 0.00689 0.00116 0.01778
As6 -0.00001 0.00178 -0.00101
As7 -0.00132 0.00074 -0.00203
As8 -0.00099 0.00274 -0.00208
As9 -0.00040 -0.00115 0.00190
As10 0.00091 -0.00018 -0.00107
As11 -0.00043 -0.00174 -0.00051
As12 -0.00069 -0.00105 -0.00037
Rb1 -0.00009 0.00077 0.00110
Rb2 -0.00277 0.00113 -0.00138
Rb3 0.00040 0.00028 -0.00001
Rb4 -0.00034 -0.00048 0.00022
Ag1 0.00114 -0.00123 0.00014
Ag2 -0.00059 -0.00032 0.00101
Hg1 -0.00033 -0.00046 0.00088
Hg2 -0.00105 0.00099 -0.00038

S16 moved by 0.00301 -0.01469 -0.00002
S1 0.00227 0.00184 -0.00298
S2 0.00050 -0.00112 0.00043
S3 0.00690 0.01490 -0.00394
S4 0.00136 0.00082 -0.00042
S5 0.00004 -0.00034 0.00116
S6 -0.00144 0.00159 -0.00163
S7 0.00030 0.00065 -0.00169
S8 -0.00056 -0.00097 0.00189
S9 -0.00203 -0.00023 -0.00180
S10 0.00085 0.00239 -0.00144
S11 -0.00190 -0.00262 0.00032
S12 -0.00162 -0.00045 0.00225
S13 0.00025 0.00029 0.00057
S14 0.00597 -0.00893 -0.00526
S15 0.00111 -0.00116 0.00256
S16 0.01693 0.08398 0.04101
S17 0.00081 0.00012 0.00151
S18 0.00011 -0.00031 0.00223
S19 -0.00027 0.00070 -0.00123
S20 0.00171 -0.00035 0.00016
S21 -0.00058 -0.03347 -0.03653
S22 -0.00046 0.00018 0.00045
S23 0.00010 -0.00159 -0.00210
S24 0.00027 -0.00226 0.00041
S25 0.00035 0.00032 0.00031
S26 -0.00008 -0.00125 -0.00125
S27 -0.00053 0.00035 -0.00008
S28 -0.00063 0.00002 0.00199
S29 0.00116 0.00068 -0.00004
S30 -0.00111 -0.00054 -0.00114
S31 0.00174 -0.00266 -0.00121
S32 -0.00034 0.00094 0.00071
S33 -0.00158 0.00057 -0.00192
S34 0.00002 0.00055 0.00078
S35 0.00008 0.00098 -0.00207
S36 -0.00093 -0.00025 -0.00023
K1 0.00806 -0.01079 -0.00143
K2 0.00074 -0.00045 -0.00054
K3 0.00090 -0.00005 0.00051
K4 0.00019 0.00184 0.00098
As1 0.00108 -0.00085 0.00085
As2 -0.00017 -0.00280 -0.00112
As3 0.00017 0.00027 -0.00123
As4 -0.03202 -0.04652 0.02355
As5 -0.00708 0.00278 -0.01697
As6 0.00013 0.00182 -0.00077
As7 -0.00139 0.00036 -0.00160
As8 0.00010 0.00168 -0.00091
As9 -0.00018 -0.00058 0.00141
As10 0.00082 0.00010 -0.00088
As11 -0.00033 -0.00067 -0.00067
As12 -0.00083 -0.00032 0.00115
Rb1 0.00045 -0.00044 0.00018
Rb2 0.00075 -0.00151 0.00199
Rb3 0.00049 0.00088 -0.00021
Rb4 -0.00042 0.00000 0.00103
Ag1 0.00141 0.00071 0.00113
Ag2 -0.00072 0.00021 0.00061
Hg1 -0.00035 -0.00014 0.00089
Hg2 -0.00064 0.00112 0.00026

S16 moved by -0.00086 -0.00091 0.01495
S1 0.01331 0.01127 0.00263
S2 0.00053 -0.00130 -0.00001
S3 -0.00454 0.00601 -0.00651
S4 0.00101 0.00061 -0.00050
S5 0.00004 -0.00034 0.00105
S6 -0.00125 0.00143 -0.00090
S7 0.00031 0.00068 -0.00159
S8 -0.00059 -0.00093 0.00182
S9 -0.00250 0.00035 -0.00249
S10 0.00081 0.00231 -0.00152
S11 0.00365 -0.00193 0.00029
S12 -0.00166 -0.00044 0.00227
S13 0.00014 -0.00035 0.00151
S14 -0.00315 0.00175 -0.00432
S15 0.00148 -0.00117 0.00267
S16 0.02146 -0.03174 -0.20646
S17 0.00068 0.00001 0.00172
S18 -0.00005 -0.00044 0.00270
S19 -0.00030 0.00061 -0.00125
S20 0.00170 -0.00038 0.00013
S21 0.01285 0.03917 0.16851
S22 -0.00040 0.00019 0.00072
S23 0.00016 -0.00142 -0.00227
S24 0.00035 -0.00203 0.00065
S25 0.00050 0.00082 0.00034
S26 -0.00024 -0.00096 -0.00165
S27 -0.00059 0.00116 -0.00057
S28 -0.00115 -0.00007 0.00210
S29 0.00116 0.00100 -0.00013
S30 -0.00111 -0.00045 -0.00098
S31 0.00188 -0.00247 -0.00127
S32 -0.00033 0.00129 0.00132
S33 -0.00120 -0.00010 -0.00226
S34 -0.00001 0.00052 0.00082
S35 0.00012 0.00099 -0.00176
S36 -0.00091 -0.00020 -0.00024
K1 -0.00084 0.00168 0.00143
K2 0.00074 -0.00052 -0.00070
K3 0.00091 -0.00025 0.00065
K4 0.00010 0.00074 0.00139
As1 0.00146 -0.00104 0.00188
As2 0.00000 -0.00253 -0.00124
As3 0.00018 0.00030 -0.00127
As4 -0.03860 -0.03767 0.03015
As5 -0.00527 0.01359 0.01031
As6 0.00010 0.00182 -0.00114
As7 -0.00138 0.00053 -0.00187
As8 -0.00030 0.00199 -0.00161
As9 -0.00027 -0.00052 0.00188
As10 0.00089 0.00001 -0.00102
As11 -0.00049 -0.00118 -0.00070
As12 -0.00057 -0.00082 0.00147
Rb1 0.00034 0.00026 0.00083
Rb2 0.00133 -0.00159 0.00272
Rb3 0.00107 0.00142 0.00056
Rb4 -0.00029 -0.00026 0.00096
Ag1 0.00065 -0.00063 -0.00026
Ag2 -0.00071 0.00005 0.00063
Hg1 -0.00035 0.00004 0.00058
Hg2 -0.00086 0.00112 -0.00022

S16 moved by 0.00086 0.00091 -0.01495
S1 -0.01129 -0.00704 0.00144
S2 0.00016 -0.00036 -0.00073
S3 0.00631 -0.00235 0.00630
S4 0.00236 0.00157 -0.00065
S5 -0.00006 -0.00022 0.00058
S6 -0.00188 0.00183 -0.00253
S7 0.00032 0.00077 -0.00178
S8 -0.00054 -0.00104 0.00200
S9 -0.00107 -0.00015 -0.00114
S10 0.00082 0.00228 -0.00149
S11 -0.00444 -0.00056 -0.00277
S12 -0.00164 -0.00042 0.00230
S13 0.00112 0.00135 -0.00087
S14 0.00203 -0.00565 0.00033
S15 0.00129 -0.00159 0.00324
S16 -0.02263 0.02808 0.19805
S17 0.00080 -0.00002 0.00175
S18 0.00014 -0.00013 0.00194
S19 -0.00020 0.00050 -0.00116
S20 0.00163 -0.00033 0.00019
S21 -0.01233 -0.03781 -0.15928
S22 -0.00029 0.00027 0.00049
S23 0.00024 -0.00099 -0.00247
S24 0.00023 -0.00197 0.00051
S25 0.00036 0.00014 0.00135
S26 -0.00005 -0.00065 -0.00125
S27 -0.00061 0.00193 0.00038
S28 0.00008 0.00020 0.00155
S29 0.00110 0.00115 -0.00043
S30 -0.00112 -0.00021 -0.00109
S31 0.00181 -0.00252 -0.00126
S32 -0.00025 0.00122 0.00088
S33 -0.00161 0.00068 -0.00199
S34 0.00000 0.00065 0.00075
S35 0.00027 -0.00005 -0.00139
S36 -0.00093 -0.00023 -0.00024
K1 0.00086 -0.00221 -0.00021
K2 0.00073 -0.00072 -0.00072
K3 0.00094 -0.00037 0.00072
K4 0.00021 0.00106 0.00128
As1 -0.00018 -0.00035 0.00043
As2 -0.00024 -0.00309 -0.00067
As3 0.00008 0.00016 -0.00078
As4 0.03873 0.03366 -0.02907
As5 0.00518 -0.00939 -0.00967
As6 0.00002 0.00177 -0.00063
As7 -0.00133 0.00057 -0.00175
As8 -0.00060 0.00242 -0.00139
As9 -0.00030 -0.00120 0.00143
As10 0.00084 -0.00009 -0.00093
As11 -0.00027 -0.00124 -0.00048
As12 -0.00093 -0.00055 -0.00069
Rb1 0.00002 0.00007 0.00047
Rb2 -0.00345 0.00130 -0.00220
Rb3 -0.00016 -0.00025 -0.00076
Rb4 -0.00047 -0.00022 0.00030
Ag1 0.00190 0.00017 0.00156
Ag2 -0.00059 -0.00016 0.00099
Hg1 -0.00032 -0.00065 0.00118
Hg2 -0.00082 0.00099 0.00010

S17 moved by 0.01500 -0.00004 -0.00003
S1 0.00104 0.00214 0.00200
S2 0.00046 -0.00130 -0.00079
S3 0.00081 0.00181 -0.00013
S4 0.00173 0.00101 -0.00063
S5 -0.00012 -0.00032 0.00080
S6 -0.00269 0.00182 -0.00136
S7 0.00022 0.00067 -0.00165
S8 -0.00046 -0.00092 0.00192
S9 -0.00178 0.00006 -0.00186
S10 0.00147 -0.00305 -0.00115
S11 -0.00044 -0.00126 -0.00122
S12 -0.00363 0.00044 0.01106
S13 0.00061 0.00057 0.00025
S14 -0.00026 -0.00201 -0.00120
S15 0.00139 -0.00141 0.00295
S16 -0.00025 0.00048 0.00117
S17 -0.02388 0.02778 0.01082
S18 0.00009 -0.00031 0.00202
S19 0.00280 0.00593 -0.00307
S20 -0.00608 -0.00166 -0.00976
S21 -0.00038 -0.00158 -0.00097
S22 0.00271 -0.00157 -0.00519
S23 0.00020 -0.00117 -0.00238
S24 -0.00187 -0.00230 -0.00180
S25 0.00042 0.00046 0.00074
S26 -0.00015 -0.00083 -0.00146
S27 -0.00065 0.00149 -0.00015
S28 -0.00052 0.00007 0.00182
S29 0.00140 0.00124 -0.00024
S30 -0.00131 -0.00049 -0.00108
S31 0.00391 -0.00102 -0.00037
S32 -0.00027 0.00093 0.00197
S33 -0.00142 0.00028 -0.00212
S34 -0.00014 0.00060 0.00082
S35 0.00020 0.00045 -0.00160
S36 -0.00086 -0.00044 -0.00036
K1 0.00002 -0.00028 0.00065
K2 0.00056 -0.00039 -0.00053
K3 0.00101 -0.00026 0.00067
K4 0.00011 0.00085 0.00135
As1 0.00063 -0.00068 0.00146
As2 0.00293 -0.00281 -0.00122
As3 -0.00012 0.00055 -0.00097
As4 0.00031 -0.00184 0.00064
As5 0.00014 0.00185 0.00100
As6 -0.00257 0.00145 -0.00219
As7 0.01531 -0.00067 -0.00070
As8 -0.00047 0.00222 -0.00135
As9 -0.00031 -0.00082 0.00165
As10 0.00122 0.00016 -0.00109
As11 -0.00125 -0.00140 -0.00071
As12 -0.00074 -0.00064 0.00047
Rb1 0.00032 0.00023 0.00078
Rb2 -0.00115 -0.00023 0.00030
Rb3 0.00047 0.00144 -0.00149
Rb4 -0.00038 -0.00025 0.00067
Ag1 0.00150 -0.00044 0.00061
Ag2 -0.00066 0.00003 0.00077
Hg1 0.00033 -0.00063 0.00126
Hg2 0.01048 -0.02401 0.00018

S17 moved by -0.01500 0.00004 0.00003
S1 0.00102 0.00213 0.00223
S2 0.00023 -0.00037 0.00003
S3 0.00085 0.00188 -0.00002
S4 0.00165 0.00117 -0.00052
S5 0.00011 -0.00024 0.00084
S6 -0.00045 0.00144 -0.00206
S7 0.00042 0.00078 -0.00172
S8 -0.00067 -0.00105 0.00190
S9 -0.00178 0.00013 -0.00175
S10 0.00015 0.00760 -0.00184
S11 -0.00043 -0.00116 -0.00131
S12 0.00035 -0.00136 -0.00642
S13 0.00064 0.00040 0.00041
S14 -0.00084 -0.00193 -0.00287
S15 0.00137 -0.00137 0.00297
S16 -0.00024 0.00062 0.00130
S17 0.02505 -0.02792 -0.00644
S18 -0.00002 -0.00026 0.00263
S19 -0.00325 -0.00486 0.00067
S20 0.00936 0.00098 0.01006
S21 -0.00019 -0.00167 -0.00077
S22 -0.00337 0.00203 0.00642
S23 0.00020 -0.00123 -0.00236
S24 0.00249 -0.00161 0.00290
S25 0.00043 0.00050 0.00094
S26 -0.00014 -0.00078 -0.00144
S27 -0.00055 0.00160 -0.00004
S28 -0.00054 0.00006 0.00182
S29 0.00087 0.00089 -0.00031
S30 -0.00092 -0.00017 -0.00098
S31 -0.00023 -0.00395 -0.00216
S32 -0.00032 0.00158 0.00023
S33 -0.00140 0.00031 -0.00213
S34 0.00014 0.00057 0.00075
S35 0.00020 0.00047 -0.00155
S36 -0.00097 0.00001 -0.00012
K1 0.00000 -0.00030 0.00054
K2 0.00091 -0.00085 -0.00089
K3 0.00084 -0.00036 0.00069
K4 0.00020 0.00094 0.00131
As1 0.00063 -0.00070 0.00084
As2 -0.00316 -0.00281 -0.00067
As3 0.00037 -0.00008 -0.00108
As4 0.00024 -0.00191 0.00050
As5 -0.00025 0.00205 -0.00045
As6 0.00267 0.00210 0.00039
As7 -0.01800 0.00200 -0.00387
As8 -0.00040 0.00222 -0.00166
As9 -0.00025 -0.00090 0.00167
As10 0.00051 -0.00024 -0.00087
As11 0.00049 -0.00102 -0.00046
As12 -0.00077 -0.00072 0.00031
Rb1 0.00001 0.00007 0.00049
Rb2 -0.00086 -0.00013 0.00034
Rb3 0.00039 -0.00029 0.00129
Rb4 -0.00037 -0.00024 0.00058
Ag1 0.00106 -0.00008 0.00064
Ag2 -0.00065 -0.00013 0.00084
Hg1 -0.00101 0.00003 0.00050
Hg2 -0.01184 0.02611 -0.00031

S17 moved by -0.00301 0.01469 0.00002
S1 0.00112 0.00199 0.00131
S2 0.00004 0.00110 0.00103
S3 0.00082 0.00165 -0.00009
S4 0.00156 0.00156 -0.00042
S5 0.00012 0.00021 0.00122
S6 -0.00140 0.00260 -0.00281
S7 0.00027 0.00111 -0.00135
S8 -0.00051 -0.00016 0.00228
S9 -0.00177 0.00022 -0.00164
S10 -0.00272 0.01137 -0.00368
S11 -0.00034 -0.00134 -0.00139
S12 0.00200 -0.00021 -0.01246
S13 0.00066 0.00023 0.00076
S14 -0.00130 -0.00251 -0.00367
S15 0.00136 -0.00148 0.00289
S16 -0.00038 0.00041 0.00125
S17 0.03356 -0.15193 0.03071
S18 -0.00096 -0.00133 0.00286
S19 0.00419 0.00356 -0.00357
S20 -0.00054 0.00310 -0.00934
S21 -0.00010 -0.00201 -0.00092
S22 -0.00464 0.00458 0.00887
S23 0.00019 -0.00121 -0.00242
S24 -0.00287 -0.00132 0.00975
S25 0.00042 0.00076 0.00085
S26 -0.00017 -0.00070 -0.00208
S27 -0.00044 0.00192 -0.00001
S28 -0.00048 -0.00002 0.00170
S29 -0.00132 0.00373 -0.00060
S30 -0.00078 0.00056 -0.00074
S31 0.00578 -0.00027 0.00041
S32 -0.00069 0.00086 0.00236
S33 -0.00142 0.00025 -0.00221
S34 0.00022 0.00102 0.00124
S35 0.00014 0.00055 -0.00150
S36 -0.00159 0.00095 0.00016
K1 0.00004 -0.00033 0.00098
K2 0.00094 -0.00113 -0.00145
K3 0.00080 -0.00100 0.00072
K4 0.00030 0.00106 0.00205
As1 0.00060 -0.00059 -0.00002
As2 -0.00169 -0.00706 -0.00123
As3 0.00080 -0.00166 -0.00208
As4 0.00042 -0.00145 0.00116
As5 -0.00040 0.00269 0.00055
As6 0.00152 0.00517 -0.00103
As7 -0.00672 0.02502 -0.02342
As8 -0.00052 0.00228 -0.00145
As9 -0.00022 -0.00087 0.00212
As10 0.00055 -0.00135 -0.00134
As11 0.00289 -0.00185 -0.00365
As12 -0.00080 -0.00096 0.00042
Rb1 0.00017 0.00006 0.00000
Rb2 -0.00103 0.00060 0.00085
Rb3 0.00134 0.00213 -0.00272
Rb4 -0.00040 -0.00066 0.00065
Ag1 0.00111 -0.00061 0.00076
Ag2 -0.00086 -0.00107 0.00072
Hg1 -0.00127 0.00015 -0.00112
Hg2 -0.02559 0.10162 0.00977

S17 moved by 0.00301 -0.01469 -0.00002
S1 0.00094 0.00228 0.00292
S2 0.00066 -0.00281 -0.00180
S3 0.00084 0.00204 -0.00007
S4 0.00182 0.00061 -0.00073
S5 -0.00013 -0.00076 0.00041
S6 -0.00174 0.00066 -0.00061
S7 0.00037 0.00034 -0.00202
S8 -0.00062 -0.00182 0.00154
S9 -0.00179 -0.00003 -0.00197
S10 0.00442 -0.00691 0.00077
S11 -0.00052 -0.00107 -0.00114
S12 -0.00526 -0.00073 0.01725
S13 0.00060 0.00075 -0.00011
S14 0.00019 -0.00145 -0.00046
S15 0.00141 -0.00129 0.00302
S16 -0.00010 0.00069 0.00123
S17 -0.03012 0.14502 -0.02967
S18 0.00107 0.00076 0.00177
S19 -0.00474 -0.00247 0.00123
S20 0.00386 -0.00381 0.00973
S21 -0.00046 -0.00126 -0.00082
S22 0.00390 -0.00405 -0.00754
S23 0.00020 -0.00120 -0.00232
S24 0.00335 -0.00241 -0.00859
S25 0.00043 0.00019 0.00083
S26 -0.00013 -0.00091 -0.00082
S27 -0.00076 0.00117 -0.00018
S28 -0.00058 0.00015 0.00195
S29 0.00358 -0.00157 0.00004
S30 -0.00145 -0.00123 -0.00133
S31 -0.00200 -0.00467 -0.00290
S32 0.00010 0.00164 -0.00015
S33 -0.00140 0.00034 -0.00204
S34 -0.00022 0.00014 0.00033
S35 0.00025 0.00037 -0.00165
S36 -0.00024 -0.00139 -0.00065
K1 -0.00001 -0.00025 0.00021
K2 0.00053 -0.00011 0.00004
K3 0.00105 0.00039 0.00064
K4 0.00001 0.00073 0.00061
As1 0.00066 -0.00080 0.00231
As2 0.00148 0.00148 -0.00069
As3 -0.00055 0.00215 0.00005
As4 0.00012 -0.00230 -0.00003
As5 0.00026 0.00125 0.00003
As6 -0.00144 -0.00159 -0.00075
As7 0.00392 -0.02372 0.02021
As8 -0.00035 0.00216 -0.00155
As9 -0.00035 -0.00086 0.00120
As10 0.00118 0.00128 -0.00061
As11 -0.00364 -0.00054 0.00245
As12 -0.00071 -0.00040 0.00036
Rb1 0.00018 0.00026 0.00128
Rb2 -0.00097 -0.00097 -0.00020
Rb3 -0.00042 -0.00098 0.00246
Rb4 -0.00035 0.00018 0.00060
Ag1 0.00145 0.00010 0.00049
Ag2 -0.00045 0.00097 0.00090
Hg1 0.00060 -0.00076 0.00290
Hg2 0.02208 -0.09294 -0.00835

S17 moved by -0.00086 -0.00091 0.01495
S1 0.00092 0.00246 0.00339
S2 0.00020 0.00023 -0.00032
S3 0.00078 0.00241 0.00000
S4 0.00166 0.00110 -0.00052
S5 0.00005 -0.00109 -0.00013
S6 -0.00115 0.00063 -0.00043
S7 0.00037 0.00068 -0.00197
S8 -0.00067 -0.00160 0.00182
S9 -0.00180 0.00024 -0.00168
S10 0.00192 0.00050 -0.00342
S11 -0.00028 -0.00107 -0.00101
S12 0.00215 -0.00526 0.00471
S13 0.00082 0.00107 0.00199
S14 0.00102 -0.00186 0.00310
S15 0.00136 -0.00135 0.00321
S16 -0.00005 0.00083 0.00126
S17 0.00862 0.04208 -0.19565
S18 0.00172 0.00085 0.00190
S19 -0.00363 -0.00394 -0.00237
S20 -0.00212 -0.00704 0.00949
S21 -0.00113 -0.00079 -0.00089
S22 -0.00443 0.00230 0.00433
S23 0.00020 -0.00103 -0.00218
S24 0.00337 -0.01135 -0.00126
S25 0.00044 0.00041 0.00155
S26 -0.00012 -0.00117 -0.00058
S27 -0.00067 0.00154 -0.00005
S28 -0.00044 0.00010 0.00197
S29 0.00279 -0.00036 -0.00035
S30 -0.00103 -0.00008 -0.00110
S31 0.00173 -0.00140 -0.00045
S32 0.00015 0.00148 0.00040
S33 -0.00138 0.00043 -0.00178
S34 -0.00005 0.00052 0.00058
S35 0.00025 0.00060 -0.00149
S36 -0.00053 -0.00082 -0.00041
K1 -0.00003 -0.00040 -0.00003
K2 0.00085 -0.00095 -0.00117
K3 0.00119 0.00019 0.00095
K4 -0.00011 0.00125 0.00087
As1 0.00054 -0.00102 0.00083
As2 -0.00115 0.00053 -0.00101
As3 -0.00016 0.00132 -0.00033
As4 0.00017 -0.00280 -0.00017
As5 0.00091 -0.00005 -0.00200
As6 0.00152 0.00150 0.00146
As7 -0.00289 -0.03923 0.16527
As8 -0.00070 0.00135 -0.00269
As9 -0.00042 -0.00114 0.00113
As10 0.00070 -0.00006 -0.00045
As11 -0.00419 -0.00038 0.00183
As12 -0.00074 -0.00073 -0.00015
Rb1 -0.00044 -0.00158 0.00115
Rb2 -0.00099 -0.00020 -0.00077
Rb3 -0.00120 -0.00186 0.00381
Rb4 -0.00034 -0.00015 0.00021
Ag1 0.00141 -0.00003 0.00037
Ag2 -0.00028 0.00022 0.00142
Hg1 -0.00011 -0.00233 -0.00103
Hg2 -0.00463 0.02631 0.00884

S17 moved by 0.00086 0.00091 -0.01495
S1 0.00114 0.00180 0.00084
S2 0.00049 -0.00189 -0.00043
S3 0.00089 0.00128 -0.00016
S4 0.00172 0.00108 -0.00063
S5 -0.00007 0.00052 0.00176
S6 -0.00199 0.00263 -0.00298
S7 0.00027 0.00077 -0.00140
S8 -0.00046 -0.00038 0.00200
S9 -0.00176 -0.00005 -0.00193
S10 -0.00024 0.00406 0.00039
S11 -0.00059 -0.00135 -0.00152
S12 -0.00535 0.00425 -0.00003
S13 0.00044 -0.00009 -0.00131
S14 -0.00213 -0.00207 -0.00722
S15 0.00141 -0.00143 0.00271
S16 -0.00044 0.00027 0.00122
S17 -0.00758 -0.03796 0.18906
S18 -0.00161 -0.00142 0.00271
S19 0.00307 0.00494 -0.00005
S20 0.00526 0.00608 -0.00889
S21 0.00058 -0.00248 -0.00084
S22 0.00372 -0.00183 -0.00315
S23 0.00019 -0.00137 -0.00256
S24 -0.00276 0.00737 0.00227
S25 0.00042 0.00055 0.00014
S26 -0.00017 -0.00043 -0.00231
S27 -0.00053 0.00155 -0.00014
S28 -0.00062 0.00004 0.00167
S29 -0.00049 0.00247 -0.00020
S30 -0.00121 -0.00060 -0.00097
S31 0.00194 -0.00360 -0.00210
S32 -0.00073 0.00103 0.00179
S33 -0.00143 0.00016 -0.00246
S34 0.00005 0.00063 0.00099
S35 0.00014 0.00033 -0.00166
S36 -0.00130 0.00038 -0.00008
K1 0.00005 -0.00018 0.00122
K2 0.00062 -0.00029 -0.00025
K3 0.00066 -0.00080 0.00041
K4 0.00041 0.00053 0.00178
As1 0.00072 -0.00036 0.00147
As2 0.00089 -0.00612 -0.00090
As3 0.00041 -0.00083 -0.00171
As4 0.00037 -0.00094 0.00130
As5 -0.00105 0.00397 0.00257
As6 -0.00140 0.00207 -0.00320
As7 0.00062 0.03674 -0.15869
As8 -0.00018 0.00308 -0.00032
As9 -0.00016 -0.00059 0.00217
As10 0.00103 -0.00001 -0.00150
As11 0.00338 -0.00203 -0.00297
As12 -0.00078 -0.00063 0.00093
Rb1 0.00080 0.00190 0.00012
Rb2 -0.00101 -0.00017 0.00142
Rb3 0.00221 0.00322 -0.00434
Rb4 -0.00041 -0.00033 0.00104
Ag1 0.00115 -0.00047 0.00088
Ag2 -0.00103 -0.00032 0.00020
Hg1 -0.00056 0.00165 0.00275
Hg2 0.00302 -0.02436 -0.00891

S18 moved by 0.01500 -0.00004 -0.00003
S1 0.00105 0.00199 0.00213
S2 0.00034 -0.00086 -0.00054
S3 0.00081 0.00173 -0.00005
S4 0.00169 0.00108 -0.00057
S5 -0.00010 0.00012 0.00081
S6 -0.00161 0.00180 -0.00171
S7 -0.00034 0.00123 -0.00075
S8 -0.00018 -0.00144 0.00205
S9 -0.00174 0.00008 -0.00185
S10 0.00096 0.00214 -0.00130
S11 -0.00045 -0.00121 -0.00130
S12 -0.00218 0.00028 0.00316
S13 0.00600 0.00276 -0.00439
S14 -0.00054 -0.00217 -0.00268
S15 0.00119 -0.00127 0.00272
S16 -0.00010 0.00051 0.00115
S17 0.00080 -0.00104 0.00333
S18 -0.08289 -0.00676 0.05634
S19 -0.00072 0.00073 -0.00152
S20 0.00475 0.00155 0.00298
S21 -0.00023 -0.00156 -0.00100
S22 0.02005 0.00906 -0.01315
S23 0.00052 -0.00138 -0.00242
S24 0.00029 -0.00048 -0.00114
S25 0.00043 0.00045 0.00081
S26 -0.00003 -0.00092 -0.00220
S27 -0.00058 0.00155 -0.00010
S28 -0.00124 -0.00047 0.00157
S29 0.00084 0.00163 -0.00045
S30 0.00320 -0.00869 -0.00389
S31 -0.00159 0.00492 0.00016
S32 -0.00147 0.00026 0.00206
S33 -0.00116 0.00001 -0.00270
S34 0.00065 0.00133 0.00140
S35 0.00015 0.00046 -0.00160
S36 -0.00132 -0.00038 -0.00002
K1 0.00001 -0.00031 0.00062
K2 0.00261 0.00361 0.00032
K3 0.00086 -0.00063 0.00080
K4 0.00031 0.00093 0.00184
As1 0.00065 -0.00066 0.00125
As2 -0.00010 -0.00314 -0.00092
As3 0.00033 -0.00004 -0.00079
As4 0.00018 -0.00176 0.00045
As5 -0.00003 0.00211 0.00077
As6 0.03485 -0.00405 -0.04669
As7 0.00065 0.00335 -0.00322
As8 0.00022 0.00316 -0.00048
As9 -0.00051 -0.00051 0.00213
As10 0.00068 0.00096 -0.00559
As11 0.00051 -0.00269 -0.00054
As12 -0.00075 -0.00060 0.00048
Rb1 0.00018 0.00040 0.00061
Rb2 -0.00119 -0.00286 0.00214
Rb3 0.00041 0.00064 0.00037
Rb4 -0.00032 0.00005 0.00069
Ag1 0.00128 -0.00029 0.00059
Ag2 -0.00074 -0.00028 0.00080
Hg1 0.01714 -0.00653 0.00382
Hg2 -0.00247 0.00215 0.00521

S18 moved by -0.01500 0.00004 0.00003
S1 0.00101 0.00228 0.00209
S2 0.00035 -0.00080 -0.00020
S3 0.00086 0.00196 -0.00010
S4 0.00169 0.00110 -0.00057
S5 0.00009 -0.00068 0.00082
S6 -0.00153 0.00147 -0.00171
S7 0.00097 0.00022 -0.00262
S8 -0.00095 -0.00052 0.00177
S9 -0.00181 0.00011 -0.00177
S10 0.00067 0.00245 -0.00171
S11 -0.00042 -0.00121 -0.00123
S12 -0.00110 -0.00115 0.00140
S13 -0.00485 -0.00186 0.00517
S14 -0.00054 -0.00178 -0.00141
S15 0.00158 -0.00150 0.00319
S16 -0.00039 0.00059 0.00133
S17 0.00069 0.00102 0.00011
S18 0.08492 0.00527 -0.05018
S19 0.00022 0.00039 -0.00090
S20 -0.00146 -0.00230 -0.00269
S21 -0.00033 -0.00170 -0.00074
S22 -0.02059 -0.00848 0.01403
S23 -0.00013 -0.00102 -0.00232
S24 0.00029 -0.00350 0.00230
S25 0.00042 0.00051 0.00087
S26 -0.00027 -0.00068 -0.00070
S27 -0.00062 0.00154 -0.00009
S28 0.00021 0.00062 0.00207
S29 0.00142 0.00051 -0.00010
S30 -0.00548 0.00817 0.00189
S31 0.00520 -0.00988 -0.00262
S32 0.00091 0.00222 0.00016
S33 -0.00167 0.00058 -0.00153
S34 -0.00064 -0.00016 0.00018
S35 0.00024 0.00047 -0.00155
S36 -0.00051 -0.00006 -0.00046
K1 0.00002 -0.00027 0.00057
K2 -0.00116 -0.00477 -0.00170
K3 0.00099 0.00002 0.00056
K4 0.00000 0.00086 0.00083
As1 0.00061 -0.00072 0.00104
As2 -0.00014 -0.00247 -0.00100
As3 -0.00008 0.00051 -0.00126
As4 0.00037 -0.00199 0.00069
As5 -0.00010 0.00181 -0.00021
As6 -0.03447 0.00787 0.04343
As7 -0.00336 -0.00229 -0.00046
As8 -0.00109 0.00126 -0.00254
As9 -0.00005 -0.00122 0.00119
As10 0.00104 -0.00105 0.00363
As11 -0.00126 0.00028 -0.00064
As12 -0.00076 -0.00076 0.00030
Rb1 0.00018 -0.00007 0.00067
Rb2 -0.00087 0.00256 -0.00155
Rb3 0.00049 0.00053 -0.00059
Rb4 -0.00043 -0.00054 0.00056
Ag1 0.00128 -0.00023 0.00066
Ag2 -0.00057 0.00018 0.00082
Hg1 -0.01987 0.00636 -0.00189
Hg2 0.00081 -0.00003 -0.00530

S18 moved by -0.00301 0.01469 0.00002
S1 0.00108 0.00257 0.00182
S2 0.00033 -0.00054 -0.00031
S3 0.00086 0.00191 -0.00020
S4 0.00169 0.00121 -0.00056
S5 0.00007 0.00026 0.00078
S6 -0.00151 0.00209 -0.00223
S7 0.00051 0.00080 -0.00212
S8 -0.00054 -0.00036 0.00215
S9 -0.00175 0.00022 -0.00178
S10 0.00121 0.00224 -0.00075
S11 -0.00041 -0.00120 -0.00127
S12 -0.00109 0.00005 0.00204
S13 -0.00038 0.00046 0.00028
S14 -0.00052 -0.00210 -0.00197
S15 0.00164 -0.00166 0.00296
S16 -0.00033 0.00057 0.00110
S17 0.00070 -0.00085 0.00246
S18 0.01106 -0.04033 0.02050
S19 -0.00061 0.00050 -0.00090
S20 0.00283 0.00007 0.00077
S21 -0.00029 -0.00160 -0.00090
S22 -0.00321 -0.00369 -0.00311
S23 0.00014 -0.00137 -0.00236
S24 0.00064 -0.00234 0.00036
S25 0.00036 0.00070 0.00148
S26 -0.00015 -0.00103 -0.00197
S27 -0.00060 0.00167 -0.00003
S28 -0.00038 -0.00015 0.00186
S29 0.00169 0.00193 -0.00036
S30 -0.00511 0.00489 0.00124
S31 0.01232 -0.00742 -0.01132
S32 -0.00174 0.00734 -0.00496
S33 -0.00132 0.00018 -0.00240
S34 -0.00027 0.00049 0.00040
S35 0.00015 0.00062 -0.00152
S36 -0.00106 0.00042 -0.00009
K1 -0.00001 -0.00050 0.00074
K2 0.00501 0.00893 0.00275
K3 0.00112 -0.00069 0.00074
K4 -0.00011 0.00102 0.00176
As1 0.00063 -0.00095 0.00110
As2 -0.00017 -0.00411 -0.00052
As3 0.00026 -0.00072 -0.00113
As4 0.00032 -0.00210 0.00092
As5 -0.00011 0.00200 0.00032
As6 -0.00761 0.01976 0.00411
As7 -0.00126 0.00058 -0.00330
As8 -0.00073 0.00243 -0.00127
As9 -0.00044 -0.00046 0.00179
As10 0.00165 -0.00140 0.00133
As11 -0.00241 -0.00260 -0.00082
As12 -0.00076 -0.00062 -0.00014
Rb1 0.00021 -0.00014 0.00031
Rb2 -0.00416 0.01089 -0.00872
Rb3 0.00052 0.00095 -0.00009
Rb4 -0.00043 -0.00071 0.00046
Ag1 0.00120 -0.00046 0.00054
Ag2 -0.00073 -0.00045 0.00061
Hg1 -0.00785 0.00052 -0.00076
Hg2 -0.00017 0.00228 0.00017

S18 moved by 0.00301 -0.01469 -0.00002
S1 0.00097 0.00170 0.00240
S2 0.00036 -0.00111 -0.00043
S3 0.00080 0.00178 0.00004
S4 0.00170 0.00098 -0.00059
S5 -0.00008 -0.00082 0.00085
S6 -0.00163 0.00118 -0.00119
S7 0.00012 0.00065 -0.00125
S8 -0.00059 -0.00161 0.00167
S9 -0.00181 -0.00003 -0.00183
S10 0.00041 0.00236 -0.00226
S11 -0.00046 -0.00122 -0.00125
S12 -0.00223 -0.00094 0.00252
S13 0.00160 0.00049 0.00039
S14 -0.00057 -0.00185 -0.00211
S15 0.00112 -0.00111 0.00295
S16 -0.00016 0.00053 0.00137
S17 0.00078 0.00084 0.00101
S18 -0.01080 0.04015 -0.01738
S19 0.00011 0.00062 -0.00152
S20 0.00051 -0.00078 -0.00045
S21 -0.00028 -0.00166 -0.00083
S22 0.00233 0.00408 0.00433
S23 0.00025 -0.00103 -0.00238
S24 -0.00005 -0.00167 0.00082
S25 0.00049 0.00026 0.00021
S26 -0.00015 -0.00057 -0.00093
S27 -0.00060 0.00142 -0.00016
S28 -0.00065 0.00029 0.00178
S29 0.00058 0.00022 -0.00019
S30 0.00285 -0.00552 -0.00327
S31 -0.00859 0.00244 0.00882
S32 0.00117 -0.00480 0.00701
S33 -0.00152 0.00041 -0.00184
S34 0.00027 0.00066 0.00116
S35 0.00024 0.00031 -0.00163
S36 -0.00077 -0.00086 -0.00039
K1 0.00004 -0.00008 0.00045
K2 -0.00331 -0.00980 -0.00397
K3 0.00073 0.00007 0.00062
K4 0.00041 0.00077 0.00090
As1 0.00062 -0.00044 0.00118
As2 -0.00006 -0.00150 -0.00140
As3 0.00000 0.00119 -0.00092
As4 0.00023 -0.00164 0.00021
As5 -0.00002 0.00192 0.00024
As6 0.00749 -0.01636 -0.00497
As7 -0.00142 0.00052 -0.00033
As8 -0.00013 0.00201 -0.00175
As9 -0.00013 -0.00128 0.00153
As10 0.00010 0.00133 -0.00328
As11 0.00164 0.00018 -0.00036
As12 -0.00075 -0.00074 0.00091
Rb1 0.00015 0.00047 0.00097
Rb2 0.00225 -0.01159 0.00980
Rb3 0.00039 0.00022 -0.00013
Rb4 -0.00032 0.00022 0.00079
Ag1 0.00136 -0.00006 0.00072
Ag2 -0.00058 0.00034 0.00101
Hg1 0.00709 -0.00133 0.00261
Hg2 -0.00150 -0.00016 -0.00034

S18 moved by -0.00086 -0.00091 0.01495
S1 0.00099 0.00143 0.00209
S2 0.00032 -0.00096 0.00053
S3 0.00087 0.00200 0.00008
S4 0.00167 0.00120 -0.00052
S5 0.00012 -0.00019 0.00049
S6 -0.00168 0.00186 -0.00248
S7 0.00084 0.00045 -0.00321
S8 -0.00090 -0.00045 0.00205
S9 -0.00188 0.00021 -0.00161
S10 0.00062 0.00199 -0.00121
S11 -0.00038 -0.00147 -0.00108
S12 -0.00213 -0.00047 0.00235
S13 -0.00559 -0.00341 0.00797
S14 -0.00050 -0.00166 -0.00023
S15 0.00095 -0.00108 0.00345
S16 -0.00049 0.00060 0.00162
S17 0.00044 0.00060 0.00122
S18 0.05550 0.03238 -0.17014
S19 -0.00080 0.00059 -0.00089
S20 0.00303 0.00060 0.00067
S21 -0.00042 -0.00195 -0.00055
S22 -0.01857 -0.01019 -0.00310
S23 0.00040 -0.00074 -0.00243
S24 -0.00010 -0.00256 0.00156
S25 0.00039 0.00087 0.00146
S26 -0.00003 -0.00009 0.00104
S27 -0.00057 0.00162 -0.00004
S28 0.00112 0.00139 0.00260
S29 0.00058 -0.00117 0.00028
S30 -0.00511 0.00583 -0.00221
S31 -0.00181 -0.00780 0.01259
S32 0.00075 -0.00630 0.00277
S33 -0.00221 0.00075 -0.00142
S34 -0.00094 -0.00015 -0.00051
S35 0.00029 0.00054 -0.00141
S36 -0.00053 0.00018 -0.00044
K1 0.00007 -0.00007 0.00069
K2 0.00179 0.00116 0.00149
K3 0.00072 0.00035 0.00011
K4 0.00029 0.00070 -0.00026
As1 0.00057 -0.00096 0.00035
As2 0.00031 -0.00322 -0.00134
As3 -0.00006 0.00010 -0.00113
As4 0.00045 -0.00167 0.00077
As5 -0.00018 0.00166 -0.00130
As6 -0.04475 -0.00102 0.14302
As7 0.00133 0.00104 -0.00115
As8 -0.00170 0.00015 -0.00477
As9 -0.00015 -0.00251 0.00061
As10 0.00126 0.00004 0.00483
As11 0.00227 0.00211 0.00052
As12 -0.00077 -0.00096 -0.00007
Rb1 0.00022 -0.00017 -0.00015
Rb2 0.00183 -0.00889 0.00767
Rb3 0.00040 0.00057 -0.00153
Rb4 -0.00043 -0.00060 0.00080
Ag1 0.00119 -0.00009 0.00100
Ag2 -0.00067 0.00064 0.00080
Hg1 0.01217 -0.00334 0.00120
Hg2 -0.00044 0.00055 -0.00350

S18 moved by 0.00086 0.00091 -0.01495
S1 0.00107 0.00284 0.00213
S2 0.00037 -0.00069 -0.00128
S3 0.00080 0.00169 -0.00024
S4 0.00171 0.00098 -0.00062
S5 -0.00013 -0.00036 0.00114
S6 -0.00146 0.00142 -0.00095
S7 -0.00022 0.00102 -0.00015
S8 -0.00023 -0.00152 0.00177
S9 -0.00168 -0.00003 -0.00200
S10 0.00102 0.00261 -0.00179
S11 -0.00048 -0.00095 -0.00144
S12 -0.00117 -0.00039 0.00222
S13 0.00680 0.00431 -0.00728
S14 -0.00058 -0.00230 -0.00387
S15 0.00180 -0.00169 0.00247
S16 0.00000 0.00050 0.00085
S17 0.00106 -0.00062 0.00232
S18 -0.06067 -0.03413 0.18396
S19 0.00030 0.00052 -0.00152
S20 0.00031 -0.00129 -0.00032
S21 -0.00015 -0.00130 -0.00119
S22 0.01838 0.01088 0.00438
S23 0.00000 -0.00166 -0.00232
S24 0.00068 -0.00144 -0.00041
S25 0.00046 0.00009 0.00022
S26 -0.00026 -0.00152 -0.00395
S27 -0.00063 0.00147 -0.00014
S28 -0.00215 -0.00125 0.00106
S29 0.00170 0.00335 -0.00084
S30 0.00292 -0.00646 0.00013
S31 0.00558 0.00307 -0.01561
S32 -0.00136 0.00901 -0.00060
S33 -0.00062 -0.00016 -0.00280
S34 0.00097 0.00133 0.00211
S35 0.00010 0.00038 -0.00174
S36 -0.00131 -0.00061 -0.00004
K1 -0.00004 -0.00051 0.00050
K2 -0.00030 -0.00234 -0.00292
K3 0.00113 -0.00098 0.00126
K4 0.00001 0.00109 0.00294
As1 0.00069 -0.00042 0.00194
As2 -0.00055 -0.00242 -0.00056
As3 0.00031 0.00035 -0.00092
As4 0.00009 -0.00207 0.00037
As5 0.00006 0.00226 0.00187
As6 0.04974 0.00537 -0.15390
As7 -0.00405 0.00006 -0.00251
As8 0.00081 0.00428 0.00176
As9 -0.00042 0.00079 0.00271
As10 0.00045 -0.00015 -0.00686
As11 -0.00308 -0.00456 -0.00172
As12 -0.00074 -0.00040 0.00086
Rb1 0.00014 0.00051 0.00143
Rb2 -0.00372 0.00813 -0.00681
Rb3 0.00051 0.00060 0.00132
Rb4 -0.00032 0.00012 0.00045
Ag1 0.00136 -0.00043 0.00026
Ag2 -0.00064 -0.00076 0.00082
Hg1 -0.01310 0.00284 0.00065
Hg2 -0.00124 0.00159 0.00342

S19 moved by 0.01500 -0.00004 -0.00003
S1 0.00112 0.00216 0.00265
S2 0.00038 -0.00075 -0.00040
S3 0.00084 0.00184 -0.00009
S4 0.00167 0.00108 -0.00055
S5 0.00092 0.00043 0.00033
S6 -0.00409 0.00373 0.00192
S7 0.00135 -0.00074 -0.00294
S8 0.00380 -0.00236 0.00403
S9 -0.00180 0.00007 -0.00175
S10 0.02570 0.00212 -0.00200
S11 -0.00042 -0.00106 -0.00127
S12 -0.00581 -0.00138 0.00557
S13 0.00122 0.00069 0.00073
S14 -0.00053 -0.00199 -0.00192
S15 0.00150 -0.00151 0.00307
S16 -0.00016 0.00059 0.00119
S17 0.00378 0.00518 -0.00114
S18 -0.00044 -0.00074 0.00172
S19 -0.08848 0.04011 0.03429
S20 0.01796 -0.00646 0.00790
S21 -0.00030 -0.00146 -0.00086
S22 -0.00080 -0.00012 0.00079
S23 0.00013 -0.00114 -0.00227
S24 0.00005 -0.00209 0.00069
S25 0.00048 0.00042 0.00076
S26 -0.00012 -0.00086 -0.00160
S27 -0.00060 0.00155 -0.00007
S28 -0.00050 -0.00001 0.00170
S29 0.00105 0.00076 -0.00035
S30 -0.00095 -0.00153 -0.00082
S31 0.00272 -0.00332 -0.00160
S32 -0.00053 0.00108 0.00133
S33 -0.00140 0.00010 -0.00218
S34 -0.00049 0.00045 0.00057
S35 0.00020 0.00045 -0.00155
S36 -0.00031 -0.00052 -0.00041
K1 -0.00006 -0.00022 0.00078
K2 0.00075 -0.00033 -0.00066
K3 0.00090 -0.00023 0.00085
K4 0.00019 0.00095 0.00136
As1 0.00060 -0.00070 0.00110
As2 0.04946 -0.04204 -0.03722
As3 -0.00112 -0.00080 -0.00098
As4 0.00002 -0.00226 0.00023
As5 -0.00008 0.00178 0.00031
As6 -0.00002 0.00319 -0.00049
As7 -0.00457 0.00134 -0.01182
As8 -0.00092 0.00289 -0.00075
As9 -0.00037 -0.00073 0.00170
As10 0.00022 0.00110 -0.00032
As11 0.00009 -0.00059 -0.00062
As12 -0.00073 -0.00060 0.00040
Rb1 0.00019 -0.00019 -0.00011
Rb2 -0.00080 -0.00143 -0.00059
Rb3 0.00041 0.00049 0.00004
Rb4 -0.00027 -0.00008 0.00050
Ag1 0.00061 0.00239 -0.00073
Ag2 -0.00098 -0.00002 0.00119
Hg1 -0.00046 0.00047 0.00147
Hg2 -0.00020 0.00087 -0.00112

S19 moved by -0.01500 0.00004 0.00003
S1 0.00097 0.00211 0.00154
S2 0.00031 -0.00091 -0.00035
S3 0.00083 0.00185 -0.00006
S4 0.00171 0.00110 -0.00059
S5 -0.00096 -0.00104 0.00129
S6 0.00113 -0.00040 -0.00538
S7 -0.00074 0.00223 -0.00043
S8 -0.00496 0.00037 -0.00023
S9 -0.00176 0.00011 -0.00186
S10 -0.02357 0.00220 -0.00122
S11 -0.00044 -0.00136 -0.00126
S12 0.00255 0.00046 -0.00085
S13 0.00004 0.00030 -0.00006
S14 -0.00055 -0.00196 -0.00218
S15 0.00126 -0.00127 0.00284
S16 -0.00033 0.00051 0.00128
S17 -0.00227 -0.00517 0.00456
S18 0.00051 0.00018 0.00294
S19 0.08545 -0.03559 -0.03643
S20 -0.01466 0.00513 -0.00674
S21 -0.00026 -0.00180 -0.00087
S22 0.00012 0.00060 0.00043
S23 0.00027 -0.00127 -0.00247
S24 0.00054 -0.00190 0.00047
S25 0.00037 0.00054 0.00091
S26 -0.00017 -0.00075 -0.00130
S27 -0.00060 0.00153 -0.00012
S28 -0.00055 0.00015 0.00193
S29 0.00121 0.00139 -0.00020
S30 -0.00128 0.00089 -0.00125
S31 0.00097 -0.00166 -0.00093
S32 -0.00006 0.00144 0.00087
S33 -0.00142 0.00049 -0.00207
S34 0.00049 0.00071 0.00099
S35 0.00019 0.00048 -0.00160
S36 -0.00153 0.00007 -0.00007
K1 0.00009 -0.00036 0.00043
K2 0.00072 -0.00092 -0.00076
K3 0.00095 -0.00039 0.00052
K4 0.00011 0.00084 0.00131
As1 0.00066 -0.00069 0.00120
As2 -0.04772 0.03389 0.03430
As3 0.00143 0.00137 -0.00108
As4 0.00053 -0.00147 0.00092
As5 -0.00005 0.00214 0.00026
As6 0.00015 0.00037 -0.00128
As7 0.00177 -0.00026 0.00821
As8 0.00004 0.00154 -0.00227
As9 -0.00021 -0.00100 0.00162
As10 0.00154 -0.00121 -0.00163
As11 -0.00085 -0.00184 -0.00056
As12 -0.00078 -0.00075 0.00038
Rb1 0.00018 0.00052 0.00141
Rb2 -0.00121 0.00111 0.00125
Rb3 0.00049 0.00067 -0.00025
Rb4 -0.00048 -0.00041 0.00075
Ag1 0.00187 -0.00295 0.00201
Ag2 -0.00031 -0.00009 0.00043
Hg1 -0.00021 -0.00108 0.00027
Hg2 -0.00147 0.00122 0.00100

S19 moved by -0.00301 0.01469 0.00002
S1 0.00201 0.00255 0.00118
S2 0.00044 -0.00099 0.00030
S3 0.00088 0.00175 -0.00004
S4 0.00172 0.00117 -0.00054
S5 0.00010 -0.00021 0.00169
S6 0.00008 0.00592 -0.00874
S7 -0.00165 0.00263 -0.00077
S8 -0.00184 0.00275 0.00268
S9 -0.00182 0.00017 -0.00181
S10 -0.00955 -0.00914 -0.00516
S11 -0.00047 -0.00130 -0.00120
S12 -0.00124 0.00190 0.00089
S13 0.00055 0.00139 0.00200
S14 -0.00053 -0.00204 -0.00219
S15 0.00155 -0.00140 0.00302
S16 -0.00035 0.00037 0.00128
S17 0.00547 0.00312 -0.00157
S18 0.00030 -0.00022 0.00249
S19 0.05214 -0.12096 0.04868
S20 -0.00008 0.05763 -0.07196
S21 -0.00021 -0.00172 -0.00083
S22 -0.00014 0.00049 0.00113
S23 0.00008 -0.00086 -0.00236
S24 -0.00008 -0.00127 0.00115
S25 0.00045 0.00048 0.00090
S26 -0.00016 -0.00055 -0.00108
S27 -0.00058 0.00161 -0.00010
S28 -0.00099 0.00001 0.00226
S29 0.00100 0.00180 -0.00002
S30 -0.00137 0.00118 -0.00160
S31 0.00138 -0.00171 -0.00113
S32 0.00024 0.00180 0.00174
S33 -0.00106 0.00098 -0.00186
S34 0.00010 0.00054 0.00124
S35 0.00026 0.00044 -0.00156
S36 -0.00268 -0.00030 -0.00027
K1 -0.00003 -0.00028 0.00024
K2 0.00070 -0.00108 -0.00054
K3 0.00100 -0.00062 0.00022
K4 0.00015 0.00068 0.00112
As1 0.00057 -0.00091 0.00073
As2 -0.04711 0.04794 0.04286
As3 0.00508 0.00526 -0.00158
As4 0.00039 -0.00163 0.00061
As5 -0.00008 0.00215 0.00037
As6 0.00018 0.00135 -0.00142
As7 -0.00443 0.00562 -0.00930
As8 0.00066 0.00273 -0.00113
As9 -0.00019 -0.00139 0.00149
As10 0.00246 -0.00206 -0.00179
As11 -0.00056 -0.00256 -0.00181
As12 -0.00079 -0.00094 0.00045
Rb1 0.00006 0.00083 0.00049
Rb2 -0.00162 0.00055 0.00130
Rb3 0.00042 0.00029 0.00009
Rb4 -0.00027 0.00002 0.00088
Ag1 0.00134 -0.00128 -0.00112
Ag2 -0.00066 -0.00016 -0.00001
Hg1 -0.00074 -0.00177 0.00049
Hg2 -0.00045 -0.00075 -0.00053

S19 moved by 0.00301 -0.01469 -0.00002
S1 0.00006 0.00170 0.00302
S2 0.00025 -0.00067 -0.00107
S3 0.00079 0.00194 -0.00012
S4 0.00166 0.00101 -0.00061
S5 -0.00011 -0.00035 -0.00003
S6 -0.00309 -0.00292 0.00536
S7 0.00227 -0.00114 -0.00262
S8 0.00071 -0.00480 0.00109
S9 -0.00174 0.00001 -0.00180
S10 0.01138 0.01390 0.00224
S11 -0.00040 -0.00113 -0.00133
S12 -0.00206 -0.00275 0.00373
S13 0.00070 -0.00041 -0.00133
S14 -0.00055 -0.00192 -0.00193
S15 0.00122 -0.00138 0.00289
S16 -0.00014 0.00072 0.00119
S17 -0.00388 -0.00300 0.00490
S18 -0.00021 -0.00034 0.00217
S19 -0.05649 0.12359 -0.04612
S20 0.00368 -0.05689 0.06870
S21 -0.00035 -0.00156 -0.00091
S22 -0.00055 -0.00002 0.00010
S23 0.00032 -0.00155 -0.00239
S24 0.00066 -0.00272 0.00002
S25 0.00040 0.00049 0.00078
S26 -0.00013 -0.00105 -0.00182
S27 -0.00062 0.00147 -0.00009
S28 -0.00008 0.00012 0.00139
S29 0.00126 0.00035 -0.00054
S30 -0.00085 -0.00183 -0.00047
S31 0.00232 -0.00327 -0.00140
S32 -0.00083 0.00071 0.00046
S33 -0.00175 -0.00038 -0.00239
S34 -0.00010 0.00062 0.00034
S35 0.00013 0.00049 -0.00160
S36 0.00088 -0.00011 -0.00020
K1 0.00006 -0.00030 0.00099
K2 0.00077 -0.00017 -0.00089
K3 0.00085 0.00000 0.00114
K4 0.00016 0.00111 0.00155
As1 0.00069 -0.00046 0.00157
As2 0.05026 -0.05632 -0.04600
As3 -0.00497 -0.00491 -0.00049
As4 0.00016 -0.00211 0.00057
As5 -0.00005 0.00179 0.00020
As6 -0.00004 0.00220 -0.00035
As7 0.00163 -0.00463 0.00542
As8 -0.00151 0.00170 -0.00184
As9 -0.00038 -0.00034 0.00183
As10 -0.00074 0.00196 -0.00015
As11 -0.00019 0.00014 0.00063
As12 -0.00072 -0.00042 0.00033
Rb1 0.00031 -0.00048 0.00081
Rb2 -0.00042 -0.00086 -0.00064
Rb3 0.00049 0.00087 -0.00029
Rb4 -0.00048 -0.00053 0.00037
Ag1 0.00118 0.00079 0.00235
Ag2 -0.00066 0.00005 0.00164
Hg1 0.00007 0.00115 0.00124
Hg2 -0.00121 0.00282 0.00039

S19 moved by -0.00086 -0.00091 0.01495
S1 0.00050 0.00174 0.00286
S2 0.00041 -0.00082 0.00002
S3 0.00082 0.00183 -0.00011
S4 0.00170 0.00116 -0.00057
S5 -0.00040 -0.00083 0.00124
S6 0.00862 -0.01288 0.00458
S7 -0.00056 0.00123 -0.00033
S8 -0.00379 0.00171 0.00085
S9 -0.00177 0.00020 -0.00182
S10 -0.00336 -0.00135 -0.00950
S11 -0.00042 -0.00136 -0.00125
S12 0.00300 -0.00048 0.00419
S13 0.00096 0.00181 0.00279
S14 -0.00059 -0.00205 -0.00201
S15 0.00150 -0.00139 0.00313
S16 -0.00020 0.00059 0.00119
S17 -0.00160 -0.00335 0.00066
S18 -0.00023 0.00001 0.00267
S19 0.03725 0.05771 -0.18253
S20 0.00209 -0.06435 0.13974
S21 -0.00027 -0.00175 -0.00085
S22 0.00014 0.00078 0.00043
S23 0.00009 -0.00096 -0.00231
S24 0.00042 -0.00178 0.00054
S25 0.00039 0.00056 0.00105
S26 -0.00017 -0.00071 -0.00118
S27 -0.00061 0.00162 -0.00013
S28 -0.00086 0.00003 0.00226
S29 0.00112 0.00146 -0.00023
S30 -0.00132 0.00079 -0.00135
S31 0.00075 -0.00152 -0.00064
S32 0.00018 0.00154 0.00096
S33 -0.00109 0.00079 -0.00184
S34 0.00029 0.00062 0.00113
S35 0.00023 0.00051 -0.00158
S36 -0.00177 -0.00040 -0.00041
K1 0.00010 -0.00046 0.00022
K2 0.00071 -0.00091 -0.00070
K3 0.00100 -0.00046 0.00050
K4 0.00011 0.00082 0.00121
As1 0.00058 -0.00089 0.00109
As2 -0.02980 0.03160 0.03215
As3 0.00087 0.00107 -0.00136
As4 0.00030 -0.00187 0.00063
As5 -0.00005 0.00213 0.00016
As6 0.00087 -0.00031 -0.00169
As7 -0.01323 -0.01249 0.00476
As8 0.00039 0.00306 -0.00231
As9 -0.00021 -0.00125 0.00152
As10 0.00151 -0.00121 -0.00150
As11 -0.00084 -0.00205 -0.00082
As12 -0.00078 -0.00090 0.00031
Rb1 0.00015 0.00017 0.00129
Rb2 -0.00215 0.00098 0.00168
Rb3 0.00047 0.00071 -0.00035
Rb4 -0.00049 -0.00034 0.00079
Ag1 0.00127 0.00209 -0.00071
Ag2 -0.00025 -0.00026 0.00000
Hg1 -0.00045 -0.00110 0.00063
Hg2 -0.00154 0.00120 0.00081

S19 moved by 0.00086 0.00091 -0.01495
S1 0.00152 0.00250 0.00140
S2 0.00028 -0.00083 -0.00076
S3 0.00085 0.00186 -0.00005
S4 0.00168 0.00103 -0.00057
S5 0.00038 0.00025 0.00038
S6 -0.01177 0.01606 -0.00787
S7 0.00119 0.00023 -0.00305
S8 0.00265 -0.00367 0.00300
S9 -0.00178 -0.00001 -0.00180
S10 0.00480 0.00596 0.00653
S11 -0.00044 -0.00106 -0.00128
S12 -0.00635 -0.00045 0.00031
S13 0.00031 -0.00079 -0.00209
S14 -0.00050 -0.00190 -0.00209
S15 0.00127 -0.00138 0.00279
S16 -0.00029 0.00051 0.00128
S17 0.00315 0.00339 0.00274
S18 0.00034 -0.00056 0.00198
S19 -0.03829 -0.06364 0.18941
S20 0.00138 0.07041 -0.14855
S21 -0.00030 -0.00152 -0.00088
S22 -0.00083 -0.00031 0.00078
S23 0.00030 -0.00143 -0.00243
S24 0.00016 -0.00221 0.00062
S25 0.00046 0.00041 0.00063
S26 -0.00013 -0.00090 -0.00172
S27 -0.00059 0.00147 -0.00006
S28 -0.00021 0.00010 0.00139
S29 0.00115 0.00069 -0.00032
S30 -0.00091 -0.00144 -0.00072
S31 0.00295 -0.00347 -0.00190
S32 -0.00077 0.00098 0.00125
S33 -0.00172 -0.00019 -0.00240
S34 -0.00030 0.00055 0.00045
S35 0.00016 0.00042 -0.00157
S36 -0.00006 -0.00002 -0.00006
K1 -0.00007 -0.00012 0.00099
K2 0.00076 -0.00034 -0.00072
K3 0.00085 -0.00016 0.00086
K4 0.00019 0.00097 0.00145
As1 0.00068 -0.00049 0.00120
As2 0.03007 -0.03759 -0.03423
As3 -0.00057 -0.00057 -0.00075
As4 0.00024 -0.00188 0.00051
As5 -0.00008 0.00180 0.00041
As6 -0.00074 0.00388 -0.00005
As7 0.01055 0.01399 -0.00845
As8 -0.00125 0.00141 -0.00071
As9 -0.00036 -0.00048 0.00179
As10 0.00022 0.00110 -0.00044
As11 0.00009 -0.00038 -0.00037
As12 -0.00073 -0.00046 0.00048
Rb1 0.00021 0.00019 -0.00001
Rb2 0.00010 -0.00131 -0.00100
Rb3 0.00044 0.00045 0.00014
Rb4 -0.00027 -0.00015 0.00047
Ag1 0.00135 -0.00239 0.00184
Ag2 -0.00106 0.00016 0.00163
Hg1 -0.00021 0.00048 0.00111
Hg2 -0.00014 0.00089 -0.00093

S20 moved by 0.01500 -0.00004 -0.00003
S1 0.00123 0.00220 0.00122
S2 0.00032 -0.00093 -0.00037
S3 0.00079 0.00190 -0.00012
S4 0.00174 0.00101 -0.00064
S5 0.00084 0.00000 0.00124
S6 -0.00201 -0.00230 0.00075
S7 0.00023 0.00080 -0.00150
S8 -0.00050 0.00045 0.00240
S9 -0.00181 0.00015 -0.00187
S10 -0.00241 0.00341 -0.00497
S11 -0.00040 -0.00136 -0.00127
S12 0.02342 -0.00595 0.00067
S13 0.00068 0.00051 0.00103
S14 -0.00063 -0.00198 -0.00231
S15 0.00137 -0.00136 0.00299
S16 -0.00036 0.00048 0.00126
S17 -0.00689 -0.00386 -0.00260
S18 0.00315 0.00154 0.00397
S19 0.01608 0.00222 -0.00022
S20 -0.12634 -0.04240 -0.03913
S21 -0.00026 -0.00181 -0.00083
S22 -0.00072 0.00099 -0.00066
S23 0.00023 -0.00119 -0.00237
S24 0.00030 -0.00183 0.00057
S25 0.00037 0.00056 0.00091
S26 -0.00014 -0.00080 -0.00134
S27 -0.00068 0.00150 -0.00017
S28 -0.00048 0.00012 0.00175
S29 0.00117 0.00120 -0.00015
S30 -0.00125 0.00016 -0.00128
S31 0.00259 -0.00431 -0.00207
S32 -0.00043 0.00168 0.00127
S33 -0.00145 0.00028 -0.00209
S34 0.00007 0.00056 0.00112
S35 0.00022 0.00051 -0.00160
S36 -0.00135 -0.00009 -0.00010
K1 0.00007 -0.00035 0.00058
K2 0.00072 -0.00101 -0.00081
K3 0.00092 -0.00031 0.00061
K4 0.00016 0.00090 0.00128
As1 0.00068 -0.00071 0.00112
As2 0.00002 -0.00250 0.00661
As3 0.00007 0.00049 -0.00236
As4 0.00058 -0.00163 0.00114
As5 -0.00009 0.00225 0.00027
As6 -0.00112 0.00216 0.00187
As7 0.09320 0.05046 0.03159
As8 -0.00056 0.00209 -0.00169
As9 -0.00030 -0.00094 0.00161
As10 0.00097 -0.00058 -0.00085
As11 -0.00030 -0.00146 -0.00086
As12 -0.00074 -0.00067 0.00035
Rb1 -0.00007 0.00117 0.00252
Rb2 -0.00153 0.00048 0.00053
Rb3 0.00043 0.00069 -0.00026
Rb4 -0.00045 -0.00049 0.00071
Ag1 0.00208 -0.00185 0.00136
Ag2 -0.00070 0.00015 0.00064
Hg1 0.00063 -0.00150 -0.00025
Hg2 -0.00133 0.00111 0.00078

S20 moved by -0.01500 0.00004 0.00003
S1 0.00083 0.00206 0.00301
S2 0.00037 -0.00072 -0.00037
S3 0.00088 0.00180 -0.00004
S4 0.00164 0.00117 -0.00051
S5 -0.00089 -0.00063 0.00038
S6 -0.00110 0.00552 -0.00414
S7 0.00040 0.00065 -0.00186
S8 -0.00064 -0.00243 0.00142
S9 -0.00174 0.00004 -0.00174
S10 0.00409 0.00127 0.00184
S11 -0.00046 -0.00106 -0.00126
S12 -0.02622 0.00518 0.00397
S13 0.00058 0.00047 -0.00037
S14 -0.00044 -0.00197 -0.00176
S15 0.00140 -0.00141 0.00292
S16 -0.00013 0.00062 0.00122
S17 0.00854 0.00377 0.00614
S18 -0.00306 -0.00210 0.00067
S19 -0.01656 -0.00052 -0.00289
S20 0.12366 0.03755 0.03925
S21 -0.00031 -0.00144 -0.00090
S22 0.00003 -0.00054 0.00187
S23 0.00016 -0.00121 -0.00237
S24 0.00030 -0.00218 0.00057
S25 0.00048 0.00040 0.00078
S26 -0.00016 -0.00081 -0.00156
S27 -0.00052 0.00159 -0.00002
S28 -0.00058 0.00001 0.00190
S29 0.00111 0.00093 -0.00040
S30 -0.00098 -0.00083 -0.00078
S31 0.00108 -0.00067 -0.00046
S32 -0.00015 0.00083 0.00092
S33 -0.00136 0.00031 -0.00215
S34 -0.00006 0.00059 0.00045
S35 0.00017 0.00042 -0.00155
S36 -0.00048 -0.00036 -0.00038
K1 -0.00005 -0.00023 0.00061
K2 0.00075 -0.00022 -0.00061
K3 0.00092 -0.00031 0.00076
K4 0.00015 0.00089 0.00138
As1 0.00057 -0.00068 0.00117
As2 -0.00031 -0.00310 -0.00855
As3 0.00019 0.00001 0.00028
As4 -0.00004 -0.00212 -0.00001
As5 -0.00004 0.00166 0.00028
As6 0.00126 0.00137 -0.00365
As7 -0.09059 -0.04586 -0.03430
As8 -0.00031 0.00235 -0.00133
As9 -0.00027 -0.00078 0.00170
As10 0.00076 0.00051 -0.00111
As11 -0.00047 -0.00095 -0.00031
As12 -0.00077 -0.00069 0.00042
Rb1 0.00045 -0.00084 -0.00119
Rb2 -0.00046 -0.00085 0.00009
Rb3 0.00048 0.00048 0.00003
Rb4 -0.00031 0.00001 0.00053
Ag1 0.00048 0.00140 -0.00016
Ag2 -0.00059 -0.00026 0.00099
Hg1 -0.00130 0.00089 0.00199
Hg2 -0.00039 0.00103 -0.00085

S20 moved by -0.00301 0.01469 0.00002
S1 0.00103 0.00176 0.00180
S2 0.00038 -0.00071 -0.00032
S3 0.00084 0.00181 -0.00007
S4 0.00165 0.00121 -0.00059
S5 0.00026 -0.00050 0.00078
S6 -0.00712 0.00873 -0.00523
S7 0.00015 0.00105 -0.00161
S8 -0.00003 -0.00104 0.00161
S9 -0.00175 0.00005 -0.00183
S10 0.00387 0.00313 -0.00111
S11 -0.00045 -0.00141 -0.00129
S12 -0.00845 -0.01113 0.00116
S13 0.00066 0.00058 0.00105
S14 -0.00058 -0.00214 -0.00220
S15 0.00139 -0.00140 0.00306
S16 -0.00031 0.00054 0.00120
S17 0.00105 0.00404 -0.00376
S18 0.00132 0.00016 0.00308
S19 -0.00929 0.05572 -0.06271
S20 -0.01269 -0.09793 0.07466
S21 -0.00027 -0.00192 -0.00092
S22 0.00005 0.00016 0.00026
S23 0.00017 -0.00104 -0.00234
S24 0.00024 -0.00183 0.00052
S25 0.00045 0.00075 0.00047
S26 -0.00014 -0.00071 -0.00148
S27 -0.00057 0.00158 -0.00014
S28 -0.00059 0.00004 0.00192
S29 0.00113 0.00150 -0.00039
S30 -0.00107 0.00022 -0.00100
S31 0.00016 -0.00057 -0.00032
S32 0.00024 0.00139 0.00082
S33 -0.00134 0.00045 -0.00209
S34 -0.00011 0.00053 0.00085
S35 0.00023 0.00050 -0.00167
S36 -0.00073 0.00003 -0.00018
K1 0.00004 -0.00010 0.00160
K2 0.00070 -0.00102 -0.00091
K3 0.00093 -0.00047 0.00074
K4 0.00012 0.00085 0.00148
As1 0.00045 -0.00075 0.00115
As2 0.00401 0.00216 -0.01699
As3 -0.00038 0.00073 -0.00159
As4 0.00031 -0.00164 0.00125
As5 -0.00009 0.00227 0.00034
As6 -0.00112 0.00368 -0.00105
As7 0.02493 0.03012 0.01242
As8 -0.00040 0.00229 -0.00235
As9 -0.00028 -0.00107 0.00173
As10 0.00103 -0.00052 -0.00064
As11 -0.00071 -0.00182 -0.00073
As12 -0.00073 -0.00062 0.00059
Rb1 0.00077 0.00005 0.00132
Rb2 -0.00069 0.00020 -0.00025
Rb3 0.00048 0.00077 -0.00008
Rb4 -0.00035 -0.00069 0.00075
Ag1 0.00176 0.00218 -0.00163
Ag2 -0.00035 -0.00033 0.00083
Hg1 -0.00004 -0.00142 -0.00036
Hg2 -0.00017 0.00156 0.00036

S20 moved by 0.00301 -0.01469 -0.00002
S1 0.00103 0.00250 0.00244
S2 0.00031 -0.00095 -0.00042
S3 0.00082 0.00188 -0.00008
S4 0.00174 0.00097 -0.00056
S5 -0.00028 -0.00008 0.00084
S6 0.00409 -0.00562 0.00197
S7 0.00046 0.00042 -0.00175
S8 -0.00112 -0.00093 0.00220
S9 -0.00180 0.00014 -0.00178
S10 -0.00228 0.00146 -0.00200
S11 -0.00042 -0.00101 -0.00123
S12 0.00524 0.01025 0.00342
S13 0.00060 0.00040 -0.00039
S14 -0.00050 -0.00182 -0.00189
S15 0.00138 -0.00137 0.00286
S16 -0.00018 0.00056 0.00127
S17 0.00056 -0.00386 0.00712
S18 -0.00121 -0.00074 0.00157
S19 0.00848 -0.05592 0.06365
S20 0.01577 0.09844 -0.07787
S21 -0.00030 -0.00133 -0.00082
S22 -0.00075 0.00034 0.00095
S23 0.00023 -0.00137 -0.00240
S24 0.00034 -0.00216 0.00064
S25 0.00040 0.00021 0.00122
S26 -0.00016 -0.00089 -0.00143
S27 -0.00063 0.00151 -0.00005
S28 -0.00047 0.00010 0.00172
S29 0.00114 0.00065 -0.00017
S30 -0.00116 -0.00087 -0.00107
S31 0.00352 -0.00438 -0.00221
S32 -0.00083 0.00112 0.00138
S33 -0.00148 0.00014 -0.00216
S34 0.00011 0.00063 0.00072
S35 0.00017 0.00043 -0.00148
S36 -0.00111 -0.00046 -0.00030
K1 -0.00001 -0.00048 -0.00041
K2 0.00077 -0.00022 -0.00052
K3 0.00092 -0.00015 0.00062
K4 0.00018 0.00094 0.00119
As1 0.00081 -0.00063 0.00114
As2 -0.00419 -0.00783 0.01544
As3 0.00065 -0.00026 -0.00046
As4 0.00024 -0.00211 -0.00012
As5 -0.00005 0.00165 0.00023
As6 0.00121 0.00002 -0.00072
As7 -0.02738 -0.02916 -0.01617
As8 -0.00047 0.00214 -0.00066
As9 -0.00029 -0.00066 0.00158
As10 0.00071 0.00043 -0.00132
As11 -0.00005 -0.00061 -0.00045
As12 -0.00078 -0.00074 0.00019
Rb1 -0.00041 0.00031 0.00001
Rb2 -0.00131 -0.00056 0.00089
Rb3 0.00043 0.00040 -0.00014
Rb4 -0.00040 0.00021 0.00050
Ag1 0.00082 -0.00262 0.00281
Ag2 -0.00095 0.00022 0.00078
Hg1 -0.00064 0.00081 0.00210
Hg2 -0.00149 0.00056 -0.00048

S20 moved by -0.00086 -0.00091 0.01495
S1 0.00081 0.00226 0.00254
S2 0.00047 -0.00076 0.00008
S3 0.00081 0.00179 -0.00006
S4 0.00170 0.00115 -0.00053
S5 0.00084 0.00036 0.00146
S6 -0.00027 0.00043 -0.00461
S7 0.00019 0.00096 -0.00207
S8 0.00014 -0.00110 0.00265
S9 -0.00180 0.00013 -0.00172
S10 -0.00202 0.00254 0.00156
S11 -0.00041 -0.00113 -0.00117
S12 -0.00572 -0.00206 -0.00356
S13 0.00067 0.00043 -0.00003
S14 -0.00069 -0.00191 -0.00211
S15 0.00135 -0.00135 0.00297
S16 -0.00019 0.00057 0.00121
S17 -0.00864 -0.01170 0.01017
S18 0.00258 0.00077 0.00290
S19 0.00670 -0.07675 0.14735
S20 -0.02795 0.08195 -0.18227
S21 -0.00030 -0.00160 -0.00076
S22 -0.00092 0.00054 -0.00002
S23 0.00023 -0.00123 -0.00235
S24 0.00050 -0.00211 0.00037
S25 0.00042 0.00046 0.00112
S26 -0.00014 -0.00082 -0.00133
S27 -0.00062 0.00159 -0.00007
S28 -0.00041 0.00014 0.00169
S29 0.00125 0.00108 -0.00032
S30 -0.00116 -0.00010 -0.00107
S31 0.00218 -0.00340 -0.00167
S32 -0.00023 0.00152 0.00115
S33 -0.00149 0.00022 -0.00212
S34 0.00014 0.00071 0.00098
S35 0.00025 0.00051 -0.00154
S36 -0.00099 0.00010 -0.00012
K1 -0.00001 -0.00027 0.00018
K2 0.00073 -0.00080 -0.00077
K3 0.00093 -0.00040 0.00065
K4 0.00014 0.00089 0.00129
As1 0.00045 -0.00091 0.00063
As2 0.00541 -0.01755 0.00266
As3 0.00056 -0.00067 -0.00166
As4 0.00016 -0.00196 0.00014
As5 -0.00008 0.00195 0.00025
As6 -0.00036 0.00191 0.00137
As7 0.02674 0.02586 0.01426
As8 -0.00071 0.00215 -0.00129
As9 -0.00030 -0.00087 0.00157
As10 0.00081 -0.00032 -0.00112
As11 -0.00050 -0.00139 -0.00056
As12 -0.00077 -0.00080 0.00024
Rb1 0.00194 0.00209 0.00750
Rb2 -0.00097 -0.00009 0.00054
Rb3 0.00039 0.00061 -0.00022
Rb4 -0.00036 -0.00009 0.00051
Ag1 0.00020 -0.00350 0.00369
Ag2 -0.00089 -0.00007 0.00080
Hg1 0.00054 -0.00106 -0.00058
Hg2 -0.00135 0.00108 0.00126

S20 moved by 0.00086 0.00091 -0.01495
S1 0.00124 0.00200 0.00170
S2 0.00022 -0.00090 -0.00083
S3 0.00085 0.00191 -0.00010
S4 0.00168 0.00102 -0.00062
S5 -0.00084 -0.00089 0.00017
S6 -0.00283 0.00281 0.00120
S7 0.00045 0.00049 -0.00131
S8 -0.00127 -0.00091 0.00118
S9 -0.00176 0.00006 -0.00189
S10 0.00362 0.00211 -0.00449
S11 -0.00045 -0.00129 -0.00135
S12 0.00228 0.00128 0.00817
S13 0.00058 0.00054 0.00066
S14 -0.00039 -0.00204 -0.00198
S15 0.00142 -0.00142 0.00294
S16 -0.00030 0.00054 0.00126
S17 0.01011 0.01173 -0.00694
S18 -0.00249 -0.00133 0.00176
S19 -0.00678 0.07094 -0.14088
S20 0.03116 -0.07548 0.17439
S21 -0.00027 -0.00166 -0.00097
S22 0.00023 -0.00008 0.00122
S23 0.00017 -0.00118 -0.00239
S24 0.00008 -0.00189 0.00079
S25 0.00043 0.00049 0.00056
S26 -0.00015 -0.00079 -0.00157
S27 -0.00058 0.00149 -0.00011
S28 -0.00065 -0.00001 0.00195
S29 0.00101 0.00106 -0.00024
S30 -0.00107 -0.00057 -0.00099
S31 0.00152 -0.00162 -0.00087
S32 -0.00036 0.00099 0.00106
S33 -0.00133 0.00037 -0.00212
S34 -0.00014 0.00045 0.00059
S35 0.00014 0.00041 -0.00161
S36 -0.00084 -0.00053 -0.00036
K1 0.00004 -0.00031 0.00101
K2 0.00074 -0.00044 -0.00065
K3 0.00091 -0.00022 0.00072
K4 0.00016 0.00091 0.00137
As1 0.00081 -0.00047 0.00166
As2 -0.00567 0.01161 -0.00467
As3 -0.00028 0.00115 -0.00038
As4 0.00038 -0.00180 0.00098
As5 -0.00005 0.00196 0.00031
As6 0.00047 0.00166 -0.00311
As7 -0.02953 -0.02486 -0.01796
As8 -0.00017 0.00229 -0.00171
As9 -0.00027 -0.00085 0.00174
As10 0.00092 0.00025 -0.00082
As11 -0.00025 -0.00102 -0.00061
As12 -0.00074 -0.00056 0.00054
Rb1 -0.00170 -0.00184 -0.00657
Rb2 -0.00103 -0.00028 0.00011
Rb3 0.00051 0.00055 0.00000
Rb4 -0.00040 -0.00039 0.00074
Ag1 0.00238 0.00308 -0.00247
Ag2 -0.00042 -0.00003 0.00083
Hg1 -0.00119 0.00046 0.00233
Hg2 -0.00034 0.00104 -0.00137

S21 moved by 0.01500 -0.00004 -0.00003
S1 0.00473 0.00553 0.00308
S2 0.00062 -0.00062 0.00028
S3 -0.00314 0.00202 -0.00306
S4 0.00140 0.00102 -0.00034
S5 0.00001 -0.00030 0.00094
S6 -0.00106 0.00144 -0.00185
S7 0.00030 0.00073 -0.00165
S8 -0.00057 -0.00098 0.00184
S9 -0.00073 -0.00138 -0.00096
S10 0.00077 0.00243 -0.00152
S11 0.02339 -0.00369 -0.00294
S12 -0.00158 -0.00051 0.00223
S13 0.00078 0.00114 -0.00020
S14 -0.00739 0.00344 -0.01044
S15 0.00066 -0.00131 0.00279
S16 0.01582 0.00431 0.01496
S17 0.00064 0.00016 0.00087
S18 0.00010 -0.00028 0.00219
S19 -0.00027 0.00062 -0.00119
S20 0.00169 -0.00033 0.00015
S21 -0.08553 0.02474 -0.03929
S22 -0.00032 0.00024 0.00040
S23 0.00046 -0.00082 -0.00229
S24 0.00039 -0.00212 0.00044
S25 0.00038 0.00028 0.00051
S26 -0.00027 -0.00077 -0.00192
S27 -0.00060 0.00133 0.00022
S28 0.00036 0.00062 0.00061
S29 0.00116 0.00086 -0.00015
S30 -0.00112 -0.00035 -0.00100
S31 0.00180 -0.00256 -0.00131
S32 -0.00032 0.00135 0.00112
S33 0.00010 -0.00136 -0.00240
S34 0.00001 0.00056 0.00079
S35 -0.00008 0.00027 -0.00165
S36 -0.00093 -0.00022 -0.00022
K1 -0.00064 0.00031 0.00086
K2 0.00071 -0.00056 -0.00067
K3 0.00089 -0.00011 0.00061
K4 0.00016 0.00122 0.00148
As1 0.00025 -0.00024 -0.00090
As2 -0.00012 -0.00296 -0.00089
As3 0.00017 0.00027 -0.00111
As4 0.00083 -0.00079 0.01287
As5 0.04878 -0.03668 0.02808
As6 0.00007 0.00180 -0.00079
As7 -0.00150 0.00029 -0.00157
As8 -0.00023 0.00143 -0.00137
As9 -0.00094 -0.00091 0.00315
As10 0.00087 0.00003 -0.00096
As11 -0.00053 -0.00105 -0.00065
As12 -0.00067 -0.00034 0.00068
Rb1 0.00127 0.00054 -0.00094
Rb2 -0.00070 -0.00003 0.00035
Rb3 0.00073 0.00163 -0.00012
Rb4 -0.00033 -0.00022 0.00072
Ag1 0.00117 0.00000 0.00031
Ag2 -0.00065 0.00005 0.00060
Hg1 -0.00041 -0.00052 0.00105
Hg2 -0.00087 0.00131 0.00015

S21 moved by -0.01500 0.00004 0.00003
S1 -0.00271 -0.00127 0.00109
S2 0.00008 -0.00104 -0.00101
S3 0.00487 0.00173 0.00306
S4 0.00197 0.00116 -0.00080
S5 -0.00002 -0.00026 0.00070
S6 -0.00208 0.00183 -0.00158
S7 0.00033 0.00072 -0.00173
S8 -0.00057 -0.00099 0.00198
S9 -0.00278 0.00151 -0.00262
S10 0.00086 0.00217 -0.00149
S11 -0.02485 0.00151 0.00033
S12 -0.00171 -0.00036 0.00233
S13 0.00047 -0.00016 0.00085
S14 0.00623 -0.00753 0.00626
S15 0.00209 -0.00145 0.00312
S16 -0.01595 -0.00274 -0.01172
S17 0.00084 -0.00017 0.00258
S18 0.00000 -0.00029 0.00245
S19 -0.00023 0.00049 -0.00123
S20 0.00164 -0.00038 0.00017
S21 0.08700 -0.03108 0.03710
S22 -0.00037 0.00022 0.00081
S23 -0.00006 -0.00158 -0.00246
S24 0.00019 -0.00189 0.00071
S25 0.00047 0.00068 0.00117
S26 -0.00002 -0.00085 -0.00098
S27 -0.00059 0.00175 -0.00041
S28 -0.00140 -0.00048 0.00302
S29 0.00110 0.00127 -0.00040
S30 -0.00111 -0.00031 -0.00107
S31 0.00190 -0.00244 -0.00122
S32 -0.00026 0.00115 0.00107
S33 -0.00291 0.00194 -0.00184
S34 -0.00001 0.00061 0.00078
S35 0.00044 0.00067 -0.00150
S36 -0.00091 -0.00022 -0.00026
K1 0.00066 -0.00088 0.00035
K2 0.00076 -0.00068 -0.00075
K3 0.00096 -0.00050 0.00075
K4 0.00015 0.00059 0.00118
As1 0.00101 -0.00111 0.00312
As2 -0.00012 -0.00266 -0.00102
As3 0.00009 0.00020 -0.00094
As4 -0.00019 -0.00300 -0.01174
As5 -0.05079 0.04309 -0.02775
As6 0.00004 0.00180 -0.00097
As7 -0.00122 0.00080 -0.00205
As8 -0.00066 0.00300 -0.00161
As9 0.00036 -0.00082 0.00016
As10 0.00086 -0.00010 -0.00099
As11 -0.00023 -0.00135 -0.00053
As12 -0.00083 -0.00101 0.00010
Rb1 -0.00089 -0.00024 0.00225
Rb2 -0.00129 -0.00034 0.00030
Rb3 0.00017 -0.00046 -0.00011
Rb4 -0.00043 -0.00026 0.00054
Ag1 0.00138 -0.00052 0.00095
Ag2 -0.00065 -0.00015 0.00101
Hg1 -0.00027 -0.00008 0.00071
Hg2 -0.00080 0.00080 -0.00025

S21 moved by -0.00301 0.01469 0.00002
S1 0.00645 0.00480 0.00380
S2 0.00021 -0.00146 -0.00078
S3 0.00197 0.00348 0.00028
S4 0.00182 0.00107 -0.00100
S5 0.00004 -0.00024 0.00104
S6 -0.00125 0.00137 -0.00036
S7 0.00037 0.00079 -0.00168
S8 -0.00055 -0.00077 0.00203
S9 -0.00294 0.00165 -0.00263
S10 0.00067 0.00205 -0.00157
S11 -0.00791 -0.01191 0.00298
S12 -0.00169 -0.00056 0.00234
S13 0.00058 0.00068 -0.00066
S14 0.00661 -0.00518 0.01101
S15 0.00146 -0.00170 0.00309
S16 0.00413 0.03321 0.03848
S17 0.00080 -0.00041 0.00270
S18 0.00011 -0.00025 0.00203
S19 -0.00008 0.00049 -0.00132
S20 0.00147 -0.00069 0.00016
S21 0.04593 -0.09434 -0.03002
S22 -0.00032 0.00029 0.00056
S23 -0.00002 -0.00147 -0.00214
S24 0.00017 -0.00178 0.00079
S25 0.00045 0.00107 0.00107
S26 0.00002 -0.00078 -0.00039
S27 -0.00089 0.00164 -0.00071
S28 -0.00069 0.00055 0.00217
S29 0.00113 0.00147 -0.00034
S30 -0.00108 0.00008 -0.00128
S31 0.00187 -0.00243 -0.00121
S32 -0.00022 0.00125 0.00118
S33 -0.00351 0.00238 -0.00161
S34 0.00000 0.00068 0.00084
S35 -0.00010 0.00185 -0.00182
S36 -0.00091 0.00003 -0.00016
K1 0.00010 -0.00055 0.00134
K2 0.00072 -0.00096 -0.00059
K3 0.00094 -0.00068 0.00063
K4 0.00010 0.00032 0.00097
As1 0.00142 -0.00027 0.00316
As2 0.00005 -0.00202 -0.00184
As3 0.00010 -0.00001 -0.00126
As4 -0.00434 -0.00270 0.01093
As5 -0.05368 0.06604 -0.03782
As6 0.00001 0.00190 -0.00075
As7 -0.00101 0.00121 -0.00193
As8 0.00120 0.00372 -0.00231
As9 0.00055 -0.00145 -0.00061
As10 0.00083 -0.00046 -0.00075
As11 -0.00024 -0.00162 -0.00066
As12 -0.00059 -0.00121 0.00030
Rb1 0.00058 0.00113 0.00078
Rb2 -0.00094 0.00057 0.00057
Rb3 0.00116 0.00159 0.00005
Rb4 -0.00029 -0.00112 0.00078
Ag1 0.00124 -0.00028 0.00014
Ag2 -0.00070 -0.00016 0.00096
Hg1 -0.00040 -0.00078 0.00119
Hg2 -0.00090 0.00086 -0.00019

S21 moved by 0.00301 -0.01469 -0.00002
S1 -0.00448 -0.00058 0.00033
S2 0.00046 -0.00016 0.00005
S3 -0.00028 0.00022 -0.00040
S4 0.00156 0.00112 -0.00013
S5 -0.00005 -0.00032 0.00059
S6 -0.00188 0.00190 -0.00307
S7 0.00027 0.00067 -0.00169
S8 -0.00058 -0.00120 0.00178
S9 -0.00054 -0.00156 -0.00094
S10 0.00096 0.00255 -0.00143
S11 0.00687 0.00928 -0.00548
S12 -0.00160 -0.00031 0.00222
S13 0.00068 0.00030 0.00131
S14 -0.00756 0.00128 -0.01504
S15 0.00130 -0.00109 0.00284
S16 -0.00490 -0.03194 -0.03688
S17 0.00068 0.00039 0.00074
S18 -0.00001 -0.00032 0.00260
S19 -0.00042 0.00062 -0.00110
S20 0.00185 -0.00002 0.00016
S21 -0.04270 0.08797 0.02970
S22 -0.00037 0.00017 0.00064
S23 0.00041 -0.00094 -0.00259
S24 0.00042 -0.00222 0.00036
S25 0.00041 -0.00012 0.00061
S26 -0.00031 -0.00084 -0.00250
S27 -0.00030 0.00147 0.00054
S28 -0.00037 -0.00041 0.00148
S29 0.00113 0.00066 -0.00020
S30 -0.00115 -0.00074 -0.00079
S31 0.00182 -0.00257 -0.00131
S32 -0.00037 0.00125 0.00101
S33 0.00069 -0.00178 -0.00263
S34 0.00000 0.00048 0.00073
S35 0.00048 -0.00098 -0.00132
S36 -0.00092 -0.00047 -0.00033
K1 -0.00008 -0.00002 -0.00014
K2 0.00075 -0.00028 -0.00083
K3 0.00091 0.00007 0.00072
K4 0.00021 0.00151 0.00169
As1 -0.00017 -0.00112 -0.00100
As2 -0.00029 -0.00361 -0.00007
As3 0.00015 0.00048 -0.00079
As4 0.00495 -0.00089 -0.00991
As5 0.05001 -0.05910 0.03797
As6 0.00011 0.00169 -0.00101
As7 -0.00170 -0.00012 -0.00168
As8 -0.00205 0.00071 -0.00072
As9 -0.00112 -0.00026 0.00389
As10 0.00089 0.00038 -0.00120
As11 -0.00052 -0.00078 -0.00052
As12 -0.00091 -0.00014 0.00047
Rb1 -0.00022 -0.00081 0.00049
Rb2 -0.00106 -0.00095 0.00009
Rb3 -0.00025 -0.00041 -0.00026
Rb4 -0.00046 0.00064 0.00048
Ag1 0.00131 -0.00023 0.00113
Ag2 -0.00060 0.00005 0.00066
Hg1 -0.00028 0.00018 0.00058
Hg2 -0.00078 0.00127 0.00009

S21 moved by -0.00086 -0.00091 0.01495
S1 0.00245 0.00388 -0.00014
S2 0.00063 -0.00107 0.00001
S3 -0.00078 0.00138 0.00314
S4 0.00188 0.00105 -0.00060
S5 -0.00001 -0.00034 0.00106
S6 -0.00143 0.00159 -0.00153
S7 0.00029 0.00068 -0.00160
S8 -0.00054 -0.00095 0.00188
S9 -0.00169 0.00005 -0.00181
S10 0.00077 0.00232 -0.00151
S11 -0.00329 0.00263 -0.00771
S12 -0.00164 -0.00043 0.00229
S13 0.00055 -0.00016 0.00100
S14 -0.00780 0.00883 0.00443
S15 0.00134 -0.00118 0.00294
S16 0.01723 0.03641 0.15997
S17 0.00065 -0.00007 0.00170
S18 -0.00009 -0.00035 0.00266
S19 -0.00025 0.00060 -0.00118
S20 0.00171 -0.00038 0.00026
S21 -0.03468 -0.03347 -0.18908
S22 -0.00034 0.00020 0.00086
S23 0.00043 -0.00092 -0.00267
S24 0.00035 -0.00195 0.00069
S25 0.00043 0.00035 0.00059
S26 -0.00026 -0.00051 -0.00215
S27 -0.00015 0.00100 0.00010
S28 -0.00007 -0.00010 0.00140
S29 0.00112 0.00107 -0.00025
S30 -0.00112 -0.00042 -0.00090
S31 0.00191 -0.00242 -0.00131
S32 -0.00030 0.00137 0.00137
S33 -0.00034 -0.00059 -0.00237
S34 0.00002 0.00057 0.00082
S35 0.00028 0.00025 -0.00197
S36 -0.00093 -0.00022 -0.00021
K1 -0.00083 0.00042 0.00133
K2 0.00074 -0.00055 -0.00075
K3 0.00094 -0.00024 0.00072
K4 0.00021 0.00076 0.00169
As1 0.00005 -0.00082 0.00157
As2 -0.00002 -0.00272 -0.00111
As3 0.00011 0.00026 -0.00120
As4 0.00971 0.00881 0.00619
As5 0.02005 -0.02496 0.01753
As6 0.00002 0.00178 -0.00112
As7 -0.00145 0.00054 -0.00195
As8 -0.00188 0.00072 0.00039
As9 -0.00069 -0.00091 0.00315
As10 0.00088 0.00000 -0.00108
As11 -0.00046 -0.00129 -0.00064
As12 -0.00105 -0.00050 0.00063
Rb1 -0.00095 -0.00051 0.00162
Rb2 -0.00108 -0.00012 0.00077
Rb3 0.00013 -0.00020 -0.00019
Rb4 -0.00032 -0.00027 0.00065
Ag1 0.00131 -0.00005 0.00070
Ag2 -0.00066 0.00006 0.00070
Hg1 -0.00028 0.00003 0.00053
Hg2 -0.00084 0.00106 -0.00030

S21 moved by 0.00086 0.00091 -0.01495
S1 -0.00047 0.00033 0.00431
S2 0.00006 -0.00059 -0.00074
S3 0.00246 0.00237 -0.00338
S4 0.00149 0.00113 -0.00054
S5 0.00000 -0.00022 0.00057
S6 -0.00170 0.00167 -0.00191
S7 0.00034 0.00078 -0.00177
S8 -0.00059 -0.00102 0.00194
S9 -0.00187 0.00013 -0.00182
S10 0.00086 0.00228 -0.00149
S11 0.00258 -0.00505 0.00516
S12 -0.00166 -0.00043 0.00228
S13 0.00069 0.00113 -0.00033
S14 0.00676 -0.01275 -0.00830
S15 0.00142 -0.00161 0.00297
S16 -0.01953 -0.03998 -0.16845
S17 0.00084 0.00005 0.00177
S18 0.00018 -0.00022 0.00199
S19 -0.00024 0.00052 -0.00123
S20 0.00162 -0.00033 0.00005
S21 0.03588 0.03526 0.19823
S22 -0.00035 0.00026 0.00035
S23 -0.00003 -0.00149 -0.00206
S24 0.00024 -0.00205 0.00046
S25 0.00043 0.00061 0.00109
S26 -0.00003 -0.00110 -0.00076
S27 -0.00105 0.00210 -0.00029
S28 -0.00099 0.00023 0.00224
S29 0.00114 0.00107 -0.00031
S30 -0.00111 -0.00024 -0.00117
S31 0.00178 -0.00258 -0.00122
S32 -0.00029 0.00113 0.00083
S33 -0.00246 0.00115 -0.00186
S34 -0.00002 0.00059 0.00075
S35 0.00011 0.00067 -0.00117
S36 -0.00090 -0.00022 -0.00027
K1 0.00087 -0.00100 -0.00015
K2 0.00073 -0.00069 -0.00068
K3 0.00091 -0.00037 0.00065
K4 0.00010 0.00105 0.00098
As1 0.00120 -0.00055 0.00072
As2 -0.00022 -0.00290 -0.00080
As3 0.00014 0.00021 -0.00085
As4 -0.00922 -0.01290 -0.00516
As5 -0.02019 0.02880 -0.01695
As6 0.00010 0.00181 -0.00065
As7 -0.00126 0.00056 -0.00168
As8 0.00106 0.00377 -0.00345
As9 0.00012 -0.00080 0.00016
As10 0.00085 -0.00008 -0.00087
As11 -0.00030 -0.00112 -0.00053
As12 -0.00046 -0.00086 0.00015
Rb1 0.00123 0.00078 -0.00022
Rb2 -0.00092 -0.00026 -0.00014
Rb3 0.00077 0.00136 -0.00001
Rb4 -0.00044 -0.00021 0.00060
Ag1 0.00124 -0.00044 0.00058
Ag2 -0.00064 -0.00016 0.00093
Hg1 -0.00040 -0.00063 0.00122
Hg2 -0.00084 0.00105 0.00019

S22 moved by 0.01500 -0.00004 -0.00003
S1 0.00105 0.00237 0.00218
S2 0.00036 -0.00109 -0.00051
S3 0.00083 0.00186 -0.00010
S4 0.00170 0.00099 -0.00056
S5 0.00007 -0.00041 0.00065
S6 -0.00148 0.00207 -0.00196
S7 -0.00012 0.00022 -0.00223
S8 -0.00098 -0.00079 0.00216
S9 -0.00182 0.00016 -0.00178
S10 0.00106 0.00280 -0.00091
S11 -0.00038 -0.00114 -0.00129
S12 -0.00111 -0.00075 -0.00005
S13 0.00473 0.00396 -0.00130
S14 -0.00060 -0.00192 -0.00200
S15 0.00141 -0.00126 0.00280
S16 -0.00017 0.00069 0.00120
S17 0.00376 -0.00380 -0.00245
S18 0.02020 0.00101 -0.01493
S19 -0.00071 0.00066 -0.00074
S20 0.00128 -0.00002 -0.00043
S21 -0.00026 -0.00160 -0.00085
S22 -0.12056 -0.02913 -0.01682
S23 0.00010 -0.00137 -0.00235
S24 0.00013 -0.00059 -0.00352
S25 0.00047 0.00043 0.00098
S26 -0.00010 -0.00094 -0.00137
S27 -0.00066 0.00149 -0.00011
S28 -0.00131 -0.00025 0.00206
S29 0.00079 0.00012 0.00049
S30 0.00458 0.00840 0.00707
S31 0.02316 -0.00957 0.00477
S32 -0.00106 0.00090 -0.00193
S33 -0.00114 0.00012 -0.00222
S34 0.00283 0.00194 0.00343
S35 0.00025 0.00047 -0.00156
S36 -0.00128 0.00001 -0.00037
K1 0.00002 -0.00038 0.00057
K2 0.00257 -0.00086 -0.00292
K3 0.00071 -0.00013 0.00078
K4 0.00046 0.00095 0.00118
As1 0.00065 -0.00073 0.00138
As2 0.00000 -0.00323 -0.00094
As3 0.00051 -0.00044 -0.00135
As4 0.00018 -0.00196 0.00043
As5 -0.00025 0.00182 0.00036
As6 0.05216 0.04273 0.03246
As7 -0.00010 -0.00138 -0.00287
As8 0.00022 0.00231 0.00009
As9 -0.00024 -0.00051 0.00140
As10 0.00027 -0.00172 -0.00119
As11 0.00172 0.00070 -0.00028
As12 -0.00069 -0.00065 0.00017
Rb1 0.00028 -0.00004 0.00058
Rb2 -0.00087 -0.00110 0.00090
Rb3 0.00010 0.00038 0.00008
Rb4 -0.00021 -0.00061 0.00033
Ag1 0.00127 -0.00039 0.00053
Ag2 -0.00054 0.00021 0.00086
Hg1 0.00169 -0.01131 0.01171
Hg2 0.00502 0.00033 -0.00973

S22 moved by -0.01500 0.00004 0.00003
S1 0.00100 0.00190 0.00204
S2 0.00033 -0.00057 -0.00023
S3 0.00083 0.00183 -0.00006
S4 0.00169 0.00118 -0.00059
S5 -0.00008 -0.00015 0.00098
S6 -0.00166 0.00121 -0.00147
S7 0.00072 0.00123 -0.00113
S8 -0.00015 -0.00118 0.00166
S9 -0.00174 0.00003 -0.00183
S10 0.00056 0.00181 -0.00211
S11 -0.00048 -0.00128 -0.00123
S12 -0.00216 -0.00014 0.00459
S13 -0.00348 -0.00292 0.00197
S14 -0.00048 -0.00203 -0.00209
S15 0.00136 -0.00152 0.00312
S16 -0.00032 0.00041 0.00128
S17 -0.00231 0.00371 0.00586
S18 -0.02038 -0.00174 0.01958
S19 0.00021 0.00044 -0.00168
S20 0.00203 -0.00069 0.00073
S21 -0.00031 -0.00166 -0.00088
S22 0.12422 0.03315 0.01922
S23 0.00030 -0.00104 -0.00239
S24 0.00041 -0.00344 0.00469
S25 0.00038 0.00053 0.00071
S26 -0.00019 -0.00067 -0.00152
S27 -0.00054 0.00160 -0.00008
S28 0.00026 0.00039 0.00158
S29 0.00147 0.00202 -0.00103
S30 -0.00681 -0.00889 -0.00900
S31 -0.01998 0.00458 -0.00755
S32 0.00045 0.00159 0.00419
S33 -0.00168 0.00046 -0.00203
S34 -0.00275 -0.00073 -0.00180
S35 0.00014 0.00046 -0.00159
S36 -0.00056 -0.00045 -0.00011
K1 0.00001 -0.00020 0.00062
K2 -0.00113 -0.00032 0.00161
K3 0.00114 -0.00048 0.00059
K4 -0.00016 0.00084 0.00148
As1 0.00061 -0.00065 0.00091
As2 -0.00025 -0.00239 -0.00097
As3 -0.00025 0.00090 -0.00070
As4 0.00037 -0.00179 0.00070
As5 0.00011 0.00209 0.00020
As6 -0.05642 -0.04211 -0.03574
As7 -0.00260 0.00246 -0.00075
As8 -0.00110 0.00212 -0.00308
As9 -0.00033 -0.00121 0.00191
As10 0.00148 0.00161 -0.00084
As11 -0.00248 -0.00310 -0.00091
As12 -0.00082 -0.00071 0.00060
Rb1 0.00008 0.00038 0.00070
Rb2 -0.00113 0.00074 -0.00025
Rb3 0.00080 0.00078 -0.00030
Rb4 -0.00054 0.00012 0.00092
Ag1 0.00128 -0.00013 0.00073
Ag2 -0.00076 -0.00032 0.00076
Hg1 -0.00173 0.01013 -0.00917
Hg2 -0.00648 0.00182 0.00918

S22 moved by -0.00301 0.01469 0.00002
S1 0.00107 0.00227 0.00211
S2 0.00029 -0.00044 -0.00016
S3 0.00082 0.00183 -0.00010
S4 0.00165 0.00123 -0.00051
S5 -0.00018 0.00072 0.00048
S6 -0.00135 0.00219 -0.00215
S7 0.00057 0.00132 -0.00230
S8 -0.00048 -0.00066 0.00234
S9 -0.00175 0.00023 -0.00174
S10 0.00148 0.00253 -0.00125
S11 -0.00042 -0.00117 -0.00129
S12 -0.00197 0.00077 0.00412
S13 0.00009 0.00155 -0.00296
S14 -0.00051 -0.00212 -0.00187
S15 0.00155 -0.00173 0.00297
S16 -0.00021 0.00058 0.00121
S17 -0.00162 0.00470 0.00474
S18 0.00453 -0.00271 -0.00427
S19 -0.00051 0.00072 -0.00078
S20 0.00249 -0.00039 0.00062
S21 -0.00028 -0.00157 -0.00090
S22 -0.00631 -0.05952 -0.00168
S23 0.00019 -0.00145 -0.00235
S24 0.00051 0.00245 -0.00289
S25 0.00044 0.00063 0.00124
S26 -0.00016 -0.00097 -0.00186
S27 -0.00057 0.00171 -0.00002
S28 -0.00059 -0.00017 0.00185
S29 0.00048 0.00169 -0.00148
S30 0.00089 0.00232 0.00072
S31 -0.00545 -0.01067 -0.00786
S32 -0.00102 0.00131 0.00286
S33 -0.00147 0.00010 -0.00223
S34 0.00168 0.00164 0.00159
S35 0.00017 0.00063 -0.00157
S36 -0.00129 0.00037 -0.00008
K1 0.00001 -0.00045 0.00067
K2 -0.00069 0.00047 0.00131
K3 0.00079 -0.00060 0.00078
K4 0.00035 0.00117 0.00176
As1 0.00062 -0.00094 0.00084
As2 -0.00058 -0.00416 -0.00106
As3 0.00046 -0.00090 -0.00077
As4 0.00025 -0.00201 0.00057
As5 -0.00013 0.00191 0.00023
As6 0.02920 0.04377 0.01794
As7 -0.00356 0.00261 -0.00148
As8 -0.00052 0.00331 -0.00116
As9 -0.00019 -0.00051 0.00185
As10 0.00061 -0.00021 0.00034
As11 0.00148 -0.00201 -0.00003
As12 -0.00074 -0.00071 0.00005
Rb1 0.00020 -0.00022 0.00027
Rb2 -0.00095 -0.00016 0.00049
Rb3 0.00041 0.00101 -0.00023
Rb4 -0.00036 -0.00056 0.00036
Ag1 0.00118 -0.00041 0.00050
Ag2 -0.00078 -0.00058 0.00081
Hg1 -0.01735 0.01155 -0.01654
Hg2 -0.00248 -0.00125 0.00793

S22 moved by 0.00301 -0.01469 -0.00002
S1 0.00099 0.00200 0.00211
S2 0.00040 -0.00121 -0.00059
S3 0.00085 0.00187 -0.00005
S4 0.00173 0.00095 -0.00064
S5 0.00017 -0.00128 0.00115
S6 -0.00178 0.00108 -0.00127
S7 0.00007 0.00016 -0.00105
S8 -0.00065 -0.00131 0.00148
S9 -0.00181 -0.00004 -0.00187
S10 0.00015 0.00207 -0.00176
S11 -0.00044 -0.00125 -0.00124
S12 -0.00130 -0.00165 0.00043
S13 0.00115 -0.00062 0.00364
S14 -0.00057 -0.00183 -0.00222
S15 0.00122 -0.00104 0.00294
S16 -0.00027 0.00052 0.00126
S17 0.00311 -0.00472 -0.00127
S18 -0.00442 0.00209 0.00877
S19 0.00001 0.00040 -0.00165
S20 0.00084 -0.00037 -0.00031
S21 -0.00029 -0.00169 -0.00084
S22 0.00588 0.05926 0.00209
S23 0.00021 -0.00096 -0.00239
S24 0.00006 -0.00646 0.00407
S25 0.00042 0.00033 0.00044
S26 -0.00014 -0.00064 -0.00105
S27 -0.00063 0.00138 -0.00017
S28 -0.00046 0.00029 0.00179
S29 0.00178 0.00048 0.00089
S30 -0.00306 -0.00294 -0.00274
S31 0.00893 0.00576 0.00526
S32 0.00042 0.00118 -0.00062
S33 -0.00135 0.00048 -0.00202
S34 -0.00166 -0.00046 -0.00001
S35 0.00022 0.00030 -0.00159
S36 -0.00054 -0.00080 -0.00039
K1 0.00002 -0.00013 0.00052
K2 0.00212 -0.00170 -0.00265
K3 0.00106 -0.00002 0.00058
K4 -0.00004 0.00062 0.00091
As1 0.00064 -0.00044 0.00145
As2 0.00034 -0.00146 -0.00085
As3 -0.00021 0.00137 -0.00128
As4 0.00030 -0.00174 0.00057
As5 0.00000 0.00201 0.00034
As6 -0.02956 -0.03977 -0.01957
As7 0.00084 -0.00152 -0.00214
As8 -0.00036 0.00113 -0.00185
As9 -0.00038 -0.00121 0.00146
As10 0.00111 0.00007 -0.00227
As11 -0.00223 -0.00041 -0.00114
As12 -0.00077 -0.00064 0.00072
Rb1 0.00016 0.00055 0.00101
Rb2 -0.00105 -0.00021 0.00016
Rb3 0.00050 0.00015 0.00002
Rb4 -0.00039 0.00007 0.00089
Ag1 0.00138 -0.00010 0.00076
Ag2 -0.00053 0.00047 0.00081
Hg1 0.01710 -0.01191 0.01890
Hg2 0.00074 0.00352 -0.00795

S22 moved by -0.00086 -0.00091 0.01495
S1 0.00104 0.00221 0.00217
S2 0.00027 -0.00045 0.00042
S3 0.00086 0.00211 0.00001
S4 0.00163 0.00120 -0.00047
S5 0.00007 -0.00005 0.00017
S6 -0.00156 0.00211 -0.00230
S7 0.00013 0.00135 -0.00232
S8 -0.00066 -0.00079 0.00278
S9 -0.00174 0.00024 -0.00152
S10 0.00082 0.00298 -0.00147
S11 -0.00036 -0.00131 -0.00099
S12 -0.00082 -0.00131 0.00126
S13 0.00269 -0.00177 0.00761
S14 -0.00046 -0.00168 -0.00065
S15 0.00103 -0.00053 0.00307
S16 -0.00034 0.00068 0.00136
S17 -0.00501 0.00705 0.00563
S18 -0.01526 -0.00679 -0.00097
S19 -0.00002 0.00110 -0.00140
S20 0.00038 -0.00099 -0.00056
S21 -0.00049 -0.00172 -0.00063
S22 -0.01062 0.00083 -0.08912
S23 0.00021 -0.00099 -0.00235
S24 -0.00284 -0.00942 0.00970
S25 0.00044 0.00082 0.00201
S26 -0.00004 -0.00068 0.00042
S27 -0.00058 0.00162 0.00001
S28 -0.00035 0.00046 0.00178
S29 0.00197 -0.00019 0.00033
S30 0.00434 0.00895 0.00401
S31 0.00946 -0.00513 0.00104
S32 -0.00105 0.00131 -0.00144
S33 -0.00119 0.00045 -0.00201
S34 0.00066 0.00100 0.00104
S35 0.00024 0.00059 -0.00137
S36 -0.00076 0.00045 -0.00027
K1 0.00004 -0.00026 0.00050
K2 -0.00150 0.00072 0.00315
K3 0.00136 0.00041 0.00064
K4 -0.00035 0.00071 0.00000
As1 0.00054 -0.00091 0.00041
As2 -0.00023 -0.00350 -0.00091
As3 0.00029 -0.00069 -0.00136
As4 0.00034 -0.00197 0.00070
As5 0.00000 0.00161 -0.00104
As6 0.01866 0.01591 0.02479
As7 0.00026 -0.00168 0.00270
As8 -0.00048 -0.00031 -0.00317
As9 -0.00060 -0.00159 0.00035
As10 0.00064 -0.00168 0.00110
As11 -0.00165 0.00144 0.00015
As12 -0.00070 -0.00081 -0.00056
Rb1 0.00007 -0.00027 0.00035
Rb2 -0.00104 0.00036 0.00037
Rb3 0.00075 0.00068 -0.00182
Rb4 -0.00032 -0.00086 0.00023
Ag1 0.00130 -0.00032 0.00071
Ag2 -0.00046 0.00042 0.00094
Hg1 0.01258 -0.01503 0.01133
Hg2 -0.01159 0.00393 0.02543

S22 moved by 0.00086 0.00091 -0.01495
S1 0.00102 0.00206 0.00206
S2 0.00042 -0.00120 -0.00116
S3 0.00081 0.00159 -0.00016
S4 0.00175 0.00098 -0.00067
S5 -0.00008 -0.00050 0.00146
S6 -0.00157 0.00117 -0.00113
S7 0.00049 0.00012 -0.00104
S8 -0.00047 -0.00119 0.00105
S9 -0.00181 -0.00005 -0.00209
S10 0.00082 0.00162 -0.00153
S11 -0.00051 -0.00111 -0.00153
S12 -0.00249 0.00046 0.00332
S13 -0.00141 0.00263 -0.00681
S14 -0.00062 -0.00226 -0.00343
S15 0.00172 -0.00223 0.00285
S16 -0.00015 0.00041 0.00111
S17 0.00662 -0.00721 -0.00227
S18 0.01526 0.00623 0.00566
S19 -0.00048 0.00001 -0.00102
S20 0.00296 0.00028 0.00087
S21 -0.00008 -0.00154 -0.00110
S22 0.00777 0.00014 0.09166
S23 0.00019 -0.00141 -0.00240
S24 0.00352 0.00557 -0.00869
S25 0.00041 0.00014 -0.00032
S26 -0.00025 -0.00093 -0.00332
S27 -0.00062 0.00147 -0.00020
S28 -0.00070 -0.00033 0.00186
S29 0.00031 0.00232 -0.00090
S30 -0.00655 -0.00955 -0.00608
S31 -0.00574 0.00009 -0.00352
S32 0.00046 0.00119 0.00366
S33 -0.00163 0.00014 -0.00224
S34 -0.00061 0.00020 0.00058
S35 0.00015 0.00034 -0.00178
S36 -0.00109 -0.00088 -0.00022
K1 -0.00001 -0.00032 0.00069
K2 0.00281 -0.00183 -0.00437
K3 0.00049 -0.00102 0.00072
K4 0.00066 0.00108 0.00266
As1 0.00071 -0.00047 0.00188
As2 -0.00001 -0.00213 -0.00100
As3 -0.00002 0.00114 -0.00069
As4 0.00021 -0.00178 0.00043
As5 -0.00013 0.00230 0.00160
As6 -0.01845 -0.01225 -0.02650
As7 -0.00299 0.00280 -0.00633
As8 -0.00039 0.00471 0.00014
As9 0.00003 -0.00014 0.00296
As10 0.00108 0.00156 -0.00318
As11 0.00085 -0.00383 -0.00129
As12 -0.00081 -0.00056 0.00133
Rb1 0.00029 0.00060 0.00093
Rb2 -0.00096 -0.00072 0.00027
Rb3 0.00016 0.00048 0.00159
Rb4 -0.00043 0.00038 0.00102
Ag1 0.00125 -0.00020 0.00055
Ag2 -0.00084 -0.00052 0.00068
Hg1 -0.01230 0.01396 -0.00910
Hg2 0.01103 -0.00198 -0.02753

S23 moved by 0.01500 -0.00004 -0.00003
S1 0.00106 0.00224 0.00229
S2 0.00034 -0.00072 -0.00033
S3 0.00069 0.00183 0.00024
S4 0.00130 0.00116 -0.00057
S5 -0.00001 -0.00030 0.00077
S6 -0.00156 0.00161 -0.00167
S7 0.00032 0.00074 -0.00174
S8 -0.00057 -0.00101 0.00190
S9 -0.00195 0.00026 -0.00172
S10 0.00086 0.00227 -0.00151
S11 -0.00038 -0.00111 -0.00175
S12 -0.00166 -0.00046 0.00228
S13 0.00136 -0.00254 -0.00174
S14 0.00038 -0.00117 -0.00267
S15 0.02134 0.00690 0.02263
S16 -0.00038 0.00063 0.00120
S17 0.00075 -0.00001 0.00173
S18 0.00038 -0.00027 0.00253
S19 -0.00032 0.00042 -0.00133
S20 0.00170 -0.00038 0.00019
S21 -0.00002 -0.00181 -0.00063
S22 -0.00044 0.00021 0.00060
S23 -0.11595 -0.04565 0.01345
S24 -0.00006 -0.00191 0.00077
S25 0.00117 0.00039 0.00101
S26 -0.00825 -0.00665 0.00749
S27 -0.00020 0.00092 0.00056
S28 -0.00192 0.00221 0.00627
S29 0.00097 0.00095 -0.00049
S30 -0.00110 -0.00039 -0.00123
S31 0.00174 -0.00244 -0.00127
S32 -0.00022 0.00125 0.00105
S33 0.02309 -0.00350 -0.00263
S34 0.00003 0.00060 0.00077
S35 0.00022 0.00063 -0.00177
S36 -0.00093 -0.00023 -0.00024
K1 0.00006 -0.00037 0.00056
K2 0.00057 -0.00016 -0.00101
K3 0.00078 -0.00019 0.00076
K4 0.00397 -0.00085 -0.00316
As1 0.00074 -0.00082 0.00123
As2 -0.00017 -0.00271 -0.00098
As3 0.00013 0.00024 -0.00096
As4 0.00026 -0.00190 0.00019
As5 -0.00084 0.00145 0.00000
As6 0.00030 0.00180 -0.00094
As7 -0.00139 0.00060 -0.00178
As8 -0.00204 0.00357 -0.00925
As9 0.07631 0.04778 -0.03346
As10 0.00083 -0.00011 -0.00086
As11 -0.00019 -0.00129 -0.00034
As12 -0.00108 0.00030 -0.00026
Rb1 0.00021 0.00007 0.00072
Rb2 -0.00131 -0.00082 -0.00009
Rb3 0.00167 -0.00069 0.00144
Rb4 -0.00004 -0.00066 0.00114
Ag1 0.00129 -0.00026 0.00058
Ag2 -0.00064 -0.00001 0.00081
Hg1 -0.00039 -0.00071 0.00128
Hg2 -0.00081 0.00111 -0.00009

S23 moved by -0.01500 0.00004 0.00003
S1 0.00100 0.00202 0.00193
S2 0.00035 -0.00094 -0.00042
S3 0.00099 0.00187 -0.00039
S4 0.00208 0.00102 -0.00058
S5 0.00000 -0.00026 0.00086
S6 -0.00158 0.00166 -0.00176
S7 0.00031 0.00072 -0.00163
S8 -0.00056 -0.00096 0.00192
S9 -0.00160 -0.00007 -0.00189
S10 0.00076 0.00232 -0.00150
S11 -0.00052 -0.00134 -0.00074
S12 -0.00163 -0.00040 0.00228
S13 -0.00010 0.00354 0.00236
S14 -0.00146 -0.00279 -0.00138
S15 -0.01820 -0.00931 -0.01626
S16 -0.00012 0.00048 0.00128
S17 0.00074 0.00000 0.00173
S18 -0.00028 -0.00029 0.00209
S19 -0.00017 0.00069 -0.00109
S20 0.00163 -0.00033 0.00012
S21 -0.00053 -0.00147 -0.00110
S22 -0.00024 0.00026 0.00060
S23 0.11120 0.03973 -0.01833
S24 0.00067 -0.00209 0.00037
S25 -0.00033 0.00059 0.00069
S26 0.00808 0.00494 -0.01052
S27 -0.00100 0.00218 -0.00075
S28 0.00094 -0.00198 -0.00246
S29 0.00128 0.00119 -0.00008
S30 -0.00113 -0.00026 -0.00086
S31 0.00195 -0.00255 -0.00126
S32 -0.00036 0.00127 0.00115
S33 -0.02532 0.00407 -0.00175
S34 -0.00003 0.00056 0.00079
S35 0.00016 0.00029 -0.00138
S36 -0.00090 -0.00020 -0.00024
K1 -0.00004 -0.00021 0.00063
K2 0.00091 -0.00109 -0.00039
K3 0.00106 -0.00040 0.00063
K4 -0.00367 0.00265 0.00591
As1 0.00052 -0.00055 0.00106
As2 -0.00007 -0.00290 -0.00093
As3 0.00012 0.00022 -0.00109
As4 0.00029 -0.00184 0.00095
As5 0.00071 0.00251 0.00048
As6 -0.00018 0.00178 -0.00082
As7 -0.00131 0.00050 -0.00185
As8 0.00108 0.00085 0.00632
As9 -0.07281 -0.04631 0.03637
As10 0.00090 0.00002 -0.00108
As11 -0.00058 -0.00114 -0.00084
As12 -0.00042 -0.00167 0.00102
Rb1 0.00015 0.00026 0.00055
Rb2 -0.00069 0.00047 0.00074
Rb3 -0.00076 0.00179 -0.00161
Rb4 -0.00071 0.00018 0.00011
Ag1 0.00126 -0.00026 0.00068
Ag2 -0.00066 -0.00008 0.00081
Hg1 -0.00030 0.00009 0.00051
Hg2 -0.00088 0.00099 -0.00001

S23 moved by -0.00301 0.01469 0.00002
S1 0.00104 0.00244 0.00196
S2 0.00042 -0.00061 0.00008
S3 0.00085 0.00187 -0.00021
S4 0.00198 0.00084 -0.00077
S5 -0.00001 -0.00017 0.00092
S6 -0.00154 0.00183 -0.00192
S7 0.00032 0.00072 -0.00178
S8 -0.00058 -0.00087 0.00195
S9 -0.00185 0.00027 -0.00176
S10 0.00075 0.00257 -0.00134
S11 -0.00046 -0.00131 -0.00143
S12 -0.00161 -0.00029 0.00234
S13 -0.00548 0.00655 0.00597
S14 -0.00003 -0.00152 -0.00200
S15 0.00265 0.03413 0.04413
S16 -0.00013 0.00094 0.00106
S17 0.00077 -0.00001 0.00190
S18 -0.00020 -0.00050 0.00271
S19 -0.00017 0.00094 -0.00093
S20 0.00167 -0.00018 0.00014
S21 0.00004 -0.00178 -0.00063
S22 -0.00049 -0.00005 0.00079
S23 -0.01926 -0.07535 -0.05868
S24 0.00012 -0.00208 0.00066
S25 0.00037 0.00111 0.00072
S26 -0.00213 -0.00045 0.00485
S27 -0.00095 0.00250 -0.00069
S28 0.00242 0.00101 -0.00062
S29 0.00117 0.00082 -0.00022
S30 -0.00111 -0.00062 -0.00189
S31 0.00186 -0.00252 -0.00130
S32 -0.00035 0.00114 0.00105
S33 -0.01107 -0.00960 0.00011
S34 -0.00006 0.00055 0.00065
S35 0.00057 0.00067 -0.00153
S36 -0.00096 0.00001 -0.00025
K1 -0.00007 -0.00065 0.00084
K2 0.00108 -0.00071 -0.00016
K3 0.00092 -0.00017 0.00056
K4 -0.00220 0.00175 0.00531
As1 0.00036 -0.00125 0.00097
As2 -0.00006 -0.00336 -0.00086
As3 0.00024 -0.00005 -0.00118
As4 0.00024 -0.00232 0.00103
As5 -0.00095 0.00196 -0.00050
As6 0.00004 0.00179 -0.00122
As7 -0.00139 0.00024 -0.00217
As8 0.00532 0.00258 0.01525
As9 0.03061 0.03513 -0.01365
As10 0.00110 0.00001 -0.00058
As11 -0.00027 -0.00098 -0.00053
As12 -0.00129 -0.00109 0.00052
Rb1 0.00020 -0.00004 0.00052
Rb2 -0.00095 -0.00042 0.00049
Rb3 -0.00083 0.00223 -0.00118
Rb4 -0.00022 -0.00075 0.00130
Ag1 0.00123 -0.00034 0.00068
Ag2 -0.00069 0.00002 0.00068
Hg1 -0.00007 0.00220 -0.00005
Hg2 -0.00086 0.00127 -0.00014

S23 moved by 0.00301 -0.01469 -0.00002
S1 0.00102 0.00183 0.00226
S2 0.00027 -0.00104 -0.00083
S3 0.00081 0.00182 0.00006
S4 0.00140 0.00135 -0.00038
S5 -0.00001 -0.00039 0.00071
S6 -0.00159 0.00144 -0.00150
S7 0.00032 0.00074 -0.00159
S8 -0.00056 -0.00110 0.00187
S9 -0.00170 -0.00008 -0.00185
S10 0.00088 0.00202 -0.00167
S11 -0.00042 -0.00112 -0.00109
S12 -0.00168 -0.00058 0.00223
S13 0.00679 -0.00564 -0.00548
S14 -0.00105 -0.00243 -0.00208
S15 -0.00032 -0.03684 -0.03920
S16 -0.00037 0.00016 0.00141
S17 0.00071 -0.00001 0.00156
S18 0.00029 -0.00007 0.00193
S19 -0.00033 0.00017 -0.00149
S20 0.00166 -0.00053 0.00018
S21 -0.00060 -0.00148 -0.00111
S22 -0.00020 0.00051 0.00043
S23 0.01929 0.07299 0.05485
S24 0.00048 -0.00192 0.00049
S25 0.00047 -0.00014 0.00097
S26 0.00197 -0.00096 -0.00767
S27 -0.00025 0.00059 0.00050
S28 -0.00347 -0.00089 0.00436
S29 0.00110 0.00132 -0.00033
S30 -0.00112 -0.00005 -0.00017
S31 0.00184 -0.00248 -0.00122
S32 -0.00024 0.00137 0.00115
S33 0.00835 0.01014 -0.00443
S34 0.00006 0.00061 0.00092
S35 -0.00017 0.00026 -0.00162
S36 -0.00087 -0.00044 -0.00023
K1 0.00010 0.00007 0.00035
K2 0.00040 -0.00053 -0.00126
K3 0.00093 -0.00045 0.00081
K4 0.00249 0.00001 -0.00259
As1 0.00089 -0.00013 0.00132
As2 -0.00018 -0.00225 -0.00106
As3 0.00002 0.00052 -0.00087
As4 0.00031 -0.00142 0.00010
As5 0.00082 0.00196 0.00104
As6 0.00008 0.00180 -0.00054
As7 -0.00132 0.00086 -0.00146
As8 -0.00616 0.00188 -0.01850
As9 -0.03069 -0.03699 0.01721
As10 0.00063 -0.00009 -0.00137
As11 -0.00049 -0.00144 -0.00066
As12 -0.00024 -0.00024 0.00025
Rb1 0.00017 0.00037 0.00076
Rb2 -0.00105 0.00007 0.00016
Rb3 0.00179 -0.00111 0.00103
Rb4 -0.00054 0.00026 -0.00005
Ag1 0.00132 -0.00018 0.00058
Ag2 -0.00061 -0.00013 0.00094
Hg1 -0.00060 -0.00282 0.00181
Hg2 -0.00082 0.00084 0.00002

S23 moved by -0.00086 -0.00091 0.01495
S1 0.00098 0.00189 0.00190
S2 0.00031 -0.00101 -0.00060
S3 0.00105 0.00152 -0.00013
S4 0.00155 0.00081 -0.00004
S5 0.00000 -0.00024 0.00082
S6 -0.00159 0.00165 -0.00168
S7 0.00032 0.00073 -0.00156
S8 -0.00055 -0.00095 0.00195
S9 -0.00155 -0.00014 -0.00195
S10 0.00076 0.00232 -0.00146
S11 -0.00093 -0.00145 -0.00090
S12 -0.00164 -0.00041 0.00228
S13 -0.00121 0.00423 -0.00066
S14 -0.00117 -0.00248 -0.00142
S15 0.01363 0.04166 0.15647
S16 -0.00040 0.00021 0.00132
S17 0.00073 -0.00006 0.00191
S18 -0.00001 -0.00027 0.00222
S19 -0.00015 0.00058 -0.00115
S20 0.00166 -0.00034 0.00018
S21 -0.00024 -0.00136 -0.00119
S22 -0.00031 0.00027 0.00062
S23 0.02556 -0.04526 -0.19972
S24 0.00056 -0.00204 0.00050
S25 -0.00019 0.00026 0.00099
S26 0.01211 0.00940 0.00977
S27 -0.00081 0.00157 -0.00046
S28 0.00385 -0.00043 0.00344
S29 0.00129 0.00133 -0.00007
S30 -0.00131 -0.00017 -0.00134
S31 0.00193 -0.00249 -0.00127
S32 -0.00035 0.00123 0.00112
S33 -0.00550 0.00370 -0.00776
S34 -0.00001 0.00056 0.00080
S35 0.00003 0.00030 -0.00128
S36 -0.00089 -0.00018 -0.00021
K1 0.00001 -0.00005 0.00056
K2 0.00082 -0.00078 -0.00033
K3 0.00109 -0.00038 0.00070
K4 -0.00515 0.00356 0.00737
As1 0.00057 -0.00026 0.00111
As2 -0.00012 -0.00286 -0.00098
As3 0.00012 0.00021 -0.00105
As4 0.00029 -0.00143 0.00073
As5 0.00027 0.00171 0.00049
As6 -0.00005 0.00183 -0.00090
As7 -0.00136 0.00059 -0.00198
As8 -0.00685 0.01589 0.00803
As9 -0.03753 -0.03194 0.02145
As10 0.00106 -0.00038 -0.00102
As11 -0.00044 -0.00117 -0.00086
As12 -0.00012 -0.00054 0.00089
Rb1 0.00015 0.00035 0.00058
Rb2 -0.00047 0.00063 0.00094
Rb3 0.00139 -0.00057 0.00100
Rb4 -0.00079 0.00020 -0.00018
Ag1 0.00126 -0.00024 0.00066
Ag2 -0.00067 -0.00017 0.00085
Hg1 -0.00016 -0.00013 0.00066
Hg2 -0.00084 0.00101 -0.00016

S23 moved by 0.00086 0.00091 -0.01495
S1 0.00108 0.00238 0.00232
S2 0.00038 -0.00065 -0.00015
S3 0.00062 0.00218 -0.00003
S4 0.00183 0.00137 -0.00111
S5 -0.00001 -0.00032 0.00081
S6 -0.00155 0.00162 -0.00174
S7 0.00032 0.00072 -0.00182
S8 -0.00059 -0.00101 0.00187
S9 -0.00200 0.00033 -0.00166
S10 0.00087 0.00227 -0.00154
S11 0.00008 -0.00096 -0.00163
S12 -0.00165 -0.00045 0.00229
S13 0.00256 -0.00336 0.00125
S14 0.00008 -0.00148 -0.00267
S15 -0.01238 -0.04964 -0.16097
S16 -0.00009 0.00089 0.00115
S17 0.00076 0.00004 0.00156
S18 0.00010 -0.00030 0.00241
S19 -0.00035 0.00053 -0.00127
S20 0.00166 -0.00038 0.00014
S21 -0.00034 -0.00189 -0.00055
S22 -0.00038 0.00019 0.00059
S23 -0.02325 0.04840 0.20518
S24 0.00002 -0.00196 0.00065
S25 0.00105 0.00071 0.00069
S26 -0.01253 -0.01107 -0.01240
S27 -0.00039 0.00151 0.00028
S28 -0.00493 0.00063 0.00014
S29 0.00096 0.00082 -0.00050
S30 -0.00092 -0.00048 -0.00071
S31 0.00177 -0.00251 -0.00125
S32 -0.00024 0.00129 0.00108
S33 0.00250 -0.00302 0.00356
S34 0.00001 0.00061 0.00078
S35 0.00036 0.00063 -0.00187
S36 -0.00094 -0.00026 -0.00027
K1 0.00002 -0.00053 0.00062
K2 0.00065 -0.00048 -0.00110
K3 0.00075 -0.00023 0.00069
K4 0.00524 -0.00166 -0.00447
As1 0.00068 -0.00112 0.00119
As2 -0.00012 -0.00275 -0.00093
As3 0.00014 0.00026 -0.00100
As4 0.00026 -0.00232 0.00041
As5 -0.00038 0.00220 0.00008
As6 0.00017 0.00176 -0.00086
As7 -0.00135 0.00051 -0.00164
As8 0.00584 -0.01180 -0.01119
As9 0.03714 0.03022 -0.01831
As10 0.00066 0.00030 -0.00093
As11 -0.00032 -0.00126 -0.00032
As12 -0.00141 -0.00084 -0.00012
Rb1 0.00021 -0.00001 0.00070
Rb2 -0.00153 -0.00098 -0.00030
Rb3 -0.00042 0.00165 -0.00114
Rb4 0.00004 -0.00068 0.00143
Ag1 0.00130 -0.00028 0.00060
Ag2 -0.00063 0.00007 0.00077
Hg1 -0.00054 -0.00049 0.00111
Hg2 -0.00084 0.00110 0.00005

S24 moved by 0.01500 -0.00004 -0.00003
S1 0.00101 0.00207 0.00200
S2 0.00031 -0.00147 0.00010
S3 0.00087 0.00173 -0.00007
S4 0.00171 0.00109 -0.00063
S5 0.00010 -0.00029 0.00139
S6 -0.00161 0.00150 -0.00177
S7 -0.00016 0.00079 -0.00168
S8 -0.00096 -0.00084 0.00247
S9 -0.00191 0.00011 -0.00181
S10 0.00101 0.00183 -0.00146
S11 -0.00045 -0.00132 -0.00132
S12 -0.00177 -0.00042 0.00257
S13 0.00061 0.00055 -0.00003
S14 -0.00070 -0.00216 -0.00207
S15 0.00139 -0.00151 0.00285
S16 -0.00029 0.00056 0.00129
S17 -0.00143 -0.00372 0.00446
S18 0.00005 0.00007 0.00196
S19 -0.00049 0.00012 -0.00112
S20 0.00166 -0.00041 0.00036
S21 -0.00018 -0.00174 -0.00081
S22 -0.00047 0.00044 -0.00257
S23 -0.00017 -0.00146 -0.00213
S24 -0.11280 0.03237 0.04112
S25 0.00041 0.00052 0.00086
S26 0.00095 -0.00046 -0.00424
S27 -0.00059 0.00150 -0.00008
S28 -0.00049 -0.00030 0.00166
S29 0.00327 -0.01100 0.00686
S30 -0.00114 -0.00036 -0.00063
S31 0.00880 -0.00132 0.00037
S32 0.01621 0.00408 -0.00141
S33 -0.00159 0.00058 -0.00227
S34 0.00004 0.00078 0.00122
S35 0.00031 0.00055 -0.00161
S36 0.00058 -0.00140 -0.00013
K1 0.00003 -0.00025 0.00061
K2 0.00072 -0.00067 -0.00039
K3 0.00538 0.00614 -0.00063
K4 0.00679 0.00051 0.01009
As1 0.00063 -0.00085 0.00090
As2 -0.00010 -0.00232 -0.00080
As3 -0.00047 0.00073 -0.00209
As4 0.00024 -0.00175 0.00061
As5 -0.00022 0.00231 0.00038
As6 0.00017 0.00128 -0.00105
As7 -0.00153 0.00062 -0.00395
As8 -0.00041 0.00251 -0.00133
As9 0.00100 -0.00039 0.00214
As10 0.00097 -0.00096 -0.00164
As11 0.06926 -0.02204 -0.05215
As12 -0.00072 -0.00075 0.00043
Rb1 0.00030 0.00042 0.00068
Rb2 -0.00100 -0.00018 0.00040
Rb3 -0.00045 0.00154 0.00065
Rb4 -0.00036 -0.00035 0.00073
Ag1 0.00135 -0.00018 0.00080
Ag2 -0.00004 0.00046 0.00049
Hg1 -0.00025 -0.00055 0.00132
Hg2 0.00665 -0.00635 0.00010

S24 moved by -0.01500 0.00004 0.00003
S1 0.00105 0.00219 0.00223
S2 0.00038 -0.00019 -0.00083
S3 0.00079 0.00196 -0.00009
S4 0.00167 0.00109 -0.00051
S5 -0.00011 -0.00027 0.00024
S6 -0.00152 0.00177 -0.00165
S7 0.00079 0.00067 -0.00169
S8 -0.00017 -0.00113 0.00135
S9 -0.00164 0.00008 -0.00180
S10 0.00061 0.00276 -0.00155
S11 -0.00041 -0.00110 -0.00120
S12 -0.00152 -0.00045 0.00199
S13 0.00064 0.00043 0.00069
S14 -0.00037 -0.00178 -0.00200
S15 0.00138 -0.00127 0.00307
S16 -0.00020 0.00053 0.00118
S17 0.00293 0.00357 -0.00107
S18 0.00005 -0.00064 0.00270
S19 0.00000 0.00098 -0.00130
S20 0.00166 -0.00031 -0.00005
S21 -0.00038 -0.00152 -0.00092
S22 -0.00019 0.00004 0.00379
S23 0.00056 -0.00095 -0.00260
S24 0.11801 -0.03946 -0.04266
S25 0.00044 0.00044 0.00084
S26 -0.00124 -0.00114 0.00131
S27 -0.00061 0.00159 -0.00010
S28 -0.00057 0.00042 0.00198
S29 -0.00115 0.01331 -0.00740
S30 -0.00109 -0.00029 -0.00144
S31 -0.00516 -0.00373 -0.00291
S32 -0.01712 -0.00158 0.00385
S33 -0.00123 0.00001 -0.00198
S34 -0.00004 0.00039 0.00035
S35 0.00009 0.00038 -0.00154
S36 -0.00242 0.00098 -0.00034
K1 0.00000 -0.00033 0.00058
K2 0.00075 -0.00057 -0.00103
K3 -0.00346 -0.00657 0.00196
K4 -0.00658 0.00128 -0.00771
As1 0.00062 -0.00054 0.00139
As2 -0.00014 -0.00329 -0.00111
As3 0.00072 -0.00027 0.00005
As4 0.00031 -0.00199 0.00052
As5 0.00009 0.00161 0.00017
As6 -0.00006 0.00234 -0.00074
As7 -0.00118 0.00050 0.00031
As8 -0.00046 0.00193 -0.00168
As9 -0.00155 -0.00133 0.00115
As10 0.00076 0.00087 -0.00033
As11 -0.07392 0.02194 0.05391
As12 -0.00079 -0.00061 0.00034
Rb1 0.00006 -0.00009 0.00060
Rb2 -0.00100 -0.00017 0.00024
Rb3 0.00136 -0.00036 -0.00085
Rb4 -0.00039 -0.00014 0.00051
Ag1 0.00120 -0.00033 0.00045
Ag2 -0.00127 -0.00057 0.00111
Hg1 -0.00043 -0.00005 0.00042
Hg2 -0.00855 0.00897 -0.00020

S24 moved by -0.00301 0.01469 0.00002
S1 0.00105 0.00235 0.00230
S2 0.00038 0.00013 -0.00078
S3 0.00098 0.00235 0.00003
S4 0.00163 0.00121 -0.00046
S5 -0.00032 0.00040 0.00104
S6 -0.00145 0.00204 -0.00173
S7 0.00086 0.00053 -0.00111
S8 -0.00124 -0.00036 0.00162
S9 -0.00180 0.00015 -0.00184
S10 0.00054 0.00373 -0.00147
S11 -0.00047 -0.00110 -0.00101
S12 -0.00113 -0.00050 0.00135
S13 0.00056 0.00063 -0.00049
S14 -0.00029 -0.00133 0.00005
S15 0.00138 -0.00161 0.00296
S16 -0.00024 0.00081 0.00122
S17 0.00088 0.00100 -0.00795
S18 0.00152 -0.00038 0.00193
S19 -0.00029 0.00134 -0.00098
S20 0.00183 -0.00015 0.00003
S21 -0.00041 -0.00141 -0.00082
S22 0.00106 0.00491 -0.00568
S23 0.00036 -0.00121 -0.00246
S24 0.05861 -0.16312 0.02437
S25 0.00043 0.00035 0.00054
S26 -0.00022 -0.00123 -0.00140
S27 -0.00054 0.00181 -0.00014
S28 -0.00057 -0.00012 0.00183
S29 -0.01310 0.02068 -0.00492
S30 -0.00143 -0.00175 -0.00094
S31 -0.00003 -0.00216 -0.00271
S32 -0.00425 -0.00601 -0.00533
S33 -0.00137 0.00008 -0.00214
S34 -0.00018 0.00056 0.00067
S35 0.00016 0.00036 -0.00167
S36 -0.00165 0.00089 -0.00040
K1 -0.00002 -0.00053 0.00069
K2 0.00060 0.00008 -0.00061
K3 0.00753 0.00867 -0.00092
K4 -0.00118 0.00185 0.00033
As1 0.00065 -0.00073 0.00108
As2 -0.00017 -0.00446 -0.00147
As3 0.00051 -0.00109 -0.00082
As4 0.00035 -0.00240 0.00059
As5 0.00037 0.00174 -0.00128
As6 -0.00202 0.00104 -0.00190
As7 -0.00230 0.00113 0.00158
As8 -0.00037 0.00263 -0.00129
As9 -0.00065 -0.00094 0.00221
As10 0.00087 0.00134 -0.00129
As11 -0.03363 0.02827 0.03178
As12 -0.00078 -0.00053 0.00063
Rb1 0.00010 -0.00056 0.00055
Rb2 -0.00098 -0.00036 0.00040
Rb3 0.00134 0.00027 -0.00073
Rb4 -0.00039 -0.00016 0.00056
Ag1 0.00115 -0.00040 0.00033
Ag2 -0.00141 -0.00148 0.00115
Hg1 0.00067 0.00005 0.00228
Hg2 -0.01148 0.10272 -0.02742

S24 moved by 0.00301 -0.01469 -0.00002
S1 0.00101 0.00191 0.00193
S2 0.00031 -0.00179 0.00004
S3 0.00068 0.00134 -0.00019
S4 0.00175 0.00097 -0.00069
S5 0.00031 -0.00097 0.00057
S6 -0.00169 0.00123 -0.00169
S7 -0.00023 0.00092 -0.00228
S8 0.00010 -0.00159 0.00223
S9 -0.00175 0.00002 -0.00176
S10 0.00110 0.00084 -0.00153
S11 -0.00039 -0.00132 -0.00152
S12 -0.00216 -0.00037 0.00324
S13 0.00070 0.00035 0.00117
S14 -0.00080 -0.00263 -0.00417
S15 0.00139 -0.00115 0.00296
S16 -0.00025 0.00029 0.00126
S17 0.00071 -0.00145 0.01154
S18 -0.00144 -0.00018 0.00272
S19 -0.00021 -0.00024 -0.00144
S20 0.00149 -0.00057 0.00029
S21 -0.00015 -0.00185 -0.00092
S22 -0.00179 -0.00450 0.00702
S23 0.00004 -0.00119 -0.00229
S24 -0.05730 0.16485 -0.02764
S25 0.00042 0.00060 0.00115
S26 -0.00007 -0.00038 -0.00149
S27 -0.00065 0.00128 -0.00005
S28 -0.00049 0.00025 0.00181
S29 0.01504 -0.01819 0.00437
S30 -0.00079 0.00110 -0.00113
S31 0.00389 -0.00280 0.00021
S32 0.00368 0.00851 0.00748
S33 -0.00145 0.00050 -0.00210
S34 0.00018 0.00060 0.00090
S35 0.00023 0.00056 -0.00148
S36 -0.00018 -0.00133 -0.00009
K1 0.00005 -0.00005 0.00050
K2 0.00087 -0.00133 -0.00081
K3 -0.00543 -0.00907 0.00222
K4 0.00155 -0.00010 0.00241
As1 0.00061 -0.00065 0.00122
As2 -0.00006 -0.00114 -0.00044
As3 -0.00027 0.00156 -0.00122
As4 0.00020 -0.00134 0.00054
As5 -0.00050 0.00217 0.00186
As6 0.00213 0.00257 0.00012
As7 -0.00040 -0.00002 -0.00533
As8 -0.00050 0.00180 -0.00173
As9 0.00007 -0.00077 0.00109
As10 0.00086 -0.00143 -0.00067
As11 0.03117 -0.03021 -0.03179
As12 -0.00073 -0.00082 0.00014
Rb1 0.00027 0.00090 0.00074
Rb2 -0.00102 0.00000 0.00024
Rb3 -0.00044 0.00090 0.00054
Rb4 -0.00036 -0.00032 0.00069
Ag1 0.00140 -0.00011 0.00093
Ag2 0.00010 0.00140 0.00047
Hg1 -0.00135 -0.00066 -0.00053
Hg2 0.01059 -0.10689 0.03039

S24 moved by -0.00086 -0.00091 0.01495
S1 0.00103 0.00227 0.00263
S2 0.00023 -0.00070 -0.00047
S3 0.00098 0.00218 0.00009
S4 0.00158 0.00102 -0.00045
S5 0.00007 -0.00006 -0.00046
S6 -0.00148 0.00191 -0.00163
S7 0.00055 0.00107 -0.00163
S8 -0.00100 -0.00100 0.00176
S9 -0.00154 0.00030 -0.00189
S10 0.00052 0.00309 -0.00172
S11 -0.00044 -0.00105 -0.00101
S12 -0.00150 -0.00059 0.00192
S13 0.00059 0.00009 0.00180
S14 -0.00033 -0.00101 -0.00063
S15 0.00119 -0.00113 0.00318
S16 -0.00028 0.00070 0.00131
S17 -0.00141 0.00903 0.00073
S18 -0.00176 -0.00089 0.00322
S19 -0.00012 0.00114 -0.00122
S20 0.00165 -0.00043 -0.00007
S21 -0.00042 -0.00144 -0.00076
S22 -0.00455 -0.00448 0.00996
S23 0.00041 -0.00106 -0.00244
S24 0.04752 0.04096 -0.09220
S25 0.00040 0.00042 0.00154
S26 -0.00130 -0.00127 0.00161
S27 -0.00056 0.00137 0.00009
S28 -0.00032 0.00048 0.00193
S29 0.01049 -0.00446 -0.00857
S30 -0.00095 0.00018 0.00044
S31 0.00319 -0.00329 -0.00054
S32 -0.00597 -0.00392 -0.00445
S33 -0.00145 0.00015 -0.00182
S34 0.00030 0.00092 0.00072
S35 0.00009 0.00061 -0.00147
S36 -0.00253 0.00168 -0.00003
K1 0.00001 -0.00034 0.00034
K2 0.00086 -0.00075 -0.00155
K3 -0.00105 -0.00286 0.00105
K4 0.00791 0.00167 0.01194
As1 0.00063 -0.00074 0.00132
As2 -0.00012 -0.00364 -0.00116
As3 0.00099 -0.00156 0.00072
As4 0.00024 -0.00218 0.00022
As5 0.00019 0.00154 -0.00114
As6 0.00187 0.00383 0.00046
As7 -0.00128 -0.00004 0.00133
As8 -0.00049 0.00150 -0.00217
As9 -0.00112 -0.00107 0.00047
As10 0.00100 -0.00088 -0.00089
As11 -0.05711 0.02036 0.05987
As12 -0.00072 -0.00052 -0.00025
Rb1 0.00007 -0.00014 0.00085
Rb2 -0.00099 -0.00002 -0.00003
Rb3 0.00129 -0.00004 -0.00059
Rb4 -0.00038 -0.00038 0.00007
Ag1 0.00122 -0.00040 0.00026
Ag2 -0.00041 -0.00015 0.00109
Hg1 -0.00111 0.00082 -0.00043
Hg2 0.00557 -0.05677 0.01868

S24 moved by 0.00086 0.00091 -0.01495
S1 0.00103 0.00200 0.00159
S2 0.00046 -0.00095 -0.00027
S3 0.00068 0.00151 -0.00025
S4 0.00180 0.00117 -0.00069
S5 -0.00009 -0.00049 0.00210
S6 -0.00166 0.00136 -0.00180
S7 0.00008 0.00038 -0.00175
S8 -0.00014 -0.00095 0.00206
S9 -0.00202 -0.00011 -0.00172
S10 0.00110 0.00152 -0.00129
S11 -0.00043 -0.00137 -0.00152
S12 -0.00179 -0.00027 0.00263
S13 0.00066 0.00089 -0.00115
S14 -0.00075 -0.00296 -0.00347
S15 0.00159 -0.00164 0.00274
S16 -0.00021 0.00040 0.00116
S17 0.00292 -0.00904 0.00262
S18 0.00185 0.00032 0.00142
S19 -0.00038 -0.00002 -0.00119
S20 0.00168 -0.00029 0.00038
S21 -0.00015 -0.00182 -0.00098
S22 0.00379 0.00491 -0.00865
S23 -0.00002 -0.00135 -0.00230
S24 -0.04468 -0.04456 0.09363
S25 0.00045 0.00054 0.00014
S26 0.00103 -0.00033 -0.00454
S27 -0.00064 0.00173 -0.00028
S28 -0.00074 -0.00035 0.00171
S29 -0.00825 0.00668 0.00797
S30 -0.00128 -0.00085 -0.00249
S31 0.00050 -0.00169 -0.00199
S32 0.00540 0.00644 0.00661
S33 -0.00137 0.00044 -0.00243
S34 -0.00030 0.00025 0.00086
S35 0.00030 0.00032 -0.00168
S36 0.00072 -0.00212 -0.00046
K1 0.00002 -0.00024 0.00085
K2 0.00061 -0.00049 0.00014
K3 0.00288 0.00222 0.00035
K4 -0.00805 0.00011 -0.00975
As1 0.00062 -0.00065 0.00097
As2 -0.00012 -0.00200 -0.00075
As3 -0.00073 0.00202 -0.00277
As4 0.00030 -0.00157 0.00091
As5 -0.00032 0.00238 0.00171
As6 -0.00175 -0.00026 -0.00222
As7 -0.00144 0.00115 -0.00492
As8 -0.00038 0.00294 -0.00083
As9 0.00056 -0.00065 0.00283
As10 0.00075 0.00079 -0.00103
As11 0.05448 -0.02197 -0.06068
As12 -0.00079 -0.00085 0.00103
Rb1 0.00029 0.00047 0.00042
Rb2 -0.00100 -0.00034 0.00068
Rb3 -0.00039 0.00122 0.00038
Rb4 -0.00037 -0.00011 0.00118
Ag1 0.00133 -0.00012 0.00099
Ag2 -0.00090 0.00003 0.00052
Hg1 0.00043 -0.00142 0.00220
Hg2 -0.00717 0.05766 -0.01894

S25 moved by 0.01500 -0.00004 -0.00003
S1 0.00140 0.00202 0.00208
S2 -0.00121 -0.00074 -0.00038
S3 0.00074 0.00191 -0.00010
S4 -0.00783 -0.00335 0.01061
S5 0.00001 -0.00031 0.00091
S6 -0.00148 0.00155 -0.00155
S7 0.00032 0.00084 -0.00148
S8 -0.00063 -0.00102 0.00188
S9 0.00213 0.00489 0.00169
S10 0.00084 0.00232 -0.00148
S11 -0.00041 -0.00123 -0.00129
S12 -0.00165 -0.00047 0.00230
S13 0.00064 0.00052 0.00031
S14 -0.00054 -0.00193 -0.00202
S15 0.00153 -0.00112 0.00334
S16 -0.00028 0.00062 0.00131
S17 0.00074 -0.00002 0.00174
S18 0.00005 -0.00035 0.00228
S19 -0.00019 0.00059 -0.00124
S20 0.00161 -0.00034 0.00015
S21 -0.00032 -0.00162 -0.00087
S22 -0.00030 0.00025 0.00062
S23 0.00094 -0.00111 -0.00294
S24 0.00028 -0.00200 0.00055
S25 -0.02394 0.00033 0.00635
S26 -0.00002 -0.00074 -0.00163
S27 -0.00657 0.00664 -0.00881
S28 -0.00045 0.00005 0.00164
S29 0.00116 0.00106 -0.00035
S30 -0.00067 -0.00032 -0.00093
S31 0.00183 -0.00249 -0.00127
S32 -0.00029 0.00124 0.00109
S33 -0.00132 0.00023 -0.00196
S34 -0.00009 0.00051 0.00078
S35 0.00222 -0.00448 -0.00426
S36 -0.00101 -0.00011 -0.00031
K1 0.00115 0.00022 0.00070
K2 0.00070 -0.00078 -0.00086
K3 0.00071 -0.00021 0.00065
K4 0.00022 0.00077 0.00146
As1 0.00449 -0.00128 0.00106
As2 -0.00034 -0.00281 -0.00107
As3 0.00021 0.00021 -0.00110
As4 0.00016 -0.00168 0.00061
As5 -0.00007 0.00190 0.00027
As6 0.00005 0.00179 -0.00083
As7 -0.00136 0.00056 -0.00180
As8 -0.00065 0.00212 -0.00136
As9 -0.00084 -0.00110 0.00216
As10 0.00107 -0.00001 -0.00109
As11 -0.00041 -0.00122 -0.00059
As12 0.02342 -0.00101 -0.00870
Rb1 0.00005 0.00028 0.00073
Rb2 -0.00100 -0.00016 0.00032
Rb3 0.00044 0.00057 -0.00010
Rb4 0.00521 -0.00067 0.00064
Ag1 0.00127 0.00000 0.00044
Ag2 -0.00058 -0.00007 0.00082
Hg1 -0.00031 -0.00031 0.00087
Hg2 -0.00084 0.00106 -0.00003

S25 moved by -0.01500 0.00004 0.00003
S1 0.00065 0.00225 0.00215
S2 0.00189 -0.00091 -0.00037
S3 0.00093 0.00177 -0.00005
S4 0.01118 0.00550 -0.01181
S5 -0.00002 -0.00025 0.00072
S6 -0.00166 0.00172 -0.00189
S7 0.00031 0.00060 -0.00190
S8 -0.00051 -0.00095 0.00195
S9 -0.00572 -0.00468 -0.00523
S10 0.00079 0.00227 -0.00152
S11 -0.00046 -0.00119 -0.00123
S12 -0.00164 -0.00039 0.00227
S13 0.00061 0.00046 0.00035
S14 -0.00055 -0.00202 -0.00207
S15 0.00124 -0.00166 0.00257
S16 -0.00022 0.00048 0.00116
S17 0.00075 0.00000 0.00173
S18 0.00004 -0.00022 0.00236
S19 -0.00030 0.00052 -0.00118
S20 0.00172 -0.00037 0.00017
S21 -0.00024 -0.00164 -0.00087
S22 -0.00039 0.00021 0.00059
S23 -0.00056 -0.00131 -0.00179
S24 0.00031 -0.00200 0.00060
S25 0.02494 0.00044 -0.00360
S26 -0.00026 -0.00087 -0.00126
S27 0.00543 -0.00362 0.00860
S28 -0.00061 0.00008 0.00200
S29 0.00111 0.00108 -0.00021
S30 -0.00156 -0.00034 -0.00115
S31 0.00186 -0.00250 -0.00126
S32 -0.00030 0.00127 0.00111
S33 -0.00150 0.00035 -0.00228
S34 0.00009 0.00065 0.00079
S35 -0.00180 0.00543 0.00116
S36 -0.00082 -0.00031 -0.00016
K1 -0.00113 -0.00084 0.00048
K2 0.00076 -0.00041 -0.00054
K3 0.00114 -0.00041 0.00072
K4 0.00009 0.00101 0.00122
As1 -0.00322 -0.00009 0.00125
As2 0.00010 -0.00281 -0.00084
As3 0.00004 0.00026 -0.00096
As4 0.00038 -0.00206 0.00050
As5 -0.00006 0.00202 0.00029
As6 0.00007 0.00180 -0.00094
As7 -0.00134 0.00054 -0.00183
As8 -0.00023 0.00232 -0.00165
As9 0.00026 -0.00061 0.00112
As10 0.00066 -0.00007 -0.00086
As11 -0.00035 -0.00121 -0.00059
As12 -0.02486 -0.00023 0.00837
Rb1 0.00031 0.00006 0.00055
Rb2 -0.00100 -0.00020 0.00032
Rb3 0.00047 0.00060 -0.00011
Rb4 -0.00618 0.00026 0.00057
Ag1 0.00128 -0.00052 0.00082
Ag2 -0.00072 -0.00004 0.00080
Hg1 -0.00037 -0.00029 0.00089
Hg2 -0.00084 0.00106 -0.00008

S25 moved by -0.00301 0.01469 0.00002
S1 0.00113 0.00258 0.00257
S2 0.00094 -0.00083 0.00001
S3 0.00122 0.00163 0.00037
S4 -0.00293 -0.00020 0.00582
S5 -0.00004 -0.00048 0.00106
S6 -0.00134 0.00203 -0.00273
S7 0.00025 0.00065 -0.00178
S8 -0.00051 -0.00120 0.00174
S9 0.00152 -0.00028 0.00058
S10 0.00080 0.00232 -0.00149
S11 -0.00033 -0.00078 -0.00143
S12 -0.00159 -0.00017 0.00230
S13 0.00061 0.00061 0.00096
S14 -0.00051 -0.00149 -0.00194
S15 0.00093 -0.00153 0.00261
S16 -0.00054 0.00064 0.00155
S17 0.00073 0.00027 0.00168
S18 0.00002 -0.00005 0.00273
S19 -0.00032 0.00053 -0.00113
S20 0.00175 -0.00007 0.00017
S21 -0.00047 -0.00108 -0.00098
S22 -0.00040 0.00037 0.00095
S23 -0.00004 -0.00063 -0.00244
S24 0.00033 -0.00212 0.00052
S25 0.00515 -0.03314 -0.00964
S26 0.00002 -0.00082 -0.00220
S27 0.00780 -0.00504 0.01251
S28 -0.00051 -0.00009 0.00156
S29 0.00105 0.00080 -0.00045
S30 -0.00115 -0.00068 -0.00008
S31 0.00188 -0.00253 -0.00124
S32 -0.00032 0.00118 0.00110
S33 -0.00138 0.00051 -0.00206
S34 0.00009 0.00051 0.00059
S35 -0.00435 0.00476 0.00316
S36 -0.00094 -0.00054 -0.00028
K1 0.00046 0.00604 0.00237
K2 0.00045 0.00467 0.00297
K3 0.00094 0.00026 0.00068
K4 0.00023 0.00032 0.00205
As1 -0.00090 -0.00194 0.00028
As2 -0.00008 -0.00311 -0.00055
As3 0.00010 0.00064 -0.00103
As4 0.00012 -0.00168 -0.00094
As5 0.00005 0.00119 0.00035
As6 0.00008 0.00165 -0.00113
As7 -0.00139 0.00012 -0.00192
As8 -0.00015 0.00150 -0.00221
As9 0.00013 -0.00051 0.00242
As10 0.00084 0.00080 -0.00151
As11 -0.00040 -0.00097 -0.00076
As12 -0.00618 0.02433 -0.01881
Rb1 0.00026 -0.00032 0.00048
Rb2 -0.00098 -0.00069 0.00025
Rb3 0.00046 0.00020 0.00019
Rb4 -0.00225 0.00154 0.00034
Ag1 0.00136 -0.00045 0.00109
Ag2 -0.00068 0.00033 0.00065
Hg1 -0.00027 -0.00038 0.00039
Hg2 -0.00072 0.00084 -0.00029

S25 moved by 0.00301 -0.01469 -0.00002
S1 0.00093 0.00168 0.00166
S2 -0.00025 -0.00084 -0.00078
S3 0.00044 0.00206 -0.00052
S4 0.00632 0.00236 -0.00703
S5 0.00003 -0.00007 0.00056
S6 -0.00179 0.00125 -0.00069
S7 0.00038 0.00081 -0.00160
S8 -0.00061 -0.00077 0.00208
S9 -0.00510 0.00041 -0.00419
S10 0.00083 0.00228 -0.00151
S11 -0.00054 -0.00164 -0.00110
S12 -0.00171 -0.00069 0.00227
S13 0.00064 0.00037 -0.00030
S14 -0.00057 -0.00246 -0.00215
S15 0.00184 -0.00123 0.00331
S16 0.00004 0.00046 0.00093
S17 0.00076 -0.00029 0.00179
S18 0.00008 -0.00051 0.00192
S19 -0.00018 0.00058 -0.00128
S20 0.00157 -0.00064 0.00015
S21 -0.00010 -0.00218 -0.00076
S22 -0.00029 0.00009 0.00026
S23 0.00045 -0.00180 -0.00230
S24 0.00026 -0.00188 0.00063
S25 -0.00433 0.03356 0.01260
S26 -0.00031 -0.00078 -0.00069
S27 -0.00901 0.00817 -0.01269
S28 -0.00055 0.00023 0.00209
S29 0.00122 0.00135 -0.00012
S30 -0.00109 0.00001 -0.00198
S31 0.00182 -0.00246 -0.00128
S32 -0.00027 0.00133 0.00111
S33 -0.00145 0.00007 -0.00218
S34 -0.00008 0.00065 0.00099
S35 0.00471 -0.00387 -0.00623
S36 -0.00090 0.00011 -0.00020
K1 -0.00036 -0.00610 -0.00107
K2 0.00102 -0.00603 -0.00460
K3 0.00091 -0.00088 0.00069
K4 0.00008 0.00146 0.00062
As1 0.00214 0.00059 0.00201
As2 -0.00016 -0.00252 -0.00137
As3 0.00016 -0.00019 -0.00102
As4 0.00043 -0.00205 0.00206
As5 -0.00018 0.00273 0.00021
As6 0.00004 0.00194 -0.00064
As7 -0.00132 0.00098 -0.00171
As8 -0.00073 0.00294 -0.00079
As9 -0.00070 -0.00124 0.00088
As10 0.00089 -0.00087 -0.00045
As11 -0.00036 -0.00145 -0.00041
As12 0.00471 -0.02547 0.01841
Rb1 0.00010 0.00065 0.00081
Rb2 -0.00102 0.00033 0.00039
Rb3 0.00045 0.00096 -0.00041
Rb4 0.00147 -0.00204 0.00089
Ag1 0.00119 -0.00007 0.00018
Ag2 -0.00062 -0.00044 0.00097
Hg1 -0.00041 -0.00022 0.00137
Hg2 -0.00096 0.00128 0.00017

S25 moved by -0.00086 -0.00091 0.01495
S1 0.00099 0.00184 0.00021
S2 0.00072 0.00001 0.00283
S3 0.00007 0.00290 -0.00078
S4 0.00851 0.00765 0.01318
S5 0.00002 -0.00119 0.00291
S6 -0.00183 0.00139 0.00027
S7 0.00080 -0.00060 -0.00069
S8 -0.00123 -0.00043 0.00135
S9 0.00267 0.00460 -0.00178
S10 0.00094 0.00227 -0.00108
S11 -0.00018 -0.00141 -0.00151
S12 -0.00190 -0.00089 0.00243
S13 0.00071 0.00076 -0.00039
S14 -0.00049 -0.00193 -0.00169
S15 0.00109 -0.00145 0.00269
S16 0.00016 0.00116 0.00076
S17 0.00065 -0.00004 0.00244
S18 0.00002 0.00034 0.00296
S19 -0.00032 0.00060 -0.00100
S20 0.00173 -0.00074 0.00042
S21 -0.00060 -0.00149 -0.00112
S22 -0.00020 0.00066 0.00179
S23 0.00033 -0.00133 -0.00218
S24 0.00030 -0.00230 0.00127
S25 0.00652 -0.00728 -0.25309
S26 -0.00080 -0.00191 -0.00230
S27 -0.00575 0.00970 0.01304
S28 -0.00053 -0.00015 0.00170
S29 0.00130 0.00035 0.00142
S30 -0.00095 0.00135 0.00059
S31 0.00219 -0.00277 -0.00129
S32 -0.00048 0.00116 0.00148
S33 -0.00112 0.00031 -0.00213
S34 -0.00031 -0.00039 0.00145
S35 -0.00323 0.00626 -0.00119
S36 -0.00013 -0.00032 0.00047
K1 0.00014 0.00206 0.00359
K2 0.00053 0.00147 0.00108
K3 0.00088 0.00036 -0.00070
K4 0.00006 0.00264 0.00008
As1 0.00018 -0.00588 -0.00070
As2 -0.00006 -0.00258 -0.00237
As3 0.00005 0.00187 -0.00184
As4 0.00108 -0.00365 0.00384
As5 -0.00001 0.00166 -0.00016
As6 -0.00027 0.00209 -0.00119
As7 -0.00123 0.00075 -0.00221
As8 -0.00034 0.00238 -0.00125
As9 -0.00048 0.00005 0.00349
As10 0.00073 0.00016 -0.00170
As11 -0.00051 -0.00044 -0.00168
As12 -0.00881 -0.01988 0.21545
Rb1 0.00029 -0.00081 -0.00040
Rb2 -0.00103 -0.00028 0.00082
Rb3 0.00048 0.00058 -0.00033
Rb4 0.00001 0.00096 0.00291
Ag1 0.00091 0.00031 0.00062
Ag2 -0.00104 0.00049 -0.00014
Hg1 -0.00060 -0.00217 0.00042
Hg2 -0.00058 0.00118 -0.00106

S25 moved by 0.00086 0.00091 -0.01495
S1 0.00106 0.00241 0.00400
S2 -0.00003 -0.00167 -0.00355
S3 0.00157 0.00081 0.00061
S4 -0.00484 -0.00531 -0.01394
S5 -0.00003 0.00063 -0.00127
S6 -0.00131 0.00187 -0.00369
S7 -0.00017 0.00206 -0.00267
S8 0.00011 -0.00154 0.00244
S9 -0.00615 -0.00431 -0.00184
S10 0.00069 0.00232 -0.00192
S11 -0.00068 -0.00101 -0.00101
S12 -0.00139 0.00003 0.00214
S13 0.00054 0.00022 0.00106
S14 -0.00059 -0.00202 -0.00241
S15 0.00166 -0.00133 0.00322
S16 -0.00063 -0.00006 0.00170
S17 0.00084 0.00002 0.00103
S18 0.00007 -0.00091 0.00169
S19 -0.00017 0.00051 -0.00142
S20 0.00160 0.00003 -0.00010
S21 0.00003 -0.00176 -0.00062
S22 -0.00048 -0.00019 -0.00056
S23 0.00007 -0.00106 -0.00257
S24 0.00028 -0.00170 -0.00011
S25 -0.00533 0.00872 0.23874
S26 0.00050 0.00029 -0.00063
S27 0.00431 -0.00636 -0.01283
S28 -0.00053 0.00028 0.00193
S29 0.00097 0.00179 -0.00196
S30 -0.00128 -0.00201 -0.00264
S31 0.00151 -0.00222 -0.00124
S32 -0.00011 0.00135 0.00073
S33 -0.00169 0.00029 -0.00211
S34 0.00031 0.00156 0.00012
S35 0.00357 -0.00521 -0.00197
S36 -0.00170 -0.00011 -0.00097
K1 -0.00010 -0.00261 -0.00240
K2 0.00095 -0.00294 -0.00269
K3 0.00097 -0.00097 0.00206
K4 0.00025 -0.00081 0.00258
As1 0.00107 0.00443 0.00298
As2 -0.00018 -0.00302 0.00044
As3 0.00020 -0.00139 -0.00022
As4 -0.00051 -0.00014 -0.00265
As5 -0.00012 0.00225 0.00072
As6 0.00038 0.00150 -0.00059
As7 -0.00147 0.00034 -0.00142
As8 -0.00052 0.00205 -0.00177
As9 -0.00009 -0.00177 -0.00012
As10 0.00099 -0.00025 -0.00026
As11 -0.00025 -0.00197 0.00049
As12 0.00687 0.01761 -0.19918
Rb1 0.00007 0.00113 0.00167
Rb2 -0.00097 -0.00008 -0.00018
Rb3 0.00043 0.00058 0.00012
Rb4 -0.00074 -0.00142 -0.00167
Ag1 0.00164 -0.00083 0.00063
Ag2 -0.00027 -0.00059 0.00175
Hg1 -0.00008 0.00156 0.00133
Hg2 -0.00110 0.00094 0.00093

S26 moved by 0.01500 -0.00004 -0.00003
S1 0.00102 0.00217 0.00214
S2 0.00038 -0.00076 -0.00043
S3 0.00071 0.00186 -0.00013
S4 0.00325 0.00096 -0.00115
S5 0.00000 -0.00024 0.00083
S6 -0.00156 0.00164 -0.00171
S7 0.00032 0.00073 -0.00164
S8 -0.00052 -0.00096 0.00193
S9 -0.00169 0.00046 -0.00111
S10 0.00081 0.00232 -0.00148
S11 -0.00032 -0.00108 -0.00125
S12 -0.00165 -0.00041 0.00229
S13 -0.00100 0.00079 0.00073
S14 -0.00022 -0.00245 -0.00232
S15 0.00563 0.00494 0.00683
S16 -0.00018 0.00050 0.00114
S17 0.00074 -0.00003 0.00176
S18 0.00016 -0.00026 0.00244
S19 -0.00022 0.00054 -0.00123
S20 0.00167 -0.00034 0.00016
S21 -0.00041 -0.00148 -0.00099
S22 -0.00030 0.00023 0.00071
S23 -0.00792 -0.00497 0.00926
S24 0.00140 -0.00184 -0.00051
S25 0.00054 0.00067 0.00021
S26 -0.02486 -0.00018 -0.01332
S27 -0.00038 0.00164 0.00000
S28 0.00016 -0.00517 -0.00095
S29 0.00138 0.00107 0.00025
S30 -0.00112 -0.00039 -0.00094
S31 0.00179 -0.00239 -0.00108
S32 -0.00023 0.00106 0.00115
S33 -0.00766 0.00605 -0.00910
S34 0.00001 0.00059 0.00081
S35 0.00036 0.00054 -0.00184
S36 -0.00092 -0.00025 -0.00024
K1 -0.00002 -0.00036 0.00060
K2 0.00055 -0.00039 -0.00089
K3 0.00041 -0.00119 -0.00014
K4 0.00673 -0.00078 0.00158
As1 0.00029 -0.00088 0.00134
As2 -0.00013 -0.00284 -0.00096
As3 0.00009 0.00023 -0.00103
As4 0.00029 -0.00199 0.00058
As5 -0.00013 0.00206 0.00100
As6 -0.00005 0.00180 -0.00105
As7 -0.00135 0.00051 -0.00186
As8 0.00381 0.00092 -0.00191
As9 0.02185 -0.00217 0.00892
As10 0.00085 0.00002 -0.00110
As11 -0.00048 -0.00109 -0.00114
As12 -0.00146 -0.00133 0.00121
Rb1 0.00019 0.00016 0.00063
Rb2 -0.00119 -0.00025 0.00030
Rb3 0.00124 0.00173 -0.00014
Rb4 -0.00034 -0.00017 0.00064
Ag1 0.00128 -0.00026 0.00062
Ag2 -0.00070 -0.00012 0.00090
Hg1 -0.00004 -0.00020 0.00069
Hg2 -0.00084 0.00105 -0.00007

S26 moved by -0.01500 0.00004 0.00003
S1 0.00103 0.00209 0.00209
S2 0.00030 -0.00089 -0.00032
S3 0.00095 0.00183 -0.00003
S4 0.00014 0.00125 -0.00001
S5 -0.00001 -0.00031 0.00081
S6 -0.00157 0.00163 -0.00171
S7 0.00032 0.00072 -0.00173
S8 -0.00061 -0.00100 0.00189
S9 -0.00187 -0.00027 -0.00250
S10 0.00082 0.00227 -0.00153
S11 -0.00054 -0.00133 -0.00127
S12 -0.00165 -0.00045 0.00228
S13 0.00226 0.00018 -0.00007
S14 -0.00086 -0.00150 -0.00178
S15 -0.00284 -0.00777 -0.00102
S16 -0.00031 0.00060 0.00133
S17 0.00075 0.00001 0.00171
S18 -0.00007 -0.00031 0.00221
S19 -0.00027 0.00057 -0.00119
S20 0.00165 -0.00037 0.00015
S21 -0.00016 -0.00177 -0.00075
S22 -0.00039 0.00023 0.00050
S23 0.00839 0.00262 -0.01397
S24 -0.00080 -0.00215 0.00169
S25 0.00031 0.00029 0.00146
S26 0.02374 -0.00139 0.00930
S27 -0.00082 0.00146 -0.00019
S28 -0.00127 0.00530 0.00455
S29 0.00088 0.00107 -0.00080
S30 -0.00110 -0.00027 -0.00113
S31 0.00191 -0.00261 -0.00145
S32 -0.00035 0.00145 0.00107
S33 0.00481 -0.00539 0.00494
S34 -0.00001 0.00058 0.00076
S35 0.00003 0.00039 -0.00131
S36 -0.00091 -0.00018 -0.00024
K1 0.00004 -0.00022 0.00059
K2 0.00092 -0.00085 -0.00054
K3 0.00146 0.00052 0.00147
K4 -0.00585 0.00246 0.00115
As1 0.00097 -0.00051 0.00095
As2 -0.00011 -0.00277 -0.00095
As3 0.00016 0.00023 -0.00102
As4 0.00026 -0.00176 0.00055
As5 0.00000 0.00185 -0.00042
As6 0.00017 0.00180 -0.00072
As7 -0.00135 0.00059 -0.00177
As8 -0.00470 0.00351 -0.00112
As9 -0.02226 0.00045 -0.00448
As10 0.00088 -0.00009 -0.00086
As11 -0.00028 -0.00133 -0.00005
As12 -0.00003 -0.00005 -0.00041
Rb1 0.00017 0.00017 0.00065
Rb2 -0.00081 -0.00012 0.00034
Rb3 -0.00033 -0.00051 -0.00008
Rb4 -0.00041 -0.00031 0.00061
Ag1 0.00128 -0.00026 0.00064
Ag2 -0.00060 0.00001 0.00072
Hg1 -0.00063 -0.00041 0.00106
Hg2 -0.00084 0.00107 -0.00004

S26 moved by -0.00301 0.01469 0.00002
S1 0.00107 0.00255 0.00221
S2 0.00036 -0.00061 0.00054
S3 0.00056 0.00241 -0.00027
S4 0.00085 0.00244 -0.00099
S5 0.00002 -0.00023 0.00116
S6 -0.00154 0.00175 -0.00184
S7 0.00029 0.00065 -0.00160
S8 -0.00058 -0.00099 0.00184
S9 -0.00209 -0.00009 -0.00247
S10 0.00083 0.00246 -0.00142
S11 -0.00049 -0.00106 -0.00099
S12 -0.00163 -0.00040 0.00232
S13 0.00123 0.00031 0.00094
S14 -0.00072 -0.00124 -0.00134
S15 0.00536 -0.00110 0.00524
S16 -0.00012 0.00104 0.00114
S17 0.00072 0.00009 0.00137
S18 -0.00010 -0.00054 0.00299
S19 -0.00031 0.00080 -0.00110
S20 0.00166 -0.00027 0.00015
S21 -0.00022 -0.00162 -0.00055
S22 -0.00048 0.00004 0.00070
S23 -0.00381 -0.00134 0.00500
S24 0.00040 -0.00239 0.00034
S25 0.00046 0.00043 -0.00011
S26 0.00516 -0.03995 -0.03710
S27 -0.00038 0.00209 -0.00004
S28 -0.00469 0.00652 0.00707
S29 0.00127 0.00059 0.00023
S30 -0.00115 -0.00068 -0.00119
S31 0.00208 -0.00282 -0.00132
S32 -0.00067 0.00132 0.00116
S33 0.00762 -0.00517 0.01097
S34 0.00004 0.00055 0.00083
S35 0.00033 0.00027 -0.00207
S36 -0.00097 -0.00026 -0.00021
K1 -0.00002 -0.00082 0.00100
K2 0.00075 -0.00003 -0.00078
K3 0.00029 0.00408 0.00592
K4 -0.00284 0.00291 0.00108
As1 0.00088 -0.00161 0.00000
As2 -0.00006 -0.00313 -0.00093
As3 0.00018 0.00023 -0.00125
As4 0.00043 -0.00272 0.00073
As5 0.00004 0.00156 -0.00134
As6 0.00016 0.00202 -0.00104
As7 -0.00124 0.00022 -0.00175
As8 -0.00250 0.00035 -0.00204
As9 -0.00594 0.02199 0.00660
As10 0.00087 0.00011 -0.00126
As11 -0.00054 -0.00072 -0.00073
As12 -0.00031 0.00005 0.00147
Rb1 0.00020 -0.00032 0.00059
Rb2 -0.00088 -0.00082 0.00009
Rb3 0.00112 0.01002 -0.00073
Rb4 -0.00035 -0.00060 0.00123
Ag1 0.00127 -0.00030 0.00060
Ag2 -0.00071 0.00001 0.00057
Hg1 -0.00033 0.00057 0.00033
Hg2 -0.00082 0.00138 0.00003

S26 moved by 0.00301 -0.01469 -0.00002
S1 0.00099 0.00171 0.00201
S2 0.00033 -0.00105 -0.00128
S3 0.00110 0.00128 0.00011
S4 0.00250 -0.00023 -0.00017
S5 -0.00003 -0.00033 0.00048
S6 -0.00160 0.00152 -0.00158
S7 0.00034 0.00080 -0.00177
S8 -0.00056 -0.00098 0.00198
S9 -0.00146 0.00027 -0.00115
S10 0.00080 0.00214 -0.00159
S11 -0.00037 -0.00136 -0.00154
S12 -0.00167 -0.00046 0.00225
S13 0.00002 0.00067 -0.00026
S14 -0.00036 -0.00270 -0.00276
S15 -0.00259 -0.00162 0.00065
S16 -0.00037 0.00006 0.00133
S17 0.00077 -0.00012 0.00210
S18 0.00019 -0.00003 0.00167
S19 -0.00019 0.00031 -0.00132
S20 0.00166 -0.00044 0.00016
S21 -0.00035 -0.00164 -0.00119
S22 -0.00020 0.00042 0.00053
S23 0.00422 -0.00104 -0.00971
S24 0.00018 -0.00161 0.00082
S25 0.00039 0.00052 0.00179
S26 -0.00539 0.03854 0.03282
S27 -0.00081 0.00101 -0.00015
S28 0.00367 -0.00640 -0.00356
S29 0.00101 0.00156 -0.00078
S30 -0.00108 0.00003 -0.00086
S31 0.00163 -0.00218 -0.00121
S32 0.00007 0.00118 0.00106
S33 -0.01046 0.00574 -0.01524
S34 -0.00004 0.00062 0.00075
S35 0.00006 0.00065 -0.00109
S36 -0.00087 -0.00017 -0.00027
K1 0.00005 0.00024 0.00019
K2 0.00072 -0.00121 -0.00065
K3 0.00156 -0.00467 -0.00437
K4 0.00318 -0.00108 0.00162
As1 0.00038 0.00022 0.00228
As2 -0.00018 -0.00249 -0.00098
As3 0.00007 0.00024 -0.00080
As4 0.00012 -0.00103 0.00040
As5 -0.00017 0.00235 0.00192
As6 -0.00005 0.00158 -0.00073
As7 -0.00147 0.00088 -0.00189
As8 0.00165 0.00406 -0.00096
As9 0.00534 -0.02350 -0.00209
As10 0.00086 -0.00019 -0.00070
As11 -0.00022 -0.00171 -0.00045
As12 -0.00120 -0.00139 -0.00068
Rb1 0.00016 0.00065 0.00069
Rb2 -0.00112 0.00045 0.00055
Rb3 -0.00029 -0.00944 0.00061
Rb4 -0.00040 0.00013 0.00002
Ag1 0.00128 -0.00022 0.00065
Ag2 -0.00059 -0.00013 0.00104
Hg1 -0.00035 -0.00117 0.00141
Hg2 -0.00086 0.00074 -0.00016

S26 moved by -0.00086 -0.00091 0.01495
S1 0.00106 0.00215 0.00236
S2 0.00043 -0.00079 -0.00082
S3 0.00065 0.00183 -0.00017
S4 0.00174 0.00058 0.00010
S5 -0.00004 0.00028 0.00171
S6 -0.00150 0.00165 -0.00122
S7 0.00045 0.00061 -0.00102
S8 -0.00055 -0.00095 0.00163
S9 -0.00207 0.00019 -0.00194
S10 0.00080 0.00238 -0.00138
S11 -0.00007 -0.00069 -0.00190
S12 -0.00168 -0.00041 0.00242
S13 0.00083 0.00073 0.00335
S14 -0.00056 -0.00230 -0.00430
S15 0.00498 0.00262 0.00149
S16 -0.00004 0.00036 0.00105
S17 0.00073 -0.00066 0.00258
S18 -0.00070 -0.00096 0.00468
S19 -0.00039 0.00089 -0.00093
S20 0.00177 -0.00037 0.00028
S21 -0.00074 -0.00068 -0.00154
S22 -0.00026 -0.00015 0.00244
S23 0.00985 0.00715 0.00835
S24 -0.00257 -0.00251 0.00356
S25 0.00023 -0.00033 0.00007
S26 -0.01004 -0.03518 -0.24792
S27 -0.00037 0.00141 0.00023
S28 -0.00329 0.00603 0.00111
S29 0.00246 0.00216 0.00106
S30 -0.00109 -0.00079 0.00097
S31 0.00333 -0.00287 -0.00095
S32 -0.00133 0.00040 0.00211
S33 -0.00605 0.01024 0.01081
S34 0.00005 0.00073 0.00101
S35 0.00031 0.00041 -0.00165
S36 -0.00105 -0.00036 -0.00009
K1 -0.00003 -0.00033 0.00057
K2 0.00070 -0.00006 -0.00199
K3 0.00041 0.00358 0.00495
K4 0.00072 0.00233 0.00361
As1 0.00072 -0.00058 0.00082
As2 0.00006 -0.00304 -0.00128
As3 0.00014 0.00029 -0.00129
As4 0.00018 -0.00207 0.00014
As5 0.00026 0.00045 0.00356
As6 -0.00033 0.00306 -0.00179
As7 -0.00145 0.00057 -0.00277
As8 -0.00125 -0.00249 -0.00231
As9 0.00588 0.00341 0.21128
As10 0.00084 0.00078 -0.00211
As11 0.00015 -0.00126 -0.00004
As12 -0.00135 -0.00005 0.00168
Rb1 0.00020 -0.00005 0.00094
Rb2 -0.00094 -0.00119 -0.00045
Rb3 0.00049 0.00045 0.00146
Rb4 -0.00046 0.00130 -0.00026
Ag1 0.00124 -0.00035 0.00029
Ag2 -0.00080 -0.00112 0.00085
Hg1 -0.00015 0.00071 -0.00179
Hg2 -0.00050 0.00288 -0.00161

S26 moved by 0.00086 0.00091 -0.01495
S1 0.00100 0.00212 0.00187
S2 0.00026 -0.00087 0.00006
S3 0.00102 0.00186 0.00002
S4 0.00164 0.00158 -0.00125
S5 0.00003 -0.00084 -0.00008
S6 -0.00164 0.00162 -0.00220
S7 0.00018 0.00085 -0.00235
S8 -0.00058 -0.00101 0.00219
S9 -0.00147 -0.00001 -0.00166
S10 0.00083 0.00221 -0.00162
S11 -0.00080 -0.00174 -0.00062
S12 -0.00162 -0.00046 0.00215
S13 0.00042 0.00025 -0.00272
S14 -0.00052 -0.00164 0.00024
S15 -0.00225 -0.00545 0.00449
S16 -0.00045 0.00073 0.00143
S17 0.00075 0.00064 0.00088
S18 0.00080 0.00039 -0.00005
S19 -0.00010 0.00022 -0.00149
S20 0.00155 -0.00035 0.00003
S21 0.00019 -0.00260 -0.00019
S22 -0.00043 0.00062 -0.00124
S23 -0.00982 -0.00980 -0.01333
S24 0.00313 -0.00149 -0.00240
S25 0.00063 0.00130 0.00166
S26 0.01090 0.03542 0.26096
S27 -0.00083 0.00167 -0.00042
S28 0.00227 -0.00602 0.00257
S29 -0.00019 0.00000 -0.00163
S30 -0.00114 0.00014 -0.00305
S31 0.00037 -0.00213 -0.00155
S32 0.00074 0.00212 0.00009
S33 0.00347 -0.00999 -0.01544
S34 -0.00005 0.00044 0.00057
S35 0.00007 0.00051 -0.00149
S36 -0.00078 -0.00007 -0.00040
K1 0.00006 -0.00024 0.00062
K2 0.00077 -0.00118 0.00057
K3 0.00140 -0.00390 -0.00327
K4 -0.00044 -0.00056 -0.00093
As1 0.00053 -0.00078 0.00149
As2 -0.00030 -0.00258 -0.00063
As3 0.00011 0.00017 -0.00076
As4 0.00036 -0.00166 0.00099
As5 -0.00040 0.00350 -0.00305
As6 0.00045 0.00053 0.00003
As7 -0.00125 0.00053 -0.00086
As8 0.00039 0.00698 -0.00070
As9 -0.00737 -0.00651 -0.22374
As10 0.00089 -0.00087 0.00017
As11 -0.00093 -0.00114 -0.00111
As12 -0.00014 -0.00131 -0.00096
Rb1 0.00017 0.00039 0.00034
Rb2 -0.00106 0.00085 0.00111
Rb3 0.00041 0.00066 -0.00168
Rb4 -0.00029 -0.00181 0.00150
Ag1 0.00131 -0.00017 0.00097
Ag2 -0.00050 0.00101 0.00078
Hg1 -0.00052 -0.00131 0.00356
Hg2 -0.00118 -0.00077 0.00150

S27 moved by 0.01500 -0.00004 -0.00003
S1 0.00141 0.00238 0.00221
S2 0.00394 0.00369 0.00189
S3 0.00353 -0.00089 0.00141
S4 0.02560 -0.00194 -0.00218
S5 0.00007 -0.00021 0.00069
S6 -0.00156 0.00169 -0.00187
S7 0.00034 0.00073 -0.00170
S8 -0.00065 -0.00100 0.00182
S9 -0.00567 0.00124 -0.00393
S10 0.00081 0.00237 -0.00136
S11 -0.00094 -0.00101 -0.00106
S12 -0.00171 -0.00049 0.00238
S13 0.00065 0.00026 0.00032
S14 -0.00062 -0.00235 -0.00241
S15 0.00182 -0.00188 0.00333
S16 -0.00082 0.00035 0.00121
S17 0.00069 0.00014 0.00168
S18 0.00007 -0.00028 0.00236
S19 -0.00025 0.00057 -0.00122
S20 0.00159 -0.00034 0.00013
S21 -0.00029 -0.00193 -0.00043
S22 -0.00040 0.00025 0.00063
S23 0.00059 -0.00148 -0.00258
S24 0.00030 -0.00194 0.00063
S25 -0.00548 0.00787 -0.00406
S26 0.00007 -0.00055 -0.00119
S27 -0.09050 0.03760 -0.02691
S28 -0.00075 -0.00010 0.00200
S29 0.00106 0.00131 -0.00031
S30 -0.00116 -0.00042 -0.00110
S31 0.00184 -0.00247 -0.00125
S32 -0.00031 0.00121 0.00108
S33 -0.00117 0.00003 -0.00204
S34 -0.00001 0.00060 0.00078
S35 0.01764 0.00016 0.00379
S36 -0.00095 -0.00022 -0.00022
K1 0.00600 0.00401 -0.00475
K2 0.00067 -0.00070 -0.00070
K3 0.00063 -0.00070 0.00093
K4 0.00024 0.00129 0.00059
As1 -0.00096 -0.00207 0.01454
As2 -0.00003 -0.00280 -0.00099
As3 0.00033 0.00020 -0.00095
As4 -0.00094 -0.00101 -0.00216
As5 0.00013 0.00264 0.00048
As6 0.00009 0.00177 -0.00089
As7 -0.00122 0.00044 -0.00179
As8 -0.00067 0.00285 -0.00201
As9 -0.00052 -0.00109 0.00133
As10 0.00088 -0.00006 -0.00095
As11 -0.00035 -0.00117 -0.00066
As12 0.04702 -0.04979 0.01860
Rb1 -0.00021 0.00091 0.00131
Rb2 -0.00096 -0.00007 0.00007
Rb3 0.00043 0.00075 -0.00006
Rb4 0.00113 0.00097 0.00356
Ag1 0.00130 -0.00022 0.00053
Ag2 -0.00063 0.00020 0.00064
Hg1 -0.00033 -0.00025 0.00086
Hg2 -0.00082 0.00098 -0.00004

S27 moved by -0.01500 0.00004 0.00003
S1 0.00064 0.00188 0.00200
S2 -0.00323 -0.00536 -0.00259
S3 -0.00197 0.00469 -0.00162
S4 -0.02170 0.00386 0.00111
S5 -0.00008 -0.00035 0.00095
S6 -0.00158 0.00158 -0.00154
S7 0.00030 0.00072 -0.00166
S8 -0.00048 -0.00097 0.00199
S9 0.00205 -0.00110 0.00015
S10 0.00082 0.00223 -0.00164
S11 0.00009 -0.00142 -0.00147
S12 -0.00158 -0.00037 0.00219
S13 0.00060 0.00072 0.00034
S14 -0.00046 -0.00159 -0.00167
S15 0.00093 -0.00088 0.00258
S16 0.00037 0.00073 0.00127
S17 0.00079 -0.00016 0.00180
S18 0.00002 -0.00028 0.00229
S19 -0.00025 0.00054 -0.00119
S20 0.00174 -0.00038 0.00018
S21 -0.00028 -0.00132 -0.00131
S22 -0.00029 0.00021 0.00059
S23 -0.00020 -0.00093 -0.00216
S24 0.00028 -0.00206 0.00053
S25 0.00649 -0.00684 0.00593
S26 -0.00037 -0.00107 -0.00171
S27 0.08714 -0.03155 0.02784
S28 -0.00031 0.00023 0.00163
S29 0.00121 0.00084 -0.00025
S30 -0.00107 -0.00023 -0.00096
S31 0.00186 -0.00253 -0.00128
S32 -0.00027 0.00131 0.00113
S33 -0.00165 0.00056 -0.00220
S34 0.00001 0.00056 0.00080
S35 -0.01748 0.00035 -0.00788
S36 -0.00088 -0.00022 -0.00025
K1 -0.00585 -0.00440 0.00576
K2 0.00080 -0.00056 -0.00074
K3 0.00122 0.00008 0.00043
K4 0.00007 0.00049 0.00208
As1 0.00220 0.00076 -0.01223
As2 -0.00021 -0.00281 -0.00093
As3 -0.00008 0.00028 -0.00111
As4 0.00151 -0.00282 0.00341
As5 -0.00027 0.00126 0.00008
As6 0.00002 0.00182 -0.00088
As7 -0.00148 0.00065 -0.00184
As8 -0.00020 0.00157 -0.00099
As9 -0.00004 -0.00061 0.00200
As10 0.00085 -0.00002 -0.00101
As11 -0.00041 -0.00125 -0.00053
As12 -0.04687 0.04590 -0.01801
Rb1 0.00057 -0.00058 -0.00004
Rb2 -0.00105 -0.00030 0.00059
Rb3 0.00047 0.00041 -0.00016
Rb4 -0.00184 -0.00145 -0.00232
Ag1 0.00125 -0.00030 0.00073
Ag2 -0.00068 -0.00030 0.00098
Hg1 -0.00035 -0.00036 0.00090
Hg2 -0.00086 0.00113 -0.00008

S27 moved by -0.00301 0.01469 0.00002
S1 0.00115 0.00162 0.00254
S2 0.00703 0.00175 0.00218
S3 -0.00232 0.00490 -0.00147
S4 -0.00733 -0.00957 0.00033
S5 -0.00004 -0.00053 0.00121
S6 -0.00157 0.00160 -0.00162
S7 0.00026 0.00060 -0.00166
S8 -0.00046 -0.00100 0.00181
S9 -0.00072 0.00105 -0.00197
S10 0.00079 0.00238 -0.00120
S11 0.00007 -0.00146 -0.00173
S12 -0.00176 -0.00059 0.00238
S13 0.00057 0.00087 0.00070
S14 -0.00048 -0.00119 -0.00173
S15 0.00069 -0.00066 0.00255
S16 -0.00007 0.00180 0.00092
S17 0.00070 0.00032 0.00177
S18 0.00005 -0.00015 0.00240
S19 -0.00024 0.00062 -0.00113
S20 0.00163 -0.00034 0.00021
S21 -0.00049 -0.00154 -0.00151
S22 -0.00038 0.00038 0.00068
S23 -0.00049 -0.00033 -0.00228
S24 0.00025 -0.00176 0.00041
S25 0.00666 -0.00664 0.00963
S26 -0.00010 -0.00030 -0.00159
S27 0.04856 -0.10199 -0.03377
S28 -0.00026 0.00035 0.00152
S29 0.00119 0.00119 -0.00089
S30 -0.00110 -0.00038 -0.00082
S31 0.00181 -0.00239 -0.00122
S32 -0.00028 0.00128 0.00108
S33 -0.00174 0.00077 -0.00208
S34 0.00007 0.00041 0.00080
S35 -0.00045 0.03000 0.03268
S36 -0.00089 -0.00031 -0.00015
K1 0.00348 0.00248 -0.00149
K2 0.00077 -0.00057 -0.00099
K3 0.00078 -0.00017 0.00095
K4 -0.00004 -0.00002 0.00275
As1 -0.00362 0.00053 0.01181
As2 -0.00006 -0.00273 -0.00113
As3 0.00007 0.00052 -0.00132
As4 0.00146 -0.00109 0.00286
As5 -0.00008 0.00091 0.00032
As6 0.00012 0.00159 -0.00094
As7 -0.00124 0.00037 -0.00181
As8 -0.00006 0.00105 -0.00111
As9 0.00014 -0.00064 0.00148
As10 0.00080 0.00015 -0.00104
As11 -0.00046 -0.00132 -0.00040
As12 -0.05227 0.07829 -0.02350
Rb1 0.00036 -0.00047 0.00026
Rb2 -0.00103 -0.00046 0.00051
Rb3 0.00048 0.00003 0.00008
Rb4 0.00066 -0.00003 0.00202
Ag1 0.00132 -0.00028 0.00079
Ag2 -0.00079 0.00092 0.00039
Hg1 -0.00028 -0.00036 0.00064
Hg2 -0.00083 0.00056 -0.00009

S27 moved by 0.00301 -0.01469 -0.00002
S1 0.00093 0.00261 0.00168
S2 -0.00634 -0.00339 -0.00287
S3 0.00380 -0.00103 0.00126
S4 0.01091 0.01196 -0.00143
S5 0.00002 -0.00003 0.00042
S6 -0.00157 0.00166 -0.00179
S7 0.00037 0.00085 -0.00171
S8 -0.00067 -0.00096 0.00201
S9 -0.00284 -0.00087 -0.00169
S10 0.00084 0.00221 -0.00181
S11 -0.00092 -0.00098 -0.00081
S12 -0.00154 -0.00027 0.00219
S13 0.00068 0.00011 -0.00005
S14 -0.00060 -0.00275 -0.00235
S15 0.00208 -0.00210 0.00337
S16 -0.00039 -0.00063 0.00152
S17 0.00079 -0.00034 0.00171
S18 0.00004 -0.00041 0.00224
S19 -0.00026 0.00049 -0.00129
S20 0.00169 -0.00038 0.00010
S21 -0.00008 -0.00174 -0.00024
S22 -0.00030 0.00008 0.00053
S23 0.00090 -0.00210 -0.00246
S24 0.00034 -0.00224 0.00076
S25 -0.00578 0.00746 -0.00807
S26 -0.00019 -0.00131 -0.00131
S27 -0.05410 0.10890 0.03332
S28 -0.00080 -0.00022 0.00212
S29 0.00108 0.00097 0.00033
S30 -0.00113 -0.00027 -0.00124
S31 0.00189 -0.00260 -0.00130
S32 -0.00031 0.00124 0.00113
S33 -0.00108 -0.00018 -0.00217
S34 -0.00007 0.00076 0.00077
S35 0.00107 -0.02932 -0.03524
S36 -0.00094 -0.00012 -0.00033
K1 -0.00342 -0.00307 0.00267
K2 0.00070 -0.00069 -0.00044
K3 0.00107 -0.00045 0.00042
K4 0.00035 0.00181 -0.00010
As1 0.00491 -0.00202 -0.00944
As2 -0.00018 -0.00288 -0.00079
As3 0.00018 -0.00005 -0.00073
As4 -0.00085 -0.00267 -0.00156
As5 -0.00006 0.00299 0.00024
As6 0.00000 0.00201 -0.00083
As7 -0.00147 0.00073 -0.00183
As8 -0.00081 0.00338 -0.00188
As9 -0.00074 -0.00112 0.00183
As10 0.00092 -0.00024 -0.00092
As11 -0.00030 -0.00111 -0.00078
As12 0.05463 -0.08328 0.02391
Rb1 0.00000 0.00081 0.00102
Rb2 -0.00097 0.00010 0.00015
Rb3 0.00043 0.00113 -0.00030
Rb4 -0.00139 -0.00044 -0.00075
Ag1 0.00124 -0.00023 0.00047
Ag2 -0.00052 -0.00103 0.00123
Hg1 -0.00040 -0.00025 0.00112
Hg2 -0.00085 0.00155 -0.00003

S27 moved by -0.00086 -0.00091 0.01495
S1 0.00111 0.00179 0.00218
S2 0.00429 0.00254 -0.00209
S3 0.00059 0.00209 -0.00038
S4 0.00204 0.00182 -0.00570
S5 -0.00013 -0.00031 0.00098
S6 -0.00159 0.00151 -0.00140
S7 0.00035 0.00060 -0.00150
S8 -0.00061 -0.00085 0.00184
S9 -0.00412 0.00119 0.00073
S10 0.00075 0.00233 -0.00133
S11 -0.00027 -0.00134 -0.00130
S12 -0.00174 -0.00061 0.00233
S13 0.00067 0.00039 0.00011
S14 -0.00052 -0.00218 -0.00220
S15 0.00160 -0.00143 0.00334
S16 0.00002 0.00053 0.00080
S17 0.00069 0.00004 0.00179
S18 0.00004 -0.00022 0.00237
S19 -0.00022 0.00055 -0.00124
S20 0.00160 -0.00042 0.00017
S21 0.00004 -0.00219 -0.00068
S22 -0.00035 0.00030 0.00071
S23 0.00087 -0.00171 -0.00273
S24 0.00031 -0.00206 0.00077
S25 -0.00817 0.01147 0.01359
S26 -0.00007 -0.00078 -0.00112
S27 -0.02603 -0.03643 -0.21287
S28 -0.00060 -0.00001 0.00197
S29 0.00094 0.00134 -0.00015
S30 -0.00118 -0.00009 -0.00088
S31 0.00185 -0.00253 -0.00125
S32 -0.00025 0.00128 0.00118
S33 -0.00133 0.00030 -0.00228
S34 -0.00005 0.00059 0.00080
S35 0.01285 0.03809 0.17339
S36 -0.00091 -0.00021 -0.00028
K1 -0.00538 -0.00422 0.00431
K2 0.00066 -0.00087 -0.00079
K3 0.00091 -0.00031 0.00097
K4 0.00038 0.00111 0.00058
As1 0.00926 0.00963 0.01135
As2 0.00001 -0.00252 -0.00120
As3 0.00013 0.00033 -0.00114
As4 0.00031 -0.00278 0.00187
As5 -0.00038 0.00230 0.00043
As6 0.00004 0.00182 -0.00090
As7 -0.00123 0.00057 -0.00182
As8 -0.00057 0.00248 -0.00152
As9 -0.00050 -0.00108 0.00199
As10 0.00093 -0.00011 -0.00109
As11 -0.00032 -0.00149 -0.00092
As12 0.01233 -0.02338 0.01109
Rb1 -0.00033 0.00065 0.00133
Rb2 -0.00102 -0.00005 0.00030
Rb3 0.00045 0.00067 -0.00015
Rb4 0.00234 0.00143 0.00384
Ag1 0.00126 -0.00024 0.00041
Ag2 -0.00058 0.00019 0.00068
Hg1 -0.00039 -0.00055 0.00086
Hg2 -0.00080 0.00104 -0.00015

S27 moved by 0.00086 0.00091 -0.01495
S1 0.00093 0.00250 0.00204
S2 -0.00354 -0.00414 0.00146
S3 0.00107 0.00161 0.00024
S4 0.00123 0.00034 0.00452
S5 0.00012 -0.00025 0.00066
S6 -0.00155 0.00176 -0.00202
S7 0.00028 0.00085 -0.00187
S8 -0.00052 -0.00112 0.00197
S9 0.00053 -0.00104 -0.00429
S10 0.00087 0.00226 -0.00167
S11 -0.00060 -0.00108 -0.00123
S12 -0.00156 -0.00025 0.00223
S13 0.00058 0.00059 0.00055
S14 -0.00056 -0.00177 -0.00189
S15 0.00117 -0.00134 0.00258
S16 -0.00051 0.00058 0.00167
S17 0.00079 -0.00006 0.00168
S18 0.00005 -0.00034 0.00228
S19 -0.00028 0.00056 -0.00117
S20 0.00173 -0.00029 0.00015
S21 -0.00061 -0.00108 -0.00105
S22 -0.00034 0.00017 0.00051
S23 -0.00047 -0.00070 -0.00202
S24 0.00028 -0.00194 0.00039
S25 0.00900 -0.01045 -0.01223
S26 -0.00022 -0.00084 -0.00177
S27 0.02354 0.03449 0.20083
S28 -0.00046 0.00014 0.00168
S29 0.00132 0.00082 -0.00043
S30 -0.00106 -0.00057 -0.00118
S31 0.00184 -0.00247 -0.00128
S32 -0.00033 0.00123 0.00102
S33 -0.00149 0.00029 -0.00196
S34 0.00005 0.00057 0.00078
S35 -0.01116 -0.03263 -0.16448
S36 -0.00092 -0.00023 -0.00020
K1 0.00565 0.00383 -0.00327
K2 0.00081 -0.00039 -0.00065
K3 0.00094 -0.00030 0.00041
K4 -0.00007 0.00068 0.00208
As1 -0.00799 -0.01070 -0.00899
As2 -0.00025 -0.00309 -0.00071
As3 0.00012 0.00014 -0.00091
As4 0.00028 -0.00103 -0.00075
As5 0.00024 0.00161 0.00013
As6 0.00008 0.00177 -0.00087
As7 -0.00148 0.00053 -0.00182
As8 -0.00030 0.00195 -0.00149
As9 -0.00006 -0.00065 0.00133
As10 0.00080 0.00004 -0.00086
As11 -0.00044 -0.00095 -0.00026
As12 -0.01390 0.02207 -0.01006
Rb1 0.00070 -0.00033 -0.00005
Rb2 -0.00098 -0.00032 0.00035
Rb3 0.00046 0.00049 -0.00007
Rb4 -0.00322 -0.00199 -0.00274
Ag1 0.00129 -0.00028 0.00085
Ag2 -0.00072 -0.00028 0.00093
Hg1 -0.00029 -0.00006 0.00090
Hg2 -0.00088 0.00107 0.00004

S28 moved by 0.01500 -0.00004 -0.00003
S1 0.00111 0.00205 0.00249
S2 0.00032 -0.00077 -0.00030
S3 0.00064 0.00135 0.00014
S4 0.00174 0.00143 -0.00066
S5 -0.00001 -0.00033 0.00082
S6 -0.00154 0.00160 -0.00166
S7 0.00026 0.00072 -0.00159
S8 -0.00049 -0.00114 0.00189
S9 -0.00184 0.00021 -0.00183
S10 0.00085 0.00229 -0.00144
S11 -0.00021 -0.00098 -0.00149
S12 -0.00165 -0.00042 0.00229
S13 -0.00430 -0.00215 0.00689
S14 -0.00017 -0.00293 -0.00146
S15 0.02463 -0.00764 0.00255
S16 0.00044 0.00081 0.00067
S17 0.00075 0.00004 0.00184
S18 -0.00068 -0.00030 0.00394
S19 -0.00022 0.00011 -0.00155
S20 0.00171 -0.00041 0.00028
S21 0.00061 -0.00162 -0.00035
S22 -0.00113 0.00000 0.00073
S23 -0.00127 0.00148 0.00205
S24 0.00033 -0.00204 0.00079
S25 0.00051 0.00052 0.00085
S26 0.00057 -0.00495 -0.00446
S27 -0.00082 0.00178 -0.00016
S28 -0.11415 -0.04219 0.01635
S29 0.00111 0.00106 -0.00019
S30 -0.00096 -0.00127 0.00025
S31 0.00181 -0.00240 -0.00126
S32 -0.00031 0.00113 0.00121
S33 0.01787 0.00696 0.02001
S34 0.00018 0.00062 0.00095
S35 0.00023 0.00051 -0.00159
S36 -0.00101 -0.00044 -0.00019
K1 0.00002 -0.00043 0.00062
K2 -0.00017 -0.00078 -0.00030
K3 0.00092 -0.00020 0.00078
K4 -0.00062 0.00022 -0.00018
As1 0.00071 -0.00084 0.00121
As2 -0.00032 -0.00262 -0.00108
As3 0.00010 0.00041 -0.00099
As4 -0.00033 -0.00166 -0.00022
As5 -0.00053 0.00377 0.00103
As6 0.00034 0.00177 -0.00198
As7 -0.00148 0.00046 -0.00188
As8 0.07764 0.04835 -0.04034
As9 -0.00122 0.00267 -0.00588
As10 0.00051 -0.00063 -0.00111
As11 -0.00035 -0.00113 -0.00062
As12 -0.00064 -0.00092 0.00049
Rb1 0.00018 0.00022 0.00066
Rb2 -0.00004 -0.00203 -0.00012
Rb3 0.00068 0.00037 -0.00006
Rb4 -0.00034 -0.00044 0.00085
Ag1 0.00130 -0.00025 0.00059
Ag2 -0.00067 -0.00002 0.00080
Hg1 0.00022 0.00009 0.00121
Hg2 -0.00080 0.00099 -0.00033

S28 moved by -0.01500 0.00004 0.00003
S1 0.00095 0.00222 0.00172
S2 0.00037 -0.00088 -0.00044
S3 0.00102 0.00236 -0.00030
S4 0.00164 0.00076 -0.00048
S5 -0.00001 -0.00023 0.00082
S6 -0.00159 0.00167 -0.00177
S7 0.00037 0.00074 -0.00178
S8 -0.00064 -0.00082 0.00193
S9 -0.00171 -0.00002 -0.00178
S10 0.00077 0.00230 -0.00157
S11 -0.00066 -0.00145 -0.00103
S12 -0.00164 -0.00044 0.00228
S13 0.00547 0.00315 -0.00619
S14 -0.00091 -0.00102 -0.00260
S15 -0.02235 0.00484 0.00353
S16 -0.00094 0.00028 0.00180
S17 0.00073 -0.00006 0.00165
S18 0.00075 -0.00027 0.00075
S19 -0.00027 0.00103 -0.00084
S20 0.00161 -0.00030 0.00004
S21 -0.00116 -0.00165 -0.00138
S22 0.00043 0.00045 0.00050
S23 0.00159 -0.00393 -0.00692
S24 0.00025 -0.00197 0.00038
S25 0.00035 0.00045 0.00084
S26 -0.00087 0.00335 0.00159
S27 -0.00038 0.00132 -0.00003
S28 0.11862 0.04616 -0.01324
S29 0.00116 0.00108 -0.00036
S30 -0.00127 0.00061 -0.00232
S31 0.00189 -0.00259 -0.00127
S32 -0.00028 0.00138 0.00100
S33 -0.02099 -0.00676 -0.02485
S34 -0.00018 0.00054 0.00062
S35 0.00016 0.00042 -0.00156
S36 -0.00082 0.00001 -0.00029
K1 0.00000 -0.00015 0.00058
K2 0.00162 -0.00048 -0.00108
K3 0.00093 -0.00041 0.00058
K4 0.00091 0.00157 0.00283
As1 0.00055 -0.00055 0.00107
As2 0.00010 -0.00301 -0.00083
As3 0.00016 0.00006 -0.00107
As4 0.00089 -0.00208 0.00136
As5 0.00041 0.00016 -0.00047
As6 -0.00024 0.00182 0.00020
As7 -0.00123 0.00063 -0.00177
As8 -0.08312 -0.04731 0.03835
As9 0.00072 -0.00440 0.00915
As10 0.00122 0.00056 -0.00084
As11 -0.00041 -0.00128 -0.00057
As12 -0.00087 -0.00045 0.00029
Rb1 0.00018 0.00011 0.00061
Rb2 -0.00198 0.00165 0.00077
Rb3 0.00023 0.00080 -0.00017
Rb4 -0.00042 -0.00004 0.00041
Ag1 0.00125 -0.00026 0.00067
Ag2 -0.00064 -0.00009 0.00082
Hg1 -0.00088 -0.00064 0.00050
Hg2 -0.00088 0.00113 0.00020

S28 moved by -0.00301 0.01469 0.00002
S1 0.00108 0.00228 0.00256
S2 0.00033 -0.00066 -0.00039
S3 0.00065 0.00335 -0.00036
S4 0.00181 0.00124 -0.00065
S5 0.00003 -0.00009 0.00094
S6 -0.00154 0.00170 -0.00152
S7 0.00058 0.00061 -0.00200
S8 -0.00072 -0.00047 0.00187
S9 -0.00200 0.00032 -0.00189
S10 0.00083 0.00238 -0.00148
S11 -0.00027 -0.00165 -0.00065
S12 -0.00165 -0.00045 0.00232
S13 0.00087 0.00151 0.00483
S14 -0.00076 -0.00194 -0.00297
S15 -0.00640 -0.01120 0.00612
S16 0.00007 0.00065 0.00125
S17 0.00075 -0.00011 0.00174
S18 -0.00034 -0.00061 0.00326
S19 -0.00033 0.00058 -0.00118
S20 0.00170 -0.00037 0.00020
S21 0.00009 -0.00105 -0.00106
S22 -0.00050 -0.00002 0.00094
S23 0.00254 -0.00037 -0.00364
S24 -0.00007 -0.00225 0.00091
S25 0.00040 0.00031 0.00062
S26 -0.00543 0.00547 0.00516
S27 -0.00072 0.00175 -0.00014
S28 -0.02064 -0.07214 -0.04651
S29 0.00127 0.00112 -0.00010
S30 -0.00102 0.00087 -0.00285
S31 0.00206 -0.00262 -0.00135
S32 -0.00047 0.00113 0.00106
S33 -0.00022 0.03475 0.04023
S34 0.00000 0.00055 0.00095
S35 0.00026 0.00057 -0.00165
S36 -0.00095 -0.00021 -0.00014
K1 -0.00002 -0.00061 0.00057
K2 0.00080 -0.00049 -0.00081
K3 0.00084 -0.00092 -0.00005
K4 -0.00001 0.00151 0.00115
As1 0.00080 -0.00103 0.00113
As2 -0.00007 -0.00298 -0.00115
As3 0.00002 0.00001 -0.00112
As4 0.00031 -0.00233 -0.00011
As5 -0.00084 0.00210 0.00012
As6 -0.00030 0.00222 -0.00099
As7 -0.00141 0.00047 -0.00188
As8 0.02688 0.03699 -0.02028
As9 0.00678 -0.00410 0.01545
As10 -0.00025 0.00033 -0.00156
As11 -0.00017 -0.00119 -0.00053
As12 -0.00072 -0.00085 0.00076
Rb1 0.00017 -0.00005 0.00083
Rb2 -0.00307 0.00401 0.00187
Rb3 0.00023 0.00130 0.00035
Rb4 -0.00033 -0.00060 0.00061
Ag1 0.00130 -0.00034 0.00044
Ag2 -0.00066 -0.00023 0.00081
Hg1 -0.00074 0.00031 0.00024
Hg2 -0.00081 0.00155 -0.00030

S28 moved by 0.00301 -0.01469 -0.00002
S1 0.00097 0.00198 0.00166
S2 0.00036 -0.00099 -0.00036
S3 0.00103 0.00028 0.00022
S4 0.00158 0.00095 -0.00050
S5 -0.00004 -0.00047 0.00070
S6 -0.00160 0.00157 -0.00190
S7 0.00005 0.00084 -0.00136
S8 -0.00041 -0.00150 0.00194
S9 -0.00155 -0.00013 -0.00172
S10 0.00080 0.00221 -0.00152
S11 -0.00060 -0.00076 -0.00189
S12 -0.00165 -0.00041 0.00225
S13 0.00031 -0.00069 -0.00419
S14 -0.00033 -0.00201 -0.00112
S15 0.00911 0.00846 -0.00016
S16 -0.00056 0.00046 0.00121
S17 0.00074 0.00009 0.00173
S18 0.00044 0.00005 0.00140
S19 -0.00016 0.00053 -0.00124
S20 0.00162 -0.00035 0.00011
S21 -0.00064 -0.00222 -0.00066
S22 -0.00018 0.00048 0.00028
S23 -0.00215 -0.00203 -0.00120
S24 0.00065 -0.00175 0.00025
S25 0.00045 0.00065 0.00107
S26 0.00507 -0.00701 -0.00796
S27 -0.00048 0.00134 -0.00004
S28 0.01965 0.07255 0.04932
S29 0.00099 0.00103 -0.00046
S30 -0.00121 -0.00151 0.00079
S31 0.00164 -0.00237 -0.00118
S32 -0.00012 0.00138 0.00114
S33 -0.00217 -0.03424 -0.04357
S34 0.00000 0.00062 0.00063
S35 0.00013 0.00036 -0.00150
S36 -0.00088 -0.00023 -0.00034
K1 0.00005 0.00003 0.00062
K2 0.00068 -0.00076 -0.00060
K3 0.00101 0.00031 0.00142
K4 0.00031 0.00028 0.00151
As1 0.00045 -0.00035 0.00116
As2 -0.00017 -0.00264 -0.00076
As3 0.00024 0.00046 -0.00093
As4 0.00022 -0.00142 0.00125
As5 0.00072 0.00182 0.00045
As6 0.00040 0.00137 -0.00079
As7 -0.00129 0.00063 -0.00175
As8 -0.02814 -0.03237 0.01710
As9 -0.00732 0.00224 -0.01188
As10 0.00196 -0.00041 -0.00045
As11 -0.00059 -0.00123 -0.00065
As12 -0.00080 -0.00052 0.00002
Rb1 0.00019 0.00038 0.00045
Rb2 0.00117 -0.00451 -0.00134
Rb3 0.00068 -0.00013 -0.00057
Rb4 -0.00042 0.00011 0.00063
Ag1 0.00125 -0.00018 0.00082
Ag2 -0.00064 0.00012 0.00081
Hg1 0.00007 -0.00093 0.00149
Hg2 -0.00088 0.00057 0.00018

S28 moved by -0.00086 -0.00091 0.01495
S1 0.00102 0.00229 0.00152
S2 0.00036 -0.00091 -0.00031
S3 0.00067 0.00158 -0.00051
S4 0.00134 0.00095 -0.00026
S5 -0.00006 -0.00028 0.00098
S6 -0.00159 0.00167 -0.00181
S7 0.00009 0.00075 -0.00117
S8 -0.00042 -0.00138 0.00194
S9 -0.00180 0.00000 -0.00202
S10 0.00078 0.00219 -0.00154
S11 -0.00071 -0.00056 -0.00152
S12 -0.00165 -0.00043 0.00223
S13 0.01382 0.01203 0.00586
S14 -0.00015 -0.00244 -0.00166
S15 -0.00185 0.00315 -0.00395
S16 -0.00097 0.00022 0.00149
S17 0.00074 -0.00013 0.00186
S18 -0.00012 -0.00028 0.00289
S19 -0.00036 0.00101 -0.00073
S20 0.00158 -0.00027 0.00002
S21 -0.00158 -0.00156 -0.00137
S22 -0.00004 0.00034 0.00056
S23 0.00453 -0.00313 -0.00078
S24 0.00016 -0.00201 0.00065
S25 0.00024 0.00018 0.00071
S26 -0.00261 0.00394 -0.00220
S27 -0.00039 0.00125 0.00006
S28 0.02258 -0.04050 -0.20868
S29 0.00115 0.00114 -0.00024
S30 -0.00101 -0.00178 0.00123
S31 0.00185 -0.00247 -0.00129
S32 -0.00030 0.00129 0.00118
S33 0.01365 0.04511 0.16102
S34 -0.00002 0.00062 0.00071
S35 0.00016 0.00036 -0.00162
S36 -0.00092 -0.00012 -0.00028
K1 0.00002 -0.00011 0.00070
K2 0.00091 -0.00095 -0.00070
K3 0.00086 -0.00056 0.00030
K4 0.00026 0.00083 0.00237
As1 0.00063 -0.00057 0.00098
As2 0.00014 -0.00293 -0.00071
As3 0.00028 0.00029 -0.00110
As4 0.00089 -0.00203 0.00165
As5 0.00141 0.00146 0.00182
As6 -0.00022 0.00180 -0.00004
As7 -0.00111 0.00078 -0.00193
As8 -0.04548 -0.03295 0.02830
As9 -0.00664 0.01285 0.01143
As10 0.00208 -0.00026 -0.00167
As11 -0.00036 -0.00138 -0.00068
As12 -0.00068 -0.00003 0.00050
Rb1 0.00021 0.00026 0.00053
Rb2 -0.00161 0.00091 0.00086
Rb3 0.00049 0.00076 0.00058
Rb4 -0.00046 -0.00012 0.00064
Ag1 0.00124 -0.00027 0.00071
Ag2 -0.00066 -0.00008 0.00075
Hg1 0.00055 -0.00060 0.00182
Hg2 -0.00090 0.00110 -0.00007

S28 moved by 0.00086 0.00091 -0.01495
S1 0.00103 0.00197 0.00271
S2 0.00033 -0.00075 -0.00044
S3 0.00099 0.00213 0.00035
S4 0.00204 0.00123 -0.00088
S5 0.00005 -0.00028 0.00065
S6 -0.00155 0.00160 -0.00161
S7 0.00055 0.00071 -0.00222
S8 -0.00072 -0.00058 0.00188
S9 -0.00176 0.00019 -0.00160
S10 0.00085 0.00241 -0.00147
S11 -0.00016 -0.00184 -0.00101
S12 -0.00164 -0.00043 0.00233
S13 -0.01259 -0.01110 -0.00531
S14 -0.00093 -0.00152 -0.00242
S15 0.00479 -0.00599 0.00983
S16 0.00048 0.00089 0.00097
S17 0.00075 0.00012 0.00160
S18 0.00022 -0.00030 0.00172
S19 -0.00014 0.00011 -0.00168
S20 0.00175 -0.00045 0.00030
S21 0.00099 -0.00169 -0.00037
S22 -0.00065 0.00012 0.00065
S23 -0.00408 0.00064 -0.00390
S24 0.00043 -0.00199 0.00051
S25 0.00061 0.00078 0.00098
S26 0.00229 -0.00555 -0.00062
S27 -0.00081 0.00184 -0.00024
S28 -0.02457 0.03561 0.20195
S29 0.00112 0.00100 -0.00032
S30 -0.00124 0.00117 -0.00337
S31 0.00185 -0.00253 -0.00124
S32 -0.00029 0.00123 0.00102
S33 -0.01520 -0.03948 -0.15471
S34 0.00002 0.00054 0.00086
S35 0.00023 0.00056 -0.00154
S36 -0.00091 -0.00031 -0.00020
K1 0.00001 -0.00047 0.00049
K2 0.00056 -0.00029 -0.00073
K3 0.00099 -0.00005 0.00107
K4 0.00003 0.00096 0.00030
As1 0.00063 -0.00082 0.00132
As2 -0.00037 -0.00269 -0.00120
As3 -0.00003 0.00017 -0.00095
As4 -0.00033 -0.00173 -0.00051
As5 -0.00150 0.00245 -0.00121
As6 0.00036 0.00181 -0.00176
As7 -0.00160 0.00032 -0.00170
As8 0.04407 0.03713 -0.03141
As9 0.00612 -0.01421 -0.00809
As10 -0.00037 0.00020 -0.00026
As11 -0.00040 -0.00104 -0.00050
As12 -0.00083 -0.00132 0.00027
Rb1 0.00015 0.00007 0.00075
Rb2 -0.00037 -0.00129 -0.00022
Rb3 0.00041 0.00039 -0.00076
Rb4 -0.00029 -0.00036 0.00061
Ag1 0.00132 -0.00024 0.00055
Ag2 -0.00064 -0.00003 0.00087
Hg1 -0.00125 0.00000 -0.00008
Hg2 -0.00078 0.00101 -0.00005

S29 moved by 0.01500 -0.00004 -0.00003
S1 0.00105 0.00212 0.00221
S2 0.00073 -0.00135 0.00121
S3 0.00082 0.00176 -0.00008
S4 0.00188 0.00120 -0.00066
S5 0.00432 0.00220 0.00262
S6 -0.00152 0.00150 -0.00163
S7 0.00134 0.00119 -0.00100
S8 -0.00035 -0.00211 0.00499
S9 -0.00196 0.00079 -0.00324
S10 0.00092 0.00187 -0.00144
S11 -0.00042 -0.00118 -0.00131
S12 -0.00171 -0.00042 0.00249
S13 0.00063 0.00048 0.00067
S14 -0.00052 -0.00195 -0.00239
S15 0.00156 -0.00103 0.00317
S16 -0.00023 0.00052 0.00127
S17 0.00101 -0.00249 0.00326
S18 -0.00024 0.00022 0.00178
S19 -0.00033 0.00040 -0.00124
S20 0.00169 -0.00036 0.00028
S21 -0.00025 -0.00162 -0.00087
S22 -0.00069 -0.00050 0.00139
S23 0.00004 -0.00120 -0.00222
S24 0.00247 -0.01601 0.00933
S25 0.00045 0.00040 0.00100
S26 0.00010 -0.00062 -0.00010
S27 -0.00067 0.00159 -0.00028
S28 -0.00055 0.00020 0.00184
S29 -0.06247 -0.00241 -0.03255
S30 -0.00091 -0.00011 -0.00090
S31 0.00281 0.00156 -0.00101
S32 -0.00325 0.00273 -0.00667
S33 -0.00139 0.00034 -0.00211
S34 0.00092 0.00035 -0.00038
S35 0.00074 0.00015 -0.00142
S36 -0.00039 0.00024 -0.00094
K1 0.00003 -0.00025 0.00050
K2 0.00085 -0.00065 -0.00086
K3 0.01521 -0.00040 0.00067
K4 0.00080 -0.00035 0.00072
As1 0.00081 -0.00087 0.00068
As2 0.00005 -0.00244 -0.00078
As3 -0.00107 0.00079 -0.00099
As4 0.00021 -0.00183 0.00045
As5 -0.00019 0.00196 0.00060
As6 0.00206 0.00161 -0.00066
As7 -0.00137 0.00066 -0.00325
As8 -0.00037 0.00189 -0.00160
As9 0.00006 -0.00077 0.00079
As10 -0.00021 -0.00007 -0.00116
As11 0.02440 -0.01546 0.02080
As12 -0.00078 -0.00062 0.00035
Rb1 0.00022 0.00032 0.00086
Rb2 -0.00100 -0.00027 0.00024
Rb3 0.00026 0.00048 0.00036
Rb4 -0.00046 -0.00017 0.00056
Ag1 0.00123 -0.00022 0.00053
Ag2 0.01354 0.02532 0.00915
Hg1 -0.00074 -0.00034 0.00044
Hg2 0.00083 0.00324 -0.00348

S29 moved by -0.01500 0.00004 0.00003
S1 0.00101 0.00215 0.00201
S2 -0.00005 -0.00029 -0.00197
S3 0.00085 0.00193 -0.00007
S4 0.00150 0.00098 -0.00049
S5 -0.00428 -0.00274 -0.00096
S6 -0.00161 0.00177 -0.00179
S7 -0.00071 0.00027 -0.00239
S8 -0.00079 0.00016 -0.00114
S9 -0.00159 -0.00062 -0.00036
S10 0.00071 0.00271 -0.00156
S11 -0.00044 -0.00124 -0.00121
S12 -0.00158 -0.00045 0.00208
S13 0.00063 0.00050 -0.00001
S14 -0.00056 -0.00200 -0.00170
S15 0.00121 -0.00175 0.00274
S16 -0.00026 0.00058 0.00121
S17 0.00049 0.00243 0.00023
S18 0.00033 -0.00080 0.00287
S19 -0.00017 0.00070 -0.00118
S20 0.00163 -0.00036 0.00004
S21 -0.00032 -0.00164 -0.00086
S22 -0.00001 0.00097 -0.00016
S23 0.00036 -0.00121 -0.00253
S24 -0.00195 0.01193 -0.00809
S25 0.00040 0.00056 0.00068
S26 -0.00040 -0.00099 -0.00281
S27 -0.00052 0.00151 0.00010
S28 -0.00050 -0.00007 0.00180
S29 0.06634 0.00348 0.03196
S30 -0.00132 -0.00054 -0.00118
S31 0.00090 -0.00656 -0.00151
S32 0.00264 -0.00027 0.00888
S33 -0.00143 0.00025 -0.00213
S34 -0.00093 0.00082 0.00197
S35 -0.00037 0.00080 -0.00176
S36 -0.00145 -0.00068 0.00046
K1 -0.00001 -0.00033 0.00069
K2 0.00062 -0.00060 -0.00055
K3 -0.01439 -0.00020 0.00068
K4 -0.00052 0.00218 0.00196
As1 0.00041 -0.00052 0.00162
As2 -0.00028 -0.00317 -0.00113
As3 0.00133 -0.00031 -0.00107
As4 0.00033 -0.00192 0.00069
As5 0.00005 0.00196 -0.00004
As6 -0.00194 0.00197 -0.00110
As7 -0.00133 0.00044 -0.00040
As8 -0.00051 0.00255 -0.00141
As9 -0.00064 -0.00096 0.00253
As10 0.00195 -0.00001 -0.00079
As11 -0.02556 0.01337 -0.02237
As12 -0.00073 -0.00074 0.00043
Rb1 0.00014 0.00001 0.00042
Rb2 -0.00100 -0.00009 0.00040
Rb3 0.00065 0.00068 -0.00058
Rb4 -0.00029 -0.00032 0.00069
Ag1 0.00132 -0.00030 0.00073
Ag2 -0.01488 -0.02457 -0.00725
Hg1 0.00006 -0.00027 0.00132
Hg2 -0.00253 -0.00117 0.00334

S29 moved by -0.00301 0.01469 0.00002
S1 0.00107 0.00241 0.00205
S2 0.00194 0.00514 -0.00324
S3 0.00085 0.00228 -0.00011
S4 0.00177 0.00174 -0.00050
S5 -0.00095 0.00281 0.00137
S6 -0.00146 0.00186 -0.00152
S7 0.00112 -0.00058 0.00008
S8 -0.00136 -0.00134 0.00223
S9 -0.00036 0.00044 -0.00408
S10 0.00096 0.00308 -0.00117
S11 -0.00028 -0.00096 -0.00127
S12 -0.00157 -0.00042 0.00213
S13 0.00065 0.00068 -0.00040
S14 -0.00047 -0.00122 -0.00088
S15 0.00142 -0.00131 0.00301
S16 -0.00020 0.00095 0.00119
S17 0.00087 0.00313 0.00022
S18 0.00065 0.00058 0.00032
S19 -0.00054 0.00124 -0.00080
S20 0.00179 0.00009 0.00018
S21 -0.00049 -0.00127 -0.00085
S22 -0.00120 0.00079 -0.00080
S23 0.00011 -0.00148 -0.00217
S24 -0.01183 0.01758 -0.00617
S25 0.00041 0.00022 0.00010
S26 -0.00019 -0.00132 -0.00068
S27 -0.00035 0.00169 0.00023
S28 -0.00053 0.00008 0.00189
S29 0.00961 -0.14881 0.06384
S30 -0.00117 -0.00215 -0.00143
S31 0.00165 0.00289 -0.00026
S32 0.00245 0.00694 -0.00760
S33 -0.00144 0.00015 -0.00207
S34 -0.00087 0.00014 0.00126
S35 -0.00126 0.00167 -0.00286
S36 0.00025 -0.00094 -0.00040
K1 0.00000 -0.00060 0.00089
K2 0.00077 0.00009 -0.00012
K3 -0.00252 0.00169 0.00061
K4 -0.00088 0.00757 0.00456
As1 0.00127 -0.00054 0.00279
As2 -0.00012 -0.00418 -0.00176
As3 -0.00061 -0.00008 -0.00218
As4 0.00031 -0.00250 0.00083
As5 -0.00005 0.00121 -0.00092
As6 0.00225 -0.00044 0.00012
As7 -0.00148 -0.00044 -0.00006
As8 -0.00040 0.00232 -0.00109
As9 -0.00007 -0.00062 0.00135
As10 0.00080 0.00210 0.00030
As11 -0.01556 0.07622 -0.06557
As12 -0.00078 -0.00047 0.00093
Rb1 0.00010 -0.00086 0.00047
Rb2 -0.00098 -0.00063 0.00051
Rb3 0.00054 0.00001 -0.00097
Rb4 -0.00042 -0.00003 0.00079
Ag1 0.00118 -0.00034 0.00050
Ag2 0.02014 0.02750 0.01224
Hg1 -0.00034 -0.00010 0.00256
Hg2 -0.00420 -0.00363 0.00243

S29 moved by 0.00301 -0.01469 -0.00002
S1 0.00099 0.00185 0.00217
S2 -0.00124 -0.00671 0.00245
S3 0.00082 0.00141 -0.00004
S4 0.00162 0.00046 -0.00065
S5 0.00091 -0.00337 0.00022
S6 -0.00168 0.00141 -0.00189
S7 -0.00048 0.00203 -0.00345
S8 0.00020 -0.00063 0.00155
S9 -0.00318 -0.00026 0.00045
S10 0.00067 0.00151 -0.00183
S11 -0.00058 -0.00146 -0.00126
S12 -0.00173 -0.00044 0.00244
S13 0.00060 0.00029 0.00108
S14 -0.00061 -0.00274 -0.00322
S15 0.00135 -0.00145 0.00290
S16 -0.00029 0.00014 0.00129
S17 0.00062 -0.00323 0.00326
S18 -0.00056 -0.00116 0.00436
S19 0.00004 -0.00014 -0.00162
S20 0.00154 -0.00081 0.00013
S21 -0.00008 -0.00199 -0.00088
S22 0.00053 -0.00033 0.00203
S23 0.00028 -0.00093 -0.00257
S24 0.01275 -0.02204 0.00759
S25 0.00044 0.00074 0.00161
S26 -0.00010 -0.00028 -0.00220
S27 -0.00085 0.00140 -0.00041
S28 -0.00052 0.00005 0.00176
S29 -0.00973 0.15406 -0.06971
S30 -0.00106 0.00151 -0.00063
S31 0.00198 -0.00804 -0.00225
S32 -0.00304 -0.00461 0.01012
S33 -0.00137 0.00043 -0.00217
S34 0.00087 0.00103 0.00032
S35 0.00164 -0.00071 -0.00032
S36 -0.00206 0.00051 -0.00011
K1 0.00002 0.00002 0.00030
K2 0.00070 -0.00134 -0.00131
K3 0.00441 -0.00236 0.00077
K4 0.00122 -0.00607 -0.00214
As1 0.00000 -0.00083 -0.00051
As2 -0.00012 -0.00142 -0.00014
As3 0.00085 0.00053 0.00016
As4 0.00024 -0.00124 0.00030
As5 -0.00008 0.00271 0.00150
As6 -0.00218 0.00408 -0.00190
As7 -0.00123 0.00156 -0.00360
As8 -0.00047 0.00211 -0.00192
As9 -0.00050 -0.00111 0.00194
As10 0.00093 -0.00221 -0.00226
As11 0.01551 -0.08231 0.06886
As12 -0.00073 -0.00089 -0.00017
Rb1 0.00026 0.00120 0.00081
Rb2 -0.00102 0.00027 0.00013
Rb3 0.00036 0.00116 0.00077
Rb4 -0.00034 -0.00046 0.00046
Ag1 0.00137 -0.00017 0.00076
Ag2 -0.02015 -0.02603 -0.00995
Hg1 -0.00033 -0.00050 -0.00083
Hg2 0.00262 0.00579 -0.00257

S29 moved by -0.00086 -0.00091 0.01495
S1 0.00100 0.00205 0.00285
S2 0.00079 -0.00451 0.00148
S3 0.00090 0.00155 0.00005
S4 0.00164 0.00039 -0.00098
S5 0.00252 0.00151 -0.00201
S6 -0.00150 0.00176 -0.00129
S7 0.00164 0.00181 -0.00086
S8 0.00034 -0.00254 0.00650
S9 -0.00312 -0.00122 0.00063
S10 0.00082 0.00236 -0.00159
S11 -0.00053 -0.00117 -0.00121
S12 -0.00166 -0.00047 0.00224
S13 0.00058 0.00029 0.00144
S14 -0.00060 -0.00180 -0.00272
S15 0.00141 -0.00093 0.00331
S16 -0.00026 0.00028 0.00137
S17 0.00075 -0.00036 0.00163
S18 -0.00015 -0.00050 0.00304
S19 -0.00030 0.00077 -0.00117
S20 0.00178 -0.00047 0.00011
S21 -0.00015 -0.00170 -0.00083
S22 0.00049 -0.00080 0.00124
S23 0.00001 -0.00117 -0.00219
S24 0.00805 -0.00553 -0.00774
S25 0.00036 0.00032 0.00256
S26 0.00036 -0.00017 -0.00019
S27 -0.00064 0.00092 0.00000
S28 -0.00044 0.00025 0.00187
S29 -0.02784 0.07469 -0.12018
S30 -0.00116 -0.00045 -0.00018
S31 0.00257 -0.00213 -0.00286
S32 -0.00722 -0.00502 -0.00236
S33 -0.00151 0.00048 -0.00203
S34 -0.00092 0.00095 0.00199
S35 0.00114 -0.00013 -0.00058
S36 -0.00144 -0.00060 0.00132
K1 0.00003 0.00001 -0.00006
K2 0.00075 -0.00055 -0.00168
K3 0.00047 -0.00124 0.00192
K4 -0.00045 0.00323 0.00490
As1 -0.00008 -0.00072 0.00056
As2 -0.00007 -0.00321 -0.00102
As3 -0.00014 -0.00201 0.00129
As4 0.00005 -0.00149 -0.00028
As5 -0.00008 0.00202 0.00084
As6 -0.00003 0.00239 -0.00155
As7 -0.00142 0.00077 -0.00180
As8 -0.00034 0.00160 -0.00206
As9 0.00020 -0.00086 0.00009
As10 0.00038 0.00055 -0.00186
As11 0.01952 -0.07637 0.10997
As12 -0.00069 -0.00007 -0.00131
Rb1 0.00011 0.00056 0.00125
Rb2 -0.00100 -0.00010 -0.00009
Rb3 0.00042 0.00083 0.00064
Rb4 -0.00036 -0.00041 -0.00033
Ag1 0.00126 -0.00038 0.00023
Ag2 0.00554 0.01375 0.00847
Hg1 -0.00055 0.00035 -0.00030
Hg2 -0.00124 0.00266 -0.00047

S29 moved by 0.00086 0.00091 -0.01495
S1 0.00105 0.00221 0.00137
S2 -0.00013 0.00282 -0.00220
S3 0.00076 0.00214 -0.00020
S4 0.00175 0.00180 -0.00016
S5 -0.00251 -0.00211 0.00359
S6 -0.00164 0.00151 -0.00214
S7 -0.00101 -0.00033 -0.00251
S8 -0.00139 0.00057 -0.00255
S9 -0.00041 0.00144 -0.00428
S10 0.00081 0.00222 -0.00142
S11 -0.00034 -0.00125 -0.00131
S12 -0.00164 -0.00040 0.00232
S13 0.00067 0.00068 -0.00078
S14 -0.00048 -0.00216 -0.00138
S15 0.00136 -0.00185 0.00260
S16 -0.00022 0.00081 0.00110
S17 0.00074 0.00033 0.00184
S18 0.00024 -0.00007 0.00162
S19 -0.00020 0.00033 -0.00125
S20 0.00155 -0.00024 0.00021
S21 -0.00042 -0.00156 -0.00090
S22 -0.00117 0.00126 -0.00001
S23 0.00039 -0.00123 -0.00255
S24 -0.00733 0.00152 0.00874
S25 0.00049 0.00065 -0.00087
S26 -0.00066 -0.00144 -0.00273
S27 -0.00056 0.00219 -0.00019
S28 -0.00062 -0.00013 0.00177
S29 0.02872 -0.06748 0.11641
S30 -0.00107 -0.00019 -0.00189
S31 0.00113 -0.00286 0.00031
S32 0.00651 0.00741 0.00452
S33 -0.00131 0.00011 -0.00221
S34 0.00090 0.00022 -0.00039
S35 -0.00075 0.00106 -0.00260
S36 -0.00045 0.00018 -0.00172
K1 -0.00001 -0.00058 0.00125
K2 0.00072 -0.00069 0.00025
K3 0.00149 0.00059 -0.00058
K4 0.00078 -0.00164 -0.00233
As1 0.00134 -0.00066 0.00170
As2 -0.00017 -0.00240 -0.00087
As3 0.00039 0.00244 -0.00328
As4 0.00050 -0.00225 0.00141
As5 -0.00005 0.00191 -0.00027
As6 0.00014 0.00122 -0.00022
As7 -0.00129 0.00035 -0.00183
As8 -0.00053 0.00284 -0.00095
As9 -0.00077 -0.00087 0.00324
As10 0.00134 -0.00064 -0.00011
As11 -0.01907 0.06917 -0.10755
As12 -0.00082 -0.00132 0.00209
Rb1 0.00025 -0.00022 0.00003
Rb2 -0.00100 -0.00026 0.00074
Rb3 0.00048 0.00035 -0.00085
Rb4 -0.00039 -0.00008 0.00158
Ag1 0.00129 -0.00014 0.00103
Ag2 -0.00682 -0.01378 -0.00705
Hg1 -0.00013 -0.00095 0.00205
Hg2 -0.00045 -0.00052 0.00035

S30 moved by 0.01500 -0.00004 -0.00003
S1 0.00106 0.00218 0.00221
S2 0.00028 -0.00078 -0.00042
S3 0.00082 0.00187 -0.00007
S4 0.00162 0.00108 -0.00045
S5 -0.00121 -0.00011 0.00069
S6 -0.00175 0.00187 -0.00171
S7 -0.00389 0.00167 0.00708
S8 0.00018 -0.00655 0.00182
S9 -0.00170 0.00020 -0.00170
S10 0.00098 0.00257 -0.00131
S11 -0.00045 -0.00119 -0.00124
S12 -0.00175 -0.00037 0.00226
S13 0.00013 0.00154 0.00002
S14 -0.00054 -0.00196 -0.00200
S15 0.00146 -0.00143 0.00247
S16 -0.00024 0.00055 0.00125
S17 0.00055 0.00029 0.00183
S18 0.00439 -0.00349 -0.00167
S19 -0.00008 0.00032 -0.00142
S20 0.00153 -0.00034 0.00010
S21 -0.00029 -0.00160 -0.00087
S22 0.00535 0.00338 0.00654
S23 0.00021 -0.00119 -0.00257
S24 0.00026 -0.00233 0.00072
S25 0.00087 0.00054 0.00103
S26 -0.00016 -0.00085 -0.00142
S27 -0.00065 0.00155 -0.00016
S28 -0.00036 0.00019 0.00195
S29 0.00134 0.00107 -0.00031
S30 -0.02393 -0.00558 -0.00720
S31 0.00190 -0.00198 -0.00105
S32 -0.00006 0.00120 0.00085
S33 -0.00142 0.00028 -0.00201
S34 -0.00472 0.00063 -0.01001
S35 0.00023 0.00040 -0.00164
S36 0.00080 0.00686 -0.00093
K1 0.00003 -0.00033 0.00058
K2 0.00151 -0.00058 -0.00072
K3 0.00104 -0.00025 0.00084
K4 0.00013 0.00091 0.00133
As1 0.00068 -0.00071 0.00111
As2 -0.00060 -0.00280 -0.00091
As3 0.00379 -0.00081 -0.00108
As4 0.00025 -0.00191 0.00046
As5 -0.00006 0.00191 0.00025
As6 -0.00212 0.00033 0.00259
As7 -0.00121 0.00031 -0.00158
As8 -0.00087 0.00251 -0.00127
As9 -0.00022 -0.00080 0.00162
As10 0.02085 -0.00163 0.00315
As11 -0.00094 -0.00107 -0.00060
As12 -0.00045 -0.00065 0.00026
Rb1 0.00016 0.00014 0.00062
Rb2 -0.00098 -0.00011 0.00019
Rb3 0.00047 0.00059 -0.00015
Rb4 -0.00089 -0.00038 0.00045
Ag1 0.00127 -0.00033 0.00059
Ag2 -0.00050 -0.00007 0.00099
Hg1 -0.00210 0.00405 0.00145
Hg2 -0.00004 0.00118 -0.00083

S30 moved by -0.01500 0.00004 0.00003
S1 0.00100 0.00209 0.00201
S2 0.00041 -0.00088 -0.00033
S3 0.00084 0.00182 -0.00008
S4 0.00176 0.00110 -0.00069
S5 0.00119 -0.00044 0.00094
S6 -0.00139 0.00140 -0.00171
S7 0.00451 -0.00022 -0.01044
S8 -0.00127 0.00458 0.00198
S9 -0.00185 -0.00001 -0.00191
S10 0.00064 0.00202 -0.00170
S11 -0.00041 -0.00123 -0.00129
S12 -0.00154 -0.00050 0.00231
S13 0.00112 -0.00058 0.00069
S14 -0.00054 -0.00199 -0.00209
S15 0.00129 -0.00133 0.00343
S16 -0.00025 0.00055 0.00123
S17 0.00093 -0.00031 0.00164
S18 -0.00432 0.00288 0.00631
S19 -0.00041 0.00079 -0.00099
S20 0.00180 -0.00038 0.00021
S21 -0.00028 -0.00166 -0.00086
S22 -0.00601 -0.00294 -0.00535
S23 0.00019 -0.00121 -0.00217
S24 0.00033 -0.00167 0.00045
S25 -0.00002 0.00042 0.00066
S26 -0.00014 -0.00077 -0.00147
S27 -0.00055 0.00154 -0.00003
S28 -0.00067 -0.00006 0.00169
S29 0.00093 0.00108 -0.00024
S30 0.02157 0.00505 0.00436
S31 0.00180 -0.00301 -0.00148
S32 -0.00053 0.00131 0.00135
S33 -0.00140 0.00031 -0.00223
S34 0.00475 0.00057 0.01157
S35 0.00016 0.00053 -0.00151
S36 -0.00267 -0.00726 0.00043
K1 0.00000 -0.00025 0.00062
K2 -0.00013 -0.00066 -0.00075
K3 0.00081 -0.00036 0.00052
K4 0.00018 0.00089 0.00134
As1 0.00057 -0.00067 0.00118
As2 0.00036 -0.00281 -0.00100
As3 -0.00353 0.00128 -0.00099
As4 0.00029 -0.00184 0.00067
As5 -0.00007 0.00200 0.00032
As6 0.00222 0.00325 -0.00437
As7 -0.00150 0.00079 -0.00206
As8 0.00001 0.00194 -0.00177
As9 -0.00035 -0.00092 0.00169
As10 -0.01906 0.00117 -0.00427
As11 0.00017 -0.00135 -0.00058
As12 -0.00106 -0.00070 0.00051
Rb1 0.00020 0.00019 0.00065
Rb2 -0.00102 -0.00025 0.00046
Rb3 0.00043 0.00057 -0.00007
Rb4 0.00014 -0.00018 0.00076
Ag1 0.00128 -0.00019 0.00067
Ag2 -0.00081 -0.00003 0.00064
Hg1 0.00152 -0.00436 0.00043
Hg2 -0.00164 0.00093 0.00071

S30 moved by -0.00301 0.01469 0.00002
S1 0.00105 0.00313 0.00271
S2 0.00018 -0.00045 -0.00059
S3 0.00078 0.00204 -0.00014
S4 0.00163 0.00094 -0.00041
S5 0.00057 0.00095 -0.00057
S6 -0.00135 0.00226 -0.00175
S7 0.00354 0.00542 -0.01798
S8 -0.00528 0.00746 0.00231
S9 -0.00170 0.00025 -0.00157
S10 0.00139 0.00326 -0.00095
S11 -0.00042 -0.00083 -0.00128
S12 -0.00207 0.00009 0.00253
S13 0.00148 0.00552 0.00056
S14 -0.00052 -0.00170 -0.00177
S15 0.00242 -0.00061 0.00129
S16 -0.00004 0.00081 0.00115
S17 0.00063 0.00079 0.00202
S18 -0.00897 0.00383 0.00884
S19 -0.00147 0.00187 -0.00005
S20 0.00218 0.00028 0.00047
S21 -0.00030 -0.00123 -0.00093
S22 0.00700 0.00397 0.00923
S23 0.00013 -0.00151 -0.00220
S24 0.00026 -0.00337 0.00097
S25 0.00035 0.00012 0.00243
S26 -0.00021 -0.00116 -0.00194
S27 -0.00069 0.00147 0.00015
S28 -0.00147 0.00102 0.00037
S29 0.00130 -0.00071 -0.00050
S30 -0.00194 -0.12660 0.04391
S31 0.00429 -0.00366 -0.00132
S32 -0.00146 -0.00016 0.00078
S33 -0.00124 -0.00010 -0.00210
S34 -0.00195 0.00374 -0.00998
S35 0.00024 0.00073 -0.00144
S36 0.00318 0.00590 -0.00149
K1 0.00004 -0.00082 0.00047
K2 0.00051 0.00221 -0.00014
K3 0.00096 0.00050 0.00133
K4 0.00018 0.00125 0.00125
As1 0.00058 -0.00094 0.00147
As2 0.00063 -0.00577 -0.00223
As3 -0.00009 -0.00435 -0.00149
As4 0.00007 -0.00257 -0.00023
As5 -0.00007 0.00144 0.00021
As6 -0.00207 0.00181 -0.00282
As7 -0.00119 -0.00146 -0.00292
As8 -0.00015 0.00273 0.00146
As9 -0.00034 -0.00033 0.00177
As10 -0.00318 0.04627 -0.04290
As11 0.00009 0.00209 0.00053
As12 -0.00068 -0.00018 -0.00095
Rb1 0.00013 -0.00050 0.00069
Rb2 -0.00105 -0.00141 0.00072
Rb3 0.00044 0.00045 -0.00017
Rb4 -0.00010 0.01217 0.00751
Ag1 0.00114 -0.00061 0.00020
Ag2 -0.00059 0.00013 0.00092
Hg1 0.00311 0.03308 0.00747
Hg2 0.00010 0.00109 -0.00289

S30 moved by 0.00301 -0.01469 -0.00002
S1 0.00101 0.00114 0.00151
S2 0.00051 -0.00120 -0.00016
S3 0.00088 0.00166 -0.00002
S4 0.00175 0.00124 -0.00074
S5 -0.00057 -0.00150 0.00219
S6 -0.00178 0.00101 -0.00167
S7 -0.00293 -0.00380 0.01432
S8 0.00405 -0.00929 0.00144
S9 -0.00186 -0.00006 -0.00204
S10 0.00024 0.00134 -0.00205
S11 -0.00044 -0.00159 -0.00125
S12 -0.00123 -0.00095 0.00206
S13 -0.00027 -0.00475 0.00017
S14 -0.00056 -0.00225 -0.00232
S15 0.00032 -0.00219 0.00467
S16 -0.00045 0.00029 0.00133
S17 0.00086 -0.00081 0.00146
S18 0.00926 -0.00447 -0.00432
S19 0.00096 -0.00075 -0.00235
S20 0.00115 -0.00100 -0.00014
S21 -0.00027 -0.00203 -0.00081
S22 -0.00772 -0.00349 -0.00807
S23 0.00026 -0.00090 -0.00255
S24 0.00033 -0.00063 0.00019
S25 0.00050 0.00083 -0.00076
S26 -0.00009 -0.00045 -0.00097
S27 -0.00051 0.00162 -0.00033
S28 0.00043 -0.00093 0.00331
S29 0.00097 0.00285 -0.00006
S30 -0.00003 0.12732 -0.04254
S31 -0.00061 -0.00132 -0.00121
S32 0.00087 0.00266 0.00143
S33 -0.00158 0.00069 -0.00216
S34 0.00198 -0.00250 0.01144
S35 0.00016 0.00020 -0.00171
S36 -0.00493 -0.00630 0.00095
K1 -0.00001 0.00024 0.00072
K2 0.00097 -0.00346 -0.00128
K3 0.00089 -0.00111 0.00004
K4 0.00013 0.00055 0.00142
As1 0.00068 -0.00044 0.00082
As2 -0.00086 0.00013 0.00030
As3 0.00032 0.00479 -0.00056
As4 0.00048 -0.00118 0.00136
As5 -0.00006 0.00247 0.00036
As6 0.00219 0.00176 0.00110
As7 -0.00154 0.00257 -0.00071
As8 -0.00074 0.00169 -0.00452
As9 -0.00023 -0.00139 0.00155
As10 0.00497 -0.04578 0.03884
As11 -0.00086 -0.00450 -0.00171
As12 -0.00083 -0.00118 0.00174
Rb1 0.00024 0.00083 0.00059
Rb2 -0.00095 0.00105 -0.00008
Rb3 0.00046 0.00071 -0.00005
Rb4 -0.00062 -0.01210 -0.00586
Ag1 0.00141 0.00009 0.00106
Ag2 -0.00072 -0.00024 0.00071
Hg1 -0.00421 -0.03621 -0.00687
Hg2 -0.00178 0.00103 0.00277

S30 moved by -0.00086 -0.00091 0.01495
S1 0.00108 0.00261 0.00142
S2 0.00048 -0.00082 0.00079
S3 0.00092 0.00190 -0.00010
S4 0.00172 0.00126 -0.00050
S5 0.00013 -0.00092 0.00195
S6 -0.00136 0.00080 -0.00245
S7 0.00540 -0.00661 -0.00083
S8 0.00075 -0.00282 -0.00079
S9 -0.00192 0.00054 -0.00158
S10 0.00064 0.00189 -0.00163
S11 -0.00047 -0.00152 -0.00112
S12 -0.00150 -0.00065 0.00200
S13 0.00004 -0.00304 0.00289
S14 -0.00049 -0.00203 -0.00114
S15 0.00008 -0.00293 0.00576
S16 -0.00040 0.00061 0.00129
S17 0.00071 0.00021 0.00167
S18 -0.00259 0.00139 0.00101
S19 0.00003 -0.00003 -0.00159
S20 0.00139 -0.00041 0.00009
S21 -0.00025 -0.00190 -0.00074
S22 0.00678 0.00316 0.00537
S23 0.00001 -0.00211 -0.00276
S24 0.00070 -0.00173 0.00204
S25 0.00052 0.00149 0.00241
S26 -0.00004 -0.00093 0.00059
S27 -0.00066 0.00175 0.00006
S28 0.00081 -0.00161 0.00420
S29 0.00125 0.00080 0.00058
S30 -0.00522 0.04827 -0.16772
S31 0.00272 -0.00287 -0.00157
S32 -0.00012 0.00160 0.00117
S33 -0.00153 -0.00065 -0.00240
S34 -0.00550 -0.00584 0.00463
S35 0.00032 0.00078 -0.00137
S36 -0.00219 -0.00319 -0.00248
K1 0.00006 -0.00053 0.00101
K2 0.00085 -0.00078 0.00224
K3 0.00101 -0.00022 -0.00041
K4 0.00005 0.00076 0.00029
As1 0.00064 -0.00145 0.00040
As2 -0.00037 -0.00158 -0.00047
As3 -0.00036 0.00266 -0.00149
As4 0.00042 -0.00197 0.00117
As5 -0.00015 0.00226 -0.00066
As6 -0.00192 0.00129 0.00107
As7 -0.00119 0.00082 -0.00131
As8 -0.00055 0.00286 -0.00171
As9 -0.00028 -0.00003 -0.00039
As10 0.00196 -0.05657 0.13921
As11 -0.00128 -0.00091 -0.00172
As12 -0.00079 -0.00085 -0.00142
Rb1 0.00020 0.00024 0.00007
Rb2 -0.00100 0.00016 0.00110
Rb3 0.00051 0.00072 -0.00094
Rb4 -0.00029 0.00471 0.00436
Ag1 0.00109 -0.00014 0.00122
Ag2 -0.00084 0.00035 0.00039
Hg1 0.00071 0.02169 0.00948
Hg2 -0.00072 0.00011 -0.00065

S30 moved by 0.00086 0.00091 -0.01495
S1 0.00097 0.00166 0.00282
S2 0.00021 -0.00083 -0.00154
S3 0.00075 0.00179 -0.00005
S4 0.00166 0.00092 -0.00065
S5 -0.00014 0.00037 -0.00033
S6 -0.00178 0.00249 -0.00098
S7 -0.00491 0.00828 -0.00255
S8 -0.00192 0.00087 0.00465
S9 -0.00163 -0.00035 -0.00203
S10 0.00100 0.00272 -0.00137
S11 -0.00039 -0.00090 -0.00140
S12 -0.00180 -0.00020 0.00257
S13 0.00122 0.00409 -0.00223
S14 -0.00059 -0.00192 -0.00295
S15 0.00267 0.00014 0.00020
S16 -0.00009 0.00049 0.00118
S17 0.00077 -0.00022 0.00181
S18 0.00264 -0.00194 0.00374
S19 -0.00053 0.00116 -0.00081
S20 0.00194 -0.00029 0.00023
S21 -0.00032 -0.00136 -0.00100
S22 -0.00758 -0.00274 -0.00415
S23 0.00038 -0.00032 -0.00200
S24 -0.00012 -0.00229 -0.00089
S25 0.00034 -0.00052 -0.00072
S26 -0.00025 -0.00068 -0.00349
S27 -0.00054 0.00134 -0.00024
S28 -0.00185 0.00171 -0.00052
S29 0.00102 0.00134 -0.00114
S30 0.00333 -0.05430 0.17346
S31 0.00098 -0.00210 -0.00096
S32 -0.00048 0.00090 0.00103
S33 -0.00129 0.00121 -0.00186
S34 0.00565 0.00722 -0.00313
S35 0.00007 0.00015 -0.00178
S36 0.00040 0.00281 0.00202
K1 -0.00003 -0.00005 0.00018
K2 0.00063 -0.00043 -0.00365
K3 0.00084 -0.00039 0.00179
K4 0.00025 0.00104 0.00238
As1 0.00062 0.00007 0.00190
As2 0.00013 -0.00408 -0.00144
As3 0.00062 -0.00223 -0.00056
As4 0.00012 -0.00178 -0.00004
As5 0.00002 0.00165 0.00122
As6 0.00204 0.00232 -0.00291
As7 -0.00151 0.00025 -0.00235
As8 -0.00032 0.00158 -0.00126
As9 -0.00029 -0.00167 0.00370
As10 -0.00044 0.06161 -0.14904
As11 0.00054 -0.00149 0.00056
As12 -0.00072 -0.00051 0.00219
Rb1 0.00016 0.00009 0.00121
Rb2 -0.00100 -0.00053 -0.00046
Rb3 0.00039 0.00044 0.00073
Rb4 -0.00045 -0.00505 -0.00311
Ag1 0.00146 -0.00038 0.00003
Ag2 -0.00046 -0.00045 0.00124
Hg1 -0.00143 -0.02268 -0.00775
Hg2 -0.00095 0.00202 0.00050

S31 moved by 0.01500 -0.00004 -0.00003
S1 0.00100 0.00224 0.00224
S2 0.00034 -0.00062 -0.00040
S3 0.00087 0.00199 -0.00004
S4 0.00168 0.00105 -0.00055
S5 -0.00003 -0.00065 0.00073
S6 -0.00148 0.00116 -0.00134
S7 0.00158 -0.00053 -0.00308
S8 -0.00129 -0.00110 0.00172
S9 -0.00169 0.00009 -0.00175
S10 0.00048 0.00243 -0.00173
S11 -0.00042 -0.00121 -0.00118
S12 -0.00096 -0.00124 0.00148
S13 0.00113 0.00045 0.00175
S14 -0.00054 -0.00179 -0.00155
S15 0.00139 -0.00106 0.00310
S16 -0.00027 0.00065 0.00128
S17 0.00280 0.00433 0.00200
S18 -0.00326 0.00974 -0.00101
S19 0.00062 0.00026 -0.00228
S20 0.00241 -0.00192 0.00044
S21 -0.00033 -0.00161 -0.00080
S22 0.02140 -0.00284 0.00942
S23 0.00009 -0.00121 -0.00230
S24 0.00721 -0.00255 0.00226
S25 0.00041 0.00050 0.00118
S26 -0.00021 -0.00058 0.00005
S27 -0.00061 0.00150 -0.00009
S28 -0.00057 0.00027 0.00183
S29 0.00208 0.00111 0.00050
S30 -0.00104 0.00221 0.00000
S31 -0.10469 0.02341 0.05573
S32 0.03167 0.01722 -0.04319
S33 -0.00134 0.00036 -0.00204
S34 -0.00009 0.00032 0.00089
S35 0.00012 0.00046 -0.00154
S36 -0.00050 -0.00002 -0.00046
K1 0.00001 -0.00029 0.00049
K2 0.00108 -0.00060 -0.00046
K3 0.00029 0.00083 0.00063
K4 0.00044 0.00071 0.00130
As1 0.00060 -0.00067 0.00118
As2 -0.00058 -0.00196 -0.00086
As3 0.00025 0.00042 -0.00155
As4 0.00028 -0.00201 0.00052
As5 -0.00005 0.00179 -0.00019
As6 0.04124 -0.04933 -0.00950
As7 -0.00143 -0.00090 0.00123
As8 -0.00041 0.00151 -0.00197
As9 -0.00003 -0.00132 0.00095
As10 0.00208 -0.00407 -0.00060
As11 0.00322 0.00141 -0.01192
As12 -0.00074 -0.00063 0.00009
Rb1 0.00002 0.00010 0.00089
Rb2 -0.00097 -0.00006 0.00002
Rb3 0.00034 0.00027 -0.00070
Rb4 -0.00032 -0.00041 0.00056
Ag1 0.00137 -0.00027 0.00069
Ag2 -0.00050 0.00036 0.00092
Hg1 -0.00371 0.00068 -0.00430
Hg2 -0.00046 0.00165 0.00135

S31 moved by -0.01500 0.00004 0.00003
S1 0.00106 0.00202 0.00199
S2 0.00035 -0.00104 -0.00035
S3 0.00079 0.00171 -0.00011
S4 0.00170 0.00113 -0.00060
S5 0.00002 0.00009 0.00091
S6 -0.00167 0.00212 -0.00208
S7 -0.00100 0.00205 -0.00023
S8 0.00015 -0.00088 0.00211
S9 -0.00186 0.00010 -0.00186
S10 0.00115 0.00216 -0.00127
S11 -0.00044 -0.00121 -0.00135
S12 -0.00234 0.00037 0.00309
S13 0.00014 0.00052 -0.00107
S14 -0.00054 -0.00216 -0.00255
S15 0.00138 -0.00172 0.00282
S16 -0.00022 0.00044 0.00120
S17 -0.00135 -0.00444 0.00144
S18 0.00354 -0.01028 0.00559
S19 -0.00113 0.00086 -0.00013
S20 0.00090 0.00122 -0.00013
S21 -0.00023 -0.00165 -0.00093
S22 -0.02177 0.00293 -0.00798
S23 0.00031 -0.00119 -0.00245
S24 -0.00673 -0.00140 -0.00116
S25 0.00044 0.00046 0.00050
S26 -0.00009 -0.00102 -0.00295
S27 -0.00059 0.00159 -0.00010
S28 -0.00049 -0.00014 0.00181
S29 0.00019 0.00110 -0.00106
S30 -0.00116 -0.00282 -0.00206
S31 0.10783 -0.02630 -0.05762
S32 -0.03273 -0.01464 0.04463
S33 -0.00148 0.00023 -0.00220
S34 0.00009 0.00080 0.00064
S35 0.00027 0.00046 -0.00162
S36 -0.00133 -0.00040 -0.00002
K1 0.00002 -0.00029 0.00071
K2 0.00039 -0.00063 -0.00094
K3 0.00156 -0.00145 0.00073
K4 -0.00014 0.00109 0.00138
As1 0.00065 -0.00072 0.00111
As2 0.00035 -0.00367 -0.00105
As3 0.00000 0.00004 -0.00051
As4 0.00027 -0.00174 0.00062
As5 -0.00009 0.00213 0.00075
As6 -0.04033 0.05090 0.00808
As7 -0.00128 0.00202 -0.00489
As8 -0.00046 0.00292 -0.00104
As9 -0.00054 -0.00040 0.00237
As10 -0.00033 0.00399 -0.00135
As11 -0.00394 -0.00368 0.01056
As12 -0.00077 -0.00073 0.00069
Rb1 0.00034 0.00023 0.00039
Rb2 -0.00102 -0.00030 0.00063
Rb3 0.00056 0.00090 0.00049
Rb4 -0.00043 -0.00008 0.00069
Ag1 0.00118 -0.00025 0.00057
Ag2 -0.00081 -0.00047 0.00070
Hg1 0.00300 -0.00128 0.00599
Hg2 -0.00133 0.00040 -0.00156

S31 moved by -0.00301 0.01469 0.00002
S1 0.00107 0.00210 0.00201
S2 0.00039 0.00002 -0.00069
S3 0.00083 0.00191 -0.00009
S4 0.00168 0.00127 -0.00063
S5 0.00005 0.00026 0.00115
S6 -0.00175 0.00226 -0.00225
S7 -0.00115 0.00215 0.00015
S8 -0.00078 -0.00146 0.00193
S9 -0.00163 0.00003 -0.00198
S10 0.00096 0.00239 -0.00124
S11 -0.00038 -0.00120 -0.00127
S12 -0.00207 -0.00031 0.00237
S13 0.00041 0.00037 0.00007
S14 -0.00052 -0.00188 -0.00144
S15 0.00129 -0.00151 0.00289
S16 -0.00026 0.00069 0.00126
S17 0.00176 0.00161 0.00300
S18 0.00793 -0.00582 -0.00211
S19 -0.00123 0.00124 -0.00005
S20 -0.00026 0.00148 -0.00078
S21 -0.00033 -0.00157 -0.00080
S22 -0.01151 -0.00878 -0.00464
S23 0.00027 -0.00121 -0.00237
S24 0.00011 -0.00131 -0.00046
S25 0.00043 0.00044 0.00050
S26 -0.00002 -0.00114 -0.00214
S27 -0.00057 0.00166 -0.00011
S28 -0.00043 -0.00008 0.00185
S29 0.00492 0.00737 0.00052
S30 -0.00060 -0.00190 -0.00165
S31 0.04519 -0.12996 0.03687
S32 0.01134 0.03468 -0.03397
S33 -0.00150 0.00030 -0.00212
S34 -0.00101 0.00279 0.00214
S35 0.00001 0.00039 -0.00160
S36 -0.00089 -0.00132 0.00031
K1 0.00002 -0.00038 0.00078
K2 0.00079 -0.00045 -0.00082
K3 0.00128 -0.00061 0.00038
K4 0.00020 0.00173 0.00132
As1 0.00067 -0.00076 0.00134
As2 0.00066 -0.00395 -0.00127
As3 -0.00008 -0.00004 -0.00138
As4 0.00028 -0.00200 0.00073
As5 -0.00020 0.00188 -0.00029
As6 -0.05489 0.09157 0.01202
As7 -0.00046 0.00134 -0.00145
As8 -0.00044 0.00248 -0.00145
As9 -0.00038 -0.00066 0.00202
As10 -0.00110 0.00401 -0.00059
As11 -0.00152 -0.00013 -0.01162
As12 -0.00075 -0.00065 0.00066
Rb1 0.00013 -0.00026 0.00022
Rb2 -0.00101 0.00006 0.00046
Rb3 0.00028 0.00074 -0.00026
Rb4 -0.00042 -0.00015 0.00065
Ag1 0.00117 -0.00033 0.00059
Ag2 -0.00076 -0.00122 0.00013
Hg1 0.00153 -0.00113 0.00217
Hg2 0.00324 0.00298 0.00100

S31 moved by 0.00301 -0.01469 -0.00002
S1 0.00099 0.00217 0.00221
S2 0.00030 -0.00168 -0.00006
S3 0.00083 0.00178 -0.00006
S4 0.00170 0.00091 -0.00052
S5 -0.00006 -0.00082 0.00048
S6 -0.00138 0.00101 -0.00117
S7 0.00174 -0.00065 -0.00349
S8 -0.00035 -0.00051 0.00190
S9 -0.00193 0.00016 -0.00163
S10 0.00067 0.00220 -0.00177
S11 -0.00048 -0.00122 -0.00125
S12 -0.00122 -0.00055 0.00220
S13 0.00085 0.00060 0.00059
S14 -0.00056 -0.00207 -0.00265
S15 0.00148 -0.00126 0.00302
S16 -0.00023 0.00041 0.00121
S17 -0.00029 -0.00162 0.00047
S18 -0.00789 0.00509 0.00680
S19 0.00074 -0.00012 -0.00239
S20 0.00361 -0.00222 0.00110
S21 -0.00024 -0.00169 -0.00094
S22 0.01108 0.00934 0.00596
S23 0.00013 -0.00119 -0.00237
S24 0.00055 -0.00267 0.00160
S25 0.00042 0.00052 0.00119
S26 -0.00027 -0.00047 -0.00078
S27 -0.00063 0.00143 -0.00007
S28 -0.00063 0.00021 0.00179
S29 -0.00268 -0.00519 -0.00110
S30 -0.00158 0.00124 -0.00040
S31 -0.04576 0.12986 -0.03978
S32 -0.01141 -0.03232 0.03527
S33 -0.00131 0.00028 -0.00213
S34 0.00101 -0.00157 -0.00052
S35 0.00038 0.00054 -0.00155
S36 -0.00096 0.00088 -0.00077
K1 0.00001 -0.00020 0.00041
K2 0.00069 -0.00079 -0.00060
K3 0.00057 -0.00002 0.00099
K4 0.00009 0.00006 0.00138
As1 0.00058 -0.00062 0.00094
As2 -0.00090 -0.00167 -0.00063
As3 0.00034 0.00050 -0.00067
As4 0.00027 -0.00175 0.00041
As5 0.00007 0.00203 0.00086
As6 0.05869 -0.09267 -0.01258
As7 -0.00227 -0.00024 -0.00219
As8 -0.00044 0.00196 -0.00156
As9 -0.00020 -0.00105 0.00130
As10 0.00275 -0.00407 -0.00137
As11 0.00082 -0.00245 0.01034
As12 -0.00076 -0.00071 0.00011
Rb1 0.00023 0.00059 0.00107
Rb2 -0.00099 -0.00043 0.00019
Rb3 0.00062 0.00043 0.00005
Rb4 -0.00033 -0.00033 0.00060
Ag1 0.00138 -0.00019 0.00066
Ag2 -0.00055 0.00112 0.00149
Hg1 -0.00228 0.00055 -0.00044
Hg2 -0.00500 -0.00083 -0.00115

S31 moved by -0.00086 -0.00091 0.01495
S1 0.00105 0.00211 0.00205
S2 0.00034 -0.00091 -0.00019
S3 0.00083 0.00180 -0.00008
S4 0.00169 0.00112 -0.00053
S5 0.00002 -0.00010 0.00087
S6 -0.00161 0.00192 -0.00192
S7 -0.00006 0.00098 -0.00175
S8 -0.00064 -0.00096 0.00209
S9 -0.00185 0.00016 -0.00180
S10 0.00083 0.00230 -0.00128
S11 -0.00044 -0.00124 -0.00126
S12 -0.00175 -0.00045 0.00214
S13 0.00089 0.00076 0.00012
S14 -0.00062 -0.00209 -0.00239
S15 0.00138 -0.00139 0.00290
S16 -0.00023 0.00048 0.00122
S17 0.00144 0.00146 0.00264
S18 0.00112 -0.01060 0.01653
S19 -0.00058 0.00061 -0.00059
S20 0.00094 0.00044 -0.00020
S21 -0.00032 -0.00159 -0.00092
S22 0.00492 -0.00444 0.00260
S23 0.00020 -0.00124 -0.00239
S24 0.00146 -0.00318 0.00126
S25 0.00042 0.00050 0.00081
S26 0.00003 -0.00082 -0.00121
S27 -0.00059 0.00158 -0.00007
S28 -0.00053 -0.00003 0.00179
S29 0.00111 0.00181 -0.00188
S30 -0.00094 -0.00042 -0.00136
S31 0.06057 0.05169 -0.18179
S32 -0.05109 -0.04647 0.15977
S33 -0.00144 0.00037 -0.00226
S34 -0.00065 0.00261 0.00133
S35 0.00027 0.00052 -0.00160
S36 -0.00118 0.00008 0.00052
K1 0.00001 -0.00029 0.00064
K2 0.00068 -0.00037 -0.00112
K3 0.00156 -0.00164 0.00121
K4 0.00040 0.00104 0.00153
As1 0.00060 -0.00076 0.00095
As2 0.00015 -0.00323 -0.00103
As3 0.00040 -0.00016 -0.00105
As4 0.00027 -0.00181 0.00060
As5 0.00009 0.00203 0.00056
As6 -0.00534 0.01357 0.00252
As7 -0.00074 0.00105 -0.00174
As8 -0.00043 0.00226 -0.00138
As9 -0.00013 -0.00099 0.00170
As10 -0.00048 0.00211 0.00062
As11 -0.00983 -0.01170 -0.00111
As12 -0.00076 -0.00072 0.00041
Rb1 0.00013 0.00009 0.00045
Rb2 -0.00104 -0.00028 0.00062
Rb3 0.00054 0.00076 0.00033
Rb4 -0.00037 -0.00023 0.00062
Ag1 0.00122 -0.00032 0.00061
Ag2 -0.00079 -0.00041 0.00081
Hg1 -0.00242 -0.00023 0.00016
Hg2 0.00129 0.00289 -0.00008

S31 moved by 0.00086 0.00091 -0.01495
S1 0.00101 0.00216 0.00218
S2 0.00035 -0.00072 -0.00057
S3 0.00083 0.00190 -0.00008
S4 0.00169 0.00106 -0.00062
S5 -0.00003 -0.00045 0.00078
S6 -0.00152 0.00136 -0.00150
S7 0.00069 0.00048 -0.00162
S8 -0.00049 -0.00100 0.00171
S9 -0.00170 0.00003 -0.00181
S10 0.00080 0.00229 -0.00172
S11 -0.00043 -0.00118 -0.00126
S12 -0.00154 -0.00041 0.00243
S13 0.00036 0.00021 0.00053
S14 -0.00046 -0.00186 -0.00169
S15 0.00139 -0.00139 0.00301
S16 -0.00026 0.00062 0.00125
S17 0.00006 -0.00147 0.00085
S18 -0.00113 0.01007 -0.01162
S19 0.00009 0.00051 -0.00182
S20 0.00240 -0.00115 0.00052
S21 -0.00025 -0.00167 -0.00081
S22 -0.00572 0.00487 -0.00146
S23 0.00020 -0.00116 -0.00235
S24 -0.00086 -0.00087 -0.00012
S25 0.00043 0.00046 0.00087
S26 -0.00033 -0.00079 -0.00171
S27 -0.00061 0.00151 -0.00011
S28 -0.00053 0.00016 0.00185
S29 0.00122 0.00047 0.00134
S30 -0.00130 -0.00024 -0.00071
S31 -0.06135 -0.06261 0.19033
S32 0.05519 0.05449 -0.16859
S33 -0.00137 0.00021 -0.00199
S34 0.00065 -0.00141 0.00027
S35 0.00012 0.00041 -0.00155
S36 -0.00065 -0.00051 -0.00101
K1 0.00001 -0.00029 0.00055
K2 0.00080 -0.00086 -0.00028
K3 0.00029 0.00103 0.00015
K4 -0.00012 0.00076 0.00117
As1 0.00066 -0.00062 0.00135
As2 -0.00039 -0.00240 -0.00088
As3 -0.00016 0.00063 -0.00100
As4 0.00028 -0.00194 0.00054
As5 -0.00023 0.00188 0.00001
As6 0.00561 -0.00991 -0.00449
As7 -0.00198 0.00004 -0.00189
As8 -0.00044 0.00218 -0.00162
As9 -0.00045 -0.00073 0.00162
As10 0.00219 -0.00219 -0.00259
As11 0.00903 0.00945 -0.00016
As12 -0.00075 -0.00064 0.00037
Rb1 0.00023 0.00024 0.00082
Rb2 -0.00095 -0.00010 0.00004
Rb3 0.00036 0.00041 -0.00055
Rb4 -0.00038 -0.00026 0.00063
Ag1 0.00133 -0.00019 0.00064
Ag2 -0.00052 0.00028 0.00080
Hg1 0.00167 -0.00036 0.00163
Hg2 -0.00306 -0.00076 -0.00006

S32 moved by 0.01500 -0.00004 -0.00003
S1 0.00107 0.00220 0.00216
S2 0.00036 -0.00071 -0.00047
S3 0.00077 0.00186 -0.00012
S4 0.00169 0.00112 -0.00057
S5 0.00009 -0.00023 0.00088
S6 -0.00152 0.00180 -0.00168
S7 0.00118 0.00045 -0.00274
S8 0.00162 0.00146 0.00218
S9 -0.00186 0.00009 -0.00182
S10 0.00090 0.00232 -0.00136
S11 -0.00039 -0.00114 -0.00130
S12 -0.00184 -0.00026 0.00251
S13 0.00064 0.00056 -0.00026
S14 -0.00067 -0.00195 -0.00207
S15 0.00134 -0.00167 0.00281
S16 -0.00020 0.00060 0.00120
S17 0.00076 -0.00041 0.00215
S18 -0.00114 -0.00200 0.00322
S19 -0.00048 0.00105 -0.00071
S20 0.00152 0.00015 0.00025
S21 -0.00031 -0.00156 -0.00087
S22 -0.00108 -0.00066 -0.00023
S23 0.00027 -0.00124 -0.00242
S24 0.01699 -0.00248 -0.00416
S25 0.00043 0.00046 0.00066
S26 -0.00009 -0.00116 -0.00250
S27 -0.00062 0.00156 -0.00005
S28 -0.00055 -0.00011 0.00181
S29 -0.00176 0.00339 -0.00715
S30 -0.00089 -0.00146 -0.00091
S31 0.03416 0.01571 -0.05135
S32 -0.08706 -0.05619 0.02352
S33 -0.00143 0.00024 -0.00214
S34 -0.00018 0.00051 0.00064
S35 0.00030 0.00051 -0.00159
S36 -0.00086 -0.00072 -0.00074
K1 0.00000 -0.00034 0.00062
K2 0.00078 -0.00029 -0.00066
K3 0.00123 -0.00067 0.00022
K4 0.00105 0.00162 -0.00101
As1 0.00062 -0.00067 0.00124
As2 0.00030 -0.00350 -0.00116
As3 -0.00108 0.00030 -0.00009
As4 0.00025 -0.00197 0.00057
As5 -0.00016 0.00167 0.00017
As6 -0.00073 0.00779 0.00299
As7 -0.00126 0.00004 -0.00240
As8 -0.00046 0.00257 -0.00126
As9 -0.00050 -0.00064 0.00251
As10 -0.00013 0.00167 -0.00027
As11 0.04195 0.02935 0.03875
As12 -0.00076 -0.00071 0.00055
Rb1 0.00019 -0.00005 0.00057
Rb2 -0.00101 -0.00045 0.00051
Rb3 -0.00006 0.00053 -0.00061
Rb4 -0.00038 -0.00019 0.00063
Ag1 0.00117 -0.00028 0.00045
Ag2 -0.00089 -0.00108 0.00108
Hg1 -0.00088 -0.00047 0.00232
Hg2 -0.00041 0.00373 -0.00247

S32 moved by -0.01500 0.00004 0.00003
S1 0.00098 0.00206 0.00207
S2 0.00033 -0.00094 -0.00028
S3 0.00089 0.00183 -0.00003
S4 0.00169 0.00106 -0.00057
S5 -0.00010 -0.00033 0.00075
S6 -0.00162 0.00147 -0.00174
S7 -0.00054 0.00101 -0.00063
S8 -0.00277 -0.00343 0.00163
S9 -0.00170 0.00010 -0.00179
S10 0.00072 0.00228 -0.00165
S11 -0.00047 -0.00127 -0.00122
S12 -0.00145 -0.00061 0.00206
S13 0.00062 0.00041 0.00093
S14 -0.00041 -0.00199 -0.00201
S15 0.00143 -0.00110 0.00311
S16 -0.00029 0.00050 0.00127
S17 0.00072 0.00039 0.00131
S18 0.00124 0.00148 0.00141
S19 -0.00002 0.00006 -0.00170
S20 0.00181 -0.00088 0.00007
S21 -0.00025 -0.00170 -0.00087
S22 0.00042 0.00112 0.00148
S23 0.00012 -0.00116 -0.00232
S24 -0.01631 -0.00130 0.00537
S25 0.00042 0.00050 0.00103
S26 -0.00021 -0.00044 -0.00039
S27 -0.00058 0.00153 -0.00013
S28 -0.00051 0.00025 0.00184
S29 0.00413 -0.00102 0.00664
S30 -0.00135 0.00081 -0.00116
S31 -0.03023 -0.02075 0.04952
S32 0.08431 0.05625 -0.02273
S33 -0.00139 0.00034 -0.00211
S34 0.00017 0.00066 0.00093
S35 0.00009 0.00041 -0.00156
S36 -0.00097 0.00029 0.00027
K1 0.00003 -0.00024 0.00058
K2 0.00069 -0.00095 -0.00077
K3 0.00060 0.00010 0.00114
K4 -0.00077 0.00020 0.00364
As1 0.00064 -0.00071 0.00106
As2 -0.00054 -0.00211 -0.00075
As3 0.00134 0.00016 -0.00196
As4 0.00029 -0.00178 0.00057
As5 0.00002 0.00225 0.00039
As6 0.00085 -0.00427 -0.00488
As7 -0.00145 0.00106 -0.00123
As8 -0.00041 0.00186 -0.00175
As9 -0.00007 -0.00109 0.00080
As10 0.00189 -0.00179 -0.00169
As11 -0.04091 -0.02966 -0.03917
As12 -0.00075 -0.00065 0.00023
Rb1 0.00017 0.00038 0.00071
Rb2 -0.00099 0.00009 0.00013
Rb3 0.00096 0.00063 0.00040
Rb4 -0.00037 -0.00030 0.00061
Ag1 0.00139 -0.00024 0.00081
Ag2 -0.00043 0.00096 0.00052
Hg1 0.00020 -0.00012 -0.00058
Hg2 -0.00130 -0.00170 0.00239

S32 moved by -0.00301 0.01469 0.00002
S1 0.00107 0.00236 0.00229
S2 0.00023 -0.00047 -0.00072
S3 0.00083 0.00191 -0.00013
S4 0.00169 0.00113 -0.00060
S5 0.00004 -0.00010 0.00090
S6 -0.00152 0.00189 -0.00158
S7 0.00060 0.00080 -0.00195
S8 0.00057 0.00037 0.00141
S9 -0.00178 0.00011 -0.00196
S10 0.00094 0.00258 -0.00136
S11 -0.00043 -0.00110 -0.00131
S12 -0.00173 -0.00029 0.00242
S13 0.00081 0.00038 -0.00013
S14 -0.00029 -0.00193 -0.00140
S15 0.00146 -0.00155 0.00291
S16 -0.00025 0.00086 0.00130
S17 0.00042 -0.00039 0.00183
S18 -0.00066 0.00590 -0.00501
S19 -0.00038 0.00096 -0.00101
S20 0.00210 -0.00023 0.00043
S21 -0.00018 -0.00163 -0.00074
S22 -0.00051 0.00039 0.00083
S23 0.00018 -0.00131 -0.00240
S24 -0.00028 -0.00859 -0.00383
S25 0.00041 0.00041 0.00078
S26 -0.00035 -0.00070 -0.00211
S27 -0.00064 0.00155 -0.00008
S28 -0.00065 -0.00005 0.00184
S29 0.00322 0.00673 -0.00454
S30 -0.00121 -0.00152 -0.00081
S31 0.01073 0.03052 -0.03709
S32 -0.03838 -0.06195 0.03538
S33 -0.00127 0.00016 -0.00217
S34 -0.00003 0.00091 0.00058
S35 0.00020 0.00038 -0.00149
S36 -0.00140 0.00099 0.00039
K1 0.00000 -0.00041 0.00056
K2 0.00066 0.00009 -0.00094
K3 0.00028 0.00060 0.00128
K4 0.00040 0.00054 0.00163
As1 0.00075 -0.00067 0.00139
As2 0.00000 -0.00363 -0.00107
As3 0.00002 -0.00013 -0.00030
As4 0.00015 -0.00214 0.00049
As5 -0.00058 0.00196 0.00016
As6 0.00882 -0.00530 -0.00973
As7 -0.00160 -0.00010 -0.00230
As8 -0.00045 0.00248 -0.00120
As9 -0.00037 -0.00069 0.00189
As10 0.00146 0.00040 -0.00200
As11 0.01883 0.02706 0.02520
As12 -0.00070 -0.00062 0.00042
Rb1 0.00020 -0.00014 0.00068
Rb2 -0.00094 -0.00074 0.00052
Rb3 0.00024 0.00066 -0.00031
Rb4 -0.00039 -0.00020 0.00049
Ag1 0.00122 -0.00036 0.00038
Ag2 -0.00041 -0.00070 0.00081
Hg1 -0.00214 0.00034 0.00182
Hg2 0.00096 0.00223 -0.00075

S32 moved by 0.00301 -0.01469 -0.00002
S1 0.00099 0.00191 0.00193
S2 0.00046 -0.00120 -0.00002
S3 0.00084 0.00178 -0.00002
S4 0.00169 0.00105 -0.00054
S5 -0.00005 -0.00047 0.00072
S6 -0.00161 0.00138 -0.00184
S7 0.00002 0.00067 -0.00142
S8 -0.00172 -0.00236 0.00241
S9 -0.00178 0.00008 -0.00165
S10 0.00069 0.00201 -0.00164
S11 -0.00043 -0.00132 -0.00121
S12 -0.00157 -0.00057 0.00215
S13 0.00045 0.00059 0.00080
S14 -0.00080 -0.00203 -0.00268
S15 0.00130 -0.00122 0.00301
S16 -0.00024 0.00024 0.00118
S17 0.00107 0.00036 0.00165
S18 0.00077 -0.00655 0.00979
S19 -0.00012 0.00014 -0.00140
S20 0.00121 -0.00048 -0.00013
S21 -0.00039 -0.00163 -0.00099
S22 -0.00014 0.00004 0.00042
S23 0.00022 -0.00109 -0.00235
S24 0.00094 0.00456 0.00495
S25 0.00044 0.00056 0.00091
S26 0.00005 -0.00091 -0.00083
S27 -0.00056 0.00154 -0.00011
S28 -0.00041 0.00018 0.00180
S29 -0.00090 -0.00452 0.00400
S30 -0.00101 0.00087 -0.00126
S31 -0.00751 -0.03556 0.03514
S32 0.03751 0.06398 -0.03418
S33 -0.00155 0.00043 -0.00208
S34 0.00003 0.00026 0.00098
S35 0.00019 0.00055 -0.00166
S36 -0.00046 -0.00137 -0.00084
K1 0.00002 -0.00017 0.00064
K2 0.00081 -0.00135 -0.00049
K3 0.00151 -0.00113 0.00006
K4 -0.00014 0.00126 0.00109
As1 0.00050 -0.00071 0.00089
As2 -0.00024 -0.00198 -0.00084
As3 0.00026 0.00060 -0.00173
As4 0.00040 -0.00160 0.00064
As5 0.00045 0.00196 0.00039
As6 -0.00885 0.00906 0.00814
As7 -0.00110 0.00123 -0.00134
As8 -0.00042 0.00196 -0.00182
As9 -0.00021 -0.00103 0.00143
As10 0.00028 -0.00052 0.00004
As11 -0.01875 -0.02922 -0.02629
As12 -0.00081 -0.00074 0.00035
Rb1 0.00016 0.00048 0.00060
Rb2 -0.00106 0.00039 0.00012
Rb3 0.00066 0.00051 0.00010
Rb4 -0.00037 -0.00029 0.00076
Ag1 0.00133 -0.00015 0.00088
Ag2 -0.00089 0.00064 0.00081
Hg1 0.00146 -0.00094 -0.00009
Hg2 -0.00263 -0.00011 0.00067

S32 moved by -0.00086 -0.00091 0.01495
S1 0.00105 0.00215 0.00261
S2 0.00026 -0.00123 -0.00016
S3 0.00088 0.00196 -0.00002
S4 0.00168 0.00098 -0.00051
S5 -0.00007 -0.00033 -0.00009
S6 -0.00152 0.00180 -0.00153
S7 0.00065 0.00136 -0.00225
S8 0.00225 0.00081 0.00268
S9 -0.00184 0.00017 -0.00159
S10 0.00075 0.00261 -0.00163
S11 -0.00043 -0.00113 -0.00119
S12 -0.00163 -0.00043 0.00237
S13 0.00040 0.00048 0.00068
S14 -0.00049 -0.00147 -0.00039
S15 0.00136 -0.00134 0.00307
S16 -0.00027 0.00091 0.00147
S17 0.00164 0.00151 0.00115
S18 0.00109 -0.00646 0.00414
S19 0.00001 0.00120 -0.00135
S20 0.00183 -0.00065 0.00017
S21 -0.00026 -0.00154 -0.00060
S22 -0.00338 0.00145 -0.00202
S23 0.00015 -0.00126 -0.00236
S24 -0.00348 -0.00864 -0.00490
S25 0.00042 0.00048 0.00123
S26 -0.00009 -0.00072 -0.00033
S27 -0.00062 0.00151 -0.00002
S28 -0.00041 0.00007 0.00191
S29 -0.00660 -0.01002 -0.00407
S30 -0.00138 -0.00055 -0.00103
S31 -0.04661 -0.05291 0.16901
S32 0.03265 0.05208 -0.21781
S33 -0.00153 0.00044 -0.00217
S34 0.00027 0.00052 0.00102
S35 0.00037 0.00073 -0.00165
S36 -0.00083 -0.00003 -0.00067
K1 0.00001 -0.00032 0.00036
K2 0.00046 -0.00075 -0.00094
K3 0.00044 0.00108 0.00071
K4 -0.00148 0.00109 0.00276
As1 0.00046 -0.00073 0.00100
As2 -0.00001 -0.00336 -0.00105
As3 -0.00086 0.00030 0.00108
As4 0.00010 -0.00214 0.00022
As5 -0.00054 0.00177 -0.00091
As6 0.00330 -0.00832 0.00970
As7 -0.00159 -0.00040 -0.00034
As8 -0.00045 0.00210 -0.00197
As9 -0.00001 -0.00133 0.00197
As10 0.00030 0.00071 -0.00166
As11 0.02673 0.02678 0.04237
As12 -0.00077 -0.00072 0.00009
Rb1 0.00011 -0.00007 0.00085
Rb2 -0.00102 0.00010 -0.00015
Rb3 0.00009 0.00046 -0.00054
Rb4 -0.00041 -0.00021 0.00029
Ag1 0.00123 -0.00031 0.00033
Ag2 -0.00047 0.00045 0.00187
Hg1 0.00223 -0.00029 0.00158
Hg2 -0.00411 -0.00034 -0.00081

S32 moved by 0.00086 0.00091 -0.01495
S1 0.00101 0.00211 0.00161
S2 0.00043 -0.00042 -0.00059
S3 0.00078 0.00173 -0.00014
S4 0.00170 0.00120 -0.00063
S5 0.00006 -0.00024 0.00174
S6 -0.00161 0.00147 -0.00189
S7 -0.00002 0.00010 -0.00112
S8 -0.00341 -0.00281 0.00110
S9 -0.00172 0.00002 -0.00202
S10 0.00088 0.00199 -0.00138
S11 -0.00044 -0.00129 -0.00133
S12 -0.00167 -0.00044 0.00221
S13 0.00085 0.00050 -0.00003
S14 -0.00059 -0.00250 -0.00373
S15 0.00141 -0.00143 0.00284
S16 -0.00022 0.00017 0.00100
S17 -0.00013 -0.00149 0.00233
S18 -0.00102 0.00586 0.00058
S19 -0.00050 -0.00008 -0.00108
S20 0.00151 -0.00007 0.00014
S21 -0.00031 -0.00172 -0.00114
S22 0.00260 -0.00094 0.00320
S23 0.00025 -0.00115 -0.00239
S24 0.00407 0.00457 0.00612
S25 0.00043 0.00048 0.00045
S26 -0.00020 -0.00088 -0.00259
S27 -0.00058 0.00158 -0.00017
S28 -0.00065 0.00007 0.00174
S29 0.00882 0.01219 0.00351
S30 -0.00086 -0.00010 -0.00104
S31 0.04636 0.04260 -0.16044
S32 -0.02975 -0.04436 0.20879
S33 -0.00129 0.00015 -0.00207
S34 -0.00026 0.00063 0.00055
S35 0.00003 0.00020 -0.00151
S36 -0.00099 -0.00040 0.00018
K1 0.00001 -0.00026 0.00083
K2 0.00101 -0.00049 -0.00047
K3 0.00142 -0.00170 0.00064
K4 0.00188 0.00072 -0.00019
As1 0.00079 -0.00065 0.00128
As2 -0.00023 -0.00225 -0.00086
As3 0.00111 0.00020 -0.00312
As4 0.00045 -0.00160 0.00091
As5 0.00042 0.00215 0.00150
As6 -0.00319 0.01165 -0.01130
As7 -0.00113 0.00149 -0.00328
As8 -0.00042 0.00235 -0.00103
As9 -0.00057 -0.00039 0.00131
As10 0.00144 -0.00083 -0.00029
As11 -0.02698 -0.02875 -0.04348
As12 -0.00074 -0.00064 0.00069
Rb1 0.00025 0.00040 0.00043
Rb2 -0.00097 -0.00047 0.00080
Rb3 0.00082 0.00070 0.00032
Rb4 -0.00034 -0.00028 0.00096
Ag1 0.00133 -0.00020 0.00093
Ag2 -0.00085 -0.00056 -0.00025
Hg1 -0.00289 -0.00030 0.00020
Hg2 0.00235 0.00243 0.00064

S33 moved by 0.01500 -0.00004 -0.00003
S1 0.00097 0.00185 0.00182
S2 0.00039 -0.00107 -0.00050
S3 0.00086 0.00163 0.00024
S4 0.00193 0.00098 -0.00082
S5 -0.00001 -0.00025 0.00081
S6 -0.00159 0.00168 -0.00178
S7 0.00033 0.00071 -0.00170
S8 -0.00058 -0.00088 0.00193
S9 -0.00136 -0.00050 -0.00160
S10 0.00072 0.00225 -0.00156
S11 -0.00065 -0.00126 -0.00143
S12 -0.00165 -0.00040 0.00230
S13 0.00432 0.00460 0.00301
S14 0.00016 -0.00183 -0.00129
S15 -0.00156 -0.00114 0.00045
S16 -0.00071 0.00063 0.00142
S17 0.00073 -0.00002 0.00176
S18 0.00030 -0.00013 0.00155
S19 -0.00023 0.00091 -0.00087
S20 0.00162 -0.00030 0.00008
S21 0.00126 -0.00352 0.00020
S22 -0.00007 0.00022 0.00084
S23 0.02407 -0.00598 -0.00533
S24 0.00012 -0.00199 0.00053
S25 0.00052 0.00054 0.00114
S26 -0.00646 0.00711 -0.00625
S27 -0.00036 0.00125 -0.00002
S28 0.01908 0.00506 0.01765
S29 0.00115 0.00104 -0.00038
S30 -0.00112 -0.00016 -0.00115
S31 0.00192 -0.00258 -0.00130
S32 -0.00031 0.00139 0.00099
S33 -0.09145 0.03355 -0.04517
S34 -0.00003 0.00056 0.00079
S35 -0.00001 0.00027 -0.00150
S36 -0.00091 -0.00016 -0.00024
K1 0.00003 -0.00006 0.00060
K2 0.00047 -0.00090 -0.00040
K3 0.00086 -0.00043 0.00067
K4 0.00134 0.00217 0.00398
As1 0.00042 -0.00008 0.00085
As2 0.00007 -0.00295 -0.00087
As3 0.00012 0.00016 -0.00106
As4 0.00046 -0.00143 0.00084
As5 -0.00100 0.00202 -0.00168
As6 -0.00035 0.00158 -0.00095
As7 -0.00123 0.00052 -0.00191
As8 -0.00126 0.00248 0.01198
As9 0.04828 -0.04923 0.02394
As10 0.00082 -0.00006 -0.00091
As11 -0.00040 -0.00131 -0.00056
As12 -0.00083 -0.00073 0.00016
Rb1 0.00021 0.00031 0.00047
Rb2 -0.00151 0.00051 0.00079
Rb3 0.00234 0.00196 -0.00268
Rb4 -0.00033 0.00022 -0.00004
Ag1 0.00124 -0.00025 0.00071
Ag2 -0.00063 -0.00005 0.00082
Hg1 0.00040 0.00046 0.00064
Hg2 -0.00090 0.00103 -0.00001

S33 moved by -0.01500 0.00004 0.00003
S1 0.00108 0.00241 0.00239
S2 0.00031 -0.00059 -0.00025
S3 0.00080 0.00206 -0.00039
S4 0.00146 0.00120 -0.00033
S5 0.00000 -0.00031 0.00082
S6 -0.00155 0.00159 -0.00164
S7 0.00030 0.00074 -0.00167
S8 -0.00055 -0.00109 0.00189
S9 -0.00218 0.00067 -0.00201
S10 0.00090 0.00234 -0.00145
S11 -0.00024 -0.00114 -0.00110
S12 -0.00165 -0.00047 0.00227
S13 -0.00311 -0.00362 -0.00242
S14 -0.00122 -0.00212 -0.00277
S15 0.00446 -0.00159 0.00562
S16 0.00021 0.00047 0.00106
S17 0.00076 0.00000 0.00171
S18 -0.00021 -0.00044 0.00310
S19 -0.00026 0.00020 -0.00154
S20 0.00171 -0.00042 0.00023
S21 -0.00175 0.00017 -0.00189
S22 -0.00062 0.00024 0.00037
S23 -0.02432 0.00386 0.00052
S24 0.00047 -0.00200 0.00063
S25 0.00034 0.00043 0.00055
S26 0.00599 -0.00880 0.00315
S27 -0.00084 0.00184 -0.00017
S28 -0.01975 -0.00449 -0.01328
S29 0.00111 0.00110 -0.00018
S30 -0.00110 -0.00050 -0.00093
S31 0.00178 -0.00241 -0.00122
S32 -0.00027 0.00112 0.00121
S33 0.09049 -0.03614 0.04032
S34 0.00003 0.00060 0.00079
S35 0.00040 0.00066 -0.00165
S36 -0.00092 -0.00028 -0.00024
K1 -0.00001 -0.00051 0.00059
K2 0.00099 -0.00035 -0.00101
K3 0.00098 -0.00018 0.00072
K4 -0.00106 -0.00038 -0.00130
As1 0.00082 -0.00128 0.00144
As2 -0.00031 -0.00267 -0.00104
As3 0.00013 0.00030 -0.00099
As4 0.00010 -0.00230 0.00030
As5 0.00084 0.00198 0.00214
As6 0.00047 0.00201 -0.00082
As7 -0.00147 0.00058 -0.00172
As8 0.00045 0.00190 -0.01504
As9 -0.05040 0.05009 -0.02058
As10 0.00090 -0.00002 -0.00104
As11 -0.00036 -0.00110 -0.00062
As12 -0.00068 -0.00065 0.00061
Rb1 0.00015 0.00003 0.00081
Rb2 -0.00049 -0.00087 -0.00014
Rb3 -0.00144 -0.00085 0.00253
Rb4 -0.00042 -0.00070 0.00128
Ag1 0.00131 -0.00026 0.00055
Ag2 -0.00067 -0.00005 0.00080
Hg1 -0.00108 -0.00108 0.00113
Hg2 -0.00078 0.00107 -0.00010

S33 moved by -0.00301 0.01469 0.00002
S1 0.00105 0.00268 0.00224
S2 0.00028 -0.00043 0.00011
S3 0.00059 0.00183 -0.00063
S4 0.00143 0.00162 -0.00038
S5 0.00003 -0.00018 0.00092
S6 -0.00155 0.00179 -0.00185
S7 0.00032 0.00075 -0.00186
S8 -0.00059 -0.00081 0.00195
S9 -0.00249 0.00099 -0.00200
S10 0.00081 0.00236 -0.00148
S11 -0.00057 0.00010 -0.00162
S12 -0.00164 -0.00036 0.00232
S13 0.00661 0.00210 0.00320
S14 -0.00093 -0.00253 -0.00217
S15 0.00194 0.00066 0.00331
S16 0.00002 0.00031 0.00082
S17 0.00073 -0.00005 0.00185
S18 -0.00028 -0.00049 0.00289
S19 -0.00044 0.00113 -0.00076
S20 0.00166 -0.00022 0.00011
S21 -0.00213 0.00041 -0.00189
S22 -0.00057 0.00001 0.00069
S23 -0.00851 -0.01095 0.00065
S24 0.00062 -0.00215 0.00045
S25 0.00035 0.00068 0.00081
S26 0.00671 -0.00663 0.00954
S27 -0.00091 0.00202 -0.00009
S28 0.00230 0.03502 0.04232
S29 0.00117 0.00094 -0.00008
S30 -0.00113 -0.00076 -0.00195
S31 0.00190 -0.00246 -0.00117
S32 -0.00034 0.00109 0.00125
S33 0.05290 -0.11527 -0.03969
S34 -0.00003 0.00056 0.00073
S35 0.00044 0.00073 -0.00172
S36 -0.00096 -0.00009 -0.00024
K1 0.00000 -0.00078 0.00081
K2 0.00070 -0.00040 -0.00040
K3 0.00099 -0.00013 0.00053
K4 0.00097 0.00103 0.00219
As1 0.00100 -0.00174 0.00126
As2 0.00015 -0.00321 -0.00078
As3 0.00015 -0.00001 -0.00116
As4 0.00034 -0.00257 0.00072
As5 0.00084 0.00311 0.00206
As6 0.00029 0.00183 -0.00128
As7 -0.00128 0.00044 -0.00208
As8 -0.00308 0.00388 0.00859
As9 -0.06005 0.08341 -0.02987
As10 0.00084 0.00000 -0.00055
As11 -0.00050 -0.00093 -0.00069
As12 -0.00037 -0.00040 0.00040
Rb1 0.00017 -0.00006 0.00072
Rb2 -0.00082 -0.00072 0.00034
Rb3 0.00141 0.00165 -0.00068
Rb4 -0.00050 -0.00121 0.00184
Ag1 0.00127 -0.00035 0.00060
Ag2 -0.00070 -0.00002 0.00067
Hg1 0.00017 0.00161 0.00032
Hg2 -0.00079 0.00119 -0.00014

S33 moved by 0.00301 -0.01469 -0.00002
S1 0.00101 0.00158 0.00197
S2 0.00041 -0.00122 -0.00085
S3 0.00108 0.00189 0.00050
S4 0.00194 0.00058 -0.00076
S5 -0.00004 -0.00038 0.00071
S6 -0.00159 0.00148 -0.00158
S7 0.00031 0.00070 -0.00151
S8 -0.00054 -0.00116 0.00187
S9 -0.00106 -0.00081 -0.00162
S10 0.00082 0.00223 -0.00152
S11 -0.00031 -0.00260 -0.00087
S12 -0.00166 -0.00050 0.00224
S13 -0.00540 -0.00118 -0.00262
S14 -0.00017 -0.00136 -0.00190
S15 0.00084 -0.00341 0.00265
S16 -0.00052 0.00081 0.00168
S17 0.00076 0.00004 0.00161
S18 0.00038 -0.00008 0.00174
S19 -0.00006 -0.00002 -0.00165
S20 0.00167 -0.00050 0.00021
S21 0.00170 -0.00383 0.00020
S22 -0.00012 0.00045 0.00052
S23 0.00869 0.00833 -0.00538
S24 -0.00001 -0.00184 0.00069
S25 0.00051 0.00028 0.00088
S26 -0.00698 0.00518 -0.01236
S27 -0.00030 0.00107 -0.00009
S28 -0.00373 -0.03481 -0.03988
S29 0.00109 0.00119 -0.00048
S30 -0.00110 0.00010 -0.00012
S31 0.00179 -0.00254 -0.00136
S32 -0.00025 0.00143 0.00095
S33 -0.05104 0.11168 0.03674
S34 0.00003 0.00060 0.00084
S35 -0.00005 0.00019 -0.00143
S36 -0.00087 -0.00034 -0.00024
K1 0.00003 0.00021 0.00039
K2 0.00077 -0.00084 -0.00102
K3 0.00086 -0.00047 0.00086
K4 -0.00067 0.00075 0.00046
As1 0.00025 0.00037 0.00103
As2 -0.00038 -0.00240 -0.00113
As3 0.00010 0.00048 -0.00089
As4 0.00021 -0.00116 0.00042
As5 -0.00103 0.00081 -0.00167
As6 -0.00017 0.00176 -0.00048
As7 -0.00143 0.00065 -0.00154
As8 0.00222 0.00070 -0.01172
As9 0.05535 -0.08100 0.03320
As10 0.00090 -0.00008 -0.00139
As11 -0.00027 -0.00147 -0.00050
As12 -0.00111 -0.00093 0.00037
Rb1 0.00019 0.00039 0.00055
Rb2 -0.00118 0.00036 0.00031
Rb3 -0.00051 -0.00050 0.00045
Rb4 -0.00026 0.00072 -0.00058
Ag1 0.00129 -0.00017 0.00066
Ag2 -0.00060 -0.00008 0.00094
Hg1 -0.00085 -0.00222 0.00146
Hg2 -0.00089 0.00092 0.00003

S33 moved by -0.00086 -0.00091 0.01495
S1 0.00105 0.00192 0.00199
S2 0.00039 -0.00098 -0.00055
S3 0.00119 0.00136 0.00018
S4 0.00231 0.00069 -0.00096
S5 -0.00002 -0.00023 0.00086
S6 -0.00158 0.00164 -0.00171
S7 0.00032 0.00068 -0.00162
S8 -0.00054 -0.00093 0.00193
S9 -0.00161 -0.00003 -0.00144
S10 0.00076 0.00221 -0.00154
S11 -0.00011 -0.00156 -0.00156
S12 -0.00168 -0.00040 0.00230
S13 0.00242 0.00220 -0.00164
S14 0.00013 -0.00266 -0.00156
S15 -0.00079 -0.00028 0.00641
S16 -0.00004 0.00039 0.00112
S17 0.00075 -0.00010 0.00206
S18 -0.00054 -0.00069 0.00296
S19 -0.00029 0.00075 -0.00096
S20 0.00170 -0.00033 0.00017
S21 -0.00055 -0.00117 -0.00113
S22 -0.00044 0.00012 0.00068
S23 -0.00132 0.00197 -0.00791
S24 0.00015 -0.00204 0.00088
S25 0.00059 0.00056 0.00083
S26 -0.00703 0.01086 0.01179
S27 -0.00052 0.00159 -0.00025
S28 0.01974 0.04217 0.15493
S29 0.00114 0.00114 -0.00019
S30 -0.00101 -0.00026 -0.00122
S31 0.00192 -0.00247 -0.00139
S32 -0.00030 0.00121 0.00104
S33 -0.04049 -0.03974 -0.18801
S34 0.00003 0.00058 0.00086
S35 0.00015 0.00037 -0.00147
S36 -0.00095 -0.00026 -0.00020
K1 0.00003 -0.00014 0.00056
K2 0.00061 -0.00072 -0.00043
K3 0.00086 -0.00048 0.00054
K4 0.00177 0.00201 0.00246
As1 0.00050 -0.00045 0.00106
As2 0.00003 -0.00283 -0.00092
As3 0.00010 0.00024 -0.00106
As4 -0.00007 -0.00157 0.00070
As5 -0.00025 0.00105 0.00170
As6 0.00024 0.00221 -0.00068
As7 -0.00131 0.00060 -0.00207
As8 0.01080 0.01309 0.00407
As9 0.01636 -0.02914 0.01309
As10 0.00067 -0.00030 -0.00104
As11 -0.00020 -0.00125 -0.00067
As12 -0.00103 -0.00110 0.00082
Rb1 0.00016 0.00029 0.00059
Rb2 -0.00157 0.00034 0.00103
Rb3 -0.00175 -0.00098 0.00259
Rb4 -0.00022 0.00016 -0.00002
Ag1 0.00125 -0.00026 0.00066
Ag2 -0.00066 -0.00013 0.00083
Hg1 -0.00041 -0.00003 0.00089
Hg2 -0.00082 0.00111 -0.00035

S33 moved by 0.00086 0.00091 -0.01495
S1 0.00101 0.00235 0.00223
S2 0.00030 -0.00067 -0.00021
S3 0.00047 0.00234 -0.00034
S4 0.00108 0.00147 -0.00017
S5 0.00001 -0.00033 0.00076
S6 -0.00155 0.00163 -0.00171
S7 0.00031 0.00077 -0.00176
S8 -0.00060 -0.00103 0.00189
S9 -0.00194 0.00022 -0.00218
S10 0.00086 0.00238 -0.00146
S11 -0.00076 -0.00087 -0.00095
S12 -0.00161 -0.00046 0.00226
S13 -0.00126 -0.00127 0.00224
S14 -0.00120 -0.00131 -0.00250
S15 0.00359 -0.00246 -0.00055
S16 -0.00045 0.00071 0.00136
S17 0.00074 0.00008 0.00141
S18 0.00063 0.00012 0.00166
S19 -0.00020 0.00036 -0.00145
S20 0.00163 -0.00039 0.00015
S21 -0.00002 -0.00209 -0.00062
S22 -0.00024 0.00034 0.00052
S23 0.00187 -0.00437 0.00315
S24 0.00045 -0.00195 0.00027
S25 0.00027 0.00041 0.00086
S26 0.00682 -0.01255 -0.01440
S27 -0.00068 0.00149 0.00007
S28 -0.02277 -0.04713 -0.16186
S29 0.00112 0.00102 -0.00037
S30 -0.00122 -0.00039 -0.00083
S31 0.00178 -0.00252 -0.00113
S32 -0.00028 0.00131 0.00115
S33 0.03950 0.04605 0.19414
S34 -0.00003 0.00059 0.00071
S35 0.00024 0.00056 -0.00168
S36 -0.00089 -0.00017 -0.00028
K1 0.00000 -0.00043 0.00062
K2 0.00086 -0.00053 -0.00100
K3 0.00099 -0.00013 0.00085
K4 -0.00139 -0.00018 0.00029
As1 0.00075 -0.00093 0.00124
As2 -0.00027 -0.00278 -0.00100
As3 0.00016 0.00022 -0.00099
As4 0.00063 -0.00218 0.00044
As5 0.00011 0.00290 -0.00114
As6 -0.00012 0.00138 -0.00108
As7 -0.00139 0.00051 -0.00156
As8 -0.01171 -0.00902 -0.00715
As9 -0.01688 0.02728 -0.01000
As10 0.00107 0.00022 -0.00091
As11 -0.00057 -0.00117 -0.00051
As12 -0.00049 -0.00026 -0.00007
Rb1 0.00020 0.00005 0.00069
Rb2 -0.00044 -0.00069 -0.00039
Rb3 0.00252 0.00202 -0.00261
Rb4 -0.00054 -0.00064 0.00126
Ag1 0.00130 -0.00026 0.00060
Ag2 -0.00065 0.00002 0.00080
Hg1 -0.00024 -0.00060 0.00092
Hg2 -0.00086 0.00099 0.00024

S34 moved by 0.01500 -0.00004 -0.00003
S1 0.00110 0.00210 0.00216
S2 0.00051 -0.00091 -0.00011
S3 0.00085 0.00182 -0.00006
S4 0.00168 0.00106 -0.00060
S5 0.00158 -0.00415 0.00221
S6 0.00007 0.00307 -0.00251
S7 0.02707 -0.00293 -0.00028
S8 -0.00237 0.00291 -0.00365
S9 -0.00185 0.00015 -0.00184
S10 0.00180 0.00371 -0.00104
S11 -0.00044 -0.00119 -0.00123
S12 -0.00184 0.00000 0.00263
S13 0.00066 0.00038 0.00019
S14 -0.00054 -0.00199 -0.00196
S15 0.00124 -0.00162 0.00325
S16 -0.00026 0.00052 0.00123
S17 0.00061 0.00019 0.00169
S18 0.00069 -0.00042 0.00140
S19 -0.00074 0.00056 -0.00094
S20 0.00173 -0.00046 0.00030
S21 -0.00027 -0.00163 -0.00085
S22 0.00245 0.00251 0.00155
S23 0.00023 -0.00126 -0.00238
S24 0.00033 -0.00218 0.00087
S25 0.00034 0.00055 0.00053
S26 -0.00014 -0.00077 -0.00141
S27 -0.00061 0.00162 -0.00014
S28 -0.00035 0.00010 0.00181
S29 0.00206 0.00038 -0.00118
S30 -0.00593 -0.00330 -0.00707
S31 0.00176 -0.00355 -0.00199
S32 -0.00047 0.00119 0.00136
S33 -0.00143 0.00026 -0.00210
S34 -0.12266 -0.04233 -0.01872
S35 0.00023 0.00041 -0.00157
S36 0.01619 0.01398 -0.01950
K1 -0.00001 -0.00024 0.00057
K2 0.00364 -0.00526 0.00091
K3 0.00123 -0.00054 0.00047
K4 0.00015 0.00096 0.00132
As1 0.00068 -0.00077 0.00095
As2 -0.00035 -0.00379 -0.00204
As3 0.00029 -0.00213 0.00793
As4 0.00022 -0.00193 0.00060
As5 -0.00009 0.00197 0.00022
As6 -0.00187 0.00245 -0.00076
As7 -0.00111 0.00008 -0.00204
As8 -0.00057 0.00245 -0.00146
As9 -0.00033 -0.00091 0.00160
As10 0.07648 0.03975 0.03974
As11 -0.00113 0.00010 -0.00077
As12 -0.00063 -0.00090 0.00088
Rb1 0.00026 0.00030 0.00052
Rb2 -0.00102 -0.00027 0.00026
Rb3 0.00046 0.00059 -0.00017
Rb4 0.00111 -0.00077 -0.00146
Ag1 0.00092 -0.00051 0.00025
Ag2 -0.00094 -0.00029 0.00103
Hg1 -0.00011 0.00016 0.00213
Hg2 -0.00051 0.00072 -0.00076

S34 moved by -0.01500 0.00004 0.00003
S1 0.00096 0.00216 0.00206
S2 0.00018 -0.00074 -0.00064
S3 0.00081 0.00187 -0.00010
S4 0.00170 0.00112 -0.00055
S5 -0.00159 0.00358 -0.00060
S6 -0.00319 0.00028 -0.00091
S7 -0.02700 0.00429 -0.00323
S8 0.00114 -0.00495 0.00758
S9 -0.00170 0.00003 -0.00178
S10 -0.00016 0.00091 -0.00197
S11 -0.00042 -0.00123 -0.00130
S12 -0.00145 -0.00086 0.00194
S13 0.00060 0.00061 0.00047
S14 -0.00054 -0.00196 -0.00213
S15 0.00154 -0.00116 0.00266
S16 -0.00023 0.00058 0.00124
S17 0.00088 -0.00020 0.00178
S18 -0.00059 -0.00014 0.00325
S19 0.00024 0.00056 -0.00147
S20 0.00160 -0.00025 0.00002
S21 -0.00030 -0.00163 -0.00089
S22 -0.00312 -0.00203 -0.00031
S23 0.00017 -0.00114 -0.00236
S24 0.00026 -0.00183 0.00029
S25 0.00052 0.00041 0.00115
S26 -0.00015 -0.00084 -0.00151
S27 -0.00059 0.00147 -0.00005
S28 -0.00071 0.00003 0.00183
S29 0.00021 0.00177 0.00062
S30 0.00353 0.00262 0.00500
S31 0.00194 -0.00144 -0.00054
S32 -0.00012 0.00132 0.00085
S33 -0.00138 0.00033 -0.00215
S34 0.12754 0.04744 0.02099
S35 0.00016 0.00052 -0.00159
S36 -0.01832 -0.01495 0.01959
K1 0.00004 -0.00034 0.00062
K2 -0.00216 0.00394 -0.00230
K3 0.00062 -0.00007 0.00092
K4 0.00016 0.00083 0.00135
As1 0.00058 -0.00061 0.00135
As2 0.00009 -0.00186 0.00013
As3 0.00002 0.00260 -0.00987
As4 0.00033 -0.00182 0.00054
As5 -0.00004 0.00195 0.00034
As6 0.00197 0.00114 -0.00102
As7 -0.00159 0.00100 -0.00160
As8 -0.00030 0.00198 -0.00155
As9 -0.00024 -0.00082 0.00172
As10 -0.07864 -0.04307 -0.04311
As11 0.00037 -0.00250 -0.00039
As12 -0.00088 -0.00047 -0.00009
Rb1 0.00010 0.00003 0.00076
Rb2 -0.00099 -0.00009 0.00038
Rb3 0.00045 0.00057 -0.00005
Rb4 -0.00186 0.00028 0.00276
Ag1 0.00165 0.00002 0.00101
Ag2 -0.00035 0.00018 0.00060
Hg1 -0.00057 -0.00081 -0.00041
Hg2 -0.00117 0.00139 0.00062

S34 moved by -0.00301 0.01469 0.00002
S1 0.00114 0.00234 0.00281
S2 -0.00035 -0.00043 -0.00182
S3 0.00094 0.00184 0.00002
S4 0.00170 0.00102 -0.00065
S5 -0.00580 0.00612 -0.00194
S6 0.00089 0.00242 -0.00290
S7 -0.00892 -0.00785 -0.00492
S8 0.00289 -0.00105 0.00370
S9 -0.00154 -0.00038 -0.00186
S10 0.00172 0.00258 -0.00136
S11 -0.00047 -0.00101 -0.00120
S12 -0.00165 -0.00047 0.00199
S13 0.00067 0.00068 0.00004
S14 -0.00052 -0.00179 -0.00185
S15 0.00132 -0.00142 0.00296
S16 -0.00024 0.00058 0.00118
S17 0.00079 0.00039 0.00172
S18 0.00065 -0.00019 0.00183
S19 -0.00027 0.00049 -0.00124
S20 0.00164 -0.00039 0.00026
S21 -0.00031 -0.00154 -0.00088
S22 0.00042 0.00110 0.00098
S23 0.00021 -0.00122 -0.00239
S24 0.00048 -0.00195 0.00086
S25 0.00037 0.00038 -0.00006
S26 -0.00014 -0.00085 -0.00132
S27 -0.00058 0.00136 -0.00008
S28 -0.00052 0.00003 0.00186
S29 0.00071 0.00072 0.00022
S30 -0.00016 0.00329 -0.00604
S31 0.00166 -0.00019 0.00093
S32 -0.00034 0.00157 0.00101
S33 -0.00142 0.00028 -0.00213
S34 -0.01913 -0.09891 0.06894
S35 0.00011 0.00039 -0.00161
S36 0.00571 0.05071 -0.06113
K1 0.00001 -0.00021 0.00071
K2 -0.00397 0.00621 -0.00380
K3 0.00056 0.00046 0.00027
K4 0.00016 0.00092 0.00118
As1 0.00042 0.00006 0.00192
As2 -0.00034 -0.00290 -0.00107
As3 0.00221 0.00558 -0.01859
As4 -0.00002 -0.00180 0.00028
As5 -0.00009 0.00174 0.00014
As6 -0.00003 0.00153 -0.00042
As7 -0.00129 0.00042 -0.00134
As8 -0.00041 0.00225 -0.00131
As9 -0.00029 -0.00080 0.00158
As10 0.02564 0.03056 0.02023
As11 -0.00026 -0.00081 -0.00122
As12 -0.00102 -0.00040 0.00073
Rb1 -0.00002 -0.00032 0.00090
Rb2 -0.00097 -0.00042 0.00040
Rb3 0.00045 0.00043 -0.00022
Rb4 -0.00133 0.00031 0.00148
Ag1 -0.00013 -0.00145 0.00032
Ag2 0.00006 0.00004 0.00127
Hg1 -0.00017 -0.00061 0.00123
Hg2 -0.00080 0.00055 -0.00060

S34 moved by 0.00301 -0.01469 -0.00002
S1 0.00092 0.00193 0.00142
S2 0.00103 -0.00122 0.00107
S3 0.00072 0.00185 -0.00017
S4 0.00167 0.00116 -0.00050
S5 0.00564 -0.00657 0.00342
S6 -0.00398 0.00089 -0.00052
S7 0.00948 0.00935 0.00158
S8 -0.00401 -0.00093 0.00019
S9 -0.00201 0.00057 -0.00175
S10 -0.00007 0.00203 -0.00164
S11 -0.00040 -0.00141 -0.00133
S12 -0.00163 -0.00041 0.00258
S13 0.00059 0.00029 0.00063
S14 -0.00056 -0.00216 -0.00224
S15 0.00144 -0.00135 0.00295
S16 -0.00025 0.00051 0.00130
S17 0.00070 -0.00041 0.00175
S18 -0.00056 -0.00038 0.00282
S19 -0.00021 0.00062 -0.00118
S20 0.00169 -0.00032 0.00006
S21 -0.00026 -0.00172 -0.00086
S22 -0.00109 -0.00062 0.00025
S23 0.00019 -0.00119 -0.00235
S24 0.00012 -0.00206 0.00029
S25 0.00048 0.00058 0.00175
S26 -0.00015 -0.00076 -0.00158
S27 -0.00062 0.00173 -0.00010
S28 -0.00053 0.00010 0.00178
S29 0.00155 0.00143 -0.00077
S30 -0.00211 -0.00414 0.00397
S31 0.00207 -0.00488 -0.00354
S32 -0.00026 0.00093 0.00119
S33 -0.00139 0.00031 -0.00211
S34 0.01892 0.09963 -0.06470
S35 0.00028 0.00054 -0.00155
S36 -0.00680 -0.05048 0.05825
K1 0.00002 -0.00037 0.00049
K2 0.00566 -0.00771 0.00257
K3 0.00129 -0.00107 0.00111
K4 0.00014 0.00088 0.00149
As1 0.00084 -0.00144 0.00037
As2 0.00007 -0.00274 -0.00086
As3 -0.00197 -0.00503 0.01619
As4 0.00057 -0.00194 0.00086
As5 -0.00004 0.00218 0.00042
As6 0.00012 0.00205 -0.00136
As7 -0.00143 0.00069 -0.00229
As8 -0.00046 0.00218 -0.00171
As9 -0.00027 -0.00092 0.00174
As10 -0.02449 -0.03061 -0.02218
As11 -0.00050 -0.00160 0.00005
As12 -0.00048 -0.00095 0.00004
Rb1 0.00038 0.00065 0.00038
Rb2 -0.00103 0.00006 0.00024
Rb3 0.00046 0.00073 0.00000
Rb4 0.00059 -0.00081 -0.00024
Ag1 0.00266 0.00094 0.00094
Ag2 -0.00134 -0.00014 0.00035
Hg1 -0.00051 0.00000 0.00054
Hg2 -0.00087 0.00157 0.00047

S34 moved by -0.00086 -0.00091 0.01495
S1 0.00094 0.00217 0.00225
S2 0.00051 -0.00097 0.00015
S3 0.00081 0.00189 -0.00007
S4 0.00166 0.00105 -0.00049
S5 0.00183 -0.00294 -0.00111
S6 -0.00027 0.00259 -0.00059
S7 -0.00177 -0.00199 -0.00971
S8 -0.00489 -0.00019 0.00400
S9 -0.00186 0.00018 -0.00173
S10 0.00137 0.00281 -0.00075
S11 -0.00043 -0.00121 -0.00124
S12 -0.00187 -0.00016 0.00237
S13 0.00064 0.00026 0.00020
S14 -0.00054 -0.00191 -0.00185
S15 0.00131 -0.00158 0.00338
S16 -0.00023 0.00055 0.00128
S17 0.00078 0.00043 0.00157
S18 0.00057 -0.00054 0.00112
S19 -0.00042 0.00097 -0.00087
S20 0.00199 -0.00021 0.00037
S21 -0.00028 -0.00158 -0.00083
S22 0.00204 0.00139 0.00098
S23 0.00019 -0.00134 -0.00237
S24 0.00071 -0.00202 0.00050
S25 0.00043 0.00027 0.00159
S26 -0.00012 -0.00076 -0.00123
S27 -0.00061 0.00157 -0.00008
S28 -0.00038 0.00026 0.00176
S29 -0.00007 0.00138 0.00089
S30 -0.01162 -0.01350 0.00221
S31 0.00200 -0.00121 -0.00073
S32 -0.00043 0.00101 0.00130
S33 -0.00141 0.00024 -0.00205
S34 -0.01050 0.07064 -0.19173
S35 0.00024 0.00048 -0.00155
S36 -0.01799 -0.06617 0.15253
K1 0.00001 -0.00025 0.00042
K2 0.00264 -0.00331 0.00031
K3 0.00052 -0.00057 0.00044
K4 0.00014 0.00077 0.00112
As1 0.00068 -0.00091 0.00090
As2 -0.00013 -0.00434 -0.00253
As3 0.00659 -0.01328 0.00412
As4 0.00031 -0.00199 0.00028
As5 -0.00007 0.00188 0.00014
As6 -0.00105 0.00262 0.00018
As7 -0.00151 -0.00001 -0.00188
As8 -0.00063 0.00245 -0.00149
As9 -0.00031 -0.00090 0.00141
As10 0.03457 0.02644 0.02897
As11 -0.00034 -0.00138 0.00047
As12 -0.00055 -0.00061 0.00047
Rb1 0.00024 0.00022 0.00054
Rb2 -0.00097 -0.00036 0.00030
Rb3 0.00045 0.00056 -0.00024
Rb4 -0.00222 0.00037 0.00287
Ag1 0.00123 -0.00027 0.00096
Ag2 -0.00060 0.00022 0.00087
Hg1 -0.00058 0.00029 0.00263
Hg2 -0.00076 0.00054 -0.00075

S34 moved by 0.00086 0.00091 -0.01495
S1 0.00112 0.00210 0.00199
S2 0.00018 -0.00069 -0.00089
S3 0.00085 0.00181 -0.00009
S4 0.00172 0.00113 -0.00065
S5 -0.00190 0.00241 0.00269
S6 -0.00289 0.00065 -0.00286
S7 0.00255 0.00343 0.00633
S8 0.00381 -0.00184 -0.00025
S9 -0.00169 0.00002 -0.00188
S10 0.00027 0.00181 -0.00226
S11 -0.00043 -0.00120 -0.00128
S12 -0.00142 -0.00070 0.00220
S13 0.00061 0.00071 0.00047
S14 -0.00054 -0.00204 -0.00224
S15 0.00146 -0.00119 0.00253
S16 -0.00025 0.00054 0.00119
S17 0.00070 -0.00044 0.00190
S18 -0.00048 -0.00003 0.00351
S19 -0.00008 0.00013 -0.00155
S20 0.00133 -0.00050 -0.00005
S21 -0.00029 -0.00168 -0.00091
S22 -0.00271 -0.00089 0.00023
S23 0.00021 -0.00107 -0.00238
S24 -0.00013 -0.00197 0.00067
S25 0.00043 0.00068 0.00012
S26 -0.00017 -0.00085 -0.00166
S27 -0.00059 0.00152 -0.00010
S28 -0.00068 -0.00013 0.00188
S29 0.00234 0.00077 -0.00144
S30 0.00942 0.01276 -0.00418
S31 0.00170 -0.00382 -0.00180
S32 -0.00017 0.00151 0.00090
S33 -0.00141 0.00034 -0.00219
S34 0.00950 -0.07634 0.20298
S35 0.00015 0.00045 -0.00160
S36 0.01729 0.07248 -0.16291
K1 0.00002 -0.00033 0.00077
K2 -0.00114 0.00204 -0.00173
K3 0.00134 -0.00003 0.00090
K4 0.00016 0.00102 0.00154
As1 0.00057 -0.00048 0.00138
As2 -0.00013 -0.00128 0.00062
As3 -0.00629 0.01408 -0.00617
As4 0.00023 -0.00176 0.00085
As5 -0.00006 0.00203 0.00042
As6 0.00116 0.00094 -0.00194
As7 -0.00120 0.00110 -0.00175
As8 -0.00024 0.00199 -0.00152
As9 -0.00026 -0.00082 0.00189
As10 -0.03312 -0.02657 -0.03081
As11 -0.00040 -0.00104 -0.00166
As12 -0.00096 -0.00074 0.00032
Rb1 0.00013 0.00011 0.00073
Rb2 -0.00103 0.00000 0.00034
Rb3 0.00045 0.00060 0.00002
Rb4 0.00136 -0.00083 -0.00148
Ag1 0.00132 -0.00027 0.00028
Ag2 -0.00069 -0.00031 0.00075
Hg1 -0.00010 -0.00089 -0.00087
Hg2 -0.00092 0.00157 0.00064

S35 moved by 0.01500 -0.00004 -0.00003
S1 0.00136 0.00142 0.00274
S2 -0.00685 -0.00444 0.01099
S3 0.00177 0.00197 0.00025
S4 -0.00118 0.00295 0.00338
S5 0.00006 -0.00056 0.00135
S6 -0.00150 0.00164 -0.00151
S7 0.00026 0.00058 -0.00147
S8 -0.00048 -0.00084 0.00176
S9 0.02205 -0.00578 -0.00133
S10 0.00079 0.00227 -0.00169
S11 -0.00029 -0.00138 -0.00179
S12 -0.00156 -0.00035 0.00206
S13 0.00060 0.00052 0.00047
S14 -0.00048 -0.00193 -0.00177
S15 0.00137 -0.00126 0.00295
S16 -0.00015 0.00069 0.00117
S17 0.00074 -0.00007 0.00179
S18 0.00000 -0.00034 0.00241
S19 -0.00024 0.00062 -0.00117
S20 0.00169 -0.00032 0.00022
S21 -0.00054 -0.00198 -0.00081
S22 -0.00029 0.00021 0.00065
S23 0.00023 -0.00082 -0.00251
S24 0.00040 -0.00201 0.00048
S25 0.00245 -0.00375 -0.00275
S26 0.00002 -0.00065 -0.00132
S27 0.01708 0.00439 0.01314
S28 -0.00049 0.00014 0.00180
S29 0.00169 -0.00029 0.00062
S30 -0.00108 -0.00028 -0.00091
S31 0.00178 -0.00270 -0.00120
S32 -0.00019 0.00128 0.00128
S33 -0.00161 0.00050 -0.00217
S34 0.00003 0.00051 0.00083
S35 -0.11143 -0.04295 0.01746
S36 -0.00094 -0.00017 -0.00019
K1 0.00038 -0.00036 0.00069
K2 0.00077 -0.00043 -0.00061
K3 0.00017 -0.00018 0.00110
K4 0.00023 0.00077 0.00164
As1 0.08059 0.04927 -0.03686
As2 -0.00020 -0.00290 -0.00115
As3 0.00013 0.00039 -0.00139
As4 -0.00047 -0.00001 0.00098
As5 -0.00040 0.00192 -0.00029
As6 -0.00001 0.00184 -0.00094
As7 -0.00149 0.00059 -0.00186
As8 -0.00035 0.00203 -0.00147
As9 -0.00020 -0.00117 0.00166
As10 0.00084 0.00003 -0.00101
As11 -0.00101 -0.00165 -0.00070
As12 -0.00195 0.00288 -0.00734
Rb1 0.00060 -0.00065 0.00080
Rb2 -0.00099 -0.00012 0.00033
Rb3 0.00048 0.00045 -0.00003
Rb4 -0.00099 -0.00067 -0.00057
Ag1 0.00132 -0.00031 0.00052
Ag2 -0.00140 0.00066 0.00055
Hg1 -0.00032 -0.00024 0.00075
Hg2 -0.00080 0.00109 -0.00003

S35 moved by -0.01500 0.00004 0.00003
S1 0.00069 0.00285 0.00146
S2 0.00759 0.00266 -0.01179
S3 -0.00012 0.00174 -0.00041
S4 0.00465 -0.00071 -0.00437
S5 -0.00008 0.00001 0.00027
S6 -0.00164 0.00164 -0.00193
S7 0.00037 0.00088 -0.00191
S8 -0.00065 -0.00114 0.00207
S9 -0.02515 0.00602 -0.00240
S10 0.00084 0.00232 -0.00132
S11 -0.00056 -0.00103 -0.00073
S12 -0.00174 -0.00051 0.00249
S13 0.00066 0.00047 0.00018
S14 -0.00061 -0.00202 -0.00231
S15 0.00140 -0.00152 0.00297
S16 -0.00034 0.00042 0.00130
S17 0.00074 0.00004 0.00168
S18 0.00009 -0.00023 0.00223
S19 -0.00026 0.00048 -0.00124
S20 0.00164 -0.00039 0.00009
S21 -0.00003 -0.00128 -0.00092
S22 -0.00040 0.00025 0.00055
S23 0.00017 -0.00159 -0.00223
S24 0.00018 -0.00199 0.00068
S25 -0.00157 0.00470 0.00440
S26 -0.00031 -0.00099 -0.00159
S27 -0.01808 -0.00093 -0.01248
S28 -0.00056 -0.00001 0.00184
S29 0.00058 0.00245 -0.00117
S30 -0.00115 -0.00038 -0.00117
S31 0.00192 -0.00229 -0.00132
S32 -0.00040 0.00123 0.00093
S33 -0.00120 0.00008 -0.00208
S34 -0.00003 0.00066 0.00075
S35 0.10675 0.04017 -0.02079
S36 -0.00089 -0.00027 -0.00029
K1 -0.00036 -0.00023 0.00052
K2 0.00071 -0.00081 -0.00080
K3 0.00169 -0.00043 0.00023
K4 0.00008 0.00103 0.00102
As1 -0.07502 -0.04732 0.03858
As2 -0.00005 -0.00272 -0.00074
As3 0.00012 0.00006 -0.00065
As4 0.00102 -0.00375 0.00018
As5 0.00026 0.00199 0.00084
As6 0.00013 0.00175 -0.00082
As7 -0.00122 0.00051 -0.00177
As8 -0.00053 0.00241 -0.00153
As9 -0.00036 -0.00054 0.00167
As10 0.00089 -0.00011 -0.00094
As11 0.00025 -0.00078 -0.00048
As12 0.00034 -0.00420 0.00813
Rb1 -0.00022 0.00099 0.00046
Rb2 -0.00101 -0.00024 0.00032
Rb3 0.00043 0.00072 -0.00019
Rb4 0.00024 0.00019 0.00183
Ag1 0.00123 -0.00020 0.00074
Ag2 0.00010 -0.00079 0.00107
Hg1 -0.00036 -0.00036 0.00102
Hg2 -0.00088 0.00104 -0.00009

S35 moved by -0.00301 0.01469 0.00002
S1 0.00090 0.00222 0.00112
S2 -0.00155 -0.00036 0.00713
S3 0.00122 0.00237 -0.00028
S4 0.00321 0.00152 -0.00134
S5 -0.00018 -0.00036 0.00090
S6 -0.00164 0.00161 -0.00174
S7 0.00037 0.00049 -0.00150
S8 -0.00071 -0.00088 0.00171
S9 -0.00799 -0.00993 0.00070
S10 0.00084 0.00225 -0.00153
S11 -0.00033 -0.00118 -0.00130
S12 -0.00165 -0.00040 0.00218
S13 0.00063 0.00069 0.00022
S14 -0.00052 -0.00170 -0.00158
S15 0.00122 -0.00117 0.00288
S16 -0.00008 0.00004 0.00175
S17 0.00073 0.00009 0.00186
S18 0.00005 -0.00012 0.00239
S19 -0.00026 0.00051 -0.00117
S20 0.00170 -0.00032 0.00020
S21 -0.00042 -0.00016 -0.00102
S22 -0.00035 0.00040 0.00073
S23 0.00036 -0.00104 -0.00248
S24 0.00035 -0.00207 0.00075
S25 -0.00477 0.00462 0.00707
S26 -0.00011 -0.00102 -0.00154
S27 -0.00422 0.03076 0.03377
S28 -0.00049 0.00016 0.00174
S29 0.00072 0.00247 -0.00099
S30 -0.00118 -0.00009 -0.00074
S31 0.00186 -0.00253 -0.00122
S32 -0.00027 0.00118 0.00132
S33 -0.00156 0.00048 -0.00220
S34 -0.00006 0.00051 0.00078
S35 -0.01895 -0.05961 -0.03984
S36 -0.00081 -0.00032 -0.00024
K1 -0.00019 0.00058 0.00110
K2 0.00063 -0.00126 -0.00126
K3 0.00108 -0.00001 0.00059
K4 0.00025 0.00035 0.00140
As1 0.03054 0.03448 -0.01835
As2 -0.00017 -0.00279 -0.00099
As3 0.00012 0.00061 -0.00112
As4 -0.00045 -0.00184 0.00033
As5 0.00013 0.00132 -0.00034
As6 0.00000 0.00172 -0.00092
As7 -0.00141 0.00050 -0.00192
As8 -0.00028 0.00189 -0.00134
As9 -0.00023 -0.00113 0.00198
As10 0.00090 -0.00002 -0.00108
As11 -0.00082 -0.00073 -0.00242
As12 0.00618 -0.00510 0.01131
Rb1 -0.00060 0.00198 0.00108
Rb2 -0.00102 -0.00038 0.00054
Rb3 0.00047 0.00029 -0.00019
Rb4 -0.00035 0.00040 0.00044
Ag1 0.00119 -0.00011 0.00075
Ag2 -0.00088 -0.00005 0.00130
Hg1 -0.00036 -0.00067 0.00084
Hg2 -0.00081 0.00085 -0.00023

S35 moved by 0.00301 -0.01469 -0.00002
S1 0.00116 0.00205 0.00310
S2 0.00226 -0.00117 -0.00788
S3 0.00042 0.00134 0.00011
S4 0.00017 0.00064 0.00028
S5 0.00017 -0.00020 0.00074
S6 -0.00149 0.00166 -0.00169
S7 0.00026 0.00096 -0.00187
S8 -0.00042 -0.00109 0.00211
S9 0.00451 0.01008 -0.00435
S10 0.00079 0.00234 -0.00148
S11 -0.00053 -0.00124 -0.00122
S12 -0.00165 -0.00047 0.00239
S13 0.00063 0.00029 0.00044
S14 -0.00057 -0.00225 -0.00251
S15 0.00155 -0.00160 0.00303
S16 -0.00041 0.00105 0.00074
S17 0.00075 -0.00011 0.00161
S18 0.00004 -0.00045 0.00225
S19 -0.00023 0.00059 -0.00124
S20 0.00162 -0.00040 0.00012
S21 -0.00015 -0.00305 -0.00074
S22 -0.00034 0.00006 0.00048
S23 0.00003 -0.00137 -0.00226
S24 0.00023 -0.00192 0.00041
S25 0.00571 -0.00372 -0.00548
S26 -0.00019 -0.00060 -0.00137
S27 0.00273 -0.02745 -0.03436
S28 -0.00057 -0.00003 0.00190
S29 0.00157 -0.00033 0.00044
S30 -0.00105 -0.00057 -0.00133
S31 0.00183 -0.00246 -0.00130
S32 -0.00032 0.00134 0.00088
S33 -0.00126 0.00010 -0.00204
S34 0.00006 0.00065 0.00079
S35 0.01903 0.06010 0.03707
S36 -0.00102 -0.00012 -0.00024
K1 0.00021 -0.00117 0.00011
K2 0.00084 0.00002 -0.00016
K3 0.00076 -0.00059 0.00076
K4 0.00005 0.00145 0.00126
As1 -0.02878 -0.03596 0.02080
As2 -0.00007 -0.00282 -0.00091
As3 0.00012 -0.00014 -0.00093
As4 0.00099 -0.00192 0.00080
As5 -0.00025 0.00259 0.00090
As6 0.00012 0.00187 -0.00084
As7 -0.00130 0.00060 -0.00171
As8 -0.00059 0.00255 -0.00167
As9 -0.00033 -0.00058 0.00133
As10 0.00083 -0.00006 -0.00087
As11 0.00007 -0.00170 0.00129
As12 -0.00774 0.00393 -0.01073
Rb1 0.00092 -0.00159 0.00025
Rb2 -0.00098 0.00002 0.00011
Rb3 0.00044 0.00087 -0.00003
Rb4 -0.00040 -0.00089 0.00083
Ag1 0.00137 -0.00041 0.00051
Ag2 -0.00040 -0.00006 0.00032
Hg1 -0.00031 0.00007 0.00092
Hg2 -0.00087 0.00127 0.00011

S35 moved by -0.00086 -0.00091 0.01495
S1 0.00136 0.00172 0.00249
S2 0.01224 0.01006 0.00640
S3 -0.00028 0.00188 -0.00042
S4 0.00473 -0.00039 0.00138
S5 0.00005 -0.00035 0.00095
S6 -0.00157 0.00156 -0.00150
S7 0.00037 0.00064 -0.00161
S8 -0.00061 -0.00096 0.00186
S9 -0.00294 0.00380 -0.00833
S10 0.00077 0.00234 -0.00125
S11 -0.00079 -0.00134 -0.00097
S12 -0.00177 -0.00072 0.00234
S13 0.00062 0.00044 0.00042
S14 -0.00055 -0.00193 -0.00257
S15 0.00129 -0.00149 0.00277
S16 -0.00038 0.00103 0.00105
S17 0.00072 0.00005 0.00181
S18 0.00002 -0.00024 0.00248
S19 -0.00022 0.00058 -0.00121
S20 0.00164 -0.00046 0.00018
S21 -0.00033 -0.00197 -0.00128
S22 -0.00033 0.00023 0.00080
S23 -0.00001 -0.00124 -0.00207
S24 0.00025 -0.00210 0.00067
S25 -0.00205 0.00474 0.00115
S26 -0.00042 -0.00135 -0.00158
S27 0.00428 0.03295 0.16232
S28 -0.00055 -0.00002 0.00178
S29 0.00129 -0.00019 0.00066
S30 -0.00117 -0.00022 -0.00085
S31 0.00189 -0.00250 -0.00129
S32 -0.00031 0.00134 0.00101
S33 -0.00131 0.00013 -0.00202
S34 0.00001 0.00056 0.00081
S35 0.02790 -0.02567 -0.20505
S36 -0.00089 -0.00023 -0.00023
K1 -0.00042 -0.00044 0.00179
K2 0.00066 -0.00096 -0.00112
K3 0.00100 -0.00068 0.00097
K4 0.00002 0.00099 0.00139
As1 -0.03708 -0.03161 0.02421
As2 -0.00002 -0.00259 -0.00113
As3 0.00011 0.00030 -0.00110
As4 0.00128 -0.00203 0.00196
As5 0.00025 0.00209 0.00108
As6 0.00008 0.00186 -0.00096
As7 -0.00126 0.00057 -0.00186
As8 -0.00042 0.00229 -0.00164
As9 -0.00013 -0.00029 0.00196
As10 0.00081 -0.00004 -0.00110
As11 0.00031 -0.00160 0.00018
As12 -0.00744 0.01097 0.01029
Rb1 0.00022 0.00009 0.00054
Rb2 -0.00098 -0.00011 0.00021
Rb3 0.00043 0.00072 0.00000
Rb4 -0.00026 -0.00040 0.00123
Ag1 0.00128 -0.00025 0.00052
Ag2 -0.00026 -0.00024 0.00098
Hg1 -0.00037 -0.00038 0.00069
Hg2 -0.00075 0.00107 -0.00020

S35 moved by 0.00086 0.00091 -0.01495
S1 0.00068 0.00257 0.00173
S2 -0.01162 -0.01169 -0.00696
S3 0.00196 0.00180 0.00027
S4 -0.00136 0.00265 -0.00259
S5 -0.00006 -0.00021 0.00068
S6 -0.00157 0.00171 -0.00192
S7 0.00027 0.00081 -0.00176
S8 -0.00052 -0.00101 0.00196
S9 -0.00081 -0.00354 0.00475
S10 0.00086 0.00225 -0.00176
S11 -0.00008 -0.00109 -0.00155
S12 -0.00153 -0.00014 0.00222
S13 0.00063 0.00054 0.00024
S14 -0.00054 -0.00203 -0.00152
S15 0.00148 -0.00129 0.00316
S16 -0.00010 0.00005 0.00143
S17 0.00077 -0.00008 0.00166
S18 0.00007 -0.00033 0.00217
S19 -0.00028 0.00053 -0.00120
S20 0.00169 -0.00026 0.00013
S21 -0.00023 -0.00130 -0.00045
S22 -0.00035 0.00023 0.00041
S23 0.00041 -0.00117 -0.00268
S24 0.00034 -0.00190 0.00049
S25 0.00295 -0.00377 0.00045
S26 0.00013 -0.00025 -0.00132
S27 -0.00615 -0.03440 -0.17457
S28 -0.00051 0.00015 0.00186
S29 0.00098 0.00231 -0.00119
S30 -0.00106 -0.00044 -0.00122
S31 0.00180 -0.00250 -0.00124
S32 -0.00027 0.00117 0.00119
S33 -0.00151 0.00045 -0.00223
S34 -0.00001 0.00060 0.00076
S35 -0.02681 0.03133 0.21399
S36 -0.00094 -0.00020 -0.00026
K1 0.00046 -0.00013 -0.00064
K2 0.00082 -0.00029 -0.00030
K3 0.00084 0.00004 0.00041
K4 0.00029 0.00080 0.00126
As1 0.03858 0.03030 -0.02189
As2 -0.00022 -0.00302 -0.00077
As3 0.00014 0.00016 -0.00094
As4 -0.00076 -0.00173 -0.00088
As5 -0.00039 0.00183 -0.00051
As6 0.00003 0.00174 -0.00081
As7 -0.00145 0.00053 -0.00177
As8 -0.00046 0.00215 -0.00138
As9 -0.00044 -0.00143 0.00134
As10 0.00091 -0.00004 -0.00085
As11 -0.00105 -0.00085 -0.00134
As12 0.00586 -0.01269 -0.00962
Rb1 0.00015 0.00024 0.00075
Rb2 -0.00101 -0.00025 0.00043
Rb3 0.00047 0.00045 -0.00021
Rb4 -0.00047 -0.00008 0.00003
Ag1 0.00127 -0.00027 0.00073
Ag2 -0.00104 0.00013 0.00066
Hg1 -0.00031 -0.00022 0.00107
Hg2 -0.00093 0.00105 0.00008

S36 moved by 0.01500 -0.00004 -0.00003
S1 0.00089 0.00215 0.00173
S2 -0.00004 -0.00048 -0.00080
S3 0.00077 0.00191 -0.00014
S4 0.00161 0.00106 -0.00045
S5 -0.00469 0.00221 0.00804
S6 -0.00036 0.00450 -0.00015
S7 -0.00177 0.00135 -0.00068
S8 0.01982 -0.00446 0.00307
S9 -0.00159 0.00017 -0.00173
S10 0.00321 0.00190 0.00018
S11 -0.00041 -0.00128 -0.00129
S12 -0.00086 -0.00179 0.00154
S13 0.00063 0.00060 0.00027
S14 -0.00054 -0.00202 -0.00208
S15 0.00152 -0.00132 0.00278
S16 -0.00025 0.00056 0.00125
S17 0.00080 -0.00070 0.00209
S18 -0.00036 -0.00052 0.00267
S19 0.00035 -0.00112 -0.00213
S20 0.00123 -0.00025 0.00007
S21 -0.00029 -0.00163 -0.00088
S22 -0.00071 -0.00024 0.00072
S23 0.00018 -0.00125 -0.00235
S24 0.00183 -0.00247 -0.00104
S25 0.00033 0.00044 0.00163
S26 -0.00015 -0.00086 -0.00159
S27 -0.00064 0.00157 -0.00009
S28 -0.00062 0.00001 0.00181
S29 0.00168 0.00238 -0.00067
S30 0.00060 0.00412 -0.00193
S31 0.00227 -0.00238 -0.00150
S32 -0.00024 0.00079 0.00117
S33 -0.00141 0.00025 -0.00215
S34 0.01747 0.01074 -0.01566
S35 0.00017 0.00057 -0.00154
S36 -0.08480 0.01795 0.04622
K1 0.00004 -0.00040 0.00055
K2 -0.00012 0.00029 -0.00099
K3 0.00160 -0.00005 0.00339
K4 0.00022 0.00086 0.00141
As1 0.00054 -0.00065 0.00125
As2 -0.00158 -0.00389 0.00030
As3 0.04545 -0.03384 -0.03365
As4 0.00051 -0.00187 0.00062
As5 -0.00002 0.00198 0.00031
As6 0.00008 0.00187 -0.00136
As7 -0.00163 0.00133 -0.00171
As8 -0.00039 0.00217 -0.00135
As9 -0.00024 -0.00074 0.00173
As10 0.00203 0.00315 -0.01201
As11 -0.00169 -0.00310 0.00100
As12 -0.00045 -0.00059 -0.00011
Rb1 0.00014 0.00016 0.00048
Rb2 -0.00104 -0.00005 0.00048
Rb3 0.00046 0.00071 -0.00006
Rb4 -0.00011 -0.00022 0.00066
Ag1 0.00224 -0.00080 0.00175
Ag2 -0.00042 0.00006 0.00058
Hg1 -0.00027 -0.00057 0.00010
Hg2 -0.00096 0.00170 0.00024

S36 moved by -0.01500 0.00004 0.00003
S1 0.00117 0.00211 0.00248
S2 0.00074 -0.00117 0.00007
S3 0.00090 0.00178 -0.00001
S4 0.00177 0.00112 -0.00070
S5 0.00463 -0.00297 -0.00626
S6 -0.00278 -0.00117 -0.00322
S7 0.00251 0.00017 -0.00281
S8 -0.02156 0.00277 0.00093
S9 -0.00196 0.00002 -0.00188
S10 -0.00156 0.00273 -0.00316
S11 -0.00045 -0.00115 -0.00123
S12 -0.00242 0.00090 0.00305
S13 0.00063 0.00037 0.00039
S14 -0.00055 -0.00193 -0.00201
S15 0.00125 -0.00145 0.00314
S16 -0.00024 0.00054 0.00123
S17 0.00069 0.00067 0.00138
S18 0.00045 -0.00006 0.00197
S19 -0.00085 0.00225 -0.00028
S20 0.00211 -0.00046 0.00026
S21 -0.00027 -0.00163 -0.00085
S22 0.00002 0.00069 0.00049
S23 0.00021 -0.00116 -0.00239
S24 -0.00116 -0.00158 0.00212
S25 0.00052 0.00052 0.00007
S26 -0.00014 -0.00075 -0.00132
S27 -0.00056 0.00153 -0.00010
S28 -0.00044 0.00012 0.00184
S29 0.00061 -0.00020 0.00011
S30 -0.00286 -0.00483 -0.00010
S31 0.00143 -0.00263 -0.00103
S32 -0.00036 0.00173 0.00105
S33 -0.00141 0.00034 -0.00209
S34 -0.01702 -0.00902 0.01663
S35 0.00022 0.00036 -0.00161
S36 0.08482 -0.02148 -0.04722
K1 -0.00001 -0.00018 0.00063
K2 0.00158 -0.00153 -0.00044
K3 0.00029 -0.00058 -0.00203
K4 0.00009 0.00093 0.00126
As1 0.00072 -0.00074 0.00103
As2 0.00132 -0.00181 -0.00222
As3 -0.04710 0.03678 0.03240
As4 0.00005 -0.00187 0.00051
As5 -0.00011 0.00194 0.00025
As6 0.00004 0.00173 -0.00041
As7 -0.00110 -0.00022 -0.00195
As8 -0.00048 0.00227 -0.00166
As9 -0.00032 -0.00099 0.00158
As10 -0.00024 -0.00331 0.01009
As11 0.00089 0.00068 -0.00207
As12 -0.00106 -0.00077 0.00088
Rb1 0.00022 0.00019 0.00079
Rb2 -0.00096 -0.00030 0.00017
Rb3 0.00044 0.00046 -0.00015
Rb4 -0.00064 -0.00028 0.00057
Ag1 0.00033 0.00029 -0.00048
Ag2 -0.00088 -0.00018 0.00103
Hg1 -0.00041 -0.00001 0.00167
Hg2 -0.00072 0.00044 -0.00036

S36 moved by -0.00301 0.01469 0.00002
S1 0.00112 0.00232 0.00325
S2 0.00070 -0.00118 0.00005
S3 0.00088 0.00182 0.00002
S4 0.00171 0.00097 -0.00057
S5 0.00345 0.00115 -0.01062
S6 -0.00079 0.00267 0.00070
S7 0.00144 0.00213 -0.00180
S8 -0.00921 -0.01117 -0.00238
S9 -0.00190 0.00013 -0.00184
S10 -0.00079 0.00436 -0.00147
S11 -0.00044 -0.00089 -0.00123
S12 -0.00327 0.00123 0.00309
S13 0.00071 0.00126 0.00015
S14 -0.00054 -0.00171 -0.00198
S15 0.00155 -0.00099 0.00245
S16 -0.00016 0.00060 0.00126
S17 0.00051 0.00125 0.00113
S18 -0.00003 0.00037 0.00267
S19 -0.00067 0.00072 -0.00124
S20 0.00188 -0.00011 0.00051
S21 -0.00028 -0.00138 -0.00085
S22 -0.00004 0.00095 0.00129
S23 0.00019 -0.00097 -0.00233
S24 -0.00112 -0.00107 0.00270
S25 0.00054 0.00019 0.00058
S26 -0.00018 -0.00085 -0.00157
S27 -0.00059 0.00145 -0.00009
S28 -0.00073 0.00004 0.00190
S29 0.00146 0.00019 -0.00058
S30 0.00545 0.00624 -0.00291
S31 0.00195 -0.00358 -0.00098
S32 -0.00081 0.00241 0.00129
S33 -0.00135 0.00044 -0.00214
S34 0.01046 0.05176 -0.05847
S35 0.00025 0.00035 -0.00160
S36 0.03729 -0.12181 0.04097
K1 0.00000 -0.00016 0.00016
K2 0.00110 -0.00073 -0.00084
K3 0.00126 0.00018 0.00025
K4 0.00007 0.00096 0.00120
As1 0.00069 -0.00078 0.00104
As2 0.00293 0.00086 -0.00152
As3 -0.04847 0.05873 0.04589
As4 -0.00009 -0.00211 -0.00020
As5 -0.00009 0.00158 0.00032
As6 -0.00018 0.00117 -0.00096
As7 -0.00039 -0.00102 -0.00204
As8 -0.00026 0.00179 -0.00140
As9 -0.00029 -0.00095 0.00186
As10 -0.00279 0.00438 -0.01225
As11 0.00013 0.00015 -0.00185
As12 -0.00081 -0.00066 0.00065
Rb1 0.00014 0.00008 0.00094
Rb2 -0.00108 -0.00082 -0.00004
Rb3 0.00045 0.00026 -0.00008
Rb4 -0.00023 0.00058 0.00039
Ag1 0.00061 0.00014 -0.00051
Ag2 -0.00072 0.00038 0.00088
Hg1 -0.00009 -0.00309 -0.00080
Hg2 -0.00052 -0.00023 -0.00049

S36 moved by 0.00301 -0.01469 -0.00002
S1 0.00094 0.00195 0.00099
S2 0.00001 -0.00049 -0.00075
S3 0.00079 0.00187 -0.00017
S4 0.00167 0.00122 -0.00057
S5 -0.00345 -0.00156 0.01220
S6 -0.00233 0.00059 -0.00413
S7 -0.00081 -0.00064 -0.00164
S8 0.00788 0.00896 0.00618
S9 -0.00166 0.00007 -0.00177
S10 0.00242 0.00031 -0.00151
S11 -0.00042 -0.00153 -0.00130
S12 -0.00002 -0.00212 0.00151
S13 0.00054 -0.00029 0.00052
S14 -0.00054 -0.00224 -0.00212
S15 0.00122 -0.00178 0.00347
S16 -0.00033 0.00050 0.00122
S17 0.00097 -0.00128 0.00235
S18 0.00012 -0.00094 0.00198
S19 0.00015 0.00035 -0.00119
S20 0.00144 -0.00060 -0.00019
S21 -0.00029 -0.00188 -0.00088
S22 -0.00065 -0.00049 -0.00007
S23 0.00021 -0.00144 -0.00242
S24 0.00180 -0.00299 -0.00164
S25 0.00031 0.00077 0.00113
S26 -0.00011 -0.00076 -0.00133
S27 -0.00061 0.00164 -0.00010
S28 -0.00033 0.00009 0.00174
S29 0.00077 0.00198 0.00005
S30 -0.00771 -0.00700 0.00091
S31 0.00176 -0.00141 -0.00155
S32 0.00020 0.00006 0.00087
S33 -0.00147 0.00015 -0.00210
S34 -0.01101 -0.05126 0.06268
S35 0.00014 0.00058 -0.00155
S36 -0.03496 0.11895 -0.04544
K1 0.00003 -0.00042 0.00103
K2 0.00036 -0.00051 -0.00058
K3 0.00061 -0.00080 0.00115
K4 0.00024 0.00083 0.00147
As1 0.00057 -0.00063 0.00122
As2 -0.00308 -0.00640 -0.00040
As3 0.04525 -0.05515 -0.04679
As4 0.00063 -0.00164 0.00133
As5 -0.00004 0.00234 0.00025
As6 0.00030 0.00243 -0.00081
As7 -0.00232 0.00212 -0.00162
As8 -0.00061 0.00265 -0.00161
As9 -0.00027 -0.00078 0.00145
As10 0.00448 -0.00437 0.01047
As11 -0.00088 -0.00261 0.00082
As12 -0.00070 -0.00070 0.00011
Rb1 0.00022 0.00027 0.00033
Rb2 -0.00092 0.00046 0.00069
Rb3 0.00045 0.00091 -0.00013
Rb4 -0.00051 -0.00107 0.00084
Ag1 0.00192 -0.00066 0.00177
Ag2 -0.00059 -0.00047 0.00072
Hg1 -0.00058 0.00250 0.00256
Hg2 -0.00116 0.00237 0.00036

S36 moved by -0.00086 -0.00091 0.01495
S1 0.00113 0.00234 0.00291
S2 0.00077 -0.00102 0.00056
S3 0.00091 0.00177 0.00001
S4 0.00160 0.00104 -0.00051
S5 0.00751 -0.01146 0.00443
S6 -0.00094 0.00283 0.00089
S7 0.00219 -0.00003 0.00061
S8 -0.00166 -0.00220 -0.00379
S9 -0.00185 0.00038 -0.00171
S10 -0.00204 0.00296 -0.00292
S11 -0.00047 -0.00102 -0.00114
S12 -0.00195 0.00001 0.00323
S13 0.00066 0.00044 0.00026
S14 -0.00053 -0.00193 -0.00191
S15 0.00130 -0.00144 0.00312
S16 -0.00023 0.00054 0.00124
S17 0.00064 0.00035 0.00160
S18 0.00030 -0.00011 0.00210
S19 -0.00043 0.00059 -0.00133
S20 0.00182 -0.00029 0.00027
S21 -0.00026 -0.00156 -0.00083
S22 -0.00048 0.00035 0.00053
S23 0.00020 -0.00123 -0.00235
S24 0.00039 -0.00216 0.00076
S25 0.00035 0.00044 0.00152
S26 -0.00014 -0.00077 -0.00128
S27 -0.00058 0.00164 -0.00012
S28 -0.00046 0.00018 0.00179
S29 0.00038 0.00075 0.00121
S30 -0.00235 -0.00248 -0.00321
S31 0.00159 -0.00192 -0.00048
S32 -0.00077 0.00173 0.00065
S33 -0.00141 0.00028 -0.00208
S34 -0.02225 -0.07156 0.16328
S35 0.00024 0.00048 -0.00156
S36 0.05024 0.06299 -0.20318
K1 0.00002 -0.00025 0.00045
K2 0.00125 -0.00121 0.00010
K3 0.00271 0.00020 0.00330
K4 0.00016 0.00091 0.00124
As1 0.00077 -0.00116 0.00062
As2 0.00043 -0.00150 0.00085
As3 -0.02433 0.03037 0.02719
As4 -0.00008 -0.00192 0.00027
As5 -0.00013 0.00184 0.00023
As6 0.00020 0.00157 -0.00068
As7 -0.00107 0.00014 -0.00223
As8 -0.00053 0.00226 -0.00153
As9 -0.00030 -0.00087 0.00147
As10 -0.00930 -0.01158 0.00293
As11 -0.00076 -0.00005 -0.00003
As12 -0.00043 -0.00085 0.00022
Rb1 0.00032 0.00040 0.00038
Rb2 -0.00102 -0.00031 0.00036
Rb3 0.00044 0.00054 -0.00017
Rb4 -0.00007 -0.00030 0.00083
Ag1 0.00061 -0.00004 -0.00010
Ag2 -0.00102 -0.00005 0.00046
Hg1 -0.00047 0.00001 0.00155
Hg2 -0.00079 0.00091 -0.00031

S36 moved by 0.00086 0.00091 -0.01495
S1 0.00093 0.00193 0.00132
S2 -0.00008 -0.00064 -0.00129
S3 0.00076 0.00192 -0.00017
S4 0.00178 0.00114 -0.00064
S5 -0.00756 0.01096 -0.00295
S6 -0.00217 0.00049 -0.00424
S7 -0.00151 0.00151 -0.00393
S8 0.00067 0.00025 0.00759
S9 -0.00171 -0.00019 -0.00189
S10 0.00366 0.00162 -0.00012
S11 -0.00040 -0.00140 -0.00138
S12 -0.00133 -0.00089 0.00134
S13 0.00059 0.00053 0.00041
S14 -0.00055 -0.00202 -0.00218
S15 0.00147 -0.00134 0.00280
S16 -0.00026 0.00056 0.00123
S17 0.00085 -0.00037 0.00187
S18 -0.00021 -0.00046 0.00254
S19 -0.00006 0.00052 -0.00109
S20 0.00151 -0.00043 0.00004
S21 -0.00031 -0.00170 -0.00090
S22 -0.00023 0.00011 0.00068
S23 0.00020 -0.00118 -0.00239
S24 0.00021 -0.00183 0.00038
S25 0.00050 0.00052 0.00018
S26 -0.00015 -0.00084 -0.00162
S27 -0.00062 0.00145 -0.00006
S28 -0.00060 -0.00005 0.00185
S29 0.00189 0.00141 -0.00181
S30 0.00007 0.00173 0.00117
S31 0.00210 -0.00304 -0.00203
S32 0.00019 0.00077 0.00153
S33 -0.00141 0.00030 -0.00216
S34 0.02036 0.06615 -0.15180
S35 0.00015 0.00045 -0.00159
S36 -0.04991 -0.05680 0.19291
K1 0.00000 -0.00033 0.00074
K2 0.00022 -0.00004 -0.00151
K3 -0.00096 -0.00084 -0.00215
K4 0.00015 0.00088 0.00142
As1 0.00049 -0.00024 0.00166
As2 -0.00069 -0.00411 -0.00274
As3 0.02439 -0.02973 -0.02927
As4 0.00062 -0.00183 0.00087
As5 -0.00001 0.00207 0.00033
As6 -0.00007 0.00201 -0.00109
As7 -0.00165 0.00097 -0.00140
As8 -0.00035 0.00218 -0.00148
As9 -0.00027 -0.00085 0.00184
As10 0.01097 0.01119 -0.00482
As11 -0.00002 -0.00238 -0.00108
As12 -0.00108 -0.00051 0.00055
Rb1 0.00004 -0.00007 0.00090
Rb2 -0.00098 -0.00005 0.00029
Rb3 0.00046 0.00062 -0.00005
Rb4 -0.00068 -0.00021 0.00042
Ag1 0.00194 -0.00045 0.00138
Ag2 -0.00028 -0.00005 0.00116
Hg1 -0.00022 -0.00058 0.00022
Hg2 -0.00090 0.00121 0.00020

K1 moved by 0.01500 -0.00004 -0.00003
S1 0.01189 0.00475 -0.00377
S2 0.00072 -0.00079 -0.00027
S3 0.00220 0.00559 0.00048
S4 0.00495 -0.00354 0.00284
S5 -0.00004 -0.00028 0.00075
S6 -0.00232 0.00145 -0.00046
S7 0.00026 0.00075 -0.00159
S8 -0.00059 -0.00101 0.00184
S9 -0.00130 0.00025 -0.00153
S10 0.00067 0.00224 -0.00165
S11 -0.00070 -0.00168 -0.00081
S12 -0.00158 -0.00033 0.00227
S13 0.00066 0.00043 0.00035
S14 -0.00088 -0.00201 -0.00210
S15 0.00144 -0.00145 0.00301
S16 0.00353 -0.00662 0.00020
S17 0.00075 0.00002 0.00170
S18 0.00004 -0.00031 0.00238
S19 -0.00033 0.00049 -0.00113
S20 0.00172 -0.00032 0.00014
S21 -0.00095 -0.00167 -0.00177
S22 -0.00034 0.00023 0.00063
S23 0.00025 -0.00128 -0.00238
S24 0.00031 -0.00203 0.00057
S25 0.00157 0.00111 0.00106
S26 -0.00018 -0.00085 -0.00150
S27 0.00526 0.00619 -0.00488
S28 -0.00052 0.00003 0.00182
S29 0.00115 0.00107 -0.00026
S30 -0.00110 -0.00030 -0.00098
S31 0.00185 -0.00249 -0.00126
S32 -0.00031 0.00124 0.00110
S33 -0.00139 0.00028 -0.00211
S34 -0.00003 0.00057 0.00078
S35 0.00056 0.00033 -0.00201
S36 -0.00089 -0.00023 -0.00023
K1 -0.03749 -0.00094 0.00258
K2 0.00074 -0.00057 -0.00067
K3 0.00097 -0.00027 0.00067
K4 0.00015 0.00095 0.00132
As1 -0.00086 -0.00072 0.00108
As2 0.00028 -0.00273 -0.00067
As3 0.00020 0.00033 -0.00084
As4 0.00858 -0.00051 0.00256
As5 0.00068 0.00207 0.00022
As6 0.00007 0.00178 -0.00091
As7 -0.00139 0.00051 -0.00182
As8 -0.00058 0.00231 -0.00156
As9 -0.00031 -0.00085 0.00170
As10 0.00096 -0.00002 -0.00099
As11 -0.00037 -0.00117 -0.00058
As12 -0.00223 0.00014 -0.00007
Rb1 0.00024 0.00008 0.00068
Rb2 -0.00080 -0.00003 0.00019
Rb3 0.00043 0.00064 -0.00007
Rb4 0.00164 -0.00100 0.00047
Ag1 0.00457 -0.00057 0.00391
Ag2 -0.00067 -0.00003 0.00080
Hg1 -0.00033 -0.00029 0.00083
Hg2 -0.00083 0.00106 -0.00006

K1 moved by -0.01500 0.00004 0.00003
S1 -0.00912 -0.00035 0.00765
S2 -0.00003 -0.00087 -0.00047
S3 -0.00052 -0.00180 -0.00059
S4 -0.00155 0.00561 -0.00389
S5 0.00002 -0.00028 0.00089
S6 -0.00078 0.00182 -0.00289
S7 0.00037 0.00070 -0.00177
S8 -0.00054 -0.00096 0.00197
S9 -0.00225 -0.00006 -0.00208
S10 0.00095 0.00235 -0.00136
S11 -0.00016 -0.00075 -0.00173
S12 -0.00171 -0.00053 0.00230
S13 0.00060 0.00054 0.00031
S14 -0.00020 -0.00194 -0.00199
S15 0.00133 -0.00133 0.00290
S16 -0.00413 0.00793 0.00237
S17 0.00073 -0.00003 0.00177
S18 0.00005 -0.00026 0.00227
S19 -0.00017 0.00062 -0.00129
S20 0.00160 -0.00039 0.00018
S21 0.00036 -0.00159 0.00001
S22 -0.00035 0.00023 0.00059
S23 0.00015 -0.00113 -0.00236
S24 0.00028 -0.00197 0.00058
S25 -0.00071 -0.00014 0.00064
S26 -0.00012 -0.00076 -0.00140
S27 -0.00660 -0.00329 0.00492
S28 -0.00054 0.00010 0.00182
S29 0.00111 0.00108 -0.00030
S30 -0.00113 -0.00035 -0.00108
S31 0.00185 -0.00250 -0.00126
S32 -0.00028 0.00127 0.00110
S33 -0.00143 0.00030 -0.00214
S34 0.00003 0.00059 0.00080
S35 -0.00018 0.00059 -0.00115
S36 -0.00094 -0.00020 -0.00025
K1 0.03697 0.00008 -0.00147
K2 0.00073 -0.00067 -0.00075
K3 0.00087 -0.00035 0.00069
K4 0.00016 0.00085 0.00135
As1 0.00212 -0.00065 0.00118
As2 -0.00052 -0.00289 -0.00123
As3 0.00005 0.00014 -0.00121
As4 -0.00795 -0.00315 -0.00135
As5 -0.00081 0.00186 0.00035
As6 0.00005 0.00181 -0.00086
As7 -0.00132 0.00058 -0.00181
As8 -0.00030 0.00213 -0.00146
As9 -0.00026 -0.00087 0.00161
As10 0.00076 -0.00006 -0.00096
As11 -0.00039 -0.00124 -0.00060
As12 0.00073 -0.00146 0.00082
Rb1 0.00012 0.00025 0.00060
Rb2 -0.00120 -0.00033 0.00045
Rb3 0.00048 0.00052 -0.00014
Rb4 -0.00239 0.00048 0.00076
Ag1 -0.00208 0.00008 -0.00275
Ag2 -0.00063 -0.00007 0.00082
Hg1 -0.00034 -0.00031 0.00092
Hg2 -0.00085 0.00105 -0.00005

K1 moved by -0.00301 0.01469 0.00002
S1 0.00131 0.00274 0.00304
S2 0.00030 0.00006 0.00007
S3 0.00420 0.00681 0.00076
S4 -0.00281 0.00707 -0.00531
S5 0.00004 -0.00017 0.00119
S6 -0.00116 0.00079 -0.00008
S7 0.00034 0.00077 -0.00178
S8 -0.00048 -0.00095 0.00199
S9 -0.00198 0.00087 -0.00205
S10 0.00068 0.00233 -0.00152
S11 -0.00142 -0.00149 -0.00045
S12 -0.00156 -0.00037 0.00229
S13 0.00052 -0.00040 0.00060
S14 -0.00069 -0.00302 -0.00314
S15 0.00162 -0.00183 0.00310
S16 -0.00737 0.01125 0.00365
S17 0.00075 -0.00005 0.00163
S18 0.00003 -0.00049 0.00251
S19 -0.00016 0.00059 -0.00138
S20 0.00159 -0.00018 0.00019
S21 0.00043 -0.00175 0.00003
S22 -0.00043 0.00005 0.00062
S23 0.00011 -0.00157 -0.00216
S24 0.00033 -0.00222 0.00052
S25 0.00070 0.00628 0.00348
S26 -0.00021 -0.00134 -0.00152
S27 0.00231 0.00422 -0.00259
S28 -0.00067 -0.00028 0.00197
S29 0.00117 0.00077 -0.00001
S30 -0.00116 -0.00087 -0.00131
S31 0.00185 -0.00258 -0.00127
S32 -0.00034 0.00113 0.00106
S33 -0.00119 -0.00015 -0.00199
S34 0.00005 0.00067 0.00083
S35 0.00006 0.00134 -0.00160
S36 -0.00102 -0.00011 -0.00021
K1 0.00705 -0.02980 0.00351
K2 0.00071 -0.00005 -0.00025
K3 0.00090 -0.00010 0.00047
K4 0.00013 0.00151 0.00109
As1 0.00107 -0.00357 0.00158
As2 -0.00025 -0.00246 -0.00130
As3 0.00012 -0.00007 -0.00138
As4 -0.00069 -0.00607 0.00045
As5 -0.00018 0.00361 0.00008
As6 0.00008 0.00186 -0.00101
As7 -0.00137 0.00047 -0.00181
As8 -0.00051 0.00328 -0.00161
As9 -0.00033 -0.00009 0.00178
As10 0.00077 0.00008 -0.00092
As11 -0.00045 -0.00084 -0.00069
As12 0.00032 0.00181 -0.00358
Rb1 0.00021 -0.00041 0.00090
Rb2 -0.00093 0.00036 -0.00027
Rb3 0.00043 0.00103 0.00004
Rb4 -0.00148 0.00065 0.00148
Ag1 0.00028 -0.00084 -0.00096
Ag2 -0.00068 0.00000 0.00062
Hg1 -0.00014 0.00049 0.00057
Hg2 -0.00078 0.00127 0.00003

K1 moved by 0.00301 -0.01469 -0.00002
S1 0.00068 0.00151 0.00122
S2 0.00039 -0.00172 -0.00082
S3 -0.00242 -0.00297 -0.00083
S4 0.00636 -0.00510 0.00441
S5 -0.00006 -0.00039 0.00044
S6 -0.00197 0.00251 -0.00327
S7 0.00029 0.00068 -0.00159
S8 -0.00065 -0.00102 0.00183
S9 -0.00158 -0.00069 -0.00158
S10 0.00095 0.00226 -0.00149
S11 0.00056 -0.00091 -0.00209
S12 -0.00173 -0.00049 0.00228
S13 0.00073 0.00137 0.00006
S14 -0.00040 -0.00093 -0.00095
S15 0.00115 -0.00094 0.00281
S16 0.00652 -0.00973 -0.00100
S17 0.00074 0.00003 0.00184
S18 0.00006 -0.00008 0.00214
S19 -0.00034 0.00051 -0.00103
S20 0.00174 -0.00052 0.00013
S21 -0.00101 -0.00149 -0.00177
S22 -0.00025 0.00041 0.00060
S23 0.00029 -0.00084 -0.00258
S24 0.00026 -0.00178 0.00064
S25 0.00008 -0.00581 -0.00184
S26 -0.00008 -0.00027 -0.00138
S27 -0.00354 -0.00111 0.00243
S28 -0.00039 0.00041 0.00168
S29 0.00110 0.00138 -0.00055
S30 -0.00107 0.00022 -0.00075
S31 0.00185 -0.00241 -0.00126
S32 -0.00024 0.00138 0.00114
S33 -0.00162 0.00074 -0.00225
S34 -0.00006 0.00049 0.00074
S35 0.00034 -0.00043 -0.00156
S36 -0.00081 -0.00033 -0.00027
K1 -0.00675 0.02946 -0.00289
K2 0.00076 -0.00120 -0.00117
K3 0.00095 -0.00052 0.00089
K4 0.00018 0.00028 0.00158
As1 0.00018 0.00221 0.00069
As2 0.00001 -0.00317 -0.00060
As3 0.00014 0.00054 -0.00067
As4 0.00121 0.00229 0.00064
As5 0.00005 0.00031 0.00049
As6 0.00004 0.00173 -0.00077
As7 -0.00133 0.00063 -0.00183
As8 -0.00037 0.00116 -0.00139
As9 -0.00025 -0.00163 0.00153
As10 0.00096 -0.00016 -0.00104
As11 -0.00031 -0.00158 -0.00049
As12 -0.00184 -0.00323 0.00440
Rb1 0.00015 0.00074 0.00038
Rb2 -0.00107 -0.00073 0.00091
Rb3 0.00047 0.00013 -0.00025
Rb4 0.00075 -0.00115 -0.00024
Ag1 0.00229 0.00032 0.00224
Ag2 -0.00062 -0.00010 0.00100
Hg1 -0.00054 -0.00109 0.00118
Hg2 -0.00090 0.00084 -0.00015

K1 moved by -0.00086 -0.00091 0.01495
S1 -0.00510 0.00108 0.00680
S2 0.00037 -0.00054 -0.00344
S3 0.00114 0.00285 0.00032
S4 0.00543 -0.00309 0.00259
S5 -0.00016 -0.00022 -0.00055
S6 -0.00030 0.00237 0.01320
S7 0.00026 0.00098 -0.00187
S8 -0.00050 -0.00152 0.00192
S9 -0.00164 0.00055 -0.00047
S10 0.00097 0.00240 -0.00180
S11 -0.00045 -0.00075 -0.00066
S12 -0.00139 0.00024 0.00203
S13 0.00063 0.00076 0.00084
S14 -0.00061 -0.00200 -0.00259
S15 0.00132 -0.00132 0.00308
S16 -0.00144 0.00209 0.00200
S17 0.00080 0.00040 0.00115
S18 0.00007 -0.00012 0.00241
S19 -0.00008 0.00021 -0.00159
S20 0.00165 0.00065 -0.00019
S21 -0.00003 -0.00082 -0.00006
S22 -0.00036 0.00032 0.00052
S23 0.00016 -0.00094 -0.00240
S24 0.00030 -0.00188 0.00034
S25 0.00045 0.00184 0.00378
S26 -0.00014 -0.00036 -0.00144
S27 -0.00654 -0.00224 0.00376
S28 -0.00050 0.00007 0.00192
S29 0.00103 0.00137 -0.00094
S30 -0.00113 -0.00043 -0.00062
S31 0.00174 -0.00232 -0.00121
S32 -0.00027 0.00123 0.00086
S33 -0.00142 0.00054 -0.00215
S34 -0.00003 0.00068 0.00062
S35 0.00027 0.00094 -0.00029
S36 -0.00095 -0.00067 -0.00042
K1 0.00422 0.00547 -0.03556
K2 0.00074 -0.00066 -0.00110
K3 0.00093 -0.00052 0.00134
K4 0.00015 0.00069 0.00169
As1 0.00057 -0.00091 0.00737
As2 -0.00125 -0.00381 0.00312
As3 0.00003 0.00034 0.00007
As4 0.00064 -0.00213 -0.00407
As5 -0.00012 0.00211 0.00102
As6 0.00020 0.00146 -0.00094
As7 -0.00164 -0.00021 -0.00168
As8 -0.00043 0.00197 -0.00231
As9 -0.00025 -0.00142 0.00155
As10 0.00088 0.00033 -0.00142
As11 -0.00029 -0.00138 -0.00001
As12 -0.00095 -0.00428 -0.00152
Rb1 0.00014 0.00047 0.00125
Rb2 -0.00109 -0.00073 -0.00016
Rb3 0.00042 0.00058 0.00013
Rb4 -0.00075 0.00052 -0.00056
Ag1 0.00581 -0.00028 0.00405
Ag2 -0.00036 -0.00046 0.00141
Hg1 -0.00032 -0.00031 0.00078
Hg2 -0.00083 0.00082 0.00011

K1 moved by 0.00086 0.00091 -0.01495
S1 0.00726 0.00320 -0.00259
S2 0.00032 -0.00112 0.00268
S3 0.00051 0.00083 -0.00048
S4 -0.00193 0.00509 -0.00365
S5 0.00015 -0.00034 0.00219
S6 -0.00289 0.00091 -0.01766
S7 0.00038 0.00047 -0.00150
S8 -0.00063 -0.00044 0.00190
S9 -0.00191 -0.00037 -0.00312
S10 0.00066 0.00219 -0.00120
S11 -0.00040 -0.00166 -0.00187
S12 -0.00191 -0.00111 0.00254
S13 0.00062 0.00022 -0.00018
S14 -0.00047 -0.00194 -0.00149
S15 0.00145 -0.00145 0.00284
S16 0.00096 -0.00101 0.00045
S17 0.00069 -0.00042 0.00232
S18 0.00002 -0.00045 0.00223
S19 -0.00042 0.00090 -0.00081
S20 0.00168 -0.00137 0.00051
S21 -0.00054 -0.00244 -0.00168
S22 -0.00033 0.00014 0.00070
S23 0.00024 -0.00147 -0.00234
S24 0.00028 -0.00212 0.00082
S25 0.00041 -0.00086 -0.00207
S26 -0.00016 -0.00125 -0.00146
S27 0.00513 0.00515 -0.00383
S28 -0.00055 0.00006 0.00172
S29 0.00123 0.00077 0.00038
S30 -0.00110 -0.00023 -0.00145
S31 0.00196 -0.00267 -0.00131
S32 -0.00032 0.00128 0.00134
S33 -0.00140 0.00005 -0.00209
S34 0.00002 0.00048 0.00096
S35 0.00012 -0.00001 -0.00285
S36 -0.00088 0.00024 -0.00006
K1 -0.00403 -0.00568 0.03755
K2 0.00073 -0.00059 -0.00032
K3 0.00092 -0.00010 0.00002
K4 0.00016 0.00110 0.00097
As1 0.00069 -0.00044 -0.00489
As2 0.00101 -0.00185 -0.00513
As3 0.00023 0.00012 -0.00212
As4 -0.00011 -0.00161 0.00519
As5 -0.00002 0.00180 -0.00045
As6 -0.00008 0.00213 -0.00082
As7 -0.00107 0.00131 -0.00195
As8 -0.00044 0.00247 -0.00069
As9 -0.00032 -0.00030 0.00176
As10 0.00085 -0.00041 -0.00053
As11 -0.00047 -0.00104 -0.00117
As12 -0.00056 0.00290 0.00228
Rb1 0.00022 -0.00013 0.00003
Rb2 -0.00091 0.00037 0.00081
Rb3 0.00049 0.00058 -0.00034
Rb4 0.00000 -0.00100 0.00182
Ag1 -0.00337 -0.00023 -0.00286
Ag2 -0.00094 0.00036 0.00021
Hg1 -0.00035 -0.00029 0.00098
Hg2 -0.00085 0.00129 -0.00023

K2 moved by 0.01500 -0.00004 -0.00003
S1 0.00103 0.00213 0.00214
S2 0.00030 -0.00081 -0.00037
S3 0.00081 0.00184 -0.00006
S4 0.00160 0.00109 -0.00045
S5 -0.00042 -0.00023 0.00081
S6 -0.00150 0.00168 -0.00173
S7 0.00135 0.00245 -0.00150
S8 -0.00129 -0.00092 0.00100
S9 -0.00167 0.00022 -0.00167
S10 0.00082 0.00236 -0.00151
S11 -0.00042 -0.00117 -0.00129
S12 -0.00170 -0.00039 0.00233
S13 0.00040 0.00057 0.00025
S14 -0.00052 -0.00198 -0.00206
S15 0.00111 -0.00208 0.00378
S16 -0.00026 0.00054 0.00124
S17 0.00057 0.00017 0.00186
S18 0.00194 0.00427 0.00373
S19 -0.00023 0.00052 -0.00123
S20 0.00164 -0.00040 0.00015
S21 -0.00031 -0.00164 -0.00086
S22 0.00153 -0.00085 -0.00156
S23 0.00003 -0.00089 -0.00227
S24 0.00028 -0.00214 0.00070
S25 0.00040 0.00014 0.00060
S26 -0.00033 -0.00083 -0.00150
S27 -0.00066 0.00157 -0.00017
S28 -0.00142 -0.00006 0.00194
S29 0.00125 0.00113 -0.00025
S30 -0.00025 -0.00040 -0.00088
S31 0.00220 -0.00238 -0.00130
S32 -0.00025 0.00119 0.00083
S33 -0.00167 0.00021 -0.00227
S34 0.00289 -0.00369 0.00256
S35 0.00022 0.00037 -0.00166
S36 -0.00178 -0.00002 0.00025
K1 0.00002 -0.00032 0.00061
K2 -0.01336 0.00015 -0.00180
K3 0.00097 -0.00031 0.00074
K4 0.00007 0.00089 0.00138
As1 0.00072 -0.00074 0.00112
As2 -0.00019 -0.00281 -0.00095
As3 0.00111 0.00000 -0.00092
As4 0.00027 -0.00189 0.00055
As5 -0.00006 0.00195 0.00030
As6 -0.00183 0.00166 -0.00036
As7 -0.00122 0.00042 -0.00174
As8 0.00086 0.00197 -0.00141
As9 0.00027 -0.00088 0.00161
As10 0.00482 -0.00006 -0.00146
As11 -0.00076 -0.00134 -0.00067
As12 -0.00032 -0.00064 0.00020
Rb1 0.00017 0.00016 0.00063
Rb2 -0.00106 -0.00011 0.00027
Rb3 0.00051 0.00058 -0.00010
Rb4 0.00065 -0.00017 0.00067
Ag1 0.00126 -0.00034 0.00060
Ag2 -0.00061 -0.00010 0.00090
Hg1 0.00230 -0.00082 0.00089
Hg2 -0.00028 0.00116 -0.00061

K2 moved by -0.01500 0.00004 0.00003
S1 0.00102 0.00213 0.00209
S2 0.00039 -0.00085 -0.00037
S3 0.00086 0.00185 -0.00009
S4 0.00178 0.00109 -0.00070
S5 0.00041 -0.00032 0.00083
S6 -0.00163 0.00159 -0.00169
S7 -0.00071 -0.00093 -0.00189
S8 0.00017 -0.00105 0.00282
S9 -0.00189 -0.00003 -0.00194
S10 0.00080 0.00223 -0.00149
S11 -0.00044 -0.00125 -0.00124
S12 -0.00160 -0.00047 0.00224
S13 0.00085 0.00042 0.00041
S14 -0.00056 -0.00197 -0.00203
S15 0.00167 -0.00071 0.00215
S16 -0.00023 0.00056 0.00123
S17 0.00092 -0.00019 0.00161
S18 -0.00184 -0.00492 0.00088
S19 -0.00026 0.00058 -0.00119
S20 0.00168 -0.00032 0.00016
S21 -0.00026 -0.00161 -0.00087
S22 -0.00217 0.00127 0.00270
S23 0.00037 -0.00151 -0.00247
S24 0.00031 -0.00186 0.00046
S25 0.00046 0.00079 0.00108
S26 0.00004 -0.00078 -0.00141
S27 -0.00054 0.00152 -0.00001
S28 0.00036 0.00019 0.00170
S29 0.00102 0.00101 -0.00030
S30 -0.00189 -0.00024 -0.00116
S31 0.00150 -0.00262 -0.00123
S32 -0.00034 0.00132 0.00138
S33 -0.00115 0.00038 -0.00198
S34 -0.00292 0.00499 -0.00106
S35 0.00017 0.00056 -0.00149
S36 -0.00007 -0.00042 -0.00071
K1 0.00000 -0.00027 0.00059
K2 0.01469 -0.00144 0.00061
K3 0.00088 -0.00031 0.00062
K4 0.00023 0.00090 0.00129
As1 0.00054 -0.00065 0.00117
As2 -0.00005 -0.00280 -0.00096
As3 -0.00085 0.00047 -0.00113
As4 0.00028 -0.00186 0.00059
As5 -0.00008 0.00197 0.00027
As6 0.00194 0.00195 -0.00139
As7 -0.00149 0.00068 -0.00189
As8 -0.00174 0.00247 -0.00159
As9 -0.00085 -0.00085 0.00171
As10 -0.00308 0.00002 -0.00055
As11 0.00000 -0.00108 -0.00051
As12 -0.00119 -0.00071 0.00056
Rb1 0.00019 0.00017 0.00065
Rb2 -0.00094 -0.00025 0.00037
Rb3 0.00039 0.00058 -0.00012
Rb4 -0.00140 -0.00030 0.00060
Ag1 0.00129 -0.00018 0.00066
Ag2 -0.00070 0.00000 0.00072
Hg1 -0.00296 0.00016 0.00084
Hg2 -0.00140 0.00095 0.00050

K2 moved by -0.00301 0.01469 0.00002
S1 0.00098 0.00174 0.00180
S2 0.00041 -0.00114 -0.00056
S3 0.00098 0.00161 -0.00001
S4 0.00186 0.00120 -0.00075
S5 0.00003 -0.00115 0.00155
S6 -0.00168 0.00111 -0.00125
S7 0.00245 0.00256 -0.00125
S8 -0.00157 -0.00059 0.00050
S9 -0.00211 -0.00044 -0.00224
S10 0.00069 0.00196 -0.00167
S11 -0.00050 -0.00148 -0.00121
S12 -0.00159 -0.00077 0.00210
S13 0.00091 0.00054 0.00064
S14 -0.00056 -0.00219 -0.00210
S15 0.00046 0.00002 0.00145
S16 -0.00037 0.00035 0.00131
S17 0.00100 -0.00051 0.00137
S18 0.00370 0.00881 0.00451
S19 0.00004 0.00016 -0.00149
S20 0.00128 -0.00083 -0.00007
S21 -0.00022 -0.00196 -0.00081
S22 -0.00095 0.00147 0.00230
S23 0.00069 -0.00126 -0.00251
S24 0.00025 -0.00128 0.00047
S25 0.00027 0.00594 0.00350
S26 0.00012 -0.00016 -0.00084
S27 -0.00066 0.00158 -0.00031
S28 -0.00050 0.00019 0.00147
S29 0.00109 0.00177 -0.00017
S30 -0.00123 0.00253 -0.00107
S31 0.00179 -0.00234 -0.00101
S32 0.00003 0.00205 0.00109
S33 -0.00162 0.00047 -0.00219
S34 -0.00518 0.00763 -0.00220
S35 0.00037 -0.00012 -0.00191
S36 0.00014 -0.00017 -0.00085
K1 0.00006 0.00030 0.00060
K2 0.00440 -0.02758 -0.00708
K3 0.00092 -0.00075 0.00042
K4 0.00016 0.00054 0.00130
As1 0.00065 -0.00007 0.00115
As2 -0.00019 -0.00173 -0.00126
As3 -0.00009 0.00156 -0.00066
As4 0.00031 -0.00135 0.00085
As5 -0.00009 0.00242 0.00021
As6 -0.00043 0.00211 0.00150
As7 -0.00122 0.00133 -0.00141
As8 -0.00073 0.00260 -0.00115
As9 -0.00062 -0.00195 0.00167
As10 0.00005 -0.00331 -0.00077
As11 -0.00046 -0.00247 -0.00123
As12 -0.00091 -0.00108 0.00310
Rb1 0.00020 0.00058 0.00067
Rb2 -0.00091 0.00101 0.00018
Rb3 0.00043 0.00071 -0.00020
Rb4 -0.00049 0.00015 0.00119
Ag1 0.00129 0.00000 0.00083
Ag2 -0.00072 -0.00019 0.00086
Hg1 -0.00080 -0.00093 0.00004
Hg2 -0.00159 0.00083 0.00158

K2 moved by 0.00301 -0.01469 -0.00002
S1 0.00108 0.00253 0.00242
S2 0.00028 -0.00052 -0.00019
S3 0.00068 0.00209 -0.00014
S4 0.00152 0.00098 -0.00040
S5 -0.00005 0.00059 0.00008
S6 -0.00146 0.00216 -0.00217
S7 -0.00177 -0.00104 -0.00217
S8 0.00045 -0.00137 0.00333
S9 -0.00144 0.00063 -0.00137
S10 0.00094 0.00263 -0.00134
S11 -0.00036 -0.00094 -0.00131
S12 -0.00170 -0.00010 0.00247
S13 0.00034 0.00044 0.00002
S14 -0.00052 -0.00176 -0.00199
S15 0.00236 -0.00284 0.00452
S16 -0.00012 0.00075 0.00116
S17 0.00049 0.00049 0.00210
S18 -0.00382 -0.00976 -0.00008
S19 -0.00053 0.00095 -0.00093
S20 0.00205 0.00011 0.00038
S21 -0.00034 -0.00130 -0.00092
S22 0.00031 -0.00102 -0.00116
S23 -0.00029 -0.00115 -0.00223
S24 0.00034 -0.00272 0.00069
S25 0.00058 -0.00482 -0.00157
S26 -0.00042 -0.00145 -0.00206
S27 -0.00054 0.00151 0.00013
S28 -0.00057 -0.00006 0.00217
S29 0.00118 0.00038 -0.00038
S30 -0.00100 -0.00319 -0.00102
S31 0.00190 -0.00264 -0.00152
S32 -0.00061 0.00046 0.00111
S33 -0.00119 0.00011 -0.00206
S34 0.00496 -0.00619 0.00357
S35 0.00002 0.00105 -0.00124
S36 -0.00199 -0.00024 0.00038
K1 -0.00003 -0.00088 0.00059
K2 -0.00260 0.02628 0.00586
K3 0.00093 0.00014 0.00094
K4 0.00014 0.00125 0.00137
As1 0.00060 -0.00132 0.00114
As2 -0.00005 -0.00388 -0.00065
As3 0.00035 -0.00110 -0.00140
As4 0.00024 -0.00239 0.00029
As5 -0.00004 0.00150 0.00035
As6 0.00054 0.00148 -0.00326
As7 -0.00149 -0.00023 -0.00222
As8 -0.00015 0.00183 -0.00184
As9 0.00006 0.00023 0.00164
As10 0.00166 0.00320 -0.00116
As11 -0.00030 0.00005 0.00006
As12 -0.00061 -0.00026 -0.00234
Rb1 0.00016 -0.00025 0.00061
Rb2 -0.00110 -0.00138 0.00046
Rb3 0.00047 0.00046 -0.00001
Rb4 -0.00027 -0.00064 0.00006
Ag1 0.00126 -0.00051 0.00042
Ag2 -0.00058 0.00009 0.00076
Hg1 0.00015 0.00034 0.00172
Hg2 -0.00009 0.00128 -0.00169

K2 moved by -0.00086 -0.00091 0.01495
S1 0.00100 0.00202 0.00269
S2 0.00028 -0.00094 -0.00138
S3 0.00079 0.00174 0.00001
S4 0.00167 0.00090 -0.00059
S5 -0.00001 0.00008 0.00013
S6 -0.00153 0.00171 -0.00118
S7 -0.00018 -0.00020 -0.00188
S8 -0.00008 -0.00114 0.00302
S9 -0.00189 -0.00048 -0.00222
S10 0.00074 0.00237 -0.00157
S11 -0.00042 -0.00099 -0.00131
S12 -0.00159 -0.00063 0.00217
S13 0.00045 0.00005 0.00247
S14 -0.00058 -0.00195 -0.00282
S15 0.00158 -0.00224 0.00475
S16 -0.00021 0.00040 0.00123
S17 0.00091 -0.00071 0.00125
S18 0.00070 0.00243 0.00457
S19 -0.00021 0.00077 -0.00116
S20 0.00159 -0.00055 0.00009
S21 -0.00025 -0.00148 -0.00090
S22 -0.00260 0.00171 0.00426
S23 -0.00013 -0.00073 -0.00196
S24 0.00061 -0.00187 -0.00024
S25 0.00029 0.00407 0.00288
S26 -0.00033 -0.00094 -0.00278
S27 -0.00057 0.00126 -0.00016
S28 -0.00008 0.00003 0.00187
S29 0.00097 0.00160 -0.00123
S30 -0.00115 0.00008 0.00193
S31 0.00206 -0.00258 -0.00169
S32 -0.00026 0.00100 0.00087
S33 -0.00107 0.00067 -0.00178
S34 0.00169 -0.00244 0.00177
S35 0.00028 -0.00004 -0.00198
S36 -0.00121 -0.00042 0.00055
K1 0.00005 0.00015 0.00024
K2 0.00017 -0.00585 -0.01518
K3 0.00093 -0.00043 0.00132
K4 0.00016 0.00090 0.00228
As1 0.00063 0.00013 0.00183
As2 -0.00001 -0.00288 -0.00117
As3 0.00017 -0.00049 -0.00088
As4 0.00011 -0.00168 -0.00013
As5 -0.00001 0.00179 0.00106
As6 0.00080 0.00373 -0.00029
As7 -0.00137 0.00095 -0.00183
As8 -0.00020 0.00080 -0.00397
As9 -0.00002 -0.00027 0.00254
As10 0.00046 0.00082 -0.00178
As11 -0.00069 -0.00187 0.00034
As12 -0.00089 -0.00013 0.00349
Rb1 0.00018 0.00026 0.00113
Rb2 -0.00104 -0.00042 -0.00033
Rb3 0.00043 0.00045 0.00064
Rb4 -0.00039 0.00046 -0.00010
Ag1 0.00127 -0.00040 0.00024
Ag2 -0.00052 -0.00035 0.00109
Hg1 -0.00038 0.00055 -0.00195
Hg2 -0.00112 0.00120 0.00168

K2 moved by 0.00086 0.00091 -0.01495
S1 0.00105 0.00225 0.00154
S2 0.00041 -0.00072 0.00063
S3 0.00087 0.00196 -0.00016
S4 0.00171 0.00128 -0.00055
S5 -0.00001 -0.00064 0.00150
S6 -0.00160 0.00156 -0.00225
S7 0.00082 0.00167 -0.00150
S8 -0.00104 -0.00082 0.00081
S9 -0.00167 0.00066 -0.00140
S10 0.00089 0.00223 -0.00144
S11 -0.00044 -0.00143 -0.00122
S12 -0.00170 -0.00023 0.00240
S13 0.00081 0.00092 -0.00180
S14 -0.00050 -0.00200 -0.00127
S15 0.00125 -0.00060 0.00123
S16 -0.00028 0.00070 0.00124
S17 0.00058 0.00069 0.00221
S18 -0.00061 -0.00302 0.00008
S19 -0.00028 0.00034 -0.00125
S20 0.00173 -0.00017 0.00022
S21 -0.00032 -0.00178 -0.00084
S22 0.00207 -0.00138 -0.00327
S23 0.00053 -0.00168 -0.00277
S24 -0.00003 -0.00213 0.00140
S25 0.00055 -0.00294 -0.00104
S26 0.00004 -0.00067 -0.00012
S27 -0.00063 0.00182 -0.00002
S28 -0.00098 0.00009 0.00177
S29 0.00129 0.00054 0.00067
S30 -0.00109 -0.00074 -0.00402
S31 0.00162 -0.00241 -0.00085
S32 -0.00033 0.00152 0.00132
S33 -0.00174 -0.00008 -0.00246
S34 -0.00172 0.00364 -0.00021
S35 0.00011 0.00097 -0.00116
S36 -0.00064 0.00000 -0.00102
K1 -0.00002 -0.00073 0.00095
K2 0.00115 0.00455 0.01372
K3 0.00092 -0.00019 0.00005
K4 0.00015 0.00090 0.00039
As1 0.00062 -0.00152 0.00046
As2 -0.00023 -0.00274 -0.00074
As3 0.00008 0.00094 -0.00118
As4 0.00043 -0.00207 0.00126
As5 -0.00012 0.00212 -0.00050
As6 -0.00069 -0.00017 -0.00147
As7 -0.00134 0.00015 -0.00180
As8 -0.00067 0.00362 0.00095
As9 -0.00055 -0.00145 0.00078
As10 0.00128 -0.00090 -0.00014
As11 -0.00007 -0.00054 -0.00153
As12 -0.00062 -0.00121 -0.00272
Rb1 0.00018 0.00007 0.00015
Rb2 -0.00096 0.00006 0.00097
Rb3 0.00048 0.00071 -0.00085
Rb4 -0.00037 -0.00095 0.00135
Ag1 0.00128 -0.00012 0.00101
Ag2 -0.00078 0.00025 0.00053
Hg1 -0.00029 -0.00112 0.00372
Hg2 -0.00057 0.00091 -0.00179

K3 moved by 0.01500 -0.00004 -0.00003
S1 0.00105 0.00213 0.00212
S2 0.00016 -0.00105 -0.00033
S3 0.00081 0.00180 -0.00007
S4 0.00137 0.00134 -0.00045
S5 0.00069 -0.00248 0.00001
S6 -0.00160 0.00161 -0.00166
S7 0.00027 0.00078 -0.00166
S8 -0.00043 -0.00092 0.00200
S9 -0.00157 -0.00084 -0.00053
S10 0.00086 0.00218 -0.00154
S11 -0.00043 -0.00120 -0.00128
S12 -0.00164 -0.00041 0.00232
S13 0.00060 0.00050 0.00038
S14 -0.00054 -0.00198 -0.00211
S15 0.00154 -0.00117 0.00311
S16 -0.00025 0.00058 0.00122
S17 0.00083 -0.00012 0.00200
S18 -0.00002 -0.00009 0.00212
S19 -0.00027 0.00063 -0.00113
S20 0.00166 -0.00035 0.00017
S21 -0.00032 -0.00162 -0.00086
S22 -0.00056 0.00005 0.00102
S23 0.00006 -0.00124 -0.00221
S24 0.00467 0.00537 -0.00064
S25 0.00021 0.00045 0.00078
S26 -0.00068 -0.00157 -0.00202
S27 -0.00089 0.00133 -0.00014
S28 -0.00054 -0.00002 0.00175
S29 0.01646 0.00055 0.00005
S30 -0.00100 -0.00027 -0.00094
S31 0.00121 -0.00226 -0.00065
S32 0.00003 0.00068 0.00059
S33 -0.00147 0.00035 -0.00219
S34 0.00031 0.00028 0.00037
S35 -0.00056 0.00047 -0.00154
S36 -0.00027 0.00024 0.00167
K1 0.00006 -0.00031 0.00060
K2 0.00078 -0.00062 -0.00070
K3 -0.02787 -0.00049 0.00213
K4 0.00125 0.00078 0.00128
As1 0.00202 -0.00086 0.00121
As2 0.00000 -0.00285 -0.00099
As3 -0.00052 0.00045 -0.00179
As4 0.00025 -0.00184 0.00055
As5 -0.00009 0.00193 0.00033
As6 0.00053 0.00166 -0.00084
As7 -0.00136 0.00054 -0.00200
As8 -0.00033 0.00211 -0.00152
As9 0.00034 -0.00077 0.00137
As10 0.00041 -0.00012 -0.00115
As11 0.00351 -0.00235 -0.00029
As12 -0.00013 -0.00067 0.00033
Rb1 0.00011 0.00028 0.00067
Rb2 -0.00100 -0.00022 0.00032
Rb3 0.00037 0.00056 -0.00004
Rb4 -0.00046 -0.00022 0.00064
Ag1 0.00128 -0.00023 0.00062
Ag2 0.00290 -0.00196 -0.00045
Hg1 -0.00044 -0.00031 0.00082
Hg2 -0.00135 0.00179 -0.00081

K3 moved by -0.01500 0.00004 0.00003
S1 0.00101 0.00214 0.00210
S2 0.00053 -0.00061 -0.00041
S3 0.00085 0.00189 -0.00008
S4 0.00200 0.00084 -0.00069
S5 -0.00068 0.00190 0.00164
S6 -0.00153 0.00166 -0.00176
S7 0.00037 0.00067 -0.00172
S8 -0.00071 -0.00104 0.00183
S9 -0.00200 0.00107 -0.00313
S10 0.00076 0.00241 -0.00147
S11 -0.00043 -0.00122 -0.00125
S12 -0.00165 -0.00045 0.00225
S13 0.00065 0.00048 0.00028
S14 -0.00054 -0.00197 -0.00198
S15 0.00123 -0.00160 0.00280
S16 -0.00024 0.00052 0.00125
S17 0.00066 0.00010 0.00147
S18 0.00011 -0.00047 0.00252
S19 -0.00022 0.00048 -0.00128
S20 0.00166 -0.00037 0.00015
S21 -0.00025 -0.00164 -0.00088
S22 -0.00013 0.00041 0.00020
S23 0.00034 -0.00116 -0.00253
S24 -0.00418 -0.00963 0.00187
S25 0.00064 0.00051 0.00091
S26 0.00037 -0.00001 -0.00084
S27 -0.00030 0.00175 -0.00004
S28 -0.00052 0.00015 0.00189
S29 -0.01314 0.00157 -0.00057
S30 -0.00123 -0.00039 -0.00113
S31 0.00248 -0.00272 -0.00188
S32 -0.00061 0.00180 0.00162
S33 -0.00135 0.00024 -0.00206
S34 -0.00030 0.00089 0.00120
S35 0.00096 0.00046 -0.00161
S36 -0.00158 -0.00068 -0.00213
K1 -0.00004 -0.00027 0.00059
K2 0.00069 -0.00062 -0.00072
K3 0.02882 0.00007 -0.00090
K4 -0.00094 0.00099 0.00138
As1 -0.00076 -0.00053 0.00106
As2 -0.00024 -0.00276 -0.00091
As3 0.00078 0.00002 -0.00028
As4 0.00030 -0.00191 0.00059
As5 -0.00004 0.00199 0.00024
As6 -0.00041 0.00193 -0.00093
As7 -0.00135 0.00055 -0.00163
As8 -0.00054 0.00233 -0.00149
As9 -0.00090 -0.00096 0.00195
As10 0.00132 0.00004 -0.00081
As11 -0.00423 -0.00012 -0.00086
As12 -0.00137 -0.00068 0.00044
Rb1 0.00025 0.00005 0.00062
Rb2 -0.00100 -0.00014 0.00033
Rb3 0.00054 0.00061 -0.00017
Rb4 -0.00029 -0.00027 0.00061
Ag1 0.00127 -0.00029 0.00064
Ag2 -0.00429 0.00196 0.00211
Hg1 -0.00023 -0.00030 0.00094
Hg2 -0.00034 0.00032 0.00068

K3 moved by -0.00301 0.01469 0.00002
S1 0.00098 0.00195 0.00206
S2 0.00042 -0.00079 -0.00060
S3 0.00085 0.00154 -0.00004
S4 0.00236 0.00119 -0.00085
S5 -0.00179 0.00990 0.00413
S6 -0.00168 0.00161 -0.00182
S7 0.00063 0.00166 -0.00200
S8 -0.00090 -0.00112 0.00225
S9 -0.00344 0.00146 -0.00351
S10 0.00090 0.00198 -0.00168
S11 -0.00052 -0.00142 -0.00120
S12 -0.00175 -0.00029 0.00231
S13 0.00061 0.00032 0.00026
S14 -0.00058 -0.00252 -0.00249
S15 0.00108 -0.00195 0.00261
S16 -0.00031 0.00028 0.00128
S17 0.00077 -0.00068 0.00213
S18 -0.00026 -0.00077 0.00297
S19 -0.00017 0.00024 -0.00139
S20 0.00166 -0.00052 0.00006
S21 -0.00009 -0.00197 -0.00082
S22 -0.00013 0.00001 0.00122
S23 0.00033 -0.00104 -0.00246
S24 0.00553 0.00652 -0.00065
S25 0.00057 0.00107 0.00155
S26 -0.00085 0.00352 0.00245
S27 -0.00092 0.00165 -0.00011
S28 -0.00043 -0.00051 0.00155
S29 -0.00195 0.00319 -0.00111
S30 -0.00108 0.00048 -0.00092
S31 0.00309 -0.00261 -0.00263
S32 -0.00071 0.00211 0.00260
S33 -0.00152 0.00043 -0.00228
S34 -0.00029 0.00137 0.00064
S35 0.00048 0.00078 -0.00191
S36 -0.00079 0.00023 -0.00007
K1 0.00004 -0.00007 0.00040
K2 0.00072 -0.00107 -0.00086
K3 0.00647 -0.02804 -0.00845
K4 -0.00013 0.00104 0.00195
As1 0.00045 -0.00005 0.00189
As2 -0.00022 -0.00254 -0.00062
As3 0.00084 -0.00137 0.00237
As4 0.00027 -0.00142 0.00045
As5 -0.00010 0.00259 0.00073
As6 -0.00047 0.00282 -0.00096
As7 -0.00133 0.00102 -0.00232
As8 -0.00042 0.00278 -0.00160
As9 -0.00014 -0.00068 0.00363
As10 0.00098 -0.00122 -0.00162
As11 -0.00100 -0.00463 -0.00086
As12 -0.00102 -0.00176 0.00041
Rb1 0.00026 0.00144 0.00058
Rb2 -0.00101 0.00019 0.00035
Rb3 0.00048 0.00130 0.00004
Rb4 -0.00036 -0.00057 0.00056
Ag1 0.00141 -0.00019 0.00083
Ag2 -0.00448 0.00088 0.00148
Hg1 -0.00036 -0.00040 0.00055
Hg2 -0.00098 0.00264 -0.00048

K3 moved by 0.00301 -0.01469 -0.00002
S1 0.00108 0.00232 0.00217
S2 0.00027 -0.00087 -0.00014
S3 0.00082 0.00215 -0.00012
S4 0.00103 0.00099 -0.00030
S5 0.00168 -0.01001 -0.00213
S6 -0.00146 0.00166 -0.00160
S7 0.00001 -0.00020 -0.00138
S8 -0.00024 -0.00085 0.00157
S9 -0.00019 -0.00123 -0.00017
S10 0.00072 0.00261 -0.00133
S11 -0.00035 -0.00100 -0.00132
S12 -0.00154 -0.00058 0.00225
S13 0.00065 0.00066 0.00041
S14 -0.00050 -0.00143 -0.00160
S15 0.00169 -0.00082 0.00331
S16 -0.00018 0.00082 0.00120
S17 0.00071 0.00065 0.00134
S18 0.00035 0.00021 0.00167
S19 -0.00033 0.00086 -0.00103
S20 0.00166 -0.00020 0.00026
S21 -0.00048 -0.00129 -0.00092
S22 -0.00056 0.00045 -0.00001
S23 0.00007 -0.00137 -0.00229
S24 -0.00519 -0.01076 0.00189
S25 0.00029 -0.00011 0.00014
S26 0.00057 -0.00520 -0.00557
S27 -0.00028 0.00145 -0.00008
S28 -0.00063 0.00064 0.00209
S29 0.00418 -0.00102 0.00057
S30 -0.00115 -0.00114 -0.00115
S31 0.00060 -0.00239 0.00012
S32 0.00017 0.00031 -0.00039
S33 -0.00130 0.00016 -0.00197
S34 0.00029 -0.00019 0.00094
S35 -0.00007 0.00015 -0.00125
S36 -0.00105 -0.00068 -0.00043
K1 -0.00001 -0.00051 0.00079
K2 0.00075 -0.00018 -0.00056
K3 -0.00417 0.02726 0.00965
K4 0.00044 0.00076 0.00071
As1 0.00081 -0.00133 0.00038
As2 -0.00002 -0.00308 -0.00129
As3 -0.00058 0.00184 -0.00442
As4 0.00028 -0.00232 0.00068
As5 -0.00004 0.00133 -0.00016
As6 0.00060 0.00077 -0.00081
As7 -0.00138 0.00008 -0.00131
As8 -0.00045 0.00166 -0.00141
As9 -0.00043 -0.00107 -0.00030
As10 0.00075 0.00114 -0.00034
As11 0.00027 0.00225 -0.00033
As12 -0.00049 0.00039 0.00037
Rb1 0.00011 -0.00109 0.00070
Rb2 -0.00099 -0.00055 0.00030
Rb3 0.00043 -0.00014 -0.00025
Rb4 -0.00039 0.00008 0.00069
Ag1 0.00115 -0.00032 0.00043
Ag2 0.00308 -0.00095 0.00016
Hg1 -0.00032 -0.00020 0.00121
Hg2 -0.00072 -0.00053 0.00035

K3 moved by -0.00086 -0.00091 0.01495
S1 0.00104 0.00215 0.00131
S2 0.00047 -0.00096 0.00177
S3 0.00084 0.00207 -0.00017
S4 0.00135 0.00141 0.00002
S5 -0.00066 0.00402 0.00404
S6 -0.00166 0.00135 -0.00242
S7 0.00053 0.00050 -0.00175
S8 -0.00049 -0.00127 0.00141
S9 -0.00120 -0.00046 -0.00010
S10 0.00086 0.00189 -0.00155
S11 -0.00041 -0.00139 -0.00129
S12 -0.00165 -0.00035 0.00223
S13 0.00066 0.00057 -0.00065
S14 -0.00049 -0.00210 -0.00145
S15 0.00112 -0.00201 0.00245
S16 -0.00025 0.00074 0.00121
S17 0.00073 0.00008 0.00197
S18 0.00019 -0.00018 0.00174
S19 -0.00009 0.00013 -0.00140
S20 0.00159 -0.00030 0.00012
S21 -0.00036 -0.00167 -0.00085
S22 -0.00025 0.00038 0.00052
S23 0.00027 -0.00132 -0.00238
S24 -0.00164 -0.00492 0.00090
S25 0.00040 0.00044 -0.00058
S26 -0.00083 0.00393 0.00257
S27 -0.00031 0.00187 0.00022
S28 -0.00043 -0.00062 0.00142
S29 0.00025 0.00090 0.00100
S30 -0.00096 0.00031 -0.00210
S31 0.00177 -0.00283 -0.00072
S32 -0.00075 0.00177 0.00110
S33 -0.00142 0.00011 -0.00228
S34 -0.00023 0.00009 0.00056
S35 0.00067 0.00045 -0.00126
S36 0.00178 -0.00019 0.00260
K1 0.00000 -0.00052 0.00125
K2 0.00080 -0.00085 -0.00008
K3 0.00404 -0.00744 -0.01548
K4 0.00000 0.00157 0.00066
As1 0.00088 -0.00228 -0.00186
As2 -0.00029 -0.00196 -0.00044
As3 -0.00083 0.00288 0.00054
As4 0.00050 -0.00210 0.00143
As5 -0.00007 0.00214 -0.00036
As6 0.00004 0.00168 -0.00049
As7 -0.00134 0.00071 -0.00194
As8 -0.00040 0.00304 -0.00099
As9 -0.00020 -0.00021 0.00491
As10 0.00028 -0.00091 -0.00007
As11 -0.00016 -0.00108 -0.00078
As12 -0.00067 -0.00029 0.00133
Rb1 0.00023 0.00001 -0.00006
Rb2 -0.00101 -0.00003 0.00078
Rb3 0.00052 0.00088 -0.00069
Rb4 -0.00041 -0.00023 0.00159
Ag1 0.00128 -0.00010 0.00114
Ag2 -0.00234 0.00110 -0.00021
Hg1 -0.00048 -0.00105 0.00149
Hg2 -0.00080 0.00046 0.00008

K3 moved by 0.00086 0.00091 -0.01495
S1 0.00101 0.00211 0.00291
S2 0.00022 -0.00070 -0.00253
S3 0.00083 0.00162 0.00001
S4 0.00203 0.00078 -0.00118
S5 0.00061 -0.00444 -0.00234
S6 -0.00148 0.00192 -0.00100
S7 0.00011 0.00094 -0.00161
S8 -0.00065 -0.00070 0.00240
S9 -0.00243 0.00071 -0.00358
S10 0.00077 0.00270 -0.00145
S11 -0.00045 -0.00103 -0.00123
S12 -0.00165 -0.00052 0.00234
S13 0.00059 0.00041 0.00132
S14 -0.00059 -0.00185 -0.00264
S15 0.00165 -0.00077 0.00347
S16 -0.00024 0.00036 0.00126
S17 0.00076 -0.00010 0.00150
S18 -0.00010 -0.00039 0.00291
S19 -0.00041 0.00097 -0.00101
S20 0.00174 -0.00041 0.00019
S21 -0.00021 -0.00159 -0.00089
S22 -0.00044 0.00008 0.00071
S23 0.00013 -0.00108 -0.00237
S24 0.00223 0.00092 0.00024
S25 0.00045 0.00052 0.00227
S26 0.00056 -0.00578 -0.00575
S27 -0.00089 0.00122 -0.00042
S28 -0.00062 0.00074 0.00222
S29 0.00193 0.00125 -0.00154
S30 -0.00126 -0.00096 0.00003
S31 0.00194 -0.00217 -0.00182
S32 0.00015 0.00074 0.00112
S33 -0.00140 0.00048 -0.00197
S34 0.00023 0.00109 0.00103
S35 -0.00027 0.00049 -0.00191
S36 -0.00352 -0.00026 -0.00288
K1 0.00003 -0.00006 -0.00006
K2 0.00068 -0.00040 -0.00134
K3 -0.00215 0.00686 0.01701
K4 0.00030 0.00022 0.00201
As1 0.00038 0.00091 0.00416
As2 0.00005 -0.00365 -0.00147
As3 0.00107 -0.00236 -0.00261
As4 0.00005 -0.00165 -0.00030
As5 -0.00006 0.00178 0.00093
As6 0.00007 0.00192 -0.00127
As7 -0.00137 0.00039 -0.00170
As8 -0.00047 0.00139 -0.00203
As9 -0.00037 -0.00155 -0.00160
As10 0.00144 0.00082 -0.00188
As11 -0.00060 -0.00134 -0.00044
As12 -0.00084 -0.00108 -0.00056
Rb1 0.00013 0.00032 0.00135
Rb2 -0.00099 -0.00033 -0.00014
Rb3 0.00038 0.00029 0.00048
Rb4 -0.00034 -0.00026 -0.00034
Ag1 0.00127 -0.00041 0.00012
Ag2 0.00105 -0.00122 0.00182
Hg1 -0.00020 0.00045 0.00026
Hg2 -0.00088 0.00167 -0.00021

K4 moved by 0.01500 -0.00004 -0.00003
S1 0.00101 0.00214 0.00213
S2 0.00036 -0.00079 -0.00037
S3 0.00092 0.00199 0.00005
S4 0.00212 0.00140 -0.00101
S5 0.00008 -0.00021 0.00085
S6 -0.00156 0.00164 -0.00172
S7 0.00033 0.00075 -0.00163
S8 -0.00047 -0.00097 0.00195
S9 -0.00168 -0.00012 -0.00155
S10 0.00080 0.00234 -0.00152
S11 -0.00043 -0.00119 -0.00122
S12 -0.00162 -0.00045 0.00224
S13 0.00020 0.00055 0.00027
S14 0.00023 -0.00197 -0.00177
S15 0.00027 -0.00158 0.00271
S16 -0.00027 0.00051 0.00118
S17 0.00070 0.00013 0.00148
S18 0.00020 -0.00052 0.00246
S19 -0.00021 0.00056 -0.00125
S20 0.00167 -0.00039 0.00015
S21 -0.00028 -0.00168 -0.00082
S22 -0.00003 0.00049 0.00014
S23 0.00405 -0.00284 -0.00756
S24 0.00703 -0.00204 0.00910
S25 0.00049 0.00057 0.00075
S26 0.00583 -0.00253 -0.00066
S27 -0.00052 0.00137 0.00013
S28 -0.00129 -0.00025 0.00188
S29 0.00180 0.00010 -0.00094
S30 -0.00114 -0.00031 -0.00113
S31 0.00213 -0.00238 -0.00098
S32 0.00062 0.00171 -0.00048
S33 -0.00020 0.00135 -0.00043
S34 -0.00001 0.00059 0.00078
S35 0.00027 0.00058 -0.00170
S36 -0.00085 -0.00029 -0.00024
K1 0.00001 -0.00032 0.00059
K2 0.00065 -0.00063 -0.00072
K3 0.00202 -0.00037 0.00060
K4 -0.02210 0.00466 -0.00384
As1 0.00040 -0.00069 0.00119
As2 -0.00015 -0.00283 -0.00096
As3 0.00007 0.00029 -0.00107
As4 0.00035 -0.00193 0.00056
As5 -0.00017 0.00203 -0.00006
As6 -0.00051 0.00194 -0.00096
As7 -0.00137 0.00053 -0.00156
As8 0.00071 0.00224 -0.00162
As9 0.00122 -0.00096 0.00292
As10 0.00089 -0.00005 -0.00095
As11 -0.00284 -0.00089 -0.00065
As12 -0.00149 -0.00097 0.00056
Rb1 0.00020 0.00014 0.00065
Rb2 -0.00101 -0.00010 0.00033
Rb3 0.00295 0.00067 -0.00021
Rb4 -0.00037 -0.00028 0.00064
Ag1 0.00128 -0.00026 0.00063
Ag2 -0.00064 -0.00020 0.00086
Hg1 -0.00011 -0.00034 0.00098
Hg2 -0.00053 0.00009 0.00081

K4 moved by -0.01500 0.00004 0.00003
S1 0.00105 0.00212 0.00209
S2 0.00033 -0.00086 -0.00038
S3 0.00074 0.00171 -0.00021
S4 0.00126 0.00078 -0.00013
S5 -0.00009 -0.00034 0.00079
S6 -0.00157 0.00163 -0.00170
S7 0.00031 0.00071 -0.00173
S8 -0.00066 -0.00100 0.00187
S9 -0.00187 0.00031 -0.00207
S10 0.00083 0.00225 -0.00149
S11 -0.00044 -0.00123 -0.00130
S12 -0.00168 -0.00041 0.00233
S13 0.00106 0.00043 0.00039
S14 -0.00132 -0.00196 -0.00234
S15 0.00252 -0.00120 0.00321
S16 -0.00022 0.00059 0.00129
S17 0.00078 -0.00015 0.00199
S18 -0.00011 -0.00005 0.00219
S19 -0.00029 0.00055 -0.00117
S20 0.00166 -0.00033 0.00017
S21 -0.00029 -0.00158 -0.00092
S22 -0.00065 -0.00003 0.00108
S23 -0.00360 0.00038 0.00266
S24 -0.00633 -0.00197 -0.00763
S25 0.00036 0.00039 0.00093
S26 -0.00676 0.00105 -0.00230
S27 -0.00069 0.00173 -0.00032
S28 0.00023 0.00039 0.00178
S29 0.00047 0.00202 0.00036
S30 -0.00109 -0.00035 -0.00093
S31 0.00155 -0.00260 -0.00154
S32 -0.00121 0.00078 0.00273
S33 -0.00260 -0.00081 -0.00386
S34 0.00000 0.00057 0.00080
S35 0.00012 0.00035 -0.00145
S36 -0.00098 -0.00014 -0.00024
K1 0.00002 -0.00026 0.00060
K2 0.00082 -0.00061 -0.00071
K3 -0.00017 -0.00023 0.00078
K4 0.02284 -0.00283 0.00648
As1 0.00085 -0.00070 0.00110
As2 -0.00009 -0.00279 -0.00095
As3 0.00018 0.00018 -0.00099
As4 0.00020 -0.00181 0.00058
As5 0.00004 0.00189 0.00065
As6 0.00063 0.00165 -0.00081
As7 -0.00134 0.00056 -0.00207
As8 -0.00159 0.00219 -0.00140
As9 -0.00183 -0.00077 0.00035
As10 0.00084 -0.00003 -0.00101
As11 0.00209 -0.00153 -0.00057
As12 -0.00003 -0.00043 0.00025
Rb1 0.00016 0.00020 0.00063
Rb2 -0.00099 -0.00026 0.00031
Rb3 -0.00204 0.00046 0.00000
Rb4 -0.00038 -0.00020 0.00060
Ag1 0.00127 -0.00026 0.00063
Ag2 -0.00066 0.00009 0.00076
Hg1 -0.00056 -0.00026 0.00078
Hg2 -0.00114 0.00203 -0.00093

K4 moved by -0.00301 0.01469 0.00002
S1 0.00101 0.00166 0.00169
S2 0.00031 -0.00134 -0.00063
S3 0.00073 0.00084 -0.00022
S4 0.00140 0.00047 -0.00048
S5 -0.00012 -0.00054 0.00048
S6 -0.00162 0.00156 -0.00178
S7 0.00022 0.00082 -0.00195
S8 -0.00049 -0.00096 0.00200
S9 -0.00155 -0.00070 -0.00150
S10 0.00082 0.00210 -0.00156
S11 -0.00062 -0.00151 -0.00128
S12 -0.00168 -0.00038 0.00230
S13 0.00061 0.00058 -0.00010
S14 -0.00096 0.00162 -0.00534
S15 0.00189 -0.00058 0.00297
S16 -0.00026 -0.00039 0.00103
S17 0.00071 0.00012 0.00214
S18 0.00005 -0.00011 0.00211
S19 -0.00020 0.00035 -0.00129
S20 0.00167 -0.00039 0.00015
S21 0.00002 -0.00215 -0.00103
S22 -0.00035 0.00046 0.00054
S23 -0.00228 -0.00035 0.00113
S24 -0.00144 -0.00109 -0.00032
S25 0.00030 -0.00013 0.00252
S26 -0.00300 0.00121 -0.00019
S27 -0.00024 0.00076 0.00004
S28 -0.00104 0.00061 0.00174
S29 -0.00023 0.00797 0.00272
S30 -0.00110 0.00002 -0.00113
S31 0.00160 -0.00172 -0.00114
S32 0.00022 0.00094 0.00162
S33 -0.00039 0.00048 -0.00130
S34 0.00006 0.00061 0.00067
S35 0.00005 -0.00014 -0.00150
S36 -0.00096 -0.00014 -0.00023
K1 0.00007 0.00034 0.00044
K2 0.00075 -0.00098 -0.00073
K3 0.00060 -0.00018 0.00137
K4 0.00830 -0.01660 -0.00140
As1 0.00050 0.00051 0.00133
As2 -0.00017 -0.00254 -0.00078
As3 0.00011 0.00030 -0.00077
As4 0.00020 -0.00046 0.00037
As5 0.00012 0.00461 0.00456
As6 0.00015 0.00154 -0.00097
As7 -0.00133 0.00079 -0.00202
As8 -0.00033 0.00234 -0.00114
As9 -0.00075 -0.00194 -0.00148
As10 0.00094 -0.00039 -0.00092
As11 0.00059 -0.00454 0.00104
As12 -0.00085 0.00426 -0.00510
Rb1 0.00014 0.00095 0.00037
Rb2 -0.00100 -0.00015 0.00060
Rb3 0.00016 0.00143 -0.00030
Rb4 -0.00037 -0.00028 0.00047
Ag1 0.00126 -0.00021 0.00079
Ag2 -0.00040 0.00071 0.00094
Hg1 -0.00039 -0.00069 0.00110
Hg2 -0.00142 0.00067 -0.00069

K4 moved by 0.00301 -0.01469 -0.00002
S1 0.00105 0.00261 0.00254
S2 0.00038 -0.00031 -0.00012
S3 0.00094 0.00286 0.00006
S4 0.00199 0.00171 -0.00067
S5 0.00011 -0.00001 0.00115
S6 -0.00152 0.00171 -0.00164
S7 0.00042 0.00064 -0.00142
S8 -0.00064 -0.00101 0.00182
S9 -0.00201 0.00088 -0.00211
S10 0.00081 0.00249 -0.00145
S11 -0.00024 -0.00091 -0.00125
S12 -0.00161 -0.00048 0.00226
S13 0.00064 0.00039 0.00076
S14 -0.00012 -0.00599 0.00131
S15 0.00089 -0.00221 0.00295
S16 -0.00023 0.00149 0.00144
S17 0.00078 -0.00014 0.00132
S18 0.00004 -0.00046 0.00254
S19 -0.00029 0.00076 -0.00113
S20 0.00166 -0.00032 0.00017
S21 -0.00059 -0.00111 -0.00070
S22 -0.00034 0.00000 0.00067
S23 0.00269 -0.00203 -0.00592
S24 0.00198 -0.00289 0.00142
S25 0.00055 0.00109 -0.00082
S26 0.00267 -0.00284 -0.00273
S27 -0.00097 0.00235 -0.00024
S28 -0.00003 -0.00049 0.00191
S29 0.00247 -0.00554 -0.00299
S30 -0.00113 -0.00068 -0.00094
S31 0.00209 -0.00327 -0.00138
S32 -0.00079 0.00156 0.00056
S33 -0.00242 0.00012 -0.00295
S34 -0.00007 0.00055 0.00091
S35 0.00034 0.00106 -0.00165
S36 -0.00087 -0.00029 -0.00025
K1 -0.00004 -0.00092 0.00075
K2 0.00072 -0.00027 -0.00069
K3 0.00124 -0.00044 0.00001
K4 -0.00792 0.01848 0.00401
As1 0.00075 -0.00189 0.00096
As2 -0.00006 -0.00308 -0.00113
As3 0.00014 0.00016 -0.00128
As4 0.00035 -0.00329 0.00076
As5 -0.00025 -0.00072 -0.00401
As6 -0.00003 0.00206 -0.00080
As7 -0.00137 0.00031 -0.00161
As8 -0.00054 0.00211 -0.00188
As9 0.00018 0.00021 0.00482
As10 0.00079 0.00031 -0.00103
As11 -0.00135 0.00210 -0.00224
As12 -0.00066 -0.00553 0.00573
Rb1 0.00022 -0.00062 0.00092
Rb2 -0.00100 -0.00021 0.00004
Rb3 0.00076 -0.00027 0.00009
Rb4 -0.00038 -0.00021 0.00078
Ag1 0.00129 -0.00030 0.00046
Ag2 -0.00091 -0.00082 0.00069
Hg1 -0.00029 0.00009 0.00066
Hg2 -0.00026 0.00146 0.00058

K4 moved by -0.00086 -0.00091 0.01495
S1 0.00105 0.00222 0.00168
S2 0.00033 -0.00089 0.00081
S3 0.00089 0.00225 -0.00011
S4 0.00236 0.00205 -0.00124
S5 -0.00001 -0.00052 0.00086
S6 -0.00159 0.00163 -0.00223
S7 0.00020 0.00066 -0.00207
S8 -0.00055 -0.00110 0.00201
S9 -0.00213 0.00037 -0.00177
S10 0.00083 0.00231 -0.00151
S11 -0.00052 -0.00152 -0.00090
S12 -0.00163 -0.00039 0.00220
S13 0.00057 0.00019 -0.00163
S14 -0.00044 -0.00379 0.00039
S15 0.00244 -0.00184 0.00348
S16 -0.00033 0.00095 0.00133
S17 0.00077 0.00071 0.00132
S18 0.00054 0.00026 0.00078
S19 -0.00023 0.00035 -0.00133
S20 0.00161 -0.00022 0.00012
S21 -0.00016 -0.00193 -0.00052
S22 -0.00052 0.00060 -0.00067
S23 -0.00432 0.00189 0.00349
S24 0.00902 -0.00129 0.01169
S25 0.00055 0.00127 -0.00046
S26 -0.00017 -0.00103 0.00067
S27 -0.00137 0.00290 -0.00083
S28 -0.00194 -0.00044 0.00274
S29 0.00056 0.00407 0.00343
S30 -0.00112 -0.00044 -0.00207
S31 0.00180 -0.00259 -0.00111
S32 -0.00275 0.00101 0.00256
S33 0.00106 0.00160 -0.00100
S34 -0.00002 0.00042 0.00057
S35 0.00051 0.00063 -0.00148
S36 -0.00085 -0.00034 -0.00033
K1 -0.00001 -0.00058 0.00095
K2 0.00079 -0.00062 0.00024
K3 0.00082 0.00031 0.00000
K4 -0.00425 -0.00215 -0.03158
As1 0.00064 -0.00158 0.00037
As2 -0.00024 -0.00274 -0.00066
As3 0.00010 0.00049 -0.00125
As4 0.00043 -0.00228 0.00126
As5 -0.00026 0.00320 -0.00174
As6 0.00056 0.00064 -0.00015
As7 -0.00136 0.00038 -0.00122
As8 -0.00038 0.00385 -0.00125
As9 0.00003 -0.00261 0.00099
As10 0.00087 0.00004 -0.00005
As11 -0.00033 0.00120 0.00341
As12 -0.00051 -0.00649 0.00570
Rb1 0.00016 0.00010 0.00025
Rb2 -0.00101 0.00001 0.00079
Rb3 0.00039 0.00052 -0.00157
Rb4 -0.00037 -0.00036 0.00135
Ag1 0.00128 -0.00020 0.00092
Ag2 -0.00044 0.00094 0.00060
Hg1 -0.00055 -0.00107 0.00266
Hg2 -0.00081 -0.00100 0.00113

K4 moved by 0.00086 0.00091 -0.01495
S1 0.00100 0.00204 0.00254
S2 0.00036 -0.00077 -0.00156
S3 0.00077 0.00144 -0.00004
S4 0.00101 0.00012 0.00011
S5 0.00000 -0.00004 0.00078
S6 -0.00154 0.00164 -0.00119
S7 0.00043 0.00079 -0.00130
S8 -0.00058 -0.00086 0.00181
S9 -0.00142 -0.00018 -0.00185
S10 0.00080 0.00229 -0.00149
S11 -0.00034 -0.00090 -0.00162
S12 -0.00167 -0.00047 0.00237
S13 0.00069 0.00079 0.00229
S14 -0.00064 -0.00018 -0.00450
S15 0.00035 -0.00095 0.00242
S16 -0.00016 0.00015 0.00115
S17 0.00072 -0.00073 0.00215
S18 -0.00044 -0.00083 0.00386
S19 -0.00027 0.00076 -0.00108
S20 0.00171 -0.00050 0.00019
S21 -0.00041 -0.00133 -0.00122
S22 -0.00017 -0.00014 0.00188
S23 0.00490 -0.00441 -0.00848
S24 -0.00805 -0.00268 -0.01006
S25 0.00030 -0.00030 0.00214
S26 -0.00008 -0.00057 -0.00360
S27 0.00017 0.00019 0.00065
S28 0.00088 0.00057 0.00090
S29 0.00170 -0.00178 -0.00386
S30 -0.00111 -0.00022 0.00000
S31 0.00190 -0.00239 -0.00141
S32 0.00207 0.00145 -0.00025
S33 -0.00392 -0.00107 -0.00331
S34 0.00002 0.00074 0.00100
S35 -0.00012 0.00030 -0.00167
S36 -0.00099 -0.00010 -0.00015
K1 0.00003 0.00000 0.00024
K2 0.00068 -0.00062 -0.00166
K3 0.00103 -0.00093 0.00135
K4 0.00404 0.00375 0.03388
As1 0.00062 0.00020 0.00192
As2 0.00001 -0.00288 -0.00125
As3 0.00015 -0.00002 -0.00080
As4 0.00011 -0.00146 -0.00013
As5 0.00013 0.00073 0.00234
As6 -0.00043 0.00294 -0.00162
As7 -0.00134 0.00072 -0.00241
As8 -0.00050 0.00059 -0.00177
As9 -0.00060 0.00091 0.00237
As10 0.00086 -0.00012 -0.00190
As11 -0.00039 -0.00355 -0.00449
As12 -0.00101 0.00528 -0.00505
Rb1 0.00020 0.00023 0.00103
Rb2 -0.00099 -0.00037 -0.00014
Rb3 0.00051 0.00065 0.00135
Rb4 -0.00039 -0.00012 -0.00010
Ag1 0.00127 -0.00032 0.00034
Ag2 -0.00087 -0.00105 0.00102
Hg1 -0.00012 0.00047 -0.00090
Hg2 -0.00087 0.00311 -0.00124

As1 moved by 0.01500 -0.00004 -0.00003
S1 0.00055 0.00224 0.00197
S2 0.02447 -0.00075 -0.00087
S3 0.00082 0.00332 -0.00136
S4 0.00215 0.00645 -0.00618
S5 0.00055 -0.00038 0.00183
S6 -0.00161 0.00162 -0.00191
S7 0.00026 0.00073 -0.00171
S8 -0.00050 -0.00108 0.00190
S9 0.04580 -0.04585 0.02124
S10 0.00073 0.00237 -0.00094
S11 -0.00095 -0.00191 -0.00108
S12 -0.00208 -0.00088 0.00239
S13 0.00067 0.00056 0.00034
S14 -0.00066 -0.00180 -0.00196
S15 0.00138 -0.00135 0.00295
S16 -0.00051 0.00004 0.00201
S17 0.00074 -0.00004 0.00165
S18 0.00006 -0.00027 0.00227
S19 -0.00028 0.00049 -0.00126
S20 0.00172 -0.00053 -0.00003
S21 -0.00068 -0.00090 -0.00142
S22 -0.00032 0.00023 0.00053
S23 0.00030 -0.00145 -0.00244
S24 0.00030 -0.00198 0.00059
S25 0.00427 -0.00026 0.00061
S26 -0.00048 -0.00061 -0.00137
S27 -0.00230 -0.00320 0.00803
S28 -0.00045 0.00026 0.00184
S29 0.00134 0.00177 -0.00094
S30 -0.00106 -0.00037 -0.00102
S31 0.00182 -0.00246 -0.00129
S32 -0.00030 0.00138 0.00095
S33 -0.00161 0.00064 -0.00224
S34 0.00005 0.00037 0.00083
S35 0.07587 0.04506 -0.03188
S36 -0.00100 -0.00017 -0.00010
K1 -0.00148 -0.00013 0.00048
K2 0.00083 -0.00058 -0.00071
K3 0.00231 -0.00021 0.00102
K4 -0.00007 0.00072 0.00133
As1 -0.14267 -0.00082 0.00588
As2 0.00015 -0.00267 -0.00073
As3 0.00045 0.00030 -0.00139
As4 0.00185 -0.00261 0.00068
As5 0.00170 0.00133 0.00022
As6 0.00007 0.00180 -0.00086
As7 -0.00100 0.00081 -0.00145
As8 -0.00052 0.00205 -0.00141
As9 -0.00006 -0.00150 0.00150
As10 0.00087 0.00004 -0.00096
As11 0.00026 -0.00155 0.00006
As12 -0.01268 0.00198 0.00080
Rb1 0.00193 -0.00021 -0.00026
Rb2 -0.00102 -0.00027 0.00037
Rb3 0.00037 0.00051 -0.00011
Rb4 0.00061 0.00003 0.00064
Ag1 0.00125 -0.00028 0.00066
Ag2 -0.00102 -0.00074 0.00147
Hg1 -0.00034 -0.00032 0.00087
Hg2 -0.00091 0.00107 -0.00002

As1 moved by -0.01500 0.00004 0.00003
S1 0.00151 0.00202 0.00226
S2 -0.02388 -0.00148 -0.00075
S3 0.00085 0.00039 0.00121
S4 0.00132 -0.00432 0.00491
S5 -0.00055 -0.00018 -0.00018
S6 -0.00153 0.00164 -0.00150
S7 0.00037 0.00071 -0.00166
S8 -0.00064 -0.00088 0.00191
S9 -0.04749 0.04347 -0.02436
S10 0.00090 0.00223 -0.00206
S11 0.00010 -0.00052 -0.00146
S12 -0.00122 0.00002 0.00218
S13 0.00058 0.00041 0.00032
S14 -0.00042 -0.00216 -0.00213
S15 0.00138 -0.00142 0.00296
S16 0.00001 0.00107 0.00046
S17 0.00074 0.00002 0.00183
S18 0.00003 -0.00029 0.00238
S19 -0.00022 0.00062 -0.00115
S20 0.00160 -0.00019 0.00034
S21 0.00008 -0.00236 -0.00031
S22 -0.00036 0.00023 0.00069
S23 0.00009 -0.00096 -0.00230
S24 0.00028 -0.00202 0.00058
S25 -0.00343 0.00125 0.00111
S26 0.00019 -0.00100 -0.00154
S27 0.00090 0.00623 -0.00842
S28 -0.00061 -0.00013 0.00181
S29 0.00093 0.00040 0.00038
S30 -0.00117 -0.00029 -0.00105
S31 0.00187 -0.00254 -0.00124
S32 -0.00029 0.00113 0.00126
S33 -0.00120 -0.00006 -0.00200
S34 -0.00005 0.00079 0.00074
S35 -0.07976 -0.04739 0.02938
S36 -0.00083 -0.00026 -0.00038
K1 0.00150 -0.00044 0.00077
K2 0.00064 -0.00067 -0.00072
K3 -0.00047 -0.00040 0.00033
K4 0.00038 0.00107 0.00134
As1 0.14655 0.00570 -0.00356
As2 -0.00039 -0.00295 -0.00120
As3 -0.00019 0.00017 -0.00067
As4 -0.00131 -0.00111 0.00045
As5 -0.00183 0.00261 0.00033
As6 0.00004 0.00180 -0.00092
As7 -0.00170 0.00028 -0.00219
As8 -0.00035 0.00239 -0.00160
As9 -0.00051 -0.00020 0.00182
As10 0.00086 -0.00012 -0.00099
As11 -0.00102 -0.00087 -0.00125
As12 0.01122 -0.00330 -0.00001
Rb1 -0.00158 0.00057 0.00157
Rb2 -0.00098 -0.00009 0.00028
Rb3 0.00053 0.00065 -0.00010
Rb4 -0.00137 -0.00052 0.00060
Ag1 0.00130 -0.00023 0.00060
Ag2 -0.00032 0.00072 0.00009
Hg1 -0.00034 -0.00028 0.00089
Hg2 -0.00077 0.00104 -0.00010

As1 moved by -0.00301 0.01469 0.00002
S1 0.00115 0.00339 0.00215
S2 -0.00428 0.03436 0.04152
S3 0.00011 0.00262 -0.00127
S4 0.00238 -0.00100 0.01298
S5 -0.00136 0.00072 -0.00227
S6 -0.00157 0.00172 -0.00237
S7 0.00037 0.00137 -0.00233
S8 -0.00047 -0.00119 0.00271
S9 -0.05299 0.07064 -0.03664
S10 0.00088 0.00237 -0.00141
S11 -0.00080 -0.00123 -0.00123
S12 -0.00153 -0.00084 0.00277
S13 0.00061 0.00013 0.00007
S14 -0.00050 -0.00273 -0.00321
S15 0.00161 -0.00188 0.00303
S16 0.00090 0.00103 0.00084
S17 0.00075 0.00010 0.00143
S18 0.00007 -0.00053 0.00205
S19 -0.00025 0.00034 -0.00141
S20 0.00164 -0.00039 -0.00002
S21 0.00022 -0.00125 -0.00084
S22 -0.00039 -0.00003 0.00039
S23 0.00004 -0.00175 -0.00197
S24 0.00014 -0.00208 0.00053
S25 -0.00093 -0.00075 -0.00430
S26 -0.00026 -0.00181 -0.00144
S27 -0.00168 0.00345 0.00824
S28 -0.00069 -0.00035 0.00191
S29 0.00092 0.00105 -0.00018
S30 -0.00115 -0.00057 -0.00180
S31 0.00188 -0.00257 -0.00133
S32 -0.00027 0.00126 0.00109
S33 -0.00078 -0.00072 -0.00189
S34 -0.00009 0.00136 0.00061
S35 0.03144 0.03598 -0.02034
S36 -0.00086 -0.00029 -0.00072
K1 0.00027 -0.00323 0.00026
K2 0.00068 -0.00001 0.00014
K3 0.00049 0.00028 -0.00095
K4 0.00021 0.00214 0.00053
As1 0.02446 -0.14289 -0.00344
As2 -0.00001 -0.00276 -0.00022
As3 -0.00104 -0.00078 0.00062
As4 0.00032 -0.00551 0.00158
As5 -0.00108 0.00395 0.00223
As6 0.00008 0.00203 -0.00073
As7 -0.00141 0.00051 -0.00194
As8 -0.00053 0.00310 -0.00166
As9 -0.00055 0.00089 0.00208
As10 0.00087 -0.00047 -0.00079
As11 -0.00080 -0.00105 0.00003
As12 0.00372 0.00526 0.00215
Rb1 -0.00053 -0.00041 0.00074
Rb2 -0.00105 0.00005 0.00021
Rb3 0.00047 0.00161 -0.00023
Rb4 -0.00060 -0.00032 0.00226
Ag1 0.00135 -0.00028 0.00081
Ag2 0.00174 -0.00365 -0.00044
Hg1 -0.00037 0.00010 0.00132
Hg2 -0.00094 0.00152 0.00010

As1 moved by 0.00301 -0.01469 -0.00002
S1 0.00091 0.00088 0.00208
S2 0.00515 -0.03649 -0.04221
S3 0.00155 0.00108 0.00111
S4 0.00117 0.00292 -0.01425
S5 0.00134 -0.00126 0.00389
S6 -0.00156 0.00155 -0.00106
S7 0.00026 0.00008 -0.00105
S8 -0.00066 -0.00078 0.00112
S9 0.05339 -0.07438 0.03366
S10 0.00074 0.00222 -0.00159
S11 -0.00006 -0.00118 -0.00130
S12 -0.00177 -0.00002 0.00179
S13 0.00064 0.00085 0.00059
S14 -0.00058 -0.00123 -0.00091
S15 0.00116 -0.00090 0.00289
S16 -0.00137 0.00007 0.00165
S17 0.00074 -0.00013 0.00203
S18 0.00002 -0.00003 0.00259
S19 -0.00025 0.00077 -0.00100
S20 0.00169 -0.00033 0.00034
S21 -0.00078 -0.00199 -0.00091
S22 -0.00030 0.00049 0.00082
S23 0.00035 -0.00067 -0.00276
S24 0.00045 -0.00193 0.00064
S25 0.00181 0.00170 0.00597
S26 -0.00003 0.00018 -0.00147
S27 0.00039 -0.00044 -0.00841
S28 -0.00037 0.00047 0.00173
S29 0.00134 0.00110 -0.00039
S30 -0.00108 -0.00009 -0.00027
S31 0.00182 -0.00242 -0.00120
S32 -0.00031 0.00126 0.00111
S33 -0.00203 0.00129 -0.00236
S34 0.00009 -0.00019 0.00097
S35 -0.03192 -0.03529 0.01724
S36 -0.00098 -0.00014 0.00024
K1 -0.00025 0.00262 0.00101
K2 0.00079 -0.00123 -0.00155
K3 0.00137 -0.00089 0.00228
K4 0.00010 -0.00034 0.00213
As1 -0.02647 0.14644 0.00509
As2 -0.00023 -0.00286 -0.00169
As3 0.00129 0.00124 -0.00266
As4 0.00021 0.00171 -0.00043
As5 0.00090 0.00002 -0.00163
As6 0.00004 0.00156 -0.00104
As7 -0.00129 0.00058 -0.00169
As8 -0.00034 0.00135 -0.00135
As9 -0.00002 -0.00259 0.00125
As10 0.00086 0.00038 -0.00116
As11 0.00005 -0.00137 -0.00121
As12 -0.00531 -0.00658 -0.00140
Rb1 0.00088 0.00071 0.00054
Rb2 -0.00095 -0.00041 0.00043
Rb3 0.00044 -0.00044 0.00001
Rb4 -0.00015 -0.00017 -0.00100
Ag1 0.00120 -0.00024 0.00045
Ag2 -0.00303 0.00358 0.00206
Hg1 -0.00031 -0.00070 0.00044
Hg2 -0.00074 0.00060 -0.00021

As1 moved by -0.00086 -0.00091 0.01495
S1 0.00113 0.00199 0.00029
S2 -0.00193 0.03838 0.19903
S3 0.00089 0.00156 0.00106
S4 -0.00710 0.01665 0.01099
S5 0.00020 0.00080 -0.00209
S6 -0.00160 0.00197 -0.00326
S7 0.00045 0.00169 -0.00268
S8 -0.00064 -0.00167 0.00324
S9 0.02647 -0.03661 0.01766
S10 0.00100 0.00210 -0.00198
S11 -0.00008 -0.00162 -0.00132
S12 -0.00106 0.00131 0.00480
S13 0.00068 0.00082 -0.00078
S14 -0.00036 -0.00216 0.00081
S15 0.00133 -0.00130 0.00273
S16 -0.00001 0.00092 0.00196
S17 0.00105 -0.00116 0.00138
S18 0.00014 -0.00029 0.00155
S19 -0.00030 0.00013 -0.00127
S20 0.00164 -0.00034 -0.00034
S21 -0.00226 -0.00002 -0.00041
S22 -0.00011 -0.00002 -0.00011
S23 0.00028 -0.00132 -0.00243
S24 0.00006 -0.00212 0.00074
S25 0.00014 -0.00030 -0.00076
S26 0.00008 -0.00188 -0.00185
S27 0.01298 0.01524 0.01055
S28 -0.00045 0.00007 0.00165
S29 0.00066 0.00262 -0.00074
S30 -0.00115 0.00001 -0.00173
S31 0.00188 -0.00229 -0.00144
S32 -0.00021 0.00152 0.00099
S33 -0.00172 0.00038 -0.00223
S34 -0.00020 0.00130 0.00059
S35 -0.04485 -0.03255 0.02088
S36 -0.00081 -0.00028 -0.00074
K1 0.00006 0.00029 0.00670
K2 0.00071 -0.00066 -0.00007
K3 0.00093 0.00044 -0.00222
K4 0.00021 0.00104 0.00061
As1 0.01321 0.00321 -0.27567
As2 -0.00039 -0.00328 0.00026
As3 -0.00070 -0.00053 0.00070
As4 0.00031 -0.00133 0.00287
As5 0.00048 0.00052 -0.00331
As6 -0.00004 0.00189 -0.00049
As7 -0.00091 0.00066 -0.00112
As8 -0.00033 0.00228 -0.00051
As9 -0.00016 -0.00071 0.00246
As10 0.00100 -0.00067 -0.00084
As11 0.00022 -0.00179 0.00082
As12 0.00005 -0.00070 0.00172
Rb1 -0.00024 0.00149 -0.00074
Rb2 -0.00099 -0.00032 0.00128
Rb3 0.00055 0.00090 -0.00109
Rb4 -0.00045 0.00006 0.00118
Ag1 0.00126 -0.00007 0.00140
Ag2 0.00091 -0.00769 0.00932
Hg1 -0.00048 -0.00073 0.00194
Hg2 -0.00144 0.00218 0.00007

As1 moved by 0.00086 0.00091 -0.01495
S1 0.00092 0.00229 0.00392
S2 0.00293 -0.03578 -0.18649
S3 0.00076 0.00215 -0.00123
S4 0.01041 -0.01462 -0.01219
S5 -0.00023 -0.00134 0.00366
S6 -0.00154 0.00130 -0.00018
S7 0.00018 -0.00022 -0.00071
S8 -0.00049 -0.00031 0.00060
S9 -0.02997 0.03702 -0.02138
S10 0.00064 0.00249 -0.00102
S11 -0.00078 -0.00080 -0.00116
S12 -0.00223 -0.00216 -0.00024
S13 0.00057 0.00015 0.00143
S14 -0.00073 -0.00180 -0.00489
S15 0.00144 -0.00148 0.00319
S16 -0.00049 0.00019 0.00049
S17 0.00044 0.00110 0.00207
S18 -0.00005 -0.00028 0.00309
S19 -0.00020 0.00097 -0.00114
S20 0.00169 -0.00037 0.00065
S21 0.00174 -0.00329 -0.00131
S22 -0.00058 0.00048 0.00132
S23 0.00011 -0.00110 -0.00230
S24 0.00053 -0.00188 0.00042
S25 0.00071 0.00124 0.00237
S26 -0.00037 0.00026 -0.00106
S27 -0.01416 -0.01227 -0.01080
S28 -0.00061 0.00005 0.00199
S29 0.00160 -0.00046 0.00018
S30 -0.00108 -0.00067 -0.00036
S31 0.00181 -0.00271 -0.00108
S32 -0.00038 0.00099 0.00121
S33 -0.00109 0.00019 -0.00201
S34 0.00019 -0.00013 0.00098
S35 0.04519 0.03362 -0.02413
S36 -0.00103 -0.00015 0.00025
K1 -0.00004 -0.00092 -0.00567
K2 0.00076 -0.00058 -0.00133
K3 0.00093 -0.00105 0.00354
K4 0.00010 0.00077 0.00204
As1 -0.01223 -0.00882 0.26521
As2 0.00014 -0.00235 -0.00216
As3 0.00095 0.00098 -0.00271
As4 0.00026 -0.00248 -0.00172
As5 -0.00063 0.00341 0.00386
As6 0.00016 0.00171 -0.00128
As7 -0.00180 0.00044 -0.00251
As8 -0.00054 0.00218 -0.00249
As9 -0.00042 -0.00098 0.00086
As10 0.00073 0.00058 -0.00111
As11 -0.00098 -0.00064 -0.00198
As12 -0.00155 -0.00059 -0.00094
Rb1 0.00060 -0.00116 0.00197
Rb2 -0.00101 -0.00004 -0.00063
Rb3 0.00035 0.00027 0.00086
Rb4 -0.00030 -0.00055 0.00010
Ag1 0.00129 -0.00044 -0.00014
Ag2 -0.00219 0.00751 -0.00757
Hg1 -0.00020 0.00014 -0.00016
Hg2 -0.00025 -0.00005 -0.00018

As2 moved by 0.01500 -0.00004 -0.00003
S1 0.00210 0.00148 0.00229
S2 0.00013 -0.00091 -0.00059
S3 0.00084 0.00180 -0.00004
S4 0.00168 0.00115 -0.00053
S5 -0.00181 -0.00026 0.00169
S6 0.01848 -0.00015 -0.00112
S7 -0.00057 0.00140 0.00018
S8 -0.00243 -0.00237 0.00140
S9 -0.00178 0.00008 -0.00174
S10 0.07798 0.04720 0.03583
S11 -0.00044 -0.00122 -0.00129
S12 -0.00245 -0.00422 -0.00672
S13 0.00023 0.00026 0.00005
S14 -0.00051 -0.00186 -0.00179
S15 0.00141 -0.00136 0.00297
S16 -0.00025 0.00060 0.00136
S17 0.00379 -0.00101 0.00082
S18 0.00006 -0.00033 0.00275
S19 0.04726 -0.03809 -0.03044
S20 0.00182 0.00390 0.00596
S21 -0.00028 -0.00145 -0.00076
S22 -0.00021 -0.00020 0.00048
S23 0.00015 -0.00115 -0.00237
S24 0.00031 -0.00205 0.00058
S25 0.00021 0.00047 0.00090
S26 -0.00016 -0.00074 -0.00126
S27 -0.00051 0.00162 0.00005
S28 -0.00074 0.00008 0.00207
S29 0.00130 0.00112 -0.00021
S30 -0.00160 0.00035 -0.00128
S31 0.00137 -0.00179 -0.00097
S32 0.00014 0.00148 0.00126
S33 -0.00122 0.00061 -0.00195
S34 -0.00021 0.00033 0.00076
S35 0.00012 0.00040 -0.00148
S36 -0.00237 0.00252 0.00042
K1 0.00041 -0.00034 -0.00053
K2 0.00066 -0.00071 -0.00061
K3 0.00105 -0.00039 0.00051
K4 0.00012 0.00083 0.00120
As1 0.00090 -0.00053 0.00090
As2 -0.14940 -0.01546 -0.00323
As3 0.01417 0.00169 0.00019
As4 0.00056 -0.00163 0.00020
As5 0.00010 0.00178 0.00018
As6 0.00094 0.00090 -0.00126
As7 -0.01577 0.00303 -0.00090
As8 0.00025 0.00248 -0.00166
As9 -0.00023 -0.00106 0.00154
As10 0.00320 -0.00090 -0.00146
As11 -0.00121 -0.00188 -0.00110
As12 -0.00080 -0.00078 0.00031
Rb1 0.00074 0.00037 0.00100
Rb2 0.00069 0.00000 0.00060
Rb3 0.00050 0.00054 -0.00023
Rb4 -0.00064 0.00000 0.00063
Ag1 0.00383 0.00400 -0.00584
Ag2 -0.00090 -0.00002 0.00063
Hg1 -0.00060 -0.00068 0.00114
Hg2 -0.00040 0.00110 0.00050

As2 moved by -0.01500 0.00004 0.00003
S1 -0.00006 0.00278 0.00194
S2 0.00056 -0.00075 -0.00014
S3 0.00082 0.00189 -0.00011
S4 0.00170 0.00103 -0.00062
S5 0.00177 -0.00030 -0.00006
S6 -0.02147 0.00383 -0.00288
S7 0.00118 0.00009 -0.00355
S8 0.00128 0.00037 0.00249
S9 -0.00178 0.00011 -0.00187
S10 -0.07244 -0.03953 -0.03748
S11 -0.00042 -0.00119 -0.00124
S12 -0.00067 0.00344 0.01111
S13 0.00103 0.00072 0.00059
S14 -0.00057 -0.00208 -0.00229
S15 0.00135 -0.00141 0.00295
S16 -0.00023 0.00051 0.00112
S17 -0.00229 0.00095 0.00265
S18 0.00002 -0.00023 0.00189
S19 -0.04993 0.04174 0.02926
S20 0.00147 -0.00455 -0.00577
S21 -0.00029 -0.00180 -0.00098
S22 -0.00046 0.00067 0.00073
S23 0.00025 -0.00126 -0.00237
S24 0.00028 -0.00195 0.00058
S25 0.00064 0.00048 0.00080
S26 -0.00013 -0.00087 -0.00163
S27 -0.00069 0.00147 -0.00024
S28 -0.00032 0.00006 0.00158
S29 0.00097 0.00103 -0.00033
S30 -0.00063 -0.00099 -0.00079
S31 0.00231 -0.00319 -0.00155
S32 -0.00071 0.00105 0.00096
S33 -0.00160 -0.00002 -0.00230
S34 0.00022 0.00084 0.00079
S35 0.00027 0.00053 -0.00167
S36 0.00051 -0.00301 -0.00086
K1 -0.00038 -0.00024 0.00170
K2 0.00081 -0.00054 -0.00081
K3 0.00080 -0.00023 0.00085
K4 0.00019 0.00096 0.00146
As1 0.00036 -0.00086 0.00138
As2 0.14711 0.00388 -0.00045
As3 -0.01380 -0.00125 -0.00232
As4 -0.00001 -0.00211 0.00092
As5 -0.00023 0.00213 0.00038
As6 -0.00082 0.00265 -0.00052
As7 0.01299 -0.00203 -0.00271
As8 -0.00112 0.00196 -0.00134
As9 -0.00034 -0.00067 0.00177
As10 -0.00144 0.00079 -0.00050
As11 0.00044 -0.00055 -0.00011
As12 -0.00071 -0.00058 0.00046
Rb1 -0.00037 -0.00003 0.00028
Rb2 -0.00267 -0.00038 0.00002
Rb3 0.00041 0.00062 0.00001
Rb4 -0.00011 -0.00048 0.00062
Ag1 -0.00125 -0.00447 0.00715
Ag2 -0.00041 -0.00008 0.00099
Hg1 -0.00007 0.00007 0.00062
Hg2 -0.00128 0.00102 -0.00060

As2 moved by -0.00301 0.01469 0.00002
S1 -0.00009 0.00255 0.00220
S2 0.00015 -0.00047 -0.00032
S3 0.00079 0.00201 -0.00007
S4 0.00167 0.00104 -0.00041
S5 0.00026 0.00272 -0.00071
S6 -0.00706 0.04572 -0.06401
S7 0.00124 0.00055 -0.00428
S8 0.00182 0.00232 0.00267
S9 -0.00174 0.00004 -0.00162
S10 0.02514 0.03271 0.01987
S11 -0.00036 -0.00085 -0.00122
S12 0.00039 0.00437 -0.00886
S13 0.00063 0.00032 -0.00042
S14 -0.00043 -0.00179 -0.00108
S15 0.00122 -0.00147 0.00277
S16 -0.00027 0.00052 0.00148
S17 0.00011 -0.00407 0.00492
S18 -0.00029 -0.00163 0.00174
S19 -0.04881 0.05460 0.04021
S20 0.00185 0.00397 -0.01507
S21 -0.00043 -0.00090 -0.00076
S22 -0.00078 -0.00110 -0.00014
S23 0.00030 -0.00175 -0.00246
S24 0.00076 -0.00354 -0.00029
S25 0.00047 0.00018 0.00103
S26 -0.00018 -0.00114 -0.00173
S27 -0.00061 0.00160 0.00016
S28 -0.00030 -0.00006 0.00165
S29 0.00145 -0.00023 -0.00074
S30 -0.00102 -0.00339 0.00005
S31 0.00276 -0.00360 -0.00174
S32 -0.00106 0.00026 0.00043
S33 -0.00159 -0.00020 -0.00222
S34 -0.00090 0.00036 -0.00077
S35 0.00012 0.00047 -0.00139
S36 -0.00163 0.00261 0.00106
K1 0.00001 0.00009 -0.00011
K2 0.00075 0.00046 -0.00073
K3 0.00086 -0.00003 0.00155
K4 0.00014 0.00117 0.00144
As1 0.00071 -0.00065 0.00075
As2 0.02124 -0.14373 0.02121
As3 -0.00122 -0.01333 -0.00215
As4 0.00065 -0.00214 -0.00078
As5 0.00011 0.00113 -0.00014
As6 -0.00033 0.00414 -0.00106
As7 0.00351 0.00948 -0.00203
As8 -0.00044 0.00228 -0.00037
As9 -0.00027 -0.00028 0.00170
As10 -0.00007 0.00382 -0.00083
As11 -0.00011 0.00125 0.00120
As12 -0.00069 -0.00041 -0.00004
Rb1 0.00006 -0.00077 -0.00065
Rb2 -0.00140 0.00032 0.00264
Rb3 0.00058 0.00092 -0.00059
Rb4 -0.00034 -0.00002 -0.00010
Ag1 0.00561 -0.00278 0.00403
Ag2 -0.00108 -0.00032 0.00193
Hg1 -0.00040 0.00263 0.00260
Hg2 -0.00148 0.00405 0.00056

As2 moved by 0.00301 -0.01469 -0.00002
S1 0.00213 0.00172 0.00205
S2 0.00055 -0.00119 -0.00042
S3 0.00087 0.00168 -0.00009
S4 0.00172 0.00113 -0.00073
S5 -0.00029 -0.00331 0.00238
S6 0.00362 -0.04248 0.06213
S7 -0.00065 0.00094 0.00097
S8 -0.00302 -0.00440 0.00116
S9 -0.00182 0.00014 -0.00200
S10 -0.02251 -0.02775 -0.02261
S11 -0.00051 -0.00156 -0.00131
S12 -0.00357 -0.00513 0.01344
S13 0.00063 0.00067 0.00108
S14 -0.00066 -0.00215 -0.00301
S15 0.00154 -0.00129 0.00314
S16 -0.00022 0.00058 0.00099
S17 0.00135 0.00408 -0.00146
S18 0.00038 0.00109 0.00290
S19 0.04476 -0.05045 -0.04102
S20 0.00133 -0.00444 0.01527
S21 -0.00014 -0.00236 -0.00097
S22 0.00010 0.00159 0.00137
S23 0.00010 -0.00065 -0.00229
S24 -0.00018 -0.00043 0.00146
S25 0.00038 0.00077 0.00065
S26 -0.00011 -0.00046 -0.00116
S27 -0.00059 0.00148 -0.00035
S28 -0.00076 0.00020 0.00199
S29 0.00081 0.00240 0.00020
S30 -0.00121 0.00278 -0.00214
S31 0.00092 -0.00138 -0.00078
S32 0.00048 0.00227 0.00178
S33 -0.00123 0.00079 -0.00203
S34 0.00091 0.00080 0.00237
S35 0.00027 0.00045 -0.00176
S36 -0.00021 -0.00311 -0.00155
K1 0.00001 -0.00068 0.00130
K2 0.00072 -0.00172 -0.00068
K3 0.00099 -0.00059 -0.00021
K4 0.00017 0.00061 0.00122
As1 0.00055 -0.00073 0.00154
As2 -0.01869 0.13431 -0.02643
As3 0.00158 0.01412 0.00014
As4 -0.00011 -0.00161 0.00190
As5 -0.00024 0.00278 0.00070
As6 0.00046 -0.00060 -0.00070
As7 -0.00615 -0.00838 -0.00164
As8 -0.00043 0.00215 -0.00264
As9 -0.00030 -0.00145 0.00161
As10 0.00185 -0.00399 -0.00114
As11 -0.00066 -0.00371 -0.00241
As12 -0.00083 -0.00096 0.00082
Rb1 0.00030 0.00111 0.00193
Rb2 -0.00060 -0.00070 -0.00204
Rb3 0.00032 0.00023 0.00037
Rb4 -0.00041 -0.00045 0.00137
Ag1 -0.00302 0.00225 -0.00278
Ag2 -0.00022 0.00023 -0.00034
Hg1 -0.00027 -0.00328 -0.00086
Hg2 -0.00020 -0.00197 -0.00069

As2 moved by -0.00086 -0.00091 0.01495
S1 0.00248 0.00177 0.00031
S2 0.00036 -0.00094 -0.00205
S3 0.00091 0.00184 -0.00018
S4 0.00174 0.00108 -0.00088
S5 -0.00057 -0.00101 0.00262
S6 -0.00088 -0.06387 0.16030
S7 0.00232 -0.00151 -0.00364
S8 0.00147 -0.00064 0.00372
S9 -0.00180 -0.00016 -0.00198
S10 0.03847 0.02997 0.02407
S11 -0.00041 -0.00179 -0.00140
S12 -0.01372 -0.01443 0.00987
S13 0.00041 0.00033 0.00118
S14 -0.00058 -0.00244 -0.00268
S15 0.00137 -0.00158 0.00306
S16 -0.00048 0.00067 0.00092
S17 0.00029 0.00000 0.00149
S18 0.00010 0.00027 0.00196
S19 -0.03638 0.03806 0.03178
S20 0.00919 -0.01584 0.00390
S21 -0.00021 -0.00258 -0.00109
S22 -0.00030 0.00025 0.00071
S23 0.00017 -0.00107 -0.00239
S24 0.00042 -0.00238 0.00041
S25 0.00032 0.00089 -0.00056
S26 -0.00015 -0.00076 -0.00177
S27 -0.00063 0.00136 -0.00038
S28 -0.00065 -0.00015 0.00204
S29 0.00127 0.00037 -0.00037
S30 -0.00105 -0.00146 -0.00067
S31 0.00192 -0.00277 -0.00134
S32 -0.00048 0.00115 0.00101
S33 -0.00132 0.00050 -0.00207
S34 -0.00100 0.00030 -0.00077
S35 0.00000 0.00038 -0.00179
S36 0.00050 -0.00089 0.00147
K1 0.00027 -0.00062 0.00488
K2 0.00074 -0.00100 -0.00095
K3 0.00088 0.00001 0.00117
K4 0.00015 0.00106 0.00164
As1 0.00084 0.00009 0.00245
As2 0.00771 0.03335 -0.24051
As3 -0.00033 -0.00087 -0.00508
As4 0.00013 -0.00141 0.00356
As5 -0.00024 0.00298 0.00030
As6 -0.00035 0.00200 0.00004
As7 0.00071 -0.00030 -0.00001
As8 -0.00013 0.00246 -0.00208
As9 -0.00022 -0.00101 0.00198
As10 -0.00014 0.00075 0.00241
As11 -0.00040 -0.00017 -0.00085
As12 -0.00072 -0.00002 0.00118
Rb1 0.00043 -0.00050 0.00128
Rb2 -0.00092 0.00027 -0.00182
Rb3 0.00042 0.00082 0.00012
Rb4 -0.00053 -0.00168 0.00113
Ag1 -0.01012 0.00009 0.00141
Ag2 -0.00050 0.00010 0.00268
Hg1 -0.00003 -0.00049 0.00042
Hg2 -0.00071 0.00124 -0.00016

As2 moved by 0.00086 0.00091 -0.01495
S1 -0.00042 0.00249 0.00390
S2 0.00033 -0.00071 0.00131
S3 0.00075 0.00186 0.00002
S4 0.00165 0.00110 -0.00027
S5 0.00059 0.00045 -0.00100
S6 -0.00266 0.06169 -0.15369
S7 -0.00171 0.00301 0.00027
S8 -0.00261 -0.00131 0.00003
S9 -0.00175 0.00035 -0.00163
S10 -0.03679 -0.02558 -0.02717
S11 -0.00046 -0.00064 -0.00112
S12 0.01031 0.01366 -0.00533
S13 0.00084 0.00064 -0.00051
S14 -0.00050 -0.00151 -0.00143
S15 0.00140 -0.00119 0.00286
S16 0.00000 0.00043 0.00155
S17 0.00119 0.00002 0.00194
S18 -0.00001 -0.00082 0.00268
S19 0.03549 -0.03670 -0.03427
S20 -0.00578 0.01518 -0.00355
S21 -0.00036 -0.00069 -0.00065
S22 -0.00038 0.00023 0.00051
S23 0.00022 -0.00133 -0.00235
S24 0.00016 -0.00160 0.00075
S25 0.00053 0.00007 0.00224
S26 -0.00014 -0.00084 -0.00113
S27 -0.00057 0.00174 0.00019
S28 -0.00041 0.00028 0.00161
S29 0.00099 0.00179 -0.00019
S30 -0.00118 0.00081 -0.00139
S31 0.00177 -0.00220 -0.00118
S32 -0.00011 0.00137 0.00118
S33 -0.00149 0.00009 -0.00217
S34 0.00103 0.00089 0.00235
S35 0.00039 0.00054 -0.00136
S36 -0.00231 0.00047 -0.00198
K1 -0.00025 0.00002 -0.00361
K2 0.00073 -0.00025 -0.00048
K3 0.00097 -0.00064 0.00020
K4 0.00015 0.00073 0.00103
As1 0.00041 -0.00148 -0.00017
As2 -0.00706 -0.03377 0.22875
As3 0.00061 0.00142 0.00312
As4 0.00041 -0.00233 -0.00239
As5 0.00011 0.00096 0.00027
As6 0.00047 0.00156 -0.00181
As7 -0.00342 0.00137 -0.00364
As8 -0.00074 0.00198 -0.00094
As9 -0.00035 -0.00072 0.00133
As10 0.00186 -0.00088 -0.00436
As11 -0.00035 -0.00227 -0.00032
As12 -0.00079 -0.00134 -0.00040
Rb1 -0.00007 0.00084 0.00000
Rb2 -0.00107 -0.00063 0.00242
Rb3 0.00049 0.00035 -0.00033
Rb4 -0.00022 0.00118 0.00013
Ag1 0.01254 -0.00062 -0.00015
Ag2 -0.00082 -0.00020 -0.00104
Hg1 -0.00064 -0.00013 0.00132
Hg2 -0.00097 0.00086 0.00003

As3 moved by 0.01500 -0.00004 -0.00003
S1 0.00121 0.00200 0.00191
S2 0.00251 -0.00269 0.00252
S3 0.00079 0.00186 -0.00007
S4 0.00179 0.00105 -0.00069
S5 0.02063 -0.00182 0.00700
S6 -0.00109 0.00071 -0.00047
S7 -0.00396 -0.00327 -0.01061
S8 0.08053 0.03907 0.03491
S9 -0.00228 0.00078 -0.00184
S10 -0.00151 0.00052 -0.00303
S11 -0.00044 -0.00126 -0.00133
S12 -0.00190 0.00007 0.00350
S13 0.00065 0.00060 0.00041
S14 -0.00056 -0.00189 -0.00226
S15 0.00142 -0.00125 0.00280
S16 -0.00023 0.00051 0.00129
S17 0.00050 0.00063 0.00147
S18 0.00025 -0.00011 0.00217
S19 -0.00149 0.00545 -0.00027
S20 0.00160 -0.00090 0.00056
S21 -0.00024 -0.00164 -0.00088
S22 0.00004 0.00065 0.00082
S23 0.00021 -0.00109 -0.00237
S24 -0.00028 -0.00174 0.00141
S25 0.00051 0.00047 0.00076
S26 -0.00018 -0.00075 -0.00144
S27 -0.00039 0.00153 -0.00007
S28 -0.00056 -0.00005 0.00196
S29 -0.00007 0.00008 -0.00068
S30 0.00254 0.00025 -0.00129
S31 0.00198 -0.00268 -0.00099
S32 -0.00153 0.00087 0.00001
S33 -0.00142 0.00032 -0.00215
S34 0.00017 0.00269 0.00751
S35 0.00020 0.00047 -0.00159
S36 0.04635 -0.04002 -0.02498
K1 0.00009 -0.00028 0.00050
K2 0.00171 -0.00065 -0.00061
K3 0.00028 0.00029 -0.00027
K4 0.00010 0.00087 0.00131
As1 0.00095 -0.00182 0.00026
As2 0.01382 -0.00131 -0.00049
As3 -0.15133 -0.00064 -0.02125
As4 0.00040 -0.00185 0.00066
As5 -0.00008 0.00202 0.00046
As6 0.00007 0.00153 -0.00060
As7 0.00045 -0.00050 -0.00178
As8 -0.00039 0.00209 -0.00158
As9 -0.00029 -0.00095 0.00168
As10 -0.01194 0.00174 -0.00155
As11 0.00410 0.00066 0.00024
As12 -0.00118 -0.00070 0.00043
Rb1 0.00010 -0.00055 0.00120
Rb2 -0.00117 -0.00026 0.00005
Rb3 0.00045 0.00053 -0.00004
Rb4 -0.00119 -0.00013 0.00064
Ag1 0.00073 0.00057 0.00224
Ag2 -0.00053 0.00036 0.00430
Hg1 0.00000 -0.00097 0.00057
Hg2 -0.00087 0.00056 -0.00034

As3 moved by -0.01500 0.00004 0.00003
S1 0.00085 0.00227 0.00229
S2 -0.00182 0.00103 -0.00324
S3 0.00087 0.00184 -0.00008
S4 0.00159 0.00113 -0.00045
S5 -0.02058 0.00086 -0.00478
S6 -0.00195 0.00256 -0.00294
S7 0.00446 0.00470 0.00742
S8 -0.08606 -0.04418 -0.03221
S9 -0.00127 -0.00059 -0.00177
S10 0.00312 0.00410 -0.00004
S11 -0.00042 -0.00116 -0.00119
S12 -0.00136 -0.00097 0.00108
S13 0.00060 0.00038 0.00025
S14 -0.00052 -0.00206 -0.00184
S15 0.00135 -0.00153 0.00311
S16 -0.00026 0.00059 0.00119
S17 0.00099 -0.00067 0.00201
S18 -0.00017 -0.00047 0.00249
S19 0.00101 -0.00426 -0.00217
S20 0.00172 0.00017 -0.00022
S21 -0.00033 -0.00161 -0.00085
S22 -0.00073 -0.00019 0.00041
S23 0.00019 -0.00132 -0.00237
S24 0.00090 -0.00229 -0.00029
S25 0.00034 0.00049 0.00092
S26 -0.00011 -0.00086 -0.00148
S27 -0.00081 0.00156 -0.00011
S28 -0.00050 0.00018 0.00168
S29 0.00233 0.00205 0.00010
S30 -0.00479 -0.00086 -0.00078
S31 0.00173 -0.00231 -0.00155
S32 0.00091 0.00161 0.00218
S33 -0.00140 0.00027 -0.00210
S34 -0.00013 -0.00165 -0.00576
S35 0.00019 0.00046 -0.00156
S36 -0.04620 0.03708 0.02358
K1 -0.00006 -0.00030 0.00070
K2 -0.00025 -0.00059 -0.00082
K3 0.00158 -0.00089 0.00166
K4 0.00021 0.00093 0.00137
As1 0.00031 0.00043 0.00202
As2 -0.01416 -0.00428 -0.00136
As3 0.15393 0.00705 0.02030
As4 0.00015 -0.00190 0.00048
As5 -0.00005 0.00190 0.00011
As6 0.00004 0.00208 -0.00118
As7 -0.00318 0.00163 -0.00185
As8 -0.00048 0.00235 -0.00142
As9 -0.00028 -0.00077 0.00164
As10 0.01378 -0.00173 -0.00045
As11 -0.00488 -0.00301 -0.00132
As12 -0.00033 -0.00066 0.00034
Rb1 0.00025 0.00086 0.00008
Rb2 -0.00082 -0.00009 0.00060
Rb3 0.00045 0.00064 -0.00017
Rb4 0.00044 -0.00036 0.00060
Ag1 0.00179 -0.00110 -0.00095
Ag2 -0.00072 -0.00046 -0.00271
Hg1 -0.00068 0.00036 0.00117
Hg2 -0.00081 0.00158 0.00021

As3 moved by -0.00301 0.01469 0.00002
S1 0.00043 0.00208 0.00117
S2 0.00053 -0.00115 0.00077
S3 0.00073 0.00184 -0.00020
S4 0.00185 0.00124 -0.00047
S5 -0.00516 0.03971 -0.05375
S6 -0.00287 0.00453 -0.00244
S7 -0.00024 0.00639 -0.01119
S8 0.02201 0.02577 0.02139
S9 -0.00211 0.00084 -0.00161
S10 0.00381 0.00557 0.00001
S11 -0.00042 -0.00155 -0.00128
S12 -0.00110 -0.00055 0.00037
S13 0.00048 -0.00052 0.00043
S14 -0.00052 -0.00238 -0.00210
S15 0.00126 -0.00165 0.00320
S16 -0.00029 0.00051 0.00129
S17 0.00110 -0.00200 0.00277
S18 -0.00028 -0.00134 0.00216
S19 -0.00104 0.00448 -0.00035
S20 0.00191 0.00030 -0.00078
S21 -0.00026 -0.00187 -0.00085
S22 -0.00108 -0.00113 -0.00045
S23 0.00020 -0.00152 -0.00241
S24 0.00092 -0.00330 -0.00142
S25 0.00039 0.00090 0.00248
S26 -0.00014 -0.00082 -0.00140
S27 -0.00068 0.00182 0.00001
S28 -0.00035 -0.00011 0.00185
S29 0.00191 0.00107 -0.00238
S30 -0.00288 -0.00523 0.00107
S31 0.00201 -0.00269 -0.00171
S32 0.00000 0.00096 0.00133
S33 -0.00148 0.00003 -0.00213
S34 -0.00226 0.00484 -0.01374
S35 0.00035 0.00087 -0.00147
S36 -0.04280 0.05569 0.03459
K1 0.00009 -0.00058 0.00072
K2 0.00031 0.00067 -0.00137
K3 0.00127 -0.00199 0.00337
K4 0.00022 0.00098 0.00160
As1 0.00062 -0.00147 0.00052
As2 -0.00157 -0.01668 -0.00294
As3 0.02517 -0.13591 0.01718
As4 0.00069 -0.00172 0.00112
As5 -0.00004 0.00239 0.00030
As6 0.00040 0.00267 -0.00139
As7 -0.00259 0.00312 -0.00260
As8 -0.00044 0.00260 -0.00150
As9 -0.00022 -0.00067 0.00148
As10 0.00745 0.00882 0.00062
As11 -0.00113 0.00097 0.00304
As12 -0.00068 -0.00115 -0.00067
Rb1 0.00016 0.00101 -0.00014
Rb2 -0.00087 0.00073 0.00096
Rb3 0.00047 0.00107 -0.00015
Rb4 -0.00013 -0.00145 -0.00082
Ag1 0.00396 -0.00009 0.00452
Ag2 -0.00553 -0.00159 0.00007
Hg1 -0.00034 0.00341 0.00247
Hg2 -0.00120 0.00320 0.00087

As3 moved by 0.00301 -0.01469 -0.00002
S1 0.00162 0.00218 0.00302
S2 0.00016 -0.00050 -0.00151
S3 0.00093 0.00185 0.00005
S4 0.00152 0.00094 -0.00068
S5 0.00519 -0.04049 0.05431
S6 -0.00029 -0.00124 -0.00104
S7 0.00077 -0.00504 0.00781
S8 -0.02391 -0.02795 -0.01774
S9 -0.00143 -0.00065 -0.00200
S10 -0.00210 -0.00089 -0.00302
S11 -0.00044 -0.00088 -0.00124
S12 -0.00217 -0.00034 0.00415
S13 0.00077 0.00149 0.00023
S14 -0.00056 -0.00158 -0.00199
S15 0.00150 -0.00112 0.00271
S16 -0.00020 0.00059 0.00118
S17 0.00039 0.00194 0.00073
S18 0.00036 0.00075 0.00249
S19 0.00055 -0.00330 -0.00205
S20 0.00142 -0.00100 0.00108
S21 -0.00031 -0.00139 -0.00088
S22 0.00040 0.00157 0.00167
S23 0.00019 -0.00090 -0.00233
S24 -0.00028 -0.00074 0.00253
S25 0.00047 0.00007 -0.00080
S26 -0.00015 -0.00079 -0.00151
S27 -0.00052 0.00127 -0.00019
S28 -0.00071 0.00023 0.00179
S29 0.00035 0.00107 0.00179
S30 0.00067 0.00455 -0.00313
S31 0.00170 -0.00230 -0.00082
S32 -0.00063 0.00151 0.00083
S33 -0.00134 0.00056 -0.00212
S34 0.00243 -0.00395 0.01548
S35 0.00003 0.00006 -0.00168
S36 0.04462 -0.05952 -0.03640
K1 -0.00006 -0.00001 0.00048
K2 0.00117 -0.00191 -0.00006
K3 0.00058 0.00137 -0.00201
K4 0.00009 0.00081 0.00107
As1 0.00063 0.00008 0.00177
As2 0.00126 0.01077 0.00097
As3 -0.02788 0.14070 -0.01675
As4 -0.00014 -0.00202 0.00002
As5 -0.00009 0.00152 0.00026
As6 -0.00029 0.00095 -0.00039
As7 -0.00016 -0.00195 -0.00104
As8 -0.00043 0.00184 -0.00150
As9 -0.00034 -0.00105 0.00184
As10 -0.00582 -0.00891 -0.00254
As11 0.00035 -0.00332 -0.00406
As12 -0.00083 -0.00021 0.00144
Rb1 0.00020 -0.00069 0.00140
Rb2 -0.00112 -0.00108 -0.00030
Rb3 0.00044 0.00011 -0.00006
Rb4 -0.00063 0.00096 0.00206
Ag1 -0.00137 -0.00047 -0.00323
Ag2 0.00428 0.00149 0.00157
Hg1 -0.00034 -0.00398 -0.00071
Hg2 -0.00048 -0.00104 -0.00099

As3 moved by -0.00086 -0.00091 0.01495
S1 0.00091 0.00251 0.00240
S2 -0.00014 -0.00060 -0.00397
S3 0.00086 0.00206 -0.00015
S4 0.00162 0.00092 -0.00063
S5 0.00642 -0.04948 0.15861
S6 -0.00008 0.00100 0.00029
S7 -0.00933 -0.01018 0.00398
S8 0.02829 0.01755 0.01929
S9 -0.00119 -0.00057 -0.00174
S10 0.00219 0.00198 0.00087
S11 -0.00037 -0.00139 -0.00146
S12 -0.00015 -0.00313 -0.00059
S13 0.00062 0.00040 0.00015
S14 -0.00051 -0.00180 -0.00207
S15 0.00139 -0.00147 0.00289
S16 -0.00036 0.00074 0.00099
S17 0.00079 -0.00101 0.00232
S18 0.00028 -0.00030 0.00225
S19 -0.00006 -0.00055 -0.00164
S20 0.00032 -0.00122 -0.00057
S21 -0.00038 -0.00187 -0.00106
S22 -0.00065 0.00047 0.00031
S23 0.00026 -0.00133 -0.00240
S24 -0.00075 -0.00196 0.00230
S25 0.00035 0.00044 -0.00006
S26 -0.00015 -0.00104 -0.00173
S27 -0.00053 0.00125 -0.00023
S28 -0.00050 -0.00001 0.00173
S29 0.00121 -0.00003 0.00207
S30 -0.00131 -0.00057 -0.00163
S31 0.00131 -0.00293 -0.00134
S32 0.00069 0.00219 0.00335
S33 -0.00144 0.00016 -0.00216
S34 0.00890 -0.01575 0.00590
S35 -0.00018 0.00027 -0.00169
S36 -0.03398 0.03918 0.02808
K1 0.00019 -0.00059 0.00168
K2 0.00080 -0.00030 -0.00050
K3 0.00021 0.00302 0.00231
K4 0.00011 0.00114 0.00111
As1 0.00026 0.00102 0.00301
As2 0.00022 -0.00301 -0.00499
As3 -0.01145 0.02011 -0.23001
As4 0.00033 -0.00169 0.00240
As5 -0.00010 0.00210 0.00006
As6 0.00029 0.00154 -0.00062
As7 -0.00116 0.00199 0.00114
As8 -0.00046 0.00235 -0.00122
As9 -0.00034 -0.00076 0.00192
As10 0.00019 0.00023 0.00113
As11 -0.00006 -0.00086 -0.00682
As12 -0.00073 0.00007 0.00075
Rb1 -0.00048 -0.00213 0.00243
Rb2 -0.00109 0.00038 0.00064
Rb3 0.00045 0.00042 -0.00027
Rb4 -0.00057 -0.00086 0.00143
Ag1 0.00139 -0.00020 0.00436
Ag2 0.00875 0.00174 0.00653
Hg1 -0.00030 -0.00035 0.00078
Hg2 -0.00082 0.00071 0.00008

As3 moved by 0.00086 0.00091 -0.01495
S1 0.00114 0.00177 0.00188
S2 0.00084 -0.00107 0.00329
S3 0.00080 0.00163 0.00000
S4 0.00176 0.00127 -0.00052
S5 -0.00773 0.05373 -0.16844
S6 -0.00303 0.00227 -0.00367
S7 0.00989 0.01146 -0.00739
S8 -0.02929 -0.01932 -0.01519
S9 -0.00236 0.00077 -0.00187
S10 -0.00053 0.00257 -0.00380
S11 -0.00049 -0.00103 -0.00106
S12 -0.00309 0.00221 0.00515
S13 0.00064 0.00057 0.00053
S14 -0.00058 -0.00216 -0.00203
S15 0.00138 -0.00130 0.00303
S16 -0.00013 0.00035 0.00148
S17 0.00070 0.00098 0.00115
S18 -0.00019 -0.00028 0.00239
S19 -0.00043 0.00169 -0.00073
S20 0.00298 0.00047 0.00089
S21 -0.00019 -0.00140 -0.00067
S22 -0.00004 -0.00002 0.00090
S23 0.00014 -0.00107 -0.00234
S24 0.00138 -0.00205 -0.00119
S25 0.00050 0.00053 0.00177
S26 -0.00014 -0.00057 -0.00117
S27 -0.00067 0.00185 0.00004
S28 -0.00056 0.00013 0.00192
S29 0.00106 0.00221 -0.00267
S30 -0.00093 -0.00014 -0.00041
S31 0.00239 -0.00205 -0.00119
S32 -0.00131 0.00028 -0.00119
S33 -0.00137 0.00043 -0.00208
S34 -0.00903 0.01687 -0.00435
S35 0.00057 0.00066 -0.00146
S36 0.03251 -0.03979 -0.02850
K1 -0.00016 0.00001 -0.00048
K2 0.00067 -0.00093 -0.00093
K3 0.00165 -0.00370 -0.00096
K4 0.00019 0.00065 0.00156
As1 0.00100 -0.00243 -0.00075
As2 -0.00049 -0.00269 0.00299
As3 0.01273 -0.02420 0.23889
As4 0.00021 -0.00204 -0.00124
As5 -0.00003 0.00182 0.00051
As6 -0.00017 0.00207 -0.00116
As7 -0.00157 -0.00086 -0.00477
As8 -0.00041 0.00209 -0.00180
As9 -0.00023 -0.00096 0.00139
As10 0.00153 -0.00025 -0.00304
As11 -0.00070 -0.00149 0.00585
As12 -0.00078 -0.00144 0.00001
Rb1 0.00084 0.00249 -0.00117
Rb2 -0.00091 -0.00073 0.00000
Rb3 0.00046 0.00075 0.00006
Rb4 -0.00019 0.00035 -0.00020
Ag1 0.00120 -0.00032 -0.00303
Ag2 -0.01015 -0.00181 -0.00500
Hg1 -0.00038 -0.00022 0.00099
Hg2 -0.00086 0.00142 -0.00019

As4 moved by 0.01500 -0.00004 -0.00003
S1 0.03361 0.00713 0.02776
S2 -0.00024 -0.00085 -0.00081
S3 0.06418 -0.04886 0.01870
S4 0.00092 0.00003 -0.00032
S5 -0.00012 -0.00034 -0.00002
S6 -0.00081 0.00185 -0.00076
S7 0.00029 0.00048 -0.00178
S8 -0.00072 -0.00114 0.00183
S9 -0.00175 0.00075 -0.00245
S10 0.00068 0.00201 -0.00168
S11 -0.00259 0.00546 -0.00765
S12 -0.00160 -0.00028 0.00228
S13 0.00024 0.00021 0.00071
S14 0.00377 -0.00248 -0.00255
S15 0.00105 -0.00097 0.00266
S16 0.06929 0.04848 -0.03125
S17 0.00078 0.00015 0.00164
S18 -0.00005 -0.00026 0.00249
S19 -0.00051 0.00062 -0.00119
S20 0.00198 -0.00026 0.00007
S21 0.00030 -0.00626 0.00842
S22 -0.00044 0.00019 0.00066
S23 0.00018 -0.00124 -0.00236
S24 0.00026 -0.00193 0.00055
S25 0.00032 0.00030 0.00163
S26 -0.00013 -0.00064 -0.00152
S27 -0.00181 0.00247 -0.00008
S28 -0.00113 -0.00001 0.00239
S29 0.00107 0.00110 -0.00051
S30 -0.00113 -0.00054 -0.00090
S31 0.00185 -0.00249 -0.00127
S32 -0.00031 0.00113 0.00091
S33 -0.00123 0.00040 -0.00246
S34 -0.00006 0.00027 0.00081
S35 -0.00056 -0.00044 -0.00066
S36 -0.00069 -0.00053 -0.00060
K1 0.00824 0.00042 0.00146
K2 0.00073 -0.00059 -0.00087
K3 0.00090 -0.00032 0.00091
K4 0.00023 0.00084 0.00149
As1 0.00222 -0.00031 0.00129
As2 0.00017 -0.00235 -0.00106
As3 0.00025 0.00068 -0.00093
As4 -0.16227 -0.00769 -0.01437
As5 -0.01303 0.00406 0.00164
As6 0.00010 0.00175 -0.00098
As7 -0.00154 0.00030 -0.00192
As8 0.00191 0.00226 -0.00171
As9 -0.00016 -0.00097 0.00178
As10 0.00095 0.00025 -0.00106
As11 -0.00025 -0.00113 -0.00039
As12 0.00202 -0.00124 -0.00076
Rb1 -0.00055 0.00023 0.00095
Rb2 -0.00230 -0.00047 0.00007
Rb3 0.00106 0.00052 0.00002
Rb4 -0.00053 0.00025 0.00013
Ag1 -0.00139 -0.00086 0.00008
Ag2 -0.00051 -0.00016 0.00099
Hg1 -0.00030 0.00004 0.00063
Hg2 -0.00083 0.00101 -0.00011

As4 moved by -0.01500 0.00004 0.00003
S1 -0.03125 -0.00272 -0.02367
S2 0.00093 -0.00079 0.00005
S3 -0.06524 0.05576 -0.01916
S4 0.00243 0.00214 -0.00080
S5 0.00011 -0.00022 0.00165
S6 -0.00231 0.00142 -0.00265
S7 0.00035 0.00097 -0.00160
S8 -0.00041 -0.00084 0.00199
S9 -0.00182 -0.00056 -0.00118
S10 0.00095 0.00258 -0.00132
S11 0.00166 -0.00789 0.00525
S12 -0.00170 -0.00059 0.00228
S13 0.00101 0.00078 -0.00006
S14 -0.00486 -0.00153 -0.00157
S15 0.00170 -0.00178 0.00324
S16 -0.06626 -0.04427 0.03283
S17 0.00071 -0.00016 0.00181
S18 0.00014 -0.00031 0.00214
S19 0.00000 0.00048 -0.00123
S20 0.00135 -0.00045 0.00024
S21 -0.00068 0.00308 -0.00997
S22 -0.00025 0.00028 0.00054
S23 0.00021 -0.00116 -0.00238
S24 0.00033 -0.00207 0.00060
S25 0.00053 0.00066 0.00007
S26 -0.00016 -0.00097 -0.00137
S27 0.00063 0.00063 -0.00009
S28 0.00009 0.00015 0.00125
S29 0.00119 0.00105 -0.00005
S30 -0.00109 -0.00012 -0.00117
S31 0.00185 -0.00250 -0.00126
S32 -0.00027 0.00139 0.00128
S33 -0.00159 0.00019 -0.00179
S34 0.00006 0.00090 0.00076
S35 0.00095 0.00135 -0.00251
S36 -0.00114 0.00010 0.00012
K1 -0.00828 -0.00106 -0.00034
K2 0.00074 -0.00066 -0.00055
K3 0.00095 -0.00030 0.00046
K4 0.00008 0.00097 0.00117
As1 -0.00095 -0.00109 0.00101
As2 -0.00040 -0.00326 -0.00085
As3 0.00000 -0.00021 -0.00111
As4 0.16173 -0.00235 0.01667
As5 0.01288 -0.00019 -0.00114
As6 0.00002 0.00184 -0.00078
As7 -0.00117 0.00079 -0.00170
As8 -0.00278 0.00212 -0.00125
As9 -0.00041 -0.00076 0.00153
As10 0.00078 -0.00033 -0.00088
As11 -0.00051 -0.00128 -0.00079
As12 -0.00350 -0.00014 0.00154
Rb1 0.00091 0.00009 0.00033
Rb2 0.00029 0.00008 0.00058
Rb3 -0.00016 0.00065 -0.00023
Rb4 -0.00022 -0.00071 0.00111
Ag1 0.00389 0.00035 0.00115
Ag2 -0.00079 0.00005 0.00063
Hg1 -0.00038 -0.00065 0.00114
Hg2 -0.00085 0.00110 0.00000

As4 moved by -0.00301 0.01469 0.00002
S1 -0.00071 0.02239 0.01910
S2 0.00070 0.00057 0.00043
S3 -0.06529 0.07815 -0.02987
S4 0.00142 0.00133 -0.00094
S5 0.00000 -0.00026 0.00098
S6 -0.00202 0.00130 -0.00245
S7 0.00028 0.00092 -0.00170
S8 -0.00054 -0.00113 0.00183
S9 -0.00267 0.00087 -0.00237
S10 0.00125 0.00265 -0.00132
S11 0.00186 -0.00276 0.01340
S12 -0.00190 -0.00030 0.00207
S13 0.00070 0.00010 0.00072
S14 -0.00210 -0.00515 -0.00560
S15 0.00136 -0.00209 0.00302
S16 0.03306 0.04558 -0.02147
S17 0.00078 0.00040 0.00086
S18 0.00018 -0.00049 0.00247
S19 -0.00059 0.00070 -0.00122
S20 0.00185 -0.00009 0.00012
S21 0.00075 -0.00133 0.00793
S22 -0.00041 0.00009 0.00049
S23 0.00017 -0.00165 -0.00197
S24 0.00042 -0.00252 0.00026
S25 0.00063 0.00073 -0.00098
S26 -0.00027 -0.00170 -0.00169
S27 0.00050 0.00234 -0.00082
S28 -0.00019 -0.00032 0.00153
S29 0.00119 0.00045 0.00010
S30 -0.00114 -0.00098 -0.00120
S31 0.00171 -0.00265 -0.00121
S32 -0.00038 0.00099 0.00085
S33 -0.00102 -0.00034 -0.00177
S34 -0.00004 0.00071 0.00067
S35 0.00216 0.00105 -0.00180
S36 -0.00096 -0.00039 -0.00023
K1 -0.00034 -0.00432 -0.00001
K2 0.00073 -0.00012 -0.00046
K3 0.00096 0.00015 0.00045
K4 0.00008 0.00231 0.00098
As1 -0.00042 -0.00450 0.00141
As2 0.00006 -0.00312 -0.00046
As3 0.00012 0.00030 -0.00085
As4 0.03131 -0.14984 0.01541
As5 0.00331 0.01017 -0.00001
As6 0.00014 0.00174 -0.00088
As7 -0.00135 -0.00020 -0.00153
As8 -0.00121 0.00374 -0.00213
As9 -0.00042 0.00001 0.00238
As10 0.00091 0.00022 -0.00093
As11 -0.00057 -0.00043 -0.00061
As12 -0.00321 0.00022 0.00390
Rb1 0.00039 -0.00149 0.00098
Rb2 -0.00098 0.00043 -0.00292
Rb3 0.00023 0.00187 0.00036
Rb4 -0.00013 0.00173 0.00230
Ag1 0.00113 0.00228 0.00259
Ag2 -0.00066 0.00007 0.00065
Hg1 -0.00021 0.00030 0.00077
Hg2 -0.00061 0.00133 0.00034

As4 moved by 0.00301 -0.01469 -0.00002
S1 0.00286 -0.01791 -0.01435
S2 -0.00002 -0.00224 -0.00121
S3 0.06259 -0.07063 0.02956
S4 0.00195 0.00082 -0.00018
S5 -0.00002 -0.00030 0.00063
S6 -0.00112 0.00197 -0.00100
S7 0.00035 0.00054 -0.00168
S8 -0.00059 -0.00084 0.00200
S9 -0.00089 -0.00070 -0.00126
S10 0.00038 0.00193 -0.00169
S11 -0.00284 0.00041 -0.01595
S12 -0.00140 -0.00056 0.00250
S13 0.00056 0.00090 -0.00007
S14 0.00098 0.00120 0.00151
S15 0.00137 -0.00064 0.00288
S16 -0.03230 -0.04387 0.02380
S17 0.00071 -0.00041 0.00260
S18 -0.00008 -0.00007 0.00217
S19 0.00008 0.00040 -0.00119
S20 0.00148 -0.00062 0.00019
S21 -0.00127 -0.00184 -0.00974
S22 -0.00027 0.00037 0.00072
S23 0.00022 -0.00075 -0.00278
S24 0.00017 -0.00148 0.00090
S25 0.00022 0.00021 0.00272
S26 -0.00002 0.00010 -0.00120
S27 -0.00175 0.00075 0.00068
S28 -0.00084 0.00047 0.00209
S29 0.00108 0.00171 -0.00066
S30 -0.00108 0.00033 -0.00086
S31 0.00198 -0.00234 -0.00131
S32 -0.00020 0.00152 0.00135
S33 -0.00180 0.00093 -0.00247
S34 0.00004 0.00046 0.00090
S35 -0.00180 -0.00013 -0.00139
S36 -0.00087 -0.00005 -0.00025
K1 0.00041 0.00380 0.00120
K2 0.00075 -0.00114 -0.00097
K3 0.00089 -0.00077 0.00092
K4 0.00022 -0.00052 0.00169
As1 0.00171 0.00318 0.00087
As2 -0.00030 -0.00250 -0.00142
As3 0.00013 0.00017 -0.00118
As4 -0.02776 0.14124 -0.01436
As5 -0.00332 -0.00622 0.00060
As6 -0.00002 0.00185 -0.00088
As7 -0.00135 0.00130 -0.00210
As8 0.00033 0.00062 -0.00082
As9 -0.00015 -0.00176 0.00093
As10 0.00081 -0.00030 -0.00102
As11 -0.00019 -0.00199 -0.00056
As12 0.00181 -0.00163 -0.00321
Rb1 -0.00002 0.00182 0.00029
Rb2 -0.00101 -0.00079 0.00354
Rb3 0.00067 -0.00070 -0.00058
Rb4 -0.00063 -0.00222 -0.00109
Ag1 0.00136 -0.00276 -0.00130
Ag2 -0.00064 -0.00018 0.00098
Hg1 -0.00047 -0.00092 0.00100
Hg2 -0.00107 0.00078 -0.00046

As4 moved by -0.00086 -0.00091 0.01495
S1 0.02568 0.01391 0.14213
S2 0.00024 -0.00079 -0.00232
S3 0.02189 -0.02226 0.01211
S4 0.00212 0.00091 -0.00023
S5 -0.00015 -0.00022 -0.00104
S6 -0.00064 0.00229 -0.00574
S7 0.00023 0.00066 -0.00224
S8 -0.00051 -0.00181 0.00207
S9 -0.00137 -0.00006 -0.00079
S10 0.00097 0.00205 -0.00153
S11 -0.00855 0.01131 0.00793
S12 -0.00149 0.00025 0.00230
S13 0.00054 -0.00020 0.00221
S14 -0.00116 -0.00193 -0.00273
S15 0.00231 -0.00256 0.00405
S16 -0.04309 -0.03631 0.03053
S17 0.00081 0.00057 0.00111
S18 -0.00007 0.00006 0.00251
S19 -0.00055 0.00049 -0.00117
S20 0.00220 0.00043 -0.00017
S21 0.01189 0.01182 0.00514
S22 -0.00047 0.00021 0.00074
S23 -0.00017 -0.00078 -0.00224
S24 0.00033 -0.00193 0.00026
S25 0.00048 -0.00103 0.00406
S26 -0.00012 -0.00058 -0.00184
S27 -0.00336 0.00313 0.00120
S28 -0.00129 -0.00075 0.00277
S29 0.00101 0.00136 -0.00112
S30 -0.00122 -0.00110 -0.00049
S31 0.00181 -0.00234 -0.00123
S32 -0.00029 0.00121 0.00078
S33 -0.00118 0.00054 -0.00197
S34 0.00004 0.00031 0.00049
S35 0.00053 0.00032 -0.00018
S36 -0.00088 -0.00094 -0.00056
K1 0.00141 0.00025 -0.00388
K2 0.00071 -0.00038 -0.00139
K3 0.00090 -0.00046 0.00153
K4 0.00015 0.00060 0.00202
As1 0.00070 0.00058 0.00348
As2 -0.00051 -0.00425 0.00187
As3 0.00021 0.00077 0.00081
As4 -0.00507 0.02059 -0.20192
As5 0.00169 0.00117 0.00214
As6 0.00006 0.00145 -0.00108
As7 -0.00174 -0.00043 -0.00186
As8 -0.00079 0.00369 -0.00493
As9 -0.00019 -0.00070 0.00166
As10 0.00090 0.00077 -0.00158
As11 -0.00033 -0.00127 0.00011
As12 0.00034 -0.00049 -0.00433
Rb1 0.00033 0.00059 0.00236
Rb2 -0.00102 -0.00367 0.00063
Rb3 0.00031 0.00017 0.00037
Rb4 -0.00082 0.00290 -0.00091
Ag1 -0.00273 0.00089 0.00858
Ag2 -0.00034 -0.00033 0.00151
Hg1 0.00006 0.00056 -0.00002
Hg2 -0.00075 0.00075 0.00001

As4 moved by 0.00086 0.00091 -0.01495
S1 -0.02609 -0.01183 -0.14774
S2 0.00046 -0.00087 0.00159
S3 -0.02007 0.02553 -0.01216
S4 0.00126 0.00127 -0.00093
S5 0.00014 -0.00033 0.00269
S6 -0.00248 0.00096 0.00239
S7 0.00040 0.00079 -0.00113
S8 -0.00062 -0.00015 0.00176
S9 -0.00218 0.00024 -0.00281
S10 0.00067 0.00254 -0.00147
S11 0.00773 -0.01359 -0.01044
S12 -0.00181 -0.00112 0.00227
S13 0.00072 0.00119 -0.00158
S14 0.00009 -0.00198 -0.00130
S15 0.00043 -0.00018 0.00185
S16 0.04292 0.03753 -0.02803
S17 0.00068 -0.00059 0.00238
S18 0.00017 -0.00063 0.00213
S19 0.00006 0.00062 -0.00124
S20 0.00112 -0.00115 0.00049
S21 -0.01254 -0.01502 -0.00684
S22 -0.00022 0.00025 0.00048
S23 0.00057 -0.00163 -0.00251
S24 0.00025 -0.00206 0.00090
S25 0.00038 0.00201 -0.00238
S26 -0.00017 -0.00102 -0.00105
S27 0.00214 0.00000 -0.00140
S28 0.00025 0.00091 0.00086
S29 0.00125 0.00079 0.00057
S30 -0.00101 0.00046 -0.00159
S31 0.00189 -0.00266 -0.00130
S32 -0.00030 0.00131 0.00143
S33 -0.00165 0.00005 -0.00228
S34 -0.00004 0.00086 0.00109
S35 -0.00013 0.00059 -0.00294
S36 -0.00096 0.00052 0.00008
K1 -0.00136 -0.00077 0.00517
K2 0.00076 -0.00087 -0.00003
K3 0.00095 -0.00016 -0.00017
K4 0.00016 0.00117 0.00064
As1 0.00055 -0.00193 -0.00119
As2 0.00027 -0.00134 -0.00382
As3 0.00004 -0.00032 -0.00287
As4 0.00767 -0.02213 0.21255
As5 -0.00182 0.00269 -0.00155
As6 0.00005 0.00215 -0.00069
As7 -0.00096 0.00155 -0.00178
As8 -0.00008 0.00065 0.00201
As9 -0.00038 -0.00104 0.00165
As10 0.00082 -0.00087 -0.00036
As11 -0.00043 -0.00116 -0.00130
As12 -0.00184 -0.00090 0.00512
Rb1 0.00004 -0.00024 -0.00109
Rb2 -0.00097 0.00336 0.00003
Rb3 0.00060 0.00099 -0.00060
Rb4 0.00007 -0.00339 0.00219
Ag1 0.00520 -0.00140 -0.00748
Ag2 -0.00096 0.00022 0.00011
Hg1 -0.00075 -0.00119 0.00180
Hg2 -0.00093 0.00136 -0.00013

As5 moved by 0.01500 -0.00004 -0.00003
S1 0.00495 0.00214 0.00110
S2 -0.00021 -0.00092 -0.00051
S3 0.00084 -0.00290 0.00886
S4 0.00178 0.00106 -0.00061
S5 -0.00004 -0.00028 0.00074
S6 -0.00161 0.00169 -0.00143
S7 0.00032 0.00069 -0.00171
S8 -0.00060 -0.00096 0.00193
S9 -0.00222 0.00070 -0.00219
S10 0.00083 0.00208 -0.00147
S11 0.06610 0.04161 -0.03493
S12 -0.00178 -0.00034 0.00242
S13 0.00020 0.00027 0.00049
S14 0.02463 -0.00020 0.00649
S15 0.00168 -0.00013 0.00164
S16 -0.00011 0.00766 -0.00371
S17 0.00094 -0.00031 0.00272
S18 0.00008 -0.00032 0.00221
S19 -0.00026 0.00053 -0.00119
S20 0.00163 -0.00039 0.00014
S21 0.05043 -0.04572 0.01983
S22 -0.00052 0.00013 0.00066
S23 -0.00057 -0.00227 -0.00217
S24 0.00014 -0.00158 0.00086
S25 0.00042 0.00060 0.00090
S26 -0.00021 -0.00071 -0.00112
S27 -0.00040 0.00158 -0.00039
S28 -0.00101 -0.00082 0.00320
S29 0.00101 0.00107 -0.00030
S30 -0.00110 -0.00033 -0.00112
S31 0.00187 -0.00263 -0.00111
S32 -0.00039 0.00071 0.00059
S33 -0.00232 0.00104 -0.00230
S34 -0.00003 0.00055 0.00078
S35 -0.00014 0.00059 -0.00127
S36 -0.00087 -0.00023 -0.00030
K1 0.00076 -0.00026 0.00060
K2 0.00075 -0.00064 -0.00066
K3 0.00090 -0.00035 0.00067
K4 0.00005 0.00104 0.00115
As1 0.00240 -0.00132 0.00176
As2 0.00005 -0.00259 -0.00111
As3 0.00011 0.00025 -0.00106
As4 -0.01266 -0.00114 0.00165
As5 -0.14029 -0.00004 0.00137
As6 0.00015 0.00201 -0.00071
As7 -0.00091 0.00060 -0.00221
As8 0.00137 0.00279 -0.00216
As9 0.00235 -0.00175 0.00111
As10 0.00088 -0.00005 -0.00091
As11 0.00030 -0.00112 -0.00073
As12 -0.00068 -0.00081 0.00044
Rb1 -0.00093 0.00002 0.00068
Rb2 -0.00175 -0.00008 0.00034
Rb3 0.00493 0.00035 -0.00068
Rb4 -0.00035 -0.00035 0.00064
Ag1 0.00111 -0.00074 0.00075
Ag2 -0.00068 -0.00005 0.00088
Hg1 -0.00037 -0.00026 0.00092
Hg2 -0.00094 0.00085 -0.00046

As5 moved by -0.01500 0.00004 0.00003
S1 -0.00290 0.00216 0.00315
S2 0.00090 -0.00074 -0.00023
S3 0.00063 0.00653 -0.00918
S4 0.00160 0.00112 -0.00053
S5 0.00002 -0.00028 0.00090
S6 -0.00152 0.00157 -0.00198
S7 0.00031 0.00076 -0.00166
S8 -0.00053 -0.00100 0.00189
S9 -0.00132 -0.00053 -0.00141
S10 0.00080 0.00252 -0.00153
S11 -0.07036 -0.04703 0.03339
S12 -0.00152 -0.00052 0.00215
S13 0.00106 0.00070 0.00019
S14 -0.02590 -0.00423 -0.01144
S15 0.00110 -0.00263 0.00428
S16 -0.00031 -0.00659 0.00600
S17 0.00055 0.00029 0.00075
S18 0.00001 -0.00025 0.00244
S19 -0.00023 0.00058 -0.00122
S20 0.00169 -0.00033 0.00018
S21 -0.04909 0.03998 -0.02115
S22 -0.00016 0.00033 0.00056
S23 0.00098 -0.00014 -0.00260
S24 0.00045 -0.00241 0.00031
S25 0.00043 0.00036 0.00078
S26 -0.00008 -0.00091 -0.00179
S27 -0.00080 0.00151 0.00021
S28 -0.00005 0.00097 0.00044
S29 0.00125 0.00108 -0.00025
S30 -0.00112 -0.00033 -0.00095
S31 0.00183 -0.00237 -0.00142
S32 -0.00020 0.00180 0.00162
S33 -0.00050 -0.00047 -0.00193
S34 0.00002 0.00062 0.00079
S35 0.00052 0.00033 -0.00188
S36 -0.00096 -0.00020 -0.00018
K1 -0.00074 -0.00032 0.00060
K2 0.00073 -0.00060 -0.00077
K3 0.00095 -0.00027 0.00069
K4 0.00026 0.00074 0.00152
As1 -0.00114 -0.00001 0.00050
As2 -0.00028 -0.00302 -0.00081
As3 0.00015 0.00021 -0.00099
As4 0.01327 -0.00255 -0.00047
As5 0.14193 0.00981 -0.00108
As6 -0.00003 0.00158 -0.00107
As7 -0.00179 0.00050 -0.00143
As8 -0.00227 0.00167 -0.00087
As9 -0.00295 0.00005 0.00220
As10 0.00085 -0.00003 -0.00104
As11 -0.00106 -0.00131 -0.00046
As12 -0.00082 -0.00054 0.00033
Rb1 0.00130 0.00033 0.00060
Rb2 -0.00025 -0.00028 0.00031
Rb3 -0.00403 0.00085 0.00052
Rb4 -0.00041 -0.00014 0.00061
Ag1 0.00144 0.00023 0.00050
Ag2 -0.00063 -0.00005 0.00074
Hg1 -0.00031 -0.00034 0.00083
Hg2 -0.00076 0.00126 0.00032

As5 moved by -0.00301 0.01469 0.00002
S1 -0.00060 -0.00039 -0.00140
S2 0.00058 -0.00127 0.00043
S3 0.00071 0.00393 0.01017
S4 0.00151 0.00055 -0.00015
S5 -0.00004 -0.00044 0.00067
S6 -0.00170 0.00189 -0.00332
S7 0.00022 0.00056 -0.00170
S8 -0.00057 -0.00129 0.00172
S9 -0.00135 -0.00091 -0.00156
S10 0.00093 0.00280 -0.00147
S11 0.02693 0.03589 -0.02528
S12 -0.00151 -0.00042 0.00201
S13 0.00099 0.00183 0.00056
S14 -0.00296 0.03246 0.04109
S15 0.00064 -0.00042 0.00184
S16 0.00012 -0.00173 0.01339
S17 0.00060 0.00075 -0.00040
S18 0.00018 -0.00021 0.00207
S19 -0.00042 0.00070 -0.00105
S20 0.00196 0.00002 0.00019
S21 -0.04743 0.05987 -0.03007
S22 -0.00044 0.00017 0.00025
S23 -0.00017 -0.00109 -0.00270
S24 0.00066 -0.00223 0.00012
S25 0.00036 -0.00034 0.00049
S26 -0.00003 -0.00120 -0.00305
S27 0.00004 0.00063 0.00029
S28 0.00135 0.00075 0.00121
S29 0.00116 0.00032 -0.00027
S30 -0.00116 -0.00086 -0.00075
S31 0.00168 -0.00258 -0.00124
S32 -0.00056 0.00130 0.00100
S33 -0.00119 0.00130 -0.00294
S34 0.00002 0.00037 0.00070
S35 0.00021 -0.00021 -0.00154
S36 -0.00091 -0.00059 -0.00036
K1 -0.00003 0.00138 0.00086
K2 0.00073 -0.00016 -0.00086
K3 0.00090 0.00033 0.00090
K4 0.00025 0.00356 0.00276
As1 -0.00035 0.00131 -0.00036
As2 -0.00033 -0.00371 0.00001
As3 0.00019 0.00068 -0.00085
As4 0.00495 0.00660 0.00024
As5 0.02176 -0.13879 -0.00719
As6 0.00010 0.00183 -0.00051
As7 -0.00208 -0.00043 -0.00089
As8 -0.00106 -0.00186 -0.00020
As9 -0.00208 0.00089 0.00491
As10 0.00090 0.00058 -0.00117
As11 -0.00068 -0.00055 -0.00050
As12 -0.00105 0.00017 0.00102
Rb1 0.00043 -0.00078 -0.00181
Rb2 -0.00079 -0.00218 0.00085
Rb3 -0.00072 -0.00172 -0.00056
Rb4 -0.00046 0.00109 0.00049
Ag1 0.00107 0.00000 0.00163
Ag2 -0.00066 0.00041 0.00062
Hg1 -0.00040 -0.00026 0.00086
Hg2 -0.00043 0.00170 0.00077

As5 moved by 0.00301 -0.01469 -0.00002
S1 0.00268 0.00465 0.00560
S2 0.00010 -0.00040 -0.00116
S3 0.00086 -0.00033 -0.01032
S4 0.00187 0.00163 -0.00099
S5 0.00003 -0.00013 0.00096
S6 -0.00143 0.00138 -0.00011
S7 0.00041 0.00089 -0.00167
S8 -0.00056 -0.00068 0.00210
S9 -0.00217 0.00106 -0.00204
S10 0.00070 0.00179 -0.00154
S11 -0.02884 -0.03877 0.02297
S12 -0.00178 -0.00044 0.00256
S13 0.00027 -0.00084 0.00012
S14 0.00205 -0.03681 -0.04501
S15 0.00213 -0.00235 0.00408
S16 -0.00049 0.00262 -0.01110
S17 0.00088 -0.00077 0.00387
S18 -0.00010 -0.00036 0.00259
S19 -0.00008 0.00040 -0.00136
S20 0.00137 -0.00073 0.00012
S21 0.05039 -0.06646 0.02876
S22 -0.00025 0.00029 0.00097
S23 0.00057 -0.00130 -0.00206
S24 -0.00008 -0.00177 0.00104
S25 0.00049 0.00128 0.00119
S26 -0.00026 -0.00041 0.00011
S27 -0.00123 0.00245 -0.00047
S28 -0.00237 -0.00061 0.00246
S29 0.00111 0.00182 -0.00029
S30 -0.00107 0.00020 -0.00131
S31 0.00202 -0.00241 -0.00129
S32 -0.00003 0.00120 0.00120
S33 -0.00160 -0.00071 -0.00133
S34 -0.00002 0.00079 0.00087
S35 0.00015 0.00112 -0.00159
S36 -0.00093 0.00015 -0.00012
K1 0.00006 -0.00195 0.00034
K2 0.00075 -0.00108 -0.00057
K3 0.00094 -0.00094 0.00047
K4 0.00006 -0.00174 -0.00007
As1 0.00161 -0.00263 0.00259
As2 0.00009 -0.00190 -0.00192
As3 0.00007 -0.00021 -0.00120
As4 -0.00447 -0.01036 0.00086
As5 -0.02448 0.14718 0.00709
As6 0.00002 0.00176 -0.00126
As7 -0.00063 0.00152 -0.00275
As8 0.00015 0.00623 -0.00279
As9 0.00143 -0.00254 -0.00153
As10 0.00083 -0.00065 -0.00079
As11 -0.00008 -0.00186 -0.00068
As12 -0.00046 -0.00151 -0.00024
Rb1 -0.00008 0.00110 0.00310
Rb2 -0.00121 0.00181 -0.00019
Rb3 0.00161 0.00284 0.00034
Rb4 -0.00029 -0.00157 0.00076
Ag1 0.00148 -0.00051 -0.00036
Ag2 -0.00065 -0.00051 0.00099
Hg1 -0.00028 -0.00033 0.00088
Hg2 -0.00126 0.00040 -0.00090

As5 moved by -0.00086 -0.00091 0.01495
S1 0.00031 0.00199 0.00163
S2 0.00016 -0.00138 0.00157
S3 0.01391 0.01667 0.00595
S4 0.00135 0.00140 -0.00039
S5 0.00005 -0.00021 0.00097
S6 -0.00165 0.00180 -0.00207
S7 0.00032 0.00065 -0.00187
S8 -0.00066 -0.00096 0.00184
S9 -0.00095 -0.00117 -0.00067
S10 0.00077 0.00279 -0.00150
S11 -0.04754 -0.03979 0.02785
S12 -0.00154 -0.00071 0.00200
S13 0.00077 0.00092 -0.00159
S14 0.00564 0.04093 0.20653
S15 0.00163 -0.00184 0.00461
S16 -0.00939 0.01591 0.01120
S17 0.00146 0.00039 -0.00044
S18 0.00052 -0.00014 0.00080
S19 -0.00021 0.00064 -0.00134
S20 0.00165 -0.00032 0.00013
S21 0.02706 -0.03534 0.01633
S22 -0.00025 0.00020 -0.00070
S23 0.00004 -0.00196 -0.00220
S24 0.00038 -0.00359 -0.00093
S25 0.00042 0.00059 0.00042
S26 0.00056 -0.00231 0.00187
S27 -0.00045 0.00168 0.00008
S28 0.00013 0.00008 0.00330
S29 0.00145 -0.00005 0.00022
S30 -0.00115 -0.00038 -0.00199
S31 0.00139 -0.00317 -0.00107
S32 -0.00038 0.00115 -0.00008
S33 -0.00321 0.00165 -0.00064
S34 -0.00006 0.00044 0.00064
S35 -0.00035 -0.00026 -0.00088
S36 -0.00089 -0.00015 -0.00027
K1 -0.00010 -0.00062 0.00130
K2 0.00075 -0.00071 0.00007
K3 0.00097 0.00012 0.00006
K4 -0.00019 0.00504 -0.00055
As1 0.00050 0.00124 -0.00231
As2 -0.00022 -0.00322 -0.00102
As3 0.00030 0.00026 -0.00125
As4 0.00228 -0.00244 0.00243
As5 0.00879 0.00218 -0.27405
As6 -0.00003 0.00164 0.00024
As7 -0.00163 -0.00016 -0.00043
As8 -0.00104 0.00327 0.00081
As9 0.00024 -0.00165 -0.00292
As10 0.00090 0.00004 -0.00019
As11 -0.00109 0.00028 -0.00038
As12 -0.00065 -0.00043 0.00056
Rb1 0.00019 -0.00335 0.00088
Rb2 -0.00078 0.00031 0.00201
Rb3 0.00009 0.00123 -0.00219
Rb4 -0.00039 -0.00046 0.00121
Ag1 0.00125 -0.00014 0.00077
Ag2 -0.00080 0.00052 0.00037
Hg1 -0.00047 -0.00087 0.00269
Hg2 -0.00013 0.00180 0.00256

As5 moved by 0.00086 0.00091 -0.01495
S1 0.00173 0.00225 0.00255
S2 0.00052 -0.00029 -0.00228
S3 -0.01219 -0.01306 -0.00614
S4 0.00202 0.00078 -0.00074
S5 -0.00006 -0.00035 0.00067
S6 -0.00148 0.00147 -0.00137
S7 0.00031 0.00080 -0.00150
S8 -0.00047 -0.00102 0.00197
S9 -0.00258 0.00132 -0.00293
S10 0.00086 0.00180 -0.00150
S11 0.04634 0.03729 -0.03043
S12 -0.00176 -0.00016 0.00257
S13 0.00049 0.00007 0.00225
S14 -0.00588 -0.04042 -0.19730
S15 0.00113 -0.00091 0.00128
S16 0.00884 -0.01497 -0.00881
S17 0.00002 -0.00039 0.00387
S18 -0.00043 -0.00043 0.00384
S19 -0.00029 0.00047 -0.00107
S20 0.00168 -0.00039 0.00019
S21 -0.02758 0.03230 -0.01814
S22 -0.00044 0.00026 0.00190
S23 0.00037 -0.00043 -0.00249
S24 0.00021 -0.00042 0.00208
S25 0.00044 0.00036 0.00126
S26 -0.00086 0.00069 -0.00478
S27 -0.00074 0.00140 -0.00025
S28 -0.00121 0.00007 0.00030
S29 0.00081 0.00218 -0.00078
S30 -0.00108 -0.00028 -0.00007
S31 0.00231 -0.00183 -0.00146
S32 -0.00021 0.00135 0.00227
S33 0.00047 -0.00114 -0.00357
S34 0.00006 0.00072 0.00093
S35 0.00073 0.00117 -0.00227
S36 -0.00095 -0.00029 -0.00021
K1 0.00013 0.00005 -0.00010
K2 0.00072 -0.00052 -0.00149
K3 0.00087 -0.00073 0.00131
K4 0.00050 -0.00320 0.00320
As1 0.00074 -0.00252 0.00453
As2 -0.00002 -0.00241 -0.00089
As3 -0.00005 0.00021 -0.00081
As4 -0.00172 -0.00124 -0.00131
As5 -0.00945 -0.00259 0.26171
As6 0.00015 0.00195 -0.00201
As7 -0.00108 0.00124 -0.00318
As8 0.00019 0.00110 -0.00382
As9 -0.00083 -0.00003 0.00623
As10 0.00083 -0.00011 -0.00176
As11 0.00033 -0.00268 -0.00080
As12 -0.00087 -0.00091 0.00022
Rb1 0.00017 0.00362 0.00039
Rb2 -0.00122 -0.00070 -0.00137
Rb3 0.00081 -0.00010 0.00191
Rb4 -0.00036 -0.00001 0.00004
Ag1 0.00130 -0.00038 0.00050
Ag2 -0.00051 -0.00062 0.00124
Hg1 -0.00020 0.00027 -0.00093
Hg2 -0.00157 0.00032 -0.00267

As6 moved by 0.01500 -0.00004 -0.00003
S1 0.00103 0.00178 0.00211
S2 0.00037 -0.00039 -0.00036
S3 0.00082 0.00180 -0.00002
S4 0.00168 0.00122 -0.00062
S5 -0.00005 -0.00011 0.00110
S6 -0.00166 0.00165 -0.00176
S7 0.00023 0.00053 -0.00146
S8 -0.00050 -0.00079 0.00137
S9 -0.00173 0.00002 -0.00189
S10 0.00064 0.00213 -0.00183
S11 -0.00047 -0.00127 -0.00128
S12 -0.00250 0.00048 0.00338
S13 -0.00030 0.00113 -0.00190
S14 -0.00051 -0.00205 -0.00196
S15 0.00125 -0.00174 0.00302
S16 -0.00023 0.00048 0.00127
S17 -0.00189 0.00096 0.00311
S18 0.03455 -0.00088 -0.04251
S19 -0.00034 0.00065 -0.00040
S20 0.00046 -0.00181 -0.00041
S21 -0.00027 -0.00168 -0.00091
S22 0.05602 0.04258 0.02553
S23 0.00044 -0.00117 -0.00246
S24 0.00040 -0.00409 0.00228
S25 0.00042 0.00050 0.00052
S26 -0.00026 -0.00072 -0.00184
S27 -0.00056 0.00161 -0.00010
S28 -0.00023 -0.00023 0.00152
S29 0.00314 0.00375 -0.00008
S30 -0.00330 -0.00291 -0.00330
S31 0.04217 -0.05138 -0.00756
S32 -0.00110 0.01013 0.00480
S33 -0.00183 0.00044 -0.00195
S34 -0.00192 0.00012 -0.00046
S35 0.00012 0.00039 -0.00156
S36 -0.00090 -0.00046 -0.00012
K1 0.00003 -0.00026 0.00074
K2 -0.00116 -0.00151 -0.00013
K3 0.00139 -0.00077 0.00066
K4 -0.00042 0.00087 0.00180
As1 0.00064 -0.00067 0.00104
As2 0.00077 -0.00304 -0.00133
As3 0.00015 0.00059 -0.00077
As4 0.00031 -0.00178 0.00058
As5 0.00002 0.00202 0.00020
As6 -0.15186 0.00033 0.02584
As7 0.00469 0.00136 -0.00039
As8 -0.00051 0.00323 -0.00131
As9 -0.00030 -0.00096 0.00210
As10 0.00550 0.00289 0.00039
As11 -0.00758 -0.00250 -0.00343
As12 -0.00079 -0.00071 0.00069
Rb1 0.00014 0.00012 0.00035
Rb2 -0.00134 0.00131 -0.00038
Rb3 0.00081 0.00091 -0.00010
Rb4 -0.00041 -0.00006 0.00093
Ag1 0.00118 -0.00022 0.00069
Ag2 -0.00073 -0.00063 0.00050
Hg1 0.01648 -0.00368 0.00863
Hg2 0.00981 0.00254 -0.01059

As6 moved by -0.01500 0.00004 0.00003
S1 0.00103 0.00248 0.00212
S2 0.00032 -0.00126 -0.00038
S3 0.00085 0.00189 -0.00013
S4 0.00170 0.00096 -0.00053
S5 0.00003 -0.00044 0.00053
S6 -0.00148 0.00162 -0.00167
S7 0.00038 0.00095 -0.00188
S8 -0.00063 -0.00118 0.00246
S9 -0.00182 0.00017 -0.00172
S10 0.00098 0.00247 -0.00119
S11 -0.00039 -0.00116 -0.00124
S12 -0.00080 -0.00137 0.00121
S13 0.00151 -0.00017 0.00258
S14 -0.00057 -0.00190 -0.00213
S15 0.00152 -0.00103 0.00290
S16 -0.00026 0.00062 0.00120
S17 0.00333 -0.00097 0.00036
S18 -0.03480 0.00032 0.04878
S19 -0.00016 0.00046 -0.00203
S20 0.00286 0.00106 0.00075
S21 -0.00030 -0.00158 -0.00083
S22 -0.05252 -0.03934 -0.02277
S23 -0.00004 -0.00123 -0.00228
S24 0.00017 0.00009 -0.00111
S25 0.00044 0.00046 0.00117
S26 -0.00004 -0.00089 -0.00105
S27 -0.00064 0.00148 -0.00008
S28 -0.00081 0.00037 0.00211
S29 -0.00088 -0.00162 -0.00047
S30 0.00106 0.00231 0.00125
S31 -0.03941 0.04835 0.00490
S32 0.00046 -0.00765 -0.00272
S33 -0.00100 0.00014 -0.00228
S34 0.00193 0.00106 0.00204
S35 0.00027 0.00054 -0.00159
S36 -0.00094 0.00002 -0.00036
K1 0.00000 -0.00031 0.00045
K2 0.00261 0.00027 -0.00128
K3 0.00046 0.00014 0.00070
K4 0.00072 0.00092 0.00087
As1 0.00061 -0.00071 0.00124
As2 -0.00100 -0.00259 -0.00057
As3 0.00011 -0.00013 -0.00128
As4 0.00023 -0.00196 0.00055
As5 -0.00015 0.00190 0.00037
As6 0.14887 -0.00144 -0.03054
As7 -0.00735 -0.00030 -0.00326
As8 -0.00036 0.00121 -0.00171
As9 -0.00027 -0.00077 0.00121
As10 -0.00375 -0.00303 -0.00239
As11 0.00683 0.00006 0.00226
As12 -0.00072 -0.00065 0.00009
Rb1 0.00022 0.00021 0.00092
Rb2 -0.00067 -0.00166 0.00102
Rb3 0.00010 0.00026 -0.00012
Rb4 -0.00034 -0.00043 0.00032
Ag1 0.00138 -0.00029 0.00057
Ag2 -0.00057 0.00053 0.00112
Hg1 -0.01697 0.00311 -0.00683
Hg2 -0.01134 -0.00036 0.01038

As6 moved by -0.00301 0.01469 0.00002
S1 0.00093 0.00226 0.00248
S2 0.00031 -0.00133 -0.00039
S3 0.00087 0.00189 -0.00004
S4 0.00170 0.00085 -0.00055
S5 -0.00009 -0.00091 0.00048
S6 -0.00158 0.00069 -0.00074
S7 0.00029 0.00027 -0.00196
S8 -0.00062 -0.00143 0.00209
S9 -0.00180 0.00005 -0.00171
S10 0.00035 0.00224 -0.00258
S11 -0.00052 -0.00114 -0.00119
S12 -0.00180 0.00012 0.00315
S13 -0.00009 -0.00009 0.00001
S14 -0.00058 -0.00170 -0.00229
S15 0.00147 -0.00121 0.00310
S16 -0.00023 0.00055 0.00125
S17 0.00096 0.00311 0.00137
S18 -0.01265 0.01669 0.00872
S19 0.00113 0.00040 -0.00334
S20 0.00228 0.00180 0.00053
S21 -0.00029 -0.00152 -0.00087
S22 0.03090 0.04229 0.01518
S23 0.00016 -0.00121 -0.00232
S24 -0.00026 -0.00245 0.00216
S25 0.00042 0.00034 0.00119
S26 -0.00012 -0.00060 -0.00010
S27 -0.00063 0.00132 -0.00008
S28 -0.00060 0.00055 0.00189
S29 0.00054 -0.00177 0.00011
S30 -0.00208 -0.00001 -0.00115
S31 -0.05707 0.09215 0.01324
S32 0.00573 -0.00649 -0.00950
S33 -0.00154 0.00025 -0.00175
S34 0.00105 0.00056 0.00191
S35 0.00026 0.00041 -0.00152
S36 -0.00086 -0.00078 -0.00051
K1 0.00000 -0.00023 0.00024
K2 0.00098 -0.00016 0.00111
K3 0.00070 0.00078 0.00062
K4 0.00041 0.00067 0.00010
As1 0.00062 -0.00046 0.00126
As2 -0.00113 -0.00060 -0.00058
As3 -0.00013 0.00095 -0.00130
As4 0.00022 -0.00195 0.00022
As5 0.00013 0.00203 0.00016
As6 0.03207 -0.14647 -0.03191
As7 -0.00261 -0.00252 -0.00057
As8 -0.00031 0.00227 -0.00140
As9 -0.00013 -0.00128 0.00084
As10 -0.00120 0.00074 -0.00091
As11 0.00287 0.00472 0.00164
As12 -0.00076 -0.00057 0.00009
Rb1 0.00005 0.00076 0.00167
Rb2 -0.00077 0.00001 -0.00090
Rb3 0.00049 -0.00016 -0.00048
Rb4 -0.00036 -0.00012 0.00042
Ag1 0.00155 -0.00016 0.00070
Ag2 -0.00041 0.00098 0.00116
Hg1 0.00706 -0.00155 0.00679
Hg2 -0.00525 -0.00379 -0.00528

As6 moved by 0.00301 -0.01469 -0.00002
S1 0.00113 0.00200 0.00174
S2 0.00038 -0.00033 -0.00034
S3 0.00079 0.00180 -0.00012
S4 0.00168 0.00133 -0.00060
S5 0.00008 0.00036 0.00114
S6 -0.00156 0.00261 -0.00271
S7 0.00031 0.00122 -0.00139
S8 -0.00052 -0.00053 0.00174
S9 -0.00176 0.00014 -0.00190
S10 0.00129 0.00235 -0.00041
S11 -0.00034 -0.00128 -0.00133
S12 -0.00150 -0.00099 0.00141
S13 0.00131 0.00103 0.00072
S14 -0.00050 -0.00226 -0.00179
S15 0.00129 -0.00156 0.00281
S16 -0.00026 0.00055 0.00122
S17 0.00053 -0.00314 0.00211
S18 0.01294 -0.01727 -0.00500
S19 -0.00166 0.00072 0.00097
S20 0.00101 -0.00259 -0.00022
S21 -0.00028 -0.00174 -0.00087
S22 -0.03073 -0.04186 -0.01374
S23 0.00024 -0.00119 -0.00242
S24 0.00083 -0.00154 -0.00102
S25 0.00043 0.00063 0.00050
S26 -0.00017 -0.00100 -0.00277
S27 -0.00057 0.00178 -0.00011
S28 -0.00044 -0.00041 0.00173
S29 0.00171 0.00390 -0.00066
S30 -0.00010 -0.00052 -0.00086
S31 0.05699 -0.09199 -0.01668
S32 -0.00633 0.00902 0.01166
S33 -0.00129 0.00034 -0.00248
S34 -0.00101 0.00062 -0.00030
S35 0.00014 0.00052 -0.00163
S36 -0.00099 0.00036 0.00003
K1 0.00003 -0.00034 0.00095
K2 0.00050 -0.00109 -0.00251
K3 0.00114 -0.00140 0.00074
K4 -0.00009 0.00112 0.00255
As1 0.00063 -0.00092 0.00101
As2 0.00093 -0.00508 -0.00134
As3 0.00040 -0.00052 -0.00075
As4 0.00033 -0.00179 0.00092
As5 -0.00026 0.00190 0.00039
As6 -0.02928 0.14482 0.03162
As7 -0.00002 0.00378 -0.00305
As8 -0.00056 0.00215 -0.00164
As9 -0.00043 -0.00046 0.00245
As10 0.00290 -0.00096 -0.00110
As11 -0.00355 -0.00709 -0.00280
As12 -0.00075 -0.00079 0.00068
Rb1 0.00031 -0.00043 -0.00041
Rb2 -0.00123 -0.00034 0.00155
Rb3 0.00042 0.00132 0.00025
Rb4 -0.00039 -0.00037 0.00082
Ag1 0.00100 -0.00036 0.00056
Ag2 -0.00090 -0.00108 0.00046
Hg1 -0.00765 0.00099 -0.00509
Hg2 0.00346 0.00589 0.00526

As6 moved by -0.00086 -0.00091 0.01495
S1 0.00103 0.00250 0.00211
S2 0.00032 -0.00079 -0.00085
S3 0.00080 0.00172 -0.00021
S4 0.00169 0.00103 -0.00059
S5 -0.00010 0.00006 0.00077
S6 -0.00153 0.00160 -0.00142
S7 -0.00037 0.00137 -0.00016
S8 -0.00030 -0.00131 0.00195
S9 -0.00170 0.00002 -0.00188
S10 0.00085 0.00212 -0.00153
S11 -0.00052 -0.00108 -0.00137
S12 -0.00151 0.00040 0.00341
S13 0.00314 0.00166 -0.00473
S14 -0.00047 -0.00226 -0.00364
S15 0.00148 -0.00162 0.00262
S16 -0.00007 0.00047 0.00098
S17 -0.00036 -0.00070 0.00390
S18 -0.04872 -0.00636 0.15530
S19 0.00006 0.00011 -0.00196
S20 0.00450 0.00001 0.00259
S21 -0.00019 -0.00148 -0.00109
S22 0.02821 0.02089 0.02716
S23 0.00012 -0.00156 -0.00241
S24 0.00017 -0.00289 0.00162
S25 0.00048 0.00025 0.00053
S26 -0.00031 -0.00102 -0.00245
S27 -0.00061 0.00150 -0.00011
S28 -0.00162 -0.00027 0.00261
S29 0.00126 0.00215 -0.00091
S30 0.00260 -0.00144 0.00127
S31 -0.00615 0.00583 0.00186
S32 0.00330 -0.00707 0.01168
S33 -0.00144 -0.00014 -0.00199
S34 0.00023 0.00114 0.00193
S35 0.00014 0.00042 -0.00167
S36 -0.00140 -0.00034 -0.00007
K1 -0.00001 -0.00042 0.00054
K2 0.00139 0.00198 -0.00009
K3 0.00095 -0.00042 0.00108
K4 0.00010 0.00082 0.00211
As1 0.00066 -0.00054 0.00156
As2 -0.00048 -0.00320 -0.00006
As3 0.00043 -0.00030 -0.00077
As4 0.00018 -0.00190 0.00039
As5 0.00010 0.00237 0.00146
As6 0.03870 -0.01540 -0.19776
As7 -0.00298 -0.00006 -0.00685
As8 0.00053 0.00390 0.00145
As9 -0.00016 -0.00009 0.00209
As10 0.00085 -0.00130 -0.00519
As11 -0.00235 -0.00267 -0.00094
As12 -0.00074 -0.00055 0.00058
Rb1 0.00012 0.00060 0.00102
Rb2 -0.00088 -0.00222 0.00202
Rb3 0.00066 0.00049 0.00083
Rb4 -0.00033 -0.00015 0.00038
Ag1 0.00132 -0.00044 0.00046
Ag2 -0.00067 -0.00031 0.00080
Hg1 -0.01903 0.00520 0.00361
Hg2 -0.00133 -0.00026 -0.00199

As6 moved by 0.00086 0.00091 -0.01495
S1 0.00103 0.00177 0.00212
S2 0.00037 -0.00086 0.00010
S3 0.00086 0.00198 0.00005
S4 0.00169 0.00115 -0.00056
S5 0.00009 -0.00061 0.00086
S6 -0.00161 0.00168 -0.00200
S7 0.00098 0.00010 -0.00319
S8 -0.00083 -0.00066 0.00188
S9 -0.00185 0.00016 -0.00173
S10 0.00079 0.00249 -0.00147
S11 -0.00035 -0.00133 -0.00116
S12 -0.00179 -0.00126 0.00114
S13 -0.00187 -0.00071 0.00539
S14 -0.00062 -0.00169 -0.00045
S15 0.00129 -0.00115 0.00329
S16 -0.00042 0.00063 0.00149
S17 0.00187 0.00065 -0.00042
S18 0.04397 0.00513 -0.14141
S19 -0.00057 0.00102 -0.00046
S20 -0.00111 -0.00070 -0.00229
S21 -0.00037 -0.00178 -0.00065
S22 -0.02860 -0.02026 -0.02605
S23 0.00028 -0.00084 -0.00233
S24 0.00042 -0.00112 -0.00048
S25 0.00037 0.00071 0.00115
S26 0.00002 -0.00060 -0.00047
S27 -0.00059 0.00159 -0.00008
S28 0.00058 0.00040 0.00102
S29 0.00102 0.00003 0.00034
S30 -0.00477 0.00080 -0.00329
S31 0.00990 -0.01115 -0.00447
S32 -0.00388 0.00981 -0.00955
S33 -0.00138 0.00072 -0.00226
S34 -0.00018 0.00006 -0.00030
S35 0.00025 0.00051 -0.00149
S36 -0.00045 -0.00010 -0.00041
K1 0.00004 -0.00016 0.00065
K2 0.00011 -0.00314 -0.00133
K3 0.00090 -0.00021 0.00029
K4 0.00020 0.00098 0.00057
As1 0.00060 -0.00084 0.00074
As2 0.00025 -0.00244 -0.00185
As3 -0.00017 0.00075 -0.00128
As4 0.00037 -0.00185 0.00074
As5 -0.00023 0.00154 -0.00089
As6 -0.03396 0.01944 0.18705
As7 0.00027 0.00118 0.00320
As8 -0.00140 0.00054 -0.00444
As9 -0.00041 -0.00162 0.00123
As10 0.00084 0.00113 0.00310
As11 0.00156 0.00022 -0.00026
As12 -0.00077 -0.00081 0.00020
Rb1 0.00024 -0.00027 0.00026
Rb2 -0.00112 0.00181 -0.00134
Rb3 0.00025 0.00068 -0.00103
Rb4 -0.00042 -0.00033 0.00086
Ag1 0.00123 -0.00008 0.00079
Ag2 -0.00063 0.00020 0.00082
Hg1 0.01803 -0.00568 -0.00191
Hg2 -0.00031 0.00243 0.00193

As7 moved by 0.01500 -0.00004 -0.00003
S1 0.00090 0.00201 0.00246
S2 0.00008 -0.00094 -0.00087
S3 0.00097 0.00188 0.00001
S4 0.00165 0.00114 -0.00056
S5 -0.00080 -0.00051 0.00071
S6 0.00317 0.00056 -0.00248
S7 0.00066 0.00052 -0.00173
S8 -0.00088 -0.00217 0.00166
S9 -0.00176 0.00009 -0.00184
S10 0.00134 0.00665 0.00853
S11 -0.00054 -0.00118 -0.00124
S12 0.06086 -0.05226 -0.03261
S13 0.00076 0.00049 -0.00108
S14 0.00023 -0.00186 -0.00069
S15 0.00134 -0.00135 0.00294
S16 -0.00015 0.00060 0.00122
S17 0.01738 -0.00220 0.00089
S18 0.00206 0.00022 0.00521
S19 -0.00349 -0.00319 -0.01344
S20 0.09086 0.04334 0.03581
S21 -0.00042 -0.00131 -0.00095
S22 0.00089 -0.00175 0.00221
S23 0.00016 -0.00125 -0.00238
S24 0.00011 -0.00300 0.00060
S25 0.00042 0.00044 0.00095
S26 -0.00014 -0.00068 -0.00155
S27 -0.00047 0.00169 0.00005
S28 -0.00065 -0.00002 0.00205
S29 0.00111 0.00095 -0.00035
S30 -0.00097 -0.00011 -0.00086
S31 0.00180 -0.00159 -0.00060
S32 -0.00020 0.00102 0.00087
S33 -0.00129 0.00040 -0.00207
S34 0.00024 0.00070 0.00066
S35 0.00006 0.00038 -0.00149
S36 -0.00117 0.00071 0.00009
K1 -0.00002 -0.00032 0.00032
K2 0.00087 -0.00046 -0.00071
K3 0.00092 -0.00028 0.00070
K4 0.00014 0.00091 0.00133
As1 0.00098 -0.00068 0.00162
As2 -0.01446 -0.00085 0.00038
As3 0.00194 -0.00061 -0.00079
As4 0.00009 -0.00191 0.00017
As5 0.00037 0.00132 0.00000
As6 0.00606 0.00176 -0.00217
As7 -0.16829 0.01230 -0.00732
As8 0.00002 0.00260 -0.00199
As9 -0.00024 -0.00085 0.00173
As10 0.00041 0.00021 -0.00103
As11 -0.00052 -0.00098 -0.00033
As12 -0.00075 -0.00078 0.00029
Rb1 0.00094 0.00012 0.00189
Rb2 0.00007 -0.00030 0.00044
Rb3 0.00074 0.00034 0.00014
Rb4 -0.00040 -0.00010 0.00050
Ag1 0.00088 0.00078 0.00034
Ag2 -0.00060 -0.00034 0.00084
Hg1 -0.00344 0.00065 0.00150
Hg2 0.00019 -0.00094 0.00199

As7 moved by -0.01500 0.00004 0.00003
S1 0.00116 0.00225 0.00175
S2 0.00061 -0.00072 0.00013
S3 0.00069 0.00180 -0.00017
S4 0.00173 0.00104 -0.00059
S5 0.00081 -0.00011 0.00095
S6 -0.00631 0.00276 -0.00096
S7 -0.00003 0.00094 -0.00164
S8 -0.00027 0.00020 0.00215
S9 -0.00180 0.00010 -0.00178
S10 0.00042 -0.00210 -0.01144
S11 -0.00032 -0.00124 -0.00128
S12 -0.06185 0.04838 0.03612
S13 0.00050 0.00049 0.00172
S14 -0.00132 -0.00209 -0.00342
S15 0.00143 -0.00142 0.00298
S16 -0.00034 0.00049 0.00125
S17 -0.01592 0.00191 0.00309
S18 -0.00196 -0.00076 -0.00047
S19 0.00288 0.00428 0.01119
S20 -0.09292 -0.04749 -0.03652
S21 -0.00014 -0.00196 -0.00078
S22 -0.00162 0.00225 -0.00095
S23 0.00024 -0.00116 -0.00236
S24 0.00046 -0.00098 0.00059
S25 0.00044 0.00052 0.00072
S26 -0.00015 -0.00092 -0.00136
S27 -0.00073 0.00140 -0.00024
S28 -0.00041 0.00015 0.00159
S29 0.00114 0.00121 -0.00020
S30 -0.00126 -0.00054 -0.00122
S31 0.00194 -0.00341 -0.00194
S32 -0.00039 0.00149 0.00135
S33 -0.00153 0.00019 -0.00218
S34 -0.00024 0.00046 0.00092
S35 0.00033 0.00054 -0.00166
S36 -0.00064 -0.00117 -0.00057
K1 0.00005 -0.00026 0.00089
K2 0.00060 -0.00078 -0.00071
K3 0.00093 -0.00034 0.00066
K4 0.00017 0.00088 0.00134
As1 0.00027 -0.00070 0.00068
As2 0.01430 -0.00475 -0.00235
As3 -0.00170 0.00113 -0.00129
As4 0.00046 -0.00183 0.00098
As5 -0.00050 0.00261 0.00058
As6 -0.00596 0.00191 0.00039
As7 0.16858 -0.00453 0.00500
As8 -0.00090 0.00185 -0.00103
As9 -0.00032 -0.00087 0.00159
As10 0.00132 -0.00029 -0.00091
As11 -0.00021 -0.00143 -0.00086
As12 -0.00076 -0.00058 0.00049
Rb1 -0.00058 0.00022 -0.00060
Rb2 -0.00208 -0.00006 0.00022
Rb3 0.00015 0.00081 -0.00034
Rb4 -0.00035 -0.00039 0.00075
Ag1 0.00166 -0.00126 0.00088
Ag2 -0.00070 0.00024 0.00078
Hg1 0.00274 -0.00126 0.00029
Hg2 -0.00178 0.00293 -0.00218

As7 moved by -0.00301 0.01469 0.00002
S1 0.00084 0.00247 0.00348
S2 0.00017 -0.00029 -0.00069
S3 0.00073 0.00206 -0.00009
S4 0.00174 0.00077 -0.00060
S5 -0.00058 0.00056 -0.00006
S6 -0.00360 -0.00099 0.00168
S7 0.00046 0.00036 -0.00186
S8 -0.00040 -0.00161 0.00164
S9 -0.00186 0.00012 -0.00186
S10 -0.00002 0.00384 -0.01637
S11 -0.00033 -0.00084 -0.00122
S12 -0.06258 0.07505 0.04910
S13 0.00030 0.00012 -0.00069
S14 -0.00040 -0.00185 -0.00124
S15 0.00137 -0.00144 0.00291
S16 0.00000 0.00078 0.00125
S17 -0.00384 0.02439 -0.03405
S18 0.00240 0.00021 0.00243
S19 0.00112 0.00658 -0.01141
S20 0.03013 0.02977 0.02289
S21 -0.00050 -0.00108 -0.00084
S22 -0.00254 0.00236 -0.00190
S23 0.00026 -0.00149 -0.00235
S24 0.00038 -0.00120 0.00004
S25 0.00044 0.00006 0.00100
S26 -0.00018 -0.00116 -0.00144
S27 -0.00073 0.00132 -0.00012
S28 -0.00059 -0.00001 0.00199
S29 0.00124 0.00012 -0.00011
S30 -0.00139 -0.00244 -0.00093
S31 0.00044 -0.00217 -0.00095
S32 -0.00082 0.00053 0.00015
S33 -0.00147 0.00016 -0.00210
S34 -0.00050 0.00033 0.00023
S35 0.00026 0.00043 -0.00157
S36 -0.00011 -0.00182 -0.00076
K1 -0.00002 -0.00037 -0.00010
K2 0.00059 0.00011 -0.00027
K3 0.00092 0.00015 0.00086
K4 0.00014 0.00112 0.00118
As1 0.00081 -0.00067 0.00117
As2 0.00520 0.00620 -0.00130
As3 -0.00127 0.00274 0.00039
As4 0.00007 -0.00266 -0.00039
As5 -0.00011 0.00113 -0.00039
As6 -0.00037 -0.00120 -0.00138
As7 0.03841 -0.16221 -0.00893
As8 -0.00012 0.00274 -0.00124
As9 -0.00026 -0.00050 0.00161
As10 0.00119 0.00178 -0.00132
As11 -0.00024 0.00041 0.00011
As12 -0.00074 -0.00048 0.00033
Rb1 -0.00049 -0.00072 0.00142
Rb2 -0.00112 -0.00147 -0.00065
Rb3 0.00063 0.00126 -0.00115
Rb4 -0.00034 0.00028 0.00050
Ag1 0.00194 -0.00013 0.00039
Ag2 -0.00068 0.00054 0.00140
Hg1 -0.00008 0.00486 0.00943
Hg2 -0.00393 0.01312 -0.00726

As7 moved by 0.00301 -0.01469 -0.00002
S1 0.00122 0.00180 0.00074
S2 0.00052 -0.00136 -0.00004
S3 0.00094 0.00163 -0.00007
S4 0.00164 0.00142 -0.00054
S5 0.00058 -0.00119 0.00170
S6 0.00050 0.00425 -0.00512
S7 0.00017 0.00108 -0.00151
S8 -0.00074 -0.00037 0.00217
S9 -0.00170 0.00006 -0.00176
S10 0.00185 0.00064 0.01336
S11 -0.00054 -0.00158 -0.00131
S12 0.06378 -0.07996 -0.04605
S13 0.00095 0.00086 0.00132
S14 -0.00068 -0.00210 -0.00287
S15 0.00140 -0.00133 0.00301
S16 -0.00048 0.00032 0.00122
S17 0.00543 -0.02467 0.03698
S18 -0.00231 -0.00078 0.00221
S19 -0.00170 -0.00550 0.00891
S20 -0.02758 -0.03060 -0.02265
S21 -0.00007 -0.00218 -0.00090
S22 0.00173 -0.00180 0.00314
S23 0.00014 -0.00091 -0.00240
S24 0.00020 -0.00279 0.00112
S25 0.00041 0.00090 0.00069
S26 -0.00011 -0.00044 -0.00146
S27 -0.00047 0.00177 -0.00006
S28 -0.00047 0.00014 0.00165
S29 0.00103 0.00203 -0.00044
S30 -0.00084 0.00177 -0.00114
S31 0.00326 -0.00280 -0.00157
S32 0.00022 0.00197 0.00206
S33 -0.00135 0.00043 -0.00215
S34 0.00051 0.00083 0.00135
S35 0.00013 0.00049 -0.00158
S36 -0.00172 0.00138 0.00028
K1 0.00004 -0.00021 0.00129
K2 0.00088 -0.00134 -0.00114
K3 0.00093 -0.00077 0.00050
K4 0.00016 0.00066 0.00149
As1 0.00044 -0.00071 0.00111
As2 -0.00559 -0.01190 -0.00055
As3 0.00152 -0.00225 -0.00248
As4 0.00048 -0.00108 0.00152
As5 -0.00003 0.00280 0.00097
As6 0.00044 0.00473 -0.00040
As7 -0.04482 0.16777 0.00747
As8 -0.00075 0.00171 -0.00177
As9 -0.00031 -0.00122 0.00170
As10 0.00053 -0.00185 -0.00064
As11 -0.00052 -0.00282 -0.00129
As12 -0.00077 -0.00088 0.00045
Rb1 0.00086 0.00106 -0.00011
Rb2 -0.00087 0.00111 0.00129
Rb3 0.00026 -0.00012 0.00095
Rb4 -0.00041 -0.00077 0.00076
Ag1 0.00061 -0.00038 0.00086
Ag2 -0.00062 -0.00065 0.00022
Hg1 -0.00057 -0.00541 -0.00748
Hg2 0.00224 -0.01087 0.00698

As7 moved by -0.00086 -0.00091 0.01495
S1 0.00101 0.00213 0.00181
S2 0.00020 -0.00114 -0.00097
S3 0.00081 0.00145 -0.00019
S4 0.00175 0.00095 -0.00065
S5 -0.00091 0.00328 0.00044
S6 -0.00180 0.00187 -0.00222
S7 0.00052 0.00105 -0.00165
S8 -0.00066 -0.00110 0.00177
S9 -0.00183 0.00007 -0.00202
S10 0.00893 -0.01325 0.00254
S11 -0.00048 -0.00122 -0.00151
S12 -0.03132 0.03301 0.03060
S13 0.00031 -0.00033 0.00086
S14 -0.00027 -0.00272 -0.00436
S15 0.00137 -0.00150 0.00260
S16 -0.00020 0.00033 0.00117
S17 0.00141 -0.02176 0.15951
S18 -0.00163 -0.00216 0.00260
S19 -0.01008 -0.00915 0.00571
S20 0.02648 0.01606 0.01559
S21 -0.00002 -0.00176 -0.00099
S22 -0.00134 0.00035 0.00509
S23 0.00023 -0.00153 -0.00256
S24 -0.00181 0.00112 0.00379
S25 0.00044 0.00040 0.00043
S26 -0.00019 -0.00073 -0.00240
S27 -0.00058 0.00156 -0.00010
S28 -0.00057 0.00000 0.00168
S29 -0.00028 0.00264 -0.00026
S30 -0.00087 -0.00131 -0.00058
S31 0.00497 -0.00158 -0.00102
S32 -0.00085 0.00070 0.00257
S33 -0.00151 0.00000 -0.00241
S34 -0.00021 0.00103 0.00078
S35 0.00016 0.00036 -0.00164
S36 -0.00082 -0.00038 -0.00065
K1 0.00001 -0.00028 0.00079
K2 0.00081 -0.00024 -0.00072
K3 0.00073 -0.00089 0.00051
K4 0.00041 0.00073 0.00194
As1 0.00096 -0.00074 0.00182
As2 0.00144 -0.00350 0.00085
As3 0.00012 -0.00062 0.00177
As4 0.00019 -0.00156 0.00062
As5 -0.00047 0.00291 0.00175
As6 0.00109 0.00349 -0.00564
As7 0.00140 -0.00108 -0.21788
As8 -0.00026 0.00281 0.00068
As9 -0.00015 -0.00035 0.00215
As10 0.00093 0.00005 -0.00208
As11 0.00248 -0.00219 -0.00261
As12 -0.00074 -0.00060 0.00074
Rb1 0.00123 0.00197 0.00015
Rb2 -0.00077 -0.00090 0.00138
Rb3 0.00014 -0.00013 0.00200
Rb4 -0.00036 -0.00008 0.00084
Ag1 0.00115 -0.00007 0.00067
Ag2 -0.00132 -0.00047 0.00012
Hg1 -0.00284 0.00878 0.00756
Hg2 0.00349 -0.01378 -0.01079

As7 moved by 0.00086 0.00091 -0.01495
S1 0.00104 0.00214 0.00243
S2 0.00049 -0.00051 0.00024
S3 0.00086 0.00224 0.00003
S4 0.00163 0.00122 -0.00050
S5 0.00088 -0.00385 0.00121
S6 -0.00133 0.00135 -0.00115
S7 0.00011 0.00039 -0.00172
S8 -0.00048 -0.00089 0.00205
S9 -0.00172 0.00012 -0.00159
S10 -0.00736 0.01786 -0.00558
S11 -0.00038 -0.00119 -0.00102
S12 0.02825 -0.03392 -0.02592
S13 0.00093 0.00128 -0.00013
S14 -0.00081 -0.00122 0.00031
S15 0.00140 -0.00128 0.00331
S16 -0.00029 0.00077 0.00131
S17 -0.00043 0.02514 -0.16651
S18 0.00170 0.00156 0.00203
S19 0.00965 0.01016 -0.00817
S20 -0.02298 -0.01640 -0.01513
S21 -0.00054 -0.00149 -0.00075
S22 0.00067 0.00010 -0.00392
S23 0.00016 -0.00087 -0.00218
S24 0.00239 -0.00507 -0.00267
S25 0.00041 0.00055 0.00127
S26 -0.00010 -0.00088 -0.00050
S27 -0.00062 0.00152 -0.00009
S28 -0.00049 0.00013 0.00197
S29 0.00256 -0.00052 -0.00030
S30 -0.00136 0.00060 -0.00148
S31 -0.00131 -0.00342 -0.00152
S32 0.00027 0.00181 -0.00038
S33 -0.00131 0.00058 -0.00184
S34 0.00021 0.00013 0.00079
S35 0.00024 0.00057 -0.00151
S36 -0.00100 -0.00008 0.00017
K1 0.00002 -0.00030 0.00039
K2 0.00066 -0.00098 -0.00070
K3 0.00111 0.00028 0.00086
K4 -0.00011 0.00107 0.00072
As1 0.00029 -0.00064 0.00046
As2 -0.00171 -0.00207 -0.00274
As3 0.00013 0.00114 -0.00383
As4 0.00036 -0.00220 0.00050
As5 0.00035 0.00098 -0.00119
As6 -0.00099 -0.00001 0.00381
As7 -0.00380 -0.00172 0.22442
As8 -0.00061 0.00163 -0.00365
As9 -0.00041 -0.00137 0.00117
As10 0.00080 -0.00010 0.00011
As11 -0.00325 -0.00021 0.00145
As12 -0.00077 -0.00075 0.00004
Rb1 -0.00088 -0.00166 0.00116
Rb2 -0.00123 0.00052 -0.00074
Rb3 0.00076 0.00129 -0.00224
Rb4 -0.00039 -0.00040 0.00041
Ag1 0.00141 -0.00043 0.00058
Ag2 0.00002 0.00037 0.00151
Hg1 0.00214 -0.00919 -0.00578
Hg2 -0.00523 0.01612 0.01072

As8 moved by 0.01500 -0.00004 -0.00003
S1 0.00093 0.00221 0.00215
S2 0.00038 -0.00078 -0.00038
S3 -0.00009 0.00259 -0.00058
S4 0.00177 0.00092 -0.00066
S5 -0.00001 -0.00028 0.00080
S6 -0.00158 0.00161 -0.00176
S7 0.00012 0.00082 -0.00138
S8 -0.00048 -0.00125 0.00199
S9 -0.00172 0.00009 -0.00181
S10 0.00079 0.00174 -0.00190
S11 -0.00099 -0.00192 -0.00019
S12 -0.00171 -0.00051 0.00227
S13 0.02304 0.00384 0.01092
S14 -0.00119 -0.00185 -0.00212
S15 0.05816 -0.05157 0.02649
S16 -0.00075 -0.00011 0.00133
S17 0.00071 -0.00010 0.00146
S18 0.00070 -0.00046 0.00110
S19 -0.00073 0.00157 -0.00035
S20 0.00154 -0.00035 -0.00012
S21 -0.00007 0.00007 -0.00223
S22 0.00032 0.00028 0.00060
S23 -0.00138 0.00433 -0.00849
S24 0.00032 -0.00193 0.00053
S25 0.00022 0.00074 0.00094
S26 0.00411 -0.00206 -0.00211
S27 -0.00084 0.00189 -0.00022
S28 0.08218 0.04629 -0.03634
S29 0.00120 0.00113 -0.00017
S30 -0.00155 -0.00013 -0.00115
S31 0.00187 -0.00249 -0.00126
S32 -0.00031 0.00124 0.00108
S33 -0.00218 -0.00259 0.00900
S34 -0.00014 0.00058 0.00058
S35 0.00029 0.00065 -0.00154
S36 -0.00087 -0.00003 -0.00032
K1 -0.00013 -0.00040 0.00059
K2 0.00204 -0.00066 -0.00038
K3 0.00103 -0.00027 0.00073
K4 0.00131 0.00124 0.00148
As1 0.00054 -0.00081 0.00124
As2 0.00057 -0.00267 -0.00060
As3 0.00018 0.00024 -0.00104
As4 0.00263 -0.00220 0.00034
As5 0.00176 0.00171 -0.00025
As6 -0.00002 0.00191 0.00008
As7 -0.00089 0.00097 -0.00158
As8 -0.15860 -0.00137 -0.00102
As9 -0.01244 0.00204 0.00252
As10 0.00205 -0.00024 -0.00106
As11 -0.00038 -0.00114 -0.00064
As12 -0.00059 -0.00127 0.00020
Rb1 0.00019 0.00011 0.00069
Rb2 0.00145 -0.00071 -0.00033
Rb3 -0.00042 0.00062 0.00008
Rb4 -0.00046 -0.00032 0.00064
Ag1 0.00129 -0.00026 0.00059
Ag2 -0.00066 -0.00008 0.00080
Hg1 -0.00171 -0.00159 0.00070
Hg2 -0.00082 0.00101 0.00005

As8 moved by -0.01500 0.00004 0.00003
S1 0.00112 0.00207 0.00207
S2 0.00031 -0.00087 -0.00037
S3 0.00177 0.00112 0.00041
S4 0.00161 0.00126 -0.00049
S5 0.00000 -0.00028 0.00083
S6 -0.00155 0.00166 -0.00167
S7 0.00051 0.00063 -0.00199
S8 -0.00065 -0.00072 0.00183
S9 -0.00184 0.00010 -0.00181
S10 0.00084 0.00285 -0.00111
S11 0.00013 -0.00051 -0.00233
S12 -0.00159 -0.00036 0.00230
S13 -0.02154 -0.00238 -0.00978
S14 0.00010 -0.00209 -0.00199
S15 -0.05764 0.05184 -0.02114
S16 0.00024 0.00121 0.00116
S17 0.00078 0.00008 0.00199
S18 -0.00060 -0.00011 0.00354
S19 0.00023 -0.00045 -0.00206
S20 0.00178 -0.00037 0.00044
S21 -0.00050 -0.00334 0.00048
S22 -0.00100 0.00019 0.00059
S23 0.00171 -0.00671 0.00387
S24 0.00027 -0.00207 0.00062
S25 0.00064 0.00023 0.00075
S26 -0.00440 0.00042 -0.00084
S27 -0.00037 0.00121 0.00003
S28 -0.07857 -0.04286 0.03879
S29 0.00106 0.00102 -0.00039
S30 -0.00068 -0.00054 -0.00089
S31 0.00181 -0.00250 -0.00127
S32 -0.00027 0.00128 0.00112
S33 -0.00044 0.00324 -0.01304
S34 0.00014 0.00059 0.00099
S35 0.00010 0.00028 -0.00161
S36 -0.00097 -0.00040 -0.00016
K1 0.00015 -0.00019 0.00060
K2 -0.00056 -0.00060 -0.00102
K3 0.00081 -0.00034 0.00064
K4 -0.00099 0.00056 0.00120
As1 0.00072 -0.00058 0.00106
As2 -0.00081 -0.00294 -0.00131
As3 0.00008 0.00023 -0.00101
As4 -0.00206 -0.00158 0.00081
As5 -0.00188 0.00218 0.00082
As6 0.00014 0.00169 -0.00184
As7 -0.00181 0.00014 -0.00203
As8 0.15500 -0.00082 -0.00106
As9 0.01180 -0.00380 0.00077
As10 -0.00032 0.00016 -0.00089
As11 -0.00038 -0.00129 -0.00054
As12 -0.00091 -0.00010 0.00057
Rb1 0.00017 0.00022 0.00059
Rb2 -0.00344 0.00032 0.00094
Rb3 0.00132 0.00053 -0.00030
Rb4 -0.00029 -0.00016 0.00061
Ag1 0.00127 -0.00025 0.00067
Ag2 -0.00065 -0.00003 0.00082
Hg1 0.00097 0.00087 0.00114
Hg2 -0.00087 0.00110 -0.00015

As8 moved by -0.00301 0.01469 0.00002
S1 0.00093 0.00168 0.00115
S2 0.00035 -0.00122 -0.00068
S3 0.00115 0.00263 -0.00034
S4 0.00148 0.00051 -0.00028
S5 0.00001 -0.00059 0.00061
S6 -0.00166 0.00149 -0.00197
S7 0.00023 0.00075 -0.00161
S8 -0.00044 -0.00121 0.00187
S9 -0.00146 -0.00040 -0.00173
S10 0.00049 0.00225 -0.00155
S11 0.00095 -0.00078 -0.00182
S12 -0.00155 -0.00064 0.00198
S13 0.00013 0.04061 0.04099
S14 -0.00039 -0.00028 -0.00194
S15 -0.06542 0.08082 -0.03423
S16 -0.00050 0.00113 0.00102
S17 0.00075 0.00007 0.00094
S18 0.00085 0.00015 0.00061
S19 0.00051 0.00099 -0.00050
S20 0.00156 -0.00032 0.00014
S21 -0.00109 -0.00062 -0.00206
S22 -0.00039 0.00133 -0.00179
S23 0.00176 -0.00156 0.01263
S24 0.00057 -0.00154 -0.00008
S25 0.00037 -0.00030 0.00094
S26 -0.00231 -0.00266 -0.00617
S27 0.00006 0.00045 0.00017
S28 0.03060 0.03552 -0.01971
S29 0.00079 0.00110 -0.00093
S30 -0.00074 0.00021 -0.00032
S31 0.00115 -0.00238 -0.00126
S32 0.00006 0.00159 0.00102
S33 -0.00088 0.00256 0.00661
S34 0.00026 0.00067 0.00107
S35 -0.00001 0.00006 -0.00154
S36 -0.00098 -0.00069 -0.00021
K1 0.00013 0.00080 0.00042
K2 0.00022 -0.00029 -0.00214
K3 0.00080 0.00022 0.00151
K4 -0.00005 0.00095 0.00292
As1 0.00048 0.00017 0.00122
As2 -0.00001 -0.00272 -0.00077
As3 -0.00001 0.00059 -0.00088
As4 -0.00010 -0.00026 0.00219
As5 0.00011 -0.00191 0.00124
As6 0.00107 0.00203 0.00065
As7 -0.00108 0.00106 -0.00122
As8 0.03230 -0.15769 -0.00133
As9 0.00506 0.00576 0.00260
As10 0.00017 -0.00016 -0.00159
As11 -0.00053 -0.00169 -0.00050
As12 -0.00102 0.00074 0.00053
Rb1 0.00016 0.00041 0.00052
Rb2 -0.00167 -0.00111 0.00020
Rb3 0.00054 -0.00135 -0.00008
Rb4 -0.00037 0.00073 0.00003
Ag1 0.00124 -0.00015 0.00097
Ag2 -0.00058 0.00013 0.00089
Hg1 -0.00295 -0.00807 0.00071
Hg2 -0.00111 0.00044 0.00086

As8 moved by 0.00301 -0.01469 -0.00002
S1 0.00113 0.00259 0.00310
S2 0.00034 -0.00043 -0.00007
S3 0.00050 0.00105 0.00021
S4 0.00191 0.00168 -0.00087
S5 -0.00002 0.00003 0.00103
S6 -0.00147 0.00178 -0.00144
S7 0.00040 0.00070 -0.00177
S8 -0.00069 -0.00076 0.00195
S9 -0.00209 0.00059 -0.00188
S10 0.00113 0.00235 -0.00145
S11 -0.00184 -0.00164 -0.00072
S12 -0.00175 -0.00023 0.00259
S13 0.00089 -0.03933 -0.04070
S14 -0.00069 -0.00369 -0.00216
S15 0.06369 -0.07927 0.03955
S16 0.00001 -0.00005 0.00146
S17 0.00074 -0.00009 0.00252
S18 -0.00075 -0.00072 0.00402
S19 -0.00100 0.00011 -0.00193
S20 0.00176 -0.00040 0.00018
S21 0.00053 -0.00263 0.00032
S22 -0.00031 -0.00087 0.00300
S23 -0.00155 -0.00060 -0.01730
S24 0.00002 -0.00246 0.00123
S25 0.00048 0.00128 0.00076
S26 0.00197 0.00106 0.00328
S27 -0.00128 0.00266 -0.00035
S28 -0.03080 -0.03516 0.02323
S29 0.00147 0.00105 0.00037
S30 -0.00148 -0.00086 -0.00174
S31 0.00254 -0.00261 -0.00127
S32 -0.00065 0.00092 0.00118
S33 -0.00186 -0.00191 -0.01092
S34 -0.00026 0.00050 0.00050
S35 0.00040 0.00087 -0.00161
S36 -0.00085 0.00026 -0.00027
K1 -0.00011 -0.00140 0.00077
K2 0.00124 -0.00097 0.00075
K3 0.00105 -0.00084 -0.00014
K4 0.00035 0.00085 -0.00025
As1 0.00078 -0.00156 0.00107
As2 -0.00024 -0.00289 -0.00114
As3 0.00026 -0.00012 -0.00117
As4 0.00068 -0.00354 -0.00109
As5 -0.00023 0.00587 -0.00070
As6 -0.00095 0.00155 -0.00242
As7 -0.00163 0.00004 -0.00240
As8 -0.02932 0.15701 -0.00062
As9 -0.00550 -0.00749 0.00074
As10 0.00155 0.00008 -0.00035
As11 -0.00023 -0.00073 -0.00069
As12 -0.00048 -0.00211 0.00023
Rb1 0.00021 -0.00008 0.00076
Rb2 -0.00032 0.00079 0.00045
Rb3 0.00037 0.00252 -0.00016
Rb4 -0.00038 -0.00122 0.00122
Ag1 0.00132 -0.00037 0.00028
Ag2 -0.00073 -0.00024 0.00073
Hg1 0.00232 0.00745 0.00104
Hg2 -0.00057 0.00167 -0.00097

As8 moved by -0.00086 -0.00091 0.01495
S1 0.00130 0.00185 0.00468
S2 0.00031 -0.00054 -0.00130
S3 -0.00065 0.00218 0.00056
S4 0.00179 0.00112 -0.00065
S5 -0.00001 -0.00030 0.00030
S6 -0.00153 0.00121 -0.00094
S7 0.00037 0.00098 -0.00181
S8 -0.00062 -0.00105 0.00208
S9 -0.00183 0.00027 -0.00193
S10 0.00066 0.00215 -0.00225
S11 -0.00026 -0.00074 -0.00069
S12 -0.00153 -0.00082 0.00268
S13 0.00814 0.03159 0.14462
S14 -0.00050 -0.00256 -0.00391
S15 0.02681 -0.03447 0.02247
S16 0.00052 0.00011 0.00113
S17 0.00089 0.00007 0.00062
S18 0.00098 0.00015 -0.00065
S19 0.00049 0.00099 -0.00203
S20 0.00149 -0.00126 0.00033
S21 -0.00012 -0.00261 0.00118
S22 0.00116 0.00084 -0.00079
S23 -0.00744 0.01406 0.00724
S24 0.00045 -0.00177 -0.00002
S25 0.00059 -0.00017 0.00106
S26 -0.00070 -0.00122 -0.00196
S27 -0.00114 0.00188 -0.00012
S28 -0.04715 -0.03236 0.03180
S29 0.00105 0.00147 -0.00078
S30 -0.00085 0.00271 -0.00109
S31 0.00142 -0.00255 -0.00117
S32 -0.00007 0.00160 0.00068
S33 0.01211 0.01349 0.00375
S34 0.00004 0.00079 0.00081
S35 0.00023 0.00065 -0.00170
S36 -0.00076 -0.00006 -0.00024
K1 -0.00004 -0.00048 -0.00021
K2 0.00076 -0.00028 -0.00306
K3 0.00091 -0.00045 0.00114
K4 -0.00002 0.00122 0.00150
As1 0.00074 -0.00088 0.00212
As2 -0.00033 -0.00171 -0.00150
As3 0.00005 0.00019 -0.00075
As4 -0.00010 -0.00268 -0.00304
As5 -0.00085 0.00342 0.00261
As6 0.00022 0.00194 0.00191
As7 -0.00187 0.00067 0.00028
As8 0.00847 0.01378 -0.22726
As9 0.00127 -0.00178 0.00303
As10 0.00073 -0.00079 0.00007
As11 -0.00046 -0.00174 -0.00036
As12 -0.00057 -0.00058 0.00040
Rb1 0.00024 -0.00008 0.00169
Rb2 -0.00112 0.00136 -0.00142
Rb3 0.00064 0.00122 0.00249
Rb4 -0.00031 -0.00047 -0.00004
Ag1 0.00153 -0.00020 0.00009
Ag2 -0.00051 -0.00031 0.00117
Hg1 -0.00392 -0.01024 0.01576
Hg2 -0.00110 0.00116 0.00144

As8 moved by 0.00086 0.00091 -0.01495
S1 0.00076 0.00242 -0.00045
S2 0.00038 -0.00111 0.00056
S3 0.00227 0.00154 -0.00074
S4 0.00160 0.00106 -0.00050
S5 0.00000 -0.00026 0.00134
S6 -0.00161 0.00206 -0.00248
S7 0.00026 0.00048 -0.00157
S8 -0.00051 -0.00091 0.00175
S9 -0.00173 -0.00008 -0.00168
S10 0.00096 0.00244 -0.00075
S11 -0.00060 -0.00168 -0.00182
S12 -0.00176 -0.00005 0.00188
S13 -0.00782 -0.03439 -0.15380
S14 -0.00058 -0.00140 -0.00018
S15 -0.02397 0.03129 -0.01640
S16 -0.00101 0.00099 0.00130
S17 0.00059 -0.00010 0.00283
S18 -0.00087 -0.00073 0.00532
S19 -0.00099 0.00014 -0.00037
S20 0.00183 0.00054 -0.00001
S21 -0.00044 -0.00067 -0.00290
S22 -0.00191 -0.00036 0.00195
S23 0.00794 -0.01638 -0.01199
S24 0.00014 -0.00223 0.00118
S25 0.00026 0.00114 0.00063
S26 0.00042 -0.00037 -0.00089
S27 -0.00007 0.00121 -0.00006
S28 0.04632 0.03242 -0.02801
S29 0.00121 0.00068 0.00023
S30 -0.00138 -0.00338 -0.00098
S31 0.00227 -0.00244 -0.00136
S32 -0.00052 0.00091 0.00153
S33 -0.01498 -0.01282 -0.00799
S34 -0.00004 0.00037 0.00076
S35 0.00016 0.00028 -0.00145
S36 -0.00107 -0.00037 -0.00024
K1 0.00006 -0.00011 0.00141
K2 0.00071 -0.00098 0.00167
K3 0.00094 -0.00018 0.00022
K4 0.00033 0.00057 0.00116
As1 0.00052 -0.00051 0.00017
As2 0.00010 -0.00393 -0.00040
As3 0.00020 0.00027 -0.00130
As4 0.00066 -0.00110 0.00419
As5 0.00069 0.00054 -0.00204
As6 -0.00008 0.00166 -0.00370
As7 -0.00083 0.00044 -0.00391
As8 -0.00875 -0.00539 0.23396
As9 -0.00184 0.00002 0.00031
As10 0.00100 0.00071 -0.00202
As11 -0.00029 -0.00068 -0.00082
As12 -0.00093 -0.00080 0.00037
Rb1 0.00012 0.00040 -0.00041
Rb2 -0.00088 -0.00171 0.00210
Rb3 0.00027 -0.00004 -0.00267
Rb4 -0.00044 -0.00002 0.00129
Ag1 0.00102 -0.00032 0.00117
Ag2 -0.00079 0.00020 0.00045
Hg1 0.00327 0.00973 -0.01430
Hg2 -0.00058 0.00095 -0.00155

As9 moved by 0.01500 -0.00004 -0.00003
S1 0.00101 0.00218 0.00210
S2 0.00028 -0.00073 -0.00022
S3 0.00087 0.00201 -0.00036
S4 0.00105 0.00069 0.00017
S5 0.00004 -0.00030 0.00083
S6 -0.00157 0.00163 -0.00177
S7 0.00030 0.00073 -0.00163
S8 -0.00054 -0.00103 0.00191
S9 -0.00189 0.00030 -0.00247
S10 0.00084 0.00225 -0.00155
S11 -0.00079 -0.00125 -0.00089
S12 -0.00164 -0.00045 0.00226
S13 0.00508 -0.00037 -0.00053
S14 -0.00130 -0.00208 -0.00215
S15 -0.00076 -0.00721 0.01338
S16 -0.00017 0.00045 0.00125
S17 0.00071 0.00005 0.00161
S18 -0.00019 -0.00049 0.00245
S19 -0.00033 0.00064 -0.00113
S20 0.00165 -0.00036 0.00014
S21 -0.00092 -0.00092 -0.00126
S22 -0.00030 0.00034 0.00031
S23 0.07275 0.04380 -0.03240
S24 0.00157 -0.00210 -0.00019
S25 -0.00011 0.00079 0.00062
S26 0.02180 -0.00225 0.00548
S27 -0.00083 0.00193 -0.00029
S28 -0.00144 0.00704 -0.00435
S29 0.00149 0.00136 0.00024
S30 -0.00105 -0.00038 -0.00103
S31 0.00211 -0.00254 -0.00109
S32 -0.00051 0.00113 0.00136
S33 0.04872 -0.04995 0.01454
S34 -0.00004 0.00056 0.00076
S35 0.00028 0.00053 -0.00142
S36 -0.00088 -0.00022 -0.00025
K1 -0.00001 -0.00034 0.00063
K2 0.00129 -0.00085 -0.00044
K3 0.00155 -0.00005 0.00081
K4 0.00167 0.00073 0.00175
As1 0.00085 -0.00092 0.00127
As2 -0.00006 -0.00278 -0.00089
As3 0.00012 0.00029 -0.00108
As4 0.00040 -0.00199 0.00066
As5 0.00258 0.00073 0.00088
As6 0.00004 0.00195 -0.00076
As7 -0.00131 0.00058 -0.00169
As8 -0.01251 0.00512 -0.00044
As9 -0.13769 0.00320 0.00321
As10 0.00102 -0.00004 -0.00082
As11 -0.00097 -0.00073 -0.00123
As12 0.00086 -0.00058 -0.00057
Rb1 0.00017 0.00014 0.00065
Rb2 -0.00063 -0.00024 0.00025
Rb3 -0.00057 0.00072 -0.00028
Rb4 -0.00088 -0.00066 0.00108
Ag1 0.00129 -0.00026 0.00064
Ag2 -0.00068 -0.00008 0.00079
Hg1 -0.00105 -0.00043 0.00098
Hg2 -0.00076 0.00074 0.00015

As9 moved by -0.01500 0.00004 0.00003
S1 0.00105 0.00209 0.00212
S2 0.00041 -0.00093 -0.00052
S3 0.00079 0.00168 0.00021
S4 0.00233 0.00151 -0.00128
S5 -0.00005 -0.00026 0.00081
S6 -0.00156 0.00164 -0.00166
S7 0.00034 0.00073 -0.00174
S8 -0.00059 -0.00093 0.00191
S9 -0.00166 -0.00012 -0.00117
S10 0.00079 0.00235 -0.00145
S11 -0.00008 -0.00117 -0.00163
S12 -0.00165 -0.00041 0.00231
S13 -0.00384 0.00139 0.00122
S14 0.00022 -0.00188 -0.00193
S15 0.00333 0.00444 -0.00766
S16 -0.00033 0.00064 0.00123
S17 0.00077 -0.00007 0.00187
S18 0.00028 -0.00008 0.00221
S19 -0.00017 0.00047 -0.00128
S20 0.00168 -0.00036 0.00018
S21 0.00038 -0.00237 -0.00046
S22 -0.00039 0.00012 0.00091
S23 -0.07639 -0.04932 0.02820
S24 -0.00098 -0.00189 0.00135
S25 0.00099 0.00017 0.00106
S26 -0.02230 0.00039 -0.00940
S27 -0.00035 0.00114 0.00013
S28 0.00047 -0.00695 0.00783
S29 0.00078 0.00078 -0.00080
S30 -0.00118 -0.00029 -0.00105
S31 0.00160 -0.00246 -0.00143
S32 -0.00008 0.00138 0.00084
S33 -0.04995 0.04800 -0.01864
S34 0.00004 0.00060 0.00082
S35 0.00011 0.00039 -0.00174
S36 -0.00096 -0.00022 -0.00023
K1 0.00004 -0.00024 0.00057
K2 0.00017 -0.00039 -0.00099
K3 0.00030 -0.00059 0.00055
K4 -0.00137 0.00104 0.00095
As1 0.00040 -0.00045 0.00102
As2 -0.00018 -0.00284 -0.00102
As3 0.00013 0.00017 -0.00097
As4 0.00015 -0.00175 0.00047
As5 -0.00272 0.00325 -0.00037
As6 0.00007 0.00165 -0.00102
As7 -0.00139 0.00052 -0.00195
As8 0.01173 -0.00064 -0.00252
As9 0.13982 0.00095 0.00066
As10 0.00071 -0.00004 -0.00113
As11 0.00020 -0.00170 0.00005
As12 -0.00244 -0.00077 0.00131
Rb1 0.00019 0.00020 0.00063
Rb2 -0.00137 -0.00012 0.00040
Rb3 0.00149 0.00046 0.00008
Rb4 0.00013 0.00013 0.00021
Ag1 0.00127 -0.00025 0.00061
Ag2 -0.00062 -0.00003 0.00083
Hg1 0.00039 -0.00014 0.00076
Hg2 -0.00092 0.00138 -0.00027

As9 moved by -0.00301 0.01469 0.00002
S1 0.00094 0.00155 0.00203
S2 0.00045 -0.00148 -0.00143
S3 0.00118 0.00143 0.00022
S4 0.00289 0.00096 -0.00043
S5 -0.00006 -0.00027 0.00056
S6 -0.00161 0.00143 -0.00151
S7 0.00033 0.00079 -0.00176
S8 -0.00059 -0.00104 0.00198
S9 -0.00083 -0.00093 -0.00112
S10 0.00081 0.00213 -0.00162
S11 -0.00044 -0.00170 -0.00126
S12 -0.00164 -0.00059 0.00217
S13 -0.00111 -0.00037 -0.00288
S14 -0.00013 -0.00198 -0.00162
S15 -0.00085 -0.00007 0.01193
S16 -0.00043 0.00025 0.00154
S17 0.00079 -0.00002 0.00149
S18 0.00044 0.00024 0.00073
S19 -0.00010 0.00004 -0.00162
S20 0.00159 -0.00058 0.00013
S21 -0.00017 -0.00241 -0.00087
S22 -0.00001 0.00063 0.00000
S23 0.03089 0.03484 -0.02137
S24 0.00050 -0.00197 0.00055
S25 0.00030 0.00074 0.00179
S26 -0.00575 0.02187 0.00277
S27 -0.00079 0.00166 -0.00026
S28 0.00317 -0.00383 0.01637
S29 0.00115 0.00128 -0.00036
S30 -0.00107 0.00022 -0.00019
S31 0.00135 -0.00239 -0.00144
S32 -0.00003 0.00150 0.00061
S33 -0.05771 0.08013 -0.03151
S34 -0.00004 0.00063 0.00075
S35 -0.00014 0.00011 -0.00108
S36 -0.00080 -0.00027 -0.00024
K1 0.00003 0.00050 0.00008
K2 0.00061 -0.00167 -0.00025
K3 0.00090 -0.00016 0.00134
K4 -0.00025 -0.00017 -0.00055
As1 -0.00006 0.00098 0.00131
As2 -0.00032 -0.00227 -0.00109
As3 0.00004 0.00039 -0.00091
As4 0.00015 -0.00097 0.00076
As5 -0.00148 0.00379 -0.00064
As6 -0.00003 0.00134 -0.00020
As7 -0.00135 0.00091 -0.00132
As8 0.00481 0.00884 -0.00201
As9 0.02671 -0.14428 0.03257
As10 0.00080 -0.00005 -0.00028
As11 -0.00028 -0.00125 -0.00088
As12 -0.00093 -0.00273 -0.00041
Rb1 0.00016 0.00057 0.00073
Rb2 -0.00114 0.00095 0.00071
Rb3 0.00070 0.00077 -0.00252
Rb4 -0.00063 0.00449 -0.00438
Ag1 0.00130 -0.00017 0.00066
Ag2 -0.00053 -0.00017 0.00110
Hg1 -0.00059 -0.00280 0.00261
Hg2 -0.00108 0.00061 0.00046

As9 moved by 0.00301 -0.01469 -0.00002
S1 0.00111 0.00271 0.00220
S2 0.00024 -0.00019 0.00066
S3 0.00049 0.00227 -0.00037
S4 0.00053 0.00124 -0.00072
S5 0.00005 -0.00029 0.00107
S6 -0.00153 0.00184 -0.00191
S7 0.00030 0.00067 -0.00161
S8 -0.00054 -0.00093 0.00184
S9 -0.00270 0.00109 -0.00247
S10 0.00082 0.00246 -0.00139
S11 -0.00045 -0.00073 -0.00125
S12 -0.00166 -0.00027 0.00240
S13 0.00241 0.00134 0.00355
S14 -0.00096 -0.00199 -0.00245
S15 0.00358 -0.00277 -0.00595
S16 -0.00006 0.00085 0.00094
S17 0.00070 0.00000 0.00198
S18 -0.00035 -0.00081 0.00393
S19 -0.00039 0.00107 -0.00079
S20 0.00174 -0.00014 0.00018
S21 -0.00034 -0.00090 -0.00084
S22 -0.00068 -0.00017 0.00122
S23 -0.03134 -0.03748 0.01666
S24 0.00009 -0.00203 0.00061
S25 0.00056 0.00023 -0.00009
S26 0.00550 -0.02362 -0.00693
S27 -0.00041 0.00144 0.00008
S28 -0.00415 0.00390 -0.01277
S29 0.00112 0.00088 -0.00019
S30 -0.00116 -0.00088 -0.00186
S31 0.00236 -0.00261 -0.00108
S32 -0.00056 0.00101 0.00159
S33 0.05901 -0.08401 0.02732
S34 0.00004 0.00053 0.00082
S35 0.00052 0.00081 -0.00206
S36 -0.00103 -0.00016 -0.00024
K1 -0.00001 -0.00107 0.00110
K2 0.00087 0.00043 -0.00117
K3 0.00096 -0.00048 0.00003
K4 0.00056 0.00196 0.00321
As1 0.00129 -0.00233 0.00097
As2 0.00008 -0.00335 -0.00082
As3 0.00021 0.00007 -0.00114
As4 0.00040 -0.00275 0.00037
As5 0.00134 0.00021 0.00114
As6 0.00015 0.00226 -0.00158
As7 -0.00136 0.00019 -0.00232
As8 -0.00582 -0.00443 -0.00103
As9 -0.03058 0.14750 -0.02802
As10 0.00093 -0.00004 -0.00168
As11 -0.00048 -0.00118 -0.00030
As12 -0.00061 0.00129 0.00118
Rb1 0.00020 -0.00024 0.00055
Rb2 -0.00086 -0.00131 -0.00006
Rb3 0.00019 0.00038 0.00233
Rb4 -0.00013 -0.00491 0.00552
Ag1 0.00125 -0.00034 0.00059
Ag2 -0.00077 0.00006 0.00052
Hg1 -0.00009 0.00221 -0.00087
Hg2 -0.00060 0.00151 -0.00058

As9 moved by -0.00086 -0.00091 0.01495
S1 0.00100 0.00208 0.00175
S2 0.00027 -0.00083 -0.00017
S3 0.00106 0.00185 0.00012
S4 0.00145 0.00066 -0.00002
S5 0.00000 -0.00063 0.00008
S6 -0.00162 0.00170 -0.00215
S7 0.00028 0.00083 -0.00231
S8 -0.00061 -0.00096 0.00208
S9 -0.00165 0.00040 -0.00130
S10 0.00085 0.00228 -0.00154
S11 -0.00111 -0.00201 -0.00024
S12 -0.00163 -0.00038 0.00222
S13 0.00012 0.00045 -0.00115
S14 -0.00062 -0.00214 0.00045
S15 0.01289 0.00792 0.00868
S16 -0.00070 0.00073 0.00143
S17 0.00073 0.00046 0.00126
S18 0.00051 -0.00007 0.00139
S19 -0.00021 0.00041 -0.00133
S20 0.00163 -0.00028 0.00008
S21 0.00126 -0.00364 0.00063
S22 -0.00062 0.00035 -0.00065
S23 -0.04175 -0.02946 0.01733
S24 0.00070 -0.00131 -0.00050
S25 0.00098 0.00133 0.00269
S26 0.00616 0.00405 0.22393
S27 -0.00091 0.00126 0.00022
S28 -0.00815 0.01207 0.01140
S29 0.00023 0.00056 -0.00197
S30 -0.00116 -0.00025 -0.00313
S31 0.00115 -0.00228 -0.00125
S32 0.00056 0.00167 0.00151
S33 0.02087 -0.02877 0.00964
S34 -0.00006 0.00048 0.00054
S35 0.00021 0.00081 -0.00129
S36 -0.00085 0.00001 -0.00040
K1 0.00006 -0.00019 0.00053
K2 0.00065 -0.00054 0.00013
K3 0.00060 0.00162 0.00402
K4 0.00135 -0.00199 0.00061
As1 0.00049 -0.00038 0.00194
As2 -0.00023 -0.00282 -0.00063
As3 0.00015 0.00004 -0.00077
As4 0.00040 -0.00115 0.00061
As5 -0.00072 0.00516 -0.00418
As6 0.00050 0.00108 -0.00052
As7 -0.00128 0.00049 -0.00136
As8 0.00096 0.00277 -0.00008
As9 0.00815 0.03875 -0.27619
As10 0.00088 -0.00087 0.00024
As11 -0.00087 -0.00180 0.00007
As12 -0.00126 -0.00103 -0.00299
Rb1 0.00017 0.00052 0.00025
Rb2 -0.00099 -0.00036 0.00071
Rb3 0.00017 -0.00333 -0.00050
Rb4 0.00003 -0.00568 0.00515
Ag1 0.00128 -0.00022 0.00089
Ag2 -0.00051 0.00077 0.00081
Hg1 -0.00028 0.00006 0.00234
Hg2 -0.00099 -0.00024 0.00087

As9 moved by 0.00086 0.00091 -0.01495
S1 0.00106 0.00218 0.00246
S2 0.00042 -0.00083 -0.00057
S3 0.00061 0.00184 -0.00027
S4 0.00194 0.00153 -0.00114
S5 -0.00001 0.00007 0.00154
S6 -0.00152 0.00156 -0.00127
S7 0.00036 0.00062 -0.00107
S8 -0.00052 -0.00101 0.00174
S9 -0.00190 -0.00022 -0.00231
S10 0.00077 0.00231 -0.00147
S11 0.00023 -0.00043 -0.00226
S12 -0.00166 -0.00048 0.00235
S13 0.00113 0.00052 0.00174
S14 -0.00047 -0.00181 -0.00449
S15 -0.01013 -0.01087 -0.00278
S16 0.00020 0.00037 0.00105
S17 0.00075 -0.00047 0.00220
S18 -0.00041 -0.00049 0.00322
S19 -0.00028 0.00069 -0.00109
S20 0.00170 -0.00044 0.00023
S21 -0.00179 0.00034 -0.00235
S22 -0.00006 0.00012 0.00185
S23 0.04216 0.02724 -0.02224
S24 -0.00008 -0.00268 0.00162
S25 -0.00015 -0.00038 -0.00101
S26 -0.00562 -0.00455 -0.21094
S27 -0.00030 0.00183 -0.00042
S28 0.00704 -0.01216 -0.00781
S29 0.00202 0.00158 0.00140
S30 -0.00107 -0.00040 0.00106
S31 0.00254 -0.00272 -0.00127
S32 -0.00114 0.00086 0.00068
S33 -0.02375 0.02972 -0.01398
S34 0.00006 0.00068 0.00103
S35 0.00018 0.00011 -0.00186
S36 -0.00098 -0.00045 -0.00008
K1 -0.00003 -0.00037 0.00066
K2 0.00082 -0.00072 -0.00154
K3 0.00124 -0.00220 -0.00259
K4 -0.00102 0.00373 0.00202
As1 0.00076 -0.00099 0.00035
As2 -0.00001 -0.00279 -0.00128
As3 0.00010 0.00043 -0.00128
As4 0.00015 -0.00258 0.00053
As5 0.00055 -0.00113 0.00463
As6 -0.00039 0.00250 -0.00124
As7 -0.00142 0.00061 -0.00226
As8 -0.00182 0.00175 -0.00295
As9 -0.00940 -0.04186 0.26411
As10 0.00085 0.00080 -0.00219
As11 0.00009 -0.00061 -0.00125
As12 -0.00027 -0.00037 0.00381
Rb1 0.00019 -0.00018 0.00102
Rb2 -0.00101 0.00002 -0.00005
Rb3 0.00073 0.00441 0.00026
Rb4 -0.00080 0.00531 -0.00397
Ag1 0.00127 -0.00029 0.00037
Ag2 -0.00079 -0.00086 0.00081
Hg1 -0.00040 -0.00071 -0.00054
Hg2 -0.00070 0.00232 -0.00097

As10 moved by 0.01500 -0.00004 -0.00003
S1 0.00101 0.00199 0.00195
S2 0.00051 -0.00089 -0.00027
S3 0.00083 0.00183 -0.00008
S4 0.00179 0.00118 -0.00068
S5 0.00398 -0.00084 0.00122
S6 -0.00258 0.00038 -0.00113
S7 0.06082 -0.04142 -0.03996
S8 -0.00114 0.00023 0.01297
S9 -0.00183 -0.00001 -0.00184
S10 0.00021 0.00134 -0.00181
S11 -0.00041 -0.00123 -0.00133
S12 -0.00141 -0.00077 0.00222
S13 0.00053 0.00059 0.00062
S14 -0.00054 -0.00197 -0.00210
S15 0.00164 -0.00014 0.00159
S16 -0.00025 0.00059 0.00126
S17 0.00110 -0.00025 0.00157
S18 -0.00011 0.00047 0.00274
S19 -0.00092 0.00207 -0.00050
S20 0.00177 -0.00016 0.00012
S21 -0.00028 -0.00166 -0.00085
S22 -0.00098 -0.00015 0.00033
S23 0.00016 -0.00097 -0.00216
S24 0.00040 -0.00197 0.00072
S25 0.00063 0.00050 0.00073
S26 -0.00016 -0.00080 -0.00147
S27 -0.00058 0.00149 -0.00003
S28 -0.00088 -0.00114 0.00296
S29 0.00005 0.00078 -0.00083
S30 0.01884 -0.00030 0.00099
S31 0.00307 -0.00424 -0.00266
S32 -0.00131 0.00166 0.00049
S33 -0.00145 0.00025 -0.00233
S34 0.07959 0.04348 0.04241
S35 0.00017 0.00050 -0.00162
S36 0.00028 -0.00365 -0.01060
K1 0.00011 -0.00036 0.00061
K2 0.00469 -0.00063 -0.00087
K3 0.00046 -0.00028 0.00007
K4 0.00017 0.00098 0.00134
As1 0.00063 -0.00069 0.00128
As2 0.00221 -0.00336 -0.00186
As3 -0.01275 0.00432 -0.00217
As4 0.00036 -0.00181 0.00061
As5 -0.00005 0.00200 0.00031
As6 0.00467 0.00062 -0.00066
As7 -0.00182 0.00078 -0.00176
As8 0.00075 0.00176 -0.00161
As9 -0.00013 -0.00089 0.00167
As10 -0.15827 -0.00019 -0.00430
As11 0.00199 0.00003 0.00121
As12 -0.00117 -0.00066 0.00048
Rb1 0.00023 0.00014 0.00074
Rb2 -0.00099 -0.00009 0.00028
Rb3 0.00043 0.00055 -0.00005
Rb4 -0.00174 -0.00011 0.00059
Ag1 0.00144 0.00093 0.00088
Ag2 -0.00103 0.00017 0.00023
Hg1 -0.00109 -0.00089 -0.00048
Hg2 -0.00166 0.00096 0.00081

As10 moved by -0.01500 0.00004 0.00003
S1 0.00104 0.00227 0.00227
S2 0.00019 -0.00077 -0.00046
S3 0.00084 0.00187 -0.00007
S4 0.00159 0.00100 -0.00046
S5 -0.00399 0.00025 0.00042
S6 -0.00058 0.00294 -0.00232
S7 -0.06262 0.04570 0.03798
S8 -0.00009 -0.00213 -0.00925
S9 -0.00172 0.00021 -0.00177
S10 0.00145 0.00327 -0.00119
S11 -0.00046 -0.00119 -0.00119
S12 -0.00188 -0.00009 0.00236
S13 0.00072 0.00038 0.00004
S14 -0.00054 -0.00197 -0.00199
S15 0.00112 -0.00263 0.00432
S16 -0.00024 0.00051 0.00121
S17 0.00039 0.00024 0.00190
S18 0.00023 -0.00104 0.00188
S19 0.00040 -0.00094 -0.00191
S20 0.00156 -0.00054 0.00019
S21 -0.00029 -0.00160 -0.00088
S22 0.00023 0.00061 0.00088
S23 0.00023 -0.00143 -0.00258
S24 0.00017 -0.00202 0.00045
S25 0.00022 0.00046 0.00096
S26 -0.00013 -0.00081 -0.00142
S27 -0.00062 0.00160 -0.00016
S28 -0.00017 0.00126 0.00069
S29 0.00221 0.00137 0.00029
S30 -0.02107 -0.00001 -0.00356
S31 0.00066 -0.00079 0.00011
S32 0.00072 0.00086 0.00170
S33 -0.00137 0.00033 -0.00192
S34 -0.07553 -0.03919 -0.03920
S35 0.00022 0.00043 -0.00152
S36 -0.00196 0.00327 0.00998
K1 -0.00009 -0.00022 0.00057
K2 -0.00322 -0.00063 -0.00049
K3 0.00138 -0.00034 0.00129
K4 0.00013 0.00081 0.00132
As1 0.00062 -0.00071 0.00100
As2 -0.00244 -0.00233 -0.00004
As3 0.01296 -0.00389 0.00015
As4 0.00019 -0.00194 0.00052
As5 -0.00008 0.00192 0.00024
As6 -0.00455 0.00292 -0.00108
As7 -0.00090 0.00031 -0.00187
As8 -0.00161 0.00269 -0.00142
As9 -0.00044 -0.00083 0.00163
As10 0.15831 -0.00628 -0.00006
As11 -0.00273 -0.00245 -0.00240
As12 -0.00034 -0.00071 0.00029
Rb1 0.00013 0.00020 0.00054
Rb2 -0.00101 -0.00027 0.00037
Rb3 0.00048 0.00062 -0.00017
Rb4 0.00098 -0.00040 0.00064
Ag1 0.00113 -0.00144 0.00039
Ag2 -0.00028 -0.00027 0.00141
Hg1 0.00044 0.00042 0.00232
Hg2 -0.00002 0.00115 -0.00093

As10 moved by -0.00301 0.01469 0.00002
S1 0.00088 0.00191 0.00117
S2 0.00062 -0.00111 0.00048
S3 0.00082 0.00173 -0.00014
S4 0.00176 0.00125 -0.00059
S5 -0.00116 -0.00359 0.00407
S6 -0.00190 0.00164 -0.00234
S7 -0.05618 0.06256 0.04911
S8 -0.00344 0.00774 -0.01608
S9 -0.00194 0.00036 -0.00185
S10 0.00060 0.00150 -0.00175
S11 -0.00045 -0.00161 -0.00127
S12 -0.00148 -0.00084 0.00177
S13 0.00072 0.00009 0.00089
S14 -0.00057 -0.00236 -0.00237
S15 0.00189 -0.00185 0.00347
S16 -0.00037 0.00037 0.00126
S17 0.00086 -0.00123 0.00168
S18 0.00105 -0.00159 0.00232
S19 0.00100 -0.00152 -0.00253
S20 0.00110 -0.00098 -0.00018
S21 -0.00022 -0.00203 -0.00085
S22 -0.00186 -0.00017 -0.00105
S23 0.00014 -0.00121 -0.00275
S24 -0.00062 -0.00081 -0.00024
S25 0.00042 0.00131 0.00112
S26 -0.00009 -0.00065 -0.00062
S27 -0.00063 0.00175 -0.00017
S28 -0.00104 0.00055 0.00135
S29 0.00133 0.00328 0.00055
S30 -0.00649 0.04519 -0.05564
S31 -0.00228 0.00105 0.00107
S32 0.00161 0.00199 0.00212
S33 -0.00142 0.00033 -0.00234
S34 0.02560 0.03134 0.02350
S35 0.00027 0.00049 -0.00156
S36 0.00206 0.00555 -0.00884
K1 0.00001 -0.00015 0.00096
K2 -0.00010 -0.00387 -0.00004
K3 0.00094 -0.00151 -0.00012
K4 0.00013 0.00053 0.00139
As1 0.00070 -0.00110 0.00048
As2 -0.00140 0.00101 0.00022
As3 0.00452 0.00866 0.00010
As4 0.00055 -0.00157 0.00140
As5 -0.00007 0.00256 0.00038
As6 0.00202 0.00345 -0.00187
As7 -0.00101 0.00236 -0.00163
As8 -0.00087 0.00216 -0.00224
As9 -0.00032 -0.00086 0.00083
As10 0.03670 -0.16979 0.00122
As11 -0.00065 -0.00591 -0.00295
As12 -0.00069 -0.00102 0.00005
Rb1 0.00030 0.00097 0.00030
Rb2 -0.00106 0.00083 0.00024
Rb3 0.00045 0.00082 -0.00005
Rb4 -0.00004 -0.00234 0.00298
Ag1 0.00147 0.00028 0.00164
Ag2 -0.00096 -0.00035 0.00058
Hg1 0.00012 0.01228 -0.00014
Hg2 -0.00129 0.00213 0.00347

As10 moved by 0.00301 -0.01469 -0.00002
S1 0.00117 0.00236 0.00305
S2 0.00007 -0.00054 -0.00122
S3 0.00085 0.00196 -0.00001
S4 0.00162 0.00093 -0.00056
S5 0.00113 0.00303 -0.00244
S6 -0.00126 0.00169 -0.00109
S7 0.05295 -0.05784 -0.05076
S8 0.00205 -0.00945 0.01983
S9 -0.00161 -0.00017 -0.00176
S10 0.00105 0.00310 -0.00125
S11 -0.00041 -0.00081 -0.00125
S12 -0.00181 -0.00002 0.00280
S13 0.00054 0.00088 -0.00023
S14 -0.00052 -0.00159 -0.00172
S15 0.00088 -0.00093 0.00246
S16 -0.00012 0.00073 0.00121
S17 0.00062 0.00122 0.00179
S18 -0.00097 0.00104 0.00233
S19 -0.00152 0.00264 0.00011
S20 0.00221 0.00027 0.00049
S21 -0.00035 -0.00123 -0.00088
S22 0.00116 0.00062 0.00226
S23 0.00025 -0.00120 -0.00200
S24 0.00121 -0.00320 0.00141
S25 0.00044 -0.00036 0.00057
S26 -0.00021 -0.00096 -0.00228
S27 -0.00057 0.00134 -0.00002
S28 -0.00001 -0.00043 0.00230
S29 0.00094 -0.00113 -0.00110
S30 0.00417 -0.04637 0.05561
S31 0.00607 -0.00610 -0.00366
S32 -0.00219 0.00053 0.00007
S33 -0.00139 0.00025 -0.00191
S34 -0.02469 -0.02986 -0.02165
S35 0.00012 0.00043 -0.00159
S36 -0.00380 -0.00588 0.00840
K1 0.00002 -0.00043 0.00022
K2 0.00158 0.00266 -0.00140
K3 0.00091 0.00089 0.00149
K4 0.00017 0.00126 0.00127
As1 0.00055 -0.00028 0.00180
As2 0.00116 -0.00667 -0.00211
As3 -0.00410 -0.00813 -0.00217
As4 0.00000 -0.00218 -0.00027
As5 -0.00006 0.00135 0.00018
As6 -0.00193 0.00009 0.00009
As7 -0.00169 -0.00127 -0.00201
As8 0.00000 0.00229 -0.00076
As9 -0.00025 -0.00086 0.00248
As10 -0.03194 0.16647 -0.00719
As11 -0.00009 0.00350 0.00179
As12 -0.00082 -0.00034 0.00072
Rb1 0.00006 -0.00064 0.00098
Rb2 -0.00094 -0.00120 0.00040
Rb3 0.00045 0.00034 -0.00017
Rb4 -0.00070 0.00185 -0.00172
Ag1 0.00109 -0.00080 -0.00038
Ag2 -0.00034 0.00024 0.00106
Hg1 -0.00082 -0.01307 0.00197
Hg2 -0.00039 -0.00002 -0.00361

As10 moved by -0.00086 -0.00091 0.01495
S1 0.00085 0.00202 0.00276
S2 0.00037 -0.00080 -0.00075
S3 0.00075 0.00180 -0.00008
S4 0.00167 0.00099 -0.00062
S5 -0.00068 -0.00039 0.00092
S6 -0.00239 0.00480 -0.00261
S7 -0.03512 0.03817 0.03552
S8 0.00663 -0.01573 0.00248
S9 -0.00172 0.00000 -0.00195
S10 0.00060 0.00215 -0.00178
S11 -0.00043 -0.00094 -0.00134
S12 -0.00150 0.00008 0.00220
S13 0.00084 0.00256 0.00029
S14 -0.00057 -0.00201 -0.00276
S15 0.00112 -0.00204 0.00222
S16 -0.00009 0.00049 0.00119
S17 0.00060 -0.00031 0.00224
S18 -0.00459 0.00115 0.00796
S19 0.00036 -0.00011 -0.00171
S20 0.00182 0.00005 0.00006
S21 -0.00028 -0.00137 -0.00096
S22 -0.00033 0.00163 0.00297
S23 0.00032 -0.00079 -0.00238
S24 -0.00030 -0.00253 0.00061
S25 0.00030 -0.00014 0.00006
S26 -0.00027 -0.00112 -0.00266
S27 -0.00057 0.00148 -0.00021
S28 -0.00061 -0.00047 0.00102
S29 0.00102 0.00221 -0.00110
S30 0.00177 -0.04660 0.14818
S31 0.00235 -0.00206 0.00036
S32 0.00036 0.00029 0.00038
S33 -0.00134 0.00074 -0.00214
S34 0.03445 0.02575 0.03055
S35 0.00016 0.00035 -0.00171
S36 -0.01225 -0.01413 0.00340
K1 -0.00001 -0.00023 0.00013
K2 0.00005 -0.00029 -0.00160
K3 0.00079 -0.00091 0.00163
K4 0.00018 0.00098 0.00225
As1 0.00064 -0.00047 0.00133
As2 -0.00067 -0.00298 0.00240
As3 0.00022 0.00090 0.00112
As4 0.00016 -0.00187 -0.00010
As5 0.00000 0.00173 0.00105
As6 0.00100 0.00212 -0.00485
As7 -0.00141 0.00005 -0.00295
As8 -0.00058 0.00160 -0.00046
As9 -0.00014 -0.00011 0.00297
As10 0.00742 0.01663 -0.22140
As11 0.00093 -0.00273 0.00129
As12 -0.00072 -0.00081 0.00142
Rb1 0.00020 0.00028 0.00083
Rb2 -0.00103 -0.00074 0.00017
Rb3 0.00044 0.00062 0.00055
Rb4 -0.00033 0.00222 0.00218
Ag1 0.00175 -0.00038 0.00048
Ag2 -0.00061 -0.00038 0.00088
Hg1 -0.00155 -0.01396 -0.01062
Hg2 -0.00002 0.00362 0.00064

As10 moved by 0.00086 0.00091 -0.01495
S1 0.00121 0.00225 0.00148
S2 0.00032 -0.00085 0.00000
S3 0.00092 0.00190 -0.00007
S4 0.00171 0.00119 -0.00053
S5 0.00066 -0.00014 0.00067
S6 -0.00074 -0.00151 -0.00085
S7 0.03524 -0.03637 -0.03891
S8 -0.00765 0.01370 0.00138
S9 -0.00183 0.00019 -0.00166
S10 0.00105 0.00247 -0.00122
S11 -0.00044 -0.00147 -0.00118
S12 -0.00179 -0.00094 0.00237
S13 0.00040 -0.00163 0.00043
S14 -0.00051 -0.00194 -0.00132
S15 0.00165 -0.00072 0.00368
S16 -0.00040 0.00061 0.00128
S17 0.00089 0.00030 0.00123
S18 0.00467 -0.00170 -0.00332
S19 -0.00088 0.00124 -0.00070
S20 0.00151 -0.00074 0.00025
S21 -0.00029 -0.00189 -0.00077
S22 -0.00027 -0.00105 -0.00170
S23 0.00008 -0.00161 -0.00237
S24 0.00090 -0.00148 0.00052
S25 0.00056 0.00109 0.00161
S26 -0.00002 -0.00049 -0.00023
S27 -0.00063 0.00161 0.00002
S28 -0.00044 0.00060 0.00262
S29 0.00125 -0.00009 0.00055
S30 -0.00376 0.04109 -0.14211
S31 0.00124 -0.00280 -0.00286
S32 -0.00095 0.00222 0.00182
S33 -0.00148 -0.00015 -0.00212
S34 -0.03445 -0.02473 -0.02915
S35 0.00023 0.00058 -0.00144
S36 0.01037 0.01375 -0.00390
K1 0.00003 -0.00035 0.00106
K2 0.00141 -0.00091 0.00014
K3 0.00106 0.00031 -0.00027
K4 0.00012 0.00082 0.00040
As1 0.00062 -0.00090 0.00097
As2 0.00044 -0.00270 -0.00430
As3 0.00005 -0.00047 -0.00319
As4 0.00038 -0.00188 0.00123
As5 -0.00013 0.00218 -0.00049
As6 -0.00086 0.00140 0.00314
As7 -0.00130 0.00103 -0.00068
As8 -0.00030 0.00283 -0.00256
As9 -0.00043 -0.00160 0.00034
As10 -0.00543 -0.01206 0.21157
As11 -0.00171 0.00036 -0.00246
As12 -0.00079 -0.00055 -0.00063
Rb1 0.00016 0.00005 0.00045
Rb2 -0.00097 0.00036 0.00048
Rb3 0.00047 0.00054 -0.00077
Rb4 -0.00042 -0.00267 -0.00092
Ag1 0.00080 -0.00016 0.00076
Ag2 -0.00068 0.00027 0.00075
Hg1 0.00085 0.01319 0.01229
Hg2 -0.00167 -0.00156 -0.00078

As11 moved by 0.01500 -0.00004 -0.00003
S1 0.00102 0.00217 0.00216
S2 0.00024 0.00061 -0.00099
S3 0.00092 0.00214 0.00004
S4 0.00164 0.00141 -0.00052
S5 -0.00055 -0.00012 0.00076
S6 -0.00134 0.00169 -0.00176
S7 -0.00025 0.00079 -0.00088
S8 -0.00071 -0.00074 0.00163
S9 -0.00119 0.00053 -0.00275
S10 0.00049 0.00311 -0.00166
S11 -0.00048 -0.00116 -0.00105
S12 -0.00137 -0.00052 0.00173
S13 0.00054 0.00061 0.00042
S14 -0.00043 -0.00154 -0.00140
S15 0.00132 -0.00135 0.00302
S16 -0.00023 0.00050 0.00113
S17 -0.00013 0.00313 -0.00194
S18 0.00093 -0.00216 0.00494
S19 0.00022 0.00047 -0.00165
S20 0.00175 -0.00067 0.00002
S21 -0.00043 -0.00152 -0.00095
S22 0.00177 0.00256 -0.00040
S23 0.00039 -0.00105 -0.00241
S24 0.07385 -0.02160 -0.05408
S25 0.00040 0.00045 0.00071
S26 -0.00025 -0.00099 -0.00094
S27 -0.00057 0.00147 -0.00003
S28 -0.00050 0.00028 0.00186
S29 0.02626 -0.00994 0.01995
S30 -0.00167 0.00004 -0.00197
S31 0.00533 -0.00300 -0.01045
S32 0.04008 0.02772 0.03134
S33 -0.00142 0.00017 -0.00194
S34 -0.00075 0.00054 0.00077
S35 -0.00044 -0.00011 -0.00097
S36 -0.00220 0.00003 -0.00069
K1 0.00002 -0.00037 0.00069
K2 0.00036 -0.00077 -0.00105
K3 0.00481 -0.00013 0.00111
K4 -0.00232 0.00140 0.00125
As1 0.00126 -0.00100 0.00177
As2 -0.00095 -0.00271 -0.00103
As3 0.00459 0.00041 -0.00042
As4 0.00040 -0.00204 0.00062
As5 0.00061 0.00179 -0.00042
As6 -0.00713 0.00359 -0.00315
As7 -0.00151 0.00066 0.00107
As8 -0.00043 0.00207 -0.00160
As9 -0.00087 -0.00087 0.00114
As10 0.00322 0.00017 0.00051
As11 -0.14777 0.00805 0.00582
As12 -0.00063 -0.00065 0.00045
Rb1 0.00009 -0.00005 0.00057
Rb2 -0.00102 0.00006 0.00019
Rb3 0.00208 0.00014 -0.00036
Rb4 -0.00033 -0.00018 0.00066
Ag1 0.00121 -0.00038 0.00054
Ag2 -0.00072 -0.00121 -0.00179
Hg1 0.00119 -0.00036 0.00042
Hg2 0.00162 -0.01159 0.01198

As11 moved by -0.01500 0.00004 0.00003
S1 0.00104 0.00210 0.00206
S2 0.00045 -0.00225 0.00023
S3 0.00074 0.00155 -0.00020
S4 0.00174 0.00077 -0.00063
S5 0.00053 -0.00045 0.00088
S6 -0.00179 0.00157 -0.00167
S7 0.00088 0.00066 -0.00252
S8 -0.00038 -0.00119 0.00221
S9 -0.00236 -0.00035 -0.00086
S10 0.00113 0.00148 -0.00134
S11 -0.00038 -0.00126 -0.00148
S12 -0.00192 -0.00035 0.00283
S13 0.00072 0.00036 0.00024
S14 -0.00065 -0.00240 -0.00266
S15 0.00145 -0.00143 0.00289
S16 -0.00026 0.00060 0.00135
S17 0.00161 -0.00320 0.00538
S18 -0.00084 0.00160 -0.00029
S19 -0.00071 0.00064 -0.00077
S20 0.00158 -0.00004 0.00030
S21 -0.00014 -0.00174 -0.00079
S22 -0.00243 -0.00209 0.00161
S23 0.00000 -0.00135 -0.00233
S24 -0.06934 0.01538 0.05230
S25 0.00046 0.00051 0.00097
S26 -0.00005 -0.00062 -0.00198
S27 -0.00063 0.00163 -0.00015
S28 -0.00056 -0.00015 0.00178
S29 -0.02371 0.01182 -0.02035
S30 -0.00056 -0.00068 -0.00012
S31 -0.00182 -0.00213 0.00804
S32 -0.04275 -0.02731 -0.03036
S33 -0.00139 0.00041 -0.00230
S34 0.00076 0.00062 0.00080
S35 0.00083 0.00105 -0.00219
S36 0.00037 -0.00047 0.00019
K1 0.00001 -0.00021 0.00051
K2 0.00112 -0.00047 -0.00037
K3 -0.00294 -0.00045 0.00021
K4 0.00261 0.00042 0.00144
As1 -0.00002 -0.00039 0.00053
As2 0.00070 -0.00290 -0.00088
As3 -0.00438 0.00011 -0.00162
As4 0.00015 -0.00171 0.00052
As5 -0.00074 0.00213 0.00096
As6 0.00725 0.00002 0.00138
As7 -0.00121 0.00045 -0.00470
As8 -0.00044 0.00237 -0.00141
As9 0.00030 -0.00084 0.00217
As10 -0.00149 -0.00026 -0.00245
As11 0.14499 -0.00578 -0.00311
As12 -0.00089 -0.00071 0.00034
Rb1 0.00028 0.00037 0.00070
Rb2 -0.00098 -0.00042 0.00046
Rb3 -0.00117 0.00104 0.00016
Rb4 -0.00042 -0.00030 0.00060
Ag1 0.00134 -0.00014 0.00072
Ag2 -0.00063 0.00105 0.00341
Hg1 -0.00188 -0.00025 0.00133
Hg2 -0.00316 0.01362 -0.01199

As11 moved by -0.00301 0.01469 0.00002
S1 0.00096 0.00174 0.00176
S2 0.00014 -0.00181 0.00036
S3 0.00076 0.00128 -0.00010
S4 0.00165 0.00086 -0.00074
S5 -0.00052 -0.00163 0.00012
S6 -0.00171 0.00118 -0.00200
S7 -0.00085 0.00187 -0.00308
S8 0.00076 0.00044 0.00516
S9 -0.00166 -0.00046 -0.00097
S10 0.00070 0.00124 -0.00183
S11 -0.00049 -0.00153 -0.00139
S12 -0.00158 -0.00066 0.00216
S13 0.00061 0.00027 0.00157
S14 -0.00067 -0.00268 -0.00390
S15 0.00138 -0.00112 0.00304
S16 -0.00030 0.00001 0.00126
S17 0.00073 -0.00139 0.00324
S18 -0.00158 -0.00161 0.00491
S19 0.00027 -0.00066 -0.00198
S20 0.00139 -0.00095 -0.00005
S21 -0.00011 -0.00204 -0.00095
S22 0.00112 -0.00067 0.00351
S23 0.00008 -0.00102 -0.00231
S24 -0.03459 0.02622 0.03174
S25 0.00043 0.00073 0.00164
S26 -0.00001 -0.00024 -0.00157
S27 -0.00057 0.00146 -0.00037
S28 -0.00046 0.00006 0.00165
S29 -0.01821 0.08135 -0.07398
S30 -0.00085 0.00294 -0.00035
S31 0.00358 -0.00079 -0.00955
S32 0.01989 0.02942 0.02569
S33 -0.00151 0.00057 -0.00219
S34 0.00144 0.00125 0.00073
S35 -0.00010 0.00097 -0.00207
S36 -0.00254 0.00075 0.00095
K1 0.00005 0.00011 0.00044
K2 0.00068 -0.00189 -0.00139
K3 -0.00097 -0.00403 0.00044
K4 0.00095 -0.00248 0.00352
As1 0.00016 -0.00054 0.00043
As2 -0.00060 -0.00047 0.00020
As3 0.00104 0.00274 -0.00054
As4 0.00032 -0.00104 0.00055
As5 -0.00010 0.00267 0.00193
As6 0.00023 0.00710 -0.00158
As7 -0.00110 0.00221 -0.00327
As8 -0.00037 0.00178 -0.00204
As9 0.00031 -0.00079 0.00120
As10 0.00159 -0.00457 -0.00301
As11 0.03528 -0.15903 0.02283
As12 -0.00076 -0.00080 -0.00034
Rb1 0.00026 0.00137 0.00067
Rb2 -0.00106 0.00051 0.00014
Rb3 0.00027 0.00163 0.00128
Rb4 -0.00033 -0.00056 0.00063
Ag1 0.00150 -0.00007 0.00111
Ag2 0.00218 0.00823 0.00154
Hg1 -0.00099 -0.00038 -0.00226
Hg2 -0.00613 0.01297 -0.00258

As11 moved by 0.00301 -0.01469 -0.00002
S1 0.00110 0.00252 0.00246
S2 0.00055 0.00012 -0.00108
S3 0.00090 0.00240 -0.00006
S4 0.00173 0.00132 -0.00041
S5 0.00049 0.00105 0.00148
S6 -0.00142 0.00208 -0.00143
S7 0.00146 -0.00041 -0.00036
S8 -0.00184 -0.00235 -0.00129
S9 -0.00190 0.00064 -0.00263
S10 0.00092 0.00333 -0.00118
S11 -0.00037 -0.00090 -0.00114
S12 -0.00171 -0.00021 0.00241
S13 0.00064 0.00071 -0.00089
S14 -0.00041 -0.00127 -0.00021
S15 0.00139 -0.00165 0.00287
S16 -0.00019 0.00108 0.00122
S17 0.00076 0.00127 0.00026
S18 0.00168 0.00102 -0.00022
S19 -0.00076 0.00176 -0.00044
S20 0.00193 0.00023 0.00036
S21 -0.00046 -0.00122 -0.00078
S22 -0.00176 0.00110 -0.00223
S23 0.00031 -0.00138 -0.00243
S24 0.03706 -0.03086 -0.03189
S25 0.00042 0.00024 0.00006
S26 -0.00028 -0.00136 -0.00133
S27 -0.00063 0.00163 0.00019
S28 -0.00060 0.00007 0.00199
S29 0.01980 -0.07576 0.06921
S30 -0.00137 -0.00356 -0.00171
S31 0.00007 -0.00430 0.00702
S32 -0.02160 -0.02766 -0.02403
S33 -0.00131 0.00002 -0.00206
S34 -0.00141 -0.00008 0.00083
S35 0.00049 -0.00005 -0.00109
S36 0.00064 -0.00113 -0.00142
K1 -0.00002 -0.00068 0.00075
K2 0.00079 0.00063 -0.00005
K3 0.00280 0.00336 0.00094
K4 -0.00065 0.00423 -0.00084
As1 0.00108 -0.00085 0.00184
As2 0.00036 -0.00512 -0.00210
As3 -0.00077 -0.00223 -0.00143
As4 0.00022 -0.00270 0.00058
As5 -0.00003 0.00126 -0.00134
As6 -0.00018 -0.00348 -0.00020
As7 -0.00161 -0.00107 -0.00040
As8 -0.00051 0.00265 -0.00098
As9 -0.00087 -0.00093 0.00210
As10 0.00014 0.00443 0.00102
As11 -0.03623 0.15468 -0.01788
As12 -0.00076 -0.00057 0.00111
Rb1 0.00011 -0.00102 0.00061
Rb2 -0.00094 -0.00086 0.00050
Rb3 0.00063 -0.00044 -0.00145
Rb4 -0.00042 0.00007 0.00062
Ag1 0.00105 -0.00044 0.00015
Ag2 -0.00348 -0.00823 0.00002
Hg1 0.00032 -0.00023 0.00398
Hg2 0.00465 -0.01089 0.00237

As11 moved by -0.00086 -0.00091 0.01495
S1 0.00099 0.00206 0.00136
S2 0.00103 0.00151 -0.00249
S3 0.00073 0.00191 -0.00024
S4 0.00185 0.00124 -0.00078
S5 -0.00031 0.00007 0.00460
S6 -0.00172 0.00103 -0.00174
S7 0.00001 0.00026 0.00257
S8 -0.00346 -0.00114 0.00190
S9 -0.00219 -0.00046 -0.00224
S10 0.00113 0.00151 -0.00125
S11 -0.00030 -0.00128 -0.00145
S12 -0.00165 -0.00064 0.00250
S13 0.00061 0.00065 -0.00008
S14 -0.00055 -0.00216 -0.00234
S15 0.00139 -0.00148 0.00278
S16 -0.00026 0.00066 0.00113
S17 0.00067 -0.00329 0.00411
S18 0.00014 -0.00031 0.00311
S19 -0.00035 -0.00062 -0.00144
S20 0.00139 -0.00050 0.00018
S21 -0.00035 -0.00169 -0.00092
S22 -0.00025 0.00077 0.00129
S23 0.00043 -0.00111 -0.00262
S24 -0.05414 0.01853 0.06052
S25 0.00042 0.00029 -0.00030
S26 -0.00069 -0.00108 -0.00099
S27 -0.00067 0.00174 -0.00040
S28 -0.00056 0.00011 0.00174
S29 0.02152 -0.06470 0.10683
S30 -0.00110 0.00060 -0.00208
S31 -0.00974 -0.01608 -0.00199
S32 0.03438 0.03159 0.04462
S33 -0.00137 0.00020 -0.00222
S34 -0.00024 -0.00014 0.00181
S35 0.00015 -0.00143 -0.00095
S36 0.00085 -0.00137 0.00025
K1 0.00002 -0.00041 0.00117
K2 0.00068 -0.00122 0.00024
K3 0.00106 -0.00033 0.00050
K4 0.00024 0.00270 0.00521
As1 0.00127 0.00008 0.00262
As2 -0.00052 -0.00122 -0.00120
As3 0.00055 0.00387 -0.00718
As4 0.00046 -0.00189 0.00129
As5 -0.00024 0.00200 0.00044
As6 -0.00232 0.00305 -0.00110
As7 -0.00109 0.00122 -0.00391
As8 -0.00049 0.00234 -0.00123
As9 -0.00091 -0.00129 0.00232
As10 0.00247 -0.00185 0.00090
As11 0.01149 0.02808 -0.21124
As12 -0.00069 -0.00009 0.00123
Rb1 0.00034 0.00003 0.00044
Rb2 -0.00103 -0.00008 0.00052
Rb3 0.00004 -0.00006 -0.00030
Rb4 -0.00038 -0.00011 0.00143
Ag1 0.00147 -0.00006 0.00133
Ag2 -0.00367 -0.00503 -0.00281
Hg1 0.00029 -0.00108 0.00091
Hg2 0.00318 0.00612 -0.00638

As11 moved by 0.00086 0.00091 -0.01495
S1 0.00107 0.00220 0.00285
S2 -0.00034 -0.00318 0.00175
S3 0.00093 0.00178 0.00008
S4 0.00153 0.00094 -0.00036
S5 0.00032 -0.00065 -0.00293
S6 -0.00142 0.00223 -0.00169
S7 0.00064 0.00122 -0.00584
S8 0.00214 -0.00097 0.00177
S9 -0.00136 0.00064 -0.00137
S10 0.00050 0.00307 -0.00175
S11 -0.00057 -0.00115 -0.00108
S12 -0.00164 -0.00023 0.00207
S13 0.00065 0.00033 0.00074
S14 -0.00053 -0.00180 -0.00177
S15 0.00138 -0.00129 0.00313
S16 -0.00023 0.00043 0.00134
S17 0.00081 0.00324 -0.00062
S18 -0.00005 -0.00029 0.00157
S19 -0.00015 0.00171 -0.00099
S20 0.00193 -0.00022 0.00014
S21 -0.00022 -0.00157 -0.00082
S22 -0.00041 -0.00027 -0.00006
S23 -0.00004 -0.00130 -0.00212
S24 0.05669 -0.02342 -0.06005
S25 0.00043 0.00068 0.00198
S26 0.00040 -0.00053 -0.00191
S27 -0.00053 0.00136 0.00022
S28 -0.00050 0.00002 0.00190
S29 -0.02038 0.07173 -0.11143
S30 -0.00113 -0.00123 0.00001
S31 0.01346 0.01103 -0.00043
S32 -0.03527 -0.02927 -0.04246
S33 -0.00145 0.00039 -0.00203
S34 0.00022 0.00132 -0.00022
S35 0.00025 0.00237 -0.00221
S36 -0.00258 0.00087 -0.00077
K1 0.00001 -0.00016 0.00002
K2 0.00078 -0.00004 -0.00166
K3 0.00080 -0.00034 0.00087
K4 0.00006 -0.00096 -0.00263
As1 -0.00002 -0.00147 -0.00035
As2 0.00028 -0.00438 -0.00070
As3 -0.00027 -0.00336 0.00508
As4 0.00009 -0.00185 -0.00014
As5 0.00012 0.00193 0.00014
As6 0.00236 0.00060 -0.00070
As7 -0.00161 -0.00010 0.00025
As8 -0.00038 0.00210 -0.00177
As9 0.00035 -0.00043 0.00100
As10 -0.00071 0.00171 -0.00286
As11 -0.01272 -0.03411 0.21491
As12 -0.00083 -0.00128 -0.00044
Rb1 0.00002 0.00031 0.00083
Rb2 -0.00097 -0.00027 0.00013
Rb3 0.00087 0.00125 0.00012
Rb4 -0.00037 -0.00037 -0.00017
Ag1 0.00108 -0.00045 -0.00006
Ag2 0.00237 0.00498 0.00443
Hg1 -0.00096 0.00047 0.00084
Hg2 -0.00488 -0.00398 0.00621

As12 moved by 0.01500 -0.00004 -0.00003
S1 0.00053 0.00216 0.00194
S2 0.00497 -0.00126 -0.00064
S3 -0.00035 0.00300 -0.00072
S4 0.08336 0.05083 -0.02076
S5 -0.00001 -0.00016 0.00060
S6 -0.00156 0.00156 -0.00172
S7 0.00038 0.00100 -0.00194
S8 -0.00027 -0.00116 0.00192
S9 -0.00615 -0.00726 0.00857
S10 0.00080 0.00228 -0.00141
S11 -0.00028 -0.00132 -0.00130
S12 -0.00169 -0.00050 0.00227
S13 0.00060 0.00062 0.00036
S14 -0.00056 -0.00186 -0.00196
S15 0.00115 -0.00128 0.00235
S16 -0.00036 0.00061 0.00141
S17 0.00075 -0.00005 0.00175
S18 0.00005 -0.00029 0.00231
S19 -0.00022 0.00052 -0.00123
S20 0.00168 -0.00033 0.00015
S21 -0.00021 -0.00144 -0.00115
S22 -0.00027 0.00026 0.00067
S23 -0.00013 -0.00183 -0.00179
S24 0.00033 -0.00202 0.00062
S25 0.02456 -0.00010 -0.00551
S26 -0.00088 -0.00050 -0.00207
S27 0.04547 -0.04235 0.01306
S28 -0.00041 0.00013 0.00191
S29 0.00111 0.00105 -0.00022
S30 -0.00081 -0.00019 -0.00104
S31 0.00187 -0.00249 -0.00127
S32 -0.00030 0.00131 0.00109
S33 -0.00149 0.00066 -0.00238
S34 0.00012 0.00033 0.00099
S35 -0.00098 0.00737 -0.00785
S36 -0.00061 -0.00021 0.00010
K1 -0.00148 0.00049 0.00037
K2 0.00117 -0.00068 -0.00082
K3 0.00155 -0.00045 0.00079
K4 -0.00058 0.00067 0.00151
As1 -0.01138 0.00144 0.00135
As2 -0.00016 -0.00275 -0.00091
As3 -0.00030 0.00022 -0.00102
As4 0.00304 -0.00391 0.00173
As5 0.00000 0.00167 0.00038
As6 0.00003 0.00179 -0.00088
As7 -0.00135 0.00056 -0.00180
As8 -0.00027 0.00196 -0.00133
As9 0.00140 -0.00068 0.00127
As10 0.00045 -0.00005 -0.00097
As11 -0.00025 -0.00118 -0.00051
As12 -0.14212 -0.00669 0.00947
Rb1 0.00039 -0.00002 0.00036
Rb2 -0.00102 -0.00026 0.00043
Rb3 0.00045 0.00049 -0.00010
Rb4 0.00093 -0.00014 0.00116
Ag1 0.00130 -0.00021 0.00070
Ag2 -0.00084 -0.00005 0.00099
Hg1 -0.00030 -0.00038 0.00083
Hg2 -0.00084 0.00107 -0.00012

As12 moved by -0.01500 0.00004 0.00003
S1 0.00153 0.00211 0.00228
S2 -0.00426 -0.00046 -0.00015
S3 0.00197 0.00073 0.00054
S4 -0.07580 -0.04553 0.01984
S5 0.00000 -0.00039 0.00101
S6 -0.00158 0.00171 -0.00173
S7 0.00025 0.00046 -0.00143
S8 -0.00085 -0.00081 0.00191
S9 0.00276 0.00738 -0.01199
S10 0.00082 0.00231 -0.00160
S11 -0.00058 -0.00110 -0.00123
S12 -0.00160 -0.00036 0.00229
S13 0.00066 0.00036 0.00029
S14 -0.00052 -0.00209 -0.00212
S15 0.00162 -0.00148 0.00359
S16 -0.00011 0.00050 0.00106
S17 0.00073 0.00003 0.00171
S18 0.00004 -0.00028 0.00233
S19 -0.00027 0.00059 -0.00119
S20 0.00165 -0.00038 0.00017
S21 -0.00036 -0.00181 -0.00059
S22 -0.00041 0.00020 0.00054
S23 0.00053 -0.00062 -0.00298
S24 0.00026 -0.00198 0.00054
S25 -0.02372 0.00120 0.00811
S26 0.00054 -0.00111 -0.00081
S27 -0.04842 0.04792 -0.01323
S28 -0.00065 0.00000 0.00174
S29 0.00115 0.00111 -0.00035
S30 -0.00142 -0.00047 -0.00103
S31 0.00183 -0.00250 -0.00126
S32 -0.00029 0.00120 0.00111
S33 -0.00135 -0.00006 -0.00188
S34 -0.00012 0.00083 0.00059
S35 0.00128 -0.00639 0.00489
S36 -0.00122 -0.00022 -0.00059
K1 0.00149 -0.00110 0.00081
K2 0.00030 -0.00055 -0.00059
K3 0.00031 -0.00017 0.00058
K4 0.00089 0.00118 0.00110
As1 0.01253 -0.00283 0.00086
As2 -0.00008 -0.00287 -0.00098
As3 0.00055 0.00023 -0.00102
As4 -0.00247 0.00010 -0.00054
As5 -0.00014 0.00224 0.00019
As6 0.00009 0.00180 -0.00089
As7 -0.00136 0.00053 -0.00183
As8 -0.00060 0.00246 -0.00168
As9 -0.00191 -0.00105 0.00205
As10 0.00128 -0.00002 -0.00098
As11 -0.00051 -0.00124 -0.00066
As12 0.13820 -0.00033 -0.01006
Rb1 -0.00003 0.00035 0.00091
Rb2 -0.00098 -0.00010 0.00022
Rb3 0.00045 0.00067 -0.00012
Rb4 -0.00167 -0.00033 0.00007
Ag1 0.00126 -0.00031 0.00056
Ag2 -0.00046 -0.00008 0.00064
Hg1 -0.00038 -0.00022 0.00093
Hg2 -0.00084 0.00105 0.00001

As12 moved by -0.00301 0.01469 0.00002
S1 0.00112 0.00202 0.00224
S2 -0.00166 -0.00256 -0.00343
S3 0.00053 0.00149 -0.00037
S4 0.03556 0.04015 -0.01384
S5 -0.00003 0.00008 -0.00022
S6 -0.00158 0.00155 -0.00237
S7 0.00047 0.00101 -0.00170
S8 -0.00068 -0.00107 0.00206
S9 -0.00490 0.00085 0.00688
S10 0.00077 0.00211 -0.00185
S11 -0.00049 -0.00148 -0.00091
S12 -0.00153 -0.00021 0.00215
S13 0.00075 0.00017 -0.00064
S14 -0.00059 -0.00265 -0.00212
S15 0.00216 -0.00197 0.00357
S16 0.00001 0.00022 0.00106
S17 0.00078 -0.00027 0.00166
S18 0.00013 -0.00021 0.00206
S19 -0.00018 0.00032 -0.00143
S20 0.00167 -0.00030 0.00005
S21 0.00003 -0.00214 -0.00064
S22 -0.00033 0.00019 0.00047
S23 0.00121 -0.00132 -0.00230
S24 0.00022 -0.00186 0.00073
S25 -0.00481 0.02531 -0.01397
S26 -0.00063 -0.00028 -0.00070
S27 -0.05865 0.08379 -0.02325
S28 -0.00078 -0.00015 0.00241
S29 0.00120 0.00131 0.00033
S30 -0.00115 0.00014 -0.00117
S31 0.00189 -0.00245 -0.00129
S32 -0.00033 0.00130 0.00107
S33 -0.00144 0.00048 -0.00247
S34 -0.00023 0.00087 0.00081
S35 0.00386 -0.00473 0.01128
S36 -0.00089 -0.00018 -0.00047
K1 0.00111 0.00227 -0.00271
K2 0.00068 -0.00100 -0.00018
K3 0.00080 -0.00136 0.00099
K4 0.00004 0.00576 -0.00415
As1 0.00570 0.00535 0.00161
As2 -0.00021 -0.00257 -0.00030
As3 0.00019 -0.00025 -0.00031
As4 -0.00081 -0.00071 0.00059
As5 -0.00021 0.00282 0.00054
As6 0.00004 0.00190 -0.00076
As7 -0.00145 0.00073 -0.00174
As8 -0.00103 0.00356 -0.00138
As9 -0.00051 -0.00286 0.00129
As10 0.00098 -0.00037 -0.00112
As11 -0.00038 -0.00132 -0.00002
As12 0.02553 -0.15244 0.04061
Rb1 0.00003 0.00117 0.00103
Rb2 -0.00099 0.00016 0.00042
Rb3 0.00041 0.00117 -0.00060
Rb4 -0.00104 -0.00071 -0.00104
Ag1 0.00143 -0.00031 0.00073
Ag2 -0.00034 -0.00117 0.00135
Hg1 -0.00051 -0.00075 0.00146
Hg2 -0.00095 0.00141 0.00002

As12 moved by 0.00301 -0.01469 -0.00002
S1 0.00093 0.00226 0.00197
S2 0.00231 0.00090 0.00266
S3 0.00107 0.00226 0.00019
S4 -0.03136 -0.03776 0.01285
S5 0.00002 -0.00063 0.00184
S6 -0.00156 0.00172 -0.00106
S7 0.00016 0.00045 -0.00167
S8 -0.00045 -0.00090 0.00177
S9 0.00138 -0.00059 -0.01060
S10 0.00086 0.00248 -0.00116
S11 -0.00037 -0.00094 -0.00162
S12 -0.00176 -0.00065 0.00242
S13 0.00050 0.00081 0.00131
S14 -0.00049 -0.00129 -0.00196
S15 0.00059 -0.00079 0.00233
S16 -0.00046 0.00089 0.00140
S17 0.00071 0.00025 0.00180
S18 -0.00003 -0.00036 0.00258
S19 -0.00032 0.00079 -0.00098
S20 0.00165 -0.00041 0.00026
S21 -0.00060 -0.00112 -0.00109
S22 -0.00036 0.00026 0.00074
S23 -0.00085 -0.00111 -0.00244
S24 0.00036 -0.00213 0.00042
S25 0.00558 -0.02458 0.01676
S26 0.00033 -0.00134 -0.00220
S27 0.05354 -0.07669 0.02333
S28 -0.00027 0.00029 0.00123
S29 0.00106 0.00085 -0.00090
S30 -0.00108 -0.00081 -0.00090
S31 0.00180 -0.00254 -0.00123
S32 -0.00026 0.00122 0.00113
S33 -0.00139 0.00010 -0.00177
S34 0.00023 0.00030 0.00076
S35 -0.00353 0.00565 -0.01447
S36 -0.00095 -0.00026 -0.00002
K1 -0.00105 -0.00277 0.00384
K2 0.00079 -0.00023 -0.00124
K3 0.00105 0.00073 0.00038
K4 0.00026 -0.00402 0.00693
As1 -0.00431 -0.00670 0.00072
As2 -0.00003 -0.00305 -0.00160
As3 0.00006 0.00070 -0.00173
As4 0.00138 -0.00314 0.00061
As5 0.00008 0.00108 0.00003
As6 0.00008 0.00169 -0.00102
As7 -0.00126 0.00037 -0.00189
As8 0.00018 0.00085 -0.00162
As9 -0.00002 0.00121 0.00202
As10 0.00075 0.00029 -0.00083
As11 -0.00038 -0.00110 -0.00115
As12 -0.02392 0.14695 -0.04130
Rb1 0.00032 -0.00083 0.00026
Rb2 -0.00101 -0.00053 0.00022
Rb3 0.00049 -0.00001 0.00039
Rb4 0.00029 0.00022 0.00231
Ag1 0.00113 -0.00020 0.00053
Ag2 -0.00096 0.00105 0.00027
Hg1 -0.00017 0.00016 0.00030
Hg2 -0.00073 0.00070 -0.00014

As12 moved by -0.00086 -0.00091 0.01495
S1 0.00115 0.00227 0.00410
S2 0.00000 -0.00125 -0.00223
S3 0.00283 -0.00022 0.00158
S4 -0.02748 -0.01721 0.01094
S5 -0.00004 0.00014 -0.00011
S6 -0.00135 0.00192 -0.00231
S7 -0.00015 0.00135 -0.00222
S8 -0.00018 -0.00127 0.00248
S9 0.00859 0.00748 0.00650
S10 0.00076 0.00241 -0.00169
S11 -0.00093 -0.00095 -0.00112
S12 -0.00151 -0.00028 0.00220
S13 0.00055 0.00030 0.00105
S14 -0.00061 -0.00209 -0.00252
S15 0.00169 -0.00105 0.00340
S16 -0.00116 -0.00038 0.00220
S17 0.00082 0.00006 0.00121
S18 0.00013 -0.00080 0.00185
S19 -0.00024 0.00063 -0.00127
S20 0.00162 -0.00017 0.00003
S21 -0.00002 -0.00164 -0.00061
S22 -0.00056 -0.00015 -0.00036
S23 -0.00048 -0.00116 -0.00193
S24 0.00033 -0.00174 -0.00005
S25 -0.00889 -0.02131 0.20010
S26 0.00076 0.00040 -0.00001
S27 0.01787 -0.02087 0.01082
S28 -0.00042 0.00047 0.00192
S29 0.00109 0.00161 -0.00199
S30 -0.00127 -0.00175 -0.00290
S31 0.00155 -0.00228 -0.00124
S32 -0.00013 0.00132 0.00082
S33 -0.00162 0.00022 -0.00165
S34 0.00049 0.00103 0.00091
S35 -0.00761 0.01005 0.00822
S36 -0.00143 -0.00005 -0.00044
K1 -0.00041 -0.00461 -0.00133
K2 0.00055 0.00211 0.00249
K3 0.00083 -0.00022 0.00159
K4 0.00037 -0.00495 0.00677
As1 0.00156 0.00063 0.00257
As2 -0.00019 -0.00328 -0.00025
As3 0.00019 -0.00079 -0.00077
As4 -0.00097 0.00152 -0.00405
As5 0.00000 0.00257 0.00047
As6 0.00036 0.00155 -0.00071
As7 -0.00145 0.00045 -0.00149
As8 -0.00059 0.00226 -0.00151
As9 -0.00132 -0.00173 -0.00183
As10 0.00098 -0.00034 0.00004
As11 -0.00033 -0.00193 0.00016
As12 0.01667 0.05236 -0.24208
Rb1 0.00018 0.00002 0.00116
Rb2 -0.00096 0.00003 -0.00023
Rb3 0.00042 0.00054 0.00013
Rb4 -0.00001 -0.00281 -0.00047
Ag1 0.00152 -0.00074 0.00045
Ag2 -0.00042 -0.00002 0.00119
Hg1 -0.00010 0.00146 0.00124
Hg2 -0.00102 0.00088 0.00076

As12 moved by 0.00086 0.00091 -0.01495
S1 0.00090 0.00199 0.00008
S2 0.00070 -0.00038 0.00156
S3 -0.00121 0.00396 -0.00175
S4 0.03060 0.01906 -0.01206
S5 0.00002 -0.00071 0.00177
S6 -0.00179 0.00134 -0.00108
S7 0.00079 0.00009 -0.00113
S8 -0.00095 -0.00069 0.00132
S9 -0.01209 -0.00707 -0.01004
S10 0.00087 0.00218 -0.00131
S11 0.00007 -0.00147 -0.00142
S12 -0.00179 -0.00059 0.00237
S13 0.00071 0.00069 -0.00040
S14 -0.00047 -0.00185 -0.00156
S15 0.00106 -0.00170 0.00251
S16 0.00069 0.00150 0.00026
S17 0.00067 -0.00008 0.00227
S18 -0.00004 0.00024 0.00280
S19 -0.00025 0.00048 -0.00114
S20 0.00170 -0.00055 0.00029
S21 -0.00055 -0.00162 -0.00114
S22 -0.00012 0.00062 0.00159
S23 0.00087 -0.00127 -0.00278
S24 0.00025 -0.00226 0.00122
S25 0.01028 0.02346 -0.21390
S26 -0.00102 -0.00200 -0.00289
S27 -0.01897 0.02361 -0.01100
S28 -0.00064 -0.00034 0.00172
S29 0.00118 0.00053 0.00144
S30 -0.00096 0.00112 0.00087
S31 0.00215 -0.00271 -0.00128
S32 -0.00046 0.00119 0.00139
S33 -0.00119 0.00036 -0.00259
S34 -0.00049 0.00013 0.00068
S35 0.00801 -0.00888 -0.01128
S36 -0.00040 -0.00039 -0.00004
K1 0.00045 0.00412 0.00258
K2 0.00093 -0.00341 -0.00399
K3 0.00101 -0.00038 -0.00024
K4 -0.00004 0.00659 -0.00399
As1 -0.00030 -0.00211 -0.00027
As2 -0.00005 -0.00233 -0.00168
As3 0.00006 0.00128 -0.00130
As4 0.00157 -0.00538 0.00528
As5 -0.00013 0.00133 0.00008
As6 -0.00024 0.00204 -0.00107
As7 -0.00126 0.00065 -0.00215
As8 -0.00028 0.00217 -0.00150
As9 0.00076 0.00004 0.00510
As10 0.00074 0.00026 -0.00200
As11 -0.00043 -0.00048 -0.00135
As12 -0.01869 -0.05453 0.25788
Rb1 0.00019 0.00029 0.00010
Rb2 -0.00104 -0.00039 0.00088
Rb3 0.00048 0.00061 -0.00035
Rb4 -0.00074 0.00237 0.00177
Ag1 0.00102 0.00023 0.00081
Ag2 -0.00089 -0.00006 0.00040
Hg1 -0.00058 -0.00209 0.00051
Hg2 -0.00066 0.00123 -0.00089

Rb1 moved by 0.01500 -0.00004 -0.00003
S1 0.00123 0.00210 0.00200
S2 0.00312 -0.00165 -0.00013
S3 0.00114 0.00213 -0.00009
S4 0.00134 0.00124 -0.00003
S5 0.00018 0.00121 0.00007
S6 -0.00170 0.00166 -0.00174
S7 0.00024 0.00064 -0.00167
S8 -0.00050 -0.00091 0.00201
S9 -0.00166 0.00006 -0.00215
S10 0.00022 0.00230 -0.00143
S11 0.00067 -0.00200 -0.00041
S12 -0.00130 -0.00045 0.00197
S13 0.00062 0.00049 0.00029
S14 0.00043 -0.00188 -0.00212
S15 0.00139 -0.00135 0.00294
S16 -0.00002 0.00031 0.00139
S17 0.00091 0.00003 0.00113
S18 0.00004 -0.00026 0.00237
S19 -0.00024 0.00043 -0.00125
S20 0.00139 0.00018 0.00198
S21 0.00080 -0.00099 -0.00188
S22 -0.00024 0.00027 0.00050
S23 0.00023 -0.00118 -0.00240
S24 0.00041 -0.00206 0.00047
S25 0.00030 0.00054 0.00095
S26 -0.00014 -0.00078 -0.00143
S27 -0.00099 0.00165 -0.00062
S28 -0.00053 0.00006 0.00185
S29 0.00117 0.00101 -0.00035
S30 -0.00113 -0.00039 -0.00102
S31 0.00169 -0.00258 -0.00133
S32 -0.00028 0.00128 0.00103
S33 -0.00138 0.00029 -0.00214
S34 0.00008 0.00040 0.00084
S35 0.00060 -0.00024 -0.00157
S36 -0.00096 -0.00027 -0.00011
K1 0.00007 -0.00024 0.00055
K2 0.00073 -0.00060 -0.00071
K3 0.00086 -0.00025 0.00073
K4 0.00017 0.00086 0.00132
As1 0.00239 -0.00107 0.00078
As2 0.00043 -0.00282 -0.00067
As3 0.00004 0.00019 -0.00169
As4 -0.00046 -0.00181 0.00067
As5 -0.00118 0.00200 0.00026
As6 0.00002 0.00165 -0.00096
As7 -0.00060 0.00001 -0.00075
As8 -0.00042 0.00219 -0.00145
As9 -0.00029 -0.00089 0.00165
As10 0.00091 0.00009 -0.00095
As11 -0.00047 -0.00116 -0.00043
As12 -0.00054 -0.00079 0.00039
Rb1 -0.00717 0.00051 -0.00018
Rb2 -0.00108 -0.00020 0.00036
Rb3 0.00079 0.00045 -0.00012
Rb4 -0.00038 -0.00024 0.00057
Ag1 0.00123 -0.00034 0.00060
Ag2 -0.00045 -0.00008 0.00106
Hg1 -0.00032 -0.00026 0.00096
Hg2 -0.00139 0.00152 0.00006

Rb1 moved by -0.01500 0.00004 0.00003
S1 0.00083 0.00217 0.00222
S2 -0.00228 -0.00012 -0.00061
S3 0.00052 0.00157 -0.00006
S4 0.00204 0.00094 -0.00112
S5 -0.00018 -0.00178 0.00158
S6 -0.00143 0.00161 -0.00168
S7 0.00040 0.00081 -0.00170
S8 -0.00063 -0.00105 0.00182
S9 -0.00190 0.00013 -0.00147
S10 0.00140 0.00229 -0.00158
S11 -0.00155 -0.00040 -0.00216
S12 -0.00200 -0.00041 0.00261
S13 0.00064 0.00049 0.00037
S14 -0.00151 -0.00206 -0.00199
S15 0.00138 -0.00143 0.00297
S16 -0.00046 0.00079 0.00108
S17 0.00061 -0.00003 0.00235
S18 0.00005 -0.00031 0.00228
S19 -0.00025 0.00069 -0.00116
S20 0.00192 -0.00090 -0.00167
S21 -0.00136 -0.00226 0.00011
S22 -0.00044 0.00019 0.00071
S23 0.00017 -0.00123 -0.00235
S24 0.00018 -0.00194 0.00069
S25 0.00056 0.00042 0.00074
S26 -0.00015 -0.00083 -0.00147
S27 -0.00020 0.00144 0.00045
S28 -0.00053 0.00008 0.00179
S29 0.00110 0.00114 -0.00021
S30 -0.00109 -0.00027 -0.00105
S31 0.00201 -0.00241 -0.00120
S32 -0.00031 0.00123 0.00117
S33 -0.00144 0.00030 -0.00210
S34 -0.00008 0.00077 0.00074
S35 -0.00021 0.00116 -0.00160
S36 -0.00088 -0.00017 -0.00037
K1 -0.00005 -0.00034 0.00063
K2 0.00074 -0.00064 -0.00071
K3 0.00099 -0.00037 0.00063
K4 0.00014 0.00093 0.00135
As1 -0.00113 -0.00034 0.00147
As2 -0.00068 -0.00280 -0.00124
As3 0.00020 0.00027 -0.00037
As4 0.00100 -0.00194 0.00047
As5 0.00105 0.00191 0.00033
As6 0.00010 0.00193 -0.00081
As7 -0.00211 0.00108 -0.00287
As8 -0.00045 0.00224 -0.00156
As9 -0.00028 -0.00084 0.00167
As10 0.00081 -0.00017 -0.00100
As11 -0.00029 -0.00126 -0.00074
As12 -0.00097 -0.00057 0.00039
Rb1 0.00736 -0.00007 0.00153
Rb2 -0.00091 -0.00016 0.00028
Rb3 0.00011 0.00072 -0.00010
Rb4 -0.00037 -0.00024 0.00067
Ag1 0.00132 -0.00017 0.00066
Ag2 -0.00084 -0.00004 0.00056
Hg1 -0.00036 -0.00035 0.00080
Hg2 -0.00029 0.00060 -0.00017

Rb1 moved by -0.00301 0.01469 0.00002
S1 0.00102 0.00273 0.00252
S2 -0.00074 0.00041 -0.00103
S3 0.00089 0.00221 0.00001
S4 0.00126 0.00070 -0.00013
S5 0.00088 0.00181 0.00054
S6 -0.00143 0.00199 -0.00160
S7 0.00006 -0.00002 -0.00132
S8 -0.00028 -0.00058 0.00191
S9 -0.00158 0.00026 -0.00255
S10 0.00103 0.00297 -0.00117
S11 -0.00123 0.00022 -0.00230
S12 -0.00186 -0.00082 0.00212
S13 0.00063 0.00031 0.00042
S14 -0.00072 -0.00062 0.00033
S15 0.00139 -0.00162 0.00302
S16 -0.00039 0.00118 0.00133
S17 0.00079 -0.00009 0.00014
S18 0.00027 -0.00055 0.00198
S19 -0.00059 0.00116 -0.00119
S20 0.00270 -0.00041 0.00177
S21 -0.00012 -0.00071 -0.00121
S22 -0.00057 -0.00020 0.00016
S23 0.00010 -0.00144 -0.00221
S24 0.00051 -0.00267 0.00027
S25 0.00056 0.00001 -0.00015
S26 -0.00016 -0.00130 -0.00170
S27 0.00021 0.00103 0.00051
S28 -0.00048 -0.00014 0.00190
S29 0.00127 0.00009 0.00007
S30 -0.00114 -0.00099 -0.00100
S31 0.00181 -0.00292 -0.00135
S32 -0.00051 0.00090 0.00085
S33 -0.00128 0.00010 -0.00201
S34 0.00012 0.00016 0.00081
S35 -0.00067 0.00219 -0.00163
S36 -0.00093 -0.00030 -0.00005
K1 -0.00008 -0.00089 0.00086
K2 0.00074 -0.00021 -0.00060
K3 0.00105 0.00096 0.00061
K4 0.00012 0.00169 0.00132
As1 -0.00010 -0.00124 0.00246
As2 -0.00004 -0.00370 -0.00171
As3 -0.00055 0.00095 -0.00316
As4 0.00048 -0.00353 0.00086
As5 0.00000 0.00097 -0.00321
As6 0.00002 0.00241 -0.00041
As7 -0.00156 -0.00025 -0.00030
As8 -0.00049 0.00246 -0.00174
As9 -0.00031 -0.00046 0.00202
As10 0.00083 0.00073 -0.00082
As11 -0.00056 -0.00007 -0.00070
As12 -0.00098 0.00030 0.00031
Rb1 0.00188 -0.00864 0.00301
Rb2 -0.00099 -0.00020 0.00010
Rb3 0.00027 0.00140 -0.00039
Rb4 -0.00035 -0.00024 0.00077
Ag1 0.00118 -0.00035 0.00027
Ag2 -0.00029 0.00038 0.00091
Hg1 -0.00032 0.00015 0.00114
Hg2 -0.00081 0.00232 0.00032

Rb1 moved by 0.00301 -0.01469 -0.00002
S1 0.00103 0.00153 0.00170
S2 0.00148 -0.00208 0.00026
S3 0.00077 0.00149 -0.00016
S4 0.00213 0.00148 -0.00102
S5 -0.00093 -0.00245 0.00120
S6 -0.00170 0.00128 -0.00182
S7 0.00057 0.00147 -0.00205
S8 -0.00085 -0.00139 0.00191
S9 -0.00197 -0.00008 -0.00106
S10 0.00060 0.00162 -0.00184
S11 0.00034 -0.00263 -0.00026
S12 -0.00144 -0.00004 0.00245
S13 0.00063 0.00067 0.00024
S14 -0.00036 -0.00316 -0.00447
S15 0.00138 -0.00115 0.00290
S16 -0.00010 -0.00007 0.00115
S17 0.00070 0.00009 0.00332
S18 -0.00018 -0.00002 0.00267
S19 0.00010 -0.00005 -0.00122
S20 0.00062 -0.00033 -0.00148
S21 -0.00045 -0.00256 -0.00052
S22 -0.00012 0.00066 0.00105
S23 0.00030 -0.00097 -0.00253
S24 0.00007 -0.00133 0.00089
S25 0.00030 0.00095 0.00184
S26 -0.00013 -0.00031 -0.00120
S27 -0.00141 0.00205 -0.00070
S28 -0.00058 0.00027 0.00174
S29 0.00099 0.00206 -0.00062
S30 -0.00109 0.00033 -0.00106
S31 0.00188 -0.00208 -0.00117
S32 -0.00008 0.00161 0.00135
S33 -0.00154 0.00049 -0.00224
S34 -0.00012 0.00100 0.00076
S35 0.00109 -0.00133 -0.00158
S36 -0.00091 -0.00013 -0.00043
K1 0.00011 0.00031 0.00033
K2 0.00073 -0.00103 -0.00083
K3 0.00080 -0.00159 0.00076
K4 0.00018 0.00011 0.00135
As1 0.00137 -0.00011 -0.00015
As2 -0.00020 -0.00191 -0.00020
As3 0.00080 -0.00049 0.00110
As4 0.00007 -0.00022 0.00028
As5 -0.00013 0.00294 0.00375
As6 0.00009 0.00119 -0.00136
As7 -0.00116 0.00134 -0.00332
As8 -0.00038 0.00198 -0.00127
As9 -0.00026 -0.00127 0.00129
As10 0.00090 -0.00081 -0.00113
As11 -0.00020 -0.00235 -0.00048
As12 -0.00053 -0.00166 0.00047
Rb1 -0.00156 0.00897 -0.00167
Rb2 -0.00101 -0.00016 0.00055
Rb3 0.00063 -0.00023 0.00017
Rb4 -0.00040 -0.00025 0.00047
Ag1 0.00137 -0.00017 0.00099
Ag2 -0.00102 -0.00048 0.00070
Hg1 -0.00036 -0.00075 0.00062
Hg2 -0.00087 -0.00021 -0.00043

Rb1 moved by -0.00086 -0.00091 0.01495
S1 0.00104 0.00182 0.00028
S2 0.00020 -0.00138 0.00228
S3 0.00079 0.00240 0.00033
S4 0.00139 0.00116 -0.00010
S5 -0.00050 -0.00254 0.00209
S6 -0.00172 0.00227 -0.00312
S7 0.00054 0.00127 -0.00199
S8 -0.00085 -0.00098 0.00170
S9 -0.00184 -0.00020 -0.00191
S10 0.00130 0.00223 -0.00140
S11 0.00101 -0.00175 -0.00050
S12 -0.00242 -0.00045 0.00233
S13 0.00070 0.00083 -0.00073
S14 -0.00056 -0.00136 -0.00101
S15 0.00140 -0.00116 0.00278
S16 -0.00011 0.00102 0.00143
S17 0.00087 -0.00062 0.00236
S18 0.00000 -0.00062 0.00153
S19 -0.00099 0.00021 -0.00060
S20 0.00354 0.00067 0.00732
S21 -0.00192 -0.00190 -0.00001
S22 -0.00040 -0.00013 0.00032
S23 0.00029 -0.00130 -0.00244
S24 0.00031 -0.00204 0.00082
S25 0.00051 0.00035 -0.00015
S26 -0.00015 -0.00083 -0.00114
S27 0.00006 0.00131 0.00062
S28 -0.00051 0.00028 0.00171
S29 0.00134 0.00101 0.00033
S30 -0.00113 -0.00023 -0.00160
S31 0.00211 -0.00285 -0.00145
S32 -0.00035 0.00131 0.00133
S33 -0.00159 0.00035 -0.00219
S34 -0.00013 0.00086 0.00070
S35 0.00039 0.00086 -0.00165
S36 -0.00107 0.00007 -0.00051
K1 0.00006 0.00001 0.00121
K2 0.00073 -0.00061 -0.00023
K3 0.00094 -0.00045 -0.00003
K4 0.00016 0.00057 0.00093
As1 -0.00036 -0.00071 -0.00030
As2 0.00019 -0.00399 -0.00035
As3 0.00073 -0.00049 0.00094
As4 0.00062 -0.00137 0.00231
As5 0.00004 -0.00045 0.00061
As6 -0.00022 0.00277 -0.00049
As7 -0.00015 0.00168 -0.00236
As8 -0.00038 0.00209 -0.00045
As9 -0.00028 -0.00079 0.00126
As10 0.00096 -0.00042 -0.00081
As11 -0.00043 -0.00127 -0.00079
As12 -0.00103 -0.00040 0.00093
Rb1 -0.00033 0.00288 -0.01462
Rb2 -0.00102 -0.00035 0.00131
Rb3 0.00052 0.00008 -0.00080
Rb4 -0.00037 -0.00006 0.00122
Ag1 0.00115 -0.00020 0.00122
Ag2 -0.00137 0.00017 -0.00018
Hg1 -0.00058 -0.00046 0.00190
Hg2 -0.00113 0.00182 -0.00023

Rb1 moved by 0.00086 0.00091 -0.01495
S1 0.00102 0.00245 0.00395
S2 0.00048 -0.00028 -0.00305
S3 0.00088 0.00130 -0.00050
S4 0.00199 0.00101 -0.00104
S5 0.00046 0.00187 -0.00035
S6 -0.00141 0.00101 -0.00031
S7 0.00009 0.00018 -0.00138
S8 -0.00028 -0.00098 0.00212
S9 -0.00171 0.00039 -0.00171
S10 0.00032 0.00236 -0.00160
S11 -0.00193 -0.00064 -0.00210
S12 -0.00089 -0.00042 0.00224
S13 0.00056 0.00015 0.00139
S14 -0.00052 -0.00257 -0.00311
S15 0.00137 -0.00161 0.00313
S16 -0.00038 0.00008 0.00103
S17 0.00062 0.00061 0.00112
S18 0.00009 0.00004 0.00312
S19 0.00049 0.00091 -0.00178
S20 -0.00010 -0.00134 -0.00663
S21 0.00142 -0.00134 -0.00183
S22 -0.00029 0.00059 0.00089
S23 0.00011 -0.00111 -0.00230
S24 0.00028 -0.00196 0.00034
S25 0.00034 0.00060 0.00183
S26 -0.00014 -0.00078 -0.00176
S27 -0.00125 0.00176 -0.00081
S28 -0.00055 -0.00015 0.00193
S29 0.00092 0.00113 -0.00088
S30 -0.00110 -0.00043 -0.00047
S31 0.00159 -0.00215 -0.00108
S32 -0.00023 0.00120 0.00088
S33 -0.00123 0.00023 -0.00206
S34 0.00013 0.00030 0.00088
S35 0.00000 0.00006 -0.00152
S36 -0.00077 -0.00050 0.00003
K1 -0.00003 -0.00060 -0.00002
K2 0.00074 -0.00063 -0.00120
K3 0.00090 -0.00017 0.00139
K4 0.00015 0.00122 0.00174
As1 0.00162 -0.00066 0.00263
As2 -0.00043 -0.00163 -0.00157
As3 -0.00049 0.00094 -0.00300
As4 -0.00007 -0.00238 -0.00118
As5 -0.00017 0.00441 -0.00003
As6 0.00033 0.00083 -0.00128
As7 -0.00255 -0.00056 -0.00128
As8 -0.00049 0.00234 -0.00256
As9 -0.00029 -0.00093 0.00206
As10 0.00077 0.00034 -0.00114
As11 -0.00033 -0.00115 -0.00039
As12 -0.00048 -0.00096 -0.00015
Rb1 0.00061 -0.00261 0.01562
Rb2 -0.00098 -0.00001 -0.00066
Rb3 0.00038 0.00108 0.00058
Rb4 -0.00038 -0.00042 0.00003
Ag1 0.00140 -0.00031 0.00003
Ag2 0.00006 -0.00027 0.00179
Hg1 -0.00010 -0.00014 -0.00014
Hg2 -0.00054 0.00029 0.00010

Rb2 moved by 0.01500 -0.00004 -0.00003
S1 0.00162 0.00370 0.00172
S2 0.00035 -0.00081 -0.00037
S3 0.00250 0.00289 -0.00208
S4 0.00172 0.00112 -0.00058
S5 0.00006 -0.00031 0.00082
S6 -0.00189 0.00166 -0.00166
S7 0.00027 0.00075 -0.00165
S8 -0.00063 -0.00081 0.00193
S9 -0.00178 0.00012 -0.00181
S10 0.00085 0.00327 -0.00018
S11 -0.00023 -0.00144 -0.00113
S12 -0.00195 -0.00067 0.00232
S13 0.00580 0.00163 0.00023
S14 -0.00032 -0.00200 -0.00216
S15 0.00142 -0.00128 0.00247
S16 0.00201 -0.00081 0.00372
S17 0.00060 -0.00007 0.00174
S18 -0.00009 -0.00363 0.00492
S19 -0.00003 -0.00004 -0.00239
S20 0.00112 -0.00015 0.00017
S21 0.00002 -0.00151 -0.00092
S22 -0.00021 0.00031 0.00058
S23 -0.00011 -0.00122 -0.00186
S24 0.00029 -0.00198 0.00059
S25 0.00043 0.00050 0.00081
S26 -0.00034 -0.00072 -0.00140
S27 -0.00055 0.00153 -0.00011
S28 0.00044 -0.00189 0.00115
S29 0.00113 0.00110 -0.00027
S30 -0.00109 -0.00038 -0.00104
S31 0.00187 -0.00251 -0.00131
S32 -0.00031 0.00132 0.00108
S33 -0.00193 0.00037 -0.00272
S34 -0.00002 0.00061 0.00082
S35 0.00021 0.00044 -0.00156
S36 -0.00096 -0.00030 -0.00027
K1 0.00022 -0.00018 0.00053
K2 0.00067 -0.00054 -0.00075
K3 0.00093 -0.00032 0.00067
K4 0.00014 0.00089 0.00133
As1 0.00061 -0.00074 0.00115
As2 0.00156 -0.00288 -0.00080
As3 -0.00005 0.00032 -0.00112
As4 -0.00103 -0.00211 0.00045
As5 -0.00082 0.00203 0.00045
As6 -0.00029 0.00196 -0.00076
As7 -0.00028 0.00064 -0.00152
As8 0.00202 0.00205 -0.00147
As9 0.00008 -0.00093 0.00168
As10 0.00087 -0.00011 -0.00101
As11 -0.00040 -0.00128 -0.00062
As12 -0.00077 -0.00068 0.00043
Rb1 0.00010 0.00016 0.00062
Rb2 -0.01396 0.00337 -0.00158
Rb3 0.00050 0.00059 -0.00011
Rb4 -0.00038 -0.00028 0.00067
Ag1 0.00138 -0.00135 0.00070
Ag2 -0.00065 -0.00005 0.00079
Hg1 0.00016 -0.00038 0.00071
Hg2 -0.00087 0.00105 -0.00001

Rb2 moved by -0.01500 0.00004 0.00003
S1 0.00046 0.00058 0.00250
S2 0.00034 -0.00084 -0.00037
S3 -0.00084 0.00079 0.00199
S4 0.00166 0.00106 -0.00056
S5 -0.00007 -0.00025 0.00082
S6 -0.00124 0.00161 -0.00175
S7 0.00037 0.00071 -0.00172
S8 -0.00050 -0.00115 0.00189
S9 -0.00177 0.00007 -0.00180
S10 0.00076 0.00130 -0.00286
S11 -0.00064 -0.00098 -0.00140
S12 -0.00135 -0.00019 0.00225
S13 -0.00436 -0.00054 0.00041
S14 -0.00076 -0.00195 -0.00192
S15 0.00134 -0.00149 0.00345
S16 -0.00247 0.00188 -0.00116
S17 0.00089 0.00006 0.00173
S18 0.00023 0.00303 -0.00025
S19 -0.00044 0.00111 -0.00008
S20 0.00220 -0.00056 0.00015
S21 -0.00058 -0.00175 -0.00081
S22 -0.00047 0.00015 0.00064
S23 0.00051 -0.00119 -0.00288
S24 0.00030 -0.00202 0.00057
S25 0.00043 0.00046 0.00087
S26 0.00005 -0.00089 -0.00151
S27 -0.00064 0.00156 -0.00008
S28 -0.00150 0.00206 0.00253
S29 0.00113 0.00105 -0.00028
S30 -0.00114 -0.00029 -0.00103
S31 0.00183 -0.00249 -0.00122
S32 -0.00028 0.00120 0.00112
S33 -0.00090 0.00021 -0.00154
S34 0.00001 0.00055 0.00076
S35 0.00019 0.00048 -0.00159
S36 -0.00088 -0.00013 -0.00021
K1 -0.00019 -0.00041 0.00067
K2 0.00080 -0.00070 -0.00068
K3 0.00092 -0.00029 0.00070
K4 0.00017 0.00090 0.00134
As1 0.00064 -0.00064 0.00114
As2 -0.00180 -0.00274 -0.00113
As3 0.00030 0.00014 -0.00093
As4 0.00157 -0.00162 0.00066
As5 0.00068 0.00189 0.00010
As6 0.00038 0.00163 -0.00100
As7 -0.00243 0.00045 -0.00212
As8 -0.00288 0.00241 -0.00149
As9 -0.00065 -0.00079 0.00163
As10 0.00086 0.00003 -0.00095
As11 -0.00036 -0.00114 -0.00056
As12 -0.00074 -0.00068 0.00035
Rb1 0.00027 0.00017 0.00066
Rb2 0.01168 -0.00379 0.00212
Rb3 0.00040 0.00057 -0.00010
Rb4 -0.00037 -0.00020 0.00058
Ag1 0.00116 0.00083 0.00056
Ag2 -0.00066 -0.00006 0.00083
Hg1 -0.00082 -0.00020 0.00102
Hg2 -0.00081 0.00106 -0.00011

Rb2 moved by -0.00301 0.01469 0.00002
S1 0.00257 0.01045 0.00177
S2 0.00035 -0.00096 -0.00031
S3 0.00144 0.00263 -0.00081
S4 0.00163 0.00083 -0.00043
S5 -0.00008 -0.00049 0.00044
S6 -0.00164 0.00135 -0.00246
S7 0.00031 0.00052 -0.00172
S8 -0.00054 -0.00151 0.00166
S9 -0.00173 -0.00012 -0.00176
S10 0.00227 0.00329 0.00040
S11 -0.00059 -0.00058 -0.00105
S12 -0.00207 -0.00002 0.00224
S13 0.00023 0.00088 -0.00037
S14 -0.00054 -0.00113 -0.00174
S15 0.00194 -0.00114 0.00214
S16 -0.00226 0.00181 -0.00067
S17 0.00072 0.00078 0.00176
S18 -0.00260 0.01128 -0.00629
S19 -0.00150 0.00111 0.00009
S20 0.00242 0.00011 0.00032
S21 -0.00019 -0.00087 -0.00073
S22 -0.00127 0.00005 0.00108
S23 -0.00037 -0.00157 -0.00174
S24 0.00029 -0.00218 0.00073
S25 0.00045 -0.00003 0.00072
S26 -0.00017 -0.00147 -0.00251
S27 -0.00050 0.00129 0.00003
S28 -0.00256 0.00444 0.00324
S29 0.00104 0.00060 -0.00023
S30 -0.00106 -0.00154 -0.00077
S31 0.00196 -0.00223 -0.00132
S32 -0.00056 0.00063 0.00133
S33 -0.00063 -0.00011 -0.00149
S34 -0.00008 0.00032 0.00058
S35 0.00025 0.00028 -0.00152
S36 -0.00079 -0.00082 -0.00039
K1 0.00012 0.00026 0.00011
K2 0.00082 0.00058 -0.00086
K3 0.00089 0.00006 0.00085
K4 0.00024 0.00094 0.00153
As1 0.00054 -0.00047 0.00101
As2 -0.00027 -0.00224 -0.00052
As3 0.00008 0.00110 -0.00041
As4 0.00025 -0.00127 -0.00284
As5 0.00018 -0.00003 0.00062
As6 0.00157 0.00225 -0.00277
As7 -0.00169 -0.00078 -0.00266
As8 -0.00144 0.00119 -0.00011
As9 -0.00041 0.00027 0.00153
As10 0.00095 0.00101 -0.00144
As11 -0.00014 -0.00046 -0.00044
As12 -0.00083 -0.00035 0.00060
Rb1 0.00018 0.00015 0.00048
Rb2 0.00515 -0.03264 0.01230
Rb3 0.00041 0.00002 0.00005
Rb4 -0.00036 0.00062 0.00054
Ag1 0.00039 0.00232 0.00154
Ag2 -0.00060 0.00018 0.00090
Hg1 -0.00153 0.00074 0.00078
Hg2 -0.00060 0.00069 -0.00103

Rb2 moved by 0.00301 -0.01469 -0.00002
S1 -0.00061 -0.00669 0.00262
S2 0.00034 -0.00069 -0.00043
S3 0.00021 0.00107 0.00065
S4 0.00175 0.00135 -0.00071
S5 0.00007 -0.00007 0.00120
S6 -0.00150 0.00192 -0.00095
S7 0.00032 0.00093 -0.00165
S8 -0.00059 -0.00046 0.00216
S9 -0.00183 0.00031 -0.00185
S10 -0.00067 0.00130 -0.00343
S11 -0.00027 -0.00185 -0.00148
S12 -0.00122 -0.00085 0.00233
S13 0.00099 0.00011 0.00104
S14 -0.00054 -0.00282 -0.00234
S15 0.00084 -0.00163 0.00378
S16 0.00182 -0.00071 0.00320
S17 0.00076 -0.00080 0.00171
S18 0.00260 -0.01145 0.01046
S19 0.00106 -0.00002 -0.00254
S20 0.00090 -0.00083 -0.00001
S21 -0.00038 -0.00240 -0.00101
S22 0.00058 0.00041 0.00013
S23 0.00077 -0.00083 -0.00300
S24 0.00030 -0.00182 0.00043
S25 0.00041 0.00099 0.00096
S26 -0.00012 -0.00014 -0.00039
S27 -0.00070 0.00180 -0.00022
S28 0.00141 -0.00414 0.00053
S29 0.00123 0.00155 -0.00032
S30 -0.00117 0.00088 -0.00130
S31 0.00174 -0.00277 -0.00121
S32 -0.00003 0.00189 0.00087
S33 -0.00219 0.00071 -0.00277
S34 0.00008 0.00084 0.00099
S35 0.00014 0.00065 -0.00163
S36 -0.00104 0.00038 -0.00009
K1 -0.00009 -0.00084 0.00108
K2 0.00065 -0.00181 -0.00056
K3 0.00096 -0.00068 0.00052
K4 0.00007 0.00085 0.00114
As1 0.00071 -0.00092 0.00128
As2 0.00003 -0.00337 -0.00142
As3 0.00017 -0.00064 -0.00165
As4 0.00029 -0.00249 0.00399
As5 -0.00031 0.00395 -0.00007
As6 -0.00147 0.00138 0.00101
As7 -0.00101 0.00188 -0.00097
As8 0.00055 0.00323 -0.00293
As9 -0.00015 -0.00200 0.00179
As10 0.00078 -0.00109 -0.00051
As11 -0.00062 -0.00196 -0.00075
As12 -0.00068 -0.00101 0.00018
Rb1 0.00018 0.00019 0.00080
Rb2 -0.00686 0.03231 -0.01142
Rb3 0.00049 0.00114 -0.00026
Rb4 -0.00040 -0.00110 0.00071
Ag1 0.00220 -0.00293 -0.00030
Ag2 -0.00070 -0.00028 0.00072
Hg1 0.00084 -0.00135 0.00098
Hg2 -0.00108 0.00143 0.00091

Rb2 moved by -0.00086 -0.00091 0.01495
S1 0.00043 0.00045 0.00395
S2 0.00033 -0.00062 -0.00131
S3 -0.00173 0.00081 0.00276
S4 0.00175 0.00103 -0.00065
S5 -0.00001 -0.00051 0.00043
S6 -0.00158 0.00124 -0.00001
S7 0.00040 0.00073 -0.00168
S8 -0.00042 -0.00132 0.00196
S9 -0.00176 0.00026 -0.00190
S10 0.00188 0.00372 0.00071
S11 -0.00033 -0.00072 -0.00083
S12 -0.00203 -0.00079 0.00286
S13 -0.00008 -0.00027 0.00318
S14 -0.00068 -0.00248 -0.00398
S15 0.00144 -0.00175 0.00291
S16 0.00273 -0.00058 0.00381
S17 0.00073 0.00048 0.00067
S18 0.00199 -0.00963 0.00935
S19 -0.00105 0.00133 0.00010
S20 0.00187 -0.00094 0.00034
S21 -0.00028 -0.00144 -0.00039
S22 0.00028 0.00052 0.00068
S23 -0.00015 -0.00109 -0.00185
S24 0.00037 -0.00189 0.00023
S25 0.00043 0.00044 0.00135
S26 -0.00015 -0.00100 -0.00218
S27 -0.00087 0.00169 -0.00013
S28 -0.00092 0.00149 0.00240
S29 0.00106 0.00127 -0.00069
S30 -0.00125 0.00013 -0.00026
S31 0.00154 -0.00244 -0.00098
S32 -0.00009 0.00154 0.00063
S33 -0.00096 0.00043 -0.00138
S34 -0.00005 0.00067 0.00078
S35 0.00020 0.00069 -0.00168
S36 -0.00077 -0.00051 -0.00021
K1 -0.00014 -0.00096 0.00010
K2 0.00068 -0.00086 -0.00136
K3 0.00092 -0.00031 0.00113
K4 0.00016 0.00118 0.00181
As1 0.00068 -0.00081 0.00211
As2 0.00006 -0.00041 -0.00295
As3 -0.00013 0.00075 -0.00072
As4 0.00010 -0.00526 0.00086
As5 -0.00001 0.00261 0.00198
As6 -0.00072 0.00038 0.00078
As7 -0.00130 -0.00033 -0.00078
As8 -0.00119 0.00204 -0.00343
As9 -0.00037 -0.00056 0.00206
As10 0.00081 -0.00019 -0.00111
As11 -0.00053 -0.00146 -0.00042
As12 -0.00064 -0.00058 -0.00017
Rb1 0.00023 -0.00006 0.00163
Rb2 -0.00224 0.01325 -0.02179
Rb3 0.00037 0.00085 0.00053
Rb4 -0.00034 -0.00049 0.00015
Ag1 0.00159 0.00009 -0.00036
Ag2 -0.00051 -0.00017 0.00121
Hg1 0.00101 -0.00039 -0.00085
Hg2 -0.00075 0.00075 0.00057

Rb2 moved by 0.00086 0.00091 -0.01495
S1 0.00163 0.00380 0.00028
S2 0.00036 -0.00103 0.00056
S3 0.00328 0.00282 -0.00274
S4 0.00163 0.00115 -0.00049
S5 0.00000 -0.00004 0.00121
S6 -0.00155 0.00203 -0.00341
S7 0.00023 0.00072 -0.00169
S8 -0.00071 -0.00065 0.00186
S9 -0.00179 -0.00007 -0.00172
S10 -0.00034 0.00079 -0.00380
S11 -0.00054 -0.00170 -0.00167
S12 -0.00126 -0.00007 0.00170
S13 0.00133 0.00125 -0.00250
S14 -0.00041 -0.00147 -0.00013
S15 0.00132 -0.00103 0.00301
S16 -0.00311 0.00161 -0.00121
S17 0.00075 -0.00050 0.00280
S18 -0.00200 0.00942 -0.00491
S19 0.00064 -0.00028 -0.00257
S20 0.00145 0.00022 -0.00002
S21 -0.00029 -0.00183 -0.00132
S22 -0.00097 -0.00006 0.00053
S23 0.00055 -0.00131 -0.00290
S24 0.00021 -0.00211 0.00093
S25 0.00043 0.00052 0.00034
S26 -0.00014 -0.00060 -0.00072
S27 -0.00033 0.00140 -0.00005
S28 -0.00016 -0.00133 0.00126
S29 0.00121 0.00087 0.00013
S30 -0.00098 -0.00079 -0.00181
S31 0.00216 -0.00256 -0.00155
S32 -0.00050 0.00098 0.00156
S33 -0.00187 0.00017 -0.00287
S34 0.00005 0.00050 0.00079
S35 0.00020 0.00024 -0.00148
S36 -0.00106 0.00008 -0.00027
K1 0.00017 0.00038 0.00109
K2 0.00079 -0.00039 -0.00006
K3 0.00093 -0.00031 0.00023
K4 0.00015 0.00061 0.00086
As1 0.00058 -0.00057 0.00019
As2 -0.00030 -0.00523 0.00104
As3 0.00039 -0.00029 -0.00134
As4 0.00045 0.00146 0.00027
As5 -0.00012 0.00131 -0.00140
As6 0.00082 0.00324 -0.00255
As7 -0.00141 0.00144 -0.00285
As8 0.00031 0.00240 0.00038
As9 -0.00019 -0.00118 0.00126
As10 0.00092 0.00011 -0.00084
As11 -0.00024 -0.00096 -0.00076
As12 -0.00087 -0.00078 0.00095
Rb1 0.00013 0.00038 -0.00035
Rb2 0.00041 -0.01371 0.02242
Rb3 0.00054 0.00032 -0.00074
Rb4 -0.00041 0.00000 0.00109
Ag1 0.00096 -0.00060 0.00162
Ag2 -0.00080 0.00006 0.00041
Hg1 -0.00169 -0.00022 0.00262
Hg2 -0.00093 0.00137 -0.00068

Rb3 moved by 0.01500 -0.00004 -0.00003
S1 0.00073 0.00219 0.00230
S2 0.00042 -0.00084 -0.00045
S3 0.00023 0.00195 -0.00059
S4 0.00174 0.00102 -0.00059
S5 0.00000 -0.00032 0.00081
S6 -0.00158 0.00159 -0.00163
S7 0.00032 0.00072 -0.00167
S8 -0.00064 -0.00105 0.00191
S9 -0.00176 0.00010 -0.00179
S10 0.00088 0.00209 -0.00147
S11 0.00164 -0.00561 -0.00331
S12 -0.00177 -0.00034 0.00241
S13 0.00084 0.00051 0.00038
S14 0.00319 -0.00155 -0.00214
S15 0.00170 -0.00114 0.00297
S16 -0.00073 0.00041 0.00182
S17 0.00079 0.00090 0.00009
S18 0.00001 -0.00023 0.00227
S19 -0.00029 0.00051 -0.00120
S20 0.00164 -0.00033 0.00010
S21 -0.00001 -0.00087 -0.00113
S22 -0.00070 0.00011 0.00088
S23 0.00141 -0.00228 -0.00148
S24 -0.00062 -0.00128 0.00142
S25 0.00041 0.00048 0.00087
S26 0.00063 0.00003 -0.00132
S27 -0.00062 0.00157 -0.00010
S28 -0.00030 -0.00012 0.00186
S29 0.00094 0.00113 -0.00032
S30 -0.00110 -0.00033 -0.00097
S31 0.00174 -0.00269 -0.00119
S32 -0.00080 0.00094 0.00069
S33 0.00049 0.00168 -0.00411
S34 0.00000 0.00058 0.00079
S35 0.00022 0.00049 -0.00159
S36 -0.00091 -0.00022 -0.00025
K1 -0.00001 -0.00032 0.00056
K2 0.00079 -0.00063 -0.00074
K3 0.00084 -0.00031 0.00075
K4 0.00265 0.00112 0.00143
As1 0.00055 -0.00070 0.00124
As2 -0.00007 -0.00267 -0.00098
As3 0.00013 0.00025 -0.00103
As4 0.00088 -0.00199 0.00045
As5 0.00442 0.00168 0.00013
As6 0.00041 0.00191 -0.00065
As7 -0.00106 0.00080 -0.00210
As8 -0.00131 0.00213 -0.00138
As9 -0.00131 -0.00082 0.00135
As10 0.00084 -0.00004 -0.00100
As11 0.00124 -0.00106 -0.00090
As12 -0.00076 -0.00072 0.00036
Rb1 0.00052 0.00005 0.00073
Rb2 -0.00095 -0.00021 0.00023
Rb3 -0.01555 0.00200 0.00758
Rb4 -0.00037 -0.00024 0.00059
Ag1 0.00130 -0.00022 0.00059
Ag2 -0.00065 -0.00005 0.00083
Hg1 -0.00047 -0.00034 0.00070
Hg2 -0.00020 0.00057 -0.00300

Rb3 moved by -0.01500 0.00004 0.00003
S1 0.00133 0.00207 0.00193
S2 0.00027 -0.00081 -0.00030
S3 0.00145 0.00175 0.00045
S4 0.00164 0.00116 -0.00055
S5 -0.00001 -0.00024 0.00083
S6 -0.00156 0.00168 -0.00179
S7 0.00031 0.00074 -0.00170
S8 -0.00049 -0.00092 0.00191
S9 -0.00179 0.00009 -0.00182
S10 0.00075 0.00250 -0.00153
S11 -0.00250 0.00310 0.00072
S12 -0.00152 -0.00052 0.00216
S13 0.00041 0.00047 0.00028
S14 -0.00439 -0.00248 -0.00191
S15 0.00106 -0.00163 0.00294
S16 0.00024 0.00070 0.00067
S17 0.00071 -0.00092 0.00339
S18 0.00009 -0.00034 0.00237
S19 -0.00021 0.00060 -0.00122
S20 0.00169 -0.00038 0.00022
S21 -0.00057 -0.00241 -0.00062
S22 0.00001 0.00035 0.00034
S23 -0.00103 -0.00010 -0.00330
S24 0.00120 -0.00273 -0.00026
S25 0.00044 0.00048 0.00082
S26 -0.00094 -0.00167 -0.00159
S27 -0.00058 0.00152 -0.00009
S28 -0.00075 0.00025 0.00178
S29 0.00133 0.00102 -0.00024
S30 -0.00113 -0.00032 -0.00110
S31 0.00196 -0.00230 -0.00134
S32 0.00022 0.00158 0.00151
S33 -0.00329 -0.00106 -0.00021
S34 0.00000 0.00058 0.00079
S35 0.00017 0.00044 -0.00156
S36 -0.00092 -0.00022 -0.00023
K1 0.00004 -0.00026 0.00063
K2 0.00068 -0.00061 -0.00069
K3 0.00101 -0.00032 0.00062
K4 -0.00234 0.00072 0.00123
As1 0.00071 -0.00069 0.00105
As2 -0.00017 -0.00295 -0.00093
As3 0.00013 0.00022 -0.00102
As4 -0.00033 -0.00177 0.00069
As5 -0.00455 0.00220 0.00037
As6 -0.00029 0.00169 -0.00112
As7 -0.00165 0.00030 -0.00154
As8 0.00044 0.00230 -0.00163
As9 0.00074 -0.00092 0.00199
As10 0.00089 -0.00004 -0.00096
As11 -0.00201 -0.00136 -0.00027
As12 -0.00075 -0.00064 0.00042
Rb1 -0.00016 0.00027 0.00056
Rb2 -0.00105 -0.00015 0.00041
Rb3 0.01655 -0.00068 -0.00766
Rb4 -0.00038 -0.00025 0.00066
Ag1 0.00125 -0.00030 0.00067
Ag2 -0.00065 -0.00005 0.00079
Hg1 -0.00020 -0.00026 0.00106
Hg2 -0.00147 0.00154 0.00291

Rb3 moved by -0.00301 0.01469 0.00002
S1 0.00103 0.00143 0.00116
S2 0.00033 -0.00191 -0.00041
S3 0.00171 0.00174 0.00061
S4 0.00164 0.00065 -0.00044
S5 0.00000 -0.00062 0.00092
S6 -0.00163 0.00151 -0.00190
S7 0.00024 0.00058 -0.00169
S8 -0.00059 -0.00118 0.00182
S9 -0.00156 -0.00030 -0.00170
S10 0.00083 0.00205 -0.00150
S11 -0.00480 0.00615 0.00230
S12 -0.00169 -0.00023 0.00228
S13 0.00063 0.00112 0.00055
S14 -0.00084 0.00018 -0.00207
S15 0.00151 -0.00078 0.00328
S16 -0.00106 0.00009 0.00186
S17 0.00157 0.00153 -0.00024
S18 0.00011 0.00008 0.00235
S19 -0.00033 0.00025 -0.00111
S20 0.00177 -0.00015 0.00022
S21 0.00068 -0.00058 -0.00146
S22 -0.00047 0.00065 0.00066
S23 -0.00128 0.00046 -0.00366
S24 0.00141 -0.00227 -0.00016
S25 0.00042 0.00009 0.00081
S26 0.00087 0.00928 -0.00097
S27 -0.00043 0.00102 -0.00003
S28 -0.00078 0.00078 0.00203
S29 0.00107 0.00046 -0.00007
S30 -0.00111 -0.00046 -0.00091
S31 0.00156 -0.00237 -0.00112
S32 -0.00024 0.00139 0.00107
S33 -0.00041 0.00137 -0.00304
S34 0.00001 0.00044 0.00076
S35 0.00005 0.00014 -0.00147
S36 -0.00080 -0.00051 -0.00029
K1 0.00008 0.00018 0.00063
K2 0.00073 -0.00049 -0.00083
K3 0.00092 0.00041 0.00100
K4 -0.00025 0.00173 0.00131
As1 0.00058 0.00032 0.00149
As2 -0.00017 -0.00250 -0.00070
As3 0.00007 0.00070 -0.00116
As4 0.00009 -0.00058 0.00026
As5 -0.00121 -0.00031 0.00082
As6 0.00031 0.00110 -0.00105
As7 -0.00164 0.00114 -0.00243
As8 -0.00022 0.00030 -0.00102
As9 0.00005 -0.00064 -0.00207
As10 0.00083 0.00019 -0.00092
As11 -0.00115 -0.00029 -0.00114
As12 -0.00084 -0.00010 0.00039
Rb1 -0.00002 0.00097 0.00017
Rb2 -0.00100 -0.00074 0.00056
Rb3 0.00480 -0.02223 0.00186
Rb4 -0.00039 0.00024 0.00051
Ag1 0.00123 -0.00023 0.00090
Ag2 -0.00065 0.00051 0.00063
Hg1 -0.00030 -0.00052 0.00058
Hg2 -0.00127 -0.00127 0.00175

Rb3 moved by 0.00301 -0.01469 -0.00002
S1 0.00103 0.00283 0.00306
S2 0.00036 0.00027 -0.00034
S3 -0.00002 0.00193 -0.00075
S4 0.00174 0.00153 -0.00071
S5 -0.00001 0.00006 0.00072
S6 -0.00151 0.00176 -0.00152
S7 0.00039 0.00087 -0.00168
S8 -0.00055 -0.00079 0.00200
S9 -0.00199 0.00048 -0.00192
S10 0.00080 0.00254 -0.00151
S11 0.00413 -0.00886 -0.00506
S12 -0.00161 -0.00063 0.00229
S13 0.00062 -0.00014 0.00011
S14 -0.00022 -0.00413 -0.00205
S15 0.00127 -0.00198 0.00265
S16 0.00057 0.00101 0.00062
S17 -0.00010 -0.00156 0.00378
S18 -0.00002 -0.00065 0.00230
S19 -0.00017 0.00085 -0.00131
S20 0.00155 -0.00056 0.00010
S21 -0.00126 -0.00270 -0.00029
S22 -0.00022 -0.00018 0.00056
S23 0.00163 -0.00282 -0.00115
S24 -0.00082 -0.00173 0.00132
S25 0.00044 0.00086 0.00088
S26 -0.00108 -0.01029 -0.00206
S27 -0.00077 0.00207 -0.00016
S28 -0.00028 -0.00064 0.00162
S29 0.00119 0.00168 -0.00048
S30 -0.00112 -0.00020 -0.00115
S31 0.00214 -0.00262 -0.00141
S32 -0.00034 0.00113 0.00114
S33 -0.00240 -0.00080 -0.00120
S34 -0.00001 0.00073 0.00081
S35 0.00034 0.00079 -0.00168
S36 -0.00103 0.00008 -0.00019
K1 -0.00005 -0.00076 0.00056
K2 0.00074 -0.00075 -0.00059
K3 0.00093 -0.00102 0.00036
K4 0.00054 0.00006 0.00136
As1 0.00068 -0.00170 0.00079
As2 -0.00007 -0.00312 -0.00121
As3 0.00018 -0.00023 -0.00089
As4 0.00045 -0.00316 0.00087
As5 0.00109 0.00426 -0.00022
As6 -0.00019 0.00249 -0.00072
As7 -0.00107 -0.00004 -0.00121
As8 -0.00065 0.00412 -0.00198
As9 -0.00061 -0.00107 0.00537
As10 0.00089 -0.00027 -0.00103
As11 0.00038 -0.00213 -0.00004
As12 -0.00067 -0.00126 0.00039
Rb1 0.00038 -0.00064 0.00111
Rb2 -0.00099 0.00037 0.00008
Rb3 -0.00417 0.02306 -0.00173
Rb4 -0.00036 -0.00073 0.00074
Ag1 0.00132 -0.00029 0.00036
Ag2 -0.00065 -0.00062 0.00099
Hg1 -0.00038 -0.00008 0.00118
Hg2 -0.00041 0.00335 -0.00187

Rb3 moved by -0.00086 -0.00091 0.01495
S1 0.00101 0.00189 0.00131
S2 0.00033 -0.00062 0.00055
S3 0.00103 0.00219 0.00060
S4 0.00168 0.00138 -0.00058
S5 0.00000 -0.00017 0.00085
S6 -0.00161 0.00185 -0.00235
S7 0.00029 0.00067 -0.00187
S8 -0.00066 -0.00100 0.00194
S9 -0.00190 0.00015 -0.00171
S10 0.00079 0.00277 -0.00151
S11 -0.00181 0.00197 0.00026
S12 -0.00148 -0.00065 0.00204
S13 0.00065 0.00100 -0.00203
S14 -0.00101 -0.00227 0.00133
S15 0.00145 -0.00091 0.00330
S16 -0.00063 0.00058 0.00179
S17 -0.00074 -0.00319 0.00595
S18 0.00052 -0.00019 0.00093
S19 -0.00010 0.00080 -0.00143
S20 0.00152 -0.00037 0.00004
S21 -0.00037 -0.00159 -0.00090
S22 -0.00013 0.00012 -0.00111
S23 0.00169 -0.00201 -0.00129
S24 0.00103 -0.00252 0.00010
S25 0.00043 0.00081 0.00064
S26 -0.00029 -0.00216 0.00003
S27 -0.00056 0.00178 -0.00012
S28 -0.00047 0.00051 0.00250
S29 0.00162 0.00031 0.00043
S30 -0.00116 -0.00039 -0.00189
S31 0.00128 -0.00277 -0.00089
S32 -0.00076 0.00097 0.00066
S33 -0.00413 -0.00094 0.00037
S34 -0.00006 0.00046 0.00065
S35 0.00028 0.00041 -0.00147
S36 -0.00088 -0.00016 -0.00029
K1 0.00005 -0.00016 0.00084
K2 0.00074 -0.00072 0.00004
K3 0.00100 -0.00019 0.00009
K4 -0.00010 0.00060 -0.00015
As1 0.00063 -0.00087 0.00013
As2 -0.00024 -0.00335 -0.00079
As3 0.00019 0.00017 -0.00118
As4 0.00037 -0.00144 0.00111
As5 -0.00090 0.00154 -0.00184
As6 0.00003 0.00146 0.00002
As7 -0.00113 -0.00053 0.00031
As8 -0.00020 0.00242 0.00104
As9 -0.00042 -0.00337 0.00138
As10 0.00093 0.00002 -0.00031
As11 -0.00070 0.00006 -0.00067
As12 -0.00074 -0.00122 0.00060
Rb1 0.00016 -0.00016 -0.00005
Rb2 -0.00101 0.00001 0.00096
Rb3 0.00891 0.00533 -0.01983
Rb4 -0.00038 -0.00038 0.00108
Ag1 0.00121 -0.00024 0.00093
Ag2 -0.00068 0.00015 0.00069
Hg1 -0.00049 -0.00099 0.00278
Hg2 -0.00409 0.00317 0.00598

Rb3 moved by 0.00086 0.00091 -0.01495
S1 0.00105 0.00237 0.00290
S2 0.00036 -0.00104 -0.00129
S3 0.00064 0.00149 -0.00075
S4 0.00170 0.00081 -0.00056
S5 -0.00001 -0.00039 0.00079
S6 -0.00152 0.00142 -0.00108
S7 0.00034 0.00078 -0.00150
S8 -0.00047 -0.00097 0.00188
S9 -0.00166 0.00004 -0.00190
S10 0.00084 0.00183 -0.00150
S11 0.00097 -0.00444 -0.00279
S12 -0.00182 -0.00021 0.00253
S13 0.00060 -0.00002 0.00270
S14 -0.00007 -0.00168 -0.00544
S15 0.00132 -0.00187 0.00259
S16 0.00014 0.00050 0.00068
S17 0.00214 0.00298 -0.00216
S18 -0.00043 -0.00037 0.00371
S19 -0.00040 0.00031 -0.00098
S20 0.00181 -0.00035 0.00028
S21 -0.00019 -0.00167 -0.00085
S22 -0.00056 0.00033 0.00233
S23 -0.00136 -0.00033 -0.00353
S24 -0.00045 -0.00147 0.00106
S25 0.00042 0.00015 0.00105
S26 0.00000 0.00055 -0.00294
S27 -0.00064 0.00131 -0.00006
S28 -0.00058 -0.00038 0.00112
S29 0.00065 0.00183 -0.00099
S30 -0.00107 -0.00027 -0.00018
S31 0.00241 -0.00223 -0.00164
S32 0.00018 0.00156 0.00155
S33 0.00145 0.00162 -0.00478
S34 0.00006 0.00070 0.00093
S35 0.00011 0.00051 -0.00168
S36 -0.00096 -0.00027 -0.00019
K1 -0.00002 -0.00042 0.00035
K2 0.00073 -0.00052 -0.00146
K3 0.00085 -0.00042 0.00127
K4 0.00041 0.00117 0.00282
As1 0.00062 -0.00051 0.00216
As2 0.00000 -0.00226 -0.00112
As3 0.00006 0.00030 -0.00087
As4 0.00018 -0.00230 0.00001
As5 0.00078 0.00238 0.00245
As6 0.00009 0.00213 -0.00178
As7 -0.00160 0.00161 -0.00395
As8 -0.00068 0.00202 -0.00408
As9 -0.00015 0.00167 0.00196
As10 0.00080 -0.00010 -0.00164
As11 -0.00006 -0.00247 -0.00050
As12 -0.00077 -0.00014 0.00018
Rb1 0.00020 0.00050 0.00132
Rb2 -0.00099 -0.00037 -0.00031
Rb3 -0.00792 -0.00411 0.01938
Rb4 -0.00037 -0.00010 0.00017
Ag1 0.00134 -0.00027 0.00032
Ag2 -0.00063 -0.00026 0.00093
Hg1 -0.00018 0.00039 -0.00101
Hg2 0.00231 -0.00100 -0.00592

Rb4 moved by 0.01500 -0.00004 -0.00003
S1 0.00129 0.00085 0.00230
S2 -0.00004 -0.00082 -0.00041
S3 0.00085 0.00184 0.00002
S4 0.00424 0.00007 -0.00528
S5 0.00030 -0.00023 0.00087
S6 -0.00186 0.00152 -0.00157
S7 0.00278 0.00118 0.00233
S8 -0.00026 -0.00131 0.00214
S9 -0.00239 0.00010 -0.00202
S10 0.00086 0.00230 -0.00143
S11 -0.00046 -0.00119 -0.00129
S12 -0.00166 -0.00051 0.00231
S13 0.00063 0.00053 0.00030
S14 -0.00054 -0.00195 -0.00202
S15 0.00143 -0.00145 0.00311
S16 -0.00027 0.00059 0.00133
S17 0.00074 -0.00004 0.00177
S18 0.00010 -0.00033 0.00227
S19 -0.00014 0.00068 -0.00130
S20 0.00160 -0.00035 0.00017
S21 -0.00023 -0.00153 -0.00080
S22 -0.00018 0.00028 0.00068
S23 0.00053 -0.00097 -0.00275
S24 0.00030 -0.00201 0.00058
S25 0.00623 -0.00031 0.00152
S26 -0.00011 -0.00077 -0.00153
S27 0.00089 0.00291 0.00289
S28 -0.00049 0.00012 0.00174
S29 0.00105 0.00102 -0.00027
S30 -0.00163 -0.00019 -0.00098
S31 0.00190 -0.00253 -0.00125
S32 -0.00030 0.00125 0.00107
S33 -0.00136 0.00018 -0.00196
S34 0.00149 -0.00010 -0.00100
S35 -0.00041 0.00036 -0.00152
S36 -0.00065 -0.00003 0.00009
K1 0.00203 -0.00100 0.00029
K2 0.00176 -0.00053 -0.00066
K3 0.00084 -0.00031 0.00064
K4 0.00016 0.00090 0.00134
As1 0.00162 -0.00072 0.00113
As2 -0.00038 -0.00282 -0.00113
As3 -0.00069 0.00033 -0.00125
As4 0.00012 -0.00166 0.00011
As5 -0.00004 0.00188 0.00026
As6 0.00003 0.00181 -0.00084
As7 -0.00138 0.00058 -0.00180
As8 -0.00052 0.00220 -0.00145
As9 -0.00079 -0.00122 0.00202
As10 -0.00050 0.00002 -0.00100
As11 -0.00034 -0.00116 -0.00059
As12 0.00055 -0.00109 0.00084
Rb1 0.00018 0.00019 0.00064
Rb2 -0.00101 -0.00016 0.00036
Rb3 0.00045 0.00056 -0.00011
Rb4 -0.01629 0.00082 -0.00025
Ag1 0.00172 0.00156 -0.00016
Ag2 -0.00068 -0.00002 0.00073
Hg1 -0.00023 -0.00035 0.00085
Hg2 -0.00083 0.00107 -0.00007

Rb4 moved by -0.01500 0.00004 0.00003
S1 0.00078 0.00339 0.00194
S2 0.00073 -0.00084 -0.00034
S3 0.00082 0.00186 -0.00018
S4 -0.00087 0.00215 0.00426
S5 -0.00031 -0.00033 0.00077
S6 -0.00128 0.00175 -0.00183
S7 -0.00214 0.00028 -0.00581
S8 -0.00089 -0.00067 0.00168
S9 -0.00118 0.00008 -0.00160
S10 0.00077 0.00229 -0.00157
S11 -0.00040 -0.00123 -0.00123
S12 -0.00164 -0.00035 0.00226
S13 0.00062 0.00045 0.00036
S14 -0.00054 -0.00200 -0.00208
S15 0.00134 -0.00133 0.00280
S16 -0.00022 0.00051 0.00115
S17 0.00075 0.00002 0.00170
S18 0.00000 -0.00024 0.00238
S19 -0.00036 0.00043 -0.00111
S20 0.00173 -0.00037 0.00014
S21 -0.00033 -0.00173 -0.00093
S22 -0.00051 0.00018 0.00053
S23 -0.00014 -0.00143 -0.00199
S24 0.00028 -0.00199 0.00058
S25 -0.00516 0.00117 0.00021
S26 -0.00018 -0.00084 -0.00136
S27 -0.00209 0.00022 -0.00299
S28 -0.00057 0.00001 0.00190
S29 0.00121 0.00113 -0.00029
S30 -0.00060 -0.00041 -0.00105
S31 0.00179 -0.00246 -0.00127
S32 -0.00029 0.00127 0.00114
S33 -0.00145 0.00040 -0.00228
S34 -0.00148 0.00126 0.00251
S35 0.00082 0.00056 -0.00165
S36 -0.00118 -0.00041 -0.00057
K1 -0.00200 0.00045 0.00090
K2 -0.00029 -0.00073 -0.00077
K3 0.00101 -0.00031 0.00072
K4 0.00015 0.00089 0.00133
As1 -0.00036 -0.00066 0.00117
As2 0.00015 -0.00279 -0.00079
As3 0.00094 0.00014 -0.00079
As4 0.00043 -0.00209 0.00101
As5 -0.00010 0.00204 0.00030
As6 0.00009 0.00178 -0.00093
As7 -0.00133 0.00053 -0.00183
As8 -0.00035 0.00224 -0.00157
As9 0.00022 -0.00048 0.00127
As10 0.00223 -0.00009 -0.00093
As11 -0.00042 -0.00126 -0.00059
As12 -0.00204 -0.00027 -0.00002
Rb1 0.00018 0.00015 0.00064
Rb2 -0.00099 -0.00020 0.00028
Rb3 0.00045 0.00060 -0.00010
Rb4 0.01530 -0.00134 0.00133
Ag1 0.00082 -0.00207 0.00141
Ag2 -0.00062 -0.00008 0.00089
Hg1 -0.00044 -0.00024 0.00092
Hg2 -0.00085 0.00105 -0.00005

Rb4 moved by -0.00301 0.01469 0.00002
S1 -0.00059 0.01163 -0.00023
S2 0.00033 -0.00076 -0.00062
S3 0.00095 0.00166 0.00002
S4 0.00012 0.00123 0.00215
S5 0.00001 0.00011 0.00098
S6 -0.00161 0.00125 -0.00013
S7 0.00027 0.00072 -0.00230
S8 -0.00087 -0.00022 0.00201
S9 -0.00157 0.00078 -0.00182
S10 0.00074 0.00239 -0.00147
S11 -0.00053 -0.00192 -0.00138
S12 -0.00167 -0.00078 0.00229
S13 0.00056 -0.00016 0.00033
S14 -0.00059 -0.00258 -0.00241
S15 0.00165 -0.00191 0.00315
S16 -0.00046 0.00026 0.00117
S17 0.00074 -0.00042 0.00179
S18 0.00033 -0.00068 0.00197
S19 -0.00011 0.00084 -0.00125
S20 0.00143 -0.00086 0.00026
S21 -0.00027 -0.00253 -0.00096
S22 -0.00074 -0.00017 -0.00006
S23 -0.00028 -0.00184 -0.00192
S24 0.00019 -0.00194 0.00044
S25 -0.00115 0.00233 0.00197
S26 -0.00009 -0.00116 0.00007
S27 0.00029 0.00172 0.00109
S28 -0.00073 -0.00034 0.00192
S29 0.00122 0.00132 -0.00042
S30 -0.00108 0.01148 0.00429
S31 0.00168 -0.00243 -0.00126
S32 -0.00024 0.00131 0.00115
S33 -0.00097 -0.00056 -0.00179
S34 -0.00081 0.00118 0.00173
S35 -0.00010 0.00105 -0.00174
S36 -0.00094 0.00057 -0.00030
K1 -0.00112 0.00061 0.00141
K2 0.00060 -0.00023 0.00000
K3 0.00097 -0.00063 0.00069
K4 0.00011 0.00085 0.00121
As1 0.00070 -0.00071 0.00147
As2 0.00017 -0.00254 -0.00230
As3 0.00040 -0.00097 -0.00164
As4 0.00078 0.00017 0.00390
As5 -0.00017 0.00329 0.00014
As6 0.00025 0.00196 -0.00078
As7 -0.00120 0.00110 -0.00162
As8 -0.00049 0.00318 -0.00169
As9 -0.00056 0.00378 -0.00349
As10 0.00128 -0.00211 0.00131
As11 -0.00033 -0.00153 -0.00048
As12 -0.00093 -0.00104 -0.00227
Rb1 0.00018 0.00016 0.00082
Rb2 -0.00103 0.00067 0.00012
Rb3 0.00046 0.00107 -0.00021
Rb4 0.00374 -0.03247 -0.00639
Ag1 0.00301 0.00223 -0.00189
Ag2 -0.00067 -0.00023 0.00083
Hg1 -0.00025 0.00144 0.00170
Hg2 -0.00100 0.00140 0.00040

Rb4 moved by 0.00301 -0.01469 -0.00002
S1 0.00259 -0.00673 0.00441
S2 0.00036 -0.00088 -0.00012
S3 0.00071 0.00203 -0.00017
S4 0.00328 0.00092 -0.00329
S5 -0.00002 -0.00067 0.00066
S6 -0.00152 0.00201 -0.00328
S7 0.00038 0.00074 -0.00104
S8 -0.00026 -0.00176 0.00181
S9 -0.00200 -0.00058 -0.00180
S10 0.00089 0.00221 -0.00153
S11 -0.00034 -0.00050 -0.00114
S12 -0.00163 -0.00008 0.00228
S13 0.00069 0.00113 0.00033
S14 -0.00049 -0.00137 -0.00169
S15 0.00112 -0.00086 0.00276
S16 -0.00003 0.00084 0.00131
S17 0.00075 0.00040 0.00168
S18 -0.00023 0.00011 0.00267
S19 -0.00039 0.00027 -0.00116
S20 0.00189 0.00014 0.00006
S21 -0.00029 -0.00073 -0.00077
S22 0.00004 0.00063 0.00127
S23 0.00067 -0.00057 -0.00282
S24 0.00040 -0.00206 0.00072
S25 0.00203 -0.00137 -0.00027
S26 -0.00021 -0.00045 -0.00298
S27 -0.00150 0.00136 -0.00128
S28 -0.00033 0.00047 0.00172
S29 0.00104 0.00083 -0.00013
S30 -0.00118 -0.01271 -0.00676
S31 0.00202 -0.00256 -0.00127
S32 -0.00035 0.00120 0.00105
S33 -0.00184 0.00114 -0.00245
S34 0.00081 0.00000 -0.00015
S35 0.00050 -0.00011 -0.00141
S36 -0.00090 -0.00102 -0.00018
K1 0.00113 -0.00118 -0.00021
K2 0.00088 -0.00101 -0.00143
K3 0.00088 0.00001 0.00068
K4 0.00019 0.00094 0.00146
As1 0.00056 -0.00069 0.00082
As2 -0.00040 -0.00307 0.00038
As3 -0.00014 0.00143 -0.00041
As4 -0.00024 -0.00388 -0.00276
As5 0.00003 0.00063 0.00042
As6 -0.00013 0.00164 -0.00099
As7 -0.00150 0.00000 -0.00201
As8 -0.00038 0.00125 -0.00133
As9 0.00000 -0.00561 0.00693
As10 0.00045 0.00205 -0.00327
As11 -0.00043 -0.00089 -0.00070
As12 -0.00058 -0.00031 0.00303
Rb1 0.00018 0.00016 0.00046
Rb2 -0.00097 -0.00103 0.00052
Rb3 0.00045 0.00009 0.00000
Rb4 -0.00449 0.03192 0.00795
Ag1 -0.00042 -0.00269 0.00309
Ag2 -0.00063 0.00012 0.00079
Hg1 -0.00042 -0.00201 0.00007
Hg2 -0.00068 0.00072 -0.00052

Rb4 moved by -0.00086 -0.00091 0.01495
S1 0.00120 0.00004 0.00367
S2 0.00014 -0.00138 -0.00226
S3 0.00113 0.00135 0.00034
S4 -0.00281 0.00369 0.00658
S5 0.00003 0.00039 -0.00064
S6 -0.00142 0.00229 -0.00201
S7 0.00463 0.00095 0.00364
S8 -0.00061 -0.00160 0.00340
S9 -0.00072 -0.00060 -0.00128
S10 0.00083 0.00251 -0.00163
S11 -0.00056 -0.00089 -0.00119
S12 -0.00159 -0.00030 0.00229
S13 0.00056 0.00024 0.00136
S14 -0.00056 -0.00189 -0.00252
S15 0.00112 -0.00125 0.00310
S16 -0.00035 0.00013 0.00153
S17 0.00079 0.00005 0.00131
S18 0.00009 -0.00042 0.00252
S19 -0.00039 0.00076 -0.00103
S20 0.00177 -0.00018 0.00005
S21 -0.00020 -0.00141 -0.00083
S22 -0.00063 -0.00008 0.00021
S23 0.00072 -0.00039 -0.00310
S24 0.00041 -0.00205 0.00004
S25 0.00015 0.00013 0.00301
S26 -0.00014 -0.00017 -0.00238
S27 0.00222 0.00349 0.00328
S28 -0.00030 0.00012 0.00185
S29 0.00106 0.00122 -0.00122
S30 -0.00121 0.00560 0.00274
S31 0.00179 -0.00249 -0.00128
S32 -0.00029 0.00112 0.00076
S33 -0.00210 0.00145 -0.00277
S34 -0.00211 0.00103 0.00286
S35 -0.00093 0.00000 -0.00107
S36 -0.00089 -0.00051 -0.00007
K1 -0.00020 0.00055 -0.00059
K2 0.00071 -0.00007 -0.00144
K3 0.00095 -0.00035 0.00165
K4 0.00018 0.00075 0.00206
As1 0.00058 0.00097 0.00177
As2 -0.00012 -0.00357 -0.00041
As3 0.00019 -0.00116 -0.00024
As4 -0.00024 -0.00039 -0.00110
As5 -0.00005 0.00174 0.00087
As6 0.00035 0.00165 -0.00112
As7 -0.00148 0.00036 -0.00163
As8 -0.00041 0.00156 -0.00220
As9 0.00020 -0.00614 0.00628
As10 0.00092 0.00244 0.00057
As11 -0.00036 -0.00119 0.00020
As12 -0.00030 -0.00223 -0.00069
Rb1 0.00013 0.00031 0.00122
Rb2 -0.00095 -0.00031 -0.00014
Rb3 0.00042 0.00042 0.00034
Rb4 -0.00029 -0.00566 -0.02815
Ag1 0.00034 -0.00267 0.00089
Ag2 -0.00041 -0.00038 0.00132
Hg1 -0.00013 0.00130 0.00087
Hg2 -0.00088 0.00113 0.00040

Rb4 moved by 0.00086 0.00091 -0.01495
S1 0.00085 0.00421 0.00059
S2 0.00055 -0.00027 0.00152
S3 0.00053 0.00235 -0.00049
S4 0.00601 -0.00141 -0.00742
S5 -0.00004 -0.00095 0.00228
S6 -0.00171 0.00098 -0.00142
S7 -0.00417 0.00051 -0.00732
S8 -0.00054 -0.00038 0.00038
S9 -0.00285 0.00080 -0.00231
S10 0.00079 0.00208 -0.00138
S11 -0.00031 -0.00153 -0.00134
S12 -0.00171 -0.00057 0.00228
S13 0.00069 0.00074 -0.00070
S14 -0.00052 -0.00206 -0.00157
S15 0.00164 -0.00152 0.00282
S16 -0.00014 0.00097 0.00094
S17 0.00070 -0.00007 0.00216
S18 0.00001 -0.00015 0.00213
S19 -0.00010 0.00035 -0.00139
S20 0.00155 -0.00053 0.00026
S21 -0.00037 -0.00185 -0.00091
S22 -0.00007 0.00054 0.00100
S23 -0.00032 -0.00202 -0.00164
S24 0.00018 -0.00195 0.00112
S25 0.00068 0.00082 -0.00131
S26 -0.00016 -0.00144 -0.00051
S27 -0.00334 -0.00032 -0.00332
S28 -0.00076 0.00001 0.00179
S29 0.00120 0.00093 0.00067
S30 -0.00102 -0.00641 -0.00485
S31 0.00191 -0.00251 -0.00125
S32 -0.00030 0.00140 0.00144
S33 -0.00072 -0.00086 -0.00148
S34 0.00220 0.00013 -0.00143
S35 0.00134 0.00094 -0.00208
S36 -0.00095 0.00006 -0.00042
K1 0.00023 -0.00113 0.00177
K2 0.00076 -0.00117 0.00003
K3 0.00090 -0.00027 -0.00029
K4 0.00013 0.00105 0.00061
As1 0.00068 -0.00236 0.00053
As2 -0.00012 -0.00204 -0.00151
As3 0.00007 0.00164 -0.00181
As4 0.00078 -0.00336 0.00221
As5 -0.00009 0.00217 -0.00031
As6 -0.00023 0.00195 -0.00065
As7 -0.00122 0.00074 -0.00200
As8 -0.00046 0.00288 -0.00081
As9 -0.00075 0.00429 -0.00288
As10 0.00080 -0.00258 -0.00254
As11 -0.00040 -0.00123 -0.00138
As12 -0.00121 0.00085 0.00142
Rb1 0.00023 0.00003 0.00006
Rb2 -0.00105 -0.00005 0.00079
Rb3 0.00049 0.00074 -0.00056
Rb4 -0.00025 0.00535 0.02940
Ag1 0.00223 0.00218 0.00038
Ag2 -0.00090 0.00027 0.00030
Hg1 -0.00055 -0.00189 0.00090
Hg2 -0.00080 0.00098 -0.00051

Ag1 moved by 0.01500 -0.00004 -0.00003
S1 0.06360 -0.00903 -0.03615
S2 0.00022 -0.00076 -0.00041
S3 0.00121 0.00170 0.00058
S4 0.00161 0.00111 -0.00054
S5 -0.00035 -0.00086 -0.00070
S6 0.08746 -0.01812 -0.01812
S7 0.00034 -0.00050 -0.00144
S8 -0.00216 -0.00096 0.00098
S9 -0.00176 -0.00002 -0.00180
S10 0.00097 0.00196 -0.00138
S11 -0.00062 -0.00072 -0.00115
S12 -0.00195 -0.00138 0.00237
S13 0.00062 0.00046 0.00016
S14 -0.00047 -0.00188 -0.00188
S15 0.00135 -0.00135 0.00290
S16 0.00006 0.00048 0.00064
S17 0.00096 -0.00014 0.00187
S18 0.00004 -0.00036 0.00223
S19 -0.00087 0.00051 -0.00131
S20 0.00245 0.00031 -0.00087
S21 -0.00038 -0.00168 -0.00084
S22 -0.00035 0.00013 0.00063
S23 0.00022 -0.00124 -0.00239
S24 0.00037 -0.00211 0.00053
S25 0.00042 0.00057 0.00048
S26 -0.00015 -0.00081 -0.00148
S27 -0.00058 0.00159 -0.00011
S28 -0.00051 0.00010 0.00178
S29 0.00109 0.00097 -0.00030
S30 -0.00112 -0.00046 -0.00123
S31 0.00194 -0.00258 -0.00131
S32 -0.00040 0.00118 0.00104
S33 -0.00145 0.00028 -0.00215
S34 -0.00037 -0.00090 0.00063
S35 0.00024 0.00038 -0.00158
S36 0.00003 -0.00068 -0.00087
K1 0.00340 -0.00064 0.00544
K2 0.00072 -0.00061 -0.00071
K3 0.00093 -0.00018 0.00069
K4 0.00016 0.00088 0.00133
As1 0.00060 -0.00062 0.00113
As2 0.00246 0.00211 -0.01190
As3 -0.00041 0.00281 -0.00083
As4 -0.00239 -0.00253 -0.00360
As5 -0.00023 0.00171 0.00023
As6 -0.00004 0.00205 -0.00083
As7 -0.00174 0.00115 -0.00193
As8 -0.00042 0.00218 -0.00125
As9 -0.00027 -0.00084 0.00166
As10 0.00101 0.00017 -0.00048
As11 -0.00044 -0.00100 -0.00039
As12 -0.00073 -0.00052 0.00066
Rb1 0.00014 0.00006 0.00050
Rb2 -0.00089 -0.00108 0.00060
Rb3 0.00048 0.00054 -0.00017
Rb4 0.00007 0.00158 -0.00016
Ag1 -0.15252 0.02681 0.06972
Ag2 -0.00042 -0.00017 0.00065
Hg1 -0.00035 -0.00023 0.00095
Hg2 -0.00084 0.00121 -0.00013

Ag1 moved by -0.01500 0.00004 0.00003
S1 -0.06427 0.01405 0.04314
S2 0.00047 -0.00090 -0.00032
S3 0.00046 0.00198 -0.00073
S4 0.00177 0.00107 -0.00061
S5 0.00035 0.00030 0.00241
S6 -0.08473 0.02009 0.01290
S7 0.00029 0.00198 -0.00193
S8 0.00106 -0.00100 0.00285
S9 -0.00179 0.00021 -0.00181
S10 0.00066 0.00264 -0.00164
S11 -0.00025 -0.00167 -0.00136
S12 -0.00134 0.00055 0.00218
S13 0.00063 0.00052 0.00049
S14 -0.00061 -0.00207 -0.00221
S15 0.00141 -0.00141 0.00301
S16 -0.00055 0.00063 0.00185
S17 0.00052 0.00012 0.00160
S18 0.00005 -0.00020 0.00241
S19 0.00040 0.00060 -0.00114
S20 0.00084 -0.00098 0.00115
S21 -0.00017 -0.00156 -0.00089
S22 -0.00034 0.00033 0.00059
S23 0.00018 -0.00116 -0.00235
S24 0.00022 -0.00189 0.00064
S25 0.00043 0.00039 0.00120
S26 -0.00015 -0.00080 -0.00141
S27 -0.00062 0.00150 -0.00008
S28 -0.00055 0.00004 0.00186
S29 0.00118 0.00118 -0.00025
S30 -0.00111 -0.00019 -0.00084
S31 0.00175 -0.00241 -0.00121
S32 -0.00018 0.00133 0.00116
S33 -0.00137 0.00031 -0.00210
S34 0.00037 0.00208 0.00094
S35 0.00016 0.00055 -0.00157
S36 -0.00188 0.00026 0.00041
K1 -0.00326 0.00005 -0.00410
K2 0.00075 -0.00063 -0.00071
K3 0.00092 -0.00044 0.00067
K4 0.00015 0.00091 0.00133
As1 0.00065 -0.00076 0.00115
As2 -0.00261 -0.00777 0.00995
As3 0.00065 -0.00240 -0.00126
As4 0.00289 -0.00120 0.00478
As5 0.00009 0.00219 0.00033
As6 0.00016 0.00153 -0.00094
As7 -0.00096 -0.00005 -0.00170
As8 -0.00045 0.00225 -0.00176
As9 -0.00030 -0.00089 0.00165
As10 0.00071 -0.00027 -0.00148
As11 -0.00032 -0.00143 -0.00080
As12 -0.00078 -0.00084 0.00013
Rb1 0.00023 0.00027 0.00078
Rb2 -0.00111 0.00074 0.00006
Rb3 0.00043 0.00062 -0.00005
Rb4 -0.00084 -0.00211 0.00144
Ag1 0.15178 -0.02684 -0.06963
Ag2 -0.00090 0.00007 0.00097
Hg1 -0.00033 -0.00037 0.00081
Hg2 -0.00084 0.00089 0.00001

Ag1 moved by -0.00301 0.01469 0.00002
S1 -0.02180 0.00880 0.01726
S2 0.00030 -0.00074 -0.00053
S3 0.00138 0.00173 0.00038
S4 0.00178 0.00121 -0.00064
S5 -0.00004 -0.00020 0.00069
S6 -0.03918 0.01381 0.00299
S7 -0.00009 0.00026 -0.00165
S8 -0.00099 -0.00056 0.00203
S9 -0.00171 0.00020 -0.00181
S10 -0.00016 0.00268 -0.00240
S11 -0.00077 -0.00050 -0.00056
S12 -0.00113 0.00084 0.00167
S13 0.00052 0.00017 0.00037
S14 -0.00042 -0.00205 -0.00219
S15 0.00140 -0.00146 0.00296
S16 -0.00124 -0.00059 0.00084
S17 0.00052 -0.00038 0.00189
S18 0.00002 -0.00048 0.00250
S19 0.00254 0.00005 0.00113
S20 -0.00011 0.00162 -0.00286
S21 0.00000 -0.00158 -0.00066
S22 -0.00047 0.00007 0.00053
S23 0.00020 -0.00127 -0.00235
S24 0.00035 -0.00211 0.00045
S25 0.00068 0.00033 0.00147
S26 -0.00015 -0.00084 -0.00154
S27 -0.00057 0.00152 -0.00007
S28 -0.00053 -0.00002 0.00181
S29 0.00118 0.00101 -0.00039
S30 -0.00118 -0.00066 -0.00091
S31 0.00182 -0.00255 -0.00132
S32 -0.00030 0.00116 0.00105
S33 -0.00140 0.00021 -0.00212
S34 -0.00019 -0.00035 0.00073
S35 0.00013 0.00062 -0.00156
S36 -0.00163 0.00015 0.00006
K1 -0.00097 -0.00086 -0.00045
K2 0.00066 -0.00039 -0.00084
K3 0.00095 -0.00026 0.00084
K4 0.00016 0.00095 0.00139
As1 0.00061 -0.00073 0.00132
As2 0.00349 -0.00551 0.00176
As3 0.00104 0.00007 -0.00093
As4 0.00017 0.00064 0.00263
As5 -0.00051 0.00216 0.00039
As6 0.00011 0.00185 -0.00106
As7 -0.00027 0.00076 -0.00153
As8 -0.00044 0.00233 -0.00149
As9 -0.00029 -0.00078 0.00169
As10 0.00198 0.00069 -0.00107
As11 -0.00048 -0.00109 -0.00044
As12 -0.00072 -0.00075 -0.00013
Rb1 0.00010 0.00008 0.00071
Rb2 -0.00210 0.00245 0.00070
Rb3 0.00048 0.00063 -0.00008
Rb4 0.00129 0.00218 -0.00130
Ag1 0.05786 -0.02578 -0.02110
Ag2 -0.00061 -0.00012 0.00084
Hg1 -0.00033 0.00016 0.00084
Hg2 -0.00094 0.00126 0.00006

Ag1 moved by 0.00301 -0.01469 -0.00002
S1 0.02369 -0.00480 -0.01262
S2 0.00039 -0.00092 -0.00022
S3 0.00029 0.00194 -0.00052
S4 0.00160 0.00097 -0.00050
S5 0.00003 -0.00037 0.00094
S6 0.03681 -0.01020 -0.00658
S7 0.00074 0.00121 -0.00171
S8 -0.00014 -0.00142 0.00176
S9 -0.00185 -0.00002 -0.00180
S10 0.00178 0.00192 -0.00059
S11 -0.00009 -0.00189 -0.00195
S12 -0.00217 -0.00170 0.00290
S13 0.00073 0.00081 0.00029
S14 -0.00065 -0.00190 -0.00189
S15 0.00136 -0.00131 0.00295
S16 0.00074 0.00170 0.00163
S17 0.00096 0.00035 0.00158
S18 0.00007 -0.00009 0.00215
S19 -0.00294 0.00103 -0.00354
S20 0.00339 -0.00228 0.00313
S21 -0.00055 -0.00167 -0.00106
S22 -0.00021 0.00039 0.00069
S23 0.00020 -0.00113 -0.00239
S24 0.00024 -0.00189 0.00071
S25 0.00017 0.00064 0.00020
S26 -0.00014 -0.00077 -0.00137
S27 -0.00063 0.00157 -0.00012
S28 -0.00053 0.00015 0.00183
S29 0.00109 0.00113 -0.00016
S30 -0.00105 0.00001 -0.00116
S31 0.00188 -0.00244 -0.00120
S32 -0.00029 0.00135 0.00115
S33 -0.00142 0.00038 -0.00212
S34 0.00020 0.00154 0.00085
S35 0.00026 0.00030 -0.00159
S36 -0.00018 -0.00061 -0.00057
K1 0.00100 0.00030 0.00163
K2 0.00081 -0.00086 -0.00058
K3 0.00090 -0.00035 0.00053
K4 0.00015 0.00084 0.00127
As1 0.00065 -0.00065 0.00096
As2 -0.00377 -0.00020 -0.00359
As3 -0.00081 0.00041 -0.00111
As4 0.00027 -0.00442 -0.00155
As5 0.00037 0.00174 0.00017
As6 0.00000 0.00174 -0.00071
As7 -0.00243 0.00034 -0.00209
As8 -0.00043 0.00210 -0.00152
As9 -0.00028 -0.00094 0.00162
As10 -0.00028 -0.00078 -0.00088
As11 -0.00027 -0.00133 -0.00074
As12 -0.00080 -0.00060 0.00093
Rb1 0.00026 0.00025 0.00057
Rb2 0.00006 -0.00273 -0.00004
Rb3 0.00042 0.00053 -0.00014
Rb4 -0.00209 -0.00273 0.00260
Ag1 -0.05569 0.02523 0.02207
Ag2 -0.00069 0.00002 0.00078
Hg1 -0.00035 -0.00076 0.00092
Hg2 -0.00075 0.00086 -0.00018

Ag1 moved by -0.00086 -0.00091 0.01495
S1 -0.03772 0.00994 0.02736
S2 0.00012 -0.00060 -0.00133
S3 0.00084 0.00168 0.00012
S4 0.00172 0.00121 -0.00072
S5 -0.00072 -0.00125 -0.00137
S6 -0.03490 0.00505 0.01073
S7 0.00061 -0.00019 -0.00136
S8 -0.00174 -0.00129 0.00055
S9 -0.00165 0.00007 -0.00187
S10 0.00156 0.00278 -0.00063
S11 -0.00053 -0.00205 -0.00162
S12 -0.00206 -0.00131 0.00285
S13 0.00057 0.00008 0.00088
S14 -0.00078 -0.00247 -0.00281
S15 0.00143 -0.00162 0.00309
S16 -0.00004 0.00017 0.00037
S17 0.00073 0.00016 0.00147
S18 0.00001 -0.00037 0.00268
S19 -0.00171 -0.00139 -0.00285
S20 0.00246 -0.00260 0.00338
S21 -0.00061 -0.00219 -0.00087
S22 -0.00043 0.00010 0.00068
S23 0.00015 -0.00116 -0.00234
S24 0.00046 -0.00225 0.00022
S25 0.00022 0.00091 0.00083
S26 -0.00015 -0.00083 -0.00178
S27 -0.00070 0.00168 -0.00031
S28 -0.00057 -0.00013 0.00189
S29 0.00103 0.00093 -0.00068
S30 -0.00115 -0.00074 -0.00046
S31 0.00191 -0.00251 -0.00127
S32 -0.00046 0.00098 0.00078
S33 -0.00133 0.00028 -0.00209
S34 -0.00033 0.00036 0.00110
S35 0.00009 0.00056 -0.00168
S36 0.00016 -0.00115 -0.00095
K1 0.00322 -0.00118 0.00396
K2 0.00071 -0.00043 -0.00108
K3 0.00092 -0.00012 0.00119
K4 0.00015 0.00106 0.00163
As1 0.00066 -0.00051 0.00191
As2 -0.00697 -0.00085 0.00021
As3 0.00168 0.00427 0.00292
As4 -0.00016 -0.00012 0.00883
As5 0.00010 0.00299 0.00049
As6 0.00012 0.00186 -0.00104
As7 -0.00166 0.00020 -0.00181
As8 -0.00048 0.00255 -0.00204
As9 -0.00027 -0.00083 0.00192
As10 0.00103 0.00097 -0.00106
As11 -0.00046 -0.00077 0.00010
As12 -0.00069 -0.00057 0.00024
Rb1 0.00016 -0.00019 0.00121
Rb2 -0.00087 0.00067 -0.00065
Rb3 0.00041 0.00085 0.00021
Rb4 -0.00132 -0.00324 0.00085
Ag1 0.07840 -0.00847 -0.05151
Ag2 -0.00019 -0.00035 0.00106
Hg1 -0.00024 0.00016 0.00050
Hg2 -0.00074 0.00121 -0.00003

Ag1 moved by 0.00086 0.00091 -0.01495
S1 0.03789 -0.00521 -0.02189
S2 0.00057 -0.00106 0.00059
S3 0.00085 0.00199 -0.00023
S4 0.00166 0.00097 -0.00042
S5 0.00073 0.00071 0.00304
S6 0.03218 -0.00192 -0.01359
S7 0.00002 0.00166 -0.00202
S8 0.00061 -0.00069 0.00328
S9 -0.00191 0.00011 -0.00174
S10 0.00007 0.00183 -0.00238
S11 -0.00035 -0.00032 -0.00088
S12 -0.00123 0.00045 0.00171
S13 0.00068 0.00090 -0.00022
S14 -0.00030 -0.00147 -0.00127
S15 0.00133 -0.00115 0.00282
S16 -0.00044 0.00095 0.00209
S17 0.00076 -0.00018 0.00200
S18 0.00008 -0.00020 0.00196
S19 0.00130 0.00263 0.00038
S20 0.00085 0.00195 -0.00312
S21 0.00005 -0.00105 -0.00085
S22 -0.00025 0.00037 0.00054
S23 0.00025 -0.00125 -0.00240
S24 0.00013 -0.00175 0.00094
S25 0.00063 0.00006 0.00084
S26 -0.00014 -0.00078 -0.00112
S27 -0.00050 0.00141 0.00012
S28 -0.00049 0.00026 0.00175
S29 0.00123 0.00122 0.00013
S30 -0.00108 0.00009 -0.00161
S31 0.00179 -0.00248 -0.00126
S32 -0.00012 0.00154 0.00142
S33 -0.00149 0.00031 -0.00216
S34 0.00035 0.00081 0.00048
S35 0.00030 0.00036 -0.00147
S36 -0.00202 0.00070 0.00046
K1 -0.00308 0.00060 -0.00268
K2 0.00076 -0.00081 -0.00034
K3 0.00093 -0.00050 0.00017
K4 0.00015 0.00073 0.00104
As1 0.00059 -0.00087 0.00037
As2 0.00676 -0.00476 -0.00206
As3 -0.00150 -0.00392 -0.00513
As4 0.00050 -0.00362 -0.00771
As5 -0.00024 0.00091 0.00008
As6 -0.00001 0.00174 -0.00073
As7 -0.00105 0.00090 -0.00182
As8 -0.00039 0.00188 -0.00096
As9 -0.00030 -0.00090 0.00139
As10 0.00070 -0.00106 -0.00089
As11 -0.00030 -0.00166 -0.00128
As12 -0.00082 -0.00079 0.00055
Rb1 0.00020 0.00053 0.00006
Rb2 -0.00113 -0.00103 0.00130
Rb3 0.00050 0.00031 -0.00043
Rb4 0.00054 0.00271 0.00041
Ag1 -0.07430 0.00749 0.05100
Ag2 -0.00112 0.00024 0.00055
Hg1 -0.00044 -0.00077 0.00126
Hg2 -0.00094 0.00090 -0.00009

Ag2 moved by 0.01500 -0.00004 -0.00003
S1 0.00096 0.00209 0.00170
S2 -0.00009 -0.00355 -0.00524
S3 0.00083 0.00194 -0.00016
S4 0.00170 0.00045 -0.00108
S5 0.02908 0.01247 0.00520
S6 -0.00178 0.00177 -0.00162
S7 0.00054 -0.00010 0.00058
S8 0.00032 -0.00004 0.00036
S9 -0.00065 0.00004 -0.00084
S10 0.00113 0.00218 -0.00131
S11 -0.00031 -0.00123 -0.00134
S12 -0.00171 0.00023 0.00244
S13 0.00064 0.00051 0.00015
S14 -0.00053 -0.00205 -0.00193
S15 0.00140 -0.00143 0.00290
S16 -0.00030 0.00060 0.00118
S17 0.00074 -0.00022 0.00210
S18 -0.00004 -0.00038 0.00230
S19 -0.00058 0.00048 -0.00083
S20 0.00161 -0.00006 -0.00006
S21 -0.00029 -0.00168 -0.00088
S22 -0.00023 0.00012 0.00080
S23 0.00021 -0.00124 -0.00239
S24 0.00090 -0.00264 0.00082
S25 0.00050 0.00047 0.00046
S26 -0.00020 -0.00087 -0.00161
S27 -0.00058 0.00141 -0.00004
S28 -0.00055 0.00005 0.00181
S29 0.01532 0.02406 0.00798
S30 -0.00096 -0.00023 -0.00121
S31 0.00200 -0.00257 -0.00140
S32 -0.00052 0.00145 0.00129
S33 -0.00139 0.00025 -0.00213
S34 -0.00029 0.00122 0.00086
S35 -0.00054 0.00007 -0.00125
S36 -0.00069 -0.00023 -0.00059
K1 -0.00001 -0.00032 0.00088
K2 0.00078 -0.00068 -0.00058
K3 0.00457 -0.00349 -0.00102
K4 0.00016 0.00116 0.00156
As1 0.00029 0.00167 0.00284
As2 -0.00036 -0.00330 -0.00084
As3 0.00024 -0.00476 0.00815
As4 0.00041 -0.00186 0.00088
As5 -0.00009 0.00194 0.00013
As6 -0.00002 0.00203 -0.00089
As7 -0.00131 0.00053 -0.00248
As8 -0.00044 0.00229 -0.00136
As9 -0.00032 -0.00075 0.00180
As10 0.00049 -0.00043 -0.00099
As11 -0.00042 0.00165 -0.00342
As12 -0.00094 -0.00040 0.00063
Rb1 0.00037 0.00058 -0.00004
Rb2 -0.00099 -0.00013 0.00047
Rb3 0.00045 0.00058 -0.00013
Rb4 -0.00041 -0.00027 0.00086
Ag1 0.00152 -0.00017 0.00111
Ag2 -0.04848 -0.03039 -0.01526
Hg1 -0.00039 -0.00032 0.00096
Hg2 -0.00074 0.00151 -0.00031

Ag2 moved by -0.01500 0.00004 0.00003
S1 0.00110 0.00217 0.00253
S2 0.00077 0.00176 0.00461
S3 0.00083 0.00175 0.00001
S4 0.00167 0.00173 -0.00005
S5 -0.02685 -0.01222 -0.00254
S6 -0.00136 0.00149 -0.00181
S7 0.00007 0.00156 -0.00397
S8 -0.00142 -0.00197 0.00352
S9 -0.00289 0.00017 -0.00278
S10 0.00049 0.00242 -0.00169
S11 -0.00056 -0.00119 -0.00119
S12 -0.00158 -0.00110 0.00213
S13 0.00062 0.00047 0.00051
S14 -0.00055 -0.00190 -0.00216
S15 0.00137 -0.00135 0.00302
S16 -0.00019 0.00049 0.00130
S17 0.00075 0.00020 0.00137
S18 0.00013 -0.00019 0.00235
S19 0.00009 0.00062 -0.00159
S20 0.00172 -0.00066 0.00038
S21 -0.00028 -0.00158 -0.00085
S22 -0.00045 0.00034 0.00042
S23 0.00019 -0.00116 -0.00235
S24 -0.00032 -0.00136 0.00033
S25 0.00036 0.00050 0.00123
S26 -0.00010 -0.00073 -0.00130
S27 -0.00063 0.00168 -0.00016
S28 -0.00051 0.00008 0.00183
S29 -0.01310 -0.02266 -0.00879
S30 -0.00127 -0.00043 -0.00086
S31 0.00170 -0.00242 -0.00113
S32 -0.00007 0.00105 0.00092
S33 -0.00143 0.00034 -0.00212
S34 0.00029 -0.00008 0.00072
S35 0.00096 0.00087 -0.00190
S36 -0.00115 -0.00019 0.00012
K1 0.00003 -0.00026 0.00031
K2 0.00069 -0.00056 -0.00085
K3 -0.00262 0.00277 0.00235
K4 0.00014 0.00064 0.00111
As1 0.00096 -0.00308 -0.00054
As2 0.00013 -0.00232 -0.00107
As3 0.00006 0.00522 -0.01019
As4 0.00013 -0.00189 0.00025
As5 -0.00004 0.00197 0.00043
As6 0.00014 0.00157 -0.00088
As7 -0.00140 0.00057 -0.00115
As8 -0.00043 0.00214 -0.00165
As9 -0.00026 -0.00098 0.00151
As10 0.00124 0.00036 -0.00097
As11 -0.00034 -0.00407 0.00227
As12 -0.00057 -0.00096 0.00014
Rb1 -0.00001 -0.00025 0.00133
Rb2 -0.00101 -0.00023 0.00017
Rb3 0.00045 0.00058 -0.00008
Rb4 -0.00034 -0.00022 0.00038
Ag1 0.00103 -0.00035 0.00013
Ag2 0.04485 0.03054 0.01595
Hg1 -0.00028 -0.00028 0.00080
Hg2 -0.00094 0.00060 0.00019

Ag2 moved by -0.00301 0.01469 0.00002
S1 0.00106 0.00213 0.00246
S2 -0.00578 0.02695 -0.00741
S3 0.00077 0.00156 0.00001
S4 0.00169 0.00213 -0.00042
S5 0.01023 0.00040 0.00645
S6 -0.00141 0.00170 -0.00198
S7 0.00053 0.00233 -0.00486
S8 -0.00145 -0.00025 0.00158
S9 -0.00304 0.00084 -0.00191
S10 0.00078 0.00223 -0.00177
S11 -0.00062 -0.00134 -0.00114
S12 -0.00139 -0.00038 0.00255
S13 0.00061 0.00029 0.00062
S14 -0.00056 -0.00247 -0.00254
S15 0.00128 -0.00162 0.00288
S16 -0.00014 0.00029 0.00134
S17 0.00082 -0.00098 0.00187
S18 -0.00017 -0.00071 0.00298
S19 -0.00015 0.00046 -0.00150
S20 0.00187 -0.00065 0.00018
S21 -0.00019 -0.00170 -0.00076
S22 -0.00011 -0.00022 0.00102
S23 0.00023 -0.00111 -0.00248
S24 0.00068 -0.00321 0.00040
S25 0.00040 0.00086 0.00146
S26 -0.00020 -0.00073 -0.00247
S27 -0.00036 0.00259 0.00020
S28 -0.00049 -0.00010 0.00179
S29 0.02221 0.02731 0.01459
S30 -0.00117 -0.00016 -0.00060
S31 0.00222 -0.00358 -0.00162
S32 -0.00125 0.00033 0.00146
S33 -0.00141 0.00034 -0.00219
S34 -0.00017 0.00049 0.00103
S35 0.00105 0.00069 -0.00177
S36 -0.00085 0.00024 -0.00014
K1 0.00004 -0.00023 0.00015
K2 0.00068 -0.00076 -0.00104
K3 -0.00166 0.00081 0.00206
K4 0.00001 0.00158 0.00230
As1 -0.00005 -0.00490 -0.00693
As2 -0.00004 -0.00298 -0.00084
As3 0.00052 -0.00023 -0.00115
As4 0.00015 -0.00177 0.00024
As5 -0.00006 0.00241 0.00090
As6 -0.00050 0.00267 -0.00111
As7 -0.00164 0.00110 -0.00208
As8 -0.00046 0.00238 -0.00178
As9 -0.00030 -0.00101 0.00242
As10 0.00116 -0.00023 -0.00130
As11 -0.00151 0.00618 -0.00457
As12 -0.00071 -0.00184 0.00030
Rb1 0.00013 0.00051 0.00101
Rb2 -0.00100 0.00004 0.00020
Rb3 0.00046 0.00115 0.00013
Rb4 -0.00034 -0.00041 0.00026
Ag1 0.00111 -0.00037 0.00023
Ag2 -0.02042 -0.06155 0.00123
Hg1 -0.00035 -0.00002 0.00047
Hg2 -0.00074 0.00251 -0.00043

Ag2 moved by 0.00301 -0.01469 -0.00002
S1 0.00100 0.00214 0.00175
S2 0.00609 -0.02684 0.00550
S3 0.00089 0.00214 -0.00016
S4 0.00170 0.00005 -0.00072
S5 -0.01051 -0.00127 -0.00492
S6 -0.00173 0.00157 -0.00146
S7 0.00010 -0.00084 0.00149
S8 0.00037 -0.00176 0.00239
S9 -0.00049 -0.00068 -0.00172
S10 0.00084 0.00236 -0.00124
S11 -0.00024 -0.00108 -0.00139
S12 -0.00190 -0.00046 0.00204
S13 0.00065 0.00069 0.00004
S14 -0.00052 -0.00148 -0.00155
S15 0.00149 -0.00116 0.00303
S16 -0.00035 0.00081 0.00113
S17 0.00066 0.00095 0.00160
S18 0.00026 0.00014 0.00167
S19 -0.00035 0.00063 -0.00092
S20 0.00146 -0.00007 0.00013
S21 -0.00038 -0.00156 -0.00098
S22 -0.00058 0.00068 0.00020
S23 0.00017 -0.00129 -0.00226
S24 -0.00008 -0.00080 0.00077
S25 0.00046 0.00010 0.00021
S26 -0.00009 -0.00088 -0.00044
S27 -0.00085 0.00049 -0.00039
S28 -0.00056 0.00023 0.00185
S29 -0.02120 -0.02685 -0.01580
S30 -0.00107 -0.00048 -0.00148
S31 0.00147 -0.00143 -0.00090
S32 0.00066 0.00216 0.00077
S33 -0.00140 0.00025 -0.00205
S34 0.00016 0.00067 0.00055
S35 -0.00067 0.00023 -0.00138
S36 -0.00100 -0.00066 -0.00035
K1 -0.00001 -0.00035 0.00105
K2 0.00079 -0.00048 -0.00037
K3 0.00362 -0.00149 -0.00074
K4 0.00030 0.00022 0.00037
As1 0.00128 0.00357 0.00922
As2 -0.00020 -0.00263 -0.00106
As3 -0.00025 0.00068 -0.00083
As4 0.00041 -0.00198 0.00090
As5 -0.00007 0.00150 -0.00034
As6 0.00060 0.00093 -0.00066
As7 -0.00106 0.00001 -0.00156
As8 -0.00041 0.00206 -0.00123
As9 -0.00027 -0.00071 0.00090
As10 0.00059 0.00013 -0.00066
As11 0.00066 -0.00867 0.00328
As12 -0.00080 0.00049 0.00049
Rb1 0.00024 -0.00018 0.00025
Rb2 -0.00100 -0.00040 0.00045
Rb3 0.00045 0.00002 -0.00035
Rb4 -0.00041 -0.00008 0.00100
Ag1 0.00144 -0.00014 0.00103
Ag2 0.02092 0.06183 0.00222
Hg1 -0.00033 -0.00059 0.00129
Hg2 -0.00094 -0.00040 0.00031

Ag2 moved by -0.00086 -0.00091 0.01495
S1 0.00110 0.00216 0.00145
S2 0.00010 -0.01262 0.00310
S3 0.00081 0.00204 -0.00014
S4 0.00114 0.00175 0.00191
S5 0.00530 0.00258 0.00514
S6 -0.00142 0.00145 -0.00315
S7 -0.00027 -0.00334 0.00506
S8 0.00052 0.00077 -0.00210
S9 -0.00118 -0.00153 -0.00288
S10 0.00055 0.00181 -0.00186
S11 -0.00030 -0.00119 -0.00134
S12 -0.00176 -0.00034 0.00233
S13 0.00064 0.00053 -0.00006
S14 -0.00053 -0.00181 -0.00171
S15 0.00143 -0.00136 0.00289
S16 -0.00031 0.00076 0.00106
S17 0.00070 -0.00003 0.00230
S18 0.00005 -0.00045 0.00226
S19 0.00015 -0.00020 -0.00206
S20 0.00148 -0.00037 0.00014
S21 -0.00049 -0.00151 -0.00099
S22 -0.00032 0.00027 0.00070
S23 0.00019 -0.00134 -0.00233
S24 -0.00008 -0.00160 0.00086
S25 0.00043 0.00030 -0.00012
S26 -0.00005 -0.00102 -0.00135
S27 -0.00079 0.00103 -0.00028
S28 -0.00054 0.00008 0.00176
S29 0.00704 0.01069 0.00730
S30 -0.00094 -0.00021 -0.00146
S31 0.00192 -0.00309 -0.00126
S32 0.00006 0.00136 0.00215
S33 -0.00140 0.00016 -0.00211
S34 0.00025 0.00105 0.00087
S35 -0.00007 0.00091 -0.00142
S36 -0.00117 -0.00020 -0.00058
K1 0.00000 -0.00048 0.00119
K2 0.00083 -0.00054 -0.00041
K3 -0.00043 0.00025 -0.00035
K4 0.00021 0.00098 0.00106
As1 0.00138 -0.00168 0.00988
As2 -0.00029 -0.00163 0.00096
As3 0.00364 0.00057 0.00430
As4 0.00045 -0.00201 0.00127
As5 0.00000 0.00176 -0.00019
As6 -0.00021 0.00202 -0.00088
As7 -0.00131 0.00113 -0.00241
As8 -0.00044 0.00229 -0.00113
As9 -0.00031 -0.00057 0.00161
As10 0.00027 -0.00037 -0.00095
As11 -0.00291 -0.00163 -0.00392
As12 -0.00057 -0.00004 0.00082
Rb1 0.00042 0.00027 -0.00030
Rb2 -0.00102 -0.00011 0.00073
Rb3 0.00048 0.00037 -0.00025
Rb4 -0.00046 -0.00023 0.00114
Ag1 0.00111 -0.00026 0.00086
Ag2 -0.01191 0.00199 -0.02815
Hg1 -0.00034 -0.00038 0.00111
Hg2 -0.00083 0.00086 -0.00008

Ag2 moved by 0.00086 0.00091 -0.01495
S1 0.00095 0.00211 0.00278
S2 0.00055 0.01151 -0.00401
S3 0.00085 0.00165 -0.00001
S4 0.00226 0.00038 -0.00316
S5 -0.00505 -0.00312 -0.00345
S6 -0.00170 0.00181 -0.00030
S7 0.00089 0.00467 -0.00828
S8 -0.00158 -0.00275 0.00596
S9 -0.00236 0.00175 -0.00074
S10 0.00107 0.00279 -0.00115
S11 -0.00056 -0.00123 -0.00118
S12 -0.00153 -0.00053 0.00224
S13 0.00061 0.00045 0.00072
S14 -0.00055 -0.00214 -0.00238
S15 0.00133 -0.00141 0.00302
S16 -0.00018 0.00034 0.00141
S17 0.00078 0.00001 0.00117
S18 0.00004 -0.00012 0.00239
S19 -0.00064 0.00130 -0.00037
S20 0.00185 -0.00034 0.00017
S21 -0.00007 -0.00175 -0.00074
S22 -0.00037 0.00019 0.00051
S23 0.00020 -0.00107 -0.00241
S24 0.00067 -0.00240 0.00030
S25 0.00042 0.00066 0.00181
S26 -0.00024 -0.00058 -0.00155
S27 -0.00041 0.00207 0.00009
S28 -0.00052 0.00005 0.00188
S29 -0.00474 -0.00860 -0.00770
S30 -0.00128 -0.00046 -0.00061
S31 0.00178 -0.00190 -0.00127
S32 -0.00065 0.00116 0.00006
S33 -0.00141 0.00043 -0.00213
S34 -0.00024 0.00011 0.00071
S35 0.00045 -0.00001 -0.00175
S36 -0.00068 -0.00022 0.00010
K1 0.00003 -0.00010 0.00001
K2 0.00064 -0.00070 -0.00101
K3 0.00229 -0.00087 0.00172
K4 0.00010 0.00082 0.00161
As1 -0.00015 0.00040 -0.00772
As2 0.00004 -0.00395 -0.00285
As3 -0.00330 -0.00007 -0.00637
As4 0.00010 -0.00174 -0.00013
As5 -0.00013 0.00216 0.00075
As6 0.00033 0.00157 -0.00089
As7 -0.00139 -0.00002 -0.00122
As8 -0.00043 0.00215 -0.00188
As9 -0.00027 -0.00115 0.00170
As10 0.00144 0.00029 -0.00100
As11 0.00215 -0.00080 0.00271
As12 -0.00094 -0.00132 -0.00004
Rb1 -0.00006 0.00005 0.00158
Rb2 -0.00098 -0.00025 -0.00008
Rb3 0.00043 0.00079 0.00004
Rb4 -0.00030 -0.00026 0.00011
Ag1 0.00144 -0.00026 0.00039
Ag2 0.01022 -0.00258 0.02981
Hg1 -0.00034 -0.00022 0.00065
Hg2 -0.00085 0.00126 -0.00003

Hg1 moved by 0.01500 -0.00004 -0.00003
S1 0.00109 0.00212 0.00176
S2 0.00035 -0.00091 -0.00024
S3 0.00088 0.00192 -0.00008
S4 0.00170 0.00113 -0.00058
S5 -0.00010 -0.00027 0.00092
S6 -0.00153 0.00159 -0.00205
S7 0.00024 0.00047 -0.00128
S8 -0.00044 -0.00145 0.00181
S9 -0.00180 0.00010 -0.00181
S10 0.00101 0.00230 -0.00119
S11 -0.00031 -0.00136 -0.00114
S12 -0.00150 -0.00024 0.00222
S13 -0.00034 0.00364 0.00204
S14 -0.00054 -0.00195 -0.00182
S15 0.00130 -0.00012 0.00269
S16 -0.00033 0.00054 0.00122
S17 0.00141 -0.00082 0.00196
S18 0.01962 -0.00434 0.01571
S19 -0.00037 0.00012 -0.00136
S20 0.00263 0.00015 0.00111
S21 -0.00036 -0.00170 -0.00082
S22 0.00109 -0.01684 0.01185
S23 0.00015 -0.00095 -0.00216
S24 0.00038 -0.00096 -0.00012
S25 0.00046 0.00056 0.00060
S26 0.00015 -0.00074 -0.00124
S27 -0.00059 0.00160 -0.00014
S28 0.00003 -0.00023 0.00274
S29 0.00073 0.00098 -0.00052
S30 -0.00300 0.00286 0.00005
S31 -0.00152 -0.00123 -0.00343
S32 -0.00084 -0.00071 0.00352
S33 -0.00067 0.00096 -0.00213
S34 0.00022 0.00079 0.00057
S35 0.00022 0.00045 -0.00160
S36 -0.00084 0.00006 -0.00035
K1 0.00002 -0.00009 0.00062
K2 0.00336 -0.00053 -0.00059
K3 0.00082 -0.00035 0.00053
K4 0.00038 0.00090 0.00113
As1 0.00062 -0.00073 0.00100
As2 -0.00038 -0.00294 -0.00067
As3 0.00047 0.00029 -0.00096
As4 0.00031 -0.00173 0.00098
As5 -0.00009 0.00189 0.00014
As6 0.01680 0.01277 -0.01794
As7 -0.00444 0.00014 -0.00454
As8 -0.00179 -0.00073 -0.00537
As9 -0.00100 -0.00126 0.00164
As10 0.00011 0.00022 -0.00210
As11 0.00116 -0.00154 0.00011
As12 -0.00071 -0.00085 0.00062
Rb1 0.00020 0.00019 0.00040
Rb2 -0.00051 -0.00130 0.00165
Rb3 0.00032 0.00059 -0.00027
Rb4 -0.00027 -0.00015 0.00084
Ag1 0.00127 -0.00025 0.00073
Ag2 -0.00071 -0.00008 0.00080
Hg1 -0.03071 0.00673 -0.00822
Hg2 -0.00378 0.00131 0.00273

Hg1 moved by -0.01500 0.00004 0.00003
S1 0.00097 0.00215 0.00246
S2 0.00034 -0.00074 -0.00051
S3 0.00078 0.00178 -0.00007
S4 0.00168 0.00105 -0.00056
S5 0.00009 -0.00029 0.00071
S6 -0.00161 0.00168 -0.00138
S7 0.00040 0.00098 -0.00210
S8 -0.00070 -0.00051 0.00201
S9 -0.00176 0.00009 -0.00180
S10 0.00062 0.00229 -0.00181
S11 -0.00055 -0.00106 -0.00138
S12 -0.00180 -0.00062 0.00233
S13 0.00167 -0.00218 -0.00152
S14 -0.00054 -0.00199 -0.00226
S15 0.00147 -0.00266 0.00322
S16 -0.00016 0.00056 0.00126
S17 0.00007 0.00081 0.00150
S18 -0.01744 0.00337 -0.01131
S19 -0.00012 0.00099 -0.00105
S20 0.00069 -0.00087 -0.00081
S21 -0.00021 -0.00156 -0.00092
S22 -0.00229 0.01768 -0.01126
S23 0.00024 -0.00146 -0.00258
S24 0.00020 -0.00306 0.00130
S25 0.00040 0.00040 0.00109
S26 -0.00044 -0.00087 -0.00165
S27 -0.00061 0.00148 -0.00005
S28 -0.00107 0.00037 0.00091
S29 0.00154 0.00116 -0.00004
S30 0.00063 -0.00361 -0.00212
S31 0.00518 -0.00375 0.00089
S32 0.00025 0.00320 -0.00131
S33 -0.00215 -0.00037 -0.00212
S34 -0.00023 0.00036 0.00100
S35 0.00017 0.00048 -0.00155
S36 -0.00098 -0.00049 -0.00014
K1 0.00001 -0.00049 0.00057
K2 -0.00191 -0.00065 -0.00081
K3 0.00103 -0.00027 0.00083
K4 -0.00007 0.00090 0.00153
As1 0.00063 -0.00066 0.00128
As2 0.00014 -0.00268 -0.00124
As3 -0.00022 0.00017 -0.00109
As4 0.00024 -0.00202 0.00015
As5 -0.00004 0.00202 0.00042
As6 -0.01665 -0.00913 0.01604
As7 0.00175 0.00097 0.00094
As8 0.00091 0.00514 0.00235
As9 0.00044 -0.00046 0.00166
As10 0.00162 -0.00036 0.00024
As11 -0.00192 -0.00085 -0.00128
As12 -0.00080 -0.00051 0.00015
Rb1 0.00016 0.00014 0.00088
Rb2 -0.00148 0.00092 -0.00099
Rb3 0.00059 0.00057 0.00005
Rb4 -0.00048 -0.00035 0.00040
Ag1 0.00129 -0.00026 0.00053
Ag2 -0.00059 -0.00003 0.00082
Hg1 0.02849 -0.00767 0.01107
Hg2 0.00215 0.00079 -0.00291

Hg1 moved by -0.00301 0.01469 0.00002
S1 0.00102 0.00126 0.00150
S2 0.00048 -0.00126 -0.00005
S3 0.00083 0.00192 0.00004
S4 0.00176 0.00115 -0.00073
S5 0.00005 -0.00194 0.00185
S6 -0.00161 0.00031 -0.00140
S7 0.00019 -0.00021 -0.00025
S8 0.00027 -0.00269 0.00075
S9 -0.00191 -0.00020 -0.00198
S10 0.00041 0.00145 -0.00201
S11 -0.00028 -0.00160 -0.00115
S12 -0.00157 -0.00156 0.00093
S13 0.01060 0.04742 -0.02220
S14 -0.00060 -0.00184 -0.00159
S15 0.00094 -0.00078 0.00306
S16 -0.00066 0.00030 0.00154
S17 0.00029 0.00054 -0.00024
S18 -0.00990 0.00020 -0.00387
S19 0.00053 -0.00066 -0.00199
S20 0.00031 -0.00181 -0.00093
S21 -0.00048 -0.00214 -0.00060
S22 -0.01139 0.01319 -0.01625
S23 -0.00018 0.00117 -0.00211
S24 0.00003 -0.00191 0.00183
S25 0.00041 0.00038 -0.00095
S26 -0.00010 0.00007 -0.00044
S27 -0.00055 0.00149 -0.00032
S28 -0.00027 0.00083 0.00140
S29 0.00118 0.00129 0.00042
S30 0.00375 0.03578 0.02362
S31 0.00347 -0.00340 -0.00075
S32 -0.00035 0.00225 0.00065
S33 -0.00080 0.00223 -0.00167
S34 0.00043 0.00033 0.00142
S35 0.00025 0.00011 -0.00167
S36 -0.00121 -0.00312 -0.00012
K1 0.00002 0.00046 0.00063
K2 -0.00029 -0.00137 0.00001
K3 0.00094 -0.00040 -0.00003
K4 0.00006 0.00050 0.00059
As1 0.00061 -0.00029 0.00077
As2 -0.00043 0.00009 -0.00104
As3 -0.00058 0.00378 -0.00092
As4 0.00060 -0.00122 0.00141
As5 -0.00002 0.00202 -0.00024
As6 -0.00661 -0.00235 0.00756
As7 0.00022 0.00594 0.00786
As8 -0.00141 -0.00519 -0.01110
As9 -0.00029 -0.00332 0.00187
As10 0.00040 0.01258 -0.01338
As11 -0.00074 -0.00124 -0.00151
As12 -0.00084 -0.00112 0.00206
Rb1 0.00022 0.00062 0.00056
Rb2 -0.00118 0.00107 0.00003
Rb3 0.00044 0.00035 -0.00077
Rb4 -0.00044 0.00145 0.00226
Ag1 0.00135 0.00021 0.00110
Ag2 -0.00066 0.00023 0.00075
Hg1 0.01269 -0.10086 0.02835
Hg2 0.00059 -0.00052 -0.00255

Hg1 moved by 0.00301 -0.01469 -0.00002
S1 0.00104 0.00301 0.00271
S2 0.00021 -0.00039 -0.00069
S3 0.00083 0.00177 -0.00019
S4 0.00162 0.00104 -0.00041
S5 -0.00007 0.00139 -0.00022
S6 -0.00152 0.00296 -0.00203
S7 0.00043 0.00168 -0.00312
S8 -0.00140 0.00073 0.00307
S9 -0.00164 0.00039 -0.00163
S10 0.00122 0.00315 -0.00099
S11 -0.00059 -0.00082 -0.00137
S12 -0.00173 0.00071 0.00367
S13 -0.01011 -0.04838 0.02470
S14 -0.00048 -0.00211 -0.00250
S15 0.00181 -0.00197 0.00284
S16 0.00017 0.00079 0.00093
S17 0.00120 -0.00056 0.00375
S18 0.01015 -0.00061 0.00840
S19 -0.00103 0.00178 -0.00043
S20 0.00304 0.00111 0.00126
S21 -0.00009 -0.00112 -0.00113
S22 0.01024 -0.01290 0.01689
S23 0.00057 -0.00357 -0.00263
S24 0.00056 -0.00209 -0.00067
S25 0.00044 0.00058 0.00263
S26 -0.00019 -0.00168 -0.00245
S27 -0.00065 0.00160 0.00014
S28 -0.00077 -0.00067 0.00223
S29 0.00108 0.00086 -0.00097
S30 -0.00552 -0.03387 -0.02438
S31 0.00021 -0.00160 -0.00178
S32 -0.00023 0.00026 0.00156
S33 -0.00202 -0.00164 -0.00257
S34 -0.00043 0.00084 0.00015
S35 0.00014 0.00082 -0.00148
S36 -0.00062 0.00270 -0.00036
K1 0.00000 -0.00104 0.00056
K2 0.00173 0.00013 -0.00143
K3 0.00091 -0.00022 0.00139
K4 0.00024 0.00129 0.00207
As1 0.00065 -0.00110 0.00152
As2 0.00019 -0.00572 -0.00087
As3 0.00084 -0.00332 -0.00112
As4 -0.00005 -0.00252 -0.00026
As5 -0.00011 0.00190 0.00080
As6 0.00674 0.00596 -0.00933
As7 -0.00297 -0.00489 -0.01167
As8 0.00054 0.00962 0.00805
As9 -0.00028 0.00158 0.00144
As10 0.00134 -0.01241 0.01139
As11 -0.00002 -0.00120 0.00032
As12 -0.00067 -0.00024 -0.00128
Rb1 0.00014 -0.00029 0.00071
Rb2 -0.00081 -0.00143 0.00062
Rb3 0.00047 0.00081 0.00055
Rb4 -0.00031 -0.00194 -0.00100
Ag1 0.00120 -0.00073 0.00016
Ag2 -0.00065 -0.00034 0.00087
Hg1 -0.01272 0.09927 -0.02886
Hg2 -0.00228 0.00265 0.00245

Hg1 moved by -0.00086 -0.00091 0.01495
S1 0.00093 0.00222 0.00283
S2 0.00043 -0.00094 -0.00159
S3 0.00065 0.00170 -0.00018
S4 0.00170 0.00079 -0.00061
S5 0.00009 -0.00121 0.00131
S6 -0.00155 0.00108 -0.00019
S7 -0.00020 0.00064 0.00040
S8 0.00027 -0.00216 0.00170
S9 -0.00162 -0.00009 -0.00202
S10 0.00017 0.00206 -0.00171
S11 -0.00054 -0.00076 -0.00161
S12 -0.00199 -0.00124 0.00066
S13 -0.00564 -0.02787 0.01036
S14 -0.00070 -0.00206 -0.00415
S15 0.00130 -0.00224 0.00292
S16 0.00028 0.00066 0.00095
S17 0.00109 -0.00195 -0.00013
S18 0.00212 -0.00115 0.00215
S19 0.00031 0.00040 -0.00137
S20 0.00055 -0.00178 -0.00144
S21 -0.00010 -0.00125 -0.00120
S22 0.01014 -0.01506 0.01037
S23 0.00060 -0.00224 -0.00265
S24 0.00076 -0.00055 -0.00065
S25 0.00041 -0.00002 0.00049
S26 -0.00036 -0.00145 -0.00425
S27 -0.00062 0.00130 -0.00011
S28 -0.00019 -0.00051 0.00274
S29 0.00072 0.00270 -0.00141
S30 -0.00072 0.00461 0.00643
S31 -0.00315 -0.00224 -0.00216
S32 0.00120 0.00260 0.00181
S33 -0.00174 -0.00051 -0.00221
S34 0.00123 0.00119 0.00263
S35 0.00006 0.00042 -0.00177
S36 -0.00169 -0.00193 0.00027
K1 -0.00003 -0.00067 0.00047
K2 0.00063 -0.00142 -0.00365
K3 0.00087 -0.00065 0.00133
K4 0.00025 0.00117 0.00320
As1 0.00062 -0.00027 0.00225
As2 0.00018 -0.00117 -0.00130
As3 -0.00015 0.00156 -0.00106
As4 0.00000 -0.00209 -0.00045
As5 -0.00002 0.00196 0.00214
As6 0.00707 0.00891 0.00344
As7 -0.00059 0.00889 0.00495
As8 -0.00050 0.00256 0.01448
As9 -0.00012 0.00111 0.00320
As10 -0.00048 -0.00220 -0.01177
As11 -0.00093 -0.00446 -0.00077
As12 -0.00080 -0.00006 0.00066
Rb1 0.00025 0.00042 0.00171
Rb2 -0.00118 -0.00031 -0.00150
Rb3 0.00028 0.00025 0.00181
Rb4 -0.00041 0.00047 0.00054
Ag1 0.00134 -0.00032 0.00022
Ag2 -0.00057 -0.00047 0.00102
Hg1 -0.00803 0.03324 -0.04440
Hg2 -0.00187 0.00039 0.00690

Hg1 moved by 0.00086 0.00091 -0.01495
S1 0.00112 0.00204 0.00139
S2 0.00026 -0.00071 0.00085
S3 0.00101 0.00200 0.00002
S4 0.00168 0.00139 -0.00053
S5 -0.00011 0.00065 0.00033
S6 -0.00158 0.00219 -0.00323
S7 0.00083 0.00081 -0.00376
S8 -0.00140 0.00018 0.00212
S9 -0.00194 0.00028 -0.00159
S10 0.00146 0.00254 -0.00130
S11 -0.00032 -0.00167 -0.00091
S12 -0.00127 0.00035 0.00392
S13 0.00664 0.02748 -0.00918
S14 -0.00039 -0.00189 0.00007
S15 0.00143 -0.00050 0.00303
S16 -0.00076 0.00044 0.00152
S17 0.00040 0.00194 0.00363
S18 -0.00224 0.00062 0.00253
S19 -0.00081 0.00071 -0.00104
S20 0.00276 0.00107 0.00177
S21 -0.00047 -0.00201 -0.00053
S22 -0.01172 0.01598 -0.00976
S23 -0.00021 -0.00017 -0.00208
S24 -0.00016 -0.00344 0.00180
S25 0.00044 0.00098 0.00120
S26 0.00007 -0.00016 0.00135
S27 -0.00058 0.00179 -0.00008
S28 -0.00079 0.00067 0.00095
S29 0.00154 -0.00055 0.00085
S30 -0.00149 -0.00538 -0.00863
S31 0.00684 -0.00273 -0.00038
S32 -0.00178 -0.00009 0.00039
S33 -0.00106 0.00109 -0.00202
S34 -0.00123 -0.00003 -0.00104
S35 0.00033 0.00051 -0.00138
S36 -0.00014 0.00149 -0.00075
K1 0.00006 0.00009 0.00072
K2 0.00084 0.00018 0.00223
K3 0.00098 0.00003 0.00004
K4 0.00006 0.00062 -0.00053
As1 0.00063 -0.00111 0.00004
As2 -0.00042 -0.00445 -0.00061
As3 0.00040 -0.00110 -0.00099
As4 0.00055 -0.00165 0.00158
As5 -0.00011 0.00195 -0.00158
As6 -0.00690 -0.00532 -0.00521
As7 -0.00211 -0.00795 -0.00870
As8 -0.00042 0.00169 -0.01725
As9 -0.00045 -0.00283 0.00012
As10 0.00220 0.00209 0.00977
As11 0.00017 0.00203 -0.00041
As12 -0.00071 -0.00130 0.00011
Rb1 0.00011 -0.00009 -0.00043
Rb2 -0.00082 -0.00005 0.00215
Rb3 0.00062 0.00091 -0.00203
Rb4 -0.00034 -0.00096 0.00071
Ag1 0.00121 -0.00020 0.00104
Ag2 -0.00074 0.00037 0.00060
Hg1 0.00866 -0.03258 0.04616
Hg2 0.00016 0.00175 -0.00706

Hg2 moved by 0.01500 -0.00004 -0.00003
S1 0.00105 0.00209 0.00194
S2 0.00026 -0.00073 0.00024
S3 0.00072 0.00166 -0.00013
S4 0.00164 0.00122 -0.00049
S5 0.00006 -0.00008 0.00066
S6 -0.00174 0.00182 -0.00191
S7 0.00038 0.00087 -0.00209
S8 -0.00062 -0.00073 0.00229
S9 -0.00182 0.00020 -0.00169
S10 0.00075 0.00203 -0.00139
S11 -0.00041 -0.00127 -0.00127
S12 -0.00166 -0.00078 0.00249
S13 0.00077 0.00004 0.00117
S14 -0.00008 -0.00235 -0.00265
S15 0.00134 -0.00122 0.00298
S16 -0.00021 0.00035 0.00121
S17 0.01178 -0.02249 -0.00296
S18 -0.00162 0.00005 0.00265
S19 0.00039 0.00108 -0.00184
S20 0.00118 0.00023 -0.00035
S21 -0.00032 -0.00169 -0.00088
S22 0.00529 -0.00026 -0.01033
S23 0.00023 -0.00121 -0.00237
S24 0.00802 -0.01212 0.00692
S25 0.00043 0.00060 0.00111
S26 -0.00015 -0.00079 -0.00112
S27 -0.00058 0.00156 -0.00005
S28 -0.00049 0.00011 0.00176
S29 0.00277 -0.00204 -0.00077
S30 -0.00031 0.00079 -0.00081
S31 0.00234 0.00186 0.00125
S32 0.00016 0.00319 -0.00204
S33 -0.00147 0.00033 -0.00210
S34 0.00033 0.00068 0.00089
S35 0.00023 0.00050 -0.00148
S36 -0.00104 0.00009 -0.00017
K1 0.00003 -0.00022 0.00061
K2 0.00130 -0.00127 -0.00099
K3 0.00041 -0.00055 0.00068
K4 0.00047 0.00037 0.00136
As1 0.00055 -0.00081 0.00054
As2 0.00032 -0.00338 -0.00084
As3 0.00010 -0.00014 -0.00103
As4 0.00029 -0.00164 0.00067
As5 -0.00016 0.00235 0.00101
As6 0.01066 -0.00051 -0.00084
As7 -0.00037 -0.00239 0.00245
As8 -0.00041 0.00195 -0.00178
As9 -0.00020 -0.00109 0.00151
As10 0.00004 -0.00067 -0.00024
As11 0.00210 -0.00621 0.00326
As12 -0.00076 -0.00079 0.00020
Rb1 -0.00037 0.00008 0.00031
Rb2 -0.00103 0.00006 0.00042
Rb3 0.00108 0.00027 -0.00333
Rb4 -0.00037 -0.00040 0.00057
Ag1 0.00128 -0.00036 0.00072
Ag2 -0.00055 0.00007 0.00083
Hg1 -0.00330 0.00056 -0.00026
Hg2 -0.03871 0.04118 0.00546

Hg2 moved by -0.01500 0.00004 0.00003
S1 0.00100 0.00218 0.00228
S2 0.00044 -0.00094 -0.00100
S3 0.00094 0.00204 -0.00002
S4 0.00174 0.00095 -0.00066
S5 -0.00007 -0.00048 0.00098
S6 -0.00140 0.00144 -0.00151
S7 0.00026 0.00057 -0.00128
S8 -0.00052 -0.00124 0.00153
S9 -0.00173 -0.00001 -0.00193
S10 0.00089 0.00255 -0.00161
S11 -0.00045 -0.00115 -0.00126
S12 -0.00164 -0.00008 0.00208
S13 0.00048 0.00094 -0.00051
S14 -0.00101 -0.00159 -0.00143
S15 0.00143 -0.00155 0.00293
S16 -0.00028 0.00075 0.00127
S17 -0.01053 0.02216 0.00633
S18 0.00168 -0.00062 0.00198
S19 -0.00089 0.00003 -0.00058
S20 0.00212 -0.00093 0.00065
S21 -0.00025 -0.00156 -0.00086
S22 -0.00620 0.00066 0.01184
S23 0.00016 -0.00119 -0.00237
S24 -0.00719 0.00782 -0.00580
S25 0.00042 0.00035 0.00058
S26 -0.00014 -0.00082 -0.00179
S27 -0.00062 0.00153 -0.00013
S28 -0.00057 0.00002 0.00188
S29 -0.00057 0.00421 0.00023
S30 -0.00192 -0.00147 -0.00127
S31 0.00145 -0.00672 -0.00368
S32 -0.00072 -0.00067 0.00415
S33 -0.00135 0.00026 -0.00214
S34 -0.00033 0.00047 0.00068
S35 0.00016 0.00042 -0.00168
S36 -0.00079 -0.00053 -0.00031
K1 0.00000 -0.00036 0.00058
K2 0.00018 0.00003 -0.00042
K3 0.00142 -0.00007 0.00068
K4 -0.00014 0.00143 0.00131
As1 0.00070 -0.00058 0.00177
As2 -0.00055 -0.00222 -0.00108
As3 0.00015 0.00062 -0.00103
As4 0.00026 -0.00211 0.00046
As5 0.00002 0.00156 -0.00046
As6 -0.01051 0.00399 -0.00077
As7 -0.00235 0.00356 -0.00619
As8 -0.00046 0.00249 -0.00123
As9 -0.00036 -0.00063 0.00181
As10 0.00167 0.00060 -0.00171
As11 -0.00269 0.00388 -0.00447
As12 -0.00076 -0.00057 0.00058
Rb1 0.00074 0.00025 0.00098
Rb2 -0.00097 -0.00042 0.00022
Rb3 -0.00019 0.00088 0.00309
Rb4 -0.00039 -0.00008 0.00068
Ag1 0.00128 -0.00016 0.00054
Ag2 -0.00075 -0.00017 0.00078
Hg1 0.00264 -0.00118 0.00203
Hg2 0.03707 -0.03856 -0.00573

Hg2 moved by -0.00301 0.01469 0.00002
S1 0.00095 0.00199 0.00228
S2 0.00043 -0.00209 -0.00117
S3 0.00093 0.00177 -0.00001
S4 0.00178 0.00055 -0.00070
S5 0.00010 -0.00171 0.00084
S6 -0.00162 0.00043 -0.00087
S7 0.00034 0.00019 -0.00213
S8 -0.00049 -0.00176 0.00168
S9 -0.00171 -0.00021 -0.00186
S10 0.00129 -0.00010 -0.00129
S11 -0.00053 -0.00114 -0.00131
S12 -0.00252 0.00060 0.00287
S13 0.00068 0.00116 0.00030
S14 -0.00054 -0.00138 -0.00291
S15 0.00146 -0.00101 0.00308
S16 -0.00032 0.00051 0.00130
S17 -0.02478 0.09331 0.03097
S18 0.00147 0.00109 0.00188
S19 -0.00056 -0.00138 -0.00104
S20 0.00179 0.00004 0.00032
S21 -0.00003 -0.00177 -0.00085
S22 -0.00210 -0.00225 0.00537
S23 0.00025 -0.00097 -0.00240
S24 -0.00890 0.10643 -0.05272
S25 0.00043 0.00023 0.00089
S26 -0.00015 -0.00049 0.00029
S27 -0.00068 0.00103 -0.00015
S28 -0.00061 0.00053 0.00190
S29 0.00290 -0.00254 0.00126
S30 -0.00116 -0.00051 -0.00202
S31 0.00238 -0.00133 0.00019
S32 0.00227 0.00258 0.00062
S33 -0.00142 0.00042 -0.00206
S34 -0.00040 -0.00002 0.00020
S35 0.00021 0.00025 -0.00160
S36 -0.00027 -0.00146 -0.00044
K1 0.00002 -0.00009 0.00037
K2 0.00073 -0.00069 -0.00052
K3 0.00175 0.00148 0.00024
K4 -0.00086 0.00042 -0.00078
As1 0.00066 -0.00021 0.00240
As2 -0.00015 0.00033 -0.00061
As3 -0.00036 0.00234 -0.00128
As4 0.00023 -0.00165 0.00026
As5 -0.00025 0.00248 0.00088
As6 -0.00070 -0.00231 -0.00241
As7 -0.00340 0.01261 -0.01676
As8 -0.00048 0.00165 -0.00138
As9 -0.00062 -0.00133 0.00039
As10 0.00095 0.00116 0.00149
As11 -0.01317 0.00932 0.00341
As12 -0.00074 -0.00030 0.00028
Rb1 0.00075 0.00154 0.00157
Rb2 -0.00100 -0.00060 -0.00002
Rb3 -0.00015 -0.00176 0.00241
Rb4 -0.00037 0.00014 0.00073
Ag1 0.00143 0.00000 0.00079
Ag2 -0.00023 0.00147 0.00072
Hg1 0.00052 -0.00202 0.00038
Hg2 0.04458 -0.21495 0.02672

Hg2 moved by 0.00301 -0.01469 -0.00002
S1 0.00111 0.00228 0.00195
S2 0.00026 0.00043 0.00041
S3 0.00073 0.00193 -0.00014
S4 0.00161 0.00163 -0.00045
S5 -0.00011 0.00115 0.00080
S6 -0.00152 0.00284 -0.00254
S7 0.00030 0.00126 -0.00124
S8 -0.00065 -0.00021 0.00213
S9 -0.00185 0.00039 -0.00175
S10 0.00035 0.00466 -0.00170
S11 -0.00033 -0.00128 -0.00121
S12 -0.00078 -0.00148 0.00174
S13 0.00057 -0.00017 0.00035
S14 -0.00054 -0.00257 -0.00118
S15 0.00131 -0.00177 0.00283
S16 -0.00017 0.00059 0.00118
S17 0.02818 -0.10011 -0.02918
S18 -0.00135 -0.00166 0.00275
S19 0.00005 0.00248 -0.00136
S20 0.00153 -0.00075 0.00001
S21 -0.00054 -0.00149 -0.00088
S22 0.00169 0.00263 -0.00454
S23 0.00014 -0.00143 -0.00234
S24 0.00872 -0.10414 0.05056
S25 0.00043 0.00072 0.00079
S26 -0.00014 -0.00112 -0.00320
S27 -0.00052 0.00206 -0.00003
S28 -0.00045 -0.00040 0.00174
S29 -0.00072 0.00474 -0.00179
S30 -0.00108 -0.00017 -0.00006
S31 0.00132 -0.00367 -0.00272
S32 -0.00287 -0.00008 0.00159
S33 -0.00140 0.00017 -0.00218
S34 0.00039 0.00118 0.00137
S35 0.00018 0.00068 -0.00156
S36 -0.00155 0.00101 -0.00005
K1 0.00001 -0.00049 0.00082
K2 0.00074 -0.00054 -0.00090
K3 0.00009 -0.00209 0.00113
K4 0.00117 0.00138 0.00345
As1 0.00060 -0.00118 -0.00010
As2 -0.00008 -0.00594 -0.00131
As3 0.00061 -0.00186 -0.00077
As4 0.00032 -0.00210 0.00088
As5 0.00012 0.00143 -0.00033
As6 0.00077 0.00589 0.00062
As7 0.00077 -0.01181 0.01317
As8 -0.00039 0.00278 -0.00162
As9 0.00005 -0.00039 0.00293
As10 0.00079 -0.00121 -0.00342
As11 0.01237 -0.01150 -0.00467
As12 -0.00077 -0.00106 0.00050
Rb1 -0.00038 -0.00121 -0.00029
Rb2 -0.00100 0.00023 0.00067
Rb3 0.00106 0.00293 -0.00265
Rb4 -0.00039 -0.00062 0.00052
Ag1 0.00112 -0.00051 0.00047
Ag2 -0.00108 -0.00158 0.00089
Hg1 -0.00118 0.00140 0.00140
Hg2 -0.04762 0.21773 -0.02148

Hg2 moved by -0.00086 -0.00091 0.01495
S1 0.00106 0.00204 0.00173
S2 0.00040 -0.00089 -0.00063
S3 0.00067 0.00138 -0.00025
S4 0.00172 0.00107 -0.00062
S5 -0.00010 -0.00035 0.00157
S6 -0.00156 0.00137 -0.00154
S7 0.00080 -0.00008 -0.00156
S8 -0.00083 -0.00099 0.00117
S9 -0.00187 0.00001 -0.00198
S10 0.00181 0.00030 -0.00078
S11 -0.00039 -0.00118 -0.00165
S12 -0.00309 0.00088 0.00541
S13 0.00076 0.00130 -0.00250
S14 -0.00035 -0.00259 -0.00412
S15 0.00151 -0.00172 0.00265
S16 -0.00015 0.00026 0.00106
S17 0.00189 0.00498 0.00948
S18 0.00532 0.00095 -0.00076
S19 -0.00133 -0.00005 -0.00041
S20 0.00249 0.00017 0.00157
S21 -0.00010 -0.00172 -0.00111
S22 -0.01046 0.00663 0.02824
S23 0.00015 -0.00131 -0.00248
S24 0.00042 -0.03674 0.02025
S25 0.00045 0.00026 -0.00019
S26 -0.00016 -0.00073 -0.00314
S27 -0.00058 0.00155 -0.00019
S28 -0.00079 -0.00027 0.00178
S29 -0.00250 0.00337 -0.00082
S30 -0.00194 -0.00344 -0.00180
S31 0.00324 -0.00148 -0.00139
S32 -0.00293 -0.00019 0.00043
S33 -0.00136 0.00021 -0.00243
S34 -0.00069 -0.00007 0.00003
S35 0.00022 0.00031 -0.00173
S36 -0.00065 -0.00053 -0.00049
K1 0.00001 -0.00022 0.00079
K2 0.00015 0.00098 0.00109
K3 0.00016 -0.00099 0.00077
K4 0.00107 0.00050 0.00267
As1 0.00068 -0.00055 0.00126
As2 0.00040 -0.00222 -0.00101
As3 -0.00011 0.00102 -0.00084
As4 0.00022 -0.00151 0.00067
As5 -0.00043 0.00266 0.00281
As6 -0.01116 -0.00533 -0.00382
As7 0.00073 -0.00674 -0.01222
As8 -0.00033 0.00322 0.00006
As9 -0.00005 -0.00024 0.00271
As10 0.00180 0.00373 -0.00018
As11 0.01217 -0.00160 -0.00675
As12 -0.00082 -0.00063 0.00123
Rb1 0.00030 0.00049 0.00048
Rb2 -0.00095 -0.00115 0.00091
Rb3 -0.00243 0.00195 0.00572
Rb4 -0.00039 0.00021 0.00111
Ag1 0.00120 -0.00016 0.00065
Ag2 -0.00093 -0.00059 0.00075
Hg1 0.00264 -0.00224 0.00805
Hg2 0.00501 0.03669 -0.04978

Hg2 moved by 0.00086 0.00091 -0.01495
S1 0.00099 0.00222 0.00249
S2 0.00029 -0.00078 -0.00013
S3 0.00099 0.00233 0.00009
S4 0.00166 0.00110 -0.00053
S5 0.00009 -0.00021 0.00007
S6 -0.00157 0.00189 -0.00188
S7 -0.00017 0.00154 -0.00181
S8 -0.00030 -0.00097 0.00264
S9 -0.00169 0.00018 -0.00164
S10 -0.00018 0.00430 -0.00223
S11 -0.00048 -0.00124 -0.00087
S12 -0.00017 -0.00176 -0.00086
S13 0.00049 -0.00033 0.00319
S14 -0.00074 -0.00135 0.00004
S15 0.00126 -0.00106 0.00326
S16 -0.00034 0.00084 0.00141
S17 -0.00043 -0.00461 -0.00635
S18 -0.00521 -0.00151 0.00539
S19 0.00084 0.00116 -0.00201
S20 0.00081 -0.00088 -0.00127
S21 -0.00047 -0.00154 -0.00062
S22 0.00884 -0.00599 -0.02532
S23 0.00024 -0.00110 -0.00226
S24 0.00020 0.03369 -0.01934
S25 0.00040 0.00070 0.00187
S26 -0.00013 -0.00088 0.00023
S27 -0.00063 0.00154 0.00000
S28 -0.00027 0.00039 0.00186
S29 0.00474 -0.00121 0.00029
S30 -0.00028 0.00277 -0.00027
S31 0.00046 -0.00352 -0.00118
S32 0.00231 0.00268 0.00181
S33 -0.00146 0.00038 -0.00182
S34 0.00069 0.00124 0.00154
S35 0.00017 0.00062 -0.00143
S36 -0.00118 0.00010 0.00001
K1 0.00002 -0.00037 0.00041
K2 0.00132 -0.00222 -0.00251
K3 0.00168 0.00036 0.00059
K4 -0.00075 0.00131 0.00000
As1 0.00058 -0.00084 0.00105
As2 -0.00064 -0.00340 -0.00091
As3 0.00037 -0.00055 -0.00122
As4 0.00033 -0.00224 0.00046
As5 0.00030 0.00124 -0.00229
As6 0.01117 0.00885 0.00202
As7 -0.00347 0.00799 0.00862
As8 -0.00055 0.00121 -0.00307
As9 -0.00051 -0.00148 0.00061
As10 -0.00007 -0.00378 -0.00175
As11 -0.01294 -0.00089 0.00552
As12 -0.00069 -0.00073 -0.00045
Rb1 0.00006 -0.00016 0.00081
Rb2 -0.00105 0.00078 -0.00026
Rb3 0.00345 -0.00085 -0.00612
Rb4 -0.00037 -0.00069 0.00014
Ag1 0.00135 -0.00036 0.00061
Ag2 -0.00037 0.00048 0.00087
Hg1 -0.00330 0.00162 -0.00622
Hg2 -0.00571 -0.03602 0.04870
```

### The modes' shifts

Each relaxed mode's eigenvector was applied to the two cells' dynamical matrices, which gives its frequency in each to first order and keeps the modes paired. The bulk modulus from the two cells is 0.3653/0.02400 = 15.2 GPa. For the highest mode the slope is (491.70 − 490.33)/0.3653 = 3.74 cm⁻¹ per GPa, and its Grüneisen parameter, the modulus times the slope over the frequency, is 15.2 × 3.74/491.1 = 0.12. An error bar is half the difference between the slopes from squeezing and from stretching, so it holds both the noise and the curvature.

| cm⁻¹ | Symmetry | Squeezed | Stretched | Slope (cm⁻¹ per GPa) | Grüneisen parameter | Kinetic energy and motion |
| --- | --- | --- | --- | --- | --- | --- |
| 18.20 | A | 18.66 | 17.88 | 2.14 ± 0.31 | 1.79 | S 29%, Hg 21%, Rb 19% |
| 22.57 | A | 23.10 | 22.23 | 2.38 ± 0.42 | 1.61 | Hg 34%, Ag 21%, S 20% |
| 24.03 | A | 24.44 | 23.72 | 1.97 ± 0.25 | 1.25 | S 36%, As 27%, Rb 17% |
| 24.92 | A | 25.63 | 24.30 | 3.64 ± 0.17 | 2.22 | S 36%, As 28% |
| 26.33 | A | 26.81 | 25.90 | 2.49 ± 0.09 | 1.44 | S 27%, Rb 24%, As 19% |
| 28.73 | A | 29.22 | 28.34 | 2.40 ± 0.19 | 1.27 | S 31%, Rb 23%, As 23% |
| 29.71 | A | 30.24 | 29.25 | 2.70 ± 0.14 | 1.38 | Hg 25%, S 24%, Rb 21% |
| 30.69 | A | 31.21 | 30.33 | 2.40 ± 0.40 | 1.19 | Ag 24%, Hg 23%, S 21% |
| 31.63 | A | 32.30 | 31.09 | 3.31 ± 0.23 | 1.59 | S 34%, Rb 28%, As 24% |
| 32.56 | A | 33.25 | 31.94 | 3.58 ± 0.12 | 1.68 | Hg 37%, S 24%, As 22% |
| 35.29 | A | 36.00 | 34.71 | 3.51 ± 0.27 | 1.51 | S 31%, As 27%, Rb 20% |
| 35.99 | A | 36.80 | 35.26 | 4.21 ± 0.13 | 1.78 | S 31%, Rb 22%, As 20% |
| 36.70 | A | 37.22 | 36.25 | 2.66 ± 0.12 | 1.10 | S 34%, As 22% |
| 38.68 | A | 39.48 | 37.93 | 4.24 ± 0.03 | 1.67 | Rb 27%, Hg 21%, S 19% |
| 39.70 | A | 40.56 | 38.96 | 4.39 ± 0.19 | 1.68 | S 28%, As 26%, Rb 23% |
| 41.35 | A | 41.90 | 40.85 | 2.86 ± 0.05 | 1.05 | S 29%, Rb 29%, As 27% |
| 41.92 | A | 43.01 | 40.90 | 5.76 ± 0.04 | 2.09 | Rb 28%, S 25%, As 21% |
| 42.47 | A | 42.98 | 42.02 | 2.62 ± 0.08 | 0.94 | S 28%, As 22%, Hg 16% |
| 43.26 | A | 44.13 | 42.48 | 4.52 ± 0.13 | 1.59 | Hg 26%, S 23%, As 22% |
| 44.70 | A | 45.60 | 43.88 | 4.69 ± 0.08 | 1.60 | Rb 29%, S 27%, As 25% |
| 45.79 | A | 46.55 | 45.11 | 3.93 ± 0.11 | 1.31 | S 38%, As 30% |
| 48.05 | A | 48.83 | 47.34 | 4.07 ± 0.06 | 1.29 | As 32%, S 30%, Ag 18% |
| 48.50 | A | 49.41 | 47.66 | 4.78 ± 0.09 | 1.50 | S 32%, As 27%, Ag 22% |
| 49.59 | A | 50.50 | 48.76 | 4.78 ± 0.08 | 1.47 | S 28%, As 26%, Rb 16% |
| 50.41 | A | 51.78 | 49.14 | 7.21 ± 0.10 | 2.18 | Rb 30%, S 29%, As 25% |
| 51.08 | A | 51.90 | 50.33 | 4.29 ± 0.09 | 1.28 | S 36%, As 23%, Ag 17% |
| 51.93 | A | 53.17 | 50.77 | 6.57 ± 0.05 | 1.93 | S 33%, As 26%, Rb 24% |
| 53.65 | A | 54.94 | 52.45 | 6.82 ± 0.05 | 1.94 | Rb 32%, S 26%, As 21% |
| 54.29 | A | 55.50 | 53.15 | 6.44 ± 0.03 | 1.80 | S 33%, As 30%, Rb 23% |
| 55.07 | A | 56.49 | 53.74 | 7.52 ± 0.05 | 2.08 | S 33%, Rb 23%, As 23% |
| 57.98 | A | 59.29 | 56.73 | 7.01 ± 0.01 | 1.84 | S 31%, Rb 27%, As 24% |
| 58.85 | A | 59.80 | 57.99 | 4.96 ± 0.09 | 1.28 | S 33%, As 31% |
| 59.50 | A | 60.71 | 58.35 | 6.47 ± 0.02 | 1.66 | Rb 33%, S 30%, As 26% |
| 60.45 | A | 61.74 | 59.25 | 6.81 ± 0.04 | 1.72 | As 39%, S 36% |
| 60.75 | A | 61.99 | 59.59 | 6.57 ± 0.01 | 1.65 | S 36%, As 28%, Rb 18% |
| 62.65 | A | 63.98 | 61.40 | 7.05 ± 0.02 | 1.71 | S 42%, As 32% |
| 63.93 | A | 65.40 | 62.54 | 7.80 ± 0.02 | 1.86 | S 26%, Rb 25%, K 22% |
| 65.61 | A | 67.25 | 64.06 | 8.73 ± 0.02 | 2.03 | S 38%, As 32%, Rb 18% |
| 66.90 | A | 68.26 | 65.60 | 7.30 ± 0.01 | 1.66 | S 34%, Rb 26%, As 23% |
| 67.03 | A | 68.51 | 65.64 | 7.84 ± 0.04 | 1.78 | S 40%, K 28%, As 17% |
| 68.85 | A | 70.55 | 67.26 | 9.02 ± 0.04 | 1.99 | S 42%, Rb 30%, As 15% |
| 70.61 | A | 71.87 | 69.42 | 6.70 ± 0.02 | 1.45 | S 47%, As 22% |
| 70.91 | A | 72.15 | 69.75 | 6.56 ± 0.03 | 1.41 | S 49%, As 17% |
| 72.22 | A | 73.61 | 70.92 | 7.37 ± 0.05 | 1.55 | S 56%, As 23% |
| 74.54 | A | 76.01 | 73.14 | 7.86 ± 0.01 | 1.60 | S 36%, As 29%, K 19% |
| 75.64 | A | 76.70 | 74.65 | 5.61 ± 0.03 | 1.13 | S 36%, As 24%, K 20% |
| 76.82 | A | 78.54 | 75.17 | 9.23 ± 0.08 | 1.83 | S 40%, As 22%, Rb 22% |
| 77.23 | A | 79.02 | 75.52 | 9.58 ± 0.02 | 1.89 | S 35%, K 27%, Rb 18% |
| 79.41 | A | 81.03 | 77.87 | 8.66 ± 0.03 | 1.66 | S 44%, As 23%, K 17% |
| 81.28 | A | 83.00 | 79.68 | 9.09 ± 0.06 | 1.70 | S 38%, K 28%, As 22% |
| 82.51 | A | 84.27 | 80.81 | 9.47 ± 0.07 | 1.75 | S 37%, Rb 23%, As 20% |
| 83.48 | A | 85.19 | 81.85 | 9.12 ± 0.04 | 1.66 | S 35%, As 20%, Rb 18% |
| 84.83 | A | 86.44 | 83.30 | 8.58 ± 0.01 | 1.54 | S 34%, As 29%, K 18% |
| 85.02 | A | 86.12 | 84.01 | 5.77 ± 0.06 | 1.03 | S 47%, As 21%, K 17% |
| 85.96 | A | 87.31 | 84.68 | 7.21 ± 0.01 | 1.28 | S 42%, As 24%, K 20% |
| 88.24 | A | 89.49 | 87.03 | 6.72 ± 0.06 | 1.16 | S 46%, Rb 34% |
| 89.89 | A | 90.79 | 89.07 | 4.71 ± 0.11 | 0.80 | S 67%, As 20% |
| 90.68 | A | 92.03 | 89.41 | 7.16 ± 0.03 | 1.20 | S 51%, As 22% |
| 91.30 | A | 92.35 | 90.36 | 5.44 ± 0.12 | 0.91 | S 53%, As 22% |
| 93.56 | A | 94.71 | 92.48 | 6.11 ± 0.04 | 0.99 | S 60%, As 16% |
| 95.02 | A | 95.87 | 94.25 | 4.41 ± 0.11 | 0.71 | S 50%, As 24% |
| 95.50 | A | 97.15 | 93.96 | 8.73 ± 0.06 | 1.39 | S 47%, As 25%, Rb 15% |
| 96.48 | A | 97.80 | 95.24 | 7.01 ± 0.03 | 1.11 | S 43%, As 29%, K 18% |
| 98.93 | A | 100.24 | 97.70 | 6.94 ± 0.03 | 1.07 | S 46%, As 25% |
| 100.43 | A | 102.08 | 98.87 | 8.80 ± 0.03 | 1.33 | S 39%, As 23%, K 21% |
| 101.40 | A | 102.23 | 100.64 | 4.34 ± 0.10 | 0.65 | S 52%, As 33% |
| 104.20 | A | 104.87 | 103.59 | 3.52 ± 0.05 | 0.51 | S 43%, As 35%, K 17% |
| 105.92 | A | 107.23 | 104.68 | 7.00 ± 0.02 | 1.01 | S 52%, As 22%, K 19% |
| 107.54 | A | 109.12 | 106.06 | 8.40 ± 0.02 | 1.19 | S 52%, As 26% |
| 108.27 | A | 109.32 | 107.28 | 5.59 ± 0.03 | 0.79 | As 36%, S 35%, K 25% |
| 109.47 | A | 110.51 | 108.48 | 5.57 ± 0.03 | 0.77 | S 37%, As 34%, K 23% |
| 110.90 | A | 111.85 | 110.04 | 4.96 ± 0.09 | 0.68 | S 74%, As 16% |
| 111.31 | A | 112.49 | 110.18 | 6.31 ± 0.03 | 0.86 | S 50%, K 22%, As 22% |
| 111.76 | A | 113.07 | 110.54 | 6.91 ± 0.09 | 0.94 | S 45%, As 32%, K 20% |
| 114.07 | A | 115.00 | 113.19 | 4.96 ± 0.02 | 0.66 | As 45%, S 42% |
| 114.68 | A | 116.30 | 113.16 | 8.61 ± 0.06 | 1.14 | S 50%, As 25%, K 21% |
| 116.16 | A | 117.59 | 114.79 | 7.67 ± 0.04 | 1.00 | S 37%, K 36%, As 21% |
| 117.09 | A | 117.90 | 116.34 | 4.27 ± 0.06 | 0.55 | S 56%, As 35% |
| 119.49 | A | 120.61 | 118.47 | 5.86 ± 0.08 | 0.75 | S 51%, As 27%, K 19% |
| 120.87 | A | 121.76 | 120.05 | 4.68 ± 0.08 | 0.59 | S 68%, As 20% |
| 121.23 | A | 122.40 | 120.10 | 6.28 ± 0.07 | 0.79 | S 50%, As 25%, K 22% |
| 123.12 | A | 124.13 | 122.15 | 5.41 ± 0.05 | 0.67 | S 45%, K 26%, As 25% |
| 124.14 | A | 125.24 | 123.10 | 5.85 ± 0.02 | 0.72 | S 48%, As 42% |
| 129.07 | A | 130.10 | 128.12 | 5.41 ± 0.10 | 0.64 | S 69%, As 23% |
| 129.38 | A | 130.65 | 128.18 | 6.77 ± 0.01 | 0.80 | S 62%, As 23% |
| 131.51 | A | 132.97 | 130.14 | 7.76 ± 0.03 | 0.90 | S 64%, K 17%, As 16% |
| 134.80 | A | 136.23 | 133.44 | 7.63 ± 0.04 | 0.86 | S 70%, K 17% |
| 138.70 | A | 140.01 | 137.45 | 7.01 ± 0.03 | 0.77 | S 79% |
| 140.47 | A | 142.03 | 138.95 | 8.42 ± 0.11 | 0.91 | S 58%, K 26% |
| 141.69 | A | 143.00 | 140.42 | 7.05 ± 0.07 | 0.76 | S 77% |
| 145.73 | A | 147.54 | 144.01 | 9.67 ± 0.03 | 1.01 | S 83% |
| 148.65 | A | 151.46 | 145.95 | 15.09 ± 0.15 | 1.55 | S 62%, K 23% |
| 149.17 | A | 150.74 | 147.64 | 8.48 ± 0.15 | 0.86 | S 76% |
| 150.11 | A | 151.99 | 148.25 | 10.23 ± 0.18 | 1.04 | S 47%, K 39% |
| 151.60 | A | 153.28 | 149.97 | 9.05 ± 0.11 | 0.91 | S 65%, K 29% |
| 154.48 | A | 155.51 | 153.49 | 5.53 ± 0.03 | 0.54 | S 89% |
| 156.57 | A | 158.19 | 154.98 | 8.78 ± 0.16 | 0.85 | S 66%, K 20% |
| 160.12 | A | 161.10 | 159.20 | 5.20 ± 0.01 | 0.49 | S 82% |
| 162.85 | A | 164.11 | 161.65 | 6.73 ± 0.04 | 0.63 | S 77% |
| 164.14 | A | 165.13 | 163.18 | 5.36 ± 0.04 | 0.50 | S 87% |
| 165.75 | A | 166.89 | 164.68 | 6.04 ± 0.05 | 0.55 | S 78% |
| 169.39 | A | 170.80 | 168.01 | 7.64 ± 0.13 | 0.69 | S 78% |
| 169.60 | A | 170.77 | 168.46 | 6.32 ± 0.07 | 0.57 | S 83% |
| 172.77 | A | 173.77 | 171.79 | 5.42 ± 0.05 | 0.48 | S 89% |
| 174.14 | A | 175.78 | 172.58 | 8.77 ± 0.02 | 0.77 | S 84% |
| 175.10 | A | 176.52 | 173.76 | 7.57 ± 0.01 | 0.66 | S 82% |
| 176.21 | A | 177.18 | 175.23 | 5.34 ± 0.15 | 0.46 | S 95% |
| 183.65 | A | 185.30 | 182.03 | 8.96 ± 0.15 | 0.74 | S 78% |
| 189.50 | A | 190.42 | 188.58 | 5.04 ± 0.12 | 0.40 | S 86% |
| 190.47 | A | 191.48 | 189.52 | 5.35 ± 0.01 | 0.43 | S 90% |
| 194.84 | A | 195.91 | 193.82 | 5.73 ± 0.03 | 0.45 | S 87% |
| 196.16 | A | 197.26 | 195.12 | 5.85 ± 0.01 | 0.45 | S 82% |
| 196.46 | A | 198.01 | 194.98 | 8.28 ± 0.07 | 0.64 | S 82% |
| 202.74 | A | 203.98 | 201.55 | 6.64 ± 0.08 | 0.50 | S 93% |
| 206.79 | A | 207.41 | 206.19 | 3.33 ± 0.03 | 0.25 | S 79%, As 20% |
| 208.30 | A | 209.40 | 207.25 | 5.87 ± 0.05 | 0.43 | S 86% |
| 210.89 | A | 211.16 | 210.62 | 1.49 ± 0.04 | 0.11 | S 83% |
| 213.72 | A | 214.85 | 212.61 | 6.12 ± 0.14 | 0.44 | S 82%, As 17% |
| 215.60 | A | 216.35 | 214.87 | 4.04 ± 0.09 | 0.29 | S 76%, As 21% |
| 218.07 | A | 218.79 | 217.38 | 3.86 ± 0.08 | 0.27 | S 77%, As 21% |
| 219.72 | A | 220.39 | 219.06 | 3.66 ± 0.07 | 0.25 | S 82%, As 16% |
| 221.65 | A | 222.52 | 220.79 | 4.76 ± 0.12 | 0.33 | S 76%, As 20% |
| 239.22 | A | 240.84 | 237.62 | 8.80 ± 0.22 | 0.56 | S 88% |
| 246.17 | A | 246.99 | 245.36 | 4.47 ± 0.07 | 0.28 | S 93% |
| 249.17 | A | 249.95 | 248.40 | 4.25 ± 0.11 | 0.26 | S 85% |
| 254.87 | A | 255.70 | 254.05 | 4.52 ± 0.12 | 0.27 | S 90% |
| 265.11 | A | 265.03 | 265.13 | -0.27 ± 0.17 | -0.02 | S 90% |
| 290.12 | A | 290.73 | 289.51 | 3.33 ± 0.13 | 0.17 | S 84% |
| 292.03 | A | 292.12 | 291.88 | 0.66 ± 0.17 | 0.03 | S 76% |
| 297.97 | A | 297.73 | 298.16 | -1.17 ± 0.11 | -0.06 | S 69%, As 30%; stretches As–S |
| 298.57 | A | 299.16 | 297.95 | 3.32 ± 0.20 | 0.17 | S 73%, As 26%; stretches As–S |
| 305.12 | A | 305.40 | 304.83 | 1.54 ± 0.05 | 0.08 | S 70%, As 30%; stretches As–S |
| 306.88 | A | 307.29 | 306.45 | 2.29 ± 0.12 | 0.11 | S 72%, As 27%; stretches As–S |
| 313.79 | A | 314.18 | 313.36 | 2.23 ± 0.18 | 0.11 | S 71%, As 29%; stretches As–S |
| 314.17 | A | 314.70 | 313.59 | 3.06 ± 0.21 | 0.15 | S 70%, As 29%; stretches As–S |
| 315.57 | A | 315.75 | 315.35 | 1.10 ± 0.13 | 0.05 | S 70%, As 29%; stretches As–S |
| 316.20 | A | 316.34 | 316.03 | 0.85 ± 0.12 | 0.04 | S 70%, As 27%; stretches As–S |
| 326.64 | A | 326.67 | 326.54 | 0.35 ± 0.19 | 0.02 | S 67%, As 33%; stretches As–S |
| 330.39 | A | 330.42 | 330.32 | 0.27 ± 0.14 | 0.01 | S 67%, As 32%; stretches As–S |
| 332.16 | A | 332.26 | 332.05 | 0.56 ± 0.07 | 0.03 | S 71%, As 29%; stretches As–S |
| 334.62 | A | 335.74 | 333.49 | 6.15 ± 0.22 | 0.28 | S 78%, As 16% |
| 335.53 | A | 336.34 | 334.69 | 4.52 ± 0.21 | 0.21 | S 79%, As 20%; stretches As–S |
| 335.89 | A | 336.49 | 335.27 | 3.35 ± 0.14 | 0.15 | S 77%, As 22%; stretches As–S |
| 336.95 | A | 337.45 | 336.43 | 2.79 ± 0.13 | 0.13 | S 76%, As 24%; stretches As–S |
| 339.38 | A | 340.46 | 338.30 | 5.91 ± 0.20 | 0.27 | S 74%, As 25%; stretches As–S |
| 341.85 | A | 342.67 | 341.01 | 4.55 ± 0.16 | 0.20 | S 80%, As 19%; stretches As–S |
| 343.24 | A | 344.03 | 342.43 | 4.37 ± 0.15 | 0.19 | S 79%, As 20%; stretches As–S |
| 343.97 | A | 344.53 | 343.41 | 3.07 ± 0.10 | 0.14 | S 78%, As 22%; stretches As–S |
| 346.47 | A | 347.53 | 345.40 | 5.84 ± 0.20 | 0.26 | S 73%, As 27%; stretches As–S |
| 347.65 | A | 348.13 | 347.16 | 2.63 ± 0.13 | 0.12 | S 79%, As 20%; stretches As–S |
| 348.74 | A | 349.13 | 348.32 | 2.22 ± 0.15 | 0.10 | S 78%, As 22%; stretches As–S |
| 356.20 | A | 356.62 | 355.73 | 2.43 ± 0.20 | 0.10 | S 77%, As 23%; stretches As–S |
| 358.31 | A | 358.73 | 357.89 | 2.30 ± 0.09 | 0.10 | S 78%, As 22%; stretches As–S |
| 363.12 | A | 364.32 | 361.90 | 6.63 ± 0.26 | 0.28 | S 79%, As 20%; stretches As–S |
| 388.73 | A | 389.05 | 388.39 | 1.81 ± 0.10 | 0.07 | S 72%, As 28%; stretches As–S |
| 392.20 | A | 392.78 | 391.54 | 3.40 ± 0.34 | 0.13 | S 73%, As 27%; stretches As–S |
| 394.69 | A | 395.26 | 394.08 | 3.25 ± 0.18 | 0.13 | S 74%, As 25%; stretches As–S |
| 395.61 | A | 396.27 | 394.90 | 3.75 ± 0.27 | 0.14 | S 73%, As 27%; stretches As–S |
| 398.52 | A | 399.26 | 397.74 | 4.16 ± 0.23 | 0.16 | S 74%, As 26%; stretches As–S |
| 403.27 | A | 404.15 | 402.31 | 5.03 ± 0.38 | 0.19 | S 73%, As 27%; stretches As–S |
| 409.12 | A | 409.78 | 408.38 | 3.83 ± 0.30 | 0.14 | S 74%, As 26%; stretches As–S |
| 417.57 | A | 418.68 | 416.44 | 6.13 ± 0.22 | 0.22 | S 74%, As 26%; stretches As–S |
| 432.71 | A | 433.02 | 432.36 | 1.82 ± 0.15 | 0.06 | S 73%, As 27%; stretches As–S |
| 434.94 | A | 435.40 | 434.46 | 2.59 ± 0.11 | 0.09 | S 73%, As 27%; stretches As–S |
| 441.07 | A | 441.69 | 440.32 | 3.75 ± 0.43 | 0.13 | S 72%, As 28%; stretches As–S |
| 445.60 | A | 446.13 | 445.03 | 3.01 ± 0.20 | 0.10 | S 95%; stretches S–S |
| 449.05 | A | 450.19 | 447.83 | 6.46 ± 0.45 | 0.22 | S 75%, As 25%; stretches As–S |
| 472.70 | A | 473.63 | 471.72 | 5.25 ± 0.27 | 0.17 | S 100%; stretches S–S |
| 473.65 | A | 474.47 | 472.78 | 4.62 ± 0.31 | 0.15 | S 100%; stretches S–S |
| 474.55 | A | 475.28 | 473.55 | 4.72 ± 0.85 | 0.15 | S 100%; stretches S–S |
| 474.65 | A | 476.02 | 473.19 | 7.73 ± 0.48 | 0.25 | S 99%; stretches S–S |
| 484.48 | A | 485.30 | 483.64 | 4.56 ± 0.19 | 0.14 | S 99%; stretches S–S |
| 485.09 | A | 485.76 | 484.31 | 3.96 ± 0.39 | 0.12 | S 98%; stretches S–S |
| 486.40 | A | 487.12 | 485.44 | 4.60 ± 0.82 | 0.14 | S 98%; stretches S–S |
| 487.44 | A | 487.98 | 486.84 | 3.12 ± 0.27 | 0.10 | S 100%; stretches S–S |
| 488.29 | A | 488.78 | 487.69 | 2.98 ± 0.36 | 0.09 | S 100%; stretches S–S |
| 491.07 | A | 491.70 | 490.33 | 3.74 ± 0.39 | 0.12 | S 99%; stretches S–S |

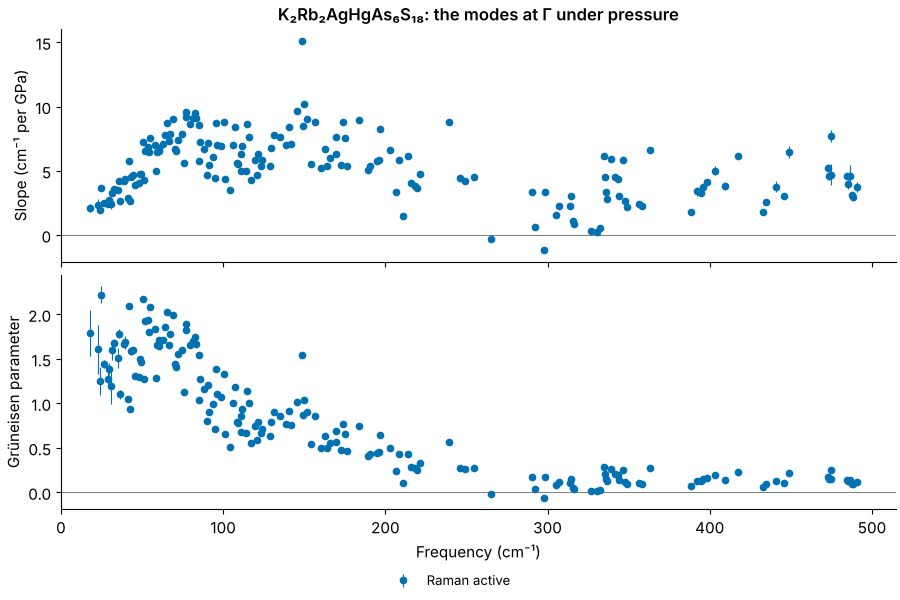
The slope with pressure (top) and the Grüneisen parameter (bottom) of each mode at Γ of ordering F1-1 (P1). An error bar is half the difference between the slopes from squeezing and from stretching.

The error bars are numerical, and rounded up. They leave out the functional's own error, which is usually the larger, and all effects of temperature.

```
Our DFT code, r²SCAN+rVV10, the forces in the squeezed cell: 60 atoms (P1 at rest), 4×2×2 k-points, 500 eV, 5 s (median of 361 runs) on one NVIDIA H100 GPU
Our DFT code, r²SCAN+rVV10, the forces in the stretched cell: 60 atoms (P1 at rest), 4×2×2 k-points, 500 eV, 5 s (median of 361 runs) on one NVIDIA H100 GPU
```
